# Simulated properties of Na8Li7Ga7Cu8Br30, polymorph S4 (part 2 of 4)

The nominal charges in Na8Li7Ga7Cu8Br30 are Na +1, Li +1, Ga +1, Cu +1 and Br -1. A structure search gave the polymorphs and their orderings their names. “The learned potential” is the interatomic potential of that search. PET-MAD and PET-OMat are open learned potentials, and are named wherever they're used. Our DFT code, like VASP, is a plane-wave DFT code. These logs supplement a report on the compound, whose other calculations supply the inputs that aren't derived here.

S4, an ordered state, as relaxed in r²SCAN+rVV10 with no U, in fractional coordinates:
P1; a 10.605, b 12.448, c 13.138, α 111.9, β 95.9, γ 110.5
Na 0.460 0.465 0.973
Na 0.348 0.411 0.263
Na 0.794 0.360 0.880
Na 0.564 0.017 0.836
Na 0.108 0.039 0.201
Na 0.211 0.355 0.535
Na 0.950 0.209 0.046
Na 0.286 0.877 0.363
Li 0.808 0.154 0.306
Li 0.863 0.645 0.176
Li 0.630 0.302 0.152
Li 0.423 0.936 0.117
Li 0.182 0.559 0.089
Li 0.479 0.223 0.391
Li 0.040 0.496 0.339
Ga 0.712 0.856 0.997
Ga 0.244 0.105 0.921
Ga 0.910 0.486 0.599
Ga 0.755 0.657 0.448
Ga 0.056 0.694 0.884
Ga 0.977 0.006 0.559
Ga 0.663 0.549 0.747
Cu 0.605 0.840 0.272
Cu 0.457 0.774 0.515
Cu 0.675 0.624 0.602
Cu 0.504 0.747 0.852
Cu 0.010 0.230 0.715
Cu 0.888 0.673 0.733
Cu 0.367 0.160 0.624
Cu 0.181 0.798 0.618
Br 0.068 0.276 0.289
Br 0.823 0.910 0.212
Br 0.624 0.533 0.227
Br 0.161 0.587 0.566
Br 0.929 0.255 0.551
Br 0.677 0.852 0.454
Br 0.330 0.834 0.891
Br 0.080 0.487 0.865
Br 0.842 0.136 0.801
Br 0.382 0.164 0.175
Br 0.132 0.792 0.117
Br 0.930 0.453 0.125
Br 0.464 0.436 0.474
Br 0.236 0.106 0.434
Br 0.992 0.746 0.390
Br 0.577 0.784 0.686
Br 0.419 0.518 0.771
Br 0.232 0.217 0.754
Br 0.685 0.093 0.090
Br 0.433 0.704 0.096
Br 0.222 0.347 0.041
Br 0.784 0.378 0.373
Br 0.548 0.036 0.338
Br 0.291 0.637 0.334
Br 0.012 0.857 0.699
Br 0.609 0.309 0.664
Br 0.384 0.960 0.614
Br 0.956 0.964 0.978
Br 0.746 0.590 0.962
Br 0.540 0.251 0.942
Na has 6 or 7 Br at 2.76–3.26 Å; Li has 4 to 6 Br at 2.53–3.16 Å (uncounted ones from 3.15); Ga has 3 or 6 Br at 2.55–3.45 Å (uncounted ones from 3.32); Cu has 1 to 4 Br at 2.37–2.82 Å; Cu–Cu contacts of 2.43 Å; Ga–Cu contacts of 2.33–2.40 Å.
By those neighbours, the Na polyhedra share corners and edges with one another and form a three-dimensional network; the Li polyhedra share corners and edges with one another and form chains; the Ga polyhedra share corners and edges with one another and form isolated groups; the Cu polyhedra share corners with one another and form isolated groups. All the bonds between cations and anions together form a three-dimensional network.

A calculation below may use another cell or other axes, or relax the structure again.

## The vibrations under pressure: polymorph S4 of Na8Li7Ga7Cu8Br30

The modes are from r²SCAN+rVV10, in our DFT code.

Pressure shortens bonds and usually raises their frequencies, and a mode that falls instead may point to a coming distortion. The elastic constants and the atoms' shifts under strain, from strained cells, gave the cell and the atoms for a small pressure of each sign. Each of those cells then had its force constants calculated as the relaxed one had, by displacements of 0.015 Å in r²SCAN+rVV10, in our DFT code.

### The squeezed cell

Its vectors, as rows in Å, are:

```
10.5426   0.0159   0.0032
-4.3143  11.6650   0.0649
-1.3472  -5.6764  11.6509
```

It returned this stress in GPa, positive in tension:

```
-0.2787  -0.0018   0.0006
-0.0018  -0.2789   0.0013
 0.0006   0.0013  -0.2769
```

So its pressure is +0.2779 GPa from the relaxed cell's 0.0003, at a volume -1.20% from it. The largest force left on an atom is 5.2 meV/Å. Its displaced cells returned these forces in eV/Å, with the shifts in Å:

```
at rest
Li1 -0.00033 -0.00022 -0.00060
Li2 0.00092 0.00098 0.00029
Li3 0.00003 0.00002 -0.00080
Li4 0.00012 0.00158 -0.00010
Li5 0.00067 -0.00063 -0.00042
Li6 0.00104 0.00098 -0.00010
Li7 0.00013 -0.00041 0.00033
Na1 0.00014 0.00043 0.00050
Na2 0.00025 -0.00001 0.00021
Na3 -0.00030 0.00016 -0.00013
Na4 -0.00012 -0.00022 -0.00024
Na5 -0.00067 0.00009 -0.00034
Na6 0.00015 0.00061 -0.00005
Na7 -0.00018 -0.00030 -0.00030
Na8 0.00037 0.00011 0.00027
Cu1 0.00034 0.00035 0.00061
Cu2 0.00020 -0.00019 -0.00053
Cu3 0.00140 -0.00079 0.00059
Cu4 0.00027 -0.00028 0.00067
Cu5 0.00024 -0.00007 0.00143
Cu6 -0.00141 0.00034 -0.00065
Cu7 -0.00056 -0.00002 0.00056
Cu8 -0.00059 0.00074 -0.00012
Ga1 -0.00026 -0.00022 -0.00197
Ga2 -0.00017 -0.00039 -0.00061
Ga3 -0.00365 0.00308 0.00197
Ga4 0.00078 -0.00020 0.00344
Ga5 -0.00026 0.00080 -0.00088
Ga6 0.00027 -0.00018 -0.00036
Ga7 -0.00004 0.00052 0.00060
Br1 0.00013 0.00031 -0.00053
Br2 -0.00076 -0.00005 0.00059
Br3 -0.00368 -0.00286 0.00009
Br4 0.00120 -0.00027 0.00085
Br5 0.00225 -0.00372 0.00078
Br6 0.00065 0.00052 -0.00066
Br7 0.00123 -0.00028 0.00041
Br8 0.00064 -0.00191 0.00038
Br9 0.00166 0.00176 -0.00115
Br10 -0.00014 -0.00109 0.00068
Br11 0.00155 0.00142 -0.00006
Br12 0.00090 0.00071 0.00066
Br13 -0.00139 -0.00129 -0.00067
Br14 0.00088 0.00044 -0.00007
Br15 -0.00163 0.00168 -0.00119
Br16 0.00053 -0.00040 -0.00032
Br17 0.00010 0.00064 0.00003
Br18 -0.00220 -0.00055 -0.00306
Br19 -0.00029 -0.00044 0.00010
Br20 0.00030 -0.00126 0.00032
Br21 0.00000 0.00095 0.00021
Br22 0.00059 -0.00007 -0.00082
Br23 -0.00082 0.00010 -0.00075
Br24 0.00026 0.00025 0.00024
Br25 0.00013 -0.00054 -0.00086
Br26 -0.00099 -0.00066 -0.00003
Br27 0.00003 0.00052 0.00060
Br28 -0.00045 -0.00028 0.00052
Br29 0.00129 -0.00050 0.00038
Br30 -0.00081 0.00026 -0.00004

Li1 moved by 0.01500 0.00002 0.00000
Li1 -0.01785 -0.00223 -0.00094
Li2 0.00132 0.00048 0.00028
Li3 0.00049 -0.00071 0.00000
Li4 0.00104 0.00180 0.00215
Li5 0.00072 -0.00032 -0.00045
Li6 0.00356 -0.00012 -0.00075
Li7 -0.00217 0.00114 0.00107
Na1 0.00018 0.00054 0.00057
Na2 0.00204 0.00091 0.00003
Na3 -0.00039 0.00011 -0.00018
Na4 -0.00004 -0.00024 0.00016
Na5 0.00172 -0.00106 -0.00129
Na6 0.00109 0.00060 0.00180
Na7 -0.00110 -0.00003 -0.00206
Na8 0.00161 0.00130 0.00007
Cu1 -0.00230 0.00170 0.00181
Cu2 0.00020 -0.00001 -0.00035
Cu3 0.00154 -0.00056 0.00069
Cu4 -0.00002 -0.00039 0.00040
Cu5 0.00055 -0.00045 0.00172
Cu6 -0.00137 0.00019 -0.00071
Cu7 -0.00036 -0.00006 0.00069
Cu8 -0.00057 0.00100 -0.00008
Ga1 -0.00200 0.00116 -0.00384
Ga2 0.00023 -0.00056 -0.00059
Ga3 -0.00500 0.00390 -0.00056
Ga4 0.00123 -0.00117 0.00343
Ga5 -0.00031 0.00095 -0.00076
Ga6 0.00013 -0.00088 -0.00027
Ga7 0.00011 0.00040 0.00025
Br1 0.00531 0.00177 -0.00087
Br2 0.00103 0.00118 0.00270
Br3 -0.00381 -0.00259 -0.00003
Br4 0.00173 -0.00055 0.00063
Br5 0.00319 -0.00421 0.00016
Br6 0.00122 0.00061 -0.00066
Br7 0.00130 -0.00030 0.00026
Br8 0.00069 -0.00213 0.00030
Br9 0.00198 0.00205 -0.00141
Br10 -0.00150 -0.00053 0.00031
Br11 0.00110 0.00124 -0.00024
Br12 0.00137 0.00050 0.00075
Br13 -0.00229 -0.00142 -0.00101
Br14 -0.00053 0.00096 -0.00016
Br15 -0.00171 0.00198 -0.00122
Br16 0.00053 -0.00044 -0.00008
Br17 0.00005 0.00059 0.00003
Br18 -0.00221 -0.00049 -0.00304
Br19 0.00223 -0.00095 0.00080
Br20 0.00072 -0.00191 -0.00029
Br21 -0.00051 0.00053 0.00078
Br22 0.00442 -0.00215 0.00016
Br23 0.00200 0.00039 -0.00218
Br24 0.00026 -0.00081 0.00000
Br25 0.00016 -0.00047 -0.00085
Br26 -0.00105 -0.00048 0.00021
Br27 -0.00007 0.00032 0.00068
Br28 -0.00022 0.00006 0.00115
Br29 0.00129 -0.00050 0.00089
Br30 -0.00102 0.00037 -0.00012

Li1 moved by -0.01500 -0.00002 0.00000
Li1 0.01709 0.00159 -0.00026
Li2 0.00052 0.00149 0.00030
Li3 -0.00042 0.00075 -0.00160
Li4 -0.00079 0.00135 -0.00236
Li5 0.00062 -0.00094 -0.00040
Li6 -0.00150 0.00209 0.00055
Li7 0.00241 -0.00195 -0.00041
Na1 0.00009 0.00031 0.00044
Na2 -0.00152 -0.00093 0.00040
Na3 -0.00021 0.00020 -0.00008
Na4 -0.00021 -0.00020 -0.00062
Na5 -0.00304 0.00122 0.00059
Na6 -0.00078 0.00062 -0.00188
Na7 0.00072 -0.00057 0.00146
Na8 -0.00086 -0.00109 0.00047
Cu1 0.00299 -0.00100 -0.00058
Cu2 0.00019 -0.00037 -0.00070
Cu3 0.00127 -0.00102 0.00049
Cu4 0.00056 -0.00018 0.00094
Cu5 -0.00007 0.00032 0.00114
Cu6 -0.00145 0.00048 -0.00060
Cu7 -0.00075 0.00001 0.00043
Cu8 -0.00060 0.00048 -0.00016
Ga1 0.00146 -0.00158 -0.00009
Ga2 -0.00057 -0.00023 -0.00065
Ga3 -0.00231 0.00224 0.00449
Ga4 0.00033 0.00075 0.00345
Ga5 -0.00021 0.00065 -0.00101
Ga6 0.00042 0.00052 -0.00044
Ga7 -0.00019 0.00065 0.00094
Br1 -0.00458 -0.00082 -0.00024
Br2 -0.00252 -0.00131 -0.00154
Br3 -0.00356 -0.00313 0.00021
Br4 0.00067 0.00002 0.00107
Br5 0.00132 -0.00324 0.00137
Br6 0.00008 0.00043 -0.00066
Br7 0.00115 -0.00026 0.00056
Br8 0.00059 -0.00169 0.00048
Br9 0.00135 0.00147 -0.00089
Br10 0.00122 -0.00166 0.00105
Br11 0.00201 0.00160 0.00012
Br12 0.00042 0.00092 0.00057
Br13 -0.00051 -0.00116 -0.00034
Br14 0.00227 -0.00008 0.00002
Br15 -0.00154 0.00138 -0.00116
Br16 0.00054 -0.00036 -0.00057
Br17 0.00016 0.00069 0.00003
Br18 -0.00218 -0.00061 -0.00308
Br19 -0.00279 0.00007 -0.00061
Br20 -0.00012 -0.00060 0.00093
Br21 0.00051 0.00137 -0.00036
Br22 -0.00330 0.00215 -0.00174
Br23 -0.00398 -0.00044 0.00073
Br24 0.00025 0.00130 0.00047
Br25 0.00010 -0.00062 -0.00087
Br26 -0.00093 -0.00085 -0.00026
Br27 0.00014 0.00072 0.00052
Br28 -0.00067 -0.00062 -0.00010
Br29 0.00128 -0.00051 -0.00012
Br30 -0.00060 0.00017 0.00004

Li1 moved by -0.00520 0.01407 0.00008
Li1 0.00412 -0.01431 -0.00093
Li2 0.00010 0.00257 0.00040
Li3 -0.00093 0.00069 -0.00242
Li4 0.00020 0.00066 0.00069
Li5 0.00104 -0.00015 -0.00044
Li6 0.00019 -0.00084 -0.00006
Li7 0.00168 0.00148 0.00026
Na1 0.00009 0.00073 0.00052
Na2 0.00040 0.00047 0.00008
Na3 -0.00036 0.00028 -0.00031
Na4 -0.00016 -0.00018 -0.00064
Na5 -0.00195 -0.00125 -0.00018
Na6 -0.00001 -0.00002 0.00026
Na7 0.00029 -0.00020 -0.00109
Na8 0.00070 0.00069 0.00013
Cu1 0.00179 0.00211 0.00034
Cu2 0.00039 0.00007 -0.00054
Cu3 0.00156 -0.00069 0.00077
Cu4 0.00078 -0.00012 0.00127
Cu5 0.00021 0.00013 0.00133
Cu6 -0.00147 0.00057 -0.00059
Cu7 -0.00064 0.00002 0.00034
Cu8 -0.00063 0.00101 -0.00009
Ga1 0.00129 -0.00281 0.00239
Ga2 -0.00035 -0.00044 -0.00085
Ga3 -0.00228 0.00174 0.00708
Ga4 -0.00062 0.00290 0.00378
Ga5 -0.00015 0.00053 -0.00026
Ga6 -0.00039 0.00044 -0.00107
Ga7 -0.00021 0.00005 0.00142
Br1 0.00011 0.00282 -0.00052
Br2 -0.00170 -0.00038 -0.00332
Br3 -0.00340 -0.00370 0.00034
Br4 0.00084 -0.00057 0.00052
Br5 0.00152 -0.00198 0.00108
Br6 0.00151 -0.00081 -0.00044
Br7 0.00103 -0.00013 0.00035
Br8 0.00044 -0.00173 0.00037
Br9 0.00150 0.00171 -0.00095
Br10 0.00006 -0.00046 0.00090
Br11 0.00179 0.00139 -0.00092
Br12 0.00077 0.00000 0.00110
Br13 -0.00125 -0.00140 -0.00112
Br14 0.00074 0.00068 0.00025
Br15 -0.00152 0.00093 -0.00104
Br16 0.00056 -0.00048 -0.00091
Br17 0.00020 0.00072 -0.00024
Br18 -0.00208 -0.00054 -0.00285
Br19 -0.00147 0.00198 -0.00042
Br20 -0.00012 -0.00177 0.00000
Br21 -0.00012 0.00074 0.00038
Br22 -0.00368 0.00576 -0.00277
Br23 -0.00037 0.00217 -0.00106
Br24 0.00012 -0.00010 0.00025
Br25 0.00014 -0.00080 -0.00086
Br26 -0.00090 -0.00046 -0.00013
Br27 0.00003 0.00034 0.00069
Br28 -0.00014 0.00031 0.00016
Br29 0.00132 -0.00056 -0.00064
Br30 -0.00067 0.00022 0.00012

Li1 moved by 0.00520 -0.01407 -0.00008
Li1 -0.00447 0.01341 -0.00040
Li2 0.00175 -0.00061 0.00017
Li3 0.00099 -0.00064 0.00081
Li4 0.00005 0.00250 -0.00087
Li5 0.00030 -0.00111 -0.00041
Li6 0.00189 0.00279 -0.00014
Li7 -0.00141 -0.00228 0.00039
Na1 0.00018 0.00012 0.00049
Na2 0.00010 -0.00050 0.00034
Na3 -0.00024 0.00003 0.00005
Na4 -0.00009 -0.00026 0.00018
Na5 0.00062 0.00144 -0.00051
Na6 0.00030 0.00124 -0.00037
Na7 -0.00066 -0.00041 0.00050
Na8 0.00005 -0.00047 0.00041
Cu1 -0.00113 -0.00141 0.00089
Cu2 0.00000 -0.00045 -0.00052
Cu3 0.00124 -0.00089 0.00041
Cu4 -0.00024 -0.00045 0.00007
Cu5 0.00027 -0.00025 0.00153
Cu6 -0.00135 0.00010 -0.00071
Cu7 -0.00047 -0.00006 0.00078
Cu8 -0.00055 0.00046 -0.00015
Ga1 -0.00183 0.00242 -0.00635
Ga2 0.00001 -0.00034 -0.00037
Ga3 -0.00501 0.00440 -0.00311
Ga4 0.00218 -0.00330 0.00311
Ga5 -0.00037 0.00107 -0.00151
Ga6 0.00095 -0.00080 0.00037
Ga7 0.00014 0.00100 -0.00023
Br1 0.00014 -0.00221 -0.00054
Br2 0.00030 0.00009 0.00444
Br3 -0.00396 -0.00202 -0.00016
Br4 0.00156 0.00004 0.00118
Br5 0.00298 -0.00548 0.00046
Br6 -0.00021 0.00185 -0.00087
Br7 0.00143 -0.00043 0.00048
Br8 0.00083 -0.00209 0.00040
Br9 0.00183 0.00180 -0.00135
Br10 -0.00034 -0.00173 0.00046
Br11 0.00131 0.00145 0.00080
Br12 0.00102 0.00142 0.00022
Br13 -0.00154 -0.00118 -0.00022
Br14 0.00101 0.00019 -0.00039
Br15 -0.00173 0.00243 -0.00134
Br16 0.00051 -0.00033 0.00027
Br17 0.00001 0.00056 0.00030
Br18 -0.00231 -0.00056 -0.00327
Br19 0.00090 -0.00287 0.00060
Br20 0.00072 -0.00074 0.00062
Br21 0.00012 0.00116 0.00004
Br22 0.00446 -0.00527 0.00133
Br23 -0.00127 -0.00197 -0.00045
Br24 0.00040 0.00060 0.00023
Br25 0.00011 -0.00029 -0.00086
Br26 -0.00109 -0.00086 0.00008
Br27 0.00003 0.00069 0.00051
Br28 -0.00076 -0.00088 0.00089
Br29 0.00125 -0.00044 0.00141
Br30 -0.00095 0.00031 -0.00020

Li1 moved by -0.00155 -0.00653 0.01341
Li1 0.00204 0.00641 -0.01418
Li2 0.00090 0.00094 0.00018
Li3 0.00132 -0.00161 -0.00139
Li4 0.00153 0.00331 -0.00152
Li5 0.00054 -0.00096 -0.00021
Li6 0.00024 0.00214 -0.00029
Li7 0.00059 -0.00168 -0.00036
Na1 0.00028 0.00026 0.00058
Na2 -0.00043 -0.00071 0.00030
Na3 -0.00057 -0.00003 0.00044
Na4 0.00005 -0.00057 0.00158
Na5 -0.00149 0.00105 -0.00046
Na6 0.00139 0.00164 -0.00083
Na7 -0.00153 -0.00176 0.00127
Na8 -0.00011 -0.00062 0.00039
Cu1 0.00128 -0.00053 -0.00019
Cu2 0.00035 -0.00029 -0.00065
Cu3 0.00119 -0.00085 0.00063
Cu4 0.00032 -0.00032 0.00082
Cu5 0.00118 -0.00269 0.00333
Cu6 -0.00172 0.00068 -0.00021
Cu7 -0.00056 -0.00016 0.00053
Cu8 -0.00060 0.00067 0.00000
Ga1 -0.00242 0.00363 -0.00059
Ga2 0.00008 -0.00071 0.00010
Ga3 -0.00581 0.00668 0.00193
Ga4 0.00101 -0.00094 0.00314
Ga5 0.00006 0.00171 -0.00083
Ga6 0.00100 -0.00167 -0.00052
Ga7 -0.00035 0.00083 0.00106
Br1 -0.00127 -0.00111 0.00147
Br2 -0.00058 -0.00145 0.00217
Br3 -0.00362 -0.00274 0.00051
Br4 0.00106 -0.00047 0.00105
Br5 0.00246 -0.00486 0.00243
Br6 0.00037 0.00104 -0.00046
Br7 0.00040 -0.00103 0.00004
Br8 0.00089 -0.00246 -0.00033
Br9 0.00233 0.00269 -0.00241
Br10 -0.00034 -0.00150 0.00104
Br11 0.00177 0.00142 -0.00001
Br12 0.00088 0.00156 0.00063
Br13 -0.00100 -0.00120 -0.00025
Br14 0.00117 0.00016 0.00009
Br15 -0.00183 0.00208 -0.00072
Br16 0.00060 -0.00047 -0.00061
Br17 0.00028 0.00033 -0.00031
Br18 -0.00286 0.00005 -0.00380
Br19 0.00146 -0.00352 0.00326
Br20 0.00004 -0.00111 0.00073
Br21 0.00017 0.00126 -0.00005
Br22 0.00069 -0.00116 0.00115
Br23 -0.00257 -0.00125 0.00140
Br24 0.00027 0.00079 0.00052
Br25 0.00007 -0.00025 -0.00119
Br26 -0.00079 -0.00099 -0.00029
Br27 0.00000 0.00067 0.00045
Br28 0.00021 -0.00068 0.00008
Br29 0.00149 -0.00066 -0.00014
Br30 -0.00151 0.00101 -0.00052

Li1 moved by 0.00155 0.00653 -0.01341
Li1 -0.00258 -0.00689 0.01333
Li2 0.00094 0.00104 0.00040
Li3 -0.00127 0.00166 -0.00019
Li4 -0.00129 -0.00017 0.00134
Li5 0.00081 -0.00030 -0.00064
Li6 0.00185 -0.00017 0.00008
Li7 -0.00033 0.00086 0.00102
Na1 -0.00001 0.00059 0.00043
Na2 0.00094 0.00068 0.00012
Na3 -0.00003 0.00035 -0.00070
Na4 -0.00029 0.00013 -0.00206
Na5 0.00014 -0.00088 -0.00022
Na6 -0.00108 -0.00041 0.00072
Na7 0.00118 0.00117 -0.00187
Na8 0.00087 0.00084 0.00015
Cu1 -0.00060 0.00124 0.00142
Cu2 0.00004 -0.00009 -0.00041
Cu3 0.00162 -0.00073 0.00055
Cu4 0.00022 -0.00025 0.00052
Cu5 -0.00069 0.00254 -0.00046
Cu6 -0.00110 -0.00001 -0.00109
Cu7 -0.00055 0.00011 0.00058
Cu8 -0.00058 0.00081 -0.00024
Ga1 0.00192 -0.00409 -0.00334
Ga2 -0.00043 -0.00007 -0.00133
Ga3 -0.00151 -0.00050 0.00198
Ga4 0.00056 0.00052 0.00374
Ga5 -0.00059 -0.00010 -0.00093
Ga6 -0.00044 0.00129 -0.00020
Ga7 0.00028 0.00022 0.00013
Br1 0.00160 0.00177 -0.00253
Br2 -0.00095 0.00136 -0.00101
Br3 -0.00375 -0.00298 -0.00033
Br4 0.00135 -0.00006 0.00066
Br5 0.00212 -0.00264 -0.00043
Br6 0.00094 0.00001 -0.00085
Br7 0.00206 0.00048 0.00079
Br8 0.00039 -0.00137 0.00109
Br9 0.00100 0.00083 0.00011
Br10 0.00007 -0.00070 0.00031
Br11 0.00134 0.00142 -0.00011
Br12 0.00091 -0.00015 0.00069
Br13 -0.00179 -0.00138 -0.00109
Br14 0.00058 0.00071 -0.00022
Br15 -0.00143 0.00128 -0.00166
Br16 0.00046 -0.00033 -0.00004
Br17 -0.00007 0.00095 0.00038
Br18 -0.00155 -0.00114 -0.00233
Br19 -0.00222 0.00277 -0.00365
Br20 0.00055 -0.00140 -0.00010
Br21 -0.00018 0.00065 0.00046
Br22 0.00052 0.00097 -0.00279
Br23 0.00085 0.00140 -0.00292
Br24 0.00025 -0.00030 -0.00005
Br25 0.00019 -0.00083 -0.00054
Br26 -0.00119 -0.00034 0.00023
Br27 0.00006 0.00037 0.00075
Br28 -0.00111 0.00012 0.00097
Br29 0.00108 -0.00035 0.00090
Br30 -0.00010 -0.00049 0.00044

Li2 moved by 0.01500 0.00002 0.00000
Li1 0.00006 -0.00095 -0.00093
Li2 -0.00967 0.00602 -0.00541
Li3 -0.00161 0.00078 -0.00021
Li4 0.00141 0.00218 0.00005
Li5 0.00346 -0.00100 -0.00109
Li6 0.00107 0.00110 -0.00001
Li7 0.00058 -0.00115 0.00184
Na1 0.00115 0.00076 0.00156
Na2 0.00157 0.00058 0.00019
Na3 -0.00121 0.00044 -0.00132
Na4 -0.00013 -0.00025 -0.00025
Na5 -0.00175 0.00075 0.00005
Na6 0.00026 0.00069 0.00001
Na7 0.00054 -0.00137 -0.00066
Na8 0.00132 0.00047 0.00161
Cu1 0.00146 0.00026 0.00041
Cu2 0.00025 -0.00016 -0.00024
Cu3 0.00167 -0.00087 0.00077
Cu4 0.00066 -0.00026 0.00078
Cu5 0.00033 0.00008 0.00135
Cu6 -0.00176 0.00071 -0.00121
Cu7 -0.00044 0.00003 0.00066
Cu8 -0.00053 0.00077 -0.00008
Ga1 0.00016 -0.00160 -0.00019
Ga2 -0.00008 -0.00040 -0.00065
Ga3 -0.00372 0.00298 0.00191
Ga4 -0.00186 -0.00119 -0.00110
Ga5 -0.00061 0.00118 -0.00494
Ga6 -0.00066 0.00015 -0.00045
Ga7 0.00062 -0.00041 0.00310
Br1 -0.00005 0.00100 -0.00074
Br2 -0.00174 0.00202 -0.00018
Br3 -0.00276 -0.00432 0.00307
Br4 0.00131 -0.00013 0.00076
Br5 0.00241 -0.00397 0.00095
Br6 0.00093 0.00067 -0.00016
Br7 0.00071 -0.00054 0.00089
Br8 0.00053 -0.00216 0.00112
Br9 0.00158 0.00188 -0.00076
Br10 -0.00038 -0.00214 0.00043
Br11 0.00212 -0.00003 0.00310
Br12 0.00524 -0.00312 -0.00074
Br13 -0.00149 -0.00140 -0.00058
Br14 0.00087 0.00024 -0.00040
Br15 0.00172 0.00172 0.00140
Br16 0.00027 -0.00029 -0.00038
Br17 -0.00003 0.00067 -0.00006
Br18 -0.00230 -0.00057 -0.00310
Br19 -0.00049 0.00057 0.00004
Br20 -0.00097 -0.00109 0.00019
Br21 -0.00092 0.00101 0.00013
Br22 0.00107 -0.00006 -0.00057
Br23 -0.00139 0.00013 -0.00085
Br24 -0.00044 0.00046 -0.00039
Br25 0.00059 -0.00027 -0.00086
Br26 -0.00097 -0.00083 -0.00046
Br27 0.00002 0.00050 0.00054
Br28 0.00013 -0.00007 0.00041
Br29 0.00224 -0.00017 0.00183
Br30 -0.00039 0.00001 -0.00024

Li2 moved by -0.01500 -0.00002 0.00000
Li1 -0.00073 0.00051 -0.00027
Li2 0.01138 -0.00380 0.00615
Li3 0.00168 -0.00074 -0.00139
Li4 -0.00116 0.00098 -0.00025
Li5 -0.00210 -0.00027 0.00023
Li6 0.00101 0.00086 -0.00019
Li7 -0.00033 0.00034 -0.00118
Na1 -0.00088 0.00009 -0.00057
Na2 -0.00106 -0.00061 0.00024
Na3 0.00061 -0.00011 0.00105
Na4 -0.00011 -0.00019 -0.00022
Na5 0.00041 -0.00057 -0.00073
Na6 0.00004 0.00053 -0.00011
Na7 -0.00091 0.00077 0.00007
Na8 -0.00057 -0.00025 -0.00105
Cu1 -0.00078 0.00045 0.00082
Cu2 0.00014 -0.00022 -0.00081
Cu3 0.00113 -0.00070 0.00042
Cu4 -0.00012 -0.00031 0.00056
Cu5 0.00016 -0.00022 0.00151
Cu6 -0.00106 -0.00003 -0.00010
Cu7 -0.00067 -0.00007 0.00046
Cu8 -0.00065 0.00070 -0.00018
Ga1 -0.00068 0.00117 -0.00375
Ga2 -0.00026 -0.00038 -0.00059
Ga3 -0.00359 0.00317 0.00203
Ga4 0.00346 0.00079 0.00800
Ga5 0.00009 0.00042 0.00315
Ga6 0.00122 -0.00052 -0.00027
Ga7 -0.00069 0.00145 -0.00187
Br1 0.00031 -0.00038 -0.00032
Br2 0.00020 -0.00212 0.00135
Br3 -0.00477 -0.00152 -0.00287
Br4 0.00110 -0.00040 0.00095
Br5 0.00209 -0.00348 0.00060
Br6 0.00037 0.00036 -0.00115
Br7 0.00175 -0.00002 -0.00007
Br8 0.00075 -0.00166 -0.00035
Br9 0.00175 0.00164 -0.00153
Br10 0.00010 -0.00005 0.00093
Br11 0.00114 0.00298 -0.00325
Br12 -0.00332 0.00428 0.00199
Br13 -0.00130 -0.00117 -0.00077
Br14 0.00088 0.00064 0.00026
Br15 -0.00503 0.00164 -0.00384
Br16 0.00079 -0.00051 -0.00027
Br17 0.00022 0.00062 0.00012
Br18 -0.00210 -0.00053 -0.00302
Br19 -0.00009 -0.00144 0.00016
Br20 0.00157 -0.00143 0.00044
Br21 0.00092 0.00090 0.00028
Br22 0.00010 -0.00008 -0.00106
Br23 -0.00025 0.00007 -0.00066
Br24 0.00096 0.00004 0.00086
Br25 -0.00034 -0.00082 -0.00086
Br26 -0.00101 -0.00049 0.00041
Br27 0.00005 0.00053 0.00066
Br28 -0.00102 -0.00049 0.00064
Br29 0.00038 -0.00082 -0.00112
Br30 -0.00123 0.00051 0.00016

Li2 moved by -0.00520 0.01407 0.00008
Li1 -0.00095 0.00146 0.00010
Li2 0.00885 -0.01025 0.00255
Li3 0.00127 0.00199 -0.00084
Li4 0.00049 0.00225 -0.00017
Li5 -0.00157 -0.00289 0.00009
Li6 0.00106 0.00141 -0.00013
Li7 -0.00075 0.00062 -0.00227
Na1 -0.00005 -0.00047 0.00081
Na2 0.00043 0.00056 -0.00002
Na3 0.00034 -0.00050 0.00208
Na4 -0.00012 0.00026 -0.00023
Na5 0.00006 0.00165 -0.00018
Na6 0.00007 0.00071 -0.00015
Na7 -0.00105 0.00188 0.00032
Na8 0.00039 -0.00058 0.00074
Cu1 -0.00113 -0.00054 0.00120
Cu2 0.00018 -0.00017 -0.00097
Cu3 0.00146 -0.00065 0.00031
Cu4 -0.00009 -0.00038 0.00018
Cu5 0.00016 -0.00042 0.00154
Cu6 -0.00142 0.00046 -0.00077
Cu7 -0.00057 -0.00019 0.00081
Cu8 -0.00066 0.00078 -0.00027
Ga1 -0.00128 0.00154 -0.00536
Ga2 0.00009 0.00050 -0.00033
Ga3 -0.00350 0.00310 0.00126
Ga4 0.00116 -0.00062 0.00121
Ga5 0.00021 0.00032 -0.00299
Ga6 0.00092 -0.00077 -0.00006
Ga7 -0.00038 0.00158 -0.00116
Br1 0.00040 -0.00106 -0.00022
Br2 0.00230 -0.00307 0.00206
Br3 -0.00447 -0.00231 0.00166
Br4 0.00110 -0.00032 0.00102
Br5 0.00212 -0.00356 0.00062
Br6 0.00042 0.00095 -0.00078
Br7 0.00124 -0.00053 0.00073
Br8 0.00063 -0.00085 0.00012
Br9 0.00189 0.00158 -0.00179
Br10 -0.00017 -0.00168 0.00073
Br11 0.00095 0.00269 0.00146
Br12 -0.00438 0.00905 0.00291
Br13 -0.00139 -0.00150 -0.00034
Br14 0.00088 0.00033 -0.00050
Br15 -0.00314 0.00322 -0.00273
Br16 0.00054 -0.00051 0.00020
Br17 0.00027 0.00065 0.00044
Br18 -0.00211 -0.00047 -0.00320
Br19 0.00014 -0.00223 0.00027
Br20 0.00048 -0.00046 0.00049
Br21 0.00108 0.00057 -0.00032
Br22 0.00040 -0.00070 0.00030
Br23 -0.00038 -0.00026 -0.00102
Br24 0.00067 0.00058 0.00108
Br25 0.00011 -0.00069 -0.00060
Br26 -0.00107 -0.00045 0.00040
Br27 0.00008 0.00062 0.00063
Br28 -0.00086 -0.00104 0.00093
Br29 0.00014 -0.00099 -0.00143
Br30 -0.00152 -0.00018 -0.00055

Li2 moved by 0.00520 -0.01407 -0.00008
Li1 0.00027 -0.00188 -0.00129
Li2 -0.00765 0.01303 -0.00161
Li3 -0.00123 -0.00195 -0.00075
Li4 -0.00026 0.00090 -0.00002
Li5 0.00292 0.00165 -0.00094
Li6 0.00102 0.00056 -0.00007
Li7 0.00101 -0.00143 0.00294
Na1 0.00033 0.00132 0.00020
Na2 0.00009 -0.00058 0.00044
Na3 -0.00095 0.00082 -0.00236
Na4 -0.00012 -0.00070 -0.00025
Na5 -0.00138 -0.00147 -0.00051
Na6 0.00023 0.00051 0.00006
Na7 0.00069 -0.00248 -0.00091
Na8 0.00035 0.00079 -0.00020
Cu1 0.00178 0.00122 0.00004
Cu2 0.00021 -0.00021 -0.00009
Cu3 0.00136 -0.00093 0.00087
Cu4 0.00062 -0.00019 0.00116
Cu5 0.00032 0.00028 0.00132
Cu6 -0.00140 0.00022 -0.00053
Cu7 -0.00054 0.00014 0.00031
Cu8 -0.00052 0.00070 0.00001
Ga1 0.00074 -0.00196 0.00136
Ga2 -0.00044 -0.00128 -0.00090
Ga3 -0.00381 0.00306 0.00269
Ga4 0.00042 0.00022 0.00565
Ga5 -0.00074 0.00128 0.00124
Ga6 -0.00036 0.00039 -0.00065
Ga7 0.00032 -0.00054 0.00239
Br1 -0.00014 0.00167 -0.00084
Br2 -0.00379 0.00297 -0.00086
Br3 -0.00290 -0.00343 -0.00147
Br4 0.00131 -0.00021 0.00068
Br5 0.00239 -0.00390 0.00093
Br6 0.00088 0.00009 -0.00053
Br7 0.00123 -0.00003 0.00009
Br8 0.00066 -0.00298 0.00065
Br9 0.00143 0.00194 -0.00050
Br10 -0.00011 -0.00051 0.00063
Br11 0.00219 0.00018 -0.00160
Br12 0.00677 -0.00846 -0.00183
Br13 -0.00140 -0.00108 -0.00101
Br14 0.00087 0.00054 0.00036
Br15 -0.00015 0.00015 0.00025
Br16 0.00052 -0.00029 -0.00085
Br17 -0.00007 0.00063 -0.00038
Br18 -0.00228 -0.00062 -0.00293
Br19 -0.00070 0.00136 -0.00007
Br20 0.00012 -0.00204 0.00014
Br21 -0.00109 0.00133 0.00073
Br22 0.00078 0.00056 -0.00194
Br23 -0.00124 0.00046 -0.00049
Br24 -0.00015 -0.00009 -0.00061
Br25 0.00015 -0.00039 -0.00111
Br26 -0.00092 -0.00088 -0.00045
Br27 -0.00001 0.00042 0.00057
Br28 -0.00004 0.00048 0.00012
Br29 0.00246 -0.00004 0.00218
Br30 -0.00009 0.00071 0.00048

Li2 moved by -0.00155 -0.00653 0.01341
Li1 -0.00016 -0.00070 -0.00090
Li2 -0.00531 0.00527 -0.02884
Li3 0.00045 -0.00127 -0.00140
Li4 -0.00073 0.00085 -0.00020
Li5 0.00019 0.00064 -0.00073
Li6 0.00112 0.00077 -0.00005
Li7 0.00099 -0.00175 0.00012
Na1 0.00109 0.00157 -0.00024
Na2 -0.00050 -0.00080 0.00031
Na3 -0.00112 0.00180 0.00039
Na4 -0.00016 -0.00047 0.00004
Na5 -0.00046 -0.00083 -0.00090
Na6 0.00020 0.00064 0.00019
Na7 -0.00015 -0.00081 -0.00022
Na8 0.00122 0.00109 -0.00066
Cu1 0.00033 0.00088 0.00014
Cu2 0.00026 -0.00033 -0.00030
Cu3 0.00137 -0.00148 0.00161
Cu4 0.00014 -0.00039 0.00092
Cu5 0.00015 0.00047 0.00184
Cu6 -0.00153 -0.00002 -0.00065
Cu7 -0.00043 0.00035 0.00063
Cu8 0.00021 0.00031 0.00151
Ga1 0.00052 -0.00208 -0.00225
Ga2 -0.00002 -0.00069 -0.00039
Ga3 -0.00421 0.00288 0.00315
Ga4 -0.00292 -0.00271 0.00756
Ga5 -0.00150 -0.00014 0.00191
Ga6 -0.00107 0.00216 0.00171
Ga7 0.00073 -0.00208 0.00769
Br1 0.00017 0.00056 -0.00036
Br2 -0.00136 0.00026 0.00156
Br3 -0.00319 -0.00196 -0.00065
Br4 0.00128 0.00038 0.00048
Br5 0.00269 -0.00448 0.00064
Br6 0.00099 0.00030 -0.00084
Br7 0.00161 0.00021 0.00001
Br8 0.00099 -0.00228 0.00006
Br9 0.00185 0.00170 -0.00134
Br10 -0.00004 -0.00025 0.00086
Br11 0.00198 0.00168 -0.00015
Br12 0.00119 -0.00077 0.00222
Br13 -0.00122 -0.00060 -0.00148
Br14 0.00070 0.00018 0.00010
Br15 0.00423 0.00057 0.01173
Br16 0.00055 -0.00008 -0.00094
Br17 -0.00053 0.00109 -0.00104
Br18 -0.00264 -0.00082 -0.00356
Br19 -0.00051 0.00024 0.00042
Br20 0.00069 -0.00167 0.00059
Br21 0.00007 0.00107 0.00056
Br22 0.00045 0.00058 -0.00162
Br23 -0.00073 0.00022 -0.00046
Br24 0.00001 0.00030 0.00031
Br25 0.00034 0.00004 -0.00226
Br26 -0.00099 -0.00096 -0.00105
Br27 -0.00035 0.00029 0.00017
Br28 -0.00034 0.00017 0.00039
Br29 0.00434 0.00100 0.00333
Br30 -0.00098 -0.00008 0.00024

Li2 moved by 0.00155 0.00653 -0.01341
Li1 -0.00050 0.00026 -0.00031
Li2 0.00716 -0.00342 0.02880
Li3 -0.00038 0.00132 -0.00019
Li4 0.00098 0.00230 0.00001
Li5 0.00114 -0.00191 -0.00011
Li6 0.00096 0.00119 -0.00015
Li7 -0.00073 0.00093 0.00053
Na1 -0.00082 -0.00072 0.00125
Na2 0.00100 0.00077 0.00012
Na3 0.00052 -0.00150 -0.00065
Na4 -0.00008 0.00004 -0.00051
Na5 -0.00089 0.00101 0.00021
Na6 0.00011 0.00058 -0.00029
Na7 -0.00023 0.00021 -0.00036
Na8 -0.00047 -0.00088 0.00120
Cu1 0.00036 -0.00018 0.00109
Cu2 0.00013 -0.00005 -0.00076
Cu3 0.00143 -0.00009 -0.00042
Cu4 0.00040 -0.00018 0.00043
Cu5 0.00033 -0.00061 0.00102
Cu6 -0.00128 0.00069 -0.00065
Cu7 -0.00068 -0.00040 0.00048
Cu8 -0.00138 0.00116 -0.00175
Ga1 -0.00105 0.00166 -0.00167
Ga2 -0.00033 -0.00009 -0.00083
Ga3 -0.00310 0.00328 0.00078
Ga4 0.00445 0.00228 -0.00066
Ga5 0.00100 0.00175 -0.00368
Ga6 0.00161 -0.00252 -0.00241
Ga7 -0.00080 0.00313 -0.00651
Br1 0.00010 0.00006 -0.00069
Br2 -0.00017 -0.00035 -0.00040
Br3 -0.00422 -0.00379 0.00086
Br4 0.00113 -0.00091 0.00122
Br5 0.00181 -0.00297 0.00092
Br6 0.00031 0.00074 -0.00047
Br7 0.00085 -0.00076 0.00081
Br8 0.00029 -0.00154 0.00071
Br9 0.00148 0.00181 -0.00096
Br10 -0.00024 -0.00194 0.00049
Br11 0.00120 0.00123 -0.00002
Br12 0.00055 0.00226 -0.00088
Br13 -0.00157 -0.00197 0.00014
Br14 0.00105 0.00069 -0.00024
Br15 -0.00723 0.00276 -0.01313
Br16 0.00052 -0.00072 0.00029
Br17 0.00074 0.00018 0.00111
Br18 -0.00176 -0.00027 -0.00257
Br19 -0.00007 -0.00111 -0.00023
Br20 -0.00009 -0.00084 0.00004
Br21 -0.00006 0.00083 -0.00014
Br22 0.00073 -0.00072 0.00000
Br23 -0.00091 -0.00002 -0.00105
Br24 0.00051 0.00019 0.00017
Br25 -0.00008 -0.00113 0.00054
Br26 -0.00099 -0.00037 0.00100
Br27 0.00042 0.00075 0.00103
Br28 -0.00055 -0.00073 0.00065
Br29 -0.00204 -0.00195 -0.00319
Br30 -0.00063 0.00061 -0.00032

Li3 moved by 0.01500 0.00002 0.00000
Li1 0.00012 -0.00108 0.00048
Li2 -0.00073 0.00171 0.00092
Li3 -0.01448 0.00613 -0.00231
Li4 -0.00206 0.00234 0.00054
Li5 0.00242 0.00003 -0.00073
Li6 0.00017 0.00140 -0.00211
Li7 0.00120 -0.00030 0.00189
Na1 0.00046 -0.00032 0.00118
Na2 0.00305 -0.00094 -0.00097
Na3 -0.00100 0.00012 -0.00134
Na4 -0.00075 0.00019 -0.00102
Na5 0.00098 0.00088 -0.00040
Na6 0.00044 0.00052 -0.00006
Na7 0.00205 -0.00073 -0.00106
Na8 0.00033 0.00036 0.00039
Cu1 0.00032 0.00016 0.00074
Cu2 0.00013 -0.00005 -0.00039
Cu3 0.00156 -0.00089 0.00033
Cu4 0.00000 -0.00016 0.00072
Cu5 0.00057 -0.00008 0.00146
Cu6 -0.00153 0.00070 -0.00059
Cu7 -0.00068 -0.00003 0.00045
Cu8 -0.00063 0.00091 -0.00009
Ga1 0.00205 -0.00239 -0.00286
Ga2 0.00125 -0.00063 0.00187
Ga3 -0.00315 0.00299 0.00393
Ga4 -0.00067 -0.00011 0.00044
Ga5 -0.00020 0.00109 -0.00064
Ga6 0.00023 -0.00023 -0.00037
Ga7 0.00001 0.00025 -0.00002
Br1 -0.00108 0.00064 -0.00075
Br2 -0.00108 0.00047 0.00027
Br3 0.00045 -0.00513 0.00114
Br4 0.00108 -0.00039 0.00079
Br5 0.00219 -0.00369 0.00065
Br6 0.00065 0.00066 -0.00020
Br7 0.00147 -0.00039 0.00029
Br8 0.00047 -0.00222 0.00063
Br9 0.00147 0.00171 -0.00070
Br10 0.00326 -0.00031 0.00003
Br11 0.00130 0.00027 -0.00046
Br12 -0.00123 -0.00237 0.00102
Br13 -0.00142 -0.00111 0.00013
Br14 0.00063 0.00009 0.00046
Br15 -0.00088 0.00163 -0.00130
Br16 0.00053 -0.00039 -0.00006
Br17 0.00020 0.00092 0.00036
Br18 -0.00234 -0.00007 -0.00334
Br19 0.00165 -0.00045 -0.00005
Br20 0.00012 -0.00109 0.00019
Br21 -0.00137 0.00152 0.00017
Br22 0.00182 -0.00017 -0.00127
Br23 0.00007 0.00001 -0.00074
Br24 -0.00019 0.00017 -0.00021
Br25 0.00021 -0.00068 -0.00096
Br26 -0.00090 -0.00040 -0.00002
Br27 0.00008 0.00031 0.00047
Br28 -0.00146 -0.00072 0.00039
Br29 0.00133 -0.00014 0.00057
Br30 0.00148 -0.00047 0.00200

Li3 moved by -0.01500 -0.00002 0.00000
Li1 -0.00079 0.00064 -0.00168
Li2 0.00256 0.00027 -0.00034
Li3 0.01474 -0.00571 0.00056
Li4 0.00231 0.00081 -0.00074
Li5 -0.00106 -0.00128 -0.00012
Li6 0.00192 0.00057 0.00192
Li7 -0.00094 -0.00051 -0.00121
Na1 -0.00018 0.00118 -0.00018
Na2 -0.00257 0.00094 0.00141
Na3 0.00039 0.00020 0.00106
Na4 0.00050 -0.00063 0.00055
Na5 -0.00233 -0.00070 -0.00029
Na6 -0.00014 0.00070 -0.00004
Na7 -0.00240 0.00011 0.00045
Na8 0.00042 -0.00014 0.00015
Cu1 0.00036 0.00053 0.00049
Cu2 0.00026 -0.00033 -0.00066
Cu3 0.00125 -0.00068 0.00085
Cu4 0.00054 -0.00041 0.00062
Cu5 -0.00008 -0.00006 0.00140
Cu6 -0.00128 -0.00003 -0.00071
Cu7 -0.00043 -0.00002 0.00067
Cu8 -0.00055 0.00057 -0.00016
Ga1 -0.00258 0.00196 -0.00107
Ga2 -0.00159 -0.00015 -0.00312
Ga3 -0.00415 0.00317 -0.00002
Ga4 0.00223 -0.00031 0.00642
Ga5 -0.00033 0.00052 -0.00113
Ga6 0.00031 -0.00013 -0.00034
Ga7 -0.00008 0.00080 0.00121
Br1 0.00134 -0.00002 -0.00031
Br2 -0.00044 -0.00057 0.00090
Br3 -0.00785 -0.00049 -0.00091
Br4 0.00133 -0.00014 0.00091
Br5 0.00232 -0.00377 0.00091
Br6 0.00065 0.00038 -0.00111
Br7 0.00099 -0.00017 0.00053
Br8 0.00081 -0.00161 0.00014
Br9 0.00186 0.00181 -0.00159
Br10 -0.00385 -0.00216 0.00137
Br11 0.00181 0.00256 0.00035
Br12 0.00305 0.00377 0.00031
Br13 -0.00137 -0.00147 -0.00148
Br14 0.00112 0.00078 -0.00060
Br15 -0.00237 0.00173 -0.00108
Br16 0.00054 -0.00042 -0.00059
Br17 0.00001 0.00036 -0.00030
Br18 -0.00207 -0.00103 -0.00278
Br19 -0.00212 -0.00059 0.00019
Br20 0.00047 -0.00142 0.00044
Br21 0.00137 0.00038 0.00026
Br22 -0.00064 0.00003 -0.00031
Br23 -0.00171 0.00019 -0.00078
Br24 0.00070 0.00032 0.00067
Br25 0.00005 -0.00040 -0.00076
Br26 -0.00108 -0.00092 -0.00003
Br27 -0.00002 0.00073 0.00072
Br28 0.00057 0.00016 0.00066
Br29 0.00125 -0.00087 0.00020
Br30 -0.00307 0.00097 -0.00200

Li3 moved by -0.00520 0.01407 0.00008
Li1 -0.00117 0.00049 -0.00256
Li2 0.00221 0.00298 -0.00012
Li3 0.01073 -0.02001 0.00050
Li4 0.00119 0.00371 -0.00008
Li5 0.00105 0.00003 -0.00064
Li6 0.00146 0.00117 -0.00122
Li7 0.00007 -0.00139 0.00082
Na1 -0.00061 0.00133 -0.00086
Na2 -0.00151 -0.00174 0.00058
Na3 0.00006 0.00048 -0.00071
Na4 0.00044 -0.00105 0.00126
Na5 -0.00042 0.00068 -0.00056
Na6 0.00007 0.00062 -0.00020
Na7 -0.00147 -0.00195 0.00006
Na8 0.00058 0.00058 0.00016
Cu1 0.00008 0.00132 0.00060
Cu2 0.00019 -0.00035 -0.00027
Cu3 0.00070 -0.00106 0.00081
Cu4 0.00045 -0.00047 0.00084
Cu5 0.00006 0.00001 0.00144
Cu6 -0.00138 0.00008 -0.00052
Cu7 -0.00063 0.00010 0.00033
Cu8 -0.00045 0.00052 0.00010
Ga1 -0.00322 0.00434 -0.00052
Ga2 -0.00099 -0.00202 0.00006
Ga3 -0.00389 0.00341 0.00033
Ga4 0.00278 0.00008 0.00990
Ga5 -0.00003 0.00145 -0.00088
Ga6 0.00051 0.00043 -0.00004
Ga7 -0.00039 0.00077 0.00071
Br1 0.00046 0.00084 -0.00009
Br2 -0.00028 -0.00115 0.00108
Br3 -0.00962 0.00557 -0.00163
Br4 0.00136 -0.00004 0.00090
Br5 0.00223 -0.00368 0.00096
Br6 0.00067 -0.00026 -0.00153
Br7 0.00073 -0.00075 -0.00002
Br8 0.00071 -0.00228 0.00059
Br9 0.00175 0.00204 -0.00134
Br10 0.00039 0.00181 0.00042
Br11 0.00152 0.00093 0.00004
Br12 -0.00074 0.00105 0.00089
Br13 -0.00120 -0.00072 -0.00064
Br14 0.00076 0.00020 0.00034
Br15 -0.00209 0.00124 -0.00199
Br16 0.00071 -0.00036 -0.00084
Br17 0.00024 0.00023 -0.00036
Br18 -0.00223 -0.00045 -0.00321
Br19 -0.00148 0.00063 -0.00025
Br20 0.00053 -0.00211 0.00047
Br21 0.00027 0.00153 0.00051
Br22 0.00015 0.00107 -0.00043
Br23 -0.00097 -0.00078 -0.00029
Br24 0.00038 0.00024 -0.00009
Br25 -0.00024 -0.00083 -0.00131
Br26 -0.00097 -0.00076 0.00008
Br27 0.00000 0.00057 0.00077
Br28 0.00057 -0.00022 0.00019
Br29 0.00164 -0.00159 0.00113
Br30 -0.00176 0.00351 -0.00375

Li3 moved by 0.00520 -0.01407 -0.00008
Li1 0.00051 -0.00093 0.00138
Li2 -0.00036 -0.00100 0.00070
Li3 -0.01057 0.01980 -0.00225
Li4 -0.00096 -0.00057 -0.00011
Li5 0.00029 -0.00129 -0.00021
Li6 0.00061 0.00080 0.00101
Li7 0.00018 0.00057 -0.00017
Na1 0.00088 -0.00048 0.00185
Na2 0.00201 0.00170 -0.00015
Na3 -0.00067 -0.00017 0.00044
Na4 -0.00069 0.00062 -0.00174
Na5 -0.00091 -0.00050 -0.00013
Na6 0.00023 0.00060 0.00010
Na7 0.00111 0.00136 -0.00066
Na8 0.00017 -0.00036 0.00039
Cu1 0.00060 -0.00062 0.00063
Cu2 0.00020 -0.00003 -0.00078
Cu3 0.00210 -0.00052 0.00037
Cu4 0.00009 -0.00010 0.00050
Cu5 0.00043 -0.00015 0.00143
Cu6 -0.00143 0.00059 -0.00078
Cu7 -0.00048 -0.00015 0.00079
Cu8 -0.00073 0.00096 -0.00035
Ga1 0.00271 -0.00480 -0.00343
Ga2 0.00066 0.00124 -0.00128
Ga3 -0.00342 0.00274 0.00358
Ga4 -0.00120 -0.00048 -0.00298
Ga5 -0.00050 0.00015 -0.00089
Ga6 0.00004 -0.00080 -0.00067
Ga7 0.00032 0.00027 0.00048
Br1 -0.00020 -0.00023 -0.00097
Br2 -0.00124 0.00105 0.00009
Br3 0.00185 -0.01055 0.00208
Br4 0.00105 -0.00049 0.00081
Br5 0.00227 -0.00377 0.00060
Br6 0.00063 0.00130 0.00022
Br7 0.00174 0.00020 0.00085
Br8 0.00057 -0.00154 0.00017
Br9 0.00158 0.00147 -0.00096
Br10 -0.00071 -0.00403 0.00094
Br11 0.00158 0.00191 -0.00016
Br12 0.00253 0.00038 0.00044
Br13 -0.00159 -0.00185 -0.00070
Br14 0.00099 0.00067 -0.00047
Br15 -0.00117 0.00212 -0.00039
Br16 0.00035 -0.00044 0.00019
Br17 -0.00004 0.00105 0.00043
Br18 -0.00218 -0.00064 -0.00292
Br19 0.00125 -0.00194 0.00029
Br20 0.00007 -0.00040 0.00016
Br21 -0.00027 0.00037 -0.00009
Br22 0.00102 -0.00120 -0.00120
Br23 -0.00066 0.00098 -0.00122
Br24 0.00014 0.00025 0.00056
Br25 0.00049 -0.00026 -0.00042
Br26 -0.00101 -0.00056 -0.00013
Br27 0.00006 0.00047 0.00043
Br28 -0.00147 -0.00034 0.00086
Br29 0.00094 0.00058 -0.00035
Br30 0.00016 -0.00303 0.00369

Li3 moved by -0.00155 -0.00653 0.01341
Li1 0.00066 -0.00160 -0.00112
Li2 0.00128 0.00002 -0.00015
Li3 -0.00222 0.00863 -0.02538
Li4 0.00079 0.00075 -0.00066
Li5 -0.00003 -0.00148 -0.00017
Li6 -0.00008 -0.00045 0.00132
Li7 0.00124 0.00095 -0.00087
Na1 0.00130 -0.00122 0.00029
Na2 -0.00066 0.00105 0.00001
Na3 -0.00166 -0.00126 0.00103
Na4 -0.00109 0.00161 0.00073
Na5 -0.00137 -0.00050 -0.00024
Na6 0.00019 0.00038 0.00019
Na7 -0.00084 0.00058 -0.00056
Na8 0.00030 -0.00018 0.00046
Cu1 0.00053 0.00005 0.00046
Cu2 0.00028 0.00021 -0.00062
Cu3 0.00166 -0.00048 0.00086
Cu4 0.00030 -0.00028 0.00077
Cu5 0.00057 -0.00062 0.00203
Cu6 -0.00167 0.00099 -0.00045
Cu7 -0.00049 -0.00022 0.00115
Cu8 -0.00058 0.00114 -0.00007
Ga1 -0.00012 -0.00045 -0.00186
Ga2 0.00340 0.00259 -0.00106
Ga3 -0.00315 0.00254 0.00739
Ga4 -0.00032 0.00177 0.00284
Ga5 0.00019 0.00039 -0.00076
Ga6 0.00041 -0.00006 -0.00006
Ga7 -0.00014 -0.00042 0.00137
Br1 -0.00010 0.00017 -0.00018
Br2 -0.00069 -0.00014 0.00077
Br3 -0.00345 -0.00441 0.00247
Br4 0.00071 -0.00073 0.00050
Br5 0.00189 -0.00323 0.00003
Br6 0.00068 0.00023 -0.00053
Br7 0.00085 -0.00062 0.00057
Br8 0.00053 -0.00131 0.00008
Br9 0.00234 0.00187 -0.00180
Br10 -0.00151 -0.00275 0.00302
Br11 0.00163 0.00217 -0.00046
Br12 0.00259 0.00188 0.00175
Br13 -0.00115 -0.00154 -0.00133
Br14 0.00100 0.00068 -0.00050
Br15 -0.00179 0.00139 -0.00098
Br16 0.00066 -0.00063 -0.00056
Br17 0.00035 0.00089 -0.00017
Br18 -0.00294 -0.00058 -0.00361
Br19 -0.00026 -0.00168 0.00124
Br20 0.00033 -0.00099 0.00055
Br21 -0.00013 0.00094 0.00057
Br22 0.00106 -0.00126 -0.00175
Br23 -0.00096 0.00090 -0.00067
Br24 0.00041 0.00014 0.00069
Br25 0.00005 -0.00078 -0.00117
Br26 -0.00086 0.00006 -0.00054
Br27 -0.00004 0.00017 -0.00001
Br28 -0.00078 -0.00074 0.00079
Br29 0.00123 0.00059 -0.00032
Br30 -0.00036 -0.00510 0.01460

Li3 moved by 0.00155 0.00653 -0.01341
Li1 -0.00132 0.00115 -0.00010
Li2 0.00055 0.00194 0.00073
Li3 0.00251 -0.00869 0.02470
Li4 -0.00054 0.00241 0.00047
Li5 0.00137 0.00023 -0.00068
Li6 0.00214 0.00239 -0.00151
Li7 -0.00098 -0.00176 0.00152
Na1 -0.00104 0.00209 0.00072
Na2 0.00118 -0.00107 0.00041
Na3 0.00107 0.00159 -0.00130
Na4 0.00085 -0.00206 -0.00121
Na5 0.00003 0.00067 -0.00045
Na6 0.00011 0.00084 -0.00029
Na7 0.00047 -0.00119 -0.00003
Na8 0.00045 0.00040 0.00008
Cu1 0.00015 0.00064 0.00077
Cu2 0.00011 -0.00059 -0.00043
Cu3 0.00115 -0.00110 0.00032
Cu4 0.00024 -0.00029 0.00057
Cu5 -0.00009 0.00048 0.00083
Cu6 -0.00115 -0.00031 -0.00085
Cu7 -0.00062 0.00017 -0.00004
Cu8 -0.00060 0.00033 -0.00018
Ga1 -0.00042 0.00004 -0.00207
Ga2 -0.00376 -0.00338 -0.00016
Ga3 -0.00416 0.00361 -0.00342
Ga4 0.00187 -0.00217 0.00401
Ga5 -0.00071 0.00121 -0.00101
Ga6 0.00014 -0.00031 -0.00066
Ga7 0.00006 0.00147 -0.00018
Br1 0.00036 0.00045 -0.00087
Br2 -0.00083 0.00004 0.00041
Br3 -0.00387 -0.00139 -0.00230
Br4 0.00169 0.00020 0.00120
Br5 0.00261 -0.00422 0.00152
Br6 0.00062 0.00081 -0.00078
Br7 0.00160 0.00006 0.00026
Br8 0.00075 -0.00252 0.00069
Br9 0.00099 0.00165 -0.00050
Br10 0.00115 0.00049 -0.00167
Br11 0.00147 0.00067 0.00034
Br12 -0.00080 -0.00046 -0.00045
Br13 -0.00164 -0.00103 -0.00001
Br14 0.00075 0.00019 0.00037
Br15 -0.00146 0.00197 -0.00140
Br16 0.00041 -0.00017 -0.00009
Br17 -0.00014 0.00039 0.00023
Br18 -0.00146 -0.00051 -0.00252
Br19 -0.00035 0.00085 -0.00105
Br20 0.00027 -0.00153 0.00008
Br21 0.00013 0.00096 -0.00016
Br22 0.00027 0.00106 0.00048
Br23 -0.00067 -0.00070 -0.00084
Br24 0.00010 0.00036 -0.00022
Br25 0.00021 -0.00030 -0.00054
Br26 -0.00112 -0.00138 0.00049
Br27 0.00011 0.00087 0.00122
Br28 -0.00010 0.00018 0.00026
Br29 0.00134 -0.00161 0.00108
Br30 -0.00151 0.00589 -0.01593

Li4 moved by 0.01500 0.00002 0.00000
Li1 0.00058 0.00019 0.00129
Li2 0.00220 0.00186 -0.00009
Li3 -0.00215 0.00036 -0.00014
Li4 -0.01031 0.00193 -0.00309
Li5 -0.00067 -0.00022 -0.00044
Li6 0.00011 0.00158 -0.00158
Li7 0.00009 -0.00032 0.00042
Na1 0.00047 0.00002 0.00023
Na2 0.00106 -0.00093 -0.00016
Na3 -0.00025 0.00038 -0.00012
Na4 -0.00072 -0.00018 -0.00133
Na5 0.00196 -0.00031 -0.00090
Na6 0.00027 0.00056 -0.00007
Na7 0.00104 0.00048 -0.00044
Na8 -0.00033 0.00051 -0.00100
Cu1 0.00097 0.00010 0.00117
Cu2 0.00005 -0.00024 -0.00050
Cu3 0.00145 -0.00099 0.00050
Cu4 -0.00061 0.00010 0.00050
Cu5 0.00045 0.00007 0.00142
Cu6 -0.00115 0.00014 -0.00045
Cu7 -0.00070 0.00003 0.00037
Cu8 -0.00060 0.00067 -0.00002
Ga1 0.00419 -0.00181 -0.00398
Ga2 0.00037 -0.00121 0.00070
Ga3 -0.00378 0.00322 0.00232
Ga4 0.00108 -0.00044 0.00333
Ga5 0.00010 0.00114 0.00301
Ga6 0.00079 -0.00015 -0.00020
Ga7 0.00045 0.00055 0.00039
Br1 -0.00066 0.00013 -0.00086
Br2 -0.00159 0.00032 0.00058
Br3 -0.00359 -0.00234 0.00009
Br4 0.00125 -0.00026 0.00073
Br5 0.00230 -0.00387 0.00065
Br6 0.00019 0.00055 -0.00064
Br7 0.00299 0.00001 0.00133
Br8 0.00088 -0.00228 0.00009
Br9 0.00137 0.00147 -0.00083
Br10 0.00192 -0.00024 0.00080
Br11 -0.00077 -0.00164 -0.00194
Br12 0.00078 -0.00043 0.00059
Br13 -0.00144 -0.00107 -0.00015
Br14 0.00084 0.00035 0.00055
Br15 -0.00189 0.00156 -0.00093
Br16 0.00078 -0.00033 -0.00010
Br17 0.00003 0.00079 0.00035
Br18 -0.00229 -0.00026 -0.00323
Br19 0.00078 0.00084 0.00097
Br20 0.00162 -0.00056 0.00058
Br21 -0.00030 0.00170 0.00022
Br22 0.00073 -0.00027 -0.00148
Br23 0.00222 0.00014 0.00142
Br24 0.00040 0.00029 0.00016
Br25 -0.00001 -0.00046 -0.00106
Br26 -0.00098 -0.00077 -0.00005
Br27 0.00015 0.00054 0.00056
Br28 -0.00244 -0.00083 0.00043
Br29 0.00050 -0.00023 0.00010
Br30 -0.00016 0.00008 -0.00010

Li4 moved by -0.01500 -0.00002 0.00000
Li1 -0.00125 -0.00063 -0.00247
Li2 -0.00037 0.00010 0.00067
Li3 0.00221 -0.00032 -0.00145
Li4 0.01046 0.00093 0.00288
Li5 0.00203 -0.00104 -0.00041
Li6 0.00198 0.00038 0.00138
Li7 0.00017 -0.00049 0.00024
Na1 -0.00021 0.00084 0.00078
Na2 -0.00054 0.00091 0.00059
Na3 -0.00035 -0.00006 -0.00015
Na4 0.00047 -0.00026 0.00086
Na5 -0.00333 0.00050 0.00023
Na6 0.00002 0.00066 -0.00003
Na7 -0.00141 -0.00109 -0.00015
Na8 0.00110 -0.00030 0.00155
Cu1 -0.00031 0.00060 0.00006
Cu2 0.00034 -0.00014 -0.00056
Cu3 0.00135 -0.00058 0.00068
Cu4 0.00113 -0.00066 0.00085
Cu5 0.00003 -0.00021 0.00145
Cu6 -0.00166 0.00053 -0.00086
Cu7 -0.00040 -0.00008 0.00075
Cu8 -0.00058 0.00080 -0.00021
Ga1 -0.00467 0.00137 0.00002
Ga2 -0.00071 0.00043 -0.00192
Ga3 -0.00352 0.00293 0.00162
Ga4 0.00048 0.00004 0.00355
Ga5 -0.00060 0.00047 -0.00482
Ga6 -0.00024 -0.00022 -0.00051
Ga7 -0.00052 0.00050 0.00079
Br1 0.00092 0.00049 -0.00020
Br2 0.00008 -0.00041 0.00059
Br3 -0.00378 -0.00338 0.00009
Br4 0.00115 -0.00027 0.00097
Br5 0.00221 -0.00358 0.00091
Br6 0.00112 0.00048 -0.00067
Br7 -0.00052 -0.00057 -0.00046
Br8 0.00040 -0.00154 0.00068
Br9 0.00196 0.00205 -0.00146
Br10 -0.00229 -0.00183 0.00060
Br11 0.00385 0.00449 0.00184
Br12 0.00101 0.00185 0.00073
Br13 -0.00135 -0.00151 -0.00119
Br14 0.00091 0.00052 -0.00069
Br15 -0.00136 0.00180 -0.00146
Br16 0.00028 -0.00048 -0.00054
Br17 0.00018 0.00049 -0.00028
Br18 -0.00211 -0.00084 -0.00290
Br19 -0.00115 -0.00150 -0.00080
Br20 -0.00100 -0.00201 0.00005
Br21 0.00030 0.00020 0.00019
Br22 0.00045 0.00013 -0.00015
Br23 -0.00387 0.00007 -0.00295
Br24 0.00012 0.00020 0.00032
Br25 0.00026 -0.00063 -0.00066
Br26 -0.00100 -0.00055 0.00000
Br27 -0.00008 0.00049 0.00064
Br28 0.00154 0.00026 0.00061
Br29 0.00208 -0.00077 0.00068
Br30 -0.00145 0.00044 0.00002

Li4 moved by -0.00520 0.01407 0.00008
Li1 -0.00044 -0.00120 0.00018
Li2 0.00104 0.00156 0.00015
Li3 0.00151 0.00232 -0.00064
Li4 0.00426 -0.00552 0.00225
Li5 0.00232 0.00116 -0.00016
Li6 0.00185 -0.00003 0.00245
Li7 0.00028 0.00008 0.00040
Na1 -0.00078 0.00194 0.00148
Na2 -0.00069 0.00196 0.00084
Na3 -0.00011 0.00051 -0.00018
Na4 0.00004 -0.00029 -0.00112
Na5 -0.00248 -0.00154 -0.00016
Na6 0.00005 0.00059 0.00024
Na7 0.00024 0.00024 -0.00056
Na8 0.00120 0.00023 -0.00091
Cu1 -0.00115 -0.00052 -0.00137
Cu2 0.00031 -0.00017 -0.00080
Cu3 0.00168 -0.00052 0.00078
Cu4 0.00047 -0.00067 0.00117
Cu5 0.00019 0.00007 0.00134
Cu6 -0.00136 0.00025 -0.00062
Cu7 -0.00040 -0.00005 0.00062
Cu8 -0.00057 0.00076 -0.00011
Ga1 -0.00155 -0.00330 -0.00148
Ga2 -0.00135 0.00067 -0.00298
Ga3 -0.00359 0.00295 0.00258
Ga4 0.00058 0.00040 0.00351
Ga5 -0.00035 -0.00011 0.00041
Ga6 -0.00027 -0.00048 -0.00069
Ga7 -0.00026 0.00038 0.00114
Br1 0.00050 0.00017 -0.00097
Br2 -0.00044 0.00081 0.00026
Br3 -0.00364 -0.00392 0.00020
Br4 0.00111 -0.00042 0.00093
Br5 0.00238 -0.00370 0.00076
Br6 0.00128 0.00064 -0.00060
Br7 0.00104 0.00116 0.00017
Br8 0.00025 -0.00181 -0.00003
Br9 0.00150 0.00160 -0.00091
Br10 -0.00112 0.00024 0.00058
Br11 0.00036 0.00211 -0.00078
Br12 0.00076 0.00020 0.00064
Br13 -0.00150 -0.00178 -0.00173
Br14 0.00090 0.00093 -0.00047
Br15 -0.00176 0.00154 -0.00106
Br16 0.00042 -0.00041 -0.00051
Br17 0.00026 0.00085 -0.00032
Br18 -0.00198 -0.00109 -0.00255
Br19 -0.00101 0.00199 0.00047
Br20 0.00084 -0.00169 0.00014
Br21 0.00035 -0.00091 0.00018
Br22 0.00038 -0.00023 -0.00180
Br23 -0.00192 0.00259 -0.00232
Br24 0.00015 -0.00031 0.00071
Br25 0.00019 -0.00022 -0.00064
Br26 -0.00103 -0.00071 -0.00003
Br27 -0.00001 0.00065 0.00071
Br28 0.00049 0.00092 0.00079
Br29 0.00138 -0.00050 -0.00013
Br30 -0.00083 -0.00039 0.00045

Li4 moved by 0.00520 -0.01407 -0.00008
Li1 -0.00024 0.00076 -0.00138
Li2 0.00081 0.00041 0.00042
Li3 -0.00143 -0.00226 -0.00095
Li4 -0.00388 0.00854 -0.00254
Li5 -0.00099 -0.00243 -0.00069
Li6 0.00024 0.00198 -0.00263
Li7 -0.00002 -0.00090 0.00025
Na1 0.00106 -0.00109 -0.00048
Na2 0.00120 -0.00198 -0.00041
Na3 -0.00049 -0.00020 -0.00008
Na4 -0.00028 -0.00016 0.00065
Na5 0.00113 0.00170 -0.00052
Na6 0.00026 0.00063 -0.00035
Na7 -0.00062 -0.00085 -0.00003
Na8 -0.00045 0.00000 0.00145
Cu1 0.00183 0.00125 0.00263
Cu2 0.00008 -0.00021 -0.00025
Cu3 0.00113 -0.00105 0.00040
Cu4 0.00005 0.00011 0.00018
Cu5 0.00030 -0.00021 0.00153
Cu6 -0.00146 0.00042 -0.00068
Cu7 -0.00071 0.00000 0.00049
Cu8 -0.00061 0.00071 -0.00013
Ga1 0.00102 0.00289 -0.00246
Ga2 0.00100 -0.00145 0.00173
Ga3 -0.00372 0.00320 0.00136
Ga4 0.00099 -0.00081 0.00338
Ga5 -0.00016 0.00173 -0.00216
Ga6 0.00082 0.00012 -0.00002
Ga7 0.00019 0.00067 0.00005
Br1 -0.00023 0.00045 -0.00008
Br2 -0.00108 -0.00092 0.00091
Br3 -0.00374 -0.00181 -0.00003
Br4 0.00130 -0.00012 0.00077
Br5 0.00213 -0.00375 0.00079
Br6 0.00002 0.00039 -0.00071
Br7 0.00143 -0.00172 0.00074
Br8 0.00104 -0.00202 0.00080
Br9 0.00184 0.00192 -0.00139
Br10 0.00058 -0.00204 0.00089
Br11 0.00274 0.00071 0.00066
Br12 0.00103 0.00122 0.00069
Br13 -0.00129 -0.00080 0.00037
Br14 0.00085 -0.00005 0.00033
Br15 -0.00150 0.00182 -0.00132
Br16 0.00065 -0.00040 -0.00014
Br17 -0.00006 0.00043 0.00038
Br18 -0.00242 -0.00001 -0.00357
Br19 0.00048 -0.00282 -0.00029
Br20 -0.00011 -0.00116 0.00046
Br21 -0.00035 0.00282 0.00024
Br22 0.00080 0.00009 0.00016
Br23 0.00028 -0.00237 0.00074
Br24 0.00037 0.00080 -0.00025
Br25 0.00006 -0.00086 -0.00109
Br26 -0.00095 -0.00061 -0.00002
Br27 0.00007 0.00039 0.00049
Br28 -0.00138 -0.00148 0.00026
Br29 0.00119 -0.00051 0.00090
Br30 -0.00078 0.00091 -0.00053

Li4 moved by -0.00155 -0.00653 0.01341
Li1 0.00149 0.00162 -0.00194
Li2 0.00066 0.00046 0.00035
Li3 0.00050 -0.00090 -0.00143
Li4 -0.00176 0.00617 -0.02598
Li5 0.00024 -0.00156 -0.00071
Li6 -0.00066 0.00341 0.00044
Li7 0.00019 -0.00059 0.00039
Na1 0.00057 -0.00012 0.00002
Na2 0.00028 -0.00037 0.00021
Na3 -0.00033 0.00003 0.00000
Na4 -0.00088 -0.00136 0.00092
Na5 -0.00115 0.00089 -0.00069
Na6 0.00015 0.00097 0.00006
Na7 -0.00079 -0.00091 -0.00011
Na8 -0.00136 -0.00198 0.00199
Cu1 0.00262 -0.00164 0.00013
Cu2 0.00019 -0.00042 -0.00015
Cu3 0.00116 -0.00058 0.00076
Cu4 -0.00197 0.00034 0.00117
Cu5 0.00028 -0.00031 0.00176
Cu6 -0.00164 0.00020 -0.00033
Cu7 -0.00055 -0.00018 0.00095
Cu8 -0.00034 0.00025 0.00086
Ga1 -0.00226 0.00149 -0.00320
Ga2 0.00058 -0.00176 -0.00052
Ga3 -0.00362 0.00380 0.00247
Ga4 0.00112 -0.00086 0.00354
Ga5 0.00349 0.00417 -0.00320
Ga6 0.00078 -0.00024 0.00013
Ga7 -0.00050 0.00130 0.00081
Br1 0.00037 0.00028 -0.00009
Br2 -0.00089 -0.00057 0.00216
Br3 -0.00381 -0.00264 -0.00005
Br4 0.00108 -0.00046 0.00023
Br5 0.00199 -0.00415 0.00017
Br6 -0.00040 0.00115 -0.00081
Br7 0.00114 -0.00216 0.00893
Br8 0.00074 -0.00240 0.00073
Br9 0.00188 0.00197 -0.00150
Br10 -0.00015 -0.00235 0.00259
Br11 0.00286 0.00197 0.00267
Br12 0.00099 0.00125 0.00084
Br13 -0.00127 -0.00139 -0.00067
Br14 0.00164 0.00024 -0.00064
Br15 -0.00152 0.00187 -0.00141
Br16 0.00106 -0.00046 -0.00091
Br17 0.00055 0.00025 -0.00002
Br18 -0.00238 -0.00028 -0.00360
Br19 -0.00031 -0.00215 0.00137
Br20 -0.00019 -0.00087 0.00195
Br21 -0.00009 0.00175 0.00055
Br22 0.00024 -0.00060 -0.00083
Br23 -0.00004 -0.00136 0.00996
Br24 0.00028 0.00073 0.00002
Br25 -0.00023 -0.00049 -0.00117
Br26 -0.00088 -0.00121 -0.00048
Br27 0.00008 0.00101 0.00003
Br28 0.00030 -0.00016 0.00069
Br29 0.00145 -0.00090 0.00082
Br30 -0.00098 0.00082 -0.00010

Li4 moved by 0.00155 0.00653 -0.01341
Li1 -0.00215 -0.00205 0.00073
Li2 0.00118 0.00151 0.00023
Li3 -0.00044 0.00094 -0.00016
Li4 0.00190 -0.00299 0.02595
Li5 0.00110 0.00031 -0.00014
Li6 0.00274 -0.00143 -0.00064
Li7 0.00007 -0.00022 0.00026
Na1 -0.00030 0.00097 0.00099
Na2 0.00024 0.00034 0.00021
Na3 -0.00027 0.00028 -0.00026
Na4 0.00064 0.00093 -0.00140
Na5 -0.00018 -0.00071 0.00000
Na6 0.00016 0.00025 -0.00017
Na7 0.00042 0.00030 -0.00048
Na8 0.00209 0.00217 -0.00142
Cu1 -0.00194 0.00232 0.00109
Cu2 0.00020 0.00004 -0.00090
Cu3 0.00164 -0.00100 0.00042
Cu4 0.00253 -0.00091 0.00017
Cu5 0.00021 0.00017 0.00110
Cu6 -0.00117 0.00048 -0.00098
Cu7 -0.00056 0.00013 0.00016
Cu8 -0.00084 0.00122 -0.00110
Ga1 0.00173 -0.00191 -0.00073
Ga2 -0.00093 0.00098 -0.00071
Ga3 -0.00369 0.00235 0.00147
Ga4 0.00044 0.00045 0.00333
Ga5 -0.00403 -0.00258 0.00144
Ga6 -0.00023 -0.00013 -0.00084
Ga7 0.00043 -0.00025 0.00038
Br1 -0.00011 0.00033 -0.00097
Br2 -0.00064 0.00047 -0.00099
Br3 -0.00356 -0.00308 0.00023
Br4 0.00132 -0.00007 0.00147
Br5 0.00252 -0.00330 0.00139
Br6 0.00170 -0.00011 -0.00050
Br7 0.00121 0.00159 -0.00886
Br8 0.00054 -0.00142 0.00004
Br9 0.00145 0.00155 -0.00080
Br10 -0.00010 0.00014 -0.00124
Br11 0.00025 0.00085 -0.00277
Br12 0.00080 0.00017 0.00048
Br13 -0.00152 -0.00118 -0.00067
Br14 0.00012 0.00063 0.00050
Br15 -0.00174 0.00149 -0.00097
Br16 0.00000 -0.00034 0.00026
Br17 -0.00034 0.00103 0.00009
Br18 -0.00202 -0.00081 -0.00253
Br19 -0.00021 0.00134 -0.00118
Br20 0.00079 -0.00165 -0.00132
Br21 0.00009 0.00015 -0.00014
Br22 0.00094 0.00046 -0.00080
Br23 -0.00139 0.00153 -0.01052
Br24 0.00023 -0.00023 0.00046
Br25 0.00049 -0.00060 -0.00055
Br26 -0.00110 -0.00011 0.00043
Br27 -0.00002 0.00003 0.00117
Br28 -0.00119 -0.00040 0.00035
Br29 0.00112 -0.00010 -0.00006
Br30 -0.00064 -0.00029 0.00001

Li5 moved by 0.01500 0.00002 0.00000
Li1 -0.00028 0.00019 -0.00055
Li2 0.00369 -0.00038 -0.00058
Li3 0.00177 0.00107 -0.00087
Li4 -0.00123 0.00285 -0.00012
Li5 -0.02309 -0.00602 -0.00029
Li6 0.00094 0.00123 0.00002
Li7 -0.00092 0.00011 -0.00186
Na1 0.00315 -0.00015 -0.00092
Na2 0.00070 -0.00074 0.00136
Na3 0.00089 0.00050 0.00197
Na4 0.00001 -0.00006 -0.00014
Na5 -0.00012 -0.00061 -0.00057
Na6 0.00004 0.00060 -0.00009
Na7 -0.00209 0.00086 0.00026
Na8 -0.00058 0.00001 -0.00030
Cu1 0.00153 0.00139 0.00256
Cu2 0.00023 -0.00026 -0.00003
Cu3 0.00154 -0.00088 0.00061
Cu4 0.00031 -0.00001 0.00030
Cu5 -0.00007 0.00002 0.00144
Cu6 -0.00118 0.00004 -0.00047
Cu7 -0.00043 0.00008 0.00041
Cu8 -0.00062 0.00069 -0.00033
Ga1 0.00065 0.00074 -0.00224
Ga2 0.00140 -0.00160 -0.00200
Ga3 -0.00387 0.00301 0.00190
Ga4 0.00153 -0.00038 0.00343
Ga5 -0.00019 -0.00115 0.00156
Ga6 0.00072 -0.00024 -0.00041
Ga7 0.00063 0.00053 0.00102
Br1 0.00069 0.00006 -0.00057
Br2 -0.00191 -0.00057 0.00063
Br3 -0.00484 -0.00272 0.00000
Br4 0.00157 0.00014 0.00071
Br5 0.00227 -0.00380 0.00055
Br6 0.00010 0.00057 -0.00076
Br7 0.00171 -0.00005 0.00062
Br8 0.00188 -0.00123 0.00133
Br9 0.00201 0.00152 -0.00147
Br10 -0.00027 -0.00066 0.00057
Br11 0.00197 0.00404 -0.00107
Br12 0.00562 0.00196 0.00054
Br13 -0.00155 -0.00130 -0.00075
Br14 0.00094 0.00049 0.00024
Br15 -0.00232 0.00185 -0.00032
Br16 0.00055 -0.00040 -0.00012
Br17 -0.00033 0.00057 0.00025
Br18 -0.00215 -0.00066 -0.00264
Br19 -0.00037 -0.00146 -0.00001
Br20 0.00869 0.00363 -0.00061
Br21 0.00343 -0.00100 -0.00001
Br22 0.00025 -0.00050 -0.00030
Br23 -0.00034 -0.00086 -0.00148
Br24 0.00096 0.00012 -0.00003
Br25 0.00025 -0.00020 -0.00063
Br26 -0.00111 -0.00072 -0.00011
Br27 0.00009 0.00042 0.00055
Br28 -0.00120 -0.00030 0.00048
Br29 0.00042 -0.00007 -0.00029
Br30 -0.00209 -0.00029 -0.00047

Li5 moved by -0.01500 -0.00002 0.00000
Li1 -0.00039 -0.00063 -0.00065
Li2 -0.00188 0.00235 0.00116
Li3 -0.00171 -0.00103 -0.00073
Li4 0.00147 0.00031 -0.00008
Li5 0.02430 0.00481 -0.00067
Li6 0.00114 0.00074 -0.00022
Li7 0.00119 -0.00092 0.00253
Na1 -0.00283 0.00100 0.00190
Na2 -0.00019 0.00072 -0.00093
Na3 -0.00150 -0.00018 -0.00225
Na4 -0.00026 -0.00038 -0.00033
Na5 -0.00122 0.00078 -0.00012
Na6 0.00026 0.00062 0.00000
Na7 0.00172 -0.00147 -0.00086
Na8 0.00133 0.00020 0.00084
Cu1 -0.00084 -0.00069 -0.00133
Cu2 0.00016 -0.00012 -0.00104
Cu3 0.00126 -0.00069 0.00057
Cu4 0.00024 -0.00055 0.00104
Cu5 0.00056 -0.00016 0.00143
Cu6 -0.00163 0.00063 -0.00083
Cu7 -0.00068 -0.00013 0.00070
Cu8 -0.00056 0.00078 0.00009
Ga1 -0.00117 -0.00117 -0.00170
Ga2 -0.00175 0.00082 0.00078
Ga3 -0.00344 0.00314 0.00205
Ga4 0.00003 -0.00003 0.00345
Ga5 -0.00032 0.00274 -0.00334
Ga6 -0.00017 -0.00012 -0.00030
Ga7 -0.00070 0.00052 0.00016
Br1 -0.00043 0.00055 -0.00049
Br2 0.00040 0.00047 0.00054
Br3 -0.00253 -0.00301 0.00017
Br4 0.00083 -0.00067 0.00100
Br5 0.00223 -0.00365 0.00100
Br6 0.00121 0.00047 -0.00055
Br7 0.00075 -0.00051 0.00021
Br8 -0.00059 -0.00259 -0.00050
Br9 0.00132 0.00200 -0.00083
Br10 -0.00001 -0.00153 0.00079
Br11 0.00110 -0.00119 0.00096
Br12 -0.00430 -0.00087 0.00088
Br13 -0.00124 -0.00128 -0.00060
Br14 0.00081 0.00038 -0.00038
Br15 -0.00093 0.00151 -0.00206
Br16 0.00051 -0.00040 -0.00053
Br17 0.00053 0.00070 -0.00018
Br18 -0.00224 -0.00044 -0.00348
Br19 -0.00021 0.00059 0.00021
Br20 -0.00760 -0.00568 0.00129
Br21 -0.00334 0.00270 0.00037
Br22 0.00093 0.00036 -0.00134
Br23 -0.00129 0.00105 -0.00004
Br24 -0.00045 0.00037 0.00050
Br25 0.00001 -0.00088 -0.00110
Br26 -0.00088 -0.00061 0.00006
Br27 -0.00002 0.00062 0.00065
Br28 0.00030 -0.00026 0.00056
Br29 0.00216 -0.00094 0.00107
Br30 0.00048 0.00082 0.00039

Li5 moved by -0.00520 0.01407 0.00008
Li1 -0.00006 0.00023 -0.00064
Li2 -0.00039 -0.00095 0.00072
Li3 0.00005 0.00055 -0.00116
Li4 0.00098 0.00308 -0.00009
Li5 0.00357 -0.01730 -0.00006
Li6 0.00091 0.00126 -0.00023
Li7 0.00059 -0.00014 -0.00053
Na1 -0.00149 -0.00155 0.00099
Na2 -0.00070 0.00082 -0.00182
Na3 -0.00046 -0.00079 0.00034
Na4 -0.00021 0.00024 -0.00021
Na5 -0.00128 0.00186 0.00021
Na6 0.00015 0.00063 -0.00024
Na7 0.00140 0.00183 -0.00016
Na8 0.00056 0.00003 0.00242
Cu1 0.00055 0.00070 0.00164
Cu2 0.00021 0.00013 -0.00138
Cu3 0.00121 -0.00071 0.00049
Cu4 0.00039 -0.00024 0.00044
Cu5 0.00051 -0.00061 0.00166
Cu6 -0.00170 0.00088 -0.00104
Cu7 -0.00078 -0.00021 0.00096
Cu8 -0.00065 0.00084 -0.00011
Ga1 0.00001 0.00065 -0.00241
Ga2 -0.00201 0.00307 0.00211
Ga3 -0.00337 0.00315 0.00133
Ga4 0.00059 -0.00035 0.00274
Ga5 -0.00081 0.00283 -0.00603
Ga6 0.00045 -0.00010 -0.00004
Ga7 -0.00025 0.00040 0.00017
Br1 -0.00019 -0.00047 0.00004
Br2 -0.00070 -0.00059 0.00066
Br3 -0.00355 -0.00249 0.00086
Br4 0.00095 -0.00056 0.00104
Br5 0.00206 -0.00353 0.00110
Br6 0.00052 0.00049 -0.00072
Br7 0.00109 -0.00114 0.00081
Br8 0.00043 -0.00063 -0.00117
Br9 0.00151 0.00181 -0.00173
Br10 0.00019 -0.00236 0.00103
Br11 0.00286 -0.00120 0.00210
Br12 0.00083 0.00344 0.00069
Br13 -0.00124 -0.00133 -0.00037
Br14 0.00098 0.00024 -0.00075
Br15 -0.00142 0.00206 -0.00132
Br16 0.00047 -0.00052 -0.00010
Br17 0.00014 0.00068 0.00019
Br18 -0.00220 -0.00032 -0.00395
Br19 -0.00027 -0.00094 0.00012
Br20 0.00327 0.00272 0.00032
Br21 -0.00288 0.00611 0.00025
Br22 0.00053 -0.00024 0.00001
Br23 -0.00089 -0.00041 -0.00102
Br24 -0.00016 0.00130 0.00105
Br25 -0.00012 -0.00119 -0.00121
Br26 -0.00093 -0.00043 -0.00001
Br27 -0.00002 0.00065 0.00062
Br28 -0.00065 -0.00146 0.00069
Br29 0.00159 -0.00025 0.00075
Br30 -0.00024 0.00037 -0.00017

Li5 moved by 0.00520 -0.01407 -0.00008
Li1 -0.00060 -0.00066 -0.00056
Li2 0.00222 0.00289 -0.00014
Li3 0.00003 -0.00050 -0.00043
Li4 -0.00072 0.00008 -0.00011
Li5 -0.00278 0.01676 -0.00060
Li6 0.00117 0.00071 0.00003
Li7 -0.00034 -0.00067 0.00118
Na1 0.00176 0.00242 0.00001
Na2 0.00122 -0.00085 0.00227
Na3 -0.00013 0.00112 -0.00060
Na4 -0.00003 -0.00068 -0.00027
Na5 -0.00007 -0.00167 -0.00090
Na6 0.00015 0.00059 0.00014
Na7 -0.00179 -0.00245 -0.00044
Na8 0.00019 0.00017 -0.00187
Cu1 0.00013 -0.00001 -0.00042
Cu2 0.00018 -0.00052 0.00031
Cu3 0.00159 -0.00086 0.00069
Cu4 0.00015 -0.00033 0.00090
Cu5 -0.00003 0.00047 0.00121
Cu6 -0.00112 -0.00021 -0.00026
Cu7 -0.00032 0.00016 0.00015
Cu8 -0.00053 0.00063 -0.00014
Ga1 -0.00055 -0.00108 -0.00153
Ga2 0.00167 -0.00387 -0.00335
Ga3 -0.00394 0.00300 0.00261
Ga4 0.00097 -0.00005 0.00414
Ga5 0.00029 -0.00124 0.00419
Ga6 0.00010 -0.00026 -0.00067
Ga7 0.00018 0.00065 0.00102
Br1 0.00046 0.00109 -0.00111
Br2 -0.00081 0.00049 0.00051
Br3 -0.00383 -0.00323 -0.00068
Br4 0.00145 0.00002 0.00067
Br5 0.00244 -0.00392 0.00045
Br6 0.00079 0.00055 -0.00060
Br7 0.00136 0.00059 0.00001
Br8 0.00085 -0.00319 0.00195
Br9 0.00183 0.00170 -0.00056
Br10 -0.00047 0.00017 0.00032
Br11 0.00019 0.00413 -0.00217
Br12 0.00098 -0.00202 0.00063
Br13 -0.00155 -0.00124 -0.00097
Br14 0.00077 0.00063 0.00060
Br15 -0.00184 0.00130 -0.00106
Br16 0.00059 -0.00028 -0.00054
Br17 0.00007 0.00060 -0.00012
Br18 -0.00220 -0.00078 -0.00217
Br19 -0.00030 0.00007 0.00008
Br20 -0.00261 -0.00524 0.00033
Br21 0.00338 -0.00497 -0.00004
Br22 0.00065 0.00010 -0.00164
Br23 -0.00075 0.00062 -0.00049
Br24 0.00067 -0.00080 -0.00057
Br25 0.00038 0.00011 -0.00051
Br26 -0.00105 -0.00089 -0.00005
Br27 0.00009 0.00039 0.00058
Br28 -0.00023 0.00091 0.00036
Br29 0.00098 -0.00075 0.00003
Br30 -0.00138 0.00016 0.00009

Li5 moved by -0.00155 -0.00653 0.01341
Li1 -0.00050 -0.00056 -0.00040
Li2 0.00021 0.00251 0.00007
Li3 -0.00070 -0.00080 -0.00053
Li4 0.00008 0.00079 -0.00026
Li5 0.00580 0.00905 -0.01526
Li6 0.00116 0.00077 -0.00011
Li7 -0.00121 -0.00198 0.00176
Na1 -0.00098 0.00143 0.00038
Na2 0.00143 -0.00147 0.00011
Na3 0.00109 0.00153 -0.00107
Na4 -0.00006 -0.00044 -0.00011
Na5 -0.00052 -0.00047 -0.00055
Na6 0.00000 0.00040 0.00043
Na7 0.00004 -0.00144 -0.00100
Na8 -0.00004 0.00207 0.00061
Cu1 0.00009 0.00008 -0.00069
Cu2 -0.00044 -0.00014 0.00290
Cu3 0.00168 -0.00083 0.00074
Cu4 -0.00004 -0.00059 0.00098
Cu5 -0.00001 0.00082 0.00189
Cu6 -0.00145 0.00019 -0.00009
Cu7 -0.00065 0.00036 0.00059
Cu8 -0.00064 0.00065 0.00010
Ga1 -0.00032 -0.00072 -0.00187
Ga2 -0.00005 -0.00136 -0.00107
Ga3 -0.00383 0.00233 0.00370
Ga4 0.00065 -0.00054 0.00401
Ga5 0.00261 -0.00571 -0.00151
Ga6 0.00022 0.00046 0.00022
Ga7 -0.00014 0.00053 0.00083
Br1 0.00015 0.00127 -0.00065
Br2 -0.00027 0.00044 0.00065
Br3 -0.00352 -0.00299 -0.00029
Br4 0.00225 0.00086 0.00004
Br5 0.00230 -0.00379 0.00000
Br6 0.00019 0.00046 -0.00087
Br7 0.00162 0.00053 0.00023
Br8 -0.00082 -0.00041 0.01004
Br9 0.00146 0.00125 -0.00091
Br10 -0.00013 -0.00082 0.00072
Br11 0.00111 0.00125 0.00167
Br12 -0.00140 -0.00155 0.00282
Br13 -0.00170 -0.00097 -0.00106
Br14 0.00088 0.00045 0.00006
Br15 -0.00073 0.00137 -0.00183
Br16 0.00067 -0.00027 -0.00098
Br17 0.00046 0.00081 -0.00005
Br18 -0.00205 -0.00087 -0.00299
Br19 -0.00023 0.00018 0.00023
Br20 -0.00281 -0.00381 0.00211
Br21 -0.00014 -0.00019 0.00151
Br22 0.00067 0.00025 -0.00199
Br23 -0.00111 0.00047 -0.00035
Br24 0.00008 0.00013 -0.00333
Br25 0.00017 -0.00001 -0.00115
Br26 -0.00108 -0.00082 -0.00021
Br27 0.00023 -0.00007 0.00003
Br28 -0.00046 0.00020 0.00066
Br29 0.00108 -0.00070 0.00071
Br30 -0.00040 0.00042 0.00030

Li5 moved by 0.00155 0.00653 -0.01341
Li1 -0.00017 0.00012 -0.00081
Li2 0.00164 -0.00055 0.00050
Li3 0.00077 0.00085 -0.00107
Li4 0.00017 0.00235 0.00007
Li5 -0.00413 -0.01043 0.01524
Li6 0.00093 0.00119 -0.00010
Li7 0.00144 0.00115 -0.00110
Na1 0.00125 -0.00058 0.00064
Na2 -0.00090 0.00143 0.00030
Na3 -0.00170 -0.00122 0.00082
Na4 -0.00019 0.00000 -0.00036
Na5 -0.00082 0.00064 -0.00015
Na6 0.00030 0.00082 -0.00053
Na7 -0.00040 0.00085 0.00041
Na8 0.00079 -0.00184 -0.00007
Cu1 0.00058 0.00062 0.00191
Cu2 0.00083 -0.00024 -0.00392
Cu3 0.00113 -0.00074 0.00044
Cu4 0.00058 0.00002 0.00036
Cu5 0.00049 -0.00097 0.00097
Cu6 -0.00137 0.00049 -0.00121
Cu7 -0.00046 -0.00040 0.00052
Cu8 -0.00054 0.00082 -0.00034
Ga1 -0.00021 0.00028 -0.00206
Ga2 -0.00030 0.00059 -0.00014
Ga3 -0.00349 0.00382 0.00023
Ga4 0.00091 0.00013 0.00286
Ga5 -0.00315 0.00736 -0.00024
Ga6 0.00033 -0.00082 -0.00093
Ga7 0.00007 0.00052 0.00037
Br1 0.00012 -0.00064 -0.00040
Br2 -0.00125 -0.00054 0.00053
Br3 -0.00385 -0.00273 0.00047
Br4 0.00016 -0.00138 0.00166
Br5 0.00221 -0.00366 0.00155
Br6 0.00111 0.00057 -0.00044
Br7 0.00084 -0.00109 0.00059
Br8 0.00194 -0.00328 -0.01018
Br9 0.00187 0.00227 -0.00139
Br10 -0.00014 -0.00137 0.00064
Br11 0.00199 0.00159 -0.00181
Br12 0.00306 0.00289 -0.00149
Br13 -0.00109 -0.00161 -0.00028
Br14 0.00087 0.00043 -0.00020
Br15 -0.00252 0.00199 -0.00055
Br16 0.00040 -0.00053 0.00032
Br17 -0.00026 0.00046 0.00011
Br18 -0.00236 -0.00023 -0.00314
Br19 -0.00034 -0.00106 -0.00004
Br20 0.00342 0.00130 -0.00145
Br21 0.00011 0.00214 -0.00111
Br22 0.00051 -0.00039 0.00036
Br23 -0.00052 -0.00027 -0.00115
Br24 0.00046 0.00034 0.00390
Br25 0.00009 -0.00108 -0.00058
Br26 -0.00090 -0.00050 0.00016
Br27 -0.00016 0.00110 0.00116
Br28 -0.00043 -0.00076 0.00038
Br29 0.00149 -0.00031 0.00005
Br30 -0.00121 0.00011 -0.00038

Li6 moved by 0.01500 0.00002 0.00000
Li1 0.00221 -0.00020 -0.00120
Li2 0.00095 0.00102 0.00040
Li3 -0.00085 0.00016 -0.00208
Li4 -0.00082 0.00210 -0.00184
Li5 0.00058 -0.00080 -0.00039
Li6 -0.02035 0.01680 0.00478
Li7 0.00162 0.00028 0.00006
Na1 0.00018 0.00019 0.00029
Na2 0.00075 -0.00116 0.00111
Na3 -0.00027 0.00006 -0.00010
Na4 -0.00020 -0.00019 -0.00049
Na5 0.00083 0.00056 0.00176
Na6 0.00196 -0.00005 -0.00101
Na7 0.00007 -0.00027 -0.00028
Na8 -0.00157 0.00032 0.00086
Cu1 0.00227 -0.00173 -0.00032
Cu2 0.00029 -0.00013 -0.00045
Cu3 -0.00001 -0.00212 -0.00054
Cu4 0.00033 -0.00029 0.00050
Cu5 0.00067 -0.00046 0.00160
Cu6 -0.00160 0.00076 -0.00046
Cu7 -0.00175 0.00018 -0.00171
Cu8 -0.00060 0.00093 -0.00012
Ga1 0.00005 -0.00032 -0.00235
Ga2 0.00006 -0.00041 -0.00034
Ga3 -0.00273 0.00361 0.00535
Ga4 0.00040 0.00005 0.00385
Ga5 -0.00013 0.00084 -0.00068
Ga6 0.00212 0.00106 -0.00042
Ga7 -0.00056 0.00141 -0.00013
Br1 -0.00125 0.00075 -0.00064
Br2 -0.00142 -0.00004 0.00077
Br3 -0.00347 -0.00288 -0.00007
Br4 0.00059 -0.00057 0.00058
Br5 0.00171 -0.00362 0.00029
Br6 -0.00070 0.00070 -0.00128
Br7 0.00124 -0.00042 0.00047
Br8 0.00067 -0.00195 0.00034
Br9 0.00149 0.00182 -0.00104
Br10 0.00254 -0.00135 0.00198
Br11 0.00174 0.00128 -0.00053
Br12 0.00072 0.00044 0.00095
Br13 0.00557 -0.00750 -0.00334
Br14 0.00469 0.00137 0.00076
Br15 -0.00156 0.00139 -0.00132
Br16 0.00046 -0.00005 0.00020
Br17 0.00038 0.00068 0.00039
Br18 -0.00245 -0.00056 -0.00263
Br19 -0.00052 -0.00052 0.00084
Br20 0.00021 -0.00035 0.00135
Br21 -0.00013 0.00118 0.00031
Br22 -0.00194 -0.00272 -0.00250
Br23 0.00700 -0.00751 -0.00212
Br24 0.00008 0.00045 0.00010
Br25 0.00028 -0.00080 -0.00076
Br26 -0.00031 -0.00087 -0.00065
Br27 0.00035 0.00010 0.00080
Br28 -0.00068 -0.00048 0.00049
Br29 0.00133 -0.00062 0.00063
Br30 -0.00055 0.00045 -0.00016

Li6 moved by -0.01500 -0.00002 0.00000
Li1 -0.00285 -0.00025 -0.00001
Li2 0.00088 0.00095 0.00017
Li3 0.00090 -0.00011 0.00048
Li4 0.00105 0.00106 0.00165
Li5 0.00077 -0.00046 -0.00046
Li6 0.02252 -0.01433 -0.00507
Li7 -0.00135 -0.00108 0.00060
Na1 0.00009 0.00067 0.00071
Na2 -0.00023 0.00115 -0.00068
Na3 -0.00033 0.00026 -0.00017
Na4 -0.00004 -0.00025 0.00001
Na5 -0.00218 -0.00040 -0.00247
Na6 -0.00167 0.00128 0.00092
Na7 -0.00043 -0.00033 -0.00032
Na8 0.00232 -0.00011 -0.00033
Cu1 -0.00160 0.00245 0.00156
Cu2 0.00010 -0.00025 -0.00061
Cu3 0.00282 0.00055 0.00172
Cu4 0.00021 -0.00028 0.00084
Cu5 -0.00018 0.00032 0.00127
Cu6 -0.00122 -0.00008 -0.00084
Cu7 0.00065 -0.00022 0.00284
Cu8 -0.00058 0.00054 -0.00013
Ga1 -0.00057 -0.00011 -0.00159
Ga2 -0.00041 -0.00039 -0.00087
Ga3 -0.00458 0.00254 -0.00138
Ga4 0.00115 -0.00045 0.00303
Ga5 -0.00039 0.00077 -0.00109
Ga6 -0.00158 -0.00143 -0.00029
Ga7 0.00048 -0.00037 0.00131
Br1 0.00151 -0.00014 -0.00041
Br2 -0.00009 -0.00006 0.00040
Br3 -0.00390 -0.00285 0.00025
Br4 0.00181 0.00004 0.00112
Br5 0.00279 -0.00383 0.00126
Br6 0.00201 0.00032 -0.00003
Br7 0.00122 -0.00014 0.00035
Br8 0.00061 -0.00188 0.00042
Br9 0.00184 0.00170 -0.00126
Br10 -0.00280 -0.00085 -0.00058
Br11 0.00137 0.00156 0.00042
Br12 0.00107 0.00098 0.00038
Br13 -0.00843 0.00516 0.00212
Br14 -0.00328 -0.00077 -0.00083
Br15 -0.00169 0.00197 -0.00106
Br16 0.00060 -0.00076 -0.00085
Br17 -0.00017 0.00060 -0.00033
Br18 -0.00195 -0.00053 -0.00351
Br19 -0.00006 -0.00035 -0.00064
Br20 0.00038 -0.00216 -0.00072
Br21 0.00012 0.00072 0.00010
Br22 0.00314 0.00257 0.00085
Br23 -0.00835 0.00725 0.00046
Br24 0.00043 0.00004 0.00037
Br25 -0.00002 -0.00029 -0.00096
Br26 -0.00166 -0.00045 0.00060
Br27 -0.00028 0.00094 0.00039
Br28 -0.00022 -0.00008 0.00055
Br29 0.00125 -0.00038 0.00014
Br30 -0.00106 0.00008 0.00008

Li6 moved by -0.00520 0.01407 0.00008
Li1 -0.00224 -0.00242 -0.00038
Li2 0.00102 0.00144 0.00027
Li3 0.00071 0.00030 -0.00163
Li4 0.00100 0.00060 0.00272
Li5 0.00093 -0.00021 -0.00046
Li6 0.02310 -0.03291 -0.00852
Li7 0.00043 0.00011 0.00018
Na1 -0.00005 0.00060 0.00054
Na2 -0.00111 0.00163 -0.00162
Na3 -0.00034 0.00020 -0.00037
Na4 -0.00013 -0.00007 -0.00019
Na5 -0.00086 -0.00102 0.00016
Na6 -0.00115 -0.00100 0.00025
Na7 -0.00034 -0.00036 -0.00052
Na8 0.00167 0.00271 0.00025
Cu1 -0.00197 0.00365 0.00193
Cu2 -0.00001 0.00052 -0.00053
Cu3 0.00334 0.00168 0.00251
Cu4 0.00028 -0.00027 0.00104
Cu5 0.00023 0.00002 0.00128
Cu6 -0.00122 0.00029 -0.00072
Cu7 -0.00058 0.00026 -0.00039
Cu8 -0.00045 0.00112 -0.00004
Ga1 -0.00038 -0.00046 -0.00091
Ga2 -0.00044 0.00020 -0.00144
Ga3 -0.00319 0.00212 0.00295
Ga4 0.00092 0.00227 0.00340
Ga5 -0.00021 0.00046 -0.00030
Ga6 0.00027 0.00056 -0.00059
Ga7 0.00083 -0.00131 0.00212
Br1 0.00052 0.00088 -0.00025
Br2 -0.00004 -0.00005 -0.00050
Br3 -0.00388 -0.00351 0.00041
Br4 0.00134 -0.00055 0.00070
Br5 0.00227 -0.00307 0.00119
Br6 0.00192 -0.00100 -0.00052
Br7 0.00102 -0.00022 0.00031
Br8 0.00049 -0.00169 0.00029
Br9 0.00159 0.00167 -0.00099
Br10 -0.00137 0.00187 -0.00123
Br11 0.00127 0.00134 -0.00104
Br12 0.00082 0.00059 0.00082
Br13 -0.01237 0.01198 0.00518
Br14 0.00072 0.00307 0.00037
Br15 -0.00238 0.00078 -0.00095
Br16 0.00084 -0.00114 -0.00122
Br17 0.00001 0.00078 -0.00073
Br18 -0.00214 -0.00086 -0.00257
Br19 -0.00014 0.00021 -0.00042
Br20 0.00039 -0.00252 -0.00095
Br21 0.00004 0.00069 0.00037
Br22 -0.00077 0.00013 -0.00141
Br23 -0.00948 0.01062 0.00054
Br24 0.00048 -0.00050 0.00039
Br25 0.00001 -0.00091 -0.00086
Br26 -0.00123 0.00089 0.00054
Br27 -0.00001 -0.00010 0.00088
Br28 -0.00020 -0.00007 0.00046
Br29 0.00114 -0.00023 -0.00013
Br30 -0.00095 0.00019 0.00021

Li6 moved by 0.00520 -0.01407 -0.00008
Li1 0.00159 0.00200 -0.00083
Li2 0.00082 0.00053 0.00031
Li3 -0.00065 -0.00026 0.00004
Li4 -0.00076 0.00256 -0.00293
Li5 0.00041 -0.00105 -0.00039
Li6 -0.02115 0.03479 0.00804
Li7 -0.00018 -0.00092 0.00048
Na1 0.00032 0.00025 0.00047
Na2 0.00160 -0.00163 0.00202
Na3 -0.00026 0.00012 0.00010
Na4 -0.00011 -0.00037 -0.00028
Na5 -0.00047 0.00120 -0.00084
Na6 0.00145 0.00221 -0.00035
Na7 -0.00002 -0.00025 -0.00008
Na8 -0.00094 -0.00252 0.00029
Cu1 0.00264 -0.00294 -0.00069
Cu2 0.00040 -0.00091 -0.00053
Cu3 -0.00053 -0.00323 -0.00132
Cu4 0.00027 -0.00029 0.00030
Cu5 0.00026 -0.00016 0.00159
Cu6 -0.00160 0.00038 -0.00058
Cu7 -0.00053 -0.00030 0.00150
Cu8 -0.00073 0.00035 -0.00021
Ga1 -0.00014 0.00003 -0.00303
Ga2 0.00009 -0.00099 0.00022
Ga3 -0.00413 0.00403 0.00098
Ga4 0.00064 -0.00267 0.00348
Ga5 -0.00031 0.00114 -0.00147
Ga6 0.00028 -0.00092 -0.00012
Ga7 -0.00090 0.00235 -0.00092
Br1 -0.00025 -0.00026 -0.00080
Br2 -0.00148 -0.00005 0.00167
Br3 -0.00349 -0.00221 -0.00023
Br4 0.00107 0.00002 0.00101
Br5 0.00222 -0.00438 0.00036
Br6 -0.00062 0.00203 -0.00079
Br7 0.00144 -0.00033 0.00052
Br8 0.00079 -0.00213 0.00048
Br9 0.00174 0.00184 -0.00130
Br10 0.00111 -0.00408 0.00261
Br11 0.00184 0.00150 0.00092
Br12 0.00097 0.00083 0.00050
Br13 0.00893 -0.01363 -0.00595
Br14 0.00102 -0.00220 -0.00050
Br15 -0.00088 0.00257 -0.00142
Br16 0.00023 0.00034 0.00057
Br17 0.00020 0.00050 0.00079
Br18 -0.00226 -0.00023 -0.00356
Br19 -0.00044 -0.00108 0.00062
Br20 0.00020 0.00000 0.00158
Br21 -0.00005 0.00121 0.00005
Br22 0.00195 -0.00027 -0.00022
Br23 0.00866 -0.01127 -0.00235
Br24 0.00004 0.00099 0.00008
Br25 0.00025 -0.00018 -0.00087
Br26 -0.00076 -0.00222 -0.00058
Br27 0.00008 0.00114 0.00032
Br28 -0.00070 -0.00049 0.00058
Br29 0.00143 -0.00078 0.00089
Br30 -0.00066 0.00034 -0.00029

Li6 moved by -0.00155 -0.00653 0.01341
Li1 -0.00070 0.00062 -0.00089
Li2 0.00095 0.00077 0.00033
Li3 -0.00185 -0.00187 0.00029
Li4 -0.00136 0.00381 0.00039
Li5 0.00068 -0.00086 -0.00045
Li6 0.00109 0.00635 -0.01532
Li7 -0.00044 -0.00100 0.00037
Na1 0.00001 0.00014 0.00086
Na2 0.00165 -0.00197 -0.00058
Na3 0.00014 -0.00021 0.00087
Na4 -0.00025 -0.00032 0.00029
Na5 0.00108 0.00176 -0.00141
Na6 -0.00064 0.00141 0.00016
Na7 -0.00008 -0.00045 -0.00009
Na8 0.00079 -0.00089 -0.00039
Cu1 0.00036 0.00008 0.00062
Cu2 0.00032 -0.00043 -0.00069
Cu3 0.00126 -0.00084 0.00066
Cu4 0.00009 -0.00021 0.00084
Cu5 0.00017 -0.00006 0.00153
Cu6 -0.00122 0.00028 -0.00060
Cu7 -0.00126 -0.00138 0.00177
Cu8 -0.00078 0.00046 -0.00005
Ga1 -0.00025 0.00080 -0.00209
Ga2 0.00072 -0.00192 0.00291
Ga3 -0.00277 0.00426 0.00010
Ga4 0.00084 -0.00087 0.00266
Ga5 0.00006 0.00124 -0.00060
Ga6 -0.00062 -0.00114 -0.00021
Ga7 -0.00112 0.00404 0.00216
Br1 0.00008 0.00007 -0.00007
Br2 -0.00074 -0.00023 0.00095
Br3 -0.00342 -0.00205 0.00060
Br4 0.00113 -0.00020 0.00119
Br5 0.00235 -0.00398 0.00090
Br6 0.00105 0.00067 -0.00020
Br7 0.00127 -0.00068 -0.00011
Br8 0.00055 -0.00198 0.00022
Br9 0.00171 0.00198 -0.00152
Br10 0.00127 -0.00389 0.00998
Br11 0.00134 0.00091 0.00001
Br12 0.00093 0.00094 0.00056
Br13 -0.00241 -0.00010 0.00115
Br14 -0.00087 -0.00162 0.00166
Br15 -0.00148 0.00204 -0.00104
Br16 0.00053 -0.00037 -0.00039
Br17 0.00028 0.00021 -0.00007
Br18 -0.00220 0.00054 -0.00402
Br19 0.00055 -0.00103 -0.00031
Br20 0.00035 -0.00103 0.00056
Br21 -0.00035 0.00158 -0.00009
Br22 0.00206 0.00066 0.00142
Br23 -0.00016 -0.00138 -0.00036
Br24 0.00030 0.00039 0.00056
Br25 -0.00011 -0.00076 -0.00135
Br26 -0.00112 -0.00284 -0.00299
Br27 0.00005 0.00111 0.00038
Br28 -0.00092 -0.00071 0.00027
Br29 0.00135 -0.00085 -0.00050
Br30 -0.00027 0.00103 -0.00097

Li6 moved by 0.00155 0.00653 -0.01341
Li1 0.00003 -0.00106 -0.00031
Li2 0.00089 0.00120 0.00025
Li3 0.00193 0.00193 -0.00189
Li4 0.00162 -0.00068 -0.00057
Li5 0.00066 -0.00040 -0.00040
Li6 0.00141 -0.00451 0.01628
Li7 0.00069 0.00019 0.00028
Na1 0.00026 0.00072 0.00015
Na2 -0.00115 0.00196 0.00101
Na3 -0.00073 0.00052 -0.00113
Na4 0.00000 -0.00012 -0.00077
Na5 -0.00243 -0.00159 0.00074
Na6 0.00094 -0.00019 -0.00027
Na7 -0.00029 -0.00015 -0.00050
Na8 -0.00004 0.00111 0.00093
Cu1 0.00030 0.00064 0.00062
Cu2 0.00008 0.00004 -0.00037
Cu3 0.00153 -0.00074 0.00051
Cu4 0.00045 -0.00036 0.00050
Cu5 0.00031 -0.00009 0.00133
Cu6 -0.00159 0.00039 -0.00070
Cu7 0.00013 0.00132 -0.00067
Cu8 -0.00040 0.00102 -0.00020
Ga1 -0.00027 -0.00124 -0.00185
Ga2 -0.00107 0.00113 -0.00414
Ga3 -0.00454 0.00190 0.00382
Ga4 0.00072 0.00046 0.00422
Ga5 -0.00059 0.00036 -0.00116
Ga6 0.00117 0.00078 -0.00051
Ga7 0.00104 -0.00293 -0.00096
Br1 0.00018 0.00054 -0.00099
Br2 -0.00077 0.00013 0.00022
Br3 -0.00396 -0.00368 -0.00043
Br4 0.00127 -0.00033 0.00051
Br5 0.00215 -0.00346 0.00065
Br6 0.00026 0.00036 -0.00111
Br7 0.00119 0.00013 0.00094
Br8 0.00073 -0.00184 0.00055
Br9 0.00162 0.00154 -0.00078
Br10 -0.00177 0.00191 -0.00965
Br11 0.00177 0.00193 -0.00013
Br12 0.00086 0.00048 0.00076
Br13 -0.00030 -0.00257 -0.00258
Br14 0.00248 0.00238 -0.00177
Br15 -0.00177 0.00132 -0.00134
Br16 0.00053 -0.00043 -0.00025
Br17 -0.00007 0.00106 0.00013
Br18 -0.00220 -0.00163 -0.00210
Br19 -0.00113 0.00016 0.00050
Br20 0.00025 -0.00149 0.00006
Br21 0.00035 0.00032 0.00051
Br22 -0.00087 -0.00079 -0.00307
Br23 -0.00156 0.00169 -0.00116
Br24 0.00022 0.00011 -0.00009
Br25 0.00037 -0.00033 -0.00037
Br26 -0.00087 0.00148 0.00292
Br27 0.00002 -0.00007 0.00082
Br28 0.00004 0.00015 0.00078
Br29 0.00123 -0.00017 0.00126
Br30 -0.00134 -0.00050 0.00089

Li7 moved by 0.01500 0.00002 0.00000
Li1 -0.00262 0.00058 0.00004
Li2 0.00138 0.00021 0.00092
Li3 0.00110 0.00035 0.00073
Li4 0.00009 0.00172 0.00004
Li5 -0.00039 -0.00052 -0.00198
Li6 0.00252 0.00186 -0.00014
Li7 -0.01937 -0.00341 -0.00040
Na1 0.00042 0.00042 0.00048
Na2 0.00339 -0.00067 -0.00059
Na3 -0.00003 0.00015 0.00032
Na4 -0.00003 -0.00013 -0.00003
Na5 0.00017 -0.00074 -0.00078
Na6 0.00048 0.00002 0.00103
Na7 -0.00110 0.00010 -0.00140
Na8 -0.00061 0.00135 0.00034
Cu1 0.00035 0.00061 0.00075
Cu2 0.00022 0.00015 0.00225
Cu3 0.00171 -0.00065 0.00050
Cu4 0.00022 -0.00035 0.00069
Cu5 0.00018 -0.00018 0.00118
Cu6 -0.00116 0.00002 -0.00088
Cu7 -0.00057 0.00025 0.00069
Cu8 -0.00113 0.00120 -0.00051
Ga1 -0.00048 -0.00010 -0.00209
Ga2 0.00012 -0.00057 -0.00081
Ga3 -0.00539 0.00310 -0.00256
Ga4 0.00365 -0.00154 0.00267
Ga5 -0.00059 0.00062 -0.00096
Ga6 0.00110 -0.00086 -0.00102
Ga7 0.00024 0.00066 0.00063
Br1 0.00403 -0.00199 -0.00124
Br2 -0.00066 0.00048 0.00072
Br3 -0.00445 -0.00267 0.00005
Br4 0.00341 -0.00023 0.00121
Br5 0.00262 -0.00360 0.00073
Br6 -0.00047 0.00095 -0.00099
Br7 0.00147 -0.00015 0.00026
Br8 0.00089 -0.00175 0.00027
Br9 0.00169 0.00164 -0.00116
Br10 -0.00089 -0.00126 0.00043
Br11 0.00177 0.00152 0.00040
Br12 0.00342 0.00026 0.00265
Br13 -0.00270 -0.00122 -0.00088
Br14 0.00064 0.00071 -0.00020
Br15 -0.00282 0.00365 -0.00001
Br16 0.00047 -0.00028 -0.00042
Br17 -0.00013 0.00062 0.00006
Br18 -0.00196 -0.00055 -0.00283
Br19 0.00016 -0.00087 -0.00011
Br20 0.00006 -0.00164 0.00074
Br21 -0.00033 0.00103 0.00100
Br22 0.00352 0.00008 0.00195
Br23 -0.00101 -0.00085 -0.00098
Br24 0.00811 0.00404 -0.00144
Br25 0.00039 -0.00057 -0.00058
Br26 -0.00108 -0.00074 -0.00003
Br27 0.00027 0.00003 0.00014
Br28 -0.00047 0.00001 0.00094
Br29 0.00114 -0.00041 0.00026
Br30 -0.00101 0.00013 -0.00021

Li7 moved by -0.01500 -0.00002 0.00000
Li1 0.00196 -0.00102 -0.00124
Li2 0.00047 0.00176 -0.00035
Li3 -0.00104 -0.00031 -0.00233
Li4 0.00016 0.00143 -0.00023
Li5 0.00172 -0.00074 0.00112
Li6 -0.00044 0.00011 -0.00007
Li7 0.01944 0.00261 0.00109
Na1 -0.00015 0.00043 0.00053
Na2 -0.00284 0.00064 0.00100
Na3 -0.00056 0.00017 -0.00057
Na4 -0.00022 -0.00031 -0.00044
Na5 -0.00151 0.00092 0.00009
Na6 -0.00018 0.00120 -0.00112
Na7 0.00072 -0.00069 0.00082
Na8 0.00136 -0.00113 0.00021
Cu1 0.00033 0.00009 0.00048
Cu2 0.00016 -0.00054 -0.00330
Cu3 0.00110 -0.00092 0.00068
Cu4 0.00032 -0.00022 0.00065
Cu5 0.00030 0.00003 0.00169
Cu6 -0.00166 0.00065 -0.00041
Cu7 -0.00054 -0.00030 0.00042
Cu8 -0.00004 0.00026 0.00026
Ga1 -0.00004 -0.00033 -0.00185
Ga2 -0.00047 -0.00021 -0.00042
Ga3 -0.00190 0.00306 0.00651
Ga4 -0.00211 0.00115 0.00422
Ga5 0.00007 0.00098 -0.00081
Ga6 -0.00055 0.00050 0.00031
Ga7 -0.00032 0.00038 0.00057
Br1 -0.00369 0.00243 0.00014
Br2 -0.00086 -0.00058 0.00046
Br3 -0.00292 -0.00305 0.00012
Br4 -0.00102 -0.00030 0.00047
Br5 0.00188 -0.00385 0.00082
Br6 0.00177 0.00008 -0.00032
Br7 0.00099 -0.00040 0.00057
Br8 0.00039 -0.00208 0.00049
Br9 0.00164 0.00188 -0.00114
Br10 0.00061 -0.00093 0.00092
Br11 0.00134 0.00132 -0.00052
Br12 -0.00161 0.00117 -0.00133
Br13 -0.00009 -0.00135 -0.00046
Br14 0.00111 0.00016 0.00006
Br15 -0.00045 -0.00030 -0.00237
Br16 0.00060 -0.00052 -0.00023
Br17 0.00034 0.00066 0.00000
Br18 -0.00244 -0.00054 -0.00330
Br19 -0.00074 0.00000 0.00031
Br20 0.00054 -0.00088 -0.00010
Br21 0.00033 0.00087 -0.00057
Br22 -0.00268 -0.00046 -0.00354
Br23 -0.00062 0.00106 -0.00053
Br24 -0.00714 -0.00313 0.00190
Br25 -0.00014 -0.00052 -0.00114
Br26 -0.00090 -0.00058 -0.00002
Br27 -0.00020 0.00101 0.00106
Br28 -0.00043 -0.00057 0.00010
Br29 0.00143 -0.00060 0.00050
Br30 -0.00060 0.00040 0.00013

Li7 moved by -0.00520 0.01407 0.00008
Li1 0.00190 0.00191 -0.00081
Li2 0.00007 0.00201 -0.00106
Li3 -0.00023 -0.00103 -0.00035
Li4 0.00022 0.00205 -0.00007
Li5 0.00150 -0.00023 -0.00125
Li6 0.00117 0.00143 -0.00027
Li7 0.00379 -0.01629 0.00173
Na1 0.00002 0.00045 0.00042
Na2 -0.00164 -0.00201 0.00039
Na3 -0.00056 0.00040 -0.00088
Na4 -0.00010 -0.00040 0.00005
Na5 -0.00185 0.00203 0.00044
Na6 -0.00053 0.00123 -0.00208
Na7 0.00050 -0.00136 0.00216
Na8 0.00089 0.00137 0.00033
Cu1 0.00049 0.00078 0.00047
Cu2 -0.00014 -0.00062 0.00060
Cu3 0.00105 -0.00127 0.00054
Cu4 0.00026 -0.00036 0.00078
Cu5 0.00004 0.00062 0.00147
Cu6 -0.00146 0.00014 -0.00055
Cu7 -0.00064 0.00019 0.00026
Cu8 0.00006 -0.00004 0.00103
Ga1 -0.00004 0.00045 -0.00170
Ga2 -0.00037 -0.00065 -0.00007
Ga3 -0.00321 0.00299 0.00037
Ga4 -0.00187 -0.00232 0.00421
Ga5 -0.00027 0.00116 -0.00120
Ga6 -0.00065 0.00177 0.00135
Ga7 -0.00013 0.00051 0.00039
Br1 -0.00391 0.00701 0.00078
Br2 -0.00091 -0.00107 0.00041
Br3 -0.00335 -0.00234 0.00002
Br4 0.00043 0.00182 0.00067
Br5 0.00220 -0.00442 0.00167
Br6 0.00066 0.00046 -0.00075
Br7 0.00115 -0.00036 0.00046
Br8 0.00061 -0.00226 0.00067
Br9 0.00167 0.00179 -0.00112
Br10 0.00038 -0.00113 0.00025
Br11 0.00154 0.00082 0.00045
Br12 -0.00056 0.00325 -0.00167
Br13 -0.00070 -0.00048 -0.00003
Br14 0.00129 -0.00044 0.00045
Br15 0.00227 -0.00040 -0.00352
Br16 0.00071 -0.00025 -0.00053
Br17 0.00016 0.00061 0.00005
Br18 -0.00256 -0.00076 -0.00351
Br19 -0.00066 -0.00073 -0.00062
Br20 0.00011 -0.00155 0.00044
Br21 0.00012 0.00169 -0.00012
Br22 0.00026 0.00149 0.00010
Br23 -0.00085 -0.00029 -0.00073
Br24 0.00225 0.00437 -0.00035
Br25 0.00001 -0.00038 -0.00123
Br26 -0.00099 -0.00068 0.00014
Br27 -0.00005 0.00036 0.00039
Br28 -0.00056 -0.00083 -0.00018
Br29 0.00146 -0.00078 0.00069
Br30 -0.00044 0.00062 0.00001

Li7 moved by 0.00520 -0.01407 -0.00008
Li1 -0.00259 -0.00236 -0.00039
Li2 0.00177 -0.00005 0.00161
Li3 0.00030 0.00108 -0.00123
Li4 0.00003 0.00111 -0.00012
Li5 -0.00017 -0.00103 0.00040
Li6 0.00093 0.00054 0.00007
Li7 -0.00409 0.01629 -0.00074
Na1 0.00025 0.00041 0.00059
Na2 0.00216 0.00200 0.00004
Na3 -0.00004 -0.00008 0.00062
Na4 -0.00014 -0.00004 -0.00053
Na5 0.00051 -0.00186 -0.00113
Na6 0.00084 -0.00002 0.00199
Na7 -0.00087 0.00077 -0.00276
Na8 -0.00012 -0.00115 0.00021
Cu1 0.00018 -0.00008 0.00076
Cu2 0.00052 0.00023 -0.00167
Cu3 0.00176 -0.00031 0.00065
Cu4 0.00028 -0.00021 0.00056
Cu5 0.00045 -0.00076 0.00140
Cu6 -0.00136 0.00053 -0.00075
Cu7 -0.00047 -0.00023 0.00086
Cu8 -0.00123 0.00150 -0.00127
Ga1 -0.00048 -0.00089 -0.00224
Ga2 0.00002 -0.00013 -0.00116
Ga3 -0.00409 0.00318 0.00355
Ga4 0.00340 0.00189 0.00267
Ga5 -0.00025 0.00044 -0.00057
Ga6 0.00118 -0.00212 -0.00204
Ga7 0.00005 0.00054 0.00081
Br1 0.00467 -0.00720 -0.00205
Br2 -0.00060 0.00097 0.00076
Br3 -0.00402 -0.00338 0.00016
Br4 0.00197 -0.00236 0.00102
Br5 0.00231 -0.00304 -0.00013
Br6 0.00065 0.00058 -0.00055
Br7 0.00131 -0.00019 0.00037
Br8 0.00067 -0.00156 0.00010
Br9 0.00167 0.00173 -0.00118
Br10 -0.00066 -0.00106 0.00110
Br11 0.00157 0.00202 -0.00056
Br12 0.00235 -0.00184 0.00291
Br13 -0.00209 -0.00209 -0.00131
Br14 0.00046 0.00132 -0.00059
Br15 -0.00550 0.00378 0.00112
Br16 0.00035 -0.00055 -0.00012
Br17 0.00005 0.00067 0.00002
Br18 -0.00184 -0.00034 -0.00262
Br19 0.00009 -0.00014 0.00082
Br20 0.00049 -0.00096 0.00019
Br21 -0.00013 0.00020 0.00053
Br22 0.00093 -0.00163 -0.00172
Br23 -0.00078 0.00049 -0.00078
Br24 -0.00168 -0.00387 0.00083
Br25 0.00025 -0.00071 -0.00050
Br26 -0.00099 -0.00064 -0.00019
Br27 0.00012 0.00068 0.00081
Br28 -0.00033 0.00027 0.00123
Br29 0.00112 -0.00022 0.00007
Br30 -0.00117 -0.00009 -0.00009

Li7 moved by -0.00155 -0.00653 0.01341
Li1 -0.00010 -0.00123 -0.00119
Li2 0.00254 -0.00126 -0.00027
Li3 0.00126 0.00142 -0.00196
Li4 0.00017 0.00142 -0.00002
Li5 -0.00139 -0.00238 0.00081
Li6 0.00035 0.00031 -0.00011
Li7 0.00290 0.00888 -0.01688
Na1 0.00012 0.00012 0.00074
Na2 -0.00040 0.00099 -0.00016
Na3 0.00014 -0.00019 0.00203
Na4 -0.00003 0.00018 0.00004
Na5 -0.00052 -0.00031 -0.00041
Na6 0.00097 -0.00067 0.00001
Na7 -0.00117 0.00205 0.00075
Na8 0.00047 -0.00072 -0.00009
Cu1 0.00032 0.00009 0.00052
Cu2 0.00194 0.00167 -0.00235
Cu3 0.00162 -0.00076 0.00065
Cu4 0.00042 -0.00029 0.00091
Cu5 0.00025 -0.00057 0.00180
Cu6 -0.00138 0.00050 -0.00055
Cu7 -0.00074 0.00000 0.00060
Cu8 -0.00143 0.00318 0.00024
Ga1 -0.00024 -0.00027 -0.00175
Ga2 -0.00003 0.00052 -0.00014
Ga3 -0.00684 0.00055 0.00513
Ga4 0.00027 0.00125 0.00248
Ga5 -0.00028 -0.00009 0.00015
Ga6 0.00031 -0.00052 -0.00080
Ga7 0.00006 0.00013 0.00159
Br1 0.00058 -0.00183 0.00129
Br2 -0.00080 0.00010 0.00053
Br3 -0.00395 -0.00314 0.00112
Br4 0.00272 -0.00199 0.00358
Br5 0.00211 -0.00309 0.00048
Br6 0.00119 0.00031 -0.00043
Br7 0.00118 -0.00035 -0.00028
Br8 0.00074 -0.00087 -0.00053
Br9 0.00193 0.00164 -0.00192
Br10 0.00005 -0.00107 0.00111
Br11 0.00160 0.00240 -0.00088
Br12 0.00208 -0.00066 0.00674
Br13 -0.00142 -0.00150 -0.00072
Br14 0.00097 0.00052 0.00000
Br15 -0.00252 0.00152 0.00050
Br16 0.00014 -0.00063 -0.00038
Br17 -0.00003 0.00077 -0.00031
Br18 -0.00207 -0.00039 -0.00319
Br19 -0.00045 -0.00103 0.00041
Br20 0.00047 -0.00091 0.00028
Br21 0.00106 0.00033 -0.00036
Br22 -0.00028 -0.00098 -0.00001
Br23 -0.00073 0.00062 -0.00052
Br24 -0.00250 -0.00236 0.00299
Br25 0.00059 -0.00091 -0.00102
Br26 -0.00083 -0.00038 -0.00025
Br27 0.00006 0.00016 0.00078
Br28 -0.00049 -0.00040 0.00059
Br29 0.00071 0.00041 -0.00108
Br30 -0.00169 -0.00026 -0.00047

Li7 moved by 0.00155 0.00653 -0.01341
Li1 -0.00056 0.00080 -0.00001
Li2 -0.00072 0.00325 0.00086
Li3 -0.00120 -0.00138 0.00037
Li4 0.00008 0.00173 -0.00017
Li5 0.00275 0.00114 -0.00167
Li6 0.00173 0.00166 -0.00009
Li7 -0.00242 -0.00989 0.01786
Na1 0.00015 0.00073 0.00026
Na2 0.00090 -0.00102 0.00059
Na3 -0.00074 0.00050 -0.00230
Na4 -0.00021 -0.00062 -0.00051
Na5 -0.00083 0.00049 -0.00027
Na6 -0.00066 0.00188 -0.00012
Na7 0.00081 -0.00267 -0.00135
Na8 0.00029 0.00093 0.00063
Cu1 0.00035 0.00061 0.00071
Cu2 -0.00155 -0.00204 0.00128
Cu3 0.00119 -0.00082 0.00053
Cu4 0.00012 -0.00028 0.00043
Cu5 0.00023 0.00043 0.00106
Cu6 -0.00143 0.00017 -0.00075
Cu7 -0.00037 -0.00005 0.00051
Cu8 0.00024 -0.00169 -0.00049
Ga1 -0.00028 -0.00016 -0.00218
Ga2 -0.00032 -0.00131 -0.00109
Ga3 -0.00051 0.00558 -0.00118
Ga4 0.00130 -0.00165 0.00439
Ga5 -0.00024 0.00169 -0.00192
Ga6 0.00024 0.00014 0.00008
Ga7 -0.00013 0.00092 -0.00040
Br1 -0.00035 0.00250 -0.00234
Br2 -0.00072 -0.00020 0.00064
Br3 -0.00342 -0.00259 -0.00094
Br4 -0.00022 0.00140 -0.00143
Br5 0.00239 -0.00435 0.00108
Br6 0.00012 0.00072 -0.00088
Br7 0.00128 -0.00021 0.00110
Br8 0.00055 -0.00295 0.00130
Br9 0.00139 0.00187 -0.00038
Br10 -0.00032 -0.00112 0.00025
Br11 0.00151 0.00044 0.00076
Br12 -0.00051 0.00229 -0.00614
Br13 -0.00137 -0.00108 -0.00062
Br14 0.00078 0.00035 -0.00014
Br15 -0.00074 0.00184 -0.00287
Br16 0.00092 -0.00017 -0.00027
Br17 0.00023 0.00051 0.00037
Br18 -0.00232 -0.00071 -0.00293
Br19 -0.00013 0.00016 -0.00022
Br20 0.00013 -0.00160 0.00035
Br21 -0.00107 0.00158 0.00077
Br22 0.00139 0.00079 -0.00160
Br23 -0.00090 -0.00042 -0.00099
Br24 0.00305 0.00289 -0.00249
Br25 -0.00033 -0.00017 -0.00070
Br26 -0.00115 -0.00094 0.00020
Br27 0.00001 0.00087 0.00043
Br28 -0.00040 -0.00016 0.00046
Br29 0.00187 -0.00142 0.00185
Br30 0.00008 0.00080 0.00039

Na1 moved by 0.01500 0.00002 0.00000
Li1 -0.00029 -0.00025 -0.00045
Li2 0.00194 0.00115 0.00156
Li3 0.00035 -0.00066 0.00021
Li4 0.00046 0.00072 0.00001
Li5 0.00364 -0.00125 -0.00161
Li6 0.00108 0.00081 -0.00032
Li7 0.00042 -0.00042 0.00034
Na1 -0.03310 -0.00700 0.00738
Na2 -0.00049 0.00023 -0.00098
Na3 0.00167 -0.00016 -0.00063
Na4 0.00031 -0.00078 -0.00064
Na5 -0.00070 0.00025 -0.00032
Na6 0.00010 0.00047 0.00001
Na7 0.00091 0.00023 -0.00027
Na8 0.00065 0.00007 0.00008
Cu1 -0.00057 -0.00010 -0.00025
Cu2 0.00022 -0.00016 -0.00083
Cu3 0.00109 -0.00065 0.00034
Cu4 0.00020 -0.00075 0.00079
Cu5 0.00066 0.00008 0.00171
Cu6 -0.00141 0.00028 -0.00027
Cu7 -0.00135 -0.00023 0.00064
Cu8 -0.00060 0.00068 -0.00007
Ga1 -0.00093 0.00072 -0.00167
Ga2 -0.00316 0.00086 0.00012
Ga3 -0.00318 0.00302 0.00190
Ga4 0.00138 0.00059 0.00483
Ga5 0.00127 0.00001 -0.00124
Ga6 0.00039 0.00022 -0.00009
Ga7 -0.00155 0.00255 -0.00352
Br1 -0.00017 0.00002 -0.00017
Br2 -0.00026 -0.00009 0.00035
Br3 -0.00325 -0.00305 -0.00045
Br4 0.00100 -0.00042 0.00096
Br5 0.00197 -0.00344 0.00078
Br6 0.00076 0.00026 -0.00081
Br7 0.00115 -0.00025 0.00018
Br8 -0.00074 -0.00074 0.00015
Br9 0.00106 0.00162 -0.00119
Br10 0.00030 -0.00100 0.00067
Br11 0.00086 0.00131 -0.00032
Br12 -0.00019 0.00093 0.00051
Br13 -0.00109 -0.00122 -0.00047
Br14 0.00098 0.00049 -0.00024
Br15 -0.00172 0.00149 -0.00138
Br16 0.00073 -0.00045 -0.00036
Br17 0.00134 -0.00073 0.00203
Br18 -0.00154 -0.00039 -0.00276
Br19 -0.00044 -0.00021 -0.00026
Br20 0.00410 -0.00418 -0.00188
Br21 0.01114 0.00835 -0.00448
Br22 0.00049 0.00005 -0.00093
Br23 -0.00100 0.00075 -0.00022
Br24 0.00012 0.00023 0.00077
Br25 -0.00020 -0.00100 -0.00105
Br26 -0.00090 -0.00079 0.00065
Br27 0.00018 0.00052 0.00082
Br28 -0.00040 -0.00044 0.00043
Br29 0.01225 0.00461 0.00255
Br30 0.00403 -0.00270 -0.00076

Na1 moved by -0.01500 -0.00002 0.00000
Li1 -0.00037 -0.00018 -0.00075
Li2 -0.00009 0.00082 -0.00098
Li3 -0.00029 0.00070 -0.00180
Li4 -0.00022 0.00242 -0.00020
Li5 -0.00234 0.00000 0.00080
Li6 0.00100 0.00116 0.00012
Li7 -0.00016 -0.00039 0.00032
Na1 0.03312 0.00802 -0.00671
Na2 0.00101 -0.00025 0.00140
Na3 -0.00226 0.00047 0.00036
Na4 -0.00055 0.00034 0.00017
Na5 -0.00065 -0.00007 -0.00037
Na6 0.00020 0.00075 -0.00010
Na7 -0.00128 -0.00083 -0.00032
Na8 0.00010 0.00014 0.00046
Cu1 0.00125 0.00080 0.00148
Cu2 0.00017 -0.00022 -0.00022
Cu3 0.00171 -0.00092 0.00084
Cu4 0.00034 0.00017 0.00054
Cu5 -0.00017 -0.00023 0.00115
Cu6 -0.00141 0.00039 -0.00103
Cu7 0.00024 0.00018 0.00048
Cu8 -0.00058 0.00079 -0.00017
Ga1 0.00040 -0.00115 -0.00227
Ga2 0.00282 -0.00163 -0.00135
Ga3 -0.00413 0.00313 0.00203
Ga4 0.00019 -0.00100 0.00204
Ga5 -0.00180 0.00161 -0.00053
Ga6 0.00016 -0.00058 -0.00062
Ga7 0.00145 -0.00149 0.00469
Br1 0.00044 0.00060 -0.00089
Br2 -0.00125 -0.00001 0.00082
Br3 -0.00412 -0.00267 0.00065
Br4 0.00141 -0.00011 0.00075
Br5 0.00253 -0.00401 0.00078
Br6 0.00055 0.00078 -0.00050
Br7 0.00131 -0.00030 0.00065
Br8 0.00204 -0.00310 0.00062
Br9 0.00227 0.00190 -0.00111
Br10 -0.00058 -0.00119 0.00069
Br11 0.00225 0.00153 0.00020
Br12 0.00198 0.00050 0.00081
Br13 -0.00170 -0.00135 -0.00088
Br14 0.00077 0.00038 0.00010
Br15 -0.00153 0.00187 -0.00100
Br16 0.00034 -0.00035 -0.00029
Br17 -0.00110 0.00199 -0.00193
Br18 -0.00287 -0.00071 -0.00338
Br19 -0.00014 -0.00066 0.00046
Br20 -0.00355 0.00180 0.00261
Br21 -0.01161 -0.00695 0.00512
Br22 0.00070 -0.00020 -0.00070
Br23 -0.00063 -0.00055 -0.00129
Br24 0.00040 0.00026 -0.00030
Br25 0.00046 -0.00009 -0.00066
Br26 -0.00108 -0.00053 -0.00069
Br27 -0.00012 0.00052 0.00038
Br28 -0.00049 -0.00012 0.00062
Br29 -0.00905 -0.00519 -0.00181
Br30 -0.00551 0.00301 0.00063

Na1 moved by -0.00520 0.01407 0.00008
Li1 -0.00024 0.00014 -0.00064
Li2 0.00088 0.00014 0.00070
Li3 -0.00077 0.00090 -0.00264
Li4 -0.00038 0.00325 -0.00008
Li5 -0.00091 -0.00260 -0.00008
Li6 0.00080 0.00113 -0.00031
Li7 0.00002 -0.00038 0.00002
Na1 0.00468 -0.02709 0.00241
Na2 0.00058 0.00017 -0.00078
Na3 -0.00147 -0.00122 0.00019
Na4 -0.00075 0.00120 0.00033
Na5 -0.00043 0.00050 -0.00027
Na6 -0.00008 0.00016 -0.00058
Na7 0.00001 0.00025 -0.00044
Na8 -0.00005 0.00006 0.00088
Cu1 0.00137 0.00113 0.00219
Cu2 0.00004 0.00012 -0.00048
Cu3 0.00146 -0.00070 0.00045
Cu4 0.00028 0.00102 0.00058
Cu5 0.00102 -0.00048 0.00173
Cu6 -0.00114 0.00064 -0.00079
Cu7 -0.00090 -0.00016 0.00111
Cu8 -0.00065 0.00101 -0.00015
Ga1 0.00093 0.00189 -0.00182
Ga2 0.00229 0.00369 0.00036
Ga3 -0.00376 0.00293 0.00154
Ga4 0.00056 -0.00039 0.00163
Ga5 -0.00038 0.00151 -0.00113
Ga6 0.00085 0.00025 0.00014
Ga7 0.00319 0.00075 -0.00080
Br1 0.00004 0.00011 -0.00031
Br2 -0.00121 -0.00051 0.00040
Br3 -0.00369 -0.00218 0.00100
Br4 0.00128 -0.00047 0.00093
Br5 0.00196 -0.00337 0.00070
Br6 -0.00007 0.00034 -0.00076
Br7 0.00141 -0.00104 0.00059
Br8 0.00122 -0.00194 0.00056
Br9 0.00194 0.00183 -0.00155
Br10 -0.00016 -0.00184 0.00125
Br11 0.00207 0.00121 0.00003
Br12 0.00102 0.00129 0.00092
Br13 -0.00164 -0.00138 -0.00010
Br14 0.00096 0.00045 -0.00037
Br15 -0.00149 0.00158 -0.00114
Br16 0.00048 -0.00075 0.00002
Br17 -0.00279 0.00417 -0.00579
Br18 -0.00258 0.00019 -0.00270
Br19 0.00028 -0.00183 0.00021
Br20 -0.00534 0.00522 0.00462
Br21 0.00462 0.00536 -0.00151
Br22 0.00062 -0.00018 -0.00034
Br23 -0.00043 -0.00095 -0.00143
Br24 0.00035 0.00058 0.00012
Br25 0.00008 -0.00095 -0.00101
Br26 -0.00116 0.00003 -0.00003
Br27 0.00007 0.00020 0.00018
Br28 -0.00178 -0.00147 0.00060
Br29 0.00331 0.00095 0.00067
Br30 -0.00643 0.00551 0.00085

Na1 moved by 0.00520 -0.01407 -0.00008
Li1 -0.00043 -0.00058 -0.00056
Li2 0.00095 0.00182 -0.00013
Li3 0.00085 -0.00086 0.00107
Li4 0.00063 -0.00010 -0.00011
Li5 0.00225 0.00133 -0.00077
Li6 0.00128 0.00083 0.00011
Li7 0.00023 -0.00043 0.00064
Na1 -0.00438 0.02798 -0.00142
Na2 -0.00007 -0.00019 0.00120
Na3 0.00087 0.00155 -0.00046
Na4 0.00051 -0.00164 -0.00081
Na5 -0.00091 -0.00032 -0.00042
Na6 0.00038 0.00106 0.00048
Na7 -0.00037 -0.00086 -0.00016
Na8 0.00080 0.00016 -0.00034
Cu1 -0.00068 -0.00043 -0.00095
Cu2 0.00035 -0.00050 -0.00058
Cu3 0.00134 -0.00087 0.00073
Cu4 0.00026 -0.00158 0.00075
Cu5 -0.00053 0.00034 0.00114
Cu6 -0.00167 0.00003 -0.00051
Cu7 -0.00021 0.00012 0.00000
Cu8 -0.00053 0.00046 -0.00009
Ga1 -0.00144 -0.00231 -0.00211
Ga2 -0.00268 -0.00451 -0.00160
Ga3 -0.00355 0.00322 0.00240
Ga4 0.00101 -0.00003 0.00525
Ga5 -0.00016 0.00009 -0.00064
Ga6 -0.00029 -0.00061 -0.00085
Ga7 -0.00325 0.00029 0.00201
Br1 0.00023 0.00050 -0.00075
Br2 -0.00031 0.00041 0.00077
Br3 -0.00368 -0.00354 -0.00081
Br4 0.00112 -0.00006 0.00078
Br5 0.00254 -0.00408 0.00085
Br6 0.00137 0.00069 -0.00055
Br7 0.00105 0.00049 0.00024
Br8 0.00007 -0.00189 0.00021
Br9 0.00139 0.00168 -0.00074
Br10 -0.00012 -0.00035 0.00010
Br11 0.00104 0.00163 -0.00015
Br12 0.00077 0.00013 0.00041
Br13 -0.00115 -0.00120 -0.00125
Br14 0.00080 0.00042 0.00023
Br15 -0.00176 0.00178 -0.00123
Br16 0.00058 -0.00005 -0.00066
Br17 0.00298 -0.00277 0.00560
Br18 -0.00182 -0.00129 -0.00344
Br19 -0.00086 0.00096 -0.00002
Br20 0.00561 -0.00731 -0.00363
Br21 -0.00469 -0.00344 0.00194
Br22 0.00056 0.00004 -0.00129
Br23 -0.00121 0.00116 -0.00008
Br24 0.00016 -0.00008 0.00036
Br25 0.00018 -0.00013 -0.00071
Br26 -0.00083 -0.00136 -0.00003
Br27 0.00000 0.00084 0.00102
Br28 0.00088 0.00091 0.00044
Br29 -0.00076 -0.00200 0.00009
Br30 0.00526 -0.00550 -0.00104

Na1 moved by -0.00155 -0.00653 0.01341
Li1 -0.00033 -0.00034 -0.00053
Li2 0.00163 0.00198 -0.00057
Li3 0.00094 -0.00128 -0.00088
Li4 0.00002 0.00186 -0.00024
Li5 -0.00065 0.00045 -0.00055
Li6 0.00095 0.00092 0.00037
Li7 0.00008 -0.00051 0.00066
Na1 0.01328 0.01934 -0.01758
Na2 -0.00046 -0.00122 0.00193
Na3 -0.00067 0.00095 -0.00047
Na4 0.00006 -0.00064 -0.00039
Na5 -0.00073 -0.00016 -0.00028
Na6 0.00051 0.00076 0.00101
Na7 -0.00089 -0.00100 -0.00032
Na8 0.00027 0.00033 0.00036
Cu1 0.00033 0.00082 0.00094
Cu2 0.00016 -0.00031 -0.00003
Cu3 0.00111 -0.00094 0.00094
Cu4 0.00042 -0.00205 -0.00004
Cu5 0.00118 0.00005 0.00155
Cu6 -0.00181 0.00010 -0.00062
Cu7 -0.00081 0.00031 0.00107
Cu8 -0.00043 0.00062 -0.00008
Ga1 -0.00063 -0.00118 -0.00290
Ga2 0.00008 -0.00183 -0.00290
Ga3 -0.00368 0.00284 0.00270
Ga4 0.00163 0.00060 0.00783
Ga5 -0.00061 0.00035 -0.00111
Ga6 0.00083 0.00069 0.00019
Ga7 -0.00472 -0.00199 0.00283
Br1 0.00028 0.00061 -0.00090
Br2 -0.00078 -0.00017 0.00118
Br3 -0.00371 -0.00380 -0.00140
Br4 0.00131 0.00013 0.00055
Br5 0.00219 -0.00381 0.00052
Br6 0.00013 0.00012 -0.00116
Br7 0.00115 0.00008 0.00079
Br8 0.00063 -0.00202 0.00075
Br9 0.00149 0.00165 -0.00068
Br10 -0.00018 -0.00048 0.00066
Br11 0.00196 0.00152 0.00032
Br12 0.00108 0.00037 0.00077
Br13 -0.00109 -0.00092 -0.00152
Br14 0.00089 0.00042 -0.00041
Br15 -0.00176 0.00122 -0.00194
Br16 0.00087 0.00016 -0.00077
Br17 0.00433 -0.00473 0.00886
Br18 -0.00245 -0.00056 -0.00196
Br19 -0.00054 0.00017 0.00045
Br20 -0.00069 -0.00061 0.00135
Br21 -0.00895 -0.00535 0.00374
Br22 0.00030 0.00026 -0.00168
Br23 -0.00077 0.00002 -0.00101
Br24 0.00043 0.00010 -0.00040
Br25 0.00000 -0.00065 -0.00097
Br26 -0.00053 -0.00056 -0.00045
Br27 0.00007 0.00034 0.00056
Br28 0.00013 0.00037 0.00065
Br29 -0.00249 -0.00258 0.00061
Br30 -0.00040 -0.00081 0.00046

Na1 moved by 0.00155 0.00653 -0.01341
Li1 -0.00034 -0.00010 -0.00068
Li2 0.00022 -0.00001 0.00113
Li3 -0.00087 0.00131 -0.00073
Li4 0.00023 0.00128 0.00005
Li5 0.00199 -0.00170 -0.00031
Li6 0.00113 0.00104 -0.00057
Li7 0.00018 -0.00031 -0.00001
Na1 -0.01266 -0.01870 0.01904
Na2 0.00095 0.00118 -0.00149
Na3 0.00007 -0.00064 0.00021
Na4 -0.00030 0.00021 -0.00008
Na5 -0.00061 0.00034 -0.00041
Na6 -0.00020 0.00046 -0.00112
Na7 0.00053 0.00039 -0.00027
Na8 0.00048 -0.00011 0.00018
Cu1 0.00034 -0.00012 0.00028
Cu2 0.00023 -0.00007 -0.00102
Cu3 0.00169 -0.00064 0.00024
Cu4 0.00012 0.00150 0.00139
Cu5 -0.00070 -0.00020 0.00131
Cu6 -0.00101 0.00058 -0.00068
Cu7 -0.00030 -0.00036 0.00004
Cu8 -0.00074 0.00085 -0.00016
Ga1 0.00011 0.00074 -0.00104
Ga2 -0.00041 0.00106 0.00167
Ga3 -0.00362 0.00331 0.00124
Ga4 -0.00006 -0.00100 -0.00092
Ga5 0.00008 0.00124 -0.00066
Ga6 -0.00029 -0.00105 -0.00090
Ga7 0.00469 0.00307 -0.00164
Br1 -0.00002 0.00001 -0.00015
Br2 -0.00074 0.00007 -0.00001
Br3 -0.00358 -0.00196 0.00175
Br4 0.00110 -0.00066 0.00115
Br5 0.00231 -0.00364 0.00103
Br6 0.00117 0.00091 -0.00015
Br7 0.00131 -0.00064 0.00003
Br8 0.00065 -0.00180 0.00002
Br9 0.00184 0.00187 -0.00162
Br10 -0.00010 -0.00170 0.00070
Br11 0.00114 0.00132 -0.00043
Br12 0.00070 0.00105 0.00056
Br13 -0.00170 -0.00165 0.00017
Br14 0.00086 0.00046 0.00027
Br15 -0.00150 0.00214 -0.00044
Br16 0.00020 -0.00096 0.00012
Br17 -0.00426 0.00649 -0.00941
Br18 -0.00197 -0.00056 -0.00420
Br19 -0.00003 -0.00104 -0.00026
Br20 0.00131 -0.00191 -0.00075
Br21 0.00860 0.00700 -0.00330
Br22 0.00087 -0.00040 0.00004
Br23 -0.00086 0.00019 -0.00049
Br24 0.00008 0.00039 0.00087
Br25 0.00025 -0.00043 -0.00075
Br26 -0.00146 -0.00077 0.00040
Br27 -0.00001 0.00069 0.00064
Br28 -0.00103 -0.00094 0.00039
Br29 0.00512 0.00159 0.00018
Br30 -0.00123 0.00136 -0.00055

Na2 moved by 0.01500 0.00002 0.00000
Li1 0.00145 0.00060 -0.00076
Li2 0.00223 0.00165 -0.00007
Li3 0.00286 -0.00082 -0.00192
Li4 0.00092 0.00087 -0.00033
Li5 0.00112 -0.00149 0.00051
Li6 0.00153 -0.00029 0.00091
Li7 0.00323 -0.00127 -0.00045
Na1 -0.00062 0.00051 -0.00033
Na2 -0.02887 0.00496 -0.00954
Na3 -0.00006 0.00014 -0.00004
Na4 -0.00004 -0.00027 -0.00032
Na5 -0.00214 0.00100 0.00020
Na6 -0.00062 0.00088 -0.00131
Na7 0.00093 -0.00006 0.00145
Na8 0.00079 -0.00069 0.00029
Cu1 0.00027 0.00051 0.00052
Cu2 0.00015 -0.00019 -0.00213
Cu3 0.00135 -0.00050 0.00099
Cu4 0.00034 -0.00024 0.00072
Cu5 0.00016 0.00003 0.00141
Cu6 -0.00139 0.00035 -0.00057
Cu7 -0.00061 -0.00022 0.00054
Cu8 -0.00038 0.00051 -0.00012
Ga1 -0.00009 -0.00001 -0.00179
Ga2 -0.00132 0.00057 -0.00118
Ga3 -0.00283 0.00304 0.00214
Ga4 0.00297 0.00175 0.00768
Ga5 -0.00013 0.00060 -0.00097
Ga6 0.00037 0.00018 -0.00019
Ga7 0.00005 0.00040 0.00087
Br1 0.00494 0.00296 -0.00099
Br2 -0.00088 -0.00070 0.00037
Br3 0.00231 0.00118 -0.00330
Br4 0.00056 -0.00044 0.00137
Br5 0.00189 -0.00373 0.00127
Br6 0.00092 0.00008 -0.00092
Br7 0.00112 -0.00028 0.00064
Br8 0.00051 -0.00165 0.00035
Br9 0.00157 0.00172 -0.00123
Br10 0.00281 -0.00320 -0.00019
Br11 0.00158 0.00180 -0.00018
Br12 -0.00034 0.00119 0.00036
Br13 -0.00004 -0.00390 0.00563
Br14 0.00127 0.00052 -0.00011
Br15 -0.00281 0.00115 -0.00153
Br16 0.00067 -0.00058 -0.00046
Br17 0.00024 0.00064 -0.00027
Br18 -0.00206 -0.00076 -0.00321
Br19 -0.00103 -0.00055 -0.00016
Br20 0.00067 -0.00107 0.00024
Br21 0.00305 -0.00108 0.00783
Br22 -0.00065 0.00018 -0.00123
Br23 -0.00109 0.00040 -0.00090
Br24 0.00469 -0.00515 -0.00112
Br25 -0.00027 -0.00077 -0.00114
Br26 -0.00106 -0.00052 0.00000
Br27 -0.00011 0.00089 0.00101
Br28 -0.00044 -0.00064 0.00022
Br29 0.00124 -0.00068 0.00073
Br30 -0.00091 0.00047 0.00060

Na2 moved by -0.01500 -0.00002 0.00000
Li1 -0.00211 -0.00104 -0.00044
Li2 -0.00039 0.00031 0.00065
Li3 -0.00276 0.00085 0.00030
Li4 -0.00068 0.00228 0.00014
Li5 0.00023 0.00024 -0.00136
Li6 0.00055 0.00225 -0.00110
Li7 -0.00301 0.00047 0.00113
Na1 0.00088 0.00035 0.00134
Na2 0.02940 -0.00516 0.00997
Na3 -0.00054 0.00018 -0.00023
Na4 -0.00021 -0.00017 -0.00015
Na5 0.00081 -0.00083 -0.00089
Na6 0.00093 0.00034 0.00121
Na7 -0.00131 -0.00055 -0.00207
Na8 -0.00004 0.00090 0.00026
Cu1 0.00040 0.00019 0.00071
Cu2 0.00024 -0.00019 0.00107
Cu3 0.00145 -0.00109 0.00018
Cu4 0.00020 -0.00032 0.00063
Cu5 0.00033 -0.00018 0.00145
Cu6 -0.00143 0.00032 -0.00073
Cu7 -0.00051 0.00017 0.00058
Cu8 -0.00080 0.00096 -0.00013
Ga1 -0.00044 -0.00042 -0.00215
Ga2 0.00096 -0.00135 -0.00004
Ga3 -0.00448 0.00311 0.00180
Ga4 -0.00139 -0.00213 -0.00077
Ga5 -0.00039 0.00101 -0.00080
Ga6 0.00017 -0.00055 -0.00052
Ga7 -0.00013 0.00065 0.00031
Br1 -0.00505 -0.00263 -0.00002
Br2 -0.00064 0.00060 0.00081
Br3 -0.00926 -0.00656 0.00337
Br4 0.00184 -0.00010 0.00033
Br5 0.00261 -0.00372 0.00028
Br6 0.00039 0.00096 -0.00039
Br7 0.00134 -0.00028 0.00019
Br8 0.00077 -0.00217 0.00041
Br9 0.00176 0.00180 -0.00107
Br10 -0.00302 0.00088 0.00149
Br11 0.00153 0.00103 0.00006
Br12 0.00214 0.00022 0.00097
Br13 -0.00282 0.00133 -0.00697
Br14 0.00047 0.00035 -0.00003
Br15 -0.00044 0.00221 -0.00085
Br16 0.00039 -0.00023 -0.00019
Br17 -0.00003 0.00064 0.00034
Br18 -0.00234 -0.00034 -0.00291
Br19 0.00045 -0.00032 0.00035
Br20 -0.00007 -0.00144 0.00040
Br21 -0.00297 0.00298 -0.00744
Br22 0.00183 -0.00032 -0.00041
Br23 -0.00054 -0.00020 -0.00061
Br24 -0.00429 0.00589 0.00169
Br25 0.00052 -0.00032 -0.00059
Br26 -0.00092 -0.00080 -0.00005
Br27 0.00018 0.00015 0.00019
Br28 -0.00045 0.00008 0.00083
Br29 0.00134 -0.00033 0.00005
Br30 -0.00070 0.00007 -0.00067

Na2 moved by -0.00520 0.01407 0.00008
Li1 -0.00008 0.00031 -0.00078
Li2 0.00102 0.00153 0.00004
Li3 -0.00182 -0.00173 -0.00040
Li4 -0.00102 0.00347 0.00031
Li5 -0.00017 0.00026 -0.00207
Li6 -0.00020 0.00265 -0.00202
Li7 -0.00157 -0.00234 0.00050
Na1 0.00061 0.00066 -0.00031
Na2 0.01520 -0.02681 0.01286
Na3 -0.00046 0.00019 -0.00033
Na4 -0.00014 -0.00029 0.00014
Na5 0.00061 0.00225 -0.00008
Na6 0.00069 0.00078 -0.00076
Na7 -0.00032 -0.00116 0.00011
Na8 -0.00011 0.00170 0.00030
Cu1 0.00042 0.00107 0.00071
Cu2 0.00002 -0.00037 0.00199
Cu3 0.00062 -0.00208 -0.00005
Cu4 0.00018 -0.00039 0.00076
Cu5 0.00022 0.00006 0.00136
Cu6 -0.00148 0.00032 -0.00054
Cu7 -0.00072 0.00035 0.00022
Cu8 -0.00060 0.00066 0.00006
Ga1 -0.00011 0.00051 -0.00198
Ga2 0.00090 -0.00193 0.00105
Ga3 -0.00422 0.00282 0.00148
Ga4 0.00148 -0.00116 0.00493
Ga5 -0.00025 0.00114 -0.00076
Ga6 0.00072 0.00036 -0.00002
Ga7 -0.00022 0.00065 -0.00008
Br1 0.00103 0.00271 -0.00059
Br2 -0.00087 -0.00037 0.00063
Br3 -0.00186 -0.00079 -0.00104
Br4 0.00181 0.00067 0.00048
Br5 0.00225 -0.00382 0.00100
Br6 -0.00011 0.00049 -0.00093
Br7 0.00130 -0.00049 0.00002
Br8 0.00077 -0.00216 0.00049
Br9 0.00178 0.00179 -0.00109
Br10 -0.00312 0.00386 0.00201
Br11 0.00158 0.00066 0.00007
Br12 0.00126 0.00099 0.00107
Br13 -0.00356 0.00304 -0.00973
Br14 0.00078 -0.00032 0.00061
Br15 -0.00087 0.00166 -0.00165
Br16 0.00059 -0.00008 -0.00041
Br17 0.00016 0.00063 0.00030
Br18 -0.00243 -0.00030 -0.00321
Br19 0.00034 -0.00070 -0.00034
Br20 0.00012 -0.00219 0.00061
Br21 -0.00278 0.00348 -0.00716
Br22 0.00076 0.00046 -0.00020
Br23 -0.00028 -0.00084 -0.00051
Br24 -0.00718 0.01027 0.00297
Br25 0.00016 -0.00064 -0.00105
Br26 -0.00090 -0.00067 0.00011
Br27 0.00022 -0.00018 0.00007
Br28 -0.00080 -0.00061 0.00024
Br29 0.00133 -0.00071 0.00079
Br30 -0.00069 0.00066 -0.00032

Na2 moved by 0.00520 -0.01407 -0.00008
Li1 -0.00057 -0.00074 -0.00042
Li2 0.00081 0.00043 0.00054
Li3 0.00189 0.00178 -0.00120
Li4 0.00127 -0.00032 -0.00051
Li5 0.00150 -0.00151 0.00120
Li6 0.00230 -0.00070 0.00185
Li7 0.00182 0.00151 0.00016
Na1 -0.00034 0.00019 0.00132
Na2 -0.01450 0.02671 -0.01267
Na3 -0.00014 0.00013 0.00006
Na4 -0.00010 -0.00015 -0.00062
Na5 -0.00197 -0.00210 -0.00062
Na6 -0.00038 0.00045 0.00066
Na7 -0.00004 0.00056 -0.00070
Na8 0.00086 -0.00148 0.00025
Cu1 0.00027 -0.00037 0.00051
Cu2 0.00037 -0.00002 -0.00303
Cu3 0.00218 0.00050 0.00122
Cu4 0.00037 -0.00018 0.00058
Cu5 0.00026 -0.00021 0.00150
Cu6 -0.00133 0.00035 -0.00076
Cu7 -0.00039 -0.00039 0.00089
Cu8 -0.00058 0.00081 -0.00030
Ga1 -0.00041 -0.00094 -0.00196
Ga2 -0.00125 0.00116 -0.00228
Ga3 -0.00309 0.00333 0.00246
Ga4 0.00007 0.00074 0.00193
Ga5 -0.00027 0.00046 -0.00101
Ga6 -0.00017 -0.00073 -0.00069
Ga7 0.00015 0.00040 0.00127
Br1 -0.00078 -0.00208 -0.00047
Br2 -0.00065 0.00026 0.00054
Br3 -0.00549 -0.00496 0.00122
Br4 0.00060 -0.00120 0.00122
Br5 0.00225 -0.00363 0.00056
Br6 0.00140 0.00055 -0.00038
Br7 0.00116 -0.00007 0.00080
Br8 0.00051 -0.00166 0.00028
Br9 0.00155 0.00172 -0.00121
Br10 0.00316 -0.00652 -0.00087
Br11 0.00153 0.00218 -0.00019
Br12 0.00054 0.00043 0.00025
Br13 0.00079 -0.00558 0.00856
Br14 0.00098 0.00119 -0.00075
Br15 -0.00238 0.00170 -0.00073
Br16 0.00048 -0.00073 -0.00024
Br17 0.00004 0.00065 -0.00023
Br18 -0.00196 -0.00080 -0.00292
Br19 -0.00092 -0.00017 0.00054
Br20 0.00048 -0.00033 0.00003
Br21 0.00280 -0.00165 0.00756
Br22 0.00042 -0.00060 -0.00143
Br23 -0.00135 0.00104 -0.00099
Br24 0.00717 -0.00914 -0.00221
Br25 0.00009 -0.00045 -0.00067
Br26 -0.00108 -0.00065 -0.00016
Br27 -0.00016 0.00121 0.00112
Br28 -0.00009 0.00005 0.00081
Br29 0.00125 -0.00030 -0.00002
Br30 -0.00093 -0.00013 0.00024

Na2 moved by -0.00155 -0.00653 0.01341
Li1 -0.00108 -0.00086 -0.00049
Li2 0.00050 0.00032 0.00048
Li3 -0.00092 0.00101 -0.00103
Li4 0.00011 0.00136 -0.00003
Li5 0.00196 -0.00238 -0.00065
Li6 0.00230 -0.00090 -0.00087
Li7 -0.00062 0.00063 -0.00005
Na1 -0.00095 -0.00104 0.00203
Na2 -0.00770 0.02044 -0.05271
Na3 -0.00019 -0.00011 0.00019
Na4 -0.00028 0.00013 -0.00007
Na5 -0.00039 -0.00062 -0.00113
Na6 -0.00090 -0.00059 0.00130
Na7 0.00114 0.00095 -0.00090
Na8 0.00048 0.00002 0.00023
Cu1 0.00026 0.00000 0.00037
Cu2 0.00007 0.00052 -0.00068
Cu3 0.00294 0.00150 0.00201
Cu4 0.00011 -0.00030 0.00098
Cu5 0.00039 -0.00027 0.00182
Cu6 -0.00123 0.00039 -0.00074
Cu7 -0.00082 -0.00020 0.00101
Cu8 -0.00080 0.00103 -0.00004
Ga1 -0.00008 -0.00017 -0.00202
Ga2 -0.00134 0.00193 0.00145
Ga3 -0.00354 0.00289 0.00226
Ga4 0.00116 0.00104 0.00044
Ga5 0.00003 0.00033 -0.00086
Ga6 0.00020 -0.00025 -0.00017
Ga7 0.00023 0.00012 0.00235
Br1 -0.00235 -0.00195 0.00095
Br2 -0.00066 0.00030 0.00067
Br3 -0.00700 -0.00548 0.00340
Br4 0.00140 -0.00070 0.00076
Br5 0.00227 -0.00349 0.00051
Br6 0.00086 0.00033 -0.00043
Br7 0.00127 -0.00045 0.00026
Br8 0.00023 -0.00117 0.00010
Br9 0.00143 0.00169 -0.00163
Br10 -0.00050 -0.00149 0.00210
Br11 0.00143 0.00152 -0.00014
Br12 0.00068 0.00071 0.00106
Br13 0.00433 -0.01116 0.02100
Br14 0.00089 0.00119 -0.00029
Br15 -0.00175 0.00144 -0.00050
Br16 0.00056 -0.00080 -0.00085
Br17 0.00014 0.00069 -0.00056
Br18 -0.00208 -0.00038 -0.00379
Br19 -0.00004 -0.00047 0.00047
Br20 0.00028 -0.00030 0.00054
Br21 0.00804 -0.00529 0.02353
Br22 0.00067 -0.00037 -0.00067
Br23 -0.00083 0.00025 -0.00042
Br24 0.00063 -0.00031 0.00098
Br25 -0.00006 -0.00084 -0.00123
Br26 -0.00116 -0.00035 -0.00057
Br27 0.00005 0.00050 0.00051
Br28 -0.00077 -0.00064 0.00066
Br29 0.00119 -0.00006 -0.00060
Br30 -0.00022 0.00018 -0.00038

Na2 moved by 0.00155 0.00653 -0.01341
Li1 0.00042 0.00043 -0.00071
Li2 0.00134 0.00164 0.00009
Li3 0.00098 -0.00097 -0.00055
Li4 0.00014 0.00180 -0.00016
Li5 -0.00063 0.00113 -0.00020
Li6 -0.00021 0.00285 0.00067
Li7 0.00088 -0.00144 0.00070
Na1 0.00123 0.00191 -0.00104
Na2 0.00820 -0.02021 0.05326
Na3 -0.00041 0.00043 -0.00045
Na4 0.00003 -0.00057 -0.00040
Na5 -0.00095 0.00080 0.00044
Na6 0.00119 0.00179 -0.00139
Na7 -0.00151 -0.00156 0.00031
Na8 0.00027 0.00019 0.00031
Cu1 0.00043 0.00070 0.00086
Cu2 0.00033 -0.00090 -0.00039
Cu3 -0.00013 -0.00306 -0.00081
Cu4 0.00043 -0.00026 0.00036
Cu5 0.00009 0.00013 0.00105
Cu6 -0.00158 0.00028 -0.00057
Cu7 -0.00029 0.00015 0.00011
Cu8 -0.00038 0.00045 -0.00021
Ga1 -0.00044 -0.00026 -0.00191
Ga2 0.00100 -0.00272 -0.00269
Ga3 -0.00377 0.00326 0.00167
Ga4 0.00040 -0.00144 0.00643
Ga5 -0.00056 0.00127 -0.00091
Ga6 0.00035 -0.00012 -0.00055
Ga7 -0.00031 0.00092 -0.00116
Br1 0.00253 0.00252 -0.00202
Br2 -0.00086 -0.00040 0.00050
Br3 -0.00025 -0.00018 -0.00322
Br4 0.00101 0.00017 0.00094
Br5 0.00223 -0.00396 0.00104
Br6 0.00045 0.00071 -0.00088
Br7 0.00119 -0.00010 0.00057
Br8 0.00105 -0.00265 0.00067
Br9 0.00189 0.00183 -0.00066
Br10 0.00019 -0.00066 -0.00072
Br11 0.00168 0.00132 0.00002
Br12 0.00112 0.00070 0.00026
Br13 -0.00662 0.00812 -0.02104
Br14 0.00086 -0.00031 0.00015
Br15 -0.00151 0.00191 -0.00188
Br16 0.00051 -0.00001 0.00020
Br17 0.00007 0.00059 0.00063
Br18 -0.00232 -0.00072 -0.00234
Br19 -0.00053 -0.00040 -0.00028
Br20 0.00032 -0.00222 0.00008
Br21 -0.00858 0.00743 -0.02451
Br22 0.00051 0.00023 -0.00095
Br23 -0.00080 -0.00005 -0.00109
Br24 -0.00006 0.00074 -0.00053
Br25 0.00031 -0.00024 -0.00049
Br26 -0.00082 -0.00098 0.00052
Br27 0.00002 0.00054 0.00069
Br28 -0.00012 0.00008 0.00038
Br29 0.00138 -0.00095 0.00137
Br30 -0.00140 0.00035 0.00030

Na3 moved by 0.01500 0.00002 0.00000
Li1 -0.00042 -0.00031 -0.00096
Li2 0.00001 0.00134 -0.00056
Li3 -0.00066 0.00016 -0.00234
Li4 0.00017 0.00180 -0.00001
Li5 0.00187 -0.00037 0.00141
Li6 0.00107 0.00094 0.00037
Li7 0.00039 -0.00058 0.00076
Na1 0.00209 -0.00009 0.00007
Na2 0.00050 -0.00010 0.00032
Na3 -0.03390 0.00572 0.00185
Na4 -0.00144 0.00073 0.00029
Na5 -0.00063 0.00018 -0.00029
Na6 0.00057 0.00067 -0.00010
Na7 0.00036 -0.00181 0.00097
Na8 0.00043 0.00021 0.00049
Cu1 0.00041 0.00054 0.00065
Cu2 0.00009 -0.00002 -0.00043
Cu3 0.00153 -0.00091 0.00074
Cu4 0.00038 -0.00028 0.00075
Cu5 0.00220 0.00011 0.00015
Cu6 -0.00164 0.00052 -0.00115
Cu7 0.00027 0.00050 0.00092
Cu8 -0.00044 0.00094 -0.00010
Ga1 0.00004 -0.00123 -0.00215
Ga2 0.00263 0.00059 -0.00012
Ga3 -0.00470 0.00331 0.00153
Ga4 0.00043 -0.00058 0.00313
Ga5 -0.00283 0.00540 0.00008
Ga6 0.00069 -0.00070 -0.00092
Ga7 0.00125 -0.00316 0.00241
Br1 -0.00001 0.00043 -0.00054
Br2 -0.00087 0.00008 0.00086
Br3 -0.00353 -0.00276 0.00077
Br4 0.00135 -0.00030 0.00082
Br5 0.00241 -0.00428 0.00131
Br6 0.00071 0.00067 -0.00053
Br7 0.00085 -0.00091 0.00039
Br8 0.01144 0.00070 -0.00036
Br9 0.00773 -0.00709 -0.00450
Br10 -0.00039 -0.00144 0.00098
Br11 0.00191 0.00102 -0.00041
Br12 0.00221 0.00050 0.00184
Br13 -0.00159 -0.00097 -0.00083
Br14 0.00051 0.00025 -0.00027
Br15 -0.00152 0.00184 -0.00123
Br16 0.00048 -0.00012 -0.00029
Br17 -0.00031 0.00095 -0.00019
Br18 -0.00309 -0.00045 -0.00325
Br19 0.00000 -0.00033 0.00029
Br20 -0.00014 -0.00149 0.00009
Br21 -0.00117 0.00158 0.00026
Br22 0.00086 0.00004 -0.00055
Br23 -0.00066 -0.00005 -0.00089
Br24 0.00017 0.00021 0.00006
Br25 0.00018 -0.00065 -0.00097
Br26 0.00129 -0.00063 0.00423
Br27 -0.00005 0.00021 0.00036
Br28 -0.00060 -0.00034 0.00043
Br29 0.00547 -0.00460 -0.00341
Br30 0.00561 0.00441 -0.00230

Na3 moved by -0.01500 -0.00002 0.00000
Li1 -0.00024 -0.00013 -0.00024
Li2 0.00183 0.00063 0.00113
Li3 0.00073 -0.00012 0.00075
Li4 0.00008 0.00136 -0.00018
Li5 -0.00052 -0.00088 -0.00224
Li6 0.00101 0.00102 -0.00057
Li7 -0.00014 -0.00023 -0.00011
Na1 -0.00184 0.00095 0.00095
Na2 0.00001 0.00007 0.00011
Na3 0.03331 -0.00539 -0.00208
Na4 0.00120 -0.00117 -0.00076
Na5 -0.00072 0.00000 -0.00040
Na6 -0.00027 0.00055 0.00000
Na7 -0.00073 0.00120 -0.00156
Na8 0.00032 0.00000 0.00005
Cu1 0.00027 0.00016 0.00058
Cu2 0.00030 -0.00037 -0.00063
Cu3 0.00127 -0.00066 0.00044
Cu4 0.00016 -0.00029 0.00059
Cu5 -0.00171 -0.00027 0.00271
Cu6 -0.00118 0.00015 -0.00015
Cu7 -0.00137 -0.00054 0.00020
Cu8 -0.00074 0.00053 -0.00014
Ga1 -0.00057 0.00080 -0.00179
Ga2 -0.00298 -0.00138 -0.00111
Ga3 -0.00261 0.00284 0.00240
Ga4 0.00113 0.00018 0.00375
Ga5 0.00229 -0.00378 -0.00184
Ga6 -0.00014 0.00033 0.00021
Ga7 -0.00132 0.00422 -0.00123
Br1 0.00028 0.00019 -0.00052
Br2 -0.00065 -0.00018 0.00032
Br3 -0.00384 -0.00296 -0.00060
Br4 0.00106 -0.00023 0.00088
Br5 0.00209 -0.00317 0.00025
Br6 0.00060 0.00037 -0.00078
Br7 0.00161 0.00036 0.00043
Br8 -0.00964 -0.00414 0.00109
Br9 -0.00428 0.01031 0.00207
Br10 0.00011 -0.00075 0.00038
Br11 0.00119 0.00182 0.00029
Br12 -0.00043 0.00091 -0.00053
Br13 -0.00120 -0.00160 -0.00051
Br14 0.00124 0.00062 0.00013
Br15 -0.00174 0.00152 -0.00114
Br16 0.00058 -0.00068 -0.00036
Br17 0.00052 0.00033 0.00025
Br18 -0.00131 -0.00065 -0.00287
Br19 -0.00058 -0.00054 -0.00009
Br20 0.00074 -0.00103 0.00054
Br21 0.00116 0.00032 0.00016
Br22 0.00032 -0.00019 -0.00108
Br23 -0.00098 0.00025 -0.00062
Br24 0.00035 0.00028 0.00042
Br25 0.00007 -0.00043 -0.00075
Br26 -0.00331 -0.00065 -0.00442
Br27 0.00012 0.00083 0.00084
Br28 -0.00029 -0.00023 0.00061
Br29 -0.00300 0.00381 0.00427
Br30 -0.00767 -0.00424 0.00238

Na3 moved by -0.00520 0.01407 0.00008
Li1 -0.00034 -0.00008 -0.00063
Li2 0.00149 0.00029 0.00207
Li3 0.00023 0.00028 -0.00161
Li4 0.00031 0.00193 -0.00002
Li5 0.00058 -0.00156 0.00001
Li6 0.00094 0.00101 -0.00065
Li7 0.00003 -0.00011 -0.00006
Na1 -0.00084 -0.00088 0.00073
Na2 0.00015 0.00004 -0.00010
Na3 0.01657 -0.03626 -0.00362
Na4 0.00133 0.00268 -0.00004
Na5 -0.00068 0.00037 -0.00036
Na6 -0.00006 0.00042 -0.00023
Na7 -0.00156 0.00144 -0.00257
Na8 0.00039 -0.00004 0.00053
Cu1 0.00035 0.00026 0.00089
Cu2 0.00032 0.00001 -0.00056
Cu3 0.00101 -0.00041 0.00033
Cu4 0.00040 -0.00020 0.00054
Cu5 -0.00190 -0.00235 0.00306
Cu6 -0.00117 0.00037 -0.00048
Cu7 -0.00122 -0.00084 0.00066
Cu8 -0.00064 0.00098 -0.00019
Ga1 -0.00060 0.00216 -0.00156
Ga2 0.00034 0.00069 -0.00043
Ga3 -0.00273 0.00318 0.00063
Ga4 0.00093 0.00042 0.00321
Ga5 0.00141 0.00335 -0.00075
Ga6 -0.00018 0.00048 0.00049
Ga7 -0.00231 0.00403 -0.00359
Br1 0.00019 0.00023 -0.00038
Br2 -0.00058 -0.00050 0.00027
Br3 -0.00365 -0.00266 0.00018
Br4 0.00080 -0.00063 0.00101
Br5 0.00200 -0.00277 0.00054
Br6 0.00057 0.00018 -0.00080
Br7 0.00075 -0.00085 0.00038
Br8 0.00235 -0.00001 0.00019
Br9 -0.00677 0.01768 0.00351
Br10 -0.00017 -0.00131 0.00094
Br11 0.00129 0.00123 -0.00043
Br12 0.00013 0.00225 -0.00037
Br13 -0.00118 -0.00145 -0.00026
Br14 0.00129 0.00064 0.00008
Br15 -0.00172 0.00136 -0.00128
Br16 0.00069 -0.00095 -0.00034
Br17 0.00047 0.00027 0.00038
Br18 -0.00163 -0.00024 -0.00335
Br19 -0.00018 -0.00165 0.00024
Br20 0.00036 -0.00126 0.00009
Br21 0.00037 0.00125 0.00042
Br22 0.00054 -0.00013 -0.00014
Br23 -0.00089 0.00003 -0.00067
Br24 0.00035 0.00025 0.00042
Br25 0.00003 -0.00141 -0.00079
Br26 -0.00245 0.00039 -0.00290
Br27 -0.00008 0.00041 0.00035
Br28 -0.00074 -0.00123 0.00066
Br29 -0.00484 0.00704 0.00658
Br30 0.00015 0.00221 -0.00036

Na3 moved by 0.00520 -0.01407 -0.00008
Li1 -0.00032 -0.00036 -0.00057
Li2 0.00035 0.00167 -0.00149
Li3 -0.00016 -0.00024 0.00001
Li4 -0.00007 0.00122 -0.00017
Li5 0.00075 0.00030 -0.00086
Li6 0.00114 0.00096 0.00045
Li7 0.00023 -0.00070 0.00071
Na1 0.00111 0.00173 0.00028
Na2 0.00036 -0.00007 0.00052
Na3 -0.01733 0.03697 0.00360
Na4 -0.00159 -0.00316 -0.00044
Na5 -0.00066 -0.00019 -0.00032
Na6 0.00037 0.00080 0.00012
Na7 0.00121 -0.00206 0.00201
Na8 0.00036 0.00026 0.00002
Cu1 0.00033 0.00044 0.00034
Cu2 0.00007 -0.00040 -0.00050
Cu3 0.00179 -0.00117 0.00085
Cu4 0.00014 -0.00036 0.00080
Cu5 0.00239 0.00222 -0.00021
Cu6 -0.00164 0.00029 -0.00082
Cu7 0.00011 0.00080 0.00046
Cu8 -0.00054 0.00049 -0.00006
Ga1 0.00008 -0.00259 -0.00238
Ga2 -0.00068 -0.00147 -0.00080
Ga3 -0.00457 0.00297 0.00330
Ga4 0.00063 -0.00083 0.00366
Ga5 -0.00190 -0.00174 -0.00101
Ga6 0.00073 -0.00084 -0.00120
Ga7 0.00220 -0.00296 0.00473
Br1 0.00008 0.00039 -0.00068
Br2 -0.00094 0.00040 0.00090
Br3 -0.00372 -0.00306 0.00000
Br4 0.00160 0.00009 0.00069
Br5 0.00250 -0.00468 0.00102
Br6 0.00074 0.00086 -0.00051
Br7 0.00170 0.00030 0.00044
Br8 -0.00107 -0.00383 0.00057
Br9 0.01078 -0.01509 -0.00624
Br10 -0.00011 -0.00088 0.00042
Br11 0.00181 0.00161 0.00031
Br12 0.00165 -0.00082 0.00167
Br13 -0.00161 -0.00112 -0.00108
Br14 0.00046 0.00023 -0.00022
Br15 -0.00154 0.00200 -0.00110
Br16 0.00037 0.00015 -0.00031
Br17 -0.00026 0.00101 -0.00031
Br18 -0.00277 -0.00086 -0.00278
Br19 -0.00039 0.00079 -0.00005
Br20 0.00024 -0.00126 0.00054
Br21 -0.00038 0.00065 0.00000
Br22 0.00064 -0.00001 -0.00149
Br23 -0.00074 0.00017 -0.00084
Br24 0.00016 0.00025 0.00005
Br25 0.00022 0.00032 -0.00094
Br26 0.00044 -0.00172 0.00280
Br27 0.00015 0.00062 0.00085
Br28 -0.00016 0.00067 0.00039
Br29 0.00694 -0.00749 -0.00549
Br30 -0.00176 -0.00166 0.00028

Na3 moved by -0.00155 -0.00653 0.01341
Li1 -0.00035 -0.00045 -0.00002
Li2 -0.00017 0.00294 0.00093
Li3 -0.00096 -0.00109 0.00057
Li4 0.00003 0.00131 -0.00005
Li5 0.00229 0.00089 -0.00129
Li6 0.00111 0.00077 0.00093
Li7 0.00051 -0.00108 0.00233
Na1 -0.00037 0.00132 0.00020
Na2 0.00032 -0.00018 0.00058
Na3 0.00262 0.01301 -0.02097
Na4 0.00007 -0.00134 -0.00125
Na5 -0.00067 -0.00011 -0.00017
Na6 0.00016 0.00049 0.00018
Na7 0.00147 -0.00248 -0.00015
Na8 0.00038 0.00045 0.00044
Cu1 0.00024 0.00043 0.00063
Cu2 -0.00002 -0.00024 -0.00007
Cu3 0.00146 -0.00079 0.00069
Cu4 0.00021 -0.00041 0.00053
Cu5 -0.00025 0.00092 0.00148
Cu6 -0.00162 0.00026 -0.00061
Cu7 0.00068 0.00144 0.00082
Cu8 -0.00045 0.00073 -0.00005
Ga1 -0.00019 -0.00075 -0.00215
Ga2 -0.00199 -0.00164 -0.00144
Ga3 -0.00446 0.00163 0.00371
Ga4 0.00064 -0.00039 0.00446
Ga5 -0.00014 -0.00154 -0.00205
Ga6 0.00024 0.00042 0.00003
Ga7 0.00192 -0.00354 -0.00143
Br1 -0.00011 0.00088 -0.00107
Br2 -0.00075 0.00011 0.00061
Br3 -0.00342 -0.00295 -0.00101
Br4 0.00172 0.00007 0.00055
Br5 0.00244 -0.00357 0.00045
Br6 0.00053 0.00047 -0.00080
Br7 0.00163 0.00029 0.00058
Br8 -0.00358 -0.00383 0.00164
Br9 0.00087 0.00121 0.00021
Br10 -0.00002 -0.00080 0.00034
Br11 0.00141 0.00096 0.00064
Br12 0.00248 -0.00072 0.00794
Br13 -0.00155 -0.00080 -0.00107
Br14 0.00045 0.00029 -0.00072
Br15 -0.00107 0.00131 -0.00211
Br16 0.00048 -0.00024 -0.00030
Br17 -0.00011 0.00099 0.00043
Br18 -0.00225 -0.00102 -0.00270
Br19 -0.00036 0.00064 -0.00004
Br20 0.00039 -0.00135 0.00050
Br21 -0.00040 0.00087 0.00044
Br22 0.00072 0.00035 -0.00223
Br23 -0.00072 0.00009 -0.00115
Br24 -0.00016 0.00007 -0.00068
Br25 0.00023 -0.00007 -0.00076
Br26 0.00228 -0.00124 0.00767
Br27 -0.00005 0.00021 0.00069
Br28 -0.00013 0.00019 0.00066
Br29 0.00097 -0.00047 0.00223
Br30 -0.00468 -0.00288 0.00211

Na3 moved by 0.00155 0.00653 -0.01341
Li1 -0.00032 0.00001 -0.00118
Li2 0.00200 -0.00096 -0.00035
Li3 0.00100 0.00112 -0.00216
Li4 0.00021 0.00184 -0.00015
Li5 -0.00094 -0.00214 0.00042
Li6 0.00097 0.00120 -0.00113
Li7 -0.00025 0.00026 -0.00167
Na1 0.00065 -0.00047 0.00081
Na2 0.00019 0.00015 -0.00015
Na3 -0.00294 -0.01269 0.02033
Na4 -0.00030 0.00091 0.00077
Na5 -0.00067 0.00028 -0.00052
Na6 0.00015 0.00073 -0.00028
Na7 -0.00181 0.00186 -0.00044
Na8 0.00037 -0.00024 0.00010
Cu1 0.00044 0.00027 0.00060
Cu2 0.00041 -0.00014 -0.00098
Cu3 0.00135 -0.00079 0.00049
Cu4 0.00033 -0.00015 0.00081
Cu5 0.00073 -0.00108 0.00140
Cu6 -0.00119 0.00042 -0.00068
Cu7 -0.00180 -0.00149 0.00030
Cu8 -0.00073 0.00075 -0.00019
Ga1 -0.00033 0.00031 -0.00180
Ga2 0.00165 0.00086 0.00021
Ga3 -0.00285 0.00454 0.00022
Ga4 0.00093 -0.00001 0.00242
Ga5 -0.00037 0.00312 0.00028
Ga6 0.00031 -0.00079 -0.00074
Ga7 -0.00201 0.00460 0.00265
Br1 0.00037 -0.00026 0.00001
Br2 -0.00077 -0.00021 0.00056
Br3 -0.00395 -0.00277 0.00118
Br4 0.00068 -0.00061 0.00115
Br5 0.00205 -0.00388 0.00110
Br6 0.00077 0.00057 -0.00051
Br7 0.00083 -0.00084 0.00024
Br8 0.00493 0.00005 -0.00083
Br9 0.00240 0.00240 -0.00247
Br10 -0.00026 -0.00139 0.00102
Br11 0.00170 0.00187 -0.00076
Br12 -0.00055 0.00210 -0.00607
Br13 -0.00124 -0.00177 -0.00028
Br14 0.00130 0.00058 0.00058
Br15 -0.00219 0.00205 -0.00027
Br16 0.00058 -0.00056 -0.00035
Br17 0.00032 0.00029 -0.00037
Br18 -0.00214 -0.00007 -0.00343
Br19 -0.00022 -0.00150 0.00024
Br20 0.00021 -0.00116 0.00013
Br21 0.00039 0.00103 -0.00002
Br22 0.00046 -0.00049 0.00061
Br23 -0.00091 0.00011 -0.00036
Br24 0.00067 0.00043 0.00115
Br25 0.00003 -0.00102 -0.00097
Br26 -0.00457 0.00000 -0.00814
Br27 0.00011 0.00082 0.00051
Br28 -0.00076 -0.00075 0.00039
Br29 0.00165 -0.00059 -0.00149
Br30 0.00286 0.00329 -0.00218

Na4 moved by 0.01500 0.00002 0.00000
Li1 -0.00025 -0.00022 -0.00041
Li2 0.00091 0.00098 0.00024
Li3 -0.00060 0.00039 -0.00177
Li4 -0.00047 0.00153 -0.00104
Li5 0.00080 -0.00067 -0.00036
Li6 0.00096 0.00095 -0.00026
Li7 0.00022 -0.00035 0.00046
Na1 0.00057 -0.00009 0.00050
Na2 0.00034 0.00000 0.00006
Na3 -0.00163 0.00123 0.00044
Na4 -0.02400 0.00420 0.00306
Na5 -0.00036 0.00012 -0.00020
Na6 0.00025 0.00064 -0.00004
Na7 0.00120 0.00026 0.00176
Na8 0.00040 0.00003 0.00086
Cu1 0.00017 0.00034 0.00051
Cu2 -0.00111 0.00084 -0.00083
Cu3 0.00227 -0.00125 0.00028
Cu4 -0.00127 -0.00083 0.00172
Cu5 0.00241 0.00146 -0.00002
Cu6 -0.00142 0.00029 -0.00056
Cu7 -0.00016 -0.00090 0.00056
Cu8 0.00040 0.00141 0.00064
Ga1 0.00029 -0.00170 -0.00129
Ga2 0.00367 -0.00087 -0.00098
Ga3 -0.00374 0.00348 0.00221
Ga4 0.00097 -0.00033 0.00299
Ga5 0.00170 0.00233 -0.00086
Ga6 0.00106 -0.00084 -0.00087
Ga7 0.00034 0.00015 0.00072
Br1 -0.00001 0.00020 -0.00059
Br2 -0.00101 0.00007 0.00009
Br3 -0.00363 -0.00270 0.00068
Br4 0.00122 -0.00045 0.00075
Br5 0.00219 -0.00439 0.00118
Br6 0.00060 0.00066 -0.00051
Br7 0.00223 0.00133 -0.00021
Br8 0.00060 -0.00280 0.00021
Br9 0.00955 0.00657 -0.00127
Br10 -0.00014 -0.00120 0.00117
Br11 0.00128 0.00125 0.00001
Br12 0.00109 0.00049 0.00048
Br13 -0.00150 -0.00097 -0.00039
Br14 0.00055 0.00060 -0.00021
Br15 -0.00212 0.00189 -0.00107
Br16 0.00318 -0.00483 -0.00456
Br17 0.00018 0.00092 0.00000
Br18 -0.00318 -0.00026 -0.00328
Br19 0.00076 -0.00004 0.00061
Br20 0.00057 -0.00122 0.00044
Br21 -0.00092 0.00158 0.00052
Br22 0.00064 -0.00016 -0.00101
Br23 -0.00046 0.00027 -0.00090
Br24 0.00043 0.00002 0.00012
Br25 -0.00039 -0.00057 -0.00112
Br26 -0.00093 -0.00043 0.00001
Br27 0.00221 -0.00104 0.00447
Br28 -0.00134 -0.00020 0.00036
Br29 0.00114 0.00000 0.00029
Br30 0.00326 -0.00713 -0.00393

Na4 moved by -0.01500 -0.00002 0.00000
Li1 -0.00042 -0.00021 -0.00080
Li2 0.00093 0.00099 0.00034
Li3 0.00066 -0.00035 0.00017
Li4 0.00072 0.00162 0.00084
Li5 0.00054 -0.00058 -0.00049
Li6 0.00112 0.00102 0.00007
Li7 0.00003 -0.00046 0.00019
Na1 -0.00029 0.00094 0.00050
Na2 0.00017 -0.00003 0.00037
Na3 0.00102 -0.00092 -0.00070
Na4 0.02343 -0.00507 -0.00337
Na5 -0.00099 0.00005 -0.00049
Na6 0.00005 0.00058 -0.00006
Na7 -0.00156 -0.00086 -0.00233
Na8 0.00035 0.00019 -0.00031
Cu1 0.00051 0.00036 0.00072
Cu2 0.00150 -0.00122 -0.00022
Cu3 0.00052 -0.00031 0.00090
Cu4 0.00181 0.00028 -0.00038
Cu5 -0.00193 -0.00161 0.00289
Cu6 -0.00140 0.00038 -0.00074
Cu7 -0.00094 0.00085 0.00055
Cu8 -0.00158 0.00006 -0.00090
Ga1 -0.00083 0.00126 -0.00263
Ga2 -0.00405 0.00012 -0.00024
Ga3 -0.00357 0.00267 0.00173
Ga4 0.00060 -0.00009 0.00389
Ga5 -0.00221 -0.00072 -0.00091
Ga6 -0.00052 0.00047 0.00015
Ga7 -0.00041 0.00090 0.00047
Br1 0.00027 0.00042 -0.00046
Br2 -0.00051 -0.00017 0.00108
Br3 -0.00374 -0.00302 -0.00050
Br4 0.00119 -0.00008 0.00095
Br5 0.00232 -0.00306 0.00038
Br6 0.00071 0.00038 -0.00080
Br7 0.00014 -0.00204 0.00107
Br8 0.00068 -0.00102 0.00056
Br9 -0.00570 -0.00265 -0.00114
Br10 -0.00014 -0.00099 0.00018
Br11 0.00182 0.00159 -0.00013
Br12 0.00070 0.00093 0.00084
Br13 -0.00129 -0.00161 -0.00096
Br14 0.00120 0.00027 0.00007
Br15 -0.00114 0.00147 -0.00131
Br16 -0.00209 0.00391 0.00380
Br17 0.00002 0.00036 0.00007
Br18 -0.00121 -0.00084 -0.00284
Br19 -0.00134 -0.00083 -0.00042
Br20 0.00002 -0.00129 0.00019
Br21 0.00092 0.00030 -0.00011
Br22 0.00054 0.00002 -0.00062
Br23 -0.00118 -0.00007 -0.00061
Br24 0.00008 0.00048 0.00035
Br25 0.00065 -0.00052 -0.00060
Br26 -0.00105 -0.00089 -0.00006
Br27 -0.00217 0.00211 -0.00341
Br28 0.00045 -0.00034 0.00068
Br29 0.00144 -0.00101 0.00048
Br30 -0.00493 0.00790 0.00398

Na4 moved by -0.00520 0.01407 0.00008
Li1 -0.00038 -0.00018 -0.00101
Li2 0.00089 0.00145 0.00026
Li3 0.00063 -0.00081 0.00118
Li4 0.00037 0.00154 -0.00099
Li5 0.00077 -0.00010 -0.00041
Li6 0.00109 0.00115 -0.00006
Li7 0.00018 -0.00058 0.00063
Na1 -0.00054 0.00183 0.00059
Na2 0.00017 -0.00010 0.00059
Na3 0.00106 0.00305 0.00017
Na4 0.01272 -0.03225 -0.00935
Na5 -0.00093 -0.00007 -0.00056
Na6 0.00021 0.00093 0.00000
Na7 -0.00018 -0.00119 0.00008
Na8 0.00040 0.00017 -0.00036
Cu1 0.00046 0.00035 0.00043
Cu2 0.00172 -0.00134 0.00020
Cu3 0.00000 0.00023 0.00125
Cu4 -0.00019 0.00400 -0.00015
Cu5 0.00025 0.00074 0.00093
Cu6 -0.00147 -0.00011 -0.00033
Cu7 -0.00083 0.00049 0.00009
Cu8 -0.00094 -0.00037 0.00032
Ga1 -0.00218 -0.00004 -0.00370
Ga2 -0.00358 -0.00267 -0.00066
Ga3 -0.00367 0.00360 0.00210
Ga4 0.00070 -0.00058 0.00442
Ga5 0.00120 0.00252 -0.00097
Ga6 -0.00006 -0.00063 -0.00090
Ga7 -0.00092 0.00205 0.00080
Br1 0.00027 0.00045 -0.00052
Br2 -0.00019 -0.00017 0.00201
Br3 -0.00379 -0.00310 -0.00111
Br4 0.00100 -0.00018 0.00069
Br5 0.00244 -0.00415 0.00086
Br6 0.00095 0.00080 -0.00069
Br7 0.00158 0.00202 0.00000
Br8 0.00068 -0.00255 0.00042
Br9 0.00294 0.00278 -0.00104
Br10 -0.00014 -0.00053 0.00025
Br11 0.00137 0.00115 0.00020
Br12 0.00062 0.00040 0.00022
Br13 -0.00123 -0.00177 -0.00110
Br14 0.00094 0.00029 0.00016
Br15 -0.00127 0.00205 -0.00115
Br16 -0.00398 0.00606 0.00628
Br17 0.00042 0.00016 -0.00005
Br18 -0.00199 -0.00071 -0.00268
Br19 -0.00086 0.00061 -0.00106
Br20 0.00015 -0.00174 0.00049
Br21 0.00045 0.00057 -0.00017
Br22 0.00057 -0.00004 -0.00101
Br23 -0.00107 0.00012 -0.00052
Br24 -0.00002 0.00046 0.00022
Br25 0.00035 -0.00008 -0.00075
Br26 -0.00080 -0.00194 -0.00005
Br27 -0.00168 0.00243 -0.00258
Br28 0.00116 0.00093 0.00051
Br29 0.00145 -0.00167 0.00066
Br30 -0.00730 0.01427 0.00681

Na4 moved by 0.00520 -0.01407 -0.00008
Li1 -0.00029 -0.00025 -0.00020
Li2 0.00095 0.00051 0.00031
Li3 -0.00057 0.00085 -0.00277
Li4 -0.00012 0.00162 0.00080
Li5 0.00057 -0.00116 -0.00044
Li6 0.00099 0.00081 -0.00014
Li7 0.00008 -0.00023 0.00002
Na1 0.00081 -0.00098 0.00041
Na2 0.00033 0.00008 -0.00017
Na3 -0.00164 -0.00270 -0.00043
Na4 -0.01258 0.03170 0.00878
Na5 -0.00041 0.00025 -0.00012
Na6 0.00009 0.00029 -0.00010
Na7 -0.00020 0.00058 -0.00068
Na8 0.00035 0.00005 0.00090
Cu1 0.00022 0.00035 0.00080
Cu2 -0.00134 0.00096 -0.00125
Cu3 0.00279 -0.00180 -0.00007
Cu4 0.00075 -0.00475 0.00151
Cu5 0.00022 -0.00089 0.00194
Cu6 -0.00134 0.00078 -0.00097
Cu7 -0.00028 -0.00054 0.00102
Cu8 -0.00023 0.00184 -0.00056
Ga1 0.00167 -0.00038 -0.00021
Ga2 0.00322 0.00187 -0.00057
Ga3 -0.00364 0.00255 0.00184
Ga4 0.00086 0.00017 0.00246
Ga5 -0.00171 -0.00092 -0.00080
Ga6 0.00060 0.00027 0.00019
Ga7 0.00086 -0.00099 0.00039
Br1 0.00000 0.00017 -0.00054
Br2 -0.00133 0.00007 -0.00086
Br3 -0.00358 -0.00262 0.00129
Br4 0.00141 -0.00035 0.00102
Br5 0.00206 -0.00329 0.00069
Br6 0.00036 0.00024 -0.00062
Br7 0.00079 -0.00267 0.00085
Br8 0.00060 -0.00128 0.00035
Br9 0.00038 0.00071 -0.00126
Br10 -0.00013 -0.00166 0.00110
Br11 0.00174 0.00169 -0.00031
Br12 0.00117 0.00102 0.00111
Br13 -0.00156 -0.00081 -0.00025
Br14 0.00081 0.00059 -0.00030
Br15 -0.00199 0.00131 -0.00123
Br16 0.00531 -0.00720 -0.00734
Br17 -0.00021 0.00112 0.00011
Br18 -0.00241 -0.00039 -0.00344
Br19 0.00029 -0.00148 0.00126
Br20 0.00045 -0.00077 0.00014
Br21 -0.00045 0.00133 0.00058
Br22 0.00061 -0.00010 -0.00062
Br23 -0.00056 0.00008 -0.00099
Br24 0.00054 0.00003 0.00025
Br25 -0.00009 -0.00100 -0.00097
Br26 -0.00118 0.00061 0.00000
Br27 0.00173 -0.00142 0.00371
Br28 -0.00206 -0.00149 0.00053
Br29 0.00113 0.00066 0.00011
Br30 0.00517 -0.01299 -0.00638

Na4 moved by -0.00155 -0.00653 0.01341
Li1 0.00001 -0.00051 0.00127
Li2 0.00092 0.00077 0.00059
Li3 -0.00079 0.00148 0.00000
Li4 -0.00082 0.00039 0.00103
Li5 0.00067 -0.00081 -0.00029
Li6 0.00081 0.00087 0.00041
Li7 0.00026 0.00000 0.00061
Na1 -0.00003 0.00032 0.00047
Na2 0.00019 0.00036 0.00040
Na3 -0.00010 -0.00110 -0.00120
Na4 0.00325 0.00601 -0.01887
Na5 -0.00056 -0.00004 0.00004
Na6 0.00016 0.00051 0.00002
Na7 0.00118 0.00093 -0.00087
Na8 0.00029 -0.00020 0.00153
Cu1 0.00029 0.00005 0.00102
Cu2 0.00010 0.00121 0.00042
Cu3 0.00063 -0.00018 0.00104
Cu4 0.00157 -0.00150 -0.00067
Cu5 -0.00033 -0.00084 0.00222
Cu6 -0.00135 0.00077 -0.00099
Cu7 0.00015 -0.00159 0.00061
Cu8 0.00036 0.00253 -0.00056
Ga1 0.00210 -0.00268 -0.00209
Ga2 -0.00115 0.00060 -0.00164
Ga3 -0.00323 0.00293 0.00223
Ga4 0.00078 0.00030 0.00375
Ga5 -0.00219 -0.00097 -0.00089
Ga6 0.00028 -0.00005 0.00007
Ga7 0.00055 -0.00003 -0.00061
Br1 -0.00034 0.00001 -0.00110
Br2 -0.00127 0.00060 -0.00031
Br3 -0.00372 -0.00301 -0.00023
Br4 0.00083 -0.00085 0.00090
Br5 0.00217 -0.00344 0.00053
Br6 0.00070 0.00029 -0.00079
Br7 0.00060 -0.00231 0.00157
Br8 0.00064 -0.00122 0.00055
Br9 -0.00250 -0.00094 -0.00027
Br10 0.00046 -0.00131 0.00035
Br11 0.00170 0.00164 -0.00014
Br12 0.00073 0.00036 0.00061
Br13 -0.00133 -0.00153 -0.00090
Br14 0.00063 0.00096 -0.00076
Br15 -0.00196 0.00147 -0.00165
Br16 -0.00110 0.00236 0.00231
Br17 -0.00013 0.00071 0.00052
Br18 -0.00196 -0.00065 -0.00262
Br19 -0.00017 0.00025 0.00442
Br20 0.00040 -0.00084 0.00010
Br21 0.00026 0.00072 0.00028
Br22 0.00060 -0.00042 -0.00164
Br23 -0.00035 0.00061 -0.00153
Br24 0.00027 -0.00010 -0.00038
Br25 -0.00016 -0.00086 -0.00051
Br26 -0.00121 0.00006 0.00027
Br27 0.00413 -0.00264 0.00833
Br28 -0.00140 -0.00072 0.00072
Br29 0.00115 -0.00022 0.00098
Br30 -0.00171 0.00146 0.00126

Na4 moved by 0.00155 0.00653 -0.01341
Li1 -0.00068 0.00007 -0.00247
Li2 0.00092 0.00120 -0.00001
Li3 0.00085 -0.00142 -0.00159
Li4 0.00105 0.00275 -0.00122
Li5 0.00067 -0.00045 -0.00057
Li6 0.00127 0.00110 -0.00061
Li7 -0.00001 -0.00081 0.00004
Na1 0.00030 0.00053 0.00054
Na2 0.00032 -0.00038 0.00002
Na3 -0.00050 0.00140 0.00094
Na4 -0.00336 -0.00628 0.01851
Na5 -0.00078 0.00021 -0.00073
Na6 0.00014 0.00071 -0.00012
Na7 -0.00154 -0.00153 0.00026
Na8 0.00046 0.00042 -0.00098
Cu1 0.00039 0.00064 0.00021
Cu2 0.00030 -0.00161 -0.00148
Cu3 0.00217 -0.00139 0.00015
Cu4 -0.00103 0.00091 0.00200
Cu5 0.00081 0.00069 0.00066
Cu6 -0.00147 -0.00010 -0.00031
Cu7 -0.00126 0.00155 0.00051
Cu8 -0.00154 -0.00107 0.00032
Ga1 -0.00260 0.00223 -0.00185
Ga2 0.00082 -0.00138 0.00041
Ga3 -0.00408 0.00322 0.00171
Ga4 0.00078 -0.00071 0.00312
Ga5 0.00167 0.00257 -0.00088
Ga6 0.00027 -0.00031 -0.00078
Ga7 -0.00063 0.00109 0.00180
Br1 0.00060 0.00060 0.00004
Br2 -0.00025 -0.00069 0.00148
Br3 -0.00365 -0.00271 0.00041
Br4 0.00158 0.00032 0.00080
Br5 0.00234 -0.00401 0.00102
Br6 0.00060 0.00075 -0.00052
Br7 0.00176 0.00162 -0.00074
Br8 0.00064 -0.00260 0.00022
Br9 0.00596 0.00453 -0.00202
Br10 -0.00073 -0.00088 0.00100
Br11 0.00141 0.00120 0.00003
Br12 0.00106 0.00106 0.00072
Br13 -0.00146 -0.00105 -0.00045
Br14 0.00112 -0.00009 0.00062
Br15 -0.00129 0.00189 -0.00073
Br16 0.00218 -0.00322 -0.00294
Br17 0.00034 0.00057 -0.00046
Br18 -0.00243 -0.00045 -0.00351
Br19 -0.00032 -0.00118 -0.00380
Br20 0.00020 -0.00168 0.00053
Br21 -0.00026 0.00118 0.00014
Br22 0.00058 0.00027 0.00000
Br23 -0.00128 -0.00041 0.00002
Br24 0.00024 0.00060 0.00086
Br25 0.00042 -0.00023 -0.00122
Br26 -0.00077 -0.00139 -0.00032
Br27 -0.00437 0.00378 -0.00762
Br28 0.00050 0.00015 0.00033
Br29 0.00143 -0.00078 -0.00021
Br30 0.00014 -0.00100 -0.00140

Na5 moved by 0.01500 0.00002 0.00000
Li1 0.00203 -0.00070 -0.00146
Li2 -0.00016 0.00135 0.00058
Li3 0.00168 0.00090 -0.00096
Li4 0.00278 0.00062 -0.00080
Li5 0.00122 -0.00106 -0.00040
Li6 0.00255 0.00132 0.00221
Li7 0.00097 -0.00135 0.00014
Na1 0.00011 0.00067 0.00055
Na2 -0.00122 0.00082 0.00076
Na3 -0.00025 0.00016 -0.00013
Na4 0.00019 -0.00038 -0.00015
Na5 -0.03520 -0.00192 -0.00695
Na6 -0.00048 0.00098 -0.00074
Na7 0.00037 -0.00163 0.00074
Na8 0.00100 -0.00089 0.00097
Cu1 0.00256 0.00098 -0.00016
Cu2 0.00032 -0.00031 -0.00059
Cu3 0.00140 -0.00060 0.00071
Cu4 0.00097 -0.00018 0.00113
Cu5 -0.00006 -0.00002 0.00127
Cu6 -0.00163 0.00061 -0.00061
Cu7 -0.00009 -0.00017 0.00113
Cu8 -0.00065 0.00057 -0.00019
Ga1 0.00217 -0.00022 0.00160
Ga2 -0.00122 0.00001 -0.00236
Ga3 -0.00328 0.00298 0.00193
Ga4 0.00066 0.00012 0.00365
Ga5 -0.00036 0.00104 -0.00317
Ga6 -0.00043 -0.00042 -0.00084
Ga7 -0.00028 0.00068 0.00107
Br1 0.00390 -0.00354 -0.00250
Br2 0.00644 0.00575 -0.00168
Br3 -0.00388 -0.00350 -0.00010
Br4 0.00102 -0.00006 0.00112
Br5 0.00209 -0.00371 0.00124
Br6 0.00085 0.00027 -0.00020
Br7 0.00065 -0.00022 0.00081
Br8 0.00056 -0.00180 0.00076
Br9 0.00165 0.00192 -0.00123
Br10 0.01029 0.00515 -0.00022
Br11 0.00444 -0.00205 -0.00009
Br12 0.00078 0.00134 0.00048
Br13 -0.00120 -0.00171 -0.00115
Br14 0.00196 -0.00045 0.00329
Br15 -0.00143 0.00169 -0.00122
Br16 0.00039 -0.00044 -0.00074
Br17 0.00004 0.00046 -0.00024
Br18 -0.00186 -0.00079 -0.00305
Br19 -0.00166 0.00009 0.00007
Br20 -0.00072 -0.00157 0.00008
Br21 0.00053 0.00083 0.00002
Br22 -0.00009 -0.00016 -0.00089
Br23 -0.00238 0.00061 -0.00083
Br24 0.00023 0.00071 0.00024
Br25 0.00036 -0.00045 -0.00076
Br26 -0.00102 -0.00084 -0.00020
Br27 -0.00005 0.00078 0.00057
Br28 0.00184 -0.00167 0.00701
Br29 0.00157 -0.00065 0.00004
Br30 -0.00104 0.00009 0.00032

Na5 moved by -0.01500 -0.00002 0.00000
Li1 -0.00272 0.00028 0.00027
Li2 0.00200 0.00061 -0.00001
Li3 -0.00162 -0.00086 -0.00063
Li4 -0.00251 0.00252 0.00060
Li5 0.00012 -0.00019 -0.00044
Li6 -0.00046 0.00066 -0.00238
Li7 -0.00071 0.00053 0.00052
Na1 0.00016 0.00018 0.00045
Na2 0.00172 -0.00084 -0.00033
Na3 -0.00035 0.00016 -0.00014
Na4 -0.00044 -0.00005 -0.00032
Na5 0.03383 0.00192 0.00635
Na6 0.00078 0.00023 0.00063
Na7 -0.00074 0.00103 -0.00134
Na8 -0.00025 0.00110 -0.00042
Cu1 -0.00188 -0.00028 0.00138
Cu2 0.00008 -0.00007 -0.00046
Cu3 0.00140 -0.00097 0.00047
Cu4 -0.00043 -0.00039 0.00021
Cu5 0.00054 -0.00012 0.00159
Cu6 -0.00119 0.00006 -0.00068
Cu7 -0.00102 0.00012 -0.00004
Cu8 -0.00053 0.00090 -0.00005
Ga1 -0.00270 -0.00021 -0.00559
Ga2 0.00087 -0.00079 0.00113
Ga3 -0.00403 0.00317 0.00200
Ga4 0.00090 -0.00053 0.00323
Ga5 -0.00017 0.00057 0.00140
Ga6 0.00098 0.00005 0.00013
Ga7 0.00021 0.00037 0.00013
Br1 -0.00373 0.00435 0.00154
Br2 -0.00846 -0.00625 0.00291
Br3 -0.00349 -0.00222 0.00028
Br4 0.00138 -0.00047 0.00059
Br5 0.00241 -0.00374 0.00031
Br6 0.00046 0.00076 -0.00111
Br7 0.00181 -0.00033 0.00002
Br8 0.00072 -0.00203 0.00001
Br9 0.00168 0.00160 -0.00107
Br10 -0.00996 -0.00686 0.00149
Br11 -0.00130 0.00477 -0.00008
Br12 0.00101 0.00008 0.00085
Br13 -0.00159 -0.00087 -0.00020
Br14 -0.00024 0.00133 -0.00343
Br15 -0.00183 0.00167 -0.00116
Br16 0.00067 -0.00037 0.00009
Br17 0.00016 0.00082 0.00030
Br18 -0.00254 -0.00031 -0.00307
Br19 0.00109 -0.00096 0.00013
Br20 0.00131 -0.00094 0.00055
Br21 -0.00053 0.00107 0.00040
Br22 0.00126 0.00002 -0.00074
Br23 0.00073 -0.00040 -0.00068
Br24 0.00029 -0.00022 0.00023
Br25 -0.00011 -0.00064 -0.00096
Br26 -0.00096 -0.00048 0.00015
Br27 0.00012 0.00025 0.00063
Br28 -0.00271 0.00112 -0.00604
Br29 0.00101 -0.00035 0.00074
Br30 -0.00058 0.00044 -0.00040

Na5 moved by -0.00520 0.01407 0.00008
Li1 -0.00223 -0.00180 -0.00026
Li2 0.00191 0.00264 0.00016
Li3 0.00019 0.00058 -0.00084
Li4 -0.00117 0.00016 0.00009
Li5 -0.00017 0.00105 -0.00035
Li6 0.00097 -0.00008 0.00044
Li7 -0.00095 0.00157 0.00069
Na1 0.00029 0.00081 0.00047
Na2 0.00163 0.00220 0.00059
Na3 -0.00023 0.00047 -0.00018
Na4 -0.00020 -0.00031 -0.00046
Na5 0.00954 -0.02594 0.00299
Na6 0.00070 -0.00002 0.00140
Na7 -0.00161 0.00115 -0.00230
Na8 -0.00066 0.00114 -0.00106
Cu1 0.00065 0.00077 0.00035
Cu2 0.00025 -0.00001 -0.00042
Cu3 0.00173 -0.00055 0.00083
Cu4 0.00021 -0.00021 0.00070
Cu5 0.00039 -0.00011 0.00149
Cu6 -0.00105 -0.00008 -0.00053
Cu7 -0.00085 0.00037 -0.00023
Cu8 -0.00064 0.00100 -0.00015
Ga1 -0.00107 -0.00220 -0.00080
Ga2 0.00027 -0.00005 -0.00186
Ga3 -0.00415 0.00310 0.00283
Ga4 0.00104 0.00033 0.00356
Ga5 -0.00059 0.00022 0.00361
Ga6 0.00061 -0.00008 -0.00073
Ga7 0.00032 0.00032 0.00104
Br1 -0.00497 0.00834 0.00285
Br2 0.00153 0.00234 -0.00018
Br3 -0.00382 -0.00315 0.00001
Br4 0.00148 -0.00067 0.00041
Br5 0.00250 -0.00357 0.00018
Br6 0.00063 0.00034 -0.00072
Br7 0.00163 0.00015 0.00014
Br8 0.00082 -0.00240 -0.00037
Br9 0.00161 0.00168 -0.00097
Br10 0.00226 0.00167 0.00057
Br11 -0.00309 0.00943 -0.00012
Br12 0.00112 -0.00055 0.00094
Br13 -0.00196 -0.00145 -0.00137
Br14 -0.00048 0.00161 -0.00405
Br15 -0.00207 0.00113 -0.00069
Br16 0.00054 -0.00039 -0.00049
Br17 0.00002 0.00072 -0.00005
Br18 -0.00224 -0.00087 -0.00242
Br19 -0.00013 0.00018 0.00053
Br20 0.00091 -0.00156 0.00015
Br21 -0.00033 0.00010 0.00080
Br22 0.00126 -0.00022 -0.00187
Br23 -0.00054 0.00073 -0.00067
Br24 0.00034 -0.00066 0.00019
Br25 0.00010 -0.00039 -0.00072
Br26 -0.00084 -0.00052 0.00010
Br27 0.00006 0.00037 0.00067
Br28 -0.00144 0.00167 -0.00393
Br29 0.00090 -0.00047 -0.00017
Br30 -0.00100 -0.00003 0.00008

Na5 moved by 0.00520 -0.01407 -0.00008
Li1 0.00156 0.00135 -0.00094
Li2 -0.00008 -0.00068 0.00042
Li3 -0.00014 -0.00054 -0.00075
Li4 0.00142 0.00301 -0.00028
Li5 0.00152 -0.00230 -0.00050
Li6 0.00110 0.00204 -0.00065
Li7 0.00120 -0.00239 -0.00003
Na1 -0.00002 0.00005 0.00053
Na2 -0.00110 -0.00220 -0.00015
Na3 -0.00037 -0.00015 -0.00009
Na4 -0.00004 -0.00013 -0.00001
Na5 -0.01082 0.02615 -0.00376
Na6 -0.00039 0.00123 -0.00150
Na7 0.00122 -0.00174 0.00168
Na8 0.00142 -0.00094 0.00162
Cu1 0.00005 -0.00006 0.00087
Cu2 0.00014 -0.00037 -0.00063
Cu3 0.00107 -0.00102 0.00036
Cu4 0.00034 -0.00036 0.00064
Cu5 0.00009 -0.00004 0.00138
Cu6 -0.00177 0.00076 -0.00077
Cu7 -0.00026 -0.00041 0.00133
Cu8 -0.00054 0.00047 -0.00009
Ga1 0.00056 0.00177 -0.00314
Ga2 -0.00061 -0.00075 0.00063
Ga3 -0.00316 0.00306 0.00110
Ga4 0.00051 -0.00073 0.00331
Ga5 0.00007 0.00139 -0.00541
Ga6 -0.00006 -0.00028 0.00002
Ga7 -0.00040 0.00073 0.00015
Br1 0.00480 -0.00715 -0.00359
Br2 -0.00306 -0.00240 0.00135
Br3 -0.00355 -0.00257 0.00017
Br4 0.00093 0.00014 0.00130
Br5 0.00200 -0.00388 0.00137
Br6 0.00067 0.00070 -0.00059
Br7 0.00082 -0.00071 0.00069
Br8 0.00046 -0.00143 0.00114
Br9 0.00172 0.00184 -0.00132
Br10 -0.00253 -0.00389 0.00078
Br11 0.00655 -0.00722 -0.00024
Br12 0.00067 0.00196 0.00038
Br13 -0.00084 -0.00113 0.00003
Br14 0.00223 -0.00069 0.00394
Br15 -0.00118 0.00224 -0.00169
Br16 0.00052 -0.00041 -0.00017
Br17 0.00018 0.00056 0.00012
Br18 -0.00216 -0.00023 -0.00370
Br19 -0.00044 -0.00105 -0.00034
Br20 -0.00032 -0.00095 0.00048
Br21 0.00032 0.00180 -0.00037
Br22 -0.00007 0.00008 0.00024
Br23 -0.00109 -0.00053 -0.00084
Br24 0.00017 0.00115 0.00028
Br25 0.00015 -0.00070 -0.00101
Br26 -0.00114 -0.00080 -0.00015
Br27 0.00001 0.00066 0.00053
Br28 0.00056 -0.00228 0.00500
Br29 0.00168 -0.00054 0.00094
Br30 -0.00061 0.00056 -0.00016

Na5 moved by -0.00155 -0.00653 0.01341
Li1 -0.00092 0.00049 -0.00083
Li2 0.00110 0.00041 -0.00011
Li3 -0.00054 -0.00070 -0.00074
Li4 -0.00049 0.00248 -0.00041
Li5 0.00071 -0.00083 -0.00047
Li6 0.00257 0.00257 -0.00125
Li7 0.00002 -0.00047 0.00039
Na1 0.00009 0.00027 0.00062
Na2 0.00050 -0.00081 -0.00062
Na3 -0.00029 0.00001 0.00007
Na4 -0.00004 -0.00030 0.00016
Na5 -0.00220 0.01393 -0.03638
Na6 -0.00049 0.00183 0.00088
Na7 0.00105 -0.00192 -0.00031
Na8 0.00148 -0.00126 0.00000
Cu1 -0.00023 -0.00011 0.00070
Cu2 0.00034 -0.00044 -0.00054
Cu3 0.00145 -0.00064 0.00077
Cu4 0.00005 -0.00036 0.00107
Cu5 0.00000 -0.00016 0.00177
Cu6 -0.00160 0.00062 -0.00022
Cu7 0.00026 -0.00059 0.00320
Cu8 -0.00081 0.00054 0.00005
Ga1 0.00339 0.00354 -0.00501
Ga2 -0.00111 -0.00245 0.00148
Ga3 -0.00376 0.00347 0.00193
Ga4 0.00053 -0.00060 0.00326
Ga5 -0.00066 0.00211 -0.00101
Ga6 -0.00073 -0.00126 0.00039
Ga7 -0.00028 0.00111 0.00107
Br1 -0.00036 0.00027 0.00083
Br2 -0.00454 -0.00339 0.00253
Br3 -0.00353 -0.00249 0.00035
Br4 0.00122 -0.00017 0.00087
Br5 0.00261 -0.00410 0.00048
Br6 0.00091 0.00078 -0.00035
Br7 0.00113 -0.00047 0.00018
Br8 0.00077 -0.00216 0.00047
Br9 0.00178 0.00215 -0.00171
Br10 -0.00527 -0.00466 0.00191
Br11 0.00169 0.00042 0.00117
Br12 0.00089 0.00073 0.00088
Br13 -0.00166 -0.00184 -0.00063
Br14 0.00479 -0.00276 0.01312
Br15 -0.00125 0.00216 -0.00143
Br16 0.00050 -0.00043 -0.00044
Br17 0.00010 0.00041 -0.00022
Br18 -0.00218 0.00021 -0.00442
Br19 -0.00031 -0.00059 0.00044
Br20 0.00048 -0.00113 0.00078
Br21 -0.00001 0.00167 0.00011
Br22 0.00075 0.00001 -0.00052
Br23 -0.00113 -0.00026 -0.00024
Br24 0.00022 0.00034 0.00043
Br25 0.00012 -0.00039 -0.00147
Br26 -0.00137 -0.00135 -0.00074
Br27 -0.00020 0.00130 0.00009
Br28 0.00339 -0.00487 0.01741
Br29 0.00132 -0.00060 0.00030
Br30 -0.00026 0.00076 -0.00021

Na5 moved by 0.00155 0.00653 -0.01341
Li1 0.00026 -0.00092 -0.00038
Li2 0.00075 0.00156 0.00068
Li3 0.00059 0.00074 -0.00085
Li4 0.00073 0.00068 0.00022
Li5 0.00063 -0.00042 -0.00038
Li6 -0.00048 -0.00060 0.00104
Li7 0.00025 -0.00035 0.00026
Na1 0.00018 0.00059 0.00039
Na2 0.00001 0.00078 0.00104
Na3 -0.00031 0.00031 -0.00034
Na4 -0.00021 -0.00014 -0.00063
Na5 0.00093 -0.01371 0.03576
Na6 0.00079 -0.00060 -0.00098
Na7 -0.00143 0.00133 -0.00028
Na8 -0.00071 0.00146 0.00053
Cu1 0.00092 0.00081 0.00053
Cu2 0.00005 0.00006 -0.00052
Cu3 0.00136 -0.00093 0.00041
Cu4 0.00049 -0.00020 0.00027
Cu5 0.00048 0.00002 0.00109
Cu6 -0.00122 0.00005 -0.00108
Cu7 -0.00138 0.00054 -0.00210
Cu8 -0.00037 0.00093 -0.00029
Ga1 -0.00392 -0.00398 0.00108
Ga2 0.00078 0.00168 -0.00273
Ga3 -0.00355 0.00269 0.00200
Ga4 0.00103 0.00019 0.00362
Ga5 0.00014 -0.00052 -0.00075
Ga6 0.00127 0.00088 -0.00110
Ga7 0.00021 -0.00006 0.00013
Br1 0.00066 0.00029 -0.00192
Br2 0.00294 0.00326 -0.00139
Br3 -0.00384 -0.00324 -0.00017
Br4 0.00119 -0.00036 0.00083
Br5 0.00189 -0.00335 0.00107
Br6 0.00040 0.00026 -0.00095
Br7 0.00133 -0.00009 0.00065
Br8 0.00051 -0.00167 0.00029
Br9 0.00155 0.00137 -0.00059
Br10 0.00512 0.00253 -0.00051
Br11 0.00139 0.00247 -0.00127
Br12 0.00090 0.00069 0.00044
Br13 -0.00113 -0.00074 -0.00071
Br14 -0.00272 0.00346 -0.01235
Br15 -0.00200 0.00121 -0.00095
Br16 0.00056 -0.00037 -0.00021
Br17 0.00010 0.00087 0.00029
Br18 -0.00222 -0.00131 -0.00170
Br19 -0.00026 -0.00028 -0.00025
Br20 0.00012 -0.00139 -0.00015
Br21 0.00001 0.00023 0.00031
Br22 0.00042 -0.00016 -0.00111
Br23 -0.00051 0.00046 -0.00126
Br24 0.00030 0.00016 0.00005
Br25 0.00014 -0.00069 -0.00025
Br26 -0.00061 0.00002 0.00069
Br27 0.00027 -0.00026 0.00111
Br28 -0.00473 0.00440 -0.01732
Br29 0.00126 -0.00040 0.00047
Br30 -0.00135 -0.00023 0.00012

Na6 moved by 0.01500 0.00002 0.00000
Li1 0.00060 -0.00005 0.00097
Li2 0.00103 0.00094 0.00033
Li3 0.00032 0.00004 -0.00071
Li4 0.00025 0.00151 -0.00012
Li5 0.00056 -0.00067 -0.00062
Li6 0.00286 0.00027 -0.00113
Li7 0.00046 -0.00102 0.00098
Na1 0.00009 0.00016 0.00076
Na2 -0.00052 0.00028 -0.00091
Na3 0.00012 0.00009 -0.00011
Na4 -0.00003 -0.00012 -0.00017
Na5 -0.00130 0.00044 -0.00096
Na6 -0.03943 -0.00942 0.00449
Na7 -0.00009 -0.00035 -0.00003
Na8 0.00088 -0.00040 0.00011
Cu1 0.00040 0.00037 0.00067
Cu2 -0.00052 -0.00071 -0.00043
Cu3 0.00239 0.00077 0.00187
Cu4 0.00008 0.00056 0.00085
Cu5 -0.00079 0.00169 -0.00025
Cu6 -0.00093 -0.00002 -0.00097
Cu7 0.00012 -0.00112 0.00175
Cu8 -0.00019 -0.00074 -0.00053
Ga1 0.00005 0.00002 -0.00167
Ga2 -0.00029 -0.00043 -0.00069
Ga3 0.00041 0.00094 0.00109
Ga4 0.00129 0.00076 0.00322
Ga5 -0.00005 0.00027 -0.00139
Ga6 -0.00065 0.00070 0.00018
Ga7 0.00177 0.00129 0.00205
Br1 0.00153 0.00026 0.00004
Br2 -0.00079 -0.00022 0.00021
Br3 -0.00390 -0.00300 0.00020
Br4 0.00219 -0.00192 0.00066
Br5 0.01686 0.00415 0.00103
Br6 0.00082 0.00023 -0.00065
Br7 0.00135 -0.00031 0.00055
Br8 0.00032 -0.00145 0.00091
Br9 0.00149 0.00137 -0.00070
Br10 -0.00030 -0.00102 0.00127
Br11 0.00151 0.00156 0.00053
Br12 0.00074 0.00085 0.00063
Br13 0.01197 0.00647 -0.00632
Br14 0.00336 -0.00228 -0.00205
Br15 -0.00198 0.00125 -0.00142
Br16 0.00067 -0.00067 -0.00062
Br17 -0.00005 0.00057 0.00209
Br18 -0.00135 -0.00049 -0.00321
Br19 -0.00036 -0.00068 -0.00009
Br20 0.00040 -0.00127 0.00016
Br21 0.00030 0.00104 0.00002
Br22 -0.00025 0.00012 -0.00098
Br23 -0.00149 -0.00004 -0.00086
Br24 0.00060 0.00042 0.00005
Br25 -0.00035 -0.00059 -0.00076
Br26 -0.00172 -0.00087 -0.00054
Br27 -0.00006 0.00128 0.00054
Br28 -0.00067 -0.00050 0.00048
Br29 0.00104 -0.00057 0.00012
Br30 -0.00084 0.00031 0.00000

Na6 moved by -0.01500 -0.00002 0.00000
Li1 -0.00127 -0.00039 -0.00218
Li2 0.00081 0.00103 0.00024
Li3 -0.00026 0.00000 -0.00088
Li4 0.00000 0.00164 -0.00008
Li5 0.00078 -0.00059 -0.00023
Li6 -0.00077 0.00169 0.00092
Li7 -0.00020 0.00021 -0.00033
Na1 0.00018 0.00070 0.00024
Na2 0.00103 -0.00030 0.00133
Na3 -0.00072 0.00023 -0.00015
Na4 -0.00022 -0.00032 -0.00030
Na5 -0.00004 -0.00026 0.00027
Na6 0.03995 0.01062 -0.00431
Na7 -0.00028 -0.00026 -0.00056
Na8 -0.00013 0.00062 0.00043
Cu1 0.00028 0.00032 0.00056
Cu2 0.00091 0.00033 -0.00063
Cu3 0.00042 -0.00234 -0.00069
Cu4 0.00046 -0.00113 0.00049
Cu5 0.00129 -0.00184 0.00313
Cu6 -0.00189 0.00070 -0.00033
Cu7 -0.00123 0.00105 -0.00063
Cu8 -0.00099 0.00221 0.00029
Ga1 -0.00057 -0.00045 -0.00227
Ga2 -0.00006 -0.00035 -0.00054
Ga3 -0.00775 0.00523 0.00285
Ga4 0.00028 -0.00117 0.00366
Ga5 -0.00047 0.00134 -0.00037
Ga6 0.00120 -0.00107 -0.00089
Ga7 -0.00185 -0.00023 -0.00083
Br1 -0.00126 0.00036 -0.00111
Br2 -0.00073 0.00012 0.00096
Br3 -0.00347 -0.00272 -0.00002
Br4 0.00018 0.00149 0.00106
Br5 -0.01333 -0.01210 0.00055
Br6 0.00048 0.00080 -0.00066
Br7 0.00111 -0.00025 0.00027
Br8 0.00096 -0.00237 -0.00014
Br9 0.00184 0.00215 -0.00160
Br10 0.00002 -0.00117 0.00009
Br11 0.00160 0.00128 -0.00065
Br12 0.00105 0.00057 0.00070
Br13 -0.01404 -0.00852 0.00469
Br14 -0.00156 0.00303 0.00185
Br15 -0.00128 0.00212 -0.00096
Br16 0.00039 -0.00014 -0.00004
Br17 0.00027 0.00073 -0.00199
Br18 -0.00305 -0.00061 -0.00292
Br19 -0.00022 -0.00019 0.00029
Br20 0.00020 -0.00125 0.00047
Br21 -0.00030 0.00086 0.00040
Br22 0.00143 -0.00027 -0.00065
Br23 -0.00014 0.00025 -0.00064
Br24 -0.00008 0.00007 0.00043
Br25 0.00061 -0.00049 -0.00096
Br26 -0.00027 -0.00045 0.00048
Br27 0.00013 -0.00024 0.00066
Br28 -0.00022 -0.00006 0.00057
Br29 0.00154 -0.00044 0.00065
Br30 -0.00077 0.00022 -0.00008

Na6 moved by -0.00520 0.01407 0.00008
Li1 -0.00065 -0.00091 -0.00038
Li2 0.00095 0.00112 0.00037
Li3 -0.00016 -0.00001 -0.00108
Li4 0.00003 0.00156 0.00026
Li5 0.00070 -0.00059 -0.00056
Li6 -0.00021 -0.00060 0.00013
Li7 -0.00053 0.00022 -0.00111
Na1 0.00003 0.00002 0.00032
Na2 0.00077 0.00014 -0.00048
Na3 -0.00039 0.00001 -0.00035
Na4 -0.00013 0.00008 -0.00020
Na5 -0.00010 -0.00052 0.00095
Na6 0.00453 -0.01487 -0.00273
Na7 -0.00024 -0.00013 -0.00078
Na8 -0.00033 0.00140 0.00056
Cu1 0.00031 0.00057 0.00073
Cu2 0.00094 0.00150 -0.00062
Cu3 0.00169 -0.00051 0.00070
Cu4 0.00041 -0.00037 0.00106
Cu5 0.00137 0.00011 0.00138
Cu6 -0.00121 0.00037 -0.00074
Cu7 -0.00237 0.00138 -0.00111
Cu8 -0.00119 0.00330 0.00058
Ga1 -0.00009 -0.00023 -0.00158
Ga2 -0.00023 0.00066 -0.00139
Ga3 -0.00647 0.00083 0.00239
Ga4 0.00077 0.00040 0.00329
Ga5 -0.00050 0.00062 -0.00018
Ga6 0.00161 0.00222 -0.00001
Ga7 0.00078 -0.00029 0.00039
Br1 -0.00052 0.00179 -0.00122
Br2 -0.00095 0.00004 0.00011
Br3 -0.00368 -0.00292 0.00023
Br4 -0.00074 0.00359 0.00145
Br5 0.00305 -0.00241 0.00073
Br6 0.00004 -0.00013 -0.00108
Br7 0.00128 -0.00037 0.00001
Br8 0.00069 -0.00169 0.00019
Br9 0.00138 0.00165 -0.00100
Br10 0.00007 -0.00072 0.00076
Br11 0.00156 0.00127 -0.00084
Br12 0.00098 0.00064 0.00081
Br13 0.00136 0.00032 -0.00162
Br14 -0.00228 0.00576 0.00340
Br15 -0.00151 0.00077 -0.00110
Br16 0.00038 -0.00057 -0.00052
Br17 -0.00018 0.00075 0.00052
Br18 -0.00221 -0.00184 -0.00190
Br19 -0.00012 -0.00036 0.00020
Br20 0.00025 -0.00140 0.00022
Br21 -0.00025 0.00097 0.00070
Br22 0.00087 0.00021 -0.00063
Br23 -0.00011 0.00012 -0.00105
Br24 0.00012 -0.00041 0.00069
Br25 0.00087 -0.00146 -0.00096
Br26 -0.00063 0.00030 0.00043
Br27 0.00040 -0.00094 0.00066
Br28 -0.00064 -0.00032 0.00061
Br29 0.00104 -0.00035 0.00012
Br30 -0.00064 0.00023 0.00015

Na6 moved by 0.00520 -0.01407 -0.00008
Li1 0.00000 0.00048 -0.00081
Li2 0.00088 0.00085 0.00020
Li3 0.00022 0.00005 -0.00051
Li4 0.00022 0.00159 -0.00046
Li5 0.00064 -0.00066 -0.00029
Li6 0.00230 0.00258 -0.00033
Li7 0.00079 -0.00104 0.00174
Na1 0.00025 0.00084 0.00069
Na2 -0.00026 -0.00017 0.00091
Na3 -0.00021 0.00031 0.00008
Na4 -0.00011 -0.00052 -0.00027
Na5 -0.00124 0.00070 -0.00164
Na6 -0.00432 0.01616 0.00286
Na7 -0.00013 -0.00048 0.00019
Na8 0.00108 -0.00118 -0.00003
Cu1 0.00037 0.00013 0.00050
Cu2 -0.00053 -0.00187 -0.00044
Cu3 0.00111 -0.00108 0.00048
Cu4 0.00014 -0.00021 0.00028
Cu5 -0.00090 -0.00025 0.00148
Cu6 -0.00161 0.00030 -0.00056
Cu7 0.00129 -0.00145 0.00224
Cu8 0.00001 -0.00182 -0.00083
Ga1 -0.00043 -0.00020 -0.00236
Ga2 -0.00012 -0.00144 0.00017
Ga3 -0.00086 0.00529 0.00155
Ga4 0.00079 -0.00082 0.00359
Ga5 -0.00002 0.00098 -0.00159
Ga6 -0.00108 -0.00260 -0.00070
Ga7 -0.00088 0.00135 0.00081
Br1 0.00078 -0.00117 0.00014
Br2 -0.00056 -0.00014 0.00106
Br3 -0.00369 -0.00280 -0.00006
Br4 0.00290 -0.00371 0.00033
Br5 0.00153 -0.00498 0.00082
Br6 0.00127 0.00117 -0.00023
Br7 0.00118 -0.00019 0.00081
Br8 0.00059 -0.00213 0.00058
Br9 0.00195 0.00186 -0.00130
Br10 -0.00035 -0.00147 0.00060
Br11 0.00154 0.00157 0.00073
Br12 0.00081 0.00077 0.00052
Br13 -0.00419 -0.00296 0.00030
Br14 0.00434 -0.00530 -0.00382
Br15 -0.00174 0.00259 -0.00128
Br16 0.00068 -0.00023 -0.00013
Br17 0.00039 0.00053 -0.00048
Br18 -0.00218 0.00074 -0.00423
Br19 -0.00046 -0.00051 -0.00001
Br20 0.00035 -0.00112 0.00041
Br21 0.00025 0.00093 -0.00029
Br22 0.00032 -0.00034 -0.00100
Br23 -0.00153 0.00009 -0.00046
Br24 0.00040 0.00091 -0.00021
Br25 -0.00061 0.00038 -0.00076
Br26 -0.00136 -0.00163 -0.00048
Br27 -0.00033 0.00198 0.00054
Br28 -0.00025 -0.00024 0.00044
Br29 0.00154 -0.00066 0.00066
Br30 -0.00097 0.00029 -0.00023

Na6 moved by -0.00155 -0.00653 0.01341
Li1 0.00121 0.00097 -0.00126
Li2 0.00093 0.00085 0.00044
Li3 0.00003 -0.00012 -0.00052
Li4 0.00012 0.00187 -0.00001
Li5 0.00065 -0.00083 0.00008
Li6 0.00028 0.00187 0.00017
Li7 0.00131 -0.00212 0.00023
Na1 0.00025 0.00020 0.00136
Na2 -0.00090 -0.00125 0.00151
Na3 -0.00041 0.00006 0.00009
Na4 -0.00013 -0.00033 -0.00017
Na5 -0.00138 0.00142 0.00064
Na6 0.01241 0.00917 -0.01328
Na7 0.00004 -0.00065 0.00126
Na8 0.00029 0.00004 0.00033
Cu1 0.00047 0.00047 0.00063
Cu2 0.00014 -0.00074 -0.00088
Cu3 0.00056 -0.00227 -0.00064
Cu4 0.00016 0.00112 0.00087
Cu5 -0.00094 -0.00111 0.00171
Cu6 -0.00136 0.00062 -0.00051
Cu7 0.00033 -0.00059 -0.00048
Cu8 -0.00040 0.00008 -0.00014
Ga1 0.00009 0.00026 -0.00134
Ga2 -0.00010 -0.00141 0.00081
Ga3 -0.00401 0.00469 0.00116
Ga4 0.00072 -0.00100 0.00349
Ga5 -0.00059 0.00168 -0.00058
Ga6 0.00011 -0.00162 -0.00140
Ga7 0.00295 0.00152 -0.00069
Br1 0.00033 -0.00057 0.00257
Br2 -0.00104 -0.00045 0.00005
Br3 -0.00359 -0.00271 0.00003
Br4 0.00137 -0.00106 0.00085
Br5 -0.00261 -0.00662 0.00142
Br6 0.00098 0.00096 -0.00040
Br7 0.00120 -0.00045 0.00038
Br8 0.00117 -0.00246 -0.00007
Br9 0.00191 0.00193 -0.00136
Br10 0.00019 -0.00122 -0.00017
Br11 0.00160 0.00129 -0.00038
Br12 0.00063 0.00127 0.00019
Br13 -0.00967 -0.00584 0.00329
Br14 0.00060 0.00052 0.00127
Br15 -0.00171 0.00234 -0.00092
Br16 0.00039 -0.00040 0.00015
Br17 -0.00008 0.00095 0.00532
Br18 -0.00260 0.00124 -0.00386
Br19 -0.00058 -0.00101 -0.00062
Br20 0.00029 -0.00134 -0.00002
Br21 0.00043 0.00126 -0.00061
Br22 0.00039 -0.00015 -0.00007
Br23 -0.00062 -0.00001 -0.00064
Br24 0.00018 0.00098 0.00037
Br25 -0.00002 -0.00010 -0.00074
Br26 -0.00124 -0.00095 0.00033
Br27 -0.00001 0.00073 0.00094
Br28 -0.00064 -0.00077 0.00000
Br29 0.00091 -0.00064 0.00011
Br30 -0.00102 0.00041 -0.00036

Na6 moved by 0.00155 0.00653 -0.01341
Li1 -0.00189 -0.00142 0.00006
Li2 0.00091 0.00112 0.00013
Li3 0.00003 0.00016 -0.00107
Li4 0.00013 0.00128 -0.00018
Li5 0.00070 -0.00043 -0.00093
Li6 0.00180 0.00009 -0.00036
Li7 -0.00106 0.00132 0.00044
Na1 0.00002 0.00066 -0.00035
Na2 0.00143 0.00124 -0.00109
Na3 -0.00019 0.00025 -0.00036
Na4 -0.00011 -0.00011 -0.00030
Na5 0.00005 -0.00126 -0.00133
Na6 -0.01236 -0.00825 0.01340
Na7 -0.00041 0.00004 -0.00186
Na8 0.00045 0.00018 0.00022
Cu1 0.00021 0.00023 0.00060
Cu2 0.00024 0.00035 -0.00017
Cu3 0.00225 0.00070 0.00181
Cu4 0.00039 -0.00169 0.00048
Cu5 0.00139 0.00095 0.00115
Cu6 -0.00145 0.00005 -0.00080
Cu7 -0.00143 0.00054 0.00158
Cu8 -0.00078 0.00138 -0.00012
Ga1 -0.00061 -0.00070 -0.00260
Ga2 -0.00025 0.00062 -0.00203
Ga3 -0.00328 0.00146 0.00277
Ga4 0.00085 0.00058 0.00339
Ga5 0.00006 -0.00007 -0.00118
Ga6 0.00043 0.00126 0.00068
Ga7 -0.00302 -0.00047 0.00188
Br1 -0.00017 0.00126 -0.00401
Br2 -0.00048 0.00035 0.00113
Br3 -0.00378 -0.00301 0.00014
Br4 0.00104 0.00052 0.00087
Br5 0.00708 -0.00082 0.00009
Br6 0.00033 0.00008 -0.00091
Br7 0.00126 -0.00010 0.00044
Br8 0.00012 -0.00138 0.00083
Br9 0.00142 0.00158 -0.00094
Br10 -0.00047 -0.00097 0.00152
Br11 0.00151 0.00154 0.00026
Br12 0.00117 0.00015 0.00114
Br13 0.00717 0.00340 -0.00463
Br14 0.00114 0.00038 -0.00138
Br15 -0.00155 0.00103 -0.00147
Br16 0.00067 -0.00041 -0.00079
Br17 0.00040 0.00042 -0.00504
Br18 -0.00181 -0.00233 -0.00226
Br19 0.00000 0.00014 0.00081
Br20 0.00031 -0.00118 0.00065
Br21 -0.00044 0.00064 0.00103
Br22 0.00080 0.00001 -0.00157
Br23 -0.00101 0.00021 -0.00087
Br24 0.00034 -0.00049 0.00010
Br25 0.00027 -0.00098 -0.00098
Br26 -0.00075 -0.00038 -0.00038
Br27 0.00008 0.00031 0.00027
Br28 -0.00025 0.00022 0.00105
Br29 0.00167 -0.00037 0.00066
Br30 -0.00059 0.00012 0.00028

Na7 moved by 0.01500 0.00002 0.00000
Li1 -0.00124 -0.00004 -0.00213
Li2 0.00164 0.00033 0.00010
Li3 0.00225 -0.00053 -0.00153
Li4 0.00135 0.00249 -0.00019
Li5 -0.00124 0.00037 0.00009
Li6 0.00129 0.00090 0.00001
Li7 -0.00078 -0.00001 -0.00069
Na1 0.00123 0.00104 0.00013
Na2 0.00138 0.00025 0.00196
Na3 0.00025 -0.00112 0.00113
Na4 0.00126 0.00028 0.00168
Na5 -0.00012 -0.00123 0.00047
Na6 0.00025 0.00059 0.00020
Na7 -0.03881 -0.00653 0.00104
Na8 0.00038 0.00017 0.00023
Cu1 0.00033 0.00053 0.00076
Cu2 0.00029 -0.00021 -0.00041
Cu3 0.00138 -0.00072 0.00066
Cu4 0.00030 -0.00028 0.00037
Cu5 -0.00060 -0.00076 0.00153
Cu6 -0.00131 0.00003 -0.00086
Cu7 -0.00030 -0.00001 0.00048
Cu8 -0.00052 0.00077 -0.00019
Ga1 -0.00416 0.00133 -0.00036
Ga2 0.00342 -0.00127 -0.00263
Ga3 -0.00381 0.00305 0.00147
Ga4 0.00097 -0.00016 0.00349
Ga5 0.00000 0.00075 -0.00074
Ga6 0.00009 -0.00017 -0.00046
Ga7 0.00000 0.00048 0.00090
Br1 0.00201 0.00004 0.00066
Br2 -0.00029 -0.00019 0.00056
Br3 -0.00422 -0.00297 -0.00005
Br4 0.00132 -0.00031 0.00076
Br5 0.00240 -0.00338 0.00052
Br6 0.00070 0.00053 -0.00068
Br7 0.00082 -0.00045 0.00021
Br8 0.00093 -0.00187 0.00035
Br9 0.00393 0.00207 0.00007
Br10 -0.00137 -0.00072 0.00052
Br11 0.00160 0.00191 -0.00017
Br12 0.00442 -0.00342 -0.00099
Br13 -0.00153 -0.00132 -0.00081
Br14 0.00079 0.00054 0.00000
Br15 -0.00188 0.00175 -0.00079
Br16 0.00053 -0.00046 -0.00043
Br17 0.00001 0.00048 -0.00005
Br18 -0.00213 -0.00067 -0.00252
Br19 0.00991 0.00381 -0.00216
Br20 0.00029 -0.00199 0.00002
Br21 0.01449 0.01267 0.00040
Br22 0.00065 -0.00008 0.00011
Br23 -0.00118 -0.00030 -0.00041
Br24 0.00057 0.00001 0.00007
Br25 0.00024 -0.00042 -0.00049
Br26 -0.00105 -0.00061 -0.00008
Br27 -0.00004 0.00050 0.00056
Br28 0.00469 -0.00504 -0.00144
Br29 0.00124 -0.00049 0.00005
Br30 -0.00309 0.00008 -0.00037

Na7 moved by -0.01500 -0.00002 0.00000
Li1 0.00058 -0.00040 0.00094
Li2 0.00020 0.00164 0.00048
Li3 -0.00221 0.00058 -0.00005
Li4 -0.00110 0.00066 -0.00001
Li5 0.00257 -0.00162 -0.00094
Li6 0.00079 0.00106 -0.00021
Li7 0.00104 -0.00081 0.00134
Na1 -0.00096 -0.00018 0.00088
Na2 -0.00086 -0.00026 -0.00151
Na3 -0.00084 0.00145 -0.00141
Na4 -0.00151 -0.00073 -0.00218
Na5 -0.00123 0.00139 -0.00115
Na6 0.00005 0.00063 -0.00031
Na7 0.03823 0.00570 -0.00178
Na8 0.00037 0.00005 0.00032
Cu1 0.00035 0.00017 0.00047
Cu2 0.00010 -0.00017 -0.00064
Cu3 0.00143 -0.00085 0.00052
Cu4 0.00024 -0.00028 0.00097
Cu5 0.00108 0.00062 0.00134
Cu6 -0.00151 0.00064 -0.00043
Cu7 -0.00081 -0.00004 0.00063
Cu8 -0.00066 0.00070 -0.00005
Ga1 0.00366 -0.00175 -0.00358
Ga2 -0.00374 0.00048 0.00137
Ga3 -0.00350 0.00310 0.00247
Ga4 0.00059 -0.00025 0.00339
Ga5 -0.00052 0.00086 -0.00102
Ga6 0.00046 -0.00019 -0.00025
Ga7 -0.00007 0.00057 0.00029
Br1 -0.00176 0.00058 -0.00173
Br2 -0.00123 0.00009 0.00061
Br3 -0.00315 -0.00276 0.00023
Br4 0.00108 -0.00022 0.00095
Br5 0.00210 -0.00407 0.00104
Br6 0.00060 0.00050 -0.00063
Br7 0.00164 -0.00010 0.00061
Br8 0.00036 -0.00195 0.00042
Br9 -0.00058 0.00145 -0.00233
Br10 0.00108 -0.00146 0.00084
Br11 0.00151 0.00093 0.00006
Br12 -0.00267 0.00500 0.00238
Br13 -0.00126 -0.00126 -0.00054
Br14 0.00096 0.00034 -0.00014
Br15 -0.00138 0.00161 -0.00159
Br16 0.00053 -0.00034 -0.00022
Br17 0.00020 0.00080 0.00011
Br18 -0.00227 -0.00043 -0.00360
Br19 -0.01104 -0.00513 0.00250
Br20 0.00031 -0.00053 0.00061
Br21 -0.01375 -0.01008 0.00000
Br22 0.00053 -0.00006 -0.00175
Br23 -0.00046 0.00050 -0.00109
Br24 -0.00005 0.00048 0.00040
Br25 0.00002 -0.00066 -0.00123
Br26 -0.00094 -0.00072 0.00003
Br27 0.00011 0.00054 0.00065
Br28 -0.00558 0.00433 0.00244
Br29 0.00133 -0.00052 0.00071
Br30 0.00149 0.00043 0.00029

Na7 moved by -0.00520 0.01407 0.00008
Li1 0.00022 -0.00007 -0.00147
Li2 -0.00034 0.00302 0.00058
Li3 -0.00114 -0.00159 -0.00053
Li4 0.00043 0.00208 -0.00021
Li5 0.00243 0.00158 -0.00044
Li6 0.00099 0.00096 -0.00031
Li7 0.00081 -0.00148 0.00276
Na1 0.00025 0.00095 0.00032
Na2 0.00010 -0.00087 0.00057
Na3 -0.00191 0.00184 -0.00243
Na4 -0.00006 -0.00109 0.00011
Na5 -0.00209 0.00151 -0.00198
Na6 0.00008 0.00078 -0.00042
Na7 0.00749 -0.03595 -0.00326
Na8 0.00047 0.00042 0.00030
Cu1 0.00062 0.00066 0.00047
Cu2 0.00019 -0.00032 -0.00015
Cu3 0.00126 -0.00082 0.00061
Cu4 0.00050 -0.00033 0.00128
Cu5 0.00062 0.00058 0.00102
Cu6 -0.00162 0.00065 -0.00014
Cu7 -0.00054 0.00000 0.00038
Cu8 -0.00064 0.00062 0.00006
Ga1 0.00355 0.00421 -0.00256
Ga2 -0.00179 -0.00292 -0.00047
Ga3 -0.00372 0.00324 0.00216
Ga4 0.00058 -0.00038 0.00419
Ga5 -0.00096 0.00250 -0.00079
Ga6 0.00025 -0.00018 -0.00041
Ga7 -0.00023 0.00089 0.00046
Br1 -0.00091 0.00233 -0.00204
Br2 -0.00108 -0.00076 0.00111
Br3 -0.00329 -0.00283 -0.00063
Br4 0.00117 -0.00003 0.00088
Br5 0.00230 -0.00406 0.00101
Br6 0.00069 0.00044 -0.00056
Br7 0.00077 -0.00044 0.00028
Br8 0.00094 -0.00341 0.00082
Br9 0.00069 0.00262 -0.00257
Br10 -0.00004 -0.00071 0.00081
Br11 0.00166 0.00031 0.00013
Br12 -0.00472 0.01001 0.00395
Br13 -0.00119 -0.00113 -0.00060
Br14 0.00089 0.00029 0.00017
Br15 -0.00114 0.00139 -0.00205
Br16 0.00055 -0.00035 -0.00061
Br17 0.00011 0.00036 -0.00020
Br18 -0.00245 -0.00035 -0.00306
Br19 0.00221 0.00213 -0.00044
Br20 -0.00007 -0.00183 0.00039
Br21 0.00445 0.00521 0.00043
Br22 0.00060 0.00044 -0.00123
Br23 -0.00095 -0.00004 -0.00059
Br24 -0.00010 0.00022 -0.00049
Br25 0.00030 -0.00044 -0.00113
Br26 -0.00092 -0.00088 0.00003
Br27 0.00008 0.00057 0.00058
Br28 -0.00854 0.01058 0.00468
Br29 0.00171 -0.00128 0.00093
Br30 0.00043 0.00116 0.00024

Na7 moved by 0.00520 -0.01407 -0.00008
Li1 -0.00089 -0.00036 0.00027
Li2 0.00218 -0.00106 -0.00001
Li3 0.00119 0.00162 -0.00106
Li4 -0.00018 0.00108 0.00002
Li5 -0.00107 -0.00282 -0.00041
Li6 0.00110 0.00100 0.00011
Li7 -0.00055 0.00066 -0.00209
Na1 0.00002 -0.00010 0.00069
Na2 0.00040 0.00085 -0.00016
Na3 0.00128 -0.00150 0.00213
Na4 -0.00018 0.00065 -0.00057
Na5 0.00077 -0.00136 0.00132
Na6 0.00023 0.00044 0.00031
Na7 -0.00792 0.03558 0.00267
Na8 0.00028 -0.00020 0.00025
Cu1 0.00006 0.00004 0.00076
Cu2 0.00020 -0.00006 -0.00090
Cu3 0.00154 -0.00075 0.00057
Cu4 0.00004 -0.00024 0.00006
Cu5 -0.00014 -0.00073 0.00185
Cu6 -0.00120 0.00002 -0.00116
Cu7 -0.00057 -0.00005 0.00074
Cu8 -0.00053 0.00086 -0.00030
Ga1 -0.00411 -0.00468 -0.00138
Ga2 0.00144 0.00215 -0.00076
Ga3 -0.00359 0.00291 0.00178
Ga4 0.00098 -0.00003 0.00269
Ga5 0.00043 -0.00089 -0.00098
Ga6 0.00030 -0.00018 -0.00030
Ga7 0.00015 0.00016 0.00073
Br1 0.00117 -0.00171 0.00099
Br2 -0.00044 0.00066 0.00006
Br3 -0.00407 -0.00290 0.00081
Br4 0.00124 -0.00050 0.00083
Br5 0.00220 -0.00339 0.00054
Br6 0.00061 0.00060 -0.00075
Br7 0.00169 -0.00012 0.00054
Br8 0.00034 -0.00042 -0.00004
Br9 0.00265 0.00089 0.00029
Br10 -0.00024 -0.00148 0.00055
Br11 0.00145 0.00253 -0.00024
Br12 0.00609 -0.00788 -0.00232
Br13 -0.00159 -0.00145 -0.00075
Br14 0.00086 0.00058 -0.00031
Br15 -0.00211 0.00197 -0.00033
Br16 0.00052 -0.00046 -0.00004
Br17 0.00010 0.00092 0.00026
Br18 -0.00195 -0.00074 -0.00306
Br19 -0.00278 -0.00297 0.00063
Br20 0.00067 -0.00068 0.00024
Br21 -0.00443 -0.00336 -0.00001
Br22 0.00058 -0.00058 -0.00040
Br23 -0.00069 0.00024 -0.00092
Br24 0.00061 0.00028 0.00096
Br25 -0.00005 -0.00065 -0.00058
Br26 -0.00107 -0.00044 -0.00008
Br27 -0.00001 0.00047 0.00062
Br28 0.00812 -0.01205 -0.00398
Br29 0.00086 0.00027 -0.00016
Br30 -0.00203 -0.00063 -0.00032

Na7 moved by -0.00155 -0.00653 0.01341
Li1 -0.00194 -0.00169 0.00095
Li2 0.00099 0.00067 0.00046
Li3 -0.00069 0.00101 -0.00102
Li4 -0.00047 0.00080 0.00001
Li5 0.00086 -0.00159 -0.00104
Li6 0.00102 0.00081 0.00007
Li7 -0.00095 0.00197 0.00137
Na1 -0.00018 -0.00010 0.00060
Na2 0.00161 0.00129 -0.00038
Na3 0.00143 -0.00203 0.00001
Na4 0.00132 0.00109 -0.00075
Na5 0.00079 -0.00179 -0.00046
Na6 0.00040 0.00016 0.00146
Na7 0.00776 0.01571 -0.02255
Na8 0.00031 0.00000 0.00038
Cu1 0.00017 0.00000 0.00073
Cu2 0.00030 0.00005 -0.00031
Cu3 0.00148 -0.00040 0.00084
Cu4 0.00019 -0.00023 0.00048
Cu5 -0.00147 -0.00206 0.00314
Cu6 -0.00133 0.00046 -0.00076
Cu7 -0.00062 -0.00005 0.00108
Cu8 -0.00074 0.00110 -0.00012
Ga1 0.00043 -0.00206 -0.00325
Ga2 -0.00155 0.00093 -0.00058
Ga3 -0.00366 0.00274 0.00276
Ga4 0.00069 0.00036 0.00331
Ga5 0.00003 -0.00012 -0.00114
Ga6 -0.00010 0.00038 0.00066
Ga7 0.00009 0.00016 0.00044
Br1 0.00165 -0.00158 0.00634
Br2 -0.00068 0.00068 0.00088
Br3 -0.00356 -0.00294 0.00035
Br4 0.00140 -0.00073 0.00044
Br5 0.00242 -0.00276 -0.00037
Br6 0.00050 0.00025 -0.00088
Br7 0.00162 -0.00008 0.00067
Br8 0.00033 -0.00079 0.00046
Br9 0.00449 0.00085 0.00778
Br10 -0.00011 -0.00134 0.00106
Br11 0.00151 0.00153 0.00013
Br12 0.00097 0.00000 0.00175
Br13 -0.00194 -0.00163 -0.00121
Br14 0.00070 0.00097 -0.00067
Br15 -0.00150 0.00133 -0.00135
Br16 0.00055 -0.00073 -0.00041
Br17 0.00015 0.00082 0.00014
Br18 -0.00176 -0.00053 -0.00336
Br19 -0.00639 -0.00379 0.00236
Br20 0.00044 -0.00077 0.00050
Br21 -0.00638 -0.00434 0.00022
Br22 0.00110 -0.00028 -0.00180
Br23 -0.00068 0.00040 -0.00094
Br24 0.00020 -0.00030 0.00025
Br25 0.00010 -0.00085 -0.00090
Br26 -0.00109 -0.00029 -0.00017
Br27 -0.00006 0.00034 0.00033
Br28 -0.00045 -0.00082 0.00089
Br29 0.00117 -0.00024 0.00057
Br30 -0.00089 0.00008 0.00042

Na7 moved by 0.00155 0.00653 -0.01341
Li1 0.00125 0.00123 -0.00214
Li2 0.00085 0.00129 0.00011
Li3 0.00076 -0.00096 -0.00058
Li4 0.00072 0.00236 -0.00020
Li5 0.00048 0.00033 0.00020
Li6 0.00106 0.00116 -0.00028
Li7 0.00120 -0.00276 -0.00071
Na1 0.00045 0.00096 0.00041
Na2 -0.00109 -0.00131 0.00079
Na3 -0.00205 0.00237 -0.00027
Na4 -0.00156 -0.00153 0.00028
Na5 -0.00212 0.00196 -0.00024
Na6 -0.00010 0.00106 -0.00156
Na7 -0.00801 -0.01626 0.02203
Na8 0.00044 0.00021 0.00016
Cu1 0.00050 0.00070 0.00050
Cu2 0.00009 -0.00043 -0.00074
Cu3 0.00133 -0.00117 0.00035
Cu4 0.00035 -0.00034 0.00086
Cu5 0.00196 0.00193 -0.00029
Cu6 -0.00149 0.00021 -0.00054
Cu7 -0.00049 0.00001 0.00003
Cu8 -0.00043 0.00037 -0.00013
Ga1 -0.00094 0.00164 -0.00071
Ga2 0.00120 -0.00172 -0.00063
Ga3 -0.00366 0.00341 0.00118
Ga4 0.00088 -0.00076 0.00356
Ga5 -0.00055 0.00173 -0.00062
Ga6 0.00064 -0.00075 -0.00137
Ga7 -0.00017 0.00089 0.00076
Br1 -0.00123 0.00207 -0.00678
Br2 -0.00084 -0.00078 0.00030
Br3 -0.00381 -0.00278 -0.00017
Br4 0.00101 0.00020 0.00127
Br5 0.00209 -0.00468 0.00192
Br6 0.00080 0.00078 -0.00043
Br7 0.00084 -0.00047 0.00015
Br8 0.00096 -0.00304 0.00031
Br9 -0.00131 0.00278 -0.01085
Br10 -0.00017 -0.00085 0.00030
Br11 0.00160 0.00132 -0.00025
Br12 0.00086 0.00136 -0.00045
Br13 -0.00085 -0.00095 -0.00014
Br14 0.00105 -0.00010 0.00053
Br15 -0.00176 0.00203 -0.00102
Br16 0.00051 -0.00007 -0.00024
Br17 0.00006 0.00046 -0.00008
Br18 -0.00265 -0.00056 -0.00277
Br19 0.00564 0.00281 -0.00218
Br20 0.00016 -0.00174 0.00013
Br21 0.00646 0.00627 0.00027
Br22 0.00008 0.00014 0.00016
Br23 -0.00095 -0.00020 -0.00056
Br24 0.00031 0.00079 0.00023
Br25 0.00015 -0.00024 -0.00083
Br26 -0.00089 -0.00103 0.00012
Br27 0.00013 0.00069 0.00087
Br28 -0.00049 0.00033 0.00018
Br29 0.00141 -0.00077 0.00019
Br30 -0.00072 0.00044 -0.00050

Na8 moved by 0.01500 0.00002 0.00000
Li1 0.00090 0.00059 -0.00061
Li2 0.00186 0.00135 0.00151
Li3 -0.00001 0.00023 -0.00079
Li4 -0.00060 0.00220 -0.00181
Li5 -0.00028 -0.00078 -0.00106
Li6 -0.00090 0.00165 0.00047
Li7 -0.00085 -0.00023 0.00040
Na1 0.00041 0.00008 0.00025
Na2 0.00067 -0.00037 0.00021
Na3 -0.00024 0.00019 -0.00010
Na4 -0.00010 -0.00018 -0.00031
Na5 -0.00004 -0.00079 0.00052
Na6 0.00066 0.00005 -0.00036
Na7 -0.00018 -0.00020 -0.00032
Na8 -0.01810 0.00384 0.00185
Cu1 0.00248 -0.00049 -0.00021
Cu2 -0.00003 -0.00088 0.00063
Cu3 0.00158 -0.00075 0.00023
Cu4 0.00023 -0.00027 0.00060
Cu5 0.00046 -0.00031 0.00132
Cu6 -0.00121 0.00030 -0.00055
Cu7 -0.00127 0.00039 -0.00087
Cu8 -0.00112 0.00083 -0.00097
Ga1 0.00016 -0.00010 -0.00229
Ga2 -0.00023 -0.00038 -0.00093
Ga3 -0.00400 0.00318 0.00233
Ga4 0.00459 0.00043 0.00303
Ga5 -0.00061 0.00076 0.00083
Ga6 0.00291 -0.00029 -0.00107
Ga7 0.00024 0.00080 0.00035
Br1 -0.00007 0.00073 -0.00066
Br2 -0.00157 0.00000 0.00072
Br3 -0.00428 -0.00305 -0.00027
Br4 0.00162 -0.00007 0.00069
Br5 0.00195 -0.00368 0.00045
Br6 -0.00154 0.00117 -0.00124
Br7 0.00154 -0.00016 0.00047
Br8 0.00089 -0.00213 0.00029
Br9 0.00149 0.00170 -0.00103
Br10 0.00043 -0.00128 0.00081
Br11 0.00285 0.00145 -0.00030
Br12 0.00116 0.00034 0.00057
Br13 -0.00156 -0.00117 -0.00068
Br14 0.00581 -0.00539 -0.00125
Br15 -0.00225 0.00194 0.00019
Br16 0.00049 -0.00032 -0.00024
Br17 -0.00005 0.00067 0.00024
Br18 -0.00215 -0.00074 -0.00264
Br19 -0.00057 -0.00077 0.00059
Br20 -0.00012 -0.00071 0.00168
Br21 -0.00007 0.00123 0.00048
Br22 0.00033 -0.00067 -0.00122
Br23 0.00621 0.00733 -0.00122
Br24 0.00259 -0.00571 -0.00074
Br25 0.00029 -0.00047 -0.00055
Br26 -0.00081 -0.00072 0.00007
Br27 0.00044 0.00036 0.00145
Br28 -0.00083 -0.00040 0.00059
Br29 0.00109 -0.00048 0.00040
Br30 -0.00077 0.00018 -0.00005

Na8 moved by -0.01500 -0.00002 0.00000
Li1 -0.00157 -0.00103 -0.00059
Li2 -0.00003 0.00062 -0.00095
Li3 0.00007 -0.00018 -0.00081
Li4 0.00083 0.00095 0.00161
Li5 0.00162 -0.00048 0.00023
Li6 0.00298 0.00031 -0.00067
Li7 0.00112 -0.00058 0.00026
Na1 -0.00013 0.00077 0.00076
Na2 -0.00016 0.00035 0.00022
Na3 -0.00036 0.00012 -0.00017
Na4 -0.00014 -0.00026 -0.00016
Na5 -0.00130 0.00097 -0.00121
Na6 -0.00036 0.00117 0.00025
Na7 -0.00019 -0.00040 -0.00027
Na8 0.01890 -0.00408 -0.00126
Cu1 -0.00177 0.00120 0.00143
Cu2 0.00041 0.00050 -0.00170
Cu3 0.00122 -0.00083 0.00095
Cu4 0.00031 -0.00030 0.00074
Cu5 0.00003 0.00017 0.00155
Cu6 -0.00160 0.00037 -0.00075
Cu7 0.00016 -0.00045 0.00198
Cu8 -0.00005 0.00065 0.00072
Ga1 -0.00069 -0.00033 -0.00166
Ga2 -0.00012 -0.00040 -0.00030
Ga3 -0.00331 0.00297 0.00161
Ga4 -0.00304 -0.00086 0.00385
Ga5 0.00008 0.00085 -0.00259
Ga6 -0.00236 -0.00006 0.00038
Ga7 -0.00031 0.00025 0.00084
Br1 0.00033 -0.00012 -0.00040
Br2 0.00005 -0.00011 0.00046
Br3 -0.00309 -0.00267 0.00045
Br4 0.00078 -0.00046 0.00102
Br5 0.00255 -0.00377 0.00110
Br6 0.00282 -0.00012 -0.00008
Br7 0.00092 -0.00040 0.00036
Br8 0.00039 -0.00169 0.00048
Br9 0.00184 0.00181 -0.00127
Br10 -0.00071 -0.00091 0.00055
Br11 0.00026 0.00140 0.00013
Br12 0.00062 0.00108 0.00076
Br13 -0.00123 -0.00140 -0.00066
Br14 -0.00419 0.00653 0.00121
Br15 -0.00119 0.00128 -0.00256
Br16 0.00057 -0.00048 -0.00041
Br17 0.00025 0.00061 -0.00018
Br18 -0.00225 -0.00036 -0.00349
Br19 0.00000 -0.00010 -0.00040
Br20 0.00072 -0.00180 -0.00103
Br21 0.00007 0.00067 -0.00007
Br22 0.00085 0.00053 -0.00041
Br23 -0.00752 -0.00671 -0.00035
Br24 -0.00211 0.00610 0.00121
Br25 -0.00004 -0.00061 -0.00118
Br26 -0.00118 -0.00060 -0.00013
Br27 -0.00039 0.00067 -0.00030
Br28 -0.00007 -0.00016 0.00045
Br29 0.00148 -0.00053 0.00037
Br30 -0.00084 0.00035 -0.00003

Na8 moved by -0.00520 0.01407 0.00008
Li1 0.00035 0.00049 -0.00075
Li2 0.00094 0.00030 0.00066
Li3 0.00028 0.00051 -0.00080
Li4 0.00075 0.00162 -0.00150
Li5 0.00091 -0.00068 0.00178
Li6 0.00192 0.00345 -0.00002
Li7 0.00163 0.00122 0.00039
Na1 0.00001 0.00049 0.00079
Na2 -0.00063 0.00142 0.00068
Na3 -0.00022 0.00003 0.00018
Na4 -0.00021 -0.00020 -0.00053
Na5 -0.00182 0.00109 -0.00185
Na6 -0.00050 0.00191 0.00046
Na7 -0.00013 -0.00001 -0.00023
Na8 0.01055 -0.03557 -0.00176
Cu1 0.00040 -0.00111 0.00039
Cu2 0.00033 0.00056 -0.00346
Cu3 0.00137 -0.00051 0.00064
Cu4 0.00031 -0.00013 0.00049
Cu5 0.00009 -0.00023 0.00152
Cu6 -0.00153 0.00049 -0.00077
Cu7 0.00033 -0.00097 0.00315
Cu8 -0.00053 0.00083 -0.00064
Ga1 -0.00045 -0.00040 -0.00236
Ga2 -0.00027 -0.00030 -0.00069
Ga3 -0.00296 0.00382 0.00197
Ga4 0.00103 0.00080 0.00308
Ga5 0.00000 0.00113 -0.00233
Ga6 -0.00114 -0.00202 -0.00070
Ga7 -0.00030 0.00118 0.00071
Br1 0.00030 -0.00094 -0.00042
Br2 -0.00066 0.00013 0.00109
Br3 -0.00353 -0.00304 0.00009
Br4 0.00040 -0.00109 0.00138
Br5 0.00233 -0.00397 0.00050
Br6 0.00159 0.00087 -0.00010
Br7 0.00111 -0.00033 0.00065
Br8 0.00050 -0.00171 0.00046
Br9 0.00181 0.00186 -0.00129
Br10 -0.00024 -0.00197 0.00121
Br11 0.00100 0.00242 0.00035
Br12 0.00041 0.00050 0.00010
Br13 -0.00140 -0.00249 -0.00076
Br14 -0.00619 0.01015 0.00168
Br15 -0.00186 0.00228 -0.00078
Br16 0.00033 -0.00051 -0.00003
Br17 0.00009 0.00049 -0.00001
Br18 -0.00207 -0.00013 -0.00349
Br19 -0.00052 -0.00062 0.00043
Br20 0.00076 -0.00043 -0.00012
Br21 0.00030 0.00044 -0.00045
Br22 0.00044 -0.00055 -0.00081
Br23 0.00202 0.00438 -0.00067
Br24 -0.00616 0.01547 0.00321
Br25 -0.00003 -0.00039 -0.00081
Br26 -0.00123 -0.00121 -0.00053
Br27 -0.00028 0.00169 -0.00049
Br28 -0.00028 -0.00022 0.00061
Br29 0.00144 -0.00048 0.00037
Br30 -0.00090 0.00021 0.00000

Na8 moved by 0.00520 -0.01407 -0.00008
Li1 -0.00103 -0.00093 -0.00045
Li2 0.00090 0.00167 -0.00008
Li3 -0.00022 -0.00047 -0.00079
Li4 -0.00050 0.00153 0.00131
Li5 0.00043 -0.00057 -0.00265
Li6 0.00018 -0.00146 -0.00018
Li7 -0.00138 -0.00204 0.00026
Na1 0.00026 0.00037 0.00022
Na2 0.00114 -0.00145 -0.00025
Na3 -0.00038 0.00028 -0.00044
Na4 -0.00004 -0.00024 0.00005
Na5 0.00047 -0.00091 0.00115
Na6 0.00081 -0.00070 -0.00057
Na7 -0.00024 -0.00060 -0.00036
Na8 -0.00985 0.03624 0.00225
Cu1 0.00027 0.00181 0.00084
Cu2 0.00007 -0.00096 0.00244
Cu3 0.00144 -0.00106 0.00054
Cu4 0.00023 -0.00043 0.00085
Cu5 0.00040 0.00008 0.00134
Cu6 -0.00129 0.00018 -0.00053
Cu7 -0.00143 0.00091 -0.00202
Cu8 -0.00064 0.00065 0.00039
Ga1 -0.00008 -0.00003 -0.00158
Ga2 -0.00007 -0.00049 -0.00055
Ga3 -0.00435 0.00233 0.00196
Ga4 0.00055 -0.00120 0.00379
Ga5 -0.00053 0.00048 0.00058
Ga6 0.00169 0.00165 -0.00001
Ga7 0.00023 -0.00012 0.00048
Br1 -0.00004 0.00156 -0.00063
Br2 -0.00086 -0.00023 0.00008
Br3 -0.00384 -0.00268 0.00009
Br4 0.00201 0.00056 0.00032
Br5 0.00217 -0.00349 0.00105
Br6 -0.00029 0.00017 -0.00121
Br7 0.00136 -0.00023 0.00017
Br8 0.00078 -0.00211 0.00031
Br9 0.00152 0.00166 -0.00101
Br10 -0.00004 -0.00022 0.00015
Br11 0.00211 0.00041 -0.00048
Br12 0.00139 0.00092 0.00123
Br13 -0.00139 -0.00009 -0.00059
Br14 0.00742 -0.00863 -0.00157
Br15 -0.00140 0.00109 -0.00159
Br16 0.00074 -0.00030 -0.00062
Br17 0.00012 0.00079 0.00007
Br18 -0.00233 -0.00096 -0.00264
Br19 -0.00006 -0.00025 -0.00024
Br20 -0.00016 -0.00209 0.00075
Br21 -0.00030 0.00147 0.00086
Br22 0.00074 0.00041 -0.00082
Br23 -0.00355 -0.00413 -0.00085
Br24 0.00713 -0.01615 -0.00291
Br25 0.00029 -0.00069 -0.00091
Br26 -0.00075 -0.00012 0.00048
Br27 0.00034 -0.00065 0.00164
Br28 -0.00061 -0.00034 0.00043
Br29 0.00113 -0.00053 0.00040
Br30 -0.00071 0.00032 -0.00008

Na8 moved by -0.00155 -0.00653 0.01341
Li1 -0.00116 -0.00096 -0.00052
Li2 0.00185 0.00209 -0.00057
Li3 0.00003 -0.00033 -0.00063
Li4 -0.00110 -0.00015 0.00182
Li5 0.00030 0.00128 -0.00009
Li6 0.00168 -0.00015 -0.00080
Li7 -0.00025 -0.00113 -0.00004
Na1 -0.00005 0.00100 0.00076
Na2 0.00057 -0.00055 -0.00002
Na3 -0.00015 0.00052 0.00007
Na4 0.00044 -0.00065 0.00104
Na5 0.00031 -0.00118 -0.00058
Na6 0.00018 0.00037 -0.00006
Na7 -0.00025 -0.00046 -0.00021
Na8 0.00189 0.01440 -0.01609
Cu1 -0.00084 0.00125 0.00042
Cu2 0.00107 -0.00256 -0.00030
Cu3 0.00167 -0.00116 0.00061
Cu4 0.00012 -0.00051 0.00116
Cu5 0.00003 0.00027 0.00136
Cu6 -0.00107 -0.00029 -0.00023
Cu7 -0.00149 0.00213 0.00053
Cu8 -0.00165 -0.00115 0.00055
Ga1 -0.00022 -0.00041 -0.00146
Ga2 -0.00039 -0.00069 0.00024
Ga3 -0.00434 0.00271 0.00201
Ga4 -0.00052 -0.00124 0.00370
Ga5 -0.00104 0.00034 0.00347
Ga6 -0.00052 0.00053 -0.00006
Ga7 -0.00006 0.00067 0.00143
Br1 0.00024 0.00063 -0.00033
Br2 -0.00074 0.00003 0.00028
Br3 -0.00342 -0.00266 0.00050
Br4 0.00166 0.00050 0.00086
Br5 0.00259 -0.00384 0.00104
Br6 0.00098 0.00043 -0.00054
Br7 0.00152 0.00026 -0.00040
Br8 0.00069 -0.00224 -0.00021
Br9 0.00153 0.00163 -0.00136
Br10 -0.00028 -0.00018 0.00042
Br11 0.00266 0.00085 -0.00051
Br12 0.00088 0.00030 0.00097
Br13 -0.00146 -0.00093 -0.00067
Br14 0.00106 -0.00012 0.00104
Br15 -0.00149 0.00115 -0.00131
Br16 0.00022 0.00011 -0.00062
Br17 0.00012 0.00069 -0.00027
Br18 -0.00199 -0.00075 -0.00314
Br19 -0.00013 -0.00018 -0.00022
Br20 0.00142 -0.00201 -0.00051
Br21 0.00003 0.00078 0.00027
Br22 0.00077 0.00047 -0.00091
Br23 -0.00454 -0.00416 0.00000
Br24 0.00215 -0.00355 0.00024
Br25 0.00058 -0.00008 -0.00122
Br26 -0.00092 -0.00107 -0.00011
Br27 0.00105 0.00034 0.00978
Br28 -0.00048 0.00006 0.00026
Br29 0.00094 -0.00058 -0.00039
Br30 -0.00069 0.00016 -0.00056

Na8 moved by 0.00155 0.00653 -0.01341
Li1 0.00049 0.00052 -0.00068
Li2 -0.00002 -0.00013 0.00115
Li3 0.00003 0.00037 -0.00097
Li4 0.00138 0.00333 -0.00203
Li5 0.00104 -0.00256 -0.00075
Li6 0.00040 0.00211 0.00060
Li7 0.00051 0.00032 0.00069
Na1 0.00032 -0.00015 0.00025
Na2 -0.00007 0.00053 0.00045
Na3 -0.00044 -0.00021 -0.00033
Na4 -0.00068 0.00021 -0.00151
Na5 -0.00167 0.00137 -0.00010
Na6 0.00013 0.00084 -0.00004
Na7 -0.00012 -0.00014 -0.00038
Na8 -0.00123 -0.01422 0.01626
Cu1 0.00152 -0.00055 0.00081
Cu2 -0.00066 0.00215 -0.00076
Cu3 0.00114 -0.00041 0.00056
Cu4 0.00042 -0.00006 0.00018
Cu5 0.00045 -0.00042 0.00150
Cu6 -0.00174 0.00096 -0.00107
Cu7 0.00037 -0.00216 0.00057
Cu8 0.00046 0.00261 -0.00078
Ga1 -0.00030 -0.00002 -0.00248
Ga2 0.00005 -0.00010 -0.00147
Ga3 -0.00297 0.00344 0.00192
Ga4 0.00209 0.00084 0.00318
Ga5 0.00051 0.00127 -0.00526
Ga6 0.00107 -0.00090 -0.00066
Ga7 -0.00001 0.00038 -0.00024
Br1 0.00002 -0.00001 -0.00073
Br2 -0.00078 -0.00013 0.00089
Br3 -0.00395 -0.00307 -0.00032
Br4 0.00075 -0.00103 0.00085
Br5 0.00191 -0.00361 0.00052
Br6 0.00033 0.00061 -0.00077
Br7 0.00094 -0.00081 0.00123
Br8 0.00060 -0.00158 0.00098
Br9 0.00180 0.00189 -0.00094
Br10 0.00000 -0.00202 0.00093
Br11 0.00032 0.00203 0.00010
Br12 0.00091 0.00112 0.00035
Br13 -0.00133 -0.00164 -0.00068
Br14 0.00074 0.00093 -0.00118
Br15 -0.00181 0.00219 -0.00107
Br16 0.00084 -0.00091 -0.00003
Br17 0.00008 0.00059 0.00034
Br18 -0.00240 -0.00035 -0.00298
Br19 -0.00044 -0.00069 0.00041
Br20 -0.00084 -0.00049 0.00115
Br21 -0.00003 0.00112 0.00015
Br22 0.00042 -0.00061 -0.00071
Br23 0.00305 0.00448 -0.00148
Br24 -0.00163 0.00406 0.00021
Br25 -0.00032 -0.00100 -0.00050
Br26 -0.00106 -0.00026 0.00007
Br27 -0.00091 0.00064 -0.00790
Br28 -0.00041 -0.00062 0.00079
Br29 0.00164 -0.00043 0.00117
Br30 -0.00093 0.00037 0.00048

Cu1 moved by 0.01500 0.00002 0.00000
Li1 -0.00297 0.00036 0.00042
Li2 0.00204 -0.00015 -0.00015
Li3 0.00001 -0.00027 -0.00073
Li4 0.00077 0.00020 0.00185
Li5 0.00186 0.00004 -0.00025
Li6 0.00297 -0.00075 -0.00069
Li7 0.00014 -0.00024 0.00039
Na1 -0.00078 0.00119 0.00076
Na2 0.00019 0.00004 0.00014
Na3 -0.00023 0.00020 -0.00022
Na4 -0.00029 -0.00016 -0.00028
Na5 0.00155 0.00122 -0.00018
Na6 0.00021 0.00060 0.00010
Na7 -0.00020 -0.00001 -0.00034
Na8 0.00248 0.00097 -0.00038
Cu1 -0.03539 -0.00296 -0.02424
Cu2 0.00009 -0.00018 -0.00086
Cu3 0.00135 -0.00091 0.00050
Cu4 -0.00045 -0.00073 0.00055
Cu5 0.00028 0.00012 0.00151
Cu6 -0.00142 0.00017 -0.00066
Cu7 -0.00045 -0.00003 0.00058
Cu8 -0.00040 0.00076 0.00000
Ga1 -0.00218 0.00098 -0.00714
Ga2 0.00000 -0.00019 -0.00029
Ga3 -0.00367 0.00294 0.00168
Ga4 0.00138 -0.00116 0.00438
Ga5 0.00011 0.00044 -0.00088
Ga6 0.00069 -0.00027 0.00063
Ga7 -0.00026 0.00019 0.00002
Br1 0.00006 -0.00060 -0.00077
Br2 0.01780 0.00900 -0.00474
Br3 -0.00359 -0.00254 -0.00022
Br4 0.00113 -0.00032 0.00089
Br5 0.00245 -0.00371 0.00082
Br6 0.00064 -0.00641 0.01164
Br7 0.00136 -0.00012 0.00019
Br8 0.00014 -0.00173 0.00014
Br9 0.00173 0.00161 -0.00125
Br10 -0.00074 -0.00046 0.00007
Br11 0.00022 0.00155 -0.00026
Br12 0.00070 0.00070 0.00068
Br13 -0.00142 -0.00108 -0.00059
Br14 -0.00012 0.00043 -0.00022
Br15 -0.00216 0.00209 -0.00159
Br16 0.00079 -0.00019 -0.00027
Br17 0.00053 0.00093 -0.00005
Br18 -0.00235 -0.00063 -0.00327
Br19 0.00061 -0.00069 -0.00017
Br20 0.01167 0.00525 0.02448
Br21 -0.00005 0.00037 0.00009
Br22 0.00090 0.00076 -0.00067
Br23 0.00294 -0.00574 -0.00469
Br24 0.00054 0.00028 0.00042
Br25 -0.00009 -0.00033 -0.00106
Br26 -0.00104 -0.00038 0.00033
Br27 -0.00009 0.00038 0.00080
Br28 -0.00047 -0.00070 0.00164
Br29 0.00126 -0.00041 0.00127
Br30 -0.00077 0.00026 0.00003

Cu1 moved by -0.01500 -0.00002 0.00000
Li1 0.00231 -0.00079 -0.00163
Li2 -0.00019 0.00212 0.00072
Li3 0.00005 0.00031 -0.00087
Li4 -0.00051 0.00294 -0.00205
Li5 -0.00051 -0.00128 -0.00062
Li6 -0.00089 0.00271 0.00049
Li7 0.00011 -0.00058 0.00026
Na1 0.00104 -0.00033 0.00025
Na2 0.00032 -0.00007 0.00029
Na3 -0.00037 0.00012 -0.00005
Na4 0.00005 -0.00029 -0.00019
Na5 -0.00289 -0.00106 -0.00051
Na6 0.00009 0.00062 -0.00020
Na7 -0.00017 -0.00060 -0.00026
Na8 -0.00177 -0.00075 0.00093
Cu1 0.03531 0.00266 0.02678
Cu2 0.00030 -0.00020 -0.00019
Cu3 0.00146 -0.00067 0.00068
Cu4 0.00100 0.00016 0.00081
Cu5 0.00020 -0.00026 0.00136
Cu6 -0.00140 0.00050 -0.00064
Cu7 -0.00066 -0.00002 0.00054
Cu8 -0.00078 0.00071 -0.00024
Ga1 0.00165 -0.00143 0.00322
Ga2 -0.00035 -0.00060 -0.00093
Ga3 -0.00364 0.00322 0.00226
Ga4 0.00019 0.00075 0.00251
Ga5 -0.00062 0.00115 -0.00088
Ga6 -0.00014 -0.00009 -0.00135
Ga7 0.00018 0.00086 0.00118
Br1 0.00020 0.00121 -0.00029
Br2 -0.01789 -0.00815 0.00524
Br3 -0.00379 -0.00318 0.00039
Br4 0.00127 -0.00021 0.00081
Br5 0.00205 -0.00374 0.00073
Br6 0.00037 0.00740 -0.01298
Br7 0.00110 -0.00044 0.00063
Br8 0.00113 -0.00209 0.00062
Br9 0.00160 0.00191 -0.00105
Br10 0.00047 -0.00173 0.00129
Br11 0.00289 0.00129 0.00015
Br12 0.00109 0.00072 0.00065
Br13 -0.00137 -0.00149 -0.00076
Br14 0.00187 0.00044 0.00009
Br15 -0.00109 0.00127 -0.00079
Br16 0.00027 -0.00062 -0.00039
Br17 -0.00032 0.00035 0.00011
Br18 -0.00206 -0.00047 -0.00287
Br19 -0.00119 -0.00018 0.00037
Br20 -0.01117 -0.00810 -0.02470
Br21 0.00005 0.00152 0.00032
Br22 0.00027 -0.00090 -0.00097
Br23 -0.00480 0.00638 0.00343
Br24 -0.00001 0.00022 0.00006
Br25 0.00035 -0.00076 -0.00066
Br26 -0.00094 -0.00095 -0.00038
Br27 0.00016 0.00065 0.00039
Br28 -0.00040 0.00016 -0.00059
Br29 0.00132 -0.00060 -0.00051
Br30 -0.00084 0.00027 -0.00011

Cu1 moved by -0.00520 0.01407 0.00008
Li1 0.00185 0.00180 -0.00066
Li2 0.00045 0.00047 0.00054
Li3 -0.00013 0.00102 -0.00072
Li4 -0.00033 0.00108 -0.00335
Li5 0.00125 -0.00013 -0.00032
Li6 -0.00159 0.00416 0.00084
Li7 0.00037 0.00005 0.00031
Na1 0.00002 0.00079 0.00116
Na2 0.00042 0.00074 0.00026
Na3 -0.00015 0.00012 -0.00001
Na4 -0.00008 -0.00024 -0.00053
Na5 -0.00086 0.00032 -0.00051
Na6 0.00015 0.00084 0.00014
Na7 -0.00001 -0.00004 -0.00045
Na8 -0.00116 -0.00195 0.00049
Cu1 0.01012 -0.01900 0.01701
Cu2 0.00057 -0.00010 -0.00070
Cu3 0.00166 -0.00057 0.00063
Cu4 0.00012 -0.00025 0.00055
Cu5 0.00029 -0.00036 0.00162
Cu6 -0.00143 0.00047 -0.00070
Cu7 -0.00063 -0.00023 0.00096
Cu8 -0.00077 0.00069 -0.00016
Ga1 -0.00051 -0.00078 -0.00285
Ga2 -0.00037 -0.00020 -0.00108
Ga3 -0.00357 0.00355 0.00257
Ga4 -0.00160 0.00265 0.00231
Ga5 0.00005 0.00064 -0.00124
Ga6 -0.00299 -0.00202 -0.00142
Ga7 -0.00029 0.00116 0.00078
Br1 0.00004 0.00006 -0.00050
Br2 0.00205 0.00058 0.00098
Br3 -0.00357 -0.00290 0.00055
Br4 0.00105 -0.00049 0.00084
Br5 0.00192 -0.00392 0.00003
Br6 0.00074 0.00874 -0.01960
Br7 0.00104 0.00010 0.00042
Br8 0.00033 -0.00189 0.00012
Br9 0.00158 0.00185 -0.00094
Br10 0.00063 -0.00229 0.00170
Br11 0.00135 0.00191 0.00076
Br12 0.00094 0.00055 0.00062
Br13 -0.00141 -0.00191 -0.00091
Br14 0.00236 0.00067 -0.00083
Br15 -0.00113 0.00163 -0.00108
Br16 0.00034 -0.00079 0.00032
Br17 0.00022 0.00053 0.00000
Br18 -0.00194 -0.00039 -0.00281
Br19 -0.00082 -0.00087 0.00124
Br20 -0.00046 -0.00239 -0.00024
Br21 -0.00001 0.00057 0.00011
Br22 0.00034 -0.00142 -0.00126
Br23 -0.00687 0.00812 0.00479
Br24 0.00033 0.00062 0.00025
Br25 0.00037 -0.00049 -0.00065
Br26 -0.00094 -0.00121 -0.00058
Br27 0.00007 0.00092 0.00040
Br28 -0.00018 -0.00017 0.00066
Br29 0.00142 -0.00043 0.00017
Br30 -0.00070 0.00004 -0.00011

Cu1 moved by 0.00520 -0.01407 -0.00008
Li1 -0.00251 -0.00225 -0.00055
Li2 0.00140 0.00151 0.00003
Li3 0.00020 -0.00099 -0.00089
Li4 0.00058 0.00207 0.00316
Li5 0.00010 -0.00112 -0.00054
Li6 0.00368 -0.00219 -0.00104
Li7 -0.00011 -0.00087 0.00034
Na1 0.00025 0.00006 -0.00017
Na2 0.00008 -0.00077 0.00016
Na3 -0.00045 0.00019 -0.00026
Na4 -0.00017 -0.00020 0.00006
Na5 -0.00049 -0.00015 -0.00018
Na6 0.00015 0.00038 -0.00024
Na7 -0.00036 -0.00057 -0.00014
Na8 0.00190 0.00216 0.00005
Cu1 -0.00895 0.01902 -0.01739
Cu2 -0.00017 -0.00028 -0.00035
Cu3 0.00114 -0.00101 0.00055
Cu4 0.00043 -0.00032 0.00079
Cu5 0.00020 0.00022 0.00125
Cu6 -0.00139 0.00020 -0.00061
Cu7 -0.00048 0.00018 0.00015
Cu8 -0.00041 0.00078 -0.00009
Ga1 -0.00002 0.00034 -0.00107
Ga2 0.00002 -0.00058 -0.00015
Ga3 -0.00374 0.00260 0.00137
Ga4 0.00317 -0.00304 0.00466
Ga5 -0.00058 0.00096 -0.00053
Ga6 0.00352 0.00165 0.00070
Ga7 0.00021 -0.00011 0.00042
Br1 0.00023 0.00056 -0.00055
Br2 -0.00363 -0.00085 0.00019
Br3 -0.00380 -0.00283 -0.00042
Br4 0.00136 -0.00004 0.00087
Br5 0.00258 -0.00353 0.00153
Br6 0.00075 -0.00785 0.01909
Br7 0.00142 -0.00066 0.00041
Br8 0.00095 -0.00194 0.00064
Br9 0.00175 0.00167 -0.00136
Br10 -0.00090 0.00011 -0.00034
Br11 0.00177 0.00093 -0.00087
Br12 0.00084 0.00087 0.00070
Br13 -0.00138 -0.00066 -0.00044
Br14 -0.00060 0.00021 0.00069
Br15 -0.00212 0.00172 -0.00130
Br16 0.00073 -0.00002 -0.00097
Br17 -0.00001 0.00075 0.00006
Br18 -0.00246 -0.00070 -0.00331
Br19 0.00024 0.00001 -0.00105
Br20 0.00132 -0.00010 0.00116
Br21 0.00001 0.00133 0.00031
Br22 0.00083 0.00129 -0.00038
Br23 0.00436 -0.00692 -0.00578
Br24 0.00018 -0.00013 0.00023
Br25 -0.00011 -0.00059 -0.00107
Br26 -0.00105 -0.00012 0.00053
Br27 0.00000 0.00012 0.00079
Br28 -0.00070 -0.00039 0.00038
Br29 0.00115 -0.00059 0.00060
Br30 -0.00092 0.00050 0.00004

Cu1 moved by -0.00155 -0.00653 0.01341
Li1 0.00043 -0.00116 -0.00146
Li2 0.00066 0.00201 0.00003
Li3 0.00022 -0.00034 -0.00099
Li4 0.00066 0.00046 -0.00037
Li5 0.00183 0.00059 -0.00083
Li6 0.00090 0.00091 -0.00002
Li7 0.00013 -0.00076 0.00019
Na1 -0.00034 0.00126 0.00096
Na2 0.00011 -0.00031 -0.00002
Na3 -0.00036 0.00043 -0.00002
Na4 -0.00019 -0.00044 0.00020
Na5 -0.00186 -0.00082 -0.00055
Na6 0.00018 0.00064 -0.00010
Na7 -0.00013 -0.00059 -0.00013
Na8 -0.00022 0.00035 -0.00017
Cu1 -0.01804 0.01970 -0.08761
Cu2 -0.00013 -0.00062 -0.00039
Cu3 0.00124 -0.00067 0.00064
Cu4 0.00046 -0.00052 0.00149
Cu5 0.00023 0.00011 0.00155
Cu6 -0.00148 0.00022 -0.00048
Cu7 -0.00058 0.00016 0.00043
Cu8 -0.00058 0.00058 -0.00004
Ga1 -0.00048 -0.00186 0.00106
Ga2 -0.00032 -0.00066 -0.00021
Ga3 -0.00380 0.00310 0.00228
Ga4 0.00398 -0.00444 0.00270
Ga5 0.00000 0.00062 -0.00024
Ga6 0.00474 0.00198 0.00100
Ga7 -0.00029 0.00032 0.00157
Br1 0.00018 0.00088 -0.00024
Br2 -0.01369 -0.00506 0.00019
Br3 -0.00372 -0.00289 0.00084
Br4 0.00129 -0.00009 0.00082
Br5 0.00232 -0.00408 0.00083
Br6 0.00606 -0.02333 0.05143
Br7 0.00106 -0.00016 0.00002
Br8 0.00018 -0.00199 -0.00016
Br9 0.00171 0.00169 -0.00156
Br10 -0.00002 -0.00101 0.00086
Br11 0.00151 0.00137 -0.00052
Br12 0.00084 0.00065 0.00086
Br13 -0.00122 -0.00102 -0.00074
Br14 0.00078 0.00022 0.00044
Br15 -0.00183 0.00158 -0.00099
Br16 0.00063 0.00015 -0.00169
Br17 0.00030 0.00073 -0.00041
Br18 -0.00260 -0.00081 -0.00369
Br19 -0.00060 0.00014 0.00002
Br20 0.02054 0.01151 0.03698
Br21 0.00003 0.00054 0.00015
Br22 0.00031 0.00024 -0.00074
Br23 -0.00144 0.00069 -0.00259
Br24 0.00025 0.00013 0.00084
Br25 0.00002 -0.00032 -0.00110
Br26 -0.00094 -0.00074 -0.00016
Br27 0.00019 0.00053 0.00043
Br28 0.00017 0.00038 -0.00007
Br29 0.00150 -0.00058 -0.00053
Br30 -0.00080 0.00039 -0.00008

Cu1 moved by 0.00155 0.00653 -0.01341
Li1 -0.00109 0.00074 0.00026
Li2 0.00118 -0.00005 0.00055
Li3 -0.00016 0.00039 -0.00061
Li4 -0.00042 0.00271 0.00017
Li5 -0.00050 -0.00186 -0.00002
Li6 0.00117 0.00107 -0.00018
Li7 0.00012 -0.00006 0.00047
Na1 0.00062 -0.00042 0.00004
Na2 0.00040 0.00028 0.00044
Na3 -0.00024 -0.00012 -0.00025
Na4 -0.00005 0.00000 -0.00068
Na5 0.00052 0.00100 -0.00014
Na6 0.00012 0.00058 0.00000
Na7 -0.00024 -0.00001 -0.00047
Na8 0.00094 -0.00014 0.00072
Cu1 0.01789 -0.01638 0.08569
Cu2 0.00052 0.00023 -0.00065
Cu3 0.00158 -0.00091 0.00054
Cu4 0.00008 -0.00006 -0.00015
Cu5 0.00025 -0.00026 0.00131
Cu6 -0.00134 0.00045 -0.00083
Cu7 -0.00053 -0.00021 0.00069
Cu8 -0.00060 0.00089 -0.00021
Ga1 -0.00005 0.00143 -0.00500
Ga2 -0.00003 -0.00013 -0.00103
Ga3 -0.00351 0.00306 0.00165
Ga4 -0.00245 0.00408 0.00422
Ga5 -0.00052 0.00099 -0.00153
Ga6 -0.00423 -0.00237 -0.00172
Ga7 0.00022 0.00073 -0.00038
Br1 0.00009 -0.00026 -0.00082
Br2 0.01279 0.00524 0.00105
Br3 -0.00365 -0.00286 -0.00069
Br4 0.00112 -0.00044 0.00088
Br5 0.00218 -0.00337 0.00072
Br6 -0.00345 0.02232 -0.04828
Br7 0.00139 -0.00039 0.00081
Br8 0.00110 -0.00184 0.00093
Br9 0.00161 0.00183 -0.00074
Br10 -0.00026 -0.00119 0.00050
Br11 0.00159 0.00147 0.00042
Br12 0.00096 0.00077 0.00046
Br13 -0.00157 -0.00156 -0.00061
Br14 0.00098 0.00065 -0.00059
Br15 -0.00140 0.00178 -0.00139
Br16 0.00043 -0.00097 0.00107
Br17 -0.00010 0.00054 0.00047
Br18 -0.00180 -0.00028 -0.00242
Br19 0.00003 -0.00100 0.00017
Br20 -0.02103 -0.01482 -0.03764
Br21 -0.00003 0.00137 0.00027
Br22 0.00088 -0.00039 -0.00090
Br23 -0.00013 -0.00058 0.00102
Br24 0.00027 0.00037 -0.00037
Br25 0.00024 -0.00076 -0.00062
Br26 -0.00105 -0.00059 0.00011
Br27 -0.00012 0.00050 0.00076
Br28 -0.00104 -0.00092 0.00110
Br29 0.00107 -0.00043 0.00131
Br30 -0.00081 0.00014 0.00000

Cu2 moved by 0.01500 0.00002 0.00000
Li1 -0.00033 -0.00001 -0.00033
Li2 0.00097 0.00099 0.00037
Li3 -0.00004 -0.00001 -0.00073
Li4 -0.00002 0.00165 -0.00009
Li5 0.00071 -0.00060 -0.00112
Li6 0.00114 0.00080 -0.00004
Li7 0.00016 -0.00076 0.00212
Na1 0.00016 0.00027 0.00039
Na2 0.00021 -0.00022 -0.00004
Na3 -0.00040 0.00025 -0.00034
Na4 -0.00142 0.00092 0.00006
Na5 -0.00055 0.00019 -0.00012
Na6 -0.00056 0.00113 0.00006
Na7 -0.00009 -0.00028 -0.00016
Na8 0.00015 0.00017 0.00123
Cu1 0.00024 0.00071 0.00041
Cu2 -0.04731 0.00027 -0.03349
Cu3 0.00361 -0.00216 -0.00038
Cu4 -0.00155 -0.00230 0.00293
Cu5 0.00056 0.00017 0.00128
Cu6 -0.00135 0.00058 -0.00087
Cu7 0.00038 -0.00195 0.00078
Cu8 0.01602 -0.00350 -0.00653
Ga1 0.00046 0.00034 -0.00154
Ga2 -0.00004 -0.00041 -0.00120
Ga3 0.00038 0.00489 0.00156
Ga4 0.00210 -0.00068 0.00315
Ga5 -0.00038 0.00070 -0.00145
Ga6 0.00164 0.00008 0.00038
Ga7 0.00082 -0.00028 0.00045
Br1 0.00023 0.00016 -0.00095
Br2 -0.00130 -0.00013 -0.00025
Br3 -0.00386 -0.00274 0.00024
Br4 0.00308 0.00904 -0.00093
Br5 0.00190 -0.00397 0.00082
Br6 0.00000 0.00132 -0.00109
Br7 0.00189 -0.00009 0.00050
Br8 0.00065 -0.00200 0.00057
Br9 0.00135 0.00118 -0.00105
Br10 -0.00011 -0.00109 0.00076
Br11 0.00162 0.00133 0.00022
Br12 0.00131 0.00091 0.00089
Br13 -0.00134 -0.00126 -0.00057
Br14 0.00062 0.00074 -0.00043
Br15 -0.00211 0.00151 -0.00116
Br16 0.02852 -0.00234 0.02673
Br17 -0.00025 0.00111 -0.00003
Br18 -0.00274 -0.00042 -0.00297
Br19 -0.00008 -0.00079 -0.00012
Br20 0.00049 -0.00111 0.00029
Br21 -0.00015 0.00111 0.00034
Br22 0.00016 -0.00009 -0.00110
Br23 -0.00060 -0.00008 -0.00095
Br24 -0.00018 -0.00057 0.01316
Br25 -0.00111 -0.00040 -0.00079
Br26 -0.00128 0.00025 0.00035
Br27 -0.00174 -0.00181 -0.00094
Br28 -0.00108 -0.00062 0.00063
Br29 0.00116 -0.00037 0.00072
Br30 -0.00074 0.00030 0.00027

Cu2 moved by -0.01500 -0.00002 0.00000
Li1 -0.00034 -0.00043 -0.00088
Li2 0.00087 0.00098 0.00021
Li3 0.00010 0.00005 -0.00087
Li4 0.00026 0.00150 -0.00011
Li5 0.00064 -0.00066 0.00026
Li6 0.00094 0.00117 -0.00016
Li7 0.00009 -0.00006 -0.00145
Na1 0.00011 0.00059 0.00062
Na2 0.00031 0.00019 0.00046
Na3 -0.00020 0.00007 0.00007
Na4 0.00118 -0.00137 -0.00053
Na5 -0.00079 -0.00002 -0.00057
Na6 0.00087 0.00009 -0.00017
Na7 -0.00028 -0.00033 -0.00044
Na8 0.00059 0.00006 -0.00069
Cu1 0.00045 0.00000 0.00081
Cu2 0.04780 -0.00017 0.02940
Cu3 -0.00082 0.00061 0.00158
Cu4 0.00208 0.00174 -0.00160
Cu5 -0.00008 -0.00032 0.00159
Cu6 -0.00147 0.00009 -0.00043
Cu7 -0.00149 0.00190 0.00033
Cu8 -0.01879 0.00527 0.00700
Ga1 -0.00099 -0.00077 -0.00241
Ga2 -0.00031 -0.00038 -0.00003
Ga3 -0.00771 0.00127 0.00238
Ga4 -0.00052 0.00025 0.00373
Ga5 -0.00013 0.00091 -0.00032
Ga6 -0.00107 -0.00043 -0.00108
Ga7 -0.00090 0.00133 0.00074
Br1 0.00003 0.00046 -0.00010
Br2 -0.00022 0.00003 0.00143
Br3 -0.00352 -0.00298 -0.00006
Br4 -0.00096 -0.01020 0.00271
Br5 0.00261 -0.00348 0.00073
Br6 0.00129 -0.00025 -0.00024
Br7 0.00057 -0.00047 0.00033
Br8 0.00063 -0.00183 0.00020
Br9 0.00199 0.00235 -0.00125
Br10 -0.00017 -0.00110 0.00059
Br11 0.00149 0.00150 -0.00033
Br12 0.00049 0.00051 0.00044
Br13 -0.00145 -0.00135 -0.00080
Br14 0.00113 0.00013 0.00029
Br15 -0.00118 0.00186 -0.00124
Br16 -0.02593 0.00128 -0.02540
Br17 0.00047 0.00017 0.00009
Br18 -0.00166 -0.00068 -0.00316
Br19 -0.00049 -0.00008 0.00032
Br20 0.00011 -0.00140 0.00034
Br21 0.00015 0.00079 0.00008
Br22 0.00102 -0.00005 -0.00053
Br23 -0.00103 0.00028 -0.00056
Br24 0.00092 0.00108 -0.01237
Br25 0.00136 -0.00068 -0.00093
Br26 -0.00071 -0.00159 -0.00040
Br27 0.00188 0.00293 0.00213
Br28 0.00019 0.00006 0.00042
Br29 0.00142 -0.00064 0.00006
Br30 -0.00087 0.00023 -0.00035

Cu2 moved by -0.00520 0.01407 0.00008
Li1 -0.00017 0.00003 -0.00062
Li2 0.00093 0.00101 0.00013
Li3 0.00019 -0.00008 -0.00044
Li4 0.00012 0.00155 -0.00034
Li5 0.00060 -0.00035 0.00004
Li6 0.00106 0.00178 -0.00001
Li7 0.00046 -0.00058 0.00154
Na1 0.00015 0.00080 0.00058
Na2 0.00026 -0.00010 0.00096
Na3 -0.00010 0.00039 0.00004
Na4 0.00130 -0.00142 0.00088
Na5 -0.00083 0.00019 -0.00063
Na6 -0.00010 0.00193 0.00001
Na7 -0.00023 -0.00045 -0.00016
Na8 -0.00019 0.00061 -0.00238
Cu1 0.00038 0.00031 0.00028
Cu2 0.01695 -0.01139 0.01000
Cu3 -0.00022 -0.00041 0.00077
Cu4 0.00062 0.00050 -0.00056
Cu5 -0.00030 0.00004 0.00124
Cu6 -0.00161 -0.00025 -0.00053
Cu7 -0.00246 0.00495 0.00021
Cu8 -0.01016 -0.00408 0.00222
Ga1 -0.00063 -0.00044 -0.00260
Ga2 -0.00055 -0.00085 0.00014
Ga3 -0.00086 0.00502 0.00166
Ga4 0.00069 -0.00138 0.00378
Ga5 -0.00025 0.00094 -0.00113
Ga6 -0.00003 -0.00024 -0.00048
Ga7 -0.00099 0.00188 0.00074
Br1 0.00020 -0.00009 -0.00089
Br2 -0.00061 -0.00016 0.00118
Br3 -0.00365 -0.00274 -0.00018
Br4 0.00280 0.00352 0.00009
Br5 0.00243 -0.00421 0.00080
Br6 -0.00008 0.00091 -0.00052
Br7 0.00100 0.00004 0.00065
Br8 0.00067 -0.00208 0.00044
Br9 0.00169 0.00211 -0.00135
Br10 -0.00018 -0.00118 0.00045
Br11 0.00154 0.00150 0.00016
Br12 0.00084 0.00062 0.00056
Br13 -0.00088 -0.00133 -0.00074
Br14 0.00137 -0.00047 0.00062
Br15 -0.00122 0.00239 -0.00125
Br16 -0.01027 -0.00020 -0.00992
Br17 0.00033 0.00018 0.00037
Br18 -0.00102 -0.00119 -0.00357
Br19 -0.00044 -0.00028 0.00014
Br20 0.00044 -0.00113 0.00030
Br21 0.00010 0.00092 0.00014
Br22 0.00050 -0.00019 -0.00107
Br23 -0.00114 -0.00018 -0.00039
Br24 -0.00024 0.00101 -0.00401
Br25 0.00078 0.00018 -0.00084
Br26 -0.00117 -0.00273 -0.00046
Br27 0.00151 0.00556 0.00342
Br28 -0.00008 -0.00001 0.00053
Br29 0.00144 -0.00080 0.00061
Br30 -0.00072 0.00014 -0.00069

Cu2 moved by 0.00520 -0.01407 -0.00008
Li1 -0.00050 -0.00047 -0.00058
Li2 0.00091 0.00096 0.00044
Li3 -0.00012 0.00013 -0.00115
Li4 0.00012 0.00160 0.00015
Li5 0.00075 -0.00092 -0.00086
Li6 0.00103 0.00018 -0.00020
Li7 -0.00019 -0.00022 -0.00088
Na1 0.00012 0.00005 0.00043
Na2 0.00024 0.00009 -0.00055
Na3 -0.00050 -0.00007 -0.00030
Na4 -0.00154 0.00097 -0.00134
Na5 -0.00052 -0.00002 -0.00006
Na6 0.00039 -0.00072 -0.00011
Na7 -0.00014 -0.00016 -0.00043
Na8 0.00094 -0.00039 0.00288
Cu1 0.00030 0.00038 0.00094
Cu2 -0.01614 0.01068 -0.01197
Cu3 0.00302 -0.00113 0.00044
Cu4 -0.00006 -0.00104 0.00188
Cu5 0.00077 -0.00018 0.00162
Cu6 -0.00120 0.00092 -0.00076
Cu7 0.00133 -0.00495 0.00089
Cu8 0.00858 0.00541 -0.00232
Ga1 0.00011 0.00000 -0.00135
Ga2 0.00020 0.00006 -0.00136
Ga3 -0.00646 0.00112 0.00227
Ga4 0.00088 0.00098 0.00309
Ga5 -0.00027 0.00067 -0.00064
Ga6 0.00058 -0.00013 -0.00023
Ga7 0.00092 -0.00082 0.00047
Br1 0.00006 0.00070 -0.00016
Br2 -0.00090 0.00006 0.00001
Br3 -0.00372 -0.00298 0.00036
Br4 -0.00055 -0.00418 0.00163
Br5 0.00207 -0.00325 0.00075
Br6 0.00138 0.00012 -0.00079
Br7 0.00145 -0.00059 0.00017
Br8 0.00061 -0.00175 0.00032
Br9 0.00163 0.00141 -0.00094
Br10 -0.00010 -0.00101 0.00091
Br11 0.00157 0.00134 -0.00027
Br12 0.00095 0.00079 0.00076
Br13 -0.00193 -0.00126 -0.00062
Br14 0.00039 0.00134 -0.00076
Br15 -0.00205 0.00098 -0.00113
Br16 0.01156 -0.00051 0.00947
Br17 -0.00012 0.00110 -0.00031
Br18 -0.00335 0.00009 -0.00257
Br19 -0.00014 -0.00059 0.00005
Br20 0.00016 -0.00138 0.00033
Br21 -0.00009 0.00097 0.00027
Br22 0.00068 0.00005 -0.00056
Br23 -0.00050 0.00039 -0.00111
Br24 0.00086 -0.00066 0.00479
Br25 -0.00052 -0.00126 -0.00089
Br26 -0.00081 0.00139 0.00040
Br27 -0.00160 -0.00390 -0.00191
Br28 -0.00080 -0.00054 0.00051
Br29 0.00113 -0.00021 0.00016
Br30 -0.00089 0.00039 0.00060

Cu2 moved by -0.00155 -0.00653 0.01341
Li1 -0.00026 -0.00035 -0.00075
Li2 0.00116 0.00064 0.00044
Li3 0.00010 0.00037 -0.00092
Li4 0.00019 0.00131 0.00027
Li5 0.00116 -0.00143 0.00273
Li6 0.00108 0.00069 -0.00030
Li7 0.00247 0.00178 -0.00126
Na1 -0.00015 0.00024 0.00094
Na2 -0.00118 0.00196 0.00053
Na3 -0.00027 0.00003 0.00031
Na4 -0.00071 0.00062 0.00038
Na5 -0.00069 0.00009 -0.00025
Na6 0.00055 -0.00020 -0.00048
Na7 -0.00008 0.00016 0.00002
Na8 0.00174 -0.00256 0.00040
Cu1 0.00005 -0.00001 0.00078
Cu2 -0.02342 0.00556 -0.07694
Cu3 0.00296 -0.00214 -0.00048
Cu4 0.00010 -0.00121 0.00241
Cu5 0.00043 -0.00016 0.00141
Cu6 -0.00138 0.00047 -0.00061
Cu7 -0.00070 -0.00037 0.00047
Cu8 -0.00686 0.00448 0.00303
Ga1 -0.00009 -0.00025 -0.00100
Ga2 -0.00028 0.00034 -0.00009
Ga3 -0.00681 0.00127 0.00188
Ga4 0.00021 0.00121 0.00241
Ga5 -0.00031 0.00036 0.00005
Ga6 -0.00043 -0.00052 -0.00117
Ga7 0.00022 -0.00001 0.00099
Br1 -0.00013 -0.00049 -0.00023
Br2 -0.00074 0.00009 0.00004
Br3 -0.00321 -0.00294 0.00064
Br4 0.00029 -0.00484 0.00014
Br5 0.00222 -0.00318 0.00094
Br6 0.00194 -0.00009 -0.00025
Br7 0.00159 -0.00032 -0.00012
Br8 0.00050 -0.00154 -0.00005
Br9 0.00150 0.00139 -0.00131
Br10 -0.00007 -0.00115 0.00066
Br11 0.00132 0.00186 -0.00101
Br12 -0.00033 0.00033 -0.00030
Br13 -0.00148 -0.00132 -0.00008
Br14 0.00089 0.00061 0.00010
Br15 -0.00254 0.00138 -0.00031
Br16 0.02959 -0.00248 0.02657
Br17 -0.00003 0.00120 -0.00040
Br18 -0.00222 -0.00024 -0.00291
Br19 -0.00027 -0.00064 -0.00013
Br20 0.00089 -0.00046 -0.00046
Br21 0.00061 -0.00007 -0.00103
Br22 0.00064 -0.00010 -0.00023
Br23 -0.00067 0.00057 -0.00074
Br24 0.00246 -0.00079 0.04657
Br25 0.00050 -0.00086 -0.00097
Br26 -0.00082 -0.00006 0.00006
Br27 -0.00091 0.00210 -0.00008
Br28 -0.00053 -0.00038 0.00024
Br29 0.00110 -0.00013 -0.00049
Br30 -0.00088 0.00018 -0.00017

Cu2 moved by 0.00155 0.00653 -0.01341
Li1 -0.00041 -0.00009 -0.00046
Li2 0.00068 0.00132 0.00014
Li3 -0.00003 -0.00032 -0.00067
Li4 0.00006 0.00184 -0.00046
Li5 0.00020 0.00016 -0.00352
Li6 0.00100 0.00128 0.00010
Li7 -0.00219 -0.00258 0.00191
Na1 0.00042 0.00061 0.00007
Na2 0.00168 -0.00197 -0.00010
Na3 -0.00032 0.00029 -0.00057
Na4 0.00047 -0.00105 -0.00085
Na5 -0.00066 0.00009 -0.00044
Na6 -0.00024 0.00141 0.00037
Na7 -0.00028 -0.00075 -0.00061
Na8 -0.00099 0.00278 0.00012
Cu1 0.00063 0.00071 0.00044
Cu2 0.02317 -0.00563 0.07883
Cu3 -0.00016 0.00057 0.00166
Cu4 0.00045 0.00064 -0.00106
Cu5 0.00006 0.00001 0.00146
Cu6 -0.00143 0.00021 -0.00069
Cu7 -0.00042 0.00032 0.00064
Cu8 0.00551 -0.00292 -0.00327
Ga1 -0.00043 -0.00018 -0.00294
Ga2 -0.00007 -0.00112 -0.00113
Ga3 -0.00054 0.00486 0.00206
Ga4 0.00135 -0.00162 0.00446
Ga5 -0.00021 0.00125 -0.00180
Ga6 0.00098 0.00016 0.00046
Ga7 -0.00030 0.00106 0.00021
Br1 0.00039 0.00110 -0.00083
Br2 -0.00077 -0.00020 0.00114
Br3 -0.00415 -0.00278 -0.00046
Br4 0.00190 0.00413 0.00153
Br5 0.00228 -0.00426 0.00061
Br6 -0.00063 0.00113 -0.00105
Br7 0.00086 -0.00024 0.00095
Br8 0.00078 -0.00228 0.00081
Br9 0.00183 0.00213 -0.00099
Br10 -0.00021 -0.00104 0.00070
Br11 0.00178 0.00098 0.00088
Br12 0.00211 0.00108 0.00161
Br13 -0.00130 -0.00127 -0.00126
Br14 0.00086 0.00026 -0.00023
Br15 -0.00072 0.00198 -0.00205
Br16 -0.02702 0.00177 -0.02624
Br17 0.00024 0.00008 0.00046
Br18 -0.00218 -0.00085 -0.00322
Br19 -0.00031 -0.00023 0.00033
Br20 -0.00028 -0.00203 0.00108
Br21 -0.00060 0.00196 0.00143
Br22 0.00055 -0.00004 -0.00139
Br23 -0.00096 -0.00037 -0.00077
Br24 -0.00241 0.00106 -0.05005
Br25 -0.00025 -0.00023 -0.00075
Br26 -0.00116 -0.00126 -0.00011
Br27 0.00099 -0.00116 0.00128
Br28 -0.00036 -0.00018 0.00080
Br29 0.00147 -0.00088 0.00124
Br30 -0.00073 0.00035 0.00009

Cu3 moved by 0.01500 0.00002 0.00000
Li1 -0.00020 0.00000 -0.00073
Li2 0.00119 0.00114 0.00036
Li3 0.00019 -0.00067 -0.00083
Li4 0.00017 0.00189 -0.00021
Li5 0.00081 -0.00078 -0.00017
Li6 -0.00039 0.00253 0.00034
Li7 0.00043 -0.00067 0.00047
Na1 -0.00017 0.00038 0.00013
Na2 0.00021 -0.00087 0.00151
Na3 -0.00017 -0.00021 -0.00023
Na4 0.00075 -0.00137 -0.00155
Na5 -0.00067 0.00044 -0.00012
Na6 0.00114 0.00129 -0.00056
Na7 -0.00021 -0.00046 -0.00029
Na8 0.00055 0.00013 0.00060
Cu1 0.00029 0.00061 0.00054
Cu2 0.00241 -0.00110 0.00102
Cu3 -0.06094 -0.02139 -0.01478
Cu4 0.00182 0.00148 -0.00187
Cu5 0.00004 -0.00021 0.00149
Cu6 0.02476 -0.00006 0.02334
Cu7 -0.00057 -0.00051 0.00034
Cu8 -0.00034 0.00065 -0.00010
Ga1 -0.00110 -0.00012 -0.00242
Ga2 -0.00017 -0.00056 -0.00049
Ga3 -0.00381 0.00431 0.00002
Ga4 0.00809 0.01507 -0.01807
Ga5 0.00199 0.00032 0.00011
Ga6 0.00069 0.00068 0.00002
Ga7 -0.00610 -0.00162 0.00106
Br1 -0.00028 0.00024 -0.00076
Br2 -0.00042 -0.00037 0.00136
Br3 -0.00275 -0.00255 0.00483
Br4 -0.00019 -0.00055 0.00095
Br5 0.00244 -0.00442 0.00081
Br6 0.00250 -0.00376 -0.00065
Br7 -0.00049 -0.00131 0.00091
Br8 0.00043 -0.00095 0.00083
Br9 0.00209 0.00241 -0.00116
Br10 0.00015 -0.00132 -0.00017
Br11 0.00133 0.00145 -0.00143
Br12 0.00061 0.00098 0.00059
Br13 0.01326 0.01490 0.01428
Br14 0.00066 -0.00048 -0.00009
Br15 -0.00376 0.00021 -0.00085
Br16 0.00982 -0.00991 -0.00393
Br17 0.00504 0.00212 -0.00108
Br18 -0.00235 -0.00039 -0.00312
Br19 -0.00033 -0.00042 0.00010
Br20 0.00022 -0.00152 0.00032
Br21 0.00015 0.00114 0.00017
Br22 0.00153 -0.00067 -0.00184
Br23 -0.00047 -0.00041 -0.00076
Br24 -0.00025 0.00066 -0.00016
Br25 0.00146 0.00204 0.00076
Br26 -0.00076 0.00074 0.00106
Br27 -0.00066 0.00140 0.00039
Br28 -0.00005 -0.00024 0.00046
Br29 0.00128 -0.00001 -0.00113
Br30 -0.00094 0.00070 0.00029

Cu3 moved by -0.01500 -0.00002 0.00000
Li1 -0.00047 -0.00044 -0.00049
Li2 0.00065 0.00083 0.00022
Li3 -0.00013 0.00072 -0.00076
Li4 0.00007 0.00127 0.00001
Li5 0.00053 -0.00048 -0.00068
Li6 0.00246 -0.00055 -0.00054
Li7 -0.00018 -0.00014 0.00018
Na1 0.00045 0.00048 0.00089
Na2 0.00031 0.00084 -0.00108
Na3 -0.00043 0.00053 -0.00003
Na4 -0.00100 0.00093 0.00108
Na5 -0.00067 -0.00027 -0.00056
Na6 -0.00083 -0.00007 0.00044
Na7 -0.00016 -0.00014 -0.00030
Na8 0.00018 0.00008 -0.00006
Cu1 0.00040 0.00009 0.00069
Cu2 -0.00202 0.00073 -0.00209
Cu3 0.06345 0.01942 0.01518
Cu4 -0.00128 -0.00204 0.00323
Cu5 0.00045 0.00006 0.00138
Cu6 -0.02626 0.00062 -0.02308
Cu7 -0.00054 0.00047 0.00077
Cu8 -0.00084 0.00083 -0.00016
Ga1 0.00057 -0.00032 -0.00152
Ga2 -0.00018 -0.00022 -0.00072
Ga3 -0.00351 0.00188 0.00383
Ga4 -0.00656 -0.01523 0.02455
Ga5 -0.00249 0.00129 -0.00181
Ga6 -0.00013 -0.00106 -0.00076
Ga7 0.00607 0.00285 0.00000
Br1 0.00053 0.00037 -0.00030
Br2 -0.00111 0.00027 -0.00019
Br3 -0.00465 -0.00318 -0.00473
Br4 0.00256 -0.00002 0.00078
Br5 0.00203 -0.00298 0.00077
Br6 -0.00121 0.00480 -0.00064
Br7 0.00296 0.00076 -0.00009
Br8 0.00086 -0.00288 -0.00008
Br9 0.00124 0.00110 -0.00114
Br10 -0.00043 -0.00087 0.00152
Br11 0.00178 0.00139 0.00131
Br12 0.00119 0.00043 0.00073
Br13 -0.01628 -0.01821 -0.01633
Br14 0.00109 0.00135 -0.00005
Br15 0.00061 0.00325 -0.00156
Br16 -0.00952 0.00988 0.00383
Br17 -0.00482 -0.00085 0.00113
Br18 -0.00204 -0.00070 -0.00300
Br19 -0.00024 -0.00046 0.00009
Br20 0.00037 -0.00099 0.00031
Br21 -0.00015 0.00076 0.00024
Br22 -0.00033 0.00049 0.00019
Br23 -0.00116 0.00061 -0.00074
Br24 0.00077 -0.00017 0.00065
Br25 -0.00126 -0.00314 -0.00248
Br26 -0.00123 -0.00208 -0.00113
Br27 0.00072 -0.00036 0.00081
Br28 -0.00084 -0.00032 0.00058
Br29 0.00130 -0.00102 0.00196
Br30 -0.00068 -0.00018 -0.00038

Cu3 moved by -0.00520 0.01407 0.00008
Li1 -0.00016 -0.00012 -0.00051
Li2 0.00075 0.00104 -0.00042
Li3 -0.00013 -0.00004 -0.00062
Li4 -0.00009 0.00166 0.00023
Li5 0.00053 -0.00054 -0.00055
Li6 0.00026 0.00244 0.00052
Li7 0.00015 -0.00075 0.00011
Na1 0.00038 0.00057 0.00056
Na2 0.00055 -0.00092 0.00161
Na3 -0.00046 0.00062 0.00005
Na4 -0.00087 0.00103 0.00122
Na5 -0.00050 0.00026 -0.00010
Na6 0.00128 0.00120 -0.00087
Na7 -0.00012 -0.00026 0.00010
Na8 0.00035 0.00039 -0.00009
Cu1 0.00024 0.00044 0.00084
Cu2 -0.00188 0.00002 -0.00271
Cu3 0.00445 -0.05315 0.02920
Cu4 -0.00128 -0.00242 0.00325
Cu5 0.00039 0.00021 0.00123
Cu6 -0.01138 -0.00160 -0.00900
Cu7 -0.00075 0.00062 0.00029
Cu8 -0.00042 0.00055 -0.00022
Ga1 0.00070 -0.00021 -0.00127
Ga2 -0.00010 -0.00026 -0.00015
Ga3 -0.00379 0.00223 0.00277
Ga4 0.00780 0.00723 -0.01253
Ga5 -0.00157 0.00072 -0.00073
Ga6 -0.00004 0.00000 -0.00074
Ga7 0.00519 0.02428 -0.02314
Br1 -0.00075 0.00012 -0.00108
Br2 -0.00116 0.00007 -0.00029
Br3 -0.00303 -0.00272 0.00172
Br4 0.00211 0.00054 0.00105
Br5 0.00224 -0.00366 0.00085
Br6 -0.00100 0.00530 -0.00224
Br7 0.00319 0.00067 -0.00039
Br8 0.00100 -0.00270 0.00004
Br9 0.00128 0.00109 -0.00118
Br10 0.00008 -0.00134 -0.00018
Br11 0.00177 0.00133 0.00088
Br12 0.00103 0.00058 0.00071
Br13 0.00615 0.00632 0.00799
Br14 0.00086 -0.00037 0.00017
Br15 -0.00219 0.00115 -0.00076
Br16 -0.00847 0.00924 0.00391
Br17 0.00012 0.00178 -0.00110
Br18 -0.00212 -0.00060 -0.00303
Br19 -0.00023 -0.00060 -0.00019
Br20 0.00046 -0.00112 0.00019
Br21 0.00005 0.00093 0.00004
Br22 -0.00004 0.00112 0.00044
Br23 -0.00088 0.00025 -0.00085
Br24 0.00037 0.00048 0.00043
Br25 0.00046 -0.00151 0.00004
Br26 -0.00159 0.00118 -0.00086
Br27 0.00069 -0.00056 0.00097
Br28 -0.00083 -0.00046 0.00033
Br29 0.00170 -0.00180 0.00417
Br30 -0.00080 0.00004 -0.00022

Cu3 moved by 0.00520 -0.01407 -0.00008
Li1 -0.00050 -0.00033 -0.00070
Li2 0.00109 0.00092 0.00099
Li3 0.00018 0.00009 -0.00098
Li4 0.00033 0.00149 -0.00042
Li5 0.00081 -0.00072 -0.00030
Li6 0.00180 -0.00048 -0.00072
Li7 0.00011 -0.00006 0.00054
Na1 -0.00010 0.00028 0.00045
Na2 -0.00004 0.00089 -0.00119
Na3 -0.00014 -0.00030 -0.00032
Na4 0.00063 -0.00147 -0.00170
Na5 -0.00084 -0.00009 -0.00058
Na6 -0.00096 0.00001 0.00077
Na7 -0.00025 -0.00034 -0.00070
Na8 0.00040 -0.00017 0.00064
Cu1 0.00043 0.00026 0.00039
Cu2 0.00227 -0.00039 0.00164
Cu3 -0.00040 0.05193 -0.02935
Cu4 0.00182 0.00183 -0.00190
Cu5 0.00010 -0.00036 0.00164
Cu6 0.00856 0.00234 0.00777
Cu7 -0.00035 -0.00066 0.00082
Cu8 -0.00075 0.00093 -0.00003
Ga1 -0.00122 -0.00022 -0.00267
Ga2 -0.00024 -0.00051 -0.00107
Ga3 -0.00353 0.00392 0.00114
Ga4 -0.00599 -0.00771 0.01913
Ga5 0.00104 0.00090 -0.00103
Ga6 0.00059 -0.00037 0.00002
Ga7 -0.00542 -0.02401 0.02566
Br1 0.00101 0.00050 0.00003
Br2 -0.00036 -0.00017 0.00146
Br3 -0.00435 -0.00300 -0.00158
Br4 0.00027 -0.00109 0.00066
Br5 0.00224 -0.00374 0.00072
Br6 0.00227 -0.00416 0.00089
Br7 -0.00071 -0.00121 0.00121
Br8 0.00029 -0.00114 0.00072
Br9 0.00205 0.00242 -0.00112
Br10 -0.00036 -0.00085 0.00153
Br11 0.00134 0.00151 -0.00099
Br12 0.00077 0.00084 0.00062
Br13 -0.00919 -0.00904 -0.00959
Br14 0.00089 0.00123 -0.00031
Br15 -0.00105 0.00224 -0.00162
Br16 0.00852 -0.00937 -0.00396
Br17 0.00008 -0.00048 0.00116
Br18 -0.00228 -0.00050 -0.00310
Br19 -0.00035 -0.00027 0.00039
Br20 0.00014 -0.00139 0.00044
Br21 -0.00006 0.00097 0.00038
Br22 0.00124 -0.00127 -0.00210
Br23 -0.00076 -0.00005 -0.00066
Br24 0.00014 0.00001 0.00005
Br25 -0.00024 0.00037 -0.00178
Br26 -0.00038 -0.00268 0.00080
Br27 -0.00063 0.00159 0.00023
Br28 -0.00006 -0.00010 0.00071
Br29 0.00088 0.00077 -0.00335
Br30 -0.00082 0.00049 0.00014

Cu3 moved by -0.00155 -0.00653 0.01341
Li1 -0.00036 -0.00012 -0.00046
Li2 0.00108 0.00070 0.00153
Li3 -0.00018 0.00037 -0.00056
Li4 0.00013 0.00161 0.00002
Li5 0.00071 -0.00072 -0.00033
Li6 0.00076 0.00134 0.00016
Li7 -0.00004 -0.00025 0.00040
Na1 -0.00011 0.00015 0.00080
Na2 0.00050 0.00016 0.00044
Na3 -0.00013 -0.00016 -0.00017
Na4 -0.00029 0.00003 0.00011
Na5 -0.00065 0.00017 -0.00019
Na6 0.00051 0.00068 -0.00037
Na7 -0.00015 -0.00024 -0.00021
Na8 0.00002 -0.00010 0.00030
Cu1 0.00032 0.00024 0.00057
Cu2 -0.00030 -0.00020 -0.00119
Cu3 0.00200 0.05284 -0.09351
Cu4 -0.00029 -0.00060 0.00159
Cu5 0.00028 -0.00009 0.00121
Cu6 0.01829 0.00156 0.01520
Cu7 -0.00074 0.00005 0.00044
Cu8 -0.00064 0.00075 -0.00048
Ga1 -0.00033 0.00031 -0.00152
Ga2 -0.00016 -0.00017 -0.00046
Ga3 -0.00311 0.00240 0.00135
Ga4 -0.01776 -0.03075 0.04478
Ga5 0.00069 0.00060 -0.00062
Ga6 0.00045 -0.00066 -0.00093
Ga7 -0.00394 -0.03825 0.03588
Br1 0.00005 0.00027 -0.00068
Br2 -0.00084 -0.00006 0.00016
Br3 -0.00483 -0.00308 -0.00425
Br4 0.00149 0.00003 0.00100
Br5 0.00234 -0.00390 0.00079
Br6 -0.00024 0.00017 0.00052
Br7 0.00096 -0.00036 0.00045
Br8 0.00039 -0.00152 0.00050
Br9 0.00153 0.00162 -0.00108
Br10 -0.00018 -0.00116 0.00061
Br11 0.00145 0.00152 -0.00092
Br12 0.00086 0.00084 0.00036
Br13 0.00520 0.00722 0.00532
Br14 0.00090 0.00003 0.00000
Br15 0.00203 0.00463 -0.00230
Br16 -0.00271 0.00281 0.00077
Br17 -0.00148 -0.00072 0.00210
Br18 -0.00209 -0.00054 -0.00292
Br19 -0.00020 -0.00064 -0.00008
Br20 0.00031 -0.00113 0.00022
Br21 -0.00010 0.00084 0.00006
Br22 0.00027 0.00018 -0.00018
Br23 -0.00080 0.00007 -0.00078
Br24 0.00030 0.00027 0.00014
Br25 -0.00050 -0.00046 -0.00171
Br26 -0.00058 -0.00007 0.00157
Br27 0.00039 0.00023 0.00083
Br28 -0.00054 -0.00035 0.00053
Br29 0.00072 0.00143 -0.00464
Br30 -0.00070 0.00021 -0.00026

Cu3 moved by 0.00155 0.00653 -0.01341
Li1 -0.00031 -0.00032 -0.00074
Li2 0.00075 0.00127 -0.00095
Li3 0.00023 -0.00031 -0.00103
Li4 0.00012 0.00154 -0.00021
Li5 0.00063 -0.00054 -0.00052
Li6 0.00133 0.00061 -0.00037
Li7 0.00029 -0.00055 0.00025
Na1 0.00039 0.00070 0.00022
Na2 0.00002 -0.00017 -0.00002
Na3 -0.00047 0.00047 -0.00009
Na4 0.00004 -0.00047 -0.00057
Na5 -0.00070 0.00000 -0.00050
Na6 -0.00021 0.00053 0.00027
Na7 -0.00022 -0.00036 -0.00038
Na8 0.00073 0.00031 0.00023
Cu1 0.00036 0.00045 0.00066
Cu2 0.00070 -0.00017 0.00012
Cu3 -0.00180 -0.05379 0.09432
Cu4 0.00083 0.00003 -0.00023
Cu5 0.00021 -0.00006 0.00166
Cu6 -0.02032 -0.00087 -0.01606
Cu7 -0.00037 -0.00009 0.00068
Cu8 -0.00054 0.00072 0.00023
Ga1 -0.00019 -0.00074 -0.00241
Ga2 -0.00019 -0.00061 -0.00076
Ga3 -0.00415 0.00374 0.00256
Ga4 0.02099 0.03246 -0.04084
Ga5 -0.00121 0.00102 -0.00113
Ga6 0.00008 0.00027 0.00019
Ga7 0.00395 0.03655 -0.03183
Br1 0.00022 0.00035 -0.00037
Br2 -0.00068 -0.00003 0.00101
Br3 -0.00253 -0.00261 0.00429
Br4 0.00090 -0.00059 0.00071
Br5 0.00213 -0.00349 0.00078
Br6 0.00149 0.00100 -0.00185
Br7 0.00153 -0.00017 0.00037
Br8 0.00090 -0.00232 0.00025
Br9 0.00180 0.00190 -0.00122
Br10 -0.00010 -0.00103 0.00075
Br11 0.00165 0.00131 0.00083
Br12 0.00094 0.00057 0.00096
Br13 -0.00793 -0.00978 -0.00638
Br14 0.00085 0.00085 -0.00013
Br15 -0.00524 -0.00122 -0.00010
Br16 0.00386 -0.00364 -0.00151
Br17 0.00160 0.00195 -0.00204
Br18 -0.00230 -0.00055 -0.00320
Br19 -0.00037 -0.00023 0.00027
Br20 0.00029 -0.00138 0.00041
Br21 0.00009 0.00105 0.00036
Br22 0.00093 -0.00036 -0.00143
Br23 -0.00084 0.00014 -0.00072
Br24 0.00022 0.00021 0.00034
Br25 0.00070 -0.00069 0.00000
Br26 -0.00140 -0.00131 -0.00164
Br27 -0.00032 0.00079 0.00038
Br28 -0.00035 -0.00021 0.00051
Br29 0.00186 -0.00244 0.00538
Br30 -0.00091 0.00031 0.00017

Cu4 moved by 0.01500 0.00002 0.00000
Li1 -0.00062 0.00022 -0.00036
Li2 0.00131 0.00075 0.00008
Li3 -0.00024 0.00012 -0.00075
Li4 -0.00075 0.00149 -0.00275
Li5 0.00070 -0.00049 -0.00070
Li6 0.00110 0.00101 -0.00028
Li7 0.00007 -0.00044 0.00047
Na1 0.00007 0.00041 0.00065
Na2 0.00033 -0.00009 0.00001
Na3 -0.00019 0.00034 -0.00010
Na4 -0.00167 -0.00129 0.00052
Na5 0.00003 0.00028 -0.00042
Na6 -0.00004 0.00068 -0.00017
Na7 -0.00015 -0.00005 -0.00026
Na8 0.00033 0.00014 0.00012
Cu1 -0.00039 -0.00008 0.00054
Cu2 -0.00163 -0.00050 -0.00108
Cu3 0.00296 -0.00186 -0.00038
Cu4 -0.05872 0.00143 -0.01836
Cu5 0.00027 0.00006 0.00152
Cu6 -0.00124 0.00008 -0.00049
Cu7 -0.00048 0.00009 0.00066
Cu8 -0.00028 0.00030 0.00087
Ga1 0.03298 0.01245 0.03409
Ga2 0.00078 -0.00157 -0.00054
Ga3 -0.00359 0.00329 0.00233
Ga4 0.00122 -0.00042 0.00311
Ga5 0.00392 0.00461 -0.00102
Ga6 0.00068 -0.00028 0.00021
Ga7 0.00150 0.00096 0.00132
Br1 0.00012 0.00008 -0.00058
Br2 -0.00273 0.00082 -0.00534
Br3 -0.00366 -0.00275 0.00016
Br4 0.00130 -0.00027 0.00052
Br5 0.00235 -0.00392 0.00060
Br6 0.00018 0.00043 -0.00034
Br7 0.02595 -0.01101 -0.00477
Br8 0.00035 -0.00271 0.00050
Br9 0.00161 0.00142 -0.00122
Br10 -0.00028 -0.00069 0.00116
Br11 0.00096 0.00105 0.00025
Br12 0.00086 0.00053 0.00081
Br13 -0.00161 -0.00093 -0.00036
Br14 0.00075 0.00044 -0.00014
Br15 -0.00182 0.00176 -0.00127
Br16 0.00309 0.00523 -0.00515
Br17 -0.00219 -0.00433 -0.00135
Br18 -0.00222 0.00012 -0.00353
Br19 0.00112 -0.00242 -0.00025
Br20 0.00087 -0.00100 0.00067
Br21 -0.00031 0.00133 0.00053
Br22 0.00049 -0.00005 -0.00125
Br23 -0.00054 0.00007 -0.00061
Br24 0.00053 0.00027 0.00048
Br25 -0.00032 -0.00038 -0.00108
Br26 -0.00086 -0.00119 -0.00023
Br27 0.00032 0.00041 0.00025
Br28 -0.00358 -0.00305 0.00194
Br29 0.00179 -0.00122 0.00072
Br30 -0.00085 0.00031 0.00000

Cu4 moved by -0.01500 -0.00002 0.00000
Li1 -0.00004 -0.00066 -0.00083
Li2 0.00053 0.00121 0.00050
Li3 0.00029 -0.00007 -0.00084
Li4 0.00098 0.00166 0.00256
Li5 0.00063 -0.00077 -0.00016
Li6 0.00098 0.00095 0.00008
Li7 0.00018 -0.00037 0.00018
Na1 0.00020 0.00044 0.00036
Na2 0.00018 0.00006 0.00042
Na3 -0.00041 -0.00002 -0.00017
Na4 0.00142 0.00084 -0.00099
Na5 -0.00137 -0.00010 -0.00028
Na6 0.00034 0.00053 0.00006
Na7 -0.00021 -0.00056 -0.00034
Na8 0.00041 0.00008 0.00043
Cu1 0.00107 0.00078 0.00070
Cu2 0.00200 0.00011 0.00003
Cu3 -0.00015 0.00029 0.00157
Cu4 0.06046 -0.00391 0.01705
Cu5 0.00021 -0.00020 0.00135
Cu6 -0.00158 0.00058 -0.00080
Cu7 -0.00064 -0.00013 0.00046
Cu8 -0.00090 0.00117 -0.00111
Ga1 -0.03219 -0.01241 -0.03599
Ga2 -0.00113 0.00076 -0.00069
Ga3 -0.00372 0.00287 0.00162
Ga4 0.00034 0.00002 0.00377
Ga5 -0.00441 -0.00295 -0.00076
Ga6 -0.00013 -0.00009 -0.00091
Ga7 -0.00146 0.00008 -0.00013
Br1 0.00014 0.00054 -0.00047
Br2 0.00120 -0.00091 0.00650
Br3 -0.00371 -0.00297 0.00002
Br4 0.00111 -0.00026 0.00118
Br5 0.00216 -0.00354 0.00095
Br6 0.00113 0.00060 -0.00098
Br7 -0.02622 0.01150 0.00625
Br8 0.00094 -0.00113 0.00027
Br9 0.00172 0.00210 -0.00107
Br10 0.00001 -0.00149 0.00020
Br11 0.00214 0.00178 -0.00036
Br12 0.00093 0.00089 0.00052
Br13 -0.00118 -0.00164 -0.00098
Br14 0.00101 0.00043 0.00001
Br15 -0.00143 0.00159 -0.00111
Br16 -0.00198 -0.00594 0.00436
Br17 0.00232 0.00593 0.00155
Br18 -0.00218 -0.00121 -0.00261
Br19 -0.00168 0.00146 0.00039
Br20 -0.00024 -0.00149 -0.00004
Br21 0.00030 0.00058 -0.00011
Br22 0.00069 -0.00010 -0.00040
Br23 -0.00109 0.00014 -0.00090
Br24 -0.00001 0.00023 0.00000
Br25 0.00057 -0.00070 -0.00064
Br26 -0.00114 -0.00012 0.00019
Br27 -0.00025 0.00061 0.00095
Br28 0.00280 0.00257 -0.00085
Br29 0.00080 0.00016 0.00005
Br30 -0.00076 0.00022 -0.00008

Cu4 moved by -0.00520 0.01407 0.00008
Li1 -0.00033 -0.00024 -0.00066
Li2 0.00081 0.00097 0.00021
Li3 0.00024 -0.00014 -0.00086
Li4 0.00077 0.00134 0.00140
Li5 0.00091 -0.00054 -0.00055
Li6 0.00101 0.00098 0.00005
Li7 0.00009 -0.00049 0.00023
Na1 -0.00027 0.00158 -0.00091
Na2 0.00027 -0.00007 0.00023
Na3 -0.00033 0.00018 -0.00024
Na4 -0.00013 0.00443 0.00019
Na5 -0.00081 0.00014 -0.00033
Na6 0.00101 0.00079 0.00166
Na7 -0.00020 -0.00043 -0.00028
Na8 0.00040 0.00025 0.00017
Cu1 0.00017 0.00037 0.00031
Cu2 -0.00106 -0.00001 -0.00147
Cu3 0.00250 -0.00191 0.00007
Cu4 0.02396 -0.05639 -0.01325
Cu5 0.00067 0.00004 0.00147
Cu6 -0.00196 0.00046 -0.00084
Cu7 -0.00085 0.00040 0.00078
Cu8 -0.00075 0.00082 -0.00068
Ga1 -0.00315 -0.00218 -0.00491
Ga2 -0.00072 0.00066 -0.00088
Ga3 -0.00359 0.00256 0.00188
Ga4 0.00076 -0.00030 0.00313
Ga5 -0.00270 -0.00301 -0.00081
Ga6 0.00058 0.00035 -0.00018
Ga7 -0.00866 -0.00223 0.00074
Br1 0.00010 0.00039 -0.00052
Br2 -0.00066 -0.00032 0.00134
Br3 -0.00360 -0.00283 0.00038
Br4 0.00145 0.00044 0.00101
Br5 0.00211 -0.00367 0.00073
Br6 0.00024 0.00016 -0.00034
Br7 -0.01728 0.00957 0.00434
Br8 0.00009 -0.00142 0.00041
Br9 0.00144 0.00148 -0.00116
Br10 -0.00005 -0.00134 0.00052
Br11 0.00183 0.00177 -0.00012
Br12 0.00091 0.00083 0.00070
Br13 -0.00097 -0.00071 -0.00110
Br14 0.00097 0.00027 -0.00016
Br15 -0.00160 0.00150 -0.00116
Br16 0.00335 0.00402 -0.00569
Br17 0.00461 0.03996 0.01440
Br18 -0.00266 -0.00234 -0.00293
Br19 -0.00131 0.00210 0.00214
Br20 0.00049 -0.00083 0.00051
Br21 0.00006 0.00061 0.00016
Br22 0.00058 0.00009 -0.00040
Br23 -0.00089 0.00015 -0.00072
Br24 0.00037 0.00022 0.00049
Br25 0.00030 -0.00060 -0.00079
Br26 -0.00038 0.00020 0.00009
Br27 0.00022 -0.00007 0.00087
Br28 0.00136 0.00062 0.00070
Br29 0.00093 0.00130 0.00061
Br30 -0.00069 0.00008 -0.00007

Cu4 moved by 0.00520 -0.01407 -0.00008
Li1 -0.00033 -0.00020 -0.00053
Li2 0.00103 0.00099 0.00036
Li3 -0.00018 0.00020 -0.00073
Li4 -0.00055 0.00181 -0.00159
Li5 0.00043 -0.00072 -0.00030
Li6 0.00107 0.00098 -0.00025
Li7 0.00017 -0.00032 0.00043
Na1 0.00055 -0.00073 0.00191
Na2 0.00024 0.00005 0.00020
Na3 -0.00027 0.00014 -0.00003
Na4 -0.00015 -0.00467 -0.00069
Na5 -0.00052 0.00004 -0.00035
Na6 -0.00071 0.00043 -0.00175
Na7 -0.00017 -0.00017 -0.00032
Na8 0.00035 -0.00004 0.00037
Cu1 0.00051 0.00032 0.00094
Cu2 0.00145 -0.00037 0.00042
Cu3 0.00030 0.00034 0.00112
Cu4 -0.02236 0.05842 0.01611
Cu5 -0.00018 -0.00019 0.00140
Cu6 -0.00086 0.00021 -0.00047
Cu7 -0.00026 -0.00044 0.00034
Cu8 -0.00042 0.00066 0.00043
Ga1 0.00255 0.00176 0.00091
Ga2 0.00038 -0.00144 -0.00036
Ga3 -0.00372 0.00359 0.00206
Ga4 0.00080 -0.00011 0.00376
Ga5 0.00219 0.00460 -0.00096
Ga6 -0.00003 -0.00072 -0.00052
Ga7 0.00858 0.00327 0.00044
Br1 0.00016 0.00022 -0.00054
Br2 -0.00088 0.00023 -0.00021
Br3 -0.00377 -0.00289 -0.00020
Br4 0.00095 -0.00096 0.00070
Br5 0.00239 -0.00379 0.00082
Br6 0.00107 0.00088 -0.00098
Br7 0.01849 -0.00986 -0.00319
Br8 0.00118 -0.00241 0.00036
Br9 0.00189 0.00203 -0.00113
Br10 -0.00022 -0.00085 0.00084
Br11 0.00127 0.00107 0.00000
Br12 0.00089 0.00058 0.00062
Br13 -0.00182 -0.00186 -0.00024
Br14 0.00078 0.00060 0.00002
Br15 -0.00165 0.00186 -0.00123
Br16 -0.00212 -0.00473 0.00484
Br17 -0.00429 -0.04177 -0.01583
Br18 -0.00174 0.00123 -0.00320
Br19 0.00075 -0.00301 -0.00197
Br20 0.00013 -0.00165 0.00011
Br21 -0.00006 0.00130 0.00026
Br22 0.00059 -0.00024 -0.00124
Br23 -0.00074 0.00005 -0.00079
Br24 0.00014 0.00027 -0.00002
Br25 -0.00004 -0.00049 -0.00094
Br26 -0.00159 -0.00153 -0.00015
Br27 -0.00016 0.00110 0.00033
Br28 -0.00228 -0.00120 0.00034
Br29 0.00168 -0.00232 0.00019
Br30 -0.00092 0.00044 -0.00001

Cu4 moved by -0.00155 -0.00653 0.01341
Li1 -0.00049 0.00015 -0.00027
Li2 0.00096 0.00062 0.00043
Li3 0.00005 0.00025 -0.00059
Li4 -0.00012 0.00213 0.00060
Li5 0.00021 -0.00106 -0.00019
Li6 0.00088 0.00127 0.00018
Li7 0.00018 -0.00025 0.00064
Na1 0.00046 -0.00015 0.00039
Na2 0.00027 0.00014 0.00062
Na3 -0.00025 0.00000 -0.00027
Na4 0.00122 -0.00248 -0.00208
Na5 -0.00038 0.00019 0.00021
Na6 -0.00004 0.00093 -0.00039
Na7 -0.00046 0.00017 -0.00030
Na8 0.00031 -0.00017 0.00075
Cu1 0.00051 0.00030 0.00152
Cu2 0.00329 -0.00061 0.00182
Cu3 -0.00181 0.00163 0.00253
Cu4 -0.01156 0.00507 -0.04197
Cu5 0.00004 -0.00027 0.00148
Cu6 -0.00130 0.00027 -0.00088
Cu7 -0.00027 -0.00049 0.00054
Cu8 -0.00048 0.00080 -0.00047
Ga1 0.02706 0.00952 0.02562
Ga2 0.00016 0.00084 -0.00094
Ga3 -0.00331 0.00358 0.00179
Ga4 0.00034 -0.00038 0.00440
Ga5 -0.00139 -0.00016 -0.00120
Ga6 -0.00019 -0.00059 -0.00038
Ga7 0.00078 0.00204 -0.00059
Br1 0.00013 0.00002 -0.00088
Br2 -0.00169 0.00083 -0.00369
Br3 -0.00381 -0.00284 -0.00064
Br4 0.00049 -0.00083 0.00080
Br5 0.00234 -0.00390 0.00069
Br6 0.00128 0.00140 -0.00176
Br7 -0.00039 0.00046 0.00146
Br8 0.00090 -0.00167 0.00059
Br9 0.00199 0.00230 -0.00086
Br10 -0.00016 -0.00127 0.00036
Br11 0.00170 0.00152 0.00008
Br12 0.00090 0.00072 0.00049
Br13 -0.00111 -0.00217 -0.00107
Br14 0.00073 0.00051 -0.00036
Br15 -0.00138 0.00207 -0.00149
Br16 -0.00721 -0.01543 0.01633
Br17 -0.00030 0.00174 -0.00048
Br18 -0.00214 -0.00085 -0.00272
Br19 0.00015 0.00051 0.00073
Br20 -0.00039 -0.00209 0.00009
Br21 0.00016 0.00076 0.00004
Br22 0.00064 -0.00034 -0.00098
Br23 -0.00070 -0.00004 -0.00117
Br24 -0.00005 0.00039 -0.00046
Br25 0.00030 -0.00053 -0.00062
Br26 -0.00123 -0.00097 0.00000
Br27 -0.00055 0.00146 0.00056
Br28 -0.00581 -0.00393 0.00053
Br29 0.00182 -0.00104 0.00132
Br30 -0.00131 -0.00007 0.00003

Cu4 moved by 0.00155 0.00653 -0.01341
Li1 -0.00017 -0.00060 -0.00093
Li2 0.00087 0.00135 0.00015
Li3 0.00001 -0.00021 -0.00101
Li4 0.00035 0.00105 -0.00079
Li5 0.00111 -0.00021 -0.00066
Li6 0.00120 0.00069 -0.00038
Li7 0.00008 -0.00056 0.00002
Na1 -0.00018 0.00099 0.00060
Na2 0.00024 -0.00016 -0.00020
Na3 -0.00036 0.00031 0.00000
Na4 -0.00147 0.00205 0.00162
Na5 -0.00097 -0.00002 -0.00089
Na6 0.00034 0.00029 0.00029
Na7 0.00009 -0.00078 -0.00029
Na8 0.00044 0.00039 -0.00019
Cu1 0.00020 0.00042 -0.00028
Cu2 -0.00289 0.00024 -0.00288
Cu3 0.00461 -0.00319 -0.00134
Cu4 0.01007 -0.00767 0.04452
Cu5 0.00044 0.00012 0.00138
Cu6 -0.00152 0.00040 -0.00042
Cu7 -0.00084 0.00044 0.00057
Cu8 -0.00070 0.00068 0.00022
Ga1 -0.02657 -0.00954 -0.02886
Ga2 -0.00051 -0.00162 -0.00029
Ga3 -0.00400 0.00258 0.00214
Ga4 0.00123 -0.00003 0.00249
Ga5 0.00087 0.00178 -0.00057
Ga6 0.00073 0.00023 -0.00034
Ga7 -0.00084 -0.00101 0.00177
Br1 0.00013 0.00060 -0.00018
Br2 0.00021 -0.00094 0.00498
Br3 -0.00356 -0.00288 0.00081
Br4 0.00191 0.00029 0.00090
Br5 0.00216 -0.00355 0.00086
Br6 0.00002 -0.00036 0.00044
Br7 0.00294 -0.00111 -0.00066
Br8 0.00039 -0.00215 0.00019
Br9 0.00134 0.00122 -0.00144
Br10 -0.00012 -0.00092 0.00100
Br11 0.00142 0.00131 -0.00019
Br12 0.00089 0.00070 0.00084
Br13 -0.00168 -0.00040 -0.00027
Br14 0.00102 0.00036 0.00022
Br15 -0.00187 0.00129 -0.00089
Br16 0.00923 0.01606 -0.01901
Br17 0.00047 -0.00021 0.00070
Br18 -0.00226 -0.00026 -0.00341
Br19 -0.00073 -0.00135 -0.00055
Br20 0.00099 -0.00041 0.00047
Br21 -0.00017 0.00115 0.00038
Br22 0.00054 0.00020 -0.00065
Br23 -0.00094 0.00023 -0.00035
Br24 0.00056 0.00011 0.00091
Br25 -0.00005 -0.00056 -0.00109
Br26 -0.00076 -0.00035 -0.00005
Br27 0.00062 -0.00043 0.00064
Br28 0.00489 0.00336 0.00050
Br29 0.00077 0.00002 -0.00056
Br30 -0.00030 0.00060 -0.00011

Cu5 moved by 0.01500 0.00002 0.00000
Li1 -0.00002 -0.00014 0.00051
Li2 0.00100 0.00093 0.00017
Li3 0.00036 -0.00006 -0.00043
Li4 0.00033 0.00160 -0.00003
Li5 0.00036 -0.00046 -0.00066
Li6 0.00146 0.00112 -0.00006
Li7 0.00007 -0.00064 0.00021
Na1 0.00055 0.00139 0.00207
Na2 0.00017 -0.00006 0.00035
Na3 0.00165 -0.00140 -0.00120
Na4 0.00205 0.00061 -0.00022
Na5 -0.00097 0.00014 -0.00062
Na6 -0.00088 0.00145 -0.00107
Na7 -0.00103 -0.00019 -0.00227
Na8 0.00059 0.00002 0.00002
Cu1 0.00038 0.00041 0.00064
Cu2 0.00052 -0.00064 -0.00050
Cu3 0.00120 -0.00071 0.00065
Cu4 0.00030 0.00018 0.00068
Cu5 -0.07476 -0.00575 0.00315
Cu6 -0.00128 -0.00009 -0.00060
Cu7 0.00271 0.00022 -0.00239
Cu8 -0.00056 0.00041 -0.00015
Ga1 -0.00009 0.00028 -0.00189
Ga2 -0.00021 -0.00338 0.00226
Ga3 -0.00220 0.00142 0.00118
Ga4 0.00063 -0.00038 0.00351
Ga5 0.00007 0.00016 -0.00099
Ga6 -0.00042 -0.00838 -0.01061
Ga7 0.00057 0.00092 0.00060
Br1 0.00062 0.00058 -0.00085
Br2 -0.00073 -0.00018 0.00051
Br3 -0.00376 -0.00286 -0.00001
Br4 0.00111 0.00010 0.00095
Br5 0.00491 -0.01419 0.01259
Br6 0.00164 0.00126 -0.00004
Br7 0.00109 -0.00009 0.00040
Br8 0.00053 -0.00097 0.00076
Br9 0.02376 0.02359 -0.02173
Br10 -0.00044 -0.00099 0.00010
Br11 0.00154 0.00150 0.00016
Br12 0.00075 0.00102 0.00118
Br13 -0.00143 -0.00145 -0.00072
Br14 0.00064 0.00004 0.00130
Br15 -0.00167 0.00236 -0.00071
Br16 0.00028 -0.00083 -0.00060
Br17 -0.00062 -0.00027 -0.00013
Br18 0.04359 0.00300 0.01560
Br19 -0.00062 -0.00088 0.00043
Br20 0.00035 -0.00138 0.00028
Br21 0.00093 0.00105 -0.00041
Br22 0.00018 0.00038 -0.00100
Br23 -0.00123 -0.00005 -0.00085
Br24 0.00028 0.00038 0.00031
Br25 0.00041 -0.00009 -0.00095
Br26 -0.00221 -0.00099 0.00002
Br27 -0.00078 0.00140 0.00084
Br28 0.00000 -0.00062 0.00072
Br29 0.00111 -0.00064 0.00032
Br30 -0.00281 0.00085 -0.00087

Cu5 moved by -0.01500 -0.00002 0.00000
Li1 -0.00065 -0.00030 -0.00172
Li2 0.00083 0.00104 0.00040
Li3 -0.00029 0.00010 -0.00117
Li4 -0.00009 0.00156 -0.00017
Li5 0.00099 -0.00080 -0.00020
Li6 0.00062 0.00084 -0.00014
Li7 0.00019 -0.00017 0.00044
Na1 -0.00027 -0.00055 -0.00107
Na2 0.00034 0.00004 0.00008
Na3 -0.00226 0.00172 0.00095
Na4 -0.00229 -0.00104 -0.00025
Na5 -0.00037 0.00004 -0.00007
Na6 0.00120 -0.00022 0.00097
Na7 0.00066 -0.00041 0.00167
Na8 0.00016 0.00019 0.00052
Cu1 0.00030 0.00029 0.00059
Cu2 -0.00012 0.00026 -0.00055
Cu3 0.00161 -0.00087 0.00053
Cu4 0.00024 -0.00075 0.00067
Cu5 0.07179 0.00683 -0.00267
Cu6 -0.00155 0.00076 -0.00069
Cu7 -0.00381 -0.00026 0.00354
Cu8 -0.00061 0.00107 -0.00009
Ga1 -0.00043 -0.00071 -0.00205
Ga2 -0.00013 0.00262 -0.00350
Ga3 -0.00513 0.00476 0.00277
Ga4 0.00093 -0.00003 0.00336
Ga5 -0.00058 0.00142 -0.00078
Ga6 0.00100 0.00780 0.00966
Ga7 -0.00065 0.00012 0.00059
Br1 -0.00036 0.00003 -0.00020
Br2 -0.00078 0.00008 0.00067
Br3 -0.00360 -0.00286 0.00020
Br4 0.00129 -0.00063 0.00075
Br5 -0.00016 0.00680 -0.01119
Br6 -0.00036 -0.00023 -0.00127
Br7 0.00137 -0.00046 0.00042
Br8 0.00073 -0.00279 0.00002
Br9 -0.02132 -0.02134 0.02068
Br10 0.00017 -0.00121 0.00126
Br11 0.00157 0.00134 -0.00028
Br12 0.00104 0.00040 0.00015
Br13 -0.00136 -0.00113 -0.00062
Br14 0.00110 0.00082 -0.00144
Br15 -0.00160 0.00102 -0.00165
Br16 0.00079 0.00002 -0.00005
Br17 0.00083 0.00155 0.00020
Br18 -0.04394 -0.00402 -0.02028
Br19 0.00005 0.00001 -0.00023
Br20 0.00025 -0.00113 0.00036
Br21 -0.00094 0.00086 0.00084
Br22 0.00100 -0.00053 -0.00063
Br23 -0.00040 0.00025 -0.00065
Br24 0.00024 0.00012 0.00016
Br25 -0.00016 -0.00097 -0.00079
Br26 0.00025 -0.00032 -0.00008
Br27 0.00085 -0.00037 0.00036
Br28 -0.00089 0.00006 0.00032
Br29 0.00146 -0.00037 0.00044
Br30 0.00121 -0.00033 0.00080

Cu5 moved by -0.00520 0.01407 0.00008
Li1 -0.00080 -0.00017 -0.00372
Li2 0.00103 0.00071 0.00076
Li3 -0.00009 0.00013 -0.00146
Li4 0.00018 0.00176 -0.00027
Li5 0.00087 -0.00120 0.00036
Li6 0.00053 0.00089 -0.00016
Li7 0.00005 0.00033 0.00015
Na1 0.00014 -0.00027 -0.00007
Na2 0.00038 0.00018 0.00005
Na3 -0.00081 -0.00151 0.00023
Na4 0.00056 0.00084 -0.00022
Na5 -0.00052 0.00006 -0.00034
Na6 0.00215 0.00111 -0.00020
Na7 -0.00054 0.00008 -0.00157
Na8 0.00008 -0.00010 0.00058
Cu1 0.00050 0.00011 0.00072
Cu2 0.00032 0.00016 -0.00050
Cu3 0.00134 -0.00058 0.00066
Cu4 0.00038 -0.00028 0.00056
Cu5 0.01999 -0.03979 0.02279
Cu6 -0.00174 0.00121 -0.00065
Cu7 -0.00146 -0.00017 0.00122
Cu8 -0.00083 0.00128 -0.00024
Ga1 -0.00022 0.00016 -0.00212
Ga2 -0.00044 0.00063 -0.00155
Ga3 -0.00601 0.00677 0.00315
Ga4 0.00128 0.00101 0.00332
Ga5 -0.00106 0.00328 -0.00052
Ga6 -0.00131 0.01359 0.01487
Ga7 -0.00024 0.00018 0.00052
Br1 -0.00043 -0.00024 0.00028
Br2 -0.00080 0.00012 0.00079
Br3 -0.00364 -0.00304 0.00033
Br4 0.00115 -0.00106 0.00085
Br5 -0.00907 0.01577 -0.02171
Br6 -0.00090 0.00004 -0.00046
Br7 0.00099 -0.00067 0.00043
Br8 0.00220 -0.00468 -0.00101
Br9 0.01302 0.01019 -0.00701
Br10 -0.00002 -0.00122 0.00105
Br11 0.00173 0.00122 -0.00059
Br12 0.00100 0.00089 0.00070
Br13 -0.00149 -0.00141 -0.00066
Br14 0.00127 0.00124 -0.00082
Br15 -0.00094 -0.00078 -0.00280
Br16 0.00063 -0.00062 -0.00032
Br17 0.00020 0.00090 -0.00008
Br18 -0.01918 -0.00364 -0.00816
Br19 -0.00034 -0.00080 0.00066
Br20 0.00012 -0.00121 0.00024
Br21 -0.00014 0.00121 0.00071
Br22 0.00141 -0.00139 0.00010
Br23 -0.00023 0.00050 -0.00033
Br24 0.00029 0.00007 0.00024
Br25 -0.00012 -0.00072 -0.00042
Br26 -0.00042 -0.00035 -0.00012
Br27 0.00007 0.00028 0.00048
Br28 -0.00047 -0.00087 0.00061
Br29 0.00142 -0.00027 0.00013
Br30 -0.00107 0.00020 0.00046

Cu5 moved by 0.00520 -0.01407 -0.00008
Li1 0.00014 -0.00026 0.00254
Li2 0.00081 0.00127 -0.00020
Li3 0.00016 -0.00009 -0.00013
Li4 0.00007 0.00139 0.00007
Li5 0.00048 -0.00006 -0.00120
Li6 0.00155 0.00108 -0.00004
Li7 0.00021 -0.00115 0.00051
Na1 0.00014 0.00112 0.00107
Na2 0.00013 -0.00020 0.00038
Na3 0.00020 0.00183 -0.00050
Na4 -0.00080 -0.00128 -0.00025
Na5 -0.00082 0.00012 -0.00034
Na6 -0.00186 0.00011 0.00010
Na7 0.00017 -0.00070 0.00097
Na8 0.00068 0.00032 -0.00003
Cu1 0.00017 0.00059 0.00051
Cu2 0.00008 -0.00054 -0.00055
Cu3 0.00146 -0.00099 0.00053
Cu4 0.00016 -0.00028 0.00078
Cu5 -0.01919 0.03889 -0.01733
Cu6 -0.00107 -0.00055 -0.00067
Cu7 0.00035 0.00013 -0.00010
Cu8 -0.00035 0.00019 0.00000
Ga1 -0.00031 -0.00059 -0.00182
Ga2 0.00010 -0.00141 0.00033
Ga3 -0.00125 -0.00068 0.00075
Ga4 0.00026 -0.00144 0.00356
Ga5 0.00051 -0.00164 -0.00125
Ga6 0.00221 -0.01466 -0.01662
Ga7 0.00017 0.00087 0.00067
Br1 0.00070 0.00086 -0.00134
Br2 -0.00071 -0.00023 0.00039
Br3 -0.00373 -0.00268 -0.00015
Br4 0.00126 0.00054 0.00085
Br5 0.01283 -0.02197 0.02162
Br6 0.00221 0.00099 -0.00089
Br7 0.00147 0.00012 0.00039
Br8 -0.00089 0.00080 0.00178
Br9 -0.00977 -0.00653 0.00473
Br10 -0.00026 -0.00098 0.00031
Br11 0.00137 0.00161 0.00049
Br12 0.00079 0.00054 0.00063
Br13 -0.00129 -0.00116 -0.00068
Br14 0.00047 -0.00038 0.00069
Br15 -0.00235 0.00422 0.00047
Br16 0.00044 -0.00018 -0.00033
Br17 0.00000 0.00037 0.00015
Br18 0.01490 0.00273 0.00208
Br19 -0.00024 -0.00007 -0.00046
Br20 0.00048 -0.00131 0.00038
Br21 0.00013 0.00069 -0.00029
Br22 -0.00024 0.00127 -0.00173
Br23 -0.00140 -0.00030 -0.00118
Br24 0.00023 0.00043 0.00023
Br25 0.00039 -0.00042 -0.00129
Br26 -0.00157 -0.00098 0.00007
Br27 -0.00001 0.00076 0.00071
Br28 -0.00041 0.00031 0.00043
Br29 0.00116 -0.00074 0.00065
Br30 -0.00053 0.00032 -0.00053

Cu5 moved by -0.00155 -0.00653 0.01341
Li1 0.00007 -0.00026 0.00250
Li2 0.00077 0.00120 0.00053
Li3 0.00003 0.00000 0.00003
Li4 0.00003 0.00139 0.00024
Li5 0.00067 -0.00020 -0.00017
Li6 0.00132 0.00090 0.00000
Li7 -0.00005 -0.00075 0.00076
Na1 0.00028 0.00087 0.00069
Na2 0.00020 -0.00016 0.00060
Na3 -0.00173 0.00248 0.00044
Na4 -0.00230 -0.00189 -0.00008
Na5 -0.00081 0.00009 0.00005
Na6 -0.00202 -0.00044 0.00009
Na7 0.00028 -0.00089 0.00236
Na8 0.00036 0.00028 0.00014
Cu1 0.00031 0.00065 0.00078
Cu2 -0.00008 -0.00047 -0.00070
Cu3 0.00153 -0.00108 0.00024
Cu4 0.00028 -0.00034 0.00081
Cu5 0.01505 0.04010 -0.05684
Cu6 -0.00099 -0.00049 -0.00125
Cu7 0.00000 0.00020 -0.00088
Cu8 -0.00052 0.00031 -0.00035
Ga1 -0.00044 -0.00107 -0.00134
Ga2 0.00023 -0.00100 -0.00039
Ga3 -0.00033 -0.00177 -0.00074
Ga4 0.00115 -0.00039 0.00351
Ga5 -0.00121 0.00172 -0.00089
Ga6 -0.00304 0.00984 0.00641
Ga7 0.00015 0.00117 0.00056
Br1 0.00061 0.00088 -0.00153
Br2 -0.00088 -0.00005 -0.00033
Br3 -0.00390 -0.00280 -0.00040
Br4 0.00127 0.00053 0.00099
Br5 0.01650 -0.02497 0.02774
Br6 -0.00014 0.00027 -0.00053
Br7 0.00145 -0.00001 0.00041
Br8 0.00116 -0.00357 0.00046
Br9 -0.03010 -0.02331 0.02217
Br10 -0.00022 -0.00093 0.00018
Br11 0.00160 0.00132 0.00008
Br12 0.00111 0.00035 -0.00030
Br13 -0.00134 -0.00114 -0.00053
Br14 0.00131 0.00049 0.00009
Br15 -0.00124 0.00075 -0.00173
Br16 0.00037 0.00035 0.00019
Br17 -0.00024 0.00058 0.00022
Br18 0.00486 0.00176 -0.00186
Br19 -0.00012 0.00018 -0.00086
Br20 0.00028 -0.00146 0.00008
Br21 -0.00047 0.00082 -0.00043
Br22 -0.00032 0.00130 -0.00149
Br23 -0.00127 -0.00024 -0.00134
Br24 0.00032 0.00029 0.00003
Br25 0.00017 -0.00102 -0.00040
Br26 -0.00124 -0.00114 0.00030
Br27 0.00012 0.00095 0.00114
Br28 -0.00042 0.00063 0.00020
Br29 0.00136 -0.00087 0.00077
Br30 0.00017 0.00008 -0.00054

Cu5 moved by 0.00155 0.00653 -0.01341
Li1 -0.00073 -0.00017 -0.00367
Li2 0.00107 0.00077 0.00004
Li3 0.00003 0.00004 -0.00162
Li4 0.00022 0.00176 -0.00044
Li5 0.00067 -0.00106 -0.00069
Li6 0.00077 0.00107 -0.00020
Li7 0.00031 -0.00008 -0.00010
Na1 0.00000 -0.00001 0.00032
Na2 0.00031 0.00014 -0.00017
Na3 0.00114 -0.00217 -0.00071
Na4 0.00208 0.00146 -0.00038
Na5 -0.00054 0.00009 -0.00074
Na6 0.00233 0.00168 -0.00020
Na7 -0.00066 0.00028 -0.00296
Na8 0.00039 -0.00006 0.00040
Cu1 0.00036 0.00006 0.00044
Cu2 0.00047 0.00008 -0.00036
Cu3 0.00127 -0.00049 0.00094
Cu4 0.00026 -0.00022 0.00053
Cu5 -0.01072 -0.04061 0.06100
Cu6 -0.00182 0.00115 -0.00005
Cu7 -0.00110 -0.00025 0.00197
Cu8 -0.00065 0.00116 0.00011
Ga1 -0.00009 0.00065 -0.00260
Ga2 -0.00058 0.00019 -0.00082
Ga3 -0.00696 0.00790 0.00467
Ga4 0.00041 -0.00004 0.00337
Ga5 0.00070 -0.00014 -0.00088
Ga6 0.00369 -0.01059 -0.00736
Ga7 -0.00022 -0.00012 0.00063
Br1 -0.00033 -0.00026 0.00047
Br2 -0.00064 -0.00005 0.00151
Br3 -0.00347 -0.00292 0.00058
Br4 0.00113 -0.00105 0.00071
Br5 -0.01341 0.01969 -0.02837
Br6 0.00148 0.00078 -0.00077
Br7 0.00101 -0.00054 0.00041
Br8 0.00010 -0.00021 0.00034
Br9 0.03115 0.02524 -0.02316
Br10 -0.00007 -0.00126 0.00117
Br11 0.00150 0.00152 -0.00019
Br12 0.00068 0.00107 0.00163
Br13 -0.00145 -0.00143 -0.00082
Br14 0.00045 0.00038 -0.00024
Br15 -0.00204 0.00266 -0.00063
Br16 0.00070 -0.00115 -0.00085
Br17 0.00044 0.00070 -0.00015
Br18 -0.00958 -0.00278 -0.00450
Br19 -0.00046 -0.00106 0.00105
Br20 0.00032 -0.00105 0.00056
Br21 0.00048 0.00108 0.00085
Br22 0.00149 -0.00142 -0.00015
Br23 -0.00037 0.00043 -0.00016
Br24 0.00020 0.00021 0.00044
Br25 0.00008 -0.00006 -0.00133
Br26 -0.00076 -0.00019 -0.00035
Br27 -0.00006 0.00009 0.00006
Br28 -0.00047 -0.00119 0.00084
Br29 0.00122 -0.00014 0.00000
Br30 -0.00179 0.00045 0.00046

Cu6 moved by 0.01500 0.00002 0.00000
Li1 -0.00029 -0.00027 -0.00097
Li2 0.00058 0.00085 0.00004
Li3 -0.00009 0.00000 -0.00111
Li4 0.00038 0.00173 -0.00026
Li5 0.00089 -0.00085 -0.00056
Li6 0.00085 0.00112 0.00015
Li7 0.00038 -0.00037 0.00040
Na1 0.00013 0.00071 0.00019
Na2 0.00028 -0.00009 0.00037
Na3 -0.00053 0.00032 -0.00032
Na4 -0.00014 -0.00030 -0.00021
Na5 -0.00089 0.00039 -0.00043
Na6 0.00064 0.00100 0.00025
Na7 -0.00008 -0.00049 -0.00029
Na8 0.00057 0.00005 0.00064
Cu1 0.00033 0.00033 0.00052
Cu2 0.00026 -0.00039 -0.00059
Cu3 0.02624 -0.00210 0.02374
Cu4 0.00043 -0.00080 0.00056
Cu5 0.00038 -0.00038 0.00176
Cu6 -0.09187 -0.01215 -0.03229
Cu7 -0.00042 0.00016 0.00058
Cu8 0.00013 0.00115 -0.00036
Ga1 -0.00004 -0.00017 -0.00255
Ga2 -0.00005 -0.00037 -0.00027
Ga3 0.00318 -0.00507 -0.00751
Ga4 0.00006 -0.00099 0.00416
Ga5 0.02532 -0.01233 0.02437
Ga6 -0.00018 0.00015 -0.00121
Ga7 0.02716 0.02738 -0.00488
Br1 -0.00006 0.00029 -0.00042
Br2 -0.00064 -0.00010 0.00099
Br3 -0.00354 -0.00291 0.00050
Br4 0.00323 -0.00048 -0.00070
Br5 0.00068 -0.00158 0.00157
Br6 0.00085 0.00092 -0.00069
Br7 0.00181 -0.00022 0.00131
Br8 0.00013 -0.00078 0.00235
Br9 0.00181 0.00187 -0.00127
Br10 -0.00008 -0.00116 0.00062
Br11 0.00119 0.00194 -0.00354
Br12 0.00088 0.00072 0.00081
Br13 -0.00136 -0.00177 -0.00111
Br14 0.00064 0.00016 -0.00023
Br15 -0.00149 0.00198 -0.00114
Br16 0.00306 -0.00163 -0.00028
Br17 -0.00490 -0.00076 0.00096
Br18 -0.00232 -0.00069 -0.00324
Br19 -0.00041 -0.00012 0.00038
Br20 0.00014 -0.00122 0.00048
Br21 0.00005 0.00088 0.00021
Br22 0.00085 -0.00049 0.00119
Br23 -0.00084 0.00014 -0.00077
Br24 0.00019 0.00040 0.00013
Br25 0.00439 0.00949 -0.00292
Br26 0.00072 -0.00383 -0.00138
Br27 0.00031 0.00042 0.00051
Br28 -0.00024 -0.00017 0.00100
Br29 0.00220 0.00031 0.00070
Br30 -0.00089 0.00021 0.00001

Cu6 moved by -0.01500 -0.00002 0.00000
Li1 -0.00037 -0.00017 -0.00024
Li2 0.00127 0.00112 0.00053
Li3 0.00016 0.00004 -0.00049
Li4 -0.00013 0.00143 0.00006
Li5 0.00045 -0.00040 -0.00030
Li6 0.00123 0.00085 -0.00035
Li7 -0.00012 -0.00044 0.00025
Na1 0.00013 0.00014 0.00081
Na2 0.00023 0.00006 0.00005
Na3 -0.00006 -0.00001 0.00005
Na4 -0.00011 -0.00015 -0.00026
Na5 -0.00045 -0.00022 -0.00025
Na6 -0.00032 0.00022 -0.00034
Na7 -0.00029 -0.00011 -0.00031
Na8 0.00018 0.00016 -0.00010
Cu1 0.00035 0.00037 0.00070
Cu2 0.00014 0.00000 -0.00047
Cu3 -0.02478 0.00058 -0.02406
Cu4 0.00009 0.00024 0.00079
Cu5 0.00011 0.00024 0.00112
Cu6 0.09117 0.01527 0.03139
Cu7 -0.00070 -0.00021 0.00053
Cu8 -0.00132 0.00031 0.00012
Ga1 -0.00050 -0.00027 -0.00140
Ga2 -0.00030 -0.00042 -0.00095
Ga3 -0.01039 0.01082 0.01106
Ga4 0.00150 0.00057 0.00273
Ga5 -0.02507 0.01342 -0.02477
Ga6 0.00073 -0.00051 0.00050
Ga7 -0.02890 -0.02791 0.00621
Br1 0.00031 0.00033 -0.00063
Br2 -0.00088 -0.00001 0.00019
Br3 -0.00382 -0.00282 -0.00031
Br4 -0.00076 -0.00006 0.00237
Br5 0.00379 -0.00582 -0.00001
Br6 0.00046 0.00010 -0.00062
Br7 0.00077 -0.00029 -0.00046
Br8 0.00120 -0.00315 -0.00155
Br9 0.00152 0.00165 -0.00103
Br10 -0.00019 -0.00103 0.00074
Br11 0.00192 0.00089 0.00345
Br12 0.00090 0.00069 0.00052
Br13 -0.00147 -0.00084 -0.00030
Br14 0.00111 0.00071 0.00010
Br15 -0.00177 0.00138 -0.00124
Br16 -0.00202 0.00086 -0.00037
Br17 0.00505 0.00201 -0.00088
Br18 -0.00207 -0.00041 -0.00289
Br19 -0.00016 -0.00074 -0.00018
Br20 0.00046 -0.00129 0.00015
Br21 -0.00005 0.00102 0.00021
Br22 0.00034 0.00033 -0.00278
Br23 -0.00079 0.00006 -0.00073
Br24 0.00032 0.00010 0.00035
Br25 -0.00429 -0.01046 0.00118
Br26 -0.00267 0.00249 0.00132
Br27 -0.00024 0.00062 0.00069
Br28 -0.00064 -0.00040 0.00003
Br29 0.00042 -0.00130 0.00006
Br30 -0.00073 0.00033 -0.00009

Cu6 moved by -0.00520 0.01407 0.00008
Li1 -0.00048 -0.00002 -0.00004
Li2 0.00139 0.00128 0.00016
Li3 0.00041 -0.00010 -0.00004
Li4 -0.00015 0.00137 -0.00028
Li5 0.00032 -0.00011 -0.00036
Li6 0.00150 0.00104 -0.00015
Li7 -0.00025 -0.00072 0.00030
Na1 0.00008 0.00062 0.00049
Na2 0.00026 0.00001 0.00021
Na3 -0.00004 0.00021 -0.00008
Na4 -0.00016 -0.00065 -0.00001
Na5 -0.00033 -0.00035 -0.00014
Na6 -0.00035 0.00038 0.00007
Na7 -0.00051 -0.00002 -0.00010
Na8 0.00027 0.00027 -0.00044
Cu1 0.00018 0.00043 0.00054
Cu2 0.00040 -0.00061 -0.00059
Cu3 -0.00765 -0.00247 -0.00741
Cu4 -0.00002 -0.00007 0.00064
Cu5 -0.00020 0.00077 0.00077
Cu6 0.01653 -0.07495 0.02209
Cu7 -0.00070 0.00018 0.00048
Cu8 0.00225 -0.00033 -0.00113
Ga1 -0.00178 -0.00100 -0.00174
Ga2 0.00086 0.00092 0.00103
Ga3 -0.01813 0.01770 0.02086
Ga4 0.00022 -0.00078 0.00143
Ga5 -0.02121 0.01126 -0.02098
Ga6 -0.00124 0.00245 -0.00221
Ga7 0.01413 0.01351 -0.00113
Br1 0.00049 0.00033 -0.00078
Br2 -0.00059 0.00001 0.00049
Br3 -0.00383 -0.00264 -0.00026
Br4 0.00159 0.00163 0.00171
Br5 0.00597 -0.00908 -0.00067
Br6 0.00084 0.00099 -0.00046
Br7 0.00464 0.00179 0.00002
Br8 -0.00009 -0.00300 -0.00170
Br9 0.00173 0.00137 -0.00105
Br10 -0.00046 -0.00091 0.00029
Br11 0.00182 0.00064 0.00459
Br12 0.00094 0.00072 0.00053
Br13 -0.00057 -0.00033 0.00016
Br14 0.00083 0.00046 0.00028
Br15 -0.00123 0.00132 -0.00032
Br16 -0.00166 0.00108 -0.00033
Br17 -0.00105 0.00030 0.00031
Br18 -0.00214 -0.00112 -0.00294
Br19 0.00006 -0.00062 -0.00014
Br20 0.00056 -0.00134 0.00027
Br21 0.00027 0.00045 -0.00012
Br22 -0.00009 0.00083 -0.00529
Br23 -0.00086 -0.00005 -0.00075
Br24 0.00030 0.00027 0.00031
Br25 0.00757 0.03401 -0.00579
Br26 -0.00043 0.00135 0.00080
Br27 -0.00103 0.00039 0.00090
Br28 -0.00016 0.00031 0.00005
Br29 0.00228 0.00067 -0.00230
Br30 -0.00133 -0.00001 -0.00016

Cu6 moved by 0.00520 -0.01407 -0.00008
Li1 -0.00018 -0.00042 -0.00117
Li2 0.00046 0.00069 0.00042
Li3 -0.00036 0.00015 -0.00157
Li4 0.00039 0.00178 0.00009
Li5 0.00102 -0.00115 -0.00051
Li6 0.00058 0.00092 -0.00005
Li7 0.00052 -0.00009 0.00035
Na1 0.00018 0.00023 0.00051
Na2 0.00024 -0.00003 0.00021
Na3 -0.00055 0.00011 -0.00018
Na4 -0.00008 0.00021 -0.00046
Na5 -0.00101 0.00051 -0.00055
Na6 0.00066 0.00083 -0.00017
Na7 0.00014 -0.00057 -0.00050
Na8 0.00047 -0.00006 0.00098
Cu1 0.00049 0.00026 0.00068
Cu2 -0.00001 0.00024 -0.00047
Cu3 0.01042 0.00079 0.00851
Cu4 0.00056 -0.00050 0.00071
Cu5 0.00069 -0.00091 0.00210
Cu6 -0.02111 0.07460 -0.02245
Cu7 -0.00040 -0.00022 0.00063
Cu8 -0.00341 0.00180 0.00088
Ga1 0.00125 0.00056 -0.00219
Ga2 -0.00121 -0.00170 -0.00227
Ga3 0.01163 -0.01254 -0.01816
Ga4 0.00135 0.00039 0.00543
Ga5 0.02119 -0.00960 0.01996
Ga6 0.00181 -0.00284 0.00154
Ga7 -0.01466 -0.01251 0.00237
Br1 -0.00023 0.00029 -0.00028
Br2 -0.00093 -0.00011 0.00068
Br3 -0.00354 -0.00308 0.00043
Br4 0.00080 -0.00217 -0.00001
Br5 -0.00151 0.00171 0.00222
Br6 0.00047 0.00003 -0.00085
Br7 -0.00217 -0.00233 0.00080
Br8 0.00149 -0.00099 0.00251
Br9 0.00160 0.00214 -0.00124
Br10 0.00019 -0.00127 0.00107
Br11 0.00130 0.00220 -0.00464
Br12 0.00084 0.00069 0.00080
Br13 -0.00220 -0.00224 -0.00148
Br14 0.00093 0.00042 -0.00041
Br15 -0.00203 0.00204 -0.00206
Br16 0.00274 -0.00190 -0.00032
Br17 0.00128 0.00099 -0.00025
Br18 -0.00226 0.00002 -0.00319
Br19 -0.00064 -0.00025 0.00034
Br20 0.00005 -0.00117 0.00036
Br21 -0.00027 0.00145 0.00054
Br22 0.00129 -0.00098 0.00373
Br23 -0.00077 0.00025 -0.00076
Br24 0.00021 0.00022 0.00017
Br25 -0.00650 -0.03276 0.00349
Br26 -0.00159 -0.00274 -0.00086
Br27 0.00110 0.00064 0.00030
Br28 -0.00073 -0.00088 0.00099
Br29 0.00030 -0.00167 0.00306
Br30 -0.00028 0.00054 0.00008

Cu6 moved by -0.00155 -0.00653 0.01341
Li1 -0.00032 -0.00026 -0.00031
Li2 0.00031 0.00059 0.00021
Li3 -0.00006 0.00022 -0.00080
Li4 0.00036 0.00172 0.00042
Li5 0.00093 -0.00112 0.00000
Li6 0.00105 0.00092 -0.00007
Li7 0.00003 -0.00026 0.00041
Na1 0.00049 0.00026 0.00065
Na2 0.00031 0.00013 0.00015
Na3 -0.00080 0.00009 -0.00012
Na4 -0.00002 0.00034 -0.00051
Na5 -0.00073 0.00032 0.00007
Na6 -0.00003 0.00042 -0.00016
Na7 -0.00026 0.00004 -0.00032
Na8 0.00045 -0.00004 0.00089
Cu1 0.00041 0.00027 0.00082
Cu2 -0.00012 0.00010 -0.00046
Cu3 0.01925 -0.00013 0.01565
Cu4 0.00049 -0.00038 0.00044
Cu5 0.00045 -0.00035 0.00107
Cu6 -0.01493 0.04977 -0.06914
Cu7 -0.00044 -0.00016 0.00068
Cu8 -0.00276 0.00093 0.00056
Ga1 -0.00053 -0.00080 -0.00145
Ga2 -0.00069 -0.00098 -0.00242
Ga3 -0.00912 0.00982 0.01030
Ga4 0.00157 0.00024 0.00509
Ga5 0.03003 -0.01544 0.03183
Ga6 0.00122 -0.00175 0.00115
Ga7 -0.01583 -0.01492 0.00355
Br1 0.00022 0.00026 -0.00072
Br2 -0.00080 0.00012 0.00016
Br3 -0.00375 -0.00293 0.00044
Br4 -0.00014 -0.00057 0.00131
Br5 0.00276 -0.00422 0.00051
Br6 0.00026 0.00046 -0.00098
Br7 -0.00291 -0.00317 0.00050
Br8 -0.00076 0.00364 0.00163
Br9 0.00162 0.00197 -0.00090
Br10 -0.00009 -0.00138 0.00093
Br11 0.00159 0.00221 -0.00464
Br12 0.00111 0.00079 0.00052
Br13 -0.00066 -0.00144 0.00022
Br14 0.00100 0.00047 -0.00042
Br15 -0.00142 0.00214 -0.00212
Br16 0.00146 -0.00102 -0.00004
Br17 0.00238 0.00145 -0.00043
Br18 -0.00226 -0.00024 -0.00279
Br19 -0.00033 -0.00062 -0.00015
Br20 0.00006 -0.00112 0.00013
Br21 -0.00044 0.00145 0.00034
Br22 0.00064 0.00001 -0.00134
Br23 -0.00093 0.00011 -0.00094
Br24 0.00028 0.00021 0.00006
Br25 -0.00637 -0.02441 0.00362
Br26 -0.00223 0.00006 0.00017
Br27 0.00058 0.00075 0.00049
Br28 -0.00059 -0.00068 0.00000
Br29 -0.00061 -0.00417 0.00618
Br30 -0.00041 0.00031 -0.00002

Cu6 moved by 0.00155 0.00653 -0.01341
Li1 -0.00034 -0.00018 -0.00089
Li2 0.00155 0.00139 0.00036
Li3 0.00013 -0.00018 -0.00080
Li4 -0.00013 0.00142 -0.00062
Li5 0.00040 -0.00013 -0.00086
Li6 0.00103 0.00104 -0.00013
Li7 0.00022 -0.00056 0.00025
Na1 -0.00023 0.00060 0.00035
Na2 0.00019 -0.00016 0.00026
Na3 0.00021 0.00023 -0.00014
Na4 -0.00022 -0.00078 0.00004
Na5 -0.00060 -0.00016 -0.00076
Na6 0.00033 0.00080 0.00007
Na7 -0.00012 -0.00064 -0.00028
Na8 0.00029 0.00026 -0.00036
Cu1 0.00027 0.00043 0.00040
Cu2 0.00050 -0.00048 -0.00061
Cu3 -0.01726 -0.00150 -0.01486
Cu4 0.00004 -0.00019 0.00090
Cu5 0.00003 0.00021 0.00180
Cu6 0.01125 -0.04909 0.06693
Cu7 -0.00068 0.00012 0.00043
Cu8 0.00158 0.00055 -0.00080
Ga1 -0.00001 0.00036 -0.00248
Ga2 0.00034 0.00020 0.00119
Ga3 0.00195 -0.00391 -0.00646
Ga4 0.00001 -0.00064 0.00176
Ga5 -0.02896 0.01657 -0.03213
Ga6 -0.00064 0.00139 -0.00183
Ga7 0.01514 0.01557 -0.00254
Br1 0.00005 0.00036 -0.00034
Br2 -0.00072 -0.00022 0.00101
Br3 -0.00362 -0.00280 -0.00024
Br4 0.00258 0.00003 0.00039
Br5 0.00173 -0.00321 0.00105
Br6 0.00106 0.00052 -0.00033
Br7 0.00540 0.00263 0.00031
Br8 0.00212 -0.00757 -0.00090
Br9 0.00171 0.00155 -0.00140
Br10 -0.00019 -0.00080 0.00043
Br11 0.00154 0.00060 0.00468
Br12 0.00067 0.00063 0.00081
Br13 -0.00212 -0.00114 -0.00156
Br14 0.00075 0.00041 0.00029
Br15 -0.00188 0.00119 -0.00023
Br16 -0.00036 0.00019 -0.00061
Br17 -0.00218 -0.00017 0.00049
Br18 -0.00213 -0.00086 -0.00334
Br19 -0.00024 -0.00025 0.00034
Br20 0.00055 -0.00139 0.00050
Br21 0.00044 0.00044 0.00008
Br22 0.00054 -0.00016 -0.00032
Br23 -0.00069 0.00009 -0.00056
Br24 0.00024 0.00028 0.00042
Br25 0.00701 0.02476 -0.00540
Br26 0.00027 -0.00138 -0.00022
Br27 -0.00050 0.00029 0.00071
Br28 -0.00029 0.00010 0.00101
Br29 0.00316 0.00312 -0.00535
Br30 -0.00121 0.00023 -0.00006

Cu7 moved by 0.01500 0.00002 0.00000
Li1 -0.00014 -0.00024 -0.00059
Li2 0.00103 0.00101 0.00046
Li3 -0.00009 -0.00011 -0.00080
Li4 -0.00003 0.00168 -0.00006
Li5 0.00080 -0.00083 -0.00061
Li6 -0.00016 0.00053 -0.00125
Li7 0.00011 -0.00050 0.00007
Na1 -0.00066 -0.00023 -0.00020
Na2 0.00021 -0.00020 -0.00018
Na3 0.00052 -0.00026 0.00115
Na4 0.00027 -0.00037 0.00053
Na5 -0.00021 -0.00006 0.00055
Na6 0.00082 -0.00109 0.00018
Na7 0.00007 -0.00019 -0.00028
Na8 -0.00034 0.00078 -0.00053
Cu1 0.00045 0.00031 0.00058
Cu2 0.00114 -0.00185 -0.00139
Cu3 0.00139 -0.00101 0.00028
Cu4 0.00035 -0.00057 0.00086
Cu5 0.00349 0.00017 0.00256
Cu6 -0.00127 0.00023 -0.00056
Cu7 -0.05520 -0.00407 0.01021
Cu8 -0.00197 -0.00042 -0.00024
Ga1 -0.00008 0.00008 -0.00172
Ga2 -0.00114 0.00175 -0.00214
Ga3 -0.00208 0.00362 0.00108
Ga4 0.00088 0.00022 0.00322
Ga5 0.00001 0.00045 -0.00040
Ga6 0.00126 0.00120 0.00030
Ga7 -0.00298 0.00561 0.00324
Br1 -0.00018 0.00061 -0.00043
Br2 -0.00099 -0.00014 0.00027
Br3 -0.00360 -0.00284 0.00026
Br4 0.00081 0.00011 0.00114
Br5 0.00125 -0.00337 0.00069
Br6 -0.00039 -0.00013 -0.00114
Br7 0.00133 -0.00036 0.00014
Br8 0.00020 -0.00148 0.00031
Br9 0.00056 0.00162 -0.00127
Br10 0.00037 -0.00087 0.00083
Br11 0.00156 0.00128 -0.00071
Br12 0.00078 0.00077 0.00067
Br13 -0.00107 -0.00135 -0.00028
Br14 0.00252 -0.00172 0.01188
Br15 -0.00145 0.00116 -0.00119
Br16 0.00001 0.00001 -0.00059
Br17 0.00086 0.00045 -0.00019
Br18 0.02465 -0.00130 -0.03077
Br19 -0.00031 -0.00050 0.00007
Br20 0.00028 -0.00114 0.00038
Br21 -0.00029 0.00084 0.00149
Br22 0.00057 -0.00002 -0.00051
Br23 -0.00068 0.00013 -0.00039
Br24 0.00013 0.00051 0.00087
Br25 0.00024 -0.00123 -0.00078
Br26 0.02065 0.01155 0.00362
Br27 0.00502 -0.00739 0.00129
Br28 -0.00077 -0.00054 0.00045
Br29 0.00142 -0.00079 -0.00013
Br30 0.00002 0.00049 -0.00037

Cu7 moved by -0.01500 -0.00002 0.00000
Li1 -0.00053 -0.00019 -0.00061
Li2 0.00080 0.00096 0.00012
Li3 0.00016 0.00015 -0.00080
Li4 0.00027 0.00147 -0.00014
Li5 0.00055 -0.00043 -0.00024
Li6 0.00225 0.00145 0.00104
Li7 0.00014 -0.00031 0.00059
Na1 0.00093 0.00109 0.00120
Na2 0.00030 0.00018 0.00060
Na3 -0.00112 0.00057 -0.00141
Na4 -0.00051 -0.00007 -0.00099
Na5 -0.00114 0.00023 -0.00125
Na6 -0.00053 0.00232 -0.00028
Na7 -0.00044 -0.00042 -0.00031
Na8 0.00109 -0.00058 0.00105
Cu1 0.00023 0.00039 0.00065
Cu2 -0.00074 0.00147 0.00033
Cu3 0.00142 -0.00057 0.00090
Cu4 0.00019 0.00000 0.00048
Cu5 -0.00302 -0.00030 0.00034
Cu6 -0.00155 0.00044 -0.00074
Cu7 0.05444 0.00302 -0.01130
Cu8 0.00077 0.00188 -0.00001
Ga1 -0.00044 -0.00051 -0.00223
Ga2 0.00078 -0.00252 0.00090
Ga3 -0.00524 0.00253 0.00286
Ga4 0.00068 -0.00063 0.00366
Ga5 -0.00053 0.00114 -0.00138
Ga6 -0.00072 -0.00154 -0.00099
Ga7 0.00290 -0.00457 -0.00206
Br1 0.00045 0.00001 -0.00062
Br2 -0.00053 0.00004 0.00091
Br3 -0.00377 -0.00289 -0.00008
Br4 0.00160 -0.00063 0.00057
Br5 0.00325 -0.00408 0.00086
Br6 0.00168 0.00115 -0.00018
Br7 0.00113 -0.00019 0.00068
Br8 0.00108 -0.00234 0.00046
Br9 0.00273 0.00189 -0.00102
Br10 -0.00065 -0.00133 0.00053
Br11 0.00155 0.00156 0.00060
Br12 0.00102 0.00065 0.00066
Br13 -0.00172 -0.00123 -0.00107
Br14 -0.00060 0.00258 -0.01223
Br15 -0.00180 0.00219 -0.00119
Br16 0.00105 -0.00081 -0.00006
Br17 -0.00067 0.00085 0.00026
Br18 -0.03093 0.00010 0.02664
Br19 -0.00027 -0.00037 0.00012
Br20 0.00032 -0.00137 0.00026
Br21 0.00029 0.00106 -0.00107
Br22 0.00061 -0.00012 -0.00112
Br23 -0.00095 0.00007 -0.00111
Br24 0.00039 -0.00001 -0.00039
Br25 0.00001 0.00014 -0.00095
Br26 -0.02119 -0.01143 -0.00321
Br27 -0.00493 0.00807 -0.00014
Br28 -0.00013 -0.00002 0.00060
Br29 0.00115 -0.00021 0.00090
Br30 -0.00163 0.00004 0.00029

Cu7 moved by -0.00520 0.01407 0.00008
Li1 -0.00043 -0.00018 -0.00073
Li2 0.00093 0.00082 0.00056
Li3 0.00007 0.00019 -0.00094
Li4 0.00023 0.00154 -0.00026
Li5 0.00072 -0.00071 -0.00002
Li6 0.00163 0.00149 -0.00092
Li7 0.00040 -0.00007 0.00062
Na1 0.00022 0.00045 0.00098
Na2 0.00008 0.00035 0.00029
Na3 -0.00010 -0.00034 0.00070
Na4 -0.00108 0.00005 -0.00214
Na5 -0.00097 0.00048 -0.00108
Na6 -0.00112 0.00225 -0.00036
Na7 -0.00026 -0.00031 -0.00031
Na8 0.00101 -0.00092 0.00245
Cu1 0.00030 0.00016 0.00072
Cu2 -0.00195 0.00466 0.00127
Cu3 0.00094 -0.00024 0.00095
Cu4 0.00034 0.00028 0.00035
Cu5 -0.00067 -0.00022 0.00127
Cu6 -0.00129 0.00064 -0.00068
Cu7 0.01460 -0.02579 -0.00178
Cu8 0.00167 0.00354 0.00005
Ga1 -0.00043 -0.00015 -0.00216
Ga2 0.00074 -0.00155 -0.00037
Ga3 -0.00210 0.00441 0.00142
Ga4 0.00098 0.00021 0.00346
Ga5 0.00002 0.00133 -0.00103
Ga6 -0.00037 -0.00165 -0.00070
Ga7 -0.00033 0.00356 0.00171
Br1 0.00029 -0.00003 -0.00053
Br2 -0.00046 -0.00003 0.00093
Br3 -0.00375 -0.00296 0.00003
Br4 0.00015 -0.00209 0.00076
Br5 0.00234 -0.00402 0.00085
Br6 0.00141 0.00066 -0.00039
Br7 0.00092 -0.00070 0.00084
Br8 0.00062 -0.00209 0.00032
Br9 0.00246 0.00226 -0.00130
Br10 -0.00036 -0.00125 0.00077
Br11 0.00143 0.00158 0.00029
Br12 0.00085 0.00070 0.00050
Br13 -0.00133 -0.00207 -0.00066
Br14 -0.00128 0.00067 -0.00764
Br15 -0.00241 0.00181 -0.00143
Br16 0.00253 -0.00212 0.00023
Br17 0.00001 0.00058 0.00007
Br18 -0.01032 -0.00135 0.00499
Br19 -0.00025 -0.00044 0.00016
Br20 0.00036 -0.00122 0.00024
Br21 0.00005 0.00100 -0.00032
Br22 0.00054 -0.00024 -0.00071
Br23 -0.00099 0.00052 -0.00074
Br24 0.00049 -0.00056 -0.00081
Br25 -0.00079 -0.00118 -0.00076
Br26 0.00590 0.00288 0.00047
Br27 -0.01205 0.01591 -0.00065
Br28 -0.00036 -0.00026 0.00061
Br29 0.00133 -0.00077 0.00018
Br30 -0.00114 0.00061 0.00030

Cu7 moved by 0.00520 -0.01407 -0.00008
Li1 -0.00023 -0.00026 -0.00047
Li2 0.00091 0.00114 0.00002
Li3 -0.00001 -0.00014 -0.00066
Li4 0.00002 0.00161 0.00007
Li5 0.00062 -0.00055 -0.00083
Li6 0.00045 0.00048 0.00072
Li7 -0.00014 -0.00074 0.00003
Na1 0.00005 0.00041 0.00003
Na2 0.00042 -0.00038 0.00013
Na3 -0.00051 0.00066 -0.00097
Na4 0.00084 -0.00049 0.00166
Na5 -0.00038 -0.00030 0.00040
Na6 0.00138 -0.00100 0.00023
Na7 -0.00011 -0.00029 -0.00028
Na8 -0.00026 0.00113 -0.00191
Cu1 0.00038 0.00054 0.00051
Cu2 0.00233 -0.00504 -0.00233
Cu3 0.00186 -0.00133 0.00023
Cu4 0.00019 -0.00084 0.00099
Cu5 0.00117 0.00008 0.00161
Cu6 -0.00153 0.00004 -0.00062
Cu7 -0.01702 0.02800 0.00297
Cu8 -0.00284 -0.00208 -0.00030
Ga1 -0.00009 -0.00028 -0.00178
Ga2 -0.00108 0.00077 -0.00085
Ga3 -0.00520 0.00175 0.00251
Ga4 0.00058 -0.00062 0.00342
Ga5 -0.00054 0.00028 -0.00074
Ga6 0.00091 0.00127 -0.00001
Ga7 0.00030 -0.00250 -0.00052
Br1 -0.00003 0.00065 -0.00053
Br2 -0.00106 -0.00007 0.00024
Br3 -0.00362 -0.00276 0.00015
Br4 0.00225 0.00155 0.00094
Br5 0.00216 -0.00344 0.00071
Br6 -0.00010 0.00038 -0.00092
Br7 0.00154 0.00014 -0.00001
Br8 0.00066 -0.00173 0.00045
Br9 0.00087 0.00126 -0.00101
Br10 0.00008 -0.00094 0.00058
Br11 0.00168 0.00126 -0.00041
Br12 0.00094 0.00072 0.00082
Br13 -0.00146 -0.00050 -0.00069
Br14 0.00301 0.00018 0.00751
Br15 -0.00085 0.00156 -0.00095
Br16 -0.00146 0.00132 -0.00088
Br17 0.00018 0.00073 0.00000
Br18 0.00593 0.00022 -0.01118
Br19 -0.00032 -0.00043 0.00004
Br20 0.00024 -0.00129 0.00039
Br21 -0.00005 0.00090 0.00074
Br22 0.00064 0.00010 -0.00092
Br23 -0.00064 -0.00032 -0.00077
Br24 0.00003 0.00106 0.00128
Br25 0.00104 0.00010 -0.00096
Br26 -0.00773 -0.00410 -0.00047
Br27 0.01330 -0.01724 0.00179
Br28 -0.00053 -0.00030 0.00044
Br29 0.00125 -0.00024 0.00059
Br30 -0.00047 -0.00008 -0.00037

Cu7 moved by -0.00155 -0.00653 0.01341
Li1 -0.00022 -0.00040 -0.00064
Li2 0.00098 0.00132 0.00034
Li3 -0.00005 -0.00028 -0.00027
Li4 -0.00005 0.00157 0.00035
Li5 0.00048 -0.00020 -0.00038
Li6 -0.00095 -0.00079 0.00077
Li7 0.00013 -0.00078 0.00020
Na1 0.00038 0.00114 0.00126
Na2 0.00033 -0.00046 0.00056
Na3 -0.00029 0.00071 -0.00046
Na4 0.00023 -0.00075 0.00028
Na5 -0.00013 -0.00062 0.00221
Na6 0.00162 -0.00089 -0.00147
Na7 -0.00028 -0.00053 0.00013
Na8 -0.00101 0.00240 0.00027
Cu1 0.00035 0.00084 0.00064
Cu2 0.00114 -0.00226 -0.00133
Cu3 0.00142 -0.00131 0.00020
Cu4 0.00030 -0.00023 0.00089
Cu5 -0.00285 -0.00041 -0.00069
Cu6 -0.00148 0.00016 -0.00057
Cu7 0.01759 0.01482 -0.04612
Cu8 -0.00104 -0.00009 -0.00010
Ga1 -0.00022 -0.00045 -0.00128
Ga2 -0.00036 -0.00217 0.00123
Ga3 -0.00410 0.00281 0.00190
Ga4 0.00095 -0.00040 0.00352
Ga5 -0.00057 0.00091 -0.00010
Ga6 0.00108 0.00023 -0.00174
Ga7 0.00074 -0.00060 0.00001
Br1 -0.00047 0.00126 -0.00087
Br2 -0.00134 -0.00017 -0.00019
Br3 -0.00371 -0.00287 -0.00012
Br4 0.00132 0.00030 0.00099
Br5 0.00240 -0.00366 0.00127
Br6 0.00071 0.00060 -0.00074
Br7 0.00128 -0.00007 0.00021
Br8 0.00097 -0.00242 0.00018
Br9 0.00221 0.00199 -0.00107
Br10 0.00025 -0.00028 -0.00056
Br11 0.00168 0.00103 -0.00137
Br12 0.00088 0.00065 0.00048
Br13 -0.00115 -0.00004 -0.00027
Br14 0.01158 -0.00351 0.02570
Br15 -0.00199 0.00158 -0.00072
Br16 -0.00025 0.00024 -0.00040
Br17 -0.00016 0.00030 0.00008
Br18 -0.02798 0.00067 0.02120
Br19 -0.00032 -0.00026 -0.00025
Br20 0.00026 -0.00158 0.00006
Br21 0.00022 0.00097 -0.00060
Br22 0.00065 0.00007 -0.00070
Br23 0.00022 -0.00009 -0.00120
Br24 0.00018 0.00056 0.00075
Br25 0.00062 -0.00017 -0.00070
Br26 -0.00641 -0.00421 -0.00146
Br27 0.00404 -0.00400 0.00027
Br28 -0.00023 -0.00002 0.00021
Br29 0.00114 -0.00056 0.00039
Br30 -0.00078 0.00037 -0.00032

Cu7 moved by 0.00155 0.00653 -0.01341
Li1 -0.00044 -0.00004 -0.00057
Li2 0.00086 0.00065 0.00024
Li3 0.00011 0.00032 -0.00132
Li4 0.00030 0.00159 -0.00054
Li5 0.00086 -0.00106 -0.00047
Li6 0.00303 0.00275 -0.00097
Li7 0.00013 -0.00003 0.00045
Na1 -0.00011 -0.00029 -0.00026
Na2 0.00018 0.00044 -0.00014
Na3 -0.00031 -0.00040 0.00019
Na4 -0.00047 0.00030 -0.00075
Na5 -0.00121 0.00079 -0.00288
Na6 -0.00132 0.00211 0.00136
Na7 -0.00009 -0.00008 -0.00072
Na8 0.00176 -0.00219 0.00026
Cu1 0.00033 -0.00014 0.00059
Cu2 -0.00074 0.00187 0.00027
Cu3 0.00138 -0.00027 0.00097
Cu4 0.00024 -0.00034 0.00046
Cu5 0.00334 0.00026 0.00355
Cu6 -0.00133 0.00051 -0.00073
Cu7 -0.01599 -0.01506 0.04850
Cu8 -0.00014 0.00156 -0.00014
Ga1 -0.00030 0.00002 -0.00266
Ga2 -0.00002 0.00140 -0.00248
Ga3 -0.00320 0.00334 0.00203
Ga4 0.00062 0.00000 0.00336
Ga5 0.00005 0.00069 -0.00166
Ga6 -0.00052 -0.00058 0.00103
Ga7 -0.00083 0.00167 0.00119
Br1 0.00073 -0.00064 -0.00018
Br2 -0.00018 0.00007 0.00135
Br3 -0.00366 -0.00285 0.00029
Br4 0.00108 -0.00082 0.00072
Br5 0.00209 -0.00378 0.00028
Br6 0.00059 0.00043 -0.00058
Br7 0.00119 -0.00049 0.00062
Br8 0.00031 -0.00140 0.00058
Br9 0.00112 0.00153 -0.00123
Br10 -0.00052 -0.00190 0.00191
Br11 0.00142 0.00180 0.00124
Br12 0.00090 0.00076 0.00084
Br13 -0.00164 -0.00252 -0.00108
Br14 -0.01095 0.00460 -0.02821
Br15 -0.00126 0.00177 -0.00166
Br16 0.00131 -0.00105 -0.00025
Br17 0.00037 0.00098 -0.00001
Br18 0.02191 -0.00159 -0.02628
Br19 -0.00026 -0.00061 0.00044
Br20 0.00034 -0.00093 0.00057
Br21 -0.00023 0.00093 0.00104
Br22 0.00053 -0.00021 -0.00093
Br23 -0.00184 0.00029 -0.00032
Br24 0.00033 -0.00006 -0.00027
Br25 -0.00037 -0.00092 -0.00102
Br26 0.00438 0.00274 0.00155
Br27 -0.00385 0.00494 0.00085
Br28 -0.00066 -0.00054 0.00083
Br29 0.00143 -0.00046 0.00037
Br30 -0.00081 0.00017 0.00025

Cu8 moved by 0.01500 0.00002 0.00000
Li1 -0.00032 -0.00026 -0.00063
Li2 0.00098 0.00093 0.00116
Li3 -0.00001 0.00016 -0.00072
Li4 0.00011 0.00159 0.00019
Li5 0.00064 -0.00071 -0.00052
Li6 0.00103 0.00113 -0.00025
Li7 -0.00042 0.00008 -0.00043
Na1 0.00013 0.00036 0.00064
Na2 0.00047 0.00006 0.00003
Na3 -0.00015 0.00016 0.00004
Na4 0.00088 -0.00023 0.00094
Na5 -0.00073 0.00002 -0.00064
Na6 0.00055 0.00012 -0.00003
Na7 -0.00011 -0.00033 -0.00048
Na8 -0.00016 -0.00002 -0.00104
Cu1 0.00053 0.00023 0.00059
Cu2 0.01842 -0.00385 -0.00753
Cu3 0.00166 -0.00051 0.00070
Cu4 0.00058 -0.00035 0.00080
Cu5 0.00027 -0.00032 0.00139
Cu6 -0.00069 0.00364 -0.00140
Cu7 -0.00194 0.00189 0.00083
Cu8 -0.07570 -0.00729 0.02234
Ga1 0.00048 0.00019 -0.00185
Ga2 -0.00135 -0.00164 -0.00171
Ga3 -0.00595 0.00288 0.00301
Ga4 0.00248 0.00054 0.00435
Ga5 -0.00139 0.00062 -0.00101
Ga6 0.00133 -0.00285 0.00056
Ga7 0.00052 0.00140 0.00075
Br1 0.00007 0.00052 -0.00006
Br2 -0.00101 0.00003 0.00042
Br3 -0.00401 -0.00308 -0.00063
Br4 -0.00015 -0.01231 0.00026
Br5 0.00237 -0.00296 0.00066
Br6 0.00007 0.00051 -0.00066
Br7 0.00142 0.00027 -0.00057
Br8 0.00099 -0.00225 0.00034
Br9 0.00126 0.00190 -0.00115
Br10 -0.00003 -0.00125 0.00094
Br11 0.00177 0.00151 0.00011
Br12 0.00104 0.00056 0.00060
Br13 -0.00189 -0.00162 -0.00072
Br14 0.00147 0.00022 0.00033
Br15 -0.00279 0.00185 -0.00134
Br16 0.00263 -0.00065 0.00012
Br17 -0.00011 0.00064 -0.00004
Br18 -0.00201 -0.00022 -0.00284
Br19 -0.00044 -0.00048 0.00011
Br20 0.00021 -0.00110 0.00031
Br21 -0.00017 0.00114 0.00030
Br22 0.00084 -0.00019 -0.00085
Br23 -0.00104 0.00002 -0.00049
Br24 0.00119 -0.00003 -0.00137
Br25 0.04279 -0.00726 -0.01812
Br26 -0.00136 -0.00217 -0.00054
Br27 0.01486 0.02962 0.00363
Br28 -0.00103 -0.00064 0.00123
Br29 0.00114 -0.00055 0.00027
Br30 -0.00026 0.00032 -0.00043

Cu8 moved by -0.01500 -0.00002 0.00000
Li1 -0.00035 -0.00018 -0.00058
Li2 0.00086 0.00104 -0.00058
Li3 0.00007 -0.00011 -0.00087
Li4 0.00013 0.00156 -0.00039
Li5 0.00070 -0.00055 -0.00033
Li6 0.00105 0.00084 0.00004
Li7 0.00067 -0.00090 0.00107
Na1 0.00015 0.00049 0.00037
Na2 0.00005 -0.00008 0.00038
Na3 -0.00045 0.00015 -0.00030
Na4 -0.00111 -0.00020 -0.00140
Na5 -0.00062 0.00016 -0.00006
Na6 -0.00025 0.00109 -0.00007
Na7 -0.00026 -0.00027 -0.00012
Na8 0.00091 0.00024 0.00157
Cu1 0.00015 0.00047 0.00064
Cu2 -0.01639 0.00321 0.00573
Cu3 0.00116 -0.00105 0.00050
Cu4 -0.00004 -0.00022 0.00055
Cu5 0.00022 0.00017 0.00148
Cu6 -0.00212 -0.00293 0.00010
Cu7 0.00080 -0.00191 0.00029
Cu8 0.07587 0.00722 -0.02342
Ga1 -0.00100 -0.00062 -0.00209
Ga2 0.00099 0.00084 0.00046
Ga3 -0.00145 0.00326 0.00094
Ga4 -0.00092 -0.00095 0.00254
Ga5 0.00086 0.00099 -0.00076
Ga6 -0.00078 0.00246 -0.00124
Ga7 -0.00060 -0.00034 0.00045
Br1 0.00019 0.00010 -0.00099
Br2 -0.00050 -0.00013 0.00076
Br3 -0.00336 -0.00265 0.00080
Br4 0.00257 0.01187 0.00144
Br5 0.00214 -0.00448 0.00089
Br6 0.00122 0.00052 -0.00066
Br7 0.00106 -0.00083 0.00140
Br8 0.00030 -0.00158 0.00043
Br9 0.00207 0.00162 -0.00114
Br10 -0.00024 -0.00094 0.00042
Br11 0.00134 0.00133 -0.00023
Br12 0.00076 0.00085 0.00073
Br13 -0.00090 -0.00096 -0.00063
Br14 0.00029 0.00065 -0.00046
Br15 -0.00045 0.00151 -0.00111
Br16 -0.00147 -0.00018 -0.00074
Br17 0.00031 0.00064 0.00011
Br18 -0.00238 -0.00087 -0.00329
Br19 -0.00013 -0.00039 0.00009
Br20 0.00038 -0.00141 0.00033
Br21 0.00016 0.00077 0.00012
Br22 0.00035 0.00005 -0.00078
Br23 -0.00060 0.00018 -0.00101
Br24 -0.00067 0.00052 0.00181
Br25 -0.04614 0.00667 0.01801
Br26 -0.00062 0.00082 0.00047
Br27 -0.01423 -0.02735 -0.00243
Br28 0.00014 0.00008 -0.00018
Br29 0.00143 -0.00046 0.00051
Br30 -0.00134 0.00021 0.00035

Cu8 moved by -0.00520 0.01407 0.00008
Li1 -0.00010 0.00016 -0.00046
Li2 0.00093 0.00105 -0.00042
Li3 0.00021 -0.00019 -0.00046
Li4 0.00006 0.00157 -0.00070
Li5 0.00064 -0.00051 -0.00044
Li6 0.00123 0.00139 -0.00010
Li7 0.00076 -0.00119 0.00290
Na1 0.00009 0.00071 0.00045
Na2 -0.00003 -0.00019 0.00048
Na3 -0.00016 0.00047 -0.00003
Na4 0.00017 -0.00109 0.00090
Na5 -0.00081 0.00032 -0.00037
Na6 -0.00139 0.00284 0.00010
Na7 -0.00018 -0.00040 0.00010
Na8 0.00064 0.00028 -0.00118
Cu1 0.00030 0.00035 0.00045
Cu2 -0.00980 -0.00520 0.00206
Cu3 0.00123 -0.00110 0.00045
Cu4 -0.00024 -0.00033 0.00061
Cu5 -0.00008 0.00045 0.00117
Cu6 -0.00126 -0.00174 -0.00059
Cu7 -0.00116 0.00174 0.00065
Cu8 0.01798 -0.06477 -0.01791
Ga1 -0.00072 -0.00044 -0.00222
Ga2 0.00004 -0.00031 0.00022
Ga3 0.00046 0.00519 0.00125
Ga4 -0.00013 -0.00135 0.00333
Ga5 0.00069 0.00117 -0.00160
Ga6 -0.00070 0.00102 -0.00061
Ga7 -0.00070 0.00084 0.00078
Br1 0.00043 -0.00034 -0.00164
Br2 -0.00062 -0.00020 0.00083
Br3 -0.00344 -0.00259 0.00036
Br4 -0.00909 0.04095 0.00961
Br5 0.00204 -0.00486 0.00092
Br6 0.00084 0.00086 -0.00057
Br7 0.00123 -0.00050 0.00131
Br8 0.00052 -0.00197 0.00060
Br9 0.00148 0.00158 -0.00126
Br10 -0.00023 -0.00104 0.00047
Br11 0.00143 0.00133 0.00027
Br12 0.00074 0.00086 0.00061
Br13 -0.00075 -0.00118 -0.00066
Br14 0.00109 -0.00022 0.00029
Br15 -0.00058 0.00179 -0.00120
Br16 -0.00060 0.00044 -0.00050
Br17 0.00055 0.00057 0.00026
Br18 -0.00186 -0.00113 -0.00345
Br19 -0.00025 -0.00039 0.00002
Br20 0.00042 -0.00131 0.00042
Br21 0.00022 0.00079 -0.00002
Br22 -0.00004 -0.00029 -0.00118
Br23 -0.00101 -0.00014 -0.00055
Br24 0.00001 0.00140 0.00077
Br25 -0.02094 -0.00007 0.00671
Br26 -0.00120 -0.00140 -0.00013
Br27 0.02110 0.02688 -0.00120
Br28 -0.00003 -0.00002 0.00004
Br29 0.00139 -0.00060 0.00042
Br30 -0.00086 0.00012 -0.00039

Cu8 moved by 0.00520 -0.01407 -0.00008
Li1 -0.00057 -0.00059 -0.00074
Li2 0.00091 0.00091 0.00100
Li3 -0.00014 0.00023 -0.00113
Li4 0.00018 0.00158 0.00051
Li5 0.00070 -0.00074 -0.00041
Li6 0.00086 0.00058 -0.00010
Li7 -0.00050 0.00037 -0.00224
Na1 0.00018 0.00015 0.00055
Na2 0.00054 0.00016 -0.00005
Na3 -0.00044 -0.00015 -0.00023
Na4 -0.00041 0.00065 -0.00136
Na5 -0.00054 -0.00014 -0.00032
Na6 0.00167 -0.00159 -0.00020
Na7 -0.00019 -0.00020 -0.00069
Na8 0.00011 -0.00006 0.00171
Cu1 0.00038 0.00034 0.00078
Cu2 0.01054 0.00489 -0.00327
Cu3 0.00157 -0.00047 0.00073
Cu4 0.00078 -0.00024 0.00073
Cu5 0.00056 -0.00059 0.00169
Cu6 -0.00155 0.00238 -0.00071
Cu7 0.00005 -0.00176 0.00047
Cu8 -0.02141 0.06969 0.01893
Ga1 0.00019 0.00001 -0.00172
Ga2 -0.00038 -0.00047 -0.00145
Ga3 -0.00776 0.00096 0.00268
Ga4 0.00169 0.00093 0.00354
Ga5 -0.00121 0.00043 -0.00017
Ga6 0.00125 -0.00137 -0.00011
Ga7 0.00061 0.00020 0.00041
Br1 -0.00016 0.00095 0.00057
Br2 -0.00089 0.00010 0.00035
Br3 -0.00392 -0.00313 -0.00018
Br4 0.01262 -0.04562 -0.00908
Br5 0.00246 -0.00261 0.00063
Br6 0.00046 0.00018 -0.00074
Br7 0.00123 -0.00005 -0.00046
Br8 0.00077 -0.00185 0.00017
Br9 0.00185 0.00194 -0.00103
Br10 -0.00005 -0.00115 0.00088
Br11 0.00168 0.00151 -0.00039
Br12 0.00105 0.00056 0.00072
Br13 -0.00204 -0.00139 -0.00068
Br14 0.00066 0.00108 -0.00042
Br15 -0.00268 0.00158 -0.00122
Br16 0.00168 -0.00123 -0.00014
Br17 -0.00035 0.00071 -0.00019
Br18 -0.00253 0.00004 -0.00268
Br19 -0.00032 -0.00048 0.00017
Br20 0.00018 -0.00120 0.00022
Br21 -0.00022 0.00111 0.00044
Br22 0.00122 0.00015 -0.00045
Br23 -0.00062 0.00034 -0.00096
Br24 0.00050 -0.00089 -0.00030
Br25 0.02079 -0.00125 -0.00825
Br26 -0.00079 0.00008 0.00009
Br27 -0.01989 -0.02500 0.00232
Br28 -0.00085 -0.00054 0.00100
Br29 0.00119 -0.00041 0.00035
Br30 -0.00075 0.00040 0.00031

Cu8 moved by -0.00155 -0.00653 0.01341
Li1 -0.00041 -0.00034 -0.00051
Li2 0.00095 0.00084 0.00195
Li3 -0.00001 0.00030 -0.00081
Li4 0.00024 0.00161 0.00113
Li5 0.00051 -0.00072 -0.00022
Li6 0.00096 0.00084 0.00006
Li7 -0.00036 0.00079 0.00013
Na1 0.00021 0.00030 0.00053
Na2 0.00033 0.00022 0.00030
Na3 -0.00039 -0.00004 -0.00018
Na4 0.00017 0.00088 -0.00110
Na5 -0.00066 -0.00005 -0.00012
Na6 0.00038 0.00026 0.00009
Na7 -0.00027 -0.00010 -0.00036
Na8 -0.00036 -0.00070 0.00149
Cu1 0.00042 0.00039 0.00080
Cu2 -0.00565 0.00297 0.00241
Cu3 0.00145 -0.00079 0.00024
Cu4 0.00133 -0.00045 0.00032
Cu5 0.00035 -0.00037 0.00127
Cu6 -0.00187 -0.00060 -0.00034
Cu7 0.00000 -0.00122 0.00051
Cu8 0.03063 0.02346 -0.01195
Ga1 -0.00012 -0.00025 -0.00142
Ga2 0.00006 0.00094 -0.00012
Ga3 -0.00379 0.00251 0.00143
Ga4 0.00293 0.00136 0.00239
Ga5 -0.00155 -0.00067 -0.00003
Ga6 0.00118 -0.00028 -0.00236
Ga7 -0.00014 0.00001 0.00036
Br1 0.00001 0.00050 -0.00017
Br2 -0.00098 0.00022 0.00010
Br3 -0.00413 -0.00336 0.00025
Br4 0.00606 -0.00789 -0.00015
Br5 0.00209 -0.00353 0.00074
Br6 0.00055 0.00047 -0.00062
Br7 0.00123 0.00074 -0.00187
Br8 0.00048 -0.00142 0.00035
Br9 0.00190 0.00173 -0.00094
Br10 -0.00012 -0.00123 0.00039
Br11 0.00185 0.00181 -0.00084
Br12 0.00105 0.00048 0.00030
Br13 -0.00149 -0.00139 -0.00056
Br14 0.00074 0.00083 -0.00013
Br15 -0.00507 0.00203 -0.00256
Br16 0.00015 -0.00067 0.00005
Br17 -0.00005 0.00071 0.00015
Br18 -0.00217 -0.00059 -0.00260
Br19 -0.00045 -0.00060 -0.00006
Br20 0.00014 -0.00103 0.00003
Br21 0.00015 0.00066 0.00003
Br22 0.00068 -0.00024 -0.00052
Br23 -0.00074 0.00018 -0.00096
Br24 -0.00023 -0.00001 0.00199
Br25 -0.01582 0.00207 0.00805
Br26 -0.00078 0.00019 0.00021
Br27 -0.01120 -0.02110 0.00230
Br28 -0.00060 -0.00038 0.00060
Br29 0.00137 -0.00029 0.00026
Br30 -0.00116 0.00006 0.00020

Cu8 moved by 0.00155 0.00653 -0.01341
Li1 -0.00026 -0.00009 -0.00068
Li2 0.00089 0.00113 -0.00141
Li3 0.00007 -0.00026 -0.00079
Li4 0.00001 0.00155 -0.00129
Li5 0.00084 -0.00054 -0.00063
Li6 0.00112 0.00112 -0.00025
Li7 0.00062 -0.00162 0.00052
Na1 0.00006 0.00055 0.00048
Na2 0.00017 -0.00025 0.00012
Na3 -0.00021 0.00036 -0.00009
Na4 -0.00041 -0.00130 0.00062
Na5 -0.00069 0.00023 -0.00057
Na6 -0.00009 0.00098 -0.00019
Na7 -0.00010 -0.00050 -0.00023
Na8 0.00112 0.00094 -0.00094
Cu1 0.00026 0.00031 0.00043
Cu2 0.00622 -0.00341 -0.00345
Cu3 0.00136 -0.00078 0.00095
Cu4 -0.00076 -0.00013 0.00101
Cu5 0.00013 0.00023 0.00160
Cu6 -0.00093 0.00131 -0.00097
Cu7 -0.00109 0.00115 0.00060
Cu8 -0.03215 -0.02285 0.01160
Ga1 -0.00039 -0.00018 -0.00252
Ga2 -0.00042 -0.00172 -0.00113
Ga3 -0.00351 0.00365 0.00249
Ga4 -0.00141 -0.00179 0.00452
Ga5 0.00099 0.00224 -0.00174
Ga6 -0.00063 -0.00008 0.00168
Ga7 0.00007 0.00103 0.00083
Br1 0.00025 0.00012 -0.00089
Br2 -0.00054 -0.00032 0.00107
Br3 -0.00323 -0.00235 -0.00007
Br4 -0.00359 0.00754 0.00179
Br5 0.00242 -0.00393 0.00081
Br6 0.00075 0.00056 -0.00069
Br7 0.00123 -0.00126 0.00261
Br8 0.00080 -0.00240 0.00042
Br9 0.00143 0.00179 -0.00135
Br10 -0.00015 -0.00096 0.00096
Br11 0.00126 0.00103 0.00074
Br12 0.00074 0.00094 0.00103
Br13 -0.00129 -0.00118 -0.00079
Br14 0.00101 0.00004 -0.00002
Br15 0.00190 0.00132 0.00024
Br16 0.00091 -0.00014 -0.00070
Br17 0.00025 0.00057 -0.00008
Br18 -0.00223 -0.00051 -0.00352
Br19 -0.00013 -0.00028 0.00025
Br20 0.00046 -0.00148 0.00060
Br21 -0.00015 0.00125 0.00038
Br22 0.00050 0.00011 -0.00112
Br23 -0.00089 0.00002 -0.00055
Br24 0.00074 0.00050 -0.00156
Br25 0.01565 -0.00298 -0.00978
Br26 -0.00120 -0.00149 -0.00025
Br27 0.01171 0.02268 -0.00086
Br28 -0.00030 -0.00019 0.00046
Br29 0.00121 -0.00072 0.00053
Br30 -0.00045 0.00047 -0.00028

Ga1 moved by 0.01500 0.00002 0.00000
Li1 -0.00205 0.00080 -0.00272
Li2 0.00133 0.00007 0.00076
Li3 0.00234 -0.00228 -0.00148
Li4 0.00451 0.00185 -0.00166
Li5 0.00157 0.00000 -0.00007
Li6 0.00135 0.00097 -0.00006
Li7 -0.00009 -0.00025 0.00040
Na1 -0.00052 0.00144 0.00051
Na2 0.00043 0.00021 0.00054
Na3 0.00000 -0.00009 -0.00014
Na4 0.00044 -0.00206 0.00155
Na5 0.00177 0.00009 0.00405
Na6 0.00046 0.00090 0.00052
Na7 -0.00410 0.00234 0.00131
Na8 0.00080 0.00007 0.00034
Cu1 -0.00155 -0.00060 -0.00032
Cu2 0.00092 -0.00032 -0.00031
Cu3 0.00057 -0.00008 0.00076
Cu4 0.03235 0.00831 0.03782
Cu5 0.00041 0.00004 0.00131
Cu6 -0.00117 -0.00118 -0.00166
Cu7 -0.00037 -0.00013 0.00057
Cu8 0.00015 0.00053 0.00001
Ga1 -0.09280 -0.03012 -0.04687
Ga2 0.00407 0.00346 -0.00119
Ga3 -0.00338 0.00328 0.00088
Ga4 0.00065 -0.00069 0.00337
Ga5 0.00360 0.00015 -0.00202
Ga6 0.00009 -0.00011 -0.00063
Ga7 -0.00435 0.00174 -0.00050
Br1 0.00104 -0.00045 -0.00141
Br2 0.00895 -0.00147 0.01081
Br3 -0.00363 -0.00272 0.00003
Br4 0.00085 -0.00036 0.00069
Br5 0.00223 -0.00373 0.00086
Br6 0.00124 0.00161 -0.00164
Br7 0.00238 -0.00159 0.00085
Br8 -0.00026 -0.00091 0.00031
Br9 0.00247 0.00127 -0.00076
Br10 -0.00191 -0.00127 0.00037
Br11 0.00006 0.00226 -0.00001
Br12 0.00108 0.00151 0.00052
Br13 -0.00111 -0.00134 -0.00076
Br14 0.00070 0.00046 -0.00021
Br15 -0.00153 0.00195 -0.00106
Br16 0.00096 -0.00015 -0.00175
Br17 0.00220 0.00072 0.00021
Br18 -0.00221 -0.00161 -0.00251
Br19 0.00151 0.00038 -0.00118
Br20 0.00026 -0.00138 -0.00043
Br21 -0.00030 -0.00041 -0.00010
Br22 0.00078 0.00019 0.00109
Br23 -0.00102 -0.00014 0.00004
Br24 0.00004 0.00005 0.00029
Br25 -0.00052 -0.00064 -0.00007
Br26 -0.00058 -0.00084 0.00022
Br27 -0.00030 0.00079 0.00060
Br28 0.03851 0.02179 -0.00204
Br29 0.00389 -0.00253 0.00271
Br30 -0.00327 0.00023 -0.00082

Ga1 moved by -0.01500 -0.00002 0.00000
Li1 0.00141 -0.00127 0.00152
Li2 0.00049 0.00191 -0.00018
Li3 -0.00229 0.00232 -0.00012
Li4 -0.00434 0.00132 0.00151
Li5 -0.00025 -0.00127 -0.00078
Li6 0.00073 0.00100 -0.00014
Li7 0.00035 -0.00056 0.00026
Na1 0.00081 -0.00060 0.00049
Na2 0.00008 -0.00024 -0.00012
Na3 -0.00061 0.00041 -0.00012
Na4 -0.00068 0.00164 -0.00203
Na5 -0.00311 0.00008 -0.00470
Na6 -0.00016 0.00032 -0.00062
Na7 0.00372 -0.00294 -0.00190
Na8 -0.00005 0.00015 0.00020
Cu1 0.00227 0.00132 0.00155
Cu2 -0.00053 -0.00006 -0.00074
Cu3 0.00224 -0.00150 0.00042
Cu4 -0.03283 -0.00929 -0.03833
Cu5 0.00008 -0.00018 0.00155
Cu6 -0.00164 0.00186 0.00035
Cu7 -0.00074 0.00009 0.00054
Cu8 -0.00133 0.00095 -0.00026
Ga1 0.09109 0.02828 0.04473
Ga2 -0.00443 -0.00427 -0.00004
Ga3 -0.00393 0.00286 0.00306
Ga4 0.00091 0.00029 0.00350
Ga5 -0.00414 0.00144 0.00024
Ga6 0.00046 -0.00025 -0.00010
Ga7 0.00429 -0.00065 0.00175
Br1 -0.00077 0.00107 0.00034
Br2 -0.01046 0.00137 -0.00947
Br3 -0.00374 -0.00300 0.00015
Br4 0.00156 -0.00017 0.00102
Br5 0.00227 -0.00371 0.00070
Br6 0.00006 -0.00058 0.00033
Br7 0.00002 0.00105 -0.00004
Br8 0.00154 -0.00290 0.00046
Br9 0.00086 0.00224 -0.00152
Br10 0.00163 -0.00093 0.00099
Br11 0.00305 0.00059 -0.00011
Br12 0.00072 -0.00011 0.00081
Br13 -0.00168 -0.00124 -0.00059
Br14 0.00105 0.00041 0.00007
Br15 -0.00173 0.00140 -0.00132
Br16 0.00010 -0.00066 0.00112
Br17 -0.00200 0.00057 -0.00013
Br18 -0.00219 0.00052 -0.00362
Br19 -0.00219 -0.00116 0.00143
Br20 0.00034 -0.00110 0.00106
Br21 0.00029 0.00232 0.00052
Br22 0.00040 -0.00033 -0.00272
Br23 -0.00062 0.00034 -0.00156
Br24 0.00048 0.00045 0.00017
Br25 0.00077 -0.00045 -0.00165
Br26 -0.00140 -0.00049 -0.00028
Br27 0.00037 0.00024 0.00060
Br28 -0.03708 -0.02060 0.00283
Br29 -0.00124 0.00143 -0.00195
Br30 0.00168 0.00031 0.00074

Ga1 moved by -0.00520 0.01407 0.00008
Li1 0.00156 -0.00273 0.00332
Li2 -0.00051 0.00257 -0.00135
Li3 -0.00284 0.00466 0.00081
Li4 -0.00293 -0.00219 0.00028
Li5 0.00125 0.00034 -0.00039
Li6 0.00083 0.00071 0.00081
Li7 0.00031 0.00025 0.00061
Na1 0.00123 0.00248 0.00077
Na2 0.00038 0.00070 0.00055
Na3 -0.00135 0.00225 0.00018
Na4 -0.00171 0.00009 -0.00379
Na5 -0.00152 -0.00191 0.00108
Na6 0.00026 0.00057 0.00032
Na7 0.00265 0.00377 -0.00021
Na8 0.00033 -0.00003 -0.00002
Cu1 0.00212 0.00054 -0.00072
Cu2 0.00048 -0.00018 -0.00058
Cu3 0.00178 -0.00099 0.00111
Cu4 0.00097 -0.00095 0.00029
Cu5 0.00065 0.00043 0.00089
Cu6 -0.00145 0.00011 -0.00126
Cu7 -0.00034 0.00018 0.00042
Cu8 -0.00047 0.00073 -0.00020
Ga1 0.00404 -0.03017 0.00139
Ga2 0.00024 0.00088 -0.00155
Ga3 -0.00368 0.00281 0.00366
Ga4 0.00021 0.00027 0.00352
Ga5 -0.00133 -0.00054 -0.00047
Ga6 -0.00016 -0.00022 -0.00143
Ga7 0.00067 -0.00005 0.00762
Br1 -0.00062 0.00024 -0.00186
Br2 -0.00534 0.00657 -0.00496
Br3 -0.00367 -0.00370 0.00026
Br4 0.00137 -0.00015 0.00071
Br5 0.00242 -0.00404 0.00085
Br6 0.00098 0.00029 -0.00038
Br7 -0.00117 0.00092 0.00072
Br8 0.00073 -0.00182 0.00023
Br9 0.00085 0.00061 0.00010
Br10 0.00161 -0.00116 -0.00004
Br11 0.00197 0.00214 -0.00022
Br12 0.00106 -0.00123 0.00086
Br13 -0.00172 -0.00151 -0.00150
Br14 0.00106 0.00062 -0.00003
Br15 -0.00150 0.00157 -0.00088
Br16 0.00011 0.00022 -0.00374
Br17 0.00014 0.00358 0.00139
Br18 -0.00196 -0.00095 -0.00238
Br19 -0.00094 0.00705 0.00462
Br20 -0.00025 -0.00060 0.00009
Br21 -0.00008 0.00008 0.00012
Br22 0.00054 -0.00077 -0.00371
Br23 -0.00088 0.00171 -0.00149
Br24 0.00009 -0.00005 0.00016
Br25 0.00017 -0.00022 -0.00044
Br26 -0.00103 -0.00130 -0.00103
Br27 0.00002 0.00059 0.00080
Br28 0.00355 0.00905 -0.00005
Br29 0.00088 0.00024 -0.00477
Br30 -0.00013 -0.00236 0.00077

Ga1 moved by 0.00520 -0.01407 -0.00008
Li1 -0.00220 0.00226 -0.00448
Li2 0.00236 -0.00059 0.00198
Li3 0.00287 -0.00457 -0.00239
Li4 0.00314 0.00530 -0.00047
Li5 0.00010 -0.00160 -0.00046
Li6 0.00125 0.00125 -0.00101
Li7 -0.00005 -0.00106 0.00006
Na1 -0.00099 -0.00165 0.00023
Na2 0.00012 -0.00072 -0.00013
Na3 0.00077 -0.00197 -0.00047
Na4 0.00144 -0.00052 0.00325
Na5 0.00014 0.00208 -0.00180
Na6 0.00004 0.00065 -0.00042
Na7 -0.00295 -0.00435 -0.00039
Na8 0.00042 0.00024 0.00056
Cu1 -0.00141 0.00017 0.00194
Cu2 -0.00007 -0.00020 -0.00047
Cu3 0.00102 -0.00057 0.00006
Cu4 -0.00011 0.00049 0.00138
Cu5 -0.00016 -0.00058 0.00197
Cu6 -0.00137 0.00057 -0.00002
Cu7 -0.00078 -0.00024 0.00069
Cu8 -0.00071 0.00075 -0.00004
Ga1 -0.00462 0.02900 -0.00619
Ga2 -0.00065 -0.00172 0.00032
Ga3 -0.00363 0.00335 0.00028
Ga4 0.00135 -0.00066 0.00337
Ga5 0.00083 0.00219 -0.00130
Ga6 0.00070 -0.00015 0.00070
Ga7 -0.00078 0.00115 -0.00658
Br1 0.00087 0.00038 0.00080
Br2 0.00385 -0.00665 0.00634
Br3 -0.00369 -0.00202 -0.00010
Br4 0.00103 -0.00039 0.00099
Br5 0.00207 -0.00340 0.00071
Br6 0.00033 0.00074 -0.00093
Br7 0.00359 -0.00147 0.00012
Br8 0.00055 -0.00201 0.00054
Br9 0.00246 0.00291 -0.00238
Br10 -0.00185 -0.00103 0.00139
Br11 0.00113 0.00068 0.00010
Br12 0.00071 0.00264 0.00045
Br13 -0.00106 -0.00107 0.00016
Br14 0.00070 0.00025 -0.00011
Br15 -0.00175 0.00178 -0.00150
Br16 0.00096 -0.00104 0.00304
Br17 0.00008 -0.00231 -0.00131
Br18 -0.00244 -0.00014 -0.00375
Br19 0.00001 -0.00725 -0.00406
Br20 0.00085 -0.00191 0.00053
Br21 0.00007 0.00183 0.00030
Br22 0.00064 0.00062 0.00205
Br23 -0.00075 -0.00149 -0.00003
Br24 0.00042 0.00054 0.00030
Br25 0.00008 -0.00088 -0.00129
Br26 -0.00095 -0.00002 0.00100
Br27 0.00005 0.00046 0.00040
Br28 -0.00439 -0.00961 0.00112
Br29 0.00174 -0.00132 0.00566
Br30 -0.00143 0.00292 -0.00083

Ga1 moved by -0.00155 -0.00653 0.01341
Li1 -0.00244 0.00422 0.00106
Li2 0.00309 -0.00213 -0.00045
Li3 -0.00005 -0.00044 -0.00082
Li4 -0.00142 0.00307 -0.00140
Li5 -0.00008 -0.00176 -0.00071
Li6 0.00071 0.00200 -0.00026
Li7 -0.00001 -0.00054 0.00048
Na1 0.00008 -0.00056 -0.00041
Na2 0.00031 -0.00035 -0.00005
Na3 -0.00005 -0.00042 -0.00031
Na4 0.00105 -0.00131 0.00018
Na5 0.00230 0.00334 -0.00373
Na6 0.00029 0.00102 0.00052
Na7 0.00098 -0.00292 -0.00188
Na8 0.00000 -0.00030 0.00063
Cu1 -0.00464 -0.00207 0.00273
Cu2 0.00026 -0.00062 0.00023
Cu3 0.00104 -0.00036 0.00095
Cu4 0.02237 0.00616 0.02579
Cu5 0.00009 -0.00046 0.00230
Cu6 -0.00197 0.00086 0.00037
Cu7 -0.00048 -0.00019 0.00129
Cu8 -0.00073 0.00060 0.00035
Ga1 -0.01908 0.01046 -0.07381
Ga2 -0.00241 -0.00387 0.00004
Ga3 -0.00411 0.00379 0.00274
Ga4 0.00121 -0.00189 0.00432
Ga5 -0.00043 0.00345 -0.00201
Ga6 0.00144 -0.00029 0.00250
Ga7 -0.00161 0.00275 -0.00013
Br1 -0.00046 -0.00101 0.00006
Br2 0.00822 -0.00587 0.02666
Br3 -0.00372 -0.00197 -0.00057
Br4 0.00121 -0.00020 0.00050
Br5 0.00265 -0.00455 -0.00033
Br6 -0.00019 0.00184 -0.00188
Br7 0.00096 -0.00037 0.00130
Br8 0.00123 -0.00274 0.00082
Br9 0.00194 0.00278 -0.00207
Br10 0.00039 -0.00108 0.00154
Br11 0.00111 0.00057 0.00168
Br12 0.00077 0.00101 0.00099
Br13 -0.00136 -0.00146 -0.00113
Br14 0.00045 0.00023 -0.00111
Br15 -0.00163 0.00259 -0.00254
Br16 0.00190 -0.00233 0.00517
Br17 0.00193 0.00137 0.00101
Br18 -0.00282 -0.00005 -0.00441
Br19 -0.00193 0.00009 0.00419
Br20 0.00005 -0.00223 0.00275
Br21 0.00001 0.00232 0.00076
Br22 0.00050 -0.00004 -0.00116
Br23 0.00094 -0.00089 -0.00133
Br24 0.00033 0.00057 0.00002
Br25 0.00006 -0.00028 -0.00159
Br26 -0.00081 -0.00128 -0.00010
Br27 -0.00001 0.00083 0.00015
Br28 -0.01007 -0.00851 0.00630
Br29 0.00186 -0.00179 0.00326
Br30 0.00075 0.00122 0.00047

Ga1 moved by 0.00155 0.00653 -0.01341
Li1 0.00176 -0.00462 -0.00226
Li2 -0.00123 0.00407 0.00101
Li3 0.00013 0.00045 -0.00079
Li4 0.00168 0.00011 0.00119
Li5 0.00141 0.00049 -0.00014
Li6 0.00137 -0.00003 0.00006
Li7 0.00026 -0.00028 0.00017
Na1 0.00020 0.00141 0.00141
Na2 0.00020 0.00033 0.00047
Na3 -0.00056 0.00074 0.00005
Na4 -0.00132 0.00089 -0.00064
Na5 -0.00362 -0.00315 0.00303
Na6 0.00001 0.00020 -0.00062
Na7 -0.00136 0.00230 0.00129
Na8 0.00075 0.00051 -0.00008
Cu1 0.00527 0.00275 -0.00149
Cu2 0.00012 0.00024 -0.00130
Cu3 0.00176 -0.00122 0.00023
Cu4 -0.02267 -0.00713 -0.02489
Cu5 0.00040 0.00031 0.00057
Cu6 -0.00085 -0.00019 -0.00167
Cu7 -0.00063 0.00015 -0.00017
Cu8 -0.00045 0.00088 -0.00059
Ga1 0.01840 -0.01023 0.06815
Ga2 0.00205 0.00306 -0.00126
Ga3 -0.00320 0.00236 0.00119
Ga4 0.00035 0.00147 0.00256
Ga5 -0.00010 -0.00184 0.00024
Ga6 -0.00089 -0.00007 -0.00321
Ga7 0.00155 -0.00171 0.00136
Br1 0.00073 0.00161 -0.00111
Br2 -0.00896 0.00534 -0.02328
Br3 -0.00365 -0.00375 0.00075
Br4 0.00120 -0.00033 0.00121
Br5 0.00185 -0.00290 0.00188
Br6 0.00149 -0.00080 0.00056
Br7 0.00150 -0.00020 -0.00048
Br8 0.00006 -0.00109 -0.00005
Br9 0.00139 0.00073 -0.00023
Br10 -0.00068 -0.00112 -0.00018
Br11 0.00199 0.00227 -0.00178
Br12 0.00103 0.00041 0.00034
Br13 -0.00143 -0.00111 -0.00021
Br14 0.00130 0.00064 0.00097
Br15 -0.00163 0.00077 0.00016
Br16 -0.00085 0.00158 -0.00599
Br17 -0.00173 -0.00007 -0.00093
Br18 -0.00158 -0.00104 -0.00173
Br19 0.00135 -0.00094 -0.00400
Br20 0.00051 -0.00033 -0.00210
Br21 -0.00002 -0.00041 -0.00034
Br22 0.00068 -0.00010 -0.00045
Br23 -0.00256 0.00108 -0.00017
Br24 0.00019 -0.00007 0.00046
Br25 0.00020 -0.00081 -0.00013
Br26 -0.00117 -0.00004 0.00005
Br27 0.00007 0.00021 0.00105
Br28 0.00952 0.00811 -0.00517
Br29 0.00072 0.00076 -0.00250
Br30 -0.00236 -0.00068 -0.00055

Ga2 moved by 0.01500 0.00002 0.00000
Li1 0.00007 -0.00026 -0.00029
Li2 0.00101 0.00130 0.00063
Li3 0.00145 -0.00036 0.00322
Li4 0.00066 0.00052 0.00030
Li5 0.00225 -0.00201 -0.00077
Li6 0.00128 0.00078 0.00082
Li7 0.00042 -0.00050 0.00048
Na1 -0.00287 0.00198 0.00118
Na2 -0.00088 0.00072 -0.00087
Na3 0.00252 0.00176 -0.00107
Na4 0.00377 -0.00243 -0.00197
Na5 -0.00171 0.00018 -0.00148
Na6 0.00004 0.00051 -0.00002
Na7 0.00338 -0.00068 -0.00159
Na8 0.00032 -0.00002 -0.00005
Cu1 0.00051 0.00021 0.00041
Cu2 0.00033 -0.00054 -0.00080
Cu3 0.00141 -0.00071 0.00065
Cu4 0.00122 -0.00052 0.00104
Cu5 0.00022 -0.00037 0.00173
Cu6 -0.00128 0.00150 -0.00066
Cu7 -0.00152 0.00059 0.00056
Cu8 -0.00177 0.00053 -0.00009
Ga1 0.00398 0.00182 -0.00298
Ga2 -0.02242 -0.00326 -0.00041
Ga3 -0.00349 0.00314 0.00240
Ga4 0.00126 0.00011 0.00456
Ga5 -0.00171 0.00043 -0.00104
Ga6 0.00052 -0.00050 0.00048
Ga7 -0.00017 0.00144 0.00024
Br1 -0.00016 0.00018 0.00002
Br2 -0.00122 -0.00027 0.00079
Br3 -0.00358 -0.00333 -0.00153
Br4 0.00136 -0.00046 0.00091
Br5 0.00227 -0.00372 0.00084
Br6 0.00047 0.00035 -0.00079
Br7 0.00234 0.00029 0.00042
Br8 0.00053 -0.00174 0.00029
Br9 -0.00054 0.00210 -0.00108
Br10 0.00137 -0.00045 0.00027
Br11 0.00176 0.00142 0.00006
Br12 -0.00069 0.00030 0.00001
Br13 -0.00131 -0.00161 -0.00095
Br14 0.00131 0.00062 -0.00068
Br15 -0.00155 0.00159 -0.00162
Br16 0.00024 -0.00031 -0.00039
Br17 0.00007 0.00079 0.00003
Br18 -0.00017 -0.00181 -0.00234
Br19 -0.00198 0.00108 -0.00009
Br20 0.00023 -0.00053 0.00057
Br21 0.00446 -0.00199 -0.00185
Br22 0.00034 -0.00012 -0.00144
Br23 -0.00119 0.00052 -0.00079
Br24 0.00004 0.00052 0.00087
Br25 0.00055 -0.00062 -0.00013
Br26 -0.00084 -0.00142 0.00036
Br27 0.00026 0.00089 0.00180
Br28 -0.00102 -0.00125 0.00015
Br29 0.00121 -0.00200 0.00077
Br30 0.00661 0.00562 0.00083

Ga2 moved by -0.01500 -0.00002 0.00000
Li1 -0.00073 -0.00017 -0.00090
Li2 0.00083 0.00067 -0.00005
Li3 -0.00138 0.00039 -0.00476
Li4 -0.00042 0.00263 -0.00049
Li5 -0.00090 0.00073 -0.00008
Li6 0.00080 0.00118 -0.00103
Li7 -0.00017 -0.00031 0.00018
Na1 0.00311 -0.00111 -0.00018
Na2 0.00139 -0.00074 0.00129
Na3 -0.00309 -0.00142 0.00080
Na4 -0.00396 0.00195 0.00147
Na5 0.00038 0.00000 0.00080
Na6 0.00027 0.00070 -0.00007
Na7 -0.00378 0.00010 0.00103
Na8 0.00043 0.00023 0.00059
Cu1 0.00016 0.00049 0.00082
Cu2 0.00006 0.00016 -0.00026
Cu3 0.00140 -0.00087 0.00053
Cu4 -0.00069 -0.00005 0.00030
Cu5 0.00030 0.00024 0.00113
Cu6 -0.00153 -0.00081 -0.00066
Cu7 0.00039 -0.00064 0.00057
Cu8 0.00058 0.00095 -0.00015
Ga1 -0.00453 -0.00228 -0.00096
Ga2 0.02169 0.00199 -0.00103
Ga3 -0.00382 0.00301 0.00154
Ga4 0.00031 -0.00052 0.00234
Ga5 0.00118 0.00117 -0.00073
Ga6 0.00005 0.00013 -0.00118
Ga7 0.00009 -0.00038 0.00095
Br1 0.00043 0.00043 -0.00108
Br2 -0.00030 0.00017 0.00038
Br3 -0.00379 -0.00240 0.00168
Br4 0.00104 -0.00007 0.00080
Br5 0.00222 -0.00373 0.00071
Br6 0.00083 0.00069 -0.00053
Br7 0.00016 -0.00087 0.00040
Br8 0.00075 -0.00208 0.00048
Br9 0.00387 0.00140 -0.00120
Br10 -0.00164 -0.00172 0.00106
Br11 0.00134 0.00142 -0.00017
Br12 0.00247 0.00111 0.00131
Br13 -0.00148 -0.00097 -0.00040
Br14 0.00044 0.00025 0.00053
Br15 -0.00171 0.00177 -0.00076
Br16 0.00082 -0.00049 -0.00026
Br17 0.00014 0.00050 0.00004
Br18 -0.00422 0.00074 -0.00381
Br19 0.00139 -0.00193 0.00027
Br20 0.00037 -0.00198 0.00006
Br21 -0.00457 0.00411 0.00241
Br22 0.00084 -0.00002 -0.00020
Br23 -0.00044 -0.00032 -0.00072
Br24 0.00047 -0.00003 -0.00039
Br25 -0.00032 -0.00051 -0.00165
Br26 -0.00114 0.00009 -0.00040
Br27 -0.00019 0.00015 -0.00059
Br28 0.00003 0.00061 0.00093
Br29 0.00137 0.00097 0.00001
Br30 -0.00766 -0.00468 -0.00083

Ga2 moved by -0.00520 0.01407 0.00008
Li1 -0.00063 -0.00031 -0.00111
Li2 0.00088 0.00176 0.00029
Li3 -0.00068 -0.00156 0.00008
Li4 -0.00083 0.00272 -0.00137
Li5 -0.00103 0.00291 0.00003
Li6 0.00095 0.00165 -0.00172
Li7 -0.00015 -0.00070 0.00106
Na1 0.00236 0.00444 0.00109
Na2 0.00155 -0.00148 0.00255
Na3 -0.00036 0.00102 -0.00032
Na4 -0.00193 -0.00189 0.00015
Na5 0.00006 0.00055 -0.00182
Na6 0.00015 0.00168 -0.00062
Na7 -0.00225 -0.00302 0.00007
Na8 0.00040 0.00025 0.00012
Cu1 0.00047 0.00066 0.00056
Cu2 0.00013 -0.00053 0.00011
Cu3 0.00124 -0.00075 0.00081
Cu4 -0.00114 0.00043 0.00201
Cu5 -0.00255 0.00002 0.00037
Cu6 -0.00143 0.00127 -0.00063
Cu7 0.00178 -0.00065 -0.00127
Cu8 -0.00135 0.00046 0.00096
Ga1 0.00189 0.00172 -0.00354
Ga2 0.00520 -0.02427 -0.00170
Ga3 -0.00401 0.00420 0.00223
Ga4 0.00121 -0.00066 0.00499
Ga5 0.00090 0.00485 -0.00070
Ga6 -0.00041 -0.00319 -0.00126
Ga7 0.00039 0.00177 0.00079
Br1 0.00035 0.00110 -0.00088
Br2 -0.00095 -0.00044 0.00145
Br3 -0.00421 -0.00286 -0.00158
Br4 0.00133 -0.00041 0.00052
Br5 0.00322 -0.00465 0.00128
Br6 0.00149 0.00117 -0.00022
Br7 0.00073 -0.00126 0.00011
Br8 0.00161 -0.00427 0.00059
Br9 0.00262 0.00222 -0.00074
Br10 -0.00006 -0.00002 0.00263
Br11 0.00147 0.00047 0.00024
Br12 0.00209 0.00018 0.00011
Br13 -0.00170 -0.00129 -0.00045
Br14 0.00046 0.00022 0.00174
Br15 -0.00194 0.00244 -0.00143
Br16 0.00078 -0.00044 -0.00074
Br17 -0.00015 -0.00060 -0.00047
Br18 -0.00271 0.00893 -0.00692
Br19 -0.00006 0.00039 0.00023
Br20 0.00009 -0.00307 0.00035
Br21 -0.00346 0.00854 0.00371
Br22 0.00097 0.00003 -0.00091
Br23 -0.00053 -0.00033 -0.00048
Br24 0.00042 -0.00012 -0.00095
Br25 0.00011 -0.00062 -0.00147
Br26 -0.00138 -0.00170 -0.00006
Br27 0.00004 0.00138 0.00020
Br28 -0.00286 -0.00157 0.00083
Br29 0.00118 -0.00119 0.00060
Br30 0.00016 0.00442 0.00036

Ga2 moved by 0.00520 -0.01407 -0.00008
Li1 -0.00004 -0.00012 -0.00009
Li2 0.00096 0.00020 0.00029
Li3 0.00072 0.00161 -0.00170
Li4 0.00107 0.00044 0.00120
Li5 0.00236 -0.00416 -0.00088
Li6 0.00113 0.00032 0.00151
Li7 0.00040 -0.00012 -0.00041
Na1 -0.00204 -0.00355 -0.00007
Na2 -0.00103 0.00145 -0.00212
Na3 -0.00026 -0.00072 0.00006
Na4 0.00168 0.00148 -0.00062
Na5 -0.00140 -0.00037 0.00113
Na6 0.00015 -0.00046 0.00052
Na7 0.00188 0.00239 -0.00067
Na8 0.00035 -0.00003 0.00042
Cu1 0.00021 0.00004 0.00067
Cu2 0.00026 0.00015 -0.00117
Cu3 0.00156 -0.00083 0.00037
Cu4 0.00171 -0.00101 -0.00068
Cu5 0.00302 -0.00016 0.00249
Cu6 -0.00139 -0.00059 -0.00068
Cu7 -0.00287 0.00060 0.00238
Cu8 0.00017 0.00102 -0.00121
Ga1 -0.00239 -0.00214 -0.00040
Ga2 -0.00526 0.02249 0.00042
Ga3 -0.00330 0.00195 0.00170
Ga4 0.00035 0.00025 0.00188
Ga5 -0.00146 -0.00328 -0.00106
Ga6 0.00095 0.00281 0.00055
Ga7 -0.00045 -0.00073 0.00041
Br1 -0.00009 -0.00048 -0.00018
Br2 -0.00057 0.00033 -0.00028
Br3 -0.00317 -0.00286 0.00177
Br4 0.00108 -0.00012 0.00118
Br5 0.00128 -0.00279 0.00027
Br6 -0.00018 -0.00013 -0.00109
Br7 0.00176 0.00068 0.00071
Br8 -0.00032 0.00045 0.00017
Br9 0.00072 0.00130 -0.00156
Br10 -0.00021 -0.00220 -0.00123
Br11 0.00165 0.00237 -0.00036
Br12 -0.00028 0.00124 0.00122
Br13 -0.00109 -0.00128 -0.00090
Br14 0.00129 0.00064 -0.00187
Br15 -0.00132 0.00092 -0.00095
Br16 0.00028 -0.00036 0.00009
Br17 0.00035 0.00189 0.00054
Br18 -0.00175 -0.00958 0.00043
Br19 -0.00052 -0.00127 -0.00004
Br20 0.00051 0.00056 0.00028
Br21 0.00312 -0.00609 -0.00293
Br22 0.00022 -0.00017 -0.00071
Br23 -0.00110 0.00053 -0.00102
Br24 0.00009 0.00061 0.00141
Br25 0.00014 -0.00049 -0.00025
Br26 -0.00061 0.00038 0.00001
Br27 0.00002 -0.00035 0.00099
Br28 0.00196 0.00100 0.00021
Br29 0.00140 0.00019 0.00017
Br30 -0.00173 -0.00385 -0.00043

Ga2 moved by -0.00155 -0.00653 0.01341
Li1 -0.00027 -0.00038 0.00017
Li2 0.00089 0.00080 0.00054
Li3 0.00223 0.00234 -0.00176
Li4 0.00161 -0.00050 -0.00027
Li5 -0.00021 0.00022 -0.00011
Li6 0.00126 0.00000 0.00364
Li7 0.00001 0.00021 0.00062
Na1 0.00057 -0.00066 -0.00157
Na2 -0.00056 0.00188 0.00211
Na3 -0.00059 -0.00033 -0.00040
Na4 -0.00065 0.00099 -0.00109
Na5 -0.00231 -0.00194 0.00172
Na6 0.00012 -0.00063 0.00125
Na7 -0.00196 0.00054 -0.00056
Na8 0.00009 -0.00010 0.00116
Cu1 0.00052 -0.00010 0.00097
Cu2 -0.00034 0.00057 -0.00004
Cu3 0.00158 -0.00035 0.00087
Cu4 0.00074 -0.00078 -0.00048
Cu5 0.00410 0.00002 0.00238
Cu6 -0.00113 0.00130 -0.00161
Cu7 -0.00273 -0.00018 0.00296
Cu8 -0.00090 0.00136 -0.00002
Ga1 -0.00290 -0.00275 -0.00091
Ga2 0.00357 0.01009 -0.01713
Ga3 -0.00332 0.00239 0.00262
Ga4 0.00116 0.00062 0.00427
Ga5 -0.00082 -0.00077 -0.00185
Ga6 0.00205 0.00146 0.00223
Ga7 0.00004 -0.00033 0.00002
Br1 0.00085 0.00020 -0.00154
Br2 -0.00064 0.00037 0.00010
Br3 -0.00422 -0.00356 -0.00063
Br4 0.00134 -0.00065 0.00064
Br5 0.00105 -0.00256 -0.00024
Br6 -0.00080 -0.00014 -0.00142
Br7 0.00122 0.00035 0.00151
Br8 0.00060 -0.00143 0.00093
Br9 0.00089 0.00139 -0.00033
Br10 -0.00052 -0.00103 0.00071
Br11 0.00178 0.00235 0.00042
Br12 0.00157 0.00067 0.00071
Br13 -0.00144 -0.00181 -0.00192
Br14 0.00149 0.00120 -0.00262
Br15 -0.00146 0.00084 -0.00220
Br16 0.00078 -0.00055 -0.00005
Br17 0.00068 0.00215 0.00077
Br18 -0.00286 -0.00852 0.00015
Br19 -0.00074 -0.00067 0.00046
Br20 0.00030 -0.00120 0.00011
Br21 -0.00016 -0.00063 0.00209
Br22 0.00004 -0.00037 -0.00198
Br23 -0.00164 0.00119 -0.00169
Br24 0.00041 -0.00013 -0.00053
Br25 0.00160 0.00019 0.00278
Br26 -0.00064 0.00012 -0.00002
Br27 0.00044 -0.00019 -0.00028
Br28 0.00075 0.00091 0.00121
Br29 0.00134 -0.00017 0.00109
Br30 -0.00389 -0.00330 0.00196

Ga2 moved by 0.00155 0.00653 -0.01341
Li1 -0.00039 -0.00005 -0.00138
Li2 0.00095 0.00116 0.00003
Li3 -0.00214 -0.00226 0.00013
Li4 -0.00134 0.00362 0.00005
Li5 0.00156 -0.00150 -0.00074
Li6 0.00083 0.00196 -0.00379
Li7 0.00025 -0.00101 0.00003
Na1 -0.00029 0.00149 0.00260
Na2 0.00106 -0.00187 -0.00168
Na3 -0.00003 0.00063 0.00015
Na4 0.00038 -0.00141 0.00064
Na5 0.00093 0.00208 -0.00239
Na6 0.00018 0.00186 -0.00135
Na7 0.00160 -0.00112 -0.00004
Na8 0.00065 0.00031 -0.00062
Cu1 0.00016 0.00079 0.00026
Cu2 0.00073 -0.00096 -0.00102
Cu3 0.00123 -0.00122 0.00032
Cu4 -0.00021 0.00022 0.00183
Cu5 -0.00367 -0.00017 0.00048
Cu6 -0.00169 -0.00062 0.00031
Cu7 0.00165 0.00013 -0.00186
Cu8 -0.00029 0.00011 -0.00021
Ga1 0.00237 0.00230 -0.00303
Ga2 -0.00380 -0.01138 0.01617
Ga3 -0.00400 0.00377 0.00132
Ga4 0.00041 -0.00103 0.00261
Ga5 0.00031 0.00239 0.00007
Ga6 -0.00152 -0.00186 -0.00295
Ga7 -0.00011 0.00138 0.00119
Br1 -0.00058 0.00041 0.00049
Br2 -0.00088 -0.00047 0.00108
Br3 -0.00315 -0.00217 0.00081
Br4 0.00107 0.00012 0.00106
Br5 0.00346 -0.00490 0.00179
Br6 0.00212 0.00119 0.00011
Br7 0.00125 -0.00093 -0.00068
Br8 0.00068 -0.00240 -0.00017
Br9 0.00245 0.00213 -0.00198
Br10 0.00028 -0.00120 0.00082
Br11 0.00133 0.00051 -0.00053
Br12 0.00022 0.00075 0.00063
Br13 -0.00135 -0.00078 0.00056
Br14 0.00027 -0.00033 0.00248
Br15 -0.00180 0.00253 -0.00018
Br16 0.00028 -0.00026 -0.00060
Br17 -0.00048 -0.00088 -0.00071
Br18 -0.00163 0.00804 -0.00671
Br19 0.00015 -0.00020 -0.00025
Br20 0.00030 -0.00131 0.00053
Br21 0.00015 0.00254 -0.00167
Br22 0.00113 0.00023 0.00034
Br23 -0.00001 -0.00097 0.00018
Br24 0.00011 0.00063 0.00102
Br25 -0.00140 -0.00134 -0.00460
Br26 -0.00135 -0.00145 -0.00003
Br27 -0.00038 0.00124 0.00147
Br28 -0.00168 -0.00149 -0.00015
Br29 0.00123 -0.00082 -0.00033
Br30 0.00235 0.00388 -0.00201

Ga3 moved by 0.01500 0.00002 0.00000
Li1 -0.00169 0.00076 -0.00267
Li2 0.00086 0.00112 -0.00027
Li3 0.00054 -0.00005 -0.00019
Li4 -0.00001 0.00160 -0.00005
Li5 0.00045 -0.00040 -0.00054
Li6 0.00198 0.00182 0.00139
Li7 -0.00164 -0.00057 -0.00351
Na1 0.00061 0.00049 0.00056
Na2 0.00108 -0.00031 0.00028
Na3 -0.00134 0.00076 -0.00086
Na4 -0.00021 -0.00027 0.00021
Na5 -0.00030 -0.00030 -0.00061
Na6 0.00425 -0.00090 -0.00072
Na7 -0.00034 -0.00042 -0.00038
Na8 0.00003 0.00073 -0.00024
Cu1 0.00032 0.00044 0.00049
Cu2 0.00425 0.00431 -0.00139
Cu3 0.00127 -0.00100 0.00105
Cu4 0.00034 -0.00019 0.00111
Cu5 0.00171 -0.00207 0.00431
Cu6 0.00541 -0.01277 -0.01234
Cu7 0.00101 0.00221 0.00132
Cu8 -0.00287 0.00431 0.00120
Ga1 0.00002 -0.00013 -0.00240
Ga2 -0.00001 -0.00071 -0.00037
Ga3 -0.04584 0.01018 0.02147
Ga4 0.00081 -0.00378 0.00527
Ga5 -0.00507 0.00376 -0.00068
Ga6 0.00076 -0.00181 -0.00053
Ga7 0.00995 -0.00020 -0.00617
Br1 -0.00004 0.00057 0.00083
Br2 -0.00078 0.00014 0.00107
Br3 -0.00391 -0.00262 -0.00074
Br4 0.01961 0.00304 -0.00304
Br5 0.00562 -0.00618 -0.00179
Br6 0.00008 0.00191 -0.00055
Br7 0.00319 0.00082 -0.00048
Br8 0.00272 -0.00466 -0.00088
Br9 0.00206 0.00217 -0.00207
Br10 -0.00026 -0.00116 0.00052
Br11 0.00209 0.00074 0.00270
Br12 0.00153 0.00096 0.00061
Br13 -0.00275 -0.00080 -0.00103
Br14 0.00013 0.00012 -0.00026
Br15 -0.00035 0.00265 -0.00060
Br16 -0.00171 -0.00024 -0.00057
Br17 -0.00092 0.00095 -0.00004
Br18 -0.00310 -0.00038 -0.00355
Br19 -0.00003 -0.00078 -0.00031
Br20 0.00013 -0.00151 0.00047
Br21 -0.00029 0.00111 0.00043
Br22 0.00423 0.00087 0.00156
Br23 -0.00036 -0.00013 -0.00070
Br24 -0.00050 -0.00092 0.00247
Br25 0.00131 0.00074 -0.00160
Br26 -0.00312 -0.00145 0.00059
Br27 -0.00021 -0.00212 0.00012
Br28 -0.00072 0.00015 0.00085
Br29 0.00094 -0.00042 0.00107
Br30 -0.00097 -0.00012 0.00004

Ga3 moved by -0.01500 -0.00002 0.00000
Li1 0.00100 -0.00117 0.00149
Li2 0.00099 0.00084 0.00084
Li3 -0.00046 0.00009 -0.00136
Li4 0.00025 0.00155 -0.00013
Li5 0.00089 -0.00085 -0.00032
Li6 0.00012 0.00015 -0.00162
Li7 0.00186 -0.00025 0.00413
Na1 -0.00034 0.00036 0.00045
Na2 -0.00057 0.00029 0.00013
Na3 0.00075 -0.00044 0.00060
Na4 -0.00003 -0.00017 -0.00067
Na5 -0.00104 0.00048 -0.00008
Na6 -0.00392 0.00208 0.00060
Na7 -0.00003 -0.00018 -0.00022
Na8 0.00072 -0.00051 0.00077
Cu1 0.00036 0.00026 0.00074
Cu2 -0.00383 -0.00467 0.00032
Cu3 0.00157 -0.00060 0.00011
Cu4 0.00020 -0.00038 0.00024
Cu5 -0.00123 0.00194 -0.00147
Cu6 -0.00817 0.01373 0.01135
Cu7 -0.00214 -0.00226 -0.00022
Cu8 0.00164 -0.00278 -0.00143
Ga1 -0.00054 -0.00029 -0.00153
Ga2 -0.00034 -0.00007 -0.00086
Ga3 0.03721 -0.00461 -0.01755
Ga4 0.00078 0.00337 0.00158
Ga5 0.00452 -0.00219 -0.00116
Ga6 -0.00022 0.00147 -0.00017
Ga7 -0.01016 0.00129 0.00753
Br1 0.00031 0.00005 -0.00188
Br2 -0.00074 -0.00024 0.00009
Br3 -0.00347 -0.00309 0.00092
Br4 -0.01606 -0.00297 0.00453
Br5 -0.00091 -0.00156 0.00326
Br6 0.00122 -0.00087 -0.00076
Br7 -0.00073 -0.00137 0.00129
Br8 -0.00142 0.00085 0.00168
Br9 0.00127 0.00134 -0.00023
Br10 -0.00003 -0.00104 0.00083
Br11 0.00102 0.00210 -0.00280
Br12 0.00027 0.00046 0.00071
Br13 -0.00006 -0.00178 -0.00031
Br14 0.00163 0.00075 0.00013
Br15 -0.00290 0.00069 -0.00178
Br16 0.00279 -0.00057 -0.00008
Br17 0.00110 0.00032 0.00010
Br18 -0.00128 -0.00071 -0.00257
Br19 -0.00054 -0.00010 0.00049
Br20 0.00047 -0.00101 0.00016
Br21 0.00029 0.00079 -0.00002
Br22 -0.00302 -0.00099 -0.00322
Br23 -0.00128 0.00032 -0.00080
Br24 0.00101 0.00141 -0.00199
Br25 -0.00105 -0.00183 -0.00012
Br26 0.00115 0.00011 -0.00067
Br27 0.00029 0.00316 0.00108
Br28 -0.00017 -0.00070 0.00020
Br29 0.00163 -0.00060 -0.00030
Br30 -0.00064 0.00066 -0.00013

Ga3 moved by -0.00520 0.01407 0.00008
Li1 0.00089 -0.00158 0.00345
Li2 0.00085 0.00092 0.00026
Li3 -0.00021 0.00034 -0.00138
Li4 0.00031 0.00149 0.00063
Li5 0.00068 -0.00066 -0.00114
Li6 0.00125 -0.00006 0.00030
Li7 0.00072 -0.00045 -0.00100
Na1 -0.00008 0.00024 0.00016
Na2 -0.00006 -0.00018 -0.00014
Na3 0.00027 0.00014 -0.00128
Na4 0.00028 0.00046 -0.00017
Na5 -0.00089 0.00021 0.00014
Na6 -0.00326 -0.00183 0.00018
Na7 -0.00016 -0.00010 -0.00054
Na8 0.00059 0.00067 0.00046
Cu1 0.00021 0.00074 0.00087
Cu2 0.00047 0.00081 -0.00066
Cu3 0.00259 -0.00113 -0.00037
Cu4 0.00045 -0.00076 0.00085
Cu5 -0.00183 0.00376 -0.00327
Cu6 -0.01162 0.01772 0.01646
Cu7 -0.00059 0.00071 0.00081
Cu8 0.00002 0.00154 -0.00020
Ga1 -0.00017 -0.00043 -0.00114
Ga2 -0.00017 0.00087 -0.00085
Ga3 0.01783 -0.03417 -0.02273
Ga4 -0.00069 0.00348 0.00066
Ga5 0.00302 -0.00300 0.00102
Ga6 -0.00034 0.00411 0.00056
Ga7 -0.00541 -0.00448 0.00353
Br1 0.00045 0.00141 -0.00132
Br2 -0.00081 -0.00024 -0.00037
Br3 -0.00364 -0.00290 0.00122
Br4 0.00132 0.00198 0.00063
Br5 -0.00209 0.00664 0.00640
Br6 0.00068 -0.00137 -0.00106
Br7 -0.00037 -0.00106 0.00008
Br8 -0.00131 0.00194 0.00173
Br9 0.00119 0.00051 0.00030
Br10 0.00006 -0.00088 0.00078
Br11 0.00118 0.00198 -0.00195
Br12 0.00076 0.00074 0.00093
Br13 -0.00108 -0.00047 -0.00029
Br14 0.00141 0.00029 -0.00041
Br15 -0.00133 -0.00052 -0.00171
Br16 0.00057 -0.00073 -0.00092
Br17 0.00011 0.00125 0.00000
Br18 -0.00139 -0.00173 -0.00212
Br19 -0.00059 -0.00021 0.00049
Br20 0.00031 -0.00130 0.00024
Br21 0.00023 0.00086 0.00030
Br22 0.00009 0.00223 -0.00061
Br23 -0.00131 -0.00036 -0.00162
Br24 0.00022 0.00000 0.00058
Br25 0.00023 -0.00024 0.00054
Br26 -0.00005 0.00352 0.00066
Br27 0.00008 0.00012 0.00063
Br28 -0.00039 -0.00052 0.00038
Br29 0.00137 -0.00040 0.00059
Br30 -0.00094 0.00007 0.00034

Ga3 moved by 0.00520 -0.01407 -0.00008
Li1 -0.00157 0.00117 -0.00470
Li2 0.00099 0.00105 0.00031
Li3 0.00029 -0.00031 -0.00018
Li4 -0.00006 0.00166 -0.00083
Li5 0.00066 -0.00060 0.00030
Li6 0.00085 0.00204 -0.00050
Li7 -0.00048 -0.00038 0.00168
Na1 0.00035 0.00062 0.00085
Na2 0.00057 0.00015 0.00057
Na3 -0.00089 0.00018 0.00102
Na4 -0.00053 -0.00091 -0.00030
Na5 -0.00045 -0.00003 -0.00083
Na6 0.00360 0.00308 -0.00029
Na7 -0.00021 -0.00050 -0.00005
Na8 0.00016 -0.00046 0.00009
Cu1 0.00047 -0.00005 0.00035
Cu2 -0.00011 -0.00124 -0.00039
Cu3 0.00022 -0.00044 0.00152
Cu4 0.00009 0.00019 0.00049
Cu5 0.00234 -0.00397 0.00619
Cu6 0.00816 -0.01623 -0.01660
Cu7 -0.00051 -0.00076 0.00031
Cu8 -0.00119 -0.00008 -0.00004
Ga1 -0.00036 0.00000 -0.00281
Ga2 -0.00018 -0.00165 -0.00037
Ga3 -0.02521 0.04070 0.02580
Ga4 0.00224 -0.00387 0.00616
Ga5 -0.00354 0.00459 -0.00284
Ga6 0.00090 -0.00450 -0.00128
Ga7 0.00534 0.00552 -0.00231
Br1 -0.00018 -0.00082 0.00027
Br2 -0.00071 0.00014 0.00155
Br3 -0.00374 -0.00282 -0.00103
Br4 0.00110 -0.00250 0.00107
Br5 0.00724 -0.01520 -0.00523
Br6 0.00063 0.00241 -0.00025
Br7 0.00282 0.00050 0.00075
Br8 0.00260 -0.00578 -0.00095
Br9 0.00215 0.00303 -0.00262
Br10 -0.00035 -0.00131 0.00057
Br11 0.00193 0.00086 0.00183
Br12 0.00104 0.00068 0.00038
Br13 -0.00171 -0.00211 -0.00105
Br14 0.00033 0.00059 0.00028
Br15 -0.00193 0.00389 -0.00066
Br16 0.00051 -0.00006 0.00028
Br17 0.00009 0.00002 0.00006
Br18 -0.00303 0.00065 -0.00402
Br19 0.00002 -0.00067 -0.00030
Br20 0.00028 -0.00121 0.00039
Br21 -0.00024 0.00104 0.00011
Br22 0.00111 -0.00241 -0.00093
Br23 -0.00031 0.00056 0.00012
Br24 0.00030 0.00050 -0.00013
Br25 0.00001 -0.00077 -0.00224
Br26 -0.00196 -0.00489 -0.00071
Br27 -0.00001 0.00093 0.00057
Br28 -0.00050 -0.00003 0.00067
Br29 0.00120 -0.00063 0.00021
Br30 -0.00068 0.00046 -0.00042

Ga3 moved by -0.00155 -0.00653 0.01341
Li1 -0.00280 0.00416 -0.00027
Li2 0.00091 0.00027 0.00128
Li3 0.00178 -0.00104 0.00449
Li4 0.00038 0.00230 0.00043
Li5 0.00066 -0.00132 0.00137
Li6 0.00371 0.00330 -0.00119
Li7 -0.00372 -0.00336 0.00317
Na1 0.00006 0.00006 0.00116
Na2 0.00033 -0.00026 0.00047
Na3 -0.00069 -0.00143 0.00161
Na4 -0.00007 -0.00032 0.00000
Na5 -0.00070 0.00094 -0.00014
Na6 -0.00014 0.00225 -0.00083
Na7 -0.00060 -0.00035 0.00058
Na8 0.00068 -0.00020 0.00046
Cu1 0.00015 0.00061 0.00104
Cu2 -0.00138 -0.00230 -0.00057
Cu3 -0.00080 -0.00043 0.00017
Cu4 0.00049 -0.00006 0.00034
Cu5 0.00011 -0.00043 0.00049
Cu6 -0.00700 0.01151 0.00975
Cu7 -0.00176 -0.00178 -0.00032
Cu8 0.00065 -0.00092 -0.00103
Ga1 -0.00136 0.00111 -0.00098
Ga2 0.00016 -0.00050 0.00031
Ga3 0.01487 0.00191 -0.04319
Ga4 0.00381 -0.00470 0.00237
Ga5 0.00228 0.00448 0.00539
Ga6 -0.00006 -0.00121 -0.00160
Ga7 -0.00657 0.00117 0.00207
Br1 0.00185 -0.00073 -0.00122
Br2 -0.00066 -0.00034 0.00018
Br3 -0.00427 -0.00130 0.00021
Br4 -0.00704 -0.00253 0.00474
Br5 0.00280 -0.00680 0.00449
Br6 0.00068 0.00173 -0.00045
Br7 -0.00025 -0.00145 0.00049
Br8 0.00058 -0.00211 -0.00157
Br9 0.00178 0.00228 -0.00123
Br10 -0.00146 -0.00192 -0.00058
Br11 0.00137 0.00131 -0.00169
Br12 0.00145 0.00218 -0.00111
Br13 -0.00169 -0.00143 0.00071
Br14 0.00099 0.00037 0.00069
Br15 -0.00263 0.00272 -0.00072
Br16 0.00140 -0.00045 0.00052
Br17 0.00178 0.00045 -0.00007
Br18 -0.00183 0.00006 -0.00296
Br19 0.00060 -0.00228 -0.00230
Br20 0.00001 -0.00147 -0.00045
Br21 -0.00008 0.00131 -0.00045
Br22 0.00060 -0.00034 0.01849
Br23 -0.00110 -0.00142 -0.00084
Br24 0.00057 0.00082 0.00006
Br25 -0.00010 -0.00314 -0.00034
Br26 0.00026 -0.00073 0.00069
Br27 0.00000 0.00176 0.00094
Br28 -0.00009 -0.00090 -0.00015
Br29 0.00194 0.00020 -0.00225
Br30 -0.00092 0.00069 -0.00080

Ga3 moved by 0.00155 0.00653 -0.01341
Li1 0.00217 -0.00465 -0.00093
Li2 0.00093 0.00170 -0.00071
Li3 -0.00172 0.00109 -0.00611
Li4 -0.00014 0.00085 -0.00062
Li5 0.00069 0.00006 -0.00219
Li6 -0.00165 -0.00136 0.00100
Li7 0.00404 0.00258 -0.00254
Na1 0.00022 0.00079 -0.00016
Na2 0.00017 0.00025 -0.00005
Na3 0.00008 0.00172 -0.00187
Na4 -0.00017 -0.00012 -0.00047
Na5 -0.00064 -0.00077 -0.00055
Na6 0.00041 -0.00104 0.00073
Na7 0.00023 -0.00025 -0.00118
Na8 0.00006 0.00041 0.00008
Cu1 0.00054 0.00008 0.00019
Cu2 0.00175 0.00188 -0.00047
Cu3 0.00363 -0.00116 0.00100
Cu4 0.00005 -0.00051 0.00099
Cu5 0.00037 0.00030 0.00234
Cu6 0.00413 -0.01067 -0.01112
Cu7 0.00064 0.00171 0.00143
Cu8 -0.00184 0.00239 0.00078
Ga1 0.00084 -0.00154 -0.00296
Ga2 -0.00051 -0.00028 -0.00155
Ga3 -0.02218 0.00392 0.04875
Ga4 -0.00227 0.00434 0.00452
Ga5 -0.00282 -0.00276 -0.00707
Ga6 0.00061 0.00086 0.00089
Ga7 0.00646 -0.00006 -0.00088
Br1 -0.00161 0.00135 0.00016
Br2 -0.00086 0.00024 0.00100
Br3 -0.00310 -0.00443 -0.00005
Br4 0.00967 0.00212 -0.00304
Br5 0.00171 -0.00066 -0.00295
Br6 0.00062 -0.00070 -0.00087
Br7 0.00272 0.00090 0.00034
Br8 0.00072 -0.00176 0.00230
Br9 0.00154 0.00124 -0.00105
Br10 0.00119 -0.00027 0.00194
Br11 0.00174 0.00152 0.00158
Br12 0.00034 -0.00076 0.00243
Br13 -0.00109 -0.00115 -0.00206
Br14 0.00077 0.00051 -0.00083
Br15 -0.00061 0.00062 -0.00168
Br16 -0.00032 -0.00035 -0.00117
Br17 -0.00158 0.00082 0.00013
Br18 -0.00256 -0.00116 -0.00315
Br19 -0.00118 0.00142 0.00251
Br20 0.00059 -0.00105 0.00107
Br21 0.00007 0.00060 0.00086
Br22 0.00037 0.00018 -0.02169
Br23 -0.00054 0.00164 -0.00067
Br24 -0.00006 -0.00031 0.00038
Br25 0.00035 0.00206 -0.00138
Br26 -0.00224 -0.00062 -0.00073
Br27 0.00007 -0.00071 0.00026
Br28 -0.00080 0.00034 0.00121
Br29 0.00065 -0.00122 0.00303
Br30 -0.00069 -0.00016 0.00072

Ga4 moved by 0.01500 0.00002 0.00000
Li1 0.00012 -0.00153 -0.00094
Li2 -0.00176 0.00042 -0.00443
Li3 -0.00143 0.00162 -0.00141
Li4 0.00042 0.00147 0.00027
Li5 0.00142 -0.00056 -0.00045
Li6 0.00067 0.00100 -0.00007
Li7 0.00302 -0.00216 -0.00077
Na1 0.00074 0.00040 0.00153
Na2 0.00244 0.00153 0.00163
Na3 -0.00065 0.00019 -0.00032
Na4 0.00006 -0.00024 -0.00022
Na5 -0.00079 0.00033 -0.00053
Na6 0.00066 0.00079 0.00002
Na7 0.00001 -0.00045 -0.00045
Na8 0.00419 0.00178 0.00006
Cu1 0.00093 -0.00198 0.00313
Cu2 0.00151 0.00019 -0.00082
Cu3 0.00882 0.00929 -0.01517
Cu4 0.00071 -0.00014 0.00029
Cu5 0.00009 0.00041 0.00207
Cu6 -0.00213 -0.00054 -0.00028
Cu7 -0.00045 0.00023 0.00088
Cu8 0.00112 0.00038 0.00234
Ga1 -0.00039 -0.00087 -0.00183
Ga2 0.00031 0.00024 0.00017
Ga3 -0.00366 0.00150 0.00460
Ga4 -0.04286 -0.01896 0.01915
Ga5 -0.00014 0.00071 -0.00151
Ga6 -0.01038 0.00346 0.00122
Ga7 -0.00030 0.00201 -0.00072
Br1 -0.00040 0.00044 -0.00036
Br2 0.00027 0.00039 0.00011
Br3 0.00217 -0.00253 0.00255
Br4 0.00054 0.00047 0.00026
Br5 0.00262 -0.00415 0.00059
Br6 0.01297 -0.00558 0.00205
Br7 0.00098 -0.00025 0.00026
Br8 0.00043 -0.00186 0.00033
Br9 0.00199 0.00192 -0.00118
Br10 -0.00024 -0.00147 0.00037
Br11 0.00105 0.00075 0.00140
Br12 0.00100 0.00126 0.00192
Br13 0.00301 0.00379 0.00039
Br14 0.00076 -0.00066 -0.00056
Br15 0.01322 0.00541 -0.00770
Br16 0.00196 -0.00057 -0.00131
Br17 -0.00013 0.00051 0.00017
Br18 -0.00242 -0.00046 -0.00323
Br19 -0.00026 -0.00007 0.00044
Br20 -0.00020 -0.00096 -0.00008
Br21 -0.00022 0.00068 0.00001
Br22 0.00183 0.00068 -0.00252
Br23 -0.00177 0.00179 -0.00080
Br24 -0.00226 0.00084 0.00015
Br25 0.00144 0.00104 -0.00026
Br26 -0.00078 -0.00114 -0.00021
Br27 -0.00087 0.00028 -0.00008
Br28 0.00003 -0.00005 0.00021
Br29 0.00173 -0.00045 0.00061
Br30 -0.00075 -0.00055 -0.00106

Ga4 moved by -0.01500 -0.00002 0.00000
Li1 -0.00078 0.00110 -0.00026
Li2 0.00357 0.00154 0.00498
Li3 0.00147 -0.00155 -0.00017
Li4 -0.00018 0.00169 -0.00046
Li5 -0.00008 -0.00070 -0.00041
Li6 0.00141 0.00097 -0.00013
Li7 -0.00274 0.00132 0.00141
Na1 -0.00045 0.00045 -0.00049
Na2 -0.00192 -0.00157 -0.00124
Na3 0.00005 0.00013 0.00006
Na4 -0.00031 -0.00020 -0.00025
Na5 -0.00055 -0.00015 -0.00016
Na6 -0.00035 0.00043 -0.00012
Na7 -0.00037 -0.00016 -0.00014
Na8 -0.00343 -0.00155 0.00048
Cu1 -0.00025 0.00268 -0.00191
Cu2 -0.00111 -0.00058 -0.00023
Cu3 -0.00585 -0.01103 0.01661
Cu4 -0.00017 -0.00042 0.00105
Cu5 0.00039 -0.00056 0.00080
Cu6 -0.00069 0.00120 -0.00102
Cu7 -0.00066 -0.00028 0.00024
Cu8 -0.00229 0.00109 -0.00256
Ga1 -0.00013 0.00044 -0.00212
Ga2 -0.00065 -0.00102 -0.00139
Ga3 -0.00367 0.00464 -0.00065
Ga4 0.04348 0.01757 -0.01216
Ga5 -0.00039 0.00089 -0.00026
Ga6 0.01090 -0.00383 -0.00192
Ga7 0.00023 -0.00093 0.00188
Br1 0.00067 0.00018 -0.00070
Br2 -0.00179 -0.00050 0.00107
Br3 -0.00950 -0.00317 -0.00232
Br4 0.00187 -0.00099 0.00143
Br5 0.00189 -0.00331 0.00096
Br6 -0.01195 0.00708 -0.00334
Br7 0.00148 -0.00030 0.00056
Br8 0.00085 -0.00197 0.00043
Br9 0.00134 0.00160 -0.00112
Br10 -0.00004 -0.00073 0.00098
Br11 0.00205 0.00208 -0.00151
Br12 0.00079 0.00017 -0.00058
Br13 -0.00589 -0.00650 -0.00176
Br14 0.00099 0.00153 0.00042
Br15 -0.01534 -0.00128 0.00494
Br16 -0.00095 -0.00022 0.00071
Br17 0.00034 0.00077 -0.00011
Br18 -0.00199 -0.00064 -0.00291
Br19 -0.00031 -0.00080 -0.00024
Br20 0.00080 -0.00155 0.00071
Br21 0.00021 0.00121 0.00040
Br22 -0.00061 -0.00084 0.00087
Br23 0.00014 -0.00158 -0.00071
Br24 0.00279 -0.00035 0.00033
Br25 -0.00117 -0.00209 -0.00145
Br26 -0.00120 -0.00018 0.00015
Br27 0.00093 0.00076 0.00127
Br28 -0.00092 -0.00051 0.00084
Br29 0.00085 -0.00055 0.00015
Br30 -0.00085 0.00107 0.00096

Ga4 moved by -0.00520 0.01407 0.00008
Li1 -0.00138 0.00298 -0.00002
Li2 0.00089 0.00040 -0.00114
Li3 0.00060 -0.00017 0.00163
Li4 -0.00021 0.00213 -0.00069
Li5 0.00025 -0.00087 -0.00088
Li6 0.00138 0.00352 0.00046
Li7 -0.00212 -0.00235 0.00082
Na1 0.00069 0.00051 0.00116
Na2 0.00136 -0.00080 0.00108
Na3 -0.00054 0.00064 -0.00006
Na4 -0.00030 -0.00063 0.00007
Na5 -0.00032 0.00065 -0.00035
Na6 0.00088 0.00149 -0.00034
Na7 -0.00020 -0.00041 0.00027
Na8 -0.00037 0.00074 -0.00008
Cu1 -0.00076 0.00370 -0.00364
Cu2 -0.00069 -0.00167 0.00035
Cu3 0.01286 0.00853 -0.01883
Cu4 -0.00009 -0.00050 0.00052
Cu5 0.00013 0.00092 0.00158
Cu6 -0.00189 -0.00021 -0.00082
Cu7 -0.00019 0.00045 0.00056
Cu8 -0.00049 -0.00002 0.00032
Ga1 -0.00067 0.00031 -0.00369
Ga2 -0.00004 -0.00095 -0.00015
Ga3 -0.00699 0.00605 -0.00282
Ga4 -0.00060 -0.05474 0.02843
Ga5 -0.00095 0.00129 -0.00175
Ga6 0.01087 0.00868 0.00659
Ga7 0.00034 0.00387 -0.00309
Br1 0.00082 -0.00001 -0.00098
Br2 -0.00110 -0.00130 0.00275
Br3 -0.00569 0.00241 -0.00503
Br4 0.00211 0.00071 0.00096
Br5 0.00354 -0.00642 0.00119
Br6 -0.01656 0.01856 -0.00406
Br7 0.00173 -0.00003 0.00054
Br8 0.00103 -0.00257 0.00064
Br9 0.00201 0.00152 -0.00198
Br10 -0.00026 -0.00181 0.00013
Br11 0.00169 0.00122 0.00107
Br12 0.00131 0.00129 0.00058
Br13 0.00014 -0.00021 0.00003
Br14 0.00026 -0.00064 0.00015
Br15 0.00081 0.00833 -0.00328
Br16 -0.00189 0.00106 0.00089
Br17 -0.00066 0.00052 0.00075
Br18 -0.00338 -0.00138 -0.00467
Br19 -0.00003 -0.00111 -0.00057
Br20 0.00031 -0.00112 0.00122
Br21 -0.00016 0.00113 0.00007
Br22 0.00153 -0.00211 0.00240
Br23 0.00026 -0.00287 -0.00051
Br24 0.00050 0.00158 0.00068
Br25 0.00122 0.00150 -0.00050
Br26 -0.00104 -0.00186 -0.00002
Br27 0.00012 0.00086 0.00013
Br28 -0.00069 -0.00040 0.00082
Br29 0.00147 -0.00065 0.00110
Br30 -0.00086 0.00031 -0.00008

Ga4 moved by 0.00520 -0.01407 -0.00008
Li1 0.00074 -0.00347 -0.00120
Li2 0.00094 0.00154 0.00175
Li3 -0.00057 0.00026 -0.00327
Li4 0.00045 0.00102 0.00049
Li5 0.00109 -0.00040 0.00004
Li6 0.00067 -0.00158 -0.00066
Li7 0.00240 0.00158 -0.00017
Na1 -0.00040 0.00033 -0.00012
Na2 -0.00081 0.00081 -0.00066
Na3 -0.00007 -0.00033 -0.00020
Na4 0.00006 0.00019 -0.00055
Na5 -0.00102 -0.00048 -0.00034
Na6 -0.00058 -0.00028 0.00024
Na7 -0.00016 -0.00019 -0.00087
Na8 0.00107 -0.00055 0.00062
Cu1 0.00144 -0.00297 0.00481
Cu2 0.00108 0.00129 -0.00140
Cu3 -0.01024 -0.00990 0.02026
Cu4 0.00063 -0.00006 0.00082
Cu5 0.00036 -0.00107 0.00129
Cu6 -0.00093 0.00091 -0.00050
Cu7 -0.00092 -0.00050 0.00056
Cu8 -0.00071 0.00151 -0.00058
Ga1 0.00016 -0.00075 -0.00026
Ga2 -0.00031 0.00017 -0.00108
Ga3 -0.00028 0.00007 0.00690
Ga4 0.00337 0.05235 -0.02196
Ga5 0.00043 0.00031 -0.00001
Ga6 -0.01017 -0.00897 -0.00723
Ga7 -0.00041 -0.00280 0.00428
Br1 -0.00059 0.00062 -0.00007
Br2 -0.00043 0.00120 -0.00155
Br3 -0.00166 -0.00815 0.00535
Br4 0.00029 -0.00125 0.00074
Br5 0.00095 -0.00103 0.00034
Br6 0.01666 -0.01594 0.00275
Br7 0.00073 -0.00053 0.00028
Br8 0.00025 -0.00126 0.00012
Br9 0.00133 0.00200 -0.00032
Br10 -0.00001 -0.00038 0.00124
Br11 0.00142 0.00163 -0.00122
Br12 0.00050 0.00011 0.00075
Br13 -0.00294 -0.00238 -0.00139
Br14 0.00148 0.00152 -0.00028
Br15 -0.00397 -0.00489 0.00088
Br16 0.00293 -0.00185 -0.00154
Br17 0.00085 0.00076 -0.00068
Br18 -0.00103 0.00029 -0.00147
Br19 -0.00055 0.00025 0.00078
Br20 0.00029 -0.00138 -0.00057
Br21 0.00014 0.00077 0.00034
Br22 -0.00038 0.00201 -0.00410
Br23 -0.00189 0.00311 -0.00099
Br24 0.00003 -0.00109 -0.00020
Br25 -0.00093 -0.00256 -0.00119
Br26 -0.00094 0.00053 -0.00004
Br27 -0.00004 0.00019 0.00108
Br28 -0.00021 -0.00017 0.00023
Br29 0.00111 -0.00035 -0.00035
Br30 -0.00074 0.00020 -0.00001

Ga4 moved by -0.00155 -0.00653 0.01341
Li1 0.00003 -0.00105 -0.00093
Li2 -0.00242 -0.00223 0.00408
Li3 -0.00254 0.00485 -0.00016
Li4 0.00010 0.00137 0.00019
Li5 0.00066 -0.00121 0.00005
Li6 0.00135 -0.00011 -0.00106
Li7 -0.00028 0.00146 -0.00041
Na1 0.00098 -0.00090 0.00385
Na2 0.00296 0.00280 -0.00175
Na3 -0.00037 -0.00040 0.00072
Na4 -0.00049 0.00077 0.00027
Na5 -0.00061 -0.00005 -0.00036
Na6 -0.00052 -0.00006 -0.00001
Na7 -0.00018 0.00052 -0.00028
Na8 -0.00067 -0.00111 0.00048
Cu1 0.00153 -0.00139 0.00087
Cu2 0.00000 0.00064 -0.00180
Cu3 -0.02586 -0.03115 0.04505
Cu4 0.00002 -0.00063 0.00157
Cu5 0.00040 -0.00075 0.00123
Cu6 -0.00034 -0.00086 0.00025
Cu7 -0.00095 -0.00037 0.00050
Cu8 -0.00028 0.00139 -0.00186
Ga1 -0.00009 -0.00024 -0.00031
Ga2 0.00063 0.00155 0.00081
Ga3 -0.00042 0.00008 0.00164
Ga4 0.02802 0.06020 -0.09991
Ga5 0.00059 -0.00019 0.00069
Ga6 -0.00029 -0.00221 -0.00501
Ga7 -0.00078 -0.00702 0.00889
Br1 0.00011 0.00014 0.00007
Br2 -0.00125 0.00086 -0.00055
Br3 0.00203 -0.00699 0.03539
Br4 0.00059 -0.00102 0.00147
Br5 0.00130 -0.00196 0.00118
Br6 0.00645 -0.00826 0.00457
Br7 0.00088 -0.00058 -0.00017
Br8 0.00010 -0.00059 -0.00016
Br9 0.00152 0.00164 -0.00117
Br10 -0.00049 -0.00233 0.00088
Br11 0.00148 0.00197 -0.00177
Br12 0.00230 0.00037 -0.00020
Br13 -0.00242 -0.00220 0.00057
Br14 0.00115 0.00150 0.00029
Br15 -0.01204 -0.00643 0.00888
Br16 0.00105 -0.00152 -0.00069
Br17 0.00110 0.00113 -0.00080
Br18 -0.00170 -0.00011 -0.00266
Br19 -0.00012 -0.00087 0.00017
Br20 -0.00053 -0.00029 -0.00039
Br21 -0.00082 -0.00023 -0.00099
Br22 -0.00059 0.00156 0.00230
Br23 -0.00036 -0.00007 -0.00047
Br24 0.00058 -0.00023 0.00102
Br25 0.00031 0.00008 0.00035
Br26 -0.00095 0.00108 0.00007
Br27 0.00042 0.00014 0.00130
Br28 -0.00055 -0.00055 0.00018
Br29 0.00105 0.00123 -0.00396
Br30 -0.00085 -0.00114 -0.00211

Ga4 moved by 0.00155 0.00653 -0.01341
Li1 -0.00071 0.00061 -0.00026
Li2 0.00430 0.00421 -0.00351
Li3 0.00261 -0.00482 -0.00144
Li4 0.00015 0.00178 -0.00038
Li5 0.00068 -0.00005 -0.00089
Li6 0.00075 0.00206 0.00085
Li7 0.00052 -0.00226 0.00107
Na1 -0.00070 0.00174 -0.00283
Na2 -0.00245 -0.00281 0.00219
Na3 -0.00023 0.00071 -0.00098
Na4 0.00025 -0.00119 -0.00073
Na5 -0.00073 0.00022 -0.00033
Na6 0.00081 0.00127 -0.00009
Na7 -0.00019 -0.00112 -0.00031
Na8 0.00140 0.00131 0.00006
Cu1 -0.00086 0.00208 0.00040
Cu2 0.00038 -0.00101 0.00073
Cu3 0.02695 0.02753 -0.04115
Cu4 0.00051 0.00006 -0.00022
Cu5 0.00008 0.00060 0.00163
Cu6 -0.00245 0.00151 -0.00156
Cu7 -0.00016 0.00032 0.00061
Cu8 -0.00090 0.00009 0.00160
Ga1 -0.00043 -0.00018 -0.00361
Ga2 -0.00098 -0.00232 -0.00203
Ga3 -0.00685 0.00604 0.00224
Ga4 -0.02472 -0.05870 0.10649
Ga5 -0.00111 0.00178 -0.00243
Ga6 0.00078 0.00176 0.00423
Ga7 0.00071 0.00792 -0.00754
Br1 0.00017 0.00048 -0.00113
Br2 -0.00026 -0.00096 0.00170
Br3 -0.00991 0.00111 -0.03763
Br4 0.00181 0.00048 0.00025
Br5 0.00319 -0.00546 0.00039
Br6 -0.00522 0.00946 -0.00585
Br7 0.00157 0.00003 0.00099
Br8 0.00117 -0.00322 0.00092
Br9 0.00180 0.00188 -0.00112
Br10 0.00021 0.00016 0.00047
Br11 0.00163 0.00088 0.00161
Br12 -0.00051 0.00105 0.00152
Br13 -0.00039 -0.00038 -0.00189
Br14 0.00061 -0.00060 -0.00042
Br15 0.00933 0.01016 -0.01140
Br16 0.00002 0.00070 0.00004
Br17 -0.00089 0.00016 0.00085
Br18 -0.00269 -0.00098 -0.00345
Br19 -0.00045 -0.00001 0.00002
Br20 0.00113 -0.00223 0.00101
Br21 0.00082 0.00212 0.00140
Br22 0.00177 -0.00173 -0.00390
Br23 -0.00130 0.00029 -0.00104
Br24 -0.00005 0.00071 -0.00054
Br25 -0.00004 -0.00114 -0.00207
Br26 -0.00104 -0.00238 -0.00011
Br27 -0.00035 0.00089 -0.00009
Br28 -0.00035 -0.00001 0.00086
Br29 0.00152 -0.00223 0.00469
Br30 -0.00076 0.00165 0.00202

Ga5 moved by 0.01500 0.00002 0.00000
Li1 -0.00038 -0.00012 -0.00019
Li2 0.00059 0.00137 -0.00095
Li3 0.00010 0.00030 -0.00015
Li4 0.00047 0.00158 0.00417
Li5 0.00072 -0.00120 0.00249
Li6 0.00117 0.00108 0.00032
Li7 -0.00020 -0.00054 0.00020
Na1 0.00165 0.00087 0.00052
Na2 0.00038 0.00004 0.00058
Na3 -0.00284 0.00098 0.00010
Na4 0.00184 0.00207 -0.00106
Na5 -0.00076 -0.00030 -0.00098
Na6 0.00036 0.00043 -0.00048
Na7 0.00008 -0.00094 -0.00026
Na8 0.00002 0.00027 -0.00057
Cu1 0.00070 0.00082 0.00117
Cu2 0.00007 -0.00022 -0.00062
Cu3 0.00363 -0.00135 0.00162
Cu4 0.00446 -0.00133 -0.00063
Cu5 0.00056 -0.00077 0.00007
Cu6 0.02350 -0.01285 0.02803
Cu7 -0.00029 0.00038 0.00044
Cu8 -0.00172 0.00135 -0.00138
Ga1 0.00359 0.00006 -0.00156
Ga2 -0.00163 0.00035 -0.00106
Ga3 -0.00843 0.00478 0.00513
Ga4 0.00091 -0.00090 0.00406
Ga5 -0.06907 0.03239 -0.03696
Ga6 0.00076 -0.00090 -0.00036
Ga7 0.00669 0.00187 0.00352
Br1 0.00007 0.00044 -0.00056
Br2 -0.00151 0.00007 0.00008
Br3 -0.00399 -0.00294 -0.00052
Br4 0.00272 0.00047 0.00157
Br5 0.00382 -0.00580 0.00124
Br6 0.00010 0.00089 -0.00072
Br7 0.01213 0.00200 0.00261
Br8 0.02216 -0.02634 -0.00060
Br9 0.00178 0.00293 -0.00090
Br10 0.00015 -0.00147 0.00002
Br11 0.00696 0.00062 0.00484
Br12 0.00163 0.00066 -0.00010
Br13 -0.00179 -0.00126 -0.00100
Br14 0.00083 0.00048 0.00004
Br15 -0.00118 0.00195 -0.00137
Br16 -0.00102 0.00016 0.00080
Br17 -0.00215 0.00086 -0.00011
Br18 -0.00245 -0.00067 -0.00251
Br19 -0.00170 -0.00067 -0.00073
Br20 -0.00054 -0.00115 -0.00081
Br21 -0.00016 0.00113 -0.00016
Br22 0.00049 0.00016 -0.00375
Br23 -0.00059 0.00009 -0.00113
Br24 0.00034 0.00011 0.00015
Br25 0.00072 0.00121 -0.00111
Br26 -0.00162 -0.00179 -0.00042
Br27 0.00021 0.00022 0.00118
Br28 -0.00208 -0.00164 -0.00007
Br29 0.00032 0.00047 -0.00106
Br30 -0.00059 -0.00072 -0.00023

Ga5 moved by -0.01500 -0.00002 0.00000
Li1 -0.00029 -0.00032 -0.00101
Li2 0.00129 0.00060 0.00155
Li3 -0.00003 -0.00025 -0.00144
Li4 -0.00023 0.00157 -0.00434
Li5 0.00060 -0.00004 -0.00337
Li6 0.00091 0.00088 -0.00053
Li7 0.00045 -0.00028 0.00045
Na1 -0.00141 -0.00003 0.00049
Na2 0.00013 -0.00007 -0.00016
Na3 0.00227 -0.00066 -0.00036
Na4 -0.00207 -0.00250 0.00058
Na5 -0.00056 0.00046 0.00030
Na6 -0.00006 0.00078 0.00037
Na7 -0.00045 0.00035 -0.00034
Na8 0.00071 -0.00004 0.00108
Cu1 -0.00002 -0.00011 0.00006
Cu2 0.00032 -0.00016 -0.00044
Cu3 -0.00085 -0.00021 -0.00046
Cu4 -0.00389 0.00079 0.00197
Cu5 -0.00008 0.00065 0.00281
Cu6 -0.02689 0.01403 -0.03063
Cu7 -0.00083 -0.00042 0.00067
Cu8 0.00054 0.00013 0.00113
Ga1 -0.00415 -0.00049 -0.00237
Ga2 0.00127 -0.00112 -0.00017
Ga3 0.00116 0.00137 -0.00114
Ga4 0.00067 0.00050 0.00281
Ga5 0.06790 -0.03102 0.03648
Ga6 -0.00021 0.00055 -0.00035
Ga7 -0.00683 -0.00082 -0.00242
Br1 0.00020 0.00018 -0.00050
Br2 0.00000 -0.00017 0.00109
Br3 -0.00338 -0.00278 0.00069
Br4 -0.00031 -0.00101 0.00014
Br5 0.00067 -0.00164 0.00031
Br6 0.00121 0.00014 -0.00059
Br7 -0.00868 -0.00196 -0.00172
Br8 -0.02064 0.02164 0.00130
Br9 0.00155 0.00057 -0.00139
Br10 -0.00042 -0.00071 0.00133
Br11 -0.00387 0.00222 -0.00499
Br12 0.00015 0.00075 0.00143
Br13 -0.00100 -0.00131 -0.00034
Br14 0.00092 0.00040 -0.00016
Br15 -0.00209 0.00139 -0.00100
Br16 0.00209 -0.00096 -0.00146
Br17 0.00234 0.00042 0.00019
Br18 -0.00194 -0.00043 -0.00361
Br19 0.00114 -0.00021 0.00092
Br20 0.00115 -0.00136 0.00143
Br21 0.00018 0.00075 0.00058
Br22 0.00069 -0.00029 0.00209
Br23 -0.00104 0.00011 -0.00037
Br24 0.00018 0.00038 0.00033
Br25 -0.00047 -0.00233 -0.00059
Br26 -0.00036 0.00048 0.00038
Br27 -0.00014 0.00081 0.00003
Br28 0.00122 0.00108 0.00111
Br29 0.00229 -0.00148 0.00187
Br30 -0.00102 0.00126 0.00015

Ga5 moved by -0.00520 0.01407 0.00008
Li1 -0.00018 -0.00047 0.00012
Li2 0.00139 0.00051 -0.00039
Li3 0.00027 0.00067 -0.00105
Li4 0.00033 0.00076 0.00160
Li5 -0.00116 0.00094 -0.00781
Li6 0.00103 0.00062 0.00006
Li7 0.00007 -0.00006 -0.00043
Na1 -0.00114 0.00071 0.00016
Na2 0.00002 0.00024 -0.00029
Na3 0.00487 0.00400 -0.00015
Na4 0.00062 0.00123 -0.00055
Na5 -0.00042 -0.00028 0.00105
Na6 -0.00042 0.00031 0.00078
Na7 -0.00033 0.00161 -0.00047
Na8 0.00045 0.00037 0.00023
Cu1 -0.00012 -0.00009 0.00006
Cu2 0.00014 -0.00008 -0.00092
Cu3 0.00018 -0.00084 -0.00017
Cu4 0.00237 -0.00239 -0.00070
Cu5 -0.00046 0.00241 0.00390
Cu6 -0.02227 0.01087 -0.02618
Cu7 -0.00097 0.00024 0.00088
Cu8 -0.00037 0.00083 -0.00108
Ga1 -0.00224 -0.00194 -0.00018
Ga2 -0.00001 0.00330 -0.00024
Ga3 0.00080 -0.00027 0.00372
Ga4 0.00066 0.00049 0.00241
Ga5 0.05227 -0.07223 0.02596
Ga6 -0.00006 0.00150 0.00045
Ga7 -0.00329 -0.00324 0.00226
Br1 0.00017 0.00004 -0.00067
Br2 -0.00068 0.00055 -0.00054
Br3 -0.00356 -0.00297 0.00120
Br4 0.00081 -0.00005 0.00077
Br5 0.00054 -0.00152 -0.00080
Br6 0.00076 -0.00001 -0.00071
Br7 -0.00157 0.00342 0.00114
Br8 -0.02802 0.04245 0.00169
Br9 0.00104 -0.00091 -0.00126
Br10 0.00002 -0.00146 0.00040
Br11 -0.00063 0.00765 -0.00330
Br12 -0.00014 -0.00053 0.00280
Br13 -0.00106 -0.00110 -0.00044
Br14 0.00096 0.00057 -0.00005
Br15 -0.00179 0.00117 -0.00093
Br16 -0.00012 -0.00050 0.00035
Br17 0.00180 0.00161 0.00001
Br18 -0.00098 -0.00181 -0.00309
Br19 -0.00032 -0.00102 -0.00038
Br20 0.00143 0.00034 0.00153
Br21 0.00163 -0.00169 0.00053
Br22 0.00050 -0.00024 0.00103
Br23 -0.00090 0.00038 -0.00073
Br24 0.00034 0.00035 0.00067
Br25 -0.00012 0.00262 -0.00291
Br26 -0.00126 0.00071 -0.00031
Br27 0.00006 0.00006 0.00072
Br28 0.00002 0.00099 0.00126
Br29 0.00057 0.00167 -0.00111
Br30 -0.00155 -0.00050 0.00004

Ga5 moved by 0.00520 -0.01407 -0.00008
Li1 -0.00049 0.00004 -0.00132
Li2 0.00047 0.00149 0.00096
Li3 -0.00021 -0.00063 -0.00053
Li4 -0.00011 0.00238 -0.00181
Li5 0.00251 -0.00220 0.00703
Li6 0.00105 0.00134 -0.00026
Li7 0.00018 -0.00075 0.00109
Na1 0.00143 0.00015 0.00085
Na2 0.00049 -0.00027 0.00072
Na3 -0.00552 -0.00372 -0.00012
Na4 -0.00088 -0.00169 0.00008
Na5 -0.00091 0.00043 -0.00172
Na6 0.00073 0.00091 -0.00088
Na7 -0.00005 -0.00220 -0.00012
Na8 0.00028 -0.00015 0.00029
Cu1 0.00080 0.00079 0.00117
Cu2 0.00025 -0.00030 -0.00013
Cu3 0.00263 -0.00073 0.00135
Cu4 -0.00184 0.00184 0.00204
Cu5 0.00095 -0.00255 -0.00104
Cu6 0.01911 -0.01041 0.02430
Cu7 -0.00014 -0.00029 0.00023
Cu8 -0.00080 0.00064 0.00084
Ga1 0.00166 0.00145 -0.00374
Ga2 -0.00031 -0.00406 -0.00098
Ga3 -0.00812 0.00645 0.00026
Ga4 0.00091 -0.00090 0.00447
Ga5 -0.05459 0.07771 -0.02683
Ga6 0.00061 -0.00187 -0.00118
Ga7 0.00326 0.00428 -0.00103
Br1 0.00009 0.00058 -0.00039
Br2 -0.00084 -0.00065 0.00171
Br3 -0.00381 -0.00275 -0.00102
Br4 0.00160 -0.00048 0.00093
Br5 0.00397 -0.00594 0.00237
Br6 0.00054 0.00105 -0.00060
Br7 0.00408 -0.00391 -0.00032
Br8 0.03141 -0.05000 -0.00131
Br9 0.00229 0.00443 -0.00103
Br10 -0.00030 -0.00072 0.00095
Br11 0.00375 -0.00483 0.00319
Br12 0.00194 0.00195 -0.00150
Br13 -0.00174 -0.00148 -0.00091
Br14 0.00079 0.00031 -0.00007
Br15 -0.00148 0.00218 -0.00143
Br16 0.00119 -0.00030 -0.00100
Br17 -0.00162 -0.00034 0.00006
Br18 -0.00342 0.00071 -0.00303
Br19 -0.00023 0.00015 0.00058
Br20 -0.00083 -0.00286 -0.00092
Br21 -0.00164 0.00358 -0.00012
Br22 0.00068 0.00010 -0.00270
Br23 -0.00072 -0.00018 -0.00077
Br24 0.00018 0.00014 -0.00020
Br25 0.00037 -0.00365 0.00115
Br26 -0.00072 -0.00204 0.00027
Br27 0.00001 0.00098 0.00048
Br28 -0.00087 -0.00151 -0.00021
Br29 0.00198 -0.00268 0.00187
Br30 -0.00007 0.00102 -0.00012

Ga5 moved by -0.00155 -0.00653 0.01341
Li1 -0.00028 0.00051 -0.00067
Li2 -0.00283 -0.00227 0.00169
Li3 0.00012 -0.00027 -0.00066
Li4 0.00344 0.00449 -0.00271
Li5 0.00372 -0.00528 -0.00014
Li6 0.00119 0.00175 0.00032
Li7 0.00018 -0.00086 0.00158
Na1 0.00000 -0.00018 0.00023
Na2 0.00025 -0.00005 0.00041
Na3 -0.00116 -0.00139 -0.00104
Na4 -0.00097 -0.00158 0.00009
Na5 -0.00282 0.00391 0.00055
Na6 -0.00010 0.00130 0.00017
Na7 -0.00006 -0.00088 -0.00041
Na8 0.00196 -0.00090 0.00465
Cu1 0.00046 0.00009 0.00121
Cu2 -0.00025 -0.00065 0.00034
Cu3 0.00223 -0.00015 0.00124
Cu4 -0.00193 0.00102 0.00134
Cu5 0.00038 -0.00071 0.00079
Cu6 0.02285 -0.01243 0.03168
Cu7 0.00000 -0.00024 0.00128
Cu8 -0.00050 -0.00019 0.00114
Ga1 -0.00139 0.00053 -0.00414
Ga2 0.00001 -0.00216 -0.00158
Ga3 -0.00425 0.00603 0.00749
Ga4 0.00025 -0.00139 0.00474
Ga5 -0.03924 0.04051 -0.06706
Ga6 0.00019 -0.00065 0.00025
Ga7 0.00211 0.00430 -0.00278
Br1 0.00034 0.00013 -0.00079
Br2 0.00078 -0.00083 0.00193
Br3 -0.00378 -0.00261 -0.00128
Br4 0.00166 0.00005 -0.00006
Br5 0.00324 -0.00524 0.00088
Br6 0.00026 0.00110 -0.00082
Br7 0.00357 -0.00030 0.00320
Br8 0.00934 -0.01938 0.00527
Br9 0.00184 0.00225 -0.00102
Br10 -0.00068 -0.00239 0.00097
Br11 0.00297 -0.00211 0.01554
Br12 0.00123 0.00288 0.00025
Br13 -0.00139 -0.00152 -0.00106
Br14 0.00109 -0.00030 -0.00215
Br15 0.00007 0.00316 -0.00320
Br16 0.00111 -0.00037 -0.00056
Br17 -0.00094 -0.00028 0.00079
Br18 -0.00259 -0.00018 -0.00339
Br19 0.00042 -0.00011 0.00095
Br20 -0.00157 -0.00136 0.00056
Br21 -0.00037 0.00169 0.00080
Br22 0.00036 -0.00010 -0.00241
Br23 -0.00178 -0.00068 -0.00137
Br24 -0.00004 0.00108 -0.00104
Br25 0.00066 -0.00387 0.00114
Br26 -0.00116 -0.00233 -0.00026
Br27 -0.00002 0.00108 0.00009
Br28 0.00014 0.00031 0.00164
Br29 0.00210 -0.00287 0.00512
Br30 -0.00045 0.00092 0.00020

Ga5 moved by 0.00155 0.00653 -0.01341
Li1 -0.00038 -0.00095 -0.00054
Li2 0.00465 0.00421 -0.00109
Li3 -0.00006 0.00031 -0.00094
Li4 -0.00318 -0.00132 0.00250
Li5 -0.00235 0.00399 -0.00075
Li6 0.00089 0.00021 -0.00052
Li7 0.00008 0.00005 -0.00094
Na1 0.00026 0.00102 0.00078
Na2 0.00025 0.00003 0.00001
Na3 0.00059 0.00172 0.00077
Na4 0.00072 0.00113 -0.00056
Na5 0.00146 -0.00371 -0.00123
Na6 0.00040 -0.00008 -0.00027
Na7 -0.00030 0.00027 -0.00020
Na8 -0.00121 0.00111 -0.00410
Cu1 0.00022 0.00061 0.00002
Cu2 0.00065 0.00028 -0.00140
Cu3 0.00056 -0.00142 -0.00007
Cu4 0.00245 -0.00157 0.00001
Cu5 0.00009 0.00059 0.00209
Cu6 -0.02712 0.01351 -0.03419
Cu7 -0.00112 0.00019 -0.00016
Cu8 -0.00067 0.00168 -0.00139
Ga1 0.00087 -0.00096 0.00018
Ga2 -0.00035 0.00138 0.00036
Ga3 -0.00307 0.00005 -0.00363
Ga4 0.00131 0.00099 0.00213
Ga5 0.03999 -0.03910 0.06489
Ga6 0.00036 0.00030 -0.00095
Ga7 -0.00220 -0.00329 0.00401
Br1 -0.00008 0.00049 -0.00026
Br2 -0.00228 0.00073 -0.00075
Br3 -0.00358 -0.00311 0.00147
Br4 0.00076 -0.00058 0.00177
Br5 0.00125 -0.00220 0.00067
Br6 0.00105 -0.00007 -0.00049
Br7 -0.00106 -0.00021 -0.00241
Br8 -0.00798 0.01548 -0.00463
Br9 0.00148 0.00125 -0.00128
Br10 0.00040 0.00019 0.00039
Br11 0.00025 0.00478 -0.01382
Br12 0.00056 -0.00144 0.00108
Br13 -0.00140 -0.00106 -0.00028
Br14 0.00067 0.00117 0.00201
Br15 -0.00333 0.00019 0.00082
Br16 -0.00003 -0.00044 -0.00011
Br17 0.00118 0.00156 -0.00072
Br18 -0.00180 -0.00092 -0.00275
Br19 -0.00100 -0.00076 -0.00075
Br20 0.00215 -0.00115 0.00008
Br21 0.00038 0.00020 -0.00037
Br22 0.00082 -0.00004 0.00078
Br23 0.00014 0.00088 -0.00013
Br24 0.00055 -0.00059 0.00152
Br25 -0.00043 0.00287 -0.00291
Br26 -0.00082 0.00102 0.00021
Br27 0.00008 -0.00004 0.00110
Br28 -0.00103 -0.00087 -0.00059
Br29 0.00044 0.00184 -0.00433
Br30 -0.00117 -0.00039 -0.00028

Ga6 moved by 0.01500 0.00002 0.00000
Li1 -0.00047 -0.00098 -0.00019
Li2 -0.00002 0.00132 -0.00115
Li3 -0.00001 0.00026 -0.00054
Li4 0.00064 0.00119 0.00033
Li5 0.00111 -0.00028 -0.00026
Li6 0.00289 0.00167 -0.00056
Li7 0.00095 -0.00107 0.00013
Na1 0.00025 0.00107 0.00145
Na2 0.00035 0.00050 0.00038
Na3 0.00012 -0.00017 -0.00029
Na4 0.00067 -0.00028 -0.00017
Na5 -0.00138 0.00020 -0.00150
Na6 -0.00078 0.00170 0.00020
Na7 -0.00037 -0.00039 -0.00078
Na8 0.00301 -0.00043 -0.00058
Cu1 0.00075 -0.00297 0.00403
Cu2 0.00155 -0.00002 -0.00108
Cu3 0.00181 -0.00097 0.00076
Cu4 0.00067 0.00019 0.00044
Cu5 -0.00045 -0.00216 -0.00341
Cu6 -0.00185 -0.00145 -0.00054
Cu7 0.00043 -0.00035 0.00142
Cu8 0.00045 0.00008 0.00070
Ga1 -0.00044 -0.00075 -0.00095
Ga2 0.00006 -0.00104 0.00108
Ga3 -0.00316 0.00259 0.00142
Ga4 -0.00981 0.00705 0.00516
Ga5 0.00022 0.00062 -0.00101
Ga6 -0.02476 -0.00102 -0.00077
Ga7 -0.00067 0.00124 0.00090
Br1 0.00055 0.00022 -0.00048
Br2 -0.00001 0.00058 -0.00044
Br3 -0.00237 -0.00372 -0.00031
Br4 0.00091 0.00004 0.00088
Br5 0.00497 -0.00743 0.00147
Br6 0.02117 0.00459 0.00421
Br7 0.00081 -0.00016 0.00028
Br8 0.00021 -0.00131 0.00049
Br9 0.00261 0.00189 -0.00148
Br10 -0.00072 -0.00122 0.00057
Br11 0.00128 0.00141 0.00045
Br12 0.00062 0.00119 0.00137
Br13 -0.00168 -0.00208 -0.00084
Br14 0.00061 0.00021 -0.00036
Br15 0.00441 0.00035 -0.00423
Br16 0.00026 -0.00084 0.00030
Br17 -0.00026 -0.00007 -0.00012
Br18 -0.00268 0.00001 -0.00308
Br19 -0.00036 -0.00023 -0.00001
Br20 -0.00008 -0.00108 -0.00068
Br21 0.00038 0.00068 -0.00043
Br22 0.00118 -0.00040 -0.00082
Br23 -0.00259 0.00146 -0.00068
Br24 -0.00126 -0.00029 -0.00011
Br25 0.00192 0.00120 -0.00028
Br26 -0.00131 -0.00128 -0.00040
Br27 -0.00084 0.00116 0.00028
Br28 0.00032 0.00011 0.00012
Br29 0.00149 -0.00059 0.00002
Br30 -0.00132 0.00026 -0.00042

Ga6 moved by -0.01500 -0.00002 0.00000
Li1 -0.00018 0.00055 -0.00101
Li2 0.00186 0.00064 0.00172
Li3 0.00007 -0.00022 -0.00106
Li4 -0.00039 0.00197 -0.00053
Li5 0.00022 -0.00098 -0.00060
Li6 -0.00080 0.00031 0.00036
Li7 -0.00070 0.00026 0.00052
Na1 0.00002 -0.00022 -0.00046
Na2 0.00015 -0.00052 0.00003
Na3 -0.00071 0.00048 0.00002
Na4 -0.00091 -0.00016 -0.00030
Na5 0.00003 -0.00002 0.00080
Na6 0.00107 -0.00049 -0.00029
Na7 0.00000 -0.00021 0.00018
Na8 -0.00226 0.00064 0.00111
Cu1 -0.00008 0.00371 -0.00285
Cu2 -0.00116 -0.00038 0.00002
Cu3 0.00099 -0.00060 0.00043
Cu4 -0.00013 -0.00077 0.00091
Cu5 0.00099 0.00201 0.00628
Cu6 -0.00095 0.00213 -0.00076
Cu7 -0.00156 0.00029 -0.00029
Cu8 -0.00165 0.00139 -0.00093
Ga1 -0.00008 0.00032 -0.00300
Ga2 -0.00041 0.00026 -0.00233
Ga3 -0.00413 0.00354 0.00252
Ga4 0.01148 -0.00752 0.00173
Ga5 -0.00075 0.00097 -0.00077
Ga6 0.02605 0.00124 0.00058
Ga7 0.00061 -0.00018 0.00031
Br1 -0.00028 0.00040 -0.00058
Br2 -0.00153 -0.00069 0.00163
Br3 -0.00501 -0.00198 0.00049
Br4 0.00150 -0.00057 0.00082
Br5 -0.00051 0.00009 0.00007
Br6 -0.02084 -0.00401 -0.00597
Br7 0.00166 -0.00039 0.00055
Br8 0.00107 -0.00251 0.00029
Br9 0.00066 0.00162 -0.00076
Br10 0.00044 -0.00098 0.00080
Br11 0.00183 0.00143 -0.00055
Br12 0.00118 0.00022 -0.00005
Br13 -0.00111 -0.00050 -0.00051
Br14 0.00121 0.00069 0.00018
Br15 -0.00759 0.00286 0.00172
Br16 0.00080 0.00005 -0.00096
Br17 0.00046 0.00136 0.00018
Br18 -0.00169 -0.00109 -0.00300
Br19 -0.00021 -0.00064 0.00021
Br20 0.00069 -0.00144 0.00133
Br21 -0.00038 0.00123 0.00085
Br22 -0.00001 0.00027 -0.00082
Br23 0.00096 -0.00128 -0.00082
Br24 0.00179 0.00079 0.00059
Br25 -0.00165 -0.00238 -0.00141
Br26 -0.00068 -0.00006 0.00034
Br27 0.00091 -0.00011 0.00090
Br28 -0.00122 -0.00067 0.00093
Br29 0.00108 -0.00042 0.00075
Br30 -0.00028 0.00027 0.00035

Ga6 moved by -0.00520 0.01407 0.00008
Li1 -0.00094 0.00043 -0.00220
Li2 0.00155 0.00039 0.00305
Li3 -0.00001 0.00053 -0.00047
Li4 -0.00002 0.00142 -0.00044
Li5 0.00046 -0.00069 0.00022
Li6 0.00157 0.00192 -0.00024
Li7 -0.00080 0.00154 0.00081
Na1 0.00047 0.00077 0.00141
Na2 0.00056 0.00049 0.00045
Na3 -0.00093 0.00075 0.00074
Na4 -0.00101 -0.00088 -0.00052
Na5 -0.00065 0.00007 -0.00108
Na6 0.00131 0.00296 -0.00024
Na7 -0.00011 -0.00027 0.00047
Na8 -0.00064 -0.00158 0.00039
Cu1 0.00012 -0.00039 0.00081
Cu2 -0.00003 -0.00021 -0.00066
Cu3 0.00208 -0.00024 0.00037
Cu4 0.00004 0.00006 0.00056
Cu5 -0.00734 0.01225 0.01906
Cu6 -0.00095 0.00370 -0.00095
Cu7 0.00039 -0.00090 0.00034
Cu8 -0.00342 0.00124 -0.00067
Ga1 -0.00014 -0.00005 -0.00242
Ga2 -0.00054 -0.00327 -0.00100
Ga3 -0.00538 0.00699 0.00271
Ga4 0.00782 0.00736 0.00602
Ga5 -0.00111 0.00230 -0.00071
Ga6 0.00819 -0.03849 -0.02451
Ga7 0.00088 0.00174 0.00030
Br1 0.00004 -0.00051 -0.00015
Br2 -0.00067 0.00035 0.00154
Br3 -0.00453 -0.00344 -0.00120
Br4 0.00141 -0.00157 0.00087
Br5 0.00046 -0.00154 -0.00023
Br6 0.00283 0.00443 0.00086
Br7 0.00144 -0.00034 0.00076
Br8 0.00171 -0.00411 -0.00032
Br9 0.00279 0.00267 -0.00242
Br10 -0.00028 -0.00140 0.00085
Br11 0.00185 0.00168 -0.00038
Br12 0.00137 -0.00025 -0.00086
Br13 -0.00228 -0.00271 -0.00080
Br14 -0.00037 0.00087 0.00035
Br15 -0.00693 0.00453 0.00281
Br16 0.00037 -0.00042 0.00016
Br17 -0.00026 0.00021 0.00005
Br18 -0.00060 0.00096 -0.00118
Br19 -0.00022 -0.00028 -0.00004
Br20 0.00037 -0.00112 0.00018
Br21 -0.00033 0.00120 -0.00015
Br22 0.00090 -0.00131 -0.00076
Br23 -0.00105 0.00084 -0.00036
Br24 0.00112 -0.00017 0.00013
Br25 0.00012 0.00190 -0.00251
Br26 -0.00120 -0.00171 -0.00026
Br27 0.00053 0.00156 0.00101
Br28 -0.00073 -0.00022 0.00079
Br29 0.00110 -0.00055 0.00016
Br30 -0.00042 0.00053 -0.00061

Ga6 moved by 0.00520 -0.01407 -0.00008
Li1 0.00027 -0.00087 0.00097
Li2 0.00028 0.00158 -0.00249
Li3 0.00007 -0.00049 -0.00112
Li4 0.00027 0.00173 0.00025
Li5 0.00089 -0.00056 -0.00106
Li6 0.00051 0.00004 0.00004
Li7 0.00106 -0.00235 -0.00015
Na1 -0.00020 0.00008 -0.00040
Na2 -0.00005 -0.00051 -0.00003
Na3 0.00033 -0.00044 -0.00100
Na4 0.00077 0.00044 0.00005
Na5 -0.00069 0.00010 0.00040
Na6 -0.00098 -0.00172 0.00013
Na7 -0.00026 -0.00033 -0.00107
Na8 0.00141 0.00180 0.00015
Cu1 0.00057 0.00105 0.00046
Cu2 0.00043 -0.00016 -0.00041
Cu3 0.00073 -0.00134 0.00081
Cu4 0.00050 -0.00062 0.00078
Cu5 0.00750 -0.01180 -0.01508
Cu6 -0.00186 -0.00304 -0.00034
Cu7 -0.00150 0.00085 0.00077
Cu8 0.00228 0.00023 0.00044
Ga1 -0.00039 -0.00039 -0.00151
Ga2 0.00020 0.00251 -0.00023
Ga3 -0.00195 -0.00082 0.00123
Ga4 -0.00639 -0.00781 0.00080
Ga5 0.00059 -0.00070 -0.00105
Ga6 -0.00746 0.03805 0.02284
Ga7 -0.00095 -0.00070 0.00089
Br1 0.00022 0.00112 -0.00090
Br2 -0.00085 -0.00044 -0.00039
Br3 -0.00282 -0.00229 0.00139
Br4 0.00100 0.00103 0.00083
Br5 0.00394 -0.00574 0.00176
Br6 -0.00151 -0.00340 -0.00220
Br7 0.00102 -0.00021 0.00007
Br8 -0.00043 0.00028 0.00108
Br9 0.00054 0.00085 0.00012
Br10 0.00000 -0.00079 0.00050
Br11 0.00126 0.00116 0.00026
Br12 0.00042 0.00167 0.00219
Br13 -0.00051 0.00015 -0.00054
Br14 0.00213 0.00002 -0.00049
Br15 0.00392 -0.00147 -0.00547
Br16 0.00070 -0.00039 -0.00080
Br17 0.00047 0.00107 0.00001
Br18 -0.00381 -0.00208 -0.00494
Br19 -0.00035 -0.00059 0.00024
Br20 0.00022 -0.00139 0.00044
Br21 0.00033 0.00070 0.00056
Br22 0.00028 0.00116 -0.00087
Br23 -0.00058 -0.00063 -0.00114
Br24 -0.00062 0.00065 0.00034
Br25 0.00021 -0.00334 0.00102
Br26 -0.00078 0.00039 0.00021
Br27 -0.00047 -0.00053 0.00019
Br28 -0.00016 -0.00034 0.00025
Br29 0.00147 -0.00046 0.00061
Br30 -0.00120 0.00000 0.00053

Ga6 moved by -0.00155 -0.00653 0.01341
Li1 0.00006 -0.00098 -0.00045
Li2 0.00079 0.00140 0.00156
Li3 0.00005 0.00002 -0.00057
Li4 0.00019 0.00148 0.00032
Li5 0.00060 -0.00041 -0.00006
Li6 0.00025 0.00012 0.00011
Li7 -0.00026 0.00027 0.00032
Na1 0.00019 0.00065 0.00068
Na2 0.00024 0.00000 0.00045
Na3 -0.00062 0.00059 0.00013
Na4 -0.00037 -0.00059 -0.00009
Na5 -0.00093 -0.00045 0.00074
Na6 0.00034 -0.00025 -0.00077
Na7 -0.00026 -0.00038 0.00044
Na8 -0.00049 0.00046 0.00039
Cu1 0.00122 0.00086 0.00078
Cu2 0.00060 -0.00010 -0.00101
Cu3 0.00134 -0.00122 0.00001
Cu4 0.00077 -0.00022 0.00099
Cu5 -0.00528 0.00664 0.00635
Cu6 -0.00227 -0.00286 -0.00014
Cu7 -0.00067 0.00036 -0.00095
Cu8 0.00128 0.00075 -0.00199
Ga1 -0.00052 -0.00127 0.00026
Ga2 0.00069 0.00053 0.00152
Ga3 -0.00315 0.00221 0.00090
Ga4 0.00167 0.00154 0.00078
Ga5 0.00000 0.00092 0.00005
Ga6 0.00274 -0.00480 -0.01922
Ga7 -0.00091 0.00019 0.00079
Br1 0.00007 0.00078 -0.00070
Br2 -0.00184 0.00043 -0.00209
Br3 -0.00382 -0.00328 0.00075
Br4 0.00086 0.00028 0.00148
Br5 0.00242 -0.00337 0.00169
Br6 0.00123 -0.00081 -0.00007
Br7 0.00078 -0.00022 0.00006
Br8 0.00041 -0.00175 0.00018
Br9 0.00100 0.00152 0.00009
Br10 -0.00016 -0.00076 -0.00013
Br11 0.00167 0.00151 -0.00143
Br12 0.00103 0.00044 -0.00007
Br13 -0.00127 -0.00085 -0.00034
Br14 0.00015 -0.00039 0.00169
Br15 -0.00363 0.00162 0.00170
Br16 0.00036 -0.00033 -0.00010
Br17 -0.00002 0.00049 -0.00011
Br18 0.00296 0.00323 0.00257
Br19 -0.00038 -0.00013 -0.00026
Br20 0.00016 -0.00147 0.00010
Br21 0.00022 0.00045 -0.00036
Br22 0.00060 -0.00027 -0.00030
Br23 -0.00065 0.00007 -0.00093
Br24 0.00041 0.00006 0.00021
Br25 0.00057 -0.00244 0.00292
Br26 -0.00082 -0.00039 0.00039
Br27 -0.00016 0.00021 0.00136
Br28 0.00022 0.00035 -0.00014
Br29 0.00147 -0.00039 -0.00030
Br30 -0.00117 -0.00003 -0.00028

Ga6 moved by 0.00155 0.00653 -0.01341
Li1 -0.00074 0.00054 -0.00075
Li2 0.00105 0.00055 -0.00098
Li3 0.00002 0.00003 -0.00102
Li4 0.00006 0.00167 -0.00051
Li5 0.00074 -0.00084 -0.00079
Li6 0.00184 0.00184 -0.00031
Li7 0.00051 -0.00107 0.00033
Na1 0.00009 0.00020 0.00033
Na2 0.00028 -0.00002 -0.00002
Na3 0.00003 -0.00027 -0.00039
Na4 0.00013 0.00015 -0.00038
Na5 -0.00041 0.00064 -0.00143
Na6 -0.00004 0.00147 0.00067
Na7 -0.00011 -0.00022 -0.00103
Na8 0.00125 -0.00025 0.00015
Cu1 -0.00055 -0.00019 0.00049
Cu2 -0.00020 -0.00028 -0.00006
Cu3 0.00148 -0.00035 0.00116
Cu4 -0.00023 -0.00034 0.00034
Cu5 0.00568 -0.00653 -0.00340
Cu6 -0.00056 0.00347 -0.00115
Cu7 -0.00043 -0.00041 0.00206
Cu8 -0.00242 0.00073 0.00172
Ga1 -0.00002 0.00084 -0.00421
Ga2 -0.00102 -0.00130 -0.00271
Ga3 -0.00415 0.00393 0.00302
Ga4 -0.00015 -0.00183 0.00610
Ga5 -0.00052 0.00068 -0.00181
Ga6 -0.00232 0.00442 0.01817
Ga7 0.00083 0.00086 0.00040
Br1 0.00020 -0.00017 -0.00036
Br2 0.00035 -0.00052 0.00329
Br3 -0.00355 -0.00245 -0.00058
Br4 0.00154 -0.00080 0.00024
Br5 0.00208 -0.00407 -0.00012
Br6 0.00011 0.00177 -0.00124
Br7 0.00168 -0.00033 0.00076
Br8 0.00086 -0.00206 0.00059
Br9 0.00228 0.00199 -0.00233
Br10 -0.00012 -0.00143 0.00147
Br11 0.00143 0.00133 0.00131
Br12 0.00076 0.00098 0.00138
Br13 -0.00152 -0.00173 -0.00101
Br14 0.00170 0.00133 -0.00187
Br15 0.00039 0.00170 -0.00406
Br16 0.00071 -0.00048 -0.00054
Br17 0.00022 0.00078 0.00018
Br18 -0.00734 -0.00431 -0.00873
Br19 -0.00019 -0.00075 0.00045
Br20 0.00044 -0.00104 0.00052
Br21 -0.00022 0.00144 0.00076
Br22 0.00058 0.00012 -0.00132
Br23 -0.00099 0.00014 -0.00058
Br24 0.00010 0.00043 0.00025
Br25 -0.00022 0.00111 -0.00444
Br26 -0.00117 -0.00094 -0.00044
Br27 0.00022 0.00083 -0.00015
Br28 -0.00110 -0.00091 0.00118
Br29 0.00111 -0.00062 0.00107
Br30 -0.00045 0.00055 0.00020

Ga7 moved by 0.01500 0.00002 0.00000
Li1 -0.00018 -0.00035 -0.00100
Li2 0.00156 0.00085 0.00113
Li3 0.00007 -0.00034 -0.00108
Li4 0.00061 0.00152 -0.00058
Li5 0.00133 -0.00061 -0.00046
Li6 0.00052 0.00171 -0.00099
Li7 0.00041 -0.00040 0.00046
Na1 -0.00135 0.00332 -0.00351
Na2 0.00035 -0.00018 0.00045
Na3 0.00097 -0.00178 0.00126
Na4 0.00025 -0.00102 0.00007
Na5 -0.00091 0.00039 -0.00050
Na6 0.00196 0.00214 0.00423
Na7 -0.00015 -0.00049 -0.00024
Na8 0.00065 -0.00007 0.00020
Cu1 0.00012 0.00001 0.00014
Cu2 0.00106 -0.00089 -0.00048
Cu3 -0.00471 0.00251 -0.00274
Cu4 0.00175 -0.00887 -0.00244
Cu5 0.00085 -0.00007 0.00171
Cu6 0.02732 0.02685 -0.00227
Cu7 -0.00348 -0.00143 0.00040
Cu8 -0.00002 0.00026 -0.00042
Ga1 -0.00456 -0.00105 -0.00463
Ga2 -0.00030 0.00001 -0.00034
Ga3 0.00646 0.00107 -0.00519
Ga4 0.00050 0.00009 0.00273
Ga5 0.00653 -0.00022 0.00185
Ga6 -0.00037 0.00056 -0.00104
Ga7 -0.09289 -0.03000 0.01243
Br1 0.00002 0.00029 -0.00048
Br2 0.00046 -0.00072 0.00265
Br3 -0.00329 -0.00246 -0.00058
Br4 -0.00076 0.00059 0.00082
Br5 0.00147 -0.00333 0.00082
Br6 0.00082 0.00071 -0.00066
Br7 -0.00287 -0.00064 0.00092
Br8 -0.00308 0.00086 0.00075
Br9 0.00156 0.00209 -0.00128
Br10 -0.00012 -0.00121 0.00066
Br11 0.00094 0.00189 -0.00276
Br12 0.00070 0.00088 0.00074
Br13 0.00186 -0.00022 0.00084
Br14 0.00174 0.00022 0.00061
Br15 -0.00114 0.00192 -0.00124
Br16 0.00371 -0.00204 -0.00063
Br17 0.04499 0.01512 -0.00382
Br18 -0.00257 -0.00231 -0.00322
Br19 -0.00099 0.00113 0.00112
Br20 -0.00014 -0.00095 0.00177
Br21 -0.00020 0.00068 0.00023
Br22 0.00056 -0.00010 0.00096
Br23 -0.00119 0.00044 -0.00011
Br24 -0.00001 0.00036 0.00044
Br25 -0.00023 -0.00429 -0.00013
Br26 0.00731 -0.00363 -0.00089
Br27 -0.00001 0.00185 0.00074
Br28 0.00224 0.00093 0.00036
Br29 0.00413 -0.00228 0.00242
Br30 -0.00032 0.00071 -0.00031

Ga7 moved by -0.01500 -0.00002 0.00000
Li1 -0.00048 -0.00009 -0.00021
Li2 0.00025 0.00112 -0.00060
Li3 -0.00001 0.00039 -0.00052
Li4 -0.00036 0.00164 0.00040
Li5 0.00001 -0.00065 -0.00039
Li6 0.00156 0.00025 0.00082
Li7 -0.00015 -0.00041 0.00018
Na1 0.00165 -0.00248 0.00454
Na2 0.00017 0.00015 -0.00002
Na3 -0.00160 0.00209 -0.00153
Na4 -0.00049 0.00060 -0.00054
Na5 -0.00043 -0.00021 -0.00018
Na6 -0.00166 -0.00093 -0.00436
Na7 -0.00023 -0.00011 -0.00035
Na8 0.00010 0.00028 0.00035
Cu1 0.00056 0.00069 0.00109
Cu2 -0.00066 0.00051 -0.00058
Cu3 0.00747 -0.00440 0.00423
Cu4 -0.00123 0.00838 0.00380
Cu5 -0.00037 -0.00008 0.00116
Cu6 -0.02874 -0.02466 0.00085
Cu7 0.00238 0.00140 0.00071
Cu8 -0.00115 0.00123 0.00017
Ga1 0.00408 0.00057 0.00069
Ga2 -0.00004 -0.00079 -0.00087
Ga3 -0.01366 0.00503 0.00899
Ga4 0.00103 -0.00053 0.00418
Ga5 -0.00700 0.00180 -0.00356
Ga6 0.00091 -0.00093 0.00032
Ga7 0.09556 0.03089 -0.01176
Br1 0.00024 0.00033 -0.00058
Br2 -0.00199 0.00062 -0.00149
Br3 -0.00409 -0.00327 0.00076
Br4 0.00314 -0.00113 0.00090
Br5 0.00304 -0.00411 0.00074
Br6 0.00049 0.00033 -0.00064
Br7 0.00532 0.00006 -0.00011
Br8 0.00433 -0.00465 0.00002
Br9 0.00178 0.00143 -0.00102
Br10 -0.00016 -0.00098 0.00068
Br11 0.00217 0.00097 0.00260
Br12 0.00111 0.00053 0.00059
Br13 -0.00470 -0.00237 -0.00224
Br14 0.00001 0.00065 -0.00075
Br15 -0.00210 0.00145 -0.00114
Br16 -0.00271 0.00128 -0.00002
Br17 -0.04877 -0.01483 0.00433
Br18 -0.00182 0.00124 -0.00290
Br19 0.00041 -0.00200 -0.00093
Br20 0.00073 -0.00157 -0.00116
Br21 0.00019 0.00122 0.00018
Br22 0.00063 -0.00004 -0.00255
Br23 -0.00044 -0.00025 -0.00140
Br24 0.00052 0.00013 0.00003
Br25 0.00049 0.00317 -0.00158
Br26 -0.00934 0.00229 0.00084
Br27 0.00007 -0.00083 0.00046
Br28 -0.00314 -0.00151 0.00067
Br29 -0.00159 0.00130 -0.00169
Br30 -0.00130 -0.00020 0.00023

Ga7 moved by -0.00520 0.01407 0.00008
Li1 -0.00050 -0.00069 -0.00040
Li2 -0.00018 0.00177 -0.00247
Li3 -0.00025 0.00031 -0.00164
Li4 -0.00003 0.00146 0.00082
Li5 0.00045 -0.00076 -0.00047
Li6 0.00205 -0.00080 0.00322
Li7 0.00016 -0.00037 -0.00010
Na1 0.00254 0.00036 -0.00007
Na2 0.00012 0.00013 -0.00025
Na3 -0.00419 0.00303 -0.00420
Na4 -0.00061 0.00146 -0.00030
Na5 -0.00044 -0.00017 0.00027
Na6 0.00024 -0.00048 -0.00068
Na7 -0.00024 0.00012 -0.00053
Na8 0.00053 0.00091 0.00084
Cu1 0.00010 0.00099 0.00079
Cu2 -0.00087 0.00112 -0.00068
Cu3 0.00149 0.02172 -0.02669
Cu4 0.00020 0.00008 0.00213
Cu5 0.00041 -0.00028 0.00195
Cu6 0.01483 0.01391 -0.00210
Cu7 0.00522 0.00524 0.00230
Cu8 0.00003 0.00153 -0.00016
Ga1 0.00238 -0.00011 0.00135
Ga2 0.00072 0.00104 -0.00074
Ga3 -0.00789 -0.00147 0.00246
Ga4 0.00225 0.00355 -0.00208
Ga5 -0.00135 -0.00215 0.00068
Ga6 0.00116 0.00102 0.00032
Ga7 0.00365 -0.08645 0.03140
Br1 0.00022 0.00052 -0.00046
Br2 -0.00215 0.00098 -0.00120
Br3 -0.00346 -0.00314 0.00283
Br4 0.00105 -0.00135 0.00091
Br5 0.00118 -0.00049 0.00135
Br6 0.00109 -0.00107 -0.00068
Br7 0.00150 -0.00047 0.00017
Br8 0.00109 0.00010 0.00029
Br9 0.00218 0.00082 -0.00085
Br10 -0.00020 -0.00091 0.00082
Br11 0.00217 0.00211 -0.00138
Br12 0.00116 0.00044 0.00115
Br13 -0.00115 0.00149 0.00055
Br14 -0.00087 0.00018 -0.00217
Br15 -0.00348 0.00015 -0.00044
Br16 -0.00282 0.00341 -0.00213
Br17 -0.00538 0.00237 -0.00027
Br18 -0.00353 -0.00036 -0.00322
Br19 0.00031 -0.00163 -0.00052
Br20 0.00053 -0.00114 -0.00021
Br21 -0.00001 0.00097 0.00043
Br22 0.00089 0.00042 0.00068
Br23 0.00003 -0.00056 -0.00219
Br24 0.00044 0.00004 0.00029
Br25 0.00083 0.00123 -0.00153
Br26 -0.00922 0.02830 0.00723
Br27 -0.00025 -0.00245 0.00035
Br28 -0.00191 -0.00096 0.00078
Br29 -0.00037 0.00644 -0.00689
Br30 -0.00187 -0.00146 0.00125

Ga7 moved by 0.00520 -0.01407 -0.00008
Li1 -0.00016 0.00026 -0.00079
Li2 0.00200 0.00019 0.00299
Li3 0.00031 -0.00026 0.00005
Li4 0.00027 0.00169 -0.00102
Li5 0.00089 -0.00050 -0.00039
Li6 0.00003 0.00277 -0.00344
Li7 0.00009 -0.00044 0.00075
Na1 -0.00225 0.00052 0.00107
Na2 0.00040 -0.00015 0.00068
Na3 0.00362 -0.00274 0.00398
Na4 0.00036 -0.00188 -0.00016
Na5 -0.00090 0.00034 -0.00096
Na6 0.00006 0.00171 0.00061
Na7 -0.00013 -0.00071 -0.00006
Na8 0.00021 -0.00070 -0.00031
Cu1 0.00058 -0.00029 0.00044
Cu2 0.00124 -0.00150 -0.00039
Cu3 0.00151 -0.02266 0.02664
Cu4 0.00039 -0.00072 -0.00079
Cu5 0.00008 0.00014 0.00091
Cu6 -0.01746 -0.01341 0.00079
Cu7 -0.00638 -0.00534 -0.00121
Cu8 -0.00121 -0.00006 -0.00008
Ga1 -0.00284 -0.00034 -0.00527
Ga2 -0.00107 -0.00182 -0.00049
Ga3 0.00055 0.00765 0.00150
Ga4 -0.00067 -0.00394 0.00892
Ga5 0.00078 0.00373 -0.00245
Ga6 -0.00061 -0.00138 -0.00103
Ga7 -0.00500 0.08964 -0.02795
Br1 0.00005 0.00009 -0.00060
Br2 0.00061 -0.00108 0.00234
Br3 -0.00392 -0.00259 -0.00264
Br4 0.00138 0.00084 0.00079
Br5 0.00333 -0.00698 0.00020
Br6 0.00021 0.00211 -0.00063
Br7 0.00102 -0.00006 0.00065
Br8 0.00019 -0.00395 0.00047
Br9 0.00115 0.00269 -0.00145
Br10 -0.00008 -0.00128 0.00054
Br11 0.00095 0.00074 0.00128
Br12 0.00064 0.00096 0.00018
Br13 -0.00163 -0.00407 -0.00187
Br14 0.00263 0.00070 0.00205
Br15 0.00022 0.00321 -0.00193
Br16 0.00382 -0.00411 0.00142
Br17 0.00578 -0.00115 0.00026
Br18 -0.00084 -0.00072 -0.00290
Br19 -0.00088 0.00075 0.00070
Br20 0.00007 -0.00136 0.00085
Br21 0.00001 0.00092 -0.00002
Br22 0.00029 -0.00056 -0.00232
Br23 -0.00167 0.00077 0.00069
Br24 0.00008 0.00046 0.00018
Br25 -0.00057 -0.00230 -0.00019
Br26 0.00785 -0.03215 -0.00843
Br27 0.00033 0.00347 0.00085
Br28 0.00100 0.00040 0.00027
Br29 0.00298 -0.00748 0.00793
Br30 0.00026 0.00199 -0.00135

Ga7 moved by -0.00155 -0.00653 0.01341
Li1 -0.00060 0.00070 0.00017
Li2 0.00348 -0.00026 0.00827
Li3 -0.00040 -0.00011 0.00034
Li4 -0.00011 0.00210 0.00002
Li5 0.00099 -0.00083 -0.00026
Li6 0.00007 0.00280 0.00067
Li7 0.00006 -0.00062 0.00139
Na1 -0.00428 -0.00302 0.00233
Na2 0.00055 -0.00058 0.00187
Na3 0.00282 -0.00403 -0.00211
Na4 0.00012 -0.00053 -0.00136
Na5 -0.00030 0.00070 0.00021
Na6 0.00092 0.00099 -0.00188
Na7 0.00011 -0.00048 -0.00035
Na8 0.00001 -0.00019 0.00085
Cu1 -0.00001 0.00012 0.00156
Cu2 0.00032 -0.00053 -0.00006
Cu3 0.00347 -0.03396 0.03530
Cu4 0.00057 0.00217 -0.00010
Cu5 0.00001 -0.00004 0.00105
Cu6 -0.02113 -0.01624 0.00132
Cu7 -0.00008 -0.00015 0.00042
Cu8 -0.00089 0.00073 -0.00013
Ga1 -0.00136 0.00636 -0.00056
Ga2 -0.00088 -0.00109 -0.00122
Ga3 -0.01048 0.00621 0.00466
Ga4 -0.00096 -0.00597 0.01229
Ga5 0.00110 0.00500 -0.00418
Ga6 0.00030 -0.00111 -0.00034
Ga7 0.03338 0.08116 -0.08464
Br1 -0.00051 0.00000 -0.00137
Br2 -0.00005 -0.00146 -0.00091
Br3 -0.00369 -0.00179 -0.00513
Br4 0.00256 -0.00026 0.00068
Br5 0.00284 -0.00469 0.00060
Br6 -0.00022 0.00190 -0.00081
Br7 0.00327 -0.00009 0.00074
Br8 0.00117 -0.00462 0.00078
Br9 0.00157 0.00188 -0.00053
Br10 0.00017 -0.00149 -0.00035
Br11 0.00012 -0.00038 0.00213
Br12 -0.00051 0.00237 -0.00094
Br13 -0.00105 -0.00238 0.00020
Br14 0.00085 -0.00004 -0.00008
Br15 0.00073 0.00378 -0.00288
Br16 0.00120 -0.00220 0.00200
Br17 -0.01515 -0.00651 0.00640
Br18 -0.00179 -0.00028 -0.00265
Br19 0.00064 -0.00219 -0.00118
Br20 0.00106 -0.00136 -0.00034
Br21 -0.00006 0.00125 0.00010
Br22 0.00122 -0.00062 -0.00264
Br23 -0.00064 -0.00007 -0.00113
Br24 0.00005 0.00048 -0.00062
Br25 0.00004 -0.00067 -0.00028
Br26 -0.00097 -0.00689 0.00407
Br27 -0.00002 0.00049 0.00066
Br28 -0.00166 -0.00111 0.00083
Br29 0.00213 -0.01458 0.02688
Br30 -0.00013 0.00230 0.00013

Ga7 moved by 0.00155 0.00653 -0.01341
Li1 -0.00006 -0.00114 -0.00137
Li2 -0.00164 0.00222 -0.00767
Li3 0.00047 0.00015 -0.00193
Li4 0.00036 0.00105 -0.00022
Li5 0.00036 -0.00042 -0.00060
Li6 0.00203 -0.00087 -0.00087
Li7 0.00020 -0.00019 -0.00073
Na1 0.00450 0.00385 -0.00132
Na2 -0.00004 0.00057 -0.00147
Na3 -0.00340 0.00432 0.00181
Na4 -0.00036 0.00010 0.00089
Na5 -0.00105 -0.00053 -0.00090
Na6 -0.00062 0.00022 0.00180
Na7 -0.00047 -0.00013 -0.00026
Na8 0.00074 0.00041 -0.00031
Cu1 0.00069 0.00058 -0.00034
Cu2 0.00005 0.00016 -0.00099
Cu3 -0.00076 0.03504 -0.03664
Cu4 -0.00003 -0.00280 0.00144
Cu5 0.00048 -0.00009 0.00182
Cu6 0.01860 0.01707 -0.00238
Cu7 -0.00099 0.00013 0.00071
Cu8 -0.00028 0.00075 -0.00011
Ga1 0.00083 -0.00676 -0.00340
Ga2 0.00052 0.00031 -0.00002
Ga3 0.00320 -0.00010 -0.00069
Ga4 0.00257 0.00565 -0.00552
Ga5 -0.00163 -0.00339 0.00239
Ga6 0.00026 0.00076 -0.00035
Ga7 -0.03400 -0.08219 0.08562
Br1 0.00079 0.00062 0.00032
Br2 -0.00146 0.00135 0.00210
Br3 -0.00368 -0.00394 0.00532
Br4 -0.00015 -0.00027 0.00102
Br5 0.00167 -0.00277 0.00095
Br6 0.00153 -0.00088 -0.00051
Br7 -0.00080 -0.00045 0.00009
Br8 0.00009 0.00078 -0.00001
Br9 0.00175 0.00163 -0.00176
Br10 -0.00045 -0.00069 0.00172
Br11 0.00296 0.00321 -0.00223
Br12 0.00230 -0.00095 0.00226
Br13 -0.00177 -0.00019 -0.00160
Br14 0.00090 0.00093 -0.00007
Br15 -0.00401 -0.00044 0.00050
Br16 -0.00012 0.00139 -0.00267
Br17 0.01526 0.00783 -0.00642
Br18 -0.00261 -0.00083 -0.00348
Br19 -0.00121 0.00132 0.00138
Br20 -0.00046 -0.00116 0.00098
Br21 0.00006 0.00065 0.00032
Br22 -0.00005 0.00049 0.00100
Br23 -0.00099 0.00027 -0.00039
Br24 0.00047 0.00001 0.00109
Br25 0.00022 -0.00040 -0.00145
Br26 -0.00109 0.00572 -0.00405
Br27 0.00008 0.00053 0.00054
Br28 0.00077 0.00056 0.00022
Br29 0.00092 0.01270 -0.02345
Br30 -0.00148 -0.00175 -0.00021

Br1 moved by 0.01500 0.00002 0.00000
Li1 0.00438 0.00143 -0.00072
Li2 0.00074 0.00120 0.00041
Li3 -0.00118 -0.00008 -0.00123
Li4 -0.00067 0.00167 0.00012
Li5 0.00123 -0.00076 -0.00041
Li6 -0.00034 0.00089 -0.00036
Li7 0.00395 -0.00342 -0.00020
Na1 -0.00017 0.00021 0.00053
Na2 0.00544 0.00297 -0.00060
Na3 -0.00044 0.00016 -0.00041
Na4 -0.00026 -0.00012 -0.00073
Na5 0.00319 -0.00379 -0.00236
Na6 0.00155 0.00043 0.00032
Na7 0.00171 -0.00072 0.00131
Na8 0.00018 0.00021 0.00042
Cu1 0.00027 0.00022 0.00059
Cu2 0.00029 -0.00008 -0.00076
Cu3 0.00100 -0.00188 -0.00008
Cu4 0.00026 -0.00032 0.00065
Cu5 0.00073 -0.00049 0.00181
Cu6 -0.00159 0.00065 -0.00043
Cu7 -0.00087 0.00003 -0.00013
Cu8 -0.00065 0.00103 -0.00012
Ga1 0.00064 -0.00067 -0.00276
Ga2 -0.00047 -0.00027 0.00021
Ga3 -0.00384 0.00334 0.00400
Ga4 0.00024 0.00034 0.00361
Ga5 -0.00033 0.00082 -0.00065
Ga6 0.00069 -0.00013 -0.00036
Ga7 -0.00014 0.00058 -0.00012
Br1 -0.04199 0.00266 0.00179
Br2 -0.00110 0.00101 0.00109
Br3 -0.00328 -0.00279 0.00012
Br4 0.00108 -0.00104 -0.00015
Br5 0.00271 -0.00260 -0.00187
Br6 0.00066 0.00032 -0.00068
Br7 0.00151 -0.00015 0.00044
Br8 0.00055 -0.00200 0.00027
Br9 0.00159 0.00190 -0.00122
Br10 0.00343 -0.00161 -0.00047
Br11 0.00151 0.00110 -0.00039
Br12 0.00167 -0.00129 0.00175
Br13 0.00302 0.00044 0.00271
Br14 0.00249 -0.00179 0.00155
Br15 -0.00147 0.00162 -0.00133
Br16 0.00058 -0.00038 -0.00019
Br17 0.00026 0.00076 0.00019
Br18 -0.00229 -0.00042 -0.00325
Br19 0.00360 0.00149 0.00367
Br20 0.00034 -0.00107 0.00037
Br21 0.00064 0.00251 -0.00173
Br22 0.00972 -0.00178 -0.00473
Br23 -0.00004 0.00047 -0.00075
Br24 -0.00020 0.00153 0.00054
Br25 0.00018 -0.00061 -0.00099
Br26 -0.00077 -0.00062 0.00020
Br27 0.00018 0.00018 0.00080
Br28 -0.00117 -0.00096 -0.00025
Br29 0.00138 -0.00057 0.00085
Br30 -0.00035 0.00027 0.00000

Br1 moved by -0.01500 -0.00002 0.00000
Li1 -0.00551 -0.00222 -0.00043
Li2 0.00110 0.00077 0.00016
Li3 0.00124 0.00011 -0.00036
Li4 0.00092 0.00149 -0.00031
Li5 0.00011 -0.00049 -0.00044
Li6 0.00242 0.00108 0.00016
Li7 -0.00377 0.00283 0.00091
Na1 0.00044 0.00064 0.00048
Na2 -0.00455 -0.00268 0.00097
Na3 -0.00016 0.00015 0.00015
Na4 0.00002 -0.00032 0.00026
Na5 -0.00444 0.00376 0.00157
Na6 -0.00124 0.00078 -0.00040
Na7 -0.00206 0.00012 -0.00192
Na8 0.00057 0.00001 0.00012
Cu1 0.00041 0.00048 0.00064
Cu2 0.00010 -0.00030 -0.00029
Cu3 0.00180 0.00029 0.00126
Cu4 0.00028 -0.00024 0.00069
Cu5 -0.00024 0.00035 0.00105
Cu6 -0.00122 0.00002 -0.00087
Cu7 -0.00024 -0.00008 0.00124
Cu8 -0.00053 0.00045 -0.00012
Ga1 -0.00117 0.00024 -0.00119
Ga2 0.00013 -0.00052 -0.00143
Ga3 -0.00349 0.00282 -0.00008
Ga4 0.00132 -0.00077 0.00326
Ga5 -0.00019 0.00078 -0.00112
Ga6 -0.00014 -0.00023 -0.00035
Ga7 0.00007 0.00047 0.00130
Br1 0.04250 -0.00202 -0.00288
Br2 -0.00041 -0.00108 0.00009
Br3 -0.00409 -0.00293 0.00005
Br4 0.00134 0.00050 0.00184
Br5 0.00181 -0.00486 0.00343
Br6 0.00064 0.00072 -0.00063
Br7 0.00095 -0.00041 0.00038
Br8 0.00073 -0.00183 0.00050
Br9 0.00175 0.00162 -0.00107
Br10 -0.00363 -0.00059 0.00179
Br11 0.00159 0.00174 0.00027
Br12 0.00013 0.00272 -0.00043
Br13 -0.00573 -0.00297 -0.00397
Br14 -0.00073 0.00263 -0.00166
Br15 -0.00178 0.00174 -0.00105
Br16 0.00048 -0.00043 -0.00046
Br17 -0.00005 0.00052 -0.00013
Br18 -0.00211 -0.00067 -0.00288
Br19 -0.00424 -0.00240 -0.00356
Br20 0.00026 -0.00144 0.00026
Br21 -0.00065 -0.00061 0.00214
Br22 -0.00881 0.00170 0.00320
Br23 -0.00159 -0.00027 -0.00076
Br24 0.00070 -0.00106 -0.00007
Br25 0.00007 -0.00047 -0.00073
Br26 -0.00121 -0.00071 -0.00024
Br27 -0.00011 0.00085 0.00039
Br28 0.00028 0.00041 0.00131
Br29 0.00120 -0.00044 -0.00008
Br30 -0.00126 0.00026 -0.00008

Br1 moved by -0.00520 0.01407 0.00008
Li1 -0.00086 0.00211 -0.00046
Li2 0.00163 -0.00021 0.00004
Li3 0.00076 0.00071 -0.00044
Li4 0.00023 0.00134 -0.00031
Li5 0.00024 -0.00144 0.00013
Li6 0.00193 0.00174 0.00015
Li7 -0.00354 0.00742 0.00121
Na1 -0.00003 0.00021 0.00063
Na2 0.00115 0.00237 0.00009
Na3 -0.00014 0.00012 0.00056
Na4 -0.00018 -0.00015 -0.00034
Na5 -0.00550 0.00748 0.00285
Na6 -0.00037 0.00214 -0.00039
Na7 -0.00109 0.00176 -0.00184
Na8 0.00084 -0.00103 0.00006
Cu1 -0.00048 -0.00017 0.00085
Cu2 0.00002 -0.00067 -0.00151
Cu3 0.00148 -0.00062 0.00067
Cu4 0.00006 -0.00027 0.00035
Cu5 0.00034 -0.00038 0.00171
Cu6 -0.00136 0.00024 -0.00078
Cu7 -0.00016 -0.00029 0.00170
Cu8 -0.00036 0.00006 -0.00017
Ga1 -0.00129 -0.00040 -0.00331
Ga2 -0.00018 0.00031 -0.00067
Ga3 -0.00334 0.00419 0.00078
Ga4 0.00109 -0.00066 0.00309
Ga5 -0.00012 0.00057 -0.00125
Ga6 0.00005 -0.00104 -0.00028
Ga7 -0.00001 0.00071 0.00062
Br1 0.01709 -0.03823 -0.00362
Br2 0.00086 0.00396 0.00254
Br3 -0.00374 -0.00273 0.00024
Br4 0.00015 0.00129 0.00381
Br5 0.00351 -0.00355 -0.00129
Br6 0.00088 0.00094 -0.00061
Br7 0.00140 -0.00022 0.00068
Br8 0.00063 -0.00166 0.00022
Br9 0.00179 0.00178 -0.00147
Br10 -0.00194 -0.00155 0.00119
Br11 0.00142 0.00200 0.00026
Br12 -0.00125 0.00390 -0.00142
Br13 -0.00181 -0.00209 -0.00088
Br14 -0.00194 0.00339 -0.00268
Br15 -0.00208 0.00222 -0.00090
Br16 0.00053 -0.00039 -0.00003
Br17 0.00007 0.00064 0.00011
Br18 -0.00213 -0.00049 -0.00341
Br19 -0.00026 -0.00129 0.00026
Br20 0.00078 -0.00074 0.00036
Br21 0.00145 0.00150 -0.00155
Br22 -0.00468 -0.00043 0.00136
Br23 -0.00083 0.00018 -0.00074
Br24 0.00091 0.00489 0.00143
Br25 -0.00018 -0.00030 -0.00078
Br26 -0.00112 -0.00091 -0.00018
Br27 -0.00026 0.00129 0.00056
Br28 -0.00012 0.00067 0.00252
Br29 0.00107 -0.00019 0.00034
Br30 -0.00102 -0.00002 -0.00012

Br1 moved by 0.00520 -0.01407 -0.00008
Li1 0.00016 -0.00255 -0.00073
Li2 0.00021 0.00218 0.00054
Li3 -0.00070 -0.00066 -0.00115
Li4 0.00002 0.00181 0.00012
Li5 0.00109 0.00019 -0.00097
Li6 0.00015 0.00022 -0.00035
Li7 0.00332 -0.00743 -0.00034
Na1 0.00030 0.00065 0.00037
Na2 -0.00061 -0.00240 0.00034
Na3 -0.00046 0.00020 -0.00082
Na4 -0.00006 -0.00029 -0.00014
Na5 0.00459 -0.00789 -0.00387
Na6 0.00068 -0.00091 0.00031
Na7 0.00072 -0.00238 0.00122
Na8 -0.00009 0.00124 0.00048
Cu1 0.00117 0.00087 0.00038
Cu2 0.00037 0.00029 0.00045
Cu3 0.00133 -0.00095 0.00051
Cu4 0.00049 -0.00030 0.00100
Cu5 0.00015 0.00023 0.00116
Cu6 -0.00145 0.00044 -0.00052
Cu7 -0.00095 0.00024 -0.00059
Cu8 -0.00081 0.00141 -0.00007
Ga1 0.00077 -0.00005 -0.00062
Ga2 -0.00016 -0.00109 -0.00057
Ga3 -0.00397 0.00196 0.00316
Ga4 0.00047 0.00026 0.00379
Ga5 -0.00041 0.00103 -0.00051
Ga6 0.00050 0.00068 -0.00044
Ga7 -0.00006 0.00033 0.00058
Br1 -0.01677 0.03863 0.00264
Br2 -0.00241 -0.00415 -0.00140
Br3 -0.00363 -0.00299 -0.00006
Br4 0.00225 -0.00181 -0.00206
Br5 0.00099 -0.00389 0.00284
Br6 0.00042 0.00009 -0.00070
Br7 0.00107 -0.00033 0.00014
Br8 0.00066 -0.00217 0.00055
Br9 0.00154 0.00174 -0.00083
Br10 0.00166 -0.00063 0.00016
Br11 0.00168 0.00084 -0.00038
Br12 0.00299 -0.00242 0.00270
Br13 -0.00100 -0.00050 -0.00048
Br14 0.00377 -0.00258 0.00261
Br15 -0.00118 0.00114 -0.00147
Br16 0.00054 -0.00041 -0.00062
Br17 0.00013 0.00064 -0.00005
Br18 -0.00227 -0.00061 -0.00271
Br19 -0.00029 0.00043 -0.00004
Br20 -0.00018 -0.00178 0.00026
Br21 -0.00145 0.00039 0.00196
Br22 0.00582 0.00027 -0.00298
Br23 -0.00080 0.00003 -0.00077
Br24 -0.00038 -0.00430 -0.00094
Br25 0.00043 -0.00078 -0.00094
Br26 -0.00087 -0.00041 0.00013
Br27 0.00032 -0.00026 0.00064
Br28 -0.00077 -0.00122 -0.00148
Br29 0.00150 -0.00081 0.00042
Br30 -0.00059 0.00054 0.00004

Br1 moved by -0.00155 -0.00653 0.01341
Li1 -0.00174 -0.00192 0.00129
Li2 0.00045 0.00171 0.00062
Li3 -0.00019 0.00008 -0.00036
Li4 -0.00001 0.00112 0.00009
Li5 0.00068 0.00032 -0.00055
Li6 0.00089 0.00087 0.00041
Li7 0.00008 -0.00193 0.00241
Na1 0.00061 0.00092 0.00026
Na2 -0.00186 -0.00206 0.00182
Na3 -0.00035 0.00032 -0.00085
Na4 -0.00012 -0.00028 -0.00064
Na5 -0.00117 -0.00007 0.00097
Na6 0.00061 -0.00057 0.00334
Na7 0.00073 -0.00218 0.00585
Na8 0.00010 0.00067 0.00055
Cu1 0.00053 0.00057 0.00075
Cu2 -0.00013 -0.00049 0.00001
Cu3 0.00127 -0.00117 0.00026
Cu4 0.00032 -0.00028 0.00047
Cu5 -0.00023 0.00086 0.00049
Cu6 -0.00128 0.00010 -0.00093
Cu7 -0.00057 0.00012 -0.00011
Cu8 -0.00026 0.00007 -0.00013
Ga1 -0.00080 -0.00157 -0.00140
Ga2 0.00040 -0.00089 -0.00184
Ga3 -0.00253 0.00218 0.00128
Ga4 0.00093 -0.00051 0.00399
Ga5 -0.00034 0.00076 -0.00111
Ga6 0.00031 0.00058 -0.00037
Ga7 0.00003 0.00051 -0.00002
Br1 0.00559 0.01545 -0.03094
Br2 -0.00110 -0.00121 -0.00065
Br3 -0.00384 -0.00294 -0.00054
Br4 0.00025 0.00227 0.00291
Br5 -0.00072 -0.00609 0.00627
Br6 0.00038 0.00053 -0.00081
Br7 0.00141 -0.00005 0.00077
Br8 0.00069 -0.00207 0.00082
Br9 0.00142 0.00130 -0.00017
Br10 -0.00117 -0.00068 0.00056
Br11 0.00157 0.00126 0.00007
Br12 0.00281 -0.00210 0.00166
Br13 0.00031 -0.00034 0.00006
Br14 0.00300 -0.00177 0.00102
Br15 -0.00139 0.00154 -0.00161
Br16 0.00059 -0.00032 -0.00020
Br17 0.00010 0.00073 0.00032
Br18 -0.00219 -0.00087 -0.00228
Br19 0.00173 0.00111 0.00100
Br20 0.00018 -0.00160 0.00013
Br21 -0.00281 -0.00194 0.00375
Br22 -0.00188 0.00097 -0.00088
Br23 -0.00094 -0.00002 -0.00117
Br24 0.00017 -0.00154 -0.00089
Br25 -0.00001 -0.00043 -0.00044
Br26 -0.00109 -0.00053 0.00024
Br27 0.00010 0.00031 0.00073
Br28 -0.00013 0.00186 0.00249
Br29 0.00144 -0.00080 0.00097
Br30 -0.00087 0.00018 0.00018

Br1 moved by 0.00155 0.00653 -0.01341
Li1 0.00097 0.00142 -0.00250
Li2 0.00139 0.00026 -0.00005
Li3 0.00025 -0.00003 -0.00124
Li4 0.00026 0.00203 -0.00029
Li5 0.00066 -0.00158 -0.00030
Li6 0.00119 0.00109 -0.00061
Li7 0.00018 0.00108 -0.00174
Na1 -0.00035 -0.00007 0.00075
Na2 0.00247 0.00209 -0.00137
Na3 -0.00025 0.00000 0.00059
Na4 -0.00013 -0.00016 0.00017
Na5 -0.00020 0.00028 -0.00163
Na6 -0.00018 0.00171 -0.00305
Na7 -0.00126 0.00170 -0.00707
Na8 0.00065 -0.00045 0.00000
Cu1 0.00015 0.00013 0.00048
Cu2 0.00052 0.00011 -0.00106
Cu3 0.00154 -0.00039 0.00092
Cu4 0.00022 -0.00028 0.00087
Cu5 0.00071 -0.00099 0.00237
Cu6 -0.00153 0.00058 -0.00037
Cu7 -0.00054 -0.00017 0.00123
Cu8 -0.00092 0.00140 -0.00012
Ga1 0.00029 0.00114 -0.00255
Ga2 -0.00076 0.00012 0.00061
Ga3 -0.00477 0.00396 0.00266
Ga4 0.00063 0.00011 0.00288
Ga5 -0.00019 0.00084 -0.00066
Ga6 0.00024 -0.00094 -0.00033
Ga7 -0.00010 0.00054 0.00121
Br1 -0.00525 -0.01491 0.03002
Br2 -0.00042 0.00111 0.00182
Br3 -0.00353 -0.00279 0.00072
Br4 0.00215 -0.00277 -0.00118
Br5 0.00513 -0.00144 -0.00457
Br6 0.00092 0.00050 -0.00050
Br7 0.00106 -0.00050 0.00006
Br8 0.00059 -0.00175 -0.00005
Br9 0.00191 0.00221 -0.00213
Br10 0.00089 -0.00151 0.00080
Br11 0.00154 0.00158 -0.00019
Br12 -0.00104 0.00356 -0.00035
Br13 -0.00310 -0.00223 -0.00142
Br14 -0.00121 0.00261 -0.00114
Br15 -0.00187 0.00182 -0.00078
Br16 0.00047 -0.00048 -0.00045
Br17 0.00011 0.00055 -0.00025
Br18 -0.00221 -0.00023 -0.00384
Br19 -0.00230 -0.00198 -0.00079
Br20 0.00042 -0.00091 0.00050
Br21 0.00287 0.00393 -0.00342
Br22 0.00308 -0.00110 -0.00078
Br23 -0.00070 0.00022 -0.00034
Br24 0.00035 0.00203 0.00137
Br25 0.00027 -0.00065 -0.00129
Br26 -0.00090 -0.00079 -0.00029
Br27 -0.00003 0.00073 0.00047
Br28 -0.00076 -0.00244 -0.00146
Br29 0.00113 -0.00021 -0.00020
Br30 -0.00074 0.00034 -0.00026

Br2 moved by 0.01500 0.00002 0.00000
Li1 0.00144 -0.00060 -0.00038
Li2 -0.00005 0.00387 0.00092
Li3 -0.00029 0.00041 -0.00057
Li4 -0.00072 0.00161 -0.00032
Li5 -0.00049 -0.00099 -0.00020
Li6 0.00037 0.00150 0.00009
Li7 0.00023 -0.00054 0.00023
Na1 0.00063 0.00013 0.00039
Na2 0.00014 -0.00017 0.00023
Na3 -0.00041 0.00030 -0.00006
Na4 -0.00037 0.00030 -0.00058
Na5 0.00702 0.00549 -0.00115
Na6 0.00012 0.00039 -0.00047
Na7 0.00028 -0.00047 -0.00023
Na8 -0.00045 -0.00008 0.00010
Cu1 0.01741 0.00947 -0.00709
Cu2 -0.00035 -0.00024 -0.00059
Cu3 0.00175 -0.00108 0.00040
Cu4 -0.00171 -0.00089 -0.00093
Cu5 0.00027 -0.00011 0.00129
Cu6 -0.00129 0.00057 -0.00057
Cu7 -0.00079 0.00021 -0.00001
Cu8 -0.00084 0.00079 -0.00038
Ga1 0.00946 -0.00157 0.00804
Ga2 -0.00063 -0.00076 -0.00072
Ga3 -0.00368 0.00302 0.00206
Ga4 0.00183 -0.00019 0.00301
Ga5 -0.00102 0.00059 0.00065
Ga6 0.00105 0.00021 -0.00131
Ga7 0.00120 -0.00049 0.00103
Br1 -0.00022 0.00193 -0.00016
Br2 -0.06116 -0.02153 0.00584
Br3 -0.00383 -0.00303 0.00027
Br4 0.00130 -0.00026 0.00098
Br5 0.00212 -0.00360 0.00085
Br6 0.00177 0.00434 -0.00527
Br7 0.00218 0.00013 0.00050
Br8 0.00116 -0.00215 0.00047
Br9 0.00143 0.00175 -0.00112
Br10 0.00039 -0.00105 0.00075
Br11 0.00604 0.00049 -0.00251
Br12 0.00098 0.00042 0.00055
Br13 -0.00141 -0.00118 -0.00055
Br14 0.00265 0.00066 0.00142
Br15 -0.00144 0.00031 0.00014
Br16 0.00079 -0.00053 0.00141
Br17 -0.00003 0.00110 0.00056
Br18 -0.00211 -0.00043 -0.00291
Br19 0.00170 -0.00387 0.00192
Br20 0.01018 0.00509 0.00575
Br21 0.00005 0.00139 0.00024
Br22 0.00044 -0.00023 -0.00096
Br23 0.00609 -0.00218 -0.00347
Br24 0.00048 0.00039 0.00036
Br25 0.00032 -0.00065 -0.00083
Br26 -0.00096 -0.00046 -0.00009
Br27 0.00024 0.00031 0.00069
Br28 0.00005 0.00326 -0.00551
Br29 0.00106 -0.00110 -0.00242
Br30 -0.00042 0.00002 0.00010

Br2 moved by -0.01500 -0.00002 0.00000
Li1 -0.00211 0.00023 -0.00080
Li2 0.00190 -0.00188 -0.00034
Li3 0.00035 -0.00037 -0.00103
Li4 0.00095 0.00154 0.00012
Li5 0.00182 -0.00025 -0.00066
Li6 0.00170 0.00046 -0.00029
Li7 0.00002 -0.00028 0.00042
Na1 -0.00036 0.00072 0.00061
Na2 0.00037 0.00015 0.00019
Na3 -0.00019 0.00001 -0.00020
Na4 0.00013 -0.00073 0.00012
Na5 -0.00788 -0.00493 0.00042
Na6 0.00018 0.00082 0.00037
Na7 -0.00065 -0.00013 -0.00036
Na8 0.00117 0.00030 0.00044
Cu1 -0.01829 -0.00989 0.00901
Cu2 0.00074 -0.00015 -0.00046
Cu3 0.00106 -0.00049 0.00078
Cu4 0.00223 0.00032 0.00224
Cu5 0.00022 -0.00003 0.00158
Cu6 -0.00153 0.00011 -0.00073
Cu7 -0.00032 -0.00026 0.00111
Cu8 -0.00033 0.00069 0.00013
Ga1 -0.00994 0.00115 -0.01207
Ga2 0.00028 -0.00002 -0.00051
Ga3 -0.00363 0.00313 0.00189
Ga4 -0.00024 -0.00024 0.00386
Ga5 0.00049 0.00100 -0.00239
Ga6 -0.00047 -0.00055 0.00060
Ga7 -0.00126 0.00154 0.00017
Br1 0.00047 -0.00132 -0.00090
Br2 0.06098 0.02209 -0.00512
Br3 -0.00354 -0.00268 -0.00009
Br4 0.00110 -0.00027 0.00072
Br5 0.00238 -0.00386 0.00070
Br6 -0.00051 -0.00331 0.00397
Br7 0.00029 -0.00068 0.00033
Br8 0.00012 -0.00168 0.00029
Br9 0.00189 0.00177 -0.00118
Br10 -0.00066 -0.00113 0.00061
Br11 -0.00279 0.00231 0.00232
Br12 0.00081 0.00099 0.00077
Br13 -0.00138 -0.00139 -0.00080
Br14 -0.00088 0.00022 -0.00152
Br15 -0.00182 0.00302 -0.00250
Br16 0.00028 -0.00027 -0.00206
Br17 0.00024 0.00018 -0.00049
Br18 -0.00228 -0.00066 -0.00321
Br19 -0.00230 0.00307 -0.00177
Br20 -0.00978 -0.00775 -0.00525
Br21 -0.00005 0.00052 0.00017
Br22 0.00074 0.00009 -0.00067
Br23 -0.00790 0.00245 0.00205
Br24 0.00004 0.00011 0.00011
Br25 -0.00007 -0.00044 -0.00090
Br26 -0.00102 -0.00086 0.00004
Br27 -0.00017 0.00072 0.00051
Br28 -0.00096 -0.00379 0.00653
Br29 0.00150 0.00010 0.00319
Br30 -0.00120 0.00051 -0.00018

Br2 moved by -0.00520 0.01407 0.00008
Li1 0.00016 0.00021 -0.00186
Li2 0.00319 -0.00231 -0.00049
Li3 0.00063 -0.00103 -0.00136
Li4 0.00075 0.00256 -0.00003
Li5 0.00058 -0.00122 -0.00040
Li6 0.00128 0.00080 -0.00036
Li7 0.00059 -0.00120 0.00017
Na1 -0.00007 0.00006 0.00019
Na2 -0.00031 -0.00049 0.00024
Na3 -0.00014 -0.00029 -0.00017
Na4 0.00008 -0.00047 0.00054
Na5 0.00236 0.00270 -0.00074
Na6 0.00000 0.00071 -0.00033
Na7 -0.00048 -0.00100 0.00007
Na8 0.00070 0.00038 0.00051
Cu1 0.00220 0.00074 0.00070
Cu2 0.00030 -0.00031 -0.00043
Cu3 0.00099 -0.00068 0.00061
Cu4 0.00172 -0.00007 0.00220
Cu5 0.00011 0.00007 0.00153
Cu6 -0.00149 0.00030 -0.00049
Cu7 -0.00056 -0.00011 0.00061
Cu8 -0.00043 0.00060 0.00019
Ga1 -0.00491 0.00636 -0.00843
Ga2 -0.00022 -0.00071 -0.00038
Ga3 -0.00347 0.00297 0.00159
Ga4 0.00084 -0.00130 0.00404
Ga5 0.00011 0.00151 -0.00190
Ga6 0.00060 0.00029 0.00081
Ga7 -0.00107 0.00167 -0.00071
Br1 0.00124 0.00421 0.00040
Br2 0.00008 -0.02461 0.01220
Br3 -0.00351 -0.00180 -0.00023
Br4 0.00108 -0.00008 0.00089
Br5 0.00218 -0.00365 0.00125
Br6 0.00167 0.00297 -0.00515
Br7 0.00057 -0.00077 0.00032
Br8 0.00072 -0.00190 0.00068
Br9 0.00184 0.00192 -0.00141
Br10 -0.00032 -0.00101 0.00075
Br11 -0.00071 0.00119 0.00135
Br12 0.00069 0.00141 0.00071
Br13 -0.00110 -0.00112 -0.00050
Br14 0.00046 0.00019 -0.00022
Br15 -0.00237 0.00324 -0.00293
Br16 0.00054 -0.00020 -0.00165
Br17 0.00020 0.00018 -0.00041
Br18 -0.00242 -0.00062 -0.00341
Br19 -0.00489 0.00505 -0.00391
Br20 0.00304 -0.00060 0.00182
Br21 0.00007 0.00132 0.00017
Br22 0.00035 0.00040 -0.00034
Br23 -0.00418 0.00053 0.00044
Br24 0.00021 0.00065 0.00021
Br25 0.00012 -0.00058 -0.00124
Br26 -0.00094 -0.00056 0.00044
Br27 -0.00005 0.00056 0.00052
Br28 0.00164 0.00091 -0.00286
Br29 0.00085 0.00101 0.00631
Br30 -0.00112 0.00106 -0.00025

Br2 moved by 0.00520 -0.01407 -0.00008
Li1 -0.00096 -0.00044 0.00076
Li2 -0.00137 0.00427 0.00108
Li3 -0.00056 0.00107 -0.00024
Li4 -0.00051 0.00060 -0.00016
Li5 0.00075 -0.00004 -0.00045
Li6 0.00079 0.00117 0.00016
Li7 -0.00034 0.00039 0.00049
Na1 0.00035 0.00079 0.00082
Na2 0.00082 0.00047 0.00019
Na3 -0.00047 0.00061 -0.00009
Na4 -0.00032 0.00004 -0.00100
Na5 -0.00369 -0.00258 0.00006
Na6 0.00030 0.00051 0.00023
Na7 0.00011 0.00040 -0.00066
Na8 0.00004 -0.00017 0.00003
Cu1 -0.00145 0.00005 0.00048
Cu2 0.00008 -0.00007 -0.00063
Cu3 0.00182 -0.00090 0.00057
Cu4 -0.00121 -0.00051 -0.00090
Cu5 0.00038 -0.00021 0.00134
Cu6 -0.00133 0.00037 -0.00081
Cu7 -0.00055 0.00006 0.00050
Cu8 -0.00075 0.00088 -0.00044
Ga1 0.00439 -0.00682 0.00435
Ga2 -0.00013 -0.00006 -0.00085
Ga3 -0.00384 0.00318 0.00234
Ga4 0.00073 0.00089 0.00282
Ga5 -0.00064 0.00009 0.00014
Ga6 -0.00005 -0.00066 -0.00154
Ga7 0.00102 -0.00064 0.00192
Br1 -0.00095 -0.00352 -0.00144
Br2 -0.00152 0.02414 -0.01076
Br3 -0.00387 -0.00396 0.00042
Br4 0.00133 -0.00045 0.00081
Br5 0.00232 -0.00380 0.00030
Br6 -0.00038 -0.00192 0.00386
Br7 0.00191 0.00022 0.00051
Br8 0.00057 -0.00192 0.00009
Br9 0.00149 0.00159 -0.00089
Br10 0.00004 -0.00118 0.00061
Br11 0.00385 0.00166 -0.00148
Br12 0.00111 0.00000 0.00062
Br13 -0.00169 -0.00145 -0.00084
Br14 0.00130 0.00068 0.00008
Br15 -0.00085 0.00007 0.00060
Br16 0.00053 -0.00061 0.00104
Br17 0.00001 0.00111 0.00048
Br18 -0.00197 -0.00047 -0.00272
Br19 0.00417 -0.00574 0.00398
Br20 -0.00240 -0.00187 -0.00118
Br21 -0.00007 0.00058 0.00024
Br22 0.00083 -0.00054 -0.00129
Br23 0.00254 -0.00035 -0.00194
Br24 0.00031 -0.00015 0.00027
Br25 0.00013 -0.00051 -0.00048
Br26 -0.00104 -0.00077 -0.00050
Br27 0.00012 0.00048 0.00068
Br28 -0.00251 -0.00148 0.00388
Br29 0.00173 -0.00205 -0.00567
Br30 -0.00050 -0.00053 0.00016

Br2 moved by -0.00155 -0.00653 0.01341
Li1 0.00083 -0.00325 0.00031
Li2 -0.00057 0.00287 0.00195
Li3 -0.00044 0.00078 -0.00027
Li4 0.00005 0.00080 0.00135
Li5 0.00106 -0.00018 -0.00039
Li6 0.00127 -0.00004 -0.00012
Li7 0.00000 -0.00012 0.00033
Na1 -0.00011 0.00042 0.00112
Na2 0.00036 0.00023 0.00024
Na3 -0.00011 0.00012 -0.00018
Na4 -0.00059 0.00096 -0.00086
Na5 -0.00605 -0.00398 0.00106
Na6 -0.00010 0.00005 -0.00066
Na7 -0.00019 0.00056 0.00004
Na8 0.00055 0.00055 0.00017
Cu1 -0.01010 -0.00381 0.00110
Cu2 -0.00046 0.00016 -0.00105
Cu3 0.00220 -0.00133 0.00001
Cu4 -0.00516 -0.00140 -0.00515
Cu5 0.00023 0.00004 0.00057
Cu6 -0.00104 0.00034 -0.00111
Cu7 -0.00078 0.00018 -0.00001
Cu8 -0.00075 0.00096 -0.00062
Ga1 0.00811 -0.00490 0.02241
Ga2 0.00015 0.00075 -0.00074
Ga3 -0.00330 0.00239 0.00139
Ga4 0.00004 0.00220 0.00302
Ga5 -0.00068 -0.00071 -0.00014
Ga6 -0.00101 0.00010 -0.00318
Ga7 0.00198 -0.00073 -0.00069
Br1 0.00016 0.00012 -0.00124
Br2 0.02055 0.02995 -0.04642
Br3 -0.00371 -0.00371 0.00028
Br4 0.00126 -0.00038 0.00111
Br5 0.00181 -0.00271 0.00190
Br6 -0.00137 -0.00787 0.00959
Br7 0.00347 0.00033 0.00081
Br8 0.00029 -0.00151 0.00017
Br9 0.00136 0.00136 -0.00055
Br10 -0.00018 -0.00097 0.00009
Br11 0.00091 0.00205 -0.00079
Br12 0.00092 0.00044 0.00036
Br13 -0.00159 -0.00116 -0.00024
Br14 0.00164 0.00077 0.00112
Br15 -0.00092 -0.00008 0.00048
Br16 0.00097 -0.00127 0.00478
Br17 0.00016 0.00168 0.00195
Br18 -0.00149 -0.00029 -0.00212
Br19 0.00251 -0.00385 -0.00014
Br20 -0.00291 -0.00295 -0.00164
Br21 0.00005 0.00044 -0.00004
Br22 0.00074 -0.00015 -0.00064
Br23 -0.00470 0.00168 0.00012
Br24 0.00039 -0.00006 0.00046
Br25 0.00010 -0.00106 -0.00001
Br26 -0.00113 0.00012 0.00058
Br27 0.00023 0.00008 0.00093
Br28 -0.00477 -0.00578 0.00756
Br29 0.00070 0.00109 0.00160
Br30 -0.00084 -0.00027 -0.00005

Br2 moved by 0.00155 0.00653 -0.01341
Li1 -0.00152 0.00285 -0.00149
Li2 0.00242 -0.00093 -0.00136
Li3 0.00051 -0.00073 -0.00133
Li4 0.00020 0.00236 -0.00155
Li5 0.00028 -0.00109 -0.00046
Li6 0.00081 0.00201 -0.00008
Li7 0.00025 -0.00068 0.00033
Na1 0.00038 0.00043 -0.00012
Na2 0.00016 -0.00024 0.00019
Na3 -0.00049 0.00020 -0.00008
Na4 0.00036 -0.00141 0.00039
Na5 0.00481 0.00421 -0.00172
Na6 0.00041 0.00117 0.00057
Na7 -0.00017 -0.00116 -0.00065
Na8 0.00019 -0.00034 0.00038
Cu1 0.00997 0.00416 0.00009
Cu2 0.00086 -0.00054 0.00001
Cu3 0.00060 -0.00023 0.00117
Cu4 0.00577 0.00086 0.00653
Cu5 0.00026 -0.00019 0.00228
Cu6 -0.00178 0.00033 -0.00019
Cu7 -0.00033 -0.00023 0.00114
Cu8 -0.00043 0.00051 0.00037
Ga1 -0.00927 0.00487 -0.02826
Ga2 -0.00051 -0.00154 -0.00050
Ga3 -0.00401 0.00376 0.00255
Ga4 0.00151 -0.00260 0.00387
Ga5 0.00016 0.00233 -0.00165
Ga6 0.00155 -0.00044 0.00244
Ga7 -0.00206 0.00180 0.00188
Br1 0.00010 0.00046 0.00018
Br2 -0.02078 -0.03025 0.04955
Br3 -0.00366 -0.00201 -0.00011
Br4 0.00115 -0.00015 0.00059
Br5 0.00269 -0.00473 -0.00034
Br6 0.00259 0.00874 -0.01069
Br7 -0.00103 -0.00090 0.00002
Br8 0.00100 -0.00231 0.00060
Br9 0.00196 0.00216 -0.00174
Br10 -0.00010 -0.00122 0.00127
Br11 0.00218 0.00079 0.00071
Br12 0.00087 0.00097 0.00097
Br13 -0.00120 -0.00142 -0.00111
Br14 0.00011 0.00010 -0.00128
Br15 -0.00231 0.00341 -0.00284
Br16 0.00009 0.00047 -0.00546
Br17 0.00004 -0.00042 -0.00190
Br18 -0.00290 -0.00079 -0.00400
Br19 -0.00314 0.00304 0.00034
Br20 0.00355 0.00048 0.00229
Br21 -0.00006 0.00147 0.00046
Br22 0.00044 0.00000 -0.00100
Br23 0.00307 -0.00147 -0.00164
Br24 0.00013 0.00055 0.00001
Br25 0.00016 -0.00004 -0.00171
Br26 -0.00085 -0.00145 -0.00064
Br27 -0.00016 0.00096 0.00027
Br28 0.00404 0.00544 -0.00680
Br29 0.00188 -0.00213 -0.00083
Br30 -0.00076 0.00080 -0.00003

Br3 moved by 0.01500 0.00002 0.00000
Li1 -0.00046 0.00003 -0.00042
Li2 0.00200 0.00058 0.00074
Li3 0.00419 -0.00461 -0.00234
Li4 0.00022 0.00166 -0.00018
Li5 -0.00048 -0.00091 -0.00051
Li6 0.00125 0.00085 0.00016
Li7 -0.00063 -0.00033 -0.00002
Na1 0.00058 0.00058 0.00055
Na2 0.00584 0.00391 -0.00087
Na3 -0.00014 0.00025 0.00023
Na4 -0.00007 -0.00031 -0.00031
Na5 -0.00087 -0.00013 -0.00030
Na6 -0.00006 0.00053 -0.00001
Na7 -0.00072 -0.00008 -0.00011
Na8 -0.00023 0.00004 0.00047
Cu1 0.00045 0.00051 0.00067
Cu2 0.00003 -0.00022 -0.00004
Cu3 0.00234 0.00026 -0.00007
Cu4 0.00030 -0.00019 0.00058
Cu5 0.00016 -0.00005 0.00119
Cu6 -0.00127 0.00024 -0.00075
Cu7 -0.00047 -0.00006 0.00052
Cu8 -0.00091 0.00088 -0.00060
Ga1 -0.00020 -0.00018 -0.00198
Ga2 -0.00008 -0.00090 -0.00145
Ga3 -0.00387 0.00305 0.00128
Ga4 0.00658 -0.00022 0.01074
Ga5 -0.00057 0.00082 -0.00102
Ga6 0.00160 -0.00061 -0.00056
Ga7 0.00036 0.00091 0.00083
Br1 0.00054 0.00040 -0.00061
Br2 -0.00090 0.00009 0.00060
Br3 -0.03963 -0.00200 -0.00805
Br4 0.00144 -0.00014 0.00079
Br5 0.00250 -0.00406 0.00090
Br6 0.00021 -0.00176 -0.00407
Br7 0.00135 -0.00024 0.00064
Br8 0.00086 -0.00198 0.00037
Br9 0.00174 0.00172 -0.00108
Br10 -0.00014 0.00050 0.00105
Br11 0.00190 0.00173 0.00005
Br12 0.00746 0.00029 -0.00141
Br13 -0.00185 -0.00125 -0.00223
Br14 0.00092 0.00064 -0.00008
Br15 0.00389 0.00543 0.00538
Br16 0.00023 -0.00039 -0.00013
Br17 -0.00020 0.00055 0.00002
Br18 -0.00216 -0.00065 -0.00286
Br19 -0.00035 -0.00061 0.00005
Br20 0.00186 -0.00314 0.00118
Br21 0.00296 0.00215 0.00225
Br22 0.00246 -0.00306 0.00221
Br23 -0.00092 -0.00003 -0.00093
Br24 0.00199 -0.00025 -0.00031
Br25 0.00054 -0.00006 -0.00019
Br26 -0.00110 -0.00079 -0.00014
Br27 0.00027 0.00059 0.00074
Br28 -0.00043 -0.00017 0.00060
Br29 0.00108 0.00002 -0.00100
Br30 -0.00142 0.00018 -0.00028

Br3 moved by -0.01500 -0.00002 0.00000
Li1 -0.00021 -0.00047 -0.00078
Li2 0.00000 0.00152 -0.00020
Li3 -0.00413 0.00450 0.00068
Li4 0.00003 0.00149 -0.00001
Li5 0.00183 -0.00036 -0.00034
Li6 0.00083 0.00111 -0.00036
Li7 0.00090 -0.00048 0.00067
Na1 -0.00029 0.00027 0.00046
Na2 -0.00573 -0.00426 0.00138
Na3 -0.00045 0.00007 -0.00049
Na4 -0.00018 -0.00013 -0.00016
Na5 -0.00047 0.00030 -0.00039
Na6 0.00036 0.00069 -0.00010
Na7 0.00035 -0.00051 -0.00048
Na8 0.00097 0.00017 0.00007
Cu1 0.00024 0.00018 0.00056
Cu2 0.00036 -0.00017 -0.00102
Cu3 0.00044 -0.00185 0.00126
Cu4 0.00024 -0.00038 0.00076
Cu5 0.00032 -0.00010 0.00168
Cu6 -0.00155 0.00044 -0.00055
Cu7 -0.00064 0.00002 0.00060
Cu8 -0.00026 0.00060 0.00034
Ga1 -0.00032 -0.00025 -0.00195
Ga2 -0.00028 0.00013 0.00023
Ga3 -0.00343 0.00310 0.00266
Ga4 -0.00509 -0.00017 -0.00393
Ga5 0.00005 0.00078 -0.00074
Ga6 -0.00104 0.00024 -0.00015
Ga7 -0.00044 0.00012 0.00037
Br1 -0.00028 0.00022 -0.00044
Br2 -0.00061 -0.00019 0.00057
Br3 0.03235 -0.00342 0.00824
Br4 0.00096 -0.00040 0.00092
Br5 0.00200 -0.00339 0.00065
Br6 0.00111 0.00281 0.00277
Br7 0.00111 -0.00032 0.00018
Br8 0.00042 -0.00184 0.00039
Br9 0.00159 0.00180 -0.00122
Br10 -0.00013 -0.00268 0.00031
Br11 0.00120 0.00112 -0.00017
Br12 -0.00547 0.00111 0.00266
Br13 -0.00094 -0.00134 0.00090
Br14 0.00083 0.00024 -0.00005
Br15 -0.00700 -0.00195 -0.00762
Br16 0.00084 -0.00042 -0.00053
Br17 0.00041 0.00074 0.00004
Br18 -0.00224 -0.00044 -0.00327
Br19 -0.00022 -0.00025 0.00015
Br20 -0.00129 0.00067 -0.00057
Br21 -0.00302 -0.00029 -0.00189
Br22 -0.00126 0.00286 -0.00380
Br23 -0.00071 0.00024 -0.00058
Br24 -0.00153 0.00075 0.00081
Br25 -0.00030 -0.00105 -0.00155
Br26 -0.00089 -0.00053 0.00009
Br27 -0.00020 0.00045 0.00047
Br28 -0.00046 -0.00039 0.00044
Br29 0.00149 -0.00102 0.00176
Br30 -0.00019 0.00035 0.00021

Br3 moved by -0.00520 0.01407 0.00008
Li1 -0.00004 -0.00105 -0.00086
Li2 -0.00073 0.00123 0.00097
Li3 -0.00341 0.00848 0.00126
Li4 0.00058 0.00067 -0.00021
Li5 0.00121 -0.00011 -0.00031
Li6 0.00095 0.00037 0.00034
Li7 0.00057 0.00015 0.00047
Na1 -0.00019 0.00099 -0.00020
Na2 0.00186 0.00201 -0.00008
Na3 -0.00026 0.00036 -0.00023
Na4 0.00001 -0.00038 -0.00044
Na5 -0.00121 -0.00035 -0.00028
Na6 0.00010 0.00053 0.00003
Na7 -0.00010 -0.00038 -0.00045
Na8 0.00040 -0.00012 0.00028
Cu1 0.00061 0.00038 0.00066
Cu2 0.00036 -0.00002 -0.00069
Cu3 0.00137 -0.00090 0.00073
Cu4 0.00036 -0.00025 0.00076
Cu5 0.00027 -0.00025 0.00149
Cu6 -0.00150 0.00057 -0.00059
Cu7 -0.00056 -0.00010 0.00052
Cu8 -0.00068 0.00088 -0.00042
Ga1 -0.00015 -0.00102 -0.00140
Ga2 -0.00065 -0.00038 -0.00118
Ga3 -0.00336 0.00312 0.00388
Ga4 -0.00093 0.00519 -0.00058
Ga5 -0.00023 0.00066 -0.00065
Ga6 -0.00101 -0.00091 -0.00124
Ga7 0.00020 0.00025 0.00160
Br1 0.00006 0.00043 -0.00050
Br2 -0.00087 0.00094 0.00016
Br3 0.00930 -0.03320 -0.00230
Br4 0.00105 -0.00053 0.00084
Br5 0.00195 -0.00318 0.00041
Br6 0.00004 0.00494 0.00687
Br7 0.00110 -0.00009 0.00038
Br8 0.00054 -0.00194 0.00033
Br9 0.00156 0.00183 -0.00092
Br10 0.00062 0.00199 0.00129
Br11 0.00153 0.00170 -0.00031
Br12 -0.00149 -0.00005 0.00136
Br13 -0.00152 -0.00136 -0.00165
Br14 0.00098 0.00069 -0.00018
Br15 0.00057 0.00177 0.00075
Br16 0.00063 -0.00050 -0.00044
Br17 0.00028 0.00071 -0.00021
Br18 -0.00202 -0.00054 -0.00278
Br19 -0.00075 0.00028 0.00032
Br20 -0.00212 0.00080 -0.00117
Br21 -0.00006 0.00050 0.00024
Br22 -0.00333 0.00391 -0.00635
Br23 -0.00101 0.00061 -0.00071
Br24 -0.00023 0.00007 0.00032
Br25 -0.00013 -0.00083 -0.00097
Br26 -0.00101 -0.00064 -0.00012
Br27 0.00007 0.00059 0.00082
Br28 -0.00015 -0.00003 0.00047
Br29 0.00158 0.00037 -0.00196
Br30 -0.00108 0.00114 0.00274

Br3 moved by 0.00520 -0.01407 -0.00008
Li1 -0.00063 0.00061 -0.00034
Li2 0.00257 0.00074 -0.00040
Li3 0.00385 -0.00916 -0.00319
Li4 -0.00033 0.00248 0.00001
Li5 0.00014 -0.00115 -0.00054
Li6 0.00113 0.00159 -0.00055
Li7 -0.00032 -0.00097 0.00018
Na1 0.00048 -0.00016 0.00122
Na2 -0.00135 -0.00200 0.00049
Na3 -0.00034 -0.00005 -0.00003
Na4 -0.00026 -0.00006 -0.00003
Na5 -0.00014 0.00052 -0.00041
Na6 0.00020 0.00069 -0.00013
Na7 -0.00027 -0.00022 -0.00014
Na8 0.00035 0.00034 0.00026
Cu1 0.00008 0.00034 0.00057
Cu2 0.00003 -0.00036 -0.00036
Cu3 0.00140 -0.00070 0.00047
Cu4 0.00018 -0.00032 0.00058
Cu5 0.00021 0.00011 0.00138
Cu6 -0.00132 0.00010 -0.00072
Cu7 -0.00055 0.00005 0.00059
Cu8 -0.00049 0.00059 0.00017
Ga1 -0.00037 0.00059 -0.00253
Ga2 0.00031 -0.00040 -0.00004
Ga3 -0.00394 0.00302 0.00003
Ga4 0.00251 -0.00558 0.00728
Ga5 -0.00029 0.00094 -0.00111
Ga6 0.00154 0.00055 0.00052
Ga7 -0.00027 0.00078 -0.00039
Br1 0.00021 0.00019 -0.00056
Br2 -0.00064 -0.00101 0.00100
Br3 -0.01702 0.02822 0.00281
Br4 0.00136 -0.00001 0.00087
Br5 0.00255 -0.00427 0.00115
Br6 0.00122 -0.00379 -0.00799
Br7 0.00136 -0.00047 0.00044
Br8 0.00074 -0.00188 0.00044
Br9 0.00177 0.00169 -0.00138
Br10 -0.00092 -0.00425 0.00005
Br11 0.00157 0.00114 0.00019
Br12 0.00330 0.00148 -0.00004
Br13 -0.00127 -0.00121 0.00032
Br14 0.00077 0.00018 0.00005
Br15 -0.00384 0.00156 -0.00315
Br16 0.00044 -0.00031 -0.00022
Br17 -0.00007 0.00057 0.00027
Br18 -0.00238 -0.00056 -0.00335
Br19 0.00017 -0.00115 -0.00013
Br20 0.00263 -0.00325 0.00174
Br21 0.00006 0.00140 0.00017
Br22 0.00463 -0.00418 0.00486
Br23 -0.00063 -0.00041 -0.00079
Br24 0.00074 0.00042 0.00016
Br25 0.00036 -0.00028 -0.00077
Br26 -0.00098 -0.00068 0.00007
Br27 -0.00001 0.00044 0.00038
Br28 -0.00074 -0.00053 0.00057
Br29 0.00100 -0.00137 0.00271
Br30 -0.00053 -0.00063 -0.00285

Br3 moved by -0.00155 -0.00653 0.01341
Li1 -0.00054 0.00030 -0.00002
Li2 0.00411 0.00350 0.00058
Li3 0.00155 -0.00431 0.00035
Li4 -0.00011 0.00208 -0.00011
Li5 0.00065 -0.00008 -0.00050
Li6 0.00088 0.00154 0.00025
Li7 0.00010 -0.00077 0.00134
Na1 -0.00035 0.00083 -0.00057
Na2 -0.00509 -0.00426 0.00254
Na3 0.00025 0.00036 -0.00106
Na4 0.00033 -0.00107 -0.00084
Na5 -0.00054 0.00021 -0.00021
Na6 0.00033 0.00084 -0.00005
Na7 -0.00021 -0.00106 -0.00039
Na8 0.00020 0.00011 0.00053
Cu1 -0.00008 0.00065 0.00148
Cu2 0.00030 -0.00048 -0.00011
Cu3 0.00546 0.00217 -0.00151
Cu4 0.00028 -0.00002 0.00008
Cu5 0.00016 0.00021 0.00106
Cu6 -0.00104 0.00006 -0.00037
Cu7 -0.00042 0.00003 0.00040
Cu8 -0.00110 0.00065 0.00024
Ga1 -0.00038 0.00030 -0.00282
Ga2 -0.00141 -0.00239 -0.00206
Ga3 -0.00448 0.00386 0.00171
Ga4 0.00243 -0.00694 0.03913
Ga5 -0.00074 0.00173 -0.00198
Ga6 0.00016 -0.00110 0.00007
Ga7 -0.00085 0.00295 -0.00404
Br1 0.00009 0.00039 -0.00107
Br2 -0.00050 -0.00079 0.00087
Br3 -0.00775 0.00630 -0.05396
Br4 0.00142 0.00002 0.00064
Br5 0.00293 -0.00478 0.00074
Br6 0.00020 0.00207 -0.00033
Br7 0.00145 -0.00020 0.00090
Br8 0.00092 -0.00272 0.00082
Br9 0.00143 0.00180 -0.00054
Br10 -0.00004 -0.00152 0.00021
Br11 0.00161 0.00090 0.00083
Br12 -0.00279 0.00114 0.00108
Br13 -0.00177 -0.00208 0.00040
Br14 0.00091 0.00032 -0.00023
Br15 -0.00116 0.00246 -0.00241
Br16 -0.00058 -0.00045 0.00119
Br17 -0.00106 0.00004 0.00111
Br18 -0.00203 -0.00063 -0.00265
Br19 -0.00038 -0.00010 -0.00003
Br20 0.00234 -0.00352 0.00084
Br21 0.00159 0.00265 0.00148
Br22 0.00343 -0.00304 0.00117
Br23 -0.00073 -0.00014 -0.00115
Br24 -0.00017 0.00039 -0.00042
Br25 0.00310 0.00202 0.00217
Br26 -0.00103 -0.00171 0.00031
Br27 0.00013 0.00080 0.00077
Br28 -0.00046 -0.00011 0.00072
Br29 0.00053 -0.00386 0.00739
Br30 -0.00149 0.00450 0.00591

Br3 moved by 0.00155 0.00653 -0.01341
Li1 -0.00012 -0.00074 -0.00118
Li2 -0.00221 -0.00148 -0.00004
Li3 -0.00146 0.00435 -0.00198
Li4 0.00037 0.00106 -0.00008
Li5 0.00069 -0.00117 -0.00035
Li6 0.00120 0.00042 -0.00044
Li7 0.00017 -0.00005 -0.00068
Na1 0.00055 0.00006 0.00140
Na2 0.00543 0.00415 -0.00212
Na3 -0.00085 -0.00003 0.00079
Na4 -0.00058 0.00063 0.00037
Na5 -0.00081 -0.00004 -0.00048
Na6 -0.00003 0.00038 -0.00004
Na7 -0.00016 0.00045 -0.00021
Na8 0.00056 0.00011 0.00001
Cu1 0.00077 0.00005 -0.00026
Cu2 0.00010 0.00009 -0.00093
Cu3 -0.00261 -0.00371 0.00273
Cu4 0.00026 -0.00055 0.00126
Cu5 0.00033 -0.00035 0.00180
Cu6 -0.00178 0.00062 -0.00095
Cu7 -0.00069 -0.00007 0.00072
Cu8 -0.00008 0.00082 -0.00048
Ga1 -0.00014 -0.00074 -0.00112
Ga2 0.00106 0.00160 0.00081
Ga3 -0.00284 0.00230 0.00226
Ga4 -0.00046 0.00672 -0.03013
Ga5 0.00021 -0.00013 0.00020
Ga6 0.00039 0.00074 -0.00077
Ga7 0.00079 -0.00191 0.00527
Br1 0.00017 0.00023 0.00001
Br2 -0.00101 0.00069 0.00031
Br3 0.00000 -0.01218 0.05237
Br4 0.00098 -0.00055 0.00106
Br5 0.00158 -0.00268 0.00081
Br6 0.00111 -0.00104 -0.00098
Br7 0.00101 -0.00035 -0.00007
Br8 0.00036 -0.00111 -0.00005
Br9 0.00190 0.00172 -0.00176
Br10 -0.00023 -0.00063 0.00115
Br11 0.00150 0.00194 -0.00094
Br12 0.00458 0.00027 0.00027
Br13 -0.00104 -0.00053 -0.00172
Br14 0.00084 0.00055 0.00009
Br15 -0.00215 0.00087 -0.00002
Br16 0.00164 -0.00035 -0.00184
Br17 0.00125 0.00123 -0.00104
Br18 -0.00237 -0.00047 -0.00348
Br19 -0.00020 -0.00076 0.00023
Br20 -0.00178 0.00104 -0.00020
Br21 -0.00159 -0.00075 -0.00104
Br22 -0.00218 0.00282 -0.00280
Br23 -0.00090 0.00035 -0.00036
Br24 0.00069 0.00010 0.00089
Br25 -0.00281 -0.00306 -0.00387
Br26 -0.00096 0.00037 -0.00037
Br27 -0.00006 0.00024 0.00042
Br28 -0.00043 -0.00045 0.00033
Br29 0.00209 0.00293 -0.00677
Br30 -0.00010 -0.00405 -0.00607

Br4 moved by 0.01500 0.00002 0.00000
Li1 0.00020 -0.00040 -0.00079
Li2 0.00103 0.00091 0.00035
Li3 -0.00009 0.00014 -0.00130
Li4 0.00017 0.00150 -0.00026
Li5 0.00104 -0.00077 0.00072
Li6 0.00043 0.00091 -0.00028
Li7 0.00235 -0.00041 0.00219
Na1 -0.00007 0.00044 0.00060
Na2 -0.00038 0.00040 0.00056
Na3 -0.00015 -0.00022 0.00028
Na4 -0.00010 -0.00043 -0.00076
Na5 -0.00085 0.00031 -0.00024
Na6 0.00117 -0.00100 -0.00052
Na7 -0.00007 -0.00030 -0.00007
Na8 0.00080 -0.00060 0.00048
Cu1 0.00027 0.00016 0.00060
Cu2 0.00240 0.00265 -0.00002
Cu3 0.00003 -0.00031 0.00099
Cu4 0.00037 0.00002 0.00003
Cu5 0.00015 -0.00016 0.00145
Cu6 0.00056 0.00148 -0.00135
Cu7 -0.00094 -0.00128 0.00003
Cu8 -0.00190 -0.01117 -0.00072
Ga1 -0.00061 -0.00017 -0.00198
Ga2 -0.00001 -0.00020 -0.00035
Ga3 0.01366 0.00953 -0.00194
Ga4 0.00011 0.00051 0.00304
Ga5 0.00125 0.00093 -0.00014
Ga6 -0.00002 -0.00007 -0.00071
Ga7 -0.00198 -0.00038 0.00144
Br1 0.00000 -0.00085 -0.00216
Br2 -0.00066 -0.00015 0.00061
Br3 -0.00344 -0.00294 0.00033
Br4 -0.04750 -0.00447 0.01081
Br5 0.00142 -0.00406 0.00088
Br6 0.00119 0.00028 -0.00052
Br7 0.00038 -0.00060 0.00096
Br8 0.00018 -0.00158 0.00015
Br9 0.00184 0.00204 -0.00119
Br10 0.00011 -0.00100 0.00076
Br11 0.00132 0.00157 -0.00082
Br12 0.00049 0.00065 0.00055
Br13 0.00047 -0.00206 -0.00092
Br14 0.00092 0.00052 -0.00001
Br15 -0.00118 0.00046 -0.00008
Br16 0.00898 0.00170 0.00376
Br17 0.00416 0.00062 0.00080
Br18 -0.00192 -0.00033 -0.00314
Br19 -0.00040 -0.00034 0.00021
Br20 0.00062 -0.00085 -0.00010
Br21 0.00019 0.00072 -0.00017
Br22 0.00304 0.00141 0.00217
Br23 -0.00076 0.00046 -0.00066
Br24 0.00207 0.00539 -0.00953
Br25 0.00591 -0.00418 -0.00396
Br26 0.00146 0.00164 -0.00018
Br27 0.00212 0.00406 0.00039
Br28 -0.00020 -0.00040 0.00025
Br29 0.00121 -0.00014 -0.00063
Br30 -0.00085 0.00042 -0.00005

Br4 moved by -0.01500 -0.00002 0.00000
Li1 -0.00086 -0.00003 -0.00041
Li2 0.00081 0.00106 0.00022
Li3 0.00016 -0.00010 -0.00029
Li4 0.00007 0.00166 0.00007
Li5 0.00030 -0.00049 -0.00157
Li6 0.00166 0.00107 0.00009
Li7 -0.00208 -0.00040 -0.00159
Na1 0.00034 0.00042 0.00040
Na2 0.00090 -0.00042 -0.00013
Na3 -0.00045 0.00054 -0.00056
Na4 -0.00014 -0.00001 0.00029
Na5 -0.00049 -0.00014 -0.00045
Na6 -0.00084 0.00211 0.00041
Na7 -0.00030 -0.00031 -0.00053
Na8 -0.00005 0.00082 0.00005
Cu1 0.00041 0.00054 0.00062
Cu2 -0.00166 -0.00244 -0.00114
Cu3 0.00278 -0.00126 0.00019
Cu4 0.00018 -0.00059 0.00130
Cu5 0.00033 0.00002 0.00141
Cu6 -0.00343 -0.00085 0.00009
Cu7 -0.00016 0.00126 0.00109
Cu8 0.00082 0.01280 0.00051
Ga1 0.00009 -0.00027 -0.00197
Ga2 -0.00034 -0.00059 -0.00088
Ga3 -0.02200 -0.00395 0.00608
Ga4 0.00144 -0.00093 0.00385
Ga5 -0.00179 0.00066 -0.00163
Ga6 0.00057 -0.00029 0.00000
Ga7 0.00191 0.00143 -0.00027
Br1 0.00025 0.00147 0.00111
Br2 -0.00086 0.00005 0.00057
Br3 -0.00393 -0.00279 -0.00015
Br4 0.05037 0.00389 -0.00918
Br5 0.00310 -0.00338 0.00067
Br6 0.00011 0.00076 -0.00080
Br7 0.00208 0.00005 -0.00016
Br8 0.00111 -0.00224 0.00062
Br9 0.00149 0.00148 -0.00111
Br10 -0.00039 -0.00119 0.00060
Br11 0.00179 0.00127 0.00071
Br12 0.00131 0.00076 0.00078
Br13 -0.00321 -0.00053 -0.00044
Br14 0.00083 0.00035 -0.00013
Br15 -0.00207 0.00292 -0.00231
Br16 -0.00772 -0.00243 -0.00429
Br17 -0.00396 0.00062 -0.00071
Br18 -0.00248 -0.00077 -0.00299
Br19 -0.00018 -0.00053 -0.00002
Br20 -0.00002 -0.00166 0.00073
Br21 -0.00019 0.00118 0.00059
Br22 -0.00192 -0.00159 -0.00387
Br23 -0.00087 -0.00026 -0.00084
Br24 -0.00159 -0.00485 0.00990
Br25 -0.00570 0.00316 0.00227
Br26 -0.00348 -0.00301 0.00013
Br27 -0.00203 -0.00309 0.00079
Br28 -0.00069 -0.00016 0.00080
Br29 0.00138 -0.00087 0.00141
Br30 -0.00076 0.00010 -0.00003

Br4 moved by -0.00520 0.01407 0.00008
Li1 -0.00078 -0.00056 -0.00097
Li2 0.00101 0.00100 0.00095
Li3 -0.00004 0.00016 -0.00104
Li4 0.00011 0.00146 -0.00032
Li5 0.00092 -0.00074 0.00031
Li6 0.00097 0.00062 -0.00019
Li7 -0.00060 0.00169 -0.00105
Na1 0.00006 0.00016 0.00073
Na2 0.00032 0.00072 0.00004
Na3 -0.00038 -0.00008 -0.00011
Na4 -0.00030 -0.00012 -0.00067
Na5 -0.00042 -0.00032 -0.00042
Na6 -0.00170 0.00402 0.00056
Na7 -0.00027 -0.00009 -0.00077
Na8 0.00041 -0.00040 0.00064
Cu1 0.00031 0.00017 0.00068
Cu2 0.00866 0.00616 -0.00093
Cu3 0.00163 -0.00024 0.00109
Cu4 0.00023 0.00031 0.00065
Cu5 0.00061 -0.00071 0.00196
Cu6 -0.00230 0.00175 0.00015
Cu7 -0.00006 -0.00127 0.00055
Cu8 -0.01208 0.04605 0.01030
Ga1 -0.00023 -0.00015 -0.00187
Ga2 -0.00041 -0.00067 -0.00123
Ga3 -0.00696 0.00404 0.00285
Ga4 0.00169 0.00078 0.00347
Ga5 -0.00009 0.00122 -0.00051
Ga6 0.00066 -0.00141 -0.00020
Ga7 0.00144 0.00004 0.00001
Br1 -0.00055 0.00198 0.00320
Br2 -0.00079 0.00017 0.00055
Br3 -0.00365 -0.00305 0.00021
Br4 0.01471 -0.08324 -0.01215
Br5 0.00444 0.00038 0.00061
Br6 0.00089 0.00029 -0.00060
Br7 0.00138 -0.00054 0.00234
Br8 0.00089 -0.00182 0.00004
Br9 0.00167 0.00208 -0.00126
Br10 -0.00018 -0.00106 0.00093
Br11 0.00147 0.00149 -0.00059
Br12 0.00084 0.00055 0.00051
Br13 -0.00266 -0.00145 -0.00048
Br14 0.00061 0.00096 -0.00032
Br15 -0.00420 0.00346 -0.00304
Br16 0.00237 -0.00040 -0.00046
Br17 -0.00135 0.00108 -0.00119
Br18 -0.00226 -0.00019 -0.00301
Br19 -0.00013 -0.00038 0.00025
Br20 0.00049 -0.00108 0.00004
Br21 -0.00010 0.00080 0.00018
Br22 0.00099 -0.00062 -0.00052
Br23 -0.00065 0.00030 -0.00067
Br24 0.00305 0.00178 -0.00565
Br25 -0.00782 0.00531 0.00302
Br26 -0.00079 0.00052 0.00023
Br27 -0.00081 0.00924 0.00253
Br28 -0.00055 -0.00038 0.00079
Br29 0.00097 -0.00021 -0.00037
Br30 -0.00073 0.00041 0.00013

Br4 moved by 0.00520 -0.01407 -0.00008
Li1 0.00012 0.00012 -0.00022
Li2 0.00083 0.00097 -0.00037
Li3 0.00010 -0.00012 -0.00056
Li4 0.00014 0.00169 0.00013
Li5 0.00042 -0.00052 -0.00117
Li6 0.00111 0.00134 -0.00001
Li7 0.00087 -0.00253 0.00170
Na1 0.00021 0.00070 0.00027
Na2 0.00019 -0.00075 0.00038
Na3 -0.00022 0.00040 -0.00016
Na4 0.00006 -0.00032 0.00021
Na5 -0.00093 0.00050 -0.00027
Na6 0.00223 -0.00318 -0.00072
Na7 -0.00010 -0.00052 0.00018
Na8 0.00034 0.00062 -0.00011
Cu1 0.00037 0.00053 0.00055
Cu2 -0.00794 -0.00644 -0.00019
Cu3 0.00117 -0.00134 0.00008
Cu4 0.00031 -0.00089 0.00070
Cu5 -0.00014 0.00058 0.00089
Cu6 -0.00050 -0.00110 -0.00146
Cu7 -0.00104 0.00123 0.00057
Cu8 0.00983 -0.04044 -0.00935
Ga1 -0.00029 -0.00028 -0.00207
Ga2 0.00006 -0.00011 0.00001
Ga3 -0.00018 0.00216 0.00107
Ga4 -0.00013 -0.00119 0.00340
Ga5 -0.00043 0.00038 -0.00126
Ga6 -0.00012 0.00105 -0.00051
Ga7 -0.00153 0.00100 0.00119
Br1 0.00082 -0.00138 -0.00433
Br2 -0.00073 -0.00028 0.00062
Br3 -0.00372 -0.00267 -0.00003
Br4 -0.01180 0.07867 0.01278
Br5 0.00000 -0.00800 0.00093
Br6 0.00041 0.00074 -0.00072
Br7 0.00108 -0.00001 -0.00151
Br8 0.00038 -0.00200 0.00074
Br9 0.00166 0.00143 -0.00103
Br10 -0.00010 -0.00113 0.00042
Br11 0.00164 0.00135 0.00047
Br12 0.00095 0.00087 0.00082
Br13 -0.00010 -0.00112 -0.00087
Br14 0.00114 -0.00009 0.00019
Br15 0.00090 -0.00005 0.00061
Br16 -0.00132 -0.00040 -0.00021
Br17 0.00162 0.00020 0.00128
Br18 -0.00213 -0.00091 -0.00311
Br19 -0.00045 -0.00050 -0.00006
Br20 0.00010 -0.00144 0.00060
Br21 0.00010 0.00110 0.00023
Br22 0.00021 0.00049 -0.00110
Br23 -0.00099 -0.00010 -0.00083
Br24 -0.00253 -0.00131 0.00613
Br25 0.00789 -0.00628 -0.00465
Br26 -0.00118 -0.00184 -0.00028
Br27 0.00092 -0.00801 -0.00130
Br28 -0.00034 -0.00018 0.00025
Br29 0.00161 -0.00080 0.00114
Br30 -0.00088 0.00012 -0.00021

Br4 moved by -0.00155 -0.00653 0.01341
Li1 -0.00046 -0.00040 -0.00039
Li2 0.00076 0.00113 -0.00036
Li3 0.00004 -0.00005 -0.00090
Li4 0.00001 0.00169 -0.00057
Li5 0.00033 -0.00041 -0.00183
Li6 0.00099 0.00093 0.00019
Li7 0.00017 -0.00143 0.00274
Na1 0.00032 0.00065 0.00013
Na2 0.00086 -0.00064 0.00007
Na3 -0.00033 0.00051 -0.00049
Na4 -0.00014 -0.00040 0.00006
Na5 -0.00051 -0.00012 -0.00045
Na6 0.00060 -0.00017 -0.00003
Na7 -0.00026 -0.00041 -0.00057
Na8 0.00010 0.00098 0.00024
Cu1 0.00041 0.00048 0.00056
Cu2 -0.00568 -0.00498 -0.00200
Cu3 0.00174 -0.00096 0.00051
Cu4 -0.00003 -0.00060 0.00079
Cu5 0.00018 0.00029 0.00135
Cu6 -0.00290 -0.00032 -0.00038
Cu7 -0.00042 0.00090 0.00087
Cu8 0.00429 -0.00752 -0.00128
Ga1 -0.00033 -0.00045 -0.00248
Ga2 -0.00006 -0.00061 -0.00075
Ga3 -0.01023 -0.00065 0.00539
Ga4 0.00001 -0.00095 0.00403
Ga5 -0.00010 0.00073 -0.00201
Ga6 0.00019 0.00039 0.00030
Ga7 -0.00025 0.00103 0.00050
Br1 -0.00041 0.00228 0.00130
Br2 -0.00066 -0.00005 0.00090
Br3 -0.00382 -0.00279 -0.00026
Br4 0.01684 0.02979 -0.01971
Br5 0.00185 -0.00510 0.00054
Br6 0.00022 0.00068 -0.00083
Br7 0.00195 0.00088 0.00407
Br8 0.00054 -0.00239 0.00105
Br9 0.00161 0.00157 -0.00106
Br10 -0.00016 -0.00096 0.00084
Br11 0.00164 0.00125 0.00057
Br12 0.00125 0.00060 0.00131
Br13 -0.00160 -0.00091 -0.00092
Br14 0.00089 0.00026 -0.00021
Br15 0.00062 0.00024 -0.00037
Br16 -0.00143 -0.00076 -0.00096
Br17 0.00026 -0.00010 0.00104
Br18 -0.00241 -0.00085 -0.00312
Br19 -0.00019 -0.00025 0.00029
Br20 -0.00004 -0.00179 0.00098
Br21 -0.00020 0.00123 0.00067
Br22 0.00336 0.00192 -0.00132
Br23 -0.00089 0.00002 -0.00080
Br24 -0.00502 -0.00684 0.01259
Br25 -0.00103 -0.00017 -0.00139
Br26 -0.00216 -0.00226 -0.00010
Br27 -0.00089 -0.00339 -0.00072
Br28 -0.00036 -0.00005 0.00071
Br29 0.00166 -0.00085 0.00151
Br30 -0.00078 0.00016 0.00001

Br4 moved by 0.00155 0.00653 -0.01341
Li1 -0.00021 -0.00004 -0.00081
Li2 0.00108 0.00084 0.00093
Li3 0.00002 0.00010 -0.00069
Li4 0.00024 0.00146 0.00037
Li5 0.00101 -0.00085 0.00098
Li6 0.00109 0.00103 -0.00039
Li7 -0.00001 0.00065 -0.00252
Na1 -0.00005 0.00020 0.00087
Na2 -0.00035 0.00062 0.00035
Na3 -0.00027 -0.00020 0.00022
Na4 -0.00011 -0.00004 -0.00052
Na5 -0.00084 0.00029 -0.00023
Na6 -0.00032 0.00141 -0.00008
Na7 -0.00011 -0.00019 -0.00003
Na8 0.00065 -0.00077 0.00029
Cu1 0.00027 0.00022 0.00067
Cu2 0.00636 0.00487 0.00104
Cu3 0.00107 -0.00062 0.00067
Cu4 0.00057 0.00003 0.00056
Cu5 0.00030 -0.00043 0.00151
Cu6 0.00007 0.00099 -0.00092
Cu7 -0.00069 -0.00094 0.00025
Cu8 -0.00549 0.00883 0.00109
Ga1 -0.00019 0.00001 -0.00146
Ga2 -0.00029 -0.00017 -0.00048
Ga3 0.00282 0.00675 -0.00148
Ga4 0.00155 0.00054 0.00284
Ga5 -0.00043 0.00087 0.00025
Ga6 0.00035 -0.00075 -0.00102
Ga7 0.00018 0.00002 0.00070
Br1 0.00068 -0.00168 -0.00236
Br2 -0.00086 -0.00005 0.00027
Br3 -0.00355 -0.00294 0.00044
Br4 -0.01470 -0.03060 0.02199
Br5 0.00264 -0.00238 0.00101
Br6 0.00109 0.00036 -0.00048
Br7 0.00053 -0.00139 -0.00317
Br8 0.00074 -0.00145 -0.00026
Br9 0.00172 0.00194 -0.00123
Br10 -0.00011 -0.00123 0.00051
Br11 0.00147 0.00159 -0.00068
Br12 0.00054 0.00082 0.00001
Br13 -0.00120 -0.00166 -0.00042
Br14 0.00087 0.00061 0.00008
Br15 -0.00390 0.00315 -0.00202
Br16 0.00248 -0.00004 0.00031
Br17 -0.00004 0.00136 -0.00096
Br18 -0.00199 -0.00024 -0.00300
Br19 -0.00038 -0.00062 -0.00009
Br20 0.00065 -0.00072 -0.00036
Br21 0.00020 0.00067 -0.00026
Br22 -0.00216 -0.00205 -0.00032
Br23 -0.00074 0.00018 -0.00071
Br24 0.00571 0.00754 -0.01242
Br25 0.00134 -0.00094 -0.00035
Br26 0.00017 0.00093 0.00005
Br27 0.00098 0.00443 0.00192
Br28 -0.00053 -0.00051 0.00034
Br29 0.00091 -0.00016 -0.00074
Br30 -0.00083 0.00037 -0.00009

Br5 moved by 0.01500 0.00002 0.00000
Li1 0.00060 -0.00064 -0.00051
Li2 0.00108 0.00090 0.00076
Li3 -0.00003 -0.00002 -0.00122
Li4 0.00017 0.00173 -0.00031
Li5 0.00070 -0.00082 -0.00047
Li6 0.00050 0.00081 -0.00014
Li7 0.00049 -0.00033 0.00025
Na1 -0.00014 0.00002 0.00021
Na2 -0.00010 -0.00014 0.00013
Na3 -0.00015 -0.00005 0.00000
Na4 -0.00019 -0.00004 -0.00025
Na5 -0.00083 0.00029 0.00014
Na6 0.01574 0.00727 -0.00063
Na7 -0.00003 -0.00020 -0.00004
Na8 0.00007 0.00008 0.00061
Cu1 0.00054 0.00007 0.00058
Cu2 -0.00016 -0.00013 -0.00057
Cu3 0.00161 -0.00071 0.00076
Cu4 0.00036 -0.00040 0.00073
Cu5 0.00268 -0.01098 0.01330
Cu6 -0.00296 0.00372 0.00139
Cu7 -0.00156 -0.00029 0.00049
Cu8 -0.00048 0.00055 -0.00038
Ga1 -0.00028 -0.00004 -0.00145
Ga2 -0.00015 0.00065 -0.00145
Ga3 -0.00042 -0.00058 0.00115
Ga4 0.00114 0.00130 0.00316
Ga5 0.00131 -0.00044 -0.00020
Ga6 0.00302 -0.00104 -0.00026
Ga7 -0.00082 -0.00091 0.00046
Br1 0.00057 0.00183 -0.00300
Br2 -0.00089 -0.00017 0.00003
Br3 -0.00344 -0.00309 0.00076
Br4 0.00036 0.00178 0.00131
Br5 -0.03714 0.00821 -0.01387
Br6 -0.00020 -0.00016 -0.00118
Br7 0.00080 -0.00062 0.00048
Br8 0.00000 -0.00088 0.00106
Br9 0.00269 0.00223 -0.00159
Br10 0.00013 -0.00117 0.00087
Br11 0.00145 0.00168 -0.00113
Br12 0.00074 0.00077 0.00051
Br13 -0.00105 -0.00104 -0.00049
Br14 0.00200 -0.00005 -0.00054
Br15 -0.00149 -0.00036 -0.00229
Br16 0.00105 -0.00078 -0.00044
Br17 0.00210 0.00104 -0.00005
Br18 0.00291 -0.00327 0.00062
Br19 -0.00033 -0.00062 0.00010
Br20 0.00027 -0.00110 0.00033
Br21 0.00004 0.00107 0.00025
Br22 0.00230 -0.00332 0.00079
Br23 0.00196 0.00150 0.00185
Br24 0.00033 0.00029 0.00016
Br25 0.00045 -0.00256 -0.00023
Br26 0.00206 -0.00077 -0.00094
Br27 0.00019 0.00043 0.00067
Br28 -0.00045 -0.00088 0.00016
Br29 0.00126 0.00016 -0.00085
Br30 -0.00041 0.00025 0.00029

Br5 moved by -0.01500 -0.00002 0.00000
Li1 -0.00127 0.00022 -0.00068
Li2 0.00076 0.00107 -0.00018
Li3 0.00010 0.00007 -0.00036
Li4 0.00008 0.00142 0.00012
Li5 0.00065 -0.00043 -0.00038
Li6 0.00158 0.00115 -0.00006
Li7 -0.00024 -0.00048 0.00040
Na1 0.00041 0.00083 0.00080
Na2 0.00062 0.00012 0.00029
Na3 -0.00046 0.00037 -0.00027
Na4 -0.00006 -0.00040 -0.00022
Na5 -0.00051 -0.00012 -0.00083
Na6 -0.01445 -0.00554 0.00049
Na7 -0.00034 -0.00041 -0.00055
Na8 0.00067 0.00014 -0.00006
Cu1 0.00014 0.00063 0.00065
Cu2 0.00055 -0.00025 -0.00048
Cu3 0.00120 -0.00087 0.00042
Cu4 0.00018 -0.00017 0.00061
Cu5 -0.00238 0.01057 -0.01014
Cu6 0.00015 -0.00307 -0.00271
Cu7 0.00044 0.00025 0.00063
Cu8 -0.00070 0.00092 0.00014
Ga1 -0.00024 -0.00039 -0.00250
Ga2 -0.00019 -0.00143 0.00022
Ga3 -0.00696 0.00689 0.00282
Ga4 0.00042 -0.00172 0.00371
Ga5 -0.00184 0.00205 -0.00157
Ga6 -0.00245 0.00064 -0.00046
Ga7 0.00075 0.00195 0.00073
Br1 -0.00033 -0.00122 0.00195
Br2 -0.00063 0.00007 0.00115
Br3 -0.00394 -0.00263 -0.00058
Br4 0.00205 -0.00233 0.00039
Br5 0.04103 -0.01607 0.01524
Br6 0.00149 0.00121 -0.00014
Br7 0.00166 0.00007 0.00034
Br8 0.00128 -0.00296 -0.00031
Br9 0.00067 0.00132 -0.00076
Br10 -0.00040 -0.00102 0.00048
Br11 0.00166 0.00116 0.00101
Br12 0.00106 0.00064 0.00081
Br13 -0.00174 -0.00154 -0.00086
Br14 -0.00022 0.00091 0.00039
Br15 -0.00176 0.00372 -0.00010
Br16 0.00001 -0.00003 -0.00021
Br17 -0.00189 0.00025 0.00012
Br18 -0.00724 0.00215 -0.00670
Br19 -0.00024 -0.00025 0.00009
Br20 0.00033 -0.00141 0.00030
Br21 -0.00005 0.00083 0.00017
Br22 -0.00115 0.00326 -0.00248
Br23 -0.00364 -0.00133 -0.00343
Br24 0.00018 0.00020 0.00032
Br25 -0.00019 0.00148 -0.00149
Br26 -0.00420 -0.00055 0.00095
Br27 -0.00012 0.00061 0.00053
Br28 -0.00044 0.00033 0.00089
Br29 0.00131 -0.00117 0.00162
Br30 -0.00119 0.00027 -0.00037

Br5 moved by -0.00520 0.01407 0.00008
Li1 -0.00114 0.00153 -0.00111
Li2 0.00064 0.00110 -0.00065
Li3 0.00009 0.00010 -0.00010
Li4 -0.00003 0.00150 -0.00050
Li5 0.00059 -0.00039 -0.00041
Li6 0.00132 0.00173 -0.00001
Li7 0.00012 -0.00106 0.00072
Na1 0.00050 0.00102 0.00077
Na2 0.00039 -0.00005 0.00045
Na3 -0.00088 0.00099 0.00030
Na4 -0.00073 -0.00095 -0.00033
Na5 -0.00060 0.00017 -0.00084
Na6 0.00253 0.00249 -0.00001
Na7 0.00008 -0.00056 0.00055
Na8 0.00052 -0.00012 -0.00007
Cu1 0.00029 0.00025 0.00017
Cu2 0.00009 -0.00078 -0.00024
Cu3 0.00067 -0.00102 0.00014
Cu4 0.00006 -0.00025 0.00044
Cu5 -0.01005 0.01823 -0.01862
Cu6 0.00117 -0.00554 -0.00398
Cu7 0.00013 -0.00010 0.00060
Cu8 0.00009 -0.00006 -0.00016
Ga1 -0.00026 -0.00060 -0.00319
Ga2 -0.00018 -0.00169 0.00044
Ga3 -0.00724 0.01498 0.00387
Ga4 0.00027 -0.00357 0.00395
Ga5 -0.00278 0.00275 -0.00223
Ga6 -0.00414 0.00082 -0.00008
Ga7 0.00060 0.00444 0.00133
Br1 0.00102 0.00031 -0.00167
Br2 -0.00059 0.00012 0.00193
Br3 -0.00409 -0.00235 -0.00109
Br4 0.00118 0.00315 0.00121
Br5 0.02705 -0.05792 0.02895
Br6 0.00164 0.00223 0.00025
Br7 0.00199 0.00024 0.00049
Br8 0.00117 -0.00332 0.00101
Br9 0.00329 0.00606 -0.00726
Br10 -0.00024 -0.00124 0.00046
Br11 0.00180 0.00111 0.00195
Br12 0.00099 0.00065 0.00082
Br13 -0.00130 -0.00146 -0.00094
Br14 0.00005 0.00038 0.00033
Br15 -0.00234 0.00627 0.00121
Br16 -0.00023 0.00046 0.00000
Br17 -0.00231 -0.00008 0.00032
Br18 -0.00582 0.00261 -0.00726
Br19 -0.00029 -0.00006 0.00000
Br20 0.00032 -0.00121 0.00055
Br21 -0.00002 0.00089 -0.00008
Br22 -0.00287 0.00486 -0.00350
Br23 -0.00043 0.00002 -0.00021
Br24 0.00024 0.00049 0.00010
Br25 -0.00062 0.00342 -0.00239
Br26 -0.00143 -0.00161 -0.00021
Br27 -0.00013 0.00136 0.00062
Br28 -0.00060 0.00083 0.00097
Br29 0.00140 -0.00179 0.00263
Br30 -0.00097 0.00023 -0.00051

Br5 moved by 0.00520 -0.01407 -0.00008
Li1 0.00044 -0.00193 -0.00017
Li2 0.00120 0.00086 0.00123
Li3 -0.00003 -0.00005 -0.00149
Li4 0.00027 0.00165 0.00029
Li5 0.00075 -0.00087 -0.00044
Li6 0.00076 0.00024 -0.00019
Li7 0.00013 0.00027 -0.00006
Na1 -0.00022 -0.00017 0.00024
Na2 0.00014 0.00004 -0.00002
Na3 0.00027 -0.00067 -0.00055
Na4 0.00048 0.00050 -0.00015
Na5 -0.00074 0.00000 0.00014
Na6 -0.00224 -0.00128 -0.00008
Na7 -0.00046 -0.00005 -0.00114
Na8 0.00022 0.00032 0.00061
Cu1 0.00040 0.00043 0.00106
Cu2 0.00030 0.00039 -0.00081
Cu3 0.00215 -0.00056 0.00104
Cu4 0.00048 -0.00032 0.00089
Cu5 0.01134 -0.01970 0.02348
Cu6 -0.00391 0.00612 0.00258
Cu7 -0.00124 0.00004 0.00051
Cu8 -0.00127 0.00154 -0.00009
Ga1 -0.00026 0.00016 -0.00077
Ga2 -0.00017 0.00089 -0.00167
Ga3 -0.00057 -0.00789 0.00033
Ga4 0.00131 0.00316 0.00294
Ga5 0.00221 -0.00110 0.00044
Ga6 0.00480 -0.00135 -0.00071
Ga7 -0.00066 -0.00332 -0.00012
Br1 -0.00077 0.00026 0.00065
Br2 -0.00093 -0.00021 -0.00075
Br3 -0.00329 -0.00337 0.00124
Br4 0.00125 -0.00357 0.00051
Br5 -0.02286 0.05089 -0.02944
Br6 -0.00034 -0.00118 -0.00156
Br7 0.00048 -0.00079 0.00034
Br8 0.00013 -0.00055 -0.00026
Br9 0.00001 -0.00256 0.00502
Br10 -0.00004 -0.00095 0.00090
Br11 0.00131 0.00172 -0.00205
Br12 0.00081 0.00076 0.00050
Br13 -0.00150 -0.00113 -0.00040
Br14 0.00170 0.00050 -0.00047
Br15 -0.00089 -0.00295 -0.00363
Br16 0.00129 -0.00125 -0.00065
Br17 0.00246 0.00134 -0.00026
Br18 0.00146 -0.00370 0.00117
Br19 -0.00028 -0.00081 0.00021
Br20 0.00027 -0.00130 0.00008
Br21 0.00001 0.00101 0.00050
Br22 0.00392 -0.00484 0.00171
Br23 -0.00117 0.00021 -0.00126
Br24 0.00028 0.00000 0.00037
Br25 0.00088 -0.00451 0.00069
Br26 -0.00056 0.00025 0.00015
Br27 0.00020 -0.00031 0.00058
Br28 -0.00029 -0.00138 0.00008
Br29 0.00118 0.00076 -0.00183
Br30 -0.00063 0.00030 0.00043

Br5 moved by -0.00155 -0.00653 0.01341
Li1 -0.00079 -0.00080 0.00087
Li2 0.00117 0.00087 0.00044
Li3 -0.00010 0.00013 -0.00170
Li4 0.00007 0.00152 -0.00050
Li5 0.00050 -0.00045 -0.00111
Li6 0.00062 0.00091 0.00006
Li7 -0.00001 0.00072 0.00027
Na1 0.00004 0.00019 0.00017
Na2 0.00073 0.00042 0.00009
Na3 0.00040 -0.00023 -0.00066
Na4 0.00054 0.00029 -0.00028
Na5 -0.00024 -0.00041 -0.00069
Na6 -0.00472 -0.00193 0.00081
Na7 -0.00058 -0.00007 -0.00186
Na8 0.00010 -0.00016 0.00039
Cu1 0.00035 -0.00023 0.00055
Cu2 0.00038 0.00010 -0.00046
Cu3 0.00171 -0.00063 0.00079
Cu4 0.00019 -0.00037 0.00061
Cu5 0.01597 -0.02399 0.03032
Cu6 -0.00148 0.00105 -0.00039
Cu7 -0.00068 0.00012 0.00106
Cu8 -0.00103 0.00125 -0.00003
Ga1 -0.00019 0.00002 -0.00259
Ga2 -0.00012 0.00044 -0.00164
Ga3 -0.00524 0.00341 0.00710
Ga4 0.00076 0.00129 0.00381
Ga5 0.00091 -0.00113 -0.00095
Ga6 0.00226 -0.00120 0.00007
Ga7 -0.00009 -0.00035 0.00039
Br1 -0.00273 -0.00294 0.00435
Br2 -0.00074 0.00037 0.00147
Br3 -0.00345 -0.00335 0.00028
Br4 0.00154 -0.00247 0.00029
Br5 -0.01277 0.04270 -0.05918
Br6 0.00004 0.00026 -0.00089
Br7 0.00126 -0.00023 0.00043
Br8 -0.00026 0.00178 0.00576
Br9 -0.00110 -0.00525 0.00656
Br10 -0.00009 -0.00111 0.00117
Br11 0.00139 0.00184 0.00027
Br12 0.00088 0.00038 0.00108
Br13 -0.00160 -0.00146 -0.00095
Br14 0.00061 0.00082 -0.00040
Br15 -0.00109 0.00003 -0.00227
Br16 0.00062 -0.00067 -0.00047
Br17 0.00019 0.00078 0.00003
Br18 0.00167 -0.00420 0.00050
Br19 -0.00028 -0.00061 0.00097
Br20 0.00045 -0.00102 0.00063
Br21 -0.00013 0.00074 0.00080
Br22 0.00492 -0.00629 0.00191
Br23 0.00115 0.00142 0.00059
Br24 0.00028 -0.00006 0.00022
Br25 0.00024 -0.00141 -0.00045
Br26 -0.00254 -0.00022 0.00032
Br27 0.00009 0.00012 0.00037
Br28 -0.00053 -0.00065 0.00087
Br29 0.00121 -0.00023 0.00034
Br30 -0.00068 0.00015 0.00042

Br5 moved by 0.00155 0.00653 -0.01341
Li1 0.00006 0.00040 -0.00237
Li2 0.00068 0.00110 0.00014
Li3 0.00016 -0.00009 0.00012
Li4 0.00018 0.00164 0.00032
Li5 0.00084 -0.00081 0.00026
Li6 0.00147 0.00105 -0.00026
Li7 0.00026 -0.00155 0.00038
Na1 0.00023 0.00066 0.00084
Na2 -0.00023 -0.00045 0.00033
Na3 -0.00100 0.00054 0.00040
Na4 -0.00078 -0.00072 -0.00018
Na5 -0.00110 0.00060 0.00001
Na6 0.00504 0.00314 -0.00087
Na7 0.00021 -0.00054 0.00128
Na8 0.00065 0.00037 0.00015
Cu1 0.00033 0.00094 0.00068
Cu2 0.00001 -0.00049 -0.00060
Cu3 0.00110 -0.00094 0.00039
Cu4 0.00035 -0.00020 0.00073
Cu5 -0.01400 0.02168 -0.02530
Cu6 -0.00136 -0.00034 -0.00089
Cu7 -0.00042 -0.00016 0.00006
Cu8 -0.00014 0.00022 -0.00021
Ga1 -0.00034 -0.00044 -0.00133
Ga2 -0.00022 -0.00123 0.00042
Ga3 -0.00205 0.00267 -0.00320
Ga4 0.00081 -0.00172 0.00305
Ga5 -0.00141 0.00271 -0.00081
Ga6 -0.00171 0.00081 -0.00084
Ga7 0.00002 0.00137 0.00080
Br1 0.00309 0.00365 -0.00556
Br2 -0.00078 -0.00048 -0.00031
Br3 -0.00392 -0.00237 -0.00009
Br4 0.00088 0.00197 0.00143
Br5 0.01589 -0.04808 0.05891
Br6 0.00128 0.00079 -0.00042
Br7 0.00120 -0.00032 0.00039
Br8 0.00154 -0.00552 -0.00486
Br9 0.00433 0.00859 -0.00869
Br10 -0.00019 -0.00108 0.00018
Br11 0.00171 0.00101 -0.00040
Br12 0.00091 0.00105 0.00024
Br13 -0.00119 -0.00112 -0.00039
Br14 0.00113 0.00005 0.00027
Br15 -0.00217 0.00333 -0.00011
Br16 0.00045 -0.00014 -0.00018
Br17 0.00003 0.00050 0.00003
Br18 -0.00599 0.00307 -0.00659
Br19 -0.00030 -0.00027 -0.00079
Br20 0.00015 -0.00149 0.00000
Br21 0.00013 0.00116 -0.00039
Br22 -0.00390 0.00633 -0.00367
Br23 -0.00280 -0.00124 -0.00210
Br24 0.00024 0.00055 0.00026
Br25 0.00001 0.00033 -0.00128
Br26 0.00052 -0.00110 -0.00037
Br27 -0.00002 0.00092 0.00083
Br28 -0.00036 0.00008 0.00016
Br29 0.00136 -0.00077 0.00041
Br30 -0.00093 0.00038 -0.00050

Br6 moved by 0.01500 0.00002 0.00000
Li1 0.00024 0.00091 -0.00030
Li2 0.00121 0.00084 0.00063
Li3 0.00003 0.00003 -0.00076
Li4 -0.00034 0.00208 -0.00107
Li5 0.00012 -0.00098 -0.00117
Li6 -0.00032 0.00183 0.00060
Li7 -0.00098 -0.00081 0.00060
Na1 0.00024 -0.00030 -0.00043
Na2 0.00051 -0.00072 0.00012
Na3 -0.00024 0.00009 -0.00029
Na4 -0.00018 0.00008 -0.00005
Na5 -0.00047 0.00014 -0.00001
Na6 0.00032 0.00001 0.00004
Na7 -0.00013 -0.00024 -0.00043
Na8 -0.00180 0.00030 0.00048
Cu1 0.00054 0.00041 0.00592
Cu2 -0.00044 -0.00119 0.00033
Cu3 0.00323 -0.00183 -0.00068
Cu4 -0.00020 -0.00090 0.00102
Cu5 0.00125 -0.00138 0.00000
Cu6 -0.00121 0.00061 -0.00094
Cu7 -0.00159 0.00039 0.00071
Cu8 -0.00116 0.00073 -0.00031
Ga1 0.00032 0.00036 -0.00258
Ga2 -0.00035 0.00044 -0.00187
Ga3 -0.00422 0.00289 0.00185
Ga4 0.01341 -0.01359 0.00502
Ga5 -0.00082 0.00071 -0.00143
Ga6 0.02175 0.01015 0.00788
Ga7 0.00013 0.00105 -0.00011
Br1 0.00014 0.00055 -0.00071
Br2 0.00035 0.00145 -0.00073
Br3 -0.00415 -0.00362 -0.00084
Br4 0.00174 0.00019 0.00065
Br5 0.00139 -0.00296 0.00035
Br6 -0.05122 0.00860 -0.01643
Br7 0.00178 -0.00018 0.00056
Br8 0.00091 -0.00203 0.00066
Br9 0.00106 0.00161 -0.00095
Br10 0.00045 -0.00164 0.00113
Br11 0.00189 0.00136 0.00065
Br12 0.00126 0.00077 0.00088
Br13 -0.00274 -0.00242 -0.00079
Br14 0.00303 0.00147 -0.00122
Br15 0.00145 0.00022 -0.00151
Br16 0.00058 0.00238 -0.00459
Br17 -0.00029 0.00104 0.00040
Br18 0.00128 0.00136 0.00146
Br19 -0.00038 -0.00088 0.00032
Br20 0.00079 -0.00157 0.00374
Br21 -0.00027 0.00131 0.00085
Br22 0.00119 -0.00170 -0.00164
Br23 0.00444 -0.00851 0.00054
Br24 0.00627 0.00412 0.00329
Br25 0.00008 -0.00122 -0.00060
Br26 -0.00093 -0.00076 -0.00006
Br27 0.00120 0.00003 -0.00009
Br28 -0.00098 -0.00061 0.00071
Br29 0.00119 -0.00050 0.00086
Br30 -0.00043 0.00008 0.00027

Br6 moved by -0.01500 -0.00002 0.00000
Li1 -0.00091 -0.00134 -0.00090
Li2 0.00065 0.00113 -0.00006
Li3 0.00004 0.00000 -0.00084
Li4 0.00059 0.00107 0.00088
Li5 0.00122 -0.00028 0.00033
Li6 0.00240 0.00014 -0.00080
Li7 0.00125 0.00001 0.00006
Na1 0.00003 0.00115 0.00142
Na2 -0.00002 0.00070 0.00030
Na3 -0.00035 0.00022 0.00003
Na4 -0.00007 -0.00051 -0.00043
Na5 -0.00086 0.00004 -0.00067
Na6 -0.00002 0.00121 -0.00014
Na7 -0.00024 -0.00036 -0.00017
Na8 0.00256 -0.00009 0.00007
Cu1 0.00027 0.00036 -0.00468
Cu2 0.00084 0.00084 -0.00140
Cu3 -0.00046 0.00027 0.00185
Cu4 0.00074 0.00033 0.00032
Cu5 -0.00075 0.00119 0.00283
Cu6 -0.00160 0.00007 -0.00036
Cu7 0.00048 -0.00045 0.00041
Cu8 -0.00001 0.00075 0.00006
Ga1 -0.00086 -0.00078 -0.00139
Ga2 0.00000 -0.00121 0.00063
Ga3 -0.00308 0.00325 0.00209
Ga4 -0.01152 0.01255 0.00185
Ga5 0.00030 0.00088 -0.00034
Ga6 -0.02023 -0.00994 -0.00802
Ga7 -0.00020 -0.00001 0.00130
Br1 0.00013 0.00005 -0.00035
Br2 -0.00194 -0.00161 0.00196
Br3 -0.00325 -0.00206 0.00103
Br4 0.00066 -0.00073 0.00105
Br5 0.00309 -0.00446 0.00120
Br6 0.05116 -0.00745 0.01466
Br7 0.00068 -0.00037 0.00026
Br8 0.00037 -0.00179 0.00011
Br9 0.00226 0.00191 -0.00133
Br10 -0.00072 -0.00054 0.00023
Br11 0.00121 0.00148 -0.00076
Br12 0.00052 0.00065 0.00044
Br13 -0.00005 -0.00016 -0.00055
Br14 -0.00128 -0.00059 0.00108
Br15 -0.00453 0.00310 -0.00090
Br16 0.00052 -0.00320 0.00398
Br17 0.00050 0.00024 -0.00033
Br18 -0.00564 -0.00244 -0.00754
Br19 -0.00020 0.00001 -0.00012
Br20 -0.00020 -0.00098 -0.00314
Br21 0.00027 0.00059 -0.00043
Br22 -0.00003 0.00158 0.00001
Br23 -0.00608 0.00879 -0.00207
Br24 -0.00592 -0.00376 -0.00295
Br25 0.00017 0.00011 -0.00112
Br26 -0.00105 -0.00055 0.00001
Br27 -0.00118 0.00102 0.00132
Br28 0.00008 0.00004 0.00034
Br29 0.00139 -0.00051 -0.00008
Br30 -0.00118 0.00045 -0.00034

Br6 moved by -0.00520 0.01407 0.00008
Li1 -0.00045 -0.00190 -0.00078
Li2 0.00097 0.00151 0.00019
Li3 0.00017 -0.00072 -0.00145
Li4 0.00031 0.00153 0.00097
Li5 0.00091 -0.00052 -0.00022
Li6 0.00170 -0.00075 -0.00086
Li7 0.00091 -0.00018 0.00011
Na1 -0.00014 0.00042 0.00025
Na2 -0.00025 0.00005 -0.00009
Na3 -0.00018 -0.00010 -0.00026
Na4 0.00003 0.00001 -0.00037
Na5 -0.00096 -0.00019 -0.00034
Na6 -0.00017 0.00007 -0.00001
Na7 -0.00019 -0.00040 -0.00056
Na8 0.00174 0.00062 0.00046
Cu1 -0.00618 0.00632 -0.02321
Cu2 0.00114 0.00082 -0.00105
Cu3 -0.00322 0.00277 0.00171
Cu4 0.00036 -0.00046 0.00126
Cu5 0.00059 0.00016 0.00164
Cu6 -0.00110 0.00086 -0.00025
Cu7 -0.00079 -0.00025 0.00048
Cu8 -0.00040 0.00108 0.00006
Ga1 0.00056 -0.00027 -0.00020
Ga2 -0.00027 -0.00010 -0.00061
Ga3 -0.00216 0.00173 0.00274
Ga4 -0.00899 0.01870 0.00026
Ga5 0.00028 0.00044 -0.00024
Ga6 -0.00298 0.00172 -0.00137
Ga7 0.00009 -0.00118 0.00157
Br1 -0.00005 0.00058 -0.00030
Br2 0.00241 0.00318 -0.00534
Br3 -0.00567 0.00095 0.00349
Br4 0.00079 -0.00073 0.00091
Br5 0.00191 -0.00251 0.00129
Br6 0.02553 -0.05048 0.03007
Br7 0.00085 -0.00051 0.00021
Br8 0.00045 -0.00141 0.00039
Br9 0.00148 0.00195 -0.00035
Br10 -0.00047 -0.00014 0.00035
Br11 0.00144 0.00134 -0.00091
Br12 0.00059 0.00068 0.00080
Br13 0.00059 0.00020 -0.00052
Br14 0.00089 0.00094 -0.00010
Br15 -0.00364 -0.00017 -0.00168
Br16 0.00233 0.00170 -0.00430
Br17 0.00129 0.00114 -0.00053
Br18 -0.00137 0.00024 -0.00180
Br19 -0.00029 -0.00008 0.00011
Br20 0.00112 -0.00067 -0.00041
Br21 0.00009 0.00090 0.00027
Br22 -0.00143 0.00393 0.00036
Br23 -0.00873 0.01128 -0.00305
Br24 0.00061 -0.00034 0.00059
Br25 -0.00072 -0.00452 -0.00096
Br26 -0.00088 0.00041 0.00019
Br27 -0.00057 0.00031 0.00098
Br28 -0.00022 -0.00004 0.00002
Br29 0.00119 -0.00040 -0.00013
Br30 -0.00085 0.00048 0.00040

Br6 moved by 0.00520 -0.01407 -0.00008
Li1 -0.00023 0.00148 -0.00041
Li2 0.00087 0.00045 0.00038
Li3 -0.00011 0.00076 -0.00013
Li4 -0.00007 0.00163 -0.00116
Li5 0.00043 -0.00074 -0.00063
Li6 0.00040 0.00273 0.00066
Li7 -0.00067 -0.00064 0.00055
Na1 0.00042 0.00044 0.00075
Na2 0.00076 -0.00008 0.00051
Na3 -0.00043 0.00043 -0.00001
Na4 -0.00027 -0.00045 -0.00010
Na5 -0.00037 0.00037 -0.00035
Na6 0.00047 0.00116 -0.00009
Na7 -0.00018 -0.00021 -0.00003
Na8 -0.00099 -0.00040 0.00009
Cu1 0.00675 -0.00553 0.02344
Cu2 -0.00077 -0.00122 0.00000
Cu3 0.00611 -0.00442 -0.00053
Cu4 0.00018 -0.00010 0.00007
Cu5 -0.00012 -0.00029 0.00124
Cu6 -0.00172 -0.00019 -0.00108
Cu7 -0.00030 0.00021 0.00063
Cu8 -0.00079 0.00039 -0.00030
Ga1 -0.00108 -0.00016 -0.00376
Ga2 -0.00007 -0.00071 -0.00061
Ga3 -0.00517 0.00444 0.00118
Ga4 0.01157 -0.02048 0.00662
Ga5 -0.00082 0.00117 -0.00154
Ga6 0.00349 -0.00214 0.00064
Ga7 -0.00016 0.00224 -0.00038
Br1 0.00032 0.00003 -0.00076
Br2 -0.00391 -0.00331 0.00653
Br3 -0.00165 -0.00677 -0.00343
Br4 0.00162 0.00021 0.00079
Br5 0.00262 -0.00492 0.00027
Br6 -0.02503 0.05286 -0.03021
Br7 0.00162 -0.00004 0.00062
Br8 0.00084 -0.00243 0.00038
Br9 0.00185 0.00157 -0.00195
Br10 0.00019 -0.00205 0.00100
Br11 0.00167 0.00149 0.00080
Br12 0.00121 0.00074 0.00053
Br13 -0.00341 -0.00279 -0.00083
Br14 0.00083 -0.00009 -0.00003
Br15 0.00043 0.00355 -0.00071
Br16 -0.00132 -0.00251 0.00372
Br17 -0.00111 0.00013 0.00060
Br18 -0.00307 -0.00136 -0.00438
Br19 -0.00028 -0.00079 0.00008
Br20 -0.00050 -0.00186 0.00105
Br21 -0.00009 0.00101 0.00014
Br22 0.00264 -0.00413 -0.00201
Br23 0.00692 -0.01087 0.00145
Br24 -0.00007 0.00086 -0.00010
Br25 0.00101 0.00347 -0.00073
Br26 -0.00110 -0.00175 -0.00025
Br27 0.00063 0.00073 0.00022
Br28 -0.00067 -0.00052 0.00103
Br29 0.00139 -0.00062 0.00091
Br30 -0.00076 0.00005 -0.00049

Br6 moved by -0.00155 -0.00653 0.01341
Li1 -0.00043 0.00048 -0.00030
Li2 0.00127 0.00082 0.00014
Li3 0.00038 -0.00032 -0.00066
Li4 0.00017 0.00153 -0.00047
Li5 0.00061 -0.00068 -0.00059
Li6 0.00054 0.00149 0.00042
Li7 -0.00024 -0.00061 0.00045
Na1 0.00011 0.00047 0.00027
Na2 0.00019 -0.00020 0.00040
Na3 -0.00026 0.00021 -0.00021
Na4 -0.00005 -0.00039 -0.00034
Na5 -0.00018 0.00030 -0.00005
Na6 0.00026 0.00062 -0.00004
Na7 -0.00022 -0.00019 -0.00033
Na8 -0.00021 0.00015 0.00036
Cu1 0.01371 -0.01612 0.05192
Cu2 -0.00046 -0.00041 -0.00017
Cu3 0.00308 -0.00370 0.00087
Cu4 0.00065 0.00040 -0.00058
Cu5 0.00036 0.00057 0.00209
Cu6 -0.00164 0.00020 -0.00102
Cu7 -0.00060 0.00007 0.00047
Cu8 -0.00053 0.00066 -0.00008
Ga1 -0.00168 -0.00040 -0.00400
Ga2 -0.00020 -0.00038 -0.00088
Ga3 -0.00411 0.00340 0.00169
Ga4 0.00467 -0.00819 0.00883
Ga5 -0.00043 0.00093 -0.00126
Ga6 0.00067 -0.00065 0.00060
Ga7 -0.00014 0.00115 0.00017
Br1 0.00019 0.00015 -0.00073
Br2 -0.00657 -0.00774 0.01043
Br3 -0.00571 0.00149 0.00158
Br4 0.00138 -0.00007 0.00077
Br5 0.00218 -0.00379 0.00070
Br6 -0.01070 0.04552 -0.08037
Br7 0.00124 -0.00030 0.00071
Br8 0.00070 -0.00206 0.00042
Br9 0.00183 0.00180 -0.00089
Br10 0.00014 -0.00131 0.00086
Br11 0.00154 0.00144 0.00038
Br12 0.00086 0.00071 0.00066
Br13 -0.00207 -0.00161 -0.00080
Br14 0.00181 0.00094 -0.00052
Br15 -0.00302 0.00246 -0.00145
Br16 -0.00256 -0.00687 0.00862
Br17 -0.00035 0.00017 0.00038
Br18 -0.00242 -0.00084 -0.00319
Br19 -0.00026 -0.00053 0.00016
Br20 0.00117 -0.00324 0.00374
Br21 0.00001 0.00095 0.00032
Br22 0.00135 -0.00172 -0.00155
Br23 0.00441 -0.00711 0.00052
Br24 0.00048 0.00081 -0.00051
Br25 0.00025 0.00110 -0.00109
Br26 -0.00101 -0.00107 -0.00007
Br27 -0.00008 0.00056 0.00066
Br28 -0.00069 -0.00070 0.00132
Br29 0.00137 -0.00065 0.00097
Br30 -0.00081 0.00031 0.00018

Br6 moved by 0.00155 0.00653 -0.01341
Li1 -0.00023 -0.00090 -0.00090
Li2 0.00057 0.00114 0.00044
Li3 -0.00032 0.00037 -0.00093
Li4 0.00007 0.00164 0.00026
Li5 0.00072 -0.00059 -0.00026
Li6 0.00154 0.00048 -0.00062
Li7 0.00050 -0.00020 0.00021
Na1 0.00017 0.00037 0.00074
Na2 0.00033 0.00018 0.00003
Na3 -0.00034 0.00011 -0.00005
Na4 -0.00019 -0.00005 -0.00013
Na5 -0.00117 -0.00012 -0.00065
Na6 0.00004 0.00061 -0.00006
Na7 -0.00015 -0.00041 -0.00027
Na8 0.00094 0.00005 0.00019
Cu1 -0.01436 0.01875 -0.05519
Cu2 0.00085 0.00003 -0.00089
Cu3 -0.00027 0.00208 0.00033
Cu4 -0.00009 -0.00094 0.00189
Cu5 0.00012 -0.00071 0.00077
Cu6 -0.00118 0.00048 -0.00030
Cu7 -0.00051 -0.00011 0.00065
Cu8 -0.00065 0.00081 -0.00016
Ga1 0.00117 -0.00003 0.00004
Ga2 -0.00015 -0.00041 -0.00035
Ga3 -0.00321 0.00276 0.00225
Ga4 -0.00311 0.00784 -0.00197
Ga5 -0.00009 0.00069 -0.00052
Ga6 -0.00035 0.00018 -0.00141
Ga7 0.00008 -0.00010 0.00103
Br1 0.00007 0.00046 -0.00033
Br2 0.00524 0.00783 -0.00945
Br3 -0.00167 -0.00724 -0.00145
Br4 0.00103 -0.00047 0.00094
Br5 0.00233 -0.00366 0.00085
Br6 0.01363 -0.04634 0.08369
Br7 0.00121 -0.00026 0.00013
Br8 0.00059 -0.00176 0.00035
Br9 0.00149 0.00173 -0.00137
Br10 -0.00042 -0.00088 0.00050
Br11 0.00158 0.00139 -0.00049
Br12 0.00094 0.00071 0.00066
Br13 -0.00072 -0.00097 -0.00055
Br14 -0.00007 -0.00008 0.00038
Br15 -0.00020 0.00090 -0.00094
Br16 0.00345 0.00579 -0.00888
Br17 0.00055 0.00110 -0.00032
Br18 -0.00200 -0.00027 -0.00295
Br19 -0.00032 -0.00035 0.00004
Br20 -0.00063 0.00075 -0.00322
Br21 -0.00002 0.00096 0.00010
Br22 -0.00017 0.00157 -0.00009
Br23 -0.00612 0.00740 -0.00204
Br24 0.00005 -0.00031 0.00098
Br25 0.00003 -0.00220 -0.00060
Br26 -0.00098 -0.00026 0.00001
Br27 0.00014 0.00048 0.00054
Br28 -0.00019 0.00015 -0.00028
Br29 0.00121 -0.00036 -0.00020
Br30 -0.00080 0.00022 -0.00027

Br7 moved by 0.01500 0.00002 0.00000
Li1 -0.00026 -0.00040 -0.00161
Li2 0.00040 0.00080 0.00056
Li3 0.00027 -0.00042 -0.00140
Li4 0.00187 0.00201 0.00029
Li5 0.00115 -0.00060 0.00008
Li6 0.00105 0.00077 -0.00015
Li7 0.00036 -0.00040 0.00030
Na1 0.00006 0.00058 0.00048
Na2 0.00014 0.00003 0.00027
Na3 -0.00068 -0.00049 -0.00005
Na4 0.00098 0.00068 -0.00039
Na5 -0.00126 0.00030 -0.00042
Na6 0.00027 0.00071 -0.00003
Na7 -0.00059 -0.00094 -0.00022
Na8 0.00068 0.00009 0.00062
Cu1 0.00047 0.00020 0.00037
Cu2 0.00086 -0.00019 -0.00004
Cu3 -0.00032 0.00065 0.00076
Cu4 0.02785 -0.01029 -0.00312
Cu5 0.00011 -0.00038 0.00151
Cu6 -0.00091 0.00414 -0.00336
Cu7 -0.00046 -0.00032 0.00048
Cu8 -0.00041 0.00081 -0.00008
Ga1 0.00100 -0.00231 -0.00310
Ga2 0.00090 -0.00052 -0.00057
Ga3 -0.00171 0.00212 0.00008
Ga4 0.00053 0.00024 0.00325
Ga5 0.00980 0.00143 0.00325
Ga6 -0.00015 -0.00012 -0.00087
Ga7 -0.00409 -0.00073 0.00178
Br1 0.00042 0.00059 -0.00017
Br2 0.00018 -0.00043 0.00304
Br3 -0.00356 -0.00296 0.00030
Br4 0.00036 -0.00042 0.00148
Br5 0.00182 -0.00309 0.00107
Br6 0.00120 0.00031 -0.00068
Br7 -0.06588 0.00502 0.00504
Br8 -0.00052 -0.00055 0.00002
Br9 0.00199 0.00225 -0.00133
Br10 -0.00011 -0.00160 0.00016
Br11 0.00374 0.00319 -0.00173
Br12 0.00098 0.00110 0.00063
Br13 -0.00074 -0.00135 -0.00033
Br14 0.00084 0.00046 -0.00003
Br15 -0.00151 0.00176 -0.00126
Br16 0.00836 -0.00044 -0.00677
Br17 0.00554 -0.00118 -0.00146
Br18 -0.00227 -0.00095 -0.00258
Br19 0.00310 0.00129 0.00334
Br20 0.00071 -0.00325 0.00206
Br21 0.00044 0.00019 -0.00042
Br22 0.00071 -0.00013 0.00142
Br23 -0.00106 0.00015 -0.00047
Br24 0.00009 0.00015 0.00025
Br25 0.00136 -0.00078 -0.00044
Br26 -0.00043 -0.00026 -0.00021
Br27 -0.00015 0.00089 0.00016
Br28 0.00322 0.00213 0.00052
Br29 0.00444 -0.00058 -0.00054
Br30 -0.00120 0.00108 0.00016

Br7 moved by -0.01500 -0.00002 0.00000
Li1 -0.00041 -0.00004 0.00041
Li2 0.00144 0.00117 0.00001
Li3 -0.00021 0.00047 -0.00018
Li4 -0.00164 0.00113 -0.00046
Li5 0.00019 -0.00066 -0.00093
Li6 0.00103 0.00120 -0.00004
Li7 -0.00011 -0.00041 0.00036
Na1 0.00022 0.00027 0.00053
Na2 0.00036 -0.00005 0.00016
Na3 0.00008 0.00081 -0.00022
Na4 -0.00112 -0.00095 -0.00013
Na5 -0.00009 -0.00013 -0.00028
Na6 0.00003 0.00051 -0.00008
Na7 0.00023 0.00034 -0.00037
Na8 0.00007 0.00013 -0.00008
Cu1 0.00021 0.00051 0.00086
Cu2 -0.00046 -0.00019 -0.00102
Cu3 0.00313 -0.00222 0.00041
Cu4 -0.02432 0.00852 0.00375
Cu5 0.00038 0.00024 0.00135
Cu6 -0.00194 -0.00354 0.00208
Cu7 -0.00065 0.00028 0.00064
Cu8 -0.00077 0.00067 -0.00019
Ga1 -0.00137 0.00187 -0.00074
Ga2 -0.00129 -0.00024 -0.00066
Ga3 -0.00564 0.00405 0.00389
Ga4 0.00103 -0.00065 0.00364
Ga5 -0.01100 -0.00023 -0.00513
Ga6 0.00070 -0.00025 0.00016
Ga7 0.00410 0.00180 -0.00059
Br1 -0.00015 0.00003 -0.00089
Br2 -0.00170 0.00033 -0.00185
Br3 -0.00381 -0.00277 -0.00013
Br4 0.00206 -0.00010 0.00023
Br5 0.00269 -0.00437 0.00048
Br6 0.00010 0.00073 -0.00063
Br7 0.06569 -0.00405 -0.00340
Br8 0.00184 -0.00328 0.00076
Br9 0.00134 0.00127 -0.00096
Br10 -0.00015 -0.00061 0.00118
Br11 -0.00066 -0.00039 0.00167
Br12 0.00082 0.00032 0.00069
Br13 -0.00206 -0.00123 -0.00103
Br14 0.00092 0.00041 -0.00010
Br15 -0.00174 0.00160 -0.00111
Br16 -0.00719 -0.00034 0.00599
Br17 -0.00533 0.00240 0.00150
Br18 -0.00212 -0.00014 -0.00355
Br19 -0.00363 -0.00215 -0.00311
Br20 -0.00013 0.00075 -0.00144
Br21 -0.00044 0.00171 0.00084
Br22 0.00047 -0.00001 -0.00309
Br23 -0.00057 0.00005 -0.00104
Br24 0.00043 0.00035 0.00022
Br25 -0.00114 -0.00029 -0.00131
Br26 -0.00156 -0.00108 0.00016
Br27 0.00022 0.00014 0.00105
Br28 -0.00408 -0.00266 0.00053
Br29 -0.00190 -0.00045 0.00132
Br30 -0.00040 -0.00056 -0.00024

Br7 moved by -0.00520 0.01407 0.00008
Li1 -0.00038 -0.00001 -0.00097
Li2 0.00086 0.00071 0.00051
Li3 -0.00016 -0.00034 -0.00121
Li4 -0.00022 0.00298 -0.00139
Li5 0.00072 -0.00143 -0.00011
Li6 0.00090 0.00107 -0.00052
Li7 0.00016 -0.00045 0.00025
Na1 0.00018 -0.00039 0.00053
Na2 0.00029 -0.00024 -0.00010
Na3 -0.00076 -0.00041 -0.00003
Na4 0.00113 0.00246 -0.00064
Na5 -0.00041 0.00046 -0.00029
Na6 0.00008 0.00047 -0.00030
Na7 -0.00020 -0.00030 -0.00024
Na8 0.00038 0.00010 0.00072
Cu1 0.00044 0.00083 0.00105
Cu2 0.00014 0.00019 -0.00054
Cu3 0.00103 -0.00071 0.00060
Cu4 -0.01868 0.00868 0.00414
Cu5 0.00046 -0.00029 0.00154
Cu6 -0.00155 0.00111 -0.00175
Cu7 -0.00067 -0.00037 0.00058
Cu8 -0.00014 0.00068 0.00095
Ga1 -0.00189 0.00127 -0.00140
Ga2 -0.00002 -0.00111 -0.00026
Ga3 -0.00330 0.00301 0.00131
Ga4 0.00089 -0.00009 0.00331
Ga5 -0.00202 0.00484 -0.00003
Ga6 0.00054 -0.00023 -0.00011
Ga7 0.00105 0.00062 0.00018
Br1 0.00015 0.00031 -0.00035
Br2 -0.00071 -0.00028 0.00025
Br3 -0.00369 -0.00263 0.00020
Br4 0.00119 -0.00058 0.00163
Br5 0.00208 -0.00355 0.00087
Br6 0.00055 0.00039 -0.00075
Br7 0.02765 -0.03182 -0.00363
Br8 0.00296 0.00111 0.00059
Br9 0.00183 0.00210 -0.00127
Br10 -0.00069 -0.00022 0.00214
Br11 0.00261 0.00170 -0.00111
Br12 0.00085 0.00102 0.00057
Br13 -0.00128 -0.00123 -0.00019
Br14 0.00083 0.00046 -0.00018
Br15 -0.00181 0.00166 -0.00130
Br16 -0.00068 -0.00079 0.00020
Br17 -0.00448 0.00439 0.00220
Br18 -0.00232 0.00062 -0.00413
Br19 0.00165 0.00018 0.00181
Br20 -0.00146 0.00174 -0.00313
Br21 -0.00106 0.00291 0.00126
Br22 0.00063 -0.00001 -0.00020
Br23 -0.00069 -0.00019 -0.00078
Br24 0.00029 0.00032 0.00014
Br25 -0.00116 -0.00082 -0.00118
Br26 -0.00134 -0.00008 0.00024
Br27 0.00016 0.00114 -0.00035
Br28 -0.00148 -0.00193 0.00019
Br29 0.00137 0.00011 0.00031
Br30 -0.00087 0.00087 0.00007

Br7 moved by 0.00520 -0.01407 -0.00008
Li1 -0.00029 -0.00043 -0.00023
Li2 0.00098 0.00125 0.00007
Li3 0.00021 0.00038 -0.00039
Li4 0.00045 0.00019 0.00113
Li5 0.00062 0.00016 -0.00074
Li6 0.00118 0.00090 0.00032
Li7 0.00010 -0.00036 0.00040
Na1 0.00008 0.00123 0.00048
Na2 0.00021 0.00021 0.00051
Na3 0.00016 0.00072 -0.00024
Na4 -0.00130 -0.00283 0.00015
Na5 -0.00092 -0.00028 -0.00039
Na6 0.00022 0.00074 0.00020
Na7 -0.00016 -0.00030 -0.00035
Na8 0.00037 0.00011 -0.00017
Cu1 0.00023 -0.00014 0.00018
Cu2 0.00024 -0.00057 -0.00052
Cu3 0.00177 -0.00087 0.00058
Cu4 0.02058 -0.00946 -0.00313
Cu5 0.00003 0.00015 0.00133
Cu6 -0.00126 -0.00040 0.00042
Cu7 -0.00044 0.00032 0.00054
Cu8 -0.00103 0.00079 -0.00117
Ga1 0.00140 -0.00166 -0.00249
Ga2 -0.00035 0.00033 -0.00096
Ga3 -0.00399 0.00313 0.00261
Ga4 0.00068 -0.00031 0.00356
Ga5 0.00148 -0.00328 -0.00173
Ga6 0.00002 -0.00014 -0.00059
Ga7 -0.00114 0.00039 0.00100
Br1 0.00011 0.00030 -0.00070
Br2 -0.00082 0.00018 0.00091
Br3 -0.00368 -0.00309 -0.00001
Br4 0.00121 0.00005 0.00007
Br5 0.00242 -0.00389 0.00068
Br6 0.00075 0.00064 -0.00056
Br7 -0.02661 0.03164 0.00480
Br8 -0.00174 -0.00507 0.00017
Br9 0.00150 0.00141 -0.00103
Br10 0.00041 -0.00196 -0.00075
Br11 0.00050 0.00116 0.00100
Br12 0.00093 0.00040 0.00076
Br13 -0.00151 -0.00134 -0.00115
Br14 0.00092 0.00041 0.00004
Br15 -0.00145 0.00170 -0.00108
Br16 0.00172 -0.00002 -0.00082
Br17 0.00478 -0.00323 -0.00220
Br18 -0.00208 -0.00169 -0.00203
Br19 -0.00222 -0.00108 -0.00161
Br20 0.00211 -0.00432 0.00386
Br21 0.00103 -0.00097 -0.00082
Br22 0.00055 -0.00013 -0.00142
Br23 -0.00094 0.00039 -0.00073
Br24 0.00023 0.00017 0.00033
Br25 0.00138 -0.00026 -0.00056
Br26 -0.00064 -0.00123 -0.00029
Br27 -0.00009 -0.00009 0.00153
Br28 0.00057 0.00135 0.00086
Br29 0.00121 -0.00110 0.00045
Br30 -0.00074 -0.00032 -0.00015

Br7 moved by -0.00155 -0.00653 0.01341
Li1 -0.00047 -0.00038 -0.00060
Li2 0.00152 0.00163 -0.00001
Li3 -0.00005 -0.00015 -0.00053
Li4 0.00068 0.00081 0.00979
Li5 0.00071 0.00018 -0.00064
Li6 0.00116 0.00092 -0.00045
Li7 -0.00009 -0.00039 -0.00034
Na1 -0.00008 0.00085 0.00090
Na2 0.00047 -0.00021 0.00006
Na3 0.00000 0.00055 -0.00005
Na4 -0.00149 -0.00223 0.00077
Na5 -0.00028 -0.00027 -0.00061
Na6 0.00027 0.00031 -0.00012
Na7 -0.00025 -0.00032 -0.00020
Na8 0.00034 0.00036 -0.00071
Cu1 0.00006 0.00010 0.00002
Cu2 0.00012 -0.00011 -0.00106
Cu3 0.00247 -0.00179 0.00034
Cu4 -0.00250 -0.00022 0.00127
Cu5 0.00017 0.00013 0.00137
Cu6 -0.00067 -0.00110 0.00071
Cu7 -0.00076 0.00052 0.00049
Cu8 -0.00172 0.00127 -0.00270
Ga1 0.00058 0.00009 -0.00076
Ga2 -0.00053 -0.00031 0.00017
Ga3 -0.00512 0.00275 0.00245
Ga4 0.00066 -0.00029 0.00299
Ga5 -0.00029 0.00008 0.00135
Ga6 0.00015 0.00010 -0.00056
Ga7 0.00100 0.00074 0.00082
Br1 0.00007 0.00049 -0.00022
Br2 -0.00096 0.00009 0.00046
Br3 -0.00351 -0.00290 0.00052
Br4 0.00193 0.00188 0.00492
Br5 0.00251 -0.00388 0.00073
Br6 0.00069 0.00048 -0.00037
Br7 0.00981 0.01079 -0.02823
Br8 -0.00012 -0.00351 0.00003
Br9 0.00149 0.00144 -0.00120
Br10 -0.00068 0.00022 0.00168
Br11 -0.00272 -0.00170 0.00225
Br12 0.00089 0.00043 0.00076
Br13 -0.00168 -0.00106 -0.00059
Br14 0.00091 0.00029 0.00037
Br15 -0.00157 0.00137 -0.00065
Br16 -0.00471 -0.00078 0.00415
Br17 -0.00083 0.00088 -0.00029
Br18 -0.00211 -0.00066 -0.00296
Br19 0.00077 0.00038 -0.00019
Br20 0.00272 -0.00528 0.00349
Br21 0.00028 0.00024 -0.00016
Br22 0.00073 0.00016 -0.00134
Br23 -0.00070 0.00018 -0.00009
Br24 0.00020 0.00010 0.00077
Br25 0.00209 -0.00070 -0.00030
Br26 -0.00110 -0.00088 -0.00003
Br27 -0.00016 -0.00097 0.00210
Br28 -0.00026 0.00006 0.00043
Br29 0.00050 -0.00066 0.00005
Br30 -0.00058 -0.00012 -0.00036

Br7 moved by 0.00155 0.00653 -0.01341
Li1 -0.00020 -0.00006 -0.00060
Li2 0.00033 0.00034 0.00059
Li3 0.00011 0.00020 -0.00107
Li4 -0.00031 0.00239 -0.00919
Li5 0.00064 -0.00144 -0.00021
Li6 0.00092 0.00104 0.00024
Li7 0.00035 -0.00042 0.00100
Na1 0.00034 0.00000 0.00011
Na2 0.00004 0.00019 0.00036
Na3 -0.00060 -0.00024 -0.00021
Na4 0.00134 0.00191 -0.00124
Na5 -0.00106 0.00045 -0.00008
Na6 0.00003 0.00091 0.00002
Na7 -0.00012 -0.00028 -0.00040
Na8 0.00041 -0.00015 0.00126
Cu1 0.00062 0.00060 0.00120
Cu2 0.00027 -0.00027 -0.00001
Cu3 0.00032 0.00023 0.00084
Cu4 0.00294 -0.00029 0.00013
Cu5 0.00032 -0.00027 0.00150
Cu6 -0.00213 0.00179 -0.00202
Cu7 -0.00034 -0.00058 0.00062
Cu8 0.00056 0.00020 0.00250
Ga1 -0.00112 -0.00051 -0.00317
Ga2 0.00019 -0.00048 -0.00140
Ga3 -0.00218 0.00340 0.00147
Ga4 0.00090 -0.00011 0.00389
Ga5 -0.00029 0.00149 -0.00308
Ga6 0.00040 -0.00047 -0.00015
Ga7 -0.00107 0.00030 0.00037
Br1 0.00019 0.00012 -0.00084
Br2 -0.00056 -0.00019 0.00070
Br3 -0.00386 -0.00283 -0.00034
Br4 0.00047 -0.00249 -0.00334
Br5 0.00199 -0.00357 0.00083
Br6 0.00062 0.00055 -0.00094
Br7 -0.00736 -0.01135 0.02820
Br8 0.00139 -0.00032 0.00072
Br9 0.00184 0.00208 -0.00109
Br10 0.00040 -0.00240 -0.00032
Br11 0.00571 0.00446 -0.00227
Br12 0.00090 0.00099 0.00057
Br13 -0.00110 -0.00152 -0.00075
Br14 0.00084 0.00059 -0.00051
Br15 -0.00169 0.00198 -0.00172
Br16 0.00585 -0.00003 -0.00485
Br17 0.00100 0.00042 0.00037
Br18 -0.00229 -0.00044 -0.00317
Br19 -0.00137 -0.00126 0.00037
Br20 -0.00206 0.00265 -0.00278
Br21 -0.00029 0.00166 0.00058
Br22 0.00045 -0.00030 -0.00028
Br23 -0.00093 0.00002 -0.00141
Br24 0.00032 0.00039 -0.00030
Br25 -0.00189 -0.00036 -0.00144
Br26 -0.00088 -0.00043 -0.00001
Br27 0.00023 0.00206 -0.00095
Br28 -0.00065 -0.00065 0.00061
Br29 0.00208 -0.00034 0.00071
Br30 -0.00103 0.00066 0.00028

Br8 moved by 0.01500 0.00002 0.00000
Li1 -0.00029 -0.00041 -0.00041
Li2 0.00081 0.00093 0.00064
Li3 -0.00014 0.00003 -0.00093
Li4 0.00037 0.00125 -0.00012
Li5 0.00191 -0.00039 -0.00172
Li6 0.00107 0.00083 -0.00026
Li7 0.00038 -0.00035 0.00050
Na1 -0.00126 0.00053 0.00038
Na2 0.00012 0.00009 -0.00022
Na3 0.00998 0.00568 -0.00087
Na4 -0.00016 -0.00019 -0.00022
Na5 -0.00075 0.00025 -0.00013
Na6 -0.00017 0.00054 0.00047
Na7 0.00010 0.00012 -0.00041
Na8 0.00063 0.00005 0.00033
Cu1 -0.00016 -0.00016 -0.00021
Cu2 0.00021 -0.00016 -0.00067
Cu3 0.00119 -0.00048 0.00042
Cu4 -0.00002 -0.00097 0.00059
Cu5 0.00015 0.00154 0.00280
Cu6 -0.00195 -0.00068 -0.00283
Cu7 -0.00100 -0.00021 0.00079
Cu8 -0.00024 0.00073 -0.00027
Ga1 -0.00116 -0.00046 -0.00154
Ga2 -0.00029 0.00060 -0.00019
Ga3 -0.00159 0.00177 0.00147
Ga4 0.00057 0.00013 0.00298
Ga5 0.02107 -0.02249 -0.00024
Ga6 -0.00016 0.00080 -0.00018
Ga7 -0.00376 -0.00037 0.00034
Br1 0.00004 0.00026 -0.00051
Br2 -0.00024 0.00022 0.00038
Br3 -0.00347 -0.00289 0.00041
Br4 0.00074 -0.00016 0.00074
Br5 0.00161 -0.00340 -0.00013
Br6 0.00093 0.00041 -0.00061
Br7 0.00006 0.00179 0.00044
Br8 -0.04080 0.01902 0.00125
Br9 0.00098 0.00142 -0.00097
Br10 -0.00006 -0.00126 0.00076
Br11 0.00148 -0.00001 -0.00204
Br12 0.00101 0.00166 -0.00077
Br13 -0.00103 -0.00121 -0.00030
Br14 0.00096 0.00045 -0.00016
Br15 -0.00159 0.00138 -0.00124
Br16 0.00070 -0.00057 -0.00035
Br17 0.00612 0.00208 -0.00089
Br18 -0.00063 -0.00159 -0.00371
Br19 -0.00011 -0.00046 0.00007
Br20 0.00304 0.00059 0.00409
Br21 0.00168 -0.00232 0.00185
Br22 0.00062 0.00001 0.00005
Br23 -0.00105 0.00045 -0.00052
Br24 0.00020 0.00021 0.00044
Br25 0.00040 -0.00303 0.00059
Br26 -0.00037 -0.00028 0.00024
Br27 0.00008 0.00038 0.00056
Br28 0.00064 -0.00104 -0.00006
Br29 0.00322 -0.00104 0.00003
Br30 -0.00063 0.00041 -0.00001

Br8 moved by -0.01500 -0.00002 0.00000
Li1 -0.00038 -0.00003 -0.00079
Li2 0.00102 0.00104 -0.00006
Li3 0.00020 0.00001 -0.00066
Li4 -0.00012 0.00191 -0.00007
Li5 -0.00056 -0.00087 0.00084
Li6 0.00101 0.00113 0.00007
Li7 -0.00012 -0.00047 0.00016
Na1 0.00152 0.00033 0.00063
Na2 0.00039 -0.00011 0.00064
Na3 -0.01109 -0.00578 0.00064
Na4 -0.00008 -0.00025 -0.00025
Na5 -0.00059 -0.00007 -0.00056
Na6 0.00047 0.00068 -0.00057
Na7 -0.00047 -0.00072 -0.00018
Na8 0.00013 0.00016 0.00022
Cu1 0.00083 0.00086 0.00143
Cu2 0.00018 -0.00022 -0.00038
Cu3 0.00161 -0.00108 0.00075
Cu4 0.00056 0.00041 0.00075
Cu5 0.00034 -0.00166 0.00008
Cu6 -0.00089 0.00139 0.00149
Cu7 -0.00012 0.00016 0.00033
Cu8 -0.00093 0.00074 0.00002
Ga1 0.00063 0.00002 -0.00240
Ga2 -0.00006 -0.00137 -0.00104
Ga3 -0.00572 0.00439 0.00243
Ga4 0.00099 -0.00054 0.00389
Ga5 -0.02172 0.02486 -0.00144
Ga6 0.00071 -0.00115 -0.00053
Ga7 0.00364 0.00140 0.00086
Br1 0.00022 0.00036 -0.00055
Br2 -0.00127 -0.00032 0.00079
Br3 -0.00390 -0.00284 -0.00023
Br4 0.00167 -0.00037 0.00097
Br5 0.00289 -0.00404 0.00171
Br6 0.00038 0.00062 -0.00070
Br7 0.00242 -0.00235 0.00039
Br8 0.04249 -0.02329 -0.00060
Br9 0.00235 0.00212 -0.00132
Br10 -0.00022 -0.00094 0.00060
Br11 0.00165 0.00284 0.00191
Br12 0.00079 -0.00024 0.00209
Br13 -0.00175 -0.00137 -0.00104
Br14 0.00080 0.00043 0.00002
Br15 -0.00166 0.00198 -0.00114
Br16 0.00037 -0.00023 -0.00030
Br17 -0.00570 -0.00075 0.00091
Br18 -0.00373 0.00046 -0.00243
Br19 -0.00046 -0.00041 0.00013
Br20 -0.00240 -0.00307 -0.00338
Br21 -0.00167 0.00418 -0.00141
Br22 0.00056 -0.00015 -0.00169
Br23 -0.00059 -0.00024 -0.00099
Br24 0.00031 0.00028 0.00004
Br25 -0.00014 0.00194 -0.00231
Br26 -0.00161 -0.00104 -0.00030
Br27 -0.00001 0.00065 0.00064
Br28 -0.00152 0.00047 0.00110
Br29 -0.00070 0.00005 0.00076
Br30 -0.00098 0.00012 -0.00007

Br8 moved by -0.00520 0.01407 0.00008
Li1 -0.00056 -0.00005 -0.00122
Li2 0.00072 0.00198 0.00023
Li3 -0.00020 -0.00047 -0.00038
Li4 -0.00031 0.00168 -0.00065
Li5 0.00090 0.00077 0.00243
Li6 0.00100 0.00125 -0.00002
Li7 0.00020 -0.00073 0.00123
Na1 0.00172 0.00077 0.00075
Na2 0.00055 -0.00021 0.00108
Na3 -0.00171 0.00091 -0.00030
Na4 -0.00094 -0.00118 -0.00008
Na5 -0.00054 -0.00041 -0.00088
Na6 0.00070 0.00102 -0.00056
Na7 -0.00024 -0.00193 0.00021
Na8 0.00008 0.00025 -0.00006
Cu1 0.00068 0.00061 0.00088
Cu2 0.00011 -0.00039 -0.00019
Cu3 0.00238 -0.00134 0.00095
Cu4 -0.00037 0.00018 0.00097
Cu5 0.00114 -0.00302 -0.00185
Cu6 -0.00010 0.00009 0.00584
Cu7 0.00000 0.00001 -0.00003
Cu8 -0.00102 0.00056 0.00032
Ga1 0.00099 0.00032 -0.00266
Ga2 0.00003 -0.00303 -0.00135
Ga3 -0.00699 0.00645 0.00303
Ga4 0.00091 -0.00096 0.00467
Ga5 -0.03129 0.04870 -0.00337
Ga6 0.00100 -0.00251 -0.00115
Ga7 0.00385 0.00384 -0.00040
Br1 0.00008 0.00055 -0.00060
Br2 -0.00116 -0.00022 0.00102
Br3 -0.00382 -0.00290 -0.00090
Br4 0.00167 -0.00010 0.00053
Br5 0.00345 -0.00487 0.00457
Br6 0.00044 0.00102 -0.00062
Br7 0.00292 0.00262 0.00062
Br8 0.03608 -0.07125 -0.00291
Br9 0.00346 0.00749 -0.00056
Br10 -0.00033 -0.00062 0.00054
Br11 0.00003 0.00365 0.00449
Br12 0.00258 0.00185 -0.00236
Br13 -0.00210 -0.00155 -0.00152
Br14 0.00073 0.00044 0.00041
Br15 -0.00154 0.00233 -0.00131
Br16 0.00028 0.00009 -0.00032
Br17 -0.00258 -0.00035 0.00030
Br18 -0.00487 0.00119 -0.00204
Br19 -0.00036 0.00005 0.00020
Br20 -0.00023 -0.00241 -0.00038
Br21 -0.00377 0.00636 -0.00259
Br22 0.00069 0.00002 -0.00302
Br23 -0.00060 0.00005 -0.00078
Br24 0.00021 0.00019 -0.00033
Br25 -0.00051 0.00356 -0.00353
Br26 -0.00086 -0.00202 0.00007
Br27 -0.00002 0.00099 0.00066
Br28 -0.00254 0.00180 0.00170
Br29 0.00039 -0.00162 0.00130
Br30 -0.00043 0.00054 -0.00016

Br8 moved by 0.00520 -0.01407 -0.00008
Li1 -0.00011 -0.00039 0.00001
Li2 0.00111 -0.00001 0.00036
Li3 0.00025 0.00050 -0.00121
Li4 0.00056 0.00149 0.00046
Li5 0.00048 -0.00205 -0.00320
Li6 0.00108 0.00072 -0.00018
Li7 0.00006 -0.00009 -0.00057
Na1 -0.00145 0.00007 0.00026
Na2 -0.00004 0.00018 -0.00066
Na3 0.00107 -0.00062 0.00003
Na4 0.00070 0.00074 -0.00040
Na5 -0.00081 0.00059 0.00019
Na6 -0.00039 0.00020 0.00046
Na7 -0.00012 0.00132 -0.00081
Na8 0.00067 -0.00003 0.00061
Cu1 0.00000 0.00009 0.00036
Cu2 0.00028 0.00002 -0.00086
Cu3 0.00042 -0.00023 0.00022
Cu4 0.00091 -0.00074 0.00037
Cu5 -0.00065 0.00292 0.00477
Cu6 -0.00272 0.00064 -0.00708
Cu7 -0.00112 -0.00006 0.00115
Cu8 -0.00016 0.00091 -0.00056
Ga1 -0.00150 -0.00073 -0.00128
Ga2 -0.00038 0.00225 0.00012
Ga3 -0.00036 -0.00027 0.00085
Ga4 0.00065 0.00055 0.00221
Ga5 0.02875 -0.04357 0.00188
Ga6 -0.00044 0.00215 0.00046
Ga7 -0.00388 -0.00275 0.00158
Br1 0.00018 0.00007 -0.00046
Br2 -0.00036 0.00011 0.00016
Br3 -0.00355 -0.00282 0.00107
Br4 0.00074 -0.00043 0.00117
Br5 0.00104 -0.00256 -0.00301
Br6 0.00085 0.00001 -0.00070
Br7 -0.00045 -0.00307 0.00022
Br8 -0.03276 0.06393 0.00317
Br9 -0.00020 -0.00411 -0.00175
Br10 0.00005 -0.00157 0.00082
Br11 0.00305 -0.00079 -0.00451
Br12 -0.00079 -0.00040 0.00366
Br13 -0.00069 -0.00103 0.00017
Br14 0.00102 0.00043 -0.00055
Br15 -0.00171 0.00103 -0.00108
Br16 0.00078 -0.00090 -0.00033
Br17 0.00274 0.00162 -0.00022
Br18 0.00057 -0.00234 -0.00412
Br19 -0.00021 -0.00092 0.00000
Br20 0.00079 -0.00012 0.00098
Br21 0.00385 -0.00456 0.00310
Br22 0.00049 -0.00015 0.00137
Br23 -0.00103 0.00015 -0.00073
Br24 0.00031 0.00031 0.00080
Br25 0.00076 -0.00462 0.00179
Br26 -0.00111 0.00069 -0.00011
Br27 0.00009 0.00004 0.00054
Br28 0.00163 -0.00235 -0.00064
Br29 0.00219 0.00059 -0.00051
Br30 -0.00118 0.00000 0.00009

Br8 moved by -0.00155 -0.00653 0.01341
Li1 -0.00032 -0.00029 -0.00111
Li2 0.00170 0.00053 -0.00003
Li3 0.00040 0.00053 -0.00109
Li4 0.00000 0.00113 0.00024
Li5 0.00116 -0.00266 0.00868
Li6 0.00102 0.00080 -0.00031
Li7 -0.00007 -0.00004 -0.00095
Na1 -0.00045 0.00032 0.00081
Na2 0.00013 0.00015 -0.00033
Na3 -0.00312 -0.00216 0.00108
Na4 0.00011 0.00019 -0.00018
Na5 -0.00037 -0.00032 -0.00031
Na6 0.00045 0.00043 -0.00035
Na7 -0.00027 0.00074 -0.00024
Na8 0.00036 0.00010 -0.00017
Cu1 0.00010 0.00004 -0.00002
Cu2 0.00039 0.00001 -0.00100
Cu3 0.00141 -0.00079 0.00055
Cu4 0.00075 -0.00026 0.00079
Cu5 0.00019 -0.00033 0.00212
Cu6 -0.00015 -0.00062 -0.00230
Cu7 -0.00076 -0.00007 0.00052
Cu8 -0.00052 0.00100 -0.00024
Ga1 -0.00067 -0.00057 -0.00141
Ga2 -0.00032 0.00074 0.00024
Ga3 -0.00381 0.00273 -0.00007
Ga4 0.00073 0.00029 0.00255
Ga5 0.00714 -0.01323 0.00566
Ga6 0.00015 0.00001 -0.00053
Ga7 -0.00054 -0.00074 0.00158
Br1 0.00007 0.00001 -0.00018
Br2 -0.00063 0.00027 0.00039
Br3 -0.00369 -0.00289 0.00087
Br4 0.00090 -0.00078 0.00145
Br5 0.00247 -0.00249 0.00500
Br6 0.00092 0.00041 -0.00058
Br7 0.00043 -0.00206 -0.00003
Br8 -0.00351 0.02154 -0.02955
Br9 0.00149 0.00042 -0.00187
Br10 0.00005 -0.00114 0.00077
Br11 -0.00082 0.00655 0.00241
Br12 -0.00164 -0.00232 0.00527
Br13 -0.00121 -0.00118 -0.00026
Br14 0.00086 0.00053 0.00025
Br15 -0.00199 0.00157 -0.00061
Br16 0.00063 -0.00067 -0.00037
Br17 -0.00126 0.00050 0.00009
Br18 -0.00217 -0.00045 -0.00322
Br19 -0.00029 -0.00072 0.00006
Br20 0.00236 0.00015 0.00252
Br21 0.00275 -0.00289 0.00172
Br22 0.00062 -0.00031 0.00126
Br23 -0.00073 0.00042 -0.00040
Br24 0.00034 0.00016 0.00109
Br25 0.00035 -0.00210 -0.00012
Br26 -0.00107 -0.00008 0.00002
Br27 0.00003 0.00037 0.00066
Br28 0.00024 -0.00103 -0.00004
Br29 0.00072 0.00046 -0.00068
Br30 -0.00107 0.00008 -0.00019

Br8 moved by 0.00155 0.00653 -0.01341
Li1 -0.00034 -0.00015 -0.00010
Li2 0.00014 0.00143 0.00060
Li3 -0.00033 -0.00048 -0.00049
Li4 0.00025 0.00202 -0.00043
Li5 0.00037 0.00126 -0.00864
Li6 0.00107 0.00117 0.00011
Li7 0.00032 -0.00078 0.00160
Na1 0.00072 0.00053 0.00020
Na2 0.00038 -0.00017 0.00075
Na3 0.00246 0.00243 -0.00138
Na4 -0.00036 -0.00063 -0.00029
Na5 -0.00097 0.00049 -0.00037
Na6 -0.00015 0.00080 0.00025
Na7 -0.00010 -0.00134 -0.00035
Na8 0.00039 0.00011 0.00072
Cu1 0.00058 0.00066 0.00125
Cu2 0.00000 -0.00040 -0.00006
Cu3 0.00139 -0.00078 0.00063
Cu4 -0.00021 -0.00031 0.00055
Cu5 0.00030 0.00018 0.00074
Cu6 -0.00272 0.00132 0.00095
Cu7 -0.00035 0.00003 0.00059
Cu8 -0.00066 0.00047 -0.00001
Ga1 0.00014 0.00014 -0.00252
Ga2 -0.00002 -0.00152 -0.00146
Ga3 -0.00349 0.00342 0.00399
Ga4 0.00083 -0.00070 0.00432
Ga5 -0.00767 0.01486 -0.00725
Ga6 0.00040 -0.00038 -0.00019
Ga7 0.00044 0.00178 -0.00038
Br1 0.00019 0.00060 -0.00088
Br2 -0.00089 -0.00037 0.00078
Br3 -0.00368 -0.00283 -0.00069
Br4 0.00151 0.00026 0.00023
Br5 0.00202 -0.00500 -0.00353
Br6 0.00039 0.00063 -0.00073
Br7 0.00203 0.00152 0.00086
Br8 0.00472 -0.02512 0.02926
Br9 0.00184 0.00309 -0.00044
Br10 -0.00033 -0.00106 0.00059
Br11 0.00392 -0.00367 -0.00248
Br12 0.00336 0.00367 -0.00384
Br13 -0.00157 -0.00139 -0.00108
Br14 0.00089 0.00034 -0.00038
Br15 -0.00127 0.00179 -0.00176
Br16 0.00044 -0.00013 -0.00028
Br17 0.00150 0.00078 -0.00002
Br18 -0.00223 -0.00064 -0.00290
Br19 -0.00028 -0.00016 0.00013
Br20 -0.00175 -0.00265 -0.00188
Br21 -0.00270 0.00473 -0.00127
Br22 0.00056 0.00017 -0.00291
Br23 -0.00090 -0.00022 -0.00111
Br24 0.00018 0.00034 -0.00062
Br25 -0.00009 0.00099 -0.00158
Br26 -0.00091 -0.00124 -0.00007
Br27 0.00004 0.00067 0.00054
Br28 -0.00112 0.00046 0.00108
Br29 0.00186 -0.00147 0.00145
Br30 -0.00054 0.00045 0.00011

Br9 moved by 0.01500 0.00002 0.00000
Li1 -0.00002 -0.00028 0.00014
Li2 0.00084 0.00120 0.00059
Li3 -0.00017 0.00003 -0.00006
Li4 -0.00017 0.00129 -0.00003
Li5 0.00101 -0.00067 -0.00064
Li6 0.00086 0.00083 -0.00014
Li7 0.00015 -0.00040 0.00064
Na1 -0.00046 0.00049 0.00027
Na2 0.00016 0.00007 -0.00002
Na3 0.00564 -0.00677 -0.00368
Na4 0.00725 0.00378 -0.00199
Na5 -0.00068 0.00003 -0.00025
Na6 -0.00002 0.00024 0.00003
Na7 0.00205 -0.00053 0.00309
Na8 0.00020 0.00020 0.00015
Cu1 0.00040 0.00029 0.00064
Cu2 -0.00013 -0.00027 -0.00079
Cu3 0.00182 -0.00104 0.00036
Cu4 0.00021 -0.00055 0.00090
Cu5 0.02327 0.02125 -0.02089
Cu6 -0.00126 0.00046 -0.00062
Cu7 -0.00164 0.00041 0.00126
Cu8 -0.00099 0.00039 -0.00008
Ga1 0.00054 -0.00078 -0.00184
Ga2 -0.00237 -0.00018 -0.00164
Ga3 -0.00327 0.00272 0.00197
Ga4 0.00111 0.00028 0.00355
Ga5 -0.00015 0.00018 -0.00097
Ga6 0.00126 0.00136 -0.00022
Ga7 -0.00015 0.00103 0.00073
Br1 0.00005 0.00041 -0.00076
Br2 -0.00099 0.00005 0.00027
Br3 -0.00361 -0.00295 -0.00021
Br4 0.00138 -0.00020 0.00085
Br5 0.00326 -0.00161 -0.00110
Br6 0.00006 0.00010 -0.00073
Br7 0.00155 0.00002 0.00039
Br8 -0.00005 -0.00022 0.00093
Br9 -0.05525 -0.02290 0.02602
Br10 0.00018 -0.00102 0.00067
Br11 0.00155 0.00139 -0.00004
Br12 0.00078 0.00005 -0.00051
Br13 -0.00139 -0.00120 -0.00049
Br14 0.00156 0.00063 -0.00018
Br15 -0.00110 0.00044 -0.00199
Br16 0.00048 0.00157 0.00070
Br17 0.00020 0.00091 0.00010
Br18 0.00760 0.00162 -0.00463
Br19 -0.00003 0.00078 -0.00118
Br20 0.00034 -0.00110 0.00032
Br21 0.00168 0.00150 0.00180
Br22 0.00050 -0.00007 -0.00113
Br23 -0.00071 0.00025 -0.00092
Br24 0.00024 0.00024 0.00025
Br25 0.00061 -0.00079 -0.00097
Br26 0.00024 -0.00128 0.00023
Br27 0.00108 0.00076 0.00122
Br28 -0.00047 -0.00170 0.00139
Br29 0.00133 -0.00078 0.00052
Br30 0.00359 0.00005 -0.00142

Br9 moved by -0.01500 -0.00002 0.00000
Li1 -0.00065 -0.00016 -0.00136
Li2 0.00100 0.00077 -0.00001
Li3 0.00023 0.00001 -0.00154
Li4 0.00042 0.00187 -0.00016
Li5 0.00033 -0.00058 -0.00021
Li6 0.00122 0.00113 -0.00006
Li7 0.00011 -0.00041 0.00002
Na1 0.00074 0.00035 0.00073
Na2 0.00035 -0.00010 0.00044
Na3 -0.00636 0.00740 0.00354
Na4 -0.00799 -0.00461 0.00163
Na5 -0.00066 0.00015 -0.00044
Na6 0.00034 0.00098 -0.00013
Na7 -0.00246 -0.00007 -0.00370
Na8 0.00055 0.00002 0.00040
Cu1 0.00028 0.00041 0.00058
Cu2 0.00052 -0.00010 -0.00026
Cu3 0.00098 -0.00053 0.00082
Cu4 0.00033 -0.00002 0.00044
Cu5 -0.02182 -0.02001 0.02235
Cu6 -0.00155 0.00021 -0.00068
Cu7 0.00053 -0.00046 -0.00013
Cu8 -0.00019 0.00109 -0.00017
Ga1 -0.00107 0.00035 -0.00210
Ga2 0.00204 -0.00059 0.00041
Ga3 -0.00406 0.00345 0.00197
Ga4 0.00046 -0.00069 0.00332
Ga5 -0.00038 0.00143 -0.00079
Ga6 -0.00068 -0.00176 -0.00054
Ga7 0.00008 0.00002 0.00046
Br1 0.00021 0.00020 -0.00030
Br2 -0.00053 -0.00015 0.00090
Br3 -0.00376 -0.00277 0.00039
Br4 0.00103 -0.00034 0.00086
Br5 0.00125 -0.00588 0.00267
Br6 0.00125 0.00094 -0.00057
Br7 0.00091 -0.00058 0.00043
Br8 0.00133 -0.00362 -0.00017
Br9 0.05808 0.02511 -0.02718
Br10 -0.00046 -0.00117 0.00069
Br11 0.00156 0.00145 -0.00008
Br12 0.00102 0.00136 0.00182
Br13 -0.00140 -0.00138 -0.00085
Br14 0.00019 0.00025 0.00004
Br15 -0.00215 0.00291 -0.00040
Br16 0.00060 -0.00238 -0.00135
Br17 0.00001 0.00037 -0.00003
Br18 -0.01179 -0.00267 -0.00151
Br19 -0.00055 -0.00166 0.00139
Br20 0.00025 -0.00142 0.00031
Br21 -0.00166 0.00042 -0.00134
Br22 0.00068 -0.00008 -0.00049
Br23 -0.00092 -0.00004 -0.00059
Br24 0.00028 0.00025 0.00022
Br25 -0.00035 -0.00030 -0.00076
Br26 -0.00223 -0.00003 -0.00029
Br27 -0.00103 0.00026 -0.00004
Br28 -0.00044 0.00114 -0.00034
Br29 0.00125 -0.00023 0.00025
Br30 -0.00529 0.00048 0.00138

Br9 moved by -0.00520 0.01407 0.00008
Li1 -0.00017 -0.00015 0.00016
Li2 0.00107 0.00077 0.00007
Li3 0.00005 0.00028 -0.00082
Li4 -0.00004 0.00142 -0.00006
Li5 0.00032 -0.00064 -0.00092
Li6 0.00116 0.00097 0.00011
Li7 0.00001 -0.00042 0.00008
Na1 0.00022 0.00043 0.00047
Na2 0.00025 -0.00002 0.00022
Na3 -0.01093 0.01644 0.00630
Na4 0.00156 0.00098 -0.00069
Na5 -0.00052 0.00008 0.00003
Na6 -0.00015 0.00050 -0.00005
Na7 -0.00068 0.00075 -0.00194
Na8 0.00038 0.00016 0.00022
Cu1 0.00018 0.00041 0.00053
Cu2 -0.00024 -0.00002 -0.00082
Cu3 0.00187 -0.00113 0.00038
Cu4 -0.00003 -0.00059 0.00093
Cu5 0.01345 0.00885 -0.00612
Cu6 -0.00136 -0.00006 -0.00060
Cu7 -0.00031 0.00028 0.00076
Cu8 -0.00032 0.00072 -0.00022
Ga1 -0.00099 -0.00133 -0.00164
Ga2 0.00092 0.00012 -0.00032
Ga3 -0.00341 0.00209 0.00201
Ga4 0.00081 -0.00056 0.00320
Ga5 0.00082 -0.00124 -0.00130
Ga6 0.00005 0.00021 -0.00017
Ga7 0.00031 -0.00046 0.00032
Br1 0.00029 0.00034 -0.00087
Br2 -0.00069 0.00008 0.00035
Br3 -0.00375 -0.00278 0.00026
Br4 0.00141 0.00013 0.00090
Br5 0.00232 0.00000 -0.00358
Br6 0.00072 0.00081 -0.00054
Br7 0.00158 0.00014 0.00039
Br8 0.00055 0.00321 0.00152
Br9 -0.00070 -0.03994 0.00539
Br10 -0.00017 -0.00117 0.00061
Br11 0.00140 0.00175 0.00017
Br12 0.00078 0.00090 0.00194
Br13 -0.00150 -0.00097 -0.00065
Br14 0.00071 0.00029 -0.00012
Br15 -0.00189 0.00217 -0.00075
Br16 0.00168 0.00307 0.00141
Br17 0.00000 0.00094 0.00011
Br18 -0.00241 -0.00087 -0.00394
Br19 0.00006 -0.00010 -0.00058
Br20 0.00046 -0.00114 0.00041
Br21 -0.00001 0.00053 0.00006
Br22 0.00038 0.00012 -0.00106
Br23 -0.00078 0.00006 -0.00091
Br24 0.00037 0.00027 0.00035
Br25 -0.00039 -0.00012 -0.00072
Br26 -0.00182 0.00052 -0.00030
Br27 0.00005 0.00029 0.00062
Br28 -0.00186 0.00312 -0.00156
Br29 0.00100 -0.00016 0.00043
Br30 -0.00210 -0.00032 0.00040

Br9 moved by 0.00520 -0.01407 -0.00008
Li1 -0.00049 -0.00029 -0.00137
Li2 0.00077 0.00120 0.00050
Li3 0.00001 -0.00024 -0.00077
Li4 0.00029 0.00174 -0.00013
Li5 0.00102 -0.00061 0.00007
Li6 0.00092 0.00100 -0.00031
Li7 0.00025 -0.00040 0.00058
Na1 0.00005 0.00043 0.00054
Na2 0.00026 0.00000 0.00021
Na3 0.00964 -0.01520 -0.00610
Na4 -0.00179 -0.00139 0.00022
Na5 -0.00082 0.00010 -0.00072
Na6 0.00046 0.00072 -0.00005
Na7 0.00029 -0.00134 0.00132
Na8 0.00037 0.00006 0.00033
Cu1 0.00050 0.00029 0.00070
Cu2 0.00063 -0.00037 -0.00024
Cu3 0.00093 -0.00044 0.00080
Cu4 0.00057 0.00002 0.00041
Cu5 -0.01279 -0.00916 0.00895
Cu6 -0.00146 0.00073 -0.00070
Cu7 -0.00080 -0.00032 0.00035
Cu8 -0.00086 0.00075 -0.00003
Ga1 0.00047 0.00090 -0.00230
Ga2 -0.00127 -0.00091 -0.00091
Ga3 -0.00390 0.00406 0.00192
Ga4 0.00075 0.00015 0.00368
Ga5 -0.00133 0.00284 -0.00047
Ga6 0.00048 -0.00060 -0.00054
Ga7 -0.00039 0.00151 0.00087
Br1 -0.00002 0.00028 -0.00019
Br2 -0.00083 -0.00018 0.00082
Br3 -0.00362 -0.00295 -0.00008
Br4 0.00100 -0.00067 0.00081
Br5 0.00218 -0.00744 0.00510
Br6 0.00059 0.00024 -0.00078
Br7 0.00088 -0.00069 0.00044
Br8 0.00075 -0.00695 -0.00073
Br9 0.00458 0.04276 -0.00811
Br10 -0.00010 -0.00102 0.00074
Br11 0.00171 0.00109 -0.00028
Br12 0.00101 0.00052 -0.00062
Br13 -0.00129 -0.00160 -0.00070
Br14 0.00104 0.00058 -0.00002
Br15 -0.00136 0.00120 -0.00162
Br16 -0.00066 -0.00396 -0.00211
Br17 0.00021 0.00034 -0.00004
Br18 -0.00203 -0.00025 -0.00218
Br19 -0.00064 -0.00078 0.00079
Br20 0.00013 -0.00137 0.00022
Br21 0.00000 0.00137 0.00035
Br22 0.00080 -0.00026 -0.00057
Br23 -0.00085 0.00014 -0.00059
Br24 0.00014 0.00022 0.00013
Br25 0.00067 -0.00097 -0.00102
Br26 -0.00018 -0.00183 0.00024
Br27 0.00002 0.00076 0.00058
Br28 0.00102 -0.00377 0.00268
Br29 0.00157 -0.00085 0.00034
Br30 0.00050 0.00085 -0.00049

Br9 moved by -0.00155 -0.00653 0.01341
Li1 -0.00072 -0.00012 -0.00240
Li2 0.00122 0.00054 -0.00008
Li3 0.00048 -0.00014 -0.00160
Li4 0.00057 0.00207 -0.00029
Li5 0.00046 -0.00127 -0.00025
Li6 0.00113 0.00121 -0.00046
Li7 0.00017 -0.00037 -0.00040
Na1 0.00022 0.00001 0.00086
Na2 0.00021 0.00001 -0.00021
Na3 -0.00004 -0.00180 0.00067
Na4 -0.00303 -0.00184 0.00137
Na5 -0.00081 0.00025 -0.00104
Na6 0.00074 0.00106 -0.00009
Na7 0.00059 -0.00180 0.00890
Na8 0.00052 -0.00004 0.00008
Cu1 0.00031 0.00051 0.00031
Cu2 0.00057 -0.00041 -0.00055
Cu3 0.00106 -0.00059 0.00080
Cu4 0.00036 -0.00011 0.00076
Cu5 -0.02959 -0.02161 0.02431
Cu6 -0.00158 0.00053 -0.00042
Cu7 -0.00049 -0.00046 0.00025
Cu8 -0.00061 0.00072 0.00006
Ga1 0.00020 0.00177 -0.00240
Ga2 -0.00005 -0.00029 0.00055
Ga3 -0.00470 0.00472 0.00229
Ga4 0.00066 -0.00097 0.00310
Ga5 -0.00058 0.00189 -0.00053
Ga6 -0.00019 -0.00214 0.00000
Ga7 -0.00029 0.00110 0.00141
Br1 0.00002 -0.00007 0.00050
Br2 -0.00071 -0.00038 0.00126
Br3 -0.00362 -0.00264 0.00083
Br4 0.00102 -0.00059 0.00085
Br5 0.00159 -0.01196 0.00787
Br6 0.00096 0.00132 -0.00003
Br7 0.00082 -0.00072 0.00027
Br8 0.00103 -0.00409 -0.00068
Br9 0.04041 0.04204 -0.05104
Br10 -0.00030 -0.00122 0.00096
Br11 0.00169 0.00132 -0.00027
Br12 0.00043 0.00231 0.00281
Br13 -0.00132 -0.00150 -0.00067
Br14 0.00021 0.00012 0.00023
Br15 -0.00228 0.00325 0.00004
Br16 0.00045 -0.00140 -0.00147
Br17 0.00025 0.00033 -0.00027
Br18 -0.00639 -0.00189 -0.00167
Br19 -0.00111 -0.00235 0.00204
Br20 0.00023 -0.00125 0.00044
Br21 0.00156 0.00170 0.00104
Br22 0.00086 -0.00036 -0.00006
Br23 -0.00094 -0.00005 -0.00023
Br24 0.00025 0.00039 0.00064
Br25 0.00010 -0.00046 -0.00114
Br26 -0.00092 -0.00159 -0.00021
Br27 -0.00007 0.00086 0.00042
Br28 0.00098 -0.00396 0.00220
Br29 0.00132 -0.00037 -0.00018
Br30 -0.00334 0.00080 0.00044

Br9 moved by 0.00155 0.00653 -0.01341
Li1 0.00006 -0.00031 0.00119
Li2 0.00062 0.00143 0.00065
Li3 -0.00041 0.00018 0.00001
Li4 -0.00031 0.00109 0.00010
Li5 0.00088 0.00002 -0.00059
Li6 0.00095 0.00075 0.00026
Li7 0.00009 -0.00044 0.00105
Na1 0.00005 0.00085 0.00015
Na2 0.00030 -0.00003 0.00063
Na3 -0.00051 0.00203 -0.00095
Na4 0.00267 0.00132 -0.00184
Na5 -0.00053 -0.00007 0.00035
Na6 -0.00044 0.00017 -0.00002
Na7 -0.00082 0.00109 -0.00875
Na8 0.00023 0.00025 0.00045
Cu1 0.00037 0.00019 0.00092
Cu2 -0.00018 0.00003 -0.00051
Cu3 0.00174 -0.00098 0.00038
Cu4 0.00018 -0.00046 0.00059
Cu5 0.03254 0.02312 -0.02278
Cu6 -0.00124 0.00014 -0.00088
Cu7 -0.00061 0.00041 0.00085
Cu8 -0.00056 0.00075 -0.00030
Ga1 -0.00073 -0.00218 -0.00153
Ga2 -0.00030 -0.00051 -0.00177
Ga3 -0.00260 0.00143 0.00164
Ga4 0.00091 0.00056 0.00377
Ga5 0.00004 -0.00027 -0.00124
Ga6 0.00077 0.00173 -0.00079
Ga7 0.00021 -0.00004 -0.00021
Br1 0.00025 0.00068 -0.00156
Br2 -0.00081 0.00028 -0.00008
Br3 -0.00375 -0.00309 -0.00065
Br4 0.00138 0.00006 0.00085
Br5 0.00291 0.00468 -0.00648
Br6 0.00036 -0.00028 -0.00129
Br7 0.00164 0.00016 0.00055
Br8 0.00025 0.00026 0.00145
Br9 -0.03971 -0.04004 0.04952
Br10 0.00002 -0.00097 0.00039
Br11 0.00142 0.00151 0.00015
Br12 0.00136 -0.00087 -0.00147
Br13 -0.00147 -0.00107 -0.00067
Br14 0.00155 0.00076 -0.00036
Br15 -0.00098 0.00009 -0.00242
Br16 0.00062 0.00062 0.00082
Br17 -0.00005 0.00095 0.00034
Br18 0.00201 0.00081 -0.00446
Br19 0.00051 0.00144 -0.00180
Br20 0.00037 -0.00127 0.00019
Br21 -0.00155 0.00021 -0.00063
Br22 0.00031 0.00022 -0.00156
Br23 -0.00070 0.00025 -0.00128
Br24 0.00027 0.00011 -0.00017
Br25 0.00015 -0.00061 -0.00059
Br26 -0.00106 0.00026 0.00016
Br27 0.00014 0.00018 0.00079
Br28 -0.00182 0.00333 -0.00112
Br29 0.00125 -0.00064 0.00095
Br30 0.00171 -0.00027 -0.00054

Br10 moved by 0.01500 0.00002 0.00000
Li1 -0.00169 -0.00050 -0.00113
Li2 0.00068 0.00086 0.00031
Li3 0.00374 0.00209 -0.00098
Li4 0.00227 0.00138 0.00003
Li5 0.00054 -0.00033 -0.00029
Li6 0.00370 0.00064 0.00173
Li7 -0.00062 -0.00013 0.00058
Na1 0.00057 0.00057 0.00058
Na2 0.00314 -0.00219 -0.00090
Na3 -0.00055 0.00003 -0.00009
Na4 -0.00012 -0.00023 0.00043
Na5 0.00915 0.00616 -0.00187
Na6 -0.00001 0.00077 0.00038
Na7 -0.00141 -0.00065 -0.00057
Na8 0.00095 0.00021 0.00023
Cu1 -0.00027 0.00094 0.00097
Cu2 0.00023 -0.00022 -0.00046
Cu3 0.00169 -0.00045 0.00074
Cu4 0.00013 -0.00024 0.00065
Cu5 -0.00006 -0.00005 0.00132
Cu6 -0.00135 0.00001 -0.00075
Cu7 -0.00005 -0.00007 0.00102
Cu8 -0.00048 0.00068 -0.00012
Ga1 -0.00203 0.00099 -0.00100
Ga2 0.00133 0.00025 -0.00057
Ga3 -0.00377 0.00326 0.00056
Ga4 0.00068 -0.00038 0.00295
Ga5 0.00002 0.00108 -0.00133
Ga6 -0.00031 -0.00055 -0.00062
Ga7 -0.00001 0.00047 0.00091
Br1 0.00363 -0.00030 -0.00155
Br2 -0.00023 -0.00005 0.00060
Br3 -0.00370 -0.00205 0.00059
Br4 0.00145 -0.00022 0.00088
Br5 0.00252 -0.00373 0.00087
Br6 0.00124 0.00038 -0.00034
Br7 0.00125 -0.00085 -0.00046
Br8 0.00072 -0.00208 0.00053
Br9 0.00198 0.00184 -0.00125
Br10 -0.04217 -0.00340 0.00210
Br11 0.00146 0.00242 0.00046
Br12 0.00132 0.00096 0.00065
Br13 -0.00216 -0.00208 -0.00231
Br14 0.00102 0.00177 -0.00216
Br15 -0.00155 0.00182 -0.00110
Br16 0.00054 -0.00045 -0.00046
Br17 0.00002 0.00045 -0.00014
Br18 -0.00194 -0.00155 -0.00232
Br19 0.00935 -0.00250 -0.00305
Br20 0.00029 -0.00172 0.00007
Br21 0.00103 -0.00101 0.00139
Br22 0.00364 0.00114 0.00243
Br23 0.00220 -0.00472 0.00232
Br24 0.00032 0.00001 0.00011
Br25 0.00034 -0.00005 -0.00033
Br26 -0.00109 -0.00062 -0.00015
Br27 -0.00013 0.00065 0.00051
Br28 0.00188 0.00052 0.00139
Br29 0.00141 -0.00053 0.00023
Br30 -0.00076 0.00158 -0.00233

Br10 moved by -0.01500 -0.00002 0.00000
Li1 0.00103 0.00007 -0.00008
Li2 0.00116 0.00111 0.00026
Li3 -0.00337 -0.00172 -0.00067
Li4 -0.00193 0.00163 -0.00027
Li5 0.00080 -0.00093 -0.00056
Li6 -0.00164 0.00132 -0.00194
Li7 0.00088 -0.00069 0.00007
Na1 -0.00030 0.00029 0.00043
Na2 -0.00269 0.00232 0.00139
Na3 -0.00005 0.00028 -0.00017
Na4 -0.00012 -0.00021 -0.00089
Na5 -0.01110 -0.00647 0.00127
Na6 0.00031 0.00045 -0.00048
Na7 0.00104 0.00004 -0.00001
Na8 -0.00019 0.00000 0.00031
Cu1 0.00095 -0.00024 0.00026
Cu2 0.00017 -0.00016 -0.00060
Cu3 0.00112 -0.00112 0.00044
Cu4 0.00041 -0.00032 0.00070
Cu5 0.00055 -0.00009 0.00154
Cu6 -0.00146 0.00066 -0.00055
Cu7 -0.00106 0.00002 0.00010
Cu8 -0.00070 0.00079 -0.00013
Ga1 0.00151 -0.00139 -0.00294
Ga2 -0.00168 -0.00104 -0.00065
Ga3 -0.00354 0.00289 0.00337
Ga4 0.00089 -0.00003 0.00393
Ga5 -0.00055 0.00053 -0.00045
Ga6 0.00085 0.00018 -0.00009
Ga7 -0.00006 0.00059 0.00028
Br1 -0.00344 0.00093 0.00053
Br2 -0.00129 -0.00005 0.00058
Br3 -0.00368 -0.00369 -0.00041
Br4 0.00096 -0.00031 0.00083
Br5 0.00199 -0.00372 0.00069
Br6 0.00007 0.00066 -0.00097
Br7 0.00121 0.00029 0.00129
Br8 0.00056 -0.00174 0.00024
Br9 0.00135 0.00168 -0.00105
Br10 0.04192 0.00144 -0.00076
Br11 0.00166 0.00043 -0.00057
Br12 0.00047 0.00046 0.00068
Br13 -0.00062 -0.00051 0.00094
Br14 0.00074 -0.00090 0.00202
Br15 -0.00171 0.00154 -0.00128
Br16 0.00052 -0.00035 -0.00019
Br17 0.00019 0.00082 0.00020
Br18 -0.00246 0.00045 -0.00380
Br19 -0.00964 0.00157 0.00315
Br20 0.00030 -0.00080 0.00056
Br21 -0.00105 0.00295 -0.00100
Br22 -0.00242 -0.00126 -0.00401
Br23 -0.00382 0.00486 -0.00378
Br24 0.00020 0.00048 0.00036
Br25 -0.00009 -0.00103 -0.00139
Br26 -0.00090 -0.00071 0.00010
Br27 0.00020 0.00038 0.00068
Br28 -0.00280 -0.00110 -0.00037
Br29 0.00117 -0.00048 0.00053
Br30 -0.00085 -0.00104 0.00224

Br10 moved by -0.00520 0.01407 0.00008
Li1 0.00066 0.00071 -0.00037
Li2 0.00003 0.00008 0.00060
Li3 -0.00031 0.00262 -0.00076
Li4 0.00028 0.00284 -0.00073
Li5 0.00113 -0.00184 -0.00068
Li6 -0.00012 0.00400 -0.00232
Li7 0.00024 -0.00060 0.00020
Na1 0.00007 -0.00033 0.00079
Na2 -0.00285 0.00549 0.00226
Na3 -0.00053 -0.00013 -0.00004
Na4 -0.00022 0.00031 -0.00045
Na5 0.00143 0.00277 -0.00055
Na6 0.00028 0.00096 -0.00013
Na7 0.00059 0.00033 -0.00017
Na8 0.00000 -0.00087 0.00077
Cu1 0.00115 -0.00083 0.00018
Cu2 0.00019 -0.00026 -0.00064
Cu3 0.00109 -0.00123 0.00029
Cu4 0.00070 -0.00041 0.00048
Cu5 0.00045 -0.00016 0.00161
Cu6 -0.00149 0.00061 -0.00085
Cu7 -0.00052 -0.00009 0.00123
Cu8 -0.00077 0.00076 -0.00028
Ga1 0.00019 -0.00076 -0.00236
Ga2 -0.00010 0.00070 0.00018
Ga3 -0.00367 0.00321 0.00168
Ga4 0.00047 -0.00098 0.00185
Ga5 -0.00072 0.00021 -0.00236
Ga6 0.00036 -0.00041 -0.00010
Ga7 -0.00015 0.00070 0.00012
Br1 -0.00158 -0.00012 -0.00010
Br2 -0.00090 0.00005 0.00076
Br3 -0.00218 0.00055 0.00141
Br4 0.00121 -0.00021 0.00103
Br5 0.00209 -0.00389 0.00064
Br6 -0.00006 0.00132 -0.00068
Br7 0.00076 0.00062 0.00238
Br8 0.00046 -0.00143 0.00048
Br9 0.00162 0.00168 -0.00126
Br10 0.01218 -0.03304 0.00474
Br11 0.00266 0.00436 0.00124
Br12 0.00094 0.00108 0.00067
Br13 -0.00136 -0.00045 0.00300
Br14 0.00187 0.00112 -0.00224
Br15 -0.00119 0.00202 -0.00112
Br16 0.00031 -0.00026 0.00001
Br17 0.00004 0.00078 0.00039
Br18 -0.00233 0.00035 -0.00417
Br19 -0.00450 -0.00086 0.00142
Br20 -0.00003 -0.00027 0.00065
Br21 -0.00227 0.00367 -0.00185
Br22 0.00080 -0.00037 -0.00011
Br23 -0.00685 0.00586 -0.00537
Br24 0.00009 0.00068 0.00039
Br25 -0.00002 -0.00094 -0.00135
Br26 -0.00096 -0.00072 -0.00020
Br27 0.00005 0.00065 0.00043
Br28 -0.00066 -0.00056 0.00074
Br29 0.00144 -0.00025 0.00057
Br30 0.00048 0.00122 -0.00204

Br10 moved by 0.00520 -0.01407 -0.00008
Li1 -0.00133 -0.00115 -0.00083
Li2 0.00181 0.00189 -0.00002
Li3 0.00044 -0.00254 -0.00084
Li4 0.00025 -0.00008 0.00042
Li5 0.00022 0.00058 -0.00017
Li6 0.00220 -0.00201 0.00216
Li7 0.00002 -0.00021 0.00045
Na1 0.00020 0.00118 0.00022
Na2 0.00303 -0.00503 -0.00160
Na3 -0.00007 0.00045 -0.00023
Na4 -0.00002 -0.00074 -0.00003
Na5 -0.00278 -0.00257 -0.00014
Na6 0.00002 0.00026 0.00003
Na7 -0.00095 -0.00093 -0.00043
Na8 0.00074 0.00108 -0.00023
Cu1 -0.00047 0.00153 0.00105
Cu2 0.00020 -0.00012 -0.00041
Cu3 0.00172 -0.00034 0.00090
Cu4 -0.00016 -0.00016 0.00086
Cu5 0.00004 0.00002 0.00125
Cu6 -0.00133 0.00006 -0.00045
Cu7 -0.00059 0.00004 -0.00011
Cu8 -0.00041 0.00072 0.00004
Ga1 -0.00071 0.00032 -0.00157
Ga2 -0.00024 -0.00149 -0.00140
Ga3 -0.00364 0.00294 0.00227
Ga4 0.00109 0.00058 0.00502
Ga5 0.00020 0.00139 0.00060
Ga6 0.00018 0.00004 -0.00062
Ga7 0.00008 0.00035 0.00107
Br1 0.00184 0.00073 -0.00096
Br2 -0.00061 -0.00015 0.00041
Br3 -0.00516 -0.00621 -0.00121
Br4 0.00120 -0.00032 0.00068
Br5 0.00241 -0.00356 0.00091
Br6 0.00137 -0.00029 -0.00063
Br7 0.00171 -0.00118 -0.00157
Br8 0.00082 -0.00239 0.00029
Br9 0.00171 0.00184 -0.00104
Br10 -0.01257 0.03073 -0.00357
Br11 0.00042 -0.00158 -0.00137
Br12 0.00085 0.00034 0.00065
Br13 -0.00143 -0.00214 -0.00435
Br14 -0.00013 -0.00024 0.00210
Br15 -0.00206 0.00134 -0.00125
Br16 0.00075 -0.00055 -0.00066
Br17 0.00016 0.00050 -0.00032
Br18 -0.00206 -0.00145 -0.00195
Br19 0.00394 0.00002 -0.00123
Br20 0.00063 -0.00224 -0.00002
Br21 0.00220 -0.00169 0.00221
Br22 0.00036 0.00022 -0.00155
Br23 0.00536 -0.00577 0.00399
Br24 0.00043 -0.00019 0.00009
Br25 0.00028 -0.00015 -0.00037
Br26 -0.00102 -0.00061 0.00015
Br27 0.00002 0.00039 0.00077
Br28 -0.00022 0.00000 0.00031
Br29 0.00113 -0.00076 0.00020
Br30 -0.00208 -0.00069 0.00194

Br10 moved by -0.00155 -0.00653 0.01341
Li1 -0.00077 -0.00049 -0.00019
Li2 0.00117 0.00140 0.00028
Li3 -0.00127 -0.00211 0.00128
Li4 -0.00034 0.00079 0.00199
Li5 0.00040 0.00015 -0.00017
Li6 0.00214 -0.00188 0.01024
Li7 0.00006 -0.00087 0.00049
Na1 0.00004 0.00128 0.00059
Na2 0.00010 -0.00078 0.00147
Na3 0.00014 0.00067 -0.00033
Na4 0.00037 -0.00069 -0.00071
Na5 -0.00516 -0.00325 0.00108
Na6 0.00066 0.00068 -0.00078
Na7 -0.00036 -0.00043 0.00011
Na8 0.00051 0.00108 0.00008
Cu1 -0.00042 0.00151 0.00121
Cu2 0.00027 -0.00034 -0.00060
Cu3 0.00072 -0.00176 0.00000
Cu4 0.00054 -0.00023 0.00050
Cu5 -0.00029 0.00013 0.00090
Cu6 -0.00144 -0.00009 -0.00048
Cu7 -0.00058 0.00016 -0.00103
Cu8 -0.00030 0.00063 -0.00036
Ga1 -0.00028 -0.00108 -0.00160
Ga2 -0.00099 0.00065 -0.00034
Ga3 -0.00375 0.00302 0.00124
Ga4 0.00068 -0.00043 0.00418
Ga5 -0.00071 0.00052 -0.00010
Ga6 0.00029 0.00015 -0.00115
Ga7 0.00000 0.00059 -0.00024
Br1 -0.00102 0.00079 -0.00064
Br2 -0.00077 0.00000 -0.00004
Br3 -0.00405 -0.00394 -0.00074
Br4 0.00121 -0.00004 0.00107
Br5 0.00243 -0.00379 0.00126
Br6 0.00123 0.00001 -0.00058
Br7 0.00099 0.00065 0.00126
Br8 0.00077 -0.00219 0.00035
Br9 0.00159 0.00170 -0.00082
Br10 0.00640 0.01904 -0.03580
Br11 0.00125 0.00022 -0.00102
Br12 0.00078 0.00047 0.00032
Br13 -0.00152 0.00151 0.00408
Br14 -0.00106 -0.00241 0.00461
Br15 -0.00174 0.00176 -0.00110
Br16 0.00033 -0.00010 0.00012
Br17 -0.00015 0.00044 0.00030
Br18 -0.00156 -0.00401 0.00043
Br19 -0.00320 0.00072 0.00012
Br20 0.00041 -0.00176 -0.00016
Br21 0.00153 -0.00096 0.00043
Br22 0.00177 0.00080 -0.00001
Br23 0.00479 -0.00538 0.00174
Br24 0.00022 0.00023 0.00008
Br25 0.00094 0.00091 0.00095
Br26 -0.00100 -0.00073 0.00061
Br27 0.00006 0.00035 0.00114
Br28 -0.00026 0.00019 0.00039
Br29 0.00123 -0.00079 0.00064
Br30 -0.00308 -0.00266 0.00334

Br10 moved by 0.00155 0.00653 -0.01341
Li1 0.00010 0.00005 -0.00100
Li2 0.00066 0.00057 0.00030
Li3 0.00146 0.00225 -0.00286
Li4 0.00061 0.00234 -0.00220
Li5 0.00095 -0.00142 -0.00068
Li6 0.00017 0.00365 -0.00940
Li7 0.00020 0.00007 0.00017
Na1 0.00023 -0.00043 0.00040
Na2 0.00042 0.00074 -0.00106
Na3 -0.00074 -0.00036 0.00006
Na4 -0.00061 0.00026 0.00023
Na5 0.00367 0.00335 -0.00181
Na6 -0.00036 0.00053 0.00068
Na7 -0.00001 -0.00016 -0.00071
Na8 0.00024 -0.00086 0.00047
Cu1 0.00110 -0.00081 0.00002
Cu2 0.00012 -0.00004 -0.00046
Cu3 0.00208 0.00019 0.00118
Cu4 0.00001 -0.00034 0.00084
Cu5 0.00079 -0.00027 0.00197
Cu6 -0.00138 0.00077 -0.00083
Cu7 -0.00054 -0.00021 0.00215
Cu8 -0.00088 0.00084 0.00012
Ga1 -0.00024 0.00063 -0.00234
Ga2 0.00059 -0.00142 -0.00106
Ga3 -0.00356 0.00313 0.00272
Ga4 0.00088 0.00003 0.00272
Ga5 0.00018 0.00108 -0.00168
Ga6 0.00027 -0.00051 0.00045
Ga7 -0.00008 0.00045 0.00143
Br1 0.00129 -0.00017 -0.00043
Br2 -0.00075 -0.00010 0.00121
Br3 -0.00333 -0.00180 0.00091
Br4 0.00120 -0.00050 0.00063
Br5 0.00207 -0.00365 0.00029
Br6 0.00007 0.00102 -0.00073
Br7 0.00148 -0.00122 -0.00044
Br8 0.00051 -0.00163 0.00042
Br9 0.00174 0.00181 -0.00147
Br10 -0.00691 -0.02110 0.03636
Br11 0.00186 0.00263 0.00090
Br12 0.00101 0.00094 0.00101
Br13 -0.00128 -0.00406 -0.00538
Br14 0.00276 0.00322 -0.00466
Br15 -0.00152 0.00160 -0.00129
Br16 0.00073 -0.00071 -0.00077
Br17 0.00036 0.00085 -0.00023
Br18 -0.00285 0.00298 -0.00660
Br19 0.00260 -0.00159 0.00010
Br20 0.00019 -0.00075 0.00079
Br21 -0.00157 0.00289 -0.00001
Br22 -0.00061 -0.00095 -0.00165
Br23 -0.00634 0.00552 -0.00322
Br24 0.00029 0.00026 0.00039
Br25 -0.00070 -0.00203 -0.00270
Br26 -0.00098 -0.00059 -0.00066
Br27 0.00001 0.00069 0.00005
Br28 -0.00062 -0.00074 0.00066
Br29 0.00135 -0.00021 0.00014
Br30 0.00155 0.00330 -0.00353

Br11 moved by 0.01500 0.00002 0.00000
Li1 -0.00078 -0.00014 -0.00037
Li2 0.00134 0.00043 0.00057
Li3 -0.00023 -0.00011 -0.00080
Li4 -0.00217 -0.00054 0.00006
Li5 0.00112 0.00093 -0.00010
Li6 0.00122 0.00075 -0.00043
Li7 0.00035 -0.00034 0.00043
Na1 -0.00056 0.00072 0.00103
Na2 0.00028 0.00003 0.00010
Na3 0.00006 0.00001 -0.00032
Na4 -0.00039 -0.00052 -0.00025
Na5 0.00219 -0.00390 -0.00179
Na6 0.00011 0.00060 -0.00001
Na7 -0.00014 -0.00017 -0.00028
Na8 0.00165 -0.00002 0.00168
Cu1 -0.00099 -0.00036 0.00006
Cu2 0.00026 -0.00018 -0.00078
Cu3 0.00117 -0.00063 0.00052
Cu4 -0.00032 -0.00020 0.00080
Cu5 0.00023 0.00011 0.00158
Cu6 -0.00178 0.00049 -0.00061
Cu7 -0.00055 -0.00016 0.00064
Cu8 -0.00037 0.00068 0.00020
Ga1 -0.00176 -0.00032 -0.00267
Ga2 0.00004 -0.00041 -0.00035
Ga3 -0.00311 0.00288 0.00173
Ga4 0.00028 -0.00024 0.00328
Ga5 0.00516 0.00046 0.00112
Ga6 0.00000 0.00003 -0.00015
Ga7 -0.00066 0.00094 -0.00084
Br1 0.00009 0.00016 -0.00059
Br2 0.00360 -0.00083 0.00002
Br3 -0.00333 -0.00276 0.00025
Br4 0.00097 -0.00044 0.00084
Br5 0.00214 -0.00350 0.00070
Br6 0.00099 0.00052 -0.00063
Br7 0.00345 0.00170 -0.00312
Br8 0.00055 -0.00354 -0.00306
Br9 0.00166 0.00159 -0.00108
Br10 -0.00024 0.00006 0.00089
Br11 -0.02859 0.00728 0.00100
Br12 0.00038 0.00157 0.00070
Br13 -0.00123 -0.00122 -0.00044
Br14 0.00062 0.00041 -0.00040
Br15 -0.00105 0.00240 -0.00239
Br16 0.00090 -0.00048 -0.00051
Br17 0.00081 0.00058 0.00029
Br18 -0.00216 -0.00051 -0.00320
Br19 0.00014 -0.00040 0.00007
Br20 0.01141 -0.00412 -0.00071
Br21 -0.00004 0.00062 0.00011
Br22 0.00071 0.00003 -0.00028
Br23 0.00063 0.00089 0.00017
Br24 0.00038 -0.00019 0.00070
Br25 0.00009 -0.00088 -0.00081
Br26 -0.00101 -0.00052 0.00019
Br27 0.00000 0.00058 0.00057
Br28 0.00120 -0.00142 0.00158
Br29 0.00602 0.00116 0.00508
Br30 -0.00075 0.00048 -0.00006

Br11 moved by -0.01500 -0.00002 0.00000
Li1 0.00012 -0.00031 -0.00083
Li2 0.00036 0.00139 0.00005
Li3 0.00029 0.00015 -0.00080
Li4 0.00246 0.00371 -0.00025
Li5 0.00025 -0.00223 -0.00075
Li6 0.00086 0.00121 0.00023
Li7 -0.00009 -0.00047 0.00022
Na1 0.00083 0.00014 -0.00001
Na2 0.00023 -0.00005 0.00033
Na3 -0.00066 0.00030 0.00006
Na4 0.00015 0.00008 -0.00022
Na5 -0.00355 0.00420 0.00116
Na6 0.00019 0.00061 -0.00009
Na7 -0.00023 -0.00043 -0.00031
Na8 -0.00093 0.00023 -0.00111
Cu1 0.00167 0.00106 0.00115
Cu2 0.00013 -0.00020 -0.00028
Cu3 0.00162 -0.00094 0.00065
Cu4 0.00086 -0.00036 0.00055
Cu5 0.00026 -0.00026 0.00129
Cu6 -0.00105 0.00020 -0.00072
Cu7 -0.00056 0.00011 0.00048
Cu8 -0.00081 0.00079 -0.00045
Ga1 0.00123 -0.00012 -0.00125
Ga2 -0.00038 -0.00037 -0.00088
Ga3 -0.00418 0.00327 0.00220
Ga4 0.00128 -0.00016 0.00359
Ga5 -0.00567 0.00113 -0.00284
Ga6 0.00055 -0.00039 -0.00056
Ga7 0.00057 0.00008 0.00206
Br1 0.00017 0.00046 -0.00046
Br2 -0.00523 0.00076 0.00119
Br3 -0.00403 -0.00297 -0.00006
Br4 0.00143 -0.00009 0.00086
Br5 0.00235 -0.00394 0.00086
Br6 0.00032 0.00051 -0.00067
Br7 -0.00095 -0.00221 0.00389
Br8 0.00072 -0.00029 0.00382
Br9 0.00167 0.00193 -0.00121
Br10 -0.00004 -0.00226 0.00047
Br11 0.03170 -0.00433 -0.00113
Br12 0.00142 -0.00013 0.00062
Br13 -0.00156 -0.00135 -0.00090
Br14 0.00113 0.00046 0.00027
Br15 -0.00221 0.00095 0.00002
Br16 0.00017 -0.00033 -0.00015
Br17 -0.00061 0.00071 -0.00024
Br18 -0.00224 -0.00058 -0.00293
Br19 -0.00071 -0.00046 0.00013
Br20 -0.01046 0.00150 0.00131
Br21 0.00004 0.00128 0.00030
Br22 0.00047 -0.00017 -0.00133
Br23 -0.00225 -0.00067 -0.00166
Br24 0.00014 0.00068 -0.00022
Br25 0.00017 -0.00022 -0.00090
Br26 -0.00097 -0.00080 -0.00024
Br27 0.00007 0.00046 0.00063
Br28 -0.00211 0.00090 -0.00056
Br29 -0.00356 -0.00224 -0.00444
Br30 -0.00087 0.00005 -0.00002

Br11 moved by -0.00520 0.01407 0.00008
Li1 -0.00035 -0.00034 -0.00075
Li2 -0.00066 0.00188 0.00064
Li3 -0.00095 -0.00082 -0.00057
Li4 -0.00196 0.00195 -0.00006
Li5 0.00300 -0.00298 -0.00128
Li6 0.00084 0.00094 -0.00060
Li7 0.00015 -0.00100 0.00104
Na1 0.00027 0.00008 0.00030
Na2 0.00061 -0.00065 0.00009
Na3 -0.00080 -0.00012 -0.00074
Na4 -0.00019 -0.00044 -0.00018
Na5 -0.00506 0.00894 0.00234
Na6 0.00030 0.00050 -0.00024
Na7 0.00026 -0.00128 -0.00059
Na8 -0.00006 0.00117 -0.00035
Cu1 0.00092 0.00113 0.00102
Cu2 0.00010 -0.00014 0.00003
Cu3 0.00150 -0.00091 0.00068
Cu4 0.00013 -0.00009 0.00080
Cu5 0.00033 -0.00030 0.00121
Cu6 -0.00082 -0.00029 -0.00010
Cu7 -0.00069 0.00013 0.00016
Cu8 -0.00058 0.00070 0.00015
Ga1 0.00104 0.00085 -0.00202
Ga2 -0.00024 -0.00133 -0.00019
Ga3 -0.00446 0.00346 0.00201
Ga4 0.00034 -0.00062 0.00377
Ga5 -0.00287 0.00688 -0.00227
Ga6 0.00036 0.00000 -0.00022
Ga7 0.00059 0.00121 -0.00031
Br1 -0.00015 0.00083 -0.00048
Br2 -0.00316 -0.00033 0.00108
Br3 -0.00352 -0.00251 -0.00028
Br4 0.00142 -0.00009 0.00076
Br5 0.00252 -0.00401 0.00117
Br6 0.00048 0.00042 -0.00069
Br7 0.00214 -0.00007 -0.00096
Br8 -0.00067 0.00035 0.00758
Br9 0.00164 0.00214 -0.00112
Br10 0.00084 0.00185 0.00107
Br11 0.01765 -0.02625 -0.00590
Br12 0.00210 0.00596 0.00057
Br13 -0.00145 -0.00105 -0.00061
Br14 0.00087 0.00053 0.00140
Br15 -0.00047 0.00228 -0.00246
Br16 0.00066 -0.00037 -0.00053
Br17 -0.00001 0.00044 0.00019
Br18 -0.00245 -0.00037 -0.00303
Br19 -0.00017 -0.00009 0.00006
Br20 -0.00644 -0.00129 0.00072
Br21 -0.00051 0.00172 0.00045
Br22 0.00071 0.00020 -0.00160
Br23 -0.00054 -0.00013 -0.00055
Br24 -0.00024 0.00089 -0.00077
Br25 0.00008 -0.00037 -0.00126
Br26 -0.00097 -0.00078 0.00018
Br27 0.00005 0.00044 0.00049
Br28 -0.00348 0.00148 -0.00126
Br29 0.00238 -0.00095 0.00194
Br30 -0.00042 0.00061 -0.00002

Br11 moved by 0.00520 -0.01407 -0.00008
Li1 -0.00032 -0.00009 -0.00046
Li2 0.00247 0.00006 -0.00005
Li3 0.00102 0.00087 -0.00103
Li4 0.00221 0.00122 -0.00013
Li5 -0.00159 0.00161 0.00042
Li6 0.00124 0.00103 0.00040
Li7 0.00011 0.00019 -0.00040
Na1 0.00000 0.00077 0.00071
Na2 -0.00010 0.00063 0.00033
Na3 0.00021 0.00043 0.00048
Na4 -0.00005 0.00000 -0.00029
Na5 0.00336 -0.00814 -0.00275
Na6 0.00000 0.00072 0.00013
Na7 -0.00063 0.00068 0.00000
Na8 0.00079 -0.00094 0.00087
Cu1 -0.00024 -0.00044 0.00020
Cu2 0.00030 -0.00024 -0.00109
Cu3 0.00130 -0.00066 0.00050
Cu4 0.00041 -0.00047 0.00054
Cu5 0.00016 0.00016 0.00166
Cu6 -0.00202 0.00098 -0.00123
Cu7 -0.00042 -0.00018 0.00096
Cu8 -0.00060 0.00077 -0.00039
Ga1 -0.00156 -0.00127 -0.00192
Ga2 -0.00011 0.00055 -0.00103
Ga3 -0.00283 0.00269 0.00192
Ga4 0.00122 0.00021 0.00310
Ga5 0.00236 -0.00527 0.00053
Ga6 0.00019 -0.00036 -0.00050
Ga7 -0.00067 -0.00017 0.00151
Br1 0.00042 -0.00022 -0.00057
Br2 0.00163 0.00022 0.00010
Br3 -0.00385 -0.00321 0.00046
Br4 0.00098 -0.00045 0.00095
Br5 0.00197 -0.00344 0.00038
Br6 0.00082 0.00062 -0.00062
Br7 0.00033 -0.00050 0.00179
Br8 0.00198 -0.00421 -0.00693
Br9 0.00169 0.00138 -0.00118
Br10 -0.00110 -0.00398 0.00030
Br11 -0.01425 0.02858 0.00561
Br12 -0.00035 -0.00468 0.00076
Br13 -0.00134 -0.00153 -0.00073
Br14 0.00088 0.00034 -0.00152
Br15 -0.00280 0.00108 0.00009
Br16 0.00041 -0.00044 -0.00012
Br17 0.00022 0.00084 -0.00013
Br18 -0.00195 -0.00072 -0.00310
Br19 -0.00041 -0.00079 0.00014
Br20 0.00713 -0.00120 -0.00010
Br21 0.00052 0.00017 -0.00004
Br22 0.00047 -0.00034 0.00000
Br23 -0.00110 0.00033 -0.00096
Br24 0.00076 -0.00040 0.00126
Br25 0.00018 -0.00073 -0.00045
Br26 -0.00101 -0.00054 -0.00023
Br27 0.00001 0.00060 0.00071
Br28 0.00251 -0.00198 0.00225
Br29 0.00022 -0.00005 -0.00116
Br30 -0.00119 -0.00008 -0.00007

Br11 moved by -0.00155 -0.00653 0.01341
Li1 -0.00037 -0.00106 -0.00099
Li2 0.00431 0.00314 0.00157
Li3 0.00020 0.00041 -0.00137
Li4 0.00004 0.00067 0.00173
Li5 -0.00142 0.00169 0.00235
Li6 0.00066 -0.00002 -0.00028
Li7 0.00047 0.00049 -0.00049
Na1 0.00003 0.00051 0.00081
Na2 -0.00002 0.00036 0.00026
Na3 -0.00048 -0.00015 0.00063
Na4 0.00005 0.00023 -0.00021
Na5 0.00051 -0.00275 0.00011
Na6 0.00062 0.00011 -0.00051
Na7 -0.00051 0.00026 0.00008
Na8 0.00010 -0.00005 0.00019
Cu1 0.00024 0.00088 0.00043
Cu2 0.00047 0.00009 -0.00149
Cu3 0.00019 -0.00032 -0.00024
Cu4 0.00076 -0.00035 0.00076
Cu5 0.00041 -0.00046 0.00144
Cu6 -0.00470 0.00384 -0.00436
Cu7 -0.00108 0.00006 -0.00059
Cu8 -0.00050 0.00115 -0.00093
Ga1 -0.00043 -0.00082 -0.00010
Ga2 -0.00010 0.00037 -0.00024
Ga3 -0.00096 0.00208 0.00024
Ga4 0.00244 0.00158 0.00256
Ga5 0.00388 -0.00343 0.01295
Ga6 0.00076 -0.00046 -0.00187
Ga7 -0.00255 -0.00205 0.00224
Br1 -0.00002 0.00030 -0.00035
Br2 -0.00297 0.00084 -0.00022
Br3 -0.00376 -0.00326 0.00101
Br4 0.00048 -0.00106 0.00108
Br5 0.00119 -0.00211 0.00160
Br6 0.00127 -0.00002 -0.00043
Br7 -0.00124 -0.00244 0.00324
Br8 -0.00050 0.00106 0.00194
Br9 0.00170 0.00185 -0.00127
Br10 -0.00011 -0.00135 0.00023
Br11 0.00307 0.00767 -0.03076
Br12 0.00025 -0.00313 0.00014
Br13 -0.00098 -0.00131 0.00009
Br14 0.00024 0.00222 0.00363
Br15 -0.00599 -0.00148 0.00336
Br16 0.00041 -0.00069 -0.00002
Br17 0.00068 0.00090 -0.00033
Br18 -0.00228 -0.00051 -0.00258
Br19 -0.00047 -0.00042 -0.00009
Br20 0.00107 -0.00090 -0.00104
Br21 0.00028 0.00056 -0.00018
Br22 0.00081 -0.00033 0.00329
Br23 0.00059 0.00117 -0.00027
Br24 0.00108 -0.00125 0.00170
Br25 0.00060 -0.00263 0.00118
Br26 -0.00049 0.00049 0.00010
Br27 0.00009 0.00018 0.00127
Br28 0.00087 -0.00132 0.00087
Br29 0.00209 0.00085 -0.00176
Br30 -0.00107 0.00016 -0.00022

Br11 moved by 0.00155 0.00653 -0.01341
Li1 -0.00030 0.00063 -0.00021
Li2 -0.00257 -0.00128 -0.00094
Li3 -0.00013 -0.00036 -0.00022
Li4 0.00027 0.00253 -0.00194
Li5 0.00278 -0.00299 -0.00319
Li6 0.00142 0.00199 0.00010
Li7 -0.00022 -0.00130 0.00115
Na1 0.00024 0.00034 0.00019
Na2 0.00053 -0.00038 0.00018
Na3 -0.00012 0.00046 -0.00090
Na4 -0.00029 -0.00067 -0.00027
Na5 -0.00186 0.00293 -0.00080
Na6 -0.00032 0.00111 0.00041
Na7 0.00014 -0.00086 -0.00068
Na8 0.00078 0.00021 0.00069
Cu1 0.00044 -0.00019 0.00081
Cu2 -0.00008 -0.00047 0.00044
Cu3 0.00262 -0.00125 0.00142
Cu4 -0.00023 -0.00021 0.00057
Cu5 0.00008 0.00031 0.00142
Cu6 0.00194 -0.00321 0.00308
Cu7 -0.00003 -0.00011 0.00171
Cu8 -0.00068 0.00033 0.00068
Ga1 -0.00011 0.00040 -0.00386
Ga2 -0.00025 -0.00115 -0.00100
Ga3 -0.00637 0.00410 0.00373
Ga4 -0.00084 -0.00199 0.00434
Ga5 -0.00450 0.00514 -0.01624
Ga6 -0.00020 0.00008 0.00115
Ga7 0.00251 0.00314 -0.00108
Br1 0.00029 0.00031 -0.00072
Br2 0.00147 -0.00095 0.00139
Br3 -0.00362 -0.00246 -0.00085
Br4 0.00193 0.00053 0.00063
Br5 0.00332 -0.00535 -0.00004
Br6 0.00003 0.00106 -0.00089
Br7 0.00381 0.00196 -0.00252
Br8 0.00179 -0.00492 -0.00117
Br9 0.00163 0.00167 -0.00102
Br10 -0.00018 -0.00086 0.00113
Br11 -0.00001 -0.00480 0.03181
Br12 0.00154 0.00454 0.00117
Br13 -0.00182 -0.00128 -0.00144
Br14 0.00150 -0.00132 -0.00375
Br15 0.00267 0.00478 -0.00567
Br16 0.00066 -0.00011 -0.00063
Br17 -0.00048 0.00037 0.00040
Br18 -0.00212 -0.00059 -0.00354
Br19 -0.00011 -0.00045 0.00029
Br20 -0.00055 -0.00159 0.00168
Br21 -0.00029 0.00135 0.00059
Br22 0.00037 0.00019 -0.00497
Br23 -0.00223 -0.00097 -0.00126
Br24 -0.00055 0.00173 -0.00122
Br25 -0.00036 0.00156 -0.00291
Br26 -0.00150 -0.00182 -0.00015
Br27 -0.00003 0.00086 -0.00007
Br28 -0.00179 0.00078 0.00017
Br29 0.00051 -0.00186 0.00259
Br30 -0.00055 0.00037 0.00014

Br12 moved by 0.01500 0.00002 0.00000
Li1 0.00014 -0.00018 -0.00054
Li2 0.00514 -0.00321 -0.00093
Li3 -0.00213 -0.00252 -0.00038
Li4 0.00001 0.00139 -0.00010
Li5 0.00587 0.00131 -0.00155
Li6 0.00087 0.00084 -0.00015
Li7 0.00263 -0.00103 0.00177
Na1 -0.00095 0.00016 0.00046
Na2 -0.00098 -0.00008 -0.00021
Na3 0.00103 -0.00017 0.00155
Na4 0.00007 -0.00044 -0.00050
Na5 -0.00078 0.00028 -0.00027
Na6 0.00000 0.00065 -0.00035
Na7 0.00339 -0.00481 -0.00201
Na8 0.00065 -0.00032 0.00008
Cu1 0.00015 0.00033 0.00051
Cu2 0.00061 -0.00009 -0.00181
Cu3 0.00111 -0.00076 0.00053
Cu4 0.00024 -0.00028 0.00067
Cu5 0.00010 -0.00001 0.00168
Cu6 -0.00142 0.00038 -0.00038
Cu7 -0.00068 -0.00011 0.00049
Cu8 -0.00045 0.00062 0.00001
Ga1 -0.00008 0.00003 -0.00197
Ga2 -0.00176 0.00029 0.00029
Ga3 -0.00302 0.00316 0.00271
Ga4 0.00088 0.00026 0.00524
Ga5 0.00048 -0.00003 -0.00083
Ga6 -0.00001 0.00022 -0.00005
Ga7 -0.00024 0.00073 -0.00089
Br1 0.00090 -0.00168 0.00075
Br2 -0.00067 -0.00024 0.00053
Br3 0.00268 -0.00299 -0.00330
Br4 0.00079 -0.00048 0.00110
Br5 0.00209 -0.00369 0.00076
Br6 0.00103 0.00032 -0.00075
Br7 0.00131 -0.00029 0.00041
Br8 0.00074 -0.00007 -0.00150
Br9 0.00154 0.00159 -0.00175
Br10 0.00028 -0.00089 0.00070
Br11 0.00103 0.00253 -0.00030
Br12 -0.03787 0.01114 0.00084
Br13 -0.00103 -0.00121 -0.00054
Br14 0.00100 0.00036 -0.00001
Br15 -0.00137 0.00017 -0.00367
Br16 0.00066 -0.00052 -0.00011
Br17 0.00040 0.00060 0.00020
Br18 -0.00204 -0.00056 -0.00327
Br19 -0.00054 0.00051 0.00020
Br20 0.00088 -0.00077 0.00044
Br21 0.00825 -0.00167 -0.00247
Br22 0.00087 0.00115 -0.00328
Br23 -0.00074 0.00026 -0.00070
Br24 0.00373 0.00147 0.00590
Br25 -0.00009 -0.00066 -0.00118
Br26 -0.00098 -0.00064 0.00014
Br27 -0.00006 0.00071 0.00085
Br28 -0.00050 -0.00044 0.00038
Br29 0.00305 -0.00311 0.00366
Br30 0.00377 0.00249 0.00281

Br12 moved by -0.01500 -0.00002 0.00000
Li1 -0.00081 -0.00026 -0.00066
Li2 -0.00342 0.00546 0.00159
Li3 0.00215 0.00255 -0.00121
Li4 0.00024 0.00176 -0.00010
Li5 -0.00405 -0.00222 0.00058
Li6 0.00121 0.00113 -0.00005
Li7 -0.00239 0.00022 -0.00108
Na1 0.00122 0.00069 0.00055
Na2 0.00150 0.00006 0.00063
Na3 -0.00161 0.00049 -0.00182
Na4 -0.00032 0.00000 0.00003
Na5 -0.00056 -0.00011 -0.00042
Na6 0.00031 0.00057 0.00025
Na7 -0.00371 0.00403 0.00135
Na8 0.00011 0.00053 0.00047
Cu1 0.00053 0.00037 0.00071
Cu2 -0.00021 -0.00029 0.00074
Cu3 0.00169 -0.00082 0.00065
Cu4 0.00030 -0.00028 0.00067
Cu5 0.00039 -0.00013 0.00118
Cu6 -0.00140 0.00029 -0.00092
Cu7 -0.00044 0.00007 0.00063
Cu8 -0.00073 0.00085 -0.00025
Ga1 -0.00044 -0.00047 -0.00197
Ga2 0.00141 -0.00105 -0.00151
Ga3 -0.00429 0.00299 0.00123
Ga4 0.00066 -0.00067 0.00162
Ga5 -0.00100 0.00164 -0.00094
Ga6 0.00055 -0.00058 -0.00066
Ga7 0.00017 0.00032 0.00209
Br1 -0.00064 0.00228 -0.00180
Br2 -0.00084 0.00014 0.00064
Br3 -0.01026 -0.00271 0.00358
Br4 0.00161 -0.00005 0.00060
Br5 0.00241 -0.00376 0.00080
Br6 0.00028 0.00071 -0.00056
Br7 0.00115 -0.00027 0.00041
Br8 0.00053 -0.00376 0.00227
Br9 0.00179 0.00193 -0.00053
Br10 -0.00056 -0.00131 0.00065
Br11 0.00207 0.00028 0.00019
Br12 0.03931 -0.01012 0.00054
Br13 -0.00176 -0.00137 -0.00080
Br14 0.00075 0.00051 -0.00013
Br15 -0.00186 0.00318 0.00127
Br16 0.00040 -0.00028 -0.00054
Br17 -0.00019 0.00068 -0.00013
Br18 -0.00236 -0.00054 -0.00286
Br19 -0.00002 -0.00136 0.00000
Br20 -0.00029 -0.00174 0.00019
Br21 -0.00805 0.00350 0.00281
Br22 0.00032 -0.00129 0.00165
Br23 -0.00089 -0.00006 -0.00081
Br24 -0.00315 -0.00095 -0.00533
Br25 0.00035 -0.00043 -0.00054
Br26 -0.00100 -0.00068 -0.00019
Br27 0.00013 0.00032 0.00034
Br28 -0.00040 -0.00012 0.00067
Br29 -0.00049 0.00214 -0.00293
Br30 -0.00545 -0.00201 -0.00296

Br12 moved by -0.00520 0.01407 0.00008
Li1 -0.00069 -0.00101 -0.00013
Li2 -0.00436 0.01037 0.00252
Li3 -0.00211 0.00016 -0.00039
Li4 -0.00091 0.00073 -0.00010
Li5 0.00029 0.00199 -0.00065
Li6 0.00085 0.00082 0.00002
Li7 -0.00116 0.00219 -0.00052
Na1 0.00071 0.00118 0.00050
Na2 0.00114 0.00046 0.00064
Na3 -0.00094 0.00173 -0.00146
Na4 -0.00040 -0.00053 -0.00072
Na5 -0.00004 -0.00101 -0.00078
Na6 0.00033 0.00058 0.00064
Na7 -0.00518 0.00835 0.00261
Na8 -0.00007 -0.00008 -0.00029
Cu1 0.00040 0.00019 0.00050
Cu2 0.00024 -0.00024 -0.00047
Cu3 0.00176 -0.00083 0.00076
Cu4 0.00011 -0.00022 0.00069
Cu5 0.00058 0.00019 0.00113
Cu6 -0.00139 0.00034 -0.00065
Cu7 -0.00045 0.00002 0.00053
Cu8 -0.00078 0.00088 -0.00038
Ga1 0.00043 -0.00195 -0.00237
Ga2 0.00000 -0.00130 -0.00134
Ga3 -0.00364 0.00316 0.00332
Ga4 0.00126 0.00041 0.00289
Ga5 -0.00057 -0.00016 0.00075
Ga6 0.00083 -0.00111 -0.00108
Ga7 0.00020 0.00025 0.00278
Br1 -0.00199 0.00343 -0.00292
Br2 -0.00106 0.00062 0.00059
Br3 -0.00632 -0.00372 0.00125
Br4 0.00129 -0.00037 0.00056
Br5 0.00237 -0.00376 0.00043
Br6 0.00058 0.00058 -0.00062
Br7 0.00157 0.00017 0.00038
Br8 0.00149 -0.00111 -0.00127
Br9 0.00108 0.00178 0.00065
Br10 -0.00005 -0.00071 0.00067
Br11 0.00254 0.00671 -0.00118
Br12 0.02440 -0.03931 -0.00276
Br13 -0.00172 -0.00159 -0.00106
Br14 0.00067 0.00075 -0.00007
Br15 -0.00390 0.00403 0.00428
Br16 0.00043 -0.00026 -0.00028
Br17 -0.00015 0.00086 -0.00017
Br18 -0.00204 -0.00056 -0.00260
Br19 0.00040 0.00360 0.00061
Br20 0.00055 -0.00123 0.00037
Br21 -0.00489 0.00128 0.00166
Br22 0.00161 0.00092 -0.00371
Br23 -0.00066 0.00048 -0.00080
Br24 0.00031 -0.00077 0.00013
Br25 0.00020 -0.00027 -0.00048
Br26 -0.00101 -0.00086 -0.00025
Br27 0.00012 0.00058 0.00066
Br28 -0.00058 0.00039 0.00064
Br29 -0.00166 0.00296 -0.00425
Br30 -0.00008 -0.00012 0.00044

Br12 moved by 0.00520 -0.01407 -0.00008
Li1 0.00003 0.00058 -0.00108
Li2 0.00560 -0.00759 -0.00167
Li3 0.00216 -0.00013 -0.00120
Li4 0.00115 0.00242 -0.00010
Li5 0.00108 -0.00323 -0.00020
Li6 0.00123 0.00115 -0.00022
Li7 0.00143 -0.00300 0.00127
Na1 -0.00044 -0.00032 0.00050
Na2 -0.00063 -0.00049 -0.00021
Na3 0.00035 -0.00143 0.00120
Na4 0.00016 0.00009 0.00025
Na5 -0.00130 0.00119 0.00009
Na6 -0.00003 0.00064 -0.00075
Na7 0.00524 -0.00968 -0.00352
Na8 0.00081 0.00030 0.00083
Cu1 0.00028 0.00051 0.00073
Cu2 0.00015 -0.00014 -0.00058
Cu3 0.00105 -0.00074 0.00042
Cu4 0.00043 -0.00034 0.00065
Cu5 -0.00010 -0.00033 0.00173
Cu6 -0.00143 0.00033 -0.00065
Cu7 -0.00066 -0.00006 0.00058
Cu8 -0.00040 0.00060 0.00014
Ga1 -0.00096 0.00152 -0.00157
Ga2 -0.00035 0.00051 0.00011
Ga3 -0.00367 0.00299 0.00061
Ga4 0.00030 -0.00082 0.00399
Ga5 0.00004 0.00177 -0.00251
Ga6 -0.00028 0.00075 0.00037
Ga7 -0.00027 0.00080 -0.00156
Br1 0.00230 -0.00288 0.00192
Br2 -0.00046 -0.00072 0.00058
Br3 -0.00105 -0.00201 -0.00108
Br4 0.00112 -0.00016 0.00114
Br5 0.00214 -0.00369 0.00112
Br6 0.00073 0.00046 -0.00070
Br7 0.00089 -0.00073 0.00044
Br8 -0.00020 -0.00273 0.00204
Br9 0.00224 0.00174 -0.00295
Br10 -0.00023 -0.00148 0.00068
Br11 0.00060 -0.00375 0.00105
Br12 -0.02246 0.04058 0.00401
Br13 -0.00107 -0.00099 -0.00028
Br14 0.00109 0.00012 -0.00007
Br15 0.00063 -0.00066 -0.00661
Br16 0.00063 -0.00054 -0.00038
Br17 0.00036 0.00042 0.00023
Br18 -0.00236 -0.00054 -0.00352
Br19 -0.00100 -0.00454 -0.00042
Br20 0.00004 -0.00129 0.00026
Br21 0.00491 0.00064 -0.00125
Br22 -0.00044 -0.00106 0.00209
Br23 -0.00097 -0.00028 -0.00070
Br24 0.00018 0.00125 0.00030
Br25 0.00005 -0.00081 -0.00124
Br26 -0.00097 -0.00046 0.00020
Br27 -0.00005 0.00046 0.00054
Br28 -0.00031 -0.00095 0.00040
Br29 0.00417 -0.00391 0.00494
Br30 -0.00151 0.00066 -0.00051

Br12 moved by -0.00155 -0.00653 0.01341
Li1 -0.00021 0.00059 -0.00063
Li2 0.00088 -0.00025 0.00194
Li3 0.00190 0.00094 0.00021
Li4 0.00057 0.00197 0.00005
Li5 -0.00053 -0.00230 0.00209
Li6 0.00144 0.00135 -0.00009
Li7 0.00198 -0.00312 0.00662
Na1 0.00002 0.00035 0.00069
Na2 -0.00010 0.00007 0.00064
Na3 0.00063 -0.00109 0.00657
Na4 -0.00021 -0.00050 -0.00025
Na5 -0.00110 0.00075 0.00014
Na6 0.00008 0.00075 -0.00071
Na7 -0.00024 -0.00087 0.00085
Na8 0.00042 -0.00026 0.00061
Cu1 0.00037 0.00039 0.00088
Cu2 0.00027 -0.00021 -0.00115
Cu3 0.00125 -0.00075 0.00023
Cu4 0.00048 -0.00023 0.00054
Cu5 0.00058 0.00000 0.00069
Cu6 -0.00129 0.00024 -0.00089
Cu7 -0.00057 -0.00017 0.00034
Cu8 -0.00060 0.00063 -0.00044
Ga1 -0.00077 0.00066 -0.00140
Ga2 -0.00042 -0.00090 -0.00091
Ga3 -0.00388 0.00327 -0.00052
Ga4 0.00165 -0.00028 0.00266
Ga5 -0.00100 0.00326 -0.00129
Ga6 0.00073 -0.00107 -0.00134
Ga7 -0.00003 0.00110 -0.00137
Br1 0.00192 -0.00226 0.00060
Br2 -0.00074 -0.00031 0.00029
Br3 -0.00600 -0.00243 0.00064
Br4 0.00117 -0.00034 0.00147
Br5 0.00211 -0.00361 0.00140
Br6 0.00079 0.00074 -0.00053
Br7 0.00103 -0.00058 0.00047
Br8 -0.00102 -0.00610 0.00438
Br9 0.00092 0.00261 0.00060
Br10 -0.00031 -0.00132 0.00033
Br11 0.00128 -0.00138 -0.00002
Br12 0.00028 0.01347 -0.03590
Br13 -0.00133 -0.00132 -0.00022
Br14 0.00102 0.00029 0.00007
Br15 -0.00410 0.00554 0.00333
Br16 0.00054 -0.00041 0.00004
Br17 0.00004 0.00039 0.00031
Br18 -0.00205 -0.00044 -0.00264
Br19 -0.00037 -0.00220 -0.00065
Br20 -0.00006 -0.00150 -0.00011
Br21 -0.00202 0.00194 0.00007
Br22 -0.00144 -0.00305 0.00453
Br23 -0.00090 -0.00021 -0.00091
Br24 0.00283 0.00163 0.00249
Br25 0.00016 -0.00068 -0.00035
Br26 -0.00090 -0.00072 0.00038
Br27 0.00006 0.00069 0.00087
Br28 -0.00023 -0.00031 0.00037
Br29 0.00408 -0.00382 0.00375
Br30 0.00092 0.00140 0.00014

Br12 moved by 0.00155 0.00653 -0.01341
Li1 -0.00046 -0.00102 -0.00056
Li2 0.00098 0.00219 -0.00136
Li3 -0.00185 -0.00091 -0.00179
Li4 -0.00032 0.00119 -0.00024
Li5 0.00203 0.00113 -0.00294
Li6 0.00065 0.00062 -0.00011
Li7 -0.00147 0.00209 -0.00525
Na1 0.00025 0.00051 0.00031
Na2 0.00061 -0.00010 -0.00021
Na3 -0.00140 0.00145 -0.00750
Na4 -0.00004 0.00006 -0.00022
Na5 -0.00024 -0.00057 -0.00082
Na6 0.00023 0.00047 0.00061
Na7 -0.00016 0.00031 -0.00142
Na8 0.00033 0.00049 -0.00006
Cu1 0.00030 0.00031 0.00035
Cu2 0.00012 -0.00017 0.00011
Cu3 0.00156 -0.00082 0.00095
Cu4 0.00006 -0.00034 0.00080
Cu5 -0.00010 -0.00014 0.00217
Cu6 -0.00153 0.00043 -0.00041
Cu7 -0.00054 0.00012 0.00078
Cu8 -0.00058 0.00084 0.00020
Ga1 0.00024 -0.00110 -0.00254
Ga2 0.00007 0.00011 -0.00033
Ga3 -0.00344 0.00288 0.00444
Ga4 -0.00008 -0.00014 0.00423
Ga5 0.00049 -0.00167 -0.00050
Ga6 -0.00018 0.00070 0.00063
Ga7 -0.00005 -0.00004 0.00256
Br1 -0.00162 0.00284 -0.00164
Br2 -0.00077 0.00020 0.00089
Br3 -0.00137 -0.00329 -0.00048
Br4 0.00124 -0.00018 0.00024
Br5 0.00239 -0.00384 0.00016
Br6 0.00052 0.00029 -0.00079
Br7 0.00143 0.00003 0.00035
Br8 0.00237 0.00236 -0.00371
Br9 0.00241 0.00089 -0.00290
Br10 0.00003 -0.00087 0.00102
Br11 0.00183 0.00423 -0.00008
Br12 0.00132 -0.01205 0.03703
Br13 -0.00146 -0.00125 -0.00113
Br14 0.00073 0.00059 -0.00021
Br15 0.00082 -0.00211 -0.00567
Br16 0.00052 -0.00039 -0.00070
Br17 0.00016 0.00089 -0.00024
Br18 -0.00235 -0.00066 -0.00348
Br19 -0.00021 0.00133 0.00084
Br20 0.00066 -0.00101 0.00074
Br21 0.00200 -0.00004 0.00036
Br22 0.00256 0.00283 -0.00604
Br23 -0.00074 0.00041 -0.00060
Br24 -0.00230 -0.00112 -0.00203
Br25 0.00010 -0.00040 -0.00137
Br26 -0.00108 -0.00060 -0.00042
Br27 0.00001 0.00034 0.00033
Br28 -0.00065 -0.00025 0.00068
Br29 -0.00156 0.00286 -0.00300
Br30 -0.00251 -0.00086 -0.00020

Br13 moved by 0.01500 0.00002 0.00000
Li1 -0.00122 -0.00039 -0.00035
Li2 0.00083 0.00095 0.00045
Li3 0.00001 0.00022 -0.00043
Li4 0.00008 0.00145 -0.00003
Li5 0.00052 -0.00052 -0.00073
Li6 0.00807 -0.00789 -0.00478
Li7 -0.00118 -0.00015 0.00028
Na1 0.00044 0.00028 0.00081
Na2 0.00168 -0.00184 0.00559
Na3 -0.00049 0.00031 -0.00025
Na4 -0.00023 -0.00008 -0.00011
Na5 -0.00048 -0.00043 -0.00088
Na6 0.01281 0.00814 -0.00404
Na7 -0.00032 -0.00013 -0.00084
Na8 0.00021 0.00004 0.00014
Cu1 0.00032 0.00033 0.00080
Cu2 0.00025 0.00038 -0.00034
Cu3 0.01631 0.01316 0.01664
Cu4 0.00006 0.00009 0.00114
Cu5 0.00021 -0.00019 0.00143
Cu6 -0.00134 0.00122 0.00062
Cu7 -0.00023 0.00016 0.00096
Cu8 -0.00108 0.00123 -0.00005
Ga1 0.00003 -0.00046 -0.00201
Ga2 -0.00009 -0.00068 -0.00080
Ga3 -0.00498 0.00292 0.00140
Ga4 0.00526 0.00314 0.00440
Ga5 -0.00065 0.00102 -0.00081
Ga6 -0.00002 -0.00124 -0.00076
Ga7 0.00325 0.00198 0.00212
Br1 0.00446 0.00146 0.00241
Br2 -0.00077 0.00026 0.00051
Br3 -0.00414 -0.00316 -0.00052
Br4 0.00301 -0.00095 0.00051
Br5 0.00259 -0.00349 0.00070
Br6 -0.00070 0.00216 -0.00077
Br7 0.00189 0.00009 0.00034
Br8 0.00100 -0.00253 0.00032
Br9 0.00167 0.00165 -0.00112
Br10 -0.00091 -0.00133 0.00037
Br11 0.00172 0.00142 0.00044
Br12 0.00126 0.00050 0.00067
Br13 -0.05676 -0.02202 -0.01799
Br14 0.00065 0.00396 0.00035
Br15 0.00156 0.00426 -0.00226
Br16 0.00072 -0.00158 -0.00176
Br17 -0.00011 0.00103 -0.00386
Br18 -0.00207 -0.00038 -0.00304
Br19 -0.00002 -0.00034 0.00026
Br20 0.00027 -0.00137 0.00021
Br21 -0.00016 0.00092 0.00049
Br22 0.00507 0.00077 -0.00173
Br23 -0.00092 0.00009 -0.00087
Br24 0.00128 -0.00117 0.00086
Br25 0.00127 -0.00001 -0.00009
Br26 0.00009 -0.00245 0.00265
Br27 0.00017 0.00041 0.00050
Br28 -0.00059 -0.00017 0.00075
Br29 0.00127 -0.00112 0.00203
Br30 -0.00083 0.00009 -0.00006

Br13 moved by -0.01500 -0.00002 0.00000
Li1 0.00056 -0.00004 -0.00086
Li2 0.00102 0.00101 0.00012
Li3 0.00006 -0.00018 -0.00117
Li4 0.00017 0.00170 -0.00017
Li5 0.00083 -0.00074 -0.00012
Li6 -0.00594 0.00954 0.00443
Li7 0.00143 -0.00067 0.00038
Na1 -0.00017 0.00057 0.00020
Na2 -0.00111 0.00182 -0.00517
Na3 -0.00011 0.00000 -0.00001
Na4 -0.00001 -0.00035 -0.00036
Na5 -0.00087 0.00061 0.00019
Na6 -0.01320 -0.00745 0.00421
Na7 -0.00005 -0.00047 0.00025
Na8 0.00054 0.00018 0.00040
Cu1 0.00036 0.00037 0.00043
Cu2 0.00014 -0.00077 -0.00072
Cu3 -0.01325 -0.01399 -0.01473
Cu4 0.00048 -0.00066 0.00020
Cu5 0.00028 0.00005 0.00144
Cu6 -0.00145 -0.00055 -0.00189
Cu7 -0.00088 -0.00021 0.00015
Cu8 -0.00009 0.00023 -0.00020
Ga1 -0.00055 0.00003 -0.00192
Ga2 -0.00026 -0.00010 -0.00044
Ga3 -0.00230 0.00323 0.00253
Ga4 -0.00365 -0.00344 0.00244
Ga5 0.00013 0.00058 -0.00095
Ga6 0.00056 0.00087 0.00005
Ga7 -0.00332 -0.00095 -0.00087
Br1 -0.00429 -0.00087 -0.00355
Br2 -0.00075 -0.00036 0.00066
Br3 -0.00323 -0.00257 0.00069
Br4 -0.00066 0.00043 0.00121
Br5 0.00190 -0.00395 0.00085
Br6 0.00199 -0.00111 -0.00055
Br7 0.00057 -0.00064 0.00048
Br8 0.00028 -0.00129 0.00044
Br9 0.00165 0.00187 -0.00118
Br10 0.00063 -0.00084 0.00103
Br11 0.00139 0.00142 -0.00055
Br12 0.00053 0.00092 0.00065
Br13 0.05416 0.01947 0.01580
Br14 0.00113 -0.00309 -0.00048
Br15 -0.00479 -0.00088 -0.00013
Br16 0.00038 0.00074 0.00108
Br17 0.00033 0.00025 0.00393
Br18 -0.00233 -0.00072 -0.00308
Br19 -0.00056 -0.00053 -0.00007
Br20 0.00033 -0.00114 0.00042
Br21 0.00016 0.00098 -0.00008
Br22 -0.00374 -0.00089 0.00005
Br23 -0.00072 0.00012 -0.00064
Br24 -0.00077 0.00168 -0.00040
Br25 -0.00104 -0.00109 -0.00163
Br26 -0.00206 0.00110 -0.00266
Br27 -0.00010 0.00063 0.00071
Br28 -0.00030 -0.00039 0.00029
Br29 0.00131 0.00011 -0.00125
Br30 -0.00079 0.00044 -0.00002

Br13 moved by -0.00520 0.01407 0.00008
Li1 -0.00015 -0.00032 -0.00068
Li2 0.00084 0.00074 0.00081
Li3 0.00021 0.00058 -0.00087
Li4 0.00035 0.00121 -0.00041
Li5 0.00072 -0.00071 -0.00001
Li6 -0.00705 0.01415 0.00697
Li7 0.00064 0.00034 0.00054
Na1 0.00009 0.00041 0.00075
Na2 -0.00265 0.00401 -0.01035
Na3 0.00006 0.00005 0.00042
Na4 0.00022 -0.00063 -0.00068
Na5 -0.00114 -0.00004 -0.00093
Na6 0.00266 0.00217 -0.00058
Na7 -0.00017 -0.00021 -0.00040
Na8 0.00054 -0.00103 0.00014
Cu1 0.00054 -0.00020 0.00058
Cu2 0.00021 -0.00041 -0.00062
Cu3 0.01206 0.00795 0.01259
Cu4 0.00068 0.00029 -0.00005
Cu5 0.00011 -0.00021 0.00148
Cu6 -0.00187 0.00082 -0.00091
Cu7 -0.00072 -0.00090 0.00132
Cu8 -0.00073 0.00056 -0.00030
Ga1 -0.00041 -0.00037 -0.00226
Ga2 -0.00050 -0.00040 -0.00119
Ga3 -0.00273 0.00412 0.00256
Ga4 0.00408 0.00152 0.00409
Ga5 -0.00010 0.00092 -0.00105
Ga6 -0.00036 -0.00152 -0.00067
Ga7 -0.00017 0.00316 0.00058
Br1 0.00024 -0.00030 -0.00047
Br2 -0.00065 0.00005 0.00086
Br3 -0.00349 -0.00282 -0.00054
Br4 -0.00016 -0.00046 0.00107
Br5 0.00237 -0.00388 0.00061
Br6 0.00006 0.00104 -0.00054
Br7 0.00094 -0.00037 0.00068
Br8 0.00059 -0.00193 0.00041
Br9 0.00175 0.00215 -0.00120
Br10 -0.00062 -0.00044 0.00393
Br11 0.00156 0.00169 -0.00011
Br12 0.00085 0.00051 0.00050
Br13 -0.00213 -0.05215 -0.01180
Br14 0.00299 0.00820 0.00092
Br15 0.00092 0.00409 -0.00213
Br16 -0.00178 0.00556 0.00587
Br17 0.00029 -0.00035 -0.00053
Br18 -0.00198 -0.00047 -0.00303
Br19 -0.00048 -0.00034 0.00030
Br20 0.00032 -0.00102 0.00031
Br21 0.00001 0.00078 -0.00001
Br22 -0.00156 -0.00113 -0.00074
Br23 -0.00155 0.00086 -0.00041
Br24 -0.00097 0.00165 -0.00064
Br25 0.00083 0.00037 -0.00005
Br26 -0.00391 0.00200 -0.00521
Br27 -0.00003 0.00112 0.00054
Br28 -0.00031 -0.00016 0.00062
Br29 0.00130 -0.00061 -0.00003
Br30 -0.00070 0.00034 -0.00018

Br13 moved by 0.00520 -0.01407 -0.00008
Li1 -0.00052 -0.00012 -0.00052
Li2 0.00100 0.00123 -0.00023
Li3 -0.00015 -0.00054 -0.00072
Li4 -0.00010 0.00194 0.00022
Li5 0.00063 -0.00054 -0.00084
Li6 0.00977 -0.01310 -0.00779
Li7 -0.00038 -0.00114 0.00012
Na1 0.00018 0.00044 0.00025
Na2 0.00316 -0.00408 0.01059
Na3 -0.00066 0.00027 -0.00069
Na4 -0.00046 0.00019 0.00020
Na5 -0.00020 0.00021 0.00024
Na6 -0.00231 -0.00089 0.00046
Na7 -0.00020 -0.00039 -0.00020
Na8 0.00021 0.00124 0.00041
Cu1 0.00014 0.00090 0.00065
Cu2 0.00017 0.00003 -0.00044
Cu3 -0.00886 -0.00943 -0.01110
Cu4 -0.00013 -0.00085 0.00138
Cu5 0.00038 0.00007 0.00139
Cu6 -0.00094 -0.00016 -0.00040
Cu7 -0.00039 0.00085 -0.00021
Cu8 -0.00045 0.00092 0.00005
Ga1 -0.00012 -0.00006 -0.00167
Ga2 0.00016 -0.00038 -0.00004
Ga3 -0.00458 0.00203 0.00137
Ga4 -0.00249 -0.00193 0.00276
Ga5 -0.00042 0.00068 -0.00071
Ga6 0.00092 0.00116 -0.00004
Ga7 0.00009 -0.00214 0.00059
Br1 0.00004 0.00092 -0.00057
Br2 -0.00086 -0.00015 0.00031
Br3 -0.00387 -0.00290 0.00071
Br4 0.00255 -0.00008 0.00064
Br5 0.00214 -0.00357 0.00094
Br6 0.00125 -0.00003 -0.00077
Br7 0.00151 -0.00018 0.00014
Br8 0.00069 -0.00189 0.00036
Br9 0.00159 0.00137 -0.00109
Br10 0.00034 -0.00175 -0.00259
Br11 0.00155 0.00116 -0.00002
Br12 0.00094 0.00091 0.00082
Br13 -0.00171 0.05053 0.01090
Br14 -0.00131 -0.00752 -0.00109
Br15 -0.00417 -0.00072 -0.00025
Br16 0.00281 -0.00625 -0.00637
Br17 -0.00008 0.00164 0.00055
Br18 -0.00242 -0.00062 -0.00309
Br19 -0.00009 -0.00053 -0.00010
Br20 0.00028 -0.00149 0.00032
Br21 -0.00001 0.00112 0.00043
Br22 0.00275 0.00100 -0.00090
Br23 -0.00008 -0.00067 -0.00110
Br24 0.00145 -0.00112 0.00108
Br25 -0.00058 -0.00146 -0.00168
Br26 0.00201 -0.00343 0.00531
Br27 0.00010 -0.00009 0.00066
Br28 -0.00059 -0.00040 0.00042
Br29 0.00127 -0.00039 0.00077
Br30 -0.00092 0.00019 0.00010

Br13 moved by -0.00155 -0.00653 0.01341
Li1 -0.00049 -0.00067 -0.00051
Li2 0.00106 0.00146 -0.00063
Li3 0.00068 0.00001 -0.00129
Li4 0.00050 0.00095 -0.00032
Li5 0.00062 -0.00036 -0.00081
Li6 0.00061 0.00139 0.00144
Li7 0.00005 -0.00028 0.00043
Na1 0.00026 0.00109 -0.00021
Na2 0.00664 -0.00794 0.02145
Na3 -0.00056 0.00051 -0.00061
Na4 0.00000 -0.00038 -0.00041
Na5 -0.00093 -0.00054 -0.00034
Na6 -0.00953 -0.00498 0.00333
Na7 -0.00028 -0.00036 -0.00064
Na8 0.00033 0.00056 0.00033
Cu1 0.00033 0.00042 0.00043
Cu2 0.00028 -0.00027 0.00006
Cu3 0.00633 0.00505 0.00486
Cu4 0.00041 -0.00096 0.00036
Cu5 0.00027 0.00002 0.00155
Cu6 -0.00157 0.00051 0.00030
Cu7 -0.00021 0.00047 0.00062
Cu8 -0.00043 0.00068 0.00004
Ga1 -0.00035 -0.00090 -0.00269
Ga2 -0.00029 -0.00018 -0.00150
Ga3 -0.00405 0.00287 0.00331
Ga4 -0.00098 -0.00086 0.00471
Ga5 -0.00053 0.00080 -0.00119
Ga6 0.00050 0.00053 0.00013
Ga7 0.00054 0.00055 0.00211
Br1 0.00192 0.00119 0.00019
Br2 -0.00069 0.00003 0.00103
Br3 -0.00503 -0.00424 0.00072
Br4 0.00113 0.00011 0.00062
Br5 0.00228 -0.00391 0.00052
Br6 0.00118 -0.00006 -0.00076
Br7 0.00150 0.00024 0.00070
Br8 0.00090 -0.00243 0.00050
Br9 0.00179 0.00169 -0.00108
Br10 -0.00117 0.00158 0.00522
Br11 0.00172 0.00143 0.00069
Br12 0.00094 0.00052 0.00105
Br13 -0.00134 0.01178 -0.05450
Br14 0.00036 -0.00180 -0.00145
Br15 -0.00333 0.00005 -0.00076
Br16 0.00008 0.00174 0.00076
Br17 -0.00065 0.00016 0.00762
Br18 -0.00232 -0.00094 -0.00299
Br19 -0.00051 0.00000 0.00055
Br20 0.00023 -0.00130 0.00077
Br21 0.00013 0.00080 0.00074
Br22 -0.00112 -0.00010 -0.00152
Br23 -0.00088 0.00027 -0.00084
Br24 0.00111 -0.00083 0.00032
Br25 0.00009 -0.00064 -0.00121
Br26 0.00185 -0.00349 0.00376
Br27 -0.00004 0.00037 0.00043
Br28 -0.00013 0.00006 0.00074
Br29 0.00178 -0.00150 0.00345
Br30 -0.00102 0.00001 0.00035

Br13 moved by 0.00155 0.00653 -0.01341
Li1 -0.00018 0.00023 -0.00069
Li2 0.00077 0.00051 0.00120
Li3 -0.00062 0.00003 -0.00030
Li4 -0.00025 0.00220 0.00012
Li5 0.00072 -0.00090 -0.00004
Li6 0.00141 0.00065 -0.00159
Li7 0.00021 -0.00054 0.00022
Na1 0.00002 -0.00023 0.00122
Na2 -0.00663 0.00837 -0.02231
Na3 -0.00004 -0.00019 0.00034
Na4 -0.00025 -0.00006 -0.00006
Na5 -0.00041 0.00072 -0.00035
Na6 0.00952 0.00607 -0.00345
Na7 -0.00009 -0.00025 0.00005
Na8 0.00042 -0.00035 0.00021
Cu1 0.00035 0.00028 0.00080
Cu2 0.00012 -0.00012 -0.00111
Cu3 -0.00354 -0.00650 -0.00381
Cu4 0.00013 0.00038 0.00098
Cu5 0.00022 -0.00016 0.00132
Cu6 -0.00124 0.00015 -0.00160
Cu7 -0.00090 -0.00052 0.00051
Cu8 -0.00074 0.00079 -0.00029
Ga1 -0.00018 0.00046 -0.00125
Ga2 -0.00006 -0.00060 0.00028
Ga3 -0.00325 0.00328 0.00063
Ga4 0.00250 0.00043 0.00216
Ga5 0.00000 0.00080 -0.00057
Ga6 0.00005 -0.00090 -0.00084
Ga7 -0.00059 0.00048 -0.00084
Br1 -0.00166 -0.00058 -0.00125
Br2 -0.00082 -0.00013 0.00015
Br3 -0.00229 -0.00143 -0.00056
Br4 0.00128 -0.00064 0.00108
Br5 0.00223 -0.00355 0.00104
Br6 0.00013 0.00108 -0.00054
Br7 0.00096 -0.00079 0.00012
Br8 0.00039 -0.00140 0.00027
Br9 0.00154 0.00182 -0.00122
Br10 0.00091 -0.00382 -0.00394
Br11 0.00139 0.00141 -0.00080
Br12 0.00085 0.00089 0.00028
Br13 -0.00064 -0.01469 0.05419
Br14 0.00139 0.00270 0.00131
Br15 0.00006 0.00330 -0.00161
Br16 0.00099 -0.00255 -0.00143
Br17 0.00078 0.00109 -0.00727
Br18 -0.00208 -0.00015 -0.00314
Br19 -0.00007 -0.00087 -0.00036
Br20 0.00037 -0.00121 -0.00013
Br21 -0.00014 0.00110 -0.00033
Br22 0.00231 -0.00005 -0.00011
Br23 -0.00076 -0.00006 -0.00067
Br24 -0.00061 0.00134 0.00016
Br25 0.00017 -0.00044 -0.00052
Br26 -0.00373 0.00207 -0.00372
Br27 0.00011 0.00067 0.00077
Br28 -0.00076 -0.00062 0.00030
Br29 0.00080 0.00048 -0.00265
Br30 -0.00059 0.00051 -0.00043

Br14 moved by 0.01500 0.00002 0.00000
Li1 -0.00173 -0.00089 -0.00076
Li2 0.00092 0.00099 0.00009
Li3 -0.00021 -0.00019 -0.00079
Li4 0.00009 0.00159 0.00076
Li5 0.00074 -0.00049 -0.00034
Li6 0.00521 0.00247 -0.00092
Li7 -0.00011 -0.00005 0.00058
Na1 0.00024 0.00055 0.00059
Na2 0.00065 0.00003 0.00030
Na3 -0.00066 0.00047 -0.00050
Na4 -0.00045 -0.00027 -0.00057
Na5 0.00044 -0.00097 0.00346
Na6 0.00258 -0.00193 -0.00129
Na7 -0.00027 -0.00032 -0.00052
Na8 0.00544 -0.00541 -0.00164
Cu1 -0.00066 0.00156 0.00098
Cu2 -0.00006 0.00023 -0.00033
Cu3 0.00119 -0.00088 0.00055
Cu4 0.00014 -0.00023 0.00052
Cu5 0.00000 0.00026 0.00205
Cu6 -0.00164 0.00019 -0.00061
Cu7 0.00094 -0.00183 0.01262
Cu8 0.00000 0.00118 0.00002
Ga1 -0.00044 -0.00009 -0.00240
Ga2 0.00026 -0.00068 -0.00002
Ga3 -0.00440 0.00337 0.00214
Ga4 0.00066 -0.00090 0.00340
Ga5 -0.00031 0.00088 -0.00063
Ga6 -0.00003 -0.00161 -0.00193
Ga7 0.00083 -0.00102 -0.00008
Br1 0.00173 -0.00212 0.00080
Br2 0.00100 0.00014 0.00172
Br3 -0.00364 -0.00273 0.00019
Br4 0.00124 -0.00053 0.00074
Br5 0.00335 -0.00419 0.00039
Br6 0.00280 0.00133 0.00103
Br7 0.00119 -0.00034 0.00042
Br8 0.00072 -0.00203 0.00032
Br9 0.00235 0.00184 -0.00177
Br10 -0.00001 0.00002 -0.00089
Br11 0.00130 0.00133 -0.00082
Br12 0.00102 0.00053 0.00075
Br13 -0.00164 0.00090 -0.00021
Br14 -0.03189 0.00948 -0.01527
Br15 -0.00145 0.00224 -0.00130
Br16 0.00082 -0.00053 -0.00010
Br17 -0.00005 0.00066 0.00006
Br18 -0.00122 -0.00041 -0.00430
Br19 0.00007 -0.00025 -0.00015
Br20 0.00048 -0.00158 0.00011
Br21 -0.00015 0.00089 0.00014
Br22 0.00099 0.00018 -0.00081
Br23 0.00690 -0.00049 -0.00353
Br24 0.00037 -0.00007 0.00013
Br25 -0.00043 0.00105 -0.00163
Br26 0.00296 0.00317 0.00457
Br27 0.00182 -0.00431 0.00332
Br28 -0.00037 -0.00017 0.00061
Br29 0.00122 -0.00033 0.00072
Br30 -0.00089 0.00030 -0.00005

Br14 moved by -0.01500 -0.00002 0.00000
Li1 0.00106 0.00044 -0.00044
Li2 0.00092 0.00098 0.00049
Li3 0.00028 0.00023 -0.00080
Li4 0.00016 0.00156 -0.00095
Li5 0.00061 -0.00076 -0.00050
Li6 -0.00277 -0.00018 0.00063
Li7 0.00036 -0.00076 0.00008
Na1 0.00003 0.00030 0.00042
Na2 -0.00014 -0.00005 0.00013
Na3 0.00006 -0.00015 0.00023
Na4 0.00021 -0.00017 0.00011
Na5 -0.00176 0.00115 -0.00416
Na6 -0.00234 0.00328 0.00127
Na7 -0.00010 -0.00029 -0.00008
Na8 -0.00456 0.00534 0.00208
Cu1 0.00133 -0.00085 0.00025
Cu2 0.00045 -0.00062 -0.00072
Cu3 0.00162 -0.00069 0.00064
Cu4 0.00040 -0.00034 0.00082
Cu5 0.00046 -0.00041 0.00081
Cu6 -0.00117 0.00048 -0.00070
Cu7 -0.00218 0.00173 -0.01118
Cu8 -0.00118 0.00029 -0.00026
Ga1 -0.00009 -0.00035 -0.00153
Ga2 -0.00061 -0.00011 -0.00121
Ga3 -0.00290 0.00278 0.00179
Ga4 0.00089 0.00050 0.00349
Ga5 -0.00022 0.00073 -0.00116
Ga6 0.00056 0.00125 0.00127
Ga7 -0.00090 0.00207 0.00128
Br1 -0.00149 0.00278 -0.00188
Br2 -0.00254 -0.00025 -0.00059
Br3 -0.00373 -0.00299 -0.00002
Br4 0.00116 0.00000 0.00097
Br5 0.00113 -0.00325 0.00118
Br6 -0.00151 -0.00030 -0.00236
Br7 0.00127 -0.00022 0.00041
Br8 0.00056 -0.00179 0.00045
Br9 0.00097 0.00168 -0.00051
Br10 -0.00028 -0.00223 0.00226
Br11 0.00181 0.00152 0.00073
Br12 0.00078 0.00089 0.00058
Br13 -0.00117 -0.00353 -0.00115
Br14 0.03318 -0.00869 0.01498
Br15 -0.00179 0.00113 -0.00108
Br16 0.00024 -0.00027 -0.00056
Br17 0.00025 0.00062 0.00000
Br18 -0.00313 -0.00067 -0.00188
Br19 -0.00065 -0.00062 0.00035
Br20 0.00012 -0.00094 0.00051
Br21 0.00015 0.00101 0.00027
Br22 0.00019 -0.00032 -0.00082
Br23 -0.00834 0.00068 0.00195
Br24 0.00015 0.00056 0.00034
Br25 0.00070 -0.00217 -0.00007
Br26 -0.00491 -0.00446 -0.00458
Br27 -0.00177 0.00532 -0.00212
Br28 -0.00052 -0.00038 0.00044
Br29 0.00135 -0.00068 0.00006
Br30 -0.00072 0.00023 -0.00003

Br14 moved by -0.00520 0.01407 0.00008
Li1 0.00064 0.00044 -0.00057
Li2 0.00073 0.00081 -0.00001
Li3 -0.00021 -0.00025 -0.00075
Li4 0.00006 0.00203 -0.00039
Li5 0.00070 -0.00085 -0.00052
Li6 0.00069 0.00355 -0.00034
Li7 0.00047 -0.00131 -0.00002
Na1 0.00015 0.00042 0.00047
Na2 0.00020 -0.00075 0.00063
Na3 -0.00035 0.00019 -0.00011
Na4 0.00014 -0.00030 0.00040
Na5 -0.00187 0.00127 -0.00454
Na6 -0.00336 0.00633 0.00258
Na7 -0.00006 -0.00041 0.00029
Na8 -0.00670 0.00896 0.00316
Cu1 0.00068 0.00015 0.00037
Cu2 0.00057 -0.00113 -0.00077
Cu3 0.00062 -0.00187 -0.00048
Cu4 0.00032 -0.00046 0.00073
Cu5 -0.00004 0.00048 0.00156
Cu6 -0.00159 0.00031 -0.00071
Cu7 -0.00306 0.00017 -0.00810
Cu8 -0.00099 -0.00014 -0.00013
Ga1 -0.00018 -0.00007 -0.00195
Ga2 -0.00016 -0.00044 -0.00008
Ga3 -0.00369 0.00272 0.00168
Ga4 -0.00020 -0.00143 0.00373
Ga5 -0.00021 0.00093 -0.00168
Ga6 0.00015 0.00066 -0.00056
Ga7 -0.00054 0.00073 0.00013
Br1 -0.00253 0.00341 -0.00247
Br2 -0.00116 -0.00029 0.00049
Br3 -0.00351 -0.00258 0.00011
Br4 0.00126 0.00038 0.00099
Br5 0.00141 -0.00379 0.00116
Br6 0.00086 0.00110 -0.00018
Br7 0.00127 -0.00022 0.00028
Br8 0.00062 -0.00186 0.00051
Br9 0.00160 0.00165 -0.00128
Br10 0.00106 -0.00035 -0.00101
Br11 0.00161 0.00154 0.00213
Br12 0.00078 0.00106 0.00061
Br13 0.00203 0.00711 0.00162
Br14 0.02050 -0.03687 0.01226
Br15 0.00095 0.00442 -0.00177
Br16 -0.00011 0.00033 -0.00019
Br17 0.00031 0.00071 0.00019
Br18 -0.00234 -0.00157 -0.00410
Br19 -0.00038 -0.00067 0.00004
Br20 0.00016 -0.00116 0.00046
Br21 0.00009 0.00114 0.00001
Br22 0.00054 0.00001 -0.00050
Br23 -0.00412 -0.00071 0.00032
Br24 0.00009 0.00101 0.00043
Br25 0.00024 -0.00019 -0.00093
Br26 -0.00072 -0.00099 -0.00040
Br27 -0.00370 0.00736 -0.00347
Br28 -0.00052 -0.00044 0.00034
Br29 0.00141 -0.00055 0.00053
Br30 -0.00069 0.00029 -0.00027

Br14 moved by 0.00520 -0.01407 -0.00008
Li1 -0.00130 -0.00087 -0.00063
Li2 0.00111 0.00116 0.00059
Li3 0.00027 0.00030 -0.00084
Li4 0.00019 0.00112 0.00020
Li5 0.00064 -0.00041 -0.00033
Li6 0.00145 -0.00156 0.00013
Li7 -0.00021 0.00050 0.00067
Na1 0.00012 0.00044 0.00054
Na2 0.00031 0.00073 -0.00020
Na3 -0.00025 0.00013 -0.00015
Na4 -0.00039 -0.00014 -0.00087
Na5 0.00053 -0.00115 0.00383
Na6 0.00337 -0.00470 -0.00239
Na7 -0.00031 -0.00019 -0.00088
Na8 0.00799 -0.00940 -0.00287
Cu1 0.00000 0.00054 0.00085
Cu2 -0.00018 0.00076 -0.00029
Cu3 0.00218 0.00029 0.00164
Cu4 0.00022 -0.00010 0.00062
Cu5 0.00052 -0.00063 0.00130
Cu6 -0.00123 0.00036 -0.00060
Cu7 0.00192 -0.00009 0.00926
Cu8 -0.00018 0.00161 -0.00012
Ga1 -0.00034 -0.00036 -0.00199
Ga2 -0.00019 -0.00035 -0.00115
Ga3 -0.00362 0.00344 0.00226
Ga4 0.00178 0.00102 0.00315
Ga5 -0.00031 0.00068 -0.00009
Ga6 0.00040 -0.00103 -0.00016
Ga7 0.00046 0.00034 0.00106
Br1 0.00273 -0.00272 0.00136
Br2 -0.00036 0.00019 0.00069
Br3 -0.00386 -0.00314 0.00007
Br4 0.00114 -0.00091 0.00072
Br5 0.00309 -0.00366 0.00040
Br6 0.00044 -0.00006 -0.00113
Br7 0.00119 -0.00033 0.00055
Br8 0.00066 -0.00196 0.00026
Br9 0.00173 0.00187 -0.00101
Br10 -0.00133 -0.00184 0.00236
Br11 0.00149 0.00130 -0.00225
Br12 0.00101 0.00036 0.00071
Br13 -0.00473 -0.00950 -0.00292
Br14 -0.01906 0.03774 -0.01240
Br15 -0.00425 -0.00113 -0.00061
Br16 0.00117 -0.00114 -0.00046
Br17 -0.00010 0.00056 -0.00012
Br18 -0.00204 0.00050 -0.00207
Br19 -0.00019 -0.00020 0.00015
Br20 0.00044 -0.00135 0.00017
Br21 -0.00009 0.00076 0.00040
Br22 0.00064 -0.00015 -0.00113
Br23 0.00249 0.00093 -0.00183
Br24 0.00043 -0.00052 0.00004
Br25 0.00001 -0.00089 -0.00079
Br26 -0.00129 -0.00036 0.00031
Br27 0.00383 -0.00642 0.00475
Br28 -0.00037 -0.00011 0.00070
Br29 0.00117 -0.00046 0.00024
Br30 -0.00093 0.00024 0.00019

Br14 moved by -0.00155 -0.00653 0.01341
Li1 -0.00049 -0.00007 -0.00030
Li2 0.00072 0.00055 0.00036
Li3 0.00068 0.00076 -0.00092
Li4 0.00072 0.00120 -0.00077
Li5 0.00092 -0.00110 -0.00050
Li6 0.00094 0.00016 0.00232
Li7 -0.00008 0.00036 0.00070
Na1 -0.00005 0.00006 -0.00003
Na2 0.00014 0.00096 0.00009
Na3 -0.00036 0.00014 -0.00068
Na4 -0.00028 0.00001 -0.00106
Na5 0.00246 -0.00288 0.01191
Na6 -0.00069 0.00152 0.00160
Na7 -0.00016 0.00001 -0.00098
Na8 0.00134 -0.00156 0.00090
Cu1 0.00031 -0.00066 0.00075
Cu2 -0.00023 0.00067 -0.00008
Cu3 0.00180 -0.00004 0.00126
Cu4 0.00021 -0.00032 0.00033
Cu5 0.00166 -0.00070 0.00138
Cu6 -0.00141 0.00066 -0.00087
Cu7 0.01161 -0.00311 0.02933
Cu8 -0.00021 0.00149 0.00006
Ga1 -0.00038 -0.00032 -0.00293
Ga2 -0.00084 0.00124 -0.00288
Ga3 -0.00361 0.00277 0.00260
Ga4 0.00083 0.00059 0.00364
Ga5 -0.00018 0.00078 -0.00262
Ga6 0.00015 0.00009 0.00208
Ga7 0.00058 -0.00093 0.00020
Br1 0.00234 -0.00244 0.00028
Br2 0.00027 0.00034 0.00185
Br3 -0.00379 -0.00314 -0.00016
Br4 0.00122 -0.00072 0.00057
Br5 0.00193 -0.00334 0.00043
Br6 -0.00106 -0.00038 -0.00210
Br7 0.00125 -0.00038 0.00087
Br8 0.00055 -0.00148 0.00085
Br9 0.00142 0.00171 -0.00067
Br10 -0.00257 -0.00448 0.00490
Br11 0.00129 0.00264 0.00339
Br12 0.00097 0.00061 0.00082
Br13 -0.00253 -0.00464 -0.00264
Br14 -0.01376 0.02252 -0.07222
Br15 -0.00219 0.00096 -0.00150
Br16 0.00126 -0.00108 -0.00023
Br17 0.00021 0.00083 0.00013
Br18 -0.00686 -0.00273 0.00893
Br19 -0.00048 -0.00036 0.00055
Br20 0.00031 -0.00084 0.00055
Br21 -0.00029 0.00075 0.00139
Br22 0.00052 -0.00033 -0.00140
Br23 -0.00392 0.00074 -0.00037
Br24 0.00020 -0.00006 -0.00011
Br25 0.00033 -0.00150 -0.00036
Br26 0.00271 0.00223 0.00404
Br27 0.00447 -0.00710 0.00456
Br28 -0.00035 -0.00030 0.00104
Br29 0.00130 -0.00034 0.00108
Br30 -0.00088 0.00001 0.00053

Br14 moved by 0.00155 0.00653 -0.01341
Li1 -0.00017 -0.00036 -0.00091
Li2 0.00113 0.00142 0.00021
Li3 -0.00062 -0.00073 -0.00067
Li4 -0.00048 0.00196 0.00058
Li5 0.00042 -0.00015 -0.00035
Li6 0.00127 0.00191 -0.00255
Li7 0.00034 -0.00118 -0.00004
Na1 0.00032 0.00079 0.00104
Na2 0.00037 -0.00099 0.00033
Na3 -0.00024 0.00017 0.00042
Na4 0.00004 -0.00045 0.00059
Na5 -0.00411 0.00323 -0.01349
Na6 0.00100 -0.00031 -0.00174
Na7 -0.00021 -0.00062 0.00039
Na8 -0.00063 0.00184 -0.00036
Cu1 0.00037 0.00136 0.00048
Cu2 0.00063 -0.00106 -0.00098
Cu3 0.00100 -0.00153 -0.00008
Cu4 0.00033 -0.00024 0.00101
Cu5 -0.00117 0.00054 0.00148
Cu6 -0.00141 0.00001 -0.00042
Cu7 -0.01151 0.00285 -0.02570
Cu8 -0.00098 -0.00002 -0.00031
Ga1 -0.00014 -0.00011 -0.00101
Ga2 0.00049 -0.00202 0.00167
Ga3 -0.00369 0.00338 0.00133
Ga4 0.00073 -0.00099 0.00323
Ga5 -0.00034 0.00082 0.00087
Ga6 0.00036 -0.00048 -0.00276
Ga7 -0.00066 0.00201 0.00101
Br1 -0.00212 0.00310 -0.00134
Br2 -0.00180 -0.00045 -0.00067
Br3 -0.00358 -0.00258 0.00034
Br4 0.00119 0.00018 0.00113
Br5 0.00257 -0.00411 0.00112
Br6 0.00234 0.00140 0.00077
Br7 0.00121 -0.00017 -0.00005
Br8 0.00074 -0.00235 -0.00009
Br9 0.00191 0.00181 -0.00162
Br10 0.00236 0.00238 -0.00365
Br11 0.00182 0.00018 -0.00355
Br12 0.00082 0.00081 0.00050
Br13 -0.00026 0.00204 0.00131
Br14 0.01453 -0.02164 0.07025
Br15 -0.00106 0.00241 -0.00088
Br16 -0.00019 0.00027 -0.00042
Br17 0.00000 0.00044 -0.00007
Br18 0.00232 0.00163 -0.01477
Br19 -0.00009 -0.00051 -0.00036
Br20 0.00029 -0.00167 0.00008
Br21 0.00028 0.00115 -0.00097
Br22 0.00066 0.00019 -0.00023
Br23 0.00228 -0.00054 -0.00112
Br24 0.00031 0.00056 0.00059
Br25 -0.00007 0.00040 -0.00136
Br26 -0.00465 -0.00354 -0.00408
Br27 -0.00430 0.00799 -0.00331
Br28 -0.00054 -0.00026 0.00000
Br29 0.00127 -0.00067 -0.00031
Br30 -0.00073 0.00053 -0.00062

Br15 moved by 0.01500 0.00002 0.00000
Li1 -0.00042 -0.00014 -0.00079
Li2 0.00432 0.00060 0.00688
Li3 0.00077 -0.00019 -0.00100
Li4 -0.00014 0.00134 -0.00012
Li5 -0.00002 -0.00066 0.00049
Li6 0.00111 0.00021 -0.00030
Li7 -0.00105 0.00329 0.00100
Na1 0.00004 0.00054 0.00040
Na2 -0.00093 0.00036 0.00013
Na3 -0.00019 0.00010 0.00048
Na4 -0.00061 -0.00001 -0.00057
Na5 -0.00047 -0.00031 -0.00010
Na6 -0.00020 0.00060 -0.00019
Na7 -0.00043 0.00012 0.00002
Na8 -0.00006 -0.00027 0.00016
Cu1 -0.00020 0.00068 0.00047
Cu2 -0.00026 0.00009 -0.00147
Cu3 -0.00078 -0.00221 0.00369
Cu4 0.00008 -0.00033 0.00090
Cu5 0.00021 0.00066 0.00223
Cu6 -0.00127 0.00081 -0.00015
Cu7 -0.00038 -0.00079 -0.00020
Cu8 -0.00176 0.00145 -0.00382
Ga1 -0.00016 -0.00005 -0.00188
Ga2 -0.00009 -0.00069 -0.00056
Ga3 -0.00238 0.00387 0.00138
Ga4 0.01454 0.00733 -0.00285
Ga5 0.00019 0.00080 0.00106
Ga6 0.00624 -0.00364 -0.00355
Ga7 0.00044 -0.00128 0.00242
Br1 0.00029 -0.00012 -0.00045
Br2 -0.00057 -0.00079 0.00102
Br3 0.00170 0.00143 0.00333
Br4 0.00165 -0.00284 0.00219
Br5 0.00238 -0.00445 0.00104
Br6 0.00355 -0.00053 -0.00237
Br7 0.00135 -0.00043 0.00042
Br8 0.00068 -0.00181 0.00004
Br9 0.00219 0.00168 -0.00186
Br10 -0.00006 -0.00060 0.00080
Br11 0.00213 0.00290 -0.00412
Br12 0.00112 -0.00158 -0.00316
Br13 0.00177 0.00259 -0.00031
Br14 0.00104 0.00327 0.00070
Br15 -0.04106 -0.00590 0.00268
Br16 0.00178 -0.00054 -0.00140
Br17 0.00082 0.00082 -0.00040
Br18 -0.00339 -0.00095 -0.00416
Br19 -0.00025 -0.00068 0.00002
Br20 0.00070 -0.00127 0.00013
Br21 0.00056 0.00088 0.00007
Br22 -0.00008 -0.00072 -0.00046
Br23 -0.00035 0.00022 -0.00079
Br24 0.00733 -0.00245 -0.00046
Br25 -0.00214 -0.00181 -0.00081
Br26 -0.00104 0.00003 0.00015
Br27 0.00253 0.00168 0.00338
Br28 -0.00068 -0.00038 0.00055
Br29 0.00105 -0.00032 -0.00010
Br30 -0.00118 0.00041 0.00010

Br15 moved by -0.01500 -0.00002 0.00000
Li1 -0.00025 -0.00030 -0.00041
Li2 -0.00243 0.00137 -0.00636
Li3 -0.00071 0.00023 -0.00059
Li4 0.00039 0.00181 -0.00007
Li5 0.00137 -0.00059 -0.00133
Li6 0.00097 0.00176 0.00011
Li7 0.00133 -0.00410 -0.00033
Na1 0.00023 0.00032 0.00061
Na2 0.00144 -0.00037 0.00031
Na3 -0.00041 0.00021 -0.00075
Na4 0.00037 -0.00042 0.00009
Na5 -0.00087 0.00050 -0.00059
Na6 0.00050 0.00062 0.00009
Na7 0.00007 -0.00073 -0.00061
Na8 0.00100 0.00061 0.00036
Cu1 0.00087 0.00002 0.00076
Cu2 0.00067 -0.00047 0.00040
Cu3 0.00359 0.00066 -0.00255
Cu4 0.00046 -0.00024 0.00044
Cu5 0.00028 -0.00080 0.00064
Cu6 -0.00155 -0.00014 -0.00116
Cu7 -0.00072 0.00074 0.00132
Cu8 0.00057 0.00003 0.00355
Ga1 -0.00037 -0.00038 -0.00207
Ga2 -0.00026 -0.00009 -0.00067
Ga3 -0.00493 0.00229 0.00256
Ga4 -0.01400 -0.00842 0.01010
Ga5 -0.00071 0.00081 -0.00284
Ga6 -0.00577 0.00342 0.00299
Ga7 -0.00052 0.00234 -0.00123
Br1 -0.00003 0.00073 -0.00061
Br2 -0.00095 0.00069 0.00015
Br3 -0.00920 -0.00727 -0.00327
Br4 0.00076 0.00227 -0.00047
Br5 0.00212 -0.00302 0.00051
Br6 -0.00243 0.00159 0.00112
Br7 0.00111 -0.00013 0.00041
Br8 0.00060 -0.00202 0.00073
Br9 0.00114 0.00185 -0.00044
Br10 -0.00022 -0.00159 0.00055
Br11 0.00096 -0.00007 0.00399
Br12 0.00064 0.00301 0.00450
Br13 -0.00458 -0.00520 -0.00104
Br14 0.00070 -0.00240 -0.00084
Br15 0.03872 0.00980 -0.00537
Br16 -0.00073 -0.00026 0.00076
Br17 -0.00061 0.00046 0.00047
Br18 -0.00102 -0.00015 -0.00197
Br19 -0.00033 -0.00019 0.00018
Br20 -0.00010 -0.00124 0.00051
Br21 -0.00057 0.00102 0.00034
Br22 0.00127 0.00059 -0.00118
Br23 -0.00128 -0.00001 -0.00072
Br24 -0.00660 0.00286 0.00090
Br25 0.00241 0.00073 -0.00095
Br26 -0.00095 -0.00136 -0.00019
Br27 -0.00241 -0.00061 -0.00212
Br28 -0.00021 -0.00018 0.00050
Br29 0.00153 -0.00069 0.00088
Br30 -0.00043 0.00012 -0.00018

Br15 moved by -0.00520 0.01407 0.00008
Li1 -0.00002 -0.00089 -0.00039
Li2 -0.00019 0.00265 -0.00233
Li3 -0.00027 -0.00037 -0.00125
Li4 0.00011 0.00148 0.00001
Li5 0.00107 -0.00018 -0.00084
Li6 0.00075 0.00026 -0.00017
Li7 0.00241 -0.00312 -0.00053
Na1 -0.00001 0.00023 -0.00005
Na2 0.00017 -0.00035 -0.00016
Na3 -0.00018 -0.00009 -0.00085
Na4 0.00025 0.00016 -0.00010
Na5 -0.00074 -0.00032 -0.00020
Na6 -0.00014 -0.00045 0.00012
Na7 -0.00003 -0.00071 -0.00090
Na8 0.00088 0.00098 0.00015
Cu1 0.00090 0.00033 0.00066
Cu2 0.00019 0.00035 -0.00021
Cu3 0.00073 -0.00137 0.00189
Cu4 0.00042 -0.00043 0.00093
Cu5 0.00090 -0.00262 -0.00091
Cu6 -0.00117 -0.00009 -0.00043
Cu7 -0.00110 0.00019 0.00065
Cu8 -0.00003 0.00065 0.00162
Ga1 -0.00004 -0.00028 -0.00102
Ga2 -0.00029 0.00045 -0.00118
Ga3 -0.00316 0.00092 0.00246
Ga4 -0.00108 0.00483 0.00119
Ga5 -0.00015 0.00038 -0.00019
Ga6 -0.00311 0.00373 0.00199
Ga7 0.00002 -0.00031 0.00148
Br1 0.00002 0.00098 -0.00046
Br2 -0.00211 0.00134 -0.00100
Br3 -0.00207 -0.00295 0.00086
Br4 -0.00008 0.00192 -0.00060
Br5 0.00026 0.00046 0.00063
Br6 -0.00175 -0.00148 -0.00054
Br7 0.00127 -0.00022 0.00011
Br8 0.00035 -0.00140 0.00062
Br9 0.00031 0.00184 0.00067
Br10 -0.00004 -0.00088 0.00092
Br11 0.00202 0.00176 -0.00141
Br12 -0.00062 0.00332 0.00671
Br13 -0.00008 0.00066 -0.00062
Br14 0.00134 0.00244 0.00041
Br15 0.00494 -0.01453 -0.00463
Br16 0.00110 -0.00052 -0.00109
Br17 0.00036 0.00095 -0.00025
Br18 0.00051 0.00044 -0.00021
Br19 -0.00043 -0.00016 0.00023
Br20 0.00022 -0.00142 0.00030
Br21 -0.00017 0.00107 0.00065
Br22 0.00120 0.00219 -0.00144
Br23 -0.00081 0.00029 -0.00076
Br24 -0.00310 0.00048 0.00063
Br25 0.00098 -0.00168 -0.00281
Br26 -0.00086 -0.00012 -0.00004
Br27 -0.00016 -0.00020 0.00040
Br28 -0.00043 -0.00028 0.00046
Br29 0.00127 -0.00055 0.00036
Br30 -0.00057 0.00025 0.00035

Br15 moved by 0.00520 -0.01407 -0.00008
Li1 -0.00065 0.00046 -0.00080
Li2 0.00204 -0.00071 0.00291
Li3 0.00034 0.00040 -0.00034
Li4 0.00014 0.00167 -0.00020
Li5 0.00027 -0.00108 -0.00002
Li6 0.00134 0.00171 -0.00004
Li7 -0.00214 0.00226 0.00119
Na1 0.00028 0.00062 0.00105
Na2 0.00034 0.00032 0.00058
Na3 -0.00041 0.00040 0.00058
Na4 -0.00049 -0.00059 -0.00037
Na5 -0.00061 0.00050 -0.00049
Na6 0.00043 0.00167 -0.00022
Na7 -0.00034 0.00011 0.00030
Na8 -0.00012 -0.00077 0.00040
Cu1 -0.00023 0.00037 0.00058
Cu2 0.00020 -0.00074 -0.00084
Cu3 0.00206 -0.00021 -0.00069
Cu4 0.00012 -0.00014 0.00041
Cu5 -0.00040 0.00242 0.00371
Cu6 -0.00164 0.00076 -0.00087
Cu7 -0.00001 -0.00023 0.00047
Cu8 -0.00115 0.00083 -0.00186
Ga1 -0.00049 -0.00014 -0.00291
Ga2 -0.00006 -0.00122 -0.00006
Ga3 -0.00413 0.00521 0.00145
Ga4 0.00264 -0.00526 0.00570
Ga5 -0.00037 0.00121 -0.00159
Ga6 0.00345 -0.00388 -0.00247
Ga7 -0.00009 0.00135 -0.00028
Br1 0.00025 -0.00036 -0.00060
Br2 0.00056 -0.00141 0.00214
Br3 -0.00527 -0.00273 -0.00068
Br4 0.00253 -0.00251 0.00234
Br5 0.00421 -0.00786 0.00093
Br6 0.00303 0.00251 -0.00077
Br7 0.00119 -0.00034 0.00072
Br8 0.00093 -0.00242 0.00015
Br9 0.00300 0.00168 -0.00294
Br10 -0.00024 -0.00130 0.00044
Br11 0.00108 0.00107 0.00131
Br12 0.00242 -0.00191 -0.00547
Br13 -0.00269 -0.00321 -0.00072
Br14 0.00043 -0.00151 -0.00054
Br15 -0.00811 0.01777 0.00209
Br16 -0.00003 -0.00028 0.00043
Br17 -0.00015 0.00033 0.00031
Br18 -0.00487 -0.00152 -0.00588
Br19 -0.00014 -0.00071 -0.00003
Br20 0.00038 -0.00110 0.00033
Br21 0.00017 0.00083 -0.00023
Br22 -0.00004 -0.00240 -0.00019
Br23 -0.00083 -0.00010 -0.00075
Br24 0.00365 0.00003 -0.00017
Br25 -0.00073 0.00060 0.00105
Br26 -0.00112 -0.00120 -0.00001
Br27 0.00022 0.00123 0.00080
Br28 -0.00046 -0.00028 0.00058
Br29 0.00130 -0.00046 0.00042
Br30 -0.00105 0.00028 -0.00043

Br15 moved by -0.00155 -0.00653 0.01341
Li1 -0.00048 0.00021 -0.00012
Li2 0.00277 -0.00031 0.01166
Li3 -0.00012 -0.00054 -0.00072
Li4 0.00043 0.00190 -0.00023
Li5 0.00144 -0.00066 -0.00095
Li6 0.00104 0.00170 0.00021
Li7 0.00045 -0.00198 0.00146
Na1 0.00006 0.00047 0.00001
Na2 0.00030 -0.00051 0.00079
Na3 -0.00042 0.00020 -0.00093
Na4 -0.00006 -0.00037 -0.00061
Na5 -0.00072 0.00085 -0.00050
Na6 0.00017 0.00111 0.00016
Na7 0.00017 -0.00091 -0.00056
Na8 0.00152 0.00066 0.00078
Cu1 -0.00014 0.00025 0.00078
Cu2 0.00036 -0.00057 0.00043
Cu3 0.00260 0.00040 -0.00164
Cu4 0.00018 -0.00020 0.00018
Cu5 0.00038 -0.00049 0.00112
Cu6 -0.00151 0.00126 -0.00142
Cu7 -0.00035 -0.00015 0.00108
Cu8 -0.00062 0.00056 -0.00136
Ga1 -0.00027 0.00012 -0.00360
Ga2 -0.00053 -0.00107 -0.00160
Ga3 -0.00369 0.00356 0.00229
Ga4 -0.00800 -0.00888 0.01375
Ga5 -0.00060 0.00119 -0.00365
Ga6 -0.00248 0.00197 0.00349
Ga7 -0.00023 0.00208 -0.00164
Br1 0.00002 0.00034 -0.00090
Br2 0.00098 -0.00173 0.00238
Br3 -0.00003 0.00006 0.00031
Br4 0.00271 -0.00202 0.00147
Br5 0.00215 -0.00352 0.00053
Br6 0.00071 0.00116 -0.00081
Br7 0.00112 -0.00040 0.00101
Br8 0.00072 -0.00231 0.00087
Br9 0.00144 0.00189 -0.00058
Br10 -0.00012 -0.00123 0.00068
Br11 0.00012 -0.00074 0.00520
Br12 -0.00068 0.00442 0.00520
Br13 -0.00379 -0.00447 -0.00109
Br14 0.00053 -0.00181 -0.00109
Br15 0.00983 0.00975 -0.04490
Br16 -0.00024 -0.00038 0.00073
Br17 -0.00035 0.00043 0.00063
Br18 -0.00188 -0.00051 -0.00274
Br19 -0.00015 -0.00040 0.00028
Br20 0.00018 -0.00127 0.00053
Br21 -0.00031 0.00136 0.00063
Br22 0.00054 -0.00033 -0.00142
Br23 -0.00098 -0.00012 -0.00095
Br24 -0.00176 0.00143 -0.00036
Br25 -0.00315 -0.00084 0.01114
Br26 -0.00105 -0.00117 -0.00002
Br27 0.00120 0.00159 0.00094
Br28 -0.00074 -0.00047 0.00113
Br29 0.00166 -0.00107 0.00219
Br30 -0.00036 0.00052 0.00031

Br15 moved by 0.00155 0.00653 -0.01341
Li1 -0.00018 -0.00065 -0.00109
Li2 -0.00118 0.00229 -0.01219
Li3 0.00019 0.00058 -0.00087
Li4 -0.00019 0.00125 0.00003
Li5 -0.00011 -0.00059 0.00010
Li6 0.00104 0.00026 -0.00041
Li7 -0.00018 0.00114 -0.00083
Na1 0.00022 0.00038 0.00100
Na2 0.00021 0.00049 -0.00037
Na3 -0.00018 0.00012 0.00067
Na4 -0.00019 -0.00008 0.00014
Na5 -0.00062 -0.00068 -0.00020
Na6 0.00013 0.00011 -0.00026
Na7 -0.00054 0.00031 -0.00003
Na8 -0.00076 -0.00044 -0.00025
Cu1 0.00082 0.00046 0.00045
Cu2 0.00004 0.00018 -0.00148
Cu3 0.00020 -0.00197 0.00282
Cu4 0.00036 -0.00037 0.00116
Cu5 0.00011 0.00036 0.00176
Cu6 -0.00131 -0.00058 0.00011
Cu7 -0.00076 0.00011 0.00003
Cu8 -0.00051 0.00090 0.00116
Ga1 -0.00025 -0.00055 -0.00033
Ga2 0.00018 0.00027 0.00037
Ga3 -0.00363 0.00260 0.00166
Ga4 0.00914 0.00821 -0.00679
Ga5 0.00007 0.00042 0.00192
Ga6 0.00300 -0.00227 -0.00420
Ga7 0.00016 -0.00104 0.00285
Br1 0.00025 0.00028 -0.00015
Br2 -0.00253 0.00166 -0.00123
Br3 -0.00731 -0.00576 -0.00009
Br4 -0.00026 0.00144 0.00025
Br5 0.00236 -0.00395 0.00102
Br6 0.00061 -0.00012 -0.00051
Br7 0.00135 -0.00015 -0.00020
Br8 0.00056 -0.00152 -0.00011
Br9 0.00189 0.00163 -0.00173
Br10 -0.00015 -0.00095 0.00068
Br11 0.00302 0.00363 -0.00543
Br12 0.00249 -0.00306 -0.00392
Br13 0.00100 0.00189 -0.00026
Br14 0.00123 0.00270 0.00097
Br15 -0.01243 -0.00614 0.04307
Br16 0.00130 -0.00042 -0.00138
Br17 0.00055 0.00085 -0.00057
Br18 -0.00254 -0.00059 -0.00340
Br19 -0.00043 -0.00047 -0.00009
Br20 0.00042 -0.00124 0.00010
Br21 0.00031 0.00054 -0.00021
Br22 0.00065 0.00019 -0.00021
Br23 -0.00066 0.00032 -0.00055
Br24 0.00226 -0.00095 0.00085
Br25 0.00329 -0.00028 -0.01240
Br26 -0.00094 -0.00016 -0.00003
Br27 -0.00113 -0.00055 0.00026
Br28 -0.00016 -0.00009 -0.00008
Br29 0.00091 0.00007 -0.00144
Br30 -0.00125 0.00002 -0.00039

Br16 moved by 0.01500 0.00002 0.00000
Li1 -0.00034 -0.00019 -0.00051
Li2 0.00066 0.00090 0.00023
Li3 0.00002 0.00021 -0.00056
Li4 0.00037 0.00154 0.00051
Li5 0.00069 -0.00068 -0.00030
Li6 0.00097 0.00128 0.00004
Li7 0.00006 -0.00024 -0.00004
Na1 0.00033 0.00044 0.00091
Na2 0.00040 0.00010 0.00030
Na3 -0.00035 0.00031 -0.00012
Na4 0.00250 -0.00410 -0.00362
Na5 -0.00081 0.00005 -0.00041
Na6 0.00029 0.00050 -0.00025
Na7 -0.00018 -0.00029 -0.00027
Na8 0.00033 -0.00012 -0.00019
Cu1 0.00060 0.00024 0.00071
Cu2 0.02667 -0.00183 0.03237
Cu3 0.01144 -0.00658 -0.00487
Cu4 0.00281 0.00351 -0.00622
Cu5 -0.00001 -0.00006 0.00122
Cu6 0.00115 -0.00109 -0.00001
Cu7 -0.00107 0.00190 0.00057
Cu8 0.00143 0.00029 -0.00053
Ga1 0.00018 -0.00049 -0.00054
Ga2 -0.00046 -0.00024 -0.00029
Ga3 -0.00590 0.00228 0.00227
Ga4 0.00226 -0.00224 0.00317
Ga5 -0.00181 -0.00046 -0.00104
Ga6 0.00001 -0.00046 -0.00071
Ga7 0.00319 -0.00185 0.00056
Br1 0.00018 0.00032 -0.00045
Br2 -0.00051 0.00005 0.00113
Br3 -0.00399 -0.00287 -0.00121
Br4 0.00948 0.00472 0.00207
Br5 0.00277 -0.00435 0.00063
Br6 0.00067 0.00249 -0.00306
Br7 0.00894 0.00134 -0.00377
Br8 0.00081 -0.00212 0.00041
Br9 0.00160 0.00298 -0.00066
Br10 -0.00013 -0.00132 0.00035
Br11 0.00191 0.00168 -0.00002
Br12 0.00103 0.00065 0.00066
Br13 -0.00123 -0.00364 -0.00231
Br14 0.00116 -0.00014 0.00050
Br15 -0.00036 0.00276 -0.00139
Br16 -0.07430 0.01490 -0.01064
Br17 -0.00070 0.00453 -0.00088
Br18 -0.00161 -0.00063 -0.00312
Br19 -0.00055 -0.00012 -0.00002
Br20 0.00028 -0.00107 0.00012
Br21 0.00010 0.00072 -0.00006
Br22 0.00117 -0.00065 -0.00104
Br23 -0.00094 0.00004 -0.00075
Br24 0.00136 -0.00017 -0.00054
Br25 0.00068 -0.00044 -0.00109
Br26 -0.00064 -0.00326 -0.00090
Br27 0.00665 -0.00782 0.00170
Br28 -0.00010 0.00000 0.00028
Br29 0.00153 -0.00119 0.00195
Br30 -0.00073 0.00001 -0.00034

Br16 moved by -0.01500 -0.00002 0.00000
Li1 -0.00033 -0.00024 -0.00069
Li2 0.00118 0.00107 0.00034
Li3 0.00004 -0.00017 -0.00102
Li4 -0.00013 0.00161 -0.00070
Li5 0.00065 -0.00057 -0.00056
Li6 0.00111 0.00068 -0.00024
Li7 0.00018 -0.00058 0.00069
Na1 -0.00005 0.00041 0.00010
Na2 0.00012 -0.00012 0.00011
Na3 -0.00025 0.00001 -0.00015
Na4 -0.00277 0.00378 0.00327
Na5 -0.00053 0.00013 -0.00027
Na6 0.00001 0.00071 0.00014
Na7 -0.00019 -0.00032 -0.00032
Na8 0.00041 0.00034 0.00073
Cu1 0.00009 0.00046 0.00053
Cu2 -0.02777 0.00170 -0.03554
Cu3 -0.00789 0.00428 0.00553
Cu4 -0.00226 -0.00429 0.00778
Cu5 0.00050 -0.00008 0.00164
Cu6 -0.00392 0.00173 -0.00127
Cu7 -0.00003 -0.00196 0.00055
Cu8 -0.00267 0.00119 0.00030
Ga1 -0.00068 0.00011 -0.00342
Ga2 0.00012 -0.00055 -0.00094
Ga3 -0.00140 0.00388 0.00166
Ga4 -0.00065 0.00182 0.00367
Ga5 0.00129 0.00208 -0.00072
Ga6 0.00055 0.00009 0.00001
Ga7 -0.00322 0.00285 0.00064
Br1 0.00008 0.00030 -0.00061
Br2 -0.00102 -0.00014 0.00000
Br3 -0.00339 -0.00285 0.00135
Br4 -0.00722 -0.00537 -0.00040
Br5 0.00173 -0.00311 0.00092
Br6 0.00061 -0.00145 0.00174
Br7 -0.00660 -0.00190 0.00467
Br8 0.00047 -0.00171 0.00035
Br9 0.00172 0.00052 -0.00164
Br10 -0.00015 -0.00087 0.00101
Br11 0.00119 0.00115 -0.00008
Br12 0.00077 0.00076 0.00067
Br13 -0.00158 0.00107 0.00096
Br14 0.00058 0.00102 -0.00064
Br15 -0.00287 0.00062 -0.00100
Br16 0.07637 -0.01516 0.01240
Br17 0.00091 -0.00321 0.00092
Br18 -0.00279 -0.00046 -0.00300
Br19 -0.00002 -0.00076 0.00022
Br20 0.00033 -0.00144 0.00051
Br21 -0.00010 0.00118 0.00048
Br22 0.00001 0.00049 -0.00060
Br23 -0.00070 0.00016 -0.00076
Br24 -0.00082 0.00066 0.00102
Br25 -0.00039 -0.00063 -0.00064
Br26 -0.00134 0.00189 0.00083
Br27 -0.00668 0.00904 -0.00053
Br28 -0.00081 -0.00057 0.00079
Br29 0.00104 0.00018 -0.00114
Br30 -0.00088 0.00051 0.00026

Br16 moved by -0.00520 0.01407 0.00008
Li1 -0.00037 -0.00032 -0.00075
Li2 0.00111 0.00094 0.00061
Li3 0.00005 0.00000 -0.00110
Li4 0.00011 0.00161 -0.00035
Li5 0.00066 -0.00073 -0.00040
Li6 0.00140 0.00026 -0.00037
Li7 0.00026 -0.00028 0.00032
Na1 0.00002 0.00005 0.00076
Na2 0.00004 0.00021 -0.00013
Na3 -0.00002 -0.00035 -0.00016
Na4 -0.00530 0.00643 0.00612
Na5 -0.00066 0.00010 -0.00036
Na6 -0.00014 0.00039 -0.00013
Na7 -0.00024 -0.00027 -0.00064
Na8 0.00046 0.00011 0.00094
Cu1 0.00046 0.00008 0.00104
Cu2 -0.01088 -0.00014 -0.01488
Cu3 -0.01070 0.00661 0.00726
Cu4 0.00451 0.00469 -0.00945
Cu5 -0.00007 -0.00045 0.00207
Cu6 -0.00344 0.00187 -0.00111
Cu7 0.00001 -0.00228 0.00050
Cu8 -0.00151 0.00165 0.00009
Ga1 -0.00017 0.00061 -0.00411
Ga2 0.00001 -0.00045 -0.00087
Ga3 -0.00272 0.00307 0.00169
Ga4 0.00011 0.00192 0.00302
Ga5 0.00081 0.00133 -0.00068
Ga6 -0.00005 -0.00025 -0.00028
Ga7 -0.00266 0.00444 0.00014
Br1 0.00014 0.00032 -0.00046
Br2 -0.00096 0.00008 -0.00043
Br3 -0.00356 -0.00295 0.00046
Br4 0.00029 -0.00128 0.00063
Br5 0.00172 -0.00278 0.00086
Br6 0.00325 0.00290 -0.00464
Br7 -0.00151 -0.00125 0.00128
Br8 0.00042 -0.00141 0.00028
Br9 0.00356 0.00558 -0.00010
Br10 -0.00019 -0.00089 0.00117
Br11 0.00136 0.00134 -0.00037
Br12 0.00074 0.00082 0.00069
Br13 -0.00256 0.00496 0.00462
Br14 0.00065 0.00133 -0.00065
Br15 -0.00221 0.00112 -0.00119
Br16 0.04046 -0.05968 0.01444
Br17 -0.00003 0.00978 -0.00194
Br18 -0.00239 0.00038 -0.00279
Br19 -0.00015 -0.00078 0.00037
Br20 0.00054 -0.00109 0.00017
Br21 0.00002 0.00114 0.00040
Br22 0.00028 0.00026 -0.00039
Br23 -0.00081 0.00028 -0.00075
Br24 -0.00039 -0.00039 0.00059
Br25 -0.00006 -0.00072 -0.00077
Br26 -0.00133 0.00202 0.00079
Br27 -0.00797 0.00961 -0.00052
Br28 -0.00035 -0.00033 0.00077
Br29 0.00091 0.00020 -0.00167
Br30 -0.00099 0.00060 0.00027

Br16 moved by 0.00520 -0.01407 -0.00008
Li1 -0.00030 -0.00012 -0.00045
Li2 0.00073 0.00103 -0.00004
Li3 0.00001 0.00004 -0.00050
Li4 0.00014 0.00154 0.00016
Li5 0.00068 -0.00053 -0.00045
Li6 0.00067 0.00170 0.00018
Li7 -0.00001 -0.00054 0.00034
Na1 0.00025 0.00080 0.00024
Na2 0.00047 -0.00024 0.00055
Na3 -0.00058 0.00067 -0.00011
Na4 0.00479 -0.00655 -0.00619
Na5 -0.00068 0.00008 -0.00033
Na6 0.00045 0.00083 0.00003
Na7 -0.00013 -0.00033 0.00005
Na8 0.00029 0.00011 -0.00039
Cu1 0.00023 0.00062 0.00019
Cu2 0.01112 -0.00044 0.01362
Cu3 0.01465 -0.00887 -0.00670
Cu4 -0.00415 -0.00530 0.01110
Cu5 0.00056 0.00030 0.00080
Cu6 0.00066 -0.00122 -0.00017
Cu7 -0.00111 0.00221 0.00061
Cu8 0.00034 -0.00017 -0.00033
Ga1 -0.00033 -0.00101 0.00019
Ga2 -0.00036 -0.00033 -0.00036
Ga3 -0.00459 0.00307 0.00224
Ga4 0.00145 -0.00230 0.00384
Ga5 -0.00134 0.00026 -0.00109
Ga6 0.00060 -0.00011 -0.00043
Ga7 0.00269 -0.00355 0.00111
Br1 0.00012 0.00030 -0.00060
Br2 -0.00056 -0.00018 0.00160
Br3 -0.00380 -0.00277 -0.00026
Br4 0.00216 0.00077 0.00108
Br5 0.00278 -0.00466 0.00069
Br6 -0.00191 -0.00187 0.00328
Br7 0.00404 0.00069 -0.00049
Br8 0.00086 -0.00242 0.00048
Br9 -0.00018 -0.00198 -0.00215
Br10 -0.00009 -0.00130 0.00018
Br11 0.00175 0.00150 0.00026
Br12 0.00105 0.00059 0.00064
Br13 -0.00023 -0.00769 -0.00613
Br14 0.00109 -0.00046 0.00050
Br15 -0.00107 0.00222 -0.00118
Br16 -0.04004 0.05979 -0.01489
Br17 0.00021 -0.00871 0.00206
Br18 -0.00202 -0.00148 -0.00333
Br19 -0.00043 -0.00010 -0.00018
Br20 0.00006 -0.00142 0.00045
Br21 -0.00002 0.00077 0.00002
Br22 0.00090 -0.00039 -0.00124
Br23 -0.00082 -0.00008 -0.00075
Br24 0.00092 0.00087 -0.00013
Br25 0.00031 -0.00038 -0.00095
Br26 -0.00065 -0.00338 -0.00086
Br27 0.00783 -0.00837 0.00167
Br28 -0.00055 -0.00024 0.00027
Br29 0.00167 -0.00121 0.00248
Br30 -0.00063 -0.00007 -0.00035

Br16 moved by -0.00155 -0.00653 0.01341
Li1 -0.00010 -0.00067 -0.00105
Li2 0.00084 0.00151 -0.00023
Li3 0.00026 -0.00042 -0.00112
Li4 0.00026 0.00147 -0.00075
Li5 0.00085 -0.00029 -0.00096
Li6 0.00136 0.00056 -0.00036
Li7 0.00000 -0.00073 0.00025
Na1 0.00010 0.00091 -0.00002
Na2 0.00020 -0.00026 -0.00026
Na3 -0.00038 0.00035 -0.00010
Na4 -0.00224 0.00292 0.00248
Na5 -0.00101 -0.00020 -0.00062
Na6 -0.00001 0.00046 0.00034
Na7 -0.00025 -0.00063 -0.00039
Na8 0.00042 0.00048 -0.00005
Cu1 0.00028 0.00114 -0.00067
Cu2 0.02072 -0.00062 0.02540
Cu3 0.00122 -0.00050 0.00069
Cu4 -0.00716 -0.01105 0.02232
Cu5 0.00021 0.00001 0.00164
Cu6 -0.00109 0.00000 -0.00031
Cu7 -0.00092 0.00096 0.00070
Cu8 -0.00031 0.00040 0.00029
Ga1 -0.00166 -0.00426 0.00238
Ga2 -0.00025 -0.00082 -0.00052
Ga3 -0.00372 0.00262 0.00251
Ga4 -0.00019 0.00019 0.00362
Ga5 0.00066 0.00190 -0.00055
Ga6 0.00106 0.00059 0.00030
Ga7 0.00010 -0.00252 0.00225
Br1 0.00024 0.00062 -0.00029
Br2 0.00084 -0.00088 0.00590
Br3 -0.00348 -0.00286 0.00177
Br4 0.00306 0.00011 0.00101
Br5 0.00226 -0.00372 0.00076
Br6 -0.00431 -0.00627 0.00741
Br7 -0.00533 -0.00191 0.00420
Br8 0.00068 -0.00210 0.00037
Br9 0.00172 0.00169 -0.00182
Br10 -0.00024 -0.00086 0.00110
Br11 0.00139 0.00113 0.00024
Br12 0.00112 0.00079 0.00110
Br13 -0.00219 0.00175 0.00083
Br14 0.00111 0.00038 0.00027
Br15 -0.00265 0.00057 -0.00072
Br16 -0.00733 0.03479 -0.08082
Br17 0.00054 -0.00945 0.00177
Br18 -0.00223 -0.00137 -0.00365
Br19 -0.00068 0.00064 0.00015
Br20 -0.00081 -0.00251 0.00113
Br21 -0.00004 0.00103 0.00038
Br22 0.00022 0.00053 -0.00078
Br23 -0.00094 0.00006 -0.00046
Br24 0.00289 -0.00016 0.00377
Br25 0.00015 -0.00050 -0.00105
Br26 -0.00080 -0.00116 -0.00048
Br27 0.00415 -0.00363 0.00011
Br28 0.00032 0.00059 -0.00007
Br29 0.00183 -0.00123 0.00055
Br30 -0.00078 0.00045 0.00000

Br16 moved by 0.00155 0.00653 -0.01341
Li1 -0.00056 0.00022 -0.00016
Li2 0.00099 0.00046 0.00081
Li3 -0.00020 0.00047 -0.00047
Li4 -0.00002 0.00169 0.00056
Li5 0.00049 -0.00097 0.00012
Li6 0.00072 0.00140 0.00016
Li7 0.00026 -0.00008 0.00040
Na1 0.00017 -0.00006 0.00102
Na2 0.00031 0.00024 0.00068
Na3 -0.00022 -0.00003 -0.00017
Na4 0.00199 -0.00332 -0.00298
Na5 -0.00034 0.00037 -0.00007
Na6 0.00031 0.00076 -0.00045
Na7 -0.00012 0.00002 -0.00020
Na8 0.00033 -0.00026 0.00059
Cu1 0.00042 -0.00044 0.00190
Cu2 -0.02181 0.00017 -0.02747
Cu3 0.00153 -0.00110 0.00053
Cu4 0.00675 0.00905 -0.01886
Cu5 0.00028 -0.00015 0.00122
Cu6 -0.00174 0.00067 -0.00100
Cu7 -0.00020 -0.00100 0.00042
Cu8 -0.00086 0.00107 -0.00054
Ga1 0.00120 0.00379 -0.00611
Ga2 -0.00011 0.00004 -0.00071
Ga3 -0.00360 0.00352 0.00142
Ga4 0.00177 -0.00058 0.00324
Ga5 -0.00118 -0.00029 -0.00121
Ga6 -0.00052 -0.00096 -0.00104
Ga7 -0.00014 0.00355 -0.00108
Br1 0.00003 0.00000 -0.00077
Br2 -0.00232 0.00077 -0.00464
Br3 -0.00389 -0.00286 -0.00161
Br4 -0.00060 -0.00060 0.00071
Br5 0.00224 -0.00372 0.00080
Br6 0.00578 0.00756 -0.00904
Br7 0.00764 0.00133 -0.00332
Br8 0.00060 -0.00173 0.00040
Br9 0.00160 0.00181 -0.00049
Br10 -0.00004 -0.00133 0.00025
Br11 0.00172 0.00171 -0.00036
Br12 0.00066 0.00063 0.00022
Br13 -0.00061 -0.00434 -0.00217
Br14 0.00065 0.00049 -0.00040
Br15 -0.00059 0.00280 -0.00166
Br16 0.01080 -0.03403 0.07926
Br17 -0.00035 0.01047 -0.00171
Br18 -0.00216 0.00026 -0.00247
Br19 0.00010 -0.00151 0.00003
Br20 0.00140 -0.00001 -0.00050
Br21 0.00004 0.00087 0.00003
Br22 0.00096 -0.00067 -0.00085
Br23 -0.00070 0.00014 -0.00104
Br24 -0.00242 0.00065 -0.00344
Br25 0.00010 -0.00058 -0.00067
Br26 -0.00119 -0.00016 0.00043
Br27 -0.00410 0.00467 0.00111
Br28 -0.00122 -0.00116 0.00110
Br29 0.00075 0.00023 0.00020
Br30 -0.00083 0.00008 -0.00009

Br17 moved by 0.01500 0.00002 0.00000
Li1 -0.00039 -0.00014 -0.00037
Li2 0.00080 0.00113 -0.00038
Li3 0.00013 0.00020 -0.00042
Li4 0.00004 0.00171 0.00046
Li5 0.00023 -0.00075 -0.00014
Li6 0.00132 0.00098 0.00012
Li7 -0.00010 -0.00043 0.00014
Na1 0.00134 -0.00221 0.00415
Na2 0.00039 0.00010 0.00032
Na3 -0.00071 0.00040 -0.00030
Na4 -0.00004 0.00015 -0.00031
Na5 -0.00073 -0.00002 -0.00040
Na6 -0.00001 0.00025 -0.00053
Na7 -0.00028 -0.00033 -0.00027
Na8 0.00022 0.00003 0.00024
Cu1 0.00077 0.00062 0.00102
Cu2 -0.00017 -0.00009 -0.00067
Cu3 0.00636 0.00107 0.00032
Cu4 -0.00196 0.00360 0.00185
Cu5 -0.00049 -0.00023 0.00089
Cu6 -0.00640 -0.00277 -0.00017
Cu7 0.00021 0.00017 0.00045
Cu8 -0.00080 0.00113 -0.00012
Ga1 0.00185 0.00058 0.00072
Ga2 -0.00021 -0.00068 -0.00011
Ga3 -0.00466 0.00271 0.00356
Ga4 0.00055 -0.00110 0.00409
Ga5 -0.00251 0.00179 -0.00185
Ga6 -0.00009 -0.00071 -0.00078
Ga7 0.04873 0.01243 -0.00567
Br1 0.00029 0.00033 -0.00050
Br2 -0.00090 0.00000 0.00066
Br3 -0.00399 -0.00278 -0.00121
Br4 0.00525 -0.00032 0.00143
Br5 0.00425 -0.00554 0.00022
Br6 0.00025 0.00165 -0.00065
Br7 0.00666 -0.00317 -0.00139
Br8 0.00644 -0.00258 -0.00076
Br9 0.00176 0.00168 -0.00101
Br10 -0.00022 -0.00119 0.00033
Br11 0.00226 0.00156 0.00075
Br12 0.00119 0.00054 0.00055
Br13 -0.00163 -0.00117 -0.00144
Br14 0.00073 0.00060 0.00011
Br15 -0.00091 0.00222 -0.00135
Br16 -0.00027 -0.00085 -0.00012
Br17 -0.07388 -0.01096 0.00182
Br18 -0.00276 0.00425 -0.00253
Br19 -0.00029 -0.00066 -0.00026
Br20 0.00047 -0.00164 -0.00188
Br21 0.00020 0.00096 0.00000
Br22 0.00046 -0.00014 -0.00225
Br23 -0.00085 -0.00010 -0.00109
Br24 0.00037 0.00035 -0.00009
Br25 0.00077 -0.00099 -0.00087
Br26 0.00397 -0.00216 -0.00211
Br27 0.00005 0.00065 0.00069
Br28 -0.00052 -0.00002 0.00070
Br29 0.00843 -0.00026 0.00650
Br30 -0.00101 0.00012 -0.00018

Br17 moved by -0.01500 -0.00002 0.00000
Li1 -0.00028 -0.00030 -0.00082
Li2 0.00105 0.00084 0.00094
Li3 -0.00006 -0.00016 -0.00116
Li4 0.00020 0.00144 -0.00065
Li5 0.00110 -0.00051 -0.00072
Li6 0.00077 0.00098 -0.00032
Li7 0.00036 -0.00038 0.00052
Na1 -0.00110 0.00307 -0.00315
Na2 0.00012 -0.00012 0.00010
Na3 0.00012 -0.00007 0.00004
Na4 -0.00020 -0.00058 -0.00016
Na5 -0.00061 0.00019 -0.00028
Na6 0.00030 0.00096 0.00038
Na7 -0.00009 -0.00027 -0.00032
Na8 0.00052 0.00018 0.00030
Cu1 -0.00009 0.00008 0.00021
Cu2 0.00055 -0.00030 -0.00039
Cu3 -0.00350 -0.00262 0.00083
Cu4 0.00258 -0.00434 -0.00063
Cu5 0.00096 0.00009 0.00197
Cu6 0.00354 0.00340 -0.00113
Cu7 -0.00132 -0.00022 0.00067
Cu8 -0.00038 0.00033 -0.00013
Ga1 -0.00235 -0.00101 -0.00464
Ga2 -0.00014 -0.00011 -0.00112
Ga3 -0.00264 0.00344 0.00039
Ga4 0.00102 0.00069 0.00278
Ga5 0.00198 -0.00021 0.00007
Ga6 0.00064 0.00034 0.00007
Ga7 -0.04504 -0.01042 0.00643
Br1 -0.00002 0.00028 -0.00056
Br2 -0.00063 -0.00010 0.00050
Br3 -0.00338 -0.00294 0.00137
Br4 -0.00286 -0.00016 0.00024
Br5 0.00026 -0.00193 0.00134
Br6 0.00105 -0.00061 -0.00066
Br7 -0.00422 0.00265 0.00223
Br8 -0.00538 -0.00129 0.00160
Br9 0.00157 0.00183 -0.00129
Br10 -0.00005 -0.00100 0.00102
Br11 0.00085 0.00129 -0.00085
Br12 0.00060 0.00087 0.00078
Br13 -0.00118 -0.00140 0.00009
Br14 0.00103 0.00027 -0.00025
Br15 -0.00234 0.00114 -0.00103
Br16 0.00132 -0.00002 -0.00050
Br17 0.07015 0.01163 -0.00130
Br18 -0.00160 -0.00528 -0.00359
Br19 -0.00028 -0.00023 0.00044
Br20 0.00015 -0.00088 0.00250
Br21 -0.00020 0.00094 0.00042
Br22 0.00071 0.00000 0.00060
Br23 -0.00078 0.00030 -0.00043
Br24 0.00015 0.00014 0.00056
Br25 -0.00051 -0.00009 -0.00085
Br26 -0.00581 0.00074 0.00198
Br27 0.00002 0.00039 0.00051
Br28 -0.00040 -0.00055 0.00035
Br29 -0.00563 -0.00078 -0.00548
Br30 -0.00060 0.00041 0.00010

Br17 moved by -0.00520 0.01407 0.00008
Li1 -0.00036 -0.00018 -0.00099
Li2 0.00099 0.00095 0.00100
Li3 0.00026 -0.00036 -0.00079
Li4 0.00029 0.00179 -0.00055
Li5 0.00076 -0.00057 -0.00034
Li6 0.00099 0.00114 -0.00054
Li7 0.00019 -0.00044 0.00051
Na1 -0.00154 0.00429 -0.00516
Na2 0.00021 -0.00005 0.00022
Na3 0.00014 -0.00018 0.00020
Na4 0.00011 -0.00072 -0.00029
Na5 -0.00082 0.00015 -0.00057
Na6 0.00014 0.00083 0.00047
Na7 -0.00031 -0.00063 -0.00030
Na8 0.00046 -0.00001 0.00027
Cu1 0.00046 0.00024 0.00059
Cu2 0.00076 -0.00052 0.00001
Cu3 0.00107 0.00021 0.00025
Cu4 -0.00388 0.03892 0.02051
Cu5 -0.00036 -0.00007 0.00144
Cu6 -0.00097 0.00059 -0.00052
Cu7 -0.00100 -0.00024 0.00014
Cu8 -0.00052 0.00053 -0.00008
Ga1 -0.00088 0.00249 -0.00063
Ga2 -0.00002 -0.00150 0.00023
Ga3 -0.00302 0.00392 0.00161
Ga4 0.00074 -0.00006 0.00362
Ga5 0.00072 0.00149 -0.00097
Ga6 -0.00027 -0.00067 -0.00076
Ga7 -0.00240 0.00352 0.00023
Br1 0.00019 0.00034 -0.00041
Br2 -0.00028 -0.00038 0.00156
Br3 -0.00367 -0.00285 -0.00007
Br4 -0.00022 0.00021 0.00009
Br5 0.00193 -0.00367 0.00088
Br6 0.00117 0.00077 -0.00079
Br7 -0.00241 0.00398 0.00267
Br8 -0.00010 -0.00218 0.00056
Br9 0.00189 0.00218 -0.00130
Br10 -0.00028 -0.00099 0.00060
Br11 0.00125 0.00115 -0.00018
Br12 0.00076 0.00097 0.00053
Br13 -0.00098 -0.00220 -0.00122
Br14 0.00095 0.00046 0.00012
Br15 -0.00171 0.00186 -0.00116
Br16 0.00447 0.01049 -0.00532
Br17 0.01477 -0.08283 -0.01495
Br18 0.00183 0.01413 -0.00192
Br19 -0.00112 0.00144 0.00141
Br20 0.00036 -0.00148 0.00101
Br21 0.00002 0.00109 0.00025
Br22 0.00056 -0.00011 -0.00053
Br23 -0.00098 0.00017 -0.00049
Br24 0.00019 0.00023 0.00021
Br25 0.00001 -0.00042 -0.00093
Br26 -0.00760 0.00174 0.00276
Br27 -0.00006 0.00079 0.00058
Br28 0.00141 0.00062 0.00054
Br29 -0.00357 -0.00103 -0.00330
Br30 -0.00073 0.00067 -0.00011

Br17 moved by 0.00520 -0.01407 -0.00008
Li1 -0.00031 -0.00025 -0.00021
Li2 0.00085 0.00101 -0.00043
Li3 -0.00020 0.00041 -0.00081
Li4 -0.00005 0.00136 0.00036
Li5 0.00058 -0.00069 -0.00051
Li6 0.00109 0.00083 0.00035
Li7 0.00007 -0.00038 0.00015
Na1 0.00184 -0.00354 0.00641
Na2 0.00030 0.00003 0.00020
Na3 -0.00074 0.00050 -0.00047
Na4 -0.00036 0.00030 -0.00019
Na5 -0.00052 0.00003 -0.00012
Na6 0.00017 0.00041 -0.00053
Na7 -0.00006 0.00002 -0.00030
Na8 0.00029 0.00022 0.00028
Cu1 0.00022 0.00046 0.00064
Cu2 -0.00037 0.00014 -0.00106
Cu3 0.00172 -0.00179 0.00093
Cu4 0.00432 -0.03644 -0.01760
Cu5 0.00085 -0.00008 0.00143
Cu6 -0.00182 0.00010 -0.00079
Cu7 -0.00009 0.00017 0.00096
Cu8 -0.00066 0.00095 -0.00016
Ga1 0.00044 -0.00289 -0.00320
Ga2 -0.00033 0.00072 -0.00147
Ga3 -0.00430 0.00222 0.00233
Ga4 0.00082 -0.00034 0.00326
Ga5 -0.00124 0.00008 -0.00079
Ga6 0.00082 0.00031 0.00006
Ga7 0.00208 -0.00247 0.00100
Br1 0.00008 0.00028 -0.00064
Br2 -0.00124 0.00028 -0.00040
Br3 -0.00370 -0.00287 0.00025
Br4 0.00259 -0.00072 0.00159
Br5 0.00257 -0.00378 0.00067
Br6 0.00014 0.00027 -0.00053
Br7 0.00475 -0.00441 -0.00178
Br8 0.00136 -0.00164 0.00021
Br9 0.00144 0.00133 -0.00099
Br10 0.00001 -0.00120 0.00076
Br11 0.00186 0.00169 0.00006
Br12 0.00103 0.00045 0.00079
Br13 -0.00182 -0.00039 -0.00010
Br14 0.00080 0.00041 -0.00026
Br15 -0.00155 0.00150 -0.00122
Br16 -0.00331 -0.01100 0.00453
Br17 -0.01426 0.08121 0.01322
Br18 -0.00641 -0.01568 -0.00425
Br19 0.00054 -0.00231 -0.00121
Br20 0.00024 -0.00102 -0.00039
Br21 -0.00003 0.00081 0.00017
Br22 0.00062 -0.00003 -0.00110
Br23 -0.00065 0.00003 -0.00102
Br24 0.00033 0.00026 0.00026
Br25 0.00024 -0.00067 -0.00080
Br26 0.00581 -0.00317 -0.00291
Br27 0.00012 0.00025 0.00062
Br28 -0.00231 -0.00119 0.00050
Br29 0.00615 0.00007 0.00411
Br30 -0.00088 -0.00015 0.00002

Br17 moved by -0.00155 -0.00653 0.01341
Li1 -0.00030 -0.00051 -0.00095
Li2 0.00084 0.00132 -0.00078
Li3 0.00019 -0.00011 -0.00120
Li4 0.00035 0.00121 -0.00016
Li5 0.00094 -0.00041 -0.00050
Li6 0.00132 0.00031 -0.00031
Li7 0.00019 -0.00036 -0.00003
Na1 0.00245 -0.00575 0.00954
Na2 -0.00003 0.00013 -0.00037
Na3 -0.00059 0.00051 0.00026
Na4 -0.00029 -0.00017 0.00025
Na5 -0.00083 -0.00008 -0.00059
Na6 0.00197 0.00167 0.00570
Na7 -0.00017 -0.00038 -0.00032
Na8 0.00057 0.00022 0.00002
Cu1 0.00010 0.00028 0.00004
Cu2 -0.00002 0.00024 -0.00103
Cu3 -0.00073 -0.00317 0.00205
Cu4 0.00147 -0.00504 -0.00249
Cu5 0.00057 -0.00020 0.00166
Cu6 0.00054 0.00162 -0.00092
Cu7 -0.00075 -0.00002 0.00078
Cu8 -0.00063 0.00092 0.00006
Ga1 -0.00035 -0.00035 -0.00164
Ga2 -0.00024 -0.00029 -0.00064
Ga3 -0.00375 0.00273 0.00158
Ga4 0.00099 0.00070 0.00272
Ga5 -0.00025 0.00012 0.00012
Ga6 0.00049 0.00016 -0.00023
Ga7 -0.01496 -0.00556 0.00767
Br1 0.00021 0.00041 -0.00023
Br2 -0.00047 -0.00017 0.00197
Br3 -0.00362 -0.00313 0.00146
Br4 0.00144 -0.00139 0.00167
Br5 0.00179 -0.00302 0.00099
Br6 0.00085 -0.00032 -0.00041
Br7 0.00013 0.00014 0.00015
Br8 -0.00142 -0.00166 0.00055
Br9 0.00159 0.00168 -0.00137
Br10 -0.00020 -0.00084 0.00119
Br11 0.00174 0.00175 -0.00044
Br12 0.00103 0.00049 0.00098
Br13 -0.00497 -0.00272 0.00581
Br14 0.00091 0.00054 -0.00002
Br15 -0.00216 0.00104 -0.00081
Br16 -0.00186 -0.00743 0.00249
Br17 0.01365 0.02940 -0.03828
Br18 -0.00359 -0.00625 -0.00530
Br19 -0.00076 0.00045 0.00067
Br20 -0.00052 -0.00050 0.00410
Br21 -0.00012 0.00082 0.00024
Br22 0.00055 0.00009 -0.00018
Br23 -0.00094 0.00043 -0.00037
Br24 0.00026 0.00005 0.00068
Br25 0.00004 -0.00035 -0.00102
Br26 -0.00190 -0.00028 -0.00051
Br27 0.00012 0.00026 0.00053
Br28 0.00113 0.00064 0.00039
Br29 0.00872 0.00000 0.00473
Br30 -0.00073 0.00015 -0.00007

Br17 moved by 0.00155 0.00653 -0.01341
Li1 -0.00036 0.00007 -0.00025
Li2 0.00100 0.00064 0.00135
Li3 -0.00014 0.00016 -0.00040
Li4 -0.00010 0.00194 -0.00003
Li5 0.00041 -0.00085 -0.00036
Li6 0.00076 0.00166 0.00011
Li7 0.00007 -0.00045 0.00068
Na1 -0.00204 0.00613 -0.00793
Na2 0.00054 -0.00016 0.00080
Na3 -0.00001 -0.00019 -0.00052
Na4 0.00004 -0.00027 -0.00072
Na5 -0.00051 0.00026 -0.00010
Na6 -0.00178 -0.00056 -0.00598
Na7 -0.00019 -0.00022 -0.00027
Na8 0.00019 0.00000 0.00052
Cu1 0.00057 0.00042 0.00118
Cu2 0.00042 -0.00062 -0.00002
Cu3 0.00354 0.00164 -0.00091
Cu4 -0.00090 0.00417 0.00378
Cu5 -0.00008 0.00005 0.00121
Cu6 -0.00333 -0.00093 -0.00038
Cu7 -0.00036 -0.00003 0.00034
Cu8 -0.00055 0.00056 -0.00031
Ga1 -0.00016 -0.00010 -0.00231
Ga2 -0.00011 -0.00049 -0.00060
Ga3 -0.00356 0.00342 0.00234
Ga4 0.00058 -0.00111 0.00415
Ga5 -0.00027 0.00146 -0.00187
Ga6 0.00006 -0.00052 -0.00048
Ga7 0.01503 0.00652 -0.00631
Br1 0.00006 0.00020 -0.00083
Br2 -0.00105 0.00007 -0.00079
Br3 -0.00374 -0.00259 -0.00128
Br4 0.00093 0.00086 0.00003
Br5 0.00270 -0.00442 0.00056
Br6 0.00046 0.00135 -0.00090
Br7 0.00234 -0.00072 0.00066
Br8 0.00264 -0.00215 0.00022
Br9 0.00174 0.00184 -0.00093
Br10 -0.00007 -0.00135 0.00016
Br11 0.00136 0.00109 0.00032
Br12 0.00076 0.00093 0.00035
Br13 0.00229 0.00018 -0.00744
Br14 0.00084 0.00034 -0.00012
Br15 -0.00109 0.00232 -0.00157
Br16 0.00294 0.00675 -0.00313
Br17 -0.01377 -0.02730 0.03801
Br18 -0.00081 0.00511 -0.00087
Br19 0.00019 -0.00133 -0.00048
Br20 0.00109 -0.00199 -0.00335
Br21 0.00011 0.00108 0.00018
Br22 0.00063 -0.00023 -0.00144
Br23 -0.00069 -0.00022 -0.00113
Br24 0.00025 0.00044 -0.00020
Br25 0.00021 -0.00073 -0.00070
Br26 -0.00010 -0.00105 0.00047
Br27 -0.00006 0.00077 0.00067
Br28 -0.00202 -0.00121 0.00065
Br29 -0.00605 -0.00101 -0.00392
Br30 -0.00088 0.00037 -0.00002

Br18 moved by 0.01500 0.00002 0.00000
Li1 -0.00035 -0.00010 -0.00128
Li2 0.00082 0.00104 -0.00019
Li3 -0.00010 -0.00004 -0.00168
Li4 0.00003 0.00178 -0.00021
Li5 0.00072 -0.00061 -0.00024
Li6 0.00079 0.00096 -0.00014
Li7 0.00037 -0.00070 0.00035
Na1 0.00080 0.00027 0.00024
Na2 0.00040 -0.00021 0.00027
Na3 -0.00119 0.00044 -0.00016
Na4 -0.00110 -0.00036 -0.00015
Na5 -0.00033 0.00017 -0.00024
Na6 0.00100 0.00091 -0.00023
Na7 -0.00012 -0.00054 0.00009
Na8 0.00043 0.00026 0.00058
Cu1 0.00020 0.00057 0.00026
Cu2 -0.00035 0.00086 -0.00011
Cu3 0.00125 -0.00075 0.00071
Cu4 0.00025 -0.00078 0.00049
Cu5 0.04203 -0.00216 0.01287
Cu6 -0.00153 0.00035 -0.00073
Cu7 0.02820 0.00175 -0.02433
Cu8 -0.00041 0.00116 0.00013
Ga1 -0.00027 0.00004 -0.00254
Ga2 0.00185 -0.00010 -0.00099
Ga3 -0.00457 0.00361 0.00254
Ga4 0.00057 -0.00154 0.00332
Ga5 -0.00052 0.00199 -0.00078
Ga6 -0.00018 0.00129 0.00604
Ga7 -0.00041 -0.00105 0.00024
Br1 0.00004 0.00034 -0.00051
Br2 -0.00067 -0.00026 0.00128
Br3 -0.00364 -0.00266 0.00039
Br4 0.00148 -0.00023 0.00067
Br5 0.00728 -0.00572 0.00460
Br6 0.00410 0.00270 0.00058
Br7 0.00115 -0.00043 0.00043
Br8 0.00217 -0.00420 -0.00052
Br9 0.01123 0.00509 -0.00303
Br10 0.00012 -0.00115 0.00140
Br11 0.00159 0.00117 -0.00026
Br12 0.00106 0.00094 0.00096
Br13 -0.00126 -0.00101 -0.00066
Br14 0.00183 0.00065 -0.00496
Br15 -0.00281 0.00409 0.00021
Br16 0.00112 -0.00038 -0.00028
Br17 -0.00049 0.00481 0.00045
Br18 -0.11070 -0.00617 0.00910
Br19 -0.00004 -0.00061 0.00024
Br20 0.00027 -0.00128 0.00050
Br21 0.00009 0.00174 -0.00474
Br22 0.00077 -0.00023 -0.00061
Br23 -0.00040 0.00000 -0.00062
Br24 0.00039 0.00014 -0.00017
Br25 -0.00015 -0.00019 -0.00117
Br26 0.00615 0.00362 -0.00144
Br27 0.00553 -0.00562 -0.00268
Br28 -0.00115 -0.00078 0.00065
Br29 0.00143 -0.00036 0.00047
Br30 0.00522 -0.00251 0.00551

Br18 moved by -0.01500 -0.00002 0.00000
Li1 -0.00032 -0.00034 0.00007
Li2 0.00102 0.00093 0.00077
Li3 0.00017 0.00009 0.00008
Li4 0.00022 0.00137 0.00001
Li5 0.00062 -0.00065 -0.00061
Li6 0.00130 0.00102 -0.00006
Li7 -0.00011 -0.00011 0.00030
Na1 -0.00052 0.00059 0.00078
Na2 0.00011 0.00019 0.00016
Na3 0.00059 -0.00013 -0.00010
Na4 0.00087 -0.00007 -0.00031
Na5 -0.00102 0.00000 -0.00045
Na6 -0.00070 0.00031 0.00015
Na7 -0.00026 -0.00006 -0.00069
Na8 0.00033 -0.00006 -0.00005
Cu1 0.00049 0.00012 0.00097
Cu2 0.00074 -0.00122 -0.00095
Cu3 0.00156 -0.00082 0.00048
Cu4 0.00029 0.00022 0.00085
Cu5 -0.04551 0.00198 -0.01143
Cu6 -0.00128 0.00032 -0.00057
Cu7 -0.02737 -0.00173 0.02335
Cu8 -0.00077 0.00031 -0.00038
Ga1 -0.00025 -0.00047 -0.00140
Ga2 -0.00220 -0.00062 -0.00031
Ga3 -0.00275 0.00254 0.00140
Ga4 0.00100 0.00113 0.00355
Ga5 0.00000 -0.00041 -0.00100
Ga6 0.00082 -0.00170 -0.00683
Ga7 0.00034 0.00209 0.00095
Br1 0.00022 0.00027 -0.00055
Br2 -0.00084 0.00016 -0.00011
Br3 -0.00373 -0.00306 -0.00020
Br4 0.00093 -0.00030 0.00104
Br5 -0.00287 -0.00168 -0.00316
Br6 -0.00282 -0.00166 -0.00188
Br7 0.00130 -0.00012 0.00040
Br8 -0.00093 0.00043 0.00131
Br9 -0.00816 -0.00170 0.00082
Br10 -0.00040 -0.00105 -0.00005
Br11 0.00152 0.00168 0.00015
Br12 0.00074 0.00048 0.00037
Br13 -0.00153 -0.00157 -0.00069
Br14 -0.00008 0.00021 0.00486
Br15 -0.00043 -0.00075 -0.00261
Br16 -0.00005 -0.00043 -0.00036
Br17 0.00066 -0.00359 -0.00039
Br18 0.10816 0.00516 -0.01168
Br19 -0.00053 -0.00027 -0.00004
Br20 0.00033 -0.00123 0.00014
Br21 -0.00005 0.00018 0.00517
Br22 0.00041 0.00009 -0.00102
Br23 -0.00124 0.00020 -0.00088
Br24 0.00013 0.00036 0.00063
Br25 0.00041 -0.00089 -0.00055
Br26 -0.00793 -0.00481 0.00137
Br27 -0.00537 0.00651 0.00381
Br28 0.00026 0.00023 0.00040
Br29 0.00115 -0.00065 0.00030
Br30 -0.00665 0.00297 -0.00540

Br18 moved by -0.00520 0.01407 0.00008
Li1 -0.00027 -0.00023 0.00027
Li2 0.00093 0.00103 0.00019
Li3 0.00052 0.00030 -0.00035
Li4 0.00042 0.00107 0.00003
Li5 0.00055 -0.00045 -0.00075
Li6 0.00112 0.00068 0.00088
Li7 0.00004 -0.00052 0.00038
Na1 0.00006 0.00128 0.00103
Na2 0.00001 0.00023 0.00043
Na3 0.00010 0.00040 -0.00044
Na4 0.00049 -0.00023 -0.00036
Na5 -0.00102 -0.00034 0.00018
Na6 -0.00009 -0.00076 0.00127
Na7 -0.00032 -0.00007 -0.00035
Na8 0.00019 0.00040 0.00010
Cu1 0.00031 0.00040 0.00051
Cu2 0.00051 -0.00115 -0.00063
Cu3 0.00160 -0.00079 0.00057
Cu4 0.00091 -0.00166 -0.00025
Cu5 -0.01164 -0.00146 -0.00098
Cu6 -0.00149 -0.00029 -0.00061
Cu7 -0.01098 -0.00158 0.00952
Cu8 -0.00034 0.00012 -0.00044
Ga1 -0.00125 -0.00107 -0.00176
Ga2 -0.00205 0.00815 -0.00483
Ga3 -0.00319 0.00176 0.00188
Ga4 0.00093 -0.00056 0.00355
Ga5 -0.00028 -0.00091 -0.00118
Ga6 0.00095 0.00101 0.00231
Ga7 -0.00158 0.00065 0.00061
Br1 0.00028 0.00040 -0.00081
Br2 -0.00068 -0.00001 0.00061
Br3 -0.00380 -0.00295 -0.00012
Br4 0.00131 0.00016 0.00083
Br5 -0.00204 -0.00080 -0.00359
Br6 0.00127 0.00124 -0.00045
Br7 0.00088 0.00078 0.00074
Br8 -0.00089 0.00032 0.00139
Br9 0.00032 0.00101 -0.00145
Br10 -0.00116 -0.00051 -0.00303
Br11 0.00157 0.00170 0.00016
Br12 0.00083 0.00062 0.00067
Br13 -0.00128 -0.00125 -0.00101
Br14 0.00066 -0.00063 -0.00100
Br15 -0.00160 0.00171 -0.00125
Br16 0.00025 0.00050 -0.00077
Br17 0.00484 0.01596 0.00252
Br18 0.03046 -0.02963 -0.00669
Br19 -0.00059 -0.00010 0.00016
Br20 0.00035 -0.00116 0.00035
Br21 0.00017 -0.00094 0.00192
Br22 0.00020 0.00031 -0.00140
Br23 -0.00112 0.00019 -0.00107
Br24 0.00028 0.00047 0.00045
Br25 0.00045 0.00101 -0.00062
Br26 -0.00081 -0.00049 0.00073
Br27 -0.00468 0.00580 0.00293
Br28 0.00165 0.00115 0.00035
Br29 0.00134 -0.00055 0.00066
Br30 -0.00367 0.00030 -0.00211

Br18 moved by 0.00520 -0.01407 -0.00008
Li1 -0.00040 -0.00020 -0.00147
Li2 0.00090 0.00093 0.00038
Li3 -0.00046 -0.00026 -0.00124
Li4 -0.00018 0.00209 -0.00023
Li5 0.00079 -0.00081 -0.00011
Li6 0.00096 0.00129 -0.00110
Li7 0.00021 -0.00029 0.00028
Na1 0.00022 -0.00043 0.00002
Na2 0.00050 -0.00026 -0.00001
Na3 -0.00070 -0.00009 0.00018
Na4 -0.00074 -0.00021 -0.00011
Na5 -0.00033 0.00052 -0.00088
Na6 0.00039 0.00199 -0.00138
Na7 -0.00005 -0.00054 -0.00024
Na8 0.00057 -0.00019 0.00044
Cu1 0.00037 0.00030 0.00071
Cu2 -0.00011 0.00077 -0.00042
Cu3 0.00120 -0.00078 0.00061
Cu4 -0.00036 0.00109 0.00159
Cu5 0.01192 0.00105 0.00380
Cu6 -0.00132 0.00096 -0.00069
Cu7 0.00990 0.00171 -0.00844
Cu8 -0.00084 0.00135 0.00020
Ga1 0.00073 0.00065 -0.00220
Ga2 0.00176 -0.00931 0.00396
Ga3 -0.00412 0.00439 0.00206
Ga4 0.00062 0.00014 0.00333
Ga5 -0.00024 0.00252 -0.00059
Ga6 -0.00043 -0.00134 -0.00298
Ga7 0.00149 0.00043 0.00059
Br1 -0.00002 0.00022 -0.00025
Br2 -0.00084 -0.00009 0.00057
Br3 -0.00357 -0.00277 0.00030
Br4 0.00109 -0.00069 0.00087
Br5 0.00653 -0.00663 0.00512
Br6 0.00006 -0.00019 -0.00085
Br7 0.00159 -0.00134 0.00008
Br8 0.00213 -0.00411 -0.00060
Br9 0.00303 0.00250 -0.00085
Br10 0.00089 -0.00169 0.00443
Br11 0.00153 0.00114 -0.00027
Br12 0.00096 0.00080 0.00066
Br13 -0.00151 -0.00133 -0.00034
Br14 0.00108 0.00149 0.00096
Br15 -0.00166 0.00168 -0.00111
Br16 0.00082 -0.00129 0.00011
Br17 -0.00446 -0.01424 -0.00239
Br18 -0.03498 0.02856 0.00004
Br19 0.00001 -0.00077 0.00003
Br20 0.00025 -0.00136 0.00029
Br21 -0.00015 0.00285 -0.00155
Br22 0.00098 -0.00044 -0.00024
Br23 -0.00052 0.00001 -0.00043
Br24 0.00023 0.00002 0.00003
Br25 -0.00021 -0.00217 -0.00111
Br26 -0.00121 -0.00084 -0.00077
Br27 0.00482 -0.00483 -0.00177
Br28 -0.00256 -0.00172 0.00070
Br29 0.00123 -0.00047 0.00011
Br30 0.00210 0.00023 0.00207

Br18 moved by -0.00155 -0.00653 0.01341
Li1 -0.00034 -0.00003 -0.00146
Li2 0.00090 0.00081 -0.00011
Li3 -0.00042 -0.00032 -0.00146
Li4 -0.00015 0.00220 -0.00047
Li5 0.00109 -0.00143 -0.00055
Li6 0.00146 0.00176 -0.00118
Li7 0.00032 -0.00063 0.00002
Na1 0.00028 0.00054 0.00173
Na2 0.00020 -0.00026 -0.00075
Na3 -0.00042 -0.00037 0.00020
Na4 -0.00035 0.00011 0.00037
Na5 -0.00058 0.00089 -0.00168
Na6 -0.00009 0.00224 -0.00092
Na7 0.00034 -0.00017 -0.00052
Na8 0.00083 -0.00033 0.00010
Cu1 0.00021 0.00044 0.00018
Cu2 0.00028 -0.00047 -0.00065
Cu3 0.00129 -0.00078 0.00071
Cu4 -0.00043 0.00046 0.00144
Cu5 0.01021 0.00202 0.00308
Cu6 -0.00149 0.00068 -0.00036
Cu7 -0.02787 -0.00172 0.02209
Cu8 -0.00055 0.00061 0.00030
Ga1 0.00070 0.00097 -0.00279
Ga2 0.00088 -0.00806 0.00361
Ga3 -0.00407 0.00429 0.00226
Ga4 0.00063 -0.00127 0.00303
Ga5 0.00031 0.00145 -0.00096
Ga6 0.00004 0.00061 0.00323
Ga7 0.00063 0.00070 0.00099
Br1 -0.00008 -0.00014 0.00017
Br2 -0.00068 -0.00030 0.00121
Br3 -0.00346 -0.00253 0.00071
Br4 0.00101 -0.00045 0.00086
Br5 0.00617 -0.00736 0.00432
Br6 0.00349 0.00232 0.00059
Br7 0.00186 -0.00158 0.00000
Br8 0.00036 -0.00156 0.00031
Br9 -0.00165 -0.00015 0.00006
Br10 0.00094 -0.00219 0.00545
Br11 0.00141 0.00134 0.00035
Br12 0.00070 0.00106 0.00116
Br13 -0.00147 -0.00135 -0.00042
Br14 -0.00035 -0.00056 0.01261
Br15 -0.00232 0.00337 -0.00017
Br16 0.00045 -0.00058 -0.00061
Br17 -0.00143 -0.00618 -0.00273
Br18 0.01991 0.01547 -0.07007
Br19 -0.00002 -0.00091 0.00031
Br20 0.00031 -0.00113 0.00066
Br21 -0.00437 0.00072 0.01272
Br22 0.00090 -0.00025 -0.00028
Br23 -0.00067 -0.00021 -0.00028
Br24 0.00025 0.00062 0.00093
Br25 -0.00017 -0.00055 -0.00168
Br26 -0.00431 -0.00163 0.00044
Br27 -0.00207 0.00202 0.00098
Br28 -0.00281 -0.00201 0.00080
Br29 0.00123 -0.00031 0.00000
Br30 0.00295 0.00005 0.00202

Br18 moved by 0.00155 0.00653 -0.01341
Li1 -0.00032 -0.00040 0.00026
Li2 0.00094 0.00116 0.00068
Li3 0.00047 0.00036 -0.00014
Li4 0.00039 0.00096 0.00027
Li5 0.00025 0.00016 -0.00030
Li6 0.00061 0.00021 0.00095
Li7 -0.00006 -0.00019 0.00063
Na1 0.00001 0.00035 -0.00068
Na2 0.00031 0.00023 0.00116
Na3 -0.00018 0.00068 -0.00046
Na4 0.00010 -0.00055 -0.00083
Na5 -0.00075 -0.00071 0.00099
Na6 0.00039 -0.00101 0.00080
Na7 -0.00071 -0.00044 -0.00006
Na8 -0.00009 0.00054 0.00043
Cu1 0.00047 0.00026 0.00105
Cu2 0.00012 0.00008 -0.00042
Cu3 0.00151 -0.00080 0.00047
Cu4 0.00097 -0.00103 -0.00009
Cu5 -0.00973 -0.00230 -0.00009
Cu6 -0.00133 -0.00001 -0.00094
Cu7 0.02860 0.00145 -0.02199
Cu8 -0.00063 0.00086 -0.00054
Ga1 -0.00121 -0.00139 -0.00115
Ga2 -0.00114 0.00674 -0.00449
Ga3 -0.00323 0.00187 0.00167
Ga4 0.00094 0.00086 0.00384
Ga5 -0.00083 0.00018 -0.00080
Ga6 0.00050 -0.00101 -0.00393
Ga7 -0.00071 0.00038 0.00022
Br1 0.00034 0.00076 -0.00122
Br2 -0.00084 0.00019 -0.00004
Br3 -0.00391 -0.00319 -0.00053
Br4 0.00139 -0.00008 0.00085
Br5 -0.00169 -0.00006 -0.00277
Br6 -0.00218 -0.00129 -0.00190
Br7 0.00062 0.00100 0.00082
Br8 0.00093 -0.00229 0.00045
Br9 0.00501 0.00368 -0.00237
Br10 -0.00120 -0.00001 -0.00403
Br11 0.00169 0.00149 -0.00048
Br12 0.00109 0.00036 0.00017
Br13 -0.00132 -0.00123 -0.00091
Br14 0.00213 0.00144 -0.01302
Br15 -0.00094 0.00000 -0.00220
Br16 0.00061 -0.00022 -0.00004
Br17 0.00163 0.00746 0.00284
Br18 -0.02624 -0.01572 0.06410
Br19 -0.00055 0.00003 -0.00011
Br20 0.00029 -0.00139 -0.00003
Br21 0.00420 0.00119 -0.01184
Br22 0.00028 0.00011 -0.00134
Br23 -0.00096 0.00041 -0.00122
Br24 0.00026 -0.00012 -0.00044
Br25 0.00043 -0.00053 -0.00005
Br26 0.00235 0.00029 -0.00048
Br27 0.00214 -0.00098 0.00023
Br28 0.00190 0.00143 0.00025
Br29 0.00135 -0.00070 0.00076
Br30 -0.00448 0.00048 -0.00207

Br19 moved by 0.01500 0.00002 0.00000
Li1 0.00217 -0.00057 0.00159
Li2 0.00072 0.00136 0.00020
Li3 0.00187 -0.00065 -0.00087
Li4 0.00099 0.00105 -0.00024
Li5 0.00059 -0.00064 -0.00038
Li6 0.00081 0.00105 0.00084
Li7 0.00058 -0.00064 0.00009
Na1 -0.00002 0.00098 0.00047
Na2 -0.00048 0.00038 0.00059
Na3 -0.00001 0.00038 -0.00008
Na4 0.00093 -0.00045 -0.00014
Na5 -0.00204 -0.00025 -0.00070
Na6 0.00009 0.00076 -0.00031
Na7 0.01056 0.00649 -0.00271
Na8 0.00009 -0.00024 0.00024
Cu1 0.00124 0.00012 0.00026
Cu2 0.00040 -0.00028 -0.00052
Cu3 0.00136 -0.00074 0.00070
Cu4 0.00166 -0.00085 0.00106
Cu5 -0.00009 -0.00025 0.00150
Cu6 -0.00153 0.00066 -0.00056
Cu7 -0.00057 0.00001 0.00054
Cu8 -0.00074 0.00072 -0.00033
Ga1 0.00162 -0.00006 -0.00351
Ga2 -0.00186 -0.00077 -0.00148
Ga3 -0.00340 0.00285 0.00288
Ga4 0.00080 0.00008 0.00376
Ga5 -0.00168 0.00023 -0.00054
Ga6 0.00020 -0.00014 -0.00045
Ga7 -0.00074 0.00089 0.00172
Br1 0.00409 0.00177 0.00293
Br2 0.00125 -0.00418 0.00199
Br3 -0.00375 -0.00337 -0.00027
Br4 0.00109 -0.00013 0.00101
Br5 0.00220 -0.00375 0.00077
Br6 0.00056 0.00048 -0.00066
Br7 0.00456 0.00299 0.00357
Br8 0.00081 -0.00193 0.00039
Br9 0.00192 0.00223 -0.00179
Br10 0.00920 -0.00205 -0.00190
Br11 0.00197 0.00170 -0.00008
Br12 0.00063 0.00135 0.00086
Br13 -0.00112 -0.00139 -0.00093
Br14 0.00124 0.00047 -0.00023
Br15 -0.00159 0.00154 -0.00110
Br16 0.00027 -0.00035 -0.00076
Br17 0.00010 -0.00024 -0.00093
Br18 -0.00195 -0.00078 -0.00285
Br19 -0.04471 0.00109 0.00236
Br20 -0.00021 -0.00109 0.00068
Br21 0.00051 0.00096 0.00018
Br22 -0.00005 -0.00094 -0.00380
Br23 0.00005 0.00235 -0.00358
Br24 0.00023 0.00041 0.00026
Br25 0.00034 -0.00042 -0.00085
Br26 -0.00094 -0.00097 -0.00015
Br27 0.00005 0.00066 0.00070
Br28 0.00551 -0.00246 -0.00176
Br29 0.00214 -0.00182 -0.00018
Br30 0.00202 -0.00360 0.00239

Br19 moved by -0.01500 -0.00002 0.00000
Li1 -0.00285 0.00012 -0.00275
Li2 0.00112 0.00061 0.00038
Li3 -0.00191 0.00086 -0.00067
Li4 -0.00094 0.00191 0.00008
Li5 0.00075 -0.00062 -0.00047
Li6 0.00127 0.00092 -0.00104
Li7 -0.00032 -0.00017 0.00057
Na1 0.00029 -0.00012 0.00053
Na2 0.00099 -0.00041 -0.00017
Na3 -0.00059 -0.00006 -0.00019
Na4 -0.00117 0.00000 -0.00033
Na5 0.00071 0.00043 0.00001
Na6 0.00022 0.00046 0.00021
Na7 -0.01038 -0.00662 0.00196
Na8 0.00066 0.00046 0.00030
Cu1 -0.00056 0.00058 0.00097
Cu2 -0.00001 -0.00010 -0.00054
Cu3 0.00145 -0.00084 0.00048
Cu4 -0.00113 0.00030 0.00031
Cu5 0.00058 0.00011 0.00136
Cu6 -0.00129 0.00001 -0.00074
Cu7 -0.00054 -0.00006 0.00058
Cu8 -0.00043 0.00076 0.00009
Ga1 -0.00208 -0.00046 -0.00048
Ga2 0.00151 -0.00003 0.00026
Ga3 -0.00391 0.00331 0.00106
Ga4 0.00076 -0.00049 0.00311
Ga5 0.00116 0.00139 -0.00123
Ga6 0.00035 -0.00023 -0.00026
Ga7 0.00067 0.00016 -0.00053
Br1 -0.00375 -0.00112 -0.00390
Br2 -0.00275 0.00401 -0.00079
Br3 -0.00362 -0.00235 0.00045
Br4 0.00131 -0.00040 0.00069
Br5 0.00230 -0.00370 0.00078
Br6 0.00074 0.00056 -0.00065
Br7 -0.00216 -0.00360 -0.00281
Br8 0.00047 -0.00190 0.00038
Br9 0.00140 0.00128 -0.00050
Br10 -0.00978 -0.00010 0.00335
Br11 0.00113 0.00113 -0.00004
Br12 0.00115 0.00004 0.00047
Br13 -0.00166 -0.00118 -0.00041
Br14 0.00052 0.00040 0.00009
Br15 -0.00167 0.00182 -0.00128
Br16 0.00079 -0.00045 0.00011
Br17 0.00010 0.00152 0.00100
Br18 -0.00245 -0.00032 -0.00328
Br19 0.04391 -0.00219 -0.00212
Br20 0.00081 -0.00143 -0.00005
Br21 -0.00051 0.00094 0.00024
Br22 0.00124 0.00078 0.00212
Br23 -0.00167 -0.00215 0.00209
Br24 0.00028 0.00009 0.00021
Br25 -0.00008 -0.00066 -0.00088
Br26 -0.00104 -0.00035 0.00010
Br27 0.00001 0.00037 0.00050
Br28 -0.00622 0.00182 0.00271
Br29 0.00043 0.00081 0.00096
Br30 -0.00365 0.00419 -0.00250

Br19 moved by -0.00520 0.01407 0.00008
Li1 -0.00168 0.00217 -0.00354
Li2 0.00194 -0.00059 0.00043
Li3 -0.00075 0.00183 -0.00136
Li4 0.00084 0.00451 -0.00036
Li5 -0.00026 -0.00148 -0.00032
Li6 0.00104 0.00158 -0.00076
Li7 -0.00044 -0.00076 -0.00048
Na1 0.00040 -0.00108 0.00053
Na2 0.00041 -0.00045 -0.00012
Na3 -0.00030 -0.00110 0.00040
Na4 -0.00012 0.00102 0.00110
Na5 0.00030 0.00100 0.00007
Na6 -0.00005 0.00055 -0.00059
Na7 0.00038 0.00153 -0.00046
Na8 0.00016 -0.00007 0.00037
Cu1 -0.00021 -0.00010 0.00105
Cu2 -0.00021 -0.00013 -0.00077
Cu3 0.00144 -0.00096 0.00026
Cu4 -0.00201 0.00178 0.00221
Cu5 -0.00005 -0.00053 0.00175
Cu6 -0.00107 0.00014 -0.00089
Cu7 -0.00061 -0.00007 0.00072
Cu8 -0.00057 0.00078 -0.00021
Ga1 -0.00002 0.00680 0.00262
Ga2 0.00182 0.00110 0.00026
Ga3 -0.00407 0.00328 -0.00028
Ga4 0.00112 -0.00086 0.00264
Ga5 0.00000 0.00033 -0.00101
Ga6 0.00049 0.00002 0.00013
Ga7 0.00168 -0.00023 -0.00176
Br1 0.00060 -0.00039 0.00002
Br2 -0.00464 0.00546 -0.00181
Br3 -0.00383 -0.00203 0.00086
Br4 0.00133 -0.00022 0.00105
Br5 0.00210 -0.00340 0.00073
Br6 0.00027 0.00074 -0.00070
Br7 0.00170 -0.00018 0.00096
Br8 0.00055 -0.00143 0.00032
Br9 0.00271 0.00236 -0.00239
Br10 -0.00535 -0.00192 0.00202
Br11 0.00143 0.00169 0.00014
Br12 0.00188 0.00491 0.00099
Br13 -0.00140 -0.00113 -0.00005
Br14 0.00093 0.00025 0.00000
Br15 -0.00187 0.00192 -0.00111
Br16 0.00092 -0.00065 0.00087
Br17 -0.00011 0.00273 0.00215
Br18 -0.00245 -0.00019 -0.00351
Br19 0.01668 -0.03719 -0.00442
Br20 0.00080 -0.00094 0.00002
Br21 0.00011 0.00114 0.00011
Br22 0.00051 0.00139 0.00662
Br23 0.00075 0.00075 -0.00284
Br24 0.00051 0.00046 0.00055
Br25 -0.00001 -0.00074 -0.00088
Br26 -0.00117 -0.00007 0.00015
Br27 0.00007 0.00033 0.00038
Br28 -0.00498 -0.00242 0.00105
Br29 -0.00065 0.00266 0.00124
Br30 -0.00699 0.00612 -0.00425

Br19 moved by 0.00520 -0.01407 -0.00008
Li1 0.00102 -0.00259 0.00243
Li2 -0.00010 0.00256 0.00014
Li3 0.00044 -0.00131 -0.00007
Li4 -0.00068 -0.00142 0.00018
Li5 0.00160 0.00022 -0.00053
Li6 0.00103 0.00039 0.00057
Li7 0.00069 -0.00004 0.00113
Na1 -0.00012 0.00194 0.00047
Na2 0.00011 0.00044 0.00055
Na3 -0.00031 0.00142 -0.00066
Na4 -0.00013 -0.00146 -0.00161
Na5 -0.00164 -0.00084 -0.00075
Na6 0.00036 0.00067 0.00050
Na7 -0.00071 -0.00212 -0.00014
Na8 0.00058 0.00028 0.00017
Cu1 0.00089 0.00079 0.00018
Cu2 0.00061 -0.00025 -0.00029
Cu3 0.00137 -0.00061 0.00092
Cu4 0.00260 -0.00238 -0.00090
Cu5 0.00054 0.00039 0.00112
Cu6 -0.00174 0.00053 -0.00042
Cu7 -0.00050 0.00002 0.00039
Cu8 -0.00061 0.00070 -0.00004
Ga1 -0.00014 -0.00788 -0.00694
Ga2 -0.00216 -0.00187 -0.00150
Ga3 -0.00325 0.00287 0.00422
Ga4 0.00044 0.00045 0.00423
Ga5 -0.00054 0.00126 -0.00076
Ga6 0.00006 -0.00039 -0.00084
Ga7 -0.00176 0.00129 0.00299
Br1 -0.00037 0.00099 -0.00110
Br2 0.00326 -0.00574 0.00306
Br3 -0.00354 -0.00368 -0.00067
Br4 0.00108 -0.00031 0.00066
Br5 0.00241 -0.00405 0.00082
Br6 0.00104 0.00030 -0.00061
Br7 0.00078 -0.00036 -0.00012
Br8 0.00073 -0.00239 0.00045
Br9 0.00061 0.00116 0.00010
Br10 0.00508 -0.00030 -0.00066
Br11 0.00168 0.00116 -0.00026
Br12 -0.00005 -0.00343 0.00035
Br13 -0.00139 -0.00145 -0.00130
Br14 0.00083 0.00062 -0.00014
Br15 -0.00139 0.00144 -0.00126
Br16 0.00014 -0.00015 -0.00154
Br17 0.00031 -0.00148 -0.00210
Br18 -0.00196 -0.00091 -0.00261
Br19 -0.01728 0.03657 0.00483
Br20 -0.00020 -0.00157 0.00062
Br21 -0.00011 0.00076 0.00031
Br22 0.00068 -0.00155 -0.00822
Br23 -0.00238 -0.00052 0.00133
Br24 0.00000 0.00003 -0.00008
Br25 0.00027 -0.00034 -0.00084
Br26 -0.00081 -0.00126 -0.00021
Br27 0.00000 0.00071 0.00082
Br28 0.00410 0.00188 -0.00001
Br29 0.00325 -0.00370 -0.00048
Br30 0.00526 -0.00547 0.00406

Br19 moved by -0.00155 -0.00653 0.01341
Li1 0.00036 -0.00156 0.00391
Li2 0.00044 0.00176 0.00063
Li3 -0.00029 -0.00083 0.00051
Li4 0.00027 0.00092 0.00176
Li5 0.00103 -0.00025 -0.00037
Li6 0.00176 0.00044 -0.00049
Li7 0.00008 -0.00093 0.00069
Na1 -0.00027 0.00097 0.00081
Na2 0.00015 -0.00041 0.00037
Na3 -0.00021 0.00088 -0.00042
Na4 0.00002 -0.00166 0.00261
Na5 -0.00078 0.00015 0.00009
Na6 0.00009 0.00064 -0.00044
Na7 -0.00520 -0.00411 0.00181
Na8 0.00099 0.00077 0.00021
Cu1 0.00011 0.00162 0.00090
Cu2 0.00013 -0.00023 -0.00069
Cu3 0.00140 -0.00099 0.00041
Cu4 0.00068 0.00076 0.00136
Cu5 0.00076 0.00083 0.00066
Cu6 -0.00128 0.00020 -0.00085
Cu7 -0.00055 0.00004 0.00016
Cu8 -0.00054 0.00066 -0.00022
Ga1 -0.00197 0.00003 0.00201
Ga2 -0.00082 -0.00091 -0.00042
Ga3 -0.00389 0.00330 0.00044
Ga4 0.00092 -0.00051 0.00357
Ga5 -0.00075 0.00044 -0.00051
Ga6 0.00010 -0.00046 -0.00101
Ga7 0.00027 0.00054 0.00011
Br1 0.00211 0.00158 0.00022
Br2 0.00223 -0.00475 -0.00022
Br3 -0.00364 -0.00291 -0.00021
Br4 0.00128 -0.00014 0.00101
Br5 0.00234 -0.00397 0.00163
Br6 0.00105 0.00051 -0.00052
Br7 0.00301 0.00151 0.00069
Br8 0.00061 -0.00205 0.00041
Br9 -0.00003 0.00028 0.00084
Br10 -0.00300 -0.00022 0.00055
Br11 0.00147 0.00117 -0.00037
Br12 0.00061 -0.00087 -0.00001
Br13 -0.00132 -0.00109 -0.00030
Br14 0.00053 0.00038 0.00030
Br15 -0.00160 0.00170 -0.00102
Br16 0.00032 -0.00008 -0.00062
Br17 -0.00012 0.00103 0.00039
Br18 -0.00203 -0.00055 -0.00263
Br19 0.00552 0.01275 -0.03101
Br20 0.00053 -0.00159 -0.00025
Br21 -0.00010 0.00079 -0.00009
Br22 0.00010 0.00297 0.00499
Br23 -0.00469 -0.00466 0.00478
Br24 0.00019 0.00024 0.00016
Br25 0.00015 -0.00047 -0.00067
Br26 -0.00106 -0.00068 0.00028
Br27 0.00007 0.00044 0.00103
Br28 -0.00230 0.00108 0.00072
Br29 0.00107 -0.00044 0.00047
Br30 0.00362 -0.00406 0.00172

Br19 moved by 0.00155 0.00653 -0.01341
Li1 -0.00084 0.00102 -0.00452
Li2 0.00139 0.00021 -0.00005
Li3 0.00037 0.00084 -0.00211
Li4 -0.00010 0.00215 -0.00195
Li5 0.00031 -0.00101 -0.00048
Li6 0.00032 0.00152 0.00029
Li7 0.00017 0.00013 -0.00003
Na1 0.00054 -0.00012 0.00020
Na2 0.00036 0.00039 0.00005
Na3 -0.00039 -0.00057 0.00015
Na4 -0.00035 0.00129 -0.00349
Na5 -0.00056 0.00002 -0.00078
Na6 0.00021 0.00058 0.00034
Na7 0.00502 0.00362 -0.00239
Na8 -0.00023 -0.00055 0.00033
Cu1 0.00056 -0.00092 0.00034
Cu2 0.00026 -0.00015 -0.00037
Cu3 0.00140 -0.00058 0.00077
Cu4 -0.00014 -0.00131 -0.00001
Cu5 -0.00029 -0.00098 0.00221
Cu6 -0.00153 0.00047 -0.00045
Cu7 -0.00056 -0.00009 0.00095
Cu8 -0.00063 0.00082 -0.00003
Ga1 0.00142 -0.00041 -0.00589
Ga2 0.00047 0.00014 -0.00081
Ga3 -0.00342 0.00285 0.00349
Ga4 0.00064 0.00010 0.00331
Ga5 0.00022 0.00116 -0.00126
Ga6 0.00045 0.00009 0.00030
Ga7 -0.00034 0.00050 0.00108
Br1 -0.00185 -0.00096 -0.00130
Br2 -0.00369 0.00458 0.00141
Br3 -0.00373 -0.00282 0.00039
Br4 0.00113 -0.00039 0.00069
Br5 0.00216 -0.00347 -0.00008
Br6 0.00025 0.00052 -0.00080
Br7 -0.00055 -0.00206 0.00015
Br8 0.00067 -0.00177 0.00036
Br9 0.00339 0.00327 -0.00318
Br10 0.00273 -0.00196 0.00079
Br11 0.00164 0.00167 0.00025
Br12 0.00118 0.00229 0.00135
Br13 -0.00147 -0.00148 -0.00104
Br14 0.00122 0.00050 -0.00044
Br15 -0.00166 0.00166 -0.00136
Br16 0.00075 -0.00073 -0.00003
Br17 0.00033 0.00026 -0.00032
Br18 -0.00237 -0.00055 -0.00349
Br19 -0.00618 -0.01362 0.03076
Br20 0.00006 -0.00092 0.00087
Br21 0.00010 0.00111 0.00050
Br22 0.00107 -0.00305 -0.00657
Br23 0.00294 0.00473 -0.00612
Br24 0.00032 0.00025 0.00031
Br25 0.00010 -0.00061 -0.00105
Br26 -0.00092 -0.00064 -0.00033
Br27 0.00000 0.00059 0.00017
Br28 0.00141 -0.00165 0.00033
Br29 0.00150 -0.00056 0.00030
Br30 -0.00531 0.00466 -0.00182

Br20 moved by 0.01500 0.00002 0.00000
Li1 0.00010 -0.00050 -0.00098
Li2 -0.00035 0.00071 0.00044
Li3 -0.00014 0.00020 -0.00070
Li4 0.00142 0.00259 -0.00002
Li5 0.00858 0.00527 -0.00001
Li6 0.00095 0.00105 -0.00002
Li7 -0.00011 -0.00070 0.00035
Na1 0.00399 -0.00404 -0.00236
Na2 0.00063 -0.00007 0.00021
Na3 -0.00074 0.00007 -0.00013
Na4 0.00015 -0.00028 -0.00012
Na5 -0.00169 0.00036 -0.00013
Na6 0.00025 0.00059 -0.00006
Na7 -0.00020 -0.00071 -0.00033
Na8 -0.00005 0.00043 0.00164
Cu1 0.01178 0.00361 0.02717
Cu2 0.00038 0.00002 0.00025
Cu3 0.00133 -0.00064 0.00066
Cu4 0.00082 0.00013 0.00015
Cu5 0.00029 -0.00024 0.00133
Cu6 -0.00157 0.00054 -0.00084
Cu7 -0.00057 0.00004 0.00054
Cu8 -0.00067 0.00083 -0.00026
Ga1 -0.00030 -0.00081 -0.00254
Ga2 -0.00025 -0.00065 -0.00075
Ga3 -0.00383 0.00303 0.00161
Ga4 0.00029 -0.00038 0.00237
Ga5 -0.00111 0.00170 -0.00261
Ga6 -0.00011 -0.00025 -0.00059
Ga7 -0.00046 0.00061 0.00144
Br1 0.00018 0.00084 -0.00040
Br2 0.00930 0.00660 0.00136
Br3 -0.00210 -0.00483 0.00163
Br4 0.00152 0.00006 0.00066
Br5 0.00222 -0.00371 0.00095
Br6 0.00113 0.00155 0.00092
Br7 0.00166 -0.00203 0.00227
Br8 0.00333 -0.00148 0.00318
Br9 0.00171 0.00195 -0.00113
Br10 -0.00014 -0.00144 0.00063
Br11 0.01231 -0.00172 0.00056
Br12 0.00148 0.00120 0.00057
Br13 -0.00143 -0.00127 -0.00075
Br14 0.00106 0.00036 -0.00007
Br15 -0.00123 0.00174 -0.00124
Br16 0.00050 -0.00015 -0.00145
Br17 0.00025 0.00077 -0.00078
Br18 -0.00223 -0.00050 -0.00303
Br19 -0.00080 -0.00009 0.00047
Br20 -0.05001 -0.01363 -0.02572
Br21 -0.00056 0.00209 0.00052
Br22 0.00074 -0.00021 -0.00034
Br23 -0.00196 -0.00052 -0.00130
Br24 0.00060 0.00219 -0.00313
Br25 0.00039 -0.00063 -0.00068
Br26 -0.00089 -0.00077 -0.00014
Br27 0.00002 0.00042 0.00053
Br28 0.00195 0.00091 0.00069
Br29 0.00281 -0.00037 -0.00048
Br30 -0.00067 0.00020 -0.00011

Br20 moved by -0.01500 -0.00002 0.00000
Li1 -0.00075 0.00007 -0.00023
Li2 0.00219 0.00127 0.00013
Li3 0.00021 -0.00015 -0.00090
Li4 -0.00120 0.00061 -0.00018
Li5 -0.00770 -0.00703 -0.00091
Li6 0.00112 0.00092 -0.00018
Li7 0.00037 -0.00011 0.00031
Na1 -0.00367 0.00474 0.00326
Na2 -0.00012 0.00004 0.00022
Na3 0.00014 0.00025 -0.00014
Na4 -0.00040 -0.00016 -0.00035
Na5 0.00034 -0.00020 -0.00056
Na6 0.00005 0.00063 -0.00004
Na7 -0.00017 0.00010 -0.00026
Na8 0.00078 -0.00022 -0.00111
Cu1 -0.01106 -0.00264 -0.02506
Cu2 0.00001 -0.00040 -0.00131
Cu3 0.00148 -0.00093 0.00052
Cu4 -0.00029 -0.00068 0.00118
Cu5 0.00019 0.00010 0.00153
Cu6 -0.00124 0.00012 -0.00046
Cu7 -0.00054 -0.00008 0.00057
Cu8 -0.00050 0.00064 0.00002
Ga1 -0.00022 0.00038 -0.00143
Ga2 -0.00011 -0.00014 -0.00048
Ga3 -0.00348 0.00312 0.00234
Ga4 0.00128 -0.00004 0.00451
Ga5 0.00057 -0.00011 0.00086
Ga6 0.00067 -0.00012 -0.00012
Ga7 0.00040 0.00045 -0.00023
Br1 0.00009 -0.00022 -0.00066
Br2 -0.01067 -0.00658 -0.00014
Br3 -0.00525 -0.00092 -0.00143
Br4 0.00089 -0.00059 0.00104
Br5 0.00228 -0.00374 0.00060
Br6 0.00014 -0.00052 -0.00221
Br7 0.00082 0.00148 -0.00145
Br8 -0.00210 -0.00237 -0.00248
Br9 0.00162 0.00157 -0.00117
Br10 -0.00013 -0.00075 0.00073
Br11 -0.00955 0.00467 -0.00067
Br12 0.00031 0.00022 0.00076
Br13 -0.00136 -0.00130 -0.00060
Br14 0.00070 0.00051 -0.00006
Br15 -0.00203 0.00161 -0.00113
Br16 0.00056 -0.00065 0.00079
Br17 -0.00006 0.00051 0.00086
Br18 -0.00217 -0.00059 -0.00310
Br19 0.00022 -0.00078 -0.00027
Br20 0.05114 0.01134 0.02568
Br21 0.00056 -0.00016 -0.00009
Br22 0.00043 0.00007 -0.00129
Br23 0.00038 0.00065 -0.00026
Br24 -0.00007 -0.00171 0.00362
Br25 -0.00013 -0.00045 -0.00104
Br26 -0.00109 -0.00056 0.00008
Br27 0.00005 0.00062 0.00067
Br28 -0.00281 -0.00145 0.00035
Br29 -0.00020 -0.00064 0.00122
Br30 -0.00094 0.00033 0.00003

Br20 moved by -0.00520 0.01407 0.00008
Li1 -0.00110 -0.00086 -0.00075
Li2 0.00152 0.00193 0.00023
Li3 0.00024 -0.00084 -0.00092
Li4 0.00029 0.00138 0.00038
Li5 0.00215 0.00283 -0.00004
Li6 0.00193 0.00001 -0.00025
Li7 -0.00014 -0.00073 0.00044
Na1 -0.00385 0.00697 0.00420
Na2 0.00030 -0.00086 0.00081
Na3 -0.00036 0.00011 -0.00030
Na4 -0.00019 -0.00067 -0.00006
Na5 -0.00061 -0.00042 -0.00052
Na6 0.00011 0.00047 -0.00021
Na7 -0.00087 -0.00099 -0.00026
Na8 0.00103 0.00102 -0.00045
Cu1 0.00270 0.00036 0.00672
Cu2 0.00026 -0.00009 0.00012
Cu3 0.00118 -0.00080 0.00068
Cu4 0.00031 0.00007 0.00023
Cu5 0.00011 0.00000 0.00124
Cu6 -0.00131 0.00019 -0.00047
Cu7 -0.00044 0.00003 0.00027
Cu8 -0.00041 0.00070 0.00018
Ga1 -0.00039 0.00060 -0.00248
Ga2 0.00053 -0.00186 -0.00119
Ga3 -0.00383 0.00296 0.00178
Ga4 0.00123 0.00008 0.00496
Ga5 0.00012 0.00213 0.00042
Ga6 0.00057 0.00004 -0.00038
Ga7 0.00041 0.00072 0.00034
Br1 0.00029 0.00071 -0.00063
Br2 0.00181 0.00052 0.00061
Br3 -0.00598 -0.00084 -0.00235
Br4 0.00147 -0.00006 0.00056
Br5 0.00241 -0.00363 0.00103
Br6 0.00021 0.00066 -0.00307
Br7 -0.00080 0.00271 -0.00350
Br8 0.00144 -0.00258 0.00084
Br9 0.00180 0.00186 -0.00104
Br10 -0.00057 -0.00014 0.00051
Br11 -0.00493 0.00149 -0.00071
Br12 0.00115 0.00074 0.00058
Br13 -0.00150 -0.00110 -0.00061
Br14 0.00051 0.00045 0.00033
Br15 -0.00178 0.00150 -0.00127
Br16 0.00072 -0.00025 -0.00111
Br17 -0.00032 0.00023 0.00090
Br18 -0.00221 -0.00047 -0.00289
Br19 0.00006 -0.00018 -0.00019
Br20 0.00614 -0.03243 -0.00874
Br21 0.00083 0.00749 0.00172
Br22 0.00064 0.00058 -0.00093
Br23 -0.00344 0.00739 0.00630
Br24 0.00143 0.00110 -0.00267
Br25 -0.00003 -0.00053 -0.00091
Br26 -0.00102 -0.00051 0.00027
Br27 0.00002 0.00042 0.00054
Br28 0.00092 0.00084 0.00062
Br29 0.00028 -0.00104 0.00090
Br30 -0.00106 0.00063 0.00007

Br20 moved by 0.00520 -0.01407 -0.00008
Li1 0.00043 0.00043 -0.00045
Li2 0.00032 0.00004 0.00034
Li3 -0.00018 0.00088 -0.00067
Li4 -0.00016 0.00211 -0.00054
Li5 -0.00090 -0.00409 -0.00083
Li6 0.00016 0.00196 0.00005
Li7 0.00039 -0.00009 0.00022
Na1 0.00446 -0.00654 -0.00357
Na2 0.00021 0.00084 -0.00040
Na3 -0.00024 0.00021 0.00003
Na4 -0.00006 0.00023 -0.00041
Na5 -0.00072 0.00060 -0.00017
Na6 0.00020 0.00075 0.00011
Na7 0.00050 0.00039 -0.00033
Na8 -0.00029 -0.00079 0.00100
Cu1 -0.00215 0.00027 -0.00580
Cu2 0.00012 -0.00029 -0.00117
Cu3 0.00163 -0.00078 0.00050
Cu4 0.00023 -0.00065 0.00109
Cu5 0.00037 -0.00014 0.00162
Cu6 -0.00150 0.00048 -0.00083
Cu7 -0.00067 -0.00008 0.00085
Cu8 -0.00076 0.00077 -0.00042
Ga1 -0.00014 -0.00103 -0.00146
Ga2 -0.00088 0.00108 -0.00003
Ga3 -0.00348 0.00319 0.00215
Ga4 0.00034 -0.00050 0.00191
Ga5 -0.00064 -0.00052 -0.00219
Ga6 -0.00002 -0.00040 -0.00032
Ga7 -0.00048 0.00033 0.00086
Br1 -0.00002 -0.00009 -0.00043
Br2 -0.00336 -0.00066 0.00056
Br3 -0.00132 -0.00493 0.00258
Br4 0.00093 -0.00047 0.00114
Br5 0.00209 -0.00382 0.00052
Br6 0.00107 0.00036 0.00173
Br7 0.00322 -0.00320 0.00423
Br8 -0.00015 -0.00124 -0.00006
Br9 0.00153 0.00165 -0.00125
Br10 0.00029 -0.00204 0.00085
Br11 0.00794 0.00132 0.00060
Br12 0.00065 0.00068 0.00074
Br13 -0.00130 -0.00147 -0.00073
Br14 0.00124 0.00042 -0.00046
Br15 -0.00148 0.00187 -0.00111
Br16 0.00035 -0.00055 0.00046
Br17 0.00052 0.00105 -0.00083
Br18 -0.00219 -0.00063 -0.00324
Br19 -0.00062 -0.00069 0.00038
Br20 -0.00538 0.03019 0.01004
Br21 -0.00086 -0.00571 -0.00134
Br22 0.00054 -0.00072 -0.00069
Br23 0.00181 -0.00715 -0.00770
Br24 -0.00093 -0.00059 0.00315
Br25 0.00028 -0.00055 -0.00082
Br26 -0.00096 -0.00081 -0.00032
Br27 0.00005 0.00062 0.00066
Br28 -0.00180 -0.00140 0.00043
Br29 0.00230 0.00003 -0.00013
Br30 -0.00055 -0.00010 -0.00015

Br20 moved by -0.00155 -0.00653 0.01341
Li1 -0.00064 -0.00034 -0.00032
Li2 0.00086 0.00074 0.00060
Li3 -0.00013 0.00048 -0.00050
Li4 -0.00010 0.00142 0.00130
Li5 -0.00307 -0.00419 0.00077
Li6 0.00158 0.00056 -0.00011
Li7 0.00069 0.00008 0.00041
Na1 -0.00097 0.00165 0.00183
Na2 0.00007 0.00064 0.00028
Na3 -0.00036 -0.00009 -0.00004
Na4 -0.00005 0.00021 -0.00045
Na5 -0.00064 0.00002 0.00001
Na6 0.00001 0.00054 -0.00039
Na7 -0.00013 0.00010 -0.00016
Na8 0.00139 -0.00037 -0.00043
Cu1 0.01877 0.00717 0.03498
Cu2 0.00009 -0.00031 -0.00183
Cu3 0.00153 -0.00093 0.00038
Cu4 0.00042 -0.00024 0.00100
Cu5 0.00025 -0.00014 0.00126
Cu6 -0.00126 0.00036 -0.00084
Cu7 -0.00055 -0.00012 0.00042
Cu8 -0.00066 0.00082 -0.00046
Ga1 -0.00084 -0.00089 0.00051
Ga2 -0.00026 0.00047 -0.00044
Ga3 -0.00339 0.00313 0.00140
Ga4 0.00035 0.00043 0.00263
Ga5 -0.00122 0.00075 -0.00053
Ga6 -0.00066 -0.00073 -0.00082
Ga7 0.00118 0.00040 -0.00003
Br1 0.00010 0.00005 -0.00066
Br2 0.00030 0.00117 0.00057
Br3 -0.00222 -0.00440 0.00090
Br4 0.00062 -0.00086 0.00147
Br5 0.00220 -0.00354 0.00105
Br6 0.00382 0.00058 0.00415
Br7 0.00358 -0.00388 0.00365
Br8 0.00289 -0.00116 0.00229
Br9 0.00160 0.00176 -0.00103
Br10 -0.00016 -0.00120 0.00039
Br11 0.00076 0.00228 -0.00135
Br12 0.00074 0.00066 0.00036
Br13 -0.00143 -0.00142 -0.00026
Br14 0.00082 0.00053 0.00000
Br15 -0.00183 0.00167 -0.00099
Br16 0.00028 -0.00074 0.00103
Br17 -0.00168 0.00071 0.00325
Br18 -0.00203 -0.00051 -0.00275
Br19 0.00001 -0.00080 -0.00047
Br20 -0.01250 -0.00094 -0.06068
Br21 0.00002 -0.00082 -0.00083
Br22 0.00079 0.00001 -0.00046
Br23 -0.00241 0.00610 0.00254
Br24 -0.00242 -0.00403 0.00611
Br25 0.00024 -0.00066 -0.00064
Br26 -0.00115 -0.00038 0.00028
Br27 0.00001 0.00055 0.00094
Br28 -0.00314 -0.00206 0.00020
Br29 0.00083 -0.00036 0.00055
Br30 -0.00094 0.00012 -0.00014

Br20 moved by 0.00155 0.00653 -0.01341
Li1 -0.00003 -0.00009 -0.00088
Li2 0.00098 0.00122 -0.00002
Li3 0.00020 -0.00044 -0.00110
Li4 0.00034 0.00175 -0.00149
Li5 0.00436 0.00292 -0.00168
Li6 0.00050 0.00142 -0.00009
Li7 -0.00043 -0.00089 0.00025
Na1 0.00123 -0.00078 -0.00080
Na2 0.00044 -0.00067 0.00015
Na3 -0.00024 0.00040 -0.00023
Na4 -0.00019 -0.00066 -0.00003
Na5 -0.00070 0.00016 -0.00070
Na6 0.00029 0.00068 0.00029
Na7 -0.00024 -0.00071 -0.00043
Na8 -0.00065 0.00058 0.00098
Cu1 -0.01700 -0.00563 -0.03237
Cu2 0.00030 -0.00008 0.00076
Cu3 0.00127 -0.00064 0.00080
Cu4 0.00012 -0.00032 0.00033
Cu5 0.00023 -0.00001 0.00160
Cu6 -0.00156 0.00031 -0.00046
Cu7 -0.00056 0.00007 0.00070
Cu8 -0.00052 0.00065 0.00022
Ga1 0.00036 0.00049 -0.00451
Ga2 -0.00009 -0.00127 -0.00079
Ga3 -0.00392 0.00303 0.00254
Ga4 0.00122 -0.00084 0.00426
Ga5 0.00070 0.00087 -0.00126
Ga6 0.00121 0.00036 0.00011
Ga7 -0.00127 0.00066 0.00122
Br1 0.00016 0.00056 -0.00040
Br2 -0.00187 -0.00131 0.00063
Br3 -0.00513 -0.00134 -0.00073
Br4 0.00178 0.00032 0.00024
Br5 0.00230 -0.00391 0.00050
Br6 -0.00247 0.00043 -0.00535
Br7 -0.00121 0.00346 -0.00292
Br8 -0.00164 -0.00269 -0.00154
Br9 0.00173 0.00176 -0.00127
Br10 -0.00012 -0.00099 0.00097
Br11 0.00239 0.00054 0.00123
Br12 0.00106 0.00076 0.00097
Br13 -0.00136 -0.00116 -0.00109
Br14 0.00094 0.00035 -0.00014
Br15 -0.00142 0.00169 -0.00140
Br16 0.00079 -0.00006 -0.00169
Br17 0.00194 0.00055 -0.00332
Br18 -0.00237 -0.00058 -0.00338
Br19 -0.00059 -0.00006 0.00067
Br20 0.01211 -0.00241 0.05996
Br21 -0.00003 0.00275 0.00125
Br22 0.00039 -0.00015 -0.00118
Br23 0.00079 -0.00587 -0.00405
Br24 0.00285 0.00439 -0.00547
Br25 0.00001 -0.00043 -0.00108
Br26 -0.00084 -0.00095 -0.00033
Br27 0.00006 0.00050 0.00025
Br28 0.00231 0.00154 0.00086
Br29 0.00175 -0.00065 0.00023
Br30 -0.00067 0.00041 0.00006

Br21 moved by 0.01500 0.00002 0.00000
Li1 -0.00085 -0.00054 -0.00062
Li2 0.00000 0.00179 0.00065
Li3 -0.00134 -0.00019 -0.00121
Li4 -0.00018 0.00184 -0.00010
Li5 0.00401 -0.00259 -0.00115
Li6 0.00092 0.00099 -0.00050
Li7 -0.00021 -0.00040 0.00148
Na1 0.01174 0.00989 -0.00364
Na2 0.00323 -0.00192 0.00894
Na3 -0.00147 0.00013 -0.00073
Na4 -0.00104 -0.00008 0.00001
Na5 -0.00014 -0.00007 -0.00037
Na6 0.00045 0.00045 0.00040
Na7 0.01357 0.00934 -0.00098
Na8 0.00031 0.00040 0.00044
Cu1 0.00029 0.00032 0.00063
Cu2 0.00005 -0.00015 0.00015
Cu3 0.00155 -0.00067 0.00056
Cu4 -0.00004 -0.00033 0.00079
Cu5 0.00117 0.00013 0.00111
Cu6 -0.00136 0.00064 -0.00099
Cu7 -0.00084 -0.00008 0.00075
Cu8 -0.00075 0.00091 0.00011
Ga1 -0.00056 -0.00041 -0.00208
Ga2 0.00437 -0.00225 -0.00119
Ga3 -0.00395 0.00322 0.00192
Ga4 0.00057 -0.00044 0.00238
Ga5 -0.00043 0.00248 -0.00051
Ga6 0.00065 -0.00039 -0.00017
Ga7 -0.00023 0.00044 0.00047
Br1 0.00078 0.00210 -0.00275
Br2 -0.00071 0.00004 0.00070
Br3 -0.00067 -0.00182 0.00275
Br4 0.00139 -0.00030 0.00063
Br5 0.00230 -0.00372 0.00064
Br6 0.00038 0.00052 -0.00067
Br7 0.00167 -0.00123 0.00032
Br8 0.00231 -0.00534 0.00193
Br9 0.00332 0.00235 0.00105
Br10 0.00091 -0.00311 0.00157
Br11 0.00152 0.00086 -0.00002
Br12 0.00894 -0.00146 -0.00167
Br13 -0.00156 -0.00133 -0.00056
Br14 0.00073 0.00048 -0.00038
Br15 -0.00106 0.00171 -0.00145
Br16 0.00063 -0.00034 -0.00033
Br17 0.00030 0.00074 -0.00002
Br18 -0.00214 -0.00033 -0.00773
Br19 0.00022 -0.00013 0.00020
Br20 -0.00026 -0.00057 0.00061
Br21 -0.05100 -0.00905 0.00340
Br22 0.00097 -0.00002 -0.00092
Br23 -0.00060 -0.00001 -0.00063
Br24 0.00014 -0.00042 -0.00180
Br25 -0.00063 -0.00168 -0.00228
Br26 -0.00092 -0.00064 -0.00007
Br27 0.00017 0.00034 0.00027
Br28 -0.00051 0.00051 0.00076
Br29 0.00165 -0.00044 0.00063
Br30 0.00219 -0.00014 -0.00081

Br21 moved by -0.01500 -0.00002 0.00000
Li1 0.00018 0.00010 -0.00058
Li2 0.00184 0.00017 -0.00007
Li3 0.00141 0.00024 -0.00039
Li4 0.00042 0.00132 -0.00009
Li5 -0.00276 0.00155 0.00036
Li6 0.00116 0.00098 0.00030
Li7 0.00045 -0.00041 -0.00083
Na1 -0.01101 -0.00851 0.00441
Na2 -0.00280 0.00189 -0.00846
Na3 0.00087 0.00018 0.00046
Na4 0.00080 -0.00035 -0.00048
Na5 -0.00120 0.00024 -0.00032
Na6 -0.00015 0.00077 -0.00050
Na7 -0.01468 -0.01062 0.00041
Na8 0.00044 -0.00018 0.00010
Cu1 0.00040 0.00038 0.00061
Cu2 0.00034 -0.00023 -0.00120
Cu3 0.00126 -0.00090 0.00062
Cu4 0.00058 -0.00023 0.00055
Cu5 -0.00069 -0.00028 0.00176
Cu6 -0.00145 0.00003 -0.00032
Cu7 -0.00026 0.00003 0.00036
Cu8 -0.00043 0.00056 -0.00036
Ga1 0.00004 -0.00002 -0.00186
Ga2 -0.00465 0.00139 -0.00010
Ga3 -0.00336 0.00293 0.00202
Ga4 0.00100 0.00003 0.00449
Ga5 -0.00009 -0.00087 -0.00126
Ga6 -0.00010 0.00003 -0.00054
Ga7 0.00016 0.00061 0.00073
Br1 -0.00051 -0.00150 0.00170
Br2 -0.00081 -0.00014 0.00048
Br3 -0.00665 -0.00388 -0.00251
Br4 0.00102 -0.00023 0.00107
Br5 0.00220 -0.00373 0.00091
Br6 0.00092 0.00052 -0.00064
Br7 0.00079 0.00067 0.00051
Br8 -0.00103 0.00155 -0.00118
Br9 -0.00001 0.00115 -0.00339
Br10 -0.00117 0.00089 -0.00019
Br11 0.00159 0.00198 -0.00010
Br12 -0.00737 0.00293 0.00307
Br13 -0.00124 -0.00124 -0.00079
Br14 0.00102 0.00039 0.00025
Br15 -0.00219 0.00165 -0.00092
Br16 0.00043 -0.00046 -0.00032
Br17 -0.00010 0.00054 0.00009
Br18 -0.00229 -0.00077 0.00161
Br19 -0.00080 -0.00074 0.00000
Br20 0.00085 -0.00198 0.00001
Br21 0.05152 0.01101 -0.00283
Br22 0.00022 -0.00012 -0.00071
Br23 -0.00103 0.00021 -0.00088
Br24 0.00039 0.00090 0.00226
Br25 0.00088 0.00059 0.00055
Br26 -0.00106 -0.00068 0.00002
Br27 -0.00010 0.00070 0.00093
Br28 -0.00039 -0.00107 0.00029
Br29 0.00092 -0.00057 0.00013
Br30 -0.00373 0.00063 0.00068

Br21 moved by -0.00520 0.01407 0.00008
Li1 -0.00055 -0.00046 -0.00049
Li2 0.00129 0.00034 0.00011
Li3 0.00104 0.00087 -0.00023
Li4 0.00093 -0.00012 0.00004
Li5 -0.00251 0.00537 0.00090
Li6 0.00130 0.00080 0.00063
Li7 0.00032 0.00037 -0.00034
Na1 0.00338 0.00429 -0.00032
Na2 -0.00266 0.00255 -0.00860
Na3 0.00070 0.00069 0.00031
Na4 0.00080 -0.00043 -0.00057
Na5 -0.00097 -0.00076 -0.00003
Na6 0.00012 0.00072 0.00015
Na7 0.00554 0.00448 -0.00039
Na8 0.00066 -0.00041 -0.00014
Cu1 -0.00018 -0.00021 -0.00017
Cu2 0.00040 -0.00017 -0.00180
Cu3 0.00153 -0.00078 0.00054
Cu4 0.00073 -0.00048 0.00036
Cu5 0.00000 0.00015 0.00156
Cu6 -0.00149 -0.00029 -0.00027
Cu7 -0.00054 0.00000 0.00050
Cu8 -0.00036 0.00058 -0.00054
Ga1 -0.00144 -0.00150 -0.00131
Ga2 -0.00447 0.00629 0.00049
Ga3 -0.00340 0.00299 0.00236
Ga4 0.00061 -0.00003 0.00260
Ga5 -0.00001 -0.00234 -0.00147
Ga6 -0.00012 0.00004 -0.00090
Ga7 -0.00022 0.00049 0.00089
Br1 0.00136 0.00079 -0.00211
Br2 -0.00037 0.00044 0.00031
Br3 -0.00358 -0.00326 0.00107
Br4 0.00092 -0.00048 0.00109
Br5 0.00235 -0.00375 0.00061
Br6 0.00109 0.00059 -0.00058
Br7 0.00036 0.00172 0.00043
Br8 -0.00302 0.00366 -0.00242
Br9 0.00161 0.00131 -0.00118
Br10 -0.00232 0.00156 -0.00087
Br11 0.00126 0.00228 -0.00020
Br12 -0.00438 0.00088 0.00196
Br13 -0.00137 -0.00145 -0.00096
Br14 0.00087 0.00059 -0.00008
Br15 -0.00189 0.00177 -0.00063
Br16 0.00028 -0.00032 -0.00021
Br17 0.00004 0.00074 -0.00001
Br18 -0.00153 -0.00223 -0.00228
Br19 -0.00045 -0.00034 -0.00001
Br20 0.00155 0.00555 0.00188
Br21 0.00858 -0.03554 0.00449
Br22 0.00052 -0.00029 -0.00091
Br23 -0.00132 0.00101 -0.00050
Br24 -0.00016 0.00106 0.00421
Br25 0.00169 0.00151 0.00171
Br26 -0.00104 -0.00076 -0.00002
Br27 -0.00006 0.00076 0.00118
Br28 0.00063 0.00148 0.00077
Br29 0.00124 -0.00039 -0.00005
Br30 -0.00330 -0.00190 -0.00064

Br21 moved by 0.00520 -0.01407 -0.00008
Li1 -0.00013 0.00002 -0.00071
Li2 0.00055 0.00164 0.00046
Li3 -0.00097 -0.00083 -0.00137
Li4 -0.00068 0.00327 -0.00024
Li5 0.00334 -0.00585 -0.00155
Li6 0.00078 0.00116 -0.00084
Li7 -0.00007 -0.00118 0.00100
Na1 -0.00301 -0.00342 0.00129
Na2 0.00316 -0.00250 0.00910
Na3 -0.00130 -0.00037 -0.00058
Na4 -0.00105 -0.00002 0.00010
Na5 -0.00037 0.00092 -0.00066
Na6 0.00017 0.00050 -0.00025
Na7 -0.00598 -0.00506 -0.00021
Na8 0.00009 0.00063 0.00068
Cu1 0.00086 0.00091 0.00140
Cu2 -0.00001 -0.00021 0.00074
Cu3 0.00127 -0.00079 0.00065
Cu4 -0.00020 -0.00008 0.00099
Cu5 0.00048 -0.00029 0.00130
Cu6 -0.00133 0.00097 -0.00103
Cu7 -0.00056 -0.00005 0.00061
Cu8 -0.00082 0.00090 0.00030
Ga1 0.00091 0.00107 -0.00264
Ga2 0.00444 -0.00751 -0.00203
Ga3 -0.00391 0.00317 0.00159
Ga4 0.00096 -0.00038 0.00431
Ga5 -0.00050 0.00394 -0.00031
Ga6 0.00067 -0.00041 0.00019
Ga7 0.00015 0.00057 0.00030
Br1 -0.00109 -0.00015 0.00105
Br2 -0.00115 -0.00054 0.00087
Br3 -0.00382 -0.00247 -0.00092
Br4 0.00148 -0.00005 0.00061
Br5 0.00216 -0.00370 0.00094
Br6 0.00022 0.00045 -0.00073
Br7 0.00211 -0.00230 0.00039
Br8 0.00423 -0.00739 0.00312
Br9 0.00174 0.00221 -0.00110
Br10 0.00211 -0.00381 0.00227
Br11 0.00185 0.00056 0.00008
Br12 0.00615 0.00052 -0.00063
Br13 -0.00142 -0.00113 -0.00039
Br14 0.00088 0.00028 -0.00005
Br15 -0.00137 0.00159 -0.00176
Br16 0.00079 -0.00049 -0.00044
Br17 0.00017 0.00053 0.00008
Br18 -0.00290 0.00115 -0.00377
Br19 -0.00012 -0.00052 0.00020
Br20 -0.00093 -0.00795 -0.00121
Br21 -0.00833 0.03688 -0.00408
Br22 0.00066 0.00015 -0.00072
Br23 -0.00031 -0.00081 -0.00101
Br24 0.00068 -0.00057 -0.00372
Br25 -0.00146 -0.00261 -0.00346
Br26 -0.00094 -0.00057 -0.00003
Br27 0.00013 0.00028 0.00001
Br28 -0.00153 -0.00206 0.00028
Br29 0.00134 -0.00062 0.00083
Br30 0.00170 0.00245 0.00057

Br21 moved by -0.00155 -0.00653 0.01341
Li1 0.00042 0.00033 -0.00067
Li2 0.00092 0.00054 0.00036
Li3 -0.00011 -0.00005 -0.00046
Li4 -0.00016 0.00227 0.00018
Li5 0.00098 -0.00264 0.00054
Li6 0.00105 0.00126 -0.00053
Li7 0.00083 -0.00082 -0.00017
Na1 -0.00848 -0.00692 0.00339
Na2 0.00793 -0.00542 0.02533
Na3 -0.00041 0.00013 0.00016
Na4 -0.00002 -0.00041 -0.00017
Na5 -0.00084 0.00101 -0.00036
Na6 -0.00009 0.00102 -0.00090
Na7 -0.00645 -0.00489 0.00002
Na8 0.00051 -0.00026 0.00025
Cu1 0.00049 0.00049 0.00084
Cu2 0.00026 -0.00022 -0.00135
Cu3 0.00127 -0.00099 0.00039
Cu4 0.00042 -0.00012 0.00067
Cu5 -0.00045 0.00005 0.00088
Cu6 -0.00138 0.00023 -0.00076
Cu7 0.00066 -0.00010 -0.00019
Cu8 -0.00057 0.00057 -0.00025
Ga1 0.00008 0.00024 -0.00183
Ga2 -0.00123 -0.00065 0.00182
Ga3 -0.00349 0.00325 0.00125
Ga4 0.00075 -0.00041 0.00281
Ga5 -0.00066 0.00200 -0.00008
Ga6 -0.00021 -0.00077 -0.00104
Ga7 0.00012 0.00079 0.00050
Br1 -0.00237 -0.00276 0.00310
Br2 -0.00092 -0.00032 0.00043
Br3 -0.00268 -0.00224 0.00076
Br4 0.00094 -0.00031 0.00115
Br5 0.00222 -0.00398 0.00136
Br6 0.00109 0.00076 -0.00037
Br7 0.00095 -0.00017 0.00038
Br8 0.00332 -0.00571 0.00185
Br9 0.00266 0.00218 -0.00053
Br10 0.00170 -0.00337 0.00077
Br11 0.00162 0.00137 -0.00030
Br12 -0.00118 0.00172 0.00051
Br13 -0.00111 -0.00132 -0.00006
Br14 0.00086 0.00014 0.00108
Br15 -0.00178 0.00201 -0.00080
Br16 0.00038 -0.00037 -0.00019
Br17 -0.00011 0.00053 0.00006
Br18 -0.00689 0.00012 0.00938
Br19 -0.00037 -0.00066 -0.00023
Br20 0.00014 -0.00302 -0.00073
Br21 0.01199 0.02585 -0.05160
Br22 0.00041 -0.00005 -0.00026
Br23 -0.00061 -0.00032 -0.00074
Br24 -0.00047 0.00197 0.00341
Br25 0.00035 -0.00046 -0.00051
Br26 -0.00109 -0.00079 0.00012
Br27 -0.00017 0.00098 0.00099
Br28 -0.00059 -0.00119 0.00010
Br29 0.00117 -0.00060 0.00020
Br30 -0.00163 0.00052 -0.00006

Br21 moved by 0.00155 0.00653 -0.01341
Li1 -0.00107 -0.00076 -0.00053
Li2 0.00092 0.00143 0.00022
Li3 0.00018 0.00009 -0.00113
Li4 0.00040 0.00089 -0.00037
Li5 0.00039 0.00133 -0.00137
Li6 0.00103 0.00071 0.00033
Li7 -0.00057 0.00000 0.00083
Na1 0.00910 0.00802 -0.00238
Na2 -0.00688 0.00518 -0.02353
Na3 -0.00019 0.00018 -0.00043
Na4 -0.00022 -0.00003 -0.00031
Na5 -0.00050 -0.00084 -0.00032
Na6 0.00039 0.00020 0.00080
Na7 0.00600 0.00426 -0.00069
Na8 0.00024 0.00048 0.00030
Cu1 0.00019 0.00021 0.00039
Cu2 0.00013 -0.00015 0.00029
Cu3 0.00153 -0.00058 0.00079
Cu4 0.00012 -0.00045 0.00067
Cu5 0.00094 -0.00019 0.00197
Cu6 -0.00143 0.00044 -0.00054
Cu7 -0.00179 0.00005 0.00131
Cu8 -0.00061 0.00090 0.00000
Ga1 -0.00061 -0.00067 -0.00211
Ga2 0.00086 -0.00011 -0.00301
Ga3 -0.00381 0.00290 0.00268
Ga4 0.00082 0.00001 0.00408
Ga5 0.00013 -0.00040 -0.00169
Ga6 0.00077 0.00042 0.00033
Ga7 -0.00020 0.00026 0.00069
Br1 0.00257 0.00330 -0.00407
Br2 -0.00060 0.00022 0.00074
Br3 -0.00470 -0.00348 -0.00059
Br4 0.00146 -0.00022 0.00055
Br5 0.00227 -0.00347 0.00020
Br6 0.00021 0.00028 -0.00094
Br7 0.00150 -0.00038 0.00045
Br8 -0.00210 0.00196 -0.00111
Br9 0.00067 0.00133 -0.00177
Br10 -0.00195 0.00115 0.00059
Br11 0.00149 0.00146 0.00018
Br12 0.00298 -0.00030 0.00080
Br13 -0.00168 -0.00126 -0.00128
Br14 0.00089 0.00074 -0.00124
Br15 -0.00148 0.00135 -0.00159
Br16 0.00068 -0.00044 -0.00046
Br17 0.00031 0.00074 0.00000
Br18 0.00267 -0.00124 -0.01595
Br19 -0.00020 -0.00021 0.00042
Br20 0.00045 0.00049 0.00136
Br21 -0.01286 -0.02387 0.05101
Br22 0.00077 -0.00009 -0.00137
Br23 -0.00102 0.00052 -0.00076
Br24 0.00097 -0.00145 -0.00289
Br25 -0.00009 -0.00062 -0.00120
Br26 -0.00089 -0.00053 -0.00017
Br27 0.00024 0.00005 0.00022
Br28 -0.00030 0.00064 0.00095
Br29 0.00140 -0.00041 0.00057
Br30 0.00001 0.00000 -0.00002

Br22 moved by 0.01500 0.00002 0.00000
Li1 0.00356 -0.00321 -0.00150
Li2 0.00140 0.00096 0.00018
Li3 0.00127 0.00001 -0.00023
Li4 0.00026 0.00141 -0.00056
Li5 0.00033 -0.00082 -0.00047
Li6 -0.00152 -0.00141 0.00009
Li7 0.00341 0.00052 0.00010
Na1 0.00003 0.00042 0.00017
Na2 -0.00099 -0.00029 0.00002
Na3 -0.00003 0.00020 0.00007
Na4 -0.00008 -0.00022 -0.00022
Na5 -0.00135 0.00055 -0.00001
Na6 -0.00068 0.00060 -0.00038
Na7 -0.00012 -0.00027 0.00030
Na8 0.00011 -0.00015 0.00032
Cu1 0.00066 0.00021 0.00027
Cu2 -0.00024 -0.00045 -0.00065
Cu3 0.00233 -0.00112 0.00017
Cu4 0.00017 -0.00033 0.00069
Cu5 -0.00017 0.00065 0.00072
Cu6 -0.00116 -0.00029 -0.00087
Cu7 -0.00058 -0.00008 0.00060
Cu8 -0.00034 0.00016 -0.00027
Ga1 -0.00007 -0.00020 -0.00204
Ga2 -0.00043 -0.00008 -0.00110
Ga3 -0.00004 0.00387 0.00287
Ga4 0.00199 0.00126 0.00299
Ga5 -0.00036 0.00067 -0.00121
Ga6 0.00087 0.00037 -0.00001
Ga7 -0.00007 0.00082 0.00145
Br1 0.00953 -0.00189 -0.00333
Br2 -0.00091 -0.00036 0.00058
Br3 -0.00183 -0.00638 0.00168
Br4 0.00372 0.00108 0.00492
Br5 0.00398 -0.00675 0.00446
Br6 0.00126 -0.00141 -0.00068
Br7 0.00135 -0.00019 0.00062
Br8 0.00067 -0.00179 0.00048
Br9 0.00157 0.00151 -0.00097
Br10 0.00287 0.00023 0.00298
Br11 0.00167 0.00159 0.00028
Br12 0.00117 0.00191 -0.00096
Br13 0.00293 -0.00194 -0.00236
Br14 0.00128 0.00053 -0.00006
Br15 -0.00230 0.00209 -0.00113
Br16 0.00111 -0.00051 -0.00072
Br17 -0.00002 0.00056 -0.00006
Br18 -0.00202 -0.00090 -0.00286
Br19 -0.00094 -0.00075 -0.00066
Br20 0.00045 -0.00115 0.00061
Br21 0.00037 0.00102 0.00008
Br22 -0.03226 0.00851 -0.00510
Br23 -0.00092 0.00230 -0.00017
Br24 0.00069 0.00069 0.00040
Br25 -0.00035 -0.00080 -0.00111
Br26 -0.00114 -0.00089 -0.00044
Br27 0.00007 0.00071 0.00062
Br28 -0.00051 -0.00034 0.00050
Br29 0.00117 -0.00067 0.00061
Br30 -0.00089 0.00024 0.00024

Br22 moved by -0.01500 -0.00002 0.00000
Li1 -0.00417 0.00258 0.00024
Li2 0.00043 0.00101 0.00040
Li3 -0.00119 0.00003 -0.00138
Li4 -0.00002 0.00175 0.00036
Li5 0.00101 -0.00044 -0.00038
Li6 0.00357 0.00337 -0.00028
Li7 -0.00280 -0.00108 0.00049
Na1 0.00024 0.00043 0.00084
Na2 0.00150 0.00026 0.00040
Na3 -0.00058 0.00011 -0.00034
Na4 -0.00017 -0.00022 -0.00025
Na5 0.00001 -0.00036 -0.00067
Na6 0.00099 0.00063 0.00028
Na7 -0.00025 -0.00034 -0.00089
Na8 0.00064 0.00036 0.00023
Cu1 0.00003 0.00049 0.00097
Cu2 0.00063 0.00006 -0.00040
Cu3 0.00047 -0.00045 0.00102
Cu4 0.00037 -0.00024 0.00064
Cu5 0.00065 -0.00080 0.00214
Cu6 -0.00167 0.00099 -0.00042
Cu7 -0.00053 0.00003 0.00052
Cu8 -0.00084 0.00131 0.00003
Ga1 -0.00045 -0.00023 -0.00190
Ga2 0.00008 -0.00070 -0.00012
Ga3 -0.00729 0.00228 0.00099
Ga4 -0.00044 -0.00168 0.00390
Ga5 -0.00015 0.00093 -0.00055
Ga6 -0.00032 -0.00073 -0.00070
Ga7 -0.00001 0.00021 -0.00026
Br1 -0.00900 0.00243 0.00218
Br2 -0.00061 0.00026 0.00059
Br3 -0.00556 0.00073 -0.00154
Br4 -0.00125 -0.00155 -0.00312
Br5 0.00053 -0.00076 -0.00287
Br6 0.00004 0.00247 -0.00063
Br7 0.00110 -0.00037 0.00020
Br8 0.00060 -0.00203 0.00028
Br9 0.00176 0.00201 -0.00132
Br10 -0.00320 -0.00245 -0.00169
Br11 0.00143 0.00125 -0.00042
Br12 0.00062 -0.00049 0.00228
Br13 -0.00589 -0.00062 0.00109
Br14 0.00047 0.00034 -0.00008
Br15 -0.00095 0.00126 -0.00125
Br16 -0.00005 -0.00029 0.00008
Br17 0.00024 0.00072 0.00013
Br18 -0.00238 -0.00020 -0.00326
Br19 0.00036 -0.00011 0.00088
Br20 0.00014 -0.00136 0.00002
Br21 -0.00038 0.00089 0.00033
Br22 0.03298 -0.00873 0.00364
Br23 -0.00070 -0.00209 -0.00134
Br24 -0.00018 -0.00020 0.00007
Br25 0.00061 -0.00029 -0.00061
Br26 -0.00084 -0.00044 0.00040
Br27 0.00000 0.00033 0.00058
Br28 -0.00038 -0.00023 0.00054
Br29 0.00141 -0.00033 0.00016
Br30 -0.00072 0.00029 -0.00032

Br22 moved by -0.00520 0.01407 0.00008
Li1 -0.00349 0.00521 0.00057
Li2 0.00076 0.00037 0.00070
Li3 -0.00049 0.00112 -0.00170
Li4 -0.00011 0.00140 -0.00063
Li5 0.00039 -0.00088 -0.00028
Li6 -0.00058 0.00108 -0.00003
Li7 -0.00068 0.00099 0.00031
Na1 0.00029 0.00036 0.00094
Na2 0.00092 0.00071 0.00029
Na3 -0.00029 0.00013 0.00024
Na4 -0.00023 -0.00022 -0.00062
Na5 -0.00052 -0.00026 -0.00047
Na6 0.00062 0.00096 0.00018
Na7 -0.00021 0.00020 -0.00048
Na8 -0.00010 -0.00050 0.00042
Cu1 0.00101 -0.00067 0.00064
Cu2 0.00033 -0.00022 -0.00057
Cu3 0.00052 0.00033 0.00145
Cu4 0.00033 -0.00009 0.00046
Cu5 0.00081 -0.00150 0.00257
Cu6 -0.00188 0.00131 -0.00016
Cu7 -0.00050 -0.00016 0.00062
Cu8 -0.00079 0.00068 -0.00039
Ga1 -0.00007 -0.00084 -0.00219
Ga2 -0.00014 -0.00042 -0.00074
Ga3 -0.00403 0.00543 0.00284
Ga4 0.00106 -0.00249 0.00459
Ga5 -0.00002 0.00076 -0.00082
Ga6 -0.00025 -0.00173 -0.00138
Ga7 -0.00005 0.00091 -0.00006
Br1 -0.00472 0.00012 0.00085
Br2 -0.00086 0.00048 0.00069
Br3 -0.00715 0.00144 -0.00244
Br4 0.00176 -0.00077 0.00168
Br5 -0.00138 0.00097 -0.00557
Br6 -0.00113 0.00470 -0.00087
Br7 0.00113 -0.00026 0.00060
Br8 0.00070 -0.00185 0.00017
Br9 0.00170 0.00204 -0.00142
Br10 -0.00004 -0.00143 0.00099
Br11 0.00160 0.00166 -0.00028
Br12 0.00194 0.00170 -0.00101
Br13 -0.00215 -0.00184 -0.00040
Br14 0.00097 0.00058 -0.00024
Br15 -0.00201 0.00362 -0.00055
Br16 -0.00022 -0.00024 0.00045
Br17 0.00008 0.00060 0.00020
Br18 -0.00241 -0.00011 -0.00317
Br19 -0.00089 0.00086 0.00403
Br20 0.00011 -0.00069 0.00058
Br21 -0.00009 0.00072 0.00018
Br22 0.01986 -0.02994 -0.00158
Br23 0.00046 0.00625 0.00023
Br24 0.00032 0.00024 0.00026
Br25 0.00077 -0.00017 -0.00041
Br26 -0.00110 -0.00098 -0.00024
Br27 0.00003 0.00074 0.00060
Br28 -0.00043 -0.00028 0.00054
Br29 0.00128 -0.00021 0.00004
Br30 -0.00082 0.00008 -0.00031

Br22 moved by 0.00520 -0.01407 -0.00008
Li1 0.00324 -0.00631 -0.00200
Li2 0.00108 0.00160 -0.00012
Li3 0.00056 -0.00110 0.00010
Li4 0.00036 0.00174 0.00044
Li5 0.00096 -0.00038 -0.00057
Li6 0.00264 0.00087 -0.00017
Li7 0.00095 -0.00179 0.00034
Na1 -0.00002 0.00049 0.00007
Na2 -0.00041 -0.00073 0.00013
Na3 -0.00031 0.00019 -0.00050
Na4 -0.00002 -0.00022 0.00014
Na5 -0.00082 0.00043 -0.00022
Na6 -0.00032 0.00025 -0.00028
Na7 -0.00016 -0.00080 -0.00012
Na8 0.00085 0.00071 0.00012
Cu1 -0.00034 0.00137 0.00060
Cu2 0.00006 -0.00015 -0.00048
Cu3 0.00227 -0.00188 -0.00025
Cu4 0.00022 -0.00047 0.00088
Cu5 -0.00033 0.00136 0.00028
Cu6 -0.00095 -0.00061 -0.00113
Cu7 -0.00061 0.00011 0.00050
Cu8 -0.00039 0.00080 0.00015
Ga1 -0.00045 0.00040 -0.00175
Ga2 -0.00021 -0.00036 -0.00050
Ga3 -0.00327 0.00070 0.00102
Ga4 0.00048 0.00210 0.00236
Ga5 -0.00049 0.00084 -0.00094
Ga6 0.00078 0.00135 0.00065
Ga7 -0.00003 0.00014 0.00125
Br1 0.00501 0.00052 -0.00192
Br2 -0.00066 -0.00058 0.00047
Br3 -0.00033 -0.00703 0.00252
Br4 0.00063 0.00022 0.00001
Br5 0.00599 -0.00855 0.00727
Br6 0.00239 -0.00357 -0.00045
Br7 0.00131 -0.00030 0.00023
Br8 0.00057 -0.00197 0.00060
Br9 0.00163 0.00148 -0.00087
Br10 -0.00022 -0.00075 0.00038
Br11 0.00150 0.00118 0.00014
Br12 -0.00014 -0.00028 0.00233
Br13 -0.00063 -0.00075 -0.00095
Br14 0.00078 0.00030 0.00010
Br15 -0.00125 -0.00021 -0.00182
Br16 0.00126 -0.00056 -0.00108
Br17 0.00013 0.00068 -0.00014
Br18 -0.00198 -0.00099 -0.00294
Br19 0.00031 -0.00173 -0.00385
Br20 0.00048 -0.00182 0.00005
Br21 0.00008 0.00118 0.00023
Br22 -0.01899 0.03044 0.00021
Br23 -0.00214 -0.00617 -0.00176
Br24 0.00019 0.00024 0.00021
Br25 -0.00050 -0.00092 -0.00130
Br26 -0.00088 -0.00034 0.00019
Br27 0.00003 0.00029 0.00060
Br28 -0.00046 -0.00029 0.00050
Br29 0.00130 -0.00080 0.00073
Br30 -0.00079 0.00044 0.00023

Br22 moved by -0.00155 -0.00653 0.01341
Li1 0.00107 -0.00378 0.00029
Li2 0.00109 0.00242 -0.00010
Li3 -0.00056 -0.00025 -0.00180
Li4 -0.00040 0.00054 -0.00038
Li5 0.00135 0.00050 -0.00114
Li6 0.00093 0.00041 0.00135
Li7 0.00221 0.00056 0.00232
Na1 -0.00001 0.00088 -0.00028
Na2 -0.00009 0.00018 0.00054
Na3 -0.00014 0.00090 -0.00139
Na4 -0.00026 -0.00046 -0.00102
Na5 -0.00062 -0.00091 -0.00059
Na6 0.00001 0.00057 0.00073
Na7 0.00064 -0.00062 -0.00130
Na8 0.00030 0.00032 -0.00002
Cu1 0.00008 0.00048 0.00061
Cu2 -0.00001 -0.00045 -0.00009
Cu3 0.00065 -0.00034 0.00126
Cu4 -0.00011 -0.00010 0.00068
Cu5 -0.00008 0.00121 0.00079
Cu6 0.00055 -0.00361 -0.00291
Cu7 -0.00031 0.00025 0.00076
Cu8 -0.00060 0.00056 0.00017
Ga1 0.00131 -0.00204 -0.00304
Ga2 -0.00068 -0.00075 -0.00180
Ga3 -0.00221 0.00263 0.02280
Ga4 -0.00120 0.00300 0.00719
Ga5 -0.00297 0.00168 -0.00234
Ga6 0.00036 0.00044 0.00056
Ga7 0.00156 0.00229 0.00002
Br1 -0.00364 0.00173 -0.00052
Br2 -0.00080 0.00019 0.00090
Br3 0.00006 -0.00821 0.00098
Br4 0.00299 0.00089 -0.00019
Br5 0.00502 -0.00716 0.00487
Br6 0.00057 -0.00004 -0.00095
Br7 0.00327 0.00103 0.00062
Br8 0.00139 -0.00379 0.00176
Br9 0.00139 0.00135 -0.00052
Br10 0.00191 0.00045 0.00194
Br11 0.00197 0.00065 0.00387
Br12 -0.00182 -0.00363 0.00510
Br13 -0.00301 -0.00107 -0.00125
Br14 0.00073 0.00065 -0.00043
Br15 -0.00095 0.00021 -0.00230
Br16 0.00052 -0.00011 -0.00040
Br17 -0.00114 0.00047 0.00036
Br18 -0.00196 -0.00115 -0.00274
Br19 -0.00249 0.00507 0.00689
Br20 0.00077 -0.00150 0.00055
Br21 -0.00016 0.00091 0.00074
Br22 -0.00385 0.00954 -0.04299
Br23 -0.00097 -0.00143 -0.00161
Br24 0.00006 -0.00011 -0.00049
Br25 -0.00017 -0.00035 -0.00095
Br26 -0.00121 -0.00113 -0.00025
Br27 0.00004 0.00062 0.00050
Br28 -0.00111 0.00066 0.00138
Br29 0.00101 -0.00136 0.00220
Br30 -0.00031 0.00014 0.00100

Br22 moved by 0.00155 0.00653 -0.01341
Li1 -0.00172 0.00332 -0.00152
Li2 0.00076 -0.00046 0.00067
Li3 0.00046 0.00035 -0.00020
Li4 0.00064 0.00260 0.00017
Li5 -0.00002 -0.00176 0.00028
Li6 0.00109 0.00151 -0.00154
Li7 -0.00183 -0.00127 -0.00169
Na1 0.00029 -0.00002 0.00129
Na2 0.00060 -0.00020 -0.00012
Na3 -0.00046 -0.00058 0.00113
Na4 0.00001 0.00003 0.00055
Na5 -0.00072 0.00107 -0.00010
Na6 0.00030 0.00065 -0.00082
Na7 -0.00102 0.00002 0.00070
Na8 0.00044 -0.00011 0.00056
Cu1 0.00061 0.00021 0.00061
Cu2 0.00040 0.00007 -0.00096
Cu3 0.00216 -0.00123 -0.00007
Cu4 0.00065 -0.00047 0.00067
Cu5 0.00057 -0.00135 0.00207
Cu6 -0.00331 0.00422 0.00158
Cu7 -0.00081 -0.00030 0.00036
Cu8 -0.00058 0.00092 -0.00041
Ga1 -0.00184 0.00161 -0.00091
Ga2 0.00033 -0.00003 0.00057
Ga3 -0.00492 0.00359 -0.01744
Ga4 0.00276 -0.00338 -0.00034
Ga5 0.00243 -0.00007 0.00055
Ga6 0.00019 -0.00080 -0.00127
Ga7 -0.00161 -0.00123 0.00118
Br1 0.00385 -0.00111 -0.00050
Br2 -0.00072 -0.00029 0.00028
Br3 -0.00751 0.00256 -0.00083
Br4 -0.00059 -0.00142 0.00185
Br5 -0.00042 -0.00041 -0.00319
Br6 0.00074 0.00106 -0.00036
Br7 -0.00079 -0.00157 0.00020
Br8 -0.00010 -0.00004 -0.00098
Br9 0.00194 0.00216 -0.00178
Br10 -0.00217 -0.00264 -0.00055
Br11 0.00114 0.00219 -0.00394
Br12 0.00369 0.00514 -0.00388
Br13 0.00021 -0.00151 -0.00011
Br14 0.00103 0.00022 0.00029
Br15 -0.00231 0.00315 -0.00008
Br16 0.00054 -0.00069 -0.00025
Br17 0.00133 0.00080 -0.00030
Br18 -0.00243 0.00005 -0.00338
Br19 0.00194 -0.00602 -0.00675
Br20 -0.00017 -0.00100 0.00009
Br21 0.00016 0.00099 -0.00032
Br22 0.00476 -0.00980 0.04048
Br23 -0.00065 0.00166 0.00010
Br24 0.00045 0.00060 0.00097
Br25 0.00042 -0.00073 -0.00077
Br26 -0.00077 -0.00021 0.00021
Br27 0.00003 0.00042 0.00070
Br28 0.00022 -0.00121 -0.00032
Br29 0.00156 0.00035 -0.00144
Br30 -0.00130 0.00038 -0.00109

Br23 moved by 0.01500 0.00002 0.00000
Li1 0.00283 0.00152 -0.00142
Li2 0.00035 0.00123 0.00044
Li3 0.00092 0.00019 -0.00078
Li4 0.00318 0.00153 0.00099
Li5 0.00114 -0.00053 -0.00065
Li6 0.00858 -0.00559 -0.00168
Li7 -0.00007 -0.00052 0.00034
Na1 -0.00005 0.00077 0.00070
Na2 -0.00002 0.00045 0.00039
Na3 -0.00014 0.00013 -0.00002
Na4 0.00024 -0.00036 0.00026
Na5 -0.00223 -0.00019 -0.00100
Na6 -0.00053 0.00111 0.00034
Na7 -0.00055 -0.00057 -0.00032
Na8 0.00708 0.00542 -0.00047
Cu1 0.00432 -0.00444 -0.00199
Cu2 0.00041 -0.00045 -0.00047
Cu3 0.00175 -0.00072 0.00069
Cu4 0.00055 -0.00027 0.00084
Cu5 -0.00018 0.00040 0.00110
Cu6 -0.00143 0.00028 -0.00082
Cu7 -0.00043 -0.00017 0.00165
Cu8 -0.00081 0.00045 -0.00020
Ga1 -0.00046 -0.00037 -0.00011
Ga2 -0.00055 -0.00022 -0.00148
Ga3 -0.00319 0.00271 0.00153
Ga4 -0.00017 0.00058 0.00424
Ga5 -0.00004 0.00079 -0.00194
Ga6 -0.00149 -0.00108 -0.00081
Ga7 -0.00041 0.00129 0.00112
Br1 0.00091 0.00058 -0.00044
Br2 0.00632 -0.00104 -0.00347
Br3 -0.00379 -0.00310 0.00005
Br4 0.00126 -0.00007 0.00087
Br5 0.00508 -0.00229 0.00404
Br6 0.00591 -0.00593 0.00273
Br7 0.00098 -0.00023 0.00053
Br8 0.00041 -0.00177 0.00053
Br9 0.00177 0.00183 -0.00123
Br10 0.00286 -0.00647 0.00458
Br11 0.00299 0.00223 0.00207
Br12 0.00097 0.00090 0.00068
Br13 -0.00149 -0.00211 -0.00115
Br14 0.00839 -0.00025 -0.00296
Br15 -0.00116 0.00186 -0.00123
Br16 0.00041 -0.00044 -0.00050
Br17 0.00006 0.00045 -0.00020
Br18 -0.00178 -0.00071 -0.00293
Br19 0.00056 0.00157 -0.00311
Br20 -0.00088 -0.00444 -0.00313
Br21 0.00022 0.00049 0.00024
Br22 0.00047 0.00126 -0.00036
Br23 -0.04940 0.01448 0.00485
Br24 0.00015 0.00067 0.00029
Br25 0.00038 -0.00034 -0.00067
Br26 -0.00096 -0.00138 -0.00098
Br27 0.00015 0.00120 -0.00003
Br28 0.00009 0.00008 0.00037
Br29 0.00152 -0.00068 0.00008
Br30 -0.00105 0.00027 -0.00006

Br23 moved by -0.01500 -0.00002 0.00000
Li1 -0.00315 -0.00167 0.00016
Li2 0.00149 0.00074 0.00013
Li3 -0.00086 -0.00014 -0.00082
Li4 -0.00290 0.00163 -0.00120
Li5 0.00020 -0.00073 -0.00020
Li6 -0.00677 0.00801 0.00162
Li7 0.00033 -0.00029 0.00031
Na1 0.00032 0.00008 0.00030
Na2 0.00053 -0.00048 0.00003
Na3 -0.00046 0.00018 -0.00025
Na4 -0.00048 -0.00008 -0.00073
Na5 0.00088 0.00036 0.00032
Na6 0.00083 0.00010 -0.00044
Na7 0.00018 -0.00003 -0.00027
Na8 -0.00665 -0.00562 0.00107
Cu1 -0.00341 0.00460 0.00298
Cu2 -0.00002 0.00007 -0.00058
Cu3 0.00106 -0.00085 0.00049
Cu4 0.00000 -0.00030 0.00050
Cu5 0.00066 -0.00054 0.00176
Cu6 -0.00138 0.00039 -0.00048
Cu7 -0.00069 0.00012 -0.00054
Cu8 -0.00037 0.00103 -0.00004
Ga1 -0.00005 -0.00007 -0.00382
Ga2 0.00020 -0.00056 0.00025
Ga3 -0.00411 0.00343 0.00241
Ga4 0.00174 -0.00099 0.00265
Ga5 -0.00049 0.00081 0.00017
Ga6 0.00205 0.00073 0.00010
Ga7 0.00034 -0.00024 0.00007
Br1 -0.00064 0.00004 -0.00062
Br2 -0.00766 0.00091 0.00455
Br3 -0.00358 -0.00262 0.00013
Br4 0.00115 -0.00046 0.00083
Br5 -0.00052 -0.00511 -0.00240
Br6 -0.00459 0.00688 -0.00400
Br7 0.00148 -0.00032 0.00030
Br8 0.00087 -0.00205 0.00025
Br9 0.00156 0.00169 -0.00106
Br10 -0.00315 0.00435 -0.00327
Br11 0.00011 0.00060 -0.00221
Br12 0.00082 0.00052 0.00065
Br13 -0.00130 -0.00047 -0.00020
Br14 -0.00685 0.00114 0.00290
Br15 -0.00209 0.00150 -0.00115
Br16 0.00065 -0.00036 -0.00015
Br17 0.00014 0.00083 0.00027
Br18 -0.00262 -0.00038 -0.00319
Br19 -0.00115 -0.00243 0.00328
Br20 0.00146 0.00196 0.00381
Br21 -0.00022 0.00141 0.00018
Br22 0.00069 -0.00144 -0.00128
Br23 0.04775 -0.01409 -0.00632
Br24 0.00036 -0.00017 0.00018
Br25 -0.00012 -0.00075 -0.00105
Br26 -0.00102 0.00005 0.00092
Br27 -0.00008 -0.00016 0.00123
Br28 -0.00099 -0.00064 0.00068
Br29 0.00105 -0.00033 0.00068
Br30 -0.00056 0.00026 -0.00002

Br23 moved by -0.00520 0.01407 0.00008
Li1 -0.00098 0.00145 -0.00058
Li2 0.00114 0.00055 0.00020
Li3 -0.00036 -0.00094 -0.00041
Li4 -0.00089 0.00408 -0.00071
Li5 -0.00039 -0.00151 -0.00048
Li6 -0.00899 0.01214 0.00229
Li7 -0.00070 -0.00109 0.00042
Na1 0.00082 -0.00052 0.00001
Na2 0.00064 -0.00101 -0.00007
Na3 -0.00050 0.00004 -0.00026
Na4 -0.00008 -0.00010 0.00018
Na5 0.00034 0.00099 -0.00005
Na6 0.00025 0.00040 -0.00033
Na7 -0.00043 -0.00048 -0.00016
Na8 0.00450 0.00486 0.00004
Cu1 -0.00623 0.00677 0.00383
Cu2 -0.00005 -0.00045 -0.00025
Cu3 0.00080 -0.00084 0.00045
Cu4 0.00014 -0.00025 0.00048
Cu5 0.00025 0.00011 0.00134
Cu6 -0.00136 0.00022 -0.00064
Cu7 -0.00057 0.00046 0.00019
Cu8 -0.00058 0.00058 -0.00015
Ga1 -0.00041 0.00135 -0.00295
Ga2 0.00035 -0.00074 0.00073
Ga3 -0.00402 0.00267 0.00022
Ga4 0.00270 -0.00287 0.00201
Ga5 -0.00035 0.00108 -0.00121
Ga6 0.00217 0.00133 0.00050
Ga7 0.00042 -0.00029 0.00000
Br1 0.00021 0.00041 -0.00055
Br2 -0.00534 -0.00008 0.00319
Br3 -0.00378 -0.00231 0.00005
Br4 0.00153 -0.00001 0.00096
Br5 0.00262 -0.00382 0.00140
Br6 -0.00919 0.01071 -0.00634
Br7 0.00137 -0.00057 0.00033
Br8 0.00104 -0.00190 0.00075
Br9 0.00176 0.00174 -0.00125
Br10 -0.00573 0.00500 -0.00495
Br11 0.00179 0.00117 0.00043
Br12 0.00102 0.00108 0.00056
Br13 -0.00138 -0.00024 0.00004
Br14 -0.00233 -0.00035 0.00105
Br15 -0.00168 0.00185 -0.00128
Br16 0.00052 -0.00023 -0.00023
Br17 -0.00007 0.00070 0.00044
Br18 -0.00243 -0.00043 -0.00341
Br19 0.00151 0.00028 -0.00275
Br20 0.00014 0.00685 0.01109
Br21 -0.00018 0.00199 0.00017
Br22 0.00271 0.00650 0.00104
Br23 0.02944 -0.05629 -0.00730
Br24 0.00033 0.00081 0.00009
Br25 -0.00004 -0.00079 -0.00109
Br26 -0.00121 0.00018 0.00132
Br27 0.00022 0.00059 0.00023
Br28 -0.00086 -0.00086 0.00059
Br29 0.00121 -0.00043 0.00086
Br30 -0.00084 0.00048 -0.00019

Br23 moved by 0.00520 -0.01407 -0.00008
Li1 0.00034 -0.00187 -0.00061
Li2 0.00070 0.00142 0.00038
Li3 0.00042 0.00099 -0.00118
Li4 0.00114 -0.00094 0.00053
Li5 0.00174 0.00025 -0.00038
Li6 0.01024 -0.00934 -0.00219
Li7 0.00095 0.00027 0.00024
Na1 -0.00055 0.00137 0.00100
Na2 -0.00012 0.00098 0.00049
Na3 -0.00011 0.00027 -0.00001
Na4 -0.00016 -0.00034 -0.00065
Na5 -0.00168 -0.00081 -0.00064
Na6 0.00005 0.00082 0.00023
Na7 0.00006 -0.00012 -0.00044
Na8 -0.00388 -0.00469 0.00052
Cu1 0.00791 -0.00722 -0.00318
Cu2 0.00044 0.00007 -0.00081
Cu3 0.00200 -0.00074 0.00073
Cu4 0.00040 -0.00031 0.00086
Cu5 0.00024 -0.00026 0.00152
Cu6 -0.00146 0.00045 -0.00066
Cu7 -0.00054 -0.00050 0.00093
Cu8 -0.00059 0.00090 -0.00010
Ga1 -0.00011 -0.00178 -0.00101
Ga2 -0.00070 -0.00005 -0.00195
Ga3 -0.00329 0.00349 0.00370
Ga4 -0.00113 0.00247 0.00490
Ga5 -0.00018 0.00052 -0.00056
Ga6 -0.00163 -0.00171 -0.00121
Ga7 -0.00049 0.00134 0.00118
Br1 0.00005 0.00020 -0.00051
Br2 0.00389 -0.00001 -0.00203
Br3 -0.00359 -0.00340 0.00012
Br4 0.00088 -0.00052 0.00075
Br5 0.00188 -0.00364 0.00013
Br6 0.01071 -0.00992 0.00520
Br7 0.00110 0.00001 0.00050
Br8 0.00024 -0.00193 0.00002
Br9 0.00157 0.00177 -0.00104
Br10 0.00533 -0.00707 0.00617
Br11 0.00132 0.00167 -0.00054
Br12 0.00077 0.00034 0.00076
Br13 -0.00141 -0.00233 -0.00138
Br14 0.00408 0.00121 -0.00119
Br15 -0.00157 0.00151 -0.00110
Br16 0.00054 -0.00057 -0.00041
Br17 0.00028 0.00058 -0.00037
Br18 -0.00196 -0.00066 -0.00272
Br19 -0.00209 -0.00117 0.00295
Br20 0.00046 -0.00946 -0.01066
Br21 0.00017 -0.00008 0.00024
Br22 -0.00147 -0.00649 -0.00265
Br23 -0.03132 0.05698 0.00619
Br24 0.00019 -0.00032 0.00038
Br25 0.00030 -0.00029 -0.00063
Br26 -0.00078 -0.00150 -0.00136
Br27 -0.00016 0.00045 0.00097
Br28 -0.00003 0.00030 0.00046
Br29 0.00137 -0.00058 -0.00008
Br30 -0.00076 0.00005 0.00011

Br23 moved by -0.00155 -0.00653 0.01341
Li1 -0.00207 -0.00216 0.00125
Li2 0.00089 0.00083 0.00044
Li3 0.00000 0.00088 -0.00067
Li4 0.00165 -0.00037 0.00965
Li5 0.00040 -0.00074 -0.00026
Li6 0.00235 -0.00131 0.00003
Li7 0.00036 -0.00011 0.00047
Na1 0.00035 0.00031 0.00024
Na2 0.00002 0.00051 0.00070
Na3 -0.00037 0.00025 -0.00049
Na4 -0.00036 -0.00006 -0.00126
Na5 -0.00080 -0.00020 0.00022
Na6 0.00019 0.00025 -0.00008
Na7 0.00033 0.00012 -0.00038
Na8 -0.00384 -0.00368 0.00124
Cu1 -0.00110 0.00206 -0.00075
Cu2 0.00008 0.00028 -0.00054
Cu3 0.00158 -0.00087 0.00055
Cu4 0.00039 -0.00022 0.00036
Cu5 0.00026 0.00009 0.00114
Cu6 -0.00144 0.00041 -0.00080
Cu7 -0.00026 -0.00008 0.00010
Cu8 -0.00030 0.00117 -0.00013
Ga1 0.00058 -0.00132 -0.00272
Ga2 -0.00035 -0.00003 -0.00182
Ga3 -0.00356 0.00255 0.00242
Ga4 0.00010 0.00104 0.00428
Ga5 -0.00062 0.00057 -0.00117
Ga6 -0.00008 -0.00025 -0.00061
Ga7 0.00043 -0.00046 -0.00014
Br1 -0.00011 0.00020 -0.00095
Br2 -0.00294 0.00044 0.00115
Br3 -0.00377 -0.00307 -0.00031
Br4 0.00112 -0.00033 0.00081
Br5 0.00370 -0.00269 0.00191
Br6 0.00507 -0.00432 0.00171
Br7 0.00149 -0.00008 0.00115
Br8 0.00073 -0.00190 0.00058
Br9 0.00144 0.00154 -0.00067
Br10 0.00433 -0.00590 0.00331
Br11 0.00188 0.00182 -0.00001
Br12 0.00087 0.00046 0.00054
Br13 -0.00148 -0.00127 -0.00083
Br14 -0.00211 0.00110 0.00032
Br15 -0.00175 0.00154 -0.00135
Br16 0.00057 -0.00047 -0.00003
Br17 -0.00010 0.00080 0.00032
Br18 -0.00208 -0.00082 -0.00258
Br19 -0.00384 -0.00419 0.00592
Br20 0.00020 0.00228 0.00260
Br21 0.00014 0.00088 0.00038
Br22 0.00017 -0.00230 -0.00203
Br23 0.00307 0.01811 -0.02744
Br24 0.00030 -0.00023 -0.00006
Br25 0.00013 -0.00058 -0.00057
Br26 -0.00131 0.00057 0.00144
Br27 -0.00038 -0.00043 0.00150
Br28 -0.00070 -0.00019 0.00067
Br29 0.00124 -0.00034 0.00098
Br30 -0.00069 -0.00007 0.00031

Br23 moved by 0.00155 0.00653 -0.01341
Li1 0.00151 0.00178 -0.00243
Li2 0.00095 0.00113 0.00014
Li3 0.00007 -0.00083 -0.00093
Li4 -0.00160 0.00353 -0.01061
Li5 0.00095 -0.00052 -0.00059
Li6 -0.00019 0.00317 -0.00022
Li7 -0.00010 -0.00070 0.00018
Na1 -0.00008 0.00054 0.00076
Na2 0.00049 -0.00053 -0.00028
Na3 -0.00023 0.00006 0.00023
Na4 0.00012 -0.00038 0.00079
Na5 -0.00055 0.00038 -0.00091
Na6 0.00012 0.00097 -0.00002
Na7 -0.00070 -0.00073 -0.00021
Na8 0.00446 0.00379 -0.00073
Cu1 0.00168 -0.00124 0.00203
Cu2 0.00031 -0.00065 -0.00051
Cu3 0.00122 -0.00070 0.00063
Cu4 0.00015 -0.00035 0.00098
Cu5 0.00023 -0.00024 0.00173
Cu6 -0.00138 0.00027 -0.00050
Cu7 -0.00085 0.00002 0.00102
Cu8 -0.00088 0.00031 -0.00011
Ga1 -0.00111 0.00090 -0.00123
Ga2 0.00001 -0.00075 0.00059
Ga3 -0.00375 0.00361 0.00152
Ga4 0.00146 -0.00144 0.00260
Ga5 0.00010 0.00104 -0.00061
Ga6 0.00062 -0.00012 -0.00010
Ga7 -0.00050 0.00150 0.00133
Br1 0.00037 0.00041 -0.00010
Br2 0.00142 -0.00054 0.00004
Br3 -0.00360 -0.00265 0.00049
Br4 0.00128 -0.00020 0.00089
Br5 0.00080 -0.00475 -0.00037
Br6 -0.00372 0.00531 -0.00303
Br7 0.00097 -0.00047 -0.00032
Br8 0.00056 -0.00192 0.00019
Br9 0.00189 0.00198 -0.00163
Br10 -0.00468 0.00378 -0.00199
Br11 0.00123 0.00103 -0.00010
Br12 0.00092 0.00096 0.00079
Br13 -0.00131 -0.00131 -0.00051
Br14 0.00385 -0.00022 -0.00047
Br15 -0.00150 0.00182 -0.00103
Br16 0.00050 -0.00033 -0.00062
Br17 0.00031 0.00048 -0.00026
Br18 -0.00232 -0.00027 -0.00355
Br19 0.00336 0.00345 -0.00589
Br20 0.00039 -0.00480 -0.00195
Br21 -0.00014 0.00102 0.00004
Br22 0.00101 0.00215 0.00041
Br23 -0.00448 -0.01804 0.02690
Br24 0.00021 0.00072 0.00054
Br25 0.00012 -0.00051 -0.00116
Br26 -0.00069 -0.00188 -0.00147
Br27 0.00043 0.00144 -0.00028
Br28 -0.00019 -0.00038 0.00038
Br29 0.00134 -0.00067 -0.00021
Br30 -0.00093 0.00060 -0.00039

Br24 moved by 0.01500 0.00002 0.00000
Li1 -0.00033 -0.00037 -0.00066
Li2 0.00022 0.00116 0.00002
Li3 -0.00041 -0.00001 -0.00069
Li4 0.00026 0.00151 -0.00008
Li5 0.00139 -0.00081 -0.00063
Li6 0.00086 0.00115 0.00001
Li7 0.00753 0.00429 0.00050
Na1 0.00000 0.00047 0.00071
Na2 0.00480 -0.00610 -0.00183
Na3 -0.00039 0.00023 -0.00057
Na4 0.00005 -0.00045 -0.00031
Na5 -0.00070 0.00016 -0.00035
Na6 0.00050 0.00058 -0.00011
Na7 0.00013 -0.00057 -0.00045
Na8 0.00274 -0.00602 -0.00036
Cu1 0.00062 0.00054 0.00072
Cu2 -0.00042 -0.00100 0.00158
Cu3 0.00089 -0.00085 0.00054
Cu4 0.00055 -0.00006 0.00047
Cu5 0.00026 -0.00003 0.00152
Cu6 -0.00147 0.00036 -0.00063
Cu7 -0.00069 0.00018 0.00055
Cu8 0.00034 0.00082 -0.00052
Ga1 -0.00048 -0.00047 -0.00204
Ga2 -0.00039 -0.00030 -0.00043
Ga3 -0.00442 0.00275 0.00207
Ga4 -0.00174 -0.00088 0.00316
Ga5 -0.00018 0.00092 -0.00115
Ga6 -0.00126 0.00017 -0.00019
Ga7 -0.00030 0.00062 0.00038
Br1 -0.00032 0.00085 -0.00043
Br2 -0.00054 -0.00002 0.00077
Br3 -0.00190 -0.00273 -0.00013
Br4 0.00306 0.00342 -0.00315
Br5 0.00233 -0.00371 0.00081
Br6 0.00682 0.00317 0.00160
Br7 0.00106 -0.00031 0.00031
Br8 0.00059 -0.00198 0.00043
Br9 0.00164 0.00187 -0.00110
Br10 -0.00008 -0.00125 0.00057
Br11 0.00167 0.00093 0.00063
Br12 0.00431 0.00201 0.00454
Br13 -0.00037 -0.00221 -0.00003
Br14 0.00099 0.00030 -0.00019
Br15 0.00524 0.00070 -0.00310
Br16 0.00164 -0.00072 0.00262
Br17 0.00021 0.00060 0.00004
Br18 -0.00207 -0.00047 -0.00301
Br19 -0.00031 -0.00017 0.00015
Br20 0.00063 0.00015 -0.00192
Br21 -0.00013 0.00046 -0.00084
Br22 0.00103 0.00016 -0.00087
Br23 -0.00092 0.00014 -0.00070
Br24 -0.03280 0.00330 0.00174
Br25 0.00033 -0.00067 -0.00088
Br26 -0.00088 -0.00082 0.00003
Br27 -0.00002 -0.00053 -0.00019
Br28 -0.00019 -0.00015 0.00049
Br29 0.00146 -0.00065 0.00052
Br30 -0.00046 0.00038 -0.00001

Br24 moved by -0.01500 -0.00002 0.00000
Li1 -0.00034 -0.00007 -0.00054
Li2 0.00162 0.00080 0.00056
Li3 0.00047 0.00006 -0.00090
Li4 -0.00002 0.00164 -0.00011
Li5 -0.00003 -0.00046 -0.00020
Li6 0.00121 0.00082 -0.00020
Li7 -0.00771 -0.00556 0.00016
Na1 0.00028 0.00038 0.00030
Na2 -0.00418 0.00582 0.00216
Na3 -0.00021 0.00009 0.00031
Na4 -0.00029 0.00001 -0.00016
Na5 -0.00064 0.00001 -0.00033
Na6 -0.00019 0.00063 0.00001
Na7 -0.00050 -0.00003 -0.00014
Na8 -0.00196 0.00634 0.00091
Cu1 0.00007 0.00017 0.00051
Cu2 0.00067 0.00060 -0.00297
Cu3 0.00192 -0.00072 0.00063
Cu4 0.00000 -0.00051 0.00087
Cu5 0.00022 -0.00011 0.00135
Cu6 -0.00134 0.00031 -0.00067
Cu7 -0.00043 -0.00022 0.00056
Cu8 -0.00152 0.00065 0.00027
Ga1 -0.00004 0.00004 -0.00190
Ga2 0.00004 -0.00049 -0.00080
Ga3 -0.00290 0.00339 0.00186
Ga4 0.00331 0.00049 0.00371
Ga5 -0.00034 0.00069 -0.00062
Ga6 0.00179 -0.00055 -0.00054
Ga7 0.00023 0.00044 0.00081
Br1 0.00058 -0.00021 -0.00063
Br2 -0.00098 -0.00007 0.00040
Br3 -0.00542 -0.00300 0.00029
Br4 -0.00060 -0.00393 0.00486
Br5 0.00217 -0.00373 0.00074
Br6 -0.00538 -0.00203 -0.00283
Br7 0.00140 -0.00025 0.00051
Br8 0.00070 -0.00184 0.00034
Br9 0.00168 0.00164 -0.00119
Br10 -0.00020 -0.00094 0.00079
Br11 0.00143 0.00191 -0.00074
Br12 -0.00257 -0.00062 -0.00328
Br13 -0.00242 -0.00039 -0.00130
Br14 0.00077 0.00058 0.00005
Br15 -0.00869 0.00272 0.00077
Br16 -0.00055 -0.00009 -0.00326
Br17 -0.00001 0.00067 0.00003
Br18 -0.00232 -0.00062 -0.00311
Br19 -0.00026 -0.00070 0.00004
Br20 -0.00005 -0.00265 0.00253
Br21 0.00013 0.00144 0.00126
Br22 0.00015 -0.00030 -0.00076
Br23 -0.00071 0.00006 -0.00081
Br24 0.03373 -0.00229 -0.00086
Br25 -0.00007 -0.00041 -0.00084
Br26 -0.00111 -0.00051 -0.00008
Br27 0.00010 0.00154 0.00136
Br28 -0.00070 -0.00041 0.00055
Br29 0.00112 -0.00035 0.00025
Br30 -0.00115 0.00015 -0.00007

Br24 moved by -0.00520 0.01407 0.00008
Li1 -0.00132 -0.00088 -0.00047
Li2 0.00136 0.00133 0.00066
Li3 0.00011 0.00000 -0.00097
Li4 0.00012 0.00106 0.00015
Li5 0.00031 0.00043 0.00001
Li6 0.00129 0.00026 -0.00029
Li7 0.00079 0.00322 0.00052
Na1 0.00017 0.00073 0.00044
Na2 -0.00624 0.00953 0.00341
Na3 -0.00030 0.00013 -0.00019
Na4 -0.00040 0.00000 -0.00054
Na5 -0.00023 -0.00068 -0.00056
Na6 0.00020 0.00002 0.00046
Na7 -0.00051 -0.00032 -0.00089
Na8 -0.00624 0.01660 0.00264
Cu1 0.00027 0.00068 0.00064
Cu2 -0.00037 0.00066 -0.00199
Cu3 0.00197 -0.00038 0.00087
Cu4 0.00020 -0.00038 0.00088
Cu5 0.00036 -0.00022 0.00139
Cu6 -0.00124 0.00041 -0.00064
Cu7 -0.00026 -0.00081 0.00056
Cu8 -0.00117 0.00176 0.00024
Ga1 -0.00037 -0.00049 -0.00181
Ga2 0.00016 -0.00070 -0.00119
Ga3 -0.00448 0.00254 0.00208
Ga4 0.00222 0.00158 0.00387
Ga5 -0.00042 0.00082 0.00010
Ga6 0.00030 -0.00090 -0.00096
Ga7 0.00017 0.00032 0.00084
Br1 0.00148 0.00512 0.00015
Br2 -0.00070 0.00039 0.00044
Br3 -0.00476 -0.00326 0.00008
Br4 0.00532 0.00178 -0.00308
Br5 0.00227 -0.00347 0.00058
Br6 0.00224 0.00037 -0.00004
Br7 0.00119 -0.00023 0.00030
Br8 0.00063 -0.00196 0.00024
Br9 0.00166 0.00174 -0.00100
Br10 -0.00038 -0.00069 0.00084
Br11 0.00110 0.00209 -0.00167
Br12 0.00088 -0.00033 0.00063
Br13 -0.00307 -0.00010 -0.00174
Br14 0.00054 0.00114 -0.00007
Br15 -0.00657 0.00133 0.00011
Br16 -0.00023 -0.00106 -0.00217
Br17 0.00016 0.00067 -0.00015
Br18 -0.00235 -0.00039 -0.00261
Br19 -0.00013 -0.00025 0.00022
Br20 0.00200 -0.00022 -0.00236
Br21 -0.00059 0.00171 0.00260
Br22 0.00086 0.00001 -0.00105
Br23 -0.00038 0.00080 -0.00088
Br24 0.01455 -0.04358 -0.00273
Br25 0.00008 -0.00065 -0.00082
Br26 -0.00097 -0.00018 -0.00008
Br27 -0.00122 0.00312 0.00385
Br28 -0.00036 0.00001 0.00065
Br29 0.00122 -0.00047 0.00021
Br30 -0.00091 0.00029 0.00021

Br24 moved by 0.00520 -0.01407 -0.00008
Li1 0.00066 0.00044 -0.00073
Li2 0.00048 0.00064 -0.00008
Li3 -0.00005 0.00004 -0.00062
Li4 0.00013 0.00209 -0.00034
Li5 0.00104 -0.00170 -0.00084
Li6 0.00078 0.00171 0.00009
Li7 -0.00061 -0.00406 0.00014
Na1 0.00010 0.00012 0.00057
Na2 0.00728 -0.01019 -0.00328
Na3 -0.00030 0.00019 -0.00008
Na4 0.00015 -0.00044 0.00007
Na5 -0.00112 0.00086 -0.00013
Na6 0.00011 0.00120 -0.00057
Na7 0.00015 -0.00029 0.00030
Na8 0.00654 -0.01522 -0.00192
Cu1 0.00040 0.00002 0.00059
Cu2 0.00066 -0.00100 0.00059
Cu3 0.00084 -0.00120 0.00031
Cu4 0.00035 -0.00019 0.00046
Cu5 0.00013 0.00007 0.00147
Cu6 -0.00157 0.00026 -0.00066
Cu7 -0.00085 0.00077 0.00055
Cu8 0.00001 -0.00028 -0.00049
Ga1 -0.00015 0.00006 -0.00212
Ga2 -0.00051 -0.00008 -0.00004
Ga3 -0.00284 0.00361 0.00185
Ga4 -0.00065 -0.00198 0.00301
Ga5 -0.00011 0.00079 -0.00185
Ga6 0.00025 0.00053 0.00024
Ga7 -0.00024 0.00073 0.00035
Br1 -0.00125 -0.00461 -0.00122
Br2 -0.00082 -0.00049 0.00073
Br3 -0.00260 -0.00246 0.00010
Br4 -0.00290 -0.00226 0.00477
Br5 0.00224 -0.00398 0.00098
Br6 -0.00095 0.00064 -0.00127
Br7 0.00127 -0.00033 0.00052
Br8 0.00065 -0.00186 0.00053
Br9 0.00167 0.00177 -0.00129
Br10 0.00011 -0.00150 0.00051
Br11 0.00200 0.00076 0.00153
Br12 0.00093 0.00175 0.00073
Br13 0.00031 -0.00252 0.00042
Br14 0.00121 -0.00027 -0.00006
Br15 0.00325 0.00202 -0.00247
Br16 0.00131 0.00025 0.00151
Br17 0.00004 0.00061 0.00022
Br18 -0.00205 -0.00071 -0.00352
Br19 -0.00045 -0.00062 -0.00003
Br20 -0.00139 -0.00229 0.00296
Br21 0.00059 0.00019 -0.00220
Br22 0.00032 -0.00014 -0.00058
Br23 -0.00124 -0.00059 -0.00062
Br24 -0.01394 0.04366 0.00367
Br25 0.00018 -0.00043 -0.00090
Br26 -0.00101 -0.00114 0.00003
Br27 0.00129 -0.00210 -0.00262
Br28 -0.00053 -0.00057 0.00040
Br29 0.00136 -0.00054 0.00056
Br30 -0.00070 0.00024 -0.00029

Br24 moved by -0.00155 -0.00653 0.01341
Li1 -0.00009 0.00006 -0.00042
Li2 0.00035 0.00138 0.00048
Li3 -0.00028 -0.00041 -0.00055
Li4 0.00002 0.00226 -0.00023
Li5 0.00041 -0.00036 -0.00389
Li6 0.00085 0.00138 0.00032
Li7 -0.00375 -0.00455 0.00219
Na1 0.00064 0.00034 -0.00006
Na2 0.00092 -0.00098 0.00078
Na3 -0.00044 0.00028 -0.00086
Na4 -0.00014 -0.00030 -0.00073
Na5 -0.00086 0.00038 -0.00007
Na6 -0.00013 0.00126 0.00002
Na7 -0.00026 -0.00097 -0.00035
Na8 0.00184 -0.00305 0.00057
Cu1 0.00046 0.00022 0.00123
Cu2 0.01230 -0.00050 0.05113
Cu3 0.00091 -0.00091 0.00035
Cu4 0.00045 0.00003 0.00013
Cu5 0.00025 0.00002 0.00125
Cu6 -0.00157 0.00033 -0.00083
Cu7 -0.00009 -0.00050 0.00075
Cu8 -0.00201 0.00022 0.00142
Ga1 -0.00010 -0.00007 -0.00226
Ga2 0.00029 -0.00118 -0.00155
Ga3 -0.00107 0.00448 0.00248
Ga4 0.00070 -0.00047 0.00427
Ga5 -0.00029 0.00115 -0.00237
Ga6 0.00036 -0.00016 -0.00028
Ga7 0.00012 0.00072 -0.00023
Br1 -0.00011 -0.00085 -0.00138
Br2 -0.00073 -0.00025 0.00085
Br3 -0.00415 -0.00282 -0.00061
Br4 -0.01002 -0.01120 0.01107
Br5 0.00215 -0.00400 0.00075
Br6 0.00108 0.00125 -0.00129
Br7 0.00131 -0.00038 0.00098
Br8 0.00084 -0.00234 0.00108
Br9 0.00168 0.00184 -0.00077
Br10 -0.00015 -0.00114 0.00051
Br11 0.00214 0.00043 0.00160
Br12 0.00501 0.00259 0.00336
Br13 -0.00031 -0.00222 -0.00049
Br14 0.00091 0.00030 -0.00032
Br15 -0.00179 0.00227 -0.00187
Br16 -0.00007 0.00006 0.00336
Br17 -0.00025 0.00050 0.00045
Br18 -0.00252 -0.00058 -0.00262
Br19 -0.00033 -0.00028 0.00010
Br20 -0.00353 -0.00594 0.00560
Br21 -0.00151 0.00378 0.00379
Br22 0.00050 -0.00008 -0.00137
Br23 -0.00094 -0.00035 -0.00106
Br24 0.00350 0.01752 -0.07999
Br25 -0.00014 -0.00043 -0.00067
Br26 -0.00121 -0.00073 0.00023
Br27 -0.00142 0.00379 0.00361
Br28 -0.00053 -0.00034 0.00060
Br29 0.00148 -0.00086 0.00132
Br30 -0.00067 0.00040 0.00041

Br24 moved by 0.00155 0.00653 -0.01341
Li1 -0.00058 -0.00050 -0.00078
Li2 0.00150 0.00059 0.00009
Li3 0.00035 0.00046 -0.00104
Li4 0.00023 0.00088 0.00004
Li5 0.00092 -0.00088 0.00300
Li6 0.00123 0.00058 -0.00052
Li7 0.00392 0.00368 -0.00159
Na1 -0.00037 0.00052 0.00107
Na2 -0.00045 0.00102 -0.00035
Na3 -0.00016 0.00004 0.00060
Na4 -0.00010 -0.00013 0.00027
Na5 -0.00048 -0.00021 -0.00062
Na6 0.00043 -0.00004 -0.00012
Na7 -0.00011 0.00037 -0.00025
Na8 -0.00109 0.00324 -0.00001
Cu1 0.00022 0.00048 -0.00001
Cu2 -0.01135 0.00035 -0.04815
Cu3 0.00190 -0.00067 0.00083
Cu4 0.00009 -0.00060 0.00123
Cu5 0.00023 -0.00016 0.00162
Cu6 -0.00125 0.00034 -0.00047
Cu7 -0.00102 0.00046 0.00037
Cu8 0.00079 0.00126 -0.00165
Ga1 -0.00043 -0.00037 -0.00168
Ga2 -0.00065 0.00041 0.00033
Ga3 -0.00622 0.00167 0.00147
Ga4 0.00086 0.00005 0.00260
Ga5 -0.00023 0.00044 0.00061
Ga6 0.00019 -0.00020 -0.00042
Ga7 -0.00020 0.00033 0.00143
Br1 0.00037 0.00147 0.00032
Br2 -0.00078 0.00015 0.00032
Br3 -0.00322 -0.00291 0.00080
Br4 0.01216 0.01040 -0.00910
Br5 0.00235 -0.00345 0.00080
Br6 0.00019 -0.00023 -0.00002
Br7 0.00115 -0.00017 -0.00016
Br8 0.00044 -0.00148 -0.00032
Br9 0.00165 0.00168 -0.00153
Br10 -0.00013 -0.00105 0.00085
Br11 0.00095 0.00244 -0.00175
Br12 -0.00326 -0.00121 -0.00203
Br13 -0.00247 -0.00036 -0.00085
Br14 0.00084 0.00057 0.00019
Br15 -0.00144 0.00109 -0.00051
Br16 0.00119 -0.00085 -0.00392
Br17 0.00045 0.00078 -0.00040
Br18 -0.00188 -0.00052 -0.00352
Br19 -0.00024 -0.00059 0.00010
Br20 0.00426 0.00359 -0.00515
Br21 0.00153 -0.00195 -0.00345
Br22 0.00068 -0.00006 -0.00026
Br23 -0.00069 0.00056 -0.00044
Br24 -0.00325 -0.01712 0.07636
Br25 0.00039 -0.00066 -0.00105
Br26 -0.00077 -0.00059 -0.00028
Br27 0.00148 -0.00271 -0.00239
Br28 -0.00035 -0.00022 0.00045
Br29 0.00109 -0.00014 -0.00056
Br30 -0.00094 0.00012 -0.00049

Br25 moved by 0.01500 0.00002 0.00000
Li1 -0.00030 -0.00019 -0.00065
Li2 0.00139 0.00113 0.00065
Li3 0.00011 -0.00033 -0.00105
Li4 -0.00001 0.00160 -0.00051
Li5 0.00079 -0.00085 -0.00048
Li6 0.00119 0.00091 -0.00039
Li7 0.00039 -0.00044 0.00085
Na1 -0.00019 0.00025 0.00024
Na2 -0.00014 -0.00012 -0.00009
Na3 -0.00025 0.00007 -0.00006
Na4 -0.00064 -0.00017 -0.00060
Na5 -0.00044 0.00015 -0.00030
Na6 -0.00033 0.00122 0.00003
Na7 -0.00007 -0.00008 -0.00020
Na8 0.00054 0.00000 0.00074
Cu1 0.00012 0.00052 0.00056
Cu2 -0.00100 0.00004 -0.00015
Cu3 0.00278 0.00009 0.00051
Cu4 -0.00018 -0.00027 0.00082
Cu5 0.00053 -0.00024 0.00143
Cu6 0.00300 0.00947 -0.00320
Cu7 -0.00044 -0.00095 0.00067
Cu8 0.04573 -0.00526 -0.01623
Ga1 -0.00091 -0.00041 -0.00222
Ga2 0.00025 -0.00026 0.00118
Ga3 -0.00249 0.00363 0.00212
Ga4 0.00208 0.00141 0.00458
Ga5 0.00033 0.00078 -0.00024
Ga6 0.00206 0.00041 0.00060
Ga7 -0.00041 0.00113 0.00075
Br1 0.00019 0.00000 -0.00083
Br2 -0.00056 0.00002 0.00061
Br3 -0.00327 -0.00298 0.00337
Br4 0.00707 -0.00651 -0.00286
Br5 0.00257 -0.00440 0.00061
Br6 0.00060 -0.00042 -0.00101
Br7 0.00251 -0.00119 0.00237
Br8 0.00090 -0.00248 0.00038
Br9 0.00213 0.00138 -0.00130
Br10 0.00008 -0.00118 0.00158
Br11 0.00151 0.00135 0.00043
Br12 0.00068 0.00071 0.00067
Br13 -0.00024 -0.00011 -0.00001
Br14 0.00031 0.00035 0.00005
Br15 -0.00390 0.00177 -0.00500
Br16 0.00104 -0.00040 -0.00024
Br17 0.00073 0.00075 0.00007
Br18 -0.00248 -0.00029 -0.00331
Br19 -0.00008 -0.00050 0.00012
Br20 0.00056 -0.00133 0.00044
Br21 -0.00076 0.00235 0.00105
Br22 0.00011 0.00043 -0.00096
Br23 -0.00057 0.00001 -0.00076
Br24 0.00045 0.00027 -0.00002
Br25 -0.07379 -0.00806 0.02229
Br26 -0.00109 0.00058 0.00045
Br27 0.00938 0.00562 -0.00244
Br28 0.00121 0.00019 -0.00447
Br29 0.00119 -0.00006 -0.00088
Br30 -0.00002 0.00092 0.00011

Br25 moved by -0.01500 -0.00002 0.00000
Li1 -0.00036 -0.00024 -0.00055
Li2 0.00045 0.00083 -0.00008
Li3 -0.00005 0.00038 -0.00054
Li4 0.00025 0.00155 0.00031
Li5 0.00055 -0.00041 -0.00038
Li6 0.00089 0.00106 0.00019
Li7 -0.00014 -0.00038 -0.00020
Na1 0.00046 0.00060 0.00077
Na2 0.00065 0.00010 0.00052
Na3 -0.00035 0.00024 -0.00021
Na4 0.00040 -0.00026 0.00013
Na5 -0.00091 0.00003 -0.00039
Na6 0.00064 0.00000 -0.00014
Na7 -0.00029 -0.00053 -0.00039
Na8 0.00021 0.00022 -0.00020
Cu1 0.00056 0.00017 0.00068
Cu2 0.00146 -0.00043 -0.00093
Cu3 0.00005 -0.00167 0.00069
Cu4 0.00071 -0.00030 0.00052
Cu5 -0.00004 0.00010 0.00143
Cu6 -0.00569 -0.00886 0.00191
Cu7 -0.00068 0.00091 0.00045
Cu8 -0.04319 0.00622 0.01430
Ga1 0.00039 -0.00003 -0.00172
Ga2 -0.00063 -0.00053 -0.00241
Ga3 -0.00486 0.00252 0.00182
Ga4 -0.00052 -0.00183 0.00230
Ga5 -0.00086 0.00085 -0.00155
Ga6 -0.00151 -0.00082 -0.00129
Ga7 0.00032 -0.00009 0.00044
Br1 0.00008 0.00061 -0.00023
Br2 -0.00096 -0.00012 0.00056
Br3 -0.00411 -0.00274 -0.00323
Br4 -0.00454 0.00589 0.00449
Br5 0.00194 -0.00305 0.00094
Br6 0.00069 0.00147 -0.00033
Br7 0.00001 0.00061 -0.00150
Br8 0.00037 -0.00134 0.00039
Br9 0.00117 0.00216 -0.00099
Br10 -0.00036 -0.00101 -0.00022
Br11 0.00160 0.00149 -0.00056
Br12 0.00112 0.00071 0.00065
Br13 -0.00255 -0.00247 -0.00134
Br14 0.00144 0.00052 -0.00018
Br15 0.00065 0.00159 0.00263
Br16 -0.00003 -0.00040 -0.00041
Br17 -0.00054 0.00052 0.00000
Br18 -0.00192 -0.00079 -0.00282
Br19 -0.00050 -0.00037 0.00008
Br20 0.00004 -0.00119 0.00019
Br21 0.00075 -0.00044 -0.00063
Br22 0.00108 -0.00057 -0.00067
Br23 -0.00107 0.00019 -0.00074
Br24 0.00005 0.00023 0.00051
Br25 0.06995 0.00760 -0.02226
Br26 -0.00089 -0.00193 -0.00051
Br27 -0.00912 -0.00446 0.00358
Br28 -0.00209 -0.00076 0.00557
Br29 0.00140 -0.00095 0.00166
Br30 -0.00160 -0.00040 -0.00020

Br25 moved by -0.00520 0.01407 0.00008
Li1 -0.00027 -0.00046 -0.00038
Li2 0.00101 0.00088 0.00077
Li3 -0.00012 -0.00019 -0.00114
Li4 0.00025 0.00191 0.00028
Li5 0.00095 -0.00108 -0.00007
Li6 0.00075 0.00056 -0.00048
Li7 0.00001 -0.00024 -0.00017
Na1 -0.00018 -0.00008 0.00015
Na2 0.00018 -0.00015 -0.00011
Na3 -0.00042 -0.00071 -0.00011
Na4 0.00004 0.00022 -0.00021
Na5 -0.00066 0.00025 -0.00010
Na6 0.00027 -0.00055 -0.00008
Na7 -0.00011 -0.00023 -0.00057
Na8 0.00038 0.00032 0.00067
Cu1 0.00062 0.00041 0.00095
Cu2 0.00077 0.00049 -0.00062
Cu3 0.00337 -0.00112 0.00100
Cu4 0.00057 -0.00029 0.00065
Cu5 0.00056 0.00001 0.00097
Cu6 0.00597 0.03278 -0.00626
Cu7 -0.00124 -0.00057 0.00041
Cu8 -0.02230 0.00102 0.00609
Ga1 -0.00012 0.00015 -0.00146
Ga2 -0.00037 -0.00052 -0.00047
Ga3 -0.00285 0.00354 -0.00033
Ga4 0.00179 0.00182 0.00511
Ga5 0.00120 0.00451 -0.00256
Ga6 0.00132 0.00293 -0.00080
Ga7 -0.00343 0.00075 0.00024
Br1 0.00005 0.00063 -0.00021
Br2 -0.00093 -0.00014 -0.00001
Br3 -0.00336 -0.00294 0.00164
Br4 -0.00424 0.00636 0.00431
Br5 0.00024 -0.00022 0.00129
Br6 0.00003 -0.00341 -0.00095
Br7 0.00057 -0.00033 -0.00063
Br8 -0.00177 0.00149 0.00006
Br9 0.00125 0.00224 -0.00087
Br10 0.00025 -0.00130 0.00185
Br11 0.00126 0.00152 -0.00240
Br12 0.00086 0.00094 0.00061
Br13 -0.00128 -0.00058 -0.00040
Br14 0.00259 0.00138 -0.00049
Br15 -0.00202 0.00005 -0.00096
Br16 0.00043 -0.00054 -0.00037
Br17 -0.00052 0.00058 0.00015
Br18 -0.00176 0.00112 -0.00211
Br19 -0.00025 -0.00057 0.00010
Br20 0.00013 -0.00126 0.00013
Br21 -0.00080 0.00213 0.00069
Br22 0.00052 0.00006 -0.00045
Br23 -0.00071 -0.00005 -0.00085
Br24 0.00007 0.00008 0.00037
Br25 0.01797 -0.05686 -0.00329
Br26 0.00019 0.00083 0.00037
Br27 0.00089 0.00179 0.00112
Br28 -0.00069 -0.00121 0.00096
Br29 0.00251 0.00052 -0.00125
Br30 0.00057 0.00131 0.00010

Br25 moved by 0.00520 -0.01407 -0.00008
Li1 -0.00039 0.00002 -0.00081
Li2 0.00083 0.00109 -0.00020
Li3 0.00019 0.00023 -0.00045
Li4 0.00000 0.00124 -0.00047
Li5 0.00039 -0.00017 -0.00078
Li6 0.00133 0.00140 0.00028
Li7 0.00024 -0.00058 0.00082
Na1 0.00045 0.00093 0.00085
Na2 0.00033 0.00012 0.00053
Na3 -0.00018 0.00103 -0.00016
Na4 -0.00027 -0.00065 -0.00025
Na5 -0.00068 -0.00008 -0.00058
Na6 0.00003 0.00175 -0.00002
Na7 -0.00026 -0.00037 -0.00003
Na8 0.00036 -0.00010 -0.00014
Cu1 0.00006 0.00029 0.00028
Cu2 -0.00034 -0.00089 -0.00046
Cu3 -0.00056 -0.00044 0.00018
Cu4 -0.00003 -0.00028 0.00069
Cu5 -0.00007 -0.00012 0.00187
Cu6 -0.00962 -0.03457 0.00547
Cu7 0.00012 0.00054 0.00070
Cu8 0.02176 0.00068 -0.00659
Ga1 -0.00041 -0.00059 -0.00246
Ga2 0.00003 -0.00024 -0.00077
Ga3 -0.00444 0.00247 0.00424
Ga4 -0.00024 -0.00218 0.00177
Ga5 -0.00170 -0.00301 0.00092
Ga6 -0.00079 -0.00311 0.00001
Ga7 0.00330 0.00023 0.00098
Br1 0.00022 -0.00001 -0.00085
Br2 -0.00060 0.00004 0.00116
Br3 -0.00400 -0.00279 -0.00143
Br4 0.00673 -0.00699 -0.00265
Br5 0.00425 -0.00719 0.00026
Br6 0.00124 0.00439 -0.00038
Br7 0.00189 -0.00023 0.00147
Br8 0.00307 -0.00534 0.00070
Br9 0.00204 0.00129 -0.00141
Br10 -0.00052 -0.00089 -0.00050
Br11 0.00185 0.00132 0.00232
Br12 0.00093 0.00048 0.00071
Br13 -0.00149 -0.00198 -0.00093
Br14 -0.00081 -0.00049 0.00035
Br15 -0.00123 0.00328 -0.00134
Br16 0.00063 -0.00027 -0.00028
Br17 0.00075 0.00072 -0.00009
Br18 -0.00261 -0.00212 -0.00399
Br19 -0.00033 -0.00030 0.00009
Br20 0.00047 -0.00126 0.00050
Br21 0.00081 -0.00025 -0.00028
Br22 0.00066 -0.00018 -0.00118
Br23 -0.00092 0.00025 -0.00066
Br24 0.00044 0.00041 0.00012
Br25 -0.01755 0.05811 0.00122
Br26 -0.00219 -0.00215 -0.00041
Br27 -0.00091 -0.00082 0.00009
Br28 -0.00018 0.00065 0.00004
Br29 0.00006 -0.00153 0.00202
Br30 -0.00220 -0.00079 -0.00018

Br25 moved by -0.00155 -0.00653 0.01341
Li1 -0.00036 -0.00011 -0.00101
Li2 0.00076 0.00125 -0.00130
Li3 0.00000 -0.00024 -0.00112
Li4 -0.00008 0.00156 -0.00042
Li5 0.00072 -0.00061 -0.00097
Li6 0.00122 0.00123 -0.00031
Li7 0.00036 -0.00073 0.00016
Na1 0.00019 0.00050 0.00050
Na2 0.00015 -0.00019 -0.00009
Na3 -0.00035 0.00062 -0.00006
Na4 -0.00029 -0.00041 0.00019
Na5 -0.00065 0.00016 -0.00098
Na6 0.00031 0.00091 0.00004
Na7 0.00008 -0.00053 -0.00026
Na8 0.00061 0.00020 -0.00029
Cu1 0.00010 0.00041 0.00028
Cu2 0.00034 -0.00052 -0.00068
Cu3 0.00159 0.00055 0.00042
Cu4 0.00005 -0.00029 0.00085
Cu5 -0.00004 0.00032 0.00228
Cu6 -0.00821 -0.02357 0.00459
Cu7 -0.00020 0.00060 0.00082
Cu8 -0.01807 0.00320 0.00858
Ga1 0.00055 0.00033 -0.00245
Ga2 0.00050 -0.00068 0.00247
Ga3 -0.00500 0.00375 0.00394
Ga4 0.00050 -0.00104 0.00389
Ga5 -0.00130 -0.00301 0.00081
Ga6 -0.00020 -0.00314 0.00254
Ga7 0.00225 -0.00018 0.00120
Br1 0.00004 0.00028 -0.00016
Br2 -0.00071 -0.00038 0.00153
Br3 -0.00334 -0.00269 0.00166
Br4 -0.00060 0.00092 0.00066
Br5 0.00365 -0.00640 0.00046
Br6 0.00117 0.00254 -0.00067
Br7 0.00160 -0.00017 0.00092
Br8 0.00301 -0.00543 0.00041
Br9 0.00163 0.00175 -0.00146
Br10 0.00010 -0.00127 0.00162
Br11 0.00174 0.00101 0.00279
Br12 0.00068 0.00085 0.00128
Br13 -0.00106 -0.00089 -0.00073
Br14 -0.00046 -0.00030 0.00035
Br15 -0.00075 0.00054 0.01041
Br16 0.00023 -0.00033 -0.00054
Br17 0.00022 0.00058 -0.00022
Br18 -0.00259 -0.00122 -0.00421
Br19 -0.00035 -0.00037 0.00028
Br20 0.00047 -0.00122 0.00062
Br21 -0.00069 0.00202 0.00093
Br22 0.00052 0.00009 -0.00089
Br23 -0.00076 0.00004 -0.00047
Br24 0.00027 0.00034 0.00046
Br25 0.03085 0.03439 -0.04961
Br26 -0.00146 -0.00181 -0.00062
Br27 -0.00536 -0.00218 0.00083
Br28 -0.00444 -0.00083 0.00891
Br29 0.00028 -0.00127 0.00187
Br30 0.00055 0.00109 -0.00010

Br25 moved by 0.00155 0.00653 -0.01341
Li1 -0.00031 -0.00033 -0.00019
Li2 0.00109 0.00072 0.00189
Li3 0.00007 0.00028 -0.00048
Li4 0.00033 0.00159 0.00023
Li5 0.00062 -0.00064 0.00011
Li6 0.00086 0.00072 0.00011
Li7 -0.00011 -0.00008 0.00049
Na1 0.00008 0.00035 0.00050
Na2 0.00036 0.00017 0.00052
Na3 -0.00024 -0.00030 -0.00021
Na4 0.00005 -0.00002 -0.00066
Na5 -0.00070 0.00000 0.00030
Na6 -0.00001 0.00029 -0.00014
Na7 -0.00046 -0.00007 -0.00033
Na8 0.00014 0.00002 0.00083
Cu1 0.00059 0.00029 0.00095
Cu2 0.00008 0.00014 -0.00039
Cu3 0.00124 -0.00211 0.00076
Cu4 0.00049 -0.00028 0.00049
Cu5 0.00054 -0.00048 0.00056
Cu6 0.00499 0.02277 -0.00584
Cu7 -0.00092 -0.00064 0.00029
Cu8 0.01734 -0.00192 -0.00883
Ga1 -0.00107 -0.00076 -0.00147
Ga2 -0.00082 -0.00003 -0.00365
Ga3 -0.00230 0.00238 -0.00004
Ga4 0.00106 0.00064 0.00298
Ga5 0.00081 0.00452 -0.00248
Ga6 0.00071 0.00301 -0.00337
Ga7 -0.00238 0.00119 0.00000
Br1 0.00023 0.00034 -0.00089
Br2 -0.00082 0.00028 -0.00036
Br3 -0.00403 -0.00304 -0.00148
Br4 0.00298 -0.00141 0.00108
Br5 0.00082 -0.00099 0.00110
Br6 0.00012 -0.00154 -0.00065
Br7 0.00087 -0.00038 -0.00011
Br8 -0.00170 0.00155 0.00035
Br9 0.00170 0.00176 -0.00083
Br10 -0.00038 -0.00091 -0.00028
Br11 0.00137 0.00183 -0.00287
Br12 0.00111 0.00056 0.00004
Br13 -0.00173 -0.00168 -0.00061
Br14 0.00223 0.00117 -0.00049
Br15 -0.00245 0.00285 -0.01322
Br16 0.00083 -0.00048 -0.00011
Br17 -0.00002 0.00070 0.00029
Br18 -0.00180 0.00014 -0.00191
Br19 -0.00023 -0.00050 -0.00008
Br20 0.00013 -0.00129 0.00002
Br21 0.00070 -0.00013 -0.00051
Br22 0.00066 -0.00023 -0.00073
Br23 -0.00087 0.00017 -0.00104
Br24 0.00024 0.00015 0.00003
Br25 -0.03056 -0.03402 0.04791
Br26 -0.00052 0.00048 0.00057
Br27 0.00545 0.00323 0.00040
Br28 0.00339 0.00026 -0.00757
Br29 0.00230 0.00027 -0.00111
Br30 -0.00217 -0.00057 0.00002

Br26 moved by 0.01500 0.00002 0.00000
Li1 -0.00039 -0.00014 -0.00034
Li2 0.00094 0.00091 0.00025
Li3 0.00013 0.00008 -0.00061
Li4 0.00014 0.00154 0.00001
Li5 0.00056 -0.00060 -0.00053
Li6 0.00172 0.00099 -0.00017
Li7 0.00004 -0.00044 0.00048
Na1 0.00023 0.00029 0.00096
Na2 0.00019 0.00006 0.00004
Na3 0.00202 -0.00056 0.00368
Na4 -0.00006 0.00001 -0.00036
Na5 -0.00071 0.00023 -0.00071
Na6 -0.00058 0.00073 -0.00035
Na7 -0.00024 -0.00024 -0.00039
Na8 0.00056 -0.00008 0.00027
Cu1 0.00029 0.00039 0.00069
Cu2 -0.00009 -0.00050 -0.00052
Cu3 0.00164 -0.00135 0.00079
Cu4 0.00041 0.00040 0.00076
Cu5 -0.00099 0.00009 0.00110
Cu6 0.00030 0.00158 -0.00125
Cu7 0.01962 0.01420 0.00400
Cu8 -0.00097 0.00037 -0.00010
Ga1 0.00015 -0.00011 -0.00167
Ga2 -0.00003 -0.00075 -0.00037
Ga3 -0.00583 0.00329 0.00325
Ga4 0.00099 -0.00018 0.00353
Ga5 -0.00089 0.00028 -0.00141
Ga6 -0.00005 -0.00052 -0.00036
Ga7 0.00832 -0.00541 -0.00125
Br1 0.00035 0.00025 -0.00064
Br2 -0.00073 0.00001 0.00046
Br3 -0.00379 -0.00291 0.00001
Br4 0.00370 0.00088 0.00037
Br5 0.00545 -0.00302 -0.00026
Br6 0.00072 0.00066 -0.00059
Br7 0.00179 -0.00043 0.00028
Br8 0.00126 -0.00154 0.00055
Br9 0.00290 0.00134 -0.00113
Br10 -0.00023 -0.00110 0.00065
Br11 0.00154 0.00143 0.00052
Br12 0.00091 0.00069 0.00076
Br13 -0.00033 -0.00403 0.00120
Br14 0.00480 0.00215 0.00531
Br15 -0.00167 0.00180 -0.00120
Br16 0.00089 -0.00063 -0.00018
Br17 0.00490 -0.00461 -0.00295
Br18 0.00476 0.00224 -0.00456
Br19 -0.00024 -0.00061 -0.00006
Br20 0.00040 -0.00125 0.00016
Br21 0.00007 0.00092 0.00010
Br22 0.00044 -0.00024 -0.00117
Br23 -0.00079 -0.00011 -0.00120
Br24 0.00037 0.00031 0.00003
Br25 0.00002 0.00070 -0.00080
Br26 -0.05431 -0.00927 -0.00652
Br27 0.00097 0.00200 0.00094
Br28 -0.00067 -0.00041 0.00057
Br29 0.00023 -0.00029 0.00045
Br30 -0.00116 0.00054 -0.00063

Br26 moved by -0.01500 -0.00002 0.00000
Li1 -0.00027 -0.00030 -0.00085
Li2 0.00090 0.00106 0.00032
Li3 -0.00006 -0.00003 -0.00098
Li4 0.00011 0.00161 -0.00020
Li5 0.00079 -0.00065 -0.00033
Li6 0.00037 0.00098 -0.00004
Li7 0.00022 -0.00037 0.00018
Na1 0.00004 0.00057 0.00005
Na2 0.00032 -0.00008 0.00038
Na3 -0.00259 0.00085 -0.00382
Na4 -0.00018 -0.00044 -0.00011
Na5 -0.00064 -0.00006 0.00001
Na6 0.00088 0.00049 0.00025
Na7 -0.00013 -0.00036 -0.00021
Na8 0.00019 0.00030 0.00026
Cu1 0.00039 0.00031 0.00054
Cu2 0.00048 0.00009 -0.00054
Cu3 0.00117 -0.00024 0.00037
Cu4 0.00013 -0.00099 0.00058
Cu5 0.00147 -0.00023 0.00176
Cu6 -0.00307 -0.00091 -0.00007
Cu7 -0.02221 -0.01579 -0.00336
Cu8 -0.00022 0.00108 -0.00015
Ga1 -0.00067 -0.00032 -0.00227
Ga2 -0.00033 -0.00004 -0.00085
Ga3 -0.00155 0.00284 0.00072
Ga4 0.00057 -0.00023 0.00335
Ga5 0.00037 0.00130 -0.00037
Ga6 0.00058 0.00016 -0.00035
Ga7 -0.00835 0.00650 0.00251
Br1 -0.00008 0.00036 -0.00042
Br2 -0.00079 -0.00012 0.00071
Br3 -0.00358 -0.00281 0.00017
Br4 -0.00123 -0.00137 0.00132
Br5 -0.00081 -0.00442 0.00176
Br6 0.00059 0.00038 -0.00071
Br7 0.00066 -0.00012 0.00055
Br8 0.00003 -0.00227 0.00023
Br9 0.00044 0.00217 -0.00116
Br10 -0.00005 -0.00109 0.00070
Br11 0.00157 0.00141 -0.00063
Br12 0.00088 0.00073 0.00057
Br13 -0.00248 0.00150 -0.00259
Br14 -0.00308 -0.00131 -0.00553
Br15 -0.00158 0.00156 -0.00118
Br16 0.00020 -0.00018 -0.00047
Br17 -0.00490 0.00602 0.00311
Br18 -0.00933 -0.00340 -0.00149
Br19 -0.00034 -0.00027 0.00025
Br20 0.00020 -0.00126 0.00047
Br21 -0.00007 0.00098 0.00032
Br22 0.00074 0.00010 -0.00047
Br23 -0.00085 0.00031 -0.00031
Br24 0.00014 0.00019 0.00044
Br25 0.00022 -0.00176 -0.00092
Br26 0.05397 0.00938 0.00681
Br27 -0.00090 -0.00091 0.00026
Br28 -0.00022 -0.00015 0.00048
Br29 0.00235 -0.00074 0.00031
Br30 -0.00045 -0.00001 0.00054

Br26 moved by -0.00520 0.01407 0.00008
Li1 -0.00014 0.00002 -0.00089
Li2 0.00075 0.00117 0.00004
Li3 0.00024 -0.00001 -0.00009
Li4 0.00002 0.00150 -0.00076
Li5 0.00066 -0.00042 -0.00046
Li6 0.00060 0.00248 -0.00169
Li7 0.00009 -0.00044 0.00053
Na1 -0.00002 0.00113 0.00076
Na2 0.00041 0.00000 0.00063
Na3 -0.00106 0.00146 -0.00149
Na4 0.00008 -0.00149 0.00001
Na5 -0.00083 0.00012 -0.00092
Na6 0.00020 0.00147 0.00017
Na7 -0.00011 -0.00052 0.00003
Na8 0.00026 -0.00040 -0.00044
Cu1 0.00063 -0.00011 0.00032
Cu2 0.00116 -0.00183 -0.00064
Cu3 0.00265 0.00186 0.00251
Cu4 -0.00028 0.00016 0.00059
Cu5 0.00035 0.00007 0.00112
Cu6 -0.00498 0.00086 0.00044
Cu7 0.00282 0.00220 0.00048
Cu8 -0.00186 -0.00040 -0.00003
Ga1 -0.00057 -0.00095 -0.00309
Ga2 -0.00093 -0.00158 -0.00059
Ga3 -0.00362 0.00696 0.00331
Ga4 0.00026 -0.00158 0.00451
Ga5 -0.00111 0.00197 -0.00211
Ga6 -0.00019 -0.00133 -0.00074
Ga7 -0.00601 0.03297 0.00913
Br1 0.00010 0.00009 -0.00046
Br2 -0.00058 0.00010 0.00156
Br3 -0.00377 -0.00286 -0.00100
Br4 0.00253 0.00133 0.00056
Br5 0.00105 -0.00494 0.00111
Br6 0.00053 0.00152 -0.00060
Br7 0.00142 0.00049 0.00062
Br8 0.00078 -0.00327 0.00038
Br9 0.00067 0.00285 -0.00172
Br10 -0.00007 -0.00113 0.00061
Br11 0.00169 0.00134 0.00094
Br12 0.00091 0.00052 0.00048
Br13 -0.00347 0.00180 -0.00346
Br14 0.00313 0.00084 0.00203
Br15 -0.00096 0.00242 -0.00126
Br16 -0.00202 0.00148 -0.00031
Br17 -0.00303 0.00448 0.00231
Br18 -0.00068 0.00012 -0.00229
Br19 -0.00060 0.00012 0.00034
Br20 0.00017 -0.00114 0.00072
Br21 -0.00001 0.00087 0.00007
Br22 0.00042 -0.00041 -0.00140
Br23 -0.00151 0.00076 0.00090
Br24 0.00007 0.00065 0.00042
Br25 0.00135 0.00097 -0.00101
Br26 0.00958 -0.06600 -0.01225
Br27 0.00114 0.00996 0.00169
Br28 -0.00004 0.00024 0.00061
Br29 0.00128 -0.00025 0.00218
Br30 0.00042 0.00171 -0.00252

Br26 moved by 0.00520 -0.01407 -0.00008
Li1 -0.00053 -0.00045 -0.00032
Li2 0.00109 0.00080 0.00054
Li3 -0.00018 0.00006 -0.00151
Li4 0.00023 0.00165 0.00057
Li5 0.00068 -0.00083 -0.00039
Li6 0.00147 -0.00051 0.00143
Li7 0.00017 -0.00037 0.00012
Na1 0.00028 -0.00027 0.00025
Na2 0.00010 -0.00002 -0.00020
Na3 0.00048 -0.00114 0.00130
Na4 -0.00032 0.00105 -0.00049
Na5 -0.00051 0.00006 0.00023
Na6 0.00009 -0.00024 -0.00027
Na7 -0.00026 -0.00008 -0.00063
Na8 0.00049 0.00061 0.00098
Cu1 0.00005 0.00081 0.00090
Cu2 -0.00077 0.00146 -0.00040
Cu3 0.00017 -0.00333 -0.00131
Cu4 0.00083 -0.00073 0.00075
Cu5 0.00012 -0.00022 0.00175
Cu6 0.00213 -0.00016 -0.00172
Cu7 -0.00423 -0.00235 0.00057
Cu8 0.00069 0.00188 -0.00022
Ga1 0.00004 0.00052 -0.00086
Ga2 0.00059 0.00079 -0.00064
Ga3 -0.00363 -0.00074 0.00063
Ga4 0.00130 0.00117 0.00237
Ga5 0.00059 -0.00036 0.00033
Ga6 0.00073 0.00095 0.00003
Ga7 0.00543 -0.02956 -0.00679
Br1 0.00016 0.00052 -0.00059
Br2 -0.00093 -0.00020 -0.00038
Br3 -0.00360 -0.00286 0.00117
Br4 -0.00011 -0.00187 0.00114
Br5 0.00345 -0.00252 0.00044
Br6 0.00077 -0.00047 -0.00070
Br7 0.00104 -0.00105 0.00021
Br8 0.00049 -0.00057 0.00039
Br9 0.00269 0.00065 -0.00056
Br10 -0.00021 -0.00106 0.00075
Br11 0.00141 0.00150 -0.00105
Br12 0.00088 0.00090 0.00085
Br13 0.00059 -0.00429 0.00200
Br14 -0.00134 0.00006 -0.00211
Br15 -0.00229 0.00094 -0.00112
Br16 0.00307 -0.00228 -0.00035
Br17 0.00312 -0.00313 -0.00218
Br18 -0.00368 -0.00119 -0.00385
Br19 0.00002 -0.00098 -0.00014
Br20 0.00043 -0.00137 -0.00009
Br21 0.00000 0.00103 0.00034
Br22 0.00075 0.00026 -0.00024
Br23 -0.00013 -0.00056 -0.00241
Br24 0.00044 -0.00016 0.00005
Br25 -0.00108 -0.00204 -0.00072
Br26 -0.01065 0.06217 0.01106
Br27 -0.00109 -0.00910 -0.00052
Br28 -0.00085 -0.00079 0.00044
Br29 0.00129 -0.00077 -0.00140
Br30 -0.00204 -0.00119 0.00246

Br26 moved by -0.00155 -0.00653 0.01341
Li1 -0.00020 -0.00037 -0.00078
Li2 0.00060 0.00118 -0.00053
Li3 -0.00009 0.00012 -0.00164
Li4 0.00015 0.00161 -0.00027
Li5 0.00063 -0.00074 -0.00058
Li6 0.00050 0.00064 -0.00222
Li7 0.00017 -0.00023 0.00004
Na1 0.00079 0.00036 0.00002
Na2 0.00022 0.00010 -0.00041
Na3 0.00348 -0.00164 0.00745
Na4 -0.00020 0.00029 -0.00003
Na5 -0.00075 0.00010 -0.00069
Na6 -0.00014 0.00044 0.00036
Na7 -0.00025 -0.00018 -0.00056
Na8 0.00047 -0.00006 0.00030
Cu1 0.00054 0.00014 0.00043
Cu2 0.00016 0.00036 -0.00049
Cu3 0.00174 -0.00228 0.00115
Cu4 0.00030 -0.00063 0.00071
Cu5 0.00056 -0.00025 0.00196
Cu6 -0.00140 0.00012 -0.00077
Cu7 -0.00462 -0.00343 -0.00085
Cu8 -0.00035 0.00109 -0.00013
Ga1 0.00000 -0.00078 -0.00201
Ga2 0.00048 0.00035 -0.00060
Ga3 -0.00253 0.00208 0.00220
Ga4 0.00081 0.00037 0.00296
Ga5 -0.00006 -0.00001 -0.00065
Ga6 0.00024 0.00009 0.00004
Ga7 -0.00036 -0.00530 0.00484
Br1 0.00029 0.00034 -0.00028
Br2 -0.00091 0.00029 0.00098
Br3 -0.00371 -0.00297 0.00088
Br4 -0.00019 -0.00111 0.00111
Br5 0.00114 -0.00383 0.00091
Br6 0.00066 0.00022 -0.00064
Br7 0.00083 -0.00040 0.00041
Br8 0.00065 -0.00120 0.00051
Br9 0.00204 0.00118 -0.00112
Br10 -0.00026 -0.00129 0.00124
Br11 0.00168 0.00171 -0.00039
Br12 0.00103 0.00064 0.00106
Br13 0.00159 -0.00606 0.00205
Br14 0.00289 0.00094 0.00265
Br15 -0.00177 0.00135 -0.00111
Br16 0.00086 -0.00072 -0.00067
Br17 -0.00160 0.00230 0.00006
Br18 -0.00601 -0.00134 -0.00258
Br19 -0.00027 -0.00052 0.00038
Br20 0.00023 -0.00107 0.00058
Br21 -0.00006 0.00098 0.00043
Br22 0.00033 -0.00021 -0.00090
Br23 -0.00135 0.00080 0.00041
Br24 0.00036 0.00001 0.00044
Br25 0.00001 -0.00104 -0.00109
Br26 0.00249 0.01838 -0.02461
Br27 -0.00028 -0.00177 -0.00017
Br28 -0.00045 -0.00041 0.00057
Br29 0.00098 0.00364 0.00621
Br30 -0.00216 -0.00239 0.00335

Br26 moved by 0.00155 0.00653 -0.01341
Li1 -0.00047 -0.00007 -0.00042
Li2 0.00124 0.00078 0.00111
Li3 0.00015 -0.00008 0.00004
Li4 0.00010 0.00155 0.00009
Li5 0.00071 -0.00052 -0.00026
Li6 0.00158 0.00134 0.00202
Li7 0.00009 -0.00059 0.00062
Na1 -0.00051 0.00049 0.00099
Na2 0.00029 -0.00013 0.00084
Na3 -0.00378 0.00186 -0.00731
Na4 -0.00005 -0.00073 -0.00044
Na5 -0.00060 0.00008 0.00000
Na6 0.00044 0.00078 -0.00047
Na7 -0.00012 -0.00042 -0.00004
Na8 0.00028 0.00028 0.00024
Cu1 0.00014 0.00056 0.00080
Cu2 0.00023 -0.00075 -0.00057
Cu3 0.00105 0.00071 0.00001
Cu4 0.00024 0.00006 0.00063
Cu5 -0.00008 0.00011 0.00090
Cu6 -0.00138 0.00056 -0.00053
Cu7 0.00360 0.00345 0.00183
Cu8 -0.00083 0.00039 -0.00012
Ga1 -0.00052 0.00036 -0.00192
Ga2 -0.00082 -0.00113 -0.00063
Ga3 -0.00478 0.00407 0.00173
Ga4 0.00076 -0.00078 0.00391
Ga5 -0.00046 0.00161 -0.00111
Ga6 0.00031 -0.00046 -0.00075
Ga7 0.00032 0.00627 -0.00369
Br1 -0.00002 0.00027 -0.00078
Br2 -0.00061 -0.00039 0.00019
Br3 -0.00365 -0.00275 -0.00070
Br4 0.00261 0.00059 0.00059
Br5 0.00338 -0.00361 0.00065
Br6 0.00064 0.00082 -0.00067
Br7 0.00163 -0.00016 0.00041
Br8 0.00063 -0.00262 0.00026
Br9 0.00129 0.00233 -0.00117
Br10 -0.00002 -0.00091 0.00011
Br11 0.00142 0.00113 0.00028
Br12 0.00076 0.00078 0.00026
Br13 -0.00450 0.00362 -0.00349
Br14 -0.00114 -0.00007 -0.00276
Br15 -0.00148 0.00201 -0.00127
Br16 0.00022 -0.00009 0.00003
Br17 0.00182 -0.00104 -0.00002
Br18 0.00162 0.00026 -0.00354
Br19 -0.00030 -0.00035 -0.00018
Br20 0.00037 -0.00144 0.00005
Br21 0.00006 0.00092 -0.00002
Br22 0.00086 0.00008 -0.00074
Br23 -0.00027 -0.00062 -0.00195
Br24 0.00015 0.00049 0.00003
Br25 0.00023 -0.00005 -0.00062
Br26 -0.00486 -0.01970 0.02428
Br27 0.00036 0.00280 0.00137
Br28 -0.00044 -0.00016 0.00048
Br29 0.00160 -0.00459 -0.00535
Br30 0.00051 0.00284 -0.00332

Br27 moved by 0.01500 0.00002 0.00000
Li1 -0.00044 -0.00026 -0.00067
Li2 0.00091 0.00103 -0.00012
Li3 0.00008 0.00001 -0.00088
Li4 0.00024 0.00158 -0.00002
Li5 0.00072 -0.00067 -0.00022
Li6 0.00136 0.00105 -0.00001
Li7 0.00036 -0.00041 0.00037
Na1 0.00029 0.00052 0.00061
Na2 0.00011 0.00014 0.00028
Na3 -0.00039 0.00000 -0.00031
Na4 0.00207 -0.00127 0.00432
Na5 -0.00076 0.00008 -0.00062
Na6 0.00006 0.00096 0.00006
Na7 -0.00026 -0.00028 -0.00040
Na8 0.00080 -0.00008 0.00136
Cu1 0.00021 0.00034 0.00077
Cu2 -0.00167 0.00082 -0.00130
Cu3 0.00071 -0.00033 0.00113
Cu4 0.00056 0.00003 0.00020
Cu5 -0.00057 -0.00033 0.00132
Cu6 -0.00113 -0.00069 -0.00051
Cu7 0.00441 -0.01141 -0.00011
Cu8 0.01372 0.02726 0.00198
Ga1 -0.00060 -0.00035 -0.00212
Ga2 0.00005 -0.00030 -0.00009
Ga3 -0.00392 0.00303 0.00188
Ga4 -0.00012 -0.00044 0.00365
Ga5 -0.00009 0.00089 -0.00088
Ga6 -0.00061 0.00003 -0.00056
Ga7 -0.00007 0.00021 0.00038
Br1 0.00028 0.00006 -0.00056
Br2 -0.00055 -0.00006 0.00082
Br3 -0.00345 -0.00274 0.00029
Br4 0.00330 -0.00038 -0.00002
Br5 0.00241 -0.00384 0.00080
Br6 0.00186 0.00032 -0.00074
Br7 0.00105 -0.00021 0.00020
Br8 0.00068 -0.00195 0.00036
Br9 0.00273 0.00216 -0.00095
Br10 -0.00030 -0.00114 0.00066
Br11 0.00152 0.00143 0.00001
Br12 0.00080 0.00077 0.00071
Br13 -0.00126 -0.00130 -0.00075
Br14 0.00267 -0.00291 0.00338
Br15 0.00082 0.00237 0.00072
Br16 0.00726 -0.00643 0.00217
Br17 0.00012 0.00055 0.00009
Br18 0.00320 -0.00354 -0.00622
Br19 -0.00027 -0.00039 0.00016
Br20 0.00028 -0.00128 0.00028
Br21 0.00013 0.00090 -0.00003
Br22 0.00063 -0.00006 -0.00080
Br23 -0.00070 0.00035 -0.00108
Br24 0.00019 -0.00110 -0.00204
Br25 0.00930 0.00382 -0.00367
Br26 -0.00007 0.00086 0.00047
Br27 -0.04862 -0.00699 -0.00487
Br28 -0.00019 -0.00021 0.00030
Br29 0.00136 -0.00051 0.00053
Br30 -0.00127 0.00034 0.00020

Br27 moved by -0.01500 -0.00002 0.00000
Li1 -0.00023 -0.00018 -0.00054
Li2 0.00093 0.00094 0.00070
Li3 -0.00002 0.00004 -0.00071
Li4 0.00001 0.00158 -0.00017
Li5 0.00062 -0.00059 -0.00063
Li6 0.00073 0.00091 -0.00019
Li7 -0.00011 -0.00040 0.00027
Na1 -0.00001 0.00034 0.00040
Na2 0.00040 -0.00016 0.00014
Na3 -0.00021 0.00031 0.00004
Na4 -0.00231 0.00080 -0.00468
Na5 -0.00058 0.00009 -0.00007
Na6 0.00025 0.00026 -0.00016
Na7 -0.00011 -0.00032 -0.00019
Na8 -0.00003 0.00028 -0.00075
Cu1 0.00047 0.00036 0.00046
Cu2 0.00196 -0.00119 0.00026
Cu3 0.00209 -0.00123 0.00006
Cu4 -0.00001 -0.00059 0.00114
Cu5 0.00106 0.00019 0.00155
Cu6 -0.00169 0.00137 -0.00079
Cu7 -0.00555 0.01184 0.00124
Cu8 -0.01537 -0.02726 -0.00225
Ga1 0.00007 -0.00008 -0.00182
Ga2 -0.00040 -0.00048 -0.00114
Ga3 -0.00341 0.00311 0.00206
Ga4 0.00168 0.00005 0.00323
Ga5 -0.00043 0.00071 -0.00089
Ga6 0.00114 -0.00040 -0.00015
Ga7 -0.00001 0.00085 0.00081
Br1 -0.00001 0.00056 -0.00049
Br2 -0.00096 -0.00004 0.00035
Br3 -0.00392 -0.00299 -0.00011
Br4 -0.00086 -0.00011 0.00173
Br5 0.00210 -0.00361 0.00075
Br6 -0.00052 0.00071 -0.00058
Br7 0.00141 -0.00035 0.00062
Br8 0.00060 -0.00187 0.00041
Br9 0.00062 0.00136 -0.00134
Br10 0.00002 -0.00105 0.00069
Br11 0.00159 0.00141 -0.00012
Br12 0.00099 0.00065 0.00062
Br13 -0.00153 -0.00127 -0.00060
Br14 -0.00091 0.00381 -0.00355
Br15 -0.00412 0.00097 -0.00314
Br16 -0.00606 0.00549 -0.00277
Br17 0.00009 0.00073 -0.00003
Br18 -0.00769 0.00251 0.00016
Br19 -0.00031 -0.00048 0.00003
Br20 0.00031 -0.00124 0.00035
Br21 -0.00013 0.00100 0.00045
Br22 0.00056 -0.00008 -0.00083
Br23 -0.00093 -0.00014 -0.00043
Br24 0.00031 0.00159 0.00251
Br25 -0.00920 -0.00498 0.00200
Br26 -0.00193 -0.00223 -0.00053
Br27 0.04936 0.00918 0.00581
Br28 -0.00070 -0.00035 0.00075
Br29 0.00122 -0.00050 0.00024
Br30 -0.00034 0.00018 -0.00029

Br27 moved by -0.00520 0.01407 0.00008
Li1 -0.00048 -0.00045 -0.00056
Li2 0.00091 0.00106 0.00023
Li3 -0.00018 0.00001 -0.00117
Li4 0.00011 0.00172 0.00046
Li5 0.00056 -0.00052 -0.00107
Li6 0.00054 0.00019 0.00006
Li7 -0.00042 -0.00074 -0.00027
Na1 0.00008 0.00008 0.00013
Na2 0.00066 -0.00063 -0.00007
Na3 -0.00056 0.00000 -0.00053
Na4 -0.00233 0.00154 -0.00457
Na5 -0.00040 0.00003 0.00057
Na6 0.00089 -0.00070 -0.00037
Na7 -0.00018 -0.00027 -0.00043
Na8 0.00009 0.00127 0.00035
Cu1 0.00026 0.00071 0.00073
Cu2 -0.00125 0.00301 0.00289
Cu3 0.00246 -0.00170 -0.00015
Cu4 0.00008 -0.00101 0.00150
Cu5 0.00136 0.00009 0.00206
Cu6 -0.00160 0.00054 -0.00055
Cu7 -0.01018 0.01916 0.00208
Cu8 0.02041 0.02661 -0.00323
Ga1 0.00011 -0.00001 -0.00149
Ga2 0.00010 0.00057 -0.00103
Ga3 -0.00604 0.00177 0.00236
Ga4 0.00086 0.00013 0.00307
Ga5 -0.00059 0.00021 -0.00061
Ga6 0.00117 0.00101 0.00008
Ga7 0.00125 -0.00185 -0.00042
Br1 -0.00023 0.00106 -0.00045
Br2 -0.00102 -0.00007 0.00001
Br3 -0.00370 -0.00280 0.00037
Br4 0.00381 0.00953 0.00222
Br5 0.00211 -0.00289 0.00073
Br6 -0.00022 0.00021 -0.00083
Br7 0.00164 0.00044 -0.00068
Br8 0.00050 -0.00147 0.00043
Br9 0.00154 0.00147 -0.00090
Br10 0.00005 -0.00091 0.00061
Br11 0.00162 0.00136 -0.00045
Br12 0.00111 0.00082 0.00092
Br13 -0.00155 -0.00072 -0.00054
Br14 -0.00432 0.00691 -0.00722
Br15 -0.00139 0.00112 -0.00076
Br16 -0.00954 0.00763 -0.00344
Br17 0.00022 0.00099 -0.00009
Br18 -0.00990 0.00375 0.00057
Br19 -0.00016 -0.00059 -0.00005
Br20 0.00021 -0.00139 0.00028
Br21 -0.00022 0.00115 0.00085
Br22 0.00075 0.00021 -0.00056
Br23 -0.00022 0.00032 -0.00140
Br24 -0.00069 0.00293 0.00537
Br25 0.00164 0.00099 -0.00070
Br26 0.00007 0.00893 0.00247
Br27 0.01060 -0.09040 0.00103
Br28 -0.00077 -0.00058 0.00046
Br29 0.00120 -0.00013 0.00020
Br30 -0.00087 0.00033 0.00138

Br27 moved by 0.00520 -0.01407 -0.00008
Li1 -0.00019 0.00001 -0.00064
Li2 0.00093 0.00090 0.00034
Li3 0.00024 0.00003 -0.00043
Li4 0.00014 0.00144 -0.00065
Li5 0.00079 -0.00074 0.00022
Li6 0.00154 0.00178 -0.00027
Li7 0.00067 -0.00008 0.00093
Na1 0.00019 0.00078 0.00088
Na2 -0.00014 0.00061 0.00049
Na3 -0.00004 0.00032 0.00026
Na4 0.00211 -0.00195 0.00418
Na5 -0.00095 0.00014 -0.00125
Na6 -0.00061 0.00193 0.00026
Na7 -0.00019 -0.00034 -0.00016
Na8 0.00066 -0.00107 0.00024
Cu1 0.00042 -0.00001 0.00049
Cu2 0.00198 -0.00411 -0.00435
Cu3 0.00034 0.00014 0.00136
Cu4 0.00047 0.00045 -0.00017
Cu5 -0.00087 -0.00022 0.00081
Cu6 -0.00121 0.00013 -0.00075
Cu7 0.00786 -0.01667 -0.00083
Cu8 -0.02289 -0.02613 0.00309
Ga1 -0.00064 -0.00042 -0.00245
Ga2 -0.00045 -0.00136 -0.00020
Ga3 -0.00126 0.00438 0.00157
Ga4 0.00070 -0.00054 0.00381
Ga5 0.00007 0.00139 -0.00116
Ga6 -0.00062 -0.00137 -0.00079
Ga7 -0.00130 0.00290 0.00161
Br1 0.00050 -0.00044 -0.00061
Br2 -0.00050 -0.00003 0.00116
Br3 -0.00367 -0.00292 -0.00020
Br4 -0.00143 -0.01031 -0.00056
Br5 0.00239 -0.00458 0.00082
Br6 0.00154 0.00084 -0.00048
Br7 0.00082 -0.00101 0.00152
Br8 0.00078 -0.00236 0.00034
Br9 0.00179 0.00205 -0.00139
Br10 -0.00032 -0.00128 0.00075
Br11 0.00148 0.00148 0.00034
Br12 0.00068 0.00060 0.00041
Br13 -0.00124 -0.00186 -0.00080
Br14 0.00594 -0.00590 0.00691
Br15 -0.00186 0.00224 -0.00161
Br16 0.01091 -0.00866 0.00290
Br17 -0.00001 0.00029 0.00015
Br18 0.00531 -0.00475 -0.00660
Br19 -0.00042 -0.00028 0.00025
Br20 0.00039 -0.00113 0.00035
Br21 0.00022 0.00075 -0.00044
Br22 0.00043 -0.00035 -0.00107
Br23 -0.00141 -0.00012 -0.00011
Br24 0.00123 -0.00249 -0.00501
Br25 -0.00136 -0.00206 -0.00105
Br26 -0.00199 -0.01005 -0.00247
Br27 -0.00848 0.09067 0.00029
Br28 -0.00012 0.00002 0.00058
Br29 0.00138 -0.00088 0.00057
Br30 -0.00074 0.00020 -0.00146

Br27 moved by -0.00155 -0.00653 0.01341
Li1 -0.00017 0.00001 -0.00069
Li2 0.00088 0.00094 -0.00001
Li3 0.00000 0.00015 -0.00117
Li4 0.00007 0.00161 -0.00090
Li5 0.00066 -0.00067 -0.00075
Li6 0.00137 0.00167 -0.00024
Li7 -0.00010 -0.00061 0.00055
Na1 0.00032 0.00024 0.00047
Na2 0.00048 -0.00013 0.00010
Na3 -0.00037 -0.00004 0.00001
Na4 0.00402 -0.00255 0.00840
Na5 -0.00080 0.00018 -0.00117
Na6 -0.00022 0.00116 0.00041
Na7 -0.00021 -0.00035 -0.00050
Na8 0.00114 -0.00114 0.00820
Cu1 0.00059 0.00007 0.00032
Cu2 0.00001 -0.00003 -0.00183
Cu3 0.00090 -0.00019 0.00114
Cu4 -0.00003 0.00012 0.00040
Cu5 0.00015 -0.00011 0.00172
Cu6 -0.00148 0.00077 -0.00073
Cu7 0.00291 -0.00613 -0.00054
Cu8 -0.01194 -0.01967 0.00220
Ga1 -0.00035 -0.00009 -0.00251
Ga2 0.00072 -0.00084 -0.00130
Ga3 -0.00291 0.00356 0.00204
Ga4 0.00038 -0.00097 0.00385
Ga5 0.00037 0.00136 -0.00131
Ga6 -0.00019 -0.00051 0.00036
Ga7 -0.00049 0.00151 0.00110
Br1 0.00045 0.00006 -0.00039
Br2 -0.00061 -0.00009 0.00110
Br3 -0.00362 -0.00267 0.00022
Br4 -0.00074 -0.00307 -0.00005
Br5 0.00234 -0.00404 0.00059
Br6 0.00012 0.00084 -0.00050
Br7 0.00068 -0.00170 0.00196
Br8 0.00066 -0.00207 0.00045
Br9 0.00201 0.00202 -0.00132
Br10 -0.00026 -0.00136 0.00116
Br11 0.00151 0.00132 0.00072
Br12 0.00105 0.00079 0.00090
Br13 -0.00145 -0.00164 -0.00094
Br14 0.00519 -0.00465 0.00502
Br15 0.00007 0.00246 -0.00091
Br16 0.00453 -0.00328 -0.00022
Br17 0.00013 0.00052 0.00002
Br18 -0.00300 -0.00056 -0.00328
Br19 -0.00027 -0.00055 0.00050
Br20 0.00028 -0.00128 0.00064
Br21 -0.00023 0.00132 0.00054
Br22 0.00052 -0.00020 -0.00104
Br23 -0.00168 -0.00062 0.00017
Br24 0.00002 0.00215 0.00274
Br25 -0.00572 -0.00291 -0.00054
Br26 -0.00141 -0.00430 -0.00146
Br27 0.00390 0.04358 -0.02734
Br28 -0.00051 -0.00033 0.00075
Br29 0.00133 -0.00059 0.00050
Br30 -0.00104 0.00154 0.00232

Br27 moved by 0.00155 0.00653 -0.01341
Li1 -0.00050 -0.00045 -0.00052
Li2 0.00096 0.00103 0.00058
Li3 0.00006 -0.00011 -0.00042
Li4 0.00018 0.00154 0.00071
Li5 0.00068 -0.00059 -0.00010
Li6 0.00071 0.00029 0.00003
Li7 0.00035 -0.00021 0.00011
Na1 -0.00005 0.00061 0.00054
Na2 0.00003 0.00010 0.00032
Na3 -0.00023 0.00036 -0.00027
Na4 -0.00395 0.00201 -0.00840
Na5 -0.00054 0.00000 0.00049
Na6 0.00053 0.00005 -0.00052
Na7 -0.00016 -0.00025 -0.00009
Na8 -0.00047 0.00141 -0.00834
Cu1 0.00008 0.00063 0.00091
Cu2 0.00032 -0.00027 0.00081
Cu3 0.00190 -0.00138 0.00004
Cu4 0.00057 -0.00068 0.00095
Cu5 0.00033 -0.00003 0.00114
Cu6 -0.00134 -0.00010 -0.00057
Cu7 -0.00410 0.00617 0.00178
Cu8 0.01040 0.02059 -0.00274
Ga1 -0.00017 -0.00035 -0.00142
Ga2 -0.00106 0.00005 0.00008
Ga3 -0.00441 0.00258 0.00189
Ga4 0.00119 0.00057 0.00302
Ga5 -0.00088 0.00025 -0.00045
Ga6 0.00073 0.00014 -0.00107
Ga7 0.00042 -0.00047 0.00009
Br1 -0.00018 0.00056 -0.00067
Br2 -0.00091 -0.00002 0.00007
Br3 -0.00375 -0.00306 -0.00004
Br4 0.00316 0.00253 0.00173
Br5 0.00217 -0.00341 0.00097
Br6 0.00120 0.00019 -0.00081
Br7 0.00177 0.00111 -0.00110
Br8 0.00062 -0.00176 0.00032
Br9 0.00132 0.00150 -0.00098
Br10 -0.00002 -0.00082 0.00020
Br11 0.00160 0.00151 -0.00084
Br12 0.00074 0.00063 0.00043
Br13 -0.00134 -0.00093 -0.00040
Br14 -0.00351 0.00560 -0.00520
Br15 -0.00333 0.00088 -0.00145
Br16 -0.00344 0.00247 -0.00044
Br17 0.00008 0.00076 0.00005
Br18 -0.00136 -0.00055 -0.00287
Br19 -0.00031 -0.00032 -0.00031
Br20 0.00031 -0.00124 -0.00001
Br21 0.00023 0.00059 -0.00012
Br22 0.00066 0.00006 -0.00059
Br23 0.00007 0.00085 -0.00170
Br24 0.00050 -0.00166 -0.00223
Br25 0.00595 0.00184 -0.00120
Br26 -0.00056 0.00300 0.00143
Br27 -0.00359 -0.04218 0.02889
Br28 -0.00038 -0.00023 0.00030
Br29 0.00124 -0.00042 0.00027
Br30 -0.00057 -0.00098 -0.00236

Br28 moved by 0.01500 0.00002 0.00000
Li1 -0.00012 0.00019 0.00036
Li2 0.00150 0.00076 0.00036
Li3 -0.00099 0.00073 -0.00096
Li4 -0.00187 0.00184 0.00063
Li5 -0.00008 -0.00113 -0.00077
Li6 0.00081 0.00117 -0.00058
Li7 0.00010 -0.00053 0.00021
Na1 0.00019 -0.00097 0.00047
Na2 0.00026 -0.00039 -0.00033
Na3 -0.00046 -0.00021 0.00002
Na4 -0.00103 0.00118 -0.00072
Na5 0.00160 -0.00017 0.00440
Na6 -0.00007 0.00032 -0.00043
Na7 0.00494 -0.00714 -0.00303
Na8 -0.00001 0.00014 0.00020
Cu1 0.00030 0.00060 0.00141
Cu2 -0.00044 -0.00004 -0.00062
Cu3 0.00180 -0.00105 0.00041
Cu4 -0.00294 0.00049 -0.00529
Cu5 0.00069 0.00006 0.00157
Cu6 -0.00120 0.00071 -0.00062
Cu7 -0.00088 -0.00006 0.00075
Cu8 -0.00117 0.00096 -0.00025
Ga1 0.03647 0.01720 0.00042
Ga2 -0.00067 -0.00317 -0.00067
Ga3 -0.00393 0.00303 0.00231
Ga4 0.00126 -0.00029 0.00334
Ga5 -0.00192 0.00067 -0.00049
Ga6 0.00105 -0.00021 0.00046
Ga7 0.00266 -0.00002 -0.00072
Br1 -0.00059 0.00037 -0.00024
Br2 -0.00024 0.00236 -0.00310
Br3 -0.00367 -0.00254 0.00023
Br4 0.00145 -0.00029 0.00097
Br5 0.00224 -0.00389 0.00060
Br6 0.00012 0.00057 -0.00098
Br7 0.00488 -0.00003 0.00118
Br8 0.00173 -0.00374 0.00038
Br9 0.00166 0.00021 -0.00034
Br10 0.00222 -0.00046 0.00147
Br11 0.00322 -0.00117 0.00037
Br12 0.00085 0.00055 0.00081
Br13 -0.00154 -0.00119 -0.00029
Br14 0.00095 0.00039 0.00002
Br15 -0.00186 0.00161 -0.00157
Br16 0.00088 -0.00017 0.00068
Br17 0.00004 0.00258 0.00273
Br18 -0.00292 0.00147 -0.00482
Br19 0.00549 -0.00308 -0.00255
Br20 0.00268 0.00108 -0.00132
Br21 -0.00007 0.00208 0.00059
Br22 0.00053 -0.00008 -0.00157
Br23 -0.00027 -0.00014 -0.00109
Br24 0.00051 0.00043 0.00026
Br25 0.00177 -0.00018 -0.00488
Br26 -0.00122 -0.00032 0.00011
Br27 0.00029 0.00027 0.00043
Br28 -0.05863 -0.01448 0.00847
Br29 0.00024 0.00043 0.00073
Br30 0.00339 0.00271 0.00076

Br28 moved by -0.01500 -0.00002 0.00000
Li1 -0.00056 -0.00063 -0.00156
Li2 0.00034 0.00121 0.00021
Li3 0.00105 -0.00069 -0.00065
Li4 0.00212 0.00132 -0.00082
Li5 0.00142 -0.00013 -0.00008
Li6 0.00127 0.00080 0.00037
Li7 0.00014 -0.00027 0.00044
Na1 0.00009 0.00182 0.00053
Na2 0.00025 0.00036 0.00075
Na3 -0.00015 0.00053 -0.00028
Na4 0.00076 -0.00161 0.00025
Na5 -0.00294 0.00033 -0.00495
Na6 0.00038 0.00090 0.00034
Na7 -0.00533 0.00675 0.00251
Na8 0.00076 0.00007 0.00034
Cu1 0.00037 0.00009 -0.00018
Cu2 0.00083 -0.00034 -0.00044
Cu3 0.00101 -0.00052 0.00078
Cu4 0.00345 -0.00110 0.00666
Cu5 -0.00019 -0.00020 0.00129
Cu6 -0.00161 -0.00006 -0.00070
Cu7 -0.00024 0.00001 0.00037
Cu8 0.00000 0.00052 0.00001
Ga1 -0.03914 -0.01925 -0.00412
Ga2 0.00037 0.00235 -0.00058
Ga3 -0.00338 0.00312 0.00162
Ga4 0.00031 -0.00012 0.00354
Ga5 0.00139 0.00095 -0.00129
Ga6 -0.00049 -0.00016 -0.00117
Ga7 -0.00273 0.00107 0.00191
Br1 0.00086 0.00022 -0.00085
Br2 -0.00124 -0.00247 0.00430
Br3 -0.00370 -0.00317 -0.00005
Br4 0.00096 -0.00024 0.00073
Br5 0.00226 -0.00356 0.00095
Br6 0.00118 0.00047 -0.00034
Br7 -0.00243 -0.00053 -0.00035
Br8 -0.00044 -0.00011 0.00039
Br9 0.00169 0.00330 -0.00195
Br10 -0.00247 -0.00171 -0.00008
Br11 -0.00010 0.00398 -0.00047
Br12 0.00095 0.00086 0.00051
Br13 -0.00126 -0.00138 -0.00105
Br14 0.00080 0.00049 -0.00016
Br15 -0.00139 0.00175 -0.00081
Br16 0.00017 -0.00063 -0.00134
Br17 0.00017 -0.00131 -0.00268
Br18 -0.00150 -0.00253 -0.00134
Br19 -0.00624 0.00225 0.00283
Br20 -0.00209 -0.00360 0.00196
Br21 0.00005 -0.00018 -0.00016
Br22 0.00066 -0.00006 -0.00006
Br23 -0.00135 0.00034 -0.00041
Br24 0.00000 0.00006 0.00022
Br25 -0.00154 -0.00090 0.00312
Br26 -0.00076 -0.00101 -0.00016
Br27 -0.00023 0.00076 0.00076
Br28 0.05998 0.01540 -0.00792
Br29 0.00234 -0.00144 0.00005
Br30 -0.00493 -0.00213 -0.00083

Br28 moved by -0.00520 0.01407 0.00008
Li1 -0.00009 0.00036 -0.00097
Li2 0.00092 0.00038 0.00042
Li3 -0.00002 -0.00032 -0.00132
Li4 0.00030 0.00250 0.00021
Li5 0.00091 -0.00165 -0.00038
Li6 0.00094 0.00106 -0.00034
Li7 0.00041 -0.00081 0.00005
Na1 -0.00003 -0.00034 0.00058
Na2 -0.00008 -0.00033 -0.00024
Na3 -0.00030 -0.00069 -0.00018
Na4 0.00025 0.00053 0.00009
Na5 -0.00274 0.00171 -0.00614
Na6 0.00002 0.00060 -0.00052
Na7 -0.00662 0.01225 0.00445
Na8 0.00039 0.00011 0.00064
Cu1 -0.00004 0.00022 0.00096
Cu2 0.00009 -0.00010 -0.00057
Cu3 0.00131 -0.00086 0.00050
Cu4 -0.00126 -0.00059 -0.00143
Cu5 -0.00023 -0.00083 0.00196
Cu6 -0.00137 0.00083 -0.00077
Cu7 -0.00069 -0.00009 0.00071
Cu8 -0.00072 0.00079 -0.00016
Ga1 0.00647 0.01017 -0.00102
Ga2 -0.00088 -0.00105 -0.00022
Ga3 -0.00316 0.00299 0.00120
Ga4 0.00083 -0.00021 0.00319
Ga5 -0.00095 0.00159 -0.00019
Ga6 0.00037 0.00002 0.00016
Ga7 0.00019 0.00046 0.00018
Br1 -0.00027 0.00098 0.00191
Br2 0.00233 0.00154 -0.00241
Br3 -0.00359 -0.00268 0.00037
Br4 0.00101 -0.00040 0.00098
Br5 0.00168 -0.00277 0.00082
Br6 0.00053 0.00063 -0.00096
Br7 0.00223 -0.00117 0.00039
Br8 -0.00044 0.00052 0.00040
Br9 0.00032 0.00529 -0.00399
Br10 -0.00019 -0.00131 0.00099
Br11 -0.00008 0.00360 -0.00077
Br12 0.00076 0.00137 0.00086
Br13 -0.00124 -0.00117 -0.00036
Br14 0.00095 0.00032 -0.00017
Br15 -0.00164 0.00167 -0.00128
Br16 0.00068 -0.00043 0.00030
Br17 0.00038 0.00096 0.00059
Br18 -0.00243 0.00003 -0.00370
Br19 -0.00437 -0.00241 0.00084
Br20 0.00059 -0.00052 -0.00014
Br21 0.00077 0.00262 0.00020
Br22 0.00056 -0.00009 0.00041
Br23 -0.00066 -0.00027 -0.00072
Br24 0.00029 0.00052 0.00034
Br25 -0.00003 -0.00144 -0.00030
Br26 -0.00103 -0.00031 0.00001
Br27 0.00001 0.00032 0.00048
Br28 0.00645 -0.03520 0.00313
Br29 0.00165 -0.00037 0.00059
Br30 0.00053 0.00146 0.00022

Br28 moved by 0.00520 -0.01407 -0.00008
Li1 -0.00058 -0.00079 -0.00023
Li2 0.00092 0.00159 0.00015
Li3 0.00009 0.00036 -0.00028
Li4 -0.00006 0.00066 -0.00040
Li5 0.00043 0.00039 -0.00047
Li6 0.00115 0.00091 0.00014
Li7 -0.00015 0.00000 0.00060
Na1 0.00030 0.00118 0.00043
Na2 0.00059 0.00031 0.00066
Na3 -0.00030 0.00100 -0.00009
Na4 -0.00049 -0.00096 -0.00056
Na5 0.00138 -0.00147 0.00545
Na6 0.00028 0.00062 0.00041
Na7 0.00579 -0.01195 -0.00469
Na8 0.00036 0.00011 -0.00010
Cu1 0.00072 0.00048 0.00028
Cu2 0.00030 -0.00028 -0.00049
Cu3 0.00150 -0.00071 0.00068
Cu4 0.00177 0.00003 0.00272
Cu5 0.00071 0.00068 0.00091
Cu6 -0.00144 -0.00017 -0.00055
Cu7 -0.00042 0.00004 0.00041
Cu8 -0.00046 0.00068 -0.00009
Ga1 -0.00698 -0.01052 -0.00290
Ga2 0.00050 0.00024 -0.00101
Ga3 -0.00415 0.00315 0.00275
Ga4 0.00073 -0.00020 0.00368
Ga5 0.00047 -0.00005 -0.00162
Ga6 0.00018 -0.00038 -0.00086
Ga7 -0.00024 0.00057 0.00100
Br1 0.00053 -0.00037 -0.00295
Br2 -0.00387 -0.00161 0.00360
Br3 -0.00378 -0.00304 -0.00019
Br4 0.00140 -0.00013 0.00073
Br5 0.00282 -0.00468 0.00073
Br6 0.00077 0.00041 -0.00035
Br7 0.00026 0.00063 0.00045
Br8 0.00174 -0.00438 0.00037
Br9 0.00297 -0.00169 0.00162
Br10 -0.00009 -0.00088 0.00037
Br11 0.00325 -0.00083 0.00069
Br12 0.00103 0.00005 0.00047
Br13 -0.00155 -0.00141 -0.00098
Br14 0.00080 0.00055 0.00003
Br15 -0.00162 0.00169 -0.00110
Br16 0.00039 -0.00037 -0.00094
Br17 -0.00017 0.00033 -0.00050
Br18 -0.00197 -0.00112 -0.00243
Br19 0.00374 0.00153 -0.00061
Br20 0.00003 -0.00197 0.00076
Br21 -0.00075 -0.00069 0.00022
Br22 0.00062 -0.00005 -0.00206
Br23 -0.00097 0.00047 -0.00079
Br24 0.00022 -0.00002 0.00013
Br25 0.00027 0.00035 -0.00139
Br26 -0.00095 -0.00101 -0.00006
Br27 0.00006 0.00071 0.00072
Br28 -0.00689 0.03367 -0.00243
Br29 0.00091 -0.00068 0.00018
Br30 -0.00212 -0.00092 -0.00029

Br28 moved by -0.00155 -0.00653 0.01341
Li1 0.00005 -0.00073 -0.00113
Li2 0.00066 0.00167 0.00023
Li3 0.00020 -0.00037 -0.00045
Li4 0.00048 0.00130 -0.00016
Li5 0.00072 0.00012 -0.00015
Li6 0.00112 0.00083 -0.00015
Li7 0.00038 -0.00072 0.00033
Na1 0.00011 0.00119 0.00062
Na2 0.00014 -0.00013 0.00049
Na3 -0.00034 0.00074 0.00002
Na4 -0.00020 -0.00099 -0.00011
Na5 0.00577 -0.00282 0.01861
Na6 0.00023 0.00076 -0.00023
Na7 -0.00039 -0.00063 0.00015
Na8 0.00053 0.00021 -0.00008
Cu1 0.00154 0.00085 0.00002
Cu2 0.00051 -0.00023 -0.00073
Cu3 0.00129 -0.00088 0.00058
Cu4 0.00306 0.00029 0.00367
Cu5 0.00052 0.00039 0.00093
Cu6 -0.00105 -0.00028 -0.00120
Cu7 -0.00048 0.00007 0.00015
Cu8 0.00025 0.00043 -0.00004
Ga1 -0.01576 -0.01132 0.00176
Ga2 -0.00007 0.00079 -0.00007
Ga3 -0.00352 0.00309 0.00157
Ga4 0.00035 0.00000 0.00329
Ga5 -0.00003 0.00096 -0.00002
Ga6 -0.00034 -0.00014 -0.00145
Ga7 -0.00098 0.00089 0.00151
Br1 -0.00019 0.00162 0.00097
Br2 -0.00783 -0.00677 0.00712
Br3 -0.00366 -0.00305 0.00011
Br4 0.00098 -0.00004 0.00100
Br5 0.00219 -0.00382 0.00126
Br6 0.00101 0.00002 0.00019
Br7 -0.00018 -0.00025 -0.00002
Br8 0.00034 -0.00163 0.00021
Br9 0.00304 -0.00116 0.00083
Br10 0.00005 -0.00067 0.00053
Br11 0.00286 -0.00026 -0.00001
Br12 0.00084 0.00051 0.00039
Br13 -0.00122 -0.00120 -0.00059
Br14 0.00090 0.00036 0.00041
Br15 -0.00154 0.00165 -0.00047
Br16 0.00014 -0.00029 -0.00142
Br17 0.00015 0.00007 -0.00100
Br18 -0.00179 -0.00146 -0.00209
Br19 -0.00196 0.00095 0.00032
Br20 -0.00030 -0.00205 0.00071
Br21 -0.00013 0.00020 -0.00013
Br22 0.00060 -0.00005 -0.00033
Br23 -0.00117 0.00034 -0.00055
Br24 0.00015 0.00018 0.00031
Br25 -0.00465 -0.00148 0.00692
Br26 -0.00087 -0.00082 0.00002
Br27 -0.00022 0.00054 0.00083
Br28 0.01946 0.02547 -0.04290
Br29 0.00140 -0.00090 -0.00003
Br30 -0.00319 -0.00129 -0.00066

Br28 moved by 0.00155 0.00653 -0.01341
Li1 -0.00072 0.00029 -0.00007
Li2 0.00117 0.00030 0.00035
Li3 -0.00014 0.00043 -0.00116
Li4 -0.00024 0.00185 -0.00003
Li5 0.00062 -0.00138 -0.00070
Li6 0.00096 0.00113 -0.00005
Li7 -0.00013 -0.00009 0.00033
Na1 0.00016 -0.00034 0.00039
Na2 0.00038 0.00012 -0.00007
Na3 -0.00026 -0.00043 -0.00029
Na4 -0.00004 0.00057 -0.00037
Na5 -0.00666 0.00292 -0.01833
Na6 0.00007 0.00046 0.00013
Na7 0.00006 -0.00004 -0.00078
Na8 0.00022 0.00000 0.00063
Cu1 -0.00083 -0.00014 0.00121
Cu2 -0.00011 -0.00015 -0.00033
Cu3 0.00152 -0.00069 0.00060
Cu4 -0.00253 -0.00085 -0.00236
Cu5 -0.00004 -0.00054 0.00194
Cu6 -0.00178 0.00096 -0.00009
Cu7 -0.00063 -0.00012 0.00097
Cu8 -0.00145 0.00105 -0.00021
Ga1 0.01483 0.01069 -0.00581
Ga2 -0.00029 -0.00160 -0.00117
Ga3 -0.00379 0.00306 0.00237
Ga4 0.00121 -0.00040 0.00359
Ga5 -0.00050 0.00065 -0.00175
Ga6 0.00089 -0.00023 0.00074
Ga7 0.00092 0.00016 -0.00033
Br1 0.00045 -0.00099 -0.00201
Br2 0.00611 0.00645 -0.00567
Br3 -0.00371 -0.00267 0.00007
Br4 0.00142 -0.00050 0.00071
Br5 0.00231 -0.00362 0.00029
Br6 0.00029 0.00100 -0.00149
Br7 0.00267 -0.00031 0.00085
Br8 0.00094 -0.00218 0.00056
Br9 0.00024 0.00475 -0.00316
Br10 -0.00034 -0.00153 0.00083
Br11 0.00027 0.00308 -0.00009
Br12 0.00095 0.00090 0.00093
Br13 -0.00157 -0.00138 -0.00075
Br14 0.00085 0.00052 -0.00055
Br15 -0.00172 0.00171 -0.00193
Br16 0.00092 -0.00051 0.00077
Br17 0.00005 0.00123 0.00108
Br18 -0.00261 0.00038 -0.00405
Br19 0.00139 -0.00182 -0.00014
Br20 0.00091 -0.00045 -0.00009
Br21 0.00012 0.00171 0.00055
Br22 0.00058 -0.00009 -0.00130
Br23 -0.00047 -0.00014 -0.00096
Br24 0.00037 0.00031 0.00016
Br25 0.00509 0.00041 -0.00895
Br26 -0.00111 -0.00050 -0.00007
Br27 0.00029 0.00050 0.00036
Br28 -0.02041 -0.02558 0.04321
Br29 0.00117 -0.00010 0.00080
Br30 0.00162 0.00185 0.00059

Br29 moved by 0.01500 0.00002 0.00000
Li1 -0.00033 -0.00018 -0.00036
Li2 0.00182 0.00007 0.00352
Li3 0.00008 0.00041 -0.00066
Li4 -0.00067 0.00138 -0.00010
Li5 -0.00020 -0.00062 -0.00075
Li6 0.00108 0.00084 -0.00010
Li7 -0.00002 -0.00028 -0.00028
Na1 0.01047 0.00631 0.00046
Na2 0.00020 0.00001 0.00011
Na3 0.00398 -0.00465 -0.00236
Na4 -0.00027 -0.00011 -0.00035
Na5 -0.00039 -0.00023 -0.00043
Na6 -0.00010 0.00026 -0.00067
Na7 -0.00023 0.00013 -0.00022
Na8 0.00018 0.00020 -0.00009
Cu1 0.00031 0.00048 0.00092
Cu2 0.00007 -0.00007 -0.00069
Cu3 0.00139 -0.00035 0.00015
Cu4 0.00075 -0.00049 0.00121
Cu5 0.00007 0.00000 0.00153
Cu6 -0.00051 0.00172 -0.00197
Cu7 -0.00042 0.00007 0.00046
Cu8 -0.00073 0.00079 -0.00002
Ga1 0.00228 0.00029 -0.00081
Ga2 -0.00026 -0.00054 -0.00063
Ga3 -0.00399 0.00304 0.00263
Ga4 0.00123 0.00016 0.00340
Ga5 -0.00125 -0.00032 -0.00062
Ga6 0.00048 -0.00030 -0.00019
Ga7 0.00283 -0.00022 0.00127
Br1 0.00023 0.00012 -0.00044
Br2 -0.00098 -0.00060 -0.00037
Br3 -0.00389 -0.00262 -0.00070
Br4 0.00111 -0.00064 0.00108
Br5 0.00222 -0.00361 0.00075
Br6 0.00055 0.00038 -0.00065
Br7 0.00441 0.00099 0.00051
Br8 0.00263 -0.00214 -0.00015
Br9 0.00170 0.00147 -0.00125
Br10 -0.00002 -0.00088 0.00073
Br11 0.00641 0.00437 0.00284
Br12 0.00268 -0.00178 0.00283
Br13 -0.00141 -0.00129 -0.00012
Br14 0.00081 0.00054 0.00000
Br15 -0.00187 0.00157 -0.00085
Br16 0.00079 -0.00072 0.00015
Br17 0.00703 -0.00198 0.00772
Br18 -0.00206 -0.00044 -0.00306
Br19 0.00057 -0.00218 -0.00089
Br20 0.00179 -0.00177 -0.00027
Br21 0.00036 0.00103 0.00016
Br22 0.00047 -0.00013 -0.00116
Br23 -0.00058 0.00011 -0.00078
Br24 0.00043 0.00023 0.00047
Br25 0.00002 0.00073 -0.00139
Br26 -0.00205 -0.00105 -0.00066
Br27 0.00010 0.00045 0.00062
Br28 -0.00149 -0.00027 0.00053
Br29 -0.03648 0.00088 -0.01015
Br30 -0.00137 0.00143 0.00007

Br29 moved by -0.01500 -0.00002 0.00000
Li1 -0.00034 -0.00026 -0.00085
Li2 -0.00004 0.00189 -0.00294
Li3 -0.00001 -0.00037 -0.00093
Li4 0.00091 0.00177 -0.00010
Li5 0.00154 -0.00063 -0.00010
Li6 0.00100 0.00112 -0.00010
Li7 0.00027 -0.00054 0.00093
Na1 -0.01083 -0.00591 0.00057
Na2 0.00031 -0.00004 0.00031
Na3 -0.00448 0.00473 0.00199
Na4 0.00003 -0.00034 -0.00012
Na5 -0.00095 0.00040 -0.00026
Na6 0.00040 0.00096 0.00058
Na7 -0.00014 -0.00073 -0.00037
Na8 0.00057 0.00002 0.00063
Cu1 0.00036 0.00022 0.00031
Cu2 0.00033 -0.00031 -0.00036
Cu3 0.00141 -0.00121 0.00101
Cu4 -0.00024 -0.00006 0.00013
Cu5 0.00042 -0.00015 0.00134
Cu6 -0.00230 -0.00106 0.00069
Cu7 -0.00069 -0.00012 0.00066
Cu8 -0.00044 0.00069 -0.00022
Ga1 -0.00284 -0.00068 -0.00314
Ga2 -0.00009 -0.00025 -0.00060
Ga3 -0.00331 0.00312 0.00130
Ga4 0.00034 -0.00056 0.00347
Ga5 0.00072 0.00190 -0.00116
Ga6 0.00007 -0.00006 -0.00052
Ga7 -0.00289 0.00123 0.00001
Br1 0.00004 0.00050 -0.00061
Br2 -0.00053 0.00049 0.00153
Br3 -0.00348 -0.00310 0.00086
Br4 0.00128 0.00010 0.00062
Br5 0.00227 -0.00383 0.00081
Br6 0.00075 0.00066 -0.00066
Br7 -0.00191 -0.00152 0.00032
Br8 -0.00129 -0.00168 0.00090
Br9 0.00163 0.00205 -0.00105
Br10 -0.00026 -0.00130 0.00063
Br11 -0.00318 -0.00145 -0.00287
Br12 -0.00086 0.00315 -0.00147
Br13 -0.00137 -0.00129 -0.00121
Br14 0.00094 0.00033 -0.00013
Br15 -0.00139 0.00178 -0.00153
Br16 0.00029 -0.00009 -0.00080
Br17 -0.00704 0.00328 -0.00787
Br18 -0.00234 -0.00066 -0.00307
Br19 -0.00115 0.00132 0.00110
Br20 -0.00122 -0.00073 0.00092
Br21 -0.00036 0.00087 0.00026
Br22 0.00071 -0.00001 -0.00046
Br23 -0.00105 0.00010 -0.00072
Br24 0.00009 0.00026 0.00001
Br25 0.00023 -0.00181 -0.00034
Br26 0.00007 -0.00027 0.00064
Br27 -0.00003 0.00059 0.00058
Br28 0.00061 -0.00029 0.00051
Br29 0.03968 -0.00135 0.01100
Br30 -0.00023 -0.00087 -0.00015

Br29 moved by -0.00520 0.01407 0.00008
Li1 -0.00033 -0.00029 -0.00088
Li2 0.00090 0.00093 0.00058
Li3 0.00037 -0.00108 -0.00012
Li4 0.00065 0.00175 -0.00044
Li5 0.00138 -0.00023 -0.00027
Li6 0.00092 0.00127 -0.00036
Li7 0.00027 -0.00071 0.00137
Na1 0.00104 0.00150 0.00042
Na2 0.00011 -0.00028 0.00056
Na3 -0.00551 0.00732 0.00292
Na4 0.00040 -0.00125 -0.00032
Na5 -0.00091 0.00018 -0.00045
Na6 0.00018 0.00087 0.00008
Na7 -0.00016 -0.00122 -0.00041
Na8 0.00046 0.00011 0.00034
Cu1 0.00044 0.00042 0.00049
Cu2 0.00037 -0.00048 -0.00019
Cu3 0.00187 -0.00204 0.00225
Cu4 -0.00057 0.00139 0.00063
Cu5 0.00018 0.00009 0.00110
Cu6 -0.00095 0.00130 -0.00319
Cu7 -0.00088 -0.00042 0.00033
Cu8 -0.00058 0.00061 0.00001
Ga1 -0.00305 -0.00024 -0.00390
Ga2 -0.00153 -0.00154 -0.00100
Ga3 -0.00344 0.00324 0.00255
Ga4 0.00068 -0.00046 0.00518
Ga5 0.00100 0.00370 -0.00209
Ga6 0.00012 -0.00022 -0.00035
Ga7 -0.00269 0.00713 -0.01098
Br1 0.00005 0.00067 -0.00073
Br2 -0.00126 0.00148 0.00322
Br3 -0.00314 -0.00189 -0.00259
Br4 0.00157 0.00028 0.00066
Br5 0.00288 -0.00480 0.00064
Br6 0.00069 0.00068 -0.00075
Br7 0.00004 -0.00014 0.00048
Br8 -0.00054 -0.00312 0.00088
Br9 0.00139 0.00211 -0.00089
Br10 -0.00021 -0.00092 0.00048
Br11 0.00150 0.00055 0.00061
Br12 -0.00213 0.00405 -0.00259
Br13 -0.00195 -0.00161 -0.00210
Br14 0.00106 0.00041 0.00012
Br15 -0.00137 0.00174 -0.00186
Br16 -0.00018 0.00017 -0.00110
Br17 -0.00206 0.00106 -0.00232
Br18 -0.00211 -0.00057 -0.00284
Br19 -0.00185 0.00293 0.00171
Br20 -0.00010 -0.00156 0.00045
Br21 -0.00007 0.00106 0.00019
Br22 0.00047 0.00019 -0.00148
Br23 -0.00107 0.00011 -0.00058
Br24 0.00006 0.00024 -0.00024
Br25 0.00057 0.00018 -0.00086
Br26 -0.00042 -0.00020 0.00474
Br27 0.00000 0.00091 0.00069
Br28 0.00080 0.00021 0.00044
Br29 0.01540 -0.03296 0.01133
Br30 0.00118 0.00743 0.00034

Br29 moved by 0.00520 -0.01407 -0.00008
Li1 -0.00034 -0.00014 -0.00033
Li2 0.00092 0.00105 -0.00003
Li3 -0.00030 0.00111 -0.00148
Li4 -0.00040 0.00142 0.00024
Li5 -0.00003 -0.00103 -0.00058
Li6 0.00116 0.00070 0.00015
Li7 -0.00001 -0.00011 -0.00072
Na1 -0.00077 -0.00062 0.00059
Na2 0.00040 0.00026 -0.00014
Na3 0.00539 -0.00757 -0.00350
Na4 -0.00064 0.00080 -0.00014
Na5 -0.00043 0.00000 -0.00024
Na6 0.00012 0.00035 -0.00018
Na7 -0.00022 0.00061 -0.00018
Na8 0.00029 0.00010 0.00020
Cu1 0.00023 0.00028 0.00074
Cu2 0.00002 0.00010 -0.00087
Cu3 0.00092 0.00047 -0.00108
Cu4 0.00107 -0.00190 0.00072
Cu5 0.00031 -0.00023 0.00177
Cu6 -0.00185 -0.00064 0.00188
Cu7 -0.00023 0.00037 0.00079
Cu8 -0.00060 0.00087 -0.00026
Ga1 0.00242 -0.00007 -0.00009
Ga2 0.00119 0.00076 -0.00022
Ga3 -0.00387 0.00292 0.00138
Ga4 0.00089 0.00006 0.00170
Ga5 -0.00149 -0.00209 0.00032
Ga6 0.00043 -0.00015 -0.00036
Ga7 0.00263 -0.00610 0.01196
Br1 0.00022 -0.00005 -0.00033
Br2 -0.00026 -0.00157 -0.00200
Br3 -0.00424 -0.00383 0.00277
Br4 0.00083 -0.00082 0.00105
Br5 0.00162 -0.00265 0.00092
Br6 0.00061 0.00036 -0.00056
Br7 0.00237 -0.00042 0.00034
Br8 0.00183 -0.00070 -0.00012
Br9 0.00194 0.00141 -0.00141
Br10 -0.00008 -0.00127 0.00088
Br11 0.00158 0.00227 -0.00074
Br12 0.00399 -0.00269 0.00398
Br13 -0.00084 -0.00097 0.00076
Br14 0.00069 0.00046 -0.00025
Br15 -0.00188 0.00162 -0.00052
Br16 0.00125 -0.00098 0.00044
Br17 0.00226 0.00019 0.00238
Br18 -0.00229 -0.00052 -0.00329
Br19 0.00123 -0.00372 -0.00147
Br20 0.00070 -0.00096 0.00018
Br21 0.00006 0.00085 0.00022
Br22 0.00071 -0.00033 -0.00014
Br23 -0.00057 0.00009 -0.00092
Br24 0.00045 0.00026 0.00071
Br25 -0.00032 -0.00128 -0.00086
Br26 -0.00157 -0.00111 -0.00477
Br27 0.00006 0.00012 0.00051
Br28 -0.00169 -0.00075 0.00061
Br29 -0.01311 0.03249 -0.01010
Br30 -0.00285 -0.00706 -0.00044

Br29 moved by -0.00155 -0.00653 0.01341
Li1 0.00012 -0.00100 -0.00140
Li2 0.00214 -0.00005 0.00244
Li3 0.00003 0.00120 -0.00145
Li4 -0.00017 0.00097 0.00019
Li5 -0.00004 -0.00070 -0.00009
Li6 0.00130 0.00049 -0.00103
Li7 0.00000 -0.00004 -0.00135
Na1 -0.00120 -0.00071 0.00148
Na2 0.00065 0.00061 -0.00063
Na3 -0.00235 0.00241 0.00261
Na4 -0.00041 0.00045 0.00052
Na5 -0.00095 -0.00051 -0.00070
Na6 -0.00003 0.00024 -0.00042
Na7 -0.00048 0.00042 0.00009
Na8 0.00040 0.00007 -0.00044
Cu1 0.00110 0.00037 -0.00019
Cu2 0.00044 0.00024 -0.00132
Cu3 -0.00019 0.00274 -0.00371
Cu4 0.00082 -0.00068 0.00167
Cu5 0.00027 -0.00043 0.00181
Cu6 -0.00154 -0.00293 0.00543
Cu7 -0.00090 -0.00023 0.00047
Cu8 -0.00067 0.00078 -0.00036
Ga1 0.00241 -0.00448 -0.00029
Ga2 0.00082 0.00051 0.00048
Ga3 -0.00305 0.00344 -0.00084
Ga4 0.00091 0.00060 -0.00130
Ga5 -0.00185 -0.00214 0.00323
Ga6 -0.00004 -0.00047 -0.00129
Ga7 0.00208 -0.00847 0.02676
Br1 0.00057 0.00030 0.00023
Br2 -0.00299 0.00418 0.00288
Br3 -0.00515 -0.00614 0.00724
Br4 0.00014 -0.00148 0.00139
Br5 0.00086 -0.00154 0.00152
Br6 0.00108 0.00015 -0.00014
Br7 0.00011 -0.00104 -0.00025
Br8 0.00033 -0.00055 -0.00045
Br9 0.00190 0.00177 -0.00175
Br10 -0.00027 -0.00111 0.00105
Br11 0.00455 0.00410 -0.00134
Br12 0.00484 -0.00354 0.00374
Br13 0.00033 -0.00100 0.00312
Br14 0.00110 0.00066 0.00068
Br15 -0.00212 0.00148 0.00071
Br16 0.00218 -0.00205 -0.00047
Br17 0.00458 -0.00046 0.00324
Br18 -0.00220 -0.00027 -0.00340
Br19 -0.00031 -0.00090 -0.00006
Br20 -0.00068 -0.00077 0.00058
Br21 0.00016 0.00054 -0.00010
Br22 0.00088 -0.00044 0.00132
Br23 -0.00103 0.00044 -0.00010
Br24 0.00043 0.00013 0.00128
Br25 -0.00118 -0.00318 -0.00032
Br26 -0.00093 0.00089 0.00453
Br27 0.00016 0.00023 0.00062
Br28 -0.00045 -0.00020 0.00033
Br29 -0.00458 0.02112 -0.05541
Br30 -0.00194 -0.00399 -0.00117

Br29 moved by 0.00155 0.00653 -0.01341
Li1 -0.00078 0.00057 0.00020
Li2 -0.00003 0.00192 -0.00120
Li3 0.00003 -0.00115 -0.00013
Li4 0.00042 0.00219 -0.00038
Li5 0.00138 -0.00056 -0.00076
Li6 0.00077 0.00148 0.00084
Li7 0.00026 -0.00077 0.00200
Na1 0.00137 0.00151 -0.00049
Na2 -0.00012 -0.00063 0.00106
Na3 0.00174 -0.00210 -0.00285
Na4 0.00017 -0.00089 -0.00100
Na5 -0.00040 0.00069 0.00002
Na6 0.00034 0.00098 0.00031
Na7 0.00011 -0.00102 -0.00068
Na8 0.00035 0.00014 0.00099
Cu1 -0.00041 0.00032 0.00143
Cu2 -0.00005 -0.00062 0.00026
Cu3 0.00302 -0.00440 0.00496
Cu4 -0.00028 0.00012 -0.00034
Cu5 0.00022 0.00029 0.00105
Cu6 -0.00123 0.00367 -0.00685
Cu7 -0.00021 0.00018 0.00064
Cu8 -0.00052 0.00070 0.00012
Ga1 -0.00296 0.00412 -0.00360
Ga2 -0.00117 -0.00129 -0.00172
Ga3 -0.00427 0.00272 0.00479
Ga4 0.00064 -0.00103 0.00816
Ga5 0.00142 0.00382 -0.00504
Ga6 0.00058 0.00009 0.00058
Ga7 -0.00260 0.01034 -0.02810
Br1 -0.00030 0.00031 -0.00129
Br2 0.00147 -0.00424 -0.00171
Br3 -0.00227 0.00033 -0.00693
Br4 0.00227 0.00095 0.00031
Br5 0.00365 -0.00592 0.00003
Br6 0.00022 0.00090 -0.00117
Br7 0.00237 0.00049 0.00108
Br8 0.00093 -0.00329 0.00123
Br9 0.00142 0.00175 -0.00054
Br10 0.00000 -0.00109 0.00030
Br11 -0.00149 -0.00128 0.00119
Br12 -0.00299 0.00491 -0.00240
Br13 -0.00315 -0.00159 -0.00452
Br14 0.00065 0.00021 -0.00082
Br15 -0.00113 0.00189 -0.00308
Br16 -0.00113 0.00126 -0.00016
Br17 -0.00444 0.00172 -0.00319
Br18 -0.00219 -0.00082 -0.00272
Br19 -0.00026 0.00001 0.00023
Br20 0.00127 -0.00175 0.00005
Br21 -0.00016 0.00136 0.00051
Br22 0.00030 0.00030 -0.00293
Br23 -0.00060 -0.00024 -0.00142
Br24 0.00009 0.00037 -0.00081
Br25 0.00145 0.00214 -0.00139
Br26 -0.00107 -0.00228 -0.00467
Br27 -0.00009 0.00081 0.00058
Br28 -0.00045 -0.00037 0.00071
Br29 0.00749 -0.02276 0.05810
Br30 0.00033 0.00453 0.00107

Br30 moved by 0.01500 0.00002 0.00000
Li1 -0.00054 -0.00015 -0.00137
Li2 0.00134 0.00038 -0.00015
Li3 0.00229 -0.00016 0.00002
Li4 0.00076 0.00178 -0.00011
Li5 -0.00062 -0.00050 -0.00005
Li6 0.00129 0.00091 0.00050
Li7 -0.00008 -0.00008 -0.00054
Na1 0.00483 -0.00389 -0.00063
Na2 0.00014 0.00007 0.00090
Na3 0.00658 0.00384 -0.00197
Na4 0.00401 -0.00543 -0.00334
Na5 -0.00090 -0.00021 0.00009
Na6 0.00012 0.00077 -0.00022
Na7 -0.00247 0.00017 -0.00043
Na8 0.00041 0.00002 0.00037
Cu1 0.00037 0.00048 0.00068
Cu2 0.00026 -0.00008 -0.00055
Cu3 0.00127 -0.00082 0.00067
Cu4 0.00023 -0.00017 0.00016
Cu5 -0.00177 -0.00111 0.00179
Cu6 -0.00149 -0.00025 -0.00050
Cu7 0.00027 -0.00007 0.00064
Cu8 -0.00005 0.00088 -0.00038
Ga1 -0.00272 -0.00044 -0.00063
Ga2 0.00671 0.00310 -0.00152
Ga3 -0.00381 0.00288 0.00172
Ga4 0.00084 -0.00025 0.00338
Ga5 -0.00004 0.00009 -0.00080
Ga6 -0.00025 0.00004 -0.00071
Ga7 0.00045 -0.00043 0.00094
Br1 0.00059 0.00025 -0.00057
Br2 -0.00037 -0.00023 0.00050
Br3 -0.00430 -0.00338 -0.00103
Br4 0.00116 -0.00020 0.00091
Br5 0.00264 -0.00376 0.00094
Br6 0.00103 0.00061 -0.00058
Br7 0.00083 -0.00049 0.00051
Br8 0.00082 -0.00144 0.00033
Br9 0.00614 0.00203 -0.00335
Br10 -0.00008 0.00030 -0.00122
Br11 0.00161 0.00186 -0.00013
Br12 0.00554 0.00318 0.00434
Br13 -0.00142 -0.00118 -0.00086
Br14 0.00079 0.00054 -0.00011
Br15 -0.00200 0.00179 -0.00068
Br16 0.00060 -0.00057 -0.00038
Br17 -0.00010 0.00064 0.00009
Br18 0.00366 -0.00144 0.00128
Br19 0.00255 -0.00595 0.00276
Br20 0.00043 -0.00148 0.00007
Br21 0.00292 -0.00061 -0.00112
Br22 0.00050 -0.00012 -0.00030
Br23 -0.00106 -0.00003 -0.00071
Br24 0.00060 0.00026 0.00044
Br25 0.00091 0.00120 0.00160
Br26 -0.00135 0.00052 -0.00098
Br27 -0.00043 0.00028 0.00018
Br28 0.00369 0.00266 -0.00025
Br29 0.00071 0.00143 0.00000
Br30 -0.04410 0.00198 0.00026

Br30 moved by -0.01500 -0.00002 0.00000
Li1 -0.00012 -0.00029 0.00017
Li2 0.00051 0.00159 0.00073
Li3 -0.00225 0.00020 -0.00161
Li4 -0.00052 0.00137 -0.00008
Li5 0.00196 -0.00077 -0.00079
Li6 0.00079 0.00105 -0.00070
Li7 0.00033 -0.00073 0.00119
Na1 -0.00471 0.00501 0.00168
Na2 0.00035 -0.00010 -0.00048
Na3 -0.00671 -0.00314 0.00153
Na4 -0.00417 0.00475 0.00273
Na5 -0.00044 0.00038 -0.00079
Na6 0.00018 0.00045 0.00012
Na7 0.00211 -0.00077 -0.00017
Na8 0.00034 0.00019 0.00017
Cu1 0.00031 0.00022 0.00055
Cu2 0.00013 -0.00031 -0.00051
Cu3 0.00153 -0.00075 0.00051
Cu4 0.00032 -0.00040 0.00119
Cu5 0.00225 0.00096 0.00108
Cu6 -0.00133 0.00093 -0.00080
Cu7 -0.00138 0.00003 0.00047
Cu8 -0.00114 0.00059 0.00014
Ga1 0.00223 0.00003 -0.00331
Ga2 -0.00757 -0.00422 0.00024
Ga3 -0.00349 0.00327 0.00221
Ga4 0.00074 -0.00015 0.00352
Ga5 -0.00048 0.00151 -0.00097
Ga6 0.00080 -0.00040 0.00001
Ga7 -0.00053 0.00149 0.00024
Br1 -0.00032 0.00037 -0.00048
Br2 -0.00115 0.00013 0.00068
Br3 -0.00307 -0.00235 0.00115
Br4 0.00125 -0.00033 0.00080
Br5 0.00186 -0.00368 0.00061
Br6 0.00027 0.00042 -0.00074
Br7 0.00164 -0.00006 0.00031
Br8 0.00046 -0.00238 0.00043
Br9 -0.00274 0.00149 0.00101
Br10 -0.00018 -0.00249 0.00259
Br11 0.00149 0.00098 0.00001
Br12 -0.00368 -0.00171 -0.00294
Br13 -0.00137 -0.00140 -0.00048
Br14 0.00096 0.00034 -0.00002
Br15 -0.00126 0.00156 -0.00170
Br16 0.00046 -0.00023 -0.00028
Br17 0.00031 0.00064 -0.00003
Br18 -0.00821 0.00037 -0.00753
Br19 -0.00313 0.00503 -0.00253
Br20 0.00017 -0.00103 0.00056
Br21 -0.00300 0.00252 0.00155
Br22 0.00067 -0.00002 -0.00134
Br23 -0.00057 0.00023 -0.00079
Br24 -0.00008 0.00023 0.00004
Br25 -0.00066 -0.00231 -0.00335
Br26 -0.00064 -0.00186 0.00094
Br27 0.00050 0.00076 0.00104
Br28 -0.00462 -0.00325 0.00130
Br29 0.00185 -0.00248 0.00078
Br30 0.04275 -0.00146 0.00004

Br30 moved by -0.00520 0.01407 0.00008
Li1 -0.00017 -0.00026 0.00045
Li2 0.00054 0.00067 -0.00021
Li3 -0.00143 0.00314 -0.00533
Li4 -0.00026 0.00079 0.00012
Li5 0.00060 -0.00076 -0.00049
Li6 0.00113 0.00100 0.00051
Li7 0.00007 -0.00021 0.00021
Na1 -0.00443 0.00674 0.00171
Na2 0.00048 0.00042 0.00013
Na3 0.00144 0.00237 -0.00061
Na4 -0.00837 0.01219 0.00640
Na5 -0.00075 -0.00017 -0.00017
Na6 0.00021 0.00054 0.00015
Na7 0.00044 0.00036 -0.00005
Na8 0.00029 0.00005 0.00007
Cu1 0.00032 0.00007 0.00061
Cu2 0.00021 -0.00035 -0.00067
Cu3 0.00186 -0.00085 0.00052
Cu4 0.00033 -0.00049 0.00042
Cu5 0.00149 0.00043 0.00124
Cu6 -0.00144 0.00024 -0.00081
Cu7 -0.00064 0.00041 0.00086
Cu8 -0.00073 0.00057 -0.00030
Ga1 0.00056 -0.00279 -0.00273
Ga2 0.00217 0.00428 -0.00063
Ga3 -0.00397 0.00281 0.00229
Ga4 -0.00001 -0.00041 0.00179
Ga5 -0.00126 -0.00006 -0.00087
Ga6 0.00045 0.00000 -0.00041
Ga7 0.00022 -0.00071 0.00190
Br1 -0.00002 0.00005 -0.00073
Br2 -0.00112 0.00072 0.00037
Br3 -0.00355 -0.00184 0.00541
Br4 0.00137 -0.00009 0.00084
Br5 0.00211 -0.00375 0.00058
Br6 0.00035 0.00064 -0.00058
Br7 0.00213 0.00067 0.00049
Br8 0.00072 -0.00176 0.00038
Br9 -0.00009 0.00100 -0.00018
Br10 0.00105 -0.00017 -0.00094
Br11 0.00173 0.00168 0.00008
Br12 0.00141 0.00024 0.00101
Br13 -0.00155 -0.00131 -0.00088
Br14 0.00093 0.00044 -0.00030
Br15 -0.00136 0.00168 -0.00107
Br16 0.00027 -0.00010 -0.00003
Br17 0.00004 0.00100 0.00005
Br18 -0.00682 -0.00115 -0.00556
Br19 -0.00486 0.00585 -0.00359
Br20 0.00019 -0.00083 0.00041
Br21 -0.00140 -0.00082 -0.00022
Br22 0.00060 -0.00024 -0.00122
Br23 -0.00073 0.00037 -0.00100
Br24 0.00025 0.00031 0.00036
Br25 0.00047 0.00012 -0.00015
Br26 -0.00061 0.00047 -0.00165
Br27 0.00027 0.00070 0.00214
Br28 0.00039 0.00074 0.00039
Br29 0.00258 0.00656 -0.00011
Br30 0.01586 -0.04121 -0.00054

Br30 moved by 0.00520 -0.01407 -0.00008
Li1 -0.00050 -0.00018 -0.00166
Li2 0.00130 0.00131 0.00078
Li3 0.00148 -0.00304 0.00379
Li4 0.00051 0.00236 -0.00032
Li5 0.00075 -0.00049 -0.00036
Li6 0.00095 0.00097 -0.00071
Li7 0.00019 -0.00060 0.00045
Na1 0.00427 -0.00538 -0.00060
Na2 0.00003 -0.00044 0.00030
Na3 -0.00203 -0.00208 0.00034
Na4 0.00866 -0.01337 -0.00740
Na5 -0.00059 0.00034 -0.00052
Na6 0.00010 0.00068 -0.00025
Na7 -0.00081 -0.00097 -0.00054
Na8 0.00046 0.00016 0.00047
Cu1 0.00036 0.00063 0.00062
Cu2 0.00019 -0.00004 -0.00039
Cu3 0.00094 -0.00073 0.00066
Cu4 0.00021 -0.00008 0.00092
Cu5 -0.00100 -0.00057 0.00162
Cu6 -0.00138 0.00043 -0.00049
Cu7 -0.00047 -0.00046 0.00026
Cu8 -0.00045 0.00091 0.00006
Ga1 -0.00109 0.00235 -0.00121
Ga2 -0.00253 -0.00503 -0.00061
Ga3 -0.00335 0.00334 0.00165
Ga4 0.00156 0.00000 0.00509
Ga5 0.00074 0.00166 -0.00090
Ga6 0.00010 -0.00036 -0.00030
Ga7 -0.00029 0.00175 -0.00069
Br1 0.00028 0.00056 -0.00033
Br2 -0.00039 -0.00083 0.00080
Br3 -0.00382 -0.00389 -0.00519
Br4 0.00104 -0.00044 0.00087
Br5 0.00239 -0.00370 0.00097
Br6 0.00095 0.00040 -0.00073
Br7 0.00032 -0.00124 0.00034
Br8 0.00057 -0.00207 0.00039
Br9 0.00341 0.00252 -0.00212
Br10 -0.00134 -0.00201 0.00230
Br11 0.00137 0.00115 -0.00020
Br12 0.00036 0.00116 0.00030
Br13 -0.00124 -0.00127 -0.00047
Br14 0.00082 0.00043 0.00016
Br15 -0.00189 0.00168 -0.00131
Br16 0.00079 -0.00070 -0.00062
Br17 0.00017 0.00028 0.00001
Br18 0.00237 0.00004 -0.00060
Br19 0.00440 -0.00685 0.00389
Br20 0.00041 -0.00168 0.00022
Br21 0.00137 0.00271 0.00064
Br22 0.00058 0.00010 -0.00042
Br23 -0.00091 -0.00017 -0.00050
Br24 0.00027 0.00019 0.00011
Br25 -0.00021 -0.00120 -0.00155
Br26 -0.00136 -0.00179 0.00158
Br27 -0.00020 0.00035 -0.00094
Br28 -0.00126 -0.00128 0.00065
Br29 0.00004 -0.00739 0.00088
Br30 -0.01764 0.04190 0.00071

Br30 moved by -0.00155 -0.00653 0.01341
Li1 -0.00042 -0.00009 -0.00131
Li2 0.00081 0.00074 0.00062
Li3 0.00203 -0.00446 0.01579
Li4 0.00008 0.00234 -0.00004
Li5 0.00066 -0.00086 -0.00032
Li6 0.00082 0.00119 -0.00138
Li7 0.00006 -0.00059 0.00016
Na1 0.00028 -0.00055 0.00104
Na2 0.00075 -0.00029 -0.00023
Na3 -0.00485 -0.00283 0.00193
Na4 -0.00083 0.00019 0.00073
Na5 -0.00025 0.00052 -0.00055
Na6 0.00017 0.00080 -0.00032
Na7 -0.00017 -0.00058 0.00013
Na8 0.00040 0.00019 -0.00017
Cu1 0.00040 0.00040 0.00054
Cu2 0.00045 -0.00065 -0.00080
Cu3 0.00152 -0.00081 0.00039
Cu4 0.00029 -0.00023 0.00099
Cu5 -0.00055 0.00017 0.00093
Cu6 -0.00133 0.00043 -0.00064
Cu7 -0.00103 0.00000 0.00018
Cu8 -0.00102 0.00032 0.00001
Ga1 -0.00069 0.00154 -0.00129
Ga2 -0.00241 -0.00288 0.00200
Ga3 -0.00340 0.00364 0.00133
Ga4 0.00023 -0.00045 0.00188
Ga5 -0.00003 0.00140 -0.00069
Ga6 -0.00001 -0.00099 -0.00085
Ga7 -0.00053 0.00249 0.00060
Br1 0.00011 0.00038 -0.00023
Br2 -0.00057 -0.00051 0.00064
Br3 -0.00381 -0.00063 0.00517
Br4 0.00113 -0.00020 0.00097
Br5 0.00251 -0.00405 0.00115
Br6 0.00096 0.00096 -0.00020
Br7 0.00109 -0.00049 0.00014
Br8 0.00059 -0.00222 0.00020
Br9 0.00005 0.00200 -0.00069
Br10 -0.00279 -0.00462 0.00389
Br11 0.00144 0.00120 -0.00028
Br12 0.00201 0.00168 0.00069
Br13 -0.00134 -0.00145 -0.00021
Br14 0.00086 0.00018 0.00052
Br15 -0.00153 0.00207 -0.00081
Br16 0.00037 -0.00030 -0.00034
Br17 0.00006 0.00037 -0.00008
Br18 0.00321 -0.00023 -0.00057
Br19 0.00334 -0.00513 0.00163
Br20 0.00025 -0.00131 0.00027
Br21 -0.00081 0.00135 0.00026
Br22 0.00086 -0.00015 0.00023
Br23 -0.00081 -0.00014 -0.00037
Br24 0.00020 0.00046 0.00070
Br25 -0.00010 -0.00112 -0.00179
Br26 -0.00158 -0.00403 0.00294
Br27 0.00026 0.00190 0.00304
Br28 -0.00120 -0.00101 0.00049
Br29 0.00095 -0.00383 -0.00018
Br30 0.00282 0.01881 -0.03792

Br30 moved by 0.00155 0.00653 -0.01341
Li1 -0.00024 -0.00035 0.00011
Li2 0.00103 0.00123 -0.00004
Li3 -0.00171 0.00426 -0.01614
Li4 0.00016 0.00082 -0.00015
Li5 0.00068 -0.00039 -0.00053
Li6 0.00125 0.00077 0.00119
Li7 0.00020 -0.00023 0.00050
Na1 0.00002 0.00137 -0.00003
Na2 -0.00023 0.00026 0.00066
Na3 0.00446 0.00326 -0.00220
Na4 0.00055 -0.00057 -0.00115
Na5 -0.00109 -0.00034 -0.00013
Na6 0.00013 0.00042 0.00022
Na7 -0.00021 -0.00002 -0.00072
Na8 0.00035 0.00002 0.00071
Cu1 0.00028 0.00031 0.00069
Cu2 -0.00006 0.00028 -0.00025
Cu3 0.00128 -0.00076 0.00079
Cu4 0.00025 -0.00033 0.00035
Cu5 0.00104 -0.00031 0.00193
Cu6 -0.00149 0.00024 -0.00066
Cu7 -0.00007 -0.00005 0.00093
Cu8 -0.00016 0.00116 -0.00026
Ga1 0.00016 -0.00198 -0.00264
Ga2 0.00205 0.00210 -0.00325
Ga3 -0.00392 0.00250 0.00261
Ga4 0.00133 0.00004 0.00500
Ga5 -0.00050 0.00020 -0.00109
Ga6 0.00056 0.00063 0.00013
Ga7 0.00046 -0.00146 0.00058
Br1 0.00015 0.00024 -0.00083
Br2 -0.00095 0.00041 0.00053
Br3 -0.00357 -0.00505 -0.00493
Br4 0.00128 -0.00033 0.00074
Br5 0.00199 -0.00340 0.00040
Br6 0.00034 0.00008 -0.00111
Br7 0.00137 -0.00006 0.00069
Br8 0.00070 -0.00161 0.00057
Br9 0.00328 0.00151 -0.00160
Br10 0.00244 0.00232 -0.00243
Br11 0.00167 0.00164 0.00016
Br12 -0.00023 -0.00026 0.00063
Br13 -0.00146 -0.00112 -0.00114
Br14 0.00089 0.00069 -0.00066
Br15 -0.00173 0.00129 -0.00157
Br16 0.00070 -0.00050 -0.00031
Br17 0.00014 0.00091 0.00015
Br18 -0.00770 -0.00085 -0.00558
Br19 -0.00385 0.00419 -0.00142
Br20 0.00035 -0.00120 0.00036
Br21 0.00081 0.00054 0.00015
Br22 0.00032 0.00001 -0.00186
Br23 -0.00082 0.00034 -0.00114
Br24 0.00032 0.00004 -0.00023
Br25 0.00036 0.00004 0.00008
Br26 -0.00037 0.00281 -0.00311
Br27 -0.00019 -0.00090 -0.00189
Br28 0.00034 0.00047 0.00055
Br29 0.00163 0.00284 0.00097
Br30 -0.00481 -0.01814 0.03655
```

### The stretched cell

Its vectors, as rows in Å, are:

```
10.6417   0.0165   0.0112
-4.3542  11.7750   0.0735
-1.3513  -5.7185  11.7056
```

It returned this stress in GPa, positive in tension:

```
 0.2599  -0.0014   0.0005
-0.0014   0.2597   0.0012
 0.0005   0.0012   0.2609
```

So its pressure is -0.2605 GPa from the relaxed cell's 0.0003, at a volume +1.20% from it. The largest force left on an atom is 5.2 meV/Å. Its displaced cells returned these forces in eV/Å, with the shifts in Å:

```
at rest
Li1 -0.00028 -0.00021 -0.00057
Li2 -0.00093 -0.00040 0.00070
Li3 0.00020 0.00015 -0.00078
Li4 0.00008 0.00142 -0.00001
Li5 0.00064 -0.00057 -0.00038
Li6 0.00123 0.00112 -0.00012
Li7 0.00005 -0.00026 0.00037
Na1 0.00033 0.00023 0.00031
Na2 0.00025 -0.00003 0.00022
Na3 -0.00030 0.00019 -0.00018
Na4 -0.00014 -0.00022 -0.00020
Na5 -0.00054 0.00019 -0.00033
Na6 0.00018 0.00061 -0.00004
Na7 -0.00011 -0.00024 -0.00028
Na8 0.00023 0.00004 0.00025
Cu1 0.00034 0.00035 0.00066
Cu2 0.00021 -0.00017 -0.00049
Cu3 0.00128 -0.00082 0.00059
Cu4 0.00025 -0.00030 0.00064
Cu5 0.00000 0.00010 0.00154
Cu6 -0.00148 0.00028 -0.00063
Cu7 -0.00057 0.00003 0.00050
Cu8 -0.00058 0.00071 -0.00026
Ga1 -0.00027 -0.00023 -0.00196
Ga2 -0.00020 -0.00050 -0.00056
Ga3 -0.00369 0.00301 0.00200
Ga4 0.00086 -0.00018 0.00349
Ga5 -0.00016 0.00083 -0.00083
Ga6 0.00055 0.00003 -0.00057
Ga7 0.00002 0.00061 0.00056
Br1 0.00017 0.00029 -0.00047
Br2 -0.00068 -0.00019 0.00064
Br3 -0.00251 -0.00176 -0.00034
Br4 0.00118 -0.00013 0.00081
Br5 0.00216 -0.00381 0.00071
Br6 0.00060 0.00061 -0.00063
Br7 0.00111 -0.00021 0.00044
Br8 0.00066 -0.00184 0.00040
Br9 0.00161 0.00158 -0.00121
Br10 -0.00017 -0.00105 0.00066
Br11 0.00199 0.00183 -0.00014
Br12 0.00074 0.00060 0.00060
Br13 -0.00140 -0.00119 -0.00062
Br14 0.00064 0.00029 0.00003
Br15 -0.00119 0.00150 -0.00096
Br16 0.00054 -0.00036 -0.00036
Br17 0.00001 0.00064 0.00007
Br18 -0.00199 -0.00074 -0.00293
Br19 -0.00028 -0.00046 0.00008
Br20 0.00042 -0.00130 0.00028
Br21 0.00002 0.00096 0.00019
Br22 0.00040 -0.00016 -0.00086
Br23 -0.00077 0.00003 -0.00067
Br24 0.00029 0.00024 0.00017
Br25 0.00007 -0.00028 -0.00074
Br26 -0.00098 -0.00069 -0.00010
Br27 0.00011 0.00046 0.00062
Br28 -0.00038 -0.00024 0.00047
Br29 0.00131 -0.00040 0.00030
Br30 -0.00076 0.00025 -0.00008

Li1 moved by 0.01500 0.00002 0.00002
Li1 -0.01642 -0.00148 -0.00071
Li2 -0.00055 -0.00079 0.00068
Li3 0.00070 -0.00058 0.00000
Li4 0.00099 0.00160 0.00224
Li5 0.00069 -0.00026 -0.00041
Li6 0.00370 0.00004 -0.00073
Li7 -0.00228 0.00132 0.00113
Na1 0.00037 0.00034 0.00038
Na2 0.00205 0.00092 0.00004
Na3 -0.00039 0.00014 -0.00023
Na4 -0.00006 -0.00024 0.00020
Na5 0.00180 -0.00098 -0.00127
Na6 0.00109 0.00057 0.00175
Na7 -0.00102 0.00004 -0.00203
Na8 0.00146 0.00126 0.00004
Cu1 -0.00231 0.00168 0.00187
Cu2 0.00021 -0.00001 -0.00031
Cu3 0.00142 -0.00060 0.00068
Cu4 -0.00005 -0.00042 0.00038
Cu5 0.00031 -0.00032 0.00182
Cu6 -0.00145 0.00015 -0.00066
Cu7 -0.00038 0.00001 0.00063
Cu8 -0.00057 0.00096 -0.00022
Ga1 -0.00196 0.00116 -0.00384
Ga2 0.00020 -0.00066 -0.00055
Ga3 -0.00508 0.00390 -0.00053
Ga4 0.00134 -0.00112 0.00348
Ga5 -0.00020 0.00097 -0.00071
Ga6 0.00038 -0.00062 -0.00055
Ga7 0.00017 0.00047 0.00022
Br1 0.00458 0.00112 -0.00072
Br2 0.00125 0.00089 0.00280
Br3 -0.00266 -0.00152 -0.00044
Br4 0.00171 -0.00041 0.00061
Br5 0.00325 -0.00429 -0.00001
Br6 0.00118 0.00070 -0.00063
Br7 0.00119 -0.00024 0.00028
Br8 0.00071 -0.00205 0.00032
Br9 0.00193 0.00186 -0.00146
Br10 -0.00156 -0.00048 0.00031
Br11 0.00155 0.00166 -0.00031
Br12 0.00120 0.00037 0.00069
Br13 -0.00229 -0.00131 -0.00096
Br14 -0.00078 0.00080 -0.00005
Br15 -0.00127 0.00179 -0.00098
Br16 0.00054 -0.00040 -0.00012
Br17 -0.00004 0.00060 0.00007
Br18 -0.00201 -0.00067 -0.00290
Br19 0.00223 -0.00092 0.00037
Br20 0.00085 -0.00196 -0.00033
Br21 -0.00049 0.00054 0.00076
Br22 0.00412 -0.00202 0.00018
Br23 0.00148 -0.00016 -0.00198
Br24 0.00030 -0.00080 -0.00007
Br25 0.00010 -0.00021 -0.00074
Br26 -0.00105 -0.00051 0.00012
Br27 0.00001 0.00027 0.00068
Br28 -0.00014 0.00010 0.00109
Br29 0.00131 -0.00038 0.00077
Br30 -0.00099 0.00035 -0.00017

Li1 moved by -0.01500 -0.00002 -0.00002
Li1 0.01568 0.00080 -0.00041
Li2 -0.00130 -0.00001 0.00071
Li3 -0.00030 0.00088 -0.00156
Li4 -0.00083 0.00123 -0.00228
Li5 0.00058 -0.00087 -0.00036
Li6 -0.00125 0.00220 0.00050
Li7 0.00236 -0.00183 -0.00039
Na1 0.00028 0.00011 0.00024
Na2 -0.00154 -0.00098 0.00040
Na3 -0.00021 0.00024 -0.00013
Na4 -0.00022 -0.00021 -0.00060
Na5 -0.00286 0.00134 0.00059
Na6 -0.00073 0.00065 -0.00181
Na7 0.00080 -0.00052 0.00146
Na8 -0.00102 -0.00119 0.00046
Cu1 0.00300 -0.00098 -0.00057
Cu2 0.00021 -0.00033 -0.00066
Cu3 0.00113 -0.00104 0.00050
Cu4 0.00054 -0.00018 0.00091
Cu5 -0.00031 0.00054 0.00126
Cu6 -0.00151 0.00042 -0.00060
Cu7 -0.00076 0.00006 0.00038
Cu8 -0.00060 0.00046 -0.00031
Ga1 0.00142 -0.00162 -0.00007
Ga2 -0.00059 -0.00033 -0.00057
Ga3 -0.00229 0.00210 0.00453
Ga4 0.00038 0.00075 0.00350
Ga5 -0.00012 0.00069 -0.00094
Ga6 0.00072 0.00069 -0.00058
Ga7 -0.00012 0.00076 0.00090
Br1 -0.00385 -0.00027 -0.00026
Br2 -0.00257 -0.00131 -0.00154
Br3 -0.00236 -0.00199 -0.00023
Br4 0.00065 0.00014 0.00100
Br5 0.00107 -0.00333 0.00140
Br6 0.00002 0.00053 -0.00064
Br7 0.00102 -0.00019 0.00060
Br8 0.00061 -0.00162 0.00048
Br9 0.00130 0.00130 -0.00095
Br10 0.00123 -0.00162 0.00102
Br11 0.00244 0.00200 0.00002
Br12 0.00029 0.00083 0.00051
Br13 -0.00051 -0.00107 -0.00029
Br14 0.00206 -0.00022 0.00010
Br15 -0.00110 0.00121 -0.00094
Br16 0.00055 -0.00032 -0.00060
Br17 0.00006 0.00069 0.00006
Br18 -0.00197 -0.00081 -0.00296
Br19 -0.00278 0.00000 -0.00022
Br20 -0.00001 -0.00063 0.00090
Br21 0.00054 0.00138 -0.00038
Br22 -0.00338 0.00183 -0.00185
Br23 -0.00335 -0.00002 0.00069
Br24 0.00027 0.00128 0.00042
Br25 0.00005 -0.00034 -0.00075
Br26 -0.00091 -0.00088 -0.00034
Br27 0.00021 0.00065 0.00055
Br28 -0.00062 -0.00058 -0.00015
Br29 0.00131 -0.00042 -0.00017
Br30 -0.00054 0.00015 0.00000

Li1 moved by -0.00520 0.01407 0.00009
Li1 0.00440 -0.01401 -0.00131
Li2 -0.00173 0.00103 0.00080
Li3 -0.00079 0.00077 -0.00235
Li4 0.00016 0.00048 0.00077
Li5 0.00101 -0.00009 -0.00039
Li6 0.00053 -0.00062 -0.00011
Li7 0.00167 0.00161 0.00028
Na1 0.00027 0.00054 0.00033
Na2 0.00038 0.00042 0.00010
Na3 -0.00036 0.00031 -0.00036
Na4 -0.00017 -0.00019 -0.00062
Na5 -0.00184 -0.00112 -0.00018
Na6 0.00001 -0.00001 0.00025
Na7 0.00038 -0.00015 -0.00105
Na8 0.00056 0.00062 0.00011
Cu1 0.00181 0.00210 0.00035
Cu2 0.00041 0.00009 -0.00050
Cu3 0.00141 -0.00072 0.00078
Cu4 0.00076 -0.00011 0.00124
Cu5 -0.00003 0.00029 0.00145
Cu6 -0.00154 0.00052 -0.00058
Cu7 -0.00066 0.00007 0.00027
Cu8 -0.00062 0.00098 -0.00023
Ga1 0.00128 -0.00289 0.00249
Ga2 -0.00038 -0.00056 -0.00077
Ga3 -0.00221 0.00152 0.00718
Ga4 -0.00058 0.00293 0.00382
Ga5 -0.00006 0.00058 -0.00021
Ga6 -0.00010 0.00065 -0.00121
Ga7 -0.00016 0.00015 0.00138
Br1 -0.00012 0.00271 -0.00044
Br2 -0.00176 -0.00026 -0.00341
Br3 -0.00219 -0.00253 -0.00010
Br4 0.00079 -0.00044 0.00046
Br5 0.00139 -0.00190 0.00116
Br6 0.00144 -0.00072 -0.00037
Br7 0.00088 -0.00007 0.00036
Br8 0.00046 -0.00166 0.00035
Br9 0.00144 0.00154 -0.00099
Br10 0.00003 -0.00040 0.00085
Br11 0.00223 0.00178 -0.00099
Br12 0.00062 -0.00010 0.00103
Br13 -0.00126 -0.00128 -0.00105
Br14 0.00053 0.00053 0.00035
Br15 -0.00108 0.00076 -0.00082
Br16 0.00058 -0.00044 -0.00097
Br17 0.00011 0.00072 -0.00021
Br18 -0.00189 -0.00075 -0.00275
Br19 -0.00141 0.00201 -0.00008
Br20 -0.00003 -0.00184 -0.00004
Br21 -0.00009 0.00077 0.00035
Br22 -0.00365 0.00534 -0.00296
Br23 -0.00057 0.00202 -0.00095
Br24 0.00014 -0.00010 0.00018
Br25 0.00009 -0.00051 -0.00074
Br26 -0.00088 -0.00050 -0.00019
Br27 0.00011 0.00028 0.00070
Br28 -0.00006 0.00038 0.00010
Br29 0.00136 -0.00049 -0.00068
Br30 -0.00061 0.00020 0.00008

Li1 moved by 0.00520 -0.01407 -0.00009
Li1 -0.00467 0.01314 0.00005
Li2 -0.00012 -0.00183 0.00059
Li3 0.00118 -0.00047 0.00077
Li4 0.00002 0.00235 -0.00078
Li5 0.00026 -0.00105 -0.00038
Li6 0.00193 0.00285 -0.00013
Li7 -0.00155 -0.00212 0.00046
Na1 0.00037 -0.00010 0.00030
Na2 0.00011 -0.00049 0.00034
Na3 -0.00024 0.00007 0.00000
Na4 -0.00011 -0.00025 0.00023
Na5 0.00077 0.00151 -0.00049
Na6 0.00034 0.00123 -0.00034
Na7 -0.00060 -0.00034 0.00050
Na8 -0.00010 -0.00054 0.00040
Cu1 -0.00116 -0.00140 0.00097
Cu2 0.00001 -0.00044 -0.00048
Cu3 0.00114 -0.00092 0.00040
Cu4 -0.00027 -0.00049 0.00004
Cu5 0.00003 -0.00008 0.00163
Cu6 -0.00141 0.00005 -0.00067
Cu7 -0.00048 -0.00001 0.00073
Cu8 -0.00054 0.00044 -0.00030
Ga1 -0.00183 0.00245 -0.00644
Ga2 -0.00002 -0.00043 -0.00034
Ga3 -0.00515 0.00447 -0.00314
Ga4 0.00230 -0.00329 0.00316
Ga5 -0.00026 0.00108 -0.00144
Ga6 0.00121 -0.00058 0.00009
Ga7 0.00021 0.00108 -0.00026
Br1 0.00044 -0.00213 -0.00050
Br2 0.00053 -0.00033 0.00463
Br3 -0.00282 -0.00099 -0.00057
Br4 0.00156 0.00017 0.00115
Br5 0.00293 -0.00572 0.00025
Br6 -0.00025 0.00194 -0.00090
Br7 0.00134 -0.00035 0.00051
Br8 0.00086 -0.00201 0.00045
Br9 0.00179 0.00163 -0.00142
Br10 -0.00036 -0.00168 0.00048
Br11 0.00175 0.00187 0.00070
Br12 0.00086 0.00130 0.00016
Br13 -0.00152 -0.00110 -0.00020
Br14 0.00076 0.00005 -0.00029
Br15 -0.00130 0.00225 -0.00111
Br16 0.00051 -0.00028 0.00025
Br17 -0.00010 0.00057 0.00034
Br18 -0.00209 -0.00074 -0.00312
Br19 0.00086 -0.00293 0.00023
Br20 0.00087 -0.00075 0.00059
Br21 0.00014 0.00116 0.00002
Br22 0.00406 -0.00504 0.00144
Br23 -0.00098 -0.00197 -0.00039
Br24 0.00043 0.00059 0.00016
Br25 0.00005 -0.00004 -0.00075
Br26 -0.00108 -0.00089 -0.00001
Br27 0.00011 0.00064 0.00053
Br28 -0.00070 -0.00087 0.00084
Br29 0.00126 -0.00031 0.00128
Br30 -0.00091 0.00030 -0.00025

Li1 moved by -0.00155 -0.00655 0.01341
Li1 0.00176 0.00575 -0.01235
Li2 -0.00095 -0.00048 0.00058
Li3 0.00152 -0.00145 -0.00139
Li4 0.00151 0.00318 -0.00142
Li5 0.00050 -0.00089 -0.00017
Li6 0.00041 0.00223 -0.00030
Li7 0.00050 -0.00152 -0.00032
Na1 0.00047 0.00005 0.00037
Na2 -0.00044 -0.00073 0.00030
Na3 -0.00057 -0.00001 0.00038
Na4 0.00004 -0.00056 0.00162
Na5 -0.00132 0.00114 -0.00045
Na6 0.00141 0.00160 -0.00080
Na7 -0.00145 -0.00168 0.00125
Na8 -0.00026 -0.00069 0.00038
Cu1 0.00130 -0.00049 -0.00014
Cu2 0.00037 -0.00025 -0.00061
Cu3 0.00108 -0.00089 0.00061
Cu4 0.00028 -0.00033 0.00080
Cu5 0.00093 -0.00253 0.00331
Cu6 -0.00180 0.00065 -0.00017
Cu7 -0.00056 -0.00010 0.00047
Cu8 -0.00059 0.00065 -0.00013
Ga1 -0.00234 0.00348 -0.00063
Ga2 0.00006 -0.00080 0.00014
Ga3 -0.00586 0.00672 0.00196
Ga4 0.00105 -0.00088 0.00320
Ga5 0.00016 0.00168 -0.00075
Ga6 0.00118 -0.00134 -0.00082
Ga7 -0.00029 0.00088 0.00100
Br1 -0.00085 -0.00088 0.00154
Br2 -0.00053 -0.00159 0.00227
Br3 -0.00243 -0.00162 0.00009
Br4 0.00102 -0.00037 0.00099
Br5 0.00230 -0.00507 0.00150
Br6 0.00034 0.00111 -0.00043
Br7 0.00031 -0.00095 0.00006
Br8 0.00089 -0.00233 -0.00025
Br9 0.00229 0.00250 -0.00246
Br10 -0.00037 -0.00146 0.00105
Br11 0.00221 0.00183 -0.00012
Br12 0.00072 0.00144 0.00057
Br13 -0.00100 -0.00111 -0.00021
Br14 0.00094 0.00003 0.00018
Br15 -0.00139 0.00189 -0.00047
Br16 0.00061 -0.00043 -0.00064
Br17 0.00020 0.00033 -0.00028
Br18 -0.00268 -0.00014 -0.00366
Br19 0.00106 -0.00335 0.00225
Br20 0.00017 -0.00113 0.00069
Br21 0.00020 0.00126 -0.00007
Br22 0.00048 -0.00126 0.00116
Br23 -0.00211 -0.00109 0.00150
Br24 0.00029 0.00078 0.00046
Br25 0.00000 -0.00002 -0.00106
Br26 -0.00079 -0.00100 -0.00036
Br27 0.00008 0.00061 0.00047
Br28 0.00025 -0.00064 0.00005
Br29 0.00149 -0.00052 -0.00021
Br30 -0.00149 0.00099 -0.00056

Li1 moved by 0.00155 0.00655 -0.01341
Li1 -0.00226 -0.00623 0.01143
Li2 -0.00091 -0.00032 0.00081
Li3 -0.00114 0.00176 -0.00016
Li4 -0.00135 -0.00036 0.00141
Li5 0.00078 -0.00024 -0.00059
Li6 0.00206 0.00001 0.00005
Li7 -0.00041 0.00099 0.00107
Na1 0.00018 0.00040 0.00025
Na2 0.00093 0.00066 0.00014
Na3 -0.00003 0.00039 -0.00074
Na4 -0.00031 0.00011 -0.00203
Na5 0.00024 -0.00077 -0.00020
Na6 -0.00105 -0.00038 0.00071
Na7 0.00125 0.00121 -0.00182
Na8 0.00072 0.00077 0.00012
Cu1 -0.00062 0.00121 0.00145
Cu2 0.00005 -0.00010 -0.00036
Cu3 0.00147 -0.00076 0.00056
Cu4 0.00021 -0.00026 0.00049
Cu5 -0.00091 0.00272 -0.00021
Cu6 -0.00116 -0.00007 -0.00109
Cu7 -0.00058 0.00016 0.00052
Cu8 -0.00058 0.00077 -0.00039
Ga1 0.00183 -0.00398 -0.00328
Ga2 -0.00046 -0.00019 -0.00125
Ga3 -0.00154 -0.00068 0.00203
Ga4 0.00068 0.00051 0.00378
Ga5 -0.00049 -0.00001 -0.00089
Ga6 -0.00007 0.00139 -0.00033
Ga7 0.00033 0.00034 0.00012
Br1 0.00124 0.00150 -0.00248
Br2 -0.00084 0.00121 -0.00101
Br3 -0.00258 -0.00189 -0.00076
Br4 0.00133 0.00010 0.00062
Br5 0.00207 -0.00259 0.00024
Br6 0.00086 0.00011 -0.00083
Br7 0.00192 0.00053 0.00082
Br8 0.00043 -0.00135 0.00104
Br9 0.00093 0.00067 0.00005
Br10 0.00004 -0.00063 0.00027
Br11 0.00178 0.00182 -0.00017
Br12 0.00076 -0.00025 0.00062
Br13 -0.00180 -0.00127 -0.00103
Br14 0.00035 0.00055 -0.00011
Br15 -0.00099 0.00112 -0.00145
Br16 0.00048 -0.00028 -0.00008
Br17 -0.00018 0.00096 0.00041
Br18 -0.00131 -0.00134 -0.00221
Br19 -0.00178 0.00255 -0.00260
Br20 0.00066 -0.00147 -0.00014
Br21 -0.00016 0.00066 0.00044
Br22 0.00034 0.00089 -0.00287
Br23 0.00049 0.00109 -0.00285
Br24 0.00028 -0.00029 -0.00011
Br25 0.00014 -0.00053 -0.00044
Br26 -0.00117 -0.00039 0.00015
Br27 0.00015 0.00031 0.00077
Br28 -0.00101 0.00016 0.00088
Br29 0.00113 -0.00028 0.00080
Br30 -0.00003 -0.00050 0.00040

Li2 moved by 0.01500 0.00002 0.00002
Li1 0.00010 -0.00093 -0.00090
Li2 -0.01207 0.00413 -0.00371
Li3 -0.00117 0.00084 -0.00028
Li4 0.00130 0.00199 0.00011
Li5 0.00350 -0.00104 -0.00111
Li6 0.00127 0.00125 0.00001
Li7 0.00041 -0.00094 0.00185
Na1 0.00137 0.00057 0.00122
Na2 0.00143 0.00047 0.00022
Na3 -0.00129 0.00050 -0.00130
Na4 -0.00015 -0.00025 -0.00023
Na5 -0.00166 0.00087 0.00009
Na6 0.00030 0.00070 0.00004
Na7 0.00059 -0.00127 -0.00064
Na8 0.00114 0.00041 0.00168
Cu1 0.00137 0.00034 0.00050
Cu2 0.00024 -0.00014 -0.00015
Cu3 0.00154 -0.00093 0.00078
Cu4 0.00063 -0.00027 0.00072
Cu5 0.00010 0.00025 0.00148
Cu6 -0.00186 0.00068 -0.00130
Cu7 -0.00044 0.00008 0.00061
Cu8 -0.00060 0.00078 -0.00036
Ga1 0.00011 -0.00163 -0.00027
Ga2 -0.00010 -0.00051 -0.00063
Ga3 -0.00372 0.00293 0.00196
Ga4 -0.00125 -0.00104 -0.00049
Ga5 -0.00050 0.00125 -0.00501
Ga6 -0.00026 0.00029 -0.00071
Ga7 0.00068 -0.00044 0.00352
Br1 0.00001 0.00094 -0.00068
Br2 -0.00178 0.00187 -0.00008
Br3 -0.00317 -0.00418 0.00268
Br4 0.00130 -0.00003 0.00072
Br5 0.00229 -0.00400 0.00087
Br6 0.00083 0.00076 -0.00020
Br7 0.00060 -0.00045 0.00091
Br8 0.00058 -0.00212 0.00117
Br9 0.00154 0.00170 -0.00083
Br10 -0.00042 -0.00206 0.00042
Br11 0.00452 0.00197 0.00259
Br12 0.00497 -0.00340 -0.00070
Br13 -0.00153 -0.00133 -0.00060
Br14 0.00064 0.00010 -0.00034
Br15 0.00173 0.00155 0.00038
Br16 0.00028 -0.00024 -0.00043
Br17 -0.00017 0.00070 -0.00008
Br18 -0.00208 -0.00077 -0.00297
Br19 -0.00048 0.00054 0.00004
Br20 -0.00083 -0.00119 0.00018
Br21 -0.00083 0.00105 0.00014
Br22 0.00083 -0.00016 -0.00063
Br23 -0.00135 0.00004 -0.00077
Br24 -0.00037 0.00047 -0.00050
Br25 0.00047 -0.00007 -0.00064
Br26 -0.00096 -0.00088 -0.00059
Br27 0.00013 0.00045 0.00057
Br28 0.00022 -0.00003 0.00039
Br29 0.00285 0.00011 0.00148
Br30 -0.00041 -0.00003 -0.00025

Li2 moved by -0.01500 -0.00002 -0.00002
Li1 -0.00065 0.00050 -0.00023
Li2 0.00993 -0.00489 0.00540
Li3 0.00157 -0.00055 -0.00128
Li4 -0.00114 0.00084 -0.00014
Li5 -0.00220 -0.00011 0.00033
Li6 0.00119 0.00100 -0.00025
Li7 -0.00033 0.00042 -0.00111
Na1 -0.00072 -0.00013 -0.00062
Na2 -0.00094 -0.00053 0.00022
Na3 0.00068 -0.00011 0.00095
Na4 -0.00012 -0.00020 -0.00018
Na5 0.00058 -0.00050 -0.00075
Na6 0.00006 0.00052 -0.00011
Na7 -0.00081 0.00080 0.00008
Na8 -0.00068 -0.00032 -0.00116
Cu1 -0.00070 0.00036 0.00082
Cu2 0.00018 -0.00020 -0.00082
Cu3 0.00102 -0.00071 0.00040
Cu4 -0.00014 -0.00032 0.00056
Cu5 -0.00009 -0.00005 0.00160
Cu6 -0.00109 -0.00011 0.00004
Cu7 -0.00070 -0.00002 0.00039
Cu8 -0.00057 0.00064 -0.00018
Ga1 -0.00064 0.00116 -0.00366
Ga2 -0.00030 -0.00048 -0.00049
Ga3 -0.00365 0.00308 0.00205
Ga4 0.00301 0.00070 0.00749
Ga5 0.00017 0.00042 0.00334
Ga6 0.00138 -0.00023 -0.00043
Ga7 -0.00063 0.00166 -0.00237
Br1 0.00033 -0.00036 -0.00026
Br2 0.00042 -0.00227 0.00136
Br3 -0.00191 0.00064 -0.00336
Br4 0.00106 -0.00024 0.00090
Br5 0.00203 -0.00361 0.00055
Br6 0.00036 0.00046 -0.00107
Br7 0.00162 0.00003 -0.00004
Br8 0.00074 -0.00155 -0.00038
Br9 0.00168 0.00146 -0.00158
Br10 0.00009 -0.00003 0.00091
Br11 -0.00031 0.00188 -0.00293
Br12 -0.00338 0.00435 0.00183
Br13 -0.00126 -0.00105 -0.00065
Br14 0.00065 0.00049 0.00039
Br15 -0.00415 0.00146 -0.00238
Br16 0.00080 -0.00048 -0.00029
Br17 0.00018 0.00059 0.00021
Br18 -0.00190 -0.00071 -0.00290
Br19 -0.00008 -0.00145 0.00012
Br20 0.00167 -0.00141 0.00038
Br21 0.00088 0.00088 0.00023
Br22 -0.00004 -0.00017 -0.00109
Br23 -0.00019 0.00001 -0.00057
Br24 0.00094 0.00002 0.00084
Br25 -0.00033 -0.00049 -0.00085
Br26 -0.00100 -0.00051 0.00038
Br27 0.00010 0.00047 0.00066
Br28 -0.00098 -0.00045 0.00054
Br29 -0.00020 -0.00088 -0.00099
Br30 -0.00111 0.00052 0.00009

Li2 moved by -0.00520 0.01407 0.00009
Li1 -0.00078 0.00134 0.00006
Li2 0.00676 -0.01351 0.00224
Li3 0.00134 0.00188 -0.00083
Li4 0.00051 0.00212 -0.00008
Li5 -0.00172 -0.00286 0.00019
Li6 0.00125 0.00152 -0.00015
Li7 -0.00079 0.00080 -0.00228
Na1 0.00011 -0.00065 0.00058
Na2 0.00036 0.00048 -0.00001
Na3 0.00039 -0.00044 0.00214
Na4 -0.00012 0.00024 -0.00018
Na5 0.00007 0.00183 -0.00013
Na6 0.00008 0.00070 -0.00015
Na7 -0.00102 0.00197 0.00038
Na8 0.00030 -0.00066 0.00075
Cu1 -0.00094 -0.00045 0.00119
Cu2 0.00021 -0.00015 -0.00095
Cu3 0.00129 -0.00069 0.00032
Cu4 -0.00004 -0.00040 0.00020
Cu5 -0.00008 -0.00028 0.00161
Cu6 -0.00150 0.00041 -0.00078
Cu7 -0.00060 -0.00013 0.00076
Cu8 -0.00062 0.00072 -0.00035
Ga1 -0.00120 0.00140 -0.00497
Ga2 0.00003 0.00036 -0.00025
Ga3 -0.00351 0.00301 0.00129
Ga4 0.00108 -0.00054 0.00148
Ga5 0.00037 0.00032 -0.00318
Ga6 0.00122 -0.00050 -0.00038
Ga7 -0.00034 0.00164 -0.00120
Br1 0.00047 -0.00103 -0.00014
Br2 0.00228 -0.00309 0.00189
Br3 -0.00369 -0.00166 0.00124
Br4 0.00107 -0.00020 0.00098
Br5 0.00200 -0.00360 0.00059
Br6 0.00037 0.00097 -0.00078
Br7 0.00108 -0.00047 0.00077
Br8 0.00063 -0.00068 0.00012
Br9 0.00183 0.00140 -0.00184
Br10 -0.00021 -0.00164 0.00071
Br11 0.00223 0.00411 0.00128
Br12 -0.00469 0.00996 0.00289
Br13 -0.00136 -0.00138 -0.00029
Br14 0.00064 0.00016 -0.00041
Br15 -0.00257 0.00325 -0.00214
Br16 0.00055 -0.00047 0.00013
Br17 0.00019 0.00064 0.00044
Br18 -0.00188 -0.00064 -0.00305
Br19 0.00008 -0.00220 0.00021
Br20 0.00055 -0.00052 0.00044
Br21 0.00114 0.00059 -0.00034
Br22 0.00021 -0.00076 0.00027
Br23 -0.00039 -0.00032 -0.00093
Br24 0.00073 0.00057 0.00106
Br25 0.00007 -0.00048 -0.00054
Br26 -0.00105 -0.00046 0.00031
Br27 0.00013 0.00055 0.00063
Br28 -0.00071 -0.00099 0.00082
Br29 0.00003 -0.00070 -0.00112
Br30 -0.00146 -0.00016 -0.00057

Li2 moved by 0.00520 -0.01407 -0.00009
Li1 0.00022 -0.00175 -0.00118
Li2 -0.00933 0.01362 -0.00047
Li3 -0.00096 -0.00158 -0.00072
Li4 -0.00036 0.00071 0.00006
Li5 0.00301 0.00174 -0.00096
Li6 0.00122 0.00072 -0.00009
Li7 0.00089 -0.00133 0.00305
Na1 0.00055 0.00110 0.00004
Na2 0.00015 -0.00055 0.00045
Na3 -0.00099 0.00084 -0.00251
Na4 -0.00016 -0.00069 -0.00023
Na5 -0.00113 -0.00145 -0.00054
Na6 0.00028 0.00052 0.00007
Na7 0.00080 -0.00246 -0.00094
Na8 0.00014 0.00073 -0.00024
Cu1 0.00160 0.00114 0.00013
Cu2 0.00020 -0.00019 -0.00002
Cu3 0.00127 -0.00096 0.00086
Cu4 0.00053 -0.00020 0.00108
Cu5 0.00009 0.00048 0.00147
Cu6 -0.00146 0.00016 -0.00048
Cu7 -0.00054 0.00020 0.00024
Cu8 -0.00055 0.00070 -0.00018
Ga1 0.00066 -0.00186 0.00100
Ga2 -0.00043 -0.00135 -0.00087
Ga3 -0.00387 0.00301 0.00272
Ga4 0.00066 0.00020 0.00548
Ga5 -0.00070 0.00135 0.00155
Ga6 -0.00011 0.00056 -0.00076
Ga7 0.00039 -0.00041 0.00235
Br1 -0.00013 0.00161 -0.00081
Br2 -0.00359 0.00268 -0.00060
Br3 -0.00133 -0.00188 -0.00191
Br4 0.00129 -0.00007 0.00063
Br5 0.00232 -0.00402 0.00082
Br6 0.00082 0.00025 -0.00049
Br7 0.00115 0.00005 0.00010
Br8 0.00070 -0.00300 0.00068
Br9 0.00139 0.00176 -0.00056
Br10 -0.00013 -0.00045 0.00062
Br11 0.00181 -0.00041 -0.00160
Br12 0.00679 -0.00969 -0.00195
Br13 -0.00144 -0.00101 -0.00096
Br14 0.00064 0.00042 0.00046
Br15 0.00017 -0.00024 0.00012
Br16 0.00053 -0.00025 -0.00085
Br17 -0.00018 0.00065 -0.00032
Br18 -0.00210 -0.00084 -0.00281
Br19 -0.00063 0.00128 -0.00004
Br20 0.00029 -0.00207 0.00012
Br21 -0.00110 0.00134 0.00072
Br22 0.00059 0.00044 -0.00200
Br23 -0.00114 0.00037 -0.00041
Br24 -0.00016 -0.00009 -0.00072
Br25 0.00007 -0.00008 -0.00094
Br26 -0.00091 -0.00093 -0.00052
Br27 0.00010 0.00037 0.00061
Br28 -0.00005 0.00050 0.00012
Br29 0.00261 -0.00012 0.00170
Br30 -0.00004 0.00066 0.00040

Li2 moved by -0.00155 -0.00655 0.01341
Li1 -0.00015 -0.00064 -0.00083
Li2 -0.00581 0.00458 -0.02673
Li3 0.00050 -0.00103 -0.00131
Li4 -0.00077 0.00069 -0.00010
Li5 0.00018 0.00078 -0.00071
Li6 0.00133 0.00093 -0.00010
Li7 0.00085 -0.00153 0.00025
Na1 0.00125 0.00134 -0.00039
Na2 -0.00041 -0.00073 0.00028
Na3 -0.00110 0.00191 0.00034
Na4 -0.00020 -0.00048 0.00005
Na5 -0.00025 -0.00078 -0.00093
Na6 0.00023 0.00066 0.00021
Na7 -0.00003 -0.00080 -0.00022
Na8 0.00106 0.00103 -0.00068
Cu1 0.00029 0.00081 0.00018
Cu2 0.00026 -0.00031 -0.00025
Cu3 0.00127 -0.00150 0.00158
Cu4 0.00010 -0.00042 0.00088
Cu5 -0.00013 0.00077 0.00210
Cu6 -0.00161 -0.00010 -0.00055
Cu7 -0.00042 0.00040 0.00057
Cu8 0.00009 0.00034 0.00105
Ga1 0.00045 -0.00190 -0.00230
Ga2 -0.00004 -0.00080 -0.00034
Ga3 -0.00423 0.00287 0.00314
Ga4 -0.00276 -0.00277 0.00697
Ga5 -0.00145 -0.00021 0.00215
Ga6 -0.00112 0.00245 0.00176
Ga7 0.00067 -0.00180 0.00742
Br1 0.00018 0.00053 -0.00032
Br2 -0.00122 0.00008 0.00156
Br3 -0.00117 -0.00025 -0.00127
Br4 0.00127 0.00043 0.00047
Br5 0.00261 -0.00462 0.00055
Br6 0.00101 0.00044 -0.00076
Br7 0.00149 0.00026 0.00004
Br8 0.00101 -0.00219 0.00005
Br9 0.00185 0.00152 -0.00146
Br10 -0.00005 -0.00021 0.00085
Br11 0.00110 0.00083 0.00029
Br12 0.00127 -0.00134 0.00213
Br13 -0.00122 -0.00050 -0.00140
Br14 0.00044 0.00004 0.00022
Br15 0.00419 0.00010 0.01164
Br16 0.00058 -0.00006 -0.00096
Br17 -0.00066 0.00110 -0.00101
Br18 -0.00247 -0.00103 -0.00344
Br19 -0.00047 0.00019 0.00038
Br20 0.00082 -0.00168 0.00055
Br21 0.00001 0.00105 0.00051
Br22 0.00026 0.00046 -0.00165
Br23 -0.00064 0.00015 -0.00037
Br24 0.00002 0.00031 0.00020
Br25 0.00023 0.00042 -0.00213
Br26 -0.00099 -0.00102 -0.00109
Br27 -0.00022 0.00026 0.00023
Br28 -0.00032 0.00021 0.00035
Br29 0.00436 0.00110 0.00215
Br30 -0.00090 -0.00009 0.00016

Li2 moved by 0.00155 0.00655 -0.01341
Li1 -0.00040 0.00021 -0.00030
Li2 0.00397 -0.00558 0.02757
Li3 -0.00010 0.00133 -0.00025
Li4 0.00094 0.00214 0.00008
Li5 0.00109 -0.00192 -0.00005
Li6 0.00114 0.00131 -0.00014
Li7 -0.00075 0.00100 0.00048
Na1 -0.00060 -0.00090 0.00102
Na2 0.00090 0.00067 0.00016
Na3 0.00051 -0.00154 -0.00070
Na4 -0.00008 0.00003 -0.00046
Na5 -0.00083 0.00115 0.00027
Na6 0.00013 0.00056 -0.00028
Na7 -0.00020 0.00032 -0.00034
Na8 -0.00061 -0.00095 0.00118
Cu1 0.00039 -0.00011 0.00113
Cu2 0.00015 -0.00003 -0.00072
Cu3 0.00128 -0.00015 -0.00040
Cu4 0.00040 -0.00017 0.00041
Cu5 0.00013 -0.00057 0.00099
Cu6 -0.00135 0.00067 -0.00071
Cu7 -0.00072 -0.00034 0.00043
Cu8 -0.00126 0.00108 -0.00157
Ga1 -0.00099 0.00145 -0.00161
Ga2 -0.00036 -0.00020 -0.00077
Ga3 -0.00314 0.00315 0.00087
Ga4 0.00446 0.00240 0.00003
Ga5 0.00114 0.00189 -0.00380
Ga6 0.00221 -0.00238 -0.00289
Ga7 -0.00062 0.00303 -0.00632
Br1 0.00016 0.00005 -0.00061
Br2 -0.00014 -0.00046 -0.00029
Br3 -0.00385 -0.00327 0.00062
Br4 0.00109 -0.00070 0.00114
Br5 0.00171 -0.00300 0.00087
Br6 0.00020 0.00077 -0.00051
Br7 0.00073 -0.00068 0.00083
Br8 0.00031 -0.00148 0.00074
Br9 0.00137 0.00165 -0.00095
Br10 -0.00028 -0.00188 0.00048
Br11 0.00301 0.00294 -0.00063
Br12 0.00017 0.00262 -0.00093
Br13 -0.00158 -0.00188 0.00015
Br14 0.00085 0.00054 -0.00016
Br15 -0.00637 0.00286 -0.01248
Br16 0.00051 -0.00066 0.00024
Br17 0.00068 0.00019 0.00115
Br18 -0.00152 -0.00045 -0.00243
Br19 -0.00010 -0.00111 -0.00022
Br20 0.00001 -0.00092 0.00000
Br21 0.00004 0.00088 -0.00014
Br22 0.00053 -0.00079 -0.00006
Br23 -0.00090 -0.00009 -0.00097
Br24 0.00056 0.00018 0.00015
Br25 -0.00009 -0.00098 0.00065
Br26 -0.00096 -0.00036 0.00088
Br27 0.00045 0.00066 0.00100
Br28 -0.00044 -0.00070 0.00058
Br29 -0.00200 -0.00185 -0.00210
Br30 -0.00061 0.00059 -0.00033

Li3 moved by 0.01500 0.00002 0.00002
Li1 0.00022 -0.00109 0.00055
Li2 -0.00230 0.00032 0.00123
Li3 -0.01502 0.00565 -0.00093
Li4 -0.00225 0.00214 0.00066
Li5 0.00222 -0.00002 -0.00067
Li6 0.00040 0.00160 -0.00218
Li7 0.00109 -0.00016 0.00173
Na1 0.00060 -0.00051 0.00097
Na2 0.00298 -0.00099 -0.00096
Na3 -0.00095 0.00016 -0.00127
Na4 -0.00076 0.00018 -0.00103
Na5 0.00117 0.00099 -0.00037
Na6 0.00048 0.00051 -0.00006
Na7 0.00202 -0.00051 -0.00096
Na8 0.00017 0.00028 0.00036
Cu1 0.00028 0.00019 0.00080
Cu2 0.00015 -0.00003 -0.00037
Cu3 0.00144 -0.00093 0.00030
Cu4 -0.00003 -0.00017 0.00068
Cu5 0.00034 0.00008 0.00158
Cu6 -0.00162 0.00066 -0.00058
Cu7 -0.00070 0.00003 0.00037
Cu8 -0.00063 0.00089 -0.00024
Ga1 0.00210 -0.00250 -0.00290
Ga2 0.00109 -0.00081 0.00182
Ga3 -0.00315 0.00284 0.00409
Ga4 -0.00061 -0.00007 0.00046
Ga5 -0.00011 0.00107 -0.00055
Ga6 0.00049 -0.00005 -0.00061
Ga7 0.00006 0.00033 -0.00004
Br1 -0.00106 0.00059 -0.00068
Br2 -0.00101 0.00032 0.00030
Br3 0.00150 -0.00420 0.00076
Br4 0.00103 -0.00027 0.00074
Br5 0.00207 -0.00374 0.00057
Br6 0.00061 0.00077 -0.00020
Br7 0.00138 -0.00031 0.00031
Br8 0.00050 -0.00211 0.00059
Br9 0.00140 0.00152 -0.00077
Br10 0.00402 0.00034 0.00007
Br11 0.00174 0.00075 -0.00058
Br12 -0.00148 -0.00238 0.00092
Br13 -0.00144 -0.00099 0.00022
Br14 0.00041 -0.00007 0.00059
Br15 -0.00048 0.00152 -0.00102
Br16 0.00053 -0.00034 -0.00008
Br17 0.00010 0.00094 0.00041
Br18 -0.00213 -0.00024 -0.00322
Br19 0.00199 -0.00062 -0.00010
Br20 0.00027 -0.00113 0.00016
Br21 -0.00128 0.00150 0.00012
Br22 0.00147 -0.00016 -0.00210
Br23 0.00018 -0.00007 -0.00066
Br24 -0.00013 0.00018 -0.00021
Br25 0.00018 -0.00040 -0.00078
Br26 -0.00088 -0.00043 -0.00009
Br27 0.00017 0.00024 0.00051
Br28 -0.00143 -0.00066 0.00034
Br29 0.00135 -0.00005 0.00047
Br30 0.00162 -0.00036 0.00151

Li3 moved by -0.01500 -0.00002 -0.00002
Li1 -0.00078 0.00066 -0.00168
Li2 0.00043 -0.00111 0.00017
Li3 0.01562 -0.00490 -0.00076
Li4 0.00242 0.00069 -0.00068
Li5 -0.00093 -0.00110 -0.00009
Li6 0.00207 0.00064 0.00195
Li7 -0.00099 -0.00037 -0.00097
Na1 0.00005 0.00096 -0.00035
Na2 -0.00251 0.00094 0.00142
Na3 0.00034 0.00022 0.00091
Na4 0.00048 -0.00063 0.00063
Na5 -0.00224 -0.00062 -0.00029
Na6 -0.00013 0.00071 -0.00001
Na7 -0.00222 0.00002 0.00039
Na8 0.00028 -0.00021 0.00015
Cu1 0.00040 0.00051 0.00052
Cu2 0.00027 -0.00031 -0.00060
Cu3 0.00112 -0.00070 0.00087
Cu4 0.00052 -0.00043 0.00060
Cu5 -0.00033 0.00012 0.00150
Cu6 -0.00134 -0.00009 -0.00068
Cu7 -0.00044 0.00003 0.00063
Cu8 -0.00054 0.00053 -0.00029
Ga1 -0.00263 0.00204 -0.00102
Ga2 -0.00148 -0.00018 -0.00296
Ga3 -0.00422 0.00318 -0.00010
Ga4 0.00232 -0.00029 0.00650
Ga5 -0.00022 0.00060 -0.00111
Ga6 0.00060 0.00012 -0.00053
Ga7 -0.00001 0.00090 0.00115
Br1 0.00140 0.00000 -0.00027
Br2 -0.00034 -0.00071 0.00098
Br3 -0.00654 0.00079 -0.00138
Br4 0.00133 0.00000 0.00088
Br5 0.00225 -0.00387 0.00085
Br6 0.00059 0.00045 -0.00106
Br7 0.00084 -0.00012 0.00057
Br8 0.00082 -0.00157 0.00021
Br9 0.00182 0.00165 -0.00163
Br10 -0.00470 -0.00275 0.00131
Br11 0.00225 0.00290 0.00029
Br12 0.00295 0.00354 0.00028
Br13 -0.00136 -0.00139 -0.00148
Br14 0.00088 0.00066 -0.00053
Br15 -0.00189 0.00149 -0.00092
Br16 0.00056 -0.00038 -0.00064
Br17 -0.00008 0.00035 -0.00028
Br18 -0.00186 -0.00125 -0.00264
Br19 -0.00243 -0.00049 0.00019
Br20 0.00056 -0.00146 0.00039
Br21 0.00132 0.00042 0.00026
Br22 -0.00067 -0.00017 0.00043
Br23 -0.00172 0.00012 -0.00068
Br24 0.00069 0.00031 0.00055
Br25 -0.00003 -0.00016 -0.00071
Br26 -0.00108 -0.00096 -0.00012
Br27 0.00005 0.00067 0.00072
Br28 0.00067 0.00018 0.00060
Br29 0.00127 -0.00075 0.00013
Br30 -0.00312 0.00082 -0.00160

Li3 moved by -0.00520 0.01407 0.00009
Li1 -0.00112 0.00045 -0.00253
Li2 0.00021 0.00133 0.00031
Li3 0.01053 -0.02086 -0.00043
Li4 0.00115 0.00368 0.00004
Li5 0.00096 0.00005 -0.00058
Li6 0.00166 0.00131 -0.00129
Li7 -0.00001 -0.00120 0.00082
Na1 -0.00042 0.00116 -0.00103
Na2 -0.00154 -0.00176 0.00058
Na3 0.00009 0.00051 -0.00071
Na4 0.00044 -0.00108 0.00129
Na5 -0.00027 0.00080 -0.00056
Na6 0.00009 0.00062 -0.00019
Na7 -0.00137 -0.00188 0.00006
Na8 0.00044 0.00052 0.00014
Cu1 0.00011 0.00129 0.00062
Cu2 0.00021 -0.00033 -0.00025
Cu3 0.00054 -0.00111 0.00084
Cu4 0.00040 -0.00047 0.00084
Cu5 -0.00020 0.00020 0.00157
Cu6 -0.00144 0.00004 -0.00046
Cu7 -0.00065 0.00015 0.00025
Cu8 -0.00044 0.00049 -0.00006
Ga1 -0.00311 0.00421 -0.00053
Ga2 -0.00108 -0.00210 0.00002
Ga3 -0.00391 0.00336 0.00049
Ga4 0.00298 0.00022 0.01008
Ga5 0.00009 0.00145 -0.00079
Ga6 0.00077 0.00065 -0.00021
Ga7 -0.00032 0.00081 0.00067
Br1 0.00048 0.00083 -0.00001
Br2 -0.00021 -0.00123 0.00114
Br3 -0.00850 0.00736 -0.00202
Br4 0.00133 0.00008 0.00086
Br5 0.00215 -0.00377 0.00088
Br6 0.00064 -0.00023 -0.00146
Br7 0.00060 -0.00070 -0.00004
Br8 0.00073 -0.00219 0.00060
Br9 0.00171 0.00187 -0.00142
Br10 0.00057 0.00215 0.00044
Br11 0.00196 0.00133 -0.00008
Br12 -0.00083 0.00083 0.00079
Br13 -0.00117 -0.00058 -0.00059
Br14 0.00054 0.00006 0.00045
Br15 -0.00165 0.00098 -0.00175
Br16 0.00074 -0.00033 -0.00089
Br17 0.00019 0.00023 -0.00033
Br18 -0.00201 -0.00065 -0.00306
Br19 -0.00168 0.00078 -0.00027
Br20 0.00062 -0.00214 0.00040
Br21 0.00036 0.00152 0.00048
Br22 0.00010 0.00099 0.00001
Br23 -0.00091 -0.00090 -0.00018
Br24 0.00042 0.00024 -0.00013
Br25 -0.00031 -0.00055 -0.00118
Br26 -0.00096 -0.00079 0.00000
Br27 0.00008 0.00052 0.00079
Br28 0.00062 -0.00022 0.00013
Br29 0.00160 -0.00141 0.00100
Br30 -0.00161 0.00364 -0.00354

Li3 moved by 0.00520 -0.01407 -0.00009
Li1 0.00058 -0.00089 0.00142
Li2 -0.00205 -0.00212 0.00108
Li3 -0.01007 0.02088 -0.00129
Li4 -0.00100 -0.00087 -0.00006
Li5 0.00031 -0.00118 -0.00018
Li6 0.00081 0.00094 0.00105
Li7 0.00010 0.00068 -0.00008
Na1 0.00107 -0.00071 0.00164
Na2 0.00203 0.00168 -0.00013
Na3 -0.00069 -0.00013 0.00036
Na4 -0.00072 0.00064 -0.00170
Na5 -0.00080 -0.00043 -0.00010
Na6 0.00027 0.00060 0.00012
Na7 0.00116 0.00141 -0.00062
Na8 0.00001 -0.00044 0.00037
Cu1 0.00056 -0.00059 0.00069
Cu2 0.00021 -0.00001 -0.00073
Cu3 0.00201 -0.00053 0.00034
Cu4 0.00009 -0.00012 0.00044
Cu5 0.00021 0.00000 0.00151
Cu6 -0.00151 0.00052 -0.00079
Cu7 -0.00049 -0.00009 0.00075
Cu8 -0.00073 0.00093 -0.00046
Ga1 0.00259 -0.00470 -0.00340
Ga2 0.00071 0.00112 -0.00112
Ga3 -0.00347 0.00265 0.00350
Ga4 -0.00125 -0.00057 -0.00306
Ga5 -0.00042 0.00021 -0.00086
Ga6 0.00033 -0.00057 -0.00093
Ga7 0.00037 0.00041 0.00044
Br1 -0.00015 -0.00025 -0.00093
Br2 -0.00114 0.00085 0.00014
Br3 0.00308 -0.01011 0.00165
Br4 0.00103 -0.00035 0.00075
Br5 0.00217 -0.00385 0.00054
Br6 0.00056 0.00145 0.00020
Br7 0.00162 0.00028 0.00092
Br8 0.00060 -0.00148 0.00020
Br9 0.00152 0.00130 -0.00098
Br10 -0.00095 -0.00427 0.00089
Br11 0.00203 0.00232 -0.00021
Br12 0.00231 0.00038 0.00040
Br13 -0.00162 -0.00180 -0.00066
Br14 0.00075 0.00052 -0.00039
Br15 -0.00073 0.00202 -0.00019
Br16 0.00035 -0.00039 0.00017
Br17 -0.00017 0.00106 0.00047
Br18 -0.00198 -0.00083 -0.00281
Br19 0.00148 -0.00213 0.00027
Br20 0.00021 -0.00045 0.00016
Br21 -0.00032 0.00041 -0.00010
Br22 0.00068 -0.00130 -0.00173
Br23 -0.00062 0.00095 -0.00116
Br24 0.00015 0.00024 0.00048
Br25 0.00045 -0.00001 -0.00031
Br26 -0.00099 -0.00059 -0.00021
Br27 0.00014 0.00040 0.00044
Br28 -0.00139 -0.00026 0.00080
Br29 0.00102 0.00061 -0.00039
Br30 0.00010 -0.00319 0.00339

Li3 moved by -0.00155 -0.00655 0.01341
Li1 0.00070 -0.00153 -0.00108
Li2 -0.00065 -0.00128 0.00031
Li3 -0.00048 0.00893 -0.02257
Li4 0.00081 0.00055 -0.00063
Li5 0.00004 -0.00135 -0.00015
Li6 0.00017 -0.00028 0.00135
Li7 0.00112 0.00103 -0.00076
Na1 0.00147 -0.00143 0.00004
Na2 -0.00066 0.00104 0.00003
Na3 -0.00168 -0.00122 0.00089
Na4 -0.00114 0.00159 0.00076
Na5 -0.00128 -0.00042 -0.00022
Na6 0.00021 0.00038 0.00021
Na7 -0.00069 0.00057 -0.00055
Na8 0.00014 -0.00025 0.00045
Cu1 0.00054 0.00005 0.00049
Cu2 0.00029 0.00023 -0.00057
Cu3 0.00154 -0.00049 0.00086
Cu4 0.00028 -0.00030 0.00073
Cu5 0.00033 -0.00042 0.00216
Cu6 -0.00174 0.00092 -0.00046
Cu7 -0.00050 -0.00015 0.00113
Cu8 -0.00058 0.00112 -0.00021
Ga1 -0.00018 -0.00041 -0.00182
Ga2 0.00350 0.00237 -0.00088
Ga3 -0.00316 0.00235 0.00716
Ga4 -0.00027 0.00172 0.00289
Ga5 0.00024 0.00043 -0.00073
Ga6 0.00068 0.00019 -0.00028
Ga7 -0.00007 -0.00033 0.00130
Br1 -0.00003 0.00016 -0.00014
Br2 -0.00059 -0.00029 0.00084
Br3 -0.00224 -0.00334 0.00206
Br4 0.00069 -0.00061 0.00043
Br5 0.00180 -0.00330 0.00001
Br6 0.00060 0.00035 -0.00052
Br7 0.00074 -0.00055 0.00060
Br8 0.00054 -0.00125 0.00010
Br9 0.00228 0.00168 -0.00184
Br10 -0.00193 -0.00307 0.00304
Br11 0.00209 0.00255 -0.00050
Br12 0.00240 0.00175 0.00159
Br13 -0.00116 -0.00146 -0.00132
Br14 0.00076 0.00054 -0.00043
Br15 -0.00132 0.00122 -0.00081
Br16 0.00067 -0.00059 -0.00059
Br17 0.00023 0.00089 -0.00014
Br18 -0.00273 -0.00074 -0.00350
Br19 -0.00030 -0.00170 0.00129
Br20 0.00044 -0.00102 0.00051
Br21 -0.00018 0.00100 0.00061
Br22 0.00019 -0.00105 -0.00330
Br23 -0.00095 0.00084 -0.00060
Br24 0.00041 0.00012 0.00058
Br25 0.00000 -0.00054 -0.00103
Br26 -0.00086 0.00005 -0.00062
Br27 0.00004 0.00009 -0.00001
Br28 -0.00065 -0.00063 0.00073
Br29 0.00128 0.00066 -0.00034
Br30 -0.00084 -0.00512 0.01343

Li3 moved by 0.00155 0.00655 -0.01341
Li1 -0.00124 0.00109 -0.00006
Li2 -0.00121 0.00048 0.00108
Li3 0.00111 -0.00875 0.02203
Li4 -0.00064 0.00228 0.00061
Li5 0.00124 0.00022 -0.00062
Li6 0.00227 0.00251 -0.00158
Li7 -0.00102 -0.00154 0.00149
Na1 -0.00083 0.00189 0.00059
Na2 0.00116 -0.00110 0.00040
Na3 0.00110 0.00161 -0.00126
Na4 0.00086 -0.00205 -0.00117
Na5 0.00021 0.00079 -0.00045
Na6 0.00015 0.00084 -0.00029
Na7 0.00047 -0.00106 -0.00001
Na8 0.00031 0.00033 0.00005
Cu1 0.00014 0.00065 0.00082
Cu2 0.00013 -0.00057 -0.00041
Cu3 0.00102 -0.00115 0.00032
Cu4 0.00022 -0.00029 0.00056
Cu5 -0.00032 0.00062 0.00093
Cu6 -0.00122 -0.00035 -0.00079
Cu7 -0.00065 0.00021 -0.00013
Cu8 -0.00059 0.00030 -0.00032
Ga1 -0.00037 -0.00004 -0.00209
Ga2 -0.00392 -0.00338 -0.00023
Ga3 -0.00421 0.00366 -0.00312
Ga4 0.00198 -0.00206 0.00405
Ga5 -0.00057 0.00123 -0.00092
Ga6 0.00042 -0.00012 -0.00087
Ga7 0.00011 0.00156 -0.00018
Br1 0.00036 0.00042 -0.00079
Br2 -0.00076 -0.00009 0.00044
Br3 -0.00273 -0.00026 -0.00274
Br4 0.00167 0.00034 0.00118
Br5 0.00251 -0.00431 0.00140
Br6 0.00060 0.00087 -0.00073
Br7 0.00148 0.00012 0.00027
Br8 0.00078 -0.00242 0.00070
Br9 0.00094 0.00148 -0.00057
Br10 0.00149 0.00090 -0.00172
Br11 0.00190 0.00110 0.00021
Br12 -0.00092 -0.00055 -0.00041
Br13 -0.00163 -0.00092 0.00007
Br14 0.00053 0.00004 0.00049
Br15 -0.00105 0.00178 -0.00111
Br16 0.00042 -0.00012 -0.00014
Br17 -0.00021 0.00039 0.00027
Br18 -0.00126 -0.00074 -0.00236
Br19 -0.00030 0.00083 -0.00113
Br20 0.00039 -0.00157 0.00005
Br21 0.00022 0.00093 -0.00023
Br22 0.00071 0.00069 0.00184
Br23 -0.00059 -0.00078 -0.00073
Br24 0.00016 0.00037 -0.00023
Br25 0.00014 -0.00002 -0.00046
Br26 -0.00110 -0.00144 0.00041
Br27 0.00019 0.00082 0.00124
Br28 -0.00010 0.00015 0.00020
Br29 0.00134 -0.00146 0.00094
Br30 -0.00090 0.00590 -0.01479

Li4 moved by 0.01500 0.00002 0.00002
Li1 0.00063 0.00019 0.00134
Li2 0.00029 0.00051 0.00033
Li3 -0.00215 0.00043 -0.00010
Li4 -0.01032 0.00139 -0.00286
Li5 -0.00055 -0.00025 -0.00042
Li6 0.00031 0.00173 -0.00171
Li7 0.00003 -0.00018 0.00047
Na1 0.00063 -0.00015 0.00008
Na2 0.00107 -0.00100 -0.00018
Na3 -0.00026 0.00041 -0.00018
Na4 -0.00075 -0.00018 -0.00131
Na5 0.00205 -0.00009 -0.00084
Na6 0.00031 0.00056 -0.00006
Na7 0.00116 0.00055 -0.00042
Na8 -0.00047 0.00041 -0.00091
Cu1 0.00088 0.00008 0.00114
Cu2 0.00006 -0.00022 -0.00046
Cu3 0.00132 -0.00104 0.00049
Cu4 -0.00069 0.00009 0.00051
Cu5 0.00023 0.00023 0.00150
Cu6 -0.00125 0.00012 -0.00040
Cu7 -0.00072 0.00008 0.00031
Cu8 -0.00057 0.00064 -0.00014
Ga1 0.00409 -0.00181 -0.00393
Ga2 0.00028 -0.00132 0.00068
Ga3 -0.00380 0.00313 0.00235
Ga4 0.00111 -0.00041 0.00333
Ga5 0.00020 0.00116 0.00267
Ga6 0.00106 0.00004 -0.00042
Ga7 0.00047 0.00064 0.00035
Br1 -0.00066 0.00011 -0.00080
Br2 -0.00146 0.00015 0.00063
Br3 -0.00238 -0.00122 -0.00029
Br4 0.00122 -0.00013 0.00068
Br5 0.00220 -0.00396 0.00058
Br6 0.00015 0.00065 -0.00064
Br7 0.00301 0.00009 0.00134
Br8 0.00087 -0.00218 0.00014
Br9 0.00131 0.00130 -0.00087
Br10 0.00211 -0.00033 0.00082
Br11 -0.00045 -0.00119 -0.00179
Br12 0.00064 -0.00050 0.00052
Br13 -0.00144 -0.00094 -0.00006
Br14 0.00062 0.00018 0.00065
Br15 -0.00145 0.00142 -0.00070
Br16 0.00080 -0.00029 -0.00012
Br17 -0.00005 0.00080 0.00038
Br18 -0.00210 -0.00043 -0.00311
Br19 0.00092 0.00086 0.00091
Br20 0.00161 -0.00015 0.00056
Br21 -0.00030 0.00168 0.00019
Br22 0.00053 -0.00036 -0.00153
Br23 0.00235 0.00006 0.00137
Br24 0.00041 0.00029 0.00010
Br25 -0.00005 -0.00018 -0.00092
Br26 -0.00096 -0.00079 -0.00012
Br27 0.00023 0.00048 0.00058
Br28 -0.00239 -0.00082 0.00036
Br29 0.00057 -0.00017 0.00004
Br30 -0.00008 0.00008 -0.00013

Li4 moved by -0.01500 -0.00002 -0.00002
Li1 -0.00119 -0.00061 -0.00245
Li2 -0.00215 -0.00133 0.00107
Li3 0.00253 -0.00013 -0.00145
Li4 0.01039 0.00111 0.00279
Li5 0.00185 -0.00089 -0.00034
Li6 0.00217 0.00050 0.00147
Li7 0.00006 -0.00034 0.00027
Na1 0.00002 0.00061 0.00055
Na2 -0.00057 0.00093 0.00062
Na3 -0.00034 -0.00003 -0.00018
Na4 0.00046 -0.00027 0.00090
Na5 -0.00315 0.00048 0.00019
Na6 0.00004 0.00066 -0.00002
Na7 -0.00138 -0.00103 -0.00014
Na8 0.00093 -0.00033 0.00142
Cu1 -0.00022 0.00062 0.00018
Cu2 0.00036 -0.00012 -0.00051
Cu3 0.00123 -0.00060 0.00069
Cu4 0.00116 -0.00068 0.00079
Cu5 -0.00022 -0.00002 0.00158
Cu6 -0.00170 0.00045 -0.00085
Cu7 -0.00042 -0.00002 0.00070
Cu8 -0.00059 0.00078 -0.00038
Ga1 -0.00458 0.00133 -0.00001
Ga2 -0.00068 0.00033 -0.00179
Ga3 -0.00357 0.00288 0.00166
Ga4 0.00061 0.00006 0.00364
Ga5 -0.00050 0.00051 -0.00437
Ga6 0.00004 0.00003 -0.00072
Ga7 -0.00043 0.00059 0.00076
Br1 0.00099 0.00047 -0.00015
Br2 0.00011 -0.00054 0.00066
Br3 -0.00264 -0.00230 -0.00038
Br4 0.00114 -0.00014 0.00093
Br5 0.00211 -0.00365 0.00084
Br6 0.00105 0.00056 -0.00063
Br7 -0.00078 -0.00052 -0.00042
Br8 0.00045 -0.00149 0.00066
Br9 0.00192 0.00187 -0.00154
Br10 -0.00255 -0.00162 0.00055
Br11 0.00445 0.00489 0.00152
Br12 0.00084 0.00170 0.00067
Br13 -0.00136 -0.00144 -0.00119
Br14 0.00067 0.00040 -0.00060
Br15 -0.00092 0.00159 -0.00123
Br16 0.00029 -0.00043 -0.00059
Br17 0.00007 0.00049 -0.00025
Br18 -0.00189 -0.00105 -0.00276
Br19 -0.00127 -0.00156 -0.00077
Br20 -0.00075 -0.00248 0.00000
Br21 0.00034 0.00024 0.00018
Br22 0.00027 0.00004 -0.00018
Br23 -0.00390 0.00000 -0.00274
Br24 0.00016 0.00020 0.00025
Br25 0.00019 -0.00038 -0.00057
Br26 -0.00100 -0.00060 -0.00009
Br27 0.00000 0.00044 0.00065
Br28 0.00162 0.00032 0.00057
Br29 0.00205 -0.00063 0.00057
Br30 -0.00144 0.00041 -0.00003

Li4 moved by -0.00520 0.01407 0.00009
Li1 -0.00041 -0.00122 0.00022
Li2 -0.00080 0.00019 0.00057
Li3 0.00170 0.00259 -0.00061
Li4 0.00390 -0.00474 0.00212
Li5 0.00223 0.00117 -0.00009
Li6 0.00206 0.00003 0.00246
Li7 0.00018 0.00023 0.00046
Na1 -0.00059 0.00170 0.00125
Na2 -0.00068 0.00194 0.00085
Na3 -0.00010 0.00055 -0.00023
Na4 0.00001 -0.00032 -0.00111
Na5 -0.00231 -0.00146 -0.00017
Na6 0.00007 0.00059 0.00026
Na7 0.00033 0.00031 -0.00055
Na8 0.00104 0.00018 -0.00089
Cu1 -0.00114 -0.00048 -0.00123
Cu2 0.00033 -0.00015 -0.00074
Cu3 0.00154 -0.00054 0.00079
Cu4 0.00041 -0.00066 0.00112
Cu5 -0.00004 0.00022 0.00142
Cu6 -0.00144 0.00020 -0.00059
Cu7 -0.00041 0.00001 0.00057
Cu8 -0.00055 0.00072 -0.00021
Ga1 -0.00151 -0.00322 -0.00152
Ga2 -0.00128 0.00055 -0.00270
Ga3 -0.00361 0.00287 0.00260
Ga4 0.00068 0.00044 0.00364
Ga5 -0.00018 0.00003 0.00037
Ga6 0.00000 -0.00026 -0.00091
Ga7 -0.00020 0.00050 0.00109
Br1 0.00056 0.00016 -0.00092
Br2 -0.00035 0.00066 0.00032
Br3 -0.00249 -0.00281 -0.00032
Br4 0.00109 -0.00029 0.00086
Br5 0.00229 -0.00377 0.00070
Br6 0.00125 0.00070 -0.00053
Br7 0.00091 0.00127 0.00052
Br8 0.00027 -0.00172 0.00000
Br9 0.00144 0.00143 -0.00095
Br10 -0.00131 0.00062 0.00046
Br11 0.00080 0.00234 -0.00080
Br12 0.00061 0.00008 0.00057
Br13 -0.00151 -0.00171 -0.00170
Br14 0.00064 0.00080 -0.00038
Br15 -0.00132 0.00136 -0.00084
Br16 0.00045 -0.00037 -0.00056
Br17 0.00017 0.00084 -0.00027
Br18 -0.00176 -0.00130 -0.00241
Br19 -0.00112 0.00202 0.00045
Br20 0.00139 -0.00320 -0.00002
Br21 0.00036 -0.00085 0.00015
Br22 0.00020 -0.00032 -0.00183
Br23 -0.00193 0.00262 -0.00236
Br24 0.00019 -0.00029 0.00062
Br25 0.00010 0.00001 -0.00059
Br26 -0.00102 -0.00076 -0.00011
Br27 0.00007 0.00060 0.00072
Br28 0.00058 0.00097 0.00073
Br29 0.00139 -0.00042 -0.00019
Br30 -0.00077 -0.00041 0.00042

Li4 moved by 0.00520 -0.01407 -0.00009
Li1 -0.00016 0.00079 -0.00135
Li2 -0.00104 -0.00099 0.00082
Li3 -0.00128 -0.00227 -0.00094
Li4 -0.00353 0.00731 -0.00228
Li5 -0.00097 -0.00231 -0.00068
Li6 0.00042 0.00219 -0.00268
Li7 -0.00009 -0.00075 0.00029
Na1 0.00125 -0.00126 -0.00064
Na2 0.00118 -0.00200 -0.00041
Na3 -0.00049 -0.00017 -0.00013
Na4 -0.00029 -0.00014 0.00070
Na5 0.00123 0.00182 -0.00049
Na6 0.00029 0.00062 -0.00033
Na7 -0.00057 -0.00079 0.00000
Na8 -0.00059 -0.00009 0.00140
Cu1 0.00182 0.00121 0.00257
Cu2 0.00009 -0.00020 -0.00023
Cu3 0.00101 -0.00109 0.00039
Cu4 0.00007 0.00007 0.00016
Cu5 0.00005 -0.00001 0.00167
Cu6 -0.00152 0.00037 -0.00066
Cu7 -0.00072 0.00006 0.00043
Cu8 -0.00061 0.00070 -0.00031
Ga1 0.00097 0.00276 -0.00240
Ga2 0.00088 -0.00154 0.00157
Ga3 -0.00377 0.00314 0.00141
Ga4 0.00105 -0.00079 0.00335
Ga5 -0.00013 0.00165 -0.00201
Ga6 0.00110 0.00033 -0.00023
Ga7 0.00025 0.00073 0.00002
Br1 -0.00022 0.00043 -0.00002
Br2 -0.00100 -0.00106 0.00097
Br3 -0.00254 -0.00071 -0.00036
Br4 0.00127 0.00002 0.00075
Br5 0.00203 -0.00384 0.00071
Br6 -0.00006 0.00051 -0.00074
Br7 0.00132 -0.00170 0.00044
Br8 0.00106 -0.00195 0.00080
Br9 0.00179 0.00174 -0.00146
Br10 0.00069 -0.00231 0.00099
Br11 0.00319 0.00130 0.00051
Br12 0.00087 0.00112 0.00062
Br13 -0.00128 -0.00068 0.00044
Br14 0.00064 -0.00021 0.00044
Br15 -0.00106 0.00164 -0.00109
Br16 0.00064 -0.00035 -0.00016
Br17 -0.00016 0.00044 0.00040
Br18 -0.00222 -0.00019 -0.00344
Br19 0.00060 -0.00289 -0.00031
Br20 -0.00048 0.00038 0.00056
Br21 -0.00032 0.00278 0.00023
Br22 0.00059 -0.00001 0.00011
Br23 0.00037 -0.00255 0.00097
Br24 0.00039 0.00078 -0.00028
Br25 0.00004 -0.00057 -0.00090
Br26 -0.00094 -0.00063 -0.00009
Br27 0.00015 0.00031 0.00051
Br28 -0.00134 -0.00145 0.00020
Br29 0.00122 -0.00038 0.00079
Br30 -0.00075 0.00091 -0.00058

Li4 moved by -0.00155 -0.00655 0.01341
Li1 0.00157 0.00165 -0.00189
Li2 -0.00119 -0.00094 0.00076
Li3 0.00072 -0.00078 -0.00145
Li4 -0.00149 0.00555 -0.02518
Li5 0.00016 -0.00146 -0.00067
Li6 -0.00056 0.00352 0.00048
Li7 0.00011 -0.00044 0.00043
Na1 0.00078 -0.00032 -0.00019
Na2 0.00025 -0.00037 0.00024
Na3 -0.00033 0.00007 -0.00005
Na4 -0.00089 -0.00137 0.00099
Na5 -0.00100 0.00096 -0.00067
Na6 0.00017 0.00097 0.00009
Na7 -0.00074 -0.00085 -0.00009
Na8 -0.00146 -0.00201 0.00187
Cu1 0.00263 -0.00162 0.00014
Cu2 0.00021 -0.00039 -0.00012
Cu3 0.00104 -0.00061 0.00077
Cu4 -0.00201 0.00032 0.00113
Cu5 0.00003 -0.00013 0.00186
Cu6 -0.00169 0.00016 -0.00028
Cu7 -0.00056 -0.00013 0.00090
Cu8 -0.00031 0.00022 0.00078
Ga1 -0.00226 0.00139 -0.00327
Ga2 0.00050 -0.00176 -0.00049
Ga3 -0.00365 0.00373 0.00250
Ga4 0.00119 -0.00083 0.00359
Ga5 0.00338 0.00401 -0.00304
Ga6 0.00110 0.00000 -0.00007
Ga7 -0.00043 0.00136 0.00077
Br1 0.00041 0.00026 -0.00004
Br2 -0.00086 -0.00072 0.00228
Br3 -0.00264 -0.00155 -0.00047
Br4 0.00106 -0.00034 0.00018
Br5 0.00191 -0.00425 0.00012
Br6 -0.00047 0.00123 -0.00083
Br7 0.00107 -0.00189 0.00848
Br8 0.00076 -0.00233 0.00075
Br9 0.00184 0.00179 -0.00157
Br10 -0.00020 -0.00239 0.00267
Br11 0.00336 0.00249 0.00230
Br12 0.00083 0.00113 0.00077
Br13 -0.00126 -0.00131 -0.00064
Br14 0.00142 0.00009 -0.00055
Br15 -0.00107 0.00169 -0.00117
Br16 0.00107 -0.00042 -0.00096
Br17 0.00047 0.00025 -0.00001
Br18 -0.00217 -0.00047 -0.00345
Br19 -0.00029 -0.00221 0.00145
Br20 -0.00022 -0.00042 0.00196
Br21 -0.00005 0.00173 0.00054
Br22 0.00004 -0.00068 -0.00089
Br23 -0.00011 -0.00152 0.00960
Br24 0.00032 0.00072 -0.00006
Br25 -0.00030 -0.00022 -0.00105
Br26 -0.00088 -0.00124 -0.00055
Br27 0.00016 0.00096 0.00004
Br28 0.00040 -0.00010 0.00065
Br29 0.00145 -0.00077 0.00073
Br30 -0.00096 0.00081 -0.00014

Li4 moved by 0.00155 0.00655 -0.01341
Li1 -0.00212 -0.00207 0.00075
Li2 -0.00066 0.00014 0.00063
Li3 -0.00034 0.00108 -0.00010
Li4 0.00150 -0.00264 0.02503
Li5 0.00112 0.00033 -0.00010
Li6 0.00302 -0.00127 -0.00072
Li7 -0.00001 -0.00008 0.00031
Na1 -0.00013 0.00077 0.00082
Na2 0.00025 0.00030 0.00020
Na3 -0.00027 0.00031 -0.00031
Na4 0.00062 0.00093 -0.00140
Na5 -0.00007 -0.00058 0.00001
Na6 0.00019 0.00025 -0.00016
Na7 0.00052 0.00037 -0.00047
Na8 0.00190 0.00206 -0.00134
Cu1 -0.00195 0.00230 0.00117
Cu2 0.00021 0.00005 -0.00086
Cu3 0.00151 -0.00103 0.00040
Cu4 0.00251 -0.00092 0.00016
Cu5 -0.00002 0.00033 0.00122
Cu6 -0.00127 0.00041 -0.00098
Cu7 -0.00059 0.00020 0.00010
Cu8 -0.00085 0.00121 -0.00130
Ga1 0.00172 -0.00185 -0.00064
Ga2 -0.00090 0.00077 -0.00061
Ga3 -0.00373 0.00228 0.00151
Ga4 0.00053 0.00047 0.00338
Ga5 -0.00372 -0.00236 0.00140
Ga6 0.00000 0.00007 -0.00107
Ga7 0.00048 -0.00013 0.00034
Br1 -0.00007 0.00032 -0.00090
Br2 -0.00050 0.00033 -0.00101
Br3 -0.00237 -0.00196 -0.00019
Br4 0.00130 0.00007 0.00143
Br5 0.00240 -0.00337 0.00130
Br6 0.00167 -0.00001 -0.00043
Br7 0.00104 0.00144 -0.00834
Br8 0.00056 -0.00134 0.00005
Br9 0.00139 0.00138 -0.00084
Br10 -0.00011 0.00027 -0.00135
Br11 0.00063 0.00116 -0.00257
Br12 0.00065 0.00006 0.00042
Br13 -0.00153 -0.00107 -0.00061
Br14 -0.00012 0.00049 0.00060
Br15 -0.00130 0.00132 -0.00075
Br16 0.00002 -0.00030 0.00024
Br17 -0.00046 0.00104 0.00014
Br18 -0.00182 -0.00101 -0.00241
Br19 -0.00020 0.00135 -0.00130
Br20 0.00106 -0.00218 -0.00140
Br21 0.00009 0.00019 -0.00016
Br22 0.00075 0.00035 -0.00082
Br23 -0.00125 0.00153 -0.01011
Br24 0.00026 -0.00023 0.00041
Br25 0.00044 -0.00034 -0.00044
Br26 -0.00108 -0.00015 0.00034
Br27 0.00007 -0.00004 0.00119
Br28 -0.00116 -0.00039 0.00028
Br29 0.00117 -0.00003 -0.00013
Br30 -0.00056 -0.00031 -0.00003

Li5 moved by 0.01500 0.00002 0.00002
Li1 -0.00022 0.00021 -0.00051
Li2 0.00191 -0.00186 -0.00019
Li3 0.00177 0.00108 -0.00081
Li4 -0.00112 0.00269 -0.00007
Li5 -0.02265 -0.00592 -0.00065
Li6 0.00110 0.00135 0.00001
Li7 -0.00099 0.00030 -0.00180
Na1 0.00341 -0.00034 -0.00109
Na2 0.00066 -0.00074 0.00138
Na3 0.00093 0.00053 0.00189
Na4 0.00000 -0.00008 -0.00012
Na5 0.00000 -0.00050 -0.00056
Na6 0.00006 0.00061 -0.00009
Na7 -0.00202 0.00094 0.00028
Na8 -0.00072 -0.00007 -0.00027
Cu1 0.00156 0.00142 0.00265
Cu2 0.00025 -0.00026 -0.00008
Cu3 0.00142 -0.00092 0.00061
Cu4 0.00029 -0.00002 0.00026
Cu5 -0.00033 0.00014 0.00151
Cu6 -0.00127 0.00001 -0.00041
Cu7 -0.00044 0.00013 0.00035
Cu8 -0.00060 0.00065 -0.00045
Ga1 0.00052 0.00064 -0.00222
Ga2 0.00139 -0.00167 -0.00200
Ga3 -0.00389 0.00293 0.00197
Ga4 0.00160 -0.00034 0.00350
Ga5 0.00001 -0.00121 0.00144
Ga6 0.00107 -0.00003 -0.00063
Ga7 0.00070 0.00065 0.00099
Br1 0.00074 0.00003 -0.00052
Br2 -0.00180 -0.00074 0.00070
Br3 -0.00361 -0.00161 -0.00047
Br4 0.00151 0.00026 0.00068
Br5 0.00219 -0.00390 0.00048
Br6 0.00000 0.00066 -0.00080
Br7 0.00160 -0.00002 0.00068
Br8 0.00191 -0.00109 0.00165
Br9 0.00195 0.00133 -0.00153
Br10 -0.00029 -0.00063 0.00056
Br11 0.00215 0.00470 -0.00102
Br12 0.00547 0.00173 0.00045
Br13 -0.00154 -0.00121 -0.00071
Br14 0.00072 0.00035 0.00033
Br15 -0.00193 0.00168 -0.00008
Br16 0.00056 -0.00036 -0.00016
Br17 -0.00047 0.00056 0.00029
Br18 -0.00194 -0.00088 -0.00249
Br19 -0.00037 -0.00146 -0.00003
Br20 0.00847 0.00344 -0.00055
Br21 0.00338 -0.00077 0.00012
Br22 0.00007 -0.00058 -0.00038
Br23 -0.00030 -0.00095 -0.00141
Br24 0.00100 0.00018 -0.00014
Br25 0.00018 0.00009 -0.00056
Br26 -0.00110 -0.00076 -0.00019
Br27 0.00015 0.00037 0.00058
Br28 -0.00107 -0.00025 0.00043
Br29 0.00041 0.00002 -0.00038
Br30 -0.00204 -0.00029 -0.00048

Li5 moved by -0.01500 -0.00002 -0.00002
Li1 -0.00033 -0.00064 -0.00062
Li2 -0.00379 0.00107 0.00159
Li3 -0.00138 -0.00078 -0.00074
Li4 0.00128 0.00015 0.00004
Li5 0.02379 0.00485 -0.00024
Li6 0.00136 0.00089 -0.00025
Li7 0.00110 -0.00082 0.00256
Na1 -0.00271 0.00077 0.00169
Na2 -0.00016 0.00067 -0.00094
Na3 -0.00153 -0.00015 -0.00227
Na4 -0.00028 -0.00037 -0.00029
Na5 -0.00107 0.00087 -0.00011
Na6 0.00030 0.00061 0.00001
Na7 0.00181 -0.00143 -0.00084
Na8 0.00117 0.00014 0.00077
Cu1 -0.00088 -0.00072 -0.00134
Cu2 0.00017 -0.00008 -0.00091
Cu3 0.00113 -0.00072 0.00057
Cu4 0.00021 -0.00057 0.00103
Cu5 0.00034 0.00006 0.00157
Cu6 -0.00169 0.00057 -0.00085
Cu7 -0.00071 -0.00007 0.00065
Cu8 -0.00056 0.00077 -0.00008
Ga1 -0.00105 -0.00111 -0.00171
Ga2 -0.00179 0.00068 0.00089
Ga3 -0.00348 0.00308 0.00204
Ga4 0.00012 -0.00002 0.00348
Ga5 -0.00031 0.00286 -0.00311
Ga6 0.00003 0.00010 -0.00051
Ga7 -0.00065 0.00058 0.00012
Br1 -0.00040 0.00055 -0.00042
Br2 0.00045 0.00036 0.00058
Br3 -0.00141 -0.00190 -0.00021
Br4 0.00084 -0.00053 0.00094
Br5 0.00212 -0.00372 0.00093
Br6 0.00120 0.00056 -0.00047
Br7 0.00062 -0.00041 0.00020
Br8 -0.00058 -0.00258 -0.00080
Br9 0.00128 0.00184 -0.00088
Br10 -0.00005 -0.00147 0.00077
Br11 0.00181 -0.00105 0.00074
Br12 -0.00445 -0.00085 0.00085
Br13 -0.00125 -0.00118 -0.00054
Br14 0.00057 0.00023 -0.00028
Br15 -0.00044 0.00132 -0.00185
Br16 0.00053 -0.00036 -0.00056
Br17 0.00048 0.00073 -0.00015
Br18 -0.00204 -0.00060 -0.00337
Br19 -0.00019 0.00055 0.00019
Br20 -0.00717 -0.00558 0.00117
Br21 -0.00324 0.00250 0.00021
Br22 0.00073 0.00026 -0.00134
Br23 -0.00123 0.00100 0.00006
Br24 -0.00043 0.00031 0.00048
Br25 -0.00004 -0.00064 -0.00094
Br26 -0.00086 -0.00063 -0.00001
Br27 0.00007 0.00055 0.00065
Br28 0.00031 -0.00023 0.00050
Br29 0.00221 -0.00082 0.00099
Br30 0.00052 0.00078 0.00031

Li5 moved by -0.00520 0.01407 0.00009
Li1 -0.00001 0.00023 -0.00061
Li2 -0.00236 -0.00237 0.00117
Li3 0.00016 0.00063 -0.00114
Li4 0.00080 0.00283 0.00001
Li5 0.00339 -0.01658 0.00035
Li6 0.00110 0.00139 -0.00025
Li7 0.00049 0.00001 -0.00045
Na1 -0.00131 -0.00179 0.00075
Na2 -0.00067 0.00079 -0.00184
Na3 -0.00050 -0.00077 0.00029
Na4 -0.00023 0.00024 -0.00017
Na5 -0.00111 0.00191 0.00021
Na6 0.00019 0.00062 -0.00021
Na7 0.00150 0.00188 -0.00015
Na8 0.00040 -0.00002 0.00232
Cu1 0.00057 0.00079 0.00174
Cu2 0.00021 0.00016 -0.00126
Cu3 0.00109 -0.00074 0.00048
Cu4 0.00038 -0.00025 0.00041
Cu5 0.00027 -0.00035 0.00182
Cu6 -0.00175 0.00080 -0.00106
Cu7 -0.00081 -0.00015 0.00091
Cu8 -0.00065 0.00083 -0.00026
Ga1 0.00001 0.00059 -0.00238
Ga2 -0.00210 0.00282 0.00227
Ga3 -0.00342 0.00310 0.00134
Ga4 0.00067 -0.00037 0.00276
Ga5 -0.00079 0.00294 -0.00562
Ga6 0.00073 0.00016 -0.00026
Ga7 -0.00018 0.00048 0.00014
Br1 -0.00016 -0.00048 0.00010
Br2 -0.00066 -0.00075 0.00072
Br3 -0.00232 -0.00143 0.00048
Br4 0.00094 -0.00043 0.00099
Br5 0.00195 -0.00360 0.00101
Br6 0.00041 0.00058 -0.00074
Br7 0.00095 -0.00102 0.00083
Br8 0.00046 -0.00063 -0.00149
Br9 0.00145 0.00163 -0.00179
Br10 0.00016 -0.00228 0.00102
Br11 0.00369 -0.00112 0.00173
Br12 0.00056 0.00348 0.00061
Br13 -0.00124 -0.00123 -0.00032
Br14 0.00074 0.00010 -0.00064
Br15 -0.00095 0.00186 -0.00112
Br16 0.00049 -0.00048 -0.00014
Br17 0.00004 0.00070 0.00022
Br18 -0.00200 -0.00046 -0.00384
Br19 -0.00026 -0.00096 0.00011
Br20 0.00331 0.00275 0.00031
Br21 -0.00261 0.00577 -0.00004
Br22 0.00034 -0.00033 -0.00003
Br23 -0.00082 -0.00049 -0.00092
Br24 -0.00008 0.00126 0.00106
Br25 -0.00015 -0.00097 -0.00103
Br26 -0.00091 -0.00046 -0.00008
Br27 0.00007 0.00057 0.00060
Br28 -0.00061 -0.00140 0.00062
Br29 0.00163 -0.00013 0.00066
Br30 -0.00011 0.00037 -0.00019

Li5 moved by 0.00520 -0.01407 -0.00009
Li1 -0.00055 -0.00065 -0.00052
Li2 0.00050 0.00154 0.00023
Li3 0.00025 -0.00032 -0.00041
Li4 -0.00062 0.00001 -0.00003
Li5 -0.00269 0.01619 -0.00094
Li6 0.00137 0.00085 0.00001
Li7 -0.00040 -0.00052 0.00119
Na1 0.00196 0.00226 -0.00013
Na2 0.00118 -0.00086 0.00230
Na3 -0.00009 0.00116 -0.00064
Na4 -0.00005 -0.00069 -0.00024
Na5 0.00002 -0.00153 -0.00086
Na6 0.00017 0.00060 0.00014
Na7 -0.00174 -0.00238 -0.00041
Na8 0.00006 0.00009 -0.00180
Cu1 0.00010 -0.00009 -0.00043
Cu2 0.00021 -0.00051 0.00027
Cu3 0.00146 -0.00090 0.00069
Cu4 0.00011 -0.00034 0.00088
Cu5 -0.00026 0.00056 0.00127
Cu6 -0.00121 -0.00023 -0.00020
Cu7 -0.00033 0.00021 0.00009
Cu8 -0.00051 0.00059 -0.00026
Ga1 -0.00055 -0.00107 -0.00154
Ga2 0.00171 -0.00383 -0.00340
Ga3 -0.00394 0.00291 0.00267
Ga4 0.00105 0.00001 0.00422
Ga5 0.00047 -0.00130 0.00390
Ga6 0.00037 -0.00009 -0.00088
Ga7 0.00022 0.00075 0.00098
Br1 0.00050 0.00107 -0.00105
Br2 -0.00068 0.00037 0.00056
Br3 -0.00271 -0.00209 -0.00115
Br4 0.00142 0.00016 0.00062
Br5 0.00236 -0.00402 0.00041
Br6 0.00079 0.00064 -0.00052
Br7 0.00127 0.00060 0.00005
Br8 0.00086 -0.00305 0.00229
Br9 0.00178 0.00153 -0.00062
Br10 -0.00050 0.00018 0.00031
Br11 0.00027 0.00483 -0.00199
Br12 0.00095 -0.00228 0.00058
Br13 -0.00155 -0.00115 -0.00093
Br14 0.00055 0.00048 0.00069
Br15 -0.00142 0.00115 -0.00081
Br16 0.00060 -0.00024 -0.00057
Br17 -0.00002 0.00059 -0.00009
Br18 -0.00198 -0.00103 -0.00201
Br19 -0.00030 0.00004 0.00005
Br20 -0.00241 -0.00535 0.00026
Br21 0.00315 -0.00459 0.00022
Br22 0.00045 0.00000 -0.00168
Br23 -0.00072 0.00055 -0.00041
Br24 0.00065 -0.00077 -0.00071
Br25 0.00029 0.00041 -0.00046
Br26 -0.00105 -0.00093 -0.00013
Br27 0.00016 0.00035 0.00063
Br28 -0.00014 0.00092 0.00031
Br29 0.00099 -0.00067 -0.00005
Br30 -0.00142 0.00012 0.00002

Li5 moved by -0.00155 -0.00655 0.01341
Li1 -0.00044 -0.00054 -0.00036
Li2 -0.00166 0.00121 0.00046
Li3 -0.00046 -0.00061 -0.00054
Li4 0.00003 0.00069 -0.00016
Li5 0.00538 0.00906 -0.01549
Li6 0.00135 0.00092 -0.00012
Li7 -0.00121 -0.00182 0.00176
Na1 -0.00077 0.00122 0.00016
Na2 0.00140 -0.00146 0.00018
Na3 0.00107 0.00157 -0.00117
Na4 -0.00007 -0.00044 -0.00008
Na5 -0.00040 -0.00035 -0.00053
Na6 0.00003 0.00042 0.00043
Na7 0.00010 -0.00140 -0.00099
Na8 -0.00015 0.00193 0.00057
Cu1 0.00003 0.00001 -0.00065
Cu2 -0.00038 -0.00017 0.00284
Cu3 0.00156 -0.00088 0.00073
Cu4 -0.00006 -0.00059 0.00095
Cu5 -0.00022 0.00085 0.00191
Cu6 -0.00153 0.00016 -0.00003
Cu7 -0.00067 0.00041 0.00054
Cu8 -0.00063 0.00062 -0.00005
Ga1 -0.00029 -0.00070 -0.00188
Ga2 -0.00004 -0.00145 -0.00108
Ga3 -0.00388 0.00226 0.00378
Ga4 0.00078 -0.00047 0.00408
Ga5 0.00271 -0.00575 -0.00157
Ga6 0.00050 0.00060 0.00001
Ga7 -0.00007 0.00065 0.00077
Br1 0.00018 0.00124 -0.00060
Br2 -0.00021 0.00029 0.00069
Br3 -0.00238 -0.00185 -0.00074
Br4 0.00223 0.00101 0.00001
Br5 0.00222 -0.00388 -0.00001
Br6 0.00021 0.00057 -0.00080
Br7 0.00152 0.00059 0.00027
Br8 -0.00071 -0.00030 0.01076
Br9 0.00142 0.00109 -0.00098
Br10 -0.00017 -0.00078 0.00069
Br11 0.00151 0.00164 0.00159
Br12 -0.00149 -0.00170 0.00291
Br13 -0.00169 -0.00090 -0.00101
Br14 0.00065 0.00029 0.00015
Br15 -0.00034 0.00118 -0.00163
Br16 0.00068 -0.00022 -0.00100
Br17 0.00036 0.00081 -0.00002
Br18 -0.00184 -0.00107 -0.00283
Br19 -0.00022 0.00016 0.00021
Br20 -0.00245 -0.00377 0.00213
Br21 -0.00014 -0.00020 0.00165
Br22 0.00048 0.00016 -0.00207
Br23 -0.00106 0.00040 -0.00028
Br24 -0.00002 0.00022 -0.00379
Br25 0.00011 0.00032 -0.00105
Br26 -0.00107 -0.00087 -0.00029
Br27 0.00031 -0.00012 0.00007
Br28 -0.00039 0.00022 0.00060
Br29 0.00110 -0.00062 0.00066
Br30 -0.00040 0.00038 0.00023

Li5 moved by 0.00155 0.00655 -0.01341
Li1 -0.00011 0.00012 -0.00077
Li2 -0.00018 -0.00201 0.00093
Li3 0.00085 0.00091 -0.00102
Li4 0.00013 0.00213 0.00014
Li5 -0.00373 -0.01032 0.01560
Li6 0.00111 0.00132 -0.00012
Li7 0.00128 0.00128 -0.00102
Na1 0.00141 -0.00078 0.00048
Na2 -0.00089 0.00138 0.00025
Na3 -0.00167 -0.00119 0.00083
Na4 -0.00021 0.00000 -0.00032
Na5 -0.00067 0.00071 -0.00014
Na6 0.00032 0.00080 -0.00051
Na7 -0.00032 0.00093 0.00042
Na8 0.00059 -0.00183 -0.00007
Cu1 0.00064 0.00069 0.00195
Cu2 0.00079 -0.00018 -0.00378
Cu3 0.00100 -0.00076 0.00045
Cu4 0.00055 -0.00001 0.00034
Cu5 0.00023 -0.00065 0.00117
Cu6 -0.00143 0.00042 -0.00123
Cu7 -0.00048 -0.00035 0.00046
Cu8 -0.00054 0.00080 -0.00047
Ga1 -0.00025 0.00023 -0.00203
Ga2 -0.00037 0.00047 -0.00001
Ga3 -0.00349 0.00375 0.00023
Ga4 0.00095 0.00011 0.00289
Ga5 -0.00306 0.00746 -0.00006
Ga6 0.00060 -0.00053 -0.00115
Ga7 0.00011 0.00057 0.00035
Br1 0.00016 -0.00065 -0.00033
Br2 -0.00114 -0.00068 0.00059
Br3 -0.00264 -0.00166 0.00007
Br4 0.00014 -0.00127 0.00160
Br5 0.00210 -0.00373 0.00142
Br6 0.00099 0.00065 -0.00046
Br7 0.00069 -0.00102 0.00060
Br8 0.00184 -0.00322 -0.01090
Br9 0.00180 0.00207 -0.00144
Br10 -0.00016 -0.00131 0.00064
Br11 0.00247 0.00202 -0.00190
Br12 0.00284 0.00281 -0.00171
Br13 -0.00110 -0.00148 -0.00024
Br14 0.00064 0.00029 -0.00009
Br15 -0.00203 0.00182 -0.00030
Br16 0.00041 -0.00049 0.00027
Br17 -0.00034 0.00048 0.00015
Br18 -0.00215 -0.00041 -0.00303
Br19 -0.00034 -0.00107 -0.00005
Br20 0.00329 0.00117 -0.00154
Br21 0.00017 0.00216 -0.00129
Br22 0.00032 -0.00049 0.00036
Br23 -0.00048 -0.00034 -0.00105
Br24 0.00061 0.00025 0.00417
Br25 0.00004 -0.00088 -0.00045
Br26 -0.00089 -0.00052 0.00008
Br27 -0.00008 0.00103 0.00115
Br28 -0.00037 -0.00071 0.00033
Br29 0.00153 -0.00018 -0.00006
Br30 -0.00111 0.00012 -0.00040

Li6 moved by 0.01500 0.00002 0.00002
Li1 0.00221 -0.00005 -0.00112
Li2 -0.00089 -0.00037 0.00082
Li3 -0.00065 0.00030 -0.00198
Li4 -0.00086 0.00196 -0.00185
Li5 0.00051 -0.00075 -0.00035
Li6 -0.02045 0.01401 0.00467
Li7 0.00141 0.00031 0.00009
Na1 0.00038 -0.00002 0.00010
Na2 0.00069 -0.00113 0.00105
Na3 -0.00027 0.00010 -0.00013
Na4 -0.00023 -0.00020 -0.00046
Na5 0.00100 0.00066 0.00185
Na6 0.00198 -0.00011 -0.00106
Na7 0.00013 -0.00020 -0.00024
Na8 -0.00180 0.00022 0.00087
Cu1 0.00234 -0.00185 -0.00035
Cu2 0.00028 -0.00010 -0.00040
Cu3 -0.00011 -0.00215 -0.00055
Cu4 0.00030 -0.00030 0.00047
Cu5 0.00043 -0.00025 0.00172
Cu6 -0.00167 0.00068 -0.00045
Cu7 -0.00180 0.00022 -0.00188
Cu8 -0.00058 0.00091 -0.00026
Ga1 0.00003 -0.00032 -0.00238
Ga2 0.00000 -0.00049 -0.00039
Ga3 -0.00278 0.00346 0.00504
Ga4 0.00058 0.00000 0.00386
Ga5 -0.00006 0.00087 -0.00061
Ga6 0.00225 0.00113 -0.00056
Ga7 -0.00044 0.00152 -0.00012
Br1 -0.00117 0.00074 -0.00061
Br2 -0.00139 -0.00019 0.00089
Br3 -0.00231 -0.00177 -0.00051
Br4 0.00060 -0.00043 0.00055
Br5 0.00159 -0.00374 0.00025
Br6 -0.00074 0.00090 -0.00124
Br7 0.00114 -0.00035 0.00052
Br8 0.00070 -0.00188 0.00036
Br9 0.00143 0.00164 -0.00110
Br10 0.00270 -0.00124 0.00189
Br11 0.00218 0.00169 -0.00064
Br12 0.00060 0.00036 0.00084
Br13 0.00487 -0.00632 -0.00273
Br14 0.00588 0.00223 0.00055
Br15 -0.00118 0.00124 -0.00107
Br16 0.00047 -0.00002 0.00014
Br17 0.00026 0.00068 0.00041
Br18 -0.00230 -0.00080 -0.00244
Br19 -0.00052 -0.00058 0.00082
Br20 0.00035 -0.00033 0.00133
Br21 -0.00009 0.00120 0.00030
Br22 -0.00225 -0.00278 -0.00242
Br23 0.00691 -0.00658 -0.00180
Br24 0.00014 0.00044 0.00005
Br25 0.00022 -0.00049 -0.00065
Br26 -0.00031 -0.00090 -0.00074
Br27 0.00044 -0.00001 0.00084
Br28 -0.00062 -0.00043 0.00045
Br29 0.00134 -0.00052 0.00054
Br30 -0.00051 0.00043 -0.00020

Li6 moved by -0.01500 -0.00002 -0.00002
Li1 -0.00274 -0.00039 -0.00002
Li2 -0.00097 -0.00043 0.00057
Li3 0.00102 0.00000 0.00041
Li4 0.00101 0.00088 0.00183
Li5 0.00077 -0.00038 -0.00041
Li6 0.02302 -0.01114 -0.00499
Li7 -0.00131 -0.00082 0.00065
Na1 0.00027 0.00047 0.00052
Na2 -0.00019 0.00107 -0.00061
Na3 -0.00033 0.00028 -0.00023
Na4 -0.00005 -0.00025 0.00005
Na5 -0.00209 -0.00030 -0.00254
Na6 -0.00163 0.00134 0.00100
Na7 -0.00035 -0.00028 -0.00032
Na8 0.00226 -0.00014 -0.00036
Cu1 -0.00168 0.00257 0.00166
Cu2 0.00014 -0.00025 -0.00057
Cu3 0.00267 0.00050 0.00173
Cu4 0.00019 -0.00030 0.00081
Cu5 -0.00042 0.00044 0.00136
Cu6 -0.00129 -0.00011 -0.00081
Cu7 0.00067 -0.00016 0.00289
Cu8 -0.00059 0.00051 -0.00026
Ga1 -0.00056 -0.00015 -0.00155
Ga2 -0.00039 -0.00052 -0.00071
Ga3 -0.00459 0.00256 -0.00100
Ga4 0.00113 -0.00035 0.00311
Ga5 -0.00026 0.00080 -0.00104
Ga6 -0.00115 -0.00106 -0.00057
Ga7 0.00049 -0.00031 0.00123
Br1 0.00151 -0.00016 -0.00033
Br2 0.00005 -0.00019 0.00039
Br3 -0.00270 -0.00175 -0.00016
Br4 0.00175 0.00016 0.00106
Br5 0.00272 -0.00387 0.00116
Br6 0.00194 0.00031 -0.00002
Br7 0.00108 -0.00008 0.00036
Br8 0.00062 -0.00179 0.00044
Br9 0.00179 0.00153 -0.00131
Br10 -0.00301 -0.00086 -0.00051
Br11 0.00180 0.00196 0.00035
Br12 0.00089 0.00083 0.00036
Br13 -0.00771 0.00413 0.00158
Br14 -0.00498 -0.00197 -0.00041
Br15 -0.00119 0.00176 -0.00085
Br16 0.00061 -0.00070 -0.00086
Br17 -0.00024 0.00061 -0.00027
Br18 -0.00169 -0.00068 -0.00343
Br19 -0.00004 -0.00033 -0.00065
Br20 0.00048 -0.00226 -0.00077
Br21 0.00013 0.00073 0.00008
Br22 0.00303 0.00242 0.00069
Br23 -0.00813 0.00617 0.00031
Br24 0.00043 0.00005 0.00029
Br25 -0.00008 -0.00007 -0.00085
Br26 -0.00164 -0.00049 0.00054
Br27 -0.00022 0.00093 0.00039
Br28 -0.00014 -0.00005 0.00049
Br29 0.00128 -0.00028 0.00006
Br30 -0.00101 0.00006 0.00003

Li6 moved by -0.00520 0.01407 0.00009
Li1 -0.00214 -0.00238 -0.00036
Li2 -0.00082 0.00003 0.00068
Li3 0.00092 0.00044 -0.00160
Li4 0.00097 0.00036 0.00278
Li5 0.00090 -0.00015 -0.00040
Li6 0.02059 -0.03066 -0.00734
Li7 0.00031 0.00021 0.00022
Na1 0.00013 0.00040 0.00035
Na2 -0.00108 0.00159 -0.00156
Na3 -0.00033 0.00023 -0.00040
Na4 -0.00015 -0.00007 -0.00016
Na5 -0.00076 -0.00095 0.00019
Na6 -0.00114 -0.00102 0.00027
Na7 -0.00027 -0.00029 -0.00050
Na8 0.00148 0.00273 0.00025
Cu1 -0.00193 0.00361 0.00196
Cu2 -0.00001 0.00051 -0.00049
Cu3 0.00326 0.00168 0.00254
Cu4 0.00025 -0.00028 0.00101
Cu5 -0.00001 0.00020 0.00143
Cu6 -0.00128 0.00024 -0.00071
Cu7 -0.00065 0.00032 -0.00051
Cu8 -0.00045 0.00110 -0.00019
Ga1 -0.00037 -0.00048 -0.00088
Ga2 -0.00044 0.00010 -0.00135
Ga3 -0.00324 0.00207 0.00286
Ga4 0.00105 0.00224 0.00342
Ga5 -0.00012 0.00050 -0.00025
Ga6 0.00048 0.00074 -0.00077
Ga7 0.00086 -0.00119 0.00209
Br1 0.00062 0.00085 -0.00020
Br2 0.00010 -0.00017 -0.00050
Br3 -0.00270 -0.00240 0.00000
Br4 0.00131 -0.00041 0.00066
Br5 0.00218 -0.00314 0.00111
Br6 0.00183 -0.00085 -0.00048
Br7 0.00090 -0.00015 0.00033
Br8 0.00051 -0.00162 0.00030
Br9 0.00153 0.00150 -0.00105
Br10 -0.00143 0.00204 -0.00128
Br11 0.00172 0.00174 -0.00110
Br12 0.00067 0.00048 0.00074
Br13 -0.01120 0.01099 0.00452
Br14 0.00097 0.00345 0.00034
Br15 -0.00192 0.00058 -0.00074
Br16 0.00086 -0.00112 -0.00125
Br17 -0.00008 0.00078 -0.00068
Br18 -0.00195 -0.00107 -0.00242
Br19 -0.00015 0.00018 -0.00043
Br20 0.00049 -0.00256 -0.00094
Br21 0.00007 0.00071 0.00036
Br22 -0.00091 -0.00002 -0.00139
Br23 -0.00850 0.00903 0.00023
Br24 0.00051 -0.00049 0.00031
Br25 -0.00005 -0.00062 -0.00076
Br26 -0.00119 0.00084 0.00046
Br27 0.00008 -0.00018 0.00090
Br28 -0.00013 -0.00003 0.00040
Br29 0.00116 -0.00013 -0.00023
Br30 -0.00091 0.00018 0.00017

Li6 moved by 0.00520 -0.01407 -0.00009
Li1 0.00160 0.00196 -0.00077
Li2 -0.00103 -0.00083 0.00071
Li3 -0.00053 -0.00015 0.00004
Li4 -0.00081 0.00247 -0.00282
Li5 0.00038 -0.00098 -0.00036
Li6 -0.01827 0.03275 0.00683
Li7 -0.00022 -0.00073 0.00052
Na1 0.00052 0.00005 0.00027
Na2 0.00156 -0.00163 0.00198
Na3 -0.00027 0.00016 0.00004
Na4 -0.00013 -0.00037 -0.00025
Na5 -0.00031 0.00133 -0.00084
Na6 0.00149 0.00224 -0.00035
Na7 0.00005 -0.00019 -0.00006
Na8 -0.00104 -0.00269 0.00026
Cu1 0.00260 -0.00290 -0.00064
Cu2 0.00042 -0.00086 -0.00048
Cu3 -0.00070 -0.00331 -0.00135
Cu4 0.00024 -0.00031 0.00028
Cu5 0.00002 0.00000 0.00166
Cu6 -0.00167 0.00033 -0.00055
Cu7 -0.00050 -0.00025 0.00150
Cu8 -0.00072 0.00033 -0.00034
Ga1 -0.00016 0.00001 -0.00304
Ga2 0.00005 -0.00110 0.00024
Ga3 -0.00414 0.00394 0.00114
Ga4 0.00067 -0.00259 0.00356
Ga5 -0.00020 0.00117 -0.00141
Ga6 0.00063 -0.00066 -0.00037
Ga7 -0.00081 0.00240 -0.00097
Br1 -0.00028 -0.00026 -0.00073
Br2 -0.00145 -0.00022 0.00178
Br3 -0.00232 -0.00112 -0.00067
Br4 0.00105 0.00014 0.00095
Br5 0.00213 -0.00447 0.00030
Br6 -0.00063 0.00206 -0.00079
Br7 0.00132 -0.00027 0.00054
Br8 0.00081 -0.00206 0.00050
Br9 0.00169 0.00166 -0.00136
Br10 0.00111 -0.00415 0.00262
Br11 0.00227 0.00191 0.00082
Br12 0.00081 0.00071 0.00045
Br13 0.00783 -0.01248 -0.00523
Br14 0.00031 -0.00288 -0.00027
Br15 -0.00045 0.00242 -0.00119
Br16 0.00022 0.00040 0.00053
Br17 0.00010 0.00051 0.00081
Br18 -0.00203 -0.00041 -0.00344
Br19 -0.00041 -0.00110 0.00060
Br20 0.00034 -0.00003 0.00150
Br21 -0.00003 0.00122 0.00002
Br22 0.00170 -0.00030 -0.00032
Br23 0.00772 -0.00973 -0.00185
Br24 0.00006 0.00097 0.00003
Br25 0.00020 0.00006 -0.00074
Br26 -0.00077 -0.00223 -0.00066
Br27 0.00015 0.00110 0.00032
Br28 -0.00063 -0.00046 0.00053
Br29 0.00146 -0.00067 0.00083
Br30 -0.00061 0.00032 -0.00034

Li6 moved by -0.00155 -0.00655 0.01341
Li1 -0.00062 0.00055 -0.00085
Li2 -0.00087 -0.00059 0.00071
Li3 -0.00176 -0.00182 0.00029
Li4 -0.00151 0.00367 0.00055
Li5 0.00067 -0.00079 -0.00041
Li6 0.00252 0.00744 -0.01552
Li7 -0.00045 -0.00080 0.00040
Na1 0.00019 -0.00006 0.00066
Na2 0.00159 -0.00196 -0.00060
Na3 0.00013 -0.00016 0.00079
Na4 -0.00025 -0.00032 0.00033
Na5 0.00126 0.00190 -0.00143
Na6 -0.00064 0.00145 0.00021
Na7 0.00000 -0.00039 -0.00008
Na8 0.00070 -0.00100 -0.00045
Cu1 0.00031 0.00015 0.00069
Cu2 0.00034 -0.00041 -0.00065
Cu3 0.00114 -0.00090 0.00064
Cu4 0.00006 -0.00021 0.00082
Cu5 -0.00008 0.00010 0.00162
Cu6 -0.00129 0.00021 -0.00057
Cu7 -0.00122 -0.00132 0.00181
Cu8 -0.00077 0.00042 -0.00017
Ga1 -0.00024 0.00074 -0.00209
Ga2 0.00059 -0.00207 0.00271
Ga3 -0.00294 0.00407 0.00031
Ga4 0.00085 -0.00080 0.00269
Ga5 0.00015 0.00125 -0.00056
Ga6 -0.00027 -0.00083 -0.00047
Ga7 -0.00100 0.00405 0.00205
Br1 0.00007 0.00007 0.00000
Br2 -0.00067 -0.00038 0.00100
Br3 -0.00224 -0.00093 0.00023
Br4 0.00112 -0.00007 0.00111
Br5 0.00226 -0.00406 0.00082
Br6 0.00099 0.00072 -0.00019
Br7 0.00116 -0.00062 -0.00011
Br8 0.00057 -0.00189 0.00025
Br9 0.00166 0.00179 -0.00157
Br10 0.00115 -0.00391 0.00981
Br11 0.00176 0.00132 -0.00006
Br12 0.00076 0.00081 0.00052
Br13 -0.00223 -0.00032 0.00123
Br14 -0.00201 -0.00254 0.00207
Br15 -0.00101 0.00187 -0.00081
Br16 0.00054 -0.00032 -0.00043
Br17 0.00019 0.00022 -0.00004
Br18 -0.00196 0.00040 -0.00391
Br19 0.00060 -0.00101 -0.00033
Br20 0.00048 -0.00109 0.00050
Br21 -0.00032 0.00158 -0.00011
Br22 0.00184 0.00058 0.00118
Br23 -0.00034 -0.00133 0.00005
Br24 0.00031 0.00039 0.00049
Br25 -0.00013 -0.00049 -0.00114
Br26 -0.00113 -0.00284 -0.00304
Br27 0.00012 0.00108 0.00037
Br28 -0.00087 -0.00067 0.00023
Br29 0.00135 -0.00072 -0.00056
Br30 -0.00022 0.00102 -0.00101

Li6 moved by 0.00155 0.00655 -0.01341
Li1 0.00006 -0.00098 -0.00028
Li2 -0.00098 -0.00021 0.00068
Li3 0.00217 0.00214 -0.00186
Li4 0.00169 -0.00086 -0.00057
Li5 0.00061 -0.00034 -0.00036
Li6 0.00038 -0.00530 0.01645
Li7 0.00054 0.00028 0.00034
Na1 0.00045 0.00051 -0.00003
Na2 -0.00111 0.00191 0.00106
Na3 -0.00072 0.00054 -0.00114
Na4 -0.00002 -0.00013 -0.00074
Na5 -0.00235 -0.00153 0.00078
Na6 0.00101 -0.00023 -0.00029
Na7 -0.00022 -0.00009 -0.00048
Na8 -0.00024 0.00108 0.00095
Cu1 0.00035 0.00057 0.00063
Cu2 0.00008 0.00006 -0.00033
Cu3 0.00140 -0.00076 0.00052
Cu4 0.00044 -0.00038 0.00046
Cu5 0.00008 0.00010 0.00146
Cu6 -0.00167 0.00036 -0.00069
Cu7 0.00007 0.00137 -0.00082
Cu8 -0.00039 0.00100 -0.00036
Ga1 -0.00029 -0.00122 -0.00183
Ga2 -0.00099 0.00107 -0.00382
Ga3 -0.00443 0.00195 0.00368
Ga4 0.00087 0.00044 0.00430
Ga5 -0.00048 0.00042 -0.00109
Ga6 0.00137 0.00090 -0.00067
Ga7 0.00103 -0.00277 -0.00093
Br1 0.00027 0.00051 -0.00095
Br2 -0.00068 -0.00001 0.00027
Br3 -0.00278 -0.00260 -0.00091
Br4 0.00123 -0.00020 0.00050
Br5 0.00206 -0.00356 0.00060
Br6 0.00021 0.00050 -0.00108
Br7 0.00106 0.00019 0.00099
Br8 0.00075 -0.00178 0.00055
Br9 0.00156 0.00137 -0.00084
Br10 -0.00170 0.00204 -0.00951
Br11 0.00223 0.00234 -0.00024
Br12 0.00072 0.00038 0.00067
Br13 -0.00049 -0.00215 -0.00255
Br14 0.00312 0.00299 -0.00199
Br15 -0.00136 0.00114 -0.00112
Br16 0.00055 -0.00039 -0.00028
Br17 -0.00018 0.00106 0.00017
Br18 -0.00202 -0.00188 -0.00195
Br19 -0.00116 0.00010 0.00049
Br20 0.00036 -0.00151 0.00005
Br21 0.00037 0.00034 0.00049
Br22 -0.00105 -0.00090 -0.00291
Br23 -0.00128 0.00147 -0.00139
Br24 0.00026 0.00009 -0.00014
Br25 0.00028 -0.00007 -0.00035
Br26 -0.00083 0.00141 0.00280
Br27 0.00010 -0.00016 0.00086
Br28 0.00011 0.00019 0.00070
Br29 0.00127 -0.00008 0.00116
Br30 -0.00129 -0.00052 0.00084

Li7 moved by 0.01500 0.00002 0.00002
Li1 -0.00259 0.00065 0.00009
Li2 -0.00055 -0.00117 0.00125
Li3 0.00123 0.00046 0.00069
Li4 0.00006 0.00155 0.00012
Li5 -0.00041 -0.00047 -0.00185
Li6 0.00259 0.00191 -0.00013
Li7 -0.01955 -0.00319 0.00025
Na1 0.00061 0.00022 0.00030
Na2 0.00345 -0.00065 -0.00059
Na3 -0.00002 0.00019 0.00027
Na4 -0.00004 -0.00014 0.00001
Na5 0.00030 -0.00067 -0.00078
Na6 0.00050 0.00005 0.00103
Na7 -0.00104 0.00017 -0.00139
Na8 -0.00068 0.00132 0.00028
Cu1 0.00030 0.00058 0.00081
Cu2 0.00023 0.00009 0.00229
Cu3 0.00160 -0.00070 0.00050
Cu4 0.00019 -0.00036 0.00066
Cu5 -0.00006 -0.00002 0.00125
Cu6 -0.00122 -0.00005 -0.00085
Cu7 -0.00059 0.00032 0.00064
Cu8 -0.00107 0.00114 -0.00053
Ga1 -0.00051 -0.00012 -0.00209
Ga2 0.00009 -0.00067 -0.00075
Ga3 -0.00554 0.00310 -0.00263
Ga4 0.00357 -0.00153 0.00278
Ga5 -0.00047 0.00065 -0.00091
Ga6 0.00140 -0.00057 -0.00122
Ga7 0.00030 0.00076 0.00059
Br1 0.00424 -0.00210 -0.00121
Br2 -0.00053 0.00032 0.00079
Br3 -0.00327 -0.00155 -0.00037
Br4 0.00340 -0.00005 0.00104
Br5 0.00258 -0.00374 0.00068
Br6 -0.00048 0.00104 -0.00096
Br7 0.00135 -0.00009 0.00028
Br8 0.00092 -0.00167 0.00029
Br9 0.00162 0.00147 -0.00120
Br10 -0.00091 -0.00120 0.00045
Br11 0.00220 0.00194 0.00033
Br12 0.00325 0.00019 0.00227
Br13 -0.00268 -0.00114 -0.00085
Br14 0.00041 0.00054 -0.00011
Br15 -0.00247 0.00344 0.00019
Br16 0.00047 -0.00022 -0.00047
Br17 -0.00023 0.00062 0.00010
Br18 -0.00176 -0.00076 -0.00272
Br19 0.00017 -0.00092 -0.00017
Br20 0.00018 -0.00166 0.00067
Br21 -0.00032 0.00102 0.00098
Br22 0.00393 0.00023 0.00190
Br23 -0.00097 -0.00090 -0.00089
Br24 0.00777 0.00383 -0.00144
Br25 0.00035 -0.00030 -0.00050
Br26 -0.00108 -0.00078 -0.00012
Br27 0.00034 -0.00004 0.00013
Br28 -0.00037 0.00005 0.00088
Br29 0.00116 -0.00030 0.00017
Br30 -0.00098 0.00011 -0.00026

Li7 moved by -0.01500 -0.00002 -0.00002
Li1 0.00205 -0.00107 -0.00123
Li2 -0.00129 0.00036 0.00013
Li3 -0.00085 -0.00017 -0.00225
Li4 0.00010 0.00128 -0.00014
Li5 0.00168 -0.00066 0.00108
Li6 -0.00013 0.00033 -0.00011
Li7 0.01947 0.00271 0.00049
Na1 0.00004 0.00023 0.00033
Na2 -0.00291 0.00058 0.00102
Na3 -0.00057 0.00020 -0.00062
Na4 -0.00024 -0.00031 -0.00042
Na5 -0.00138 0.00105 0.00012
Na6 -0.00015 0.00117 -0.00110
Na7 0.00081 -0.00064 0.00084
Na8 0.00113 -0.00123 0.00023
Cu1 0.00038 0.00012 0.00050
Cu2 0.00018 -0.00044 -0.00325
Cu3 0.00095 -0.00094 0.00068
Cu4 0.00030 -0.00023 0.00062
Cu5 0.00006 0.00022 0.00184
Cu6 -0.00173 0.00062 -0.00041
Cu7 -0.00055 -0.00026 0.00036
Cu8 -0.00009 0.00027 0.00000
Ga1 -0.00001 -0.00035 -0.00183
Ga2 -0.00049 -0.00032 -0.00036
Ga3 -0.00182 0.00291 0.00665
Ga4 -0.00187 0.00119 0.00421
Ga5 0.00015 0.00101 -0.00074
Ga6 -0.00030 0.00064 0.00009
Ga7 -0.00026 0.00046 0.00054
Br1 -0.00382 0.00251 0.00023
Br2 -0.00082 -0.00070 0.00049
Br3 -0.00174 -0.00197 -0.00030
Br4 -0.00106 -0.00022 0.00056
Br5 0.00174 -0.00387 0.00074
Br6 0.00168 0.00017 -0.00030
Br7 0.00087 -0.00034 0.00060
Br8 0.00040 -0.00200 0.00051
Br9 0.00161 0.00170 -0.00121
Br10 0.00058 -0.00089 0.00088
Br11 0.00179 0.00171 -0.00062
Br12 -0.00175 0.00101 -0.00109
Br13 -0.00011 -0.00124 -0.00040
Br14 0.00088 0.00004 0.00017
Br15 0.00009 -0.00045 -0.00212
Br16 0.00062 -0.00050 -0.00025
Br17 0.00025 0.00067 0.00003
Br18 -0.00222 -0.00073 -0.00315
Br19 -0.00073 0.00000 0.00033
Br20 0.00065 -0.00094 -0.00011
Br21 0.00036 0.00090 -0.00060
Br22 -0.00351 -0.00082 -0.00356
Br23 -0.00056 0.00095 -0.00045
Br24 -0.00677 -0.00295 0.00178
Br25 -0.00021 -0.00026 -0.00099
Br26 -0.00088 -0.00060 -0.00009
Br27 -0.00012 0.00096 0.00110
Br28 -0.00039 -0.00054 0.00005
Br29 0.00145 -0.00049 0.00042
Br30 -0.00054 0.00039 0.00010

Li7 moved by -0.00520 0.01407 0.00009
Li1 0.00199 0.00189 -0.00077
Li2 -0.00169 0.00069 -0.00051
Li3 -0.00005 -0.00086 -0.00037
Li4 0.00016 0.00188 0.00002
Li5 0.00151 -0.00014 -0.00121
Li6 0.00130 0.00152 -0.00029
Li7 0.00378 -0.01657 0.00116
Na1 0.00021 0.00023 0.00023
Na2 -0.00165 -0.00207 0.00038
Na3 -0.00059 0.00042 -0.00098
Na4 -0.00012 -0.00040 0.00009
Na5 -0.00171 0.00215 0.00047
Na6 -0.00048 0.00120 -0.00203
Na7 0.00059 -0.00136 0.00217
Na8 0.00064 0.00128 0.00032
Cu1 0.00050 0.00078 0.00051
Cu2 -0.00012 -0.00058 0.00074
Cu3 0.00093 -0.00129 0.00052
Cu4 0.00024 -0.00037 0.00077
Cu5 -0.00022 0.00086 0.00166
Cu6 -0.00152 0.00009 -0.00054
Cu7 -0.00066 0.00024 0.00019
Cu8 -0.00001 -0.00002 0.00071
Ga1 -0.00002 0.00041 -0.00167
Ga2 -0.00040 -0.00075 -0.00007
Ga3 -0.00332 0.00290 0.00045
Ga4 -0.00142 -0.00218 0.00420
Ga5 -0.00018 0.00121 -0.00112
Ga6 -0.00038 0.00176 0.00114
Ga7 -0.00006 0.00061 0.00032
Br1 -0.00400 0.00721 0.00089
Br2 -0.00088 -0.00118 0.00042
Br3 -0.00222 -0.00124 -0.00043
Br4 0.00045 0.00201 0.00071
Br5 0.00205 -0.00444 0.00158
Br6 0.00058 0.00056 -0.00073
Br7 0.00103 -0.00030 0.00047
Br8 0.00063 -0.00222 0.00071
Br9 0.00163 0.00161 -0.00120
Br10 0.00039 -0.00108 0.00027
Br11 0.00198 0.00120 0.00034
Br12 -0.00068 0.00316 -0.00134
Br13 -0.00070 -0.00040 0.00002
Br14 0.00108 -0.00056 0.00054
Br15 0.00261 -0.00074 -0.00328
Br16 0.00070 -0.00021 -0.00058
Br17 0.00006 0.00061 0.00008
Br18 -0.00232 -0.00095 -0.00333
Br19 -0.00067 -0.00072 -0.00063
Br20 0.00020 -0.00160 0.00041
Br21 0.00013 0.00171 -0.00013
Br22 0.00010 0.00158 0.00004
Br23 -0.00081 -0.00036 -0.00064
Br24 0.00220 0.00448 -0.00041
Br25 -0.00006 -0.00010 -0.00106
Br26 -0.00097 -0.00071 0.00005
Br27 0.00005 0.00028 0.00041
Br28 -0.00053 -0.00080 -0.00023
Br29 0.00150 -0.00069 0.00063
Br30 -0.00039 0.00060 -0.00004

Li7 moved by 0.00520 -0.01407 -0.00009
Li1 -0.00257 -0.00233 -0.00036
Li2 -0.00017 -0.00149 0.00188
Li3 0.00045 0.00116 -0.00118
Li4 0.00000 0.00094 -0.00004
Li5 -0.00024 -0.00100 0.00045
Li6 0.00118 0.00073 0.00005
Li7 -0.00429 0.01689 -0.00009
Na1 0.00044 0.00021 0.00040
Na2 0.00216 0.00202 0.00006
Na3 -0.00001 -0.00004 0.00064
Na4 -0.00016 -0.00004 -0.00049
Na5 0.00064 -0.00178 -0.00114
Na6 0.00085 0.00003 0.00198
Na7 -0.00081 0.00089 -0.00274
Na8 -0.00017 -0.00120 0.00018
Cu1 0.00017 -0.00008 0.00080
Cu2 0.00053 0.00023 -0.00173
Cu3 0.00162 -0.00035 0.00066
Cu4 0.00025 -0.00023 0.00052
Cu5 0.00023 -0.00065 0.00143
Cu6 -0.00144 0.00048 -0.00072
Cu7 -0.00048 -0.00018 0.00082
Cu8 -0.00114 0.00143 -0.00123
Ga1 -0.00052 -0.00089 -0.00226
Ga2 0.00000 -0.00025 -0.00104
Ga3 -0.00405 0.00313 0.00353
Ga4 0.00311 0.00179 0.00279
Ga5 -0.00014 0.00045 -0.00054
Ga6 0.00146 -0.00167 -0.00225
Ga7 0.00011 0.00062 0.00080
Br1 0.00484 -0.00744 -0.00204
Br2 -0.00046 0.00079 0.00087
Br3 -0.00280 -0.00226 -0.00024
Br4 0.00190 -0.00229 0.00089
Br5 0.00228 -0.00318 -0.00016
Br6 0.00063 0.00066 -0.00053
Br7 0.00119 -0.00012 0.00041
Br8 0.00069 -0.00145 0.00009
Br9 0.00160 0.00155 -0.00122
Br10 -0.00073 -0.00101 0.00105
Br11 0.00201 0.00245 -0.00062
Br12 0.00216 -0.00195 0.00245
Br13 -0.00210 -0.00198 -0.00127
Br14 0.00021 0.00114 -0.00049
Br15 -0.00493 0.00373 0.00132
Br16 0.00038 -0.00051 -0.00014
Br17 -0.00005 0.00068 0.00005
Br18 -0.00167 -0.00054 -0.00254
Br19 0.00011 -0.00020 0.00079
Br20 0.00063 -0.00099 0.00015
Br21 -0.00008 0.00021 0.00051
Br22 0.00071 -0.00191 -0.00174
Br23 -0.00073 0.00040 -0.00070
Br24 -0.00156 -0.00398 0.00076
Br25 0.00020 -0.00046 -0.00044
Br26 -0.00099 -0.00068 -0.00026
Br27 0.00017 0.00065 0.00082
Br28 -0.00023 0.00032 0.00117
Br29 0.00112 -0.00010 -0.00004
Br30 -0.00113 -0.00010 -0.00013

Li7 moved by -0.00155 -0.00655 0.01341
Li1 -0.00004 -0.00125 -0.00118
Li2 0.00065 -0.00275 0.00014
Li3 0.00124 0.00141 -0.00191
Li4 0.00014 0.00127 0.00007
Li5 -0.00144 -0.00229 0.00082
Li6 0.00060 0.00050 -0.00015
Li7 0.00334 0.00886 -0.01505
Na1 0.00031 -0.00007 0.00053
Na2 -0.00042 0.00096 -0.00016
Na3 0.00018 -0.00014 0.00201
Na4 -0.00005 0.00016 0.00006
Na5 -0.00039 -0.00022 -0.00040
Na6 0.00098 -0.00062 0.00003
Na7 -0.00110 0.00213 0.00082
Na8 0.00030 -0.00078 -0.00009
Cu1 0.00034 0.00011 0.00055
Cu2 0.00194 0.00170 -0.00231
Cu3 0.00150 -0.00080 0.00064
Cu4 0.00039 -0.00030 0.00087
Cu5 0.00002 -0.00044 0.00189
Cu6 -0.00146 0.00046 -0.00052
Cu7 -0.00076 0.00007 0.00055
Cu8 -0.00140 0.00311 0.00017
Ga1 -0.00024 -0.00028 -0.00175
Ga2 -0.00008 0.00037 -0.00007
Ga3 -0.00673 0.00046 0.00516
Ga4 0.00033 0.00125 0.00255
Ga5 -0.00017 -0.00009 0.00020
Ga6 0.00059 -0.00024 -0.00105
Ga7 0.00011 0.00022 0.00155
Br1 0.00063 -0.00192 0.00140
Br2 -0.00071 -0.00005 0.00059
Br3 -0.00271 -0.00205 0.00068
Br4 0.00245 -0.00180 0.00262
Br5 0.00201 -0.00315 0.00042
Br6 0.00110 0.00040 -0.00042
Br7 0.00104 -0.00028 -0.00026
Br8 0.00075 -0.00073 -0.00056
Br9 0.00187 0.00147 -0.00197
Br10 0.00000 -0.00103 0.00107
Br11 0.00205 0.00283 -0.00095
Br12 0.00171 -0.00052 0.00581
Br13 -0.00143 -0.00139 -0.00067
Br14 0.00073 0.00038 0.00010
Br15 -0.00208 0.00143 0.00064
Br16 0.00016 -0.00060 -0.00039
Br17 -0.00012 0.00077 -0.00027
Br18 -0.00187 -0.00057 -0.00308
Br19 -0.00046 -0.00105 0.00040
Br20 0.00060 -0.00094 0.00026
Br21 0.00111 0.00034 -0.00039
Br22 -0.00074 -0.00125 0.00003
Br23 -0.00069 0.00054 -0.00043
Br24 -0.00227 -0.00230 0.00293
Br25 0.00057 -0.00065 -0.00090
Br26 -0.00083 -0.00043 -0.00032
Br27 0.00013 0.00012 0.00079
Br28 -0.00042 -0.00035 0.00053
Br29 0.00071 0.00050 -0.00115
Br30 -0.00158 -0.00025 -0.00048

Li7 moved by 0.00155 0.00655 -0.01341
Li1 -0.00051 0.00083 0.00005
Li2 -0.00252 0.00196 0.00126
Li3 -0.00086 -0.00112 0.00036
Li4 0.00003 0.00156 -0.00009
Li5 0.00273 0.00117 -0.00159
Li6 0.00187 0.00175 -0.00009
Li7 -0.00303 -0.00958 0.01609
Na1 0.00034 0.00052 0.00009
Na2 0.00090 -0.00102 0.00061
Na3 -0.00078 0.00052 -0.00237
Na4 -0.00023 -0.00061 -0.00047
Na5 -0.00070 0.00060 -0.00026
Na6 -0.00061 0.00183 -0.00011
Na7 0.00089 -0.00264 -0.00139
Na8 0.00015 0.00085 0.00059
Cu1 0.00034 0.00059 0.00076
Cu2 -0.00152 -0.00204 0.00132
Cu3 0.00105 -0.00085 0.00053
Cu4 0.00010 -0.00029 0.00042
Cu5 -0.00001 0.00064 0.00119
Cu6 -0.00149 0.00011 -0.00074
Cu7 -0.00039 0.00000 0.00045
Cu8 0.00023 -0.00167 -0.00070
Ga1 -0.00029 -0.00019 -0.00216
Ga2 -0.00032 -0.00137 -0.00105
Ga3 -0.00068 0.00552 -0.00114
Ga4 0.00141 -0.00160 0.00442
Ga5 -0.00015 0.00176 -0.00185
Ga6 0.00051 0.00031 -0.00010
Ga7 -0.00006 0.00101 -0.00044
Br1 -0.00033 0.00256 -0.00234
Br2 -0.00064 -0.00034 0.00068
Br3 -0.00230 -0.00147 -0.00135
Br4 -0.00001 0.00149 -0.00065
Br5 0.00231 -0.00446 0.00100
Br6 0.00010 0.00081 -0.00085
Br7 0.00118 -0.00015 0.00114
Br8 0.00058 -0.00294 0.00135
Br9 0.00135 0.00170 -0.00044
Br10 -0.00033 -0.00106 0.00026
Br11 0.00194 0.00081 0.00066
Br12 -0.00043 0.00193 -0.00530
Br13 -0.00137 -0.00099 -0.00057
Br14 0.00056 0.00020 -0.00004
Br15 -0.00030 0.00158 -0.00256
Br16 0.00092 -0.00012 -0.00033
Br17 0.00014 0.00052 0.00040
Br18 -0.00211 -0.00092 -0.00278
Br19 -0.00010 0.00014 -0.00024
Br20 0.00023 -0.00165 0.00029
Br21 -0.00107 0.00159 0.00077
Br22 0.00145 0.00087 -0.00173
Br23 -0.00085 -0.00049 -0.00090
Br24 0.00288 0.00283 -0.00256
Br25 -0.00042 0.00009 -0.00059
Br26 -0.00112 -0.00096 0.00012
Br27 0.00009 0.00080 0.00045
Br28 -0.00034 -0.00013 0.00039
Br29 0.00191 -0.00131 0.00175
Br30 0.00007 0.00075 0.00031

Na1 moved by 0.01500 0.00002 0.00002
Li1 -0.00024 -0.00025 -0.00042
Li2 0.00012 -0.00025 0.00193
Li3 0.00047 -0.00055 0.00019
Li4 0.00039 0.00055 0.00011
Li5 0.00368 -0.00117 -0.00153
Li6 0.00129 0.00094 -0.00035
Li7 0.00033 -0.00028 0.00038
Na1 -0.03050 -0.00682 0.00694
Na2 -0.00050 0.00022 -0.00099
Na3 0.00165 -0.00016 -0.00067
Na4 0.00030 -0.00077 -0.00061
Na5 -0.00057 0.00035 -0.00031
Na6 0.00012 0.00047 0.00002
Na7 0.00100 0.00030 -0.00025
Na8 0.00051 0.00000 0.00005
Cu1 -0.00060 -0.00015 -0.00025
Cu2 0.00023 -0.00014 -0.00079
Cu3 0.00095 -0.00067 0.00034
Cu4 0.00019 -0.00075 0.00079
Cu5 0.00043 0.00022 0.00179
Cu6 -0.00146 0.00023 -0.00024
Cu7 -0.00138 -0.00018 0.00058
Cu8 -0.00059 0.00066 -0.00021
Ga1 -0.00085 0.00064 -0.00169
Ga2 -0.00322 0.00080 0.00022
Ga3 -0.00322 0.00294 0.00194
Ga4 0.00147 0.00065 0.00485
Ga5 0.00135 0.00008 -0.00116
Ga6 0.00059 0.00041 -0.00034
Ga7 -0.00151 0.00255 -0.00354
Br1 -0.00013 0.00000 -0.00011
Br2 -0.00019 -0.00021 0.00041
Br3 -0.00206 -0.00199 -0.00092
Br4 0.00098 -0.00029 0.00091
Br5 0.00188 -0.00353 0.00071
Br6 0.00074 0.00035 -0.00075
Br7 0.00100 -0.00017 0.00020
Br8 -0.00075 -0.00066 0.00013
Br9 0.00103 0.00146 -0.00125
Br10 0.00026 -0.00095 0.00066
Br11 0.00128 0.00170 -0.00042
Br12 -0.00035 0.00085 0.00044
Br13 -0.00108 -0.00112 -0.00041
Br14 0.00075 0.00034 -0.00013
Br15 -0.00127 0.00130 -0.00118
Br16 0.00073 -0.00041 -0.00040
Br17 0.00134 -0.00058 0.00182
Br18 -0.00140 -0.00077 -0.00288
Br19 -0.00045 -0.00022 -0.00027
Br20 0.00422 -0.00391 -0.00167
Br21 0.01013 0.00737 -0.00393
Br22 0.00028 -0.00004 -0.00097
Br23 -0.00095 0.00069 -0.00013
Br24 0.00015 0.00022 0.00070
Br25 -0.00025 -0.00073 -0.00093
Br26 -0.00088 -0.00080 0.00058
Br27 0.00026 0.00047 0.00084
Br28 -0.00036 -0.00043 0.00037
Br29 0.01150 0.00429 0.00243
Br30 0.00351 -0.00185 -0.00065

Na1 moved by -0.01500 -0.00002 -0.00002
Li1 -0.00032 -0.00017 -0.00071
Li2 -0.00197 -0.00054 -0.00053
Li3 -0.00008 0.00085 -0.00174
Li4 -0.00023 0.00227 -0.00013
Li5 -0.00244 0.00004 0.00080
Li6 0.00118 0.00130 0.00011
Li7 -0.00024 -0.00025 0.00037
Na1 0.03083 0.00733 -0.00661
Na2 0.00100 -0.00028 0.00143
Na3 -0.00223 0.00053 0.00031
Na4 -0.00057 0.00033 0.00020
Na5 -0.00051 0.00003 -0.00036
Na6 0.00024 0.00076 -0.00010
Na7 -0.00122 -0.00078 -0.00031
Na8 -0.00006 0.00008 0.00046
Cu1 0.00128 0.00084 0.00156
Cu2 0.00019 -0.00020 -0.00018
Cu3 0.00160 -0.00097 0.00083
Cu4 0.00030 0.00015 0.00049
Cu5 -0.00041 -0.00002 0.00130
Cu6 -0.00150 0.00034 -0.00102
Cu7 0.00023 0.00024 0.00042
Cu8 -0.00058 0.00077 -0.00031
Ga1 0.00031 -0.00111 -0.00224
Ga2 0.00283 -0.00178 -0.00134
Ga3 -0.00415 0.00308 0.00206
Ga4 0.00026 -0.00101 0.00212
Ga5 -0.00168 0.00160 -0.00049
Ga6 0.00051 -0.00034 -0.00079
Ga7 0.00153 -0.00131 0.00463
Br1 0.00047 0.00059 -0.00083
Br2 -0.00116 -0.00017 0.00087
Br3 -0.00295 -0.00153 0.00028
Br4 0.00138 0.00002 0.00071
Br5 0.00243 -0.00409 0.00070
Br6 0.00046 0.00087 -0.00052
Br7 0.00122 -0.00026 0.00068
Br8 0.00209 -0.00303 0.00067
Br9 0.00220 0.00170 -0.00116
Br10 -0.00059 -0.00114 0.00067
Br11 0.00270 0.00195 0.00013
Br12 0.00183 0.00035 0.00074
Br13 -0.00171 -0.00127 -0.00084
Br14 0.00054 0.00024 0.00019
Br15 -0.00111 0.00171 -0.00075
Br16 0.00035 -0.00031 -0.00032
Br17 -0.00129 0.00185 -0.00165
Br18 -0.00259 -0.00073 -0.00299
Br19 -0.00011 -0.00069 0.00043
Br20 -0.00345 0.00146 0.00233
Br21 -0.01052 -0.00591 0.00451
Br22 0.00051 -0.00029 -0.00074
Br23 -0.00059 -0.00064 -0.00121
Br24 0.00043 0.00026 -0.00036
Br25 0.00039 0.00018 -0.00056
Br26 -0.00108 -0.00059 -0.00078
Br27 -0.00003 0.00045 0.00040
Br28 -0.00039 -0.00005 0.00056
Br29 -0.00833 -0.00471 -0.00185
Br30 -0.00491 0.00215 0.00045

Na1 moved by -0.00520 0.01407 0.00009
Li1 -0.00018 0.00016 -0.00061
Li2 -0.00096 -0.00121 0.00111
Li3 -0.00058 0.00107 -0.00260
Li4 -0.00039 0.00306 0.00000
Li5 -0.00095 -0.00258 -0.00007
Li6 0.00098 0.00128 -0.00032
Li7 -0.00006 -0.00025 0.00007
Na1 0.00444 -0.02483 0.00215
Na2 0.00058 0.00016 -0.00076
Na3 -0.00146 -0.00117 0.00014
Na4 -0.00079 0.00120 0.00038
Na5 -0.00029 0.00059 -0.00025
Na6 -0.00004 0.00015 -0.00055
Na7 0.00011 0.00032 -0.00041
Na8 -0.00022 -0.00001 0.00088
Cu1 0.00138 0.00118 0.00226
Cu2 0.00004 0.00013 -0.00044
Cu3 0.00136 -0.00072 0.00044
Cu4 0.00024 0.00100 0.00054
Cu5 0.00074 -0.00023 0.00190
Cu6 -0.00120 0.00058 -0.00078
Cu7 -0.00090 -0.00009 0.00105
Cu8 -0.00064 0.00099 -0.00030
Ga1 0.00085 0.00175 -0.00181
Ga2 0.00227 0.00343 0.00049
Ga3 -0.00379 0.00286 0.00158
Ga4 0.00059 -0.00047 0.00156
Ga5 -0.00028 0.00152 -0.00108
Ga6 0.00109 0.00044 -0.00010
Ga7 0.00322 0.00075 -0.00086
Br1 0.00007 0.00009 -0.00025
Br2 -0.00111 -0.00067 0.00048
Br3 -0.00253 -0.00100 0.00073
Br4 0.00126 -0.00033 0.00088
Br5 0.00187 -0.00345 0.00063
Br6 -0.00015 0.00048 -0.00080
Br7 0.00129 -0.00096 0.00063
Br8 0.00125 -0.00187 0.00058
Br9 0.00189 0.00165 -0.00162
Br10 -0.00019 -0.00180 0.00123
Br11 0.00249 0.00163 -0.00006
Br12 0.00085 0.00118 0.00083
Br13 -0.00163 -0.00128 -0.00005
Br14 0.00072 0.00029 -0.00027
Br15 -0.00105 0.00143 -0.00094
Br16 0.00048 -0.00071 -0.00001
Br17 -0.00284 0.00381 -0.00503
Br18 -0.00253 -0.00016 -0.00297
Br19 0.00031 -0.00184 0.00021
Br20 -0.00490 0.00470 0.00411
Br21 0.00410 0.00517 -0.00127
Br22 0.00044 -0.00028 -0.00038
Br23 -0.00039 -0.00103 -0.00133
Br24 0.00037 0.00057 0.00005
Br25 0.00005 -0.00069 -0.00084
Br26 -0.00114 0.00003 -0.00010
Br27 0.00014 0.00013 0.00019
Br28 -0.00165 -0.00138 0.00054
Br29 0.00312 0.00107 0.00057
Br30 -0.00539 0.00441 0.00064

Na1 moved by 0.00520 -0.01407 -0.00009
Li1 -0.00037 -0.00059 -0.00052
Li2 -0.00090 0.00041 0.00028
Li3 0.00098 -0.00078 0.00106
Li4 0.00055 -0.00024 -0.00001
Li5 0.00223 0.00143 -0.00069
Li6 0.00148 0.00097 0.00008
Li7 0.00015 -0.00028 0.00068
Na1 -0.00374 0.02529 -0.00155
Na2 -0.00009 -0.00022 0.00119
Na3 0.00087 0.00157 -0.00050
Na4 0.00052 -0.00165 -0.00079
Na5 -0.00079 -0.00022 -0.00041
Na6 0.00040 0.00107 0.00047
Na7 -0.00032 -0.00079 -0.00015
Na8 0.00066 0.00008 -0.00037
Cu1 -0.00070 -0.00048 -0.00093
Cu2 0.00037 -0.00047 -0.00054
Cu3 0.00119 -0.00092 0.00074
Cu4 0.00026 -0.00159 0.00074
Cu5 -0.00073 0.00043 0.00118
Cu6 -0.00175 -0.00001 -0.00048
Cu7 -0.00024 0.00015 -0.00005
Cu8 -0.00053 0.00043 -0.00023
Ga1 -0.00137 -0.00221 -0.00210
Ga2 -0.00270 -0.00445 -0.00162
Ga3 -0.00358 0.00315 0.00243
Ga4 0.00113 0.00011 0.00540
Ga5 -0.00005 0.00015 -0.00057
Ga6 0.00001 -0.00037 -0.00103
Ga7 -0.00316 0.00047 0.00199
Br1 0.00027 0.00050 -0.00069
Br2 -0.00025 0.00029 0.00080
Br3 -0.00248 -0.00251 -0.00138
Br4 0.00110 0.00007 0.00074
Br5 0.00244 -0.00417 0.00079
Br6 0.00134 0.00074 -0.00046
Br7 0.00093 0.00054 0.00025
Br8 0.00008 -0.00180 0.00022
Br9 0.00133 0.00151 -0.00079
Br10 -0.00014 -0.00029 0.00010
Br11 0.00150 0.00202 -0.00023
Br12 0.00063 0.00002 0.00036
Br13 -0.00116 -0.00111 -0.00120
Br14 0.00056 0.00029 0.00032
Br15 -0.00132 0.00157 -0.00098
Br16 0.00060 0.00000 -0.00071
Br17 0.00284 -0.00240 0.00492
Br18 -0.00146 -0.00133 -0.00290
Br19 -0.00087 0.00093 -0.00005
Br20 0.00541 -0.00689 -0.00321
Br21 -0.00412 -0.00325 0.00166
Br22 0.00036 -0.00005 -0.00134
Br23 -0.00115 0.00109 0.00000
Br24 0.00020 -0.00008 0.00029
Br25 0.00010 0.00014 -0.00065
Br26 -0.00082 -0.00142 -0.00011
Br27 0.00008 0.00079 0.00104
Br28 0.00089 0.00089 0.00039
Br29 -0.00054 -0.00192 0.00002
Br30 0.00426 -0.00437 -0.00091

Na1 moved by -0.00155 -0.00655 0.01341
Li1 -0.00027 -0.00034 -0.00050
Li2 -0.00036 0.00050 -0.00016
Li3 0.00109 -0.00116 -0.00091
Li4 0.00000 0.00170 -0.00017
Li5 -0.00067 0.00049 -0.00054
Li6 0.00115 0.00106 0.00034
Li7 0.00000 -0.00035 0.00069
Na1 0.01274 0.01775 -0.01594
Na2 -0.00047 -0.00123 0.00188
Na3 -0.00068 0.00098 -0.00050
Na4 0.00004 -0.00064 -0.00035
Na5 -0.00060 -0.00006 -0.00027
Na6 0.00053 0.00077 0.00102
Na7 -0.00083 -0.00092 -0.00031
Na8 0.00012 0.00025 0.00034
Cu1 0.00034 0.00080 0.00098
Cu2 0.00018 -0.00029 0.00000
Cu3 0.00096 -0.00099 0.00096
Cu4 0.00043 -0.00208 -0.00006
Cu5 0.00094 0.00025 0.00170
Cu6 -0.00189 0.00006 -0.00057
Cu7 -0.00081 0.00037 0.00100
Cu8 -0.00043 0.00060 -0.00025
Ga1 -0.00067 -0.00115 -0.00288
Ga2 0.00009 -0.00179 -0.00285
Ga3 -0.00370 0.00278 0.00275
Ga4 0.00177 0.00074 0.00791
Ga5 -0.00051 0.00041 -0.00102
Ga6 0.00104 0.00085 -0.00003
Ga7 -0.00462 -0.00177 0.00286
Br1 0.00032 0.00059 -0.00084
Br2 -0.00070 -0.00030 0.00123
Br3 -0.00259 -0.00270 -0.00209
Br4 0.00128 0.00025 0.00052
Br5 0.00210 -0.00390 0.00045
Br6 0.00009 0.00021 -0.00114
Br7 0.00103 0.00013 0.00082
Br8 0.00065 -0.00195 0.00075
Br9 0.00146 0.00148 -0.00077
Br10 -0.00020 -0.00043 0.00064
Br11 0.00240 0.00192 0.00023
Br12 0.00095 0.00024 0.00071
Br13 -0.00109 -0.00082 -0.00149
Br14 0.00065 0.00027 -0.00032
Br15 -0.00129 0.00101 -0.00170
Br16 0.00088 0.00021 -0.00083
Br17 0.00405 -0.00402 0.00790
Br18 -0.00239 -0.00113 -0.00215
Br19 -0.00053 0.00013 0.00043
Br20 -0.00051 -0.00084 0.00132
Br21 -0.00787 -0.00456 0.00338
Br22 0.00008 0.00018 -0.00174
Br23 -0.00072 -0.00007 -0.00093
Br24 0.00047 0.00010 -0.00045
Br25 -0.00007 -0.00035 -0.00089
Br26 -0.00052 -0.00062 -0.00054
Br27 0.00015 0.00028 0.00058
Br28 0.00020 0.00040 0.00060
Br29 -0.00226 -0.00243 0.00063
Br30 -0.00056 -0.00068 0.00055

Na1 moved by 0.00155 0.00655 -0.01341
Li1 -0.00028 -0.00009 -0.00063
Li2 -0.00149 -0.00130 0.00154
Li3 -0.00069 0.00144 -0.00066
Li4 0.00016 0.00112 0.00015
Li5 0.00196 -0.00162 -0.00023
Li6 0.00132 0.00118 -0.00058
Li7 0.00009 -0.00017 0.00005
Na1 -0.01182 -0.01751 0.01697
Na2 0.00095 0.00114 -0.00143
Na3 0.00008 -0.00060 0.00015
Na4 -0.00032 0.00020 -0.00005
Na5 -0.00048 0.00043 -0.00039
Na6 -0.00017 0.00045 -0.00110
Na7 0.00061 0.00045 -0.00025
Na8 0.00034 -0.00017 0.00016
Cu1 0.00033 -0.00010 0.00033
Cu2 0.00023 -0.00005 -0.00097
Cu3 0.00159 -0.00065 0.00022
Cu4 0.00006 0.00150 0.00135
Cu5 -0.00093 -0.00004 0.00138
Cu6 -0.00106 0.00051 -0.00068
Cu7 -0.00033 -0.00031 0.00000
Cu8 -0.00073 0.00082 -0.00028
Ga1 0.00015 0.00068 -0.00104
Ga2 -0.00048 0.00082 0.00173
Ga3 -0.00367 0.00323 0.00126
Ga4 -0.00004 -0.00109 -0.00090
Ga5 0.00018 0.00125 -0.00063
Ga6 0.00006 -0.00078 -0.00110
Ga7 0.00471 0.00302 -0.00174
Br1 0.00002 -0.00001 -0.00010
Br2 -0.00065 -0.00008 0.00005
Br3 -0.00235 -0.00086 0.00158
Br4 0.00108 -0.00052 0.00110
Br5 0.00221 -0.00371 0.00097
Br6 0.00111 0.00100 -0.00012
Br7 0.00119 -0.00056 0.00006
Br8 0.00067 -0.00172 0.00004
Br9 0.00177 0.00169 -0.00165
Br10 -0.00013 -0.00166 0.00069
Br11 0.00158 0.00173 -0.00052
Br12 0.00053 0.00095 0.00049
Br13 -0.00170 -0.00157 0.00023
Br14 0.00064 0.00031 0.00037
Br15 -0.00109 0.00199 -0.00023
Br16 0.00020 -0.00093 0.00011
Br17 -0.00416 0.00575 -0.00834
Br18 -0.00160 -0.00038 -0.00374
Br19 -0.00003 -0.00105 -0.00027
Br20 0.00135 -0.00177 -0.00079
Br21 0.00761 0.00625 -0.00299
Br22 0.00071 -0.00050 0.00002
Br23 -0.00082 0.00013 -0.00040
Br24 0.00011 0.00038 0.00080
Br25 0.00021 -0.00021 -0.00061
Br26 -0.00144 -0.00077 0.00034
Br27 0.00007 0.00063 0.00065
Br28 -0.00096 -0.00088 0.00034
Br29 0.00492 0.00165 -0.00001
Br30 -0.00098 0.00119 -0.00072

Na2 moved by 0.01500 0.00002 0.00002
Li1 0.00151 0.00060 -0.00073
Li2 0.00026 0.00015 0.00037
Li3 0.00296 -0.00074 -0.00192
Li4 0.00090 0.00073 -0.00025
Li5 0.00105 -0.00141 0.00053
Li6 0.00167 -0.00013 0.00083
Li7 0.00321 -0.00111 -0.00041
Na1 -0.00043 0.00031 -0.00053
Na2 -0.02795 0.00312 -0.00899
Na3 -0.00005 0.00017 -0.00008
Na4 -0.00006 -0.00028 -0.00029
Na5 -0.00200 0.00108 0.00021
Na6 -0.00062 0.00088 -0.00126
Na7 0.00098 -0.00001 0.00147
Na8 0.00063 -0.00079 0.00028
Cu1 0.00031 0.00050 0.00053
Cu2 0.00015 -0.00016 -0.00210
Cu3 0.00120 -0.00050 0.00103
Cu4 0.00032 -0.00025 0.00069
Cu5 -0.00008 0.00022 0.00153
Cu6 -0.00145 0.00030 -0.00055
Cu7 -0.00062 -0.00018 0.00048
Cu8 -0.00038 0.00049 -0.00030
Ga1 -0.00007 -0.00004 -0.00176
Ga2 -0.00130 0.00045 -0.00101
Ga3 -0.00286 0.00298 0.00216
Ga4 0.00313 0.00181 0.00782
Ga5 -0.00003 0.00062 -0.00091
Ga6 0.00064 0.00041 -0.00037
Ga7 0.00013 0.00048 0.00087
Br1 0.00481 0.00281 -0.00088
Br2 -0.00083 -0.00080 0.00041
Br3 0.00377 0.00225 -0.00385
Br4 0.00054 -0.00032 0.00133
Br5 0.00179 -0.00381 0.00119
Br6 0.00084 0.00014 -0.00089
Br7 0.00099 -0.00020 0.00067
Br8 0.00053 -0.00157 0.00036
Br9 0.00152 0.00154 -0.00129
Br10 0.00226 -0.00230 0.00009
Br11 0.00202 0.00219 -0.00026
Br12 -0.00048 0.00111 0.00026
Br13 0.00019 -0.00374 0.00532
Br14 0.00104 0.00039 -0.00001
Br15 -0.00232 0.00091 -0.00131
Br16 0.00070 -0.00054 -0.00049
Br17 0.00015 0.00065 -0.00024
Br18 -0.00186 -0.00094 -0.00309
Br19 -0.00103 -0.00056 -0.00016
Br20 0.00079 -0.00112 0.00020
Br21 0.00292 -0.00088 0.00689
Br22 -0.00086 0.00011 -0.00123
Br23 -0.00106 0.00033 -0.00081
Br24 0.00423 -0.00417 -0.00084
Br25 -0.00035 -0.00052 -0.00103
Br26 -0.00106 -0.00055 -0.00009
Br27 -0.00003 0.00084 0.00103
Br28 -0.00040 -0.00061 0.00016
Br29 0.00124 -0.00056 0.00061
Br30 -0.00083 0.00046 0.00057

Na2 moved by -0.01500 -0.00002 -0.00002
Li1 -0.00207 -0.00102 -0.00040
Li2 -0.00212 -0.00095 0.00102
Li3 -0.00253 0.00103 0.00035
Li4 -0.00074 0.00210 0.00023
Li5 0.00023 0.00028 -0.00130
Li6 0.00079 0.00237 -0.00107
Li7 -0.00316 0.00060 0.00117
Na1 0.00107 0.00014 0.00116
Na2 0.02843 -0.00333 0.00942
Na3 -0.00055 0.00021 -0.00028
Na4 -0.00022 -0.00017 -0.00012
Na5 0.00093 -0.00071 -0.00087
Na6 0.00098 0.00034 0.00119
Na7 -0.00120 -0.00047 -0.00204
Na8 -0.00018 0.00087 0.00023
Cu1 0.00036 0.00020 0.00078
Cu2 0.00027 -0.00019 0.00112
Cu3 0.00134 -0.00115 0.00014
Cu4 0.00017 -0.00034 0.00059
Cu5 0.00009 -0.00002 0.00156
Cu6 -0.00151 0.00027 -0.00071
Cu7 -0.00052 0.00024 0.00052
Cu8 -0.00079 0.00093 -0.00023
Ga1 -0.00046 -0.00043 -0.00216
Ga2 0.00089 -0.00144 -0.00010
Ga3 -0.00451 0.00303 0.00185
Ga4 -0.00139 -0.00215 -0.00081
Ga5 -0.00029 0.00104 -0.00074
Ga6 0.00046 -0.00034 -0.00077
Ga7 -0.00009 0.00075 0.00024
Br1 -0.00484 -0.00251 -0.00001
Br2 -0.00052 0.00042 0.00088
Br3 -0.00833 -0.00542 0.00306
Br4 0.00182 0.00005 0.00028
Br5 0.00252 -0.00380 0.00022
Br6 0.00036 0.00107 -0.00038
Br7 0.00123 -0.00022 0.00020
Br8 0.00080 -0.00210 0.00043
Br9 0.00170 0.00162 -0.00112
Br10 -0.00254 0.00011 0.00119
Br11 0.00197 0.00146 -0.00003
Br12 0.00197 0.00008 0.00094
Br13 -0.00304 0.00135 -0.00654
Br14 0.00024 0.00019 0.00007
Br15 -0.00005 0.00209 -0.00061
Br16 0.00038 -0.00017 -0.00023
Br17 -0.00013 0.00064 0.00037
Br18 -0.00212 -0.00054 -0.00278
Br19 0.00048 -0.00035 0.00032
Br20 0.00005 -0.00147 0.00036
Br21 -0.00280 0.00280 -0.00652
Br22 0.00165 -0.00044 -0.00050
Br23 -0.00048 -0.00027 -0.00053
Br24 -0.00377 0.00488 0.00127
Br25 0.00049 -0.00004 -0.00046
Br26 -0.00090 -0.00084 -0.00011
Br27 0.00026 0.00008 0.00020
Br28 -0.00036 0.00013 0.00078
Br29 0.00138 -0.00024 0.00000
Br30 -0.00068 0.00004 -0.00073

Na2 moved by -0.00520 0.01407 0.00009
Li1 -0.00001 0.00029 -0.00075
Li2 -0.00087 0.00009 0.00046
Li3 -0.00167 -0.00159 -0.00037
Li4 -0.00111 0.00329 0.00042
Li5 -0.00017 0.00030 -0.00199
Li6 0.00006 0.00278 -0.00199
Li7 -0.00164 -0.00223 0.00051
Na1 0.00081 0.00046 -0.00047
Na2 0.01312 -0.02385 0.01259
Na3 -0.00047 0.00023 -0.00038
Na4 -0.00015 -0.00029 0.00018
Na5 0.00071 0.00226 -0.00007
Na6 0.00073 0.00079 -0.00076
Na7 -0.00025 -0.00110 0.00013
Na8 -0.00025 0.00166 0.00027
Cu1 0.00040 0.00104 0.00076
Cu2 0.00004 -0.00037 0.00203
Cu3 0.00050 -0.00216 -0.00008
Cu4 0.00015 -0.00040 0.00074
Cu5 -0.00002 0.00025 0.00150
Cu6 -0.00155 0.00027 -0.00051
Cu7 -0.00073 0.00041 0.00016
Cu8 -0.00059 0.00064 -0.00008
Ga1 -0.00012 0.00045 -0.00196
Ga2 0.00082 -0.00202 0.00085
Ga3 -0.00426 0.00274 0.00154
Ga4 0.00158 -0.00111 0.00491
Ga5 -0.00016 0.00117 -0.00069
Ga6 0.00098 0.00052 -0.00021
Ga7 -0.00017 0.00073 -0.00013
Br1 0.00101 0.00276 -0.00053
Br2 -0.00079 -0.00050 0.00067
Br3 -0.00088 0.00032 -0.00141
Br4 0.00179 0.00083 0.00044
Br5 0.00215 -0.00390 0.00093
Br6 -0.00015 0.00059 -0.00090
Br7 0.00119 -0.00043 0.00003
Br8 0.00080 -0.00210 0.00051
Br9 0.00172 0.00161 -0.00115
Br10 -0.00214 0.00257 0.00151
Br11 0.00202 0.00108 -0.00002
Br12 0.00113 0.00085 0.00102
Br13 -0.00355 0.00321 -0.00893
Br14 0.00058 -0.00048 0.00071
Br15 -0.00047 0.00147 -0.00140
Br16 0.00059 -0.00003 -0.00047
Br17 0.00007 0.00064 0.00033
Br18 -0.00223 -0.00051 -0.00306
Br19 0.00034 -0.00069 -0.00036
Br20 0.00023 -0.00224 0.00056
Br21 -0.00253 0.00353 -0.00644
Br22 0.00053 0.00037 -0.00028
Br23 -0.00021 -0.00092 -0.00043
Br24 -0.00604 0.00879 0.00230
Br25 0.00013 -0.00032 -0.00089
Br26 -0.00089 -0.00072 0.00004
Br27 0.00030 -0.00026 0.00009
Br28 -0.00073 -0.00056 0.00019
Br29 0.00135 -0.00060 0.00070
Br30 -0.00066 0.00062 -0.00036

Na2 moved by 0.00520 -0.01407 -0.00009
Li1 -0.00054 -0.00072 -0.00038
Li2 -0.00099 -0.00090 0.00093
Li3 0.00207 0.00191 -0.00119
Li4 0.00128 -0.00046 -0.00044
Li5 0.00143 -0.00143 0.00121
Li6 0.00242 -0.00055 0.00178
Li7 0.00173 0.00170 0.00023
Na1 -0.00016 -0.00002 0.00109
Na2 -0.01244 0.02373 -0.01240
Na3 -0.00013 0.00015 0.00003
Na4 -0.00013 -0.00016 -0.00058
Na5 -0.00181 -0.00191 -0.00059
Na6 -0.00037 0.00044 0.00068
Na7 0.00004 0.00062 -0.00068
Na8 0.00069 -0.00158 0.00024
Cu1 0.00028 -0.00034 0.00055
Cu2 0.00037 0.00002 -0.00299
Cu3 0.00205 0.00051 0.00126
Cu4 0.00035 -0.00019 0.00054
Cu5 0.00003 -0.00005 0.00159
Cu6 -0.00141 0.00030 -0.00075
Cu7 -0.00042 -0.00035 0.00085
Cu8 -0.00058 0.00078 -0.00044
Ga1 -0.00041 -0.00092 -0.00196
Ga2 -0.00123 0.00104 -0.00197
Ga3 -0.00311 0.00327 0.00247
Ga4 0.00014 0.00074 0.00204
Ga5 -0.00017 0.00049 -0.00097
Ga6 0.00012 -0.00045 -0.00093
Ga7 0.00021 0.00050 0.00124
Br1 -0.00069 -0.00217 -0.00041
Br2 -0.00056 0.00012 0.00061
Br3 -0.00413 -0.00386 0.00075
Br4 0.00057 -0.00109 0.00117
Br5 0.00216 -0.00371 0.00049
Br6 0.00134 0.00063 -0.00036
Br7 0.00103 0.00001 0.00085
Br8 0.00052 -0.00158 0.00029
Br9 0.00150 0.00155 -0.00126
Br10 0.00207 -0.00505 -0.00036
Br11 0.00197 0.00257 -0.00026
Br12 0.00036 0.00035 0.00017
Br13 0.00078 -0.00557 0.00787
Br14 0.00071 0.00106 -0.00066
Br15 -0.00190 0.00153 -0.00053
Br16 0.00050 -0.00069 -0.00025
Br17 -0.00005 0.00065 -0.00020
Br18 -0.00176 -0.00098 -0.00280
Br19 -0.00091 -0.00023 0.00051
Br20 0.00060 -0.00036 0.00000
Br21 0.00260 -0.00167 0.00681
Br22 0.00026 -0.00070 -0.00143
Br23 -0.00133 0.00097 -0.00091
Br24 0.00613 -0.00773 -0.00170
Br25 0.00002 -0.00023 -0.00060
Br26 -0.00107 -0.00068 -0.00024
Br27 -0.00008 0.00117 0.00114
Br28 -0.00002 0.00007 0.00074
Br29 0.00127 -0.00020 -0.00010
Br30 -0.00086 -0.00013 0.00019

Na2 moved by -0.00155 -0.00655 0.01341
Li1 -0.00103 -0.00084 -0.00045
Li2 -0.00127 -0.00100 0.00084
Li3 -0.00073 0.00114 -0.00100
Li4 0.00006 0.00119 0.00006
Li5 0.00194 -0.00233 -0.00057
Li6 0.00242 -0.00073 -0.00093
Li7 -0.00073 0.00077 -0.00001
Na1 -0.00078 -0.00124 0.00177
Na2 -0.00649 0.01950 -0.04897
Na3 -0.00019 -0.00008 0.00014
Na4 -0.00029 0.00013 -0.00003
Na5 -0.00025 -0.00049 -0.00109
Na6 -0.00086 -0.00060 0.00132
Na7 0.00123 0.00102 -0.00088
Na8 0.00033 -0.00004 0.00021
Cu1 0.00023 0.00001 0.00041
Cu2 0.00008 0.00054 -0.00062
Cu3 0.00282 0.00148 0.00200
Cu4 0.00009 -0.00032 0.00095
Cu5 0.00016 -0.00011 0.00192
Cu6 -0.00130 0.00034 -0.00073
Cu7 -0.00085 -0.00014 0.00095
Cu8 -0.00079 0.00100 -0.00016
Ga1 -0.00008 -0.00017 -0.00202
Ga2 -0.00143 0.00174 0.00154
Ga3 -0.00360 0.00281 0.00227
Ga4 0.00121 0.00100 0.00041
Ga5 0.00012 0.00035 -0.00080
Ga6 0.00049 0.00001 -0.00040
Ga7 0.00029 0.00023 0.00230
Br1 -0.00218 -0.00194 0.00103
Br2 -0.00056 0.00014 0.00073
Br3 -0.00585 -0.00438 0.00318
Br4 0.00138 -0.00057 0.00071
Br5 0.00218 -0.00356 0.00045
Br6 0.00078 0.00042 -0.00042
Br7 0.00114 -0.00036 0.00028
Br8 0.00024 -0.00108 0.00011
Br9 0.00139 0.00152 -0.00169
Br10 -0.00051 -0.00153 0.00213
Br11 0.00188 0.00193 -0.00022
Br12 0.00050 0.00063 0.00099
Br13 0.00393 -0.01053 0.01888
Br14 0.00064 0.00104 -0.00018
Br15 -0.00131 0.00128 -0.00031
Br16 0.00056 -0.00076 -0.00087
Br17 0.00005 0.00070 -0.00052
Br18 -0.00186 -0.00052 -0.00370
Br19 -0.00003 -0.00051 0.00044
Br20 0.00041 -0.00032 0.00051
Br21 0.00723 -0.00501 0.02171
Br22 0.00051 -0.00046 -0.00072
Br23 -0.00079 0.00018 -0.00034
Br24 0.00060 -0.00035 0.00105
Br25 -0.00008 -0.00059 -0.00107
Br26 -0.00115 -0.00037 -0.00065
Br27 0.00014 0.00043 0.00051
Br28 -0.00070 -0.00060 0.00061
Br29 0.00121 0.00004 -0.00068
Br30 -0.00014 0.00018 -0.00042

Na2 moved by 0.00155 0.00655 -0.01341
Li1 0.00048 0.00041 -0.00068
Li2 -0.00058 0.00020 0.00055
Li3 0.00112 -0.00085 -0.00055
Li4 0.00010 0.00164 -0.00008
Li5 -0.00068 0.00120 -0.00019
Li6 0.00006 0.00296 0.00068
Li7 0.00083 -0.00129 0.00075
Na1 0.00144 0.00170 -0.00116
Na2 0.00694 -0.01931 0.04956
Na3 -0.00040 0.00046 -0.00049
Na4 0.00002 -0.00058 -0.00037
Na5 -0.00082 0.00087 0.00043
Na6 0.00120 0.00181 -0.00137
Na7 -0.00145 -0.00150 0.00032
Na8 0.00012 0.00011 0.00030
Cu1 0.00044 0.00069 0.00090
Cu2 0.00034 -0.00088 -0.00036
Cu3 -0.00026 -0.00312 -0.00081
Cu4 0.00040 -0.00028 0.00034
Cu5 -0.00015 0.00031 0.00116
Cu6 -0.00165 0.00022 -0.00053
Cu7 -0.00029 0.00020 0.00005
Cu8 -0.00037 0.00043 -0.00037
Ga1 -0.00045 -0.00030 -0.00190
Ga2 0.00103 -0.00274 -0.00267
Ga3 -0.00377 0.00320 0.00173
Ga4 0.00050 -0.00135 0.00655
Ga5 -0.00045 0.00132 -0.00085
Ga6 0.00061 0.00006 -0.00074
Ga7 -0.00024 0.00099 -0.00119
Br1 0.00244 0.00247 -0.00199
Br2 -0.00079 -0.00052 0.00054
Br3 0.00095 0.00092 -0.00385
Br4 0.00098 0.00030 0.00090
Br5 0.00214 -0.00406 0.00097
Br6 0.00042 0.00079 -0.00084
Br7 0.00108 -0.00006 0.00060
Br8 0.00108 -0.00259 0.00069
Br9 0.00184 0.00165 -0.00072
Br10 0.00016 -0.00053 -0.00078
Br11 0.00211 0.00172 -0.00007
Br12 0.00099 0.00057 0.00020
Br13 -0.00625 0.00770 -0.01894
Br14 0.00065 -0.00045 0.00024
Br15 -0.00107 0.00172 -0.00162
Br16 0.00053 0.00003 0.00015
Br17 -0.00003 0.00059 0.00065
Br18 -0.00211 -0.00096 -0.00217
Br19 -0.00053 -0.00040 -0.00029
Br20 0.00043 -0.00229 0.00005
Br21 -0.00767 0.00716 -0.02265
Br22 0.00028 0.00014 -0.00100
Br23 -0.00075 -0.00013 -0.00100
Br24 0.00002 0.00079 -0.00072
Br25 0.00022 0.00003 -0.00042
Br26 -0.00081 -0.00102 0.00044
Br27 0.00009 0.00049 0.00072
Br28 -0.00006 0.00012 0.00032
Br29 0.00141 -0.00085 0.00128
Br30 -0.00138 0.00032 0.00025

Na3 moved by 0.01500 0.00002 0.00002
Li1 -0.00037 -0.00031 -0.00092
Li2 -0.00191 -0.00002 -0.00013
Li3 -0.00045 0.00034 -0.00231
Li4 0.00012 0.00164 0.00007
Li5 0.00187 -0.00034 0.00141
Li6 0.00126 0.00110 0.00034
Li7 0.00032 -0.00047 0.00083
Na1 0.00225 -0.00030 -0.00014
Na2 0.00050 -0.00012 0.00033
Na3 -0.03100 0.00603 0.00133
Na4 -0.00147 0.00069 0.00033
Na5 -0.00049 0.00028 -0.00027
Na6 0.00061 0.00065 -0.00008
Na7 0.00046 -0.00173 0.00096
Na8 0.00028 0.00015 0.00048
Cu1 0.00040 0.00054 0.00070
Cu2 0.00011 0.00000 -0.00038
Cu3 0.00141 -0.00096 0.00073
Cu4 0.00035 -0.00031 0.00070
Cu5 0.00189 0.00038 0.00036
Cu6 -0.00173 0.00048 -0.00115
Cu7 0.00027 0.00059 0.00087
Cu8 -0.00043 0.00093 -0.00025
Ga1 -0.00001 -0.00119 -0.00211
Ga2 0.00263 0.00041 -0.00006
Ga3 -0.00467 0.00330 0.00153
Ga4 0.00049 -0.00057 0.00318
Ga5 -0.00274 0.00544 0.00009
Ga6 0.00089 -0.00051 -0.00112
Ga7 0.00125 -0.00308 0.00235
Br1 0.00002 0.00042 -0.00048
Br2 -0.00078 -0.00007 0.00089
Br3 -0.00237 -0.00165 0.00036
Br4 0.00130 -0.00018 0.00078
Br5 0.00230 -0.00436 0.00121
Br6 0.00067 0.00077 -0.00051
Br7 0.00073 -0.00085 0.00041
Br8 0.01038 -0.00008 -0.00026
Br9 0.00735 -0.00663 -0.00430
Br10 -0.00041 -0.00139 0.00096
Br11 0.00237 0.00142 -0.00050
Br12 0.00209 0.00037 0.00166
Br13 -0.00159 -0.00086 -0.00079
Br14 0.00029 0.00011 -0.00020
Br15 -0.00107 0.00170 -0.00097
Br16 0.00049 -0.00008 -0.00032
Br17 -0.00040 0.00098 -0.00014
Br18 -0.00290 -0.00062 -0.00315
Br19 0.00003 -0.00037 0.00026
Br20 -0.00003 -0.00152 0.00005
Br21 -0.00116 0.00161 0.00027
Br22 0.00067 -0.00005 -0.00058
Br23 -0.00061 -0.00012 -0.00080
Br24 0.00018 0.00020 -0.00001
Br25 0.00014 -0.00040 -0.00082
Br26 0.00115 -0.00054 0.00372
Br27 0.00003 0.00012 0.00037
Br28 -0.00051 -0.00025 0.00038
Br29 0.00530 -0.00410 -0.00324
Br30 0.00451 0.00358 -0.00196

Na3 moved by -0.01500 -0.00002 -0.00002
Li1 -0.00019 -0.00012 -0.00021
Li2 0.00006 -0.00078 0.00152
Li3 0.00084 -0.00004 0.00076
Li4 0.00005 0.00119 -0.00009
Li5 -0.00059 -0.00079 -0.00215
Li6 0.00120 0.00115 -0.00058
Li7 -0.00023 -0.00005 -0.00010
Na1 -0.00162 0.00075 0.00077
Na2 0.00000 0.00005 0.00012
Na3 0.03040 -0.00564 -0.00162
Na4 0.00120 -0.00113 -0.00073
Na5 -0.00059 0.00009 -0.00040
Na6 -0.00025 0.00057 0.00000
Na7 -0.00069 0.00124 -0.00151
Na8 0.00018 -0.00008 0.00003
Cu1 0.00027 0.00016 0.00061
Cu2 0.00031 -0.00035 -0.00059
Cu3 0.00114 -0.00069 0.00045
Cu4 0.00014 -0.00029 0.00058
Cu5 -0.00188 -0.00019 0.00271
Cu6 -0.00123 0.00009 -0.00011
Cu7 -0.00141 -0.00052 0.00013
Cu8 -0.00073 0.00050 -0.00027
Ga1 -0.00052 0.00071 -0.00181
Ga2 -0.00303 -0.00140 -0.00106
Ga3 -0.00271 0.00271 0.00248
Ga4 0.00124 0.00022 0.00380
Ga5 0.00240 -0.00376 -0.00174
Ga6 0.00021 0.00058 -0.00002
Ga7 -0.00120 0.00432 -0.00124
Br1 0.00032 0.00016 -0.00046
Br2 -0.00057 -0.00031 0.00039
Br3 -0.00265 -0.00186 -0.00103
Br4 0.00105 -0.00009 0.00083
Br5 0.00202 -0.00325 0.00021
Br6 0.00053 0.00045 -0.00076
Br7 0.00149 0.00042 0.00046
Br8 -0.00860 -0.00324 0.00103
Br9 -0.00400 0.00951 0.00176
Br10 0.00008 -0.00070 0.00036
Br11 0.00162 0.00223 0.00021
Br12 -0.00061 0.00083 -0.00048
Br13 -0.00120 -0.00152 -0.00046
Br14 0.00100 0.00047 0.00026
Br15 -0.00130 0.00131 -0.00096
Br16 0.00060 -0.00063 -0.00040
Br17 0.00041 0.00031 0.00027
Br18 -0.00108 -0.00086 -0.00271
Br19 -0.00060 -0.00055 -0.00010
Br20 0.00086 -0.00108 0.00050
Br21 0.00120 0.00032 0.00011
Br22 0.00013 -0.00027 -0.00114
Br23 -0.00093 0.00017 -0.00054
Br24 0.00039 0.00028 0.00036
Br25 0.00001 -0.00015 -0.00067
Br26 -0.00316 -0.00082 -0.00406
Br27 0.00019 0.00079 0.00086
Br28 -0.00025 -0.00023 0.00056
Br29 -0.00278 0.00351 0.00393
Br30 -0.00643 -0.00340 0.00193

Na3 moved by -0.00520 0.01407 0.00009
Li1 -0.00029 -0.00007 -0.00060
Li2 -0.00030 -0.00107 0.00257
Li3 0.00038 0.00040 -0.00157
Li4 0.00028 0.00177 0.00007
Li5 0.00054 -0.00150 0.00006
Li6 0.00114 0.00113 -0.00065
Li7 -0.00005 0.00004 -0.00001
Na1 -0.00068 -0.00108 0.00053
Na2 0.00014 0.00003 -0.00009
Na3 0.01579 -0.03421 -0.00370
Na4 0.00129 0.00260 0.00000
Na5 -0.00056 0.00047 -0.00035
Na6 -0.00004 0.00041 -0.00021
Na7 -0.00147 0.00145 -0.00250
Na8 0.00024 -0.00011 0.00051
Cu1 0.00035 0.00027 0.00093
Cu2 0.00033 0.00003 -0.00053
Cu3 0.00087 -0.00043 0.00033
Cu4 0.00037 -0.00020 0.00053
Cu5 -0.00214 -0.00206 0.00329
Cu6 -0.00122 0.00031 -0.00045
Cu7 -0.00126 -0.00079 0.00060
Cu8 -0.00063 0.00095 -0.00033
Ga1 -0.00056 0.00202 -0.00158
Ga2 0.00033 0.00052 -0.00035
Ga3 -0.00278 0.00304 0.00069
Ga4 0.00102 0.00045 0.00324
Ga5 0.00143 0.00336 -0.00072
Ga6 0.00016 0.00084 0.00027
Ga7 -0.00219 0.00401 -0.00369
Br1 0.00023 0.00021 -0.00032
Br2 -0.00051 -0.00063 0.00035
Br3 -0.00247 -0.00157 -0.00022
Br4 0.00078 -0.00049 0.00097
Br5 0.00189 -0.00283 0.00048
Br6 0.00047 0.00026 -0.00078
Br7 0.00064 -0.00077 0.00041
Br8 0.00202 -0.00010 0.00018
Br9 -0.00611 0.01640 0.00301
Br10 -0.00021 -0.00126 0.00092
Br11 0.00172 0.00163 -0.00054
Br12 -0.00004 0.00225 -0.00031
Br13 -0.00118 -0.00135 -0.00020
Br14 0.00104 0.00048 0.00019
Br15 -0.00123 0.00110 -0.00115
Br16 0.00069 -0.00091 -0.00038
Br17 0.00039 0.00028 0.00042
Br18 -0.00141 -0.00042 -0.00323
Br19 -0.00019 -0.00166 0.00025
Br20 0.00048 -0.00130 0.00004
Br21 0.00038 0.00127 0.00040
Br22 0.00035 -0.00021 -0.00017
Br23 -0.00085 -0.00005 -0.00059
Br24 0.00039 0.00024 0.00037
Br25 -0.00003 -0.00118 -0.00064
Br26 -0.00224 0.00039 -0.00253
Br27 -0.00001 0.00035 0.00037
Br28 -0.00067 -0.00119 0.00060
Br29 -0.00432 0.00664 0.00613
Br30 -0.00021 0.00206 -0.00031

Na3 moved by 0.00520 -0.01407 -0.00009
Li1 -0.00026 -0.00035 -0.00053
Li2 -0.00155 0.00026 -0.00117
Li3 0.00001 -0.00010 0.00001
Li4 -0.00011 0.00106 -0.00009
Li5 0.00073 0.00036 -0.00083
Li6 0.00133 0.00111 0.00041
Li7 0.00014 -0.00056 0.00075
Na1 0.00132 0.00153 0.00009
Na2 0.00035 -0.00009 0.00053
Na3 -0.01657 0.03495 0.00358
Na4 -0.00158 -0.00308 -0.00042
Na5 -0.00052 -0.00010 -0.00031
Na6 0.00040 0.00081 0.00014
Na7 0.00128 -0.00195 0.00197
Na8 0.00021 0.00019 0.00000
Cu1 0.00032 0.00043 0.00039
Cu2 0.00009 -0.00037 -0.00045
Cu3 0.00168 -0.00121 0.00085
Cu4 0.00012 -0.00039 0.00076
Cu5 0.00216 0.00228 -0.00021
Cu6 -0.00174 0.00026 -0.00080
Cu7 0.00012 0.00086 0.00040
Cu8 -0.00053 0.00047 -0.00019
Ga1 0.00003 -0.00250 -0.00235
Ga2 -0.00072 -0.00151 -0.00076
Ga3 -0.00459 0.00296 0.00331
Ga4 0.00071 -0.00080 0.00374
Ga5 -0.00172 -0.00169 -0.00093
Ga6 0.00094 -0.00077 -0.00141
Ga7 0.00220 -0.00275 0.00475
Br1 0.00011 0.00037 -0.00062
Br2 -0.00084 0.00024 0.00093
Br3 -0.00254 -0.00194 -0.00045
Br4 0.00157 0.00022 0.00065
Br5 0.00242 -0.00479 0.00094
Br6 0.00073 0.00096 -0.00048
Br7 0.00157 0.00035 0.00047
Br8 -0.00071 -0.00358 0.00062
Br9 0.00998 -0.01411 -0.00584
Br10 -0.00013 -0.00083 0.00041
Br11 0.00227 0.00202 0.00025
Br12 0.00151 -0.00105 0.00147
Br13 -0.00161 -0.00103 -0.00105
Br14 0.00025 0.00011 -0.00013
Br15 -0.00115 0.00190 -0.00078
Br16 0.00039 0.00019 -0.00034
Br17 -0.00037 0.00101 -0.00029
Br18 -0.00258 -0.00107 -0.00263
Br19 -0.00036 0.00075 -0.00010
Br20 0.00035 -0.00130 0.00052
Br21 -0.00034 0.00065 -0.00003
Br22 0.00045 -0.00011 -0.00154
Br23 -0.00069 0.00010 -0.00075
Br24 0.00019 0.00025 -0.00002
Br25 0.00017 0.00062 -0.00085
Br26 0.00026 -0.00178 0.00228
Br27 0.00023 0.00057 0.00086
Br28 -0.00009 0.00070 0.00033
Br29 0.00649 -0.00690 -0.00523
Br30 -0.00132 -0.00155 0.00014

Na3 moved by -0.00155 -0.00655 0.01341
Li1 -0.00029 -0.00044 0.00001
Li2 -0.00197 0.00165 0.00135
Li3 -0.00071 -0.00090 0.00054
Li4 -0.00002 0.00114 0.00003
Li5 0.00223 0.00095 -0.00130
Li6 0.00131 0.00092 0.00088
Li7 0.00042 -0.00099 0.00236
Na1 -0.00017 0.00112 0.00002
Na2 0.00032 -0.00020 0.00058
Na3 0.00178 0.01188 -0.01929
Na4 0.00006 -0.00128 -0.00120
Na5 -0.00054 -0.00001 -0.00016
Na6 0.00019 0.00050 0.00018
Na7 0.00150 -0.00237 -0.00019
Na8 0.00023 0.00039 0.00043
Cu1 0.00024 0.00042 0.00067
Cu2 0.00000 -0.00023 -0.00002
Cu3 0.00133 -0.00084 0.00070
Cu4 0.00020 -0.00043 0.00051
Cu5 -0.00041 0.00104 0.00156
Cu6 -0.00170 0.00022 -0.00059
Cu7 0.00067 0.00151 0.00076
Cu8 -0.00046 0.00070 -0.00022
Ga1 -0.00019 -0.00077 -0.00215
Ga2 -0.00202 -0.00165 -0.00140
Ga3 -0.00445 0.00162 0.00375
Ga4 0.00075 -0.00036 0.00451
Ga5 0.00000 -0.00149 -0.00194
Ga6 0.00049 0.00057 -0.00016
Ga7 0.00192 -0.00346 -0.00141
Br1 -0.00007 0.00087 -0.00100
Br2 -0.00067 -0.00003 0.00066
Br3 -0.00227 -0.00184 -0.00144
Br4 0.00170 0.00022 0.00051
Br5 0.00237 -0.00366 0.00038
Br6 0.00049 0.00056 -0.00078
Br7 0.00150 0.00034 0.00062
Br8 -0.00303 -0.00343 0.00172
Br9 0.00082 0.00107 0.00025
Br10 -0.00004 -0.00075 0.00032
Br11 0.00185 0.00134 0.00055
Br12 0.00211 -0.00079 0.00709
Br13 -0.00156 -0.00070 -0.00103
Br14 0.00022 0.00014 -0.00063
Br15 -0.00062 0.00116 -0.00186
Br16 0.00050 -0.00020 -0.00035
Br17 -0.00021 0.00099 0.00046
Br18 -0.00206 -0.00127 -0.00254
Br19 -0.00035 0.00062 -0.00006
Br20 0.00050 -0.00140 0.00047
Br21 -0.00037 0.00088 0.00042
Br22 0.00051 0.00025 -0.00228
Br23 -0.00067 0.00002 -0.00106
Br24 -0.00014 0.00006 -0.00076
Br25 0.00017 0.00023 -0.00068
Br26 0.00180 -0.00108 0.00674
Br27 0.00004 0.00016 0.00071
Br28 -0.00009 0.00019 0.00059
Br29 0.00107 -0.00052 0.00220
Br30 -0.00372 -0.00235 0.00191

Na3 moved by 0.00155 0.00655 -0.01341
Li1 -0.00026 0.00001 -0.00114
Li2 0.00011 -0.00244 0.00005
Li3 0.00108 0.00119 -0.00209
Li4 0.00018 0.00169 -0.00006
Li5 -0.00094 -0.00207 0.00053
Li6 0.00115 0.00132 -0.00112
Li7 -0.00032 0.00047 -0.00161
Na1 0.00082 -0.00066 0.00060
Na2 0.00018 0.00014 -0.00014
Na3 -0.00214 -0.01151 0.01868
Na4 -0.00034 0.00084 0.00079
Na5 -0.00054 0.00038 -0.00051
Na6 0.00017 0.00072 -0.00026
Na7 -0.00170 0.00187 -0.00037
Na8 0.00022 -0.00031 0.00008
Cu1 0.00044 0.00028 0.00065
Cu2 0.00042 -0.00011 -0.00096
Cu3 0.00122 -0.00080 0.00047
Cu4 0.00030 -0.00016 0.00077
Cu5 0.00041 -0.00085 0.00153
Cu6 -0.00126 0.00035 -0.00066
Cu7 -0.00182 -0.00146 0.00024
Cu8 -0.00071 0.00072 -0.00031
Ga1 -0.00033 0.00028 -0.00177
Ga2 0.00162 0.00066 0.00028
Ga3 -0.00291 0.00441 0.00025
Ga4 0.00098 0.00000 0.00247
Ga5 -0.00031 0.00314 0.00029
Ga6 0.00061 -0.00050 -0.00098
Ga7 -0.00189 0.00471 0.00254
Br1 0.00041 -0.00028 0.00006
Br2 -0.00068 -0.00035 0.00062
Br3 -0.00274 -0.00167 0.00077
Br4 0.00065 -0.00049 0.00110
Br5 0.00194 -0.00396 0.00104
Br6 0.00071 0.00066 -0.00049
Br7 0.00072 -0.00076 0.00026
Br8 0.00441 -0.00019 -0.00089
Br9 0.00236 0.00219 -0.00262
Br10 -0.00029 -0.00134 0.00101
Br11 0.00214 0.00231 -0.00084
Br12 -0.00047 0.00194 -0.00534
Br13 -0.00124 -0.00168 -0.00022
Br14 0.00107 0.00044 0.00068
Br15 -0.00175 0.00185 -0.00007
Br16 0.00059 -0.00052 -0.00037
Br17 0.00023 0.00029 -0.00034
Br18 -0.00191 -0.00022 -0.00332
Br19 -0.00021 -0.00153 0.00022
Br20 0.00033 -0.00120 0.00009
Br21 0.00041 0.00105 -0.00003
Br22 0.00028 -0.00057 0.00056
Br23 -0.00086 0.00003 -0.00028
Br24 0.00071 0.00042 0.00111
Br25 -0.00002 -0.00079 -0.00082
Br26 -0.00403 -0.00023 -0.00733
Br27 0.00019 0.00076 0.00052
Br28 -0.00067 -0.00067 0.00034
Br29 0.00159 -0.00033 -0.00163
Br30 0.00202 0.00274 -0.00206

Na4 moved by 0.01500 0.00002 0.00002
Li1 -0.00020 -0.00022 -0.00036
Li2 -0.00094 -0.00038 0.00063
Li3 -0.00042 0.00054 -0.00177
Li4 -0.00052 0.00136 -0.00095
Li5 0.00078 -0.00061 -0.00031
Li6 0.00115 0.00108 -0.00028
Li7 0.00015 -0.00020 0.00051
Na1 0.00076 -0.00031 0.00030
Na2 0.00033 -0.00001 0.00007
Na3 -0.00164 0.00122 0.00040
Na4 -0.02174 0.00375 0.00182
Na5 -0.00022 0.00022 -0.00016
Na6 0.00028 0.00063 -0.00002
Na7 0.00121 0.00030 0.00171
Na8 0.00023 -0.00005 0.00088
Cu1 0.00016 0.00033 0.00055
Cu2 -0.00111 0.00087 -0.00078
Cu3 0.00217 -0.00130 0.00028
Cu4 -0.00128 -0.00075 0.00166
Cu5 0.00221 0.00151 -0.00003
Cu6 -0.00150 0.00027 -0.00052
Cu7 -0.00016 -0.00089 0.00051
Cu8 0.00042 0.00146 0.00048
Ga1 0.00025 -0.00170 -0.00125
Ga2 0.00348 -0.00103 -0.00087
Ga3 -0.00378 0.00342 0.00224
Ga4 0.00100 -0.00032 0.00303
Ga5 0.00168 0.00227 -0.00081
Ga6 0.00129 -0.00072 -0.00109
Ga7 0.00039 0.00023 0.00067
Br1 0.00003 0.00018 -0.00054
Br2 -0.00091 -0.00008 0.00012
Br3 -0.00245 -0.00160 0.00029
Br4 0.00118 -0.00032 0.00070
Br5 0.00211 -0.00449 0.00110
Br6 0.00057 0.00076 -0.00049
Br7 0.00184 0.00067 0.00000
Br8 0.00062 -0.00268 0.00025
Br9 0.00836 0.00576 -0.00104
Br10 -0.00018 -0.00115 0.00115
Br11 0.00173 0.00167 -0.00009
Br12 0.00091 0.00037 0.00041
Br13 -0.00150 -0.00086 -0.00035
Br14 0.00033 0.00049 -0.00014
Br15 -0.00169 0.00176 -0.00076
Br16 0.00288 -0.00413 -0.00391
Br17 0.00009 0.00094 0.00004
Br18 -0.00300 -0.00040 -0.00317
Br19 0.00084 -0.00006 0.00044
Br20 0.00068 -0.00126 0.00041
Br21 -0.00089 0.00158 0.00052
Br22 0.00044 -0.00026 -0.00106
Br23 -0.00041 0.00020 -0.00080
Br24 0.00047 0.00000 0.00005
Br25 -0.00046 -0.00030 -0.00099
Br26 -0.00092 -0.00045 -0.00007
Br27 0.00244 -0.00101 0.00427
Br28 -0.00119 -0.00010 0.00026
Br29 0.00118 0.00008 0.00021
Br30 0.00286 -0.00603 -0.00340

Na4 moved by -0.01500 -0.00002 -0.00002
Li1 -0.00036 -0.00021 -0.00077
Li2 -0.00091 -0.00042 0.00076
Li3 0.00082 -0.00025 0.00021
Li4 0.00069 0.00147 0.00093
Li5 0.00050 -0.00052 -0.00045
Li6 0.00132 0.00116 0.00004
Li7 -0.00005 -0.00032 0.00023
Na1 -0.00010 0.00076 0.00032
Na2 0.00017 -0.00005 0.00038
Na3 0.00103 -0.00085 -0.00075
Na4 0.02115 -0.00462 -0.00207
Na5 -0.00086 0.00016 -0.00050
Na6 0.00008 0.00059 -0.00005
Na7 -0.00142 -0.00077 -0.00224
Na8 0.00022 0.00013 -0.00037
Cu1 0.00052 0.00037 0.00076
Cu2 0.00153 -0.00121 -0.00019
Cu3 0.00037 -0.00034 0.00090
Cu4 0.00177 0.00017 -0.00038
Cu5 -0.00220 -0.00131 0.00311
Cu6 -0.00146 0.00030 -0.00074
Cu7 -0.00098 0.00095 0.00049
Cu8 -0.00159 -0.00004 -0.00102
Ga1 -0.00080 0.00121 -0.00266
Ga2 -0.00391 0.00006 -0.00024
Ga3 -0.00360 0.00259 0.00177
Ga4 0.00072 -0.00004 0.00395
Ga5 -0.00200 -0.00060 -0.00084
Ga6 -0.00019 0.00079 -0.00005
Ga7 -0.00034 0.00100 0.00044
Br1 0.00031 0.00041 -0.00040
Br2 -0.00044 -0.00031 0.00116
Br3 -0.00257 -0.00192 -0.00095
Br4 0.00118 0.00006 0.00091
Br5 0.00221 -0.00313 0.00032
Br6 0.00063 0.00046 -0.00078
Br7 0.00031 -0.00123 0.00091
Br8 0.00071 -0.00100 0.00054
Br9 -0.00467 -0.00223 -0.00147
Br10 -0.00016 -0.00094 0.00018
Br11 0.00226 0.00199 -0.00020
Br12 0.00058 0.00083 0.00078
Br13 -0.00129 -0.00152 -0.00091
Br14 0.00096 0.00010 0.00019
Br15 -0.00069 0.00124 -0.00116
Br16 -0.00177 0.00331 0.00309
Br17 -0.00007 0.00035 0.00009
Br18 -0.00098 -0.00109 -0.00269
Br19 -0.00141 -0.00086 -0.00028
Br20 0.00015 -0.00133 0.00015
Br21 0.00094 0.00033 -0.00015
Br22 0.00036 -0.00007 -0.00066
Br23 -0.00113 -0.00015 -0.00053
Br24 0.00010 0.00048 0.00030
Br25 0.00061 -0.00026 -0.00050
Br26 -0.00104 -0.00094 -0.00014
Br27 -0.00224 0.00196 -0.00319
Br28 0.00043 -0.00037 0.00066
Br29 0.00144 -0.00088 0.00040
Br30 -0.00444 0.00674 0.00335

Na4 moved by -0.00520 0.01407 0.00009
Li1 -0.00032 -0.00018 -0.00096
Li2 -0.00095 0.00005 0.00067
Li3 0.00079 -0.00071 0.00118
Li4 0.00033 0.00136 -0.00091
Li5 0.00072 -0.00004 -0.00037
Li6 0.00128 0.00129 -0.00008
Li7 0.00009 -0.00043 0.00067
Na1 -0.00035 0.00164 0.00042
Na2 0.00017 -0.00012 0.00060
Na3 0.00103 0.00300 0.00014
Na4 0.01145 -0.02857 -0.00800
Na5 -0.00081 0.00004 -0.00056
Na6 0.00023 0.00094 0.00001
Na7 -0.00013 -0.00111 0.00010
Na8 0.00027 0.00010 -0.00038
Cu1 0.00047 0.00035 0.00048
Cu2 0.00176 -0.00129 0.00023
Cu3 -0.00019 0.00023 0.00128
Cu4 -0.00018 0.00358 -0.00019
Cu5 0.00006 0.00088 0.00093
Cu6 -0.00153 -0.00015 -0.00029
Cu7 -0.00083 0.00052 0.00002
Cu8 -0.00091 -0.00042 0.00025
Ga1 -0.00216 -0.00013 -0.00374
Ga2 -0.00357 -0.00259 -0.00064
Ga3 -0.00369 0.00352 0.00212
Ga4 0.00082 -0.00054 0.00450
Ga5 0.00124 0.00249 -0.00091
Ga6 0.00021 -0.00046 -0.00110
Ga7 -0.00084 0.00214 0.00076
Br1 0.00031 0.00043 -0.00046
Br2 -0.00013 -0.00029 0.00209
Br3 -0.00262 -0.00199 -0.00159
Br4 0.00098 -0.00007 0.00063
Br5 0.00236 -0.00426 0.00080
Br6 0.00091 0.00088 -0.00064
Br7 0.00102 0.00160 0.00015
Br8 0.00070 -0.00246 0.00044
Br9 0.00260 0.00266 -0.00099
Br10 -0.00017 -0.00049 0.00026
Br11 0.00182 0.00157 0.00009
Br12 0.00048 0.00030 0.00017
Br13 -0.00123 -0.00169 -0.00106
Br14 0.00070 0.00015 0.00026
Br15 -0.00087 0.00189 -0.00090
Br16 -0.00331 0.00535 0.00529
Br17 0.00035 0.00013 -0.00004
Br18 -0.00178 -0.00094 -0.00253
Br19 -0.00085 0.00062 -0.00084
Br20 0.00028 -0.00178 0.00045
Br21 0.00050 0.00056 -0.00022
Br22 0.00038 -0.00014 -0.00105
Br23 -0.00102 0.00004 -0.00043
Br24 0.00000 0.00046 0.00015
Br25 0.00029 0.00020 -0.00068
Br26 -0.00079 -0.00201 -0.00014
Br27 -0.00155 0.00236 -0.00222
Br28 0.00117 0.00092 0.00049
Br29 0.00144 -0.00152 0.00058
Br30 -0.00606 0.01236 0.00570

Na4 moved by 0.00520 -0.01407 -0.00009
Li1 -0.00024 -0.00024 -0.00017
Li2 -0.00090 -0.00085 0.00072
Li3 -0.00039 0.00100 -0.00273
Li4 -0.00016 0.00148 0.00089
Li5 0.00055 -0.00110 -0.00039
Li6 0.00118 0.00095 -0.00016
Li7 0.00000 -0.00009 0.00007
Na1 0.00100 -0.00120 0.00021
Na2 0.00033 0.00006 -0.00016
Na3 -0.00160 -0.00259 -0.00049
Na4 -0.01142 0.02805 0.00753
Na5 -0.00027 0.00034 -0.00010
Na6 0.00012 0.00027 -0.00008
Na7 -0.00010 0.00063 -0.00067
Na8 0.00018 -0.00002 0.00089
Cu1 0.00021 0.00035 0.00084
Cu2 -0.00135 0.00095 -0.00121
Cu3 0.00274 -0.00187 -0.00010
Cu4 0.00069 -0.00433 0.00149
Cu5 -0.00007 -0.00069 0.00217
Cu6 -0.00143 0.00072 -0.00096
Cu7 -0.00031 -0.00046 0.00097
Cu8 -0.00025 0.00185 -0.00077
Ga1 0.00164 -0.00033 -0.00015
Ga2 0.00316 0.00159 -0.00047
Ga3 -0.00368 0.00249 0.00189
Ga4 0.00091 0.00019 0.00248
Ga5 -0.00156 -0.00082 -0.00074
Ga6 0.00088 0.00053 -0.00003
Ga7 0.00090 -0.00091 0.00035
Br1 0.00004 0.00015 -0.00048
Br2 -0.00123 -0.00010 -0.00083
Br3 -0.00240 -0.00153 0.00092
Br4 0.00138 -0.00020 0.00098
Br5 0.00196 -0.00336 0.00061
Br6 0.00029 0.00034 -0.00063
Br7 0.00112 -0.00212 0.00075
Br8 0.00062 -0.00121 0.00035
Br9 0.00062 0.00049 -0.00143
Br10 -0.00017 -0.00160 0.00107
Br11 0.00217 0.00209 -0.00038
Br12 0.00100 0.00090 0.00102
Br13 -0.00156 -0.00070 -0.00019
Br14 0.00058 0.00044 -0.00021
Br15 -0.00151 0.00111 -0.00103
Br16 0.00464 -0.00638 -0.00638
Br17 -0.00034 0.00116 0.00017
Br18 -0.00220 -0.00054 -0.00334
Br19 0.00029 -0.00154 0.00100
Br20 0.00056 -0.00082 0.00011
Br21 -0.00045 0.00136 0.00059
Br22 0.00041 -0.00019 -0.00067
Br23 -0.00052 0.00001 -0.00090
Br24 0.00058 0.00002 0.00020
Br25 -0.00015 -0.00076 -0.00081
Br26 -0.00117 0.00061 -0.00006
Br27 0.00176 -0.00147 0.00339
Br28 -0.00194 -0.00141 0.00044
Br29 0.00117 0.00072 0.00002
Br30 0.00408 -0.01120 -0.00541

Na4 moved by -0.00155 -0.00655 0.01341
Li1 0.00008 -0.00051 0.00130
Li2 -0.00094 -0.00060 0.00099
Li3 -0.00067 0.00159 0.00002
Li4 -0.00087 0.00022 0.00115
Li5 0.00064 -0.00074 -0.00025
Li6 0.00100 0.00101 0.00039
Li7 0.00019 0.00015 0.00065
Na1 0.00016 0.00013 0.00028
Na2 0.00019 0.00034 0.00041
Na3 -0.00009 -0.00100 -0.00123
Na4 0.00205 0.00527 -0.01715
Na5 -0.00042 0.00006 0.00005
Na6 0.00019 0.00050 0.00003
Na7 0.00121 0.00097 -0.00088
Na8 0.00012 -0.00029 0.00150
Cu1 0.00029 0.00005 0.00106
Cu2 0.00011 0.00121 0.00043
Cu3 0.00050 -0.00022 0.00103
Cu4 0.00154 -0.00137 -0.00066
Cu5 -0.00059 -0.00062 0.00237
Cu6 -0.00144 0.00072 -0.00099
Cu7 0.00011 -0.00152 0.00056
Cu8 0.00031 0.00254 -0.00082
Ga1 0.00207 -0.00258 -0.00202
Ga2 -0.00110 0.00043 -0.00155
Ga3 -0.00324 0.00286 0.00229
Ga4 0.00086 0.00033 0.00380
Ga5 -0.00201 -0.00086 -0.00085
Ga6 0.00055 0.00023 -0.00013
Ga7 0.00062 0.00004 -0.00061
Br1 -0.00030 0.00000 -0.00103
Br2 -0.00118 0.00043 -0.00028
Br3 -0.00254 -0.00192 -0.00066
Br4 0.00080 -0.00071 0.00086
Br5 0.00207 -0.00351 0.00046
Br6 0.00063 0.00039 -0.00079
Br7 0.00093 -0.00158 0.00161
Br8 0.00068 -0.00119 0.00054
Br9 -0.00187 -0.00081 -0.00032
Br10 0.00045 -0.00124 0.00030
Br11 0.00213 0.00204 -0.00022
Br12 0.00058 0.00026 0.00054
Br13 -0.00133 -0.00143 -0.00085
Br14 0.00041 0.00082 -0.00067
Br15 -0.00146 0.00127 -0.00141
Br16 -0.00070 0.00183 0.00190
Br17 -0.00026 0.00073 0.00057
Br18 -0.00176 -0.00085 -0.00248
Br19 -0.00029 0.00027 0.00368
Br20 0.00051 -0.00089 0.00006
Br21 0.00026 0.00076 0.00026
Br22 0.00040 -0.00051 -0.00170
Br23 -0.00031 0.00054 -0.00144
Br24 0.00031 -0.00012 -0.00043
Br25 -0.00024 -0.00062 -0.00040
Br26 -0.00120 0.00005 0.00020
Br27 0.00400 -0.00244 0.00765
Br28 -0.00134 -0.00069 0.00065
Br29 0.00119 -0.00014 0.00088
Br30 -0.00155 0.00117 0.00130

Na4 moved by 0.00155 0.00655 -0.01341
Li1 -0.00063 0.00008 -0.00243
Li2 -0.00092 -0.00020 0.00040
Li3 0.00105 -0.00128 -0.00157
Li4 0.00102 0.00260 -0.00116
Li5 0.00064 -0.00039 -0.00051
Li6 0.00146 0.00124 -0.00063
Li7 -0.00010 -0.00067 0.00009
Na1 0.00049 0.00031 0.00034
Na2 0.00031 -0.00040 0.00003
Na3 -0.00052 0.00138 0.00088
Na4 -0.00221 -0.00557 0.01682
Na5 -0.00066 0.00031 -0.00072
Na6 0.00017 0.00072 -0.00010
Na7 -0.00142 -0.00144 0.00031
Na8 0.00033 0.00036 -0.00100
Cu1 0.00039 0.00065 0.00026
Cu2 0.00032 -0.00156 -0.00140
Cu3 0.00204 -0.00141 0.00015
Cu4 -0.00104 0.00076 0.00194
Cu5 0.00059 0.00082 0.00072
Cu6 -0.00151 -0.00015 -0.00027
Cu7 -0.00126 0.00158 0.00044
Cu8 -0.00148 -0.00113 0.00030
Ga1 -0.00258 0.00209 -0.00191
Ga2 0.00072 -0.00142 0.00043
Ga3 -0.00413 0.00315 0.00172
Ga4 0.00087 -0.00068 0.00317
Ga5 0.00169 0.00252 -0.00080
Ga6 0.00055 -0.00015 -0.00100
Ga7 -0.00057 0.00119 0.00173
Br1 0.00063 0.00058 0.00009
Br2 -0.00017 -0.00082 0.00155
Br3 -0.00248 -0.00159 -0.00001
Br4 0.00156 0.00044 0.00075
Br5 0.00225 -0.00410 0.00095
Br6 0.00056 0.00083 -0.00047
Br7 0.00120 0.00104 -0.00072
Br8 0.00065 -0.00248 0.00026
Br9 0.00522 0.00404 -0.00209
Br10 -0.00077 -0.00085 0.00103
Br11 0.00185 0.00161 -0.00006
Br12 0.00090 0.00093 0.00065
Br13 -0.00146 -0.00096 -0.00040
Br14 0.00088 -0.00023 0.00072
Br15 -0.00091 0.00173 -0.00052
Br16 0.00180 -0.00259 -0.00261
Br17 0.00027 0.00056 -0.00044
Br18 -0.00221 -0.00063 -0.00338
Br19 -0.00019 -0.00123 -0.00314
Br20 0.00032 -0.00171 0.00050
Br21 -0.00022 0.00116 0.00012
Br22 0.00039 0.00019 -0.00002
Br23 -0.00123 -0.00049 0.00010
Br24 0.00027 0.00061 0.00078
Br25 0.00039 0.00007 -0.00109
Br26 -0.00075 -0.00145 -0.00041
Br27 -0.00407 0.00345 -0.00687
Br28 0.00058 0.00020 0.00029
Br29 0.00143 -0.00066 -0.00028
Br30 0.00007 -0.00073 -0.00151

Na5 moved by 0.01500 0.00002 0.00002
Li1 0.00204 -0.00074 -0.00142
Li2 -0.00204 -0.00017 0.00100
Li3 0.00190 0.00107 -0.00096
Li4 0.00269 0.00048 -0.00069
Li5 0.00117 -0.00096 -0.00036
Li6 0.00279 0.00144 0.00225
Li7 0.00088 -0.00120 0.00018
Na1 0.00029 0.00048 0.00037
Na2 -0.00122 0.00077 0.00076
Na3 -0.00025 0.00019 -0.00017
Na4 0.00018 -0.00039 -0.00012
Na5 -0.03291 -0.00132 -0.00650
Na6 -0.00045 0.00100 -0.00068
Na7 0.00041 -0.00153 0.00070
Na8 0.00087 -0.00093 0.00091
Cu1 0.00262 0.00105 -0.00015
Cu2 0.00034 -0.00029 -0.00055
Cu3 0.00127 -0.00062 0.00072
Cu4 0.00096 -0.00017 0.00111
Cu5 -0.00030 0.00015 0.00138
Cu6 -0.00168 0.00053 -0.00066
Cu7 -0.00010 -0.00013 0.00115
Cu8 -0.00065 0.00054 -0.00034
Ga1 0.00215 -0.00030 0.00164
Ga2 -0.00115 -0.00010 -0.00209
Ga3 -0.00331 0.00290 0.00195
Ga4 0.00076 0.00015 0.00375
Ga5 -0.00023 0.00108 -0.00305
Ga6 -0.00012 -0.00014 -0.00103
Ga7 -0.00022 0.00078 0.00102
Br1 0.00361 -0.00303 -0.00220
Br2 0.00579 0.00491 -0.00157
Br3 -0.00269 -0.00239 -0.00057
Br4 0.00101 0.00006 0.00106
Br5 0.00199 -0.00377 0.00118
Br6 0.00079 0.00033 -0.00018
Br7 0.00049 -0.00015 0.00083
Br8 0.00058 -0.00173 0.00076
Br9 0.00159 0.00175 -0.00128
Br10 0.00900 0.00436 -0.00015
Br11 0.00489 -0.00140 -0.00014
Br12 0.00063 0.00124 0.00042
Br13 -0.00121 -0.00165 -0.00113
Br14 0.00178 -0.00049 0.00282
Br15 -0.00097 0.00149 -0.00099
Br16 0.00040 -0.00040 -0.00078
Br17 -0.00004 0.00046 -0.00021
Br18 -0.00163 -0.00099 -0.00295
Br19 -0.00170 0.00009 0.00008
Br20 -0.00062 -0.00165 0.00004
Br21 0.00055 0.00084 0.00000
Br22 -0.00026 -0.00024 -0.00089
Br23 -0.00239 0.00057 -0.00073
Br24 0.00025 0.00070 0.00019
Br25 0.00028 -0.00023 -0.00067
Br26 -0.00102 -0.00089 -0.00029
Br27 0.00002 0.00075 0.00058
Br28 0.00177 -0.00159 0.00639
Br29 0.00160 -0.00055 -0.00002
Br30 -0.00099 0.00008 0.00027

Na5 moved by -0.01500 -0.00002 -0.00002
Li1 -0.00262 0.00032 0.00030
Li2 0.00019 -0.00063 0.00039
Li3 -0.00151 -0.00077 -0.00059
Li4 -0.00250 0.00234 0.00066
Li5 0.00010 -0.00016 -0.00040
Li6 -0.00031 0.00081 -0.00246
Li7 -0.00079 0.00067 0.00056
Na1 0.00035 -0.00003 0.00026
Na2 0.00171 -0.00083 -0.00032
Na3 -0.00035 0.00019 -0.00018
Na4 -0.00046 -0.00005 -0.00029
Na5 0.03155 0.00138 0.00593
Na6 0.00081 0.00022 0.00061
Na7 -0.00063 0.00106 -0.00127
Na8 -0.00042 0.00100 -0.00040
Cu1 -0.00193 -0.00034 0.00145
Cu2 0.00008 -0.00005 -0.00042
Cu3 0.00128 -0.00102 0.00046
Cu4 -0.00046 -0.00042 0.00018
Cu5 0.00031 0.00005 0.00170
Cu6 -0.00128 0.00004 -0.00060
Cu7 -0.00105 0.00019 -0.00017
Cu8 -0.00052 0.00088 -0.00019
Ga1 -0.00268 -0.00017 -0.00560
Ga2 0.00075 -0.00090 0.00097
Ga3 -0.00406 0.00311 0.00206
Ga4 0.00097 -0.00050 0.00323
Ga5 -0.00009 0.00058 0.00140
Ga6 0.00122 0.00022 -0.00011
Ga7 0.00027 0.00044 0.00009
Br1 -0.00335 0.00379 0.00134
Br2 -0.00779 -0.00577 0.00291
Br3 -0.00232 -0.00113 -0.00010
Br4 0.00135 -0.00033 0.00055
Br5 0.00233 -0.00385 0.00024
Br6 0.00041 0.00088 -0.00108
Br7 0.00173 -0.00027 0.00005
Br8 0.00074 -0.00195 0.00003
Br9 0.00163 0.00142 -0.00113
Br10 -0.00877 -0.00600 0.00140
Br11 -0.00087 0.00493 -0.00020
Br12 0.00086 -0.00005 0.00078
Br13 -0.00159 -0.00074 -0.00013
Br14 -0.00052 0.00107 -0.00276
Br15 -0.00140 0.00151 -0.00093
Br16 0.00068 -0.00032 0.00006
Br17 0.00006 0.00083 0.00034
Br18 -0.00235 -0.00050 -0.00291
Br19 0.00114 -0.00101 0.00008
Br20 0.00144 -0.00095 0.00052
Br21 -0.00050 0.00109 0.00038
Br22 0.00105 -0.00009 -0.00083
Br23 0.00085 -0.00051 -0.00061
Br24 0.00032 -0.00022 0.00016
Br25 -0.00014 -0.00032 -0.00083
Br26 -0.00094 -0.00050 0.00008
Br27 0.00021 0.00017 0.00065
Br28 -0.00251 0.00111 -0.00553
Br29 0.00102 -0.00024 0.00063
Br30 -0.00053 0.00042 -0.00044

Na5 moved by -0.00520 0.01407 0.00009
Li1 -0.00218 -0.00175 -0.00023
Li2 0.00010 0.00139 0.00057
Li3 0.00036 0.00072 -0.00082
Li4 -0.00108 0.00001 0.00015
Li5 -0.00020 0.00106 -0.00030
Li6 0.00115 0.00003 0.00043
Li7 -0.00106 0.00173 0.00073
Na1 0.00049 0.00060 0.00028
Na2 0.00161 0.00209 0.00058
Na3 -0.00023 0.00051 -0.00022
Na4 -0.00022 -0.00030 -0.00043
Na5 0.00939 -0.02427 0.00249
Na6 0.00073 -0.00002 0.00138
Na7 -0.00148 0.00119 -0.00223
Na8 -0.00079 0.00103 -0.00103
Cu1 0.00057 0.00073 0.00041
Cu2 0.00026 0.00001 -0.00038
Cu3 0.00162 -0.00060 0.00082
Cu4 0.00017 -0.00022 0.00064
Cu5 0.00017 0.00003 0.00157
Cu6 -0.00115 -0.00010 -0.00043
Cu7 -0.00087 0.00042 -0.00034
Cu8 -0.00062 0.00098 -0.00027
Ga1 -0.00116 -0.00219 -0.00081
Ga2 0.00022 -0.00014 -0.00170
Ga3 -0.00418 0.00301 0.00287
Ga4 0.00115 0.00038 0.00363
Ga5 -0.00051 0.00024 0.00358
Ga6 0.00088 0.00009 -0.00094
Ga7 0.00039 0.00040 0.00100
Br1 -0.00429 0.00755 0.00253
Br2 0.00121 0.00189 -0.00007
Br3 -0.00264 -0.00203 -0.00043
Br4 0.00145 -0.00052 0.00037
Br5 0.00243 -0.00368 0.00012
Br6 0.00058 0.00045 -0.00070
Br7 0.00153 0.00020 0.00018
Br8 0.00084 -0.00231 -0.00035
Br9 0.00156 0.00150 -0.00102
Br10 0.00182 0.00159 0.00056
Br11 -0.00240 0.00933 -0.00034
Br12 0.00098 -0.00069 0.00088
Br13 -0.00197 -0.00136 -0.00133
Br14 -0.00058 0.00156 -0.00331
Br15 -0.00169 0.00094 -0.00043
Br16 0.00056 -0.00035 -0.00051
Br17 -0.00008 0.00073 -0.00001
Br18 -0.00205 -0.00108 -0.00228
Br19 -0.00011 0.00013 0.00050
Br20 0.00103 -0.00159 0.00014
Br21 -0.00031 0.00013 0.00077
Br22 0.00108 -0.00032 -0.00192
Br23 -0.00050 0.00066 -0.00059
Br24 0.00037 -0.00066 0.00011
Br25 0.00004 -0.00009 -0.00065
Br26 -0.00083 -0.00054 0.00003
Br27 0.00015 0.00030 0.00069
Br28 -0.00123 0.00186 -0.00371
Br29 0.00090 -0.00039 -0.00027
Br30 -0.00095 -0.00004 0.00003

Na5 moved by 0.00520 -0.01407 -0.00009
Li1 0.00161 0.00131 -0.00090
Li2 -0.00196 -0.00221 0.00082
Li3 0.00002 -0.00043 -0.00073
Li4 0.00125 0.00283 -0.00017
Li5 0.00147 -0.00219 -0.00047
Li6 0.00130 0.00220 -0.00068
Li7 0.00115 -0.00225 0.00001
Na1 0.00017 -0.00015 0.00034
Na2 -0.00109 -0.00213 -0.00013
Na3 -0.00037 -0.00012 -0.00013
Na4 -0.00006 -0.00014 0.00002
Na5 -0.01046 0.02468 -0.00322
Na6 -0.00036 0.00123 -0.00144
Na7 0.00124 -0.00166 0.00165
Na8 0.00126 -0.00096 0.00156
Cu1 0.00012 -0.00002 0.00090
Cu2 0.00016 -0.00035 -0.00059
Cu3 0.00093 -0.00104 0.00035
Cu4 0.00033 -0.00037 0.00064
Cu5 -0.00016 0.00017 0.00151
Cu6 -0.00181 0.00067 -0.00082
Cu7 -0.00027 -0.00036 0.00133
Cu8 -0.00054 0.00045 -0.00026
Ga1 0.00064 0.00172 -0.00310
Ga2 -0.00061 -0.00086 0.00058
Ga3 -0.00320 0.00300 0.00114
Ga4 0.00057 -0.00073 0.00335
Ga5 0.00019 0.00143 -0.00527
Ga6 0.00022 -0.00002 -0.00020
Ga7 -0.00035 0.00082 0.00011
Br1 0.00424 -0.00642 -0.00319
Br2 -0.00257 -0.00225 0.00135
Br3 -0.00238 -0.00148 -0.00024
Br4 0.00091 0.00025 0.00125
Br5 0.00189 -0.00393 0.00129
Br6 0.00062 0.00076 -0.00056
Br7 0.00068 -0.00063 0.00070
Br8 0.00049 -0.00137 0.00115
Br9 0.00167 0.00167 -0.00139
Br10 -0.00215 -0.00370 0.00077
Br11 0.00674 -0.00628 -0.00018
Br12 0.00051 0.00189 0.00032
Br13 -0.00083 -0.00102 0.00008
Br14 0.00187 -0.00095 0.00340
Br15 -0.00068 0.00206 -0.00150
Br16 0.00053 -0.00037 -0.00021
Br17 0.00010 0.00056 0.00014
Br18 -0.00193 -0.00041 -0.00358
Br19 -0.00044 -0.00104 -0.00033
Br20 -0.00020 -0.00101 0.00042
Br21 0.00035 0.00179 -0.00039
Br22 -0.00028 0.00000 0.00021
Br23 -0.00104 -0.00061 -0.00074
Br24 0.00020 0.00115 0.00023
Br25 0.00010 -0.00047 -0.00084
Br26 -0.00112 -0.00084 -0.00023
Br27 0.00008 0.00062 0.00054
Br28 0.00048 -0.00239 0.00465
Br29 0.00172 -0.00041 0.00087
Br30 -0.00056 0.00054 -0.00020

Na5 moved by -0.00155 -0.00655 0.01341
Li1 -0.00084 0.00048 -0.00079
Li2 -0.00073 -0.00096 0.00028
Li3 -0.00037 -0.00060 -0.00071
Li4 -0.00053 0.00230 -0.00031
Li5 0.00068 -0.00077 -0.00043
Li6 0.00283 0.00277 -0.00129
Li7 -0.00007 -0.00033 0.00044
Na1 0.00028 0.00007 0.00042
Na2 0.00049 -0.00080 -0.00058
Na3 -0.00029 0.00004 0.00003
Na4 -0.00004 -0.00031 0.00020
Na5 -0.00217 0.01280 -0.03274
Na6 -0.00045 0.00182 0.00090
Na7 0.00106 -0.00185 -0.00032
Na8 0.00131 -0.00129 -0.00004
Cu1 -0.00021 -0.00010 0.00074
Cu2 0.00036 -0.00042 -0.00050
Cu3 0.00132 -0.00068 0.00077
Cu4 0.00004 -0.00038 0.00108
Cu5 -0.00025 0.00000 0.00186
Cu6 -0.00163 0.00053 -0.00026
Cu7 0.00025 -0.00055 0.00324
Cu8 -0.00082 0.00050 -0.00010
Ga1 0.00350 0.00352 -0.00503
Ga2 -0.00104 -0.00245 0.00133
Ga3 -0.00380 0.00339 0.00196
Ga4 0.00058 -0.00059 0.00329
Ga5 -0.00054 0.00210 -0.00097
Ga6 -0.00031 -0.00089 0.00010
Ga7 -0.00024 0.00121 0.00104
Br1 -0.00026 0.00016 0.00092
Br2 -0.00400 -0.00314 0.00266
Br3 -0.00236 -0.00139 -0.00005
Br4 0.00120 -0.00004 0.00083
Br5 0.00252 -0.00417 0.00042
Br6 0.00082 0.00083 -0.00035
Br7 0.00099 -0.00039 0.00018
Br8 0.00079 -0.00207 0.00050
Br9 0.00173 0.00197 -0.00177
Br10 -0.00463 -0.00425 0.00198
Br11 0.00207 0.00084 0.00115
Br12 0.00073 0.00062 0.00080
Br13 -0.00166 -0.00174 -0.00058
Br14 0.00380 -0.00260 0.01111
Br15 -0.00078 0.00199 -0.00122
Br16 0.00051 -0.00039 -0.00048
Br17 0.00003 0.00042 -0.00020
Br18 -0.00193 0.00005 -0.00429
Br19 -0.00031 -0.00059 0.00042
Br20 0.00060 -0.00116 0.00072
Br21 0.00002 0.00166 0.00009
Br22 0.00054 -0.00008 -0.00057
Br23 -0.00108 -0.00035 -0.00015
Br24 0.00024 0.00034 0.00035
Br25 0.00007 -0.00015 -0.00128
Br26 -0.00136 -0.00140 -0.00084
Br27 -0.00012 0.00127 0.00010
Br28 0.00268 -0.00482 0.01598
Br29 0.00134 -0.00051 0.00020
Br30 -0.00024 0.00071 -0.00025

Na5 moved by 0.00155 0.00655 -0.01341
Li1 0.00029 -0.00091 -0.00034
Li2 -0.00112 0.00016 0.00110
Li3 0.00076 0.00089 -0.00085
Li4 0.00069 0.00053 0.00029
Li5 0.00059 -0.00035 -0.00034
Li6 -0.00036 -0.00052 0.00104
Li7 0.00016 -0.00020 0.00030
Na1 0.00037 0.00038 0.00021
Na2 0.00000 0.00073 0.00102
Na3 -0.00031 0.00034 -0.00038
Na4 -0.00024 -0.00014 -0.00060
Na5 0.00110 -0.01245 0.03219
Na6 0.00080 -0.00059 -0.00097
Na7 -0.00130 0.00138 -0.00024
Na8 -0.00085 0.00135 0.00054
Cu1 0.00090 0.00081 0.00056
Cu2 0.00006 0.00008 -0.00048
Cu3 0.00124 -0.00097 0.00041
Cu4 0.00045 -0.00022 0.00021
Cu5 0.00025 0.00021 0.00122
Cu6 -0.00132 0.00003 -0.00099
Cu7 -0.00140 0.00061 -0.00225
Cu8 -0.00034 0.00092 -0.00043
Ga1 -0.00404 -0.00400 0.00112
Ga2 0.00066 0.00147 -0.00246
Ga3 -0.00357 0.00262 0.00205
Ga4 0.00114 0.00023 0.00369
Ga5 0.00022 -0.00044 -0.00067
Ga6 0.00140 0.00095 -0.00123
Ga7 0.00028 0.00002 0.00008
Br1 0.00064 0.00038 -0.00189
Br2 0.00255 0.00271 -0.00141
Br3 -0.00266 -0.00213 -0.00062
Br4 0.00115 -0.00023 0.00079
Br5 0.00180 -0.00345 0.00100
Br6 0.00038 0.00039 -0.00091
Br7 0.00123 -0.00003 0.00070
Br8 0.00054 -0.00161 0.00029
Br9 0.00150 0.00120 -0.00064
Br10 0.00441 0.00222 -0.00062
Br11 0.00189 0.00286 -0.00143
Br12 0.00075 0.00057 0.00039
Br13 -0.00113 -0.00064 -0.00066
Br14 -0.00223 0.00303 -0.01025
Br15 -0.00159 0.00102 -0.00070
Br16 0.00058 -0.00033 -0.00024
Br17 -0.00001 0.00087 0.00033
Br18 -0.00206 -0.00154 -0.00156
Br19 -0.00024 -0.00032 -0.00027
Br20 0.00024 -0.00144 -0.00017
Br21 0.00003 0.00026 0.00029
Br22 0.00025 -0.00024 -0.00114
Br23 -0.00047 0.00041 -0.00119
Br24 0.00033 0.00015 0.00000
Br25 0.00007 -0.00040 -0.00021
Br26 -0.00060 0.00001 0.00063
Br27 0.00034 -0.00035 0.00113
Br28 -0.00386 0.00443 -0.01593
Br29 0.00128 -0.00029 0.00040
Br30 -0.00128 -0.00022 0.00008

Na6 moved by 0.01500 0.00002 0.00002
Li1 0.00063 -0.00006 0.00098
Li2 -0.00081 -0.00046 0.00073
Li3 0.00050 0.00016 -0.00070
Li4 0.00022 0.00135 -0.00004
Li5 0.00052 -0.00060 -0.00057
Li6 0.00304 0.00039 -0.00120
Li7 0.00037 -0.00086 0.00100
Na1 0.00027 -0.00004 0.00057
Na2 -0.00056 0.00026 -0.00089
Na3 0.00014 0.00012 -0.00015
Na4 -0.00004 -0.00013 -0.00013
Na5 -0.00118 0.00054 -0.00093
Na6 -0.03624 -0.00892 0.00450
Na7 -0.00002 -0.00029 0.00000
Na8 0.00074 -0.00048 0.00008
Cu1 0.00040 0.00037 0.00070
Cu2 -0.00050 -0.00070 -0.00039
Cu3 0.00225 0.00077 0.00189
Cu4 0.00005 0.00055 0.00082
Cu5 -0.00107 0.00189 -0.00008
Cu6 -0.00097 -0.00010 -0.00098
Cu7 0.00005 -0.00107 0.00169
Cu8 -0.00021 -0.00077 -0.00074
Ga1 0.00005 -0.00002 -0.00165
Ga2 -0.00031 -0.00054 -0.00062
Ga3 0.00031 0.00076 0.00120
Ga4 0.00137 0.00077 0.00326
Ga5 0.00005 0.00031 -0.00134
Ga6 -0.00019 0.00091 0.00003
Ga7 0.00183 0.00142 0.00199
Br1 0.00151 0.00033 -0.00026
Br2 -0.00072 -0.00036 0.00025
Br3 -0.00272 -0.00189 -0.00020
Br4 0.00195 -0.00118 0.00073
Br5 0.01550 0.00347 0.00102
Br6 0.00072 0.00030 -0.00065
Br7 0.00125 -0.00024 0.00058
Br8 0.00033 -0.00138 0.00091
Br9 0.00143 0.00119 -0.00077
Br10 -0.00033 -0.00097 0.00126
Br11 0.00195 0.00196 0.00047
Br12 0.00059 0.00074 0.00056
Br13 0.01072 0.00568 -0.00594
Br14 0.00278 -0.00191 -0.00163
Br15 -0.00148 0.00102 -0.00121
Br16 0.00070 -0.00063 -0.00064
Br17 -0.00020 0.00047 0.00166
Br18 -0.00108 -0.00068 -0.00307
Br19 -0.00036 -0.00070 -0.00011
Br20 0.00052 -0.00131 0.00013
Br21 0.00032 0.00105 0.00000
Br22 -0.00043 0.00006 -0.00105
Br23 -0.00145 -0.00011 -0.00077
Br24 0.00063 0.00043 -0.00003
Br25 -0.00042 -0.00032 -0.00063
Br26 -0.00171 -0.00092 -0.00064
Br27 0.00001 0.00122 0.00056
Br28 -0.00061 -0.00047 0.00041
Br29 0.00105 -0.00046 0.00000
Br30 -0.00079 0.00030 -0.00005

Na6 moved by -0.01500 -0.00002 -0.00002
Li1 -0.00119 -0.00036 -0.00213
Li2 -0.00104 -0.00034 0.00066
Li3 -0.00011 0.00014 -0.00086
Li4 -0.00005 0.00148 0.00002
Li5 0.00076 -0.00053 -0.00019
Li6 -0.00056 0.00185 0.00094
Li7 -0.00028 0.00034 -0.00026
Na1 0.00038 0.00049 0.00005
Na2 0.00105 -0.00032 0.00132
Na3 -0.00073 0.00026 -0.00020
Na4 -0.00024 -0.00032 -0.00027
Na5 0.00010 -0.00016 0.00027
Na6 0.03681 0.01011 -0.00431
Na7 -0.00020 -0.00019 -0.00055
Na8 -0.00029 0.00056 0.00042
Cu1 0.00028 0.00033 0.00061
Cu2 0.00092 0.00036 -0.00059
Cu3 0.00031 -0.00240 -0.00072
Cu4 0.00045 -0.00115 0.00047
Cu5 0.00109 -0.00170 0.00318
Cu6 -0.00199 0.00067 -0.00027
Cu7 -0.00119 0.00111 -0.00069
Cu8 -0.00096 0.00218 0.00021
Ga1 -0.00058 -0.00045 -0.00227
Ga2 -0.00009 -0.00045 -0.00050
Ga3 -0.00772 0.00527 0.00281
Ga4 0.00036 -0.00113 0.00371
Ga5 -0.00037 0.00136 -0.00031
Ga6 0.00130 -0.00084 -0.00116
Ga7 -0.00179 -0.00018 -0.00086
Br1 -0.00118 0.00026 -0.00069
Br2 -0.00063 -0.00003 0.00103
Br3 -0.00230 -0.00162 -0.00048
Br4 0.00037 0.00100 0.00089
Br5 -0.01211 -0.01154 0.00042
Br6 0.00047 0.00092 -0.00062
Br7 0.00097 -0.00019 0.00029
Br8 0.00099 -0.00229 -0.00012
Br9 0.00179 0.00198 -0.00165
Br10 0.00000 -0.00112 0.00007
Br11 0.00204 0.00169 -0.00076
Br12 0.00090 0.00046 0.00063
Br13 -0.01285 -0.00758 0.00443
Br14 -0.00144 0.00239 0.00162
Br15 -0.00089 0.00199 -0.00072
Br16 0.00039 -0.00009 -0.00008
Br17 0.00023 0.00084 -0.00150
Br18 -0.00290 -0.00081 -0.00279
Br19 -0.00020 -0.00022 0.00027
Br20 0.00031 -0.00129 0.00043
Br21 -0.00028 0.00088 0.00038
Br22 0.00123 -0.00039 -0.00066
Br23 -0.00008 0.00016 -0.00057
Br24 -0.00006 0.00006 0.00038
Br25 0.00056 -0.00023 -0.00086
Br26 -0.00025 -0.00047 0.00042
Br27 0.00021 -0.00030 0.00068
Br28 -0.00015 -0.00002 0.00052
Br29 0.00157 -0.00035 0.00060
Br30 -0.00073 0.00019 -0.00012

Na6 moved by -0.00520 0.01407 0.00009
Li1 -0.00061 -0.00089 -0.00038
Li2 -0.00088 -0.00026 0.00080
Li3 0.00000 0.00012 -0.00107
Li4 -0.00001 0.00141 0.00035
Li5 0.00068 -0.00055 -0.00051
Li6 -0.00007 -0.00050 0.00014
Li7 -0.00059 0.00033 -0.00102
Na1 0.00021 -0.00020 0.00013
Na2 0.00077 0.00013 -0.00049
Na3 -0.00041 0.00003 -0.00039
Na4 -0.00016 0.00008 -0.00017
Na5 0.00004 -0.00042 0.00095
Na6 0.00394 -0.01292 -0.00252
Na7 -0.00016 -0.00006 -0.00077
Na8 -0.00050 0.00134 0.00056
Cu1 0.00030 0.00057 0.00077
Cu2 0.00092 0.00149 -0.00058
Cu3 0.00158 -0.00055 0.00069
Cu4 0.00037 -0.00035 0.00102
Cu5 0.00120 0.00031 0.00161
Cu6 -0.00128 0.00033 -0.00071
Cu7 -0.00241 0.00144 -0.00116
Cu8 -0.00115 0.00325 0.00054
Ga1 -0.00010 -0.00024 -0.00157
Ga2 -0.00028 0.00060 -0.00142
Ga3 -0.00643 0.00078 0.00237
Ga4 0.00090 0.00044 0.00332
Ga5 -0.00041 0.00068 -0.00012
Ga6 0.00167 0.00212 -0.00019
Ga7 0.00091 -0.00026 0.00031
Br1 -0.00038 0.00174 -0.00075
Br2 -0.00086 -0.00010 0.00017
Br3 -0.00251 -0.00181 -0.00017
Br4 -0.00014 0.00260 0.00117
Br5 0.00266 -0.00245 0.00069
Br6 0.00003 0.00002 -0.00104
Br7 0.00115 -0.00031 0.00003
Br8 0.00072 -0.00163 0.00018
Br9 0.00132 0.00148 -0.00107
Br10 0.00005 -0.00067 0.00074
Br11 0.00200 0.00166 -0.00095
Br12 0.00083 0.00053 0.00074
Br13 0.00101 0.00047 -0.00149
Br14 -0.00179 0.00492 0.00299
Br15 -0.00114 0.00064 -0.00094
Br16 0.00038 -0.00053 -0.00055
Br17 -0.00038 0.00085 0.00053
Br18 -0.00203 -0.00213 -0.00172
Br19 -0.00011 -0.00040 0.00018
Br20 0.00036 -0.00143 0.00018
Br21 -0.00024 0.00100 0.00071
Br22 0.00069 0.00011 -0.00066
Br23 -0.00004 0.00005 -0.00097
Br24 0.00014 -0.00043 0.00063
Br25 0.00085 -0.00115 -0.00086
Br26 -0.00061 0.00030 0.00037
Br27 0.00049 -0.00102 0.00067
Br28 -0.00058 -0.00028 0.00054
Br29 0.00106 -0.00024 0.00003
Br30 -0.00057 0.00023 0.00011

Na6 moved by 0.00520 -0.01407 -0.00009
Li1 0.00007 0.00047 -0.00075
Li2 -0.00097 -0.00054 0.00059
Li3 0.00039 0.00018 -0.00048
Li4 0.00018 0.00143 -0.00037
Li5 0.00059 -0.00058 -0.00026
Li6 0.00254 0.00275 -0.00038
Li7 0.00068 -0.00086 0.00174
Na1 0.00044 0.00065 0.00050
Na2 -0.00027 -0.00020 0.00093
Na3 -0.00019 0.00035 0.00004
Na4 -0.00012 -0.00053 -0.00023
Na5 -0.00112 0.00080 -0.00162
Na6 -0.00367 0.01423 0.00266
Na7 -0.00006 -0.00042 0.00021
Na8 0.00095 -0.00126 -0.00005
Cu1 0.00038 0.00013 0.00054
Cu2 -0.00049 -0.00183 -0.00039
Cu3 0.00097 -0.00111 0.00048
Cu4 0.00013 -0.00025 0.00027
Cu5 -0.00121 -0.00010 0.00146
Cu6 -0.00168 0.00024 -0.00054
Cu7 0.00130 -0.00141 0.00218
Cu8 -0.00002 -0.00182 -0.00107
Ga1 -0.00044 -0.00023 -0.00235
Ga2 -0.00011 -0.00160 0.00031
Ga3 -0.00096 0.00519 0.00163
Ga4 0.00083 -0.00081 0.00365
Ga5 0.00008 0.00098 -0.00153
Ga6 -0.00059 -0.00206 -0.00095
Ga7 -0.00089 0.00149 0.00081
Br1 0.00072 -0.00115 -0.00021
Br2 -0.00049 -0.00029 0.00111
Br3 -0.00251 -0.00170 -0.00050
Br4 0.00229 -0.00252 0.00050
Br5 0.00172 -0.00511 0.00073
Br6 0.00118 0.00121 -0.00022
Br7 0.00107 -0.00011 0.00085
Br8 0.00060 -0.00204 0.00062
Br9 0.00191 0.00168 -0.00134
Br10 -0.00038 -0.00142 0.00059
Br11 0.00198 0.00199 0.00066
Br12 0.00065 0.00067 0.00045
Br13 -0.00384 -0.00290 0.00026
Br14 0.00335 -0.00471 -0.00318
Br15 -0.00123 0.00237 -0.00098
Br16 0.00070 -0.00018 -0.00017
Br17 0.00041 0.00044 -0.00042
Br18 -0.00195 0.00064 -0.00414
Br19 -0.00045 -0.00052 -0.00002
Br20 0.00047 -0.00116 0.00038
Br21 0.00029 0.00093 -0.00033
Br22 0.00011 -0.00043 -0.00105
Br23 -0.00150 0.00000 -0.00037
Br24 0.00043 0.00091 -0.00028
Br25 -0.00071 0.00060 -0.00063
Br26 -0.00136 -0.00169 -0.00058
Br27 -0.00026 0.00194 0.00056
Br28 -0.00018 -0.00020 0.00039
Br29 0.00157 -0.00057 0.00057
Br30 -0.00094 0.00026 -0.00028

Na6 moved by -0.00155 -0.00655 0.01341
Li1 0.00123 0.00093 -0.00120
Li2 -0.00091 -0.00053 0.00085
Li3 0.00018 0.00000 -0.00049
Li4 0.00007 0.00171 0.00008
Li5 0.00061 -0.00075 0.00011
Li6 0.00044 0.00202 0.00017
Li7 0.00121 -0.00193 0.00027
Na1 0.00045 0.00002 0.00117
Na2 -0.00087 -0.00128 0.00152
Na3 -0.00040 0.00010 0.00004
Na4 -0.00014 -0.00034 -0.00015
Na5 -0.00122 0.00150 0.00065
Na6 0.01190 0.00836 -0.01122
Na7 0.00010 -0.00060 0.00127
Na8 0.00013 -0.00002 0.00031
Cu1 0.00047 0.00048 0.00067
Cu2 0.00016 -0.00071 -0.00083
Cu3 0.00042 -0.00233 -0.00065
Cu4 0.00011 0.00109 0.00082
Cu5 -0.00123 -0.00092 0.00169
Cu6 -0.00144 0.00055 -0.00049
Cu7 0.00037 -0.00053 -0.00060
Cu8 -0.00039 0.00005 -0.00030
Ga1 0.00010 0.00020 -0.00133
Ga2 -0.00009 -0.00160 0.00095
Ga3 -0.00404 0.00463 0.00120
Ga4 0.00078 -0.00098 0.00356
Ga5 -0.00048 0.00170 -0.00055
Ga6 0.00039 -0.00130 -0.00159
Ga7 0.00291 0.00155 -0.00078
Br1 -0.00002 -0.00031 0.00138
Br2 -0.00096 -0.00058 0.00009
Br3 -0.00241 -0.00160 -0.00042
Br4 0.00122 -0.00073 0.00093
Br5 -0.00210 -0.00650 0.00139
Br6 0.00094 0.00106 -0.00036
Br7 0.00108 -0.00038 0.00041
Br8 0.00121 -0.00239 -0.00004
Br9 0.00187 0.00176 -0.00140
Br10 0.00017 -0.00116 -0.00018
Br11 0.00204 0.00170 -0.00047
Br12 0.00048 0.00116 0.00012
Br13 -0.00886 -0.00532 0.00330
Br14 0.00048 0.00021 0.00138
Br15 -0.00128 0.00218 -0.00065
Br16 0.00041 -0.00035 0.00012
Br17 -0.00051 0.00075 0.00447
Br18 -0.00241 0.00117 -0.00379
Br19 -0.00057 -0.00099 -0.00061
Br20 0.00041 -0.00138 -0.00005
Br21 0.00047 0.00125 -0.00066
Br22 0.00019 -0.00024 -0.00011
Br23 -0.00057 -0.00008 -0.00057
Br24 0.00020 0.00097 0.00031
Br25 -0.00009 0.00014 -0.00062
Br26 -0.00123 -0.00098 0.00025
Br27 0.00005 0.00069 0.00096
Br28 -0.00058 -0.00072 -0.00005
Br29 0.00092 -0.00053 0.00004
Br30 -0.00100 0.00037 -0.00040

Na6 moved by 0.00155 0.00655 -0.01341
Li1 -0.00179 -0.00137 0.00008
Li2 -0.00095 -0.00027 0.00054
Li3 0.00021 0.00030 -0.00106
Li4 0.00009 0.00112 -0.00010
Li5 0.00067 -0.00038 -0.00087
Li6 0.00202 0.00021 -0.00040
Li7 -0.00113 0.00142 0.00048
Na1 0.00020 0.00043 -0.00054
Na2 0.00139 0.00123 -0.00109
Na3 -0.00020 0.00028 -0.00040
Na4 -0.00014 -0.00010 -0.00026
Na5 0.00015 -0.00114 -0.00131
Na6 -0.01180 -0.00741 0.01131
Na7 -0.00032 0.00012 -0.00183
Na8 0.00031 0.00010 0.00020
Cu1 0.00020 0.00021 0.00064
Cu2 0.00026 0.00036 -0.00014
Cu3 0.00213 0.00068 0.00183
Cu4 0.00039 -0.00169 0.00046
Cu5 0.00121 0.00111 0.00138
Cu6 -0.00152 0.00001 -0.00078
Cu7 -0.00150 0.00059 0.00158
Cu8 -0.00077 0.00136 -0.00023
Ga1 -0.00063 -0.00068 -0.00259
Ga2 -0.00031 0.00059 -0.00206
Ga3 -0.00332 0.00137 0.00280
Ga4 0.00094 0.00062 0.00342
Ga5 0.00015 -0.00002 -0.00111
Ga6 0.00070 0.00137 0.00044
Ga7 -0.00287 -0.00032 0.00189
Br1 0.00027 0.00096 -0.00264
Br2 -0.00039 0.00020 0.00119
Br3 -0.00261 -0.00191 -0.00026
Br4 0.00114 0.00046 0.00069
Br5 0.00639 -0.00111 -0.00001
Br6 0.00026 0.00017 -0.00090
Br7 0.00114 -0.00004 0.00047
Br8 0.00012 -0.00130 0.00083
Br9 0.00135 0.00140 -0.00101
Br10 -0.00051 -0.00093 0.00151
Br11 0.00195 0.00195 0.00018
Br12 0.00100 0.00004 0.00107
Br13 0.00635 0.00307 -0.00455
Br14 0.00079 0.00039 -0.00131
Br15 -0.00109 0.00083 -0.00128
Br16 0.00068 -0.00037 -0.00084
Br17 0.00062 0.00063 -0.00417
Br18 -0.00158 -0.00266 -0.00206
Br19 0.00001 0.00008 0.00077
Br20 0.00042 -0.00121 0.00060
Br21 -0.00043 0.00068 0.00103
Br22 0.00061 -0.00009 -0.00161
Br23 -0.00096 0.00014 -0.00077
Br24 0.00037 -0.00049 0.00003
Br25 0.00023 -0.00070 -0.00087
Br26 -0.00073 -0.00041 -0.00045
Br27 0.00018 0.00023 0.00027
Br28 -0.00017 0.00024 0.00098
Br29 0.00170 -0.00027 0.00056
Br30 -0.00052 0.00012 0.00023

Na7 moved by 0.01500 0.00002 0.00002
Li1 -0.00118 -0.00002 -0.00208
Li2 -0.00023 -0.00111 0.00053
Li3 0.00231 -0.00041 -0.00144
Li4 0.00135 0.00237 -0.00011
Li5 -0.00128 0.00046 0.00013
Li6 0.00147 0.00104 -0.00001
Li7 -0.00087 0.00015 -0.00064
Na1 0.00143 0.00087 -0.00005
Na2 0.00134 0.00021 0.00197
Na3 0.00028 -0.00106 0.00105
Na4 0.00117 0.00023 0.00163
Na5 -0.00002 -0.00108 0.00043
Na6 0.00027 0.00060 0.00020
Na7 -0.03583 -0.00580 0.00068
Na8 0.00023 0.00010 0.00021
Cu1 0.00033 0.00054 0.00081
Cu2 0.00030 -0.00020 -0.00038
Cu3 0.00125 -0.00076 0.00065
Cu4 0.00026 -0.00030 0.00034
Cu5 -0.00089 -0.00057 0.00169
Cu6 -0.00139 0.00000 -0.00079
Cu7 -0.00032 0.00005 0.00042
Cu8 -0.00051 0.00074 -0.00032
Ga1 -0.00414 0.00127 -0.00037
Ga2 0.00333 -0.00134 -0.00260
Ga3 -0.00385 0.00299 0.00151
Ga4 0.00106 -0.00011 0.00357
Ga5 0.00009 0.00078 -0.00069
Ga6 0.00040 0.00009 -0.00067
Ga7 0.00007 0.00057 0.00084
Br1 0.00208 0.00006 0.00050
Br2 -0.00020 -0.00034 0.00061
Br3 -0.00305 -0.00185 -0.00053
Br4 0.00129 -0.00017 0.00072
Br5 0.00232 -0.00346 0.00045
Br6 0.00064 0.00061 -0.00066
Br7 0.00074 -0.00041 0.00023
Br8 0.00095 -0.00180 0.00035
Br9 0.00397 0.00186 -0.00012
Br10 -0.00142 -0.00067 0.00052
Br11 0.00204 0.00232 -0.00026
Br12 0.00398 -0.00288 -0.00082
Br13 -0.00153 -0.00122 -0.00076
Br14 0.00055 0.00039 0.00010
Br15 -0.00144 0.00154 -0.00060
Br16 0.00055 -0.00042 -0.00046
Br17 -0.00009 0.00047 -0.00001
Br18 -0.00191 -0.00091 -0.00237
Br19 0.00890 0.00301 -0.00190
Br20 0.00040 -0.00204 -0.00002
Br21 0.01313 0.01145 0.00051
Br22 0.00047 -0.00016 0.00007
Br23 -0.00113 -0.00038 -0.00033
Br24 0.00060 0.00001 0.00003
Br25 0.00017 -0.00014 -0.00041
Br26 -0.00104 -0.00064 -0.00015
Br27 0.00003 0.00045 0.00058
Br28 0.00462 -0.00446 -0.00135
Br29 0.00124 -0.00037 -0.00002
Br30 -0.00307 0.00006 -0.00043

Na7 moved by -0.01500 -0.00002 -0.00002
Li1 0.00064 -0.00041 0.00096
Li2 -0.00162 0.00030 0.00086
Li3 -0.00194 0.00071 -0.00010
Li4 -0.00118 0.00047 0.00009
Li5 0.00255 -0.00159 -0.00089
Li6 0.00099 0.00120 -0.00022
Li7 0.00097 -0.00067 0.00138
Na1 -0.00079 -0.00042 0.00068
Na2 -0.00084 -0.00027 -0.00152
Na3 -0.00087 0.00146 -0.00142
Na4 -0.00146 -0.00069 -0.00206
Na5 -0.00106 0.00144 -0.00109
Na6 0.00009 0.00063 -0.00028
Na7 0.03524 0.00499 -0.00136
Na8 0.00022 -0.00002 0.00030
Cu1 0.00035 0.00016 0.00050
Cu2 0.00011 -0.00015 -0.00059
Cu3 0.00130 -0.00088 0.00052
Cu4 0.00023 -0.00029 0.00095
Cu5 0.00089 0.00077 0.00139
Cu6 -0.00156 0.00057 -0.00046
Cu7 -0.00082 0.00002 0.00058
Cu8 -0.00066 0.00068 -0.00021
Ga1 0.00363 -0.00173 -0.00355
Ga2 -0.00371 0.00034 0.00146
Ga3 -0.00352 0.00302 0.00250
Ga4 0.00066 -0.00024 0.00340
Ga5 -0.00042 0.00088 -0.00096
Ga6 0.00069 -0.00002 -0.00046
Ga7 -0.00002 0.00066 0.00028
Br1 -0.00175 0.00052 -0.00144
Br2 -0.00116 -0.00005 0.00066
Br3 -0.00197 -0.00167 -0.00015
Br4 0.00106 -0.00009 0.00090
Br5 0.00200 -0.00415 0.00096
Br6 0.00056 0.00060 -0.00061
Br7 0.00148 -0.00001 0.00065
Br8 0.00037 -0.00187 0.00044
Br9 -0.00072 0.00131 -0.00226
Br10 0.00108 -0.00141 0.00081
Br11 0.00195 0.00133 -0.00003
Br12 -0.00253 0.00422 0.00207
Br13 -0.00126 -0.00116 -0.00049
Br14 0.00074 0.00019 -0.00005
Br15 -0.00093 0.00146 -0.00132
Br16 0.00054 -0.00029 -0.00026
Br17 0.00011 0.00082 0.00014
Br18 -0.00207 -0.00057 -0.00349
Br19 -0.00998 -0.00434 0.00220
Br20 0.00043 -0.00056 0.00057
Br21 -0.01248 -0.00896 -0.00015
Br22 0.00032 -0.00016 -0.00179
Br23 -0.00041 0.00044 -0.00101
Br24 -0.00003 0.00048 0.00032
Br25 -0.00003 -0.00041 -0.00108
Br26 -0.00092 -0.00075 -0.00005
Br27 0.00019 0.00047 0.00065
Br28 -0.00538 0.00384 0.00224
Br29 0.00138 -0.00043 0.00062
Br30 0.00157 0.00043 0.00026

Na7 moved by -0.00520 0.01407 0.00009
Li1 0.00029 -0.00008 -0.00142
Li2 -0.00215 0.00170 0.00096
Li3 -0.00079 -0.00139 -0.00057
Li4 0.00039 0.00192 -0.00013
Li5 0.00242 0.00163 -0.00042
Li6 0.00119 0.00111 -0.00033
Li7 0.00074 -0.00140 0.00280
Na1 0.00044 0.00074 0.00014
Na2 0.00009 -0.00090 0.00058
Na3 -0.00190 0.00182 -0.00243
Na4 -0.00008 -0.00107 0.00015
Na5 -0.00192 0.00159 -0.00194
Na6 0.00010 0.00078 -0.00042
Na7 0.00720 -0.03337 -0.00309
Na8 0.00032 0.00036 0.00028
Cu1 0.00064 0.00066 0.00051
Cu2 0.00021 -0.00030 -0.00010
Cu3 0.00113 -0.00085 0.00061
Cu4 0.00048 -0.00032 0.00128
Cu5 0.00042 0.00076 0.00113
Cu6 -0.00165 0.00056 -0.00020
Cu7 -0.00055 0.00005 0.00032
Cu8 -0.00064 0.00059 -0.00011
Ga1 0.00368 0.00410 -0.00260
Ga2 -0.00167 -0.00293 -0.00047
Ga3 -0.00374 0.00316 0.00216
Ga4 0.00067 -0.00035 0.00422
Ga5 -0.00084 0.00253 -0.00074
Ga6 0.00048 -0.00001 -0.00059
Ga7 -0.00017 0.00096 0.00042
Br1 -0.00085 0.00236 -0.00173
Br2 -0.00103 -0.00089 0.00119
Br3 -0.00217 -0.00170 -0.00104
Br4 0.00115 0.00009 0.00083
Br5 0.00220 -0.00414 0.00095
Br6 0.00066 0.00053 -0.00053
Br7 0.00062 -0.00038 0.00029
Br8 0.00096 -0.00335 0.00086
Br9 0.00060 0.00251 -0.00246
Br10 -0.00005 -0.00068 0.00080
Br11 0.00210 0.00069 0.00004
Br12 -0.00420 0.00868 0.00345
Br13 -0.00119 -0.00103 -0.00054
Br14 0.00067 0.00014 0.00027
Br15 -0.00068 0.00124 -0.00178
Br16 0.00055 -0.00031 -0.00066
Br17 0.00004 0.00036 -0.00016
Br18 -0.00225 -0.00055 -0.00294
Br19 0.00173 0.00194 -0.00032
Br20 0.00004 -0.00187 0.00034
Br21 0.00385 0.00496 0.00046
Br22 0.00040 0.00035 -0.00124
Br23 -0.00090 -0.00012 -0.00050
Br24 -0.00009 0.00022 -0.00057
Br25 0.00023 -0.00018 -0.00100
Br26 -0.00090 -0.00091 -0.00005
Br27 0.00016 0.00050 0.00060
Br28 -0.00817 0.00978 0.00442
Br29 0.00174 -0.00117 0.00085
Br30 0.00042 0.00112 0.00018

Na7 moved by 0.00520 -0.01407 -0.00009
Li1 -0.00084 -0.00034 0.00029
Li2 0.00029 -0.00250 0.00043
Li3 0.00118 0.00168 -0.00099
Li4 -0.00022 0.00092 0.00011
Li5 -0.00112 -0.00274 -0.00034
Li6 0.00128 0.00113 0.00009
Li7 -0.00064 0.00086 -0.00204
Na1 0.00020 -0.00030 0.00049
Na2 0.00040 0.00083 -0.00014
Na3 0.00128 -0.00142 0.00204
Na4 -0.00019 0.00062 -0.00055
Na5 0.00086 -0.00123 0.00130
Na6 0.00025 0.00044 0.00033
Na7 -0.00750 0.03314 0.00256
Na8 0.00013 -0.00028 0.00023
Cu1 0.00004 0.00004 0.00080
Cu2 0.00021 -0.00004 -0.00087
Cu3 0.00142 -0.00079 0.00057
Cu4 0.00001 -0.00027 0.00000
Cu5 -0.00042 -0.00057 0.00196
Cu6 -0.00130 0.00001 -0.00106
Cu7 -0.00059 0.00001 0.00068
Cu8 -0.00052 0.00083 -0.00042
Ga1 -0.00425 -0.00461 -0.00132
Ga2 0.00127 0.00196 -0.00065
Ga3 -0.00364 0.00285 0.00184
Ga4 0.00106 0.00000 0.00276
Ga5 0.00051 -0.00086 -0.00091
Ga6 0.00062 0.00008 -0.00054
Ga7 0.00022 0.00027 0.00070
Br1 0.00119 -0.00177 0.00080
Br2 -0.00031 0.00050 0.00009
Br3 -0.00284 -0.00181 0.00037
Br4 0.00121 -0.00035 0.00079
Br5 0.00212 -0.00347 0.00047
Br6 0.00054 0.00069 -0.00074
Br7 0.00160 -0.00005 0.00058
Br8 0.00036 -0.00033 -0.00006
Br9 0.00264 0.00064 0.00007
Br10 -0.00028 -0.00141 0.00053
Br11 0.00189 0.00296 -0.00033
Br12 0.00530 -0.00683 -0.00198
Br13 -0.00160 -0.00135 -0.00070
Br14 0.00062 0.00044 -0.00022
Br15 -0.00169 0.00176 -0.00015
Br16 0.00054 -0.00041 -0.00006
Br17 -0.00002 0.00093 0.00030
Br18 -0.00174 -0.00094 -0.00292
Br19 -0.00228 -0.00283 0.00048
Br20 0.00079 -0.00073 0.00022
Br21 -0.00379 -0.00308 -0.00008
Br22 0.00039 -0.00067 -0.00047
Br23 -0.00064 0.00017 -0.00083
Br24 0.00065 0.00027 0.00091
Br25 -0.00009 -0.00037 -0.00048
Br26 -0.00105 -0.00048 -0.00016
Br27 0.00007 0.00041 0.00063
Br28 0.00785 -0.01114 -0.00382
Br29 0.00088 0.00037 -0.00025
Br30 -0.00193 -0.00062 -0.00035

Na7 moved by -0.00155 -0.00655 0.01341
Li1 -0.00188 -0.00166 0.00096
Li2 -0.00086 -0.00069 0.00089
Li3 -0.00051 0.00112 -0.00099
Li4 -0.00051 0.00063 0.00009
Li5 0.00082 -0.00154 -0.00099
Li6 0.00123 0.00095 0.00006
Li7 -0.00104 0.00213 0.00147
Na1 0.00000 -0.00031 0.00041
Na2 0.00161 0.00128 -0.00036
Na3 0.00139 -0.00194 -0.00009
Na4 0.00125 0.00106 -0.00074
Na5 0.00086 -0.00167 -0.00046
Na6 0.00043 0.00015 0.00147
Na7 0.00685 0.01445 -0.02076
Na8 0.00016 -0.00007 0.00036
Cu1 0.00016 -0.00001 0.00077
Cu2 0.00031 0.00006 -0.00028
Cu3 0.00136 -0.00045 0.00083
Cu4 0.00017 -0.00025 0.00045
Cu5 -0.00176 -0.00179 0.00333
Cu6 -0.00141 0.00042 -0.00072
Cu7 -0.00065 0.00001 0.00103
Cu8 -0.00074 0.00108 -0.00026
Ga1 0.00037 -0.00201 -0.00320
Ga2 -0.00159 0.00074 -0.00047
Ga3 -0.00367 0.00265 0.00280
Ga4 0.00078 0.00039 0.00335
Ga5 0.00012 -0.00009 -0.00107
Ga6 0.00025 0.00073 0.00044
Ga7 0.00015 0.00025 0.00042
Br1 0.00141 -0.00144 0.00542
Br2 -0.00057 0.00053 0.00094
Br3 -0.00237 -0.00186 -0.00005
Br4 0.00137 -0.00059 0.00040
Br5 0.00232 -0.00283 -0.00042
Br6 0.00041 0.00034 -0.00087
Br7 0.00148 0.00000 0.00070
Br8 0.00035 -0.00073 0.00045
Br9 0.00431 0.00068 0.00673
Br10 -0.00016 -0.00128 0.00101
Br11 0.00195 0.00194 0.00004
Br12 0.00082 -0.00012 0.00179
Br13 -0.00195 -0.00153 -0.00116
Br14 0.00044 0.00080 -0.00056
Br15 -0.00103 0.00110 -0.00121
Br16 0.00056 -0.00068 -0.00044
Br17 0.00004 0.00083 0.00017
Br18 -0.00155 -0.00071 -0.00324
Br19 -0.00562 -0.00334 0.00224
Br20 0.00056 -0.00081 0.00046
Br21 -0.00565 -0.00382 0.00033
Br22 0.00092 -0.00038 -0.00187
Br23 -0.00064 0.00033 -0.00087
Br24 0.00024 -0.00031 0.00017
Br25 0.00006 -0.00060 -0.00077
Br26 -0.00108 -0.00032 -0.00024
Br27 0.00002 0.00028 0.00035
Br28 -0.00035 -0.00083 0.00091
Br29 0.00120 -0.00014 0.00047
Br30 -0.00079 0.00007 0.00037

Na7 moved by 0.00155 0.00655 -0.01341
Li1 0.00130 0.00121 -0.00208
Li2 -0.00098 -0.00012 0.00050
Li3 0.00090 -0.00082 -0.00057
Li4 0.00068 0.00221 -0.00011
Li5 0.00045 0.00040 0.00023
Li6 0.00124 0.00129 -0.00030
Li7 0.00113 -0.00263 -0.00072
Na1 0.00064 0.00075 0.00022
Na2 -0.00110 -0.00134 0.00079
Na3 -0.00201 0.00235 -0.00027
Na4 -0.00154 -0.00152 0.00034
Na5 -0.00193 0.00203 -0.00021
Na6 -0.00007 0.00107 -0.00154
Na7 -0.00699 -0.01490 0.02029
Na8 0.00030 0.00015 0.00014
Cu1 0.00052 0.00071 0.00054
Cu2 0.00011 -0.00040 -0.00070
Cu3 0.00119 -0.00120 0.00035
Cu4 0.00032 -0.00034 0.00084
Cu5 0.00178 0.00200 -0.00026
Cu6 -0.00155 0.00015 -0.00053
Cu7 -0.00049 0.00005 -0.00003
Cu8 -0.00043 0.00034 -0.00026
Ga1 -0.00089 0.00156 -0.00073
Ga2 0.00119 -0.00174 -0.00063
Ga3 -0.00370 0.00336 0.00121
Ga4 0.00094 -0.00075 0.00363
Ga5 -0.00045 0.00176 -0.00057
Ga6 0.00085 -0.00067 -0.00158
Ga7 -0.00011 0.00098 0.00070
Br1 -0.00094 0.00190 -0.00580
Br2 -0.00078 -0.00091 0.00034
Br3 -0.00264 -0.00166 -0.00061
Br4 0.00099 0.00032 0.00121
Br5 0.00199 -0.00479 0.00184
Br6 0.00079 0.00088 -0.00040
Br7 0.00074 -0.00042 0.00017
Br8 0.00098 -0.00295 0.00034
Br9 -0.00124 0.00260 -0.00985
Br10 -0.00018 -0.00081 0.00032
Br11 0.00204 0.00171 -0.00033
Br12 0.00070 0.00126 -0.00062
Br13 -0.00084 -0.00085 -0.00009
Br14 0.00085 -0.00022 0.00062
Br15 -0.00134 0.00191 -0.00071
Br16 0.00053 -0.00003 -0.00028
Br17 -0.00003 0.00046 -0.00004
Br18 -0.00244 -0.00077 -0.00263
Br19 0.00490 0.00233 -0.00209
Br20 0.00027 -0.00178 0.00010
Br21 0.00575 0.00576 0.00011
Br22 -0.00012 0.00006 0.00015
Br23 -0.00090 -0.00028 -0.00047
Br24 0.00033 0.00079 0.00018
Br25 0.00008 0.00004 -0.00072
Br26 -0.00087 -0.00107 0.00003
Br27 0.00020 0.00064 0.00088
Br28 -0.00045 0.00041 0.00005
Br29 0.00142 -0.00066 0.00012
Br30 -0.00073 0.00042 -0.00054

Na8 moved by 0.01500 0.00002 0.00002
Li1 0.00096 0.00060 -0.00057
Li2 -0.00002 0.00001 0.00193
Li3 0.00014 0.00036 -0.00078
Li4 -0.00062 0.00203 -0.00167
Li5 -0.00031 -0.00073 -0.00098
Li6 -0.00080 0.00171 0.00046
Li7 -0.00085 -0.00016 0.00040
Na1 0.00061 -0.00014 0.00005
Na2 0.00065 -0.00038 0.00022
Na3 -0.00025 0.00023 -0.00015
Na4 -0.00014 -0.00018 -0.00030
Na5 0.00011 -0.00067 0.00052
Na6 0.00070 0.00003 -0.00036
Na7 -0.00010 -0.00014 -0.00030
Na8 -0.01546 0.00415 0.00165
Cu1 0.00239 -0.00047 -0.00014
Cu2 -0.00002 -0.00078 0.00061
Cu3 0.00147 -0.00080 0.00023
Cu4 0.00021 -0.00028 0.00056
Cu5 0.00023 -0.00016 0.00140
Cu6 -0.00129 0.00025 -0.00050
Cu7 -0.00125 0.00043 -0.00096
Cu8 -0.00104 0.00080 -0.00096
Ga1 0.00014 -0.00012 -0.00231
Ga2 -0.00024 -0.00047 -0.00086
Ga3 -0.00403 0.00309 0.00237
Ga4 0.00443 0.00057 0.00312
Ga5 -0.00055 0.00079 0.00091
Ga6 0.00318 -0.00013 -0.00123
Ga7 0.00032 0.00087 0.00032
Br1 -0.00004 0.00070 -0.00060
Br2 -0.00146 -0.00017 0.00081
Br3 -0.00307 -0.00195 -0.00068
Br4 0.00158 0.00008 0.00062
Br5 0.00188 -0.00380 0.00040
Br6 -0.00165 0.00127 -0.00127
Br7 0.00141 -0.00011 0.00051
Br8 0.00092 -0.00207 0.00031
Br9 0.00143 0.00153 -0.00107
Br10 0.00043 -0.00122 0.00078
Br11 0.00326 0.00192 -0.00078
Br12 0.00101 0.00021 0.00052
Br13 -0.00154 -0.00107 -0.00063
Br14 0.00542 -0.00487 -0.00103
Br15 -0.00297 0.00096 0.00063
Br16 0.00050 -0.00028 -0.00028
Br17 -0.00016 0.00067 0.00028
Br18 -0.00199 -0.00095 -0.00250
Br19 -0.00056 -0.00080 0.00057
Br20 -0.00001 -0.00071 0.00168
Br21 -0.00004 0.00124 0.00045
Br22 0.00016 -0.00072 -0.00128
Br23 0.00533 0.00620 -0.00100
Br24 0.00237 -0.00498 -0.00065
Br25 0.00024 -0.00020 -0.00048
Br26 -0.00080 -0.00073 0.00001
Br27 0.00057 0.00031 0.00121
Br28 -0.00077 -0.00036 0.00053
Br29 0.00110 -0.00038 0.00031
Br30 -0.00073 0.00017 -0.00008

Na8 moved by -0.01500 -0.00002 -0.00002
Li1 -0.00152 -0.00103 -0.00056
Li2 -0.00184 -0.00082 -0.00055
Li3 0.00025 -0.00006 -0.00078
Li4 0.00078 0.00080 0.00165
Li5 0.00158 -0.00040 0.00022
Li6 0.00326 0.00053 -0.00070
Li7 0.00096 -0.00036 0.00034
Na1 0.00004 0.00058 0.00057
Na2 -0.00016 0.00032 0.00022
Na3 -0.00035 0.00015 -0.00020
Na4 -0.00015 -0.00027 -0.00011
Na5 -0.00118 0.00105 -0.00119
Na6 -0.00034 0.00119 0.00028
Na7 -0.00012 -0.00035 -0.00025
Na8 0.01597 -0.00452 -0.00109
Cu1 -0.00169 0.00118 0.00143
Cu2 0.00043 0.00043 -0.00159
Cu3 0.00108 -0.00085 0.00095
Cu4 0.00028 -0.00032 0.00072
Cu5 -0.00023 0.00036 0.00169
Cu6 -0.00167 0.00031 -0.00075
Cu7 0.00012 -0.00038 0.00195
Cu8 -0.00012 0.00063 0.00044
Ga1 -0.00067 -0.00035 -0.00162
Ga2 -0.00015 -0.00053 -0.00026
Ga3 -0.00334 0.00293 0.00164
Ga4 -0.00272 -0.00095 0.00386
Ga5 0.00022 0.00087 -0.00255
Ga6 -0.00208 0.00022 0.00011
Ga7 -0.00027 0.00035 0.00080
Br1 0.00038 -0.00012 -0.00035
Br2 0.00012 -0.00022 0.00047
Br3 -0.00195 -0.00156 0.00002
Br4 0.00077 -0.00035 0.00099
Br5 0.00244 -0.00382 0.00102
Br6 0.00282 -0.00004 -0.00001
Br7 0.00081 -0.00032 0.00036
Br8 0.00040 -0.00161 0.00049
Br9 0.00180 0.00163 -0.00134
Br10 -0.00076 -0.00086 0.00055
Br11 0.00072 0.00174 0.00044
Br12 0.00047 0.00098 0.00067
Br13 -0.00125 -0.00132 -0.00062
Br14 -0.00426 0.00571 0.00117
Br15 0.00049 0.00197 -0.00255
Br16 0.00059 -0.00044 -0.00044
Br17 0.00018 0.00062 -0.00015
Br18 -0.00200 -0.00054 -0.00337
Br19 0.00000 -0.00012 -0.00041
Br20 0.00085 -0.00188 -0.00110
Br21 0.00008 0.00068 -0.00008
Br22 0.00064 0.00040 -0.00044
Br23 -0.00658 -0.00577 -0.00040
Br24 -0.00183 0.00538 0.00099
Br25 -0.00010 -0.00036 -0.00101
Br26 -0.00116 -0.00065 -0.00021
Br27 -0.00036 0.00061 -0.00002
Br28 0.00000 -0.00012 0.00040
Br29 0.00152 -0.00042 0.00029
Br30 -0.00079 0.00033 -0.00008

Na8 moved by -0.00520 0.01407 0.00009
Li1 0.00044 0.00051 -0.00071
Li2 -0.00089 -0.00111 0.00106
Li3 0.00045 0.00064 -0.00078
Li4 0.00067 0.00147 -0.00139
Li5 0.00086 -0.00060 0.00174
Li6 0.00212 0.00370 -0.00004
Li7 0.00155 0.00138 0.00046
Na1 0.00019 0.00029 0.00059
Na2 -0.00067 0.00142 0.00070
Na3 -0.00021 0.00007 0.00014
Na4 -0.00022 -0.00021 -0.00050
Na5 -0.00167 0.00115 -0.00181
Na6 -0.00049 0.00193 0.00050
Na7 -0.00006 0.00006 -0.00021
Na8 0.00980 -0.03304 -0.00169
Cu1 0.00046 -0.00110 0.00040
Cu2 0.00038 0.00051 -0.00340
Cu3 0.00123 -0.00053 0.00066
Cu4 0.00029 -0.00015 0.00046
Cu5 -0.00015 -0.00009 0.00158
Cu6 -0.00159 0.00043 -0.00077
Cu7 0.00031 -0.00095 0.00311
Cu8 -0.00053 0.00078 -0.00076
Ga1 -0.00045 -0.00041 -0.00235
Ga2 -0.00029 -0.00041 -0.00060
Ga3 -0.00299 0.00375 0.00202
Ga4 0.00093 0.00076 0.00316
Ga5 0.00012 0.00113 -0.00226
Ga6 -0.00072 -0.00161 -0.00103
Ga7 -0.00024 0.00128 0.00069
Br1 0.00034 -0.00097 -0.00038
Br2 -0.00060 -0.00001 0.00116
Br3 -0.00234 -0.00195 -0.00033
Br4 0.00036 -0.00100 0.00135
Br5 0.00224 -0.00404 0.00045
Br6 0.00152 0.00091 -0.00007
Br7 0.00099 -0.00025 0.00069
Br8 0.00052 -0.00163 0.00047
Br9 0.00175 0.00168 -0.00133
Br10 -0.00027 -0.00194 0.00120
Br11 0.00149 0.00290 0.00046
Br12 0.00024 0.00040 -0.00001
Br13 -0.00139 -0.00240 -0.00073
Br14 -0.00587 0.00895 0.00152
Br15 -0.00168 0.00201 -0.00052
Br16 0.00037 -0.00048 -0.00004
Br17 0.00001 0.00050 0.00002
Br18 -0.00182 -0.00030 -0.00337
Br19 -0.00052 -0.00065 0.00042
Br20 0.00092 -0.00047 -0.00019
Br21 0.00033 0.00046 -0.00046
Br22 0.00024 -0.00065 -0.00086
Br23 0.00142 0.00394 -0.00051
Br24 -0.00538 0.01429 0.00287
Br25 -0.00010 -0.00019 -0.00069
Br26 -0.00122 -0.00127 -0.00063
Br27 -0.00018 0.00172 -0.00029
Br28 -0.00021 -0.00019 0.00056
Br29 0.00146 -0.00037 0.00028
Br30 -0.00085 0.00019 -0.00004

Na8 moved by 0.00520 -0.01407 -0.00009
Li1 -0.00100 -0.00094 -0.00042
Li2 -0.00096 0.00031 0.00033
Li3 -0.00005 -0.00034 -0.00077
Li4 -0.00050 0.00136 0.00137
Li5 0.00042 -0.00053 -0.00252
Li6 0.00037 -0.00143 -0.00020
Li7 -0.00147 -0.00191 0.00028
Na1 0.00046 0.00016 0.00003
Na2 0.00117 -0.00148 -0.00026
Na3 -0.00039 0.00032 -0.00049
Na4 -0.00006 -0.00024 0.00009
Na5 0.00058 -0.00076 0.00113
Na6 0.00085 -0.00071 -0.00058
Na7 -0.00016 -0.00054 -0.00035
Na8 -0.00937 0.03357 0.00214
Cu1 0.00021 0.00181 0.00092
Cu2 0.00004 -0.00087 0.00246
Cu3 0.00133 -0.00111 0.00051
Cu4 0.00020 -0.00044 0.00083
Cu5 0.00015 0.00029 0.00151
Cu6 -0.00136 0.00014 -0.00049
Cu7 -0.00144 0.00100 -0.00209
Cu8 -0.00063 0.00065 0.00023
Ga1 -0.00008 -0.00005 -0.00157
Ga2 -0.00011 -0.00058 -0.00052
Ga3 -0.00439 0.00226 0.00198
Ga4 0.00080 -0.00111 0.00381
Ga5 -0.00045 0.00054 0.00062
Ga6 0.00182 0.00168 -0.00010
Ga7 0.00029 -0.00004 0.00042
Br1 0.00000 0.00156 -0.00056
Br2 -0.00075 -0.00037 0.00013
Br3 -0.00268 -0.00157 -0.00035
Br4 0.00201 0.00073 0.00026
Br5 0.00208 -0.00358 0.00097
Br6 -0.00033 0.00031 -0.00119
Br7 0.00123 -0.00017 0.00019
Br8 0.00081 -0.00204 0.00033
Br9 0.00148 0.00148 -0.00108
Br10 -0.00006 -0.00016 0.00013
Br11 0.00250 0.00075 -0.00076
Br12 0.00125 0.00079 0.00120
Br13 -0.00140 0.00001 -0.00052
Br14 0.00667 -0.00776 -0.00122
Br15 -0.00069 0.00099 -0.00141
Br16 0.00072 -0.00024 -0.00069
Br17 0.00001 0.00079 0.00011
Br18 -0.00216 -0.00118 -0.00249
Br19 -0.00004 -0.00027 -0.00027
Br20 -0.00009 -0.00213 0.00075
Br21 -0.00028 0.00147 0.00083
Br22 0.00055 0.00033 -0.00085
Br23 -0.00285 -0.00384 -0.00084
Br24 0.00636 -0.01492 -0.00267
Br25 0.00024 -0.00037 -0.00080
Br26 -0.00074 -0.00013 0.00042
Br27 0.00040 -0.00079 0.00148
Br28 -0.00055 -0.00029 0.00037
Br29 0.00115 -0.00044 0.00032
Br30 -0.00067 0.00030 -0.00012

Na8 moved by -0.00155 -0.00655 0.01341
Li1 -0.00113 -0.00097 -0.00049
Li2 0.00009 0.00076 -0.00012
Li3 0.00019 -0.00021 -0.00060
Li4 -0.00104 -0.00025 0.00182
Li5 0.00032 0.00128 -0.00007
Li6 0.00192 -0.00003 -0.00084
Li7 -0.00039 -0.00097 0.00002
Na1 0.00013 0.00081 0.00058
Na2 0.00059 -0.00059 -0.00004
Na3 -0.00016 0.00055 0.00002
Na4 0.00046 -0.00064 0.00108
Na5 0.00040 -0.00104 -0.00059
Na6 0.00020 0.00038 -0.00005
Na7 -0.00018 -0.00040 -0.00019
Na8 0.00112 0.01309 -0.01435
Cu1 -0.00086 0.00123 0.00045
Cu2 0.00103 -0.00245 -0.00026
Cu3 0.00156 -0.00120 0.00060
Cu4 0.00010 -0.00052 0.00113
Cu5 -0.00021 0.00043 0.00148
Cu6 -0.00115 -0.00033 -0.00017
Cu7 -0.00149 0.00217 0.00044
Cu8 -0.00163 -0.00119 0.00038
Ga1 -0.00021 -0.00042 -0.00144
Ga2 -0.00045 -0.00075 0.00027
Ga3 -0.00438 0.00262 0.00201
Ga4 -0.00027 -0.00119 0.00371
Ga5 -0.00094 0.00036 0.00335
Ga6 -0.00022 0.00067 -0.00026
Ga7 -0.00002 0.00078 0.00138
Br1 0.00028 0.00063 -0.00027
Br2 -0.00063 -0.00010 0.00031
Br3 -0.00228 -0.00154 0.00005
Br4 0.00166 0.00064 0.00080
Br5 0.00249 -0.00392 0.00096
Br6 0.00093 0.00052 -0.00051
Br7 0.00138 0.00032 -0.00040
Br8 0.00069 -0.00212 -0.00017
Br9 0.00149 0.00146 -0.00142
Br10 -0.00031 -0.00013 0.00042
Br11 0.00277 0.00130 -0.00117
Br12 0.00075 0.00017 0.00090
Br13 -0.00149 -0.00084 -0.00062
Br14 0.00075 -0.00023 0.00125
Br15 -0.00053 0.00135 -0.00105
Br16 0.00021 0.00016 -0.00066
Br17 0.00004 0.00069 -0.00024
Br18 -0.00178 -0.00094 -0.00300
Br19 -0.00013 -0.00019 -0.00025
Br20 0.00158 -0.00209 -0.00059
Br21 0.00006 0.00076 0.00023
Br22 0.00057 0.00037 -0.00094
Br23 -0.00387 -0.00372 0.00016
Br24 0.00203 -0.00347 0.00029
Br25 0.00056 0.00023 -0.00109
Br26 -0.00091 -0.00110 -0.00020
Br27 0.00081 0.00035 0.00880
Br28 -0.00043 0.00009 0.00021
Br29 0.00096 -0.00049 -0.00049
Br30 -0.00064 0.00013 -0.00060

Na8 moved by 0.00155 0.00655 -0.01341
Li1 0.00057 0.00054 -0.00064
Li2 -0.00195 -0.00157 0.00152
Li3 0.00020 0.00051 -0.00095
Li4 0.00123 0.00310 -0.00186
Li5 0.00096 -0.00242 -0.00069
Li6 0.00055 0.00227 0.00061
Li7 0.00049 0.00045 0.00072
Na1 0.00052 -0.00037 0.00004
Na2 -0.00010 0.00053 0.00048
Na3 -0.00044 -0.00017 -0.00037
Na4 -0.00074 0.00020 -0.00149
Na5 -0.00149 0.00142 -0.00006
Na6 0.00016 0.00083 -0.00003
Na7 -0.00004 -0.00008 -0.00036
Na8 -0.00076 -0.01303 0.01448
Cu1 0.00154 -0.00052 0.00088
Cu2 -0.00060 0.00208 -0.00072
Cu3 0.00100 -0.00044 0.00057
Cu4 0.00039 -0.00007 0.00015
Cu5 0.00022 -0.00023 0.00160
Cu6 -0.00181 0.00089 -0.00109
Cu7 0.00033 -0.00209 0.00055
Cu8 0.00046 0.00260 -0.00089
Ga1 -0.00032 -0.00005 -0.00247
Ga2 0.00005 -0.00024 -0.00139
Ga3 -0.00299 0.00339 0.00199
Ga4 0.00200 0.00084 0.00327
Ga5 0.00061 0.00130 -0.00502
Ga6 0.00132 -0.00060 -0.00088
Ga7 0.00006 0.00045 -0.00027
Br1 0.00005 -0.00005 -0.00067
Br2 -0.00072 -0.00029 0.00097
Br3 -0.00274 -0.00197 -0.00072
Br4 0.00069 -0.00091 0.00082
Br5 0.00182 -0.00370 0.00046
Br6 0.00028 0.00070 -0.00076
Br7 0.00084 -0.00074 0.00128
Br8 0.00064 -0.00155 0.00097
Br9 0.00173 0.00171 -0.00099
Br10 -0.00002 -0.00197 0.00090
Br11 0.00111 0.00239 0.00062
Br12 0.00074 0.00103 0.00029
Br13 -0.00131 -0.00154 -0.00063
Br14 0.00058 0.00076 -0.00120
Br15 -0.00187 0.00164 -0.00087
Br16 0.00087 -0.00088 -0.00006
Br17 -0.00002 0.00059 0.00037
Br18 -0.00220 -0.00054 -0.00286
Br19 -0.00043 -0.00072 0.00040
Br20 -0.00076 -0.00050 0.00115
Br21 -0.00001 0.00116 0.00014
Br22 0.00022 -0.00069 -0.00077
Br23 0.00246 0.00389 -0.00148
Br24 -0.00145 0.00396 0.00004
Br25 -0.00042 -0.00079 -0.00039
Br26 -0.00105 -0.00029 0.00000
Br27 -0.00054 0.00051 -0.00692
Br28 -0.00033 -0.00057 0.00072
Br29 0.00166 -0.00031 0.00109
Br30 -0.00087 0.00036 0.00044

Cu1 moved by 0.01500 0.00002 0.00002
Li1 -0.00293 0.00038 0.00049
Li2 0.00011 -0.00137 0.00029
Li3 0.00013 -0.00012 -0.00069
Li4 0.00064 0.00002 0.00193
Li5 0.00187 0.00015 -0.00025
Li6 0.00324 -0.00054 -0.00072
Li7 0.00001 -0.00010 0.00044
Na1 -0.00062 0.00099 0.00059
Na2 0.00023 0.00002 0.00012
Na3 -0.00023 0.00023 -0.00026
Na4 -0.00032 -0.00016 -0.00024
Na5 0.00173 0.00127 -0.00016
Na6 0.00024 0.00059 0.00011
Na7 -0.00012 0.00008 -0.00032
Na8 0.00224 0.00093 -0.00041
Cu1 -0.03464 -0.00445 -0.02393
Cu2 0.00008 -0.00019 -0.00078
Cu3 0.00123 -0.00095 0.00050
Cu4 -0.00048 -0.00078 0.00055
Cu5 0.00004 0.00029 0.00161
Cu6 -0.00149 0.00012 -0.00062
Cu7 -0.00047 0.00004 0.00052
Cu8 -0.00040 0.00074 -0.00016
Ga1 -0.00217 0.00096 -0.00723
Ga2 -0.00005 -0.00029 -0.00025
Ga3 -0.00372 0.00287 0.00173
Ga4 0.00144 -0.00115 0.00427
Ga5 0.00021 0.00045 -0.00082
Ga6 0.00102 -0.00007 0.00037
Ga7 -0.00021 0.00028 0.00001
Br1 0.00008 -0.00064 -0.00072
Br2 0.01730 0.00887 -0.00435
Br3 -0.00240 -0.00142 -0.00055
Br4 0.00113 -0.00018 0.00084
Br5 0.00236 -0.00378 0.00073
Br6 0.00062 -0.00632 0.01066
Br7 0.00125 -0.00003 0.00019
Br8 0.00013 -0.00163 0.00014
Br9 0.00168 0.00143 -0.00131
Br10 -0.00080 -0.00040 0.00006
Br11 0.00071 0.00195 -0.00033
Br12 0.00056 0.00058 0.00062
Br13 -0.00143 -0.00097 -0.00053
Br14 -0.00036 0.00028 -0.00009
Br15 -0.00169 0.00191 -0.00136
Br16 0.00080 -0.00014 -0.00031
Br17 0.00044 0.00094 -0.00002
Br18 -0.00212 -0.00082 -0.00310
Br19 0.00064 -0.00073 -0.00019
Br20 0.01251 0.00548 0.02439
Br21 -0.00004 0.00035 0.00008
Br22 0.00071 0.00060 -0.00071
Br23 0.00220 -0.00466 -0.00407
Br24 0.00054 0.00023 0.00039
Br25 -0.00015 -0.00005 -0.00094
Br26 -0.00103 -0.00041 0.00024
Br27 0.00000 0.00032 0.00080
Br28 -0.00042 -0.00069 0.00161
Br29 0.00128 -0.00028 0.00114
Br30 -0.00072 0.00023 -0.00002

Cu1 moved by -0.01500 -0.00002 -0.00002
Li1 0.00238 -0.00081 -0.00163
Li2 -0.00196 0.00057 0.00110
Li3 0.00026 0.00041 -0.00087
Li4 -0.00047 0.00280 -0.00196
Li5 -0.00057 -0.00126 -0.00053
Li6 -0.00078 0.00278 0.00048
Li7 0.00008 -0.00043 0.00030
Na1 0.00126 -0.00054 0.00004
Na2 0.00027 -0.00009 0.00032
Na3 -0.00036 0.00015 -0.00009
Na4 0.00004 -0.00029 -0.00016
Na5 -0.00281 -0.00090 -0.00051
Na6 0.00011 0.00063 -0.00019
Na7 -0.00010 -0.00056 -0.00024
Na8 -0.00184 -0.00085 0.00093
Cu1 0.03459 0.00421 0.02661
Cu2 0.00034 -0.00016 -0.00019
Cu3 0.00132 -0.00069 0.00068
Cu4 0.00098 0.00019 0.00074
Cu5 -0.00003 -0.00008 0.00148
Cu6 -0.00147 0.00045 -0.00064
Cu7 -0.00067 0.00002 0.00048
Cu8 -0.00076 0.00069 -0.00037
Ga1 0.00162 -0.00145 0.00332
Ga2 -0.00035 -0.00071 -0.00086
Ga3 -0.00365 0.00314 0.00228
Ga4 0.00029 0.00079 0.00272
Ga5 -0.00053 0.00121 -0.00083
Ga6 0.00008 0.00015 -0.00152
Ga7 0.00025 0.00095 0.00112
Br1 0.00026 0.00122 -0.00022
Br2 -0.01726 -0.00829 0.00497
Br3 -0.00262 -0.00208 -0.00013
Br4 0.00123 -0.00009 0.00077
Br5 0.00196 -0.00383 0.00069
Br6 0.00029 0.00750 -0.01197
Br7 0.00096 -0.00039 0.00068
Br8 0.00118 -0.00204 0.00065
Br9 0.00155 0.00174 -0.00111
Br10 0.00047 -0.00169 0.00127
Br11 0.00328 0.00171 0.00005
Br12 0.00092 0.00062 0.00058
Br13 -0.00136 -0.00141 -0.00072
Br14 0.00165 0.00030 0.00015
Br15 -0.00068 0.00110 -0.00057
Br16 0.00029 -0.00058 -0.00042
Br17 -0.00043 0.00035 0.00015
Br18 -0.00187 -0.00067 -0.00277
Br19 -0.00121 -0.00017 0.00036
Br20 -0.01180 -0.00844 -0.02471
Br21 0.00008 0.00157 0.00030
Br22 0.00008 -0.00093 -0.00101
Br23 -0.00394 0.00512 0.00297
Br24 0.00004 0.00026 -0.00003
Br25 0.00029 -0.00051 -0.00056
Br26 -0.00093 -0.00098 -0.00045
Br27 0.00022 0.00060 0.00043
Br28 -0.00032 0.00022 -0.00068
Br29 0.00134 -0.00052 -0.00054
Br30 -0.00080 0.00027 -0.00014

Cu1 moved by -0.00520 0.01407 0.00009
Li1 0.00190 0.00179 -0.00061
Li2 -0.00129 -0.00086 0.00092
Li3 0.00007 0.00112 -0.00071
Li4 -0.00035 0.00096 -0.00323
Li5 0.00123 0.00001 -0.00028
Li6 -0.00155 0.00419 0.00084
Li7 0.00027 0.00019 0.00036
Na1 0.00017 0.00062 0.00095
Na2 0.00039 0.00069 0.00028
Na3 -0.00014 0.00017 -0.00006
Na4 -0.00009 -0.00025 -0.00051
Na5 -0.00068 0.00042 -0.00049
Na6 0.00018 0.00084 0.00017
Na7 0.00007 0.00003 -0.00043
Na8 -0.00126 -0.00202 0.00046
Cu1 0.00835 -0.01888 0.01725
Cu2 0.00057 -0.00008 -0.00065
Cu3 0.00153 -0.00060 0.00064
Cu4 0.00010 -0.00027 0.00051
Cu5 0.00006 -0.00021 0.00168
Cu6 -0.00150 0.00042 -0.00068
Cu7 -0.00064 -0.00018 0.00092
Cu8 -0.00076 0.00067 -0.00028
Ga1 -0.00052 -0.00076 -0.00291
Ga2 -0.00039 -0.00030 -0.00099
Ga3 -0.00359 0.00346 0.00261
Ga4 -0.00140 0.00263 0.00260
Ga5 0.00015 0.00065 -0.00116
Ga6 -0.00290 -0.00172 -0.00178
Ga7 -0.00023 0.00126 0.00074
Br1 0.00009 0.00004 -0.00045
Br2 0.00272 0.00103 0.00087
Br3 -0.00234 -0.00202 -0.00005
Br4 0.00103 -0.00035 0.00078
Br5 0.00183 -0.00399 -0.00002
Br6 0.00070 0.00969 -0.01939
Br7 0.00093 0.00016 0.00047
Br8 0.00032 -0.00181 0.00012
Br9 0.00153 0.00167 -0.00101
Br10 0.00063 -0.00225 0.00168
Br11 0.00179 0.00232 0.00061
Br12 0.00077 0.00043 0.00056
Br13 -0.00142 -0.00184 -0.00088
Br14 0.00204 0.00049 -0.00071
Br15 -0.00069 0.00145 -0.00088
Br16 0.00034 -0.00077 0.00030
Br17 0.00013 0.00053 0.00003
Br18 -0.00171 -0.00058 -0.00269
Br19 -0.00082 -0.00093 0.00123
Br20 -0.00031 -0.00228 0.00026
Br21 0.00002 0.00058 0.00009
Br22 0.00016 -0.00145 -0.00134
Br23 -0.00555 0.00672 0.00423
Br24 0.00027 0.00052 0.00021
Br25 0.00029 -0.00027 -0.00056
Br26 -0.00092 -0.00124 -0.00065
Br27 0.00014 0.00086 0.00043
Br28 -0.00011 -0.00014 0.00062
Br29 0.00145 -0.00033 0.00011
Br30 -0.00065 0.00002 -0.00014

Cu1 moved by 0.00520 -0.01407 -0.00009
Li1 -0.00245 -0.00223 -0.00053
Li2 -0.00055 0.00006 0.00047
Li3 0.00033 -0.00084 -0.00085
Li4 0.00052 0.00187 0.00321
Li5 0.00005 -0.00114 -0.00049
Li6 0.00402 -0.00194 -0.00109
Li7 -0.00018 -0.00071 0.00038
Na1 0.00047 -0.00017 -0.00034
Na2 0.00010 -0.00076 0.00016
Na3 -0.00046 0.00021 -0.00029
Na4 -0.00018 -0.00020 0.00010
Na5 -0.00040 -0.00005 -0.00017
Na6 0.00018 0.00038 -0.00024
Na7 -0.00029 -0.00051 -0.00013
Na8 0.00171 0.00209 0.00005
Cu1 -0.00731 0.01902 -0.01754
Cu2 -0.00015 -0.00026 -0.00032
Cu3 0.00102 -0.00105 0.00054
Cu4 0.00040 -0.00033 0.00078
Cu5 -0.00006 0.00041 0.00141
Cu6 -0.00146 0.00015 -0.00057
Cu7 -0.00050 0.00024 0.00009
Cu8 -0.00041 0.00076 -0.00024
Ga1 -0.00002 0.00028 -0.00099
Ga2 -0.00001 -0.00070 -0.00013
Ga3 -0.00378 0.00255 0.00140
Ga4 0.00313 -0.00298 0.00446
Ga5 -0.00047 0.00101 -0.00050
Ga6 0.00399 0.00178 0.00063
Ga7 0.00027 -0.00003 0.00037
Br1 0.00025 0.00054 -0.00049
Br2 -0.00410 -0.00157 0.00040
Br3 -0.00268 -0.00150 -0.00067
Br4 0.00133 0.00009 0.00083
Br5 0.00249 -0.00362 0.00143
Br6 0.00070 -0.00867 0.01899
Br7 0.00129 -0.00059 0.00041
Br8 0.00100 -0.00187 0.00067
Br9 0.00170 0.00150 -0.00140
Br10 -0.00096 0.00017 -0.00035
Br11 0.00221 0.00133 -0.00090
Br12 0.00072 0.00076 0.00063
Br13 -0.00138 -0.00054 -0.00037
Br14 -0.00075 0.00010 0.00077
Br15 -0.00168 0.00155 -0.00105
Br16 0.00074 0.00005 -0.00102
Br17 -0.00011 0.00075 0.00009
Br18 -0.00227 -0.00090 -0.00317
Br19 0.00025 0.00003 -0.00106
Br20 0.00141 -0.00028 0.00058
Br21 0.00003 0.00135 0.00029
Br22 0.00063 0.00113 -0.00038
Br23 0.00320 -0.00574 -0.00509
Br24 0.00029 -0.00004 0.00014
Br25 -0.00014 -0.00029 -0.00093
Br26 -0.00104 -0.00016 0.00043
Br27 0.00008 0.00006 0.00080
Br28 -0.00064 -0.00034 0.00030
Br29 0.00118 -0.00047 0.00049
Br30 -0.00087 0.00047 -0.00002

Cu1 moved by -0.00155 -0.00655 0.01341
Li1 0.00051 -0.00119 -0.00144
Li2 -0.00117 0.00052 0.00043
Li3 0.00040 -0.00022 -0.00098
Li4 0.00057 0.00035 -0.00031
Li5 0.00182 0.00067 -0.00074
Li6 0.00109 0.00104 -0.00004
Li7 0.00009 -0.00060 0.00022
Na1 -0.00017 0.00105 0.00076
Na2 0.00008 -0.00032 -0.00001
Na3 -0.00035 0.00046 -0.00006
Na4 -0.00021 -0.00044 0.00024
Na5 -0.00179 -0.00070 -0.00054
Na6 0.00020 0.00063 -0.00009
Na7 -0.00005 -0.00054 -0.00011
Na8 -0.00034 0.00025 -0.00020
Cu1 -0.01719 0.02043 -0.08347
Cu2 -0.00008 -0.00056 -0.00039
Cu3 0.00109 -0.00069 0.00064
Cu4 0.00042 -0.00050 0.00146
Cu5 -0.00002 0.00029 0.00168
Cu6 -0.00154 0.00018 -0.00044
Cu7 -0.00059 0.00021 0.00037
Cu8 -0.00057 0.00056 -0.00016
Ga1 -0.00040 -0.00179 0.00107
Ga2 -0.00034 -0.00074 -0.00016
Ga3 -0.00382 0.00302 0.00231
Ga4 0.00390 -0.00424 0.00268
Ga5 0.00009 0.00063 -0.00021
Ga6 0.00522 0.00211 0.00097
Ga7 -0.00022 0.00041 0.00150
Br1 0.00021 0.00088 -0.00018
Br2 -0.01343 -0.00544 0.00037
Br3 -0.00254 -0.00168 0.00047
Br4 0.00124 0.00003 0.00078
Br5 0.00222 -0.00415 0.00077
Br6 0.00512 -0.02369 0.04893
Br7 0.00093 -0.00010 0.00003
Br8 0.00019 -0.00187 -0.00014
Br9 0.00167 0.00152 -0.00161
Br10 -0.00002 -0.00096 0.00086
Br11 0.00196 0.00177 -0.00058
Br12 0.00067 0.00054 0.00080
Br13 -0.00120 -0.00091 -0.00068
Br14 0.00062 0.00012 0.00049
Br15 -0.00143 0.00142 -0.00076
Br16 0.00065 0.00020 -0.00173
Br17 0.00022 0.00074 -0.00036
Br18 -0.00240 -0.00099 -0.00353
Br19 -0.00062 0.00016 0.00000
Br20 0.02005 0.01135 0.03485
Br21 0.00007 0.00052 0.00012
Br22 0.00010 0.00017 -0.00077
Br23 -0.00110 0.00020 -0.00229
Br24 0.00032 0.00017 0.00076
Br25 -0.00002 -0.00004 -0.00097
Br26 -0.00093 -0.00077 -0.00024
Br27 0.00026 0.00048 0.00046
Br28 0.00018 0.00039 -0.00012
Br29 0.00152 -0.00049 -0.00060
Br30 -0.00076 0.00037 -0.00012

Cu1 moved by 0.00155 0.00655 -0.01341
Li1 -0.00106 0.00078 0.00031
Li2 -0.00068 -0.00133 0.00097
Li3 -0.00001 0.00052 -0.00058
Li4 -0.00041 0.00250 0.00027
Li5 -0.00056 -0.00181 -0.00003
Li6 0.00137 0.00121 -0.00020
Li7 0.00000 0.00008 0.00052
Na1 0.00082 -0.00061 -0.00014
Na2 0.00042 0.00026 0.00045
Na3 -0.00025 -0.00008 -0.00029
Na4 -0.00007 -0.00001 -0.00065
Na5 0.00072 0.00108 -0.00013
Na6 0.00016 0.00058 0.00002
Na7 -0.00017 0.00006 -0.00046
Na8 0.00076 -0.00018 0.00072
Cu1 0.01701 -0.01708 0.08162
Cu2 0.00050 0.00021 -0.00057
Cu3 0.00147 -0.00095 0.00054
Cu4 0.00006 -0.00010 -0.00018
Cu5 0.00003 -0.00009 0.00140
Cu6 -0.00141 0.00040 -0.00082
Cu7 -0.00055 -0.00015 0.00063
Cu8 -0.00060 0.00087 -0.00037
Ga1 -0.00014 0.00132 -0.00499
Ga2 -0.00006 -0.00026 -0.00096
Ga3 -0.00356 0.00299 0.00170
Ga4 -0.00221 0.00394 0.00433
Ga5 -0.00042 0.00104 -0.00145
Ga6 -0.00415 -0.00206 -0.00211
Ga7 0.00027 0.00083 -0.00039
Br1 0.00013 -0.00030 -0.00077
Br2 0.01271 0.00535 0.00097
Br3 -0.00247 -0.00186 -0.00117
Br4 0.00112 -0.00030 0.00083
Br5 0.00210 -0.00347 0.00065
Br6 -0.00267 0.02278 -0.04587
Br7 0.00128 -0.00032 0.00085
Br8 0.00114 -0.00181 0.00093
Br9 0.00155 0.00164 -0.00080
Br10 -0.00031 -0.00113 0.00047
Br11 0.00203 0.00188 0.00031
Br12 0.00081 0.00066 0.00039
Br13 -0.00159 -0.00148 -0.00057
Br14 0.00067 0.00047 -0.00044
Br15 -0.00092 0.00158 -0.00118
Br16 0.00043 -0.00093 0.00103
Br17 -0.00021 0.00054 0.00049
Br18 -0.00157 -0.00049 -0.00233
Br19 0.00006 -0.00106 0.00015
Br20 -0.02024 -0.01470 -0.03544
Br21 -0.00002 0.00141 0.00026
Br22 0.00070 -0.00050 -0.00095
Br23 -0.00038 -0.00024 0.00090
Br24 0.00025 0.00032 -0.00042
Br25 0.00016 -0.00052 -0.00051
Br26 -0.00103 -0.00062 0.00003
Br27 -0.00003 0.00044 0.00077
Br28 -0.00092 -0.00085 0.00105
Br29 0.00110 -0.00031 0.00121
Br30 -0.00075 0.00012 -0.00005

Cu2 moved by 0.01500 0.00002 0.00002
Li1 -0.00028 0.00000 -0.00028
Li2 -0.00090 -0.00039 0.00077
Li3 0.00013 0.00012 -0.00071
Li4 -0.00007 0.00149 0.00001
Li5 0.00068 -0.00055 -0.00102
Li6 0.00130 0.00092 -0.00007
Li7 0.00007 -0.00061 0.00215
Na1 0.00034 0.00006 0.00021
Na2 0.00019 -0.00023 -0.00003
Na3 -0.00040 0.00028 -0.00038
Na4 -0.00146 0.00094 0.00009
Na5 -0.00041 0.00029 -0.00010
Na6 -0.00053 0.00111 0.00006
Na7 -0.00001 -0.00021 -0.00014
Na8 0.00000 0.00013 0.00118
Cu1 0.00021 0.00069 0.00047
Cu2 -0.04754 -0.00008 -0.03458
Cu3 0.00351 -0.00223 -0.00043
Cu4 -0.00159 -0.00232 0.00297
Cu5 0.00031 0.00036 0.00140
Cu6 -0.00142 0.00054 -0.00084
Cu7 0.00033 -0.00193 0.00071
Cu8 0.01565 -0.00345 -0.00673
Ga1 0.00049 0.00035 -0.00149
Ga2 -0.00006 -0.00052 -0.00113
Ga3 0.00029 0.00487 0.00165
Ga4 0.00206 -0.00059 0.00319
Ga5 -0.00028 0.00074 -0.00139
Ga6 0.00191 0.00026 0.00019
Ga7 0.00088 -0.00018 0.00041
Br1 0.00026 0.00014 -0.00090
Br2 -0.00121 -0.00028 -0.00025
Br3 -0.00266 -0.00164 -0.00017
Br4 0.00281 0.00857 -0.00090
Br5 0.00183 -0.00407 0.00074
Br6 -0.00006 0.00128 -0.00107
Br7 0.00180 -0.00003 0.00053
Br8 0.00068 -0.00193 0.00059
Br9 0.00131 0.00101 -0.00111
Br10 -0.00013 -0.00104 0.00074
Br11 0.00205 0.00174 0.00014
Br12 0.00115 0.00079 0.00085
Br13 -0.00136 -0.00110 -0.00051
Br14 0.00040 0.00063 -0.00036
Br15 -0.00175 0.00132 -0.00100
Br16 0.02905 -0.00206 0.02668
Br17 -0.00036 0.00115 0.00001
Br18 -0.00253 -0.00062 -0.00282
Br19 -0.00006 -0.00082 -0.00015
Br20 0.00060 -0.00115 0.00026
Br21 -0.00012 0.00112 0.00032
Br22 -0.00005 -0.00018 -0.00117
Br23 -0.00055 -0.00015 -0.00086
Br24 0.00028 -0.00068 0.01395
Br25 -0.00120 -0.00014 -0.00072
Br26 -0.00126 0.00020 0.00025
Br27 -0.00144 -0.00113 -0.00059
Br28 -0.00101 -0.00059 0.00054
Br29 0.00119 -0.00027 0.00060
Br30 -0.00068 0.00029 0.00022

Cu2 moved by -0.01500 -0.00002 -0.00002
Li1 -0.00028 -0.00043 -0.00085
Li2 -0.00096 -0.00041 0.00062
Li3 0.00026 0.00017 -0.00085
Li4 0.00023 0.00135 -0.00003
Li5 0.00060 -0.00058 0.00026
Li6 0.00116 0.00132 -0.00017
Li7 0.00002 0.00008 -0.00140
Na1 0.00030 0.00039 0.00042
Na2 0.00031 0.00016 0.00047
Na3 -0.00020 0.00010 0.00003
Na4 0.00119 -0.00139 -0.00050
Na5 -0.00067 0.00009 -0.00056
Na6 0.00089 0.00012 -0.00014
Na7 -0.00020 -0.00027 -0.00042
Na8 0.00045 -0.00005 -0.00067
Cu1 0.00047 0.00001 0.00083
Cu2 0.04793 0.00022 0.03054
Cu3 -0.00098 0.00062 0.00162
Cu4 0.00208 0.00173 -0.00169
Cu5 -0.00030 -0.00016 0.00169
Cu6 -0.00153 0.00003 -0.00042
Cu7 -0.00147 0.00199 0.00029
Cu8 -0.01838 0.00516 0.00693
Ga1 -0.00102 -0.00082 -0.00245
Ga2 -0.00034 -0.00048 0.00001
Ga3 -0.00769 0.00114 0.00236
Ga4 -0.00032 0.00021 0.00379
Ga5 -0.00004 0.00093 -0.00026
Ga6 -0.00079 -0.00019 -0.00132
Ga7 -0.00084 0.00142 0.00071
Br1 0.00008 0.00045 -0.00005
Br2 -0.00015 -0.00011 0.00154
Br3 -0.00236 -0.00188 -0.00051
Br4 -0.00073 -0.00945 0.00259
Br5 0.00249 -0.00354 0.00068
Br6 0.00124 -0.00004 -0.00021
Br7 0.00041 -0.00040 0.00035
Br8 0.00065 -0.00175 0.00021
Br9 0.00192 0.00216 -0.00130
Br10 -0.00020 -0.00105 0.00059
Br11 0.00194 0.00191 -0.00042
Br12 0.00034 0.00040 0.00035
Br13 -0.00143 -0.00131 -0.00076
Br14 0.00088 -0.00004 0.00042
Br15 -0.00064 0.00169 -0.00094
Br16 -0.02637 0.00109 -0.02539
Br17 0.00038 0.00013 0.00012
Br18 -0.00146 -0.00087 -0.00305
Br19 -0.00050 -0.00009 0.00031
Br20 0.00023 -0.00144 0.00030
Br21 0.00017 0.00080 0.00006
Br22 0.00084 -0.00014 -0.00055
Br23 -0.00099 0.00020 -0.00047
Br24 0.00053 0.00118 -0.01332
Br25 0.00134 -0.00042 -0.00077
Br26 -0.00070 -0.00160 -0.00047
Br27 0.00173 0.00211 0.00182
Br28 0.00026 0.00011 0.00039
Br29 0.00143 -0.00053 0.00000
Br30 -0.00083 0.00021 -0.00039

Cu2 moved by -0.00520 0.01407 0.00009
Li1 -0.00012 0.00003 -0.00057
Li2 -0.00091 -0.00037 0.00054
Li3 0.00035 0.00005 -0.00042
Li4 0.00009 0.00140 -0.00025
Li5 0.00055 -0.00028 0.00001
Li6 0.00128 0.00190 -0.00003
Li7 0.00031 -0.00044 0.00159
Na1 0.00034 0.00059 0.00038
Na2 0.00027 -0.00014 0.00096
Na3 -0.00010 0.00042 -0.00002
Na4 0.00130 -0.00140 0.00090
Na5 -0.00070 0.00029 -0.00062
Na6 -0.00008 0.00191 0.00002
Na7 -0.00016 -0.00039 -0.00015
Na8 -0.00026 0.00049 -0.00229
Cu1 0.00037 0.00032 0.00035
Cu2 0.01658 -0.00993 0.01107
Cu3 -0.00031 -0.00045 0.00077
Cu4 0.00059 0.00045 -0.00055
Cu5 -0.00052 0.00021 0.00134
Cu6 -0.00166 -0.00033 -0.00053
Cu7 -0.00236 0.00491 0.00017
Cu8 -0.00966 -0.00404 0.00206
Ga1 -0.00063 -0.00046 -0.00259
Ga2 -0.00059 -0.00091 0.00020
Ga3 -0.00092 0.00501 0.00176
Ga4 0.00079 -0.00131 0.00385
Ga5 -0.00015 0.00095 -0.00108
Ga6 0.00028 -0.00003 -0.00067
Ga7 -0.00091 0.00196 0.00070
Br1 0.00025 -0.00007 -0.00083
Br2 -0.00053 -0.00030 0.00122
Br3 -0.00248 -0.00164 -0.00063
Br4 0.00233 0.00339 0.00017
Br5 0.00235 -0.00430 0.00073
Br6 -0.00010 0.00099 -0.00051
Br7 0.00088 0.00011 0.00068
Br8 0.00068 -0.00199 0.00048
Br9 0.00163 0.00190 -0.00139
Br10 -0.00021 -0.00112 0.00045
Br11 0.00198 0.00190 0.00009
Br12 0.00070 0.00051 0.00050
Br13 -0.00086 -0.00130 -0.00071
Br14 0.00113 -0.00063 0.00075
Br15 -0.00073 0.00215 -0.00098
Br16 -0.01047 0.00023 -0.00985
Br17 0.00024 0.00020 0.00039
Br18 -0.00085 -0.00138 -0.00342
Br19 -0.00043 -0.00030 0.00012
Br20 0.00055 -0.00119 0.00027
Br21 0.00013 0.00092 0.00011
Br22 0.00030 -0.00028 -0.00113
Br23 -0.00108 -0.00025 -0.00033
Br24 -0.00038 0.00154 -0.00456
Br25 0.00069 0.00046 -0.00070
Br26 -0.00110 -0.00264 -0.00052
Br27 0.00198 0.00350 0.00240
Br28 -0.00003 0.00001 0.00049
Br29 0.00146 -0.00069 0.00051
Br30 -0.00069 0.00011 -0.00071

Cu2 moved by 0.00520 -0.01407 -0.00009
Li1 -0.00043 -0.00046 -0.00056
Li2 -0.00095 -0.00043 0.00085
Li3 0.00004 0.00025 -0.00113
Li4 0.00008 0.00143 0.00023
Li5 0.00074 -0.00086 -0.00075
Li6 0.00119 0.00034 -0.00022
Li7 -0.00020 -0.00006 -0.00084
Na1 0.00031 -0.00014 0.00025
Na2 0.00022 0.00009 -0.00053
Na3 -0.00050 -0.00004 -0.00033
Na4 -0.00156 0.00093 -0.00130
Na5 -0.00038 0.00008 -0.00005
Na6 0.00043 -0.00070 -0.00010
Na7 -0.00006 -0.00009 -0.00040
Na8 0.00070 -0.00041 0.00276
Cu1 0.00031 0.00038 0.00096
Cu2 -0.01585 0.00942 -0.01285
Cu3 0.00285 -0.00115 0.00043
Cu4 -0.00009 -0.00102 0.00182
Cu5 0.00053 -0.00001 0.00174
Cu6 -0.00129 0.00090 -0.00072
Cu7 0.00119 -0.00479 0.00082
Cu8 0.00810 0.00531 -0.00244
Ga1 0.00010 -0.00002 -0.00134
Ga2 0.00018 -0.00009 -0.00130
Ga3 -0.00645 0.00099 0.00224
Ga4 0.00094 0.00095 0.00313
Ga5 -0.00017 0.00072 -0.00057
Ga6 0.00081 0.00009 -0.00047
Ga7 0.00095 -0.00072 0.00043
Br1 0.00010 0.00065 -0.00011
Br2 -0.00081 -0.00009 0.00007
Br3 -0.00253 -0.00187 -0.00004
Br4 -0.00012 -0.00378 0.00145
Br5 0.00196 -0.00332 0.00069
Br6 0.00129 0.00023 -0.00075
Br7 0.00133 -0.00054 0.00020
Br8 0.00064 -0.00169 0.00032
Br9 0.00159 0.00127 -0.00102
Br10 -0.00013 -0.00097 0.00088
Br11 0.00201 0.00175 -0.00037
Br12 0.00077 0.00069 0.00068
Br13 -0.00195 -0.00109 -0.00054
Br14 0.00016 0.00121 -0.00069
Br15 -0.00165 0.00086 -0.00095
Br16 0.01178 -0.00086 0.00932
Br17 -0.00022 0.00109 -0.00027
Br18 -0.00311 -0.00012 -0.00245
Br19 -0.00013 -0.00061 0.00004
Br20 0.00029 -0.00140 0.00028
Br21 -0.00007 0.00100 0.00025
Br22 0.00049 -0.00005 -0.00058
Br23 -0.00046 0.00030 -0.00101
Br24 0.00106 -0.00121 0.00519
Br25 -0.00054 -0.00101 -0.00080
Br26 -0.00086 0.00123 0.00031
Br27 -0.00186 -0.00211 -0.00094
Br28 -0.00072 -0.00049 0.00044
Br29 0.00116 -0.00012 0.00008
Br30 -0.00083 0.00038 0.00053

Cu2 moved by -0.00155 -0.00655 0.01341
Li1 -0.00019 -0.00034 -0.00072
Li2 -0.00064 -0.00076 0.00085
Li3 0.00024 0.00048 -0.00090
Li4 0.00014 0.00116 0.00035
Li5 0.00105 -0.00133 0.00270
Li6 0.00127 0.00084 -0.00031
Li7 0.00241 0.00203 -0.00118
Na1 0.00004 0.00004 0.00074
Na2 -0.00120 0.00194 0.00055
Na3 -0.00027 0.00006 0.00029
Na4 -0.00072 0.00060 0.00039
Na5 -0.00056 0.00019 -0.00024
Na6 0.00058 -0.00018 -0.00046
Na7 -0.00002 0.00022 0.00004
Na8 0.00150 -0.00262 0.00033
Cu1 0.00009 0.00002 0.00078
Cu2 -0.02412 0.00565 -0.07650
Cu3 0.00284 -0.00219 -0.00050
Cu4 0.00009 -0.00117 0.00232
Cu5 0.00019 -0.00002 0.00151
Cu6 -0.00146 0.00042 -0.00058
Cu7 -0.00071 -0.00032 0.00040
Cu8 -0.00689 0.00444 0.00310
Ga1 -0.00008 -0.00026 -0.00100
Ga2 -0.00031 0.00020 -0.00005
Ga3 -0.00684 0.00114 0.00185
Ga4 0.00030 0.00118 0.00246
Ga5 -0.00020 0.00039 0.00010
Ga6 -0.00018 -0.00027 -0.00146
Ga7 0.00026 0.00008 0.00094
Br1 -0.00009 -0.00053 -0.00017
Br2 -0.00066 -0.00005 0.00011
Br3 -0.00204 -0.00186 0.00023
Br4 0.00067 -0.00412 0.00014
Br5 0.00211 -0.00324 0.00089
Br6 0.00185 0.00005 -0.00019
Br7 0.00144 -0.00027 -0.00007
Br8 0.00051 -0.00145 -0.00005
Br9 0.00146 0.00125 -0.00137
Br10 -0.00009 -0.00110 0.00065
Br11 0.00176 0.00227 -0.00109
Br12 -0.00053 0.00023 -0.00045
Br13 -0.00148 -0.00122 -0.00004
Br14 0.00065 0.00046 0.00021
Br15 -0.00210 0.00126 -0.00013
Br16 0.02943 -0.00228 0.02632
Br17 -0.00012 0.00120 -0.00036
Br18 -0.00200 -0.00044 -0.00280
Br19 -0.00026 -0.00066 -0.00014
Br20 0.00101 -0.00052 -0.00048
Br21 0.00063 -0.00001 -0.00102
Br22 0.00045 -0.00020 -0.00024
Br23 -0.00063 0.00048 -0.00065
Br24 0.00313 -0.00144 0.04611
Br25 0.00050 -0.00062 -0.00085
Br26 -0.00082 -0.00012 -0.00002
Br27 -0.00084 0.00174 0.00019
Br28 -0.00046 -0.00034 0.00019
Br29 0.00112 -0.00003 -0.00056
Br30 -0.00083 0.00017 -0.00021

Cu2 moved by 0.00155 0.00655 -0.01341
Li1 -0.00036 -0.00009 -0.00041
Li2 -0.00120 -0.00005 0.00054
Li3 0.00015 -0.00017 -0.00066
Li4 0.00002 0.00166 -0.00037
Li5 0.00024 0.00019 -0.00341
Li6 0.00119 0.00140 0.00007
Li7 -0.00230 -0.00253 0.00191
Na1 0.00061 0.00041 -0.00011
Na2 0.00169 -0.00199 -0.00011
Na3 -0.00033 0.00033 -0.00064
Na4 0.00044 -0.00104 -0.00078
Na5 -0.00052 0.00018 -0.00043
Na6 -0.00021 0.00140 0.00038
Na7 -0.00020 -0.00070 -0.00060
Na8 -0.00105 0.00270 0.00015
Cu1 0.00058 0.00068 0.00053
Cu2 0.02397 -0.00576 0.07849
Cu3 -0.00029 0.00055 0.00167
Cu4 0.00040 0.00057 -0.00102
Cu5 -0.00018 0.00022 0.00157
Cu6 -0.00150 0.00015 -0.00067
Cu7 -0.00043 0.00038 0.00060
Cu8 0.00553 -0.00292 -0.00362
Ga1 -0.00045 -0.00022 -0.00291
Ga2 -0.00009 -0.00119 -0.00106
Ga3 -0.00057 0.00485 0.00216
Ga4 0.00142 -0.00153 0.00451
Ga5 -0.00012 0.00127 -0.00174
Ga6 0.00128 0.00034 0.00031
Ga7 -0.00022 0.00115 0.00018
Br1 0.00043 0.00111 -0.00076
Br2 -0.00069 -0.00034 0.00118
Br3 -0.00298 -0.00165 -0.00090
Br4 0.00149 0.00369 0.00145
Br5 0.00221 -0.00437 0.00053
Br6 -0.00065 0.00117 -0.00106
Br7 0.00077 -0.00016 0.00096
Br8 0.00081 -0.00222 0.00084
Br9 0.00177 0.00192 -0.00105
Br10 -0.00024 -0.00099 0.00068
Br11 0.00222 0.00139 0.00079
Br12 0.00200 0.00096 0.00164
Br13 -0.00130 -0.00118 -0.00121
Br14 0.00064 0.00012 -0.00014
Br15 -0.00028 0.00174 -0.00179
Br16 -0.02687 0.00167 -0.02610
Br17 0.00014 0.00010 0.00049
Br18 -0.00198 -0.00104 -0.00307
Br19 -0.00030 -0.00026 0.00030
Br20 -0.00017 -0.00206 0.00102
Br21 -0.00057 0.00192 0.00138
Br22 0.00035 -0.00013 -0.00147
Br23 -0.00091 -0.00043 -0.00069
Br24 -0.00308 0.00173 -0.04971
Br25 -0.00037 0.00006 -0.00064
Br26 -0.00113 -0.00127 -0.00019
Br27 0.00107 -0.00090 0.00106
Br28 -0.00030 -0.00014 0.00074
Br29 0.00150 -0.00077 0.00114
Br30 -0.00069 0.00033 0.00004

Cu3 moved by 0.01500 0.00002 0.00002
Li1 -0.00013 -0.00001 -0.00068
Li2 -0.00067 -0.00030 0.00077
Li3 0.00035 -0.00057 -0.00082
Li4 0.00012 0.00172 -0.00012
Li5 0.00078 -0.00072 -0.00012
Li6 -0.00017 0.00272 0.00035
Li7 0.00037 -0.00051 0.00053
Na1 0.00000 0.00020 -0.00008
Na2 0.00019 -0.00089 0.00153
Na3 -0.00017 -0.00018 -0.00028
Na4 0.00076 -0.00144 -0.00156
Na5 -0.00054 0.00055 -0.00011
Na6 0.00116 0.00130 -0.00055
Na7 -0.00013 -0.00040 -0.00027
Na8 0.00042 0.00005 0.00059
Cu1 0.00030 0.00061 0.00057
Cu2 0.00245 -0.00103 0.00109
Cu3 -0.05774 -0.01844 -0.01289
Cu4 0.00174 0.00149 -0.00192
Cu5 -0.00021 0.00004 0.00163
Cu6 0.02355 -0.00044 0.02110
Cu7 -0.00060 -0.00047 0.00027
Cu8 -0.00032 0.00064 -0.00026
Ga1 -0.00111 -0.00017 -0.00245
Ga2 -0.00020 -0.00068 -0.00048
Ga3 -0.00350 0.00396 0.00030
Ga4 0.00784 0.01365 -0.01697
Ga5 0.00203 0.00029 0.00008
Ga6 0.00088 0.00089 -0.00013
Ga7 -0.00580 -0.00202 0.00119
Br1 -0.00024 0.00023 -0.00071
Br2 -0.00033 -0.00050 0.00143
Br3 -0.00150 -0.00132 0.00458
Br4 -0.00008 -0.00039 0.00086
Br5 0.00238 -0.00456 0.00071
Br6 0.00238 -0.00346 -0.00057
Br7 -0.00067 -0.00124 0.00096
Br8 0.00041 -0.00085 0.00083
Br9 0.00202 0.00221 -0.00121
Br10 0.00013 -0.00126 -0.00017
Br11 0.00178 0.00187 -0.00153
Br12 0.00044 0.00087 0.00051
Br13 0.01175 0.01332 0.01260
Br14 0.00045 -0.00062 -0.00001
Br15 -0.00328 -0.00013 -0.00060
Br16 0.00901 -0.00892 -0.00350
Br17 0.00496 0.00205 -0.00104
Br18 -0.00215 -0.00060 -0.00298
Br19 -0.00033 -0.00042 0.00010
Br20 0.00035 -0.00156 0.00028
Br21 0.00018 0.00116 0.00016
Br22 0.00120 -0.00064 -0.00170
Br23 -0.00042 -0.00048 -0.00069
Br24 -0.00023 0.00065 -0.00024
Br25 0.00143 0.00218 0.00082
Br26 -0.00072 0.00082 0.00100
Br27 -0.00059 0.00136 0.00043
Br28 0.00002 -0.00020 0.00042
Br29 0.00128 0.00015 -0.00134
Br30 -0.00088 0.00071 0.00028

Cu3 moved by -0.01500 -0.00002 -0.00002
Li1 -0.00042 -0.00041 -0.00046
Li2 -0.00119 -0.00050 0.00063
Li3 0.00003 0.00088 -0.00073
Li4 0.00004 0.00111 0.00010
Li5 0.00050 -0.00042 -0.00064
Li6 0.00263 -0.00047 -0.00059
Li7 -0.00028 -0.00001 0.00020
Na1 0.00066 0.00025 0.00072
Na2 0.00032 0.00083 -0.00108
Na3 -0.00044 0.00057 -0.00007
Na4 -0.00104 0.00099 0.00115
Na5 -0.00053 -0.00018 -0.00055
Na6 -0.00079 -0.00008 0.00046
Na7 -0.00009 -0.00007 -0.00029
Na8 0.00002 0.00002 -0.00009
Cu1 0.00038 0.00009 0.00075
Cu2 -0.00203 0.00070 -0.00208
Cu3 0.05989 0.01642 0.01328
Cu4 -0.00126 -0.00207 0.00323
Cu5 0.00022 0.00015 0.00146
Cu6 -0.02517 0.00087 -0.02088
Cu7 -0.00054 0.00053 0.00072
Cu8 -0.00084 0.00078 -0.00028
Ga1 0.00058 -0.00030 -0.00147
Ga2 -0.00019 -0.00030 -0.00062
Ga3 -0.00390 0.00209 0.00363
Ga4 -0.00613 -0.01377 0.02355
Ga5 -0.00234 0.00138 -0.00168
Ga6 0.00023 -0.00083 -0.00104
Ga7 0.00587 0.00342 -0.00019
Br1 0.00057 0.00036 -0.00023
Br2 -0.00102 0.00011 -0.00015
Br3 -0.00355 -0.00220 -0.00533
Br4 0.00241 0.00009 0.00077
Br5 0.00191 -0.00302 0.00073
Br6 -0.00119 0.00467 -0.00067
Br7 0.00290 0.00082 -0.00008
Br8 0.00091 -0.00283 -0.00005
Br9 0.00120 0.00095 -0.00120
Br10 -0.00046 -0.00083 0.00150
Br11 0.00221 0.00179 0.00124
Br12 0.00105 0.00032 0.00068
Br13 -0.01473 -0.01637 -0.01447
Br14 0.00083 0.00120 0.00007
Br15 0.00100 0.00323 -0.00135
Br16 -0.00867 0.00895 0.00331
Br17 -0.00492 -0.00077 0.00115
Br18 -0.00183 -0.00088 -0.00288
Br19 -0.00022 -0.00050 0.00005
Br20 0.00048 -0.00103 0.00028
Br21 -0.00014 0.00076 0.00022
Br22 -0.00038 0.00028 -0.00003
Br23 -0.00111 0.00053 -0.00065
Br24 0.00080 -0.00017 0.00060
Br25 -0.00135 -0.00274 -0.00230
Br26 -0.00125 -0.00222 -0.00123
Br27 0.00080 -0.00044 0.00081
Br28 -0.00078 -0.00028 0.00051
Br29 0.00134 -0.00097 0.00200
Br30 -0.00064 -0.00022 -0.00045

Cu3 moved by -0.00520 0.01407 0.00009
Li1 -0.00012 -0.00011 -0.00049
Li2 -0.00112 -0.00033 0.00000
Li3 0.00003 0.00007 -0.00059
Li4 -0.00014 0.00151 0.00033
Li5 0.00050 -0.00047 -0.00052
Li6 0.00045 0.00261 0.00050
Li7 0.00005 -0.00060 0.00014
Na1 0.00058 0.00038 0.00037
Na2 0.00058 -0.00097 0.00162
Na3 -0.00048 0.00066 -0.00001
Na4 -0.00090 0.00108 0.00127
Na5 -0.00035 0.00035 -0.00009
Na6 0.00135 0.00121 -0.00087
Na7 -0.00004 -0.00020 0.00011
Na8 0.00018 0.00033 -0.00011
Cu1 0.00023 0.00044 0.00090
Cu2 -0.00191 0.00000 -0.00271
Cu3 0.00589 -0.05011 0.02683
Cu4 -0.00126 -0.00247 0.00326
Cu5 0.00016 0.00034 0.00134
Cu6 -0.01151 -0.00132 -0.00851
Cu7 -0.00074 0.00071 0.00023
Cu8 -0.00037 0.00052 -0.00036
Ga1 0.00071 -0.00019 -0.00122
Ga2 -0.00013 -0.00035 -0.00011
Ga3 -0.00415 0.00227 0.00267
Ga4 0.00676 0.00612 -0.01064
Ga5 -0.00146 0.00082 -0.00067
Ga6 0.00025 0.00019 -0.00096
Ga7 0.00477 0.02387 -0.02178
Br1 -0.00070 0.00013 -0.00100
Br2 -0.00107 -0.00008 -0.00026
Br3 -0.00183 -0.00160 0.00132
Br4 0.00204 0.00068 0.00103
Br5 0.00210 -0.00368 0.00080
Br6 -0.00098 0.00506 -0.00215
Br7 0.00310 0.00072 -0.00039
Br8 0.00102 -0.00264 0.00008
Br9 0.00124 0.00094 -0.00125
Br10 0.00007 -0.00130 -0.00021
Br11 0.00220 0.00172 0.00081
Br12 0.00089 0.00046 0.00065
Br13 0.00544 0.00615 0.00747
Br14 0.00063 -0.00057 0.00026
Br15 -0.00168 0.00101 -0.00054
Br16 -0.00744 0.00859 0.00345
Br17 -0.00006 0.00179 -0.00106
Br18 -0.00191 -0.00080 -0.00290
Br19 -0.00020 -0.00063 -0.00023
Br20 0.00056 -0.00117 0.00016
Br21 0.00008 0.00093 0.00002
Br22 -0.00014 0.00094 0.00020
Br23 -0.00080 0.00015 -0.00076
Br24 0.00042 0.00048 0.00039
Br25 0.00021 -0.00132 0.00000
Br26 -0.00153 0.00068 -0.00094
Br27 0.00075 -0.00067 0.00097
Br28 -0.00078 -0.00042 0.00026
Br29 0.00173 -0.00171 0.00412
Br30 -0.00076 0.00001 -0.00026

Cu3 moved by 0.00520 -0.01407 -0.00009
Li1 -0.00044 -0.00032 -0.00065
Li2 -0.00073 -0.00047 0.00138
Li3 0.00036 0.00023 -0.00097
Li4 0.00030 0.00132 -0.00035
Li5 0.00078 -0.00066 -0.00024
Li6 0.00200 -0.00037 -0.00074
Li7 0.00004 0.00008 0.00060
Na1 0.00008 0.00007 0.00026
Na2 -0.00008 0.00091 -0.00118
Na3 -0.00013 -0.00028 -0.00035
Na4 0.00063 -0.00153 -0.00168
Na5 -0.00073 0.00002 -0.00058
Na6 -0.00098 0.00001 0.00079
Na7 -0.00017 -0.00028 -0.00067
Na8 0.00027 -0.00025 0.00062
Cu1 0.00044 0.00026 0.00042
Cu2 0.00233 -0.00034 0.00172
Cu3 -0.00216 0.04889 -0.02701
Cu4 0.00175 0.00186 -0.00196
Cu5 -0.00015 -0.00014 0.00175
Cu6 0.00858 0.00195 0.00735
Cu7 -0.00039 -0.00064 0.00078
Cu8 -0.00079 0.00090 -0.00017
Ga1 -0.00123 -0.00029 -0.00270
Ga2 -0.00026 -0.00064 -0.00100
Ga3 -0.00323 0.00374 0.00131
Ga4 -0.00482 -0.00655 0.01738
Ga5 0.00114 0.00086 -0.00097
Ga6 0.00085 -0.00012 -0.00019
Ga7 -0.00485 -0.02346 0.02418
Br1 0.00104 0.00046 0.00007
Br2 -0.00028 -0.00031 0.00154
Br3 -0.00320 -0.00191 -0.00202
Br4 0.00030 -0.00096 0.00059
Br5 0.00219 -0.00389 0.00063
Br6 0.00215 -0.00376 0.00085
Br7 -0.00087 -0.00114 0.00126
Br8 0.00030 -0.00104 0.00071
Br9 0.00198 0.00223 -0.00116
Br10 -0.00040 -0.00079 0.00153
Br11 0.00179 0.00193 -0.00109
Br12 0.00060 0.00073 0.00054
Br13 -0.00848 -0.00870 -0.00898
Br14 0.00066 0.00114 -0.00021
Br15 -0.00068 0.00201 -0.00138
Br16 0.00755 -0.00864 -0.00359
Br17 0.00007 -0.00048 0.00119
Br18 -0.00207 -0.00068 -0.00297
Br19 -0.00035 -0.00028 0.00039
Br20 0.00027 -0.00142 0.00040
Br21 -0.00004 0.00099 0.00036
Br22 0.00094 -0.00127 -0.00193
Br23 -0.00074 -0.00009 -0.00058
Br24 0.00015 0.00000 -0.00004
Br25 -0.00010 0.00072 -0.00151
Br26 -0.00042 -0.00224 0.00072
Br27 -0.00054 0.00158 0.00026
Br28 0.00003 -0.00006 0.00067
Br29 0.00090 0.00089 -0.00347
Br30 -0.00076 0.00048 0.00009

Cu3 moved by -0.00155 -0.00655 0.01341
Li1 -0.00031 -0.00011 -0.00044
Li2 -0.00074 -0.00066 0.00192
Li3 -0.00003 0.00053 -0.00054
Li4 0.00008 0.00145 0.00011
Li5 0.00069 -0.00066 -0.00029
Li6 0.00094 0.00148 0.00013
Li7 -0.00012 -0.00013 0.00043
Na1 0.00008 -0.00007 0.00064
Na2 0.00052 0.00014 0.00043
Na3 -0.00013 -0.00013 -0.00020
Na4 -0.00030 0.00004 0.00015
Na5 -0.00051 0.00027 -0.00018
Na6 0.00055 0.00069 -0.00036
Na7 -0.00008 -0.00018 -0.00020
Na8 -0.00013 -0.00015 0.00028
Cu1 0.00032 0.00025 0.00062
Cu2 -0.00032 -0.00019 -0.00116
Cu3 0.00206 0.04911 -0.08617
Cu4 -0.00025 -0.00061 0.00152
Cu5 0.00005 0.00006 0.00131
Cu6 0.01661 0.00121 0.01337
Cu7 -0.00080 0.00008 0.00037
Cu8 -0.00062 0.00073 -0.00058
Ga1 -0.00031 0.00024 -0.00154
Ga2 -0.00019 -0.00029 -0.00041
Ga3 -0.00312 0.00243 0.00135
Ga4 -0.01614 -0.02793 0.04264
Ga5 0.00074 0.00059 -0.00059
Ga6 0.00076 -0.00048 -0.00122
Ga7 -0.00342 -0.03606 0.03327
Br1 0.00008 0.00025 -0.00061
Br2 -0.00075 -0.00021 0.00023
Br3 -0.00374 -0.00207 -0.00489
Br4 0.00141 0.00013 0.00097
Br5 0.00221 -0.00393 0.00074
Br6 -0.00023 0.00035 0.00048
Br7 0.00080 -0.00032 0.00046
Br8 0.00041 -0.00143 0.00050
Br9 0.00146 0.00145 -0.00113
Br10 -0.00021 -0.00113 0.00060
Br11 0.00191 0.00195 -0.00104
Br12 0.00071 0.00073 0.00030
Br13 0.00439 0.00651 0.00482
Br14 0.00070 -0.00009 0.00012
Br15 0.00232 0.00459 -0.00206
Br16 -0.00240 0.00247 0.00085
Br17 -0.00165 -0.00075 0.00212
Br18 -0.00188 -0.00073 -0.00280
Br19 -0.00020 -0.00065 -0.00009
Br20 0.00041 -0.00118 0.00019
Br21 -0.00009 0.00086 0.00003
Br22 0.00018 -0.00005 -0.00024
Br23 -0.00075 0.00000 -0.00070
Br24 0.00032 0.00027 0.00010
Br25 -0.00046 -0.00016 -0.00147
Br26 -0.00055 0.00022 0.00151
Br27 0.00046 0.00019 0.00083
Br28 -0.00047 -0.00033 0.00045
Br29 0.00075 0.00146 -0.00461
Br30 -0.00064 0.00019 -0.00033

Cu3 moved by 0.00155 0.00655 -0.01341
Li1 -0.00025 -0.00032 -0.00070
Li2 -0.00112 -0.00015 -0.00052
Li3 0.00041 -0.00021 -0.00101
Li4 0.00008 0.00138 -0.00013
Li5 0.00059 -0.00047 -0.00048
Li6 0.00153 0.00075 -0.00038
Li7 0.00021 -0.00038 0.00031
Na1 0.00058 0.00052 0.00000
Na2 -0.00001 -0.00019 0.00000
Na3 -0.00047 0.00051 -0.00015
Na4 0.00002 -0.00049 -0.00055
Na5 -0.00057 0.00009 -0.00049
Na6 -0.00019 0.00053 0.00029
Na7 -0.00014 -0.00030 -0.00036
Na8 0.00057 0.00022 0.00022
Cu1 0.00036 0.00044 0.00070
Cu2 0.00074 -0.00015 0.00017
Cu3 -0.00198 -0.05007 0.08708
Cu4 0.00074 0.00001 -0.00021
Cu5 -0.00004 0.00013 0.00178
Cu6 -0.01884 -0.00064 -0.01424
Cu7 -0.00035 -0.00001 0.00064
Cu8 -0.00054 0.00069 0.00005
Ga1 -0.00022 -0.00072 -0.00237
Ga2 -0.00021 -0.00070 -0.00070
Ga3 -0.00421 0.00358 0.00263
Ga4 0.01944 0.02953 -0.03848
Ga5 -0.00106 0.00109 -0.00104
Ga6 0.00033 0.00053 0.00006
Ga7 0.00360 0.03465 -0.02946
Br1 0.00026 0.00033 -0.00032
Br2 -0.00060 -0.00017 0.00104
Br3 -0.00127 -0.00142 0.00409
Br4 0.00094 -0.00042 0.00066
Br5 0.00207 -0.00363 0.00069
Br6 0.00138 0.00099 -0.00176
Br7 0.00144 -0.00009 0.00042
Br8 0.00092 -0.00227 0.00028
Br9 0.00176 0.00171 -0.00128
Br10 -0.00013 -0.00096 0.00074
Br11 0.00208 0.00170 0.00077
Br12 0.00078 0.00046 0.00089
Br13 -0.00713 -0.00887 -0.00581
Br14 0.00059 0.00068 -0.00006
Br15 -0.00466 -0.00154 0.00012
Br16 0.00356 -0.00321 -0.00166
Br17 0.00158 0.00200 -0.00200
Br18 -0.00210 -0.00075 -0.00307
Br19 -0.00036 -0.00026 0.00025
Br20 0.00042 -0.00141 0.00037
Br21 0.00013 0.00106 0.00035
Br22 0.00064 -0.00030 -0.00146
Br23 -0.00079 0.00006 -0.00064
Br24 0.00026 0.00021 0.00025
Br25 0.00056 -0.00046 -0.00002
Br26 -0.00140 -0.00166 -0.00173
Br27 -0.00023 0.00071 0.00040
Br28 -0.00029 -0.00015 0.00048
Br29 0.00187 -0.00226 0.00518
Br30 -0.00087 0.00030 0.00015

Cu4 moved by 0.01500 0.00002 0.00002
Li1 -0.00057 0.00023 -0.00034
Li2 -0.00054 -0.00056 0.00049
Li3 -0.00009 0.00022 -0.00074
Li4 -0.00085 0.00127 -0.00271
Li5 0.00068 -0.00041 -0.00065
Li6 0.00129 0.00115 -0.00031
Li7 -0.00001 -0.00029 0.00051
Na1 0.00027 0.00019 0.00049
Na2 0.00032 -0.00011 0.00002
Na3 -0.00019 0.00037 -0.00014
Na4 -0.00167 -0.00125 0.00055
Na5 0.00017 0.00036 -0.00040
Na6 -0.00002 0.00067 -0.00019
Na7 -0.00009 0.00001 -0.00024
Na8 0.00019 0.00008 0.00010
Cu1 -0.00039 -0.00008 0.00057
Cu2 -0.00164 -0.00049 -0.00102
Cu3 0.00278 -0.00187 -0.00030
Cu4 -0.05828 0.00154 -0.01921
Cu5 0.00002 0.00021 0.00161
Cu6 -0.00130 0.00008 -0.00037
Cu7 -0.00049 0.00012 0.00059
Cu8 -0.00025 0.00027 0.00083
Ga1 0.03309 0.01299 0.03334
Ga2 0.00067 -0.00159 -0.00047
Ga3 -0.00364 0.00323 0.00233
Ga4 0.00127 -0.00037 0.00315
Ga5 0.00389 0.00450 -0.00093
Ga6 0.00097 -0.00009 -0.00003
Ga7 0.00158 0.00087 0.00115
Br1 0.00015 0.00006 -0.00052
Br2 -0.00256 0.00065 -0.00528
Br3 -0.00248 -0.00166 -0.00023
Br4 0.00124 -0.00017 0.00045
Br5 0.00225 -0.00398 0.00054
Br6 0.00017 0.00053 -0.00034
Br7 0.02545 -0.01052 -0.00437
Br8 0.00037 -0.00258 0.00052
Br9 0.00157 0.00126 -0.00129
Br10 -0.00032 -0.00063 0.00117
Br11 0.00140 0.00147 0.00014
Br12 0.00072 0.00042 0.00074
Br13 -0.00161 -0.00086 -0.00033
Br14 0.00051 0.00030 -0.00003
Br15 -0.00139 0.00158 -0.00102
Br16 0.00287 0.00421 -0.00398
Br17 -0.00179 -0.00431 -0.00136
Br18 -0.00199 -0.00005 -0.00336
Br19 0.00113 -0.00233 -0.00025
Br20 0.00097 -0.00112 0.00067
Br21 -0.00026 0.00129 0.00048
Br22 0.00030 -0.00013 -0.00127
Br23 -0.00048 -0.00001 -0.00052
Br24 0.00058 0.00026 0.00043
Br25 -0.00041 -0.00011 -0.00099
Br26 -0.00085 -0.00119 -0.00030
Br27 0.00039 0.00039 0.00025
Br28 -0.00362 -0.00299 0.00183
Br29 0.00173 -0.00111 0.00057
Br30 -0.00080 0.00032 -0.00004

Cu4 moved by -0.01500 -0.00002 -0.00002
Li1 0.00002 -0.00066 -0.00079
Li2 -0.00131 -0.00024 0.00090
Li3 0.00047 0.00009 -0.00081
Li4 0.00099 0.00155 0.00269
Li5 0.00060 -0.00072 -0.00012
Li6 0.00118 0.00109 0.00007
Li7 0.00010 -0.00023 0.00023
Na1 0.00038 0.00025 0.00013
Na2 0.00017 0.00005 0.00042
Na3 -0.00041 0.00002 -0.00022
Na4 0.00139 0.00080 -0.00097
Na5 -0.00125 0.00001 -0.00028
Na6 0.00038 0.00055 0.00011
Na7 -0.00012 -0.00050 -0.00033
Na8 0.00026 0.00000 0.00040
Cu1 0.00107 0.00078 0.00075
Cu2 0.00203 0.00013 0.00005
Cu3 -0.00022 0.00022 0.00148
Cu4 0.05993 -0.00404 0.01787
Cu5 -0.00002 0.00000 0.00148
Cu6 -0.00165 0.00047 -0.00087
Cu7 -0.00065 -0.00006 0.00041
Cu8 -0.00092 0.00115 -0.00135
Ga1 -0.03228 -0.01295 -0.03524
Ga2 -0.00107 0.00057 -0.00065
Ga3 -0.00374 0.00278 0.00169
Ga4 0.00046 0.00002 0.00383
Ga5 -0.00419 -0.00278 -0.00073
Ga6 0.00013 0.00016 -0.00110
Ga7 -0.00143 0.00035 -0.00004
Br1 0.00018 0.00053 -0.00042
Br2 0.00120 -0.00102 0.00656
Br3 -0.00254 -0.00185 -0.00044
Br4 0.00112 -0.00010 0.00116
Br5 0.00207 -0.00364 0.00087
Br6 0.00103 0.00069 -0.00092
Br7 -0.02596 0.01113 0.00586
Br8 0.00095 -0.00110 0.00028
Br9 0.00165 0.00190 -0.00112
Br10 -0.00001 -0.00146 0.00016
Br11 0.00259 0.00218 -0.00042
Br12 0.00077 0.00077 0.00045
Br13 -0.00118 -0.00153 -0.00091
Br14 0.00078 0.00028 0.00009
Br15 -0.00098 0.00143 -0.00090
Br16 -0.00172 -0.00486 0.00314
Br17 0.00173 0.00589 0.00162
Br18 -0.00199 -0.00142 -0.00251
Br19 -0.00167 0.00133 0.00035
Br20 -0.00011 -0.00145 -0.00011
Br21 0.00030 0.00064 -0.00010
Br22 0.00049 -0.00019 -0.00046
Br23 -0.00106 0.00006 -0.00082
Br24 0.00000 0.00022 -0.00008
Br25 0.00055 -0.00045 -0.00050
Br26 -0.00112 -0.00019 0.00010
Br27 -0.00016 0.00052 0.00098
Br28 0.00296 0.00258 -0.00086
Br29 0.00090 0.00027 0.00003
Br30 -0.00071 0.00018 -0.00013

Cu4 moved by -0.00520 0.01407 0.00009
Li1 -0.00029 -0.00021 -0.00061
Li2 -0.00104 -0.00044 0.00059
Li3 0.00041 0.00001 -0.00084
Li4 0.00075 0.00123 0.00151
Li5 0.00088 -0.00048 -0.00050
Li6 0.00121 0.00113 0.00004
Li7 0.00000 -0.00034 0.00027
Na1 -0.00008 0.00138 -0.00113
Na2 0.00027 -0.00009 0.00023
Na3 -0.00035 0.00022 -0.00029
Na4 -0.00006 0.00401 0.00019
Na5 -0.00066 0.00025 -0.00032
Na6 0.00105 0.00083 0.00169
Na7 -0.00012 -0.00035 -0.00026
Na8 0.00026 0.00018 0.00015
Cu1 0.00014 0.00036 0.00037
Cu2 -0.00104 -0.00002 -0.00140
Cu3 0.00241 -0.00199 0.00002
Cu4 0.02384 -0.05303 -0.01393
Cu5 0.00043 0.00022 0.00161
Cu6 -0.00205 0.00037 -0.00090
Cu7 -0.00086 0.00047 0.00074
Cu8 -0.00076 0.00080 -0.00087
Ga1 -0.00247 -0.00151 -0.00409
Ga2 -0.00069 0.00051 -0.00084
Ga3 -0.00363 0.00250 0.00194
Ga4 0.00082 -0.00028 0.00319
Ga5 -0.00257 -0.00289 -0.00077
Ga6 0.00083 0.00054 -0.00040
Ga7 -0.00870 -0.00191 0.00095
Br1 0.00014 0.00036 -0.00046
Br2 -0.00065 -0.00046 0.00114
Br3 -0.00243 -0.00172 -0.00005
Br4 0.00144 0.00060 0.00097
Br5 0.00202 -0.00376 0.00065
Br6 0.00020 0.00029 -0.00035
Br7 -0.01693 0.00954 0.00398
Br8 0.00010 -0.00136 0.00041
Br9 0.00140 0.00132 -0.00122
Br10 -0.00008 -0.00131 0.00049
Br11 0.00228 0.00217 -0.00019
Br12 0.00076 0.00071 0.00065
Br13 -0.00097 -0.00060 -0.00105
Br14 0.00074 0.00013 -0.00008
Br15 -0.00115 0.00132 -0.00096
Br16 0.00253 0.00332 -0.00427
Br17 0.00414 0.03728 0.01330
Br18 -0.00244 -0.00250 -0.00280
Br19 -0.00127 0.00197 0.00204
Br20 0.00052 -0.00091 0.00061
Br21 0.00007 0.00063 0.00015
Br22 0.00039 0.00000 -0.00046
Br23 -0.00084 0.00007 -0.00065
Br24 0.00041 0.00023 0.00044
Br25 0.00027 -0.00032 -0.00066
Br26 -0.00031 0.00007 -0.00003
Br27 0.00030 -0.00015 0.00088
Br28 0.00133 0.00054 0.00067
Br29 0.00114 0.00127 0.00060
Br30 -0.00064 0.00004 -0.00011

Cu4 moved by 0.00520 -0.01407 -0.00009
Li1 -0.00026 -0.00021 -0.00050
Li2 -0.00081 -0.00036 0.00079
Li3 -0.00003 0.00030 -0.00071
Li4 -0.00061 0.00160 -0.00153
Li5 0.00040 -0.00065 -0.00027
Li6 0.00125 0.00111 -0.00028
Li7 0.00009 -0.00018 0.00048
Na1 0.00073 -0.00093 0.00174
Na2 0.00023 0.00003 0.00021
Na3 -0.00025 0.00016 -0.00007
Na4 -0.00025 -0.00428 -0.00063
Na5 -0.00041 0.00013 -0.00034
Na6 -0.00069 0.00039 -0.00175
Na7 -0.00009 -0.00012 -0.00030
Na8 0.00019 -0.00010 0.00036
Cu1 0.00054 0.00034 0.00096
Cu2 0.00146 -0.00032 0.00043
Cu3 0.00014 0.00035 0.00116
Cu4 -0.02234 0.05495 0.01666
Cu5 -0.00042 -0.00002 0.00147
Cu6 -0.00090 0.00020 -0.00037
Cu7 -0.00029 -0.00040 0.00027
Cu8 -0.00041 0.00062 0.00035
Ga1 0.00186 0.00104 0.00010
Ga2 0.00030 -0.00151 -0.00029
Ga3 -0.00373 0.00350 0.00207
Ga4 0.00090 -0.00007 0.00379
Ga5 0.00225 0.00454 -0.00089
Ga6 0.00027 -0.00047 -0.00073
Ga7 0.00873 0.00313 0.00015
Br1 0.00020 0.00022 -0.00048
Br2 -0.00072 0.00008 0.00010
Br3 -0.00259 -0.00179 -0.00062
Br4 0.00091 -0.00087 0.00064
Br5 0.00230 -0.00386 0.00076
Br6 0.00100 0.00093 -0.00092
Br7 0.01793 -0.00970 -0.00280
Br8 0.00121 -0.00232 0.00039
Br9 0.00183 0.00185 -0.00118
Br10 -0.00026 -0.00078 0.00085
Br11 0.00171 0.00148 -0.00010
Br12 0.00073 0.00049 0.00055
Br13 -0.00182 -0.00178 -0.00019
Br14 0.00055 0.00046 0.00013
Br15 -0.00122 0.00168 -0.00098
Br16 -0.00130 -0.00395 0.00338
Br17 -0.00396 -0.03896 -0.01459
Br18 -0.00155 0.00099 -0.00306
Br19 0.00073 -0.00291 -0.00190
Br20 0.00033 -0.00166 -0.00006
Br21 -0.00003 0.00129 0.00023
Br22 0.00040 -0.00033 -0.00127
Br23 -0.00070 -0.00002 -0.00069
Br24 0.00016 0.00026 -0.00010
Br25 -0.00013 -0.00023 -0.00083
Br26 -0.00163 -0.00147 -0.00018
Br27 -0.00008 0.00106 0.00035
Br28 -0.00212 -0.00105 0.00026
Br29 0.00151 -0.00208 0.00003
Br30 -0.00087 0.00045 -0.00006

Cu4 moved by -0.00155 -0.00655 0.01341
Li1 -0.00043 0.00015 -0.00024
Li2 -0.00091 -0.00073 0.00085
Li3 0.00020 0.00040 -0.00057
Li4 -0.00012 0.00196 0.00067
Li5 0.00016 -0.00101 -0.00017
Li6 0.00107 0.00140 0.00016
Li7 0.00010 -0.00009 0.00067
Na1 0.00066 -0.00036 0.00021
Na2 0.00027 0.00013 0.00063
Na3 -0.00025 0.00004 -0.00030
Na4 0.00114 -0.00233 -0.00201
Na5 -0.00025 0.00026 0.00024
Na6 -0.00002 0.00091 -0.00040
Na7 -0.00039 0.00026 -0.00028
Na8 0.00015 -0.00024 0.00073
Cu1 0.00056 0.00031 0.00156
Cu2 0.00337 -0.00053 0.00181
Cu3 -0.00197 0.00163 0.00249
Cu4 -0.01232 0.00277 -0.03841
Cu5 -0.00019 -0.00007 0.00157
Cu6 -0.00137 0.00022 -0.00088
Cu7 -0.00029 -0.00043 0.00049
Cu8 -0.00050 0.00079 -0.00067
Ga1 0.02589 0.00935 0.02461
Ga2 0.00014 0.00067 -0.00089
Ga3 -0.00332 0.00351 0.00184
Ga4 0.00047 -0.00036 0.00443
Ga5 -0.00124 -0.00007 -0.00112
Ga6 0.00008 -0.00036 -0.00062
Ga7 0.00102 0.00209 -0.00059
Br1 0.00017 0.00000 -0.00082
Br2 -0.00147 0.00065 -0.00342
Br3 -0.00265 -0.00176 -0.00110
Br4 0.00045 -0.00073 0.00073
Br5 0.00224 -0.00398 0.00063
Br6 0.00117 0.00146 -0.00168
Br7 -0.00018 0.00014 0.00169
Br8 0.00094 -0.00163 0.00059
Br9 0.00192 0.00209 -0.00089
Br10 -0.00019 -0.00123 0.00035
Br11 0.00213 0.00194 -0.00002
Br12 0.00075 0.00061 0.00041
Br13 -0.00113 -0.00207 -0.00097
Br14 0.00050 0.00037 -0.00025
Br15 -0.00091 0.00190 -0.00125
Br16 -0.00578 -0.01298 0.01345
Br17 -0.00066 0.00184 0.00007
Br18 -0.00193 -0.00102 -0.00258
Br19 0.00018 0.00036 0.00055
Br20 -0.00006 -0.00184 -0.00023
Br21 0.00016 0.00080 0.00002
Br22 0.00045 -0.00045 -0.00104
Br23 -0.00065 -0.00012 -0.00108
Br24 -0.00005 0.00037 -0.00054
Br25 0.00026 -0.00028 -0.00049
Br26 -0.00124 -0.00099 -0.00007
Br27 -0.00047 0.00139 0.00059
Br28 -0.00584 -0.00390 0.00038
Br29 0.00179 -0.00090 0.00116
Br30 -0.00124 -0.00007 -0.00003

Cu4 moved by 0.00155 0.00655 -0.01341
Li1 -0.00012 -0.00058 -0.00089
Li2 -0.00095 -0.00007 0.00055
Li3 0.00019 -0.00010 -0.00099
Li4 0.00028 0.00089 -0.00069
Li5 0.00109 -0.00014 -0.00060
Li6 0.00139 0.00084 -0.00040
Li7 -0.00001 -0.00043 0.00007
Na1 0.00000 0.00079 0.00040
Na2 0.00023 -0.00019 -0.00019
Na3 -0.00035 0.00034 -0.00005
Na4 -0.00142 0.00189 0.00161
Na5 -0.00083 0.00011 -0.00090
Na6 0.00038 0.00031 0.00032
Na7 0.00016 -0.00073 -0.00028
Na8 0.00030 0.00032 -0.00022
Cu1 0.00016 0.00042 -0.00023
Cu2 -0.00295 0.00020 -0.00279
Cu3 0.00451 -0.00326 -0.00131
Cu4 0.01096 -0.00518 0.04077
Cu5 0.00020 0.00027 0.00151
Cu6 -0.00158 0.00035 -0.00038
Cu7 -0.00085 0.00050 0.00051
Cu8 -0.00067 0.00064 0.00014
Ga1 -0.02549 -0.00941 -0.02790
Ga2 -0.00053 -0.00166 -0.00023
Ga3 -0.00406 0.00251 0.00217
Ga4 0.00125 0.00001 0.00255
Ga5 0.00092 0.00176 -0.00053
Ga6 0.00102 0.00043 -0.00052
Ga7 -0.00098 -0.00088 0.00169
Br1 0.00017 0.00059 -0.00012
Br2 0.00016 -0.00105 0.00483
Br3 -0.00237 -0.00175 0.00041
Br4 0.00190 0.00046 0.00088
Br5 0.00207 -0.00363 0.00079
Br6 0.00002 -0.00024 0.00041
Br7 0.00249 -0.00067 -0.00082
Br8 0.00039 -0.00205 0.00021
Br9 0.00130 0.00108 -0.00152
Br10 -0.00014 -0.00086 0.00098
Br11 0.00186 0.00171 -0.00027
Br12 0.00074 0.00059 0.00078
Br13 -0.00166 -0.00032 -0.00027
Br14 0.00079 0.00021 0.00031
Br15 -0.00145 0.00110 -0.00067
Br16 0.00771 0.01352 -0.01600
Br17 0.00065 -0.00033 0.00020
Br18 -0.00205 -0.00048 -0.00328
Br19 -0.00074 -0.00125 -0.00041
Br20 0.00090 -0.00074 0.00071
Br21 -0.00012 0.00113 0.00036
Br22 0.00034 0.00012 -0.00067
Br23 -0.00089 0.00016 -0.00026
Br24 0.00062 0.00012 0.00087
Br25 -0.00011 -0.00028 -0.00099
Br26 -0.00072 -0.00039 -0.00014
Br27 0.00069 -0.00047 0.00064
Br28 0.00504 0.00341 0.00054
Br29 0.00084 0.00009 -0.00057
Br30 -0.00028 0.00057 -0.00014

Cu5 moved by 0.01500 0.00002 0.00002
Li1 0.00003 -0.00014 0.00053
Li2 -0.00083 -0.00046 0.00053
Li3 0.00053 0.00005 -0.00043
Li4 0.00031 0.00145 0.00006
Li5 0.00031 -0.00041 -0.00059
Li6 0.00165 0.00126 -0.00009
Li7 -0.00001 -0.00052 0.00026
Na1 0.00074 0.00115 0.00186
Na2 0.00016 -0.00009 0.00035
Na3 0.00158 -0.00140 -0.00119
Na4 0.00207 0.00067 -0.00017
Na5 -0.00084 0.00025 -0.00062
Na6 -0.00089 0.00151 -0.00109
Na7 -0.00100 -0.00011 -0.00230
Na8 0.00046 -0.00003 0.00001
Cu1 0.00038 0.00043 0.00067
Cu2 0.00051 -0.00062 -0.00046
Cu3 0.00106 -0.00074 0.00066
Cu4 0.00026 0.00016 0.00066
Cu5 -0.07086 -0.00591 0.00568
Cu6 -0.00132 -0.00016 -0.00062
Cu7 0.00278 0.00018 -0.00240
Cu8 -0.00054 0.00036 -0.00029
Ga1 -0.00009 0.00027 -0.00190
Ga2 -0.00015 -0.00351 0.00240
Ga3 -0.00210 0.00117 0.00116
Ga4 0.00069 -0.00044 0.00358
Ga5 0.00013 0.00025 -0.00096
Ga6 0.00000 -0.00880 -0.01059
Ga7 0.00063 0.00104 0.00056
Br1 0.00065 0.00057 -0.00079
Br2 -0.00065 -0.00034 0.00057
Br3 -0.00259 -0.00174 -0.00044
Br4 0.00110 0.00029 0.00091
Br5 0.00447 -0.01289 0.01073
Br6 0.00167 0.00134 0.00003
Br7 0.00099 -0.00005 0.00042
Br8 0.00058 -0.00096 0.00076
Br9 0.02388 0.02113 -0.02174
Br10 -0.00046 -0.00093 0.00013
Br11 0.00198 0.00190 0.00011
Br12 0.00061 0.00096 0.00116
Br13 -0.00143 -0.00134 -0.00068
Br14 0.00045 -0.00004 0.00134
Br15 -0.00135 0.00242 -0.00025
Br16 0.00031 -0.00077 -0.00062
Br17 -0.00073 -0.00032 -0.00009
Br18 0.03962 0.00478 0.01455
Br19 -0.00064 -0.00092 0.00044
Br20 0.00047 -0.00143 0.00024
Br21 0.00099 0.00104 -0.00049
Br22 -0.00002 0.00033 -0.00104
Br23 -0.00119 -0.00014 -0.00078
Br24 0.00031 0.00039 0.00025
Br25 0.00030 0.00018 -0.00086
Br26 -0.00223 -0.00106 -0.00007
Br27 -0.00073 0.00135 0.00083
Br28 0.00002 -0.00062 0.00067
Br29 0.00112 -0.00053 0.00024
Br30 -0.00275 0.00079 -0.00083

Cu5 moved by -0.01500 -0.00002 -0.00002
Li1 -0.00059 -0.00029 -0.00167
Li2 -0.00102 -0.00034 0.00085
Li3 -0.00014 0.00025 -0.00113
Li4 -0.00014 0.00138 -0.00008
Li5 0.00097 -0.00073 -0.00018
Li6 0.00081 0.00098 -0.00015
Li7 0.00011 0.00000 0.00048
Na1 -0.00009 -0.00071 -0.00124
Na2 0.00034 0.00003 0.00008
Na3 -0.00219 0.00179 0.00084
Na4 -0.00234 -0.00111 -0.00023
Na5 -0.00023 0.00012 -0.00005
Na6 0.00126 -0.00028 0.00102
Na7 0.00078 -0.00037 0.00174
Na8 0.00000 0.00011 0.00050
Cu1 0.00030 0.00027 0.00064
Cu2 -0.00009 0.00028 -0.00051
Cu3 0.00149 -0.00091 0.00052
Cu4 0.00023 -0.00076 0.00063
Cu5 0.06784 0.00710 -0.00503
Cu6 -0.00164 0.00073 -0.00062
Cu7 -0.00391 -0.00012 0.00344
Cu8 -0.00062 0.00107 -0.00024
Ga1 -0.00044 -0.00074 -0.00203
Ga2 -0.00024 0.00254 -0.00353
Ga3 -0.00530 0.00487 0.00286
Ga4 0.00103 0.00008 0.00339
Ga5 -0.00044 0.00139 -0.00069
Ga6 0.00112 0.00866 0.00924
Ga7 -0.00059 0.00018 0.00055
Br1 -0.00032 0.00001 -0.00014
Br2 -0.00070 -0.00005 0.00071
Br3 -0.00243 -0.00178 -0.00023
Br4 0.00126 -0.00056 0.00070
Br5 0.00006 0.00533 -0.00946
Br6 -0.00049 -0.00013 -0.00129
Br7 0.00123 -0.00038 0.00045
Br8 0.00072 -0.00267 0.00005
Br9 -0.02161 -0.01916 0.02064
Br10 0.00013 -0.00116 0.00120
Br11 0.00201 0.00175 -0.00040
Br12 0.00087 0.00024 0.00004
Br13 -0.00136 -0.00104 -0.00057
Br14 0.00084 0.00061 -0.00129
Br15 -0.00103 0.00060 -0.00165
Br16 0.00078 0.00005 -0.00011
Br17 0.00075 0.00161 0.00022
Br18 -0.03986 -0.00601 -0.01900
Br19 0.00008 0.00001 -0.00028
Br20 0.00037 -0.00117 0.00032
Br21 -0.00094 0.00088 0.00087
Br22 0.00082 -0.00066 -0.00067
Br23 -0.00034 0.00019 -0.00056
Br24 0.00026 0.00010 0.00010
Br25 -0.00016 -0.00071 -0.00065
Br26 0.00030 -0.00032 -0.00014
Br27 0.00095 -0.00044 0.00040
Br28 -0.00078 0.00013 0.00026
Br29 0.00149 -0.00027 0.00036
Br30 0.00124 -0.00030 0.00068

Cu5 moved by -0.00520 0.01407 0.00009
Li1 -0.00078 -0.00018 -0.00370
Li2 -0.00082 -0.00071 0.00131
Li3 0.00006 0.00028 -0.00139
Li4 0.00012 0.00156 -0.00018
Li5 0.00079 -0.00107 0.00027
Li6 0.00077 0.00105 -0.00018
Li7 -0.00005 0.00054 0.00018
Na1 0.00030 -0.00039 -0.00020
Na2 0.00039 0.00018 0.00007
Na3 -0.00070 -0.00132 0.00019
Na4 0.00041 0.00074 -0.00019
Na5 -0.00039 0.00012 -0.00036
Na6 0.00222 0.00112 -0.00014
Na7 -0.00043 0.00016 -0.00141
Na8 -0.00009 -0.00022 0.00052
Cu1 0.00050 0.00008 0.00076
Cu2 0.00034 0.00018 -0.00050
Cu3 0.00130 -0.00063 0.00063
Cu4 0.00034 -0.00030 0.00055
Cu5 0.01818 -0.03936 0.01664
Cu6 -0.00183 0.00119 -0.00050
Cu7 -0.00144 -0.00010 0.00102
Cu8 -0.00085 0.00126 -0.00039
Ga1 -0.00021 0.00008 -0.00209
Ga2 -0.00046 0.00040 -0.00144
Ga3 -0.00631 0.00714 0.00341
Ga4 0.00148 0.00126 0.00334
Ga5 -0.00073 0.00276 -0.00045
Ga6 -0.00154 0.01678 0.01653
Ga7 -0.00017 0.00029 0.00051
Br1 -0.00039 -0.00028 0.00036
Br2 -0.00072 0.00001 0.00086
Br3 -0.00247 -0.00197 -0.00011
Br4 0.00111 -0.00098 0.00080
Br5 -0.00788 0.01470 -0.01952
Br6 -0.00132 0.00006 -0.00054
Br7 0.00089 -0.00055 0.00046
Br8 0.00185 -0.00389 -0.00077
Br9 0.01071 0.00803 -0.00591
Br10 -0.00006 -0.00117 0.00100
Br11 0.00216 0.00173 -0.00071
Br12 0.00087 0.00068 0.00056
Br13 -0.00153 -0.00136 -0.00062
Br14 0.00089 0.00099 -0.00059
Br15 -0.00014 -0.00159 -0.00327
Br16 0.00062 -0.00058 -0.00034
Br17 0.00014 0.00093 -0.00005
Br18 -0.01550 -0.00399 -0.00694
Br19 -0.00033 -0.00077 0.00059
Br20 0.00027 -0.00122 0.00022
Br21 -0.00011 0.00117 0.00066
Br22 0.00126 -0.00160 0.00003
Br23 -0.00023 0.00044 -0.00024
Br24 0.00032 0.00003 0.00020
Br25 -0.00012 -0.00060 -0.00020
Br26 -0.00043 -0.00043 -0.00019
Br27 0.00018 0.00024 0.00053
Br28 -0.00044 -0.00074 0.00058
Br29 0.00141 -0.00017 0.00003
Br30 -0.00104 0.00020 0.00031

Cu5 moved by 0.00520 -0.01407 -0.00009
Li1 0.00023 -0.00024 0.00258
Li2 -0.00104 -0.00009 0.00007
Li3 0.00033 0.00002 -0.00016
Li4 0.00004 0.00127 0.00017
Li5 0.00049 -0.00007 -0.00103
Li6 0.00170 0.00120 -0.00006
Li7 0.00014 -0.00108 0.00057
Na1 0.00035 0.00083 0.00082
Na2 0.00010 -0.00025 0.00037
Na3 0.00009 0.00170 -0.00054
Na4 -0.00069 -0.00119 -0.00021
Na5 -0.00069 0.00026 -0.00030
Na6 -0.00187 0.00009 0.00007
Na7 0.00021 -0.00064 0.00085
Na8 0.00055 0.00030 -0.00002
Cu1 0.00018 0.00062 0.00056
Cu2 0.00007 -0.00053 -0.00047
Cu3 0.00125 -0.00101 0.00055
Cu4 0.00015 -0.00029 0.00074
Cu5 -0.01789 0.03893 -0.01081
Cu6 -0.00112 -0.00063 -0.00077
Cu7 0.00030 0.00016 -0.00001
Cu8 -0.00031 0.00015 -0.00014
Ga1 -0.00032 -0.00055 -0.00183
Ga2 0.00007 -0.00139 0.00033
Ga3 -0.00102 -0.00119 0.00057
Ga4 0.00022 -0.00164 0.00364
Ga5 0.00039 -0.00107 -0.00121
Ga6 0.00304 -0.01761 -0.01889
Ga7 0.00022 0.00095 0.00060
Br1 0.00073 0.00086 -0.00131
Br2 -0.00063 -0.00040 0.00043
Br3 -0.00255 -0.00154 -0.00057
Br4 0.00125 0.00072 0.00081
Br5 0.01146 -0.02098 0.01938
Br6 0.00253 0.00115 -0.00075
Br7 0.00134 0.00013 0.00042
Br8 -0.00050 0.00017 0.00155
Br9 -0.00745 -0.00471 0.00346
Br10 -0.00028 -0.00092 0.00032
Br11 0.00183 0.00192 0.00043
Br12 0.00061 0.00052 0.00063
Br13 -0.00126 -0.00102 -0.00063
Br14 0.00038 -0.00042 0.00065
Br15 -0.00226 0.00467 0.00140
Br16 0.00047 -0.00014 -0.00038
Br17 -0.00013 0.00035 0.00018
Br18 0.01152 0.00264 0.00111
Br19 -0.00023 -0.00015 -0.00043
Br20 0.00056 -0.00137 0.00033
Br21 0.00015 0.00075 -0.00028
Br22 -0.00048 0.00129 -0.00175
Br23 -0.00131 -0.00039 -0.00109
Br24 0.00025 0.00046 0.00015
Br25 0.00027 -0.00001 -0.00128
Br26 -0.00153 -0.00096 -0.00001
Br27 0.00004 0.00068 0.00070
Br28 -0.00032 0.00025 0.00036
Br29 0.00122 -0.00064 0.00058
Br30 -0.00046 0.00029 -0.00047

Cu5 moved by -0.00155 -0.00655 0.01341
Li1 0.00013 -0.00025 0.00241
Li2 -0.00106 -0.00020 0.00102
Li3 0.00021 0.00015 0.00006
Li4 -0.00003 0.00120 0.00031
Li5 0.00063 -0.00012 -0.00014
Li6 0.00150 0.00107 -0.00003
Li7 -0.00016 -0.00056 0.00082
Na1 0.00045 0.00069 0.00054
Na2 0.00019 -0.00017 0.00061
Na3 -0.00167 0.00260 0.00044
Na4 -0.00238 -0.00201 -0.00009
Na5 -0.00067 0.00018 0.00005
Na6 -0.00194 -0.00032 0.00004
Na7 0.00040 -0.00082 0.00241
Na8 0.00019 0.00016 0.00011
Cu1 0.00031 0.00061 0.00082
Cu2 -0.00007 -0.00046 -0.00065
Cu3 0.00140 -0.00109 0.00024
Cu4 0.00025 -0.00033 0.00077
Cu5 0.01663 0.03507 -0.05288
Cu6 -0.00100 -0.00057 -0.00126
Cu7 0.00005 0.00015 -0.00096
Cu8 -0.00056 0.00028 -0.00050
Ga1 -0.00046 -0.00111 -0.00133
Ga2 0.00016 -0.00115 -0.00030
Ga3 -0.00026 -0.00200 -0.00072
Ga4 0.00139 -0.00025 0.00357
Ga5 -0.00105 0.00165 -0.00088
Ga6 -0.00218 0.01056 0.00657
Ga7 0.00023 0.00140 0.00053
Br1 0.00063 0.00084 -0.00147
Br2 -0.00079 -0.00017 -0.00027
Br3 -0.00276 -0.00172 -0.00085
Br4 0.00126 0.00066 0.00095
Br5 0.01390 -0.02249 0.02393
Br6 -0.00037 0.00042 -0.00058
Br7 0.00136 0.00006 0.00045
Br8 0.00110 -0.00332 0.00052
Br9 -0.02886 -0.02060 0.02219
Br10 -0.00024 -0.00088 0.00018
Br11 0.00205 0.00174 0.00005
Br12 0.00095 0.00018 -0.00042
Br13 -0.00136 -0.00110 -0.00050
Br14 0.00093 0.00025 0.00030
Br15 -0.00060 0.00010 -0.00188
Br16 0.00037 0.00036 0.00014
Br17 -0.00035 0.00054 0.00025
Br18 0.00364 0.00158 -0.00173
Br19 -0.00009 0.00018 -0.00089
Br20 0.00040 -0.00150 0.00004
Br21 -0.00045 0.00081 -0.00050
Br22 -0.00049 0.00115 -0.00152
Br23 -0.00121 -0.00026 -0.00122
Br24 0.00035 0.00028 -0.00003
Br25 0.00014 -0.00080 -0.00024
Br26 -0.00126 -0.00129 0.00019
Br27 0.00024 0.00091 0.00116
Br28 -0.00034 0.00070 0.00012
Br29 0.00137 -0.00078 0.00067
Br30 0.00024 0.00008 -0.00062

Cu5 moved by 0.00155 0.00655 -0.01341
Li1 -0.00068 -0.00017 -0.00351
Li2 -0.00080 -0.00060 0.00036
Li3 0.00018 0.00014 -0.00161
Li4 0.00019 0.00163 -0.00033
Li5 0.00065 -0.00101 -0.00063
Li6 0.00097 0.00118 -0.00021
Li7 0.00025 0.00003 -0.00008
Na1 0.00020 -0.00024 0.00009
Na2 0.00030 0.00010 -0.00017
Na3 0.00108 -0.00221 -0.00080
Na4 0.00212 0.00157 -0.00031
Na5 -0.00041 0.00020 -0.00071
Na6 0.00231 0.00157 -0.00013
Na7 -0.00063 0.00034 -0.00298
Na8 0.00027 -0.00008 0.00039
Cu1 0.00036 0.00010 0.00049
Cu2 0.00048 0.00011 -0.00032
Cu3 0.00115 -0.00055 0.00093
Cu4 0.00024 -0.00026 0.00052
Cu5 -0.01295 -0.03522 0.05684
Cu6 -0.00195 0.00114 0.00001
Cu7 -0.00118 -0.00009 0.00195
Cu8 -0.00061 0.00114 -0.00002
Ga1 -0.00008 0.00064 -0.00259
Ga2 -0.00056 0.00014 -0.00080
Ga3 -0.00709 0.00799 0.00472
Ga4 0.00033 -0.00013 0.00340
Ga5 0.00074 0.00000 -0.00077
Ga6 0.00337 -0.01087 -0.00792
Ga7 -0.00018 -0.00017 0.00058
Br1 -0.00028 -0.00025 0.00052
Br2 -0.00056 -0.00022 0.00155
Br3 -0.00226 -0.00179 0.00018
Br4 0.00109 -0.00092 0.00066
Br5 -0.01083 0.01692 -0.02438
Br6 0.00161 0.00081 -0.00066
Br7 0.00086 -0.00048 0.00042
Br8 0.00021 -0.00032 0.00030
Br9 0.02982 0.02233 -0.02323
Br10 -0.00010 -0.00121 0.00115
Br11 0.00194 0.00191 -0.00033
Br12 0.00054 0.00102 0.00162
Br13 -0.00143 -0.00129 -0.00075
Br14 0.00037 0.00033 -0.00025
Br15 -0.00180 0.00294 -0.00002
Br16 0.00072 -0.00108 -0.00086
Br17 0.00037 0.00075 -0.00012
Br18 -0.00793 -0.00302 -0.00436
Br19 -0.00047 -0.00110 0.00106
Br20 0.00044 -0.00110 0.00052
Br21 0.00050 0.00112 0.00088
Br22 0.00128 -0.00146 -0.00020
Br23 -0.00033 0.00031 -0.00011
Br24 0.00022 0.00021 0.00038
Br25 0.00000 0.00026 -0.00125
Br26 -0.00071 -0.00011 -0.00040
Br27 -0.00002 0.00001 0.00007
Br28 -0.00042 -0.00118 0.00081
Br29 0.00125 -0.00003 -0.00007
Br30 -0.00177 0.00042 0.00045

Cu6 moved by 0.01500 0.00002 0.00002
Li1 -0.00024 -0.00027 -0.00095
Li2 -0.00131 -0.00056 0.00042
Li3 0.00006 0.00013 -0.00109
Li4 0.00031 0.00154 -0.00016
Li5 0.00085 -0.00077 -0.00052
Li6 0.00104 0.00126 0.00014
Li7 0.00030 -0.00021 0.00044
Na1 0.00034 0.00053 -0.00001
Na2 0.00028 -0.00010 0.00039
Na3 -0.00055 0.00038 -0.00036
Na4 -0.00016 -0.00029 -0.00019
Na5 -0.00073 0.00047 -0.00039
Na6 0.00070 0.00101 0.00027
Na7 -0.00002 -0.00040 -0.00027
Na8 0.00042 -0.00001 0.00061
Cu1 0.00032 0.00032 0.00057
Cu2 0.00027 -0.00036 -0.00055
Cu3 0.02496 -0.00263 0.02164
Cu4 0.00041 -0.00085 0.00051
Cu5 0.00016 -0.00022 0.00194
Cu6 -0.08838 -0.01323 -0.02735
Cu7 -0.00038 0.00023 0.00053
Cu8 0.00017 0.00116 -0.00049
Ga1 -0.00014 -0.00027 -0.00249
Ga2 -0.00005 -0.00042 -0.00025
Ga3 0.00380 -0.00506 -0.00753
Ga4 0.00015 -0.00094 0.00423
Ga5 0.02281 -0.01080 0.02161
Ga6 0.00002 0.00026 -0.00148
Ga7 0.02733 0.02711 -0.00518
Br1 -0.00002 0.00026 -0.00037
Br2 -0.00056 -0.00022 0.00104
Br3 -0.00236 -0.00180 0.00005
Br4 0.00319 -0.00036 -0.00072
Br5 0.00044 -0.00149 0.00154
Br6 0.00083 0.00104 -0.00064
Br7 0.00137 -0.00019 0.00122
Br8 0.00023 -0.00076 0.00233
Br9 0.00176 0.00168 -0.00133
Br10 -0.00012 -0.00111 0.00060
Br11 0.00169 0.00237 -0.00345
Br12 0.00074 0.00060 0.00075
Br13 -0.00132 -0.00166 -0.00108
Br14 0.00042 0.00003 -0.00016
Br15 -0.00105 0.00184 -0.00090
Br16 0.00285 -0.00145 -0.00029
Br17 -0.00507 -0.00068 0.00111
Br18 -0.00212 -0.00086 -0.00311
Br19 -0.00040 -0.00015 0.00035
Br20 0.00026 -0.00125 0.00045
Br21 0.00007 0.00087 0.00019
Br22 0.00066 -0.00066 0.00118
Br23 -0.00078 0.00008 -0.00068
Br24 0.00022 0.00039 0.00006
Br25 0.00463 0.01001 -0.00289
Br26 0.00057 -0.00398 -0.00141
Br27 0.00039 0.00035 0.00052
Br28 -0.00014 -0.00013 0.00085
Br29 0.00217 0.00030 0.00076
Br30 -0.00086 0.00016 -0.00003

Cu6 moved by -0.01500 -0.00002 -0.00002
Li1 -0.00031 -0.00016 -0.00019
Li2 -0.00054 -0.00023 0.00097
Li3 0.00033 0.00016 -0.00047
Li4 -0.00014 0.00129 0.00013
Li5 0.00043 -0.00036 -0.00025
Li6 0.00141 0.00098 -0.00038
Li7 -0.00021 -0.00031 0.00030
Na1 0.00030 -0.00007 0.00062
Na2 0.00022 0.00003 0.00005
Na3 -0.00004 0.00000 0.00001
Na4 -0.00012 -0.00017 -0.00021
Na5 -0.00034 -0.00010 -0.00028
Na6 -0.00033 0.00022 -0.00034
Na7 -0.00020 -0.00008 -0.00029
Na8 0.00004 0.00009 -0.00011
Cu1 0.00035 0.00037 0.00074
Cu2 0.00016 0.00001 -0.00043
Cu3 -0.02377 0.00107 -0.02189
Cu4 0.00007 0.00025 0.00078
Cu5 -0.00015 0.00042 0.00116
Cu6 0.08762 0.01612 0.02654
Cu7 -0.00077 -0.00017 0.00047
Cu8 -0.00134 0.00025 -0.00003
Ga1 -0.00041 -0.00021 -0.00143
Ga2 -0.00035 -0.00057 -0.00087
Ga3 -0.01103 0.01064 0.01112
Ga4 0.00158 0.00058 0.00276
Ga5 -0.02241 0.01203 -0.02201
Ga6 0.00109 -0.00019 0.00034
Ga7 -0.02898 -0.02744 0.00645
Br1 0.00036 0.00033 -0.00057
Br2 -0.00079 -0.00017 0.00025
Br3 -0.00265 -0.00171 -0.00071
Br4 -0.00077 0.00009 0.00230
Br5 0.00385 -0.00608 -0.00012
Br6 0.00037 0.00017 -0.00062
Br7 0.00095 -0.00019 -0.00032
Br8 0.00113 -0.00301 -0.00150
Br9 0.00147 0.00148 -0.00108
Br10 -0.00021 -0.00097 0.00073
Br11 0.00230 0.00128 0.00318
Br12 0.00075 0.00059 0.00045
Br13 -0.00151 -0.00076 -0.00024
Br14 0.00086 0.00055 0.00022
Br15 -0.00133 0.00117 -0.00102
Br16 -0.00179 0.00076 -0.00044
Br17 0.00503 0.00194 -0.00097
Br18 -0.00186 -0.00062 -0.00276
Br19 -0.00015 -0.00076 -0.00019
Br20 0.00058 -0.00135 0.00011
Br21 -0.00002 0.00105 0.00019
Br22 0.00014 0.00032 -0.00287
Br23 -0.00076 -0.00003 -0.00065
Br24 0.00035 0.00010 0.00029
Br25 -0.00463 -0.01043 0.00138
Br26 -0.00250 0.00258 0.00120
Br27 -0.00016 0.00057 0.00071
Br28 -0.00060 -0.00036 0.00006
Br29 0.00050 -0.00108 -0.00017
Br30 -0.00066 0.00034 -0.00013

Cu6 moved by -0.00520 0.01407 0.00009
Li1 -0.00041 -0.00001 0.00002
Li2 -0.00042 -0.00008 0.00056
Li3 0.00059 0.00004 -0.00002
Li4 -0.00015 0.00123 -0.00018
Li5 0.00030 -0.00007 -0.00030
Li6 0.00166 0.00116 -0.00020
Li7 -0.00035 -0.00059 0.00034
Na1 0.00027 0.00040 0.00031
Na2 0.00025 -0.00002 0.00022
Na3 -0.00003 0.00022 -0.00011
Na4 -0.00015 -0.00064 0.00003
Na5 -0.00023 -0.00021 -0.00016
Na6 -0.00036 0.00038 0.00006
Na7 -0.00041 0.00000 -0.00008
Na8 0.00013 0.00020 -0.00045
Cu1 0.00019 0.00043 0.00059
Cu2 0.00043 -0.00063 -0.00055
Cu3 -0.00769 -0.00210 -0.00691
Cu4 0.00000 -0.00009 0.00061
Cu5 -0.00046 0.00097 0.00084
Cu6 0.01437 -0.07255 0.01916
Cu7 -0.00079 0.00019 0.00040
Cu8 0.00238 -0.00039 -0.00115
Ga1 -0.00164 -0.00093 -0.00176
Ga2 0.00068 0.00082 0.00094
Ga3 -0.01844 0.01733 0.02036
Ga4 0.00033 -0.00073 0.00157
Ga5 -0.01834 0.01014 -0.01811
Ga6 -0.00108 0.00256 -0.00242
Ga7 0.01366 0.01325 -0.00114
Br1 0.00052 0.00032 -0.00071
Br2 -0.00051 -0.00015 0.00053
Br3 -0.00267 -0.00154 -0.00069
Br4 0.00170 0.00188 0.00163
Br5 0.00605 -0.00939 -0.00075
Br6 0.00079 0.00110 -0.00044
Br7 0.00422 0.00168 0.00006
Br8 -0.00016 -0.00274 -0.00164
Br9 0.00168 0.00122 -0.00112
Br10 -0.00045 -0.00087 0.00035
Br11 0.00218 0.00104 0.00421
Br12 0.00079 0.00061 0.00046
Br13 -0.00064 -0.00021 0.00018
Br14 0.00065 0.00032 0.00038
Br15 -0.00080 0.00114 -0.00015
Br16 -0.00154 0.00106 -0.00037
Br17 -0.00104 0.00034 0.00033
Br18 -0.00188 -0.00125 -0.00277
Br19 0.00005 -0.00065 -0.00018
Br20 0.00065 -0.00138 0.00024
Br21 0.00031 0.00046 -0.00016
Br22 -0.00032 0.00081 -0.00538
Br23 -0.00083 -0.00013 -0.00067
Br24 0.00033 0.00029 0.00023
Br25 0.00741 0.03324 -0.00514
Br26 -0.00029 0.00151 0.00069
Br27 -0.00100 0.00031 0.00092
Br28 -0.00001 0.00030 -0.00001
Br29 0.00221 0.00067 -0.00227
Br30 -0.00128 -0.00001 -0.00022

Cu6 moved by 0.00520 -0.01407 -0.00009
Li1 -0.00014 -0.00043 -0.00116
Li2 -0.00142 -0.00072 0.00083
Li3 -0.00021 0.00026 -0.00154
Li4 0.00031 0.00159 0.00016
Li5 0.00097 -0.00105 -0.00048
Li6 0.00080 0.00108 -0.00004
Li7 0.00045 0.00007 0.00040
Na1 0.00038 0.00005 0.00031
Na2 0.00024 -0.00004 0.00022
Na3 -0.00056 0.00016 -0.00024
Na4 -0.00013 0.00020 -0.00043
Na5 -0.00084 0.00058 -0.00050
Na6 0.00072 0.00084 -0.00013
Na7 0.00019 -0.00047 -0.00048
Na8 0.00032 -0.00012 0.00095
Cu1 0.00049 0.00026 0.00072
Cu2 -0.00001 0.00029 -0.00043
Cu3 0.01016 0.00035 0.00798
Cu4 0.00049 -0.00050 0.00069
Cu5 0.00048 -0.00078 0.00226
Cu6 -0.01901 0.07209 -0.01938
Cu7 -0.00035 -0.00013 0.00060
Cu8 -0.00353 0.00181 0.00062
Ga1 0.00110 0.00045 -0.00215
Ga2 -0.00109 -0.00182 -0.00207
Ga3 0.01190 -0.01232 -0.01757
Ga4 0.00140 0.00039 0.00539
Ga5 0.01843 -0.00840 0.01710
Ga6 0.00220 -0.00250 0.00131
Ga7 -0.01405 -0.01206 0.00230
Br1 -0.00018 0.00027 -0.00023
Br2 -0.00084 -0.00023 0.00074
Br3 -0.00235 -0.00197 0.00001
Br4 0.00063 -0.00216 -0.00003
Br5 -0.00177 0.00185 0.00215
Br6 0.00041 0.00010 -0.00083
Br7 -0.00199 -0.00209 0.00081
Br8 0.00159 -0.00108 0.00248
Br9 0.00155 0.00194 -0.00129
Br10 0.00012 -0.00122 0.00099
Br11 0.00181 0.00261 -0.00443
Br12 0.00069 0.00058 0.00074
Br13 -0.00213 -0.00217 -0.00140
Br14 0.00064 0.00027 -0.00033
Br15 -0.00158 0.00186 -0.00177
Br16 0.00263 -0.00179 -0.00035
Br17 0.00108 0.00096 -0.00021
Br18 -0.00210 -0.00023 -0.00309
Br19 -0.00061 -0.00026 0.00035
Br20 0.00019 -0.00121 0.00032
Br21 -0.00026 0.00145 0.00054
Br22 0.00113 -0.00115 0.00373
Br23 -0.00071 0.00018 -0.00067
Br24 0.00025 0.00019 0.00012
Br25 -0.00646 -0.03151 0.00311
Br26 -0.00170 -0.00295 -0.00090
Br27 0.00122 0.00060 0.00031
Br28 -0.00075 -0.00079 0.00094
Br29 0.00041 -0.00146 0.00286
Br30 -0.00024 0.00051 0.00006

Cu6 moved by -0.00155 -0.00655 0.01341
Li1 -0.00025 -0.00027 -0.00027
Li2 -0.00165 -0.00086 0.00066
Li3 0.00009 0.00037 -0.00079
Li4 0.00033 0.00157 0.00053
Li5 0.00093 -0.00108 0.00006
Li6 0.00124 0.00105 -0.00008
Li7 -0.00003 -0.00011 0.00045
Na1 0.00069 0.00005 0.00048
Na2 0.00031 0.00012 0.00015
Na3 -0.00082 0.00012 -0.00018
Na4 -0.00003 0.00034 -0.00048
Na5 -0.00065 0.00046 0.00005
Na6 -0.00002 0.00041 -0.00015
Na7 -0.00014 0.00005 -0.00031
Na8 0.00033 -0.00011 0.00090
Cu1 0.00042 0.00027 0.00087
Cu2 -0.00010 0.00011 -0.00041
Cu3 0.01741 -0.00050 0.01379
Cu4 0.00053 -0.00042 0.00039
Cu5 0.00018 -0.00009 0.00120
Cu6 -0.01047 0.04766 -0.06446
Cu7 -0.00046 -0.00011 0.00062
Cu8 -0.00282 0.00092 0.00031
Ga1 -0.00039 -0.00069 -0.00146
Ga2 -0.00069 -0.00119 -0.00219
Ga3 -0.00896 0.00914 0.01015
Ga4 0.00156 0.00028 0.00497
Ga5 0.02688 -0.01405 0.02915
Ga6 0.00156 -0.00143 0.00095
Ga7 -0.01573 -0.01465 0.00394
Br1 0.00025 0.00025 -0.00064
Br2 -0.00073 -0.00005 0.00020
Br3 -0.00258 -0.00182 -0.00010
Br4 -0.00016 -0.00045 0.00124
Br5 0.00276 -0.00441 0.00039
Br6 0.00016 0.00057 -0.00096
Br7 -0.00308 -0.00304 0.00055
Br8 -0.00072 0.00381 0.00166
Br9 0.00156 0.00178 -0.00095
Br10 -0.00013 -0.00133 0.00087
Br11 0.00206 0.00271 -0.00499
Br12 0.00096 0.00070 0.00044
Br13 -0.00062 -0.00130 0.00032
Br14 0.00075 0.00031 -0.00034
Br15 -0.00091 0.00197 -0.00190
Br16 0.00138 -0.00094 -0.00002
Br17 0.00225 0.00139 -0.00044
Br18 -0.00205 -0.00051 -0.00269
Br19 -0.00034 -0.00065 -0.00014
Br20 0.00015 -0.00116 0.00009
Br21 -0.00043 0.00150 0.00035
Br22 0.00040 0.00001 -0.00118
Br23 -0.00090 0.00004 -0.00086
Br24 0.00030 0.00021 0.00000
Br25 -0.00641 -0.02319 0.00360
Br26 -0.00215 0.00006 0.00004
Br27 0.00068 0.00071 0.00050
Br28 -0.00052 -0.00065 0.00009
Br29 -0.00048 -0.00393 0.00607
Br30 -0.00032 0.00030 -0.00006

Cu6 moved by 0.00155 0.00655 -0.01341
Li1 -0.00031 -0.00016 -0.00086
Li2 -0.00018 0.00007 0.00073
Li3 0.00030 -0.00008 -0.00076
Li4 -0.00017 0.00125 -0.00055
Li5 0.00034 -0.00004 -0.00083
Li6 0.00123 0.00119 -0.00016
Li7 0.00012 -0.00041 0.00029
Na1 -0.00005 0.00040 0.00014
Na2 0.00019 -0.00019 0.00028
Na3 0.00023 0.00026 -0.00018
Na4 -0.00025 -0.00079 0.00008
Na5 -0.00042 -0.00010 -0.00072
Na6 0.00038 0.00080 0.00008
Na7 -0.00008 -0.00053 -0.00025
Na8 0.00012 0.00019 -0.00042
Cu1 0.00026 0.00043 0.00044
Cu2 0.00051 -0.00046 -0.00057
Cu3 -0.01561 -0.00117 -0.01295
Cu4 -0.00005 -0.00018 0.00090
Cu5 -0.00017 0.00029 0.00189
Cu6 0.00674 -0.04716 0.06226
Cu7 -0.00069 0.00017 0.00038
Cu8 0.00165 0.00051 -0.00083
Ga1 -0.00015 0.00022 -0.00245
Ga2 0.00029 0.00020 0.00107
Ga3 0.00171 -0.00334 -0.00622
Ga4 0.00018 -0.00063 0.00197
Ga5 -0.02574 0.01532 -0.02938
Ga6 -0.00044 0.00151 -0.00205
Ga7 0.01514 0.01548 -0.00299
Br1 0.00009 0.00033 -0.00030
Br2 -0.00063 -0.00034 0.00108
Br3 -0.00243 -0.00170 -0.00054
Br4 0.00255 0.00017 0.00037
Br5 0.00155 -0.00319 0.00102
Br6 0.00105 0.00060 -0.00030
Br7 0.00533 0.00263 0.00031
Br8 0.00211 -0.00759 -0.00089
Br9 0.00166 0.00138 -0.00146
Br10 -0.00021 -0.00075 0.00046
Br11 0.00195 0.00091 0.00485
Br12 0.00052 0.00049 0.00075
Br13 -0.00217 -0.00109 -0.00156
Br14 0.00054 0.00028 0.00040
Br15 -0.00151 0.00100 0.00000
Br16 -0.00026 0.00021 -0.00070
Br17 -0.00225 -0.00011 0.00057
Br18 -0.00193 -0.00097 -0.00317
Br19 -0.00021 -0.00027 0.00030
Br20 0.00069 -0.00143 0.00047
Br21 0.00048 0.00042 0.00003
Br22 0.00039 -0.00035 -0.00057
Br23 -0.00063 0.00001 -0.00047
Br24 0.00028 0.00027 0.00035
Br25 0.00693 0.02402 -0.00513
Br26 0.00020 -0.00145 -0.00025
Br27 -0.00044 0.00021 0.00073
Br28 -0.00023 0.00016 0.00082
Br29 0.00308 0.00308 -0.00541
Br30 -0.00120 0.00020 -0.00010

Cu7 moved by 0.01500 0.00002 0.00002
Li1 -0.00009 -0.00024 -0.00054
Li2 -0.00080 -0.00038 0.00088
Li3 0.00006 0.00002 -0.00077
Li4 -0.00007 0.00152 0.00004
Li5 0.00077 -0.00077 -0.00057
Li6 0.00000 0.00060 -0.00124
Li7 0.00003 -0.00036 0.00011
Na1 -0.00048 -0.00042 -0.00036
Na2 0.00020 -0.00021 -0.00019
Na3 0.00054 -0.00024 0.00110
Na4 0.00027 -0.00035 0.00055
Na5 -0.00007 0.00004 0.00057
Na6 0.00080 -0.00113 0.00023
Na7 0.00015 -0.00012 -0.00028
Na8 -0.00046 0.00072 -0.00051
Cu1 0.00043 0.00031 0.00063
Cu2 0.00111 -0.00172 -0.00130
Cu3 0.00125 -0.00101 0.00024
Cu4 0.00033 -0.00057 0.00083
Cu5 0.00334 0.00040 0.00278
Cu6 -0.00129 0.00012 -0.00056
Cu7 -0.05250 -0.00367 0.01001
Cu8 -0.00207 -0.00054 -0.00030
Ga1 -0.00008 0.00006 -0.00170
Ga2 -0.00123 0.00170 -0.00217
Ga3 -0.00219 0.00337 0.00114
Ga4 0.00098 0.00028 0.00324
Ga5 0.00010 0.00046 -0.00033
Ga6 0.00133 0.00139 0.00012
Ga7 -0.00302 0.00594 0.00329
Br1 -0.00013 0.00059 -0.00038
Br2 -0.00090 -0.00028 0.00032
Br3 -0.00243 -0.00173 -0.00015
Br4 0.00087 0.00029 0.00107
Br5 0.00113 -0.00336 0.00059
Br6 -0.00042 -0.00002 -0.00115
Br7 0.00119 -0.00028 0.00015
Br8 0.00022 -0.00140 0.00031
Br9 0.00045 0.00143 -0.00129
Br10 0.00033 -0.00082 0.00080
Br11 0.00200 0.00168 -0.00080
Br12 0.00062 0.00066 0.00060
Br13 -0.00107 -0.00125 -0.00021
Br14 0.00237 -0.00153 0.01094
Br15 -0.00103 0.00096 -0.00103
Br16 0.00007 0.00001 -0.00060
Br17 0.00073 0.00051 -0.00014
Br18 0.02435 -0.00241 -0.02902
Br19 -0.00030 -0.00053 0.00005
Br20 0.00040 -0.00118 0.00033
Br21 -0.00025 0.00085 0.00142
Br22 0.00037 -0.00010 -0.00055
Br23 -0.00063 0.00005 -0.00030
Br24 0.00015 0.00051 0.00082
Br25 0.00019 -0.00097 -0.00065
Br26 0.01919 0.00985 0.00301
Br27 0.00469 -0.00575 0.00120
Br28 -0.00070 -0.00050 0.00039
Br29 0.00143 -0.00070 -0.00024
Br30 0.00012 0.00050 -0.00043

Cu7 moved by -0.01500 -0.00002 -0.00002
Li1 -0.00047 -0.00018 -0.00059
Li2 -0.00106 -0.00042 0.00051
Li3 0.00033 0.00029 -0.00078
Li4 0.00023 0.00131 -0.00007
Li5 0.00050 -0.00036 -0.00019
Li6 0.00247 0.00166 0.00100
Li7 0.00006 -0.00016 0.00063
Na1 0.00113 0.00087 0.00099
Na2 0.00030 0.00015 0.00063
Na3 -0.00113 0.00063 -0.00146
Na4 -0.00054 -0.00009 -0.00095
Na5 -0.00101 0.00034 -0.00124
Na6 -0.00045 0.00236 -0.00030
Na7 -0.00037 -0.00036 -0.00028
Na8 0.00091 -0.00065 0.00100
Cu1 0.00024 0.00039 0.00069
Cu2 -0.00069 0.00137 0.00032
Cu3 0.00130 -0.00063 0.00094
Cu4 0.00016 -0.00003 0.00045
Cu5 -0.00334 -0.00019 0.00034
Cu6 -0.00167 0.00045 -0.00070
Cu7 0.05182 0.00268 -0.01117
Cu8 0.00087 0.00195 -0.00023
Ga1 -0.00045 -0.00053 -0.00222
Ga2 0.00082 -0.00268 0.00104
Ga3 -0.00519 0.00263 0.00287
Ga4 0.00074 -0.00063 0.00374
Ga5 -0.00042 0.00120 -0.00132
Ga6 -0.00024 -0.00129 -0.00124
Ga7 0.00306 -0.00471 -0.00218
Br1 0.00047 0.00000 -0.00056
Br2 -0.00045 -0.00011 0.00096
Br3 -0.00259 -0.00178 -0.00052
Br4 0.00150 -0.00054 0.00054
Br5 0.00319 -0.00425 0.00082
Br6 0.00161 0.00123 -0.00011
Br7 0.00103 -0.00014 0.00072
Br8 0.00110 -0.00227 0.00049
Br9 0.00274 0.00173 -0.00111
Br10 -0.00067 -0.00128 0.00054
Br11 0.00199 0.00197 0.00052
Br12 0.00086 0.00053 0.00059
Br13 -0.00173 -0.00113 -0.00104
Br14 -0.00092 0.00210 -0.01109
Br15 -0.00133 0.00204 -0.00090
Br16 0.00101 -0.00072 -0.00013
Br17 -0.00073 0.00079 0.00028
Br18 -0.03024 0.00088 0.02511
Br19 -0.00026 -0.00039 0.00011
Br20 0.00043 -0.00141 0.00023
Br21 0.00029 0.00107 -0.00104
Br22 0.00042 -0.00022 -0.00117
Br23 -0.00090 0.00000 -0.00104
Br24 0.00042 -0.00002 -0.00047
Br25 -0.00005 0.00041 -0.00084
Br26 -0.01978 -0.00987 -0.00278
Br27 -0.00445 0.00637 -0.00001
Br28 -0.00006 0.00002 0.00055
Br29 0.00119 -0.00010 0.00084
Br30 -0.00163 -0.00001 0.00027

Cu7 moved by -0.00520 0.01407 0.00009
Li1 -0.00037 -0.00017 -0.00070
Li2 -0.00092 -0.00055 0.00095
Li3 0.00024 0.00031 -0.00091
Li4 0.00018 0.00137 -0.00020
Li5 0.00068 -0.00064 0.00002
Li6 0.00182 0.00165 -0.00095
Li7 0.00032 0.00008 0.00068
Na1 0.00041 0.00026 0.00079
Na2 0.00007 0.00034 0.00031
Na3 -0.00007 -0.00030 0.00069
Na4 -0.00114 0.00000 -0.00210
Na5 -0.00085 0.00057 -0.00108
Na6 -0.00107 0.00228 -0.00035
Na7 -0.00018 -0.00026 -0.00028
Na8 0.00083 -0.00103 0.00239
Cu1 0.00031 0.00016 0.00075
Cu2 -0.00195 0.00452 0.00124
Cu3 0.00081 -0.00026 0.00095
Cu4 0.00030 0.00027 0.00033
Cu5 -0.00103 -0.00008 0.00122
Cu6 -0.00136 0.00058 -0.00067
Cu7 0.01409 -0.02323 -0.00287
Cu8 0.00184 0.00362 -0.00022
Ga1 -0.00043 -0.00018 -0.00215
Ga2 0.00076 -0.00175 -0.00028
Ga3 -0.00216 0.00430 0.00150
Ga4 0.00103 0.00021 0.00352
Ga5 0.00012 0.00137 -0.00100
Ga6 0.00005 -0.00133 -0.00092
Ga7 -0.00035 0.00371 0.00167
Br1 0.00033 -0.00006 -0.00047
Br2 -0.00040 -0.00017 0.00097
Br3 -0.00257 -0.00186 -0.00040
Br4 0.00010 -0.00202 0.00070
Br5 0.00228 -0.00411 0.00077
Br6 0.00130 0.00073 -0.00037
Br7 0.00082 -0.00065 0.00090
Br8 0.00065 -0.00205 0.00034
Br9 0.00241 0.00210 -0.00134
Br10 -0.00039 -0.00120 0.00078
Br11 0.00187 0.00199 0.00022
Br12 0.00069 0.00059 0.00042
Br13 -0.00132 -0.00201 -0.00060
Br14 -0.00131 0.00051 -0.00662
Br15 -0.00190 0.00166 -0.00113
Br16 0.00247 -0.00202 0.00014
Br17 -0.00001 0.00043 0.00004
Br18 -0.01089 -0.00111 0.00552
Br19 -0.00024 -0.00046 0.00015
Br20 0.00048 -0.00126 0.00020
Br21 0.00007 0.00104 -0.00035
Br22 0.00035 -0.00034 -0.00077
Br23 -0.00096 0.00043 -0.00065
Br24 0.00052 -0.00059 -0.00093
Br25 -0.00086 -0.00097 -0.00065
Br26 0.00553 0.00283 0.00027
Br27 -0.01056 0.01327 -0.00039
Br28 -0.00030 -0.00022 0.00055
Br29 0.00134 -0.00067 0.00009
Br30 -0.00110 0.00060 0.00026

Cu7 moved by 0.00520 -0.01407 -0.00009
Li1 -0.00019 -0.00026 -0.00043
Li2 -0.00093 -0.00025 0.00044
Li3 0.00015 -0.00001 -0.00065
Li4 -0.00002 0.00146 0.00018
Li5 0.00059 -0.00050 -0.00079
Li6 0.00064 0.00059 0.00071
Li7 -0.00023 -0.00061 0.00006
Na1 0.00024 0.00019 -0.00016
Na2 0.00043 -0.00040 0.00013
Na3 -0.00053 0.00068 -0.00104
Na4 0.00086 -0.00045 0.00169
Na5 -0.00023 -0.00020 0.00043
Na6 0.00139 -0.00102 0.00025
Na7 -0.00003 -0.00023 -0.00027
Na8 -0.00038 0.00111 -0.00189
Cu1 0.00036 0.00054 0.00056
Cu2 0.00236 -0.00487 -0.00222
Cu3 0.00174 -0.00139 0.00023
Cu4 0.00019 -0.00086 0.00096
Cu5 0.00105 0.00029 0.00187
Cu6 -0.00160 0.00000 -0.00059
Cu7 -0.01639 0.02540 0.00390
Cu8 -0.00300 -0.00221 -0.00031
Ga1 -0.00010 -0.00029 -0.00177
Ga2 -0.00115 0.00075 -0.00083
Ga3 -0.00521 0.00171 0.00250
Ga4 0.00069 -0.00057 0.00346
Ga5 -0.00044 0.00029 -0.00066
Ga6 0.00105 0.00140 -0.00022
Ga7 0.00043 -0.00248 -0.00055
Br1 0.00001 0.00065 -0.00047
Br2 -0.00095 -0.00021 0.00031
Br3 -0.00245 -0.00165 -0.00027
Br4 0.00225 0.00174 0.00091
Br5 0.00204 -0.00351 0.00065
Br6 -0.00010 0.00048 -0.00090
Br7 0.00140 0.00023 -0.00002
Br8 0.00067 -0.00163 0.00046
Br9 0.00081 0.00107 -0.00107
Br10 0.00006 -0.00089 0.00054
Br11 0.00212 0.00167 -0.00050
Br12 0.00080 0.00061 0.00077
Br13 -0.00147 -0.00036 -0.00065
Br14 0.00258 0.00006 0.00668
Br15 -0.00047 0.00135 -0.00079
Br16 -0.00139 0.00130 -0.00086
Br17 0.00002 0.00088 0.00010
Br18 0.00687 -0.00042 -0.01140
Br19 -0.00031 -0.00045 0.00001
Br20 0.00035 -0.00133 0.00036
Br21 -0.00002 0.00088 0.00073
Br22 0.00044 0.00001 -0.00095
Br23 -0.00058 -0.00038 -0.00069
Br24 0.00005 0.00108 0.00127
Br25 0.00101 0.00042 -0.00084
Br26 -0.00734 -0.00411 -0.00042
Br27 0.01185 -0.01457 0.00156
Br28 -0.00046 -0.00026 0.00038
Br29 0.00127 -0.00013 0.00051
Br30 -0.00042 -0.00010 -0.00042

Cu7 moved by -0.00155 -0.00655 0.01341
Li1 -0.00017 -0.00040 -0.00061
Li2 -0.00086 -0.00005 0.00075
Li3 0.00010 -0.00018 -0.00024
Li4 -0.00010 0.00141 0.00045
Li5 0.00045 -0.00014 -0.00033
Li6 -0.00086 -0.00074 0.00078
Li7 0.00005 -0.00065 0.00024
Na1 0.00056 0.00092 0.00105
Na2 0.00033 -0.00050 0.00057
Na3 -0.00029 0.00075 -0.00051
Na4 0.00024 -0.00075 0.00033
Na5 0.00008 -0.00055 0.00232
Na6 0.00166 -0.00089 -0.00152
Na7 -0.00021 -0.00047 0.00015
Na8 -0.00118 0.00235 0.00022
Cu1 0.00034 0.00085 0.00068
Cu2 0.00116 -0.00219 -0.00128
Cu3 0.00130 -0.00137 0.00019
Cu4 0.00028 -0.00024 0.00086
Cu5 -0.00301 -0.00036 -0.00062
Cu6 -0.00155 0.00011 -0.00054
Cu7 0.01689 0.01260 -0.04231
Cu8 -0.00107 -0.00016 -0.00017
Ga1 -0.00022 -0.00047 -0.00127
Ga2 -0.00041 -0.00225 0.00129
Ga3 -0.00415 0.00276 0.00193
Ga4 0.00106 -0.00036 0.00358
Ga5 -0.00047 0.00094 -0.00003
Ga6 0.00129 0.00029 -0.00182
Ga7 0.00080 -0.00056 0.00000
Br1 -0.00044 0.00125 -0.00081
Br2 -0.00124 -0.00029 -0.00015
Br3 -0.00254 -0.00176 -0.00056
Br4 0.00132 0.00049 0.00094
Br5 0.00234 -0.00382 0.00126
Br6 0.00072 0.00073 -0.00065
Br7 0.00116 -0.00001 0.00021
Br8 0.00098 -0.00233 0.00021
Br9 0.00211 0.00180 -0.00111
Br10 0.00026 -0.00019 -0.00059
Br11 0.00212 0.00142 -0.00149
Br12 0.00074 0.00054 0.00043
Br13 -0.00114 0.00012 -0.00021
Br14 0.01032 -0.00296 0.02332
Br15 -0.00162 0.00141 -0.00045
Br16 -0.00023 0.00028 -0.00042
Br17 -0.00027 0.00028 0.00011
Br18 -0.02590 0.00123 0.01897
Br19 -0.00031 -0.00027 -0.00027
Br20 0.00038 -0.00163 0.00003
Br21 0.00026 0.00096 -0.00057
Br22 0.00046 -0.00003 -0.00073
Br23 0.00031 -0.00015 -0.00115
Br24 0.00021 0.00057 0.00073
Br25 0.00055 0.00013 -0.00061
Br26 -0.00592 -0.00400 -0.00122
Br27 0.00354 -0.00316 0.00057
Br28 -0.00019 0.00002 0.00015
Br29 0.00116 -0.00045 0.00031
Br30 -0.00076 0.00037 -0.00043

Cu7 moved by 0.00155 0.00655 -0.01341
Li1 -0.00038 -0.00003 -0.00052
Li2 -0.00099 -0.00075 0.00065
Li3 0.00029 0.00047 -0.00131
Li4 0.00026 0.00142 -0.00047
Li5 0.00083 -0.00099 -0.00043
Li6 0.00332 0.00298 -0.00102
Li7 0.00004 0.00012 0.00051
Na1 0.00008 -0.00048 -0.00042
Na2 0.00017 0.00043 -0.00013
Na3 -0.00030 -0.00036 0.00016
Na4 -0.00051 0.00029 -0.00073
Na5 -0.00114 0.00092 -0.00297
Na6 -0.00130 0.00210 0.00145
Na7 -0.00001 -0.00001 -0.00070
Na8 0.00163 -0.00227 0.00028
Cu1 0.00033 -0.00015 0.00063
Cu2 -0.00074 0.00184 0.00030
Cu3 0.00125 -0.00028 0.00098
Cu4 0.00022 -0.00036 0.00043
Cu5 0.00303 0.00055 0.00370
Cu6 -0.00140 0.00046 -0.00071
Cu7 -0.01556 -0.01275 0.04457
Cu8 -0.00009 0.00157 -0.00035
Ga1 -0.00031 0.00000 -0.00265
Ga2 -0.00001 0.00127 -0.00243
Ga3 -0.00321 0.00325 0.00207
Ga4 0.00067 0.00001 0.00340
Ga5 0.00015 0.00072 -0.00161
Ga6 -0.00018 -0.00020 0.00068
Ga7 -0.00077 0.00181 0.00113
Br1 0.00077 -0.00066 -0.00013
Br2 -0.00012 -0.00010 0.00142
Br3 -0.00248 -0.00176 -0.00011
Br4 0.00103 -0.00075 0.00067
Br5 0.00197 -0.00379 0.00015
Br6 0.00047 0.00048 -0.00062
Br7 0.00106 -0.00042 0.00066
Br8 0.00034 -0.00134 0.00059
Br9 0.00111 0.00136 -0.00130
Br10 -0.00059 -0.00189 0.00191
Br11 0.00187 0.00223 0.00120
Br12 0.00074 0.00066 0.00076
Br13 -0.00165 -0.00249 -0.00104
Br14 -0.01007 0.00375 -0.02551
Br15 -0.00076 0.00158 -0.00148
Br16 0.00132 -0.00100 -0.00030
Br17 0.00029 0.00101 0.00002
Br18 0.02041 -0.00251 -0.02392
Br19 -0.00025 -0.00064 0.00043
Br20 0.00045 -0.00096 0.00053
Br21 -0.00022 0.00096 0.00097
Br22 0.00033 -0.00029 -0.00098
Br23 -0.00184 0.00021 -0.00020
Br24 0.00036 -0.00008 -0.00037
Br25 -0.00041 -0.00069 -0.00088
Br26 0.00392 0.00248 0.00115
Br27 -0.00320 0.00398 0.00059
Br28 -0.00057 -0.00050 0.00077
Br29 0.00145 -0.00036 0.00028
Br30 -0.00073 0.00014 0.00028

Cu8 moved by 0.01500 0.00002 0.00002
Li1 -0.00026 -0.00025 -0.00059
Li2 -0.00095 -0.00045 0.00142
Li3 0.00015 0.00029 -0.00071
Li4 0.00009 0.00145 0.00031
Li5 0.00062 -0.00064 -0.00048
Li6 0.00124 0.00127 -0.00026
Li7 -0.00045 0.00016 -0.00039
Na1 0.00032 0.00016 0.00045
Na2 0.00045 0.00004 0.00004
Na3 -0.00015 0.00019 -0.00002
Na4 0.00088 -0.00020 0.00093
Na5 -0.00061 0.00012 -0.00064
Na6 0.00056 0.00015 0.00000
Na7 -0.00003 -0.00028 -0.00046
Na8 -0.00023 -0.00007 -0.00103
Cu1 0.00052 0.00023 0.00064
Cu2 0.01803 -0.00345 -0.00739
Cu3 0.00154 -0.00050 0.00073
Cu4 0.00058 -0.00036 0.00075
Cu5 0.00004 -0.00017 0.00144
Cu6 -0.00073 0.00373 -0.00137
Cu7 -0.00206 0.00209 0.00078
Cu8 -0.07294 -0.00701 0.02084
Ga1 0.00049 0.00017 -0.00186
Ga2 -0.00131 -0.00174 -0.00150
Ga3 -0.00610 0.00277 0.00309
Ga4 0.00232 0.00048 0.00439
Ga5 -0.00131 0.00069 -0.00099
Ga6 0.00174 -0.00253 0.00052
Ga7 0.00060 0.00151 0.00071
Br1 0.00012 0.00051 -0.00001
Br2 -0.00091 -0.00013 0.00050
Br3 -0.00279 -0.00195 -0.00107
Br4 0.00009 -0.01173 0.00022
Br5 0.00232 -0.00309 0.00058
Br6 -0.00001 0.00056 -0.00066
Br7 0.00128 0.00035 -0.00064
Br8 0.00104 -0.00222 0.00037
Br9 0.00124 0.00172 -0.00119
Br10 -0.00007 -0.00120 0.00088
Br11 0.00221 0.00191 0.00007
Br12 0.00088 0.00047 0.00057
Br13 -0.00188 -0.00153 -0.00068
Br14 0.00124 0.00000 0.00049
Br15 -0.00210 0.00172 -0.00121
Br16 0.00278 -0.00066 0.00012
Br17 -0.00023 0.00063 0.00000
Br18 -0.00179 -0.00042 -0.00275
Br19 -0.00045 -0.00049 0.00009
Br20 0.00033 -0.00114 0.00026
Br21 -0.00014 0.00116 0.00029
Br22 0.00068 -0.00025 -0.00089
Br23 -0.00099 -0.00004 -0.00043
Br24 0.00120 -0.00003 -0.00152
Br25 0.04121 -0.00658 -0.01637
Br26 -0.00131 -0.00221 -0.00063
Br27 0.01343 0.02778 0.00328
Br28 -0.00099 -0.00059 0.00116
Br29 0.00116 -0.00047 0.00023
Br30 -0.00020 0.00030 -0.00046

Cu8 moved by -0.01500 -0.00002 -0.00002
Li1 -0.00029 -0.00018 -0.00055
Li2 -0.00091 -0.00035 -0.00004
Li3 0.00024 0.00001 -0.00085
Li4 0.00007 0.00138 -0.00033
Li5 0.00066 -0.00049 -0.00029
Li6 0.00123 0.00097 0.00002
Li7 0.00053 -0.00069 0.00112
Na1 0.00033 0.00029 0.00018
Na2 0.00005 -0.00010 0.00039
Na3 -0.00045 0.00019 -0.00033
Na4 -0.00114 -0.00023 -0.00132
Na5 -0.00047 0.00025 -0.00003
Na6 -0.00019 0.00107 -0.00007
Na7 -0.00018 -0.00020 -0.00010
Na8 0.00068 0.00015 0.00153
Cu1 0.00016 0.00047 0.00067
Cu2 -0.01599 0.00285 0.00566
Cu3 0.00102 -0.00113 0.00046
Cu4 -0.00009 -0.00024 0.00054
Cu5 -0.00003 0.00037 0.00164
Cu6 -0.00223 -0.00312 0.00011
Cu7 0.00089 -0.00199 0.00022
Cu8 0.07321 0.00702 -0.02207
Ga1 -0.00101 -0.00064 -0.00207
Ga2 0.00089 0.00073 0.00036
Ga3 -0.00136 0.00323 0.00093
Ga4 -0.00059 -0.00084 0.00261
Ga5 0.00098 0.00098 -0.00066
Ga6 -0.00064 0.00258 -0.00162
Ga7 -0.00056 -0.00028 0.00041
Br1 0.00022 0.00008 -0.00093
Br2 -0.00044 -0.00025 0.00078
Br3 -0.00223 -0.00156 0.00038
Br4 0.00230 0.01155 0.00138
Br5 0.00200 -0.00452 0.00084
Br6 0.00119 0.00065 -0.00061
Br7 0.00095 -0.00078 0.00153
Br8 0.00029 -0.00146 0.00043
Br9 0.00199 0.00145 -0.00121
Br10 -0.00026 -0.00089 0.00045
Br11 0.00178 0.00174 -0.00036
Br12 0.00061 0.00072 0.00063
Br13 -0.00092 -0.00086 -0.00057
Br14 0.00006 0.00057 -0.00043
Br15 -0.00026 0.00129 -0.00077
Br16 -0.00160 -0.00008 -0.00080
Br17 0.00024 0.00065 0.00013
Br18 -0.00218 -0.00106 -0.00311
Br19 -0.00012 -0.00042 0.00007
Br20 0.00050 -0.00146 0.00030
Br21 0.00018 0.00078 0.00009
Br22 0.00012 -0.00007 -0.00082
Br23 -0.00055 0.00009 -0.00091
Br24 -0.00062 0.00051 0.00182
Br25 -0.04467 0.00648 0.01636
Br26 -0.00064 0.00079 0.00041
Br27 -0.01274 -0.02575 -0.00207
Br28 0.00023 0.00011 -0.00022
Br29 0.00146 -0.00034 0.00038
Br30 -0.00131 0.00020 0.00029

Cu8 moved by -0.00520 0.01407 0.00009
Li1 -0.00004 0.00016 -0.00041
Li2 -0.00086 -0.00035 0.00009
Li3 0.00038 -0.00005 -0.00042
Li4 0.00001 0.00140 -0.00065
Li5 0.00059 -0.00044 -0.00040
Li6 0.00142 0.00153 -0.00013
Li7 0.00062 -0.00099 0.00291
Na1 0.00027 0.00051 0.00027
Na2 -0.00003 -0.00021 0.00048
Na3 -0.00015 0.00050 -0.00007
Na4 0.00022 -0.00111 0.00099
Na5 -0.00068 0.00042 -0.00036
Na6 -0.00135 0.00281 0.00009
Na7 -0.00011 -0.00034 0.00012
Na8 0.00046 0.00018 -0.00123
Cu1 0.00030 0.00035 0.00048
Cu2 -0.00958 -0.00522 0.00210
Cu3 0.00112 -0.00115 0.00044
Cu4 -0.00028 -0.00034 0.00060
Cu5 -0.00034 0.00063 0.00129
Cu6 -0.00131 -0.00187 -0.00057
Cu7 -0.00123 0.00182 0.00057
Cu8 0.01726 -0.06596 -0.01728
Ga1 -0.00072 -0.00047 -0.00220
Ga2 -0.00005 -0.00037 0.00027
Ga3 0.00041 0.00513 0.00130
Ga4 0.00011 -0.00125 0.00337
Ga5 0.00080 0.00117 -0.00154
Ga6 -0.00046 0.00113 -0.00089
Ga7 -0.00065 0.00099 0.00077
Br1 0.00046 -0.00034 -0.00156
Br2 -0.00056 -0.00033 0.00086
Br3 -0.00233 -0.00151 -0.00011
Br4 -0.00911 0.04091 0.01003
Br5 0.00194 -0.00494 0.00084
Br6 0.00081 0.00096 -0.00053
Br7 0.00117 -0.00041 0.00145
Br8 0.00052 -0.00187 0.00063
Br9 0.00143 0.00139 -0.00133
Br10 -0.00025 -0.00099 0.00049
Br11 0.00187 0.00175 0.00017
Br12 0.00060 0.00073 0.00052
Br13 -0.00076 -0.00109 -0.00061
Br14 0.00088 -0.00035 0.00039
Br15 -0.00029 0.00166 -0.00093
Br16 -0.00065 0.00050 -0.00055
Br17 0.00044 0.00057 0.00027
Br18 -0.00164 -0.00133 -0.00327
Br19 -0.00024 -0.00041 -0.00001
Br20 0.00053 -0.00136 0.00039
Br21 0.00026 0.00077 -0.00007
Br22 -0.00025 -0.00039 -0.00124
Br23 -0.00097 -0.00021 -0.00046
Br24 0.00006 0.00143 0.00073
Br25 -0.01996 0.00011 0.00582
Br26 -0.00118 -0.00149 -0.00025
Br27 0.02083 0.02826 -0.00158
Br28 0.00004 0.00001 0.00001
Br29 0.00140 -0.00050 0.00032
Br30 -0.00082 0.00009 -0.00046

Cu8 moved by 0.00520 -0.01407 -0.00009
Li1 -0.00051 -0.00059 -0.00071
Li2 -0.00100 -0.00045 0.00130
Li3 0.00001 0.00035 -0.00113
Li4 0.00015 0.00143 0.00063
Li5 0.00069 -0.00069 -0.00036
Li6 0.00105 0.00072 -0.00011
Li7 -0.00053 0.00046 -0.00216
Na1 0.00037 -0.00006 0.00035
Na2 0.00053 0.00014 -0.00004
Na3 -0.00045 -0.00012 -0.00029
Na4 -0.00049 0.00066 -0.00138
Na5 -0.00040 -0.00004 -0.00030
Na6 0.00169 -0.00157 -0.00016
Na7 -0.00011 -0.00014 -0.00067
Na8 -0.00001 -0.00010 0.00173
Cu1 0.00038 0.00034 0.00083
Cu2 0.01034 0.00494 -0.00323
Cu3 0.00143 -0.00050 0.00073
Cu4 0.00077 -0.00026 0.00068
Cu5 0.00035 -0.00042 0.00179
Cu6 -0.00164 0.00241 -0.00069
Cu7 0.00009 -0.00173 0.00043
Cu8 -0.02073 0.07067 0.01812
Ga1 0.00019 -0.00001 -0.00172
Ga2 -0.00034 -0.00062 -0.00138
Ga3 -0.00777 0.00088 0.00270
Ga4 0.00161 0.00089 0.00361
Ga5 -0.00112 0.00049 -0.00012
Ga6 0.00156 -0.00104 -0.00025
Ga7 0.00068 0.00023 0.00035
Br1 -0.00012 0.00092 0.00061
Br2 -0.00079 -0.00006 0.00042
Br3 -0.00269 -0.00200 -0.00056
Br4 0.01257 -0.04530 -0.00966
Br5 0.00238 -0.00270 0.00057
Br6 0.00039 0.00026 -0.00074
Br7 0.00106 -0.00002 -0.00054
Br8 0.00080 -0.00180 0.00017
Br9 0.00179 0.00177 -0.00108
Br10 -0.00008 -0.00110 0.00084
Br11 0.00212 0.00191 -0.00046
Br12 0.00089 0.00047 0.00068
Br13 -0.00203 -0.00129 -0.00064
Br14 0.00041 0.00093 -0.00033
Br15 -0.00210 0.00135 -0.00103
Br16 0.00175 -0.00120 -0.00016
Br17 -0.00043 0.00072 -0.00014
Br18 -0.00234 -0.00015 -0.00260
Br19 -0.00032 -0.00051 0.00016
Br20 0.00030 -0.00123 0.00017
Br21 -0.00022 0.00116 0.00044
Br22 0.00104 0.00007 -0.00048
Br23 -0.00057 0.00026 -0.00088
Br24 0.00051 -0.00093 -0.00039
Br25 0.01973 -0.00091 -0.00716
Br26 -0.00078 0.00010 0.00004
Br27 -0.01941 -0.02636 0.00270
Br28 -0.00080 -0.00050 0.00091
Br29 0.00122 -0.00030 0.00028
Br30 -0.00070 0.00040 0.00029

Cu8 moved by -0.00155 -0.00655 0.01341
Li1 -0.00035 -0.00033 -0.00047
Li2 -0.00103 -0.00053 0.00202
Li3 0.00014 0.00041 -0.00081
Li4 0.00022 0.00150 0.00131
Li5 0.00050 -0.00067 -0.00019
Li6 0.00115 0.00097 0.00005
Li7 -0.00033 0.00079 0.00021
Na1 0.00039 0.00009 0.00030
Na2 0.00029 0.00019 0.00032
Na3 -0.00040 -0.00002 -0.00026
Na4 0.00010 0.00093 -0.00118
Na5 -0.00052 0.00007 -0.00010
Na6 0.00036 0.00033 0.00011
Na7 -0.00018 -0.00005 -0.00036
Na8 -0.00038 -0.00069 0.00151
Cu1 0.00040 0.00039 0.00086
Cu2 -0.00568 0.00287 0.00260
Cu3 0.00129 -0.00083 0.00026
Cu4 0.00139 -0.00049 0.00023
Cu5 0.00014 -0.00020 0.00138
Cu6 -0.00195 -0.00053 -0.00036
Cu7 0.00011 -0.00132 0.00049
Cu8 0.02894 0.02415 -0.01229
Ga1 -0.00010 -0.00022 -0.00142
Ga2 0.00003 0.00074 -0.00028
Ga3 -0.00365 0.00251 0.00151
Ga4 0.00257 0.00125 0.00263
Ga5 -0.00150 -0.00067 -0.00003
Ga6 0.00138 0.00006 -0.00247
Ga7 -0.00004 0.00003 0.00028
Br1 0.00005 0.00046 -0.00016
Br2 -0.00086 0.00002 0.00018
Br3 -0.00282 -0.00217 -0.00013
Br4 0.00604 -0.00780 0.00000
Br5 0.00198 -0.00368 0.00068
Br6 0.00049 0.00056 -0.00063
Br7 0.00090 0.00089 -0.00226
Br8 0.00051 -0.00135 0.00036
Br9 0.00181 0.00159 -0.00097
Br10 -0.00013 -0.00119 0.00040
Br11 0.00228 0.00218 -0.00084
Br12 0.00086 0.00043 0.00030
Br13 -0.00145 -0.00126 -0.00052
Br14 0.00052 0.00068 -0.00007
Br15 -0.00421 0.00188 -0.00202
Br16 0.00011 -0.00062 0.00001
Br17 -0.00015 0.00073 0.00020
Br18 -0.00204 -0.00078 -0.00251
Br19 -0.00045 -0.00064 -0.00008
Br20 0.00025 -0.00105 -0.00002
Br21 0.00016 0.00071 0.00004
Br22 0.00049 -0.00032 -0.00059
Br23 -0.00068 0.00011 -0.00091
Br24 -0.00020 -0.00004 0.00190
Br25 -0.01469 0.00189 0.00774
Br26 -0.00078 0.00024 0.00017
Br27 -0.01061 -0.02148 0.00285
Br28 -0.00058 -0.00038 0.00054
Br29 0.00140 -0.00018 0.00022
Br30 -0.00111 0.00006 0.00021

Cu8 moved by 0.00155 0.00655 -0.01341
Li1 -0.00020 -0.00010 -0.00066
Li2 -0.00082 -0.00027 -0.00066
Li3 0.00025 -0.00011 -0.00075
Li4 -0.00006 0.00133 -0.00130
Li5 0.00078 -0.00047 -0.00058
Li6 0.00132 0.00127 -0.00029
Li7 0.00042 -0.00133 0.00053
Na1 0.00026 0.00036 0.00032
Na2 0.00020 -0.00026 0.00012
Na3 -0.00020 0.00040 -0.00010
Na4 -0.00037 -0.00136 0.00077
Na5 -0.00055 0.00031 -0.00057
Na6 -0.00001 0.00090 -0.00018
Na7 -0.00004 -0.00043 -0.00020
Na8 0.00085 0.00079 -0.00099
Cu1 0.00027 0.00031 0.00046
Cu2 0.00629 -0.00327 -0.00357
Cu3 0.00126 -0.00080 0.00092
Cu4 -0.00088 -0.00012 0.00105
Cu5 -0.00013 0.00040 0.00170
Cu6 -0.00099 0.00113 -0.00090
Cu7 -0.00123 0.00135 0.00050
Cu8 -0.03051 -0.02366 0.01172
Ga1 -0.00042 -0.00024 -0.00250
Ga2 -0.00043 -0.00173 -0.00085
Ga3 -0.00372 0.00350 0.00248
Ga4 -0.00088 -0.00163 0.00437
Ga5 0.00114 0.00231 -0.00162
Ga6 -0.00029 0.00001 0.00137
Ga7 0.00009 0.00119 0.00083
Br1 0.00029 0.00012 -0.00079
Br2 -0.00049 -0.00041 0.00110
Br3 -0.00219 -0.00134 -0.00055
Br4 -0.00363 0.00773 0.00155
Br5 0.00233 -0.00395 0.00073
Br6 0.00070 0.00066 -0.00064
Br7 0.00131 -0.00128 0.00304
Br8 0.00081 -0.00232 0.00044
Br9 0.00141 0.00158 -0.00144
Br10 -0.00020 -0.00090 0.00093
Br11 0.00172 0.00147 0.00056
Br12 0.00062 0.00077 0.00089
Br13 -0.00134 -0.00112 -0.00073
Br14 0.00076 -0.00010 0.00012
Br15 0.00192 0.00111 0.00015
Br16 0.00097 -0.00010 -0.00073
Br17 0.00016 0.00056 -0.00007
Br18 -0.00195 -0.00070 -0.00336
Br19 -0.00011 -0.00028 0.00023
Br20 0.00058 -0.00154 0.00057
Br21 -0.00011 0.00122 0.00035
Br22 0.00030 0.00000 -0.00113
Br23 -0.00086 -0.00006 -0.00043
Br24 0.00078 0.00052 -0.00160
Br25 0.01447 -0.00229 -0.00927
Br26 -0.00118 -0.00161 -0.00037
Br27 0.01129 0.02302 -0.00141
Br28 -0.00019 -0.00011 0.00040
Br29 0.00122 -0.00062 0.00039
Br30 -0.00041 0.00043 -0.00037

Ga1 moved by 0.01500 0.00002 0.00002
Li1 -0.00196 0.00081 -0.00258
Li2 -0.00056 -0.00125 0.00113
Li3 0.00255 -0.00200 -0.00146
Li4 0.00437 0.00171 -0.00157
Li5 0.00142 0.00001 -0.00003
Li6 0.00153 0.00112 -0.00005
Li7 -0.00021 -0.00009 0.00045
Na1 -0.00025 0.00119 0.00026
Na2 0.00044 0.00020 0.00057
Na3 -0.00005 -0.00002 -0.00018
Na4 0.00039 -0.00206 0.00155
Na5 0.00188 0.00009 0.00414
Na6 0.00050 0.00090 0.00055
Na7 -0.00400 0.00255 0.00133
Na8 0.00063 0.00000 0.00034
Cu1 -0.00154 -0.00061 -0.00018
Cu2 0.00097 -0.00028 -0.00025
Cu3 0.00043 -0.00011 0.00079
Cu4 0.03241 0.00902 0.03696
Cu5 0.00019 0.00023 0.00141
Cu6 -0.00134 -0.00112 -0.00143
Cu7 -0.00038 -0.00007 0.00052
Cu8 0.00017 0.00050 -0.00010
Ga1 -0.09327 -0.03159 -0.04690
Ga2 0.00371 0.00316 -0.00115
Ga3 -0.00343 0.00326 0.00100
Ga4 0.00075 -0.00067 0.00345
Ga5 0.00351 0.00015 -0.00194
Ga6 0.00035 0.00010 -0.00090
Ga7 -0.00414 0.00165 -0.00039
Br1 0.00105 -0.00048 -0.00142
Br2 0.00928 -0.00154 0.01114
Br3 -0.00249 -0.00164 -0.00040
Br4 0.00084 -0.00023 0.00064
Br5 0.00215 -0.00384 0.00077
Br6 0.00116 0.00169 -0.00156
Br7 0.00249 -0.00149 0.00092
Br8 -0.00020 -0.00088 0.00033
Br9 0.00243 0.00107 -0.00080
Br10 -0.00195 -0.00124 0.00040
Br11 0.00058 0.00267 -0.00008
Br12 0.00094 0.00135 0.00045
Br13 -0.00113 -0.00125 -0.00075
Br14 0.00048 0.00032 -0.00013
Br15 -0.00107 0.00177 -0.00084
Br16 0.00098 -0.00006 -0.00191
Br17 0.00213 0.00057 0.00009
Br18 -0.00200 -0.00181 -0.00236
Br19 0.00114 0.00081 -0.00075
Br20 0.00033 -0.00151 -0.00026
Br21 -0.00029 -0.00036 -0.00011
Br22 0.00061 0.00008 0.00095
Br23 -0.00090 -0.00027 0.00008
Br24 0.00007 0.00005 0.00017
Br25 -0.00055 -0.00031 -0.00001
Br26 -0.00056 -0.00090 0.00009
Br27 -0.00022 0.00074 0.00060
Br28 0.03963 0.02185 -0.00218
Br29 0.00360 -0.00192 0.00247
Br30 -0.00319 0.00021 -0.00087

Ga1 moved by -0.01500 -0.00002 -0.00002
Li1 0.00143 -0.00127 0.00145
Li2 -0.00131 0.00046 0.00027
Li3 -0.00217 0.00230 -0.00010
Li4 -0.00428 0.00114 0.00159
Li5 -0.00015 -0.00116 -0.00074
Li6 0.00094 0.00112 -0.00019
Li7 0.00030 -0.00043 0.00029
Na1 0.00091 -0.00075 0.00036
Na2 0.00005 -0.00026 -0.00013
Na3 -0.00055 0.00041 -0.00017
Na4 -0.00067 0.00163 -0.00197
Na5 -0.00295 0.00028 -0.00477
Na6 -0.00014 0.00031 -0.00063
Na7 0.00377 -0.00302 -0.00189
Na8 -0.00018 0.00008 0.00017
Cu1 0.00225 0.00133 0.00149
Cu2 -0.00055 -0.00006 -0.00072
Cu3 0.00213 -0.00154 0.00038
Cu4 -0.03296 -0.01008 -0.03752
Cu5 -0.00017 -0.00002 0.00167
Cu6 -0.00162 0.00169 0.00017
Cu7 -0.00076 0.00014 0.00048
Cu8 -0.00134 0.00092 -0.00044
Ga1 0.09154 0.02975 0.04479
Ga2 -0.00412 -0.00418 0.00004
Ga3 -0.00394 0.00275 0.00301
Ga4 0.00098 0.00032 0.00353
Ga5 -0.00385 0.00150 0.00028
Ga6 0.00075 -0.00002 -0.00025
Ga7 0.00420 -0.00039 0.00156
Br1 -0.00071 0.00108 0.00047
Br2 -0.01064 0.00116 -0.00970
Br3 -0.00253 -0.00188 -0.00027
Br4 0.00152 -0.00004 0.00098
Br5 0.00216 -0.00377 0.00065
Br6 0.00004 -0.00048 0.00030
Br7 -0.00034 0.00107 -0.00006
Br8 0.00152 -0.00278 0.00047
Br9 0.00080 0.00208 -0.00160
Br10 0.00161 -0.00086 0.00093
Br11 0.00341 0.00099 -0.00021
Br12 0.00055 -0.00016 0.00074
Br13 -0.00167 -0.00114 -0.00050
Br14 0.00082 0.00026 0.00019
Br15 -0.00130 0.00123 -0.00108
Br16 0.00010 -0.00067 0.00122
Br17 -0.00211 0.00072 0.00005
Br18 -0.00198 0.00034 -0.00351
Br19 -0.00179 -0.00165 0.00096
Br20 0.00050 -0.00106 0.00082
Br21 0.00033 0.00229 0.00049
Br22 0.00018 -0.00040 -0.00267
Br23 -0.00064 0.00032 -0.00143
Br24 0.00051 0.00044 0.00017
Br25 0.00069 -0.00025 -0.00147
Br26 -0.00140 -0.00050 -0.00030
Br27 0.00045 0.00018 0.00063
Br28 -0.03802 -0.02057 0.00286
Br29 -0.00091 0.00104 -0.00189
Br30 0.00169 0.00029 0.00071

Ga1 moved by -0.00520 0.01407 0.00009
Li1 0.00161 -0.00278 0.00316
Li2 -0.00235 0.00104 -0.00078
Li3 -0.00279 0.00459 0.00082
Li4 -0.00292 -0.00224 0.00034
Li5 0.00119 0.00036 -0.00034
Li6 0.00104 0.00085 0.00074
Li7 0.00024 0.00037 0.00065
Na1 0.00132 0.00216 0.00057
Na2 0.00036 0.00064 0.00055
Na3 -0.00127 0.00218 0.00010
Na4 -0.00169 0.00002 -0.00365
Na5 -0.00143 -0.00177 0.00106
Na6 0.00027 0.00058 0.00029
Na7 0.00268 0.00367 -0.00018
Na8 0.00019 -0.00009 -0.00002
Cu1 0.00211 0.00058 -0.00060
Cu2 0.00051 -0.00016 -0.00053
Cu3 0.00162 -0.00099 0.00106
Cu4 0.00143 -0.00034 0.00091
Cu5 0.00042 0.00055 0.00097
Cu6 -0.00156 0.00008 -0.00116
Cu7 -0.00036 0.00023 0.00036
Cu8 -0.00046 0.00069 -0.00031
Ga1 0.00278 -0.02951 0.00130
Ga2 0.00009 0.00060 -0.00139
Ga3 -0.00368 0.00275 0.00362
Ga4 0.00034 0.00031 0.00365
Ga5 -0.00106 -0.00030 -0.00044
Ga6 0.00010 -0.00003 -0.00158
Ga7 0.00069 0.00020 0.00692
Br1 -0.00055 0.00028 -0.00175
Br2 -0.00525 0.00648 -0.00502
Br3 -0.00248 -0.00254 -0.00029
Br4 0.00131 -0.00004 0.00067
Br5 0.00232 -0.00409 0.00081
Br6 0.00095 0.00038 -0.00035
Br7 -0.00157 0.00089 0.00076
Br8 0.00075 -0.00178 0.00026
Br9 0.00080 0.00047 0.00005
Br10 0.00152 -0.00106 -0.00007
Br11 0.00245 0.00248 -0.00028
Br12 0.00091 -0.00124 0.00077
Br13 -0.00172 -0.00143 -0.00142
Br14 0.00082 0.00048 0.00005
Br15 -0.00109 0.00142 -0.00065
Br16 0.00020 0.00020 -0.00369
Br17 0.00007 0.00372 0.00163
Br18 -0.00178 -0.00113 -0.00229
Br19 -0.00019 0.00631 0.00393
Br20 -0.00017 -0.00079 0.00008
Br21 -0.00006 0.00015 0.00010
Br22 0.00032 -0.00083 -0.00365
Br23 -0.00091 0.00162 -0.00137
Br24 0.00013 -0.00003 0.00008
Br25 0.00011 0.00005 -0.00037
Br26 -0.00103 -0.00136 -0.00103
Br27 0.00010 0.00053 0.00081
Br28 0.00371 0.00932 -0.00017
Br29 0.00126 -0.00031 -0.00442
Br30 0.00000 -0.00217 0.00073

Ga1 moved by 0.00520 -0.01407 -0.00009
Li1 -0.00214 0.00232 -0.00424
Li2 0.00051 -0.00183 0.00222
Li3 0.00314 -0.00424 -0.00235
Li4 0.00305 0.00503 -0.00036
Li5 0.00010 -0.00149 -0.00042
Li6 0.00142 0.00139 -0.00098
Li7 -0.00014 -0.00089 0.00010
Na1 -0.00071 -0.00173 0.00005
Na2 0.00013 -0.00070 -0.00011
Na3 0.00069 -0.00183 -0.00047
Na4 0.00139 -0.00046 0.00318
Na5 0.00032 0.00213 -0.00175
Na6 0.00008 0.00064 -0.00036
Na7 -0.00283 -0.00413 -0.00038
Na8 0.00026 0.00016 0.00053
Cu1 -0.00141 0.00013 0.00190
Cu2 -0.00008 -0.00019 -0.00044
Cu3 0.00092 -0.00064 0.00011
Cu4 -0.00063 -0.00013 0.00068
Cu5 -0.00041 -0.00035 0.00211
Cu6 -0.00140 0.00050 -0.00008
Cu7 -0.00079 -0.00017 0.00063
Cu8 -0.00071 0.00073 -0.00022
Ga1 -0.00336 0.02832 -0.00603
Ga2 -0.00054 -0.00165 0.00027
Ga3 -0.00369 0.00326 0.00039
Ga4 0.00139 -0.00065 0.00334
Ga5 0.00076 0.00201 -0.00121
Ga6 0.00099 0.00010 0.00043
Ga7 -0.00068 0.00107 -0.00594
Br1 0.00087 0.00031 0.00081
Br2 0.00391 -0.00684 0.00650
Br3 -0.00253 -0.00097 -0.00040
Br4 0.00104 -0.00023 0.00094
Br5 0.00200 -0.00352 0.00061
Br6 0.00026 0.00083 -0.00090
Br7 0.00375 -0.00131 0.00014
Br8 0.00057 -0.00191 0.00054
Br9 0.00240 0.00269 -0.00244
Br10 -0.00181 -0.00103 0.00140
Br11 0.00154 0.00115 -0.00001
Br12 0.00056 0.00243 0.00041
Br13 -0.00107 -0.00096 0.00018
Br14 0.00048 0.00011 0.00001
Br15 -0.00128 0.00158 -0.00128
Br16 0.00090 -0.00093 0.00292
Br17 -0.00004 -0.00245 -0.00150
Br18 -0.00221 -0.00034 -0.00358
Br19 -0.00068 -0.00660 -0.00344
Br20 0.00100 -0.00181 0.00047
Br21 0.00010 0.00179 0.00028
Br22 0.00047 0.00050 0.00190
Br23 -0.00063 -0.00155 0.00002
Br24 0.00044 0.00052 0.00026
Br25 0.00004 -0.00062 -0.00112
Br26 -0.00092 -0.00003 0.00084
Br27 0.00012 0.00039 0.00042
Br28 -0.00442 -0.00980 0.00113
Br29 0.00139 -0.00054 0.00514
Br30 -0.00147 0.00269 -0.00088

Ga1 moved by -0.00155 -0.00655 0.01341
Li1 -0.00241 0.00433 0.00115
Li2 0.00117 -0.00313 -0.00001
Li3 0.00011 -0.00029 -0.00079
Li4 -0.00143 0.00282 -0.00139
Li5 -0.00005 -0.00165 -0.00068
Li6 0.00087 0.00214 -0.00028
Li7 -0.00009 -0.00036 0.00053
Na1 0.00026 -0.00071 -0.00058
Na2 0.00032 -0.00034 -0.00004
Na3 -0.00005 -0.00037 -0.00036
Na4 0.00106 -0.00132 0.00023
Na5 0.00249 0.00343 -0.00375
Na6 0.00033 0.00102 0.00055
Na7 0.00105 -0.00287 -0.00186
Na8 -0.00018 -0.00038 0.00060
Cu1 -0.00473 -0.00218 0.00266
Cu2 0.00030 -0.00059 0.00026
Cu3 0.00090 -0.00039 0.00094
Cu4 0.02143 0.00616 0.02490
Cu5 -0.00018 -0.00025 0.00243
Cu6 -0.00195 0.00076 0.00028
Cu7 -0.00049 -0.00013 0.00123
Cu8 -0.00074 0.00057 0.00017
Ga1 -0.01838 0.01050 -0.07316
Ga2 -0.00223 -0.00372 0.00005
Ga3 -0.00412 0.00372 0.00274
Ga4 0.00127 -0.00184 0.00425
Ga5 -0.00029 0.00338 -0.00190
Ga6 0.00177 -0.00010 0.00221
Ga7 -0.00156 0.00265 -0.00017
Br1 -0.00046 -0.00106 0.00014
Br2 0.00844 -0.00642 0.02759
Br3 -0.00256 -0.00099 -0.00091
Br4 0.00119 -0.00010 0.00046
Br5 0.00255 -0.00464 -0.00041
Br6 -0.00029 0.00196 -0.00192
Br7 0.00076 -0.00021 0.00124
Br8 0.00122 -0.00263 0.00084
Br9 0.00190 0.00260 -0.00216
Br10 0.00039 -0.00105 0.00153
Br11 0.00148 0.00103 0.00152
Br12 0.00061 0.00089 0.00091
Br13 -0.00135 -0.00136 -0.00107
Br14 0.00021 0.00007 -0.00096
Br15 -0.00115 0.00240 -0.00230
Br16 0.00182 -0.00217 0.00496
Br17 0.00186 0.00124 0.00079
Br18 -0.00257 -0.00023 -0.00420
Br19 -0.00179 -0.00020 0.00410
Br20 0.00046 -0.00196 0.00257
Br21 0.00005 0.00227 0.00073
Br22 0.00031 -0.00016 -0.00121
Br23 0.00110 -0.00097 -0.00125
Br24 0.00034 0.00054 -0.00004
Br25 -0.00001 -0.00003 -0.00143
Br26 -0.00080 -0.00131 -0.00020
Br27 0.00008 0.00078 0.00016
Br28 -0.01028 -0.00858 0.00674
Br29 0.00174 -0.00145 0.00316
Br30 0.00070 0.00110 0.00042

Ga1 moved by 0.00155 0.00655 -0.01341
Li1 0.00184 -0.00472 -0.00228
Li2 -0.00301 0.00231 0.00139
Li3 0.00030 0.00056 -0.00078
Li4 0.00161 0.00004 0.00135
Li5 0.00132 0.00050 -0.00008
Li6 0.00160 0.00010 0.00003
Li7 0.00018 -0.00016 0.00021
Na1 0.00040 0.00115 0.00120
Na2 0.00018 0.00027 0.00047
Na3 -0.00056 0.00075 0.00001
Na4 -0.00136 0.00088 -0.00062
Na5 -0.00355 -0.00304 0.00308
Na6 0.00003 0.00020 -0.00062
Na7 -0.00128 0.00238 0.00131
Na8 0.00062 0.00046 -0.00009
Cu1 0.00536 0.00286 -0.00133
Cu2 0.00011 0.00025 -0.00124
Cu3 0.00165 -0.00126 0.00024
Cu4 -0.02171 -0.00716 -0.02400
Cu5 0.00019 0.00045 0.00066
Cu6 -0.00100 -0.00019 -0.00153
Cu7 -0.00066 0.00020 -0.00022
Cu8 -0.00042 0.00085 -0.00069
Ga1 0.01763 -0.01031 0.06739
Ga2 0.00182 0.00270 -0.00115
Ga3 -0.00325 0.00229 0.00126
Ga4 0.00046 0.00148 0.00272
Ga5 -0.00004 -0.00171 0.00024
Ga6 -0.00066 0.00018 -0.00335
Ga7 0.00161 -0.00143 0.00132
Br1 0.00080 0.00163 -0.00108
Br2 -0.00902 0.00560 -0.02405
Br3 -0.00246 -0.00252 0.00024
Br4 0.00117 -0.00016 0.00115
Br5 0.00176 -0.00298 0.00182
Br6 0.00148 -0.00074 0.00065
Br7 0.00146 -0.00023 -0.00037
Br8 0.00011 -0.00105 -0.00004
Br9 0.00133 0.00055 -0.00025
Br10 -0.00074 -0.00105 -0.00020
Br11 0.00250 0.00263 -0.00179
Br12 0.00088 0.00031 0.00029
Br13 -0.00145 -0.00102 -0.00017
Br14 0.00108 0.00051 0.00101
Br15 -0.00122 0.00061 0.00037
Br16 -0.00075 0.00150 -0.00584
Br17 -0.00184 0.00007 -0.00064
Br18 -0.00141 -0.00124 -0.00168
Br19 0.00122 -0.00070 -0.00394
Br20 0.00034 -0.00067 -0.00199
Br21 0.00000 -0.00033 -0.00035
Br22 0.00048 -0.00017 -0.00049
Br23 -0.00263 0.00101 -0.00008
Br24 0.00023 -0.00005 0.00038
Br25 0.00016 -0.00052 -0.00006
Br26 -0.00116 -0.00008 -0.00001
Br27 0.00015 0.00014 0.00106
Br28 0.00985 0.00826 -0.00573
Br29 0.00089 0.00063 -0.00256
Br30 -0.00221 -0.00059 -0.00059

Ga2 moved by 0.01500 0.00002 0.00002
Li1 0.00012 -0.00026 -0.00024
Li2 -0.00082 -0.00012 0.00102
Li3 0.00149 -0.00036 0.00331
Li4 0.00056 0.00043 0.00035
Li5 0.00223 -0.00201 -0.00072
Li6 0.00142 0.00092 0.00069
Li7 0.00034 -0.00036 0.00049
Na1 -0.00272 0.00176 0.00102
Na2 -0.00085 0.00066 -0.00094
Na3 0.00255 0.00182 -0.00110
Na4 0.00359 -0.00245 -0.00189
Na5 -0.00148 0.00028 -0.00134
Na6 0.00007 0.00047 0.00002
Na7 0.00340 -0.00049 -0.00154
Na8 0.00018 -0.00007 -0.00009
Cu1 0.00049 0.00021 0.00045
Cu2 0.00035 -0.00053 -0.00077
Cu3 0.00127 -0.00075 0.00063
Cu4 0.00111 -0.00051 0.00102
Cu5 0.00007 -0.00016 0.00182
Cu6 -0.00133 0.00129 -0.00068
Cu7 -0.00160 0.00067 0.00048
Cu8 -0.00169 0.00046 -0.00025
Ga1 0.00364 0.00154 -0.00291
Ga2 -0.02148 -0.00320 -0.00037
Ga3 -0.00352 0.00302 0.00239
Ga4 0.00134 0.00015 0.00455
Ga5 -0.00134 0.00050 -0.00098
Ga6 0.00082 -0.00012 0.00028
Ga7 -0.00014 0.00153 0.00022
Br1 -0.00014 0.00014 0.00007
Br2 -0.00111 -0.00037 0.00084
Br3 -0.00236 -0.00222 -0.00195
Br4 0.00133 -0.00030 0.00086
Br5 0.00216 -0.00379 0.00077
Br6 0.00040 0.00040 -0.00079
Br7 0.00189 0.00056 0.00047
Br8 0.00050 -0.00161 0.00030
Br9 -0.00064 0.00189 -0.00113
Br10 0.00132 -0.00038 0.00010
Br11 0.00216 0.00181 -0.00004
Br12 -0.00081 0.00025 0.00000
Br13 -0.00130 -0.00148 -0.00085
Br14 0.00105 0.00044 -0.00058
Br15 -0.00109 0.00138 -0.00137
Br16 0.00027 -0.00026 -0.00043
Br17 0.00003 0.00080 0.00007
Br18 0.00017 -0.00198 -0.00223
Br19 -0.00194 0.00106 -0.00015
Br20 0.00040 -0.00054 0.00053
Br21 0.00438 -0.00180 -0.00181
Br22 0.00016 -0.00019 -0.00142
Br23 -0.00111 0.00042 -0.00069
Br24 0.00007 0.00054 0.00081
Br25 0.00039 -0.00052 -0.00026
Br26 -0.00080 -0.00147 0.00030
Br27 0.00033 0.00086 0.00186
Br28 -0.00140 -0.00148 0.00028
Br29 0.00121 -0.00185 0.00068
Br30 0.00681 0.00559 0.00080

Ga2 moved by -0.01500 -0.00002 -0.00002
Li1 -0.00067 -0.00017 -0.00088
Li2 -0.00103 -0.00068 0.00037
Li3 -0.00109 0.00065 -0.00481
Li4 -0.00040 0.00239 -0.00036
Li5 -0.00095 0.00086 -0.00005
Li6 0.00104 0.00132 -0.00093
Li7 -0.00025 -0.00016 0.00026
Na1 0.00333 -0.00130 -0.00040
Na2 0.00134 -0.00072 0.00138
Na3 -0.00312 -0.00141 0.00074
Na4 -0.00381 0.00197 0.00145
Na5 0.00042 0.00009 0.00069
Na6 0.00029 0.00074 -0.00008
Na7 -0.00364 0.00003 0.00101
Na8 0.00027 0.00015 0.00059
Cu1 0.00018 0.00049 0.00086
Cu2 0.00007 0.00018 -0.00021
Cu3 0.00128 -0.00089 0.00055
Cu4 -0.00062 -0.00009 0.00027
Cu5 -0.00002 0.00037 0.00127
Cu6 -0.00162 -0.00071 -0.00059
Cu7 0.00044 -0.00061 0.00054
Cu8 0.00051 0.00096 -0.00027
Ga1 -0.00419 -0.00204 -0.00102
Ga2 0.02065 0.00169 -0.00098
Ga3 -0.00385 0.00299 0.00163
Ga4 0.00040 -0.00051 0.00245
Ga5 0.00102 0.00117 -0.00067
Ga6 0.00030 0.00019 -0.00141
Ga7 0.00018 -0.00029 0.00089
Br1 0.00047 0.00044 -0.00102
Br2 -0.00024 -0.00001 0.00044
Br3 -0.00266 -0.00130 0.00125
Br4 0.00102 0.00003 0.00075
Br5 0.00215 -0.00382 0.00064
Br6 0.00079 0.00082 -0.00048
Br7 0.00037 -0.00100 0.00041
Br8 0.00082 -0.00206 0.00050
Br9 0.00386 0.00126 -0.00126
Br10 -0.00164 -0.00169 0.00121
Br11 0.00183 0.00184 -0.00025
Br12 0.00228 0.00094 0.00119
Br13 -0.00150 -0.00090 -0.00040
Br14 0.00024 0.00015 0.00062
Br15 -0.00128 0.00163 -0.00057
Br16 0.00082 -0.00046 -0.00029
Br17 0.00000 0.00050 0.00006
Br18 -0.00415 0.00053 -0.00366
Br19 0.00137 -0.00195 0.00029
Br20 0.00043 -0.00206 0.00003
Br21 -0.00445 0.00393 0.00232
Br22 0.00063 -0.00013 -0.00030
Br23 -0.00043 -0.00037 -0.00065
Br24 0.00050 -0.00005 -0.00046
Br25 -0.00027 -0.00009 -0.00128
Br26 -0.00116 0.00007 -0.00050
Br27 -0.00009 0.00006 -0.00062
Br28 0.00056 0.00095 0.00067
Br29 0.00141 0.00103 -0.00007
Br30 -0.00774 -0.00468 -0.00087

Ga2 moved by -0.00520 0.01407 0.00009
Li1 -0.00057 -0.00032 -0.00107
Li2 -0.00098 0.00035 0.00068
Li3 -0.00054 -0.00140 -0.00006
Li4 -0.00085 0.00251 -0.00116
Li5 -0.00103 0.00287 0.00003
Li6 0.00118 0.00180 -0.00173
Li7 -0.00022 -0.00054 0.00107
Na1 0.00260 0.00410 0.00097
Na2 0.00152 -0.00149 0.00250
Na3 -0.00045 0.00096 -0.00032
Na4 -0.00193 -0.00172 0.00017
Na5 0.00016 0.00066 -0.00174
Na6 0.00017 0.00174 -0.00067
Na7 -0.00213 -0.00290 0.00003
Na8 0.00027 0.00017 0.00016
Cu1 0.00048 0.00067 0.00064
Cu2 0.00014 -0.00046 0.00014
Cu3 0.00110 -0.00076 0.00081
Cu4 -0.00106 0.00040 0.00192
Cu5 -0.00284 0.00004 0.00037
Cu6 -0.00146 0.00130 -0.00069
Cu7 0.00184 -0.00068 -0.00133
Cu8 -0.00137 0.00049 0.00074
Ga1 0.00183 0.00155 -0.00343
Ga2 0.00500 -0.02450 -0.00198
Ga3 -0.00405 0.00411 0.00227
Ga4 0.00124 -0.00061 0.00496
Ga5 0.00078 0.00453 -0.00068
Ga6 0.00008 -0.00287 -0.00132
Ga7 0.00049 0.00179 0.00073
Br1 0.00039 0.00109 -0.00082
Br2 -0.00088 -0.00056 0.00148
Br3 -0.00306 -0.00171 -0.00199
Br4 0.00131 -0.00031 0.00050
Br5 0.00318 -0.00480 0.00122
Br6 0.00143 0.00122 -0.00014
Br7 0.00101 -0.00149 0.00010
Br8 0.00161 -0.00407 0.00064
Br9 0.00259 0.00206 -0.00081
Br10 0.00000 -0.00015 0.00299
Br11 0.00192 0.00094 0.00013
Br12 0.00195 0.00007 0.00011
Br13 -0.00169 -0.00119 -0.00039
Br14 0.00020 0.00009 0.00186
Br15 -0.00152 0.00228 -0.00107
Br16 0.00077 -0.00041 -0.00076
Br17 -0.00024 -0.00053 -0.00039
Br18 -0.00264 0.00916 -0.00694
Br19 -0.00003 0.00035 0.00020
Br20 0.00022 -0.00303 0.00026
Br21 -0.00348 0.00887 0.00387
Br22 0.00074 -0.00008 -0.00095
Br23 -0.00047 -0.00043 -0.00040
Br24 0.00046 -0.00011 -0.00097
Br25 -0.00011 -0.00058 -0.00141
Br26 -0.00141 -0.00171 -0.00016
Br27 0.00012 0.00134 0.00014
Br28 -0.00290 -0.00151 0.00082
Br29 0.00119 -0.00100 0.00051
Br30 0.00032 0.00466 0.00038

Ga2 moved by 0.00520 -0.01407 -0.00009
Li1 0.00001 -0.00011 -0.00007
Li2 -0.00087 -0.00116 0.00071
Li3 0.00092 0.00170 -0.00152
Li4 0.00102 0.00032 0.00117
Li5 0.00230 -0.00399 -0.00079
Li6 0.00128 0.00045 0.00148
Li7 0.00031 0.00002 -0.00033
Na1 -0.00191 -0.00362 -0.00033
Na2 -0.00101 0.00141 -0.00205
Na3 -0.00018 -0.00060 -0.00002
Na4 0.00165 0.00130 -0.00057
Na5 -0.00123 -0.00028 0.00107
Na6 0.00019 -0.00052 0.00060
Na7 0.00190 0.00240 -0.00060
Na8 0.00018 -0.00009 0.00035
Cu1 0.00020 0.00003 0.00068
Cu2 0.00028 0.00012 -0.00111
Cu3 0.00145 -0.00088 0.00037
Cu4 0.00158 -0.00100 -0.00064
Cu5 0.00283 0.00015 0.00271
Cu6 -0.00150 -0.00072 -0.00058
Cu7 -0.00296 0.00073 0.00232
Cu8 0.00020 0.00094 -0.00127
Ga1 -0.00234 -0.00201 -0.00049
Ga2 -0.00511 0.02247 0.00083
Ga3 -0.00333 0.00190 0.00173
Ga4 0.00048 0.00026 0.00201
Ga5 -0.00114 -0.00290 -0.00096
Ga6 0.00101 0.00294 0.00019
Ga7 -0.00044 -0.00057 0.00038
Br1 -0.00004 -0.00049 -0.00013
Br2 -0.00048 0.00017 -0.00020
Br3 -0.00196 -0.00180 0.00132
Br4 0.00105 0.00004 0.00112
Br5 0.00113 -0.00281 0.00020
Br6 -0.00023 0.00000 -0.00112
Br7 0.00122 0.00106 0.00078
Br8 -0.00029 0.00040 0.00016
Br9 0.00065 0.00111 -0.00160
Br10 -0.00033 -0.00196 -0.00163
Br11 0.00208 0.00271 -0.00042
Br12 -0.00045 0.00113 0.00108
Br13 -0.00111 -0.00119 -0.00085
Br14 0.00109 0.00049 -0.00179
Br15 -0.00085 0.00073 -0.00085
Br16 0.00031 -0.00031 0.00004
Br17 0.00025 0.00183 0.00052
Br18 -0.00141 -0.01018 0.00069
Br19 -0.00053 -0.00127 -0.00004
Br20 0.00061 0.00044 0.00030
Br21 0.00319 -0.00640 -0.00312
Br22 0.00006 -0.00024 -0.00076
Br23 -0.00107 0.00048 -0.00093
Br24 0.00012 0.00060 0.00131
Br25 0.00026 0.00001 -0.00007
Br26 -0.00056 0.00033 -0.00005
Br27 0.00010 -0.00043 0.00109
Br28 0.00214 0.00102 0.00010
Br29 0.00143 0.00021 0.00009
Br30 -0.00178 -0.00413 -0.00054

Ga2 moved by -0.00155 -0.00655 0.01341
Li1 -0.00024 -0.00036 0.00018
Li2 -0.00099 -0.00056 0.00096
Li3 0.00235 0.00236 -0.00163
Li4 0.00151 -0.00048 -0.00018
Li5 -0.00030 0.00043 -0.00008
Li6 0.00135 0.00013 0.00338
Li7 -0.00008 0.00029 0.00068
Na1 0.00078 -0.00072 -0.00176
Na2 -0.00047 0.00166 0.00211
Na3 -0.00055 -0.00024 -0.00047
Na4 -0.00058 0.00089 -0.00104
Na5 -0.00200 -0.00168 0.00155
Na6 0.00016 -0.00073 0.00133
Na7 -0.00191 0.00049 -0.00050
Na8 -0.00005 -0.00014 0.00113
Cu1 0.00051 -0.00008 0.00100
Cu2 -0.00031 0.00058 0.00000
Cu3 0.00143 -0.00042 0.00084
Cu4 0.00071 -0.00079 -0.00048
Cu5 0.00394 0.00032 0.00263
Cu6 -0.00125 0.00110 -0.00144
Cu7 -0.00284 -0.00009 0.00292
Cu8 -0.00077 0.00136 -0.00031
Ga1 -0.00281 -0.00254 -0.00097
Ga2 0.00338 0.00966 -0.01576
Ga3 -0.00333 0.00227 0.00257
Ga4 0.00120 0.00063 0.00427
Ga5 -0.00067 -0.00057 -0.00166
Ga6 0.00217 0.00183 0.00184
Ga7 0.00005 -0.00026 0.00000
Br1 0.00086 0.00022 -0.00147
Br2 -0.00055 0.00020 0.00017
Br3 -0.00303 -0.00244 -0.00105
Br4 0.00129 -0.00046 0.00061
Br5 0.00092 -0.00260 -0.00029
Br6 -0.00087 -0.00007 -0.00147
Br7 0.00106 0.00044 0.00153
Br8 0.00065 -0.00145 0.00091
Br9 0.00084 0.00120 -0.00039
Br10 -0.00082 -0.00071 -0.00014
Br11 0.00221 0.00266 0.00028
Br12 0.00142 0.00052 0.00059
Br13 -0.00141 -0.00165 -0.00179
Br14 0.00121 0.00101 -0.00248
Br15 -0.00095 0.00061 -0.00200
Br16 0.00080 -0.00050 -0.00010
Br17 0.00056 0.00207 0.00077
Br18 -0.00255 -0.00901 0.00059
Br19 -0.00069 -0.00073 0.00041
Br20 0.00038 -0.00133 0.00006
Br21 -0.00021 -0.00054 0.00219
Br22 -0.00007 -0.00039 -0.00191
Br23 -0.00154 0.00105 -0.00156
Br24 0.00043 -0.00016 -0.00062
Br25 0.00125 0.00034 0.00235
Br26 -0.00059 0.00013 -0.00006
Br27 0.00055 -0.00034 -0.00023
Br28 0.00119 0.00112 0.00100
Br29 0.00139 -0.00011 0.00098
Br30 -0.00368 -0.00320 0.00198

Ga2 moved by 0.00155 0.00655 -0.01341
Li1 -0.00031 -0.00007 -0.00132
Li2 -0.00086 -0.00025 0.00043
Li3 -0.00193 -0.00202 0.00004
Li4 -0.00132 0.00328 0.00014
Li5 0.00159 -0.00159 -0.00068
Li6 0.00112 0.00210 -0.00357
Li7 0.00018 -0.00081 0.00006
Na1 -0.00012 0.00114 0.00241
Na2 0.00095 -0.00168 -0.00167
Na3 -0.00007 0.00060 0.00013
Na4 0.00027 -0.00133 0.00065
Na5 0.00089 0.00202 -0.00220
Na6 0.00020 0.00195 -0.00141
Na7 0.00170 -0.00095 -0.00006
Na8 0.00050 0.00021 -0.00062
Cu1 0.00017 0.00077 0.00031
Cu2 0.00073 -0.00093 -0.00098
Cu3 0.00113 -0.00122 0.00034
Cu4 -0.00023 0.00020 0.00177
Cu5 -0.00398 -0.00014 0.00044
Cu6 -0.00171 -0.00052 0.00018
Cu7 0.00173 0.00015 -0.00193
Cu8 -0.00041 0.00006 -0.00021
Ga1 0.00227 0.00205 -0.00295
Ga2 -0.00364 -0.01122 0.01498
Ga3 -0.00404 0.00375 0.00145
Ga4 0.00052 -0.00099 0.00270
Ga5 0.00036 0.00225 0.00000
Ga6 -0.00108 -0.00179 -0.00299
Ga7 0.00000 0.00149 0.00112
Br1 -0.00051 0.00036 0.00053
Br2 -0.00080 -0.00058 0.00111
Br3 -0.00198 -0.00108 0.00038
Br4 0.00107 0.00019 0.00100
Br5 0.00340 -0.00502 0.00171
Br6 0.00208 0.00131 0.00021
Br7 0.00117 -0.00088 -0.00065
Br8 0.00068 -0.00223 -0.00011
Br9 0.00240 0.00197 -0.00204
Br10 0.00051 -0.00141 0.00160
Br11 0.00178 0.00101 -0.00056
Br12 0.00007 0.00068 0.00061
Br13 -0.00138 -0.00075 0.00053
Br14 0.00008 -0.00042 0.00253
Br15 -0.00143 0.00241 0.00007
Br16 0.00028 -0.00022 -0.00063
Br17 -0.00055 -0.00079 -0.00064
Br18 -0.00153 0.00819 -0.00691
Br19 0.00012 -0.00019 -0.00024
Br20 0.00046 -0.00125 0.00051
Br21 0.00024 0.00247 -0.00181
Br22 0.00086 0.00006 0.00018
Br23 -0.00002 -0.00098 0.00022
Br24 0.00014 0.00064 0.00097
Br25 -0.00114 -0.00096 -0.00391
Br26 -0.00137 -0.00152 -0.00015
Br27 -0.00032 0.00127 0.00145
Br28 -0.00197 -0.00162 -0.00006
Br29 0.00122 -0.00068 -0.00039
Br30 0.00223 0.00374 -0.00212

Ga3 moved by 0.01500 0.00002 0.00002
Li1 -0.00168 0.00087 -0.00260
Li2 -0.00096 -0.00022 0.00017
Li3 0.00074 0.00010 -0.00012
Li4 -0.00003 0.00146 0.00005
Li5 0.00044 -0.00036 -0.00052
Li6 0.00215 0.00193 0.00120
Li7 -0.00183 -0.00054 -0.00338
Na1 0.00079 0.00028 0.00038
Na2 0.00108 -0.00034 0.00026
Na3 -0.00127 0.00080 -0.00085
Na4 -0.00022 -0.00027 0.00027
Na5 -0.00016 -0.00020 -0.00060
Na6 0.00420 -0.00083 -0.00068
Na7 -0.00027 -0.00036 -0.00033
Na8 -0.00012 0.00067 -0.00026
Cu1 0.00030 0.00044 0.00056
Cu2 0.00420 0.00426 -0.00138
Cu3 0.00149 -0.00125 0.00101
Cu4 0.00030 -0.00023 0.00110
Cu5 0.00160 -0.00213 0.00443
Cu6 0.00596 -0.01286 -0.01206
Cu7 0.00091 0.00220 0.00121
Cu8 -0.00298 0.00422 0.00121
Ga1 -0.00001 -0.00013 -0.00236
Ga2 -0.00003 -0.00082 -0.00029
Ga3 -0.04688 0.01121 0.02169
Ga4 0.00106 -0.00358 0.00516
Ga5 -0.00489 0.00377 -0.00088
Ga6 0.00092 -0.00153 -0.00089
Ga7 0.00946 -0.00008 -0.00559
Br1 0.00007 0.00052 0.00087
Br2 -0.00069 -0.00002 0.00112
Br3 -0.00277 -0.00153 -0.00113
Br4 0.01955 0.00299 -0.00311
Br5 0.00611 -0.00654 -0.00203
Br6 0.00010 0.00193 -0.00052
Br7 0.00298 0.00080 -0.00050
Br8 0.00278 -0.00458 -0.00072
Br9 0.00201 0.00202 -0.00214
Br10 -0.00031 -0.00112 0.00050
Br11 0.00248 0.00114 0.00257
Br12 0.00138 0.00086 0.00053
Br13 -0.00280 -0.00072 -0.00098
Br14 -0.00006 0.00001 -0.00012
Br15 -0.00017 0.00254 -0.00035
Br16 -0.00160 -0.00022 -0.00064
Br17 -0.00101 0.00093 -0.00001
Br18 -0.00293 -0.00056 -0.00341
Br19 -0.00001 -0.00085 -0.00039
Br20 0.00026 -0.00153 0.00043
Br21 -0.00026 0.00110 0.00040
Br22 0.00435 0.00074 0.00105
Br23 -0.00034 -0.00024 -0.00062
Br24 -0.00048 -0.00092 0.00242
Br25 0.00123 0.00112 -0.00149
Br26 -0.00309 -0.00171 0.00049
Br27 -0.00004 -0.00208 0.00015
Br28 -0.00065 0.00017 0.00077
Br29 0.00096 -0.00036 0.00101
Br30 -0.00092 -0.00014 -0.00004

Ga3 moved by -0.01500 -0.00002 -0.00002
Li1 0.00111 -0.00128 0.00149
Li2 -0.00089 -0.00058 0.00122
Li3 -0.00033 0.00019 -0.00138
Li4 0.00020 0.00137 -0.00006
Li5 0.00084 -0.00077 -0.00025
Li6 0.00033 0.00031 -0.00146
Li7 0.00189 0.00001 0.00409
Na1 -0.00015 0.00016 0.00025
Na2 -0.00058 0.00027 0.00017
Na3 0.00069 -0.00042 0.00050
Na4 -0.00005 -0.00018 -0.00066
Na5 -0.00091 0.00057 -0.00006
Na6 -0.00382 0.00202 0.00059
Na7 0.00005 -0.00013 -0.00022
Na8 0.00057 -0.00059 0.00077
Cu1 0.00037 0.00026 0.00075
Cu2 -0.00377 -0.00459 0.00040
Cu3 0.00109 -0.00041 0.00015
Cu4 0.00020 -0.00037 0.00019
Cu5 -0.00160 0.00235 -0.00137
Cu6 -0.00889 0.01375 0.01113
Cu7 -0.00208 -0.00215 -0.00021
Cu8 0.00177 -0.00274 -0.00171
Ga1 -0.00052 -0.00034 -0.00155
Ga2 -0.00037 -0.00018 -0.00082
Ga3 0.03821 -0.00581 -0.01771
Ga4 0.00069 0.00322 0.00179
Ga5 0.00455 -0.00215 -0.00084
Ga6 0.00017 0.00162 -0.00024
Ga7 -0.00955 0.00135 0.00686
Br1 0.00028 0.00007 -0.00180
Br2 -0.00066 -0.00037 0.00016
Br3 -0.00226 -0.00197 0.00047
Br4 -0.01607 -0.00265 0.00452
Br5 -0.00158 -0.00139 0.00336
Br6 0.00109 -0.00072 -0.00074
Br7 -0.00076 -0.00123 0.00136
Br8 -0.00144 0.00092 0.00154
Br9 0.00122 0.00115 -0.00027
Br10 -0.00003 -0.00097 0.00083
Br11 0.00150 0.00251 -0.00284
Br12 0.00011 0.00034 0.00066
Br13 0.00000 -0.00167 -0.00026
Br14 0.00135 0.00058 0.00018
Br15 -0.00220 0.00045 -0.00157
Br16 0.00270 -0.00050 -0.00008
Br17 0.00100 0.00035 0.00013
Br18 -0.00104 -0.00093 -0.00245
Br19 -0.00054 -0.00009 0.00053
Br20 0.00058 -0.00106 0.00013
Br21 0.00030 0.00083 -0.00003
Br22 -0.00354 -0.00105 -0.00280
Br23 -0.00121 0.00028 -0.00071
Br24 0.00105 0.00140 -0.00207
Br25 -0.00108 -0.00169 0.00000
Br26 0.00114 0.00032 -0.00073
Br27 0.00028 0.00300 0.00108
Br28 -0.00011 -0.00065 0.00017
Br29 0.00165 -0.00045 -0.00041
Br30 -0.00059 0.00064 -0.00014

Ga3 moved by -0.00520 0.01407 0.00009
Li1 0.00103 -0.00173 0.00354
Li2 -0.00098 -0.00049 0.00071
Li3 -0.00013 0.00045 -0.00150
Li4 0.00024 0.00131 0.00071
Li5 0.00064 -0.00057 -0.00107
Li6 0.00137 0.00008 0.00020
Li7 0.00074 -0.00026 -0.00099
Na1 0.00010 0.00004 -0.00003
Na2 -0.00007 -0.00020 -0.00014
Na3 0.00031 0.00012 -0.00129
Na4 0.00028 0.00045 -0.00015
Na5 -0.00076 0.00029 0.00014
Na6 -0.00331 -0.00187 0.00018
Na7 -0.00007 -0.00005 -0.00055
Na8 0.00042 0.00059 0.00042
Cu1 0.00022 0.00073 0.00089
Cu2 0.00056 0.00093 -0.00062
Cu3 0.00207 -0.00109 -0.00028
Cu4 0.00044 -0.00075 0.00082
Cu5 -0.00227 0.00440 -0.00317
Cu6 -0.01185 0.01745 0.01564
Cu7 -0.00074 0.00069 0.00073
Cu8 0.00004 0.00154 -0.00032
Ga1 -0.00013 -0.00044 -0.00112
Ga2 -0.00024 0.00073 -0.00087
Ga3 0.01922 -0.03477 -0.02239
Ga4 -0.00054 0.00329 0.00096
Ga5 0.00290 -0.00285 0.00120
Ga6 0.00003 0.00414 0.00058
Ga7 -0.00521 -0.00400 0.00326
Br1 0.00043 0.00144 -0.00127
Br2 -0.00073 -0.00037 -0.00037
Br3 -0.00244 -0.00180 0.00075
Br4 0.00106 0.00211 0.00062
Br5 -0.00256 0.00703 0.00649
Br6 0.00053 -0.00119 -0.00107
Br7 -0.00037 -0.00091 0.00009
Br8 -0.00127 0.00194 0.00160
Br9 0.00112 0.00031 0.00026
Br10 0.00005 -0.00082 0.00078
Br11 0.00168 0.00236 -0.00187
Br12 0.00060 0.00059 0.00090
Br13 -0.00105 -0.00041 -0.00025
Br14 0.00121 0.00013 -0.00029
Br15 -0.00078 -0.00071 -0.00168
Br16 0.00050 -0.00068 -0.00092
Br17 0.00002 0.00123 0.00004
Br18 -0.00103 -0.00197 -0.00195
Br19 -0.00060 -0.00018 0.00055
Br20 0.00042 -0.00135 0.00020
Br21 0.00025 0.00089 0.00029
Br22 -0.00023 0.00243 -0.00032
Br23 -0.00127 -0.00038 -0.00153
Br24 0.00024 -0.00005 0.00055
Br25 0.00024 -0.00003 0.00068
Br26 -0.00026 0.00310 0.00059
Br27 0.00015 0.00002 0.00065
Br28 -0.00035 -0.00049 0.00032
Br29 0.00139 -0.00027 0.00037
Br30 -0.00086 0.00008 0.00030

Ga3 moved by 0.00520 -0.01407 -0.00009
Li1 -0.00160 0.00133 -0.00472
Li2 -0.00087 -0.00031 0.00067
Li3 0.00053 -0.00016 -0.00001
Li4 -0.00008 0.00152 -0.00073
Li5 0.00063 -0.00057 0.00031
Li6 0.00111 0.00218 -0.00044
Li7 -0.00067 -0.00028 0.00176
Na1 0.00055 0.00041 0.00065
Na2 0.00056 0.00014 0.00058
Na3 -0.00092 0.00026 0.00095
Na4 -0.00056 -0.00090 -0.00026
Na5 -0.00031 0.00008 -0.00081
Na6 0.00371 0.00312 -0.00026
Na7 -0.00015 -0.00043 0.00000
Na8 0.00003 -0.00052 0.00009
Cu1 0.00046 -0.00003 0.00042
Cu2 -0.00017 -0.00132 -0.00034
Cu3 0.00048 -0.00056 0.00143
Cu4 0.00005 0.00015 0.00046
Cu5 0.00232 -0.00426 0.00630
Cu6 0.00822 -0.01605 -0.01577
Cu7 -0.00039 -0.00063 0.00028
Cu8 -0.00119 -0.00013 -0.00021
Ga1 -0.00041 -0.00004 -0.00281
Ga2 -0.00016 -0.00173 -0.00024
Ga3 -0.02668 0.04121 0.02558
Ga4 0.00226 -0.00364 0.00597
Ga5 -0.00322 0.00449 -0.00290
Ga6 0.00108 -0.00409 -0.00172
Ga7 0.00526 0.00522 -0.00212
Br1 -0.00009 -0.00088 0.00034
Br2 -0.00062 -0.00002 0.00166
Br3 -0.00258 -0.00171 -0.00141
Br4 0.00131 -0.00236 0.00099
Br5 0.00758 -0.01581 -0.00547
Br6 0.00068 0.00241 -0.00019
Br7 0.00257 0.00047 0.00079
Br8 0.00260 -0.00562 -0.00079
Br9 0.00211 0.00287 -0.00268
Br10 -0.00039 -0.00128 0.00055
Br11 0.00231 0.00129 0.00157
Br12 0.00089 0.00061 0.00029
Br13 -0.00175 -0.00196 -0.00100
Br14 0.00007 0.00046 0.00035
Br15 -0.00160 0.00372 -0.00024
Br16 0.00060 -0.00003 0.00021
Br17 -0.00001 0.00005 0.00009
Br18 -0.00297 0.00050 -0.00392
Br19 0.00005 -0.00075 -0.00040
Br20 0.00041 -0.00124 0.00036
Br21 -0.00020 0.00103 0.00009
Br22 0.00104 -0.00279 -0.00131
Br23 -0.00025 0.00043 0.00021
Br24 0.00033 0.00055 -0.00022
Br25 -0.00010 -0.00045 -0.00215
Br26 -0.00173 -0.00452 -0.00080
Br27 0.00008 0.00091 0.00059
Br28 -0.00041 0.00001 0.00062
Br29 0.00123 -0.00055 0.00025
Br30 -0.00066 0.00042 -0.00046

Ga3 moved by -0.00155 -0.00655 0.01341
Li1 -0.00278 0.00427 -0.00025
Li2 -0.00093 -0.00111 0.00162
Li3 0.00208 -0.00075 0.00439
Li4 0.00034 0.00213 0.00050
Li5 0.00066 -0.00128 0.00145
Li6 0.00363 0.00321 -0.00110
Li7 -0.00392 -0.00319 0.00319
Na1 0.00025 -0.00014 0.00098
Na2 0.00031 -0.00027 0.00047
Na3 -0.00075 -0.00137 0.00155
Na4 -0.00010 -0.00034 0.00004
Na5 -0.00058 0.00104 -0.00014
Na6 0.00001 0.00223 -0.00081
Na7 -0.00053 -0.00032 0.00060
Na8 0.00055 -0.00025 0.00044
Cu1 0.00016 0.00063 0.00109
Cu2 -0.00134 -0.00222 -0.00053
Cu3 -0.00063 -0.00049 0.00011
Cu4 0.00043 -0.00006 0.00033
Cu5 -0.00012 -0.00022 0.00067
Cu6 -0.00720 0.01102 0.00963
Cu7 -0.00166 -0.00162 -0.00032
Cu8 0.00073 -0.00090 -0.00115
Ga1 -0.00130 0.00103 -0.00103
Ga2 0.00011 -0.00061 0.00030
Ga3 0.01463 0.00221 -0.04281
Ga4 0.00381 -0.00467 0.00231
Ga5 0.00202 0.00466 0.00522
Ga6 0.00019 -0.00100 -0.00185
Ga7 -0.00596 0.00111 0.00180
Br1 0.00192 -0.00076 -0.00113
Br2 -0.00056 -0.00049 0.00027
Br3 -0.00319 -0.00018 -0.00019
Br4 -0.00707 -0.00246 0.00484
Br5 0.00247 -0.00678 0.00475
Br6 0.00065 0.00182 -0.00041
Br7 -0.00026 -0.00133 0.00054
Br8 0.00066 -0.00219 -0.00172
Br9 0.00173 0.00211 -0.00130
Br10 -0.00139 -0.00182 -0.00046
Br11 0.00186 0.00171 -0.00174
Br12 0.00128 0.00208 -0.00118
Br13 -0.00166 -0.00131 0.00073
Br14 0.00073 0.00022 0.00075
Br15 -0.00213 0.00254 -0.00040
Br16 0.00137 -0.00041 0.00045
Br17 0.00165 0.00046 -0.00005
Br18 -0.00163 -0.00012 -0.00287
Br19 0.00059 -0.00226 -0.00231
Br20 0.00011 -0.00153 -0.00047
Br21 -0.00005 0.00130 -0.00046
Br22 0.00037 -0.00077 0.01837
Br23 -0.00104 -0.00148 -0.00075
Br24 0.00060 0.00081 0.00005
Br25 -0.00016 -0.00293 -0.00031
Br26 0.00037 -0.00048 0.00054
Br27 0.00003 0.00161 0.00094
Br28 -0.00004 -0.00081 -0.00015
Br29 0.00193 0.00029 -0.00219
Br30 -0.00089 0.00065 -0.00083

Ga3 moved by 0.00155 0.00655 -0.01341
Li1 0.00226 -0.00475 -0.00088
Li2 -0.00092 0.00031 -0.00022
Li3 -0.00169 0.00106 -0.00597
Li4 -0.00018 0.00070 -0.00052
Li5 0.00062 0.00014 -0.00218
Li6 -0.00118 -0.00098 0.00087
Li7 0.00407 0.00270 -0.00247
Na1 0.00040 0.00059 -0.00035
Na2 0.00018 0.00021 -0.00003
Na3 0.00014 0.00173 -0.00189
Na4 -0.00018 -0.00011 -0.00046
Na5 -0.00050 -0.00067 -0.00053
Na6 0.00032 -0.00102 0.00074
Na7 0.00031 -0.00017 -0.00116
Na8 -0.00010 0.00032 0.00008
Cu1 0.00052 0.00006 0.00022
Cu2 0.00173 0.00184 -0.00042
Cu3 0.00320 -0.00117 0.00106
Cu4 0.00006 -0.00053 0.00095
Cu5 0.00012 0.00044 0.00237
Cu6 0.00420 -0.01030 -0.01097
Cu7 0.00051 0.00167 0.00132
Cu8 -0.00190 0.00232 0.00062
Ga1 0.00078 -0.00151 -0.00290
Ga2 -0.00051 -0.00039 -0.00143
Ga3 -0.02201 0.00346 0.04849
Ga4 -0.00212 0.00436 0.00468
Ga5 -0.00236 -0.00288 -0.00678
Ga6 0.00091 0.00108 0.00073
Ga7 0.00598 0.00017 -0.00068
Br1 -0.00160 0.00135 0.00019
Br2 -0.00079 0.00010 0.00100
Br3 -0.00183 -0.00334 -0.00050
Br4 0.00966 0.00233 -0.00324
Br5 0.00186 -0.00084 -0.00334
Br6 0.00054 -0.00061 -0.00086
Br7 0.00248 0.00090 0.00034
Br8 0.00067 -0.00154 0.00249
Br9 0.00150 0.00105 -0.00110
Br10 0.00106 -0.00026 0.00179
Br11 0.00213 0.00194 0.00146
Br12 0.00020 -0.00088 0.00237
Br13 -0.00112 -0.00108 -0.00199
Br14 0.00057 0.00036 -0.00069
Br15 -0.00023 0.00045 -0.00155
Br16 -0.00027 -0.00030 -0.00117
Br17 -0.00164 0.00082 0.00018
Br18 -0.00234 -0.00137 -0.00299
Br19 -0.00116 0.00135 0.00248
Br20 0.00072 -0.00107 0.00103
Br21 0.00009 0.00063 0.00084
Br22 0.00020 0.00046 -0.02167
Br23 -0.00050 0.00155 -0.00059
Br24 -0.00003 -0.00031 0.00026
Br25 0.00031 0.00239 -0.00118
Br26 -0.00232 -0.00093 -0.00075
Br27 0.00020 -0.00068 0.00030
Br28 -0.00072 0.00033 0.00108
Br29 0.00070 -0.00110 0.00280
Br30 -0.00062 -0.00016 0.00066

Ga4 moved by 0.01500 0.00002 0.00002
Li1 0.00020 -0.00156 -0.00096
Li2 -0.00307 -0.00094 -0.00387
Li3 -0.00129 0.00189 -0.00136
Li4 0.00034 0.00131 0.00034
Li5 0.00138 -0.00050 -0.00036
Li6 0.00096 0.00123 -0.00012
Li7 0.00278 -0.00168 -0.00061
Na1 0.00094 0.00015 0.00138
Na2 0.00251 0.00156 0.00164
Na3 -0.00068 0.00022 -0.00034
Na4 0.00000 -0.00022 -0.00019
Na5 -0.00064 0.00046 -0.00053
Na6 0.00069 0.00083 0.00004
Na7 0.00009 -0.00037 -0.00041
Na8 0.00380 0.00144 0.00008
Cu1 0.00091 -0.00186 0.00305
Cu2 0.00140 0.00019 -0.00080
Cu3 0.00833 0.00794 -0.01404
Cu4 0.00065 -0.00019 0.00031
Cu5 -0.00017 0.00071 0.00241
Cu6 -0.00220 -0.00056 -0.00035
Cu7 -0.00045 0.00026 0.00084
Cu8 0.00087 0.00043 0.00170
Ga1 -0.00038 -0.00084 -0.00182
Ga2 0.00027 0.00008 0.00017
Ga3 -0.00352 0.00157 0.00464
Ga4 -0.03952 -0.01817 0.01686
Ga5 -0.00003 0.00076 -0.00141
Ga6 -0.01053 0.00382 0.00126
Ga7 -0.00026 0.00204 -0.00066
Br1 -0.00040 0.00040 -0.00029
Br2 0.00029 0.00025 0.00018
Br3 0.00332 -0.00166 0.00227
Br4 0.00054 0.00043 0.00030
Br5 0.00241 -0.00415 0.00048
Br6 0.01203 -0.00416 0.00247
Br7 0.00086 -0.00020 0.00027
Br8 0.00044 -0.00176 0.00033
Br9 0.00201 0.00172 -0.00137
Br10 -0.00028 -0.00148 0.00039
Br11 0.00147 0.00116 0.00129
Br12 0.00079 0.00110 0.00176
Br13 0.00287 0.00376 0.00050
Br14 0.00039 -0.00088 -0.00042
Br15 0.01244 0.00422 -0.00711
Br16 0.00199 -0.00055 -0.00138
Br17 -0.00019 0.00053 0.00020
Br18 -0.00220 -0.00067 -0.00316
Br19 -0.00024 -0.00012 0.00043
Br20 -0.00011 -0.00100 -0.00013
Br21 -0.00022 0.00070 -0.00003
Br22 0.00148 0.00082 -0.00251
Br23 -0.00166 0.00166 -0.00069
Br24 -0.00204 0.00077 0.00010
Br25 0.00137 0.00126 -0.00008
Br26 -0.00078 -0.00118 -0.00028
Br27 -0.00071 0.00026 0.00001
Br28 0.00006 -0.00003 0.00019
Br29 0.00176 -0.00035 0.00058
Br30 -0.00071 -0.00059 -0.00118

Ga4 moved by -0.01500 -0.00002 -0.00002
Li1 -0.00076 0.00114 -0.00017
Li2 0.00119 0.00013 0.00523
Li3 0.00165 -0.00156 -0.00019
Li4 -0.00017 0.00152 -0.00036
Li5 -0.00010 -0.00063 -0.00041
Li6 0.00150 0.00102 -0.00013
Li7 -0.00266 0.00113 0.00134
Na1 -0.00028 0.00029 -0.00072
Na2 -0.00201 -0.00163 -0.00124
Na3 0.00007 0.00017 -0.00002
Na4 -0.00028 -0.00023 -0.00022
Na5 -0.00043 -0.00008 -0.00013
Na6 -0.00033 0.00038 -0.00012
Na7 -0.00031 -0.00011 -0.00014
Na8 -0.00335 -0.00135 0.00043
Cu1 -0.00024 0.00256 -0.00175
Cu2 -0.00098 -0.00053 -0.00017
Cu3 -0.00564 -0.00975 0.01548
Cu4 -0.00016 -0.00040 0.00098
Cu5 0.00018 -0.00050 0.00067
Cu6 -0.00077 0.00112 -0.00091
Cu7 -0.00069 -0.00019 0.00016
Cu8 -0.00203 0.00099 -0.00222
Ga1 -0.00015 0.00037 -0.00210
Ga2 -0.00067 -0.00107 -0.00127
Ga3 -0.00388 0.00444 -0.00062
Ga4 0.04042 0.01693 -0.00980
Ga5 -0.00030 0.00091 -0.00024
Ga6 0.01161 -0.00376 -0.00238
Ga7 0.00031 -0.00078 0.00176
Br1 0.00074 0.00019 -0.00065
Br2 -0.00164 -0.00064 0.00111
Br3 -0.00829 -0.00183 -0.00289
Br4 0.00181 -0.00068 0.00131
Br5 0.00191 -0.00348 0.00093
Br6 -0.01109 0.00579 -0.00373
Br7 0.00136 -0.00023 0.00060
Br8 0.00089 -0.00192 0.00047
Br9 0.00122 0.00145 -0.00104
Br10 -0.00005 -0.00062 0.00093
Br11 0.00251 0.00249 -0.00157
Br12 0.00070 0.00010 -0.00055
Br13 -0.00574 -0.00627 -0.00177
Br14 0.00089 0.00145 0.00048
Br15 -0.01380 -0.00049 0.00485
Br16 -0.00095 -0.00015 0.00070
Br17 0.00021 0.00076 -0.00007
Br18 -0.00179 -0.00082 -0.00272
Br19 -0.00032 -0.00080 -0.00027
Br20 0.00094 -0.00159 0.00070
Br21 0.00025 0.00122 0.00040
Br22 -0.00065 -0.00117 0.00078
Br23 0.00012 -0.00160 -0.00064
Br24 0.00262 -0.00029 0.00025
Br25 -0.00121 -0.00179 -0.00141
Br26 -0.00118 -0.00020 0.00007
Br27 0.00093 0.00065 0.00122
Br28 -0.00082 -0.00045 0.00075
Br29 0.00086 -0.00044 0.00001
Br30 -0.00080 0.00107 0.00099

Ga4 moved by -0.00520 0.01407 0.00009
Li1 -0.00131 0.00301 0.00009
Li2 -0.00103 -0.00090 -0.00082
Li3 0.00077 0.00003 0.00161
Li4 -0.00023 0.00199 -0.00058
Li5 0.00023 -0.00084 -0.00083
Li6 0.00148 0.00355 0.00045
Li7 -0.00216 -0.00221 0.00085
Na1 0.00091 0.00022 0.00104
Na2 0.00137 -0.00080 0.00104
Na3 -0.00055 0.00067 -0.00011
Na4 -0.00032 -0.00063 0.00011
Na5 -0.00019 0.00076 -0.00033
Na6 0.00090 0.00148 -0.00034
Na7 -0.00012 -0.00034 0.00030
Na8 -0.00032 0.00074 -0.00009
Cu1 -0.00077 0.00362 -0.00339
Cu2 -0.00058 -0.00157 0.00037
Cu3 0.01153 0.00731 -0.01716
Cu4 -0.00008 -0.00051 0.00047
Cu5 -0.00018 0.00124 0.00181
Cu6 -0.00194 -0.00025 -0.00074
Cu7 -0.00019 0.00050 0.00050
Cu8 -0.00047 -0.00004 0.00021
Ga1 -0.00068 0.00029 -0.00365
Ga2 -0.00005 -0.00101 -0.00007
Ga3 -0.00691 0.00579 -0.00284
Ga4 -0.00107 -0.05017 0.02608
Ga5 -0.00078 0.00130 -0.00172
Ga6 0.01100 0.00860 0.00688
Ga7 0.00035 0.00383 -0.00294
Br1 0.00090 -0.00003 -0.00093
Br2 -0.00095 -0.00145 0.00273
Br3 -0.00465 0.00360 -0.00510
Br4 0.00207 0.00085 0.00094
Br5 0.00345 -0.00651 0.00114
Br6 -0.01509 0.01605 -0.00469
Br7 0.00157 0.00000 0.00058
Br8 0.00103 -0.00243 0.00069
Br9 0.00200 0.00133 -0.00207
Br10 -0.00027 -0.00176 0.00012
Br11 0.00209 0.00158 0.00105
Br12 0.00114 0.00121 0.00054
Br13 0.00015 -0.00009 0.00014
Br14 0.00016 -0.00076 0.00015
Br15 0.00088 0.00791 -0.00295
Br16 -0.00188 0.00114 0.00087
Br17 -0.00072 0.00053 0.00077
Br18 -0.00319 -0.00157 -0.00443
Br19 -0.00002 -0.00114 -0.00061
Br20 0.00049 -0.00114 0.00125
Br21 -0.00017 0.00110 0.00002
Br22 0.00168 -0.00253 0.00232
Br23 0.00028 -0.00286 -0.00045
Br24 0.00054 0.00158 0.00056
Br25 0.00112 0.00167 -0.00052
Br26 -0.00103 -0.00185 -0.00010
Br27 0.00016 0.00080 0.00012
Br28 -0.00061 -0.00037 0.00074
Br29 0.00150 -0.00054 0.00103
Br30 -0.00080 0.00024 -0.00016

Ga4 moved by 0.00520 -0.01407 -0.00009
Li1 0.00079 -0.00349 -0.00124
Li2 -0.00084 0.00007 0.00226
Li3 -0.00041 0.00032 -0.00321
Li4 0.00039 0.00084 0.00055
Li5 0.00105 -0.00030 0.00007
Li6 0.00096 -0.00133 -0.00069
Li7 0.00228 0.00173 -0.00011
Na1 -0.00024 0.00021 -0.00038
Na2 -0.00084 0.00077 -0.00060
Na3 -0.00006 -0.00028 -0.00024
Na4 0.00003 0.00019 -0.00052
Na5 -0.00088 -0.00039 -0.00034
Na6 -0.00053 -0.00027 0.00027
Na7 -0.00010 -0.00013 -0.00086
Na8 0.00073 -0.00068 0.00059
Cu1 0.00144 -0.00288 0.00465
Cu2 0.00100 0.00122 -0.00135
Cu3 -0.00912 -0.00876 0.01854
Cu4 0.00057 -0.00009 0.00082
Cu5 0.00019 -0.00105 0.00127
Cu6 -0.00102 0.00084 -0.00053
Cu7 -0.00095 -0.00044 0.00050
Cu8 -0.00072 0.00147 -0.00075
Ga1 0.00016 -0.00077 -0.00028
Ga2 -0.00035 0.00002 -0.00105
Ga3 -0.00043 0.00020 0.00698
Ga4 0.00383 0.04795 -0.01945
Ga5 0.00046 0.00037 0.00007
Ga6 -0.00973 -0.00846 -0.00795
Ga7 -0.00030 -0.00259 0.00406
Br1 -0.00059 0.00062 0.00000
Br2 -0.00041 0.00105 -0.00143
Br3 -0.00035 -0.00712 0.00458
Br4 0.00028 -0.00113 0.00067
Br5 0.00086 -0.00110 0.00026
Br6 0.01520 -0.01341 0.00338
Br7 0.00065 -0.00043 0.00030
Br8 0.00029 -0.00124 0.00010
Br9 0.00122 0.00184 -0.00034
Br10 -0.00005 -0.00034 0.00122
Br11 0.00190 0.00208 -0.00136
Br12 0.00036 -0.00003 0.00066
Br13 -0.00295 -0.00232 -0.00141
Br14 0.00112 0.00135 -0.00009
Br15 -0.00314 -0.00480 0.00099
Br16 0.00295 -0.00185 -0.00159
Br17 0.00072 0.00076 -0.00064
Br18 -0.00080 0.00008 -0.00144
Br19 -0.00055 0.00023 0.00079
Br20 0.00034 -0.00145 -0.00068
Br21 0.00020 0.00082 0.00035
Br22 -0.00093 0.00225 -0.00411
Br23 -0.00181 0.00294 -0.00088
Br24 0.00004 -0.00110 -0.00020
Br25 -0.00094 -0.00221 -0.00095
Br26 -0.00092 0.00046 -0.00011
Br27 0.00007 0.00012 0.00111
Br28 -0.00015 -0.00011 0.00019
Br29 0.00112 -0.00025 -0.00044
Br30 -0.00071 0.00024 -0.00003

Ga4 moved by -0.00155 -0.00655 0.01341
Li1 0.00007 -0.00106 -0.00090
Li2 -0.00387 -0.00327 0.00410
Li3 -0.00240 0.00502 -0.00007
Li4 0.00002 0.00126 0.00030
Li5 0.00064 -0.00115 0.00008
Li6 0.00153 0.00002 -0.00112
Li7 -0.00029 0.00147 -0.00039
Na1 0.00112 -0.00117 0.00359
Na2 0.00301 0.00273 -0.00180
Na3 -0.00037 -0.00039 0.00066
Na4 -0.00051 0.00078 0.00031
Na5 -0.00044 0.00007 -0.00035
Na6 -0.00049 -0.00009 0.00001
Na7 -0.00008 0.00057 -0.00029
Na8 -0.00081 -0.00110 0.00043
Cu1 0.00139 -0.00120 0.00086
Cu2 -0.00001 0.00064 -0.00175
Cu3 -0.02438 -0.02814 0.04279
Cu4 -0.00001 -0.00063 0.00153
Cu5 0.00022 -0.00071 0.00122
Cu6 -0.00040 -0.00084 0.00015
Cu7 -0.00101 -0.00030 0.00044
Cu8 -0.00023 0.00132 -0.00170
Ga1 -0.00007 -0.00019 -0.00038
Ga2 0.00054 0.00134 0.00077
Ga3 -0.00069 0.00025 0.00166
Ga4 0.02545 0.05492 -0.09893
Ga5 0.00064 -0.00018 0.00070
Ga6 0.00012 -0.00179 -0.00554
Ga7 -0.00066 -0.00688 0.00860
Br1 0.00010 0.00012 0.00014
Br2 -0.00112 0.00058 -0.00044
Br3 0.00347 -0.00575 0.03724
Br4 0.00056 -0.00083 0.00137
Br5 0.00119 -0.00200 0.00111
Br6 0.00606 -0.00750 0.00476
Br7 0.00078 -0.00051 -0.00016
Br8 0.00012 -0.00051 -0.00016
Br9 0.00141 0.00149 -0.00116
Br10 -0.00053 -0.00237 0.00093
Br11 0.00195 0.00239 -0.00185
Br12 0.00208 0.00030 -0.00020
Br13 -0.00236 -0.00199 0.00065
Br14 0.00094 0.00139 0.00040
Br15 -0.01068 -0.00596 0.00905
Br16 0.00115 -0.00151 -0.00077
Br17 0.00102 0.00115 -0.00079
Br18 -0.00148 -0.00026 -0.00257
Br19 -0.00008 -0.00092 0.00016
Br20 -0.00038 -0.00039 -0.00036
Br21 -0.00083 -0.00015 -0.00102
Br22 -0.00085 0.00158 0.00230
Br23 -0.00034 -0.00009 -0.00039
Br24 0.00053 -0.00023 0.00098
Br25 0.00030 0.00009 0.00047
Br26 -0.00091 0.00109 0.00000
Br27 0.00046 0.00003 0.00126
Br28 -0.00051 -0.00053 0.00014
Br29 0.00107 0.00129 -0.00396
Br30 -0.00080 -0.00107 -0.00216

Ga4 moved by 0.00155 0.00655 -0.01341
Li1 -0.00064 0.00063 -0.00022
Li2 0.00206 0.00248 -0.00270
Li3 0.00281 -0.00473 -0.00149
Li4 0.00015 0.00157 -0.00031
Li5 0.00064 0.00002 -0.00084
Li6 0.00095 0.00221 0.00088
Li7 0.00036 -0.00199 0.00114
Na1 -0.00047 0.00161 -0.00294
Na2 -0.00251 -0.00278 0.00225
Na3 -0.00023 0.00076 -0.00101
Na4 0.00023 -0.00121 -0.00071
Na5 -0.00064 0.00030 -0.00031
Na6 0.00084 0.00130 -0.00009
Na7 -0.00014 -0.00105 -0.00027
Na8 0.00125 0.00116 0.00008
Cu1 -0.00073 0.00190 0.00049
Cu2 0.00042 -0.00097 0.00076
Cu3 0.02530 0.02463 -0.03900
Cu4 0.00050 0.00003 -0.00023
Cu5 -0.00021 0.00090 0.00185
Cu6 -0.00254 0.00139 -0.00141
Cu7 -0.00014 0.00036 0.00055
Cu8 -0.00094 0.00011 0.00116
Ga1 -0.00046 -0.00028 -0.00352
Ga2 -0.00094 -0.00232 -0.00189
Ga3 -0.00664 0.00573 0.00230
Ga4 -0.02202 -0.05352 0.10579
Ga5 -0.00096 0.00183 -0.00233
Ga6 0.00092 0.00177 0.00432
Ga7 0.00070 0.00795 -0.00733
Br1 0.00025 0.00046 -0.00108
Br2 -0.00023 -0.00097 0.00170
Br3 -0.00902 0.00203 -0.04039
Br4 0.00179 0.00056 0.00026
Br5 0.00311 -0.00559 0.00031
Br6 -0.00494 0.00889 -0.00601
Br7 0.00143 0.00008 0.00102
Br8 0.00119 -0.00315 0.00095
Br9 0.00181 0.00167 -0.00124
Br10 0.00019 0.00029 0.00040
Br11 0.00203 0.00127 0.00153
Br12 -0.00060 0.00090 0.00139
Br13 -0.00045 -0.00040 -0.00187
Br14 0.00035 -0.00079 -0.00034
Br15 0.00883 0.00934 -0.01112
Br16 -0.00006 0.00077 0.00004
Br17 -0.00100 0.00015 0.00091
Br18 -0.00249 -0.00122 -0.00328
Br19 -0.00048 0.00000 0.00000
Br20 0.00121 -0.00220 0.00091
Br21 0.00088 0.00207 0.00139
Br22 0.00165 -0.00192 -0.00398
Br23 -0.00122 0.00017 -0.00095
Br24 0.00004 0.00070 -0.00063
Br25 -0.00014 -0.00063 -0.00196
Br26 -0.00105 -0.00245 -0.00021
Br27 -0.00024 0.00088 -0.00002
Br28 -0.00025 0.00004 0.00079
Br29 0.00155 -0.00207 0.00453
Br30 -0.00072 0.00155 0.00199

Ga5 moved by 0.01500 0.00002 0.00002
Li1 -0.00032 -0.00012 -0.00016
Li2 -0.00125 0.00006 -0.00056
Li3 0.00025 0.00044 -0.00017
Li4 0.00043 0.00149 0.00406
Li5 0.00078 -0.00120 0.00253
Li6 0.00133 0.00120 0.00028
Li7 -0.00027 -0.00040 0.00025
Na1 0.00182 0.00065 0.00032
Na2 0.00037 0.00002 0.00057
Na3 -0.00285 0.00092 0.00005
Na4 0.00171 0.00196 -0.00100
Na5 -0.00060 -0.00021 -0.00095
Na6 0.00038 0.00043 -0.00045
Na7 0.00014 -0.00086 -0.00024
Na8 -0.00016 0.00020 -0.00059
Cu1 0.00070 0.00081 0.00121
Cu2 0.00009 -0.00020 -0.00056
Cu3 0.00345 -0.00140 0.00155
Cu4 0.00430 -0.00136 -0.00062
Cu5 0.00029 -0.00037 0.00035
Cu6 0.02087 -0.01091 0.02525
Cu7 -0.00031 0.00043 0.00038
Cu8 -0.00173 0.00132 -0.00158
Ga1 0.00339 0.00015 -0.00148
Ga2 -0.00138 0.00010 -0.00099
Ga3 -0.00839 0.00450 0.00468
Ga4 0.00101 -0.00079 0.00410
Ga5 -0.06325 0.03268 -0.03386
Ga6 0.00107 -0.00063 -0.00048
Ga7 0.00637 0.00192 0.00343
Br1 0.00011 0.00043 -0.00050
Br2 -0.00142 -0.00009 0.00010
Br3 -0.00281 -0.00184 -0.00094
Br4 0.00267 0.00062 0.00155
Br5 0.00375 -0.00589 0.00108
Br6 0.00004 0.00094 -0.00074
Br7 0.00945 0.00054 0.00242
Br8 0.02232 -0.02663 -0.00053
Br9 0.00167 0.00267 -0.00092
Br10 0.00014 -0.00140 0.00002
Br11 0.00730 0.00096 0.00479
Br12 0.00148 0.00056 -0.00020
Br13 -0.00178 -0.00117 -0.00094
Br14 0.00060 0.00034 0.00015
Br15 -0.00081 0.00175 -0.00114
Br16 -0.00094 0.00018 0.00073
Br17 -0.00220 0.00086 -0.00005
Br18 -0.00221 -0.00091 -0.00242
Br19 -0.00162 -0.00072 -0.00072
Br20 -0.00042 -0.00120 -0.00083
Br21 -0.00019 0.00122 -0.00013
Br22 0.00031 0.00009 -0.00360
Br23 -0.00056 0.00002 -0.00105
Br24 0.00035 0.00010 0.00010
Br25 0.00060 0.00134 -0.00094
Br26 -0.00156 -0.00178 -0.00050
Br27 0.00029 0.00016 0.00119
Br28 -0.00220 -0.00139 0.00005
Br29 0.00031 0.00035 -0.00112
Br30 -0.00055 -0.00069 -0.00026

Ga5 moved by -0.01500 -0.00002 -0.00002
Li1 -0.00024 -0.00030 -0.00097
Li2 -0.00056 -0.00084 0.00197
Li3 0.00014 -0.00015 -0.00138
Li4 -0.00027 0.00134 -0.00405
Li5 0.00047 0.00008 -0.00332
Li6 0.00114 0.00104 -0.00053
Li7 0.00036 -0.00012 0.00048
Na1 -0.00120 -0.00022 0.00031
Na2 0.00012 -0.00008 -0.00014
Na3 0.00228 -0.00054 -0.00041
Na4 -0.00197 -0.00240 0.00059
Na5 -0.00046 0.00056 0.00029
Na6 -0.00003 0.00079 0.00038
Na7 -0.00037 0.00039 -0.00032
Na8 0.00060 -0.00012 0.00106
Cu1 -0.00003 -0.00011 0.00010
Cu2 0.00033 -0.00014 -0.00042
Cu3 -0.00092 -0.00023 -0.00040
Cu4 -0.00379 0.00079 0.00191
Cu5 -0.00029 0.00059 0.00275
Cu6 -0.02434 0.01192 -0.02769
Cu7 -0.00083 -0.00037 0.00062
Cu8 0.00056 0.00010 0.00105
Ga1 -0.00396 -0.00062 -0.00243
Ga2 0.00098 -0.00108 -0.00013
Ga3 0.00105 0.00151 -0.00062
Ga4 0.00073 0.00044 0.00287
Ga5 0.06233 -0.03108 0.03337
Ga6 0.00003 0.00071 -0.00065
Ga7 -0.00639 -0.00069 -0.00241
Br1 0.00023 0.00016 -0.00044
Br2 0.00007 -0.00030 0.00117
Br3 -0.00221 -0.00167 0.00027
Br4 -0.00031 -0.00089 0.00007
Br5 0.00056 -0.00172 0.00033
Br6 0.00116 0.00027 -0.00052
Br7 -0.00635 -0.00047 -0.00149
Br8 -0.02077 0.02208 0.00127
Br9 0.00155 0.00049 -0.00149
Br10 -0.00047 -0.00068 0.00130
Br11 -0.00334 0.00269 -0.00510
Br12 -0.00001 0.00063 0.00139
Br13 -0.00101 -0.00121 -0.00030
Br14 0.00069 0.00025 -0.00008
Br15 -0.00158 0.00124 -0.00078
Br16 0.00204 -0.00090 -0.00146
Br17 0.00220 0.00044 0.00019
Br18 -0.00176 -0.00058 -0.00344
Br19 0.00107 -0.00020 0.00087
Br20 0.00126 -0.00139 0.00138
Br21 0.00024 0.00069 0.00051
Br22 0.00048 -0.00041 0.00185
Br23 -0.00097 0.00004 -0.00028
Br24 0.00023 0.00038 0.00025
Br25 -0.00046 -0.00193 -0.00053
Br26 -0.00040 0.00040 0.00030
Br27 -0.00007 0.00076 0.00004
Br28 0.00147 0.00090 0.00088
Br29 0.00234 -0.00116 0.00175
Br30 -0.00097 0.00120 0.00009

Ga5 moved by -0.00520 0.01407 0.00009
Li1 -0.00013 -0.00045 0.00010
Li2 -0.00043 -0.00093 -0.00010
Li3 0.00039 0.00075 -0.00103
Li4 0.00027 0.00068 0.00160
Li5 -0.00130 0.00108 -0.00782
Li6 0.00124 0.00077 0.00003
Li7 -0.00001 0.00011 -0.00041
Na1 -0.00091 0.00050 -0.00001
Na2 0.00001 0.00022 -0.00030
Na3 0.00488 0.00404 -0.00019
Na4 0.00056 0.00116 -0.00049
Na5 -0.00029 -0.00018 0.00101
Na6 -0.00039 0.00034 0.00079
Na7 -0.00025 0.00167 -0.00044
Na8 0.00033 0.00027 0.00019
Cu1 -0.00015 -0.00012 0.00006
Cu2 0.00016 -0.00008 -0.00089
Cu3 0.00001 -0.00082 -0.00017
Cu4 0.00226 -0.00235 -0.00068
Cu5 -0.00064 0.00198 0.00360
Cu6 -0.02002 0.00947 -0.02388
Cu7 -0.00100 0.00031 0.00082
Cu8 -0.00031 0.00079 -0.00123
Ga1 -0.00221 -0.00180 -0.00021
Ga2 -0.00010 0.00291 -0.00017
Ga3 0.00072 -0.00015 0.00413
Ga4 0.00074 0.00047 0.00243
Ga5 0.05049 -0.07035 0.02385
Ga6 0.00023 0.00163 0.00006
Ga7 -0.00316 -0.00304 0.00232
Br1 0.00022 0.00001 -0.00060
Br2 -0.00057 0.00039 -0.00048
Br3 -0.00236 -0.00185 0.00082
Br4 0.00077 0.00009 0.00070
Br5 0.00040 -0.00155 -0.00072
Br6 0.00075 0.00013 -0.00066
Br7 -0.00243 0.00308 0.00106
Br8 -0.02812 0.04297 0.00180
Br9 0.00109 -0.00094 -0.00141
Br10 -0.00003 -0.00140 0.00040
Br11 -0.00015 0.00804 -0.00286
Br12 -0.00027 -0.00068 0.00283
Br13 -0.00105 -0.00101 -0.00038
Br14 0.00071 0.00040 0.00005
Br15 -0.00135 0.00101 -0.00070
Br16 -0.00004 -0.00045 0.00028
Br17 0.00165 0.00157 -0.00004
Br18 -0.00087 -0.00191 -0.00294
Br19 -0.00029 -0.00106 -0.00037
Br20 0.00160 0.00029 0.00155
Br21 0.00164 -0.00161 0.00049
Br22 0.00030 -0.00035 0.00094
Br23 -0.00084 0.00031 -0.00064
Br24 0.00039 0.00035 0.00063
Br25 -0.00008 0.00298 -0.00281
Br26 -0.00124 0.00064 -0.00038
Br27 0.00012 0.00001 0.00073
Br28 0.00038 0.00064 0.00089
Br29 0.00054 0.00175 -0.00119
Br30 -0.00146 -0.00047 -0.00002

Ga5 moved by 0.00520 -0.01407 -0.00009
Li1 -0.00043 0.00002 -0.00123
Li2 -0.00140 0.00016 0.00149
Li3 -0.00001 -0.00045 -0.00051
Li4 -0.00014 0.00213 -0.00164
Li5 0.00259 -0.00222 0.00713
Li6 0.00123 0.00147 -0.00027
Li7 0.00010 -0.00063 0.00116
Na1 0.00157 -0.00004 0.00064
Na2 0.00049 -0.00029 0.00074
Na3 -0.00553 -0.00369 -0.00017
Na4 -0.00085 -0.00163 0.00009
Na5 -0.00077 0.00053 -0.00166
Na6 0.00075 0.00088 -0.00087
Na7 0.00002 -0.00213 -0.00011
Na8 0.00011 -0.00018 0.00028
Cu1 0.00082 0.00083 0.00126
Cu2 0.00026 -0.00027 -0.00008
Cu3 0.00254 -0.00082 0.00135
Cu4 -0.00178 0.00177 0.00196
Cu5 0.00065 -0.00177 -0.00052
Cu6 0.01680 -0.00912 0.02214
Cu7 -0.00014 -0.00025 0.00017
Cu8 -0.00084 0.00062 0.00071
Ga1 0.00162 0.00128 -0.00369
Ga2 -0.00027 -0.00388 -0.00094
Ga3 -0.00811 0.00619 -0.00009
Ga4 0.00099 -0.00083 0.00454
Ga5 -0.05268 0.07589 -0.02474
Ga6 0.00087 -0.00156 -0.00121
Ga7 0.00324 0.00425 -0.00117
Br1 0.00013 0.00058 -0.00035
Br2 -0.00078 -0.00077 0.00175
Br3 -0.00266 -0.00166 -0.00149
Br4 0.00159 -0.00036 0.00090
Br5 0.00392 -0.00608 0.00215
Br6 0.00045 0.00109 -0.00061
Br7 0.00470 -0.00344 -0.00018
Br8 0.03154 -0.05035 -0.00135
Br9 0.00213 0.00411 -0.00099
Br10 -0.00031 -0.00068 0.00093
Br11 0.00416 -0.00441 0.00259
Br12 0.00177 0.00188 -0.00167
Br13 -0.00175 -0.00138 -0.00087
Br14 0.00057 0.00019 0.00002
Br15 -0.00103 0.00198 -0.00121
Br16 0.00113 -0.00026 -0.00101
Br17 -0.00166 -0.00029 0.00017
Br18 -0.00311 0.00042 -0.00292
Br19 -0.00025 0.00014 0.00053
Br20 -0.00077 -0.00290 -0.00101
Br21 -0.00160 0.00353 -0.00012
Br22 0.00049 0.00003 -0.00269
Br23 -0.00068 -0.00026 -0.00070
Br24 0.00019 0.00013 -0.00029
Br25 0.00022 -0.00349 0.00129
Br26 -0.00072 -0.00203 0.00017
Br27 0.00010 0.00091 0.00050
Br28 -0.00109 -0.00109 0.00005
Br29 0.00205 -0.00257 0.00178
Br30 -0.00006 0.00096 -0.00015

Ga5 moved by -0.00155 -0.00655 0.01341
Li1 -0.00023 0.00049 -0.00060
Li2 -0.00481 -0.00393 0.00218
Li3 0.00034 -0.00009 -0.00063
Li4 0.00305 0.00405 -0.00257
Li5 0.00356 -0.00496 -0.00006
Li6 0.00140 0.00188 0.00030
Li7 0.00008 -0.00071 0.00163
Na1 0.00020 -0.00037 0.00005
Na2 0.00025 -0.00006 0.00043
Na3 -0.00121 -0.00138 -0.00106
Na4 -0.00094 -0.00153 0.00009
Na5 -0.00264 0.00395 0.00053
Na6 -0.00007 0.00128 0.00016
Na7 0.00001 -0.00083 -0.00039
Na8 0.00183 -0.00094 0.00447
Cu1 0.00047 0.00013 0.00126
Cu2 -0.00024 -0.00064 0.00037
Cu3 0.00207 -0.00023 0.00121
Cu4 -0.00186 0.00098 0.00130
Cu5 0.00011 -0.00032 0.00100
Cu6 0.01998 -0.01062 0.02934
Cu7 0.00000 -0.00020 0.00123
Cu8 -0.00054 -0.00022 0.00095
Ga1 -0.00134 0.00039 -0.00409
Ga2 -0.00006 -0.00214 -0.00142
Ga3 -0.00452 0.00596 0.00723
Ga4 0.00036 -0.00137 0.00476
Ga5 -0.03707 0.03880 -0.06249
Ga6 0.00048 -0.00037 0.00011
Ga7 0.00212 0.00426 -0.00286
Br1 0.00038 0.00011 -0.00075
Br2 0.00076 -0.00094 0.00199
Br3 -0.00264 -0.00155 -0.00170
Br4 0.00169 0.00018 -0.00012
Br5 0.00321 -0.00540 0.00074
Br6 0.00021 0.00116 -0.00082
Br7 0.00430 0.00018 0.00344
Br8 0.00959 -0.01971 0.00544
Br9 0.00178 0.00207 -0.00107
Br10 -0.00072 -0.00229 0.00092
Br11 0.00365 -0.00138 0.01326
Br12 0.00101 0.00280 0.00015
Br13 -0.00139 -0.00144 -0.00102
Br14 0.00079 -0.00046 -0.00204
Br15 0.00056 0.00292 -0.00299
Br16 0.00110 -0.00032 -0.00060
Br17 -0.00101 -0.00024 0.00084
Br18 -0.00234 -0.00041 -0.00324
Br19 0.00037 -0.00013 0.00086
Br20 -0.00139 -0.00142 0.00045
Br21 -0.00037 0.00170 0.00073
Br22 0.00017 -0.00018 -0.00250
Br23 -0.00169 -0.00073 -0.00125
Br24 0.00001 0.00106 -0.00109
Br25 0.00057 -0.00392 0.00142
Br26 -0.00116 -0.00235 -0.00031
Br27 0.00007 0.00104 0.00012
Br28 0.00025 0.00031 0.00156
Br29 0.00229 -0.00257 0.00497
Br30 -0.00040 0.00088 0.00015

Ga5 moved by 0.00155 0.00655 -0.01341
Li1 -0.00032 -0.00092 -0.00054
Li2 0.00294 0.00310 -0.00077
Li3 0.00005 0.00038 -0.00093
Li4 -0.00288 -0.00121 0.00254
Li5 -0.00226 0.00380 -0.00074
Li6 0.00107 0.00036 -0.00054
Li7 0.00001 0.00019 -0.00090
Na1 0.00044 0.00082 0.00057
Na2 0.00024 0.00000 0.00000
Na3 0.00064 0.00178 0.00070
Na4 0.00065 0.00107 -0.00049
Na5 0.00156 -0.00355 -0.00119
Na6 0.00043 -0.00007 -0.00024
Na7 -0.00023 0.00035 -0.00018
Na8 -0.00138 0.00101 -0.00396
Cu1 0.00020 0.00056 0.00005
Cu2 0.00067 0.00030 -0.00135
Cu3 0.00047 -0.00141 -0.00004
Cu4 0.00234 -0.00156 -0.00001
Cu5 -0.00010 0.00054 0.00210
Cu6 -0.02428 0.01154 -0.03176
Cu7 -0.00115 0.00027 -0.00022
Cu8 -0.00062 0.00165 -0.00148
Ga1 0.00081 -0.00085 0.00016
Ga2 -0.00033 0.00115 0.00032
Ga3 -0.00285 -0.00001 -0.00330
Ga4 0.00137 0.00102 0.00221
Ga5 0.03790 -0.03726 0.06055
Ga6 0.00062 0.00046 -0.00124
Ga7 -0.00210 -0.00307 0.00401
Br1 -0.00004 0.00047 -0.00019
Br2 -0.00209 0.00055 -0.00070
Br3 -0.00237 -0.00197 0.00104
Br4 0.00067 -0.00044 0.00174
Br5 0.00110 -0.00220 0.00067
Br6 0.00099 0.00006 -0.00045
Br7 -0.00203 -0.00056 -0.00260
Br8 -0.00817 0.01594 -0.00476
Br9 0.00144 0.00108 -0.00135
Br10 0.00039 0.00019 0.00041
Br11 0.00044 0.00486 -0.01187
Br12 0.00047 -0.00159 0.00105
Br13 -0.00140 -0.00095 -0.00023
Br14 0.00050 0.00104 0.00209
Br15 -0.00294 0.00007 0.00106
Br16 0.00000 -0.00040 -0.00013
Br17 0.00105 0.00153 -0.00071
Br18 -0.00163 -0.00108 -0.00263
Br19 -0.00093 -0.00078 -0.00069
Br20 0.00221 -0.00117 0.00012
Br21 0.00042 0.00022 -0.00034
Br22 0.00062 -0.00015 0.00078
Br23 0.00015 0.00078 -0.00009
Br24 0.00056 -0.00058 0.00144
Br25 -0.00044 0.00346 -0.00296
Br26 -0.00080 0.00097 0.00011
Br27 0.00015 -0.00012 0.00111
Br28 -0.00102 -0.00079 -0.00062
Br29 0.00029 0.00174 -0.00435
Br30 -0.00112 -0.00038 -0.00031

Ga6 moved by 0.01500 0.00002 0.00002
Li1 -0.00044 -0.00097 -0.00026
Li2 -0.00174 0.00001 -0.00105
Li3 0.00014 0.00036 -0.00054
Li4 0.00059 0.00102 0.00047
Li5 0.00116 -0.00018 -0.00019
Li6 0.00294 0.00168 -0.00057
Li7 0.00089 -0.00092 0.00020
Na1 0.00037 0.00081 0.00115
Na2 0.00034 0.00046 0.00040
Na3 0.00004 -0.00010 -0.00034
Na4 0.00061 -0.00031 -0.00016
Na5 -0.00121 0.00030 -0.00131
Na6 -0.00057 0.00154 0.00016
Na7 -0.00025 -0.00036 -0.00069
Na8 0.00286 -0.00034 -0.00050
Cu1 0.00080 -0.00315 0.00421
Cu2 0.00155 0.00004 -0.00104
Cu3 0.00160 -0.00102 0.00077
Cu4 0.00066 0.00016 0.00039
Cu5 -0.00054 -0.00249 -0.00287
Cu6 -0.00200 -0.00166 -0.00052
Cu7 0.00021 -0.00022 0.00130
Cu8 0.00060 0.00007 0.00050
Ga1 -0.00046 -0.00078 -0.00089
Ga2 0.00006 -0.00091 0.00108
Ga3 -0.00331 0.00258 0.00144
Ga4 -0.01016 0.00677 0.00517
Ga5 0.00035 0.00068 -0.00092
Ga6 -0.02491 -0.00054 -0.00127
Ga7 -0.00071 0.00119 0.00081
Br1 0.00052 0.00024 -0.00042
Br2 0.00008 0.00048 -0.00046
Br3 -0.00111 -0.00257 -0.00072
Br4 0.00086 0.00014 0.00085
Br5 0.00439 -0.00706 0.00118
Br6 0.02150 0.00478 0.00524
Br7 0.00063 -0.00013 0.00027
Br8 0.00020 -0.00123 0.00043
Br9 0.00287 0.00165 -0.00204
Br10 -0.00071 -0.00112 0.00053
Br11 0.00168 0.00175 0.00028
Br12 0.00039 0.00114 0.00133
Br13 -0.00162 -0.00186 -0.00075
Br14 -0.00008 -0.00042 0.00002
Br15 0.00566 0.00002 -0.00424
Br16 0.00029 -0.00084 0.00025
Br17 -0.00025 0.00000 -0.00008
Br18 -0.00211 -0.00005 -0.00277
Br19 -0.00035 -0.00022 -0.00004
Br20 -0.00008 -0.00116 -0.00089
Br21 0.00035 0.00064 -0.00039
Br22 0.00103 -0.00047 -0.00083
Br23 -0.00245 0.00142 -0.00064
Br24 -0.00130 -0.00030 -0.00015
Br25 0.00189 0.00197 -0.00038
Br26 -0.00122 -0.00119 -0.00042
Br27 -0.00082 0.00103 0.00032
Br28 0.00038 0.00015 0.00006
Br29 0.00155 -0.00047 -0.00003
Br30 -0.00123 0.00020 -0.00044

Ga6 moved by -0.01500 -0.00002 -0.00002
Li1 -0.00010 0.00055 -0.00086
Li2 -0.00010 -0.00082 0.00244
Li3 0.00025 -0.00006 -0.00102
Li4 -0.00043 0.00181 -0.00050
Li5 0.00011 -0.00095 -0.00058
Li6 -0.00046 0.00058 0.00033
Li7 -0.00080 0.00040 0.00055
Na1 0.00028 -0.00037 -0.00054
Na2 0.00015 -0.00053 0.00003
Na3 -0.00063 0.00047 -0.00001
Na4 -0.00088 -0.00013 -0.00024
Na5 0.00013 0.00008 0.00064
Na6 0.00092 -0.00032 -0.00023
Na7 0.00003 -0.00011 0.00013
Na8 -0.00241 0.00041 0.00099
Cu1 -0.00014 0.00390 -0.00295
Cu2 -0.00114 -0.00040 0.00007
Cu3 0.00095 -0.00062 0.00041
Cu4 -0.00018 -0.00076 0.00090
Cu5 0.00061 0.00266 0.00593
Cu6 -0.00093 0.00223 -0.00074
Cu7 -0.00137 0.00028 -0.00028
Cu8 -0.00178 0.00135 -0.00101
Ga1 -0.00006 0.00032 -0.00304
Ga2 -0.00047 -0.00008 -0.00222
Ga3 -0.00405 0.00341 0.00257
Ga4 0.01199 -0.00718 0.00182
Ga5 -0.00068 0.00098 -0.00074
Ga6 0.02677 0.00129 0.00075
Ga7 0.00076 0.00005 0.00031
Br1 -0.00017 0.00034 -0.00053
Br2 -0.00144 -0.00088 0.00175
Br3 -0.00392 -0.00092 0.00005
Br4 0.00151 -0.00040 0.00076
Br5 -0.00011 -0.00046 0.00023
Br6 -0.02131 -0.00402 -0.00701
Br7 0.00160 -0.00030 0.00061
Br8 0.00113 -0.00243 0.00038
Br9 0.00030 0.00150 -0.00030
Br10 0.00038 -0.00097 0.00081
Br11 0.00231 0.00190 -0.00055
Br12 0.00109 0.00005 -0.00014
Br13 -0.00117 -0.00053 -0.00050
Br14 0.00141 0.00102 0.00002
Br15 -0.00794 0.00280 0.00214
Br16 0.00080 0.00013 -0.00098
Br17 0.00027 0.00129 0.00021
Br18 -0.00185 -0.00142 -0.00306
Br19 -0.00022 -0.00070 0.00021
Br20 0.00092 -0.00144 0.00147
Br21 -0.00030 0.00129 0.00077
Br22 -0.00025 0.00016 -0.00089
Br23 0.00092 -0.00139 -0.00070
Br24 0.00188 0.00079 0.00050
Br25 -0.00172 -0.00261 -0.00108
Br26 -0.00074 -0.00020 0.00020
Br27 0.00105 -0.00011 0.00090
Br28 -0.00115 -0.00064 0.00088
Br29 0.00106 -0.00034 0.00064
Br30 -0.00028 0.00030 0.00028

Ga6 moved by -0.00520 0.01407 0.00009
Li1 -0.00083 0.00044 -0.00200
Li2 -0.00040 -0.00100 0.00365
Li3 0.00014 0.00066 -0.00042
Li4 -0.00009 0.00126 -0.00035
Li5 0.00040 -0.00060 0.00019
Li6 0.00167 0.00201 -0.00022
Li7 -0.00082 0.00148 0.00081
Na1 0.00066 0.00055 0.00118
Na2 0.00057 0.00042 0.00047
Na3 -0.00094 0.00091 0.00069
Na4 -0.00110 -0.00096 -0.00047
Na5 -0.00048 0.00014 -0.00098
Na6 0.00127 0.00269 -0.00025
Na7 -0.00001 -0.00022 0.00060
Na8 -0.00085 -0.00154 0.00032
Cu1 0.00008 -0.00025 0.00074
Cu2 -0.00004 -0.00022 -0.00060
Cu3 0.00198 -0.00029 0.00031
Cu4 -0.00001 0.00001 0.00053
Cu5 -0.00828 0.01553 0.02095
Cu6 -0.00109 0.00355 -0.00091
Cu7 0.00042 -0.00078 0.00017
Cu8 -0.00337 0.00113 -0.00069
Ga1 -0.00015 -0.00010 -0.00247
Ga2 -0.00042 -0.00331 -0.00067
Ga3 -0.00532 0.00673 0.00267
Ga4 0.00819 0.00726 0.00621
Ga5 -0.00097 0.00225 -0.00063
Ga6 0.00883 -0.04226 -0.02841
Ga7 0.00091 0.00184 0.00027
Br1 0.00007 -0.00046 -0.00015
Br2 -0.00059 0.00012 0.00168
Br3 -0.00343 -0.00233 -0.00172
Br4 0.00139 -0.00135 0.00079
Br5 0.00074 -0.00190 -0.00006
Br6 0.00323 0.00533 0.00141
Br7 0.00139 -0.00025 0.00079
Br8 0.00168 -0.00390 -0.00017
Br9 0.00296 0.00248 -0.00262
Br10 -0.00030 -0.00132 0.00075
Br11 0.00231 0.00215 -0.00051
Br12 0.00126 -0.00040 -0.00092
Br13 -0.00228 -0.00262 -0.00075
Br14 -0.00068 0.00058 0.00052
Br15 -0.00713 0.00512 0.00350
Br16 0.00035 -0.00034 0.00012
Br17 -0.00038 0.00022 0.00011
Br18 -0.00063 0.00099 -0.00110
Br19 -0.00020 -0.00029 -0.00009
Br20 0.00051 -0.00117 0.00018
Br21 -0.00030 0.00116 -0.00017
Br22 0.00072 -0.00137 -0.00079
Br23 -0.00094 0.00069 -0.00030
Br24 0.00118 -0.00012 0.00012
Br25 0.00000 0.00230 -0.00225
Br26 -0.00121 -0.00176 -0.00032
Br27 0.00064 0.00149 0.00103
Br28 -0.00067 -0.00013 0.00071
Br29 0.00112 -0.00046 0.00009
Br30 -0.00035 0.00046 -0.00065

Ga6 moved by 0.00520 -0.01407 -0.00009
Li1 0.00027 -0.00087 0.00084
Li2 -0.00145 0.00020 -0.00228
Li3 0.00026 -0.00036 -0.00113
Li4 0.00026 0.00157 0.00033
Li5 0.00088 -0.00053 -0.00095
Li6 0.00080 0.00023 -0.00002
Li7 0.00091 -0.00200 -0.00007
Na1 -0.00001 -0.00010 -0.00055
Na2 -0.00007 -0.00048 -0.00003
Na3 0.00034 -0.00052 -0.00104
Na4 0.00083 0.00051 0.00006
Na5 -0.00060 0.00023 0.00032
Na6 -0.00089 -0.00146 0.00017
Na7 -0.00022 -0.00025 -0.00116
Na8 0.00131 0.00162 0.00018
Cu1 0.00060 0.00092 0.00061
Cu2 0.00047 -0.00011 -0.00039
Cu3 0.00058 -0.00135 0.00087
Cu4 0.00051 -0.00060 0.00075
Cu5 0.00792 -0.01455 -0.01662
Cu6 -0.00186 -0.00299 -0.00034
Cu7 -0.00156 0.00084 0.00082
Cu8 0.00224 0.00029 0.00017
Ga1 -0.00039 -0.00038 -0.00144
Ga2 0.00003 0.00233 -0.00044
Ga3 -0.00208 -0.00069 0.00134
Ga4 -0.00659 -0.00765 0.00071
Ga5 0.00064 -0.00058 -0.00102
Ga6 -0.00758 0.04214 0.02622
Ga7 -0.00086 -0.00062 0.00085
Br1 0.00026 0.00104 -0.00078
Br2 -0.00076 -0.00050 -0.00041
Br3 -0.00157 -0.00119 0.00106
Br4 0.00096 0.00108 0.00082
Br5 0.00348 -0.00557 0.00145
Br6 -0.00202 -0.00411 -0.00272
Br7 0.00082 -0.00017 0.00008
Br8 -0.00035 0.00022 0.00096
Br9 0.00027 0.00070 0.00020
Br10 -0.00004 -0.00077 0.00057
Br11 0.00168 0.00150 0.00022
Br12 0.00022 0.00159 0.00210
Br13 -0.00051 0.00024 -0.00049
Br14 0.00197 0.00002 -0.00046
Br15 0.00504 -0.00245 -0.00577
Br16 0.00074 -0.00039 -0.00084
Br17 0.00040 0.00107 0.00002
Br18 -0.00337 -0.00249 -0.00477
Br19 -0.00036 -0.00062 0.00025
Br20 0.00031 -0.00142 0.00036
Br21 0.00035 0.00075 0.00054
Br22 0.00008 0.00104 -0.00092
Br23 -0.00060 -0.00063 -0.00103
Br24 -0.00062 0.00060 0.00022
Br25 0.00024 -0.00323 0.00099
Br26 -0.00075 0.00037 0.00012
Br27 -0.00042 -0.00058 0.00021
Br28 -0.00008 -0.00035 0.00022
Br29 0.00150 -0.00034 0.00051
Br30 -0.00117 0.00004 0.00048

Ga6 moved by -0.00155 -0.00655 0.01341
Li1 0.00004 -0.00093 -0.00053
Li2 -0.00108 -0.00011 0.00217
Li3 0.00020 0.00019 -0.00055
Li4 0.00016 0.00131 0.00041
Li5 0.00056 -0.00038 0.00001
Li6 0.00059 0.00038 0.00006
Li7 -0.00037 0.00051 0.00035
Na1 0.00036 0.00043 0.00050
Na2 0.00025 0.00004 0.00044
Na3 -0.00058 0.00055 0.00012
Na4 -0.00035 -0.00055 -0.00005
Na5 -0.00080 -0.00033 0.00060
Na6 0.00041 -0.00003 -0.00067
Na7 -0.00022 -0.00028 0.00039
Na8 -0.00057 0.00020 0.00033
Cu1 0.00118 0.00069 0.00093
Cu2 0.00065 -0.00005 -0.00103
Cu3 0.00128 -0.00123 -0.00004
Cu4 0.00073 -0.00023 0.00093
Cu5 -0.00503 0.00747 0.00687
Cu6 -0.00233 -0.00284 -0.00013
Cu7 -0.00063 0.00037 -0.00079
Cu8 0.00138 0.00075 -0.00207
Ga1 -0.00056 -0.00124 0.00021
Ga2 0.00060 0.00048 0.00136
Ga3 -0.00332 0.00238 0.00099
Ga4 0.00196 0.00226 0.00076
Ga5 0.00015 0.00084 0.00010
Ga6 0.00269 -0.00630 -0.01982
Ga7 -0.00088 0.00029 0.00075
Br1 0.00012 0.00068 -0.00059
Br2 -0.00166 0.00034 -0.00197
Br3 -0.00264 -0.00225 0.00034
Br4 0.00079 0.00040 0.00144
Br5 0.00266 -0.00421 0.00170
Br6 0.00172 -0.00064 0.00046
Br7 0.00063 -0.00016 0.00007
Br8 0.00037 -0.00153 0.00018
Br9 0.00054 0.00144 0.00050
Br10 -0.00020 -0.00076 -0.00003
Br11 0.00213 0.00198 -0.00157
Br12 0.00091 0.00028 -0.00018
Br13 -0.00136 -0.00091 -0.00031
Br14 0.00053 0.00002 0.00143
Br15 -0.00359 0.00160 0.00262
Br16 0.00038 -0.00028 -0.00009
Br17 -0.00008 0.00053 -0.00007
Br18 0.00224 0.00260 0.00155
Br19 -0.00037 -0.00017 -0.00026
Br20 0.00028 -0.00149 0.00006
Br21 0.00026 0.00045 -0.00038
Br22 0.00047 -0.00048 -0.00030
Br23 -0.00069 0.00007 -0.00082
Br24 0.00043 -0.00002 0.00017
Br25 0.00041 -0.00174 0.00277
Br26 -0.00081 -0.00043 0.00027
Br27 -0.00011 0.00017 0.00135
Br28 0.00027 0.00036 -0.00017
Br29 0.00148 -0.00026 -0.00045
Br30 -0.00118 -0.00004 -0.00034

Ga6 moved by 0.00155 0.00655 -0.01341
Li1 -0.00060 0.00050 -0.00060
Li2 -0.00077 -0.00070 -0.00076
Li3 0.00019 0.00012 -0.00100
Li4 0.00000 0.00152 -0.00042
Li5 0.00072 -0.00075 -0.00077
Li6 0.00188 0.00187 -0.00030
Li7 0.00045 -0.00102 0.00039
Na1 0.00029 0.00002 0.00013
Na2 0.00024 -0.00009 0.00000
Na3 -0.00001 -0.00017 -0.00047
Na4 0.00008 0.00010 -0.00036
Na5 -0.00027 0.00070 -0.00126
Na6 -0.00005 0.00125 0.00060
Na7 -0.00001 -0.00020 -0.00095
Na8 0.00103 -0.00013 0.00017
Cu1 -0.00051 -0.00002 0.00042
Cu2 -0.00022 -0.00029 0.00004
Cu3 0.00128 -0.00042 0.00120
Cu4 -0.00024 -0.00037 0.00035
Cu5 0.00498 -0.00700 -0.00371
Cu6 -0.00063 0.00335 -0.00111
Cu7 -0.00051 -0.00031 0.00179
Cu8 -0.00251 0.00068 0.00151
Ga1 0.00002 0.00077 -0.00414
Ga2 -0.00098 -0.00145 -0.00245
Ga3 -0.00405 0.00362 0.00300
Ga4 -0.00027 -0.00250 0.00621
Ga5 -0.00048 0.00082 -0.00175
Ga6 -0.00170 0.00640 0.01840
Ga7 0.00092 0.00094 0.00036
Br1 0.00022 -0.00010 -0.00036
Br2 0.00034 -0.00072 0.00327
Br3 -0.00237 -0.00128 -0.00101
Br4 0.00156 -0.00066 0.00018
Br5 0.00165 -0.00339 -0.00028
Br6 -0.00050 0.00178 -0.00171
Br7 0.00159 -0.00026 0.00081
Br8 0.00095 -0.00213 0.00061
Br9 0.00264 0.00171 -0.00285
Br10 -0.00014 -0.00133 0.00135
Br11 0.00186 0.00167 0.00128
Br12 0.00058 0.00091 0.00136
Br13 -0.00144 -0.00148 -0.00094
Br14 0.00083 0.00061 -0.00140
Br15 0.00125 0.00133 -0.00455
Br16 0.00070 -0.00044 -0.00062
Br17 0.00009 0.00075 0.00021
Br18 -0.00623 -0.00409 -0.00746
Br19 -0.00018 -0.00075 0.00042
Br20 0.00055 -0.00111 0.00049
Br21 -0.00021 0.00147 0.00075
Br22 0.00033 0.00015 -0.00141
Br23 -0.00085 -0.00001 -0.00052
Br24 0.00013 0.00049 0.00017
Br25 -0.00017 0.00097 -0.00407
Br26 -0.00116 -0.00096 -0.00047
Br27 0.00033 0.00075 -0.00011
Br28 -0.00103 -0.00084 0.00110
Br29 0.00114 -0.00054 0.00104
Br30 -0.00034 0.00053 0.00017

Ga7 moved by 0.01500 0.00002 0.00002
Li1 -0.00013 -0.00036 -0.00096
Li2 -0.00029 -0.00055 0.00140
Li3 0.00023 -0.00020 -0.00105
Li4 0.00053 0.00135 -0.00049
Li5 0.00131 -0.00053 -0.00038
Li6 0.00077 0.00185 -0.00094
Li7 0.00033 -0.00025 0.00050
Na1 -0.00118 0.00308 -0.00368
Na2 0.00036 -0.00020 0.00046
Na3 0.00090 -0.00170 0.00116
Na4 0.00023 -0.00101 0.00011
Na5 -0.00078 0.00049 -0.00050
Na6 0.00198 0.00220 0.00417
Na7 -0.00006 -0.00043 -0.00022
Na8 0.00052 -0.00013 0.00016
Cu1 0.00011 0.00001 0.00019
Cu2 0.00107 -0.00084 -0.00045
Cu3 -0.00458 0.00203 -0.00243
Cu4 0.00177 -0.00897 -0.00231
Cu5 0.00061 0.00012 0.00185
Cu6 0.02738 0.02625 -0.00243
Cu7 -0.00359 -0.00149 0.00028
Cu8 0.00000 0.00022 -0.00051
Ga1 -0.00441 -0.00104 -0.00459
Ga2 -0.00035 -0.00006 -0.00033
Ga3 0.00587 0.00095 -0.00464
Ga4 0.00057 0.00005 0.00283
Ga5 0.00625 -0.00024 0.00178
Ga6 -0.00019 0.00072 -0.00133
Ga7 -0.09206 -0.02896 0.01289
Br1 0.00005 0.00028 -0.00042
Br2 0.00047 -0.00079 0.00266
Br3 -0.00214 -0.00139 -0.00096
Br4 -0.00075 0.00067 0.00078
Br5 0.00130 -0.00334 0.00079
Br6 0.00079 0.00080 -0.00060
Br7 -0.00283 -0.00041 0.00091
Br8 -0.00289 0.00089 0.00063
Br9 0.00151 0.00190 -0.00134
Br10 -0.00015 -0.00117 0.00065
Br11 0.00144 0.00229 -0.00275
Br12 0.00054 0.00077 0.00066
Br13 0.00187 -0.00007 0.00089
Br14 0.00151 0.00007 0.00072
Br15 -0.00066 0.00176 -0.00102
Br16 0.00359 -0.00173 -0.00078
Br17 0.04416 0.01439 -0.00421
Br18 -0.00229 -0.00238 -0.00305
Br19 -0.00096 0.00106 0.00108
Br20 -0.00003 -0.00098 0.00175
Br21 -0.00017 0.00066 0.00020
Br22 0.00035 -0.00021 0.00091
Br23 -0.00112 0.00035 -0.00006
Br24 0.00002 0.00036 0.00038
Br25 -0.00029 -0.00397 -0.00005
Br26 0.00753 -0.00325 -0.00087
Br27 0.00007 0.00172 0.00073
Br28 0.00221 0.00090 0.00032
Br29 0.00438 -0.00192 0.00183
Br30 -0.00029 0.00065 -0.00036

Ga7 moved by -0.01500 -0.00002 -0.00002
Li1 -0.00042 -0.00008 -0.00017
Li2 -0.00159 -0.00025 -0.00006
Li3 0.00016 0.00050 -0.00051
Li4 -0.00037 0.00148 0.00048
Li5 -0.00004 -0.00060 -0.00038
Li6 0.00170 0.00040 0.00072
Li7 -0.00024 -0.00027 0.00023
Na1 0.00186 -0.00264 0.00432
Na2 0.00014 0.00013 -0.00001
Na3 -0.00153 0.00208 -0.00151
Na4 -0.00050 0.00057 -0.00052
Na5 -0.00030 -0.00012 -0.00016
Na6 -0.00163 -0.00099 -0.00427
Na7 -0.00016 -0.00004 -0.00033
Na8 -0.00007 0.00021 0.00035
Cu1 0.00057 0.00069 0.00113
Cu2 -0.00065 0.00050 -0.00052
Cu3 0.00710 -0.00398 0.00390
Cu4 -0.00128 0.00845 0.00361
Cu5 -0.00061 0.00008 0.00123
Cu6 -0.02892 -0.02418 0.00103
Cu7 0.00246 0.00157 0.00072
Cu8 -0.00116 0.00121 -0.00002
Ga1 0.00392 0.00053 0.00067
Ga2 -0.00003 -0.00093 -0.00077
Ga3 -0.01314 0.00501 0.00852
Ga4 0.00113 -0.00044 0.00418
Ga5 -0.00652 0.00189 -0.00337
Ga6 0.00128 -0.00064 0.00018
Ga7 0.09477 0.02993 -0.01235
Br1 0.00028 0.00031 -0.00052
Br2 -0.00183 0.00042 -0.00138
Br3 -0.00288 -0.00213 0.00030
Br4 0.00309 -0.00094 0.00084
Br5 0.00301 -0.00426 0.00063
Br6 0.00041 0.00042 -0.00066
Br7 0.00504 -0.00003 -0.00005
Br8 0.00419 -0.00453 0.00017
Br9 0.00172 0.00127 -0.00107
Br10 -0.00018 -0.00093 0.00067
Br11 0.00255 0.00138 0.00243
Br12 0.00096 0.00041 0.00054
Br13 -0.00471 -0.00233 -0.00219
Br14 -0.00023 0.00050 -0.00067
Br15 -0.00170 0.00125 -0.00090
Br16 -0.00257 0.00106 0.00006
Br17 -0.04810 -0.01402 0.00485
Br18 -0.00169 0.00092 -0.00281
Br19 0.00040 -0.00197 -0.00092
Br20 0.00086 -0.00161 -0.00121
Br21 0.00021 0.00127 0.00017
Br22 0.00045 -0.00012 -0.00258
Br23 -0.00041 -0.00030 -0.00128
Br24 0.00055 0.00013 -0.00003
Br25 0.00044 0.00338 -0.00142
Br26 -0.00955 0.00186 0.00067
Br27 0.00015 -0.00082 0.00050
Br28 -0.00298 -0.00139 0.00060
Br29 -0.00178 0.00115 -0.00126
Br30 -0.00124 -0.00018 0.00020

Ga7 moved by -0.00520 0.01407 0.00009
Li1 -0.00046 -0.00068 -0.00041
Li2 -0.00213 0.00032 -0.00185
Li3 -0.00008 0.00038 -0.00165
Li4 -0.00006 0.00133 0.00089
Li5 0.00044 -0.00071 -0.00040
Li6 0.00225 -0.00061 0.00312
Li7 0.00009 -0.00021 -0.00005
Na1 0.00264 0.00005 -0.00020
Na2 0.00009 0.00009 -0.00024
Na3 -0.00417 0.00293 -0.00429
Na4 -0.00063 0.00145 -0.00028
Na5 -0.00029 -0.00007 0.00030
Na6 0.00031 -0.00054 -0.00072
Na7 -0.00017 0.00016 -0.00052
Na8 0.00037 0.00084 0.00085
Cu1 0.00009 0.00099 0.00082
Cu2 -0.00085 0.00112 -0.00063
Cu3 0.00082 0.02121 -0.02498
Cu4 -0.00001 0.00026 0.00206
Cu5 0.00020 -0.00009 0.00221
Cu6 0.01435 0.01355 -0.00208
Cu7 0.00546 0.00548 0.00232
Cu8 0.00005 0.00157 -0.00035
Ga1 0.00216 -0.00002 0.00118
Ga2 0.00070 0.00085 -0.00073
Ga3 -0.00769 -0.00112 0.00235
Ga4 0.00228 0.00346 -0.00207
Ga5 -0.00115 -0.00199 0.00069
Ga6 0.00134 0.00122 0.00012
Ga7 0.00441 -0.08574 0.02858
Br1 0.00023 0.00050 -0.00039
Br2 -0.00192 0.00071 -0.00109
Br3 -0.00221 -0.00195 0.00241
Br4 0.00095 -0.00126 0.00089
Br5 0.00101 -0.00054 0.00126
Br6 0.00102 -0.00094 -0.00066
Br7 0.00127 -0.00045 0.00023
Br8 0.00111 0.00017 0.00029
Br9 0.00217 0.00066 -0.00092
Br10 -0.00023 -0.00085 0.00081
Br11 0.00262 0.00249 -0.00146
Br12 0.00100 0.00037 0.00108
Br13 -0.00119 0.00169 0.00058
Br14 -0.00113 0.00005 -0.00216
Br15 -0.00299 -0.00011 -0.00023
Br16 -0.00244 0.00291 -0.00200
Br17 -0.00563 0.00278 0.00002
Br18 -0.00342 -0.00065 -0.00308
Br19 0.00030 -0.00158 -0.00048
Br20 0.00059 -0.00125 -0.00024
Br21 0.00000 0.00103 0.00044
Br22 0.00068 0.00031 0.00061
Br23 0.00008 -0.00061 -0.00208
Br24 0.00048 0.00001 0.00023
Br25 0.00079 0.00153 -0.00139
Br26 -0.00915 0.02822 0.00705
Br27 -0.00018 -0.00255 0.00038
Br28 -0.00175 -0.00094 0.00063
Br29 -0.00021 0.00641 -0.00603
Br30 -0.00183 -0.00142 0.00125

Ga7 moved by 0.00520 -0.01407 -0.00009
Li1 -0.00009 0.00025 -0.00072
Li2 0.00026 -0.00113 0.00320
Li3 0.00047 -0.00008 0.00010
Li4 0.00021 0.00150 -0.00091
Li5 0.00083 -0.00042 -0.00037
Li6 0.00022 0.00286 -0.00338
Li7 0.00000 -0.00031 0.00079
Na1 -0.00198 0.00043 0.00082
Na2 0.00041 -0.00015 0.00067
Na3 0.00360 -0.00257 0.00399
Na4 0.00035 -0.00189 -0.00012
Na5 -0.00078 0.00044 -0.00096
Na6 0.00005 0.00177 0.00067
Na7 -0.00005 -0.00064 -0.00003
Na8 0.00008 -0.00077 -0.00035
Cu1 0.00058 -0.00029 0.00049
Cu2 0.00125 -0.00147 -0.00035
Cu3 0.00188 -0.02219 0.02496
Cu4 0.00054 -0.00093 -0.00078
Cu5 -0.00019 0.00030 0.00087
Cu6 -0.01715 -0.01317 0.00082
Cu7 -0.00665 -0.00547 -0.00134
Cu8 -0.00122 -0.00016 -0.00018
Ga1 -0.00264 -0.00046 -0.00508
Ga2 -0.00110 -0.00184 -0.00039
Ga3 0.00030 0.00716 0.00168
Ga4 -0.00054 -0.00379 0.00900
Ga5 0.00079 0.00364 -0.00234
Ga6 -0.00024 -0.00115 -0.00125
Ga7 -0.00553 0.08914 -0.02523
Br1 0.00011 0.00008 -0.00055
Br2 0.00055 -0.00109 0.00234
Br3 -0.00282 -0.00157 -0.00307
Br4 0.00143 0.00102 0.00072
Br5 0.00331 -0.00710 0.00015
Br6 0.00017 0.00216 -0.00060
Br7 0.00100 0.00004 0.00065
Br8 0.00021 -0.00387 0.00050
Br9 0.00105 0.00250 -0.00149
Br10 -0.00010 -0.00124 0.00052
Br11 0.00138 0.00117 0.00119
Br12 0.00049 0.00081 0.00012
Br13 -0.00159 -0.00407 -0.00182
Br14 0.00243 0.00054 0.00224
Br15 0.00061 0.00311 -0.00169
Br16 0.00347 -0.00354 0.00123
Br17 0.00582 -0.00155 0.00005
Br18 -0.00054 -0.00082 -0.00278
Br19 -0.00085 0.00065 0.00063
Br20 0.00024 -0.00133 0.00080
Br21 0.00005 0.00089 -0.00007
Br22 0.00011 -0.00063 -0.00234
Br23 -0.00162 0.00067 0.00075
Br24 0.00010 0.00047 0.00012
Br25 -0.00064 -0.00206 -0.00010
Br26 0.00776 -0.03218 -0.00840
Br27 0.00042 0.00345 0.00085
Br28 0.00097 0.00045 0.00031
Br29 0.00287 -0.00725 0.00687
Br30 0.00032 0.00192 -0.00143

Ga7 moved by -0.00155 -0.00655 0.01341
Li1 -0.00054 0.00070 0.00020
Li2 0.00210 -0.00147 0.00852
Li3 -0.00022 0.00004 0.00033
Li4 -0.00016 0.00191 0.00011
Li5 0.00094 -0.00077 -0.00025
Li6 0.00028 0.00295 0.00061
Li7 -0.00003 -0.00052 0.00142
Na1 -0.00403 -0.00317 0.00217
Na2 0.00057 -0.00060 0.00186
Na3 0.00282 -0.00401 -0.00208
Na4 0.00010 -0.00054 -0.00129
Na5 -0.00017 0.00079 0.00022
Na6 0.00091 0.00096 -0.00188
Na7 0.00016 -0.00042 -0.00032
Na8 -0.00013 -0.00025 0.00083
Cu1 0.00001 0.00013 0.00159
Cu2 0.00033 -0.00052 -0.00003
Cu3 0.00364 -0.03233 0.03272
Cu4 0.00050 0.00229 -0.00003
Cu5 -0.00024 0.00015 0.00110
Cu6 -0.02130 -0.01609 0.00175
Cu7 -0.00012 -0.00013 0.00039
Cu8 -0.00090 0.00069 -0.00029
Ga1 -0.00117 0.00569 -0.00075
Ga2 -0.00088 -0.00118 -0.00111
Ga3 -0.00992 0.00595 0.00445
Ga4 -0.00078 -0.00567 0.01221
Ga5 0.00121 0.00507 -0.00407
Ga6 0.00061 -0.00088 -0.00055
Ga7 0.03350 0.07837 -0.07947
Br1 -0.00045 0.00000 -0.00129
Br2 0.00000 -0.00149 -0.00073
Br3 -0.00261 -0.00081 -0.00540
Br4 0.00258 -0.00007 0.00064
Br5 0.00283 -0.00488 0.00051
Br6 -0.00023 0.00193 -0.00081
Br7 0.00308 -0.00008 0.00077
Br8 0.00119 -0.00458 0.00082
Br9 0.00151 0.00171 -0.00059
Br10 0.00013 -0.00144 -0.00036
Br11 0.00046 -0.00001 0.00194
Br12 -0.00069 0.00224 -0.00097
Br13 -0.00104 -0.00224 0.00020
Br14 0.00066 -0.00019 0.00006
Br15 0.00107 0.00362 -0.00264
Br16 0.00100 -0.00191 0.00196
Br17 -0.01529 -0.00639 0.00667
Br18 -0.00161 -0.00048 -0.00252
Br19 0.00058 -0.00205 -0.00111
Br20 0.00116 -0.00141 -0.00038
Br21 -0.00004 0.00127 0.00008
Br22 0.00101 -0.00070 -0.00267
Br23 -0.00059 -0.00015 -0.00103
Br24 0.00006 0.00048 -0.00066
Br25 -0.00004 -0.00046 -0.00022
Br26 -0.00097 -0.00752 0.00390
Br27 0.00008 0.00046 0.00068
Br28 -0.00154 -0.00106 0.00072
Br29 0.00108 -0.01296 0.02399
Br30 -0.00006 0.00224 0.00009

Ga7 moved by 0.00155 0.00655 -0.01341
Li1 -0.00002 -0.00114 -0.00132
Li2 -0.00394 0.00066 -0.00710
Li3 0.00061 0.00025 -0.00189
Li4 0.00032 0.00091 -0.00013
Li5 0.00034 -0.00036 -0.00052
Li6 0.00220 -0.00074 -0.00085
Li7 0.00012 0.00000 -0.00067
Na1 0.00463 0.00360 -0.00154
Na2 -0.00009 0.00055 -0.00145
Na3 -0.00339 0.00437 0.00169
Na4 -0.00038 0.00010 0.00088
Na5 -0.00090 -0.00043 -0.00089
Na6 -0.00057 0.00025 0.00184
Na7 -0.00038 -0.00007 -0.00025
Na8 0.00059 0.00033 -0.00032
Cu1 0.00066 0.00057 -0.00028
Cu2 0.00008 0.00018 -0.00095
Cu3 -0.00122 0.03322 -0.03391
Cu4 -0.00001 -0.00294 0.00131
Cu5 0.00025 0.00006 0.00198
Cu6 0.01865 0.01682 -0.00277
Cu7 -0.00098 0.00023 0.00062
Cu8 -0.00026 0.00073 -0.00023
Ga1 0.00063 -0.00614 -0.00320
Ga2 0.00048 0.00019 -0.00002
Ga3 0.00256 0.00002 -0.00040
Ga4 0.00255 0.00540 -0.00533
Ga5 -0.00154 -0.00341 0.00240
Ga6 0.00050 0.00096 -0.00057
Ga7 -0.03390 -0.07921 0.08038
Br1 0.00080 0.00059 0.00036
Br2 -0.00134 0.00109 0.00202
Br3 -0.00241 -0.00270 0.00474
Br4 -0.00021 -0.00019 0.00097
Br5 0.00150 -0.00274 0.00090
Br6 0.00143 -0.00073 -0.00046
Br7 -0.00085 -0.00033 0.00011
Br8 0.00012 0.00089 -0.00002
Br9 0.00172 0.00145 -0.00182
Br10 -0.00047 -0.00064 0.00171
Br11 0.00351 0.00364 -0.00221
Br12 0.00217 -0.00103 0.00216
Br13 -0.00179 -0.00015 -0.00149
Br14 0.00062 0.00078 -0.00002
Br15 -0.00346 -0.00064 0.00071
Br16 0.00010 0.00119 -0.00270
Br17 0.01519 0.00772 -0.00662
Br18 -0.00238 -0.00103 -0.00334
Br19 -0.00114 0.00115 0.00128
Br20 -0.00032 -0.00119 0.00095
Br21 0.00009 0.00065 0.00031
Br22 -0.00023 0.00039 0.00095
Br23 -0.00095 0.00020 -0.00031
Br24 0.00051 0.00000 0.00100
Br25 0.00020 -0.00008 -0.00128
Br26 -0.00105 0.00629 -0.00405
Br27 0.00015 0.00043 0.00054
Br28 0.00078 0.00059 0.00022
Br29 0.00196 0.01137 -0.02089
Br30 -0.00145 -0.00173 -0.00025

Br1 moved by 0.01500 0.00002 0.00002
Li1 0.00371 0.00088 -0.00061
Li2 -0.00109 -0.00015 0.00082
Li3 -0.00104 0.00003 -0.00119
Li4 -0.00075 0.00153 0.00022
Li5 0.00121 -0.00071 -0.00038
Li6 -0.00011 0.00111 -0.00040
Li7 0.00403 -0.00335 -0.00016
Na1 0.00002 0.00001 0.00034
Na2 0.00526 0.00282 -0.00052
Na3 -0.00045 0.00020 -0.00046
Na4 -0.00028 -0.00013 -0.00070
Na5 0.00298 -0.00314 -0.00206
Na6 0.00153 0.00052 -0.00008
Na7 0.00181 -0.00062 0.00106
Na8 0.00002 0.00014 0.00041
Cu1 0.00025 0.00023 0.00064
Cu2 0.00030 -0.00006 -0.00071
Cu3 0.00087 -0.00190 -0.00008
Cu4 0.00023 -0.00034 0.00062
Cu5 0.00049 -0.00032 0.00191
Cu6 -0.00167 0.00059 -0.00041
Cu7 -0.00087 0.00010 -0.00018
Cu8 -0.00063 0.00100 -0.00026
Ga1 0.00061 -0.00066 -0.00278
Ga2 -0.00050 -0.00039 0.00023
Ga3 -0.00380 0.00323 0.00406
Ga4 0.00029 0.00040 0.00363
Ga5 -0.00022 0.00086 -0.00059
Ga6 0.00090 0.00006 -0.00057
Ga7 -0.00009 0.00065 -0.00014
Br1 -0.03972 0.00274 0.00233
Br2 -0.00098 0.00092 0.00120
Br3 -0.00208 -0.00169 -0.00028
Br4 0.00103 -0.00085 -0.00012
Br5 0.00257 -0.00274 -0.00182
Br6 0.00062 0.00042 -0.00065
Br7 0.00136 -0.00010 0.00045
Br8 0.00057 -0.00192 0.00029
Br9 0.00153 0.00171 -0.00127
Br10 0.00339 -0.00158 -0.00046
Br11 0.00195 0.00150 -0.00048
Br12 0.00143 -0.00132 0.00160
Br13 0.00278 0.00046 0.00262
Br14 0.00216 -0.00174 0.00151
Br15 -0.00104 0.00147 -0.00109
Br16 0.00059 -0.00033 -0.00023
Br17 0.00016 0.00077 0.00022
Br18 -0.00211 -0.00061 -0.00312
Br19 0.00339 0.00133 0.00343
Br20 0.00047 -0.00111 0.00034
Br21 0.00063 0.00246 -0.00169
Br22 0.00927 -0.00199 -0.00482
Br23 0.00002 0.00038 -0.00066
Br24 -0.00020 0.00144 0.00047
Br25 0.00013 -0.00035 -0.00086
Br26 -0.00077 -0.00064 0.00012
Br27 0.00025 0.00013 0.00081
Br28 -0.00114 -0.00090 -0.00027
Br29 0.00141 -0.00046 0.00077
Br30 -0.00029 0.00025 -0.00004

Br1 moved by -0.01500 -0.00002 -0.00002
Li1 -0.00473 -0.00165 -0.00047
Li2 -0.00076 -0.00066 0.00058
Li3 0.00142 0.00026 -0.00036
Li4 0.00091 0.00131 -0.00023
Li5 0.00007 -0.00042 -0.00039
Li6 0.00257 0.00114 0.00016
Li7 -0.00402 0.00305 0.00096
Na1 0.00063 0.00044 0.00029
Na2 -0.00439 -0.00257 0.00090
Na3 -0.00015 0.00018 0.00010
Na4 0.00000 -0.00032 0.00029
Na5 -0.00398 0.00333 0.00130
Na6 -0.00116 0.00070 0.00003
Na7 -0.00202 0.00014 -0.00164
Na8 0.00043 -0.00006 0.00010
Cu1 0.00042 0.00047 0.00068
Cu2 0.00012 -0.00029 -0.00026
Cu3 0.00168 0.00024 0.00125
Cu4 0.00026 -0.00025 0.00066
Cu5 -0.00048 0.00052 0.00118
Cu6 -0.00129 -0.00002 -0.00084
Cu7 -0.00027 -0.00003 0.00118
Cu8 -0.00053 0.00043 -0.00026
Ga1 -0.00115 0.00019 -0.00115
Ga2 0.00011 -0.00061 -0.00134
Ga3 -0.00359 0.00278 -0.00007
Ga4 0.00144 -0.00077 0.00335
Ga5 -0.00010 0.00081 -0.00106
Ga6 0.00021 0.00001 -0.00056
Ga7 0.00014 0.00058 0.00125
Br1 0.04027 -0.00219 -0.00331
Br2 -0.00036 -0.00129 0.00009
Br3 -0.00294 -0.00182 -0.00039
Br4 0.00134 0.00058 0.00172
Br5 0.00175 -0.00488 0.00324
Br6 0.00058 0.00080 -0.00061
Br7 0.00086 -0.00033 0.00042
Br8 0.00075 -0.00176 0.00051
Br9 0.00170 0.00145 -0.00114
Br10 -0.00365 -0.00053 0.00176
Br11 0.00204 0.00215 0.00020
Br12 0.00005 0.00253 -0.00042
Br13 -0.00550 -0.00281 -0.00379
Br14 -0.00086 0.00229 -0.00143
Br15 -0.00133 0.00154 -0.00084
Br16 0.00050 -0.00039 -0.00049
Br17 -0.00015 0.00052 -0.00009
Br18 -0.00187 -0.00087 -0.00275
Br19 -0.00401 -0.00228 -0.00335
Br20 0.00037 -0.00148 0.00022
Br21 -0.00060 -0.00053 0.00206
Br22 -0.00873 0.00173 0.00321
Br23 -0.00156 -0.00033 -0.00068
Br24 0.00076 -0.00098 -0.00013
Br25 0.00002 -0.00021 -0.00063
Br26 -0.00119 -0.00075 -0.00033
Br27 -0.00002 0.00079 0.00042
Br28 0.00038 0.00043 0.00121
Br29 0.00121 -0.00034 -0.00016
Br30 -0.00123 0.00025 -0.00012

Br1 moved by -0.00520 0.01407 0.00009
Li1 -0.00111 0.00200 -0.00041
Li2 -0.00026 -0.00158 0.00045
Li3 0.00089 0.00084 -0.00042
Li4 0.00020 0.00117 -0.00024
Li5 0.00020 -0.00138 0.00016
Li6 0.00212 0.00183 0.00014
Li7 -0.00378 0.00778 0.00127
Na1 0.00016 -0.00001 0.00044
Na2 0.00107 0.00242 0.00010
Na3 -0.00013 0.00015 0.00051
Na4 -0.00020 -0.00016 -0.00031
Na5 -0.00477 0.00683 0.00245
Na6 -0.00026 0.00209 0.00006
Na7 -0.00099 0.00187 -0.00153
Na8 0.00069 -0.00112 0.00006
Cu1 -0.00050 -0.00018 0.00090
Cu2 0.00003 -0.00062 -0.00149
Cu3 0.00136 -0.00064 0.00068
Cu4 0.00004 -0.00029 0.00031
Cu5 0.00010 -0.00023 0.00178
Cu6 -0.00144 0.00019 -0.00074
Cu7 -0.00019 -0.00025 0.00164
Cu8 -0.00036 0.00005 -0.00033
Ga1 -0.00131 -0.00038 -0.00331
Ga2 -0.00023 0.00020 -0.00057
Ga3 -0.00343 0.00417 0.00080
Ga4 0.00116 -0.00066 0.00313
Ga5 -0.00001 0.00058 -0.00120
Ga6 0.00039 -0.00074 -0.00055
Ga7 0.00005 0.00081 0.00059
Br1 0.01649 -0.03683 -0.00412
Br2 0.00107 0.00369 0.00263
Br3 -0.00256 -0.00166 -0.00018
Br4 0.00019 0.00128 0.00356
Br5 0.00342 -0.00368 -0.00129
Br6 0.00081 0.00103 -0.00060
Br7 0.00129 -0.00015 0.00072
Br8 0.00065 -0.00156 0.00024
Br9 0.00174 0.00159 -0.00152
Br10 -0.00199 -0.00150 0.00118
Br11 0.00186 0.00244 0.00018
Br12 -0.00126 0.00369 -0.00138
Br13 -0.00182 -0.00201 -0.00086
Br14 -0.00201 0.00297 -0.00240
Br15 -0.00161 0.00201 -0.00067
Br16 0.00055 -0.00036 -0.00005
Br17 -0.00003 0.00065 0.00014
Br18 -0.00192 -0.00067 -0.00328
Br19 -0.00030 -0.00133 0.00018
Br20 0.00092 -0.00076 0.00035
Br21 0.00147 0.00146 -0.00153
Br22 -0.00478 -0.00047 0.00135
Br23 -0.00078 0.00010 -0.00066
Br24 0.00089 0.00472 0.00141
Br25 -0.00024 -0.00006 -0.00067
Br26 -0.00111 -0.00094 -0.00027
Br27 -0.00017 0.00123 0.00060
Br28 0.00000 0.00069 0.00244
Br29 0.00110 -0.00009 0.00024
Br30 -0.00096 -0.00002 -0.00015

Br1 moved by 0.00520 -0.01407 -0.00009
Li1 0.00052 -0.00244 -0.00072
Li2 -0.00159 0.00078 0.00094
Li3 -0.00050 -0.00053 -0.00113
Li4 -0.00004 0.00165 0.00022
Li5 0.00108 0.00025 -0.00092
Li6 0.00035 0.00040 -0.00038
Li7 0.00338 -0.00750 -0.00031
Na1 0.00049 0.00046 0.00019
Na2 -0.00055 -0.00248 0.00034
Na3 -0.00047 0.00023 -0.00086
Na4 -0.00008 -0.00029 -0.00010
Na5 0.00410 -0.00701 -0.00342
Na6 0.00062 -0.00087 -0.00010
Na7 0.00076 -0.00236 0.00094
Na8 -0.00023 0.00119 0.00045
Cu1 0.00119 0.00088 0.00041
Cu2 0.00038 0.00028 0.00051
Cu3 0.00120 -0.00100 0.00050
Cu4 0.00046 -0.00030 0.00098
Cu5 -0.00008 0.00042 0.00131
Cu6 -0.00151 0.00038 -0.00052
Cu7 -0.00095 0.00031 -0.00065
Cu8 -0.00080 0.00137 -0.00020
Ga1 0.00078 -0.00010 -0.00061
Ga2 -0.00017 -0.00119 -0.00055
Ga3 -0.00394 0.00185 0.00321
Ga4 0.00057 0.00032 0.00384
Ga5 -0.00031 0.00108 -0.00045
Ga6 0.00071 0.00081 -0.00060
Ga7 0.00000 0.00042 0.00053
Br1 -0.01605 0.03716 0.00323
Br2 -0.00246 -0.00416 -0.00139
Br3 -0.00246 -0.00186 -0.00049
Br4 0.00216 -0.00154 -0.00191
Br5 0.00090 -0.00392 0.00270
Br6 0.00039 0.00019 -0.00066
Br7 0.00093 -0.00027 0.00016
Br8 0.00068 -0.00211 0.00056
Br9 0.00149 0.00157 -0.00089
Br10 0.00166 -0.00058 0.00015
Br11 0.00213 0.00122 -0.00048
Br12 0.00271 -0.00244 0.00253
Br13 -0.00099 -0.00038 -0.00040
Br14 0.00336 -0.00245 0.00251
Br15 -0.00077 0.00099 -0.00125
Br16 0.00054 -0.00036 -0.00067
Br17 0.00004 0.00064 -0.00001
Br18 -0.00207 -0.00081 -0.00258
Br19 -0.00023 0.00042 0.00000
Br20 -0.00009 -0.00184 0.00021
Br21 -0.00142 0.00045 0.00190
Br22 0.00553 0.00012 -0.00306
Br23 -0.00075 -0.00004 -0.00067
Br24 -0.00030 -0.00415 -0.00105
Br25 0.00038 -0.00050 -0.00082
Br26 -0.00085 -0.00045 0.00006
Br27 0.00039 -0.00032 0.00064
Br28 -0.00076 -0.00116 -0.00152
Br29 0.00152 -0.00071 0.00035
Br30 -0.00056 0.00052 -0.00001

Br1 moved by -0.00155 -0.00655 0.01341
Li1 -0.00127 -0.00167 0.00134
Li2 -0.00138 0.00033 0.00102
Li3 0.00001 0.00023 -0.00035
Li4 -0.00005 0.00096 0.00017
Li5 0.00065 0.00038 -0.00052
Li6 0.00105 0.00099 0.00039
Li7 0.00000 -0.00183 0.00252
Na1 0.00080 0.00072 0.00008
Na2 -0.00175 -0.00206 0.00184
Na3 -0.00035 0.00035 -0.00089
Na4 -0.00014 -0.00029 -0.00060
Na5 -0.00101 -0.00003 0.00103
Na6 0.00027 -0.00029 0.00204
Na7 0.00059 -0.00199 0.00493
Na8 -0.00005 0.00060 0.00052
Cu1 0.00053 0.00056 0.00079
Cu2 -0.00011 -0.00048 0.00005
Cu3 0.00113 -0.00121 0.00027
Cu4 0.00030 -0.00029 0.00044
Cu5 -0.00046 0.00106 0.00064
Cu6 -0.00136 0.00005 -0.00089
Cu7 -0.00059 0.00017 -0.00016
Cu8 -0.00026 0.00006 -0.00030
Ga1 -0.00086 -0.00160 -0.00136
Ga2 0.00038 -0.00099 -0.00178
Ga3 -0.00257 0.00208 0.00134
Ga4 0.00103 -0.00049 0.00406
Ga5 -0.00024 0.00081 -0.00106
Ga6 0.00058 0.00071 -0.00053
Ga7 0.00009 0.00061 -0.00005
Br1 0.00578 0.01442 -0.02784
Br2 -0.00105 -0.00131 -0.00064
Br3 -0.00269 -0.00182 -0.00098
Br4 0.00030 0.00228 0.00271
Br5 -0.00076 -0.00604 0.00596
Br6 0.00034 0.00063 -0.00079
Br7 0.00129 0.00000 0.00080
Br8 0.00072 -0.00203 0.00082
Br9 0.00137 0.00114 -0.00023
Br10 -0.00116 -0.00061 0.00052
Br11 0.00201 0.00165 -0.00001
Br12 0.00253 -0.00213 0.00152
Br13 0.00025 -0.00027 0.00006
Br14 0.00262 -0.00171 0.00100
Br15 -0.00094 0.00136 -0.00138
Br16 0.00060 -0.00027 -0.00025
Br17 -0.00001 0.00073 0.00035
Br18 -0.00196 -0.00111 -0.00215
Br19 0.00163 0.00099 0.00090
Br20 0.00028 -0.00165 0.00009
Br21 -0.00273 -0.00179 0.00360
Br22 -0.00201 0.00091 -0.00093
Br23 -0.00089 -0.00008 -0.00109
Br24 0.00022 -0.00144 -0.00096
Br25 -0.00008 -0.00016 -0.00036
Br26 -0.00106 -0.00058 0.00015
Br27 0.00017 0.00025 0.00075
Br28 0.00000 0.00191 0.00237
Br29 0.00146 -0.00069 0.00088
Br30 -0.00083 0.00017 0.00013

Br1 moved by 0.00155 0.00655 -0.01341
Li1 0.00061 0.00118 -0.00248
Li2 -0.00047 -0.00113 0.00037
Li3 0.00038 0.00007 -0.00121
Li4 0.00021 0.00187 -0.00019
Li5 0.00063 -0.00152 -0.00025
Li6 0.00141 0.00124 -0.00063
Li7 0.00010 0.00128 -0.00176
Na1 -0.00016 -0.00028 0.00054
Na2 0.00234 0.00206 -0.00138
Na3 -0.00025 0.00003 0.00053
Na4 -0.00014 -0.00016 0.00019
Na5 -0.00010 0.00044 -0.00167
Na6 0.00019 0.00145 -0.00179
Na7 -0.00095 0.00163 -0.00606
Na8 0.00050 -0.00052 -0.00001
Cu1 0.00014 0.00013 0.00053
Cu2 0.00053 0.00014 -0.00102
Cu3 0.00142 -0.00043 0.00091
Cu4 0.00019 -0.00030 0.00084
Cu5 0.00046 -0.00085 0.00244
Cu6 -0.00160 0.00052 -0.00037
Cu7 -0.00056 -0.00011 0.00116
Cu8 -0.00091 0.00136 -0.00022
Ga1 0.00033 0.00112 -0.00257
Ga2 -0.00079 0.00000 0.00066
Ga3 -0.00479 0.00392 0.00268
Ga4 0.00069 0.00014 0.00292
Ga5 -0.00008 0.00085 -0.00059
Ga6 0.00052 -0.00063 -0.00060
Ga7 -0.00004 0.00061 0.00116
Br1 -0.00537 -0.01391 0.02706
Br2 -0.00030 0.00093 0.00192
Br3 -0.00233 -0.00169 0.00031
Br4 0.00205 -0.00252 -0.00108
Br5 0.00498 -0.00165 -0.00440
Br6 0.00086 0.00058 -0.00048
Br7 0.00093 -0.00043 0.00008
Br8 0.00060 -0.00164 -0.00002
Br9 0.00185 0.00202 -0.00218
Br10 0.00082 -0.00148 0.00081
Br11 0.00198 0.00200 -0.00027
Br12 -0.00108 0.00336 -0.00033
Br13 -0.00305 -0.00212 -0.00132
Br14 -0.00130 0.00226 -0.00093
Br15 -0.00143 0.00164 -0.00055
Br16 0.00048 -0.00045 -0.00047
Br17 0.00002 0.00057 -0.00022
Br18 -0.00202 -0.00038 -0.00372
Br19 -0.00219 -0.00191 -0.00072
Br20 0.00055 -0.00094 0.00048
Br21 0.00284 0.00379 -0.00330
Br22 0.00283 -0.00123 -0.00082
Br23 -0.00065 0.00014 -0.00025
Br24 0.00035 0.00192 0.00131
Br25 0.00022 -0.00040 -0.00113
Br26 -0.00090 -0.00081 -0.00036
Br27 0.00006 0.00067 0.00048
Br28 -0.00076 -0.00241 -0.00146
Br29 0.00115 -0.00011 -0.00028
Br30 -0.00068 0.00033 -0.00029

Br2 moved by 0.01500 0.00002 0.00002
Li1 0.00163 -0.00070 -0.00041
Li2 -0.00203 0.00233 0.00129
Li3 -0.00014 0.00051 -0.00055
Li4 -0.00071 0.00148 -0.00027
Li5 -0.00049 -0.00097 -0.00019
Li6 0.00051 0.00167 0.00008
Li7 0.00019 -0.00043 0.00027
Na1 0.00081 -0.00006 0.00020
Na2 0.00010 -0.00021 0.00024
Na3 -0.00040 0.00033 -0.00011
Na4 -0.00038 0.00028 -0.00055
Na5 0.00643 0.00486 -0.00102
Na6 0.00014 0.00040 -0.00047
Na7 0.00037 -0.00045 -0.00021
Na8 -0.00057 -0.00017 0.00011
Cu1 0.01686 0.00986 -0.00673
Cu2 -0.00032 -0.00022 -0.00055
Cu3 0.00162 -0.00112 0.00040
Cu4 -0.00165 -0.00095 -0.00083
Cu5 0.00003 0.00007 0.00140
Cu6 -0.00136 0.00050 -0.00057
Cu7 -0.00079 0.00025 -0.00005
Cu8 -0.00082 0.00075 -0.00048
Ga1 0.00972 -0.00149 0.00831
Ga2 -0.00064 -0.00087 -0.00065
Ga3 -0.00370 0.00293 0.00210
Ga4 0.00184 -0.00012 0.00313
Ga5 -0.00091 0.00065 0.00061
Ga6 0.00133 0.00042 -0.00143
Ga7 0.00118 -0.00029 0.00100
Br1 -0.00015 0.00206 -0.00007
Br2 -0.05926 -0.02114 0.00519
Br3 -0.00262 -0.00190 -0.00019
Br4 0.00127 -0.00010 0.00093
Br5 0.00202 -0.00369 0.00079
Br6 0.00170 0.00426 -0.00480
Br7 0.00202 0.00018 0.00054
Br8 0.00116 -0.00208 0.00048
Br9 0.00137 0.00158 -0.00117
Br10 0.00039 -0.00101 0.00074
Br11 0.00598 0.00093 -0.00232
Br12 0.00082 0.00034 0.00049
Br13 -0.00140 -0.00109 -0.00050
Br14 0.00230 0.00046 0.00132
Br15 -0.00107 0.00020 0.00032
Br16 0.00078 -0.00049 0.00134
Br17 -0.00014 0.00110 0.00057
Br18 -0.00194 -0.00064 -0.00280
Br19 0.00166 -0.00393 0.00192
Br20 0.00982 0.00501 0.00531
Br21 0.00007 0.00141 0.00023
Br22 0.00023 -0.00033 -0.00101
Br23 0.00648 -0.00239 -0.00354
Br24 0.00050 0.00039 0.00030
Br25 0.00027 -0.00037 -0.00073
Br26 -0.00095 -0.00052 -0.00017
Br27 0.00031 0.00026 0.00070
Br28 0.00010 0.00335 -0.00579
Br29 0.00112 -0.00094 -0.00227
Br30 -0.00036 0.00002 0.00006

Br2 moved by -0.01500 -0.00002 -0.00002
Li1 -0.00220 0.00034 -0.00069
Li2 0.00017 -0.00310 0.00011
Li3 0.00053 -0.00022 -0.00101
Li4 0.00086 0.00136 0.00025
Li5 0.00176 -0.00016 -0.00058
Li6 0.00195 0.00056 -0.00031
Li7 -0.00010 -0.00009 0.00048
Na1 -0.00016 0.00050 0.00042
Na2 0.00040 0.00014 0.00020
Na3 -0.00020 0.00005 -0.00024
Na4 0.00010 -0.00072 0.00015
Na5 -0.00714 -0.00420 0.00032
Na6 0.00022 0.00082 0.00039
Na7 -0.00059 -0.00003 -0.00035
Na8 0.00101 0.00025 0.00040
Cu1 -0.01770 -0.01030 0.00872
Cu2 0.00074 -0.00013 -0.00042
Cu3 0.00093 -0.00053 0.00077
Cu4 0.00212 0.00035 0.00207
Cu5 -0.00002 0.00014 0.00168
Cu6 -0.00159 0.00007 -0.00069
Cu7 -0.00035 -0.00018 0.00104
Cu8 -0.00035 0.00067 -0.00005
Ga1 -0.01020 0.00103 -0.01232
Ga2 0.00024 -0.00012 -0.00046
Ga3 -0.00367 0.00308 0.00191
Ga4 -0.00009 -0.00026 0.00384
Ga5 0.00058 0.00100 -0.00224
Ga6 -0.00019 -0.00033 0.00028
Ga7 -0.00112 0.00151 0.00012
Br1 0.00048 -0.00148 -0.00087
Br2 0.05917 0.02141 -0.00437
Br3 -0.00241 -0.00162 -0.00048
Br4 0.00109 -0.00016 0.00068
Br5 0.00230 -0.00393 0.00063
Br6 -0.00055 -0.00305 0.00354
Br7 0.00022 -0.00061 0.00034
Br8 0.00016 -0.00160 0.00031
Br9 0.00185 0.00158 -0.00124
Br10 -0.00072 -0.00107 0.00059
Br11 -0.00187 0.00269 0.00197
Br12 0.00067 0.00085 0.00070
Br13 -0.00140 -0.00129 -0.00074
Br14 -0.00099 0.00013 -0.00123
Br15 -0.00130 0.00278 -0.00222
Br16 0.00031 -0.00023 -0.00206
Br17 0.00016 0.00019 -0.00044
Br18 -0.00205 -0.00085 -0.00306
Br19 -0.00225 0.00309 -0.00180
Br20 -0.00917 -0.00774 -0.00489
Br21 -0.00003 0.00052 0.00015
Br22 0.00056 0.00000 -0.00071
Br23 -0.00820 0.00251 0.00230
Br24 0.00008 0.00010 0.00005
Br25 -0.00012 -0.00019 -0.00077
Br26 -0.00101 -0.00086 -0.00004
Br27 -0.00008 0.00066 0.00053
Br28 -0.00088 -0.00379 0.00668
Br29 0.00149 0.00014 0.00286
Br30 -0.00116 0.00048 -0.00023

Br2 moved by -0.00520 0.01407 0.00009
Li1 0.00003 0.00048 -0.00171
Li2 0.00138 -0.00349 -0.00004
Li3 0.00079 -0.00083 -0.00133
Li4 0.00067 0.00237 0.00006
Li5 0.00051 -0.00117 -0.00036
Li6 0.00148 0.00095 -0.00037
Li7 0.00047 -0.00101 0.00022
Na1 0.00014 -0.00017 0.00000
Na2 -0.00027 -0.00049 0.00024
Na3 -0.00015 -0.00025 -0.00021
Na4 0.00005 -0.00044 0.00056
Na5 0.00209 0.00250 -0.00067
Na6 0.00004 0.00071 -0.00030
Na7 -0.00042 -0.00091 0.00008
Na8 0.00052 0.00030 0.00049
Cu1 0.00238 0.00119 0.00067
Cu2 0.00030 -0.00029 -0.00039
Cu3 0.00088 -0.00071 0.00060
Cu4 0.00162 -0.00008 0.00208
Cu5 -0.00014 0.00027 0.00167
Cu6 -0.00154 0.00024 -0.00048
Cu7 -0.00058 -0.00005 0.00057
Cu8 -0.00045 0.00058 -0.00002
Ga1 -0.00492 0.00639 -0.00884
Ga2 -0.00021 -0.00078 -0.00034
Ga3 -0.00351 0.00291 0.00162
Ga4 0.00095 -0.00128 0.00393
Ga5 0.00019 0.00149 -0.00178
Ga6 0.00092 0.00045 0.00060
Ga7 -0.00092 0.00160 -0.00068
Br1 0.00133 0.00403 0.00044
Br2 0.00004 -0.02468 0.01319
Br3 -0.00242 -0.00105 -0.00055
Br4 0.00107 0.00003 0.00086
Br5 0.00209 -0.00374 0.00114
Br6 0.00156 0.00320 -0.00514
Br7 0.00050 -0.00069 0.00034
Br8 0.00075 -0.00183 0.00069
Br9 0.00179 0.00174 -0.00148
Br10 -0.00036 -0.00099 0.00074
Br11 -0.00003 0.00164 0.00112
Br12 0.00057 0.00126 0.00062
Br13 -0.00111 -0.00102 -0.00044
Br14 0.00023 0.00007 -0.00011
Br15 -0.00184 0.00296 -0.00261
Br16 0.00055 -0.00017 -0.00160
Br17 0.00011 0.00018 -0.00036
Br18 -0.00219 -0.00080 -0.00325
Br19 -0.00487 0.00502 -0.00393
Br20 0.00328 -0.00049 0.00177
Br21 0.00009 0.00133 0.00015
Br22 0.00016 0.00031 -0.00036
Br23 -0.00415 0.00037 0.00053
Br24 0.00024 0.00063 0.00015
Br25 0.00006 -0.00032 -0.00108
Br26 -0.00093 -0.00058 0.00032
Br27 0.00004 0.00050 0.00054
Br28 0.00166 0.00088 -0.00280
Br29 0.00091 0.00096 0.00556
Br30 -0.00109 0.00100 -0.00030

Br2 moved by 0.00520 -0.01407 -0.00009
Li1 -0.00072 -0.00069 0.00068
Li2 -0.00326 0.00270 0.00145
Li3 -0.00040 0.00113 -0.00023
Li4 -0.00051 0.00046 -0.00007
Li5 0.00076 0.00004 -0.00040
Li6 0.00098 0.00130 0.00013
Li7 -0.00039 0.00049 0.00052
Na1 0.00051 0.00061 0.00063
Na2 0.00077 0.00043 0.00020
Na3 -0.00045 0.00063 -0.00014
Na4 -0.00033 0.00000 -0.00096
Na5 -0.00317 -0.00219 0.00001
Na6 0.00032 0.00050 0.00023
Na7 0.00019 0.00044 -0.00063
Na8 -0.00008 -0.00023 0.00001
Cu1 -0.00166 -0.00039 0.00061
Cu2 0.00011 -0.00005 -0.00059
Cu3 0.00168 -0.00093 0.00057
Cu4 -0.00117 -0.00053 -0.00084
Cu5 0.00015 -0.00007 0.00141
Cu6 -0.00142 0.00033 -0.00077
Cu7 -0.00056 0.00011 0.00043
Cu8 -0.00072 0.00084 -0.00052
Ga1 0.00440 -0.00689 0.00479
Ga2 -0.00018 -0.00020 -0.00077
Ga3 -0.00386 0.00310 0.00239
Ga4 0.00078 0.00093 0.00303
Ga5 -0.00052 0.00016 0.00013
Ga6 0.00018 -0.00038 -0.00175
Ga7 0.00099 -0.00040 0.00181
Br1 -0.00096 -0.00337 -0.00136
Br2 -0.00126 0.02388 -0.01168
Br3 -0.00261 -0.00248 -0.00011
Br4 0.00129 -0.00029 0.00076
Br5 0.00222 -0.00388 0.00027
Br6 -0.00036 -0.00198 0.00390
Br7 0.00174 0.00027 0.00054
Br8 0.00058 -0.00184 0.00010
Br9 0.00143 0.00143 -0.00093
Br10 0.00002 -0.00110 0.00059
Br11 0.00405 0.00202 -0.00142
Br12 0.00092 -0.00007 0.00057
Br13 -0.00169 -0.00136 -0.00081
Br14 0.00105 0.00052 0.00016
Br15 -0.00051 0.00000 0.00074
Br16 0.00054 -0.00055 0.00091
Br17 -0.00009 0.00112 0.00050
Br18 -0.00179 -0.00068 -0.00261
Br19 0.00416 -0.00576 0.00397
Br20 -0.00242 -0.00207 -0.00120
Br21 -0.00004 0.00059 0.00022
Br22 0.00063 -0.00063 -0.00135
Br23 0.00260 -0.00034 -0.00187
Br24 0.00033 -0.00015 0.00020
Br25 0.00009 -0.00024 -0.00041
Br26 -0.00103 -0.00081 -0.00053
Br27 0.00019 0.00042 0.00069
Br28 -0.00241 -0.00137 0.00371
Br29 0.00172 -0.00179 -0.00507
Br30 -0.00043 -0.00051 0.00013

Br2 moved by -0.00155 -0.00655 0.01341
Li1 0.00098 -0.00346 0.00031
Li2 -0.00236 0.00125 0.00220
Li3 -0.00030 0.00087 -0.00024
Li4 0.00000 0.00063 0.00151
Li5 0.00104 -0.00008 -0.00034
Li6 0.00153 0.00005 -0.00015
Li7 -0.00006 -0.00003 0.00036
Na1 0.00008 0.00024 0.00094
Na2 0.00032 0.00018 0.00025
Na3 -0.00012 0.00016 -0.00023
Na4 -0.00063 0.00097 -0.00084
Na5 -0.00553 -0.00351 0.00113
Na6 -0.00009 0.00005 -0.00067
Na7 -0.00012 0.00064 0.00008
Na8 0.00044 0.00052 0.00014
Cu1 -0.00975 -0.00418 0.00125
Cu2 -0.00049 0.00016 -0.00101
Cu3 0.00208 -0.00139 0.00002
Cu4 -0.00517 -0.00164 -0.00508
Cu5 0.00001 0.00022 0.00069
Cu6 -0.00113 0.00028 -0.00110
Cu7 -0.00079 0.00023 -0.00009
Cu8 -0.00072 0.00093 -0.00072
Ga1 0.00828 -0.00501 0.02339
Ga2 0.00009 0.00060 -0.00067
Ga3 -0.00333 0.00227 0.00145
Ga4 0.00014 0.00216 0.00315
Ga5 -0.00061 -0.00067 -0.00009
Ga6 -0.00081 0.00040 -0.00333
Ga7 0.00197 -0.00056 -0.00061
Br1 0.00022 0.00019 -0.00119
Br2 0.01962 0.03037 -0.04656
Br3 -0.00249 -0.00240 -0.00019
Br4 0.00124 -0.00019 0.00105
Br5 0.00173 -0.00279 0.00187
Br6 -0.00114 -0.00771 0.00922
Br7 0.00346 0.00043 0.00086
Br8 0.00032 -0.00145 0.00017
Br9 0.00129 0.00118 -0.00058
Br10 -0.00022 -0.00088 0.00006
Br11 0.00152 0.00239 -0.00091
Br12 0.00076 0.00034 0.00030
Br13 -0.00160 -0.00105 -0.00019
Br14 0.00131 0.00059 0.00111
Br15 -0.00056 -0.00018 0.00061
Br16 0.00098 -0.00117 0.00468
Br17 0.00001 0.00171 0.00193
Br18 -0.00135 -0.00055 -0.00207
Br19 0.00262 -0.00401 -0.00024
Br20 -0.00280 -0.00309 -0.00155
Br21 0.00008 0.00045 -0.00007
Br22 0.00054 -0.00022 -0.00069
Br23 -0.00502 0.00175 0.00029
Br24 0.00043 -0.00004 0.00042
Br25 0.00008 -0.00074 0.00004
Br26 -0.00111 0.00006 0.00047
Br27 0.00030 0.00001 0.00095
Br28 -0.00480 -0.00575 0.00738
Br29 0.00077 0.00098 0.00115
Br30 -0.00078 -0.00027 -0.00009

Br2 moved by 0.00155 0.00655 -0.01341
Li1 -0.00156 0.00306 -0.00141
Li2 0.00051 -0.00208 -0.00080
Li3 0.00069 -0.00057 -0.00131
Li4 0.00016 0.00221 -0.00154
Li5 0.00023 -0.00106 -0.00043
Li6 0.00093 0.00220 -0.00008
Li7 0.00015 -0.00049 0.00039
Na1 0.00057 0.00020 -0.00032
Na2 0.00018 -0.00024 0.00019
Na3 -0.00048 0.00021 -0.00013
Na4 0.00035 -0.00143 0.00043
Na5 0.00453 0.00391 -0.00177
Na6 0.00045 0.00118 0.00060
Na7 -0.00010 -0.00112 -0.00065
Na8 0.00000 -0.00045 0.00038
Cu1 0.00960 0.00450 0.00003
Cu2 0.00092 -0.00050 0.00005
Cu3 0.00047 -0.00025 0.00116
Cu4 0.00573 0.00108 0.00641
Cu5 0.00000 -0.00002 0.00239
Cu6 -0.00183 0.00029 -0.00016
Cu7 -0.00035 -0.00017 0.00110
Cu8 -0.00045 0.00049 0.00019
Ga1 -0.00945 0.00495 -0.02928
Ga2 -0.00050 -0.00160 -0.00046
Ga3 -0.00404 0.00374 0.00256
Ga4 0.00158 -0.00251 0.00384
Ga5 0.00029 0.00235 -0.00159
Ga6 0.00191 -0.00031 0.00216
Ga7 -0.00194 0.00181 0.00173
Br1 0.00012 0.00035 0.00025
Br2 -0.01968 -0.03095 0.04985
Br3 -0.00252 -0.00112 -0.00049
Br4 0.00112 -0.00007 0.00056
Br5 0.00258 -0.00482 -0.00045
Br6 0.00227 0.00876 -0.01029
Br7 -0.00127 -0.00086 0.00001
Br8 0.00101 -0.00222 0.00064
Br9 0.00193 0.00199 -0.00183
Br10 -0.00012 -0.00121 0.00127
Br11 0.00245 0.00126 0.00065
Br12 0.00073 0.00085 0.00089
Br13 -0.00119 -0.00133 -0.00107
Br14 -0.00001 -0.00001 -0.00107
Br15 -0.00178 0.00316 -0.00253
Br16 0.00010 0.00045 -0.00542
Br17 0.00000 -0.00044 -0.00182
Br18 -0.00263 -0.00093 -0.00379
Br19 -0.00324 0.00316 0.00040
Br20 0.00367 0.00053 0.00213
Br21 -0.00004 0.00148 0.00045
Br22 0.00025 -0.00012 -0.00104
Br23 0.00348 -0.00169 -0.00163
Br24 0.00014 0.00053 -0.00008
Br25 0.00007 0.00017 -0.00153
Br26 -0.00085 -0.00145 -0.00068
Br27 -0.00007 0.00091 0.00028
Br28 0.00421 0.00548 -0.00674
Br29 0.00186 -0.00181 -0.00054
Br30 -0.00073 0.00077 -0.00008

Br3 moved by 0.01500 0.00002 0.00002
Li1 -0.00043 0.00006 -0.00036
Li2 -0.00153 -0.00187 0.00139
Li3 0.00422 -0.00458 -0.00234
Li4 0.00021 0.00149 -0.00011
Li5 -0.00047 -0.00077 -0.00046
Li6 0.00142 0.00098 0.00014
Li7 -0.00071 -0.00023 0.00007
Na1 0.00078 0.00036 0.00029
Na2 0.00608 0.00378 -0.00090
Na3 -0.00016 0.00028 0.00014
Na4 -0.00008 -0.00032 -0.00028
Na5 -0.00072 -0.00003 -0.00029
Na6 -0.00003 0.00053 0.00001
Na7 -0.00065 -0.00008 -0.00011
Na8 -0.00034 0.00001 0.00044
Cu1 0.00045 0.00057 0.00073
Cu2 0.00006 -0.00020 0.00000
Cu3 0.00229 0.00029 -0.00013
Cu4 0.00028 -0.00020 0.00054
Cu5 -0.00007 0.00011 0.00126
Cu6 -0.00133 0.00017 -0.00075
Cu7 -0.00049 0.00000 0.00046
Cu8 -0.00086 0.00081 -0.00061
Ga1 -0.00025 -0.00020 -0.00200
Ga2 -0.00005 -0.00102 -0.00138
Ga3 -0.00394 0.00299 0.00121
Ga4 0.00663 -0.00035 0.01105
Ga5 -0.00046 0.00088 -0.00098
Ga6 0.00196 -0.00044 -0.00079
Ga7 0.00039 0.00107 0.00072
Br1 0.00060 0.00040 -0.00057
Br2 -0.00078 -0.00013 0.00067
Br3 -0.03503 -0.00002 -0.00914
Br4 0.00143 0.00003 0.00074
Br5 0.00242 -0.00415 0.00085
Br6 0.00010 -0.00159 -0.00391
Br7 0.00123 -0.00017 0.00067
Br8 0.00088 -0.00193 0.00040
Br9 0.00167 0.00155 -0.00110
Br10 -0.00022 0.00054 0.00101
Br11 0.00230 0.00210 0.00000
Br12 0.00631 0.00038 -0.00110
Br13 -0.00186 -0.00114 -0.00224
Br14 0.00070 0.00050 0.00001
Br15 0.00373 0.00537 0.00531
Br16 0.00021 -0.00034 -0.00012
Br17 -0.00032 0.00053 0.00007
Br18 -0.00195 -0.00086 -0.00271
Br19 -0.00033 -0.00064 0.00002
Br20 0.00169 -0.00290 0.00093
Br21 0.00293 0.00218 0.00234
Br22 0.00246 -0.00317 0.00239
Br23 -0.00089 -0.00010 -0.00084
Br24 0.00182 -0.00024 -0.00035
Br25 0.00052 0.00022 -0.00009
Br26 -0.00108 -0.00083 -0.00021
Br27 0.00031 0.00051 0.00072
Br28 -0.00035 -0.00013 0.00055
Br29 0.00110 0.00001 -0.00088
Br30 -0.00140 0.00017 -0.00036

Br3 moved by -0.01500 -0.00002 -0.00002
Li1 -0.00012 -0.00049 -0.00077
Li2 -0.00026 0.00112 -0.00001
Li3 -0.00384 0.00473 0.00072
Li4 -0.00005 0.00134 0.00009
Li5 0.00174 -0.00037 -0.00030
Li6 0.00104 0.00126 -0.00038
Li7 0.00081 -0.00029 0.00067
Na1 -0.00011 0.00008 0.00034
Na2 -0.00601 -0.00418 0.00143
Na3 -0.00044 0.00010 -0.00050
Na4 -0.00020 -0.00012 -0.00013
Na5 -0.00035 0.00040 -0.00038
Na6 0.00039 0.00069 -0.00009
Na7 0.00043 -0.00039 -0.00044
Na8 0.00078 0.00006 0.00007
Cu1 0.00023 0.00013 0.00058
Cu2 0.00036 -0.00014 -0.00098
Cu3 0.00023 -0.00195 0.00132
Cu4 0.00022 -0.00040 0.00075
Cu5 0.00008 0.00009 0.00182
Cu6 -0.00163 0.00041 -0.00050
Cu7 -0.00065 0.00006 0.00054
Cu8 -0.00030 0.00062 0.00007
Ga1 -0.00028 -0.00027 -0.00192
Ga2 -0.00035 0.00004 0.00028
Ga3 -0.00343 0.00302 0.00280
Ga4 -0.00497 0.00002 -0.00415
Ga5 0.00014 0.00078 -0.00066
Ga6 -0.00085 0.00051 -0.00035
Ga7 -0.00035 0.00014 0.00041
Br1 -0.00026 0.00018 -0.00037
Br2 -0.00057 -0.00026 0.00061
Br3 0.03025 -0.00311 0.00846
Br4 0.00092 -0.00030 0.00088
Br5 0.00190 -0.00346 0.00057
Br6 0.00112 0.00282 0.00265
Br7 0.00099 -0.00025 0.00021
Br8 0.00044 -0.00174 0.00039
Br9 0.00155 0.00162 -0.00131
Br10 -0.00010 -0.00263 0.00032
Br11 0.00168 0.00156 -0.00029
Br12 -0.00466 0.00081 0.00223
Br13 -0.00093 -0.00125 0.00101
Br14 0.00059 0.00008 0.00005
Br15 -0.00597 -0.00224 -0.00711
Br16 0.00088 -0.00038 -0.00060
Br17 0.00035 0.00076 0.00005
Br18 -0.00203 -0.00063 -0.00315
Br19 -0.00023 -0.00028 0.00014
Br20 -0.00088 0.00035 -0.00039
Br21 -0.00294 -0.00029 -0.00202
Br22 -0.00165 0.00278 -0.00406
Br23 -0.00065 0.00015 -0.00049
Br24 -0.00129 0.00073 0.00071
Br25 -0.00040 -0.00079 -0.00142
Br26 -0.00088 -0.00055 0.00001
Br27 -0.00009 0.00041 0.00052
Br28 -0.00041 -0.00035 0.00039
Br29 0.00151 -0.00081 0.00147
Br30 -0.00012 0.00033 0.00021

Br3 moved by -0.00520 0.01407 0.00009
Li1 -0.00001 -0.00100 -0.00080
Li2 -0.00296 -0.00060 0.00142
Li3 -0.00337 0.00923 0.00154
Li4 0.00055 0.00053 -0.00012
Li5 0.00116 -0.00011 -0.00025
Li6 0.00116 0.00053 0.00035
Li7 0.00051 0.00031 0.00048
Na1 -0.00005 0.00084 -0.00035
Na2 0.00172 0.00201 -0.00006
Na3 -0.00025 0.00038 -0.00026
Na4 -0.00001 -0.00037 -0.00042
Na5 -0.00106 -0.00024 -0.00027
Na6 0.00012 0.00053 0.00004
Na7 -0.00001 -0.00027 -0.00044
Na8 0.00024 -0.00021 0.00027
Cu1 0.00061 0.00014 0.00069
Cu2 0.00038 -0.00001 -0.00068
Cu3 0.00134 -0.00089 0.00070
Cu4 0.00033 -0.00026 0.00071
Cu5 0.00005 -0.00011 0.00157
Cu6 -0.00157 0.00053 -0.00056
Cu7 -0.00058 -0.00005 0.00047
Cu8 -0.00067 0.00086 -0.00051
Ga1 -0.00016 -0.00100 -0.00149
Ga2 -0.00069 -0.00043 -0.00110
Ga3 -0.00340 0.00303 0.00396
Ga4 -0.00105 0.00526 -0.00043
Ga5 -0.00014 0.00069 -0.00062
Ga6 -0.00072 -0.00066 -0.00151
Ga7 0.00023 0.00040 0.00149
Br1 0.00009 0.00038 -0.00044
Br2 -0.00077 0.00046 0.00027
Br3 0.01009 -0.03162 -0.00321
Br4 0.00101 -0.00040 0.00078
Br5 0.00187 -0.00328 0.00035
Br6 0.00006 0.00505 0.00659
Br7 0.00099 -0.00003 0.00043
Br8 0.00057 -0.00185 0.00034
Br9 0.00149 0.00165 -0.00098
Br10 0.00065 0.00217 0.00130
Br11 0.00199 0.00211 -0.00038
Br12 -0.00111 -0.00014 0.00111
Br13 -0.00150 -0.00128 -0.00167
Br14 0.00074 0.00055 -0.00010
Br15 0.00113 0.00186 0.00113
Br16 0.00064 -0.00047 -0.00045
Br17 0.00017 0.00071 -0.00017
Br18 -0.00181 -0.00074 -0.00266
Br19 -0.00076 0.00023 0.00033
Br20 -0.00159 0.00046 -0.00088
Br21 -0.00008 0.00044 0.00014
Br22 -0.00355 0.00358 -0.00644
Br23 -0.00096 0.00053 -0.00065
Br24 -0.00018 0.00008 0.00027
Br25 -0.00013 -0.00053 -0.00080
Br26 -0.00100 -0.00069 -0.00019
Br27 0.00015 0.00054 0.00084
Br28 -0.00011 -0.00001 0.00044
Br29 0.00155 0.00037 -0.00179
Br30 -0.00097 0.00105 0.00264

Br3 moved by 0.00520 -0.01407 -0.00009
Li1 -0.00055 0.00057 -0.00033
Li2 0.00110 -0.00020 -0.00003
Li3 0.00414 -0.00968 -0.00344
Li4 -0.00038 0.00230 0.00010
Li5 0.00012 -0.00102 -0.00051
Li6 0.00131 0.00171 -0.00060
Li7 -0.00042 -0.00083 0.00026
Na1 0.00071 -0.00042 0.00097
Na2 -0.00122 -0.00205 0.00049
Na3 -0.00036 0.00000 -0.00009
Na4 -0.00027 -0.00008 0.00002
Na5 -0.00001 0.00061 -0.00040
Na6 0.00023 0.00069 -0.00012
Na7 -0.00021 -0.00021 -0.00012
Na8 0.00022 0.00029 0.00024
Cu1 0.00007 0.00058 0.00062
Cu2 0.00004 -0.00034 -0.00030
Cu3 0.00117 -0.00078 0.00050
Cu4 0.00016 -0.00034 0.00058
Cu5 -0.00004 0.00031 0.00151
Cu6 -0.00139 0.00004 -0.00070
Cu7 -0.00056 0.00011 0.00053
Cu8 -0.00049 0.00056 -0.00001
Ga1 -0.00037 0.00053 -0.00242
Ga2 0.00030 -0.00055 -0.00001
Ga3 -0.00397 0.00297 0.00002
Ga4 0.00279 -0.00560 0.00722
Ga5 -0.00018 0.00097 -0.00102
Ga6 0.00180 0.00074 0.00037
Ga7 -0.00018 0.00082 -0.00035
Br1 0.00026 0.00021 -0.00050
Br2 -0.00058 -0.00083 0.00101
Br3 -0.01547 0.02889 0.00289
Br4 0.00135 0.00013 0.00083
Br5 0.00244 -0.00434 0.00107
Br6 0.00109 -0.00372 -0.00768
Br7 0.00123 -0.00039 0.00044
Br8 0.00076 -0.00181 0.00046
Br9 0.00173 0.00152 -0.00143
Br10 -0.00100 -0.00432 0.00001
Br11 0.00200 0.00154 0.00008
Br12 0.00261 0.00135 0.00008
Br13 -0.00129 -0.00110 0.00043
Br14 0.00054 0.00003 0.00016
Br15 -0.00351 0.00112 -0.00307
Br16 0.00046 -0.00025 -0.00028
Br17 -0.00015 0.00058 0.00029
Br18 -0.00218 -0.00074 -0.00321
Br19 0.00020 -0.00115 -0.00017
Br20 0.00235 -0.00300 0.00139
Br21 0.00012 0.00149 0.00024
Br22 0.00446 -0.00402 0.00486
Br23 -0.00058 -0.00048 -0.00069
Br24 0.00074 0.00040 0.00008
Br25 0.00025 -0.00004 -0.00071
Br26 -0.00096 -0.00069 -0.00002
Br27 0.00007 0.00038 0.00039
Br28 -0.00065 -0.00047 0.00049
Br29 0.00107 -0.00117 0.00237
Br30 -0.00054 -0.00057 -0.00283

Br3 moved by -0.00155 -0.00655 0.01341
Li1 -0.00046 0.00026 0.00000
Li2 0.00289 0.00260 0.00074
Li3 0.00185 -0.00442 0.00028
Li4 -0.00012 0.00184 -0.00005
Li5 0.00058 0.00002 -0.00048
Li6 0.00106 0.00169 0.00028
Li7 0.00001 -0.00065 0.00136
Na1 -0.00019 0.00073 -0.00097
Na2 -0.00522 -0.00426 0.00275
Na3 0.00026 0.00043 -0.00109
Na4 0.00034 -0.00112 -0.00082
Na5 -0.00046 0.00027 -0.00019
Na6 0.00039 0.00087 -0.00005
Na7 -0.00019 -0.00100 -0.00035
Na8 0.00005 0.00006 0.00050
Cu1 0.00000 0.00061 0.00152
Cu2 0.00033 -0.00047 -0.00005
Cu3 0.00543 0.00219 -0.00165
Cu4 0.00029 -0.00003 0.00004
Cu5 -0.00009 0.00038 0.00117
Cu6 -0.00114 0.00000 -0.00048
Cu7 -0.00042 0.00008 0.00032
Cu8 -0.00112 0.00059 0.00007
Ga1 -0.00038 0.00014 -0.00273
Ga2 -0.00143 -0.00249 -0.00200
Ga3 -0.00448 0.00376 0.00176
Ga4 0.00272 -0.00655 0.04160
Ga5 -0.00064 0.00180 -0.00187
Ga6 0.00042 -0.00097 -0.00014
Ga7 -0.00073 0.00302 -0.00385
Br1 0.00015 0.00039 -0.00101
Br2 -0.00047 -0.00067 0.00089
Br3 -0.00782 0.00637 -0.05499
Br4 0.00142 0.00013 0.00061
Br5 0.00280 -0.00481 0.00068
Br6 0.00012 0.00218 -0.00049
Br7 0.00134 -0.00012 0.00093
Br8 0.00097 -0.00269 0.00084
Br9 0.00138 0.00162 -0.00060
Br10 -0.00007 -0.00137 0.00011
Br11 0.00204 0.00133 0.00069
Br12 -0.00253 0.00087 0.00093
Br13 -0.00187 -0.00216 0.00053
Br14 0.00066 0.00015 -0.00012
Br15 -0.00083 0.00217 -0.00249
Br16 -0.00064 -0.00037 0.00116
Br17 -0.00120 0.00002 0.00116
Br18 -0.00181 -0.00088 -0.00249
Br19 -0.00042 -0.00006 -0.00004
Br20 0.00220 -0.00334 0.00063
Br21 0.00180 0.00268 0.00156
Br22 0.00326 -0.00302 0.00104
Br23 -0.00071 -0.00018 -0.00106
Br24 -0.00005 0.00037 -0.00050
Br25 0.00300 0.00221 0.00212
Br26 -0.00099 -0.00175 0.00021
Br27 0.00022 0.00078 0.00079
Br28 -0.00036 -0.00004 0.00064
Br29 0.00069 -0.00340 0.00660
Br30 -0.00142 0.00445 0.00604

Br3 moved by 0.00155 0.00655 -0.01341
Li1 -0.00009 -0.00070 -0.00113
Li2 -0.00474 -0.00338 0.00062
Li3 -0.00143 0.00472 -0.00188
Li4 0.00030 0.00098 0.00003
Li5 0.00071 -0.00114 -0.00029
Li6 0.00141 0.00055 -0.00051
Li7 0.00009 0.00012 -0.00061
Na1 0.00077 -0.00024 0.00141
Na2 0.00554 0.00411 -0.00232
Na3 -0.00086 -0.00004 0.00073
Na4 -0.00062 0.00067 0.00042
Na5 -0.00063 0.00010 -0.00047
Na6 -0.00003 0.00035 -0.00002
Na7 -0.00004 0.00052 -0.00021
Na8 0.00040 0.00003 0.00001
Cu1 0.00068 0.00008 -0.00022
Cu2 0.00009 0.00012 -0.00092
Cu3 -0.00284 -0.00379 0.00286
Cu4 0.00020 -0.00056 0.00124
Cu5 0.00010 -0.00018 0.00192
Cu6 -0.00183 0.00058 -0.00080
Cu7 -0.00072 -0.00001 0.00069
Cu8 -0.00005 0.00083 -0.00059
Ga1 -0.00015 -0.00062 -0.00119
Ga2 0.00104 0.00149 0.00087
Ga3 -0.00290 0.00225 0.00228
Ga4 -0.00056 0.00643 -0.03243
Ga5 0.00031 -0.00013 0.00022
Ga6 0.00068 0.00104 -0.00098
Ga7 0.00079 -0.00180 0.00501
Br1 0.00019 0.00020 0.00007
Br2 -0.00088 0.00029 0.00039
Br3 0.00245 -0.01004 0.05246
Br4 0.00094 -0.00040 0.00100
Br5 0.00153 -0.00282 0.00073
Br6 0.00108 -0.00096 -0.00078
Br7 0.00088 -0.00030 -0.00005
Br8 0.00036 -0.00099 -0.00004
Br9 0.00184 0.00154 -0.00181
Br10 -0.00026 -0.00067 0.00123
Br11 0.00195 0.00233 -0.00098
Br12 0.00402 0.00031 0.00028
Br13 -0.00094 -0.00026 -0.00175
Br14 0.00062 0.00043 0.00017
Br15 -0.00158 0.00080 0.00052
Br16 0.00171 -0.00035 -0.00188
Br17 0.00120 0.00126 -0.00103
Br18 -0.00218 -0.00061 -0.00338
Br19 -0.00014 -0.00084 0.00021
Br20 -0.00139 0.00077 -0.00007
Br21 -0.00176 -0.00076 -0.00116
Br22 -0.00240 0.00263 -0.00276
Br23 -0.00083 0.00024 -0.00027
Br24 0.00063 0.00012 0.00084
Br25 -0.00283 -0.00273 -0.00359
Br26 -0.00097 0.00035 -0.00043
Br27 0.00000 0.00014 0.00043
Br28 -0.00040 -0.00044 0.00029
Br29 0.00196 0.00267 -0.00612
Br30 -0.00007 -0.00404 -0.00629

Br4 moved by 0.01500 0.00002 0.00002
Li1 0.00025 -0.00043 -0.00078
Li2 -0.00080 -0.00047 0.00077
Li3 0.00005 0.00026 -0.00129
Li4 0.00012 0.00133 -0.00018
Li5 0.00098 -0.00070 0.00076
Li6 0.00066 0.00105 -0.00029
Li7 0.00228 -0.00022 0.00200
Na1 0.00013 0.00024 0.00040
Na2 -0.00039 0.00038 0.00057
Na3 -0.00018 -0.00018 0.00024
Na4 -0.00013 -0.00044 -0.00073
Na5 -0.00071 0.00040 -0.00022
Na6 0.00098 -0.00043 -0.00039
Na7 0.00000 -0.00023 -0.00005
Na8 0.00063 -0.00069 0.00048
Cu1 0.00029 0.00017 0.00063
Cu2 0.00216 0.00207 0.00016
Cu3 0.00003 -0.00036 0.00094
Cu4 0.00031 0.00001 -0.00001
Cu5 -0.00008 0.00000 0.00158
Cu6 0.00048 0.00157 -0.00125
Cu7 -0.00088 -0.00122 0.00001
Cu8 -0.00164 -0.01108 -0.00077
Ga1 -0.00061 -0.00022 -0.00199
Ga2 -0.00005 -0.00030 -0.00032
Ga3 0.01361 0.00920 -0.00204
Ga4 0.00022 0.00054 0.00308
Ga5 0.00132 0.00093 -0.00003
Ga6 0.00023 0.00015 -0.00098
Ga7 -0.00189 -0.00036 0.00141
Br1 0.00002 -0.00079 -0.00199
Br2 -0.00058 -0.00028 0.00068
Br3 -0.00226 -0.00185 -0.00009
Br4 -0.04615 -0.00466 0.01096
Br5 0.00118 -0.00412 0.00085
Br6 0.00114 0.00039 -0.00048
Br7 0.00028 -0.00053 0.00099
Br8 0.00017 -0.00149 0.00013
Br9 0.00177 0.00186 -0.00124
Br10 0.00007 -0.00096 0.00074
Br11 0.00177 0.00198 -0.00095
Br12 0.00033 0.00053 0.00046
Br13 0.00035 -0.00187 -0.00080
Br14 0.00067 0.00039 0.00006
Br15 -0.00095 0.00066 -0.00019
Br16 0.00878 0.00172 0.00353
Br17 0.00392 0.00068 0.00070
Br18 -0.00174 -0.00052 -0.00301
Br19 -0.00040 -0.00035 0.00022
Br20 0.00072 -0.00091 -0.00012
Br21 0.00021 0.00075 -0.00018
Br22 0.00283 0.00129 0.00225
Br23 -0.00070 0.00039 -0.00058
Br24 0.00201 0.00547 -0.00955
Br25 0.00611 -0.00395 -0.00379
Br26 0.00121 0.00140 -0.00020
Br27 0.00200 0.00402 0.00036
Br28 -0.00013 -0.00034 0.00021
Br29 0.00124 -0.00005 -0.00063
Br30 -0.00080 0.00040 -0.00008

Br4 moved by -0.01500 -0.00002 -0.00002
Li1 -0.00081 0.00000 -0.00035
Li2 -0.00105 -0.00033 0.00061
Li3 0.00034 0.00004 -0.00026
Li4 0.00004 0.00150 0.00016
Li5 0.00030 -0.00043 -0.00152
Li6 0.00181 0.00120 0.00005
Li7 -0.00218 -0.00031 -0.00131
Na1 0.00052 0.00022 0.00022
Na2 0.00089 -0.00044 -0.00013
Na3 -0.00043 0.00057 -0.00060
Na4 -0.00014 -0.00001 0.00033
Na5 -0.00037 -0.00003 -0.00045
Na6 -0.00060 0.00156 0.00030
Na7 -0.00022 -0.00025 -0.00051
Na8 -0.00018 0.00077 0.00002
Cu1 0.00039 0.00053 0.00068
Cu2 -0.00140 -0.00185 -0.00123
Cu3 0.00253 -0.00129 0.00024
Cu4 0.00019 -0.00061 0.00129
Cu5 0.00008 0.00021 0.00150
Cu6 -0.00348 -0.00104 0.00004
Cu7 -0.00026 0.00131 0.00099
Cu8 0.00057 0.01265 0.00029
Ga1 0.00008 -0.00025 -0.00194
Ga2 -0.00035 -0.00069 -0.00080
Ga3 -0.02199 -0.00376 0.00624
Ga4 0.00150 -0.00090 0.00390
Ga5 -0.00166 0.00072 -0.00162
Ga6 0.00087 -0.00007 -0.00015
Ga7 0.00194 0.00159 -0.00031
Br1 0.00031 0.00138 0.00106
Br2 -0.00077 -0.00011 0.00061
Br3 -0.00276 -0.00166 -0.00058
Br4 0.04899 0.00437 -0.00942
Br5 0.00316 -0.00349 0.00056
Br6 0.00006 0.00083 -0.00079
Br7 0.00194 0.00011 -0.00014
Br8 0.00116 -0.00218 0.00067
Br9 0.00145 0.00131 -0.00117
Br10 -0.00040 -0.00113 0.00059
Br11 0.00222 0.00167 0.00067
Br12 0.00115 0.00066 0.00073
Br13 -0.00310 -0.00053 -0.00046
Br14 0.00062 0.00018 0.00000
Br15 -0.00141 0.00236 -0.00174
Br16 -0.00750 -0.00237 -0.00413
Br17 -0.00391 0.00058 -0.00053
Br18 -0.00224 -0.00097 -0.00286
Br19 -0.00016 -0.00057 -0.00006
Br20 0.00011 -0.00168 0.00068
Br21 -0.00016 0.00118 0.00056
Br22 -0.00209 -0.00166 -0.00403
Br23 -0.00083 -0.00034 -0.00076
Br24 -0.00147 -0.00493 0.00980
Br25 -0.00601 0.00346 0.00233
Br26 -0.00320 -0.00283 -0.00001
Br27 -0.00176 -0.00317 0.00086
Br28 -0.00062 -0.00014 0.00072
Br29 0.00139 -0.00075 0.00124
Br30 -0.00071 0.00009 -0.00009

Br4 moved by -0.00520 0.01407 0.00009
Li1 -0.00071 -0.00054 -0.00096
Li2 -0.00087 -0.00041 0.00126
Li3 0.00012 0.00029 -0.00103
Li4 0.00007 0.00129 -0.00025
Li5 0.00089 -0.00068 0.00037
Li6 0.00115 0.00077 -0.00021
Li7 -0.00065 0.00190 -0.00085
Na1 0.00025 -0.00003 0.00054
Na2 0.00030 0.00072 0.00006
Na3 -0.00038 -0.00005 -0.00014
Na4 -0.00032 -0.00015 -0.00064
Na5 -0.00030 -0.00021 -0.00041
Na6 -0.00103 0.00298 0.00038
Na7 -0.00019 -0.00004 -0.00073
Na8 0.00029 -0.00049 0.00062
Cu1 0.00031 0.00017 0.00071
Cu2 0.00818 0.00590 -0.00062
Cu3 0.00148 -0.00026 0.00109
Cu4 0.00019 0.00031 0.00059
Cu5 0.00043 -0.00057 0.00206
Cu6 -0.00238 0.00176 0.00019
Cu7 -0.00007 -0.00126 0.00052
Cu8 -0.01174 0.04595 0.01019
Ga1 -0.00024 -0.00018 -0.00190
Ga2 -0.00041 -0.00079 -0.00111
Ga3 -0.00716 0.00399 0.00281
Ga4 0.00160 0.00075 0.00354
Ga5 0.00003 0.00127 -0.00047
Ga6 0.00091 -0.00112 -0.00038
Ga7 0.00144 0.00009 -0.00001
Br1 -0.00046 0.00182 0.00304
Br2 -0.00068 0.00001 0.00065
Br3 -0.00244 -0.00194 -0.00023
Br4 0.01393 -0.08052 -0.01286
Br5 0.00432 0.00028 0.00057
Br6 0.00083 0.00039 -0.00056
Br7 0.00127 -0.00047 0.00244
Br8 0.00092 -0.00176 0.00004
Br9 0.00163 0.00190 -0.00133
Br10 -0.00021 -0.00100 0.00090
Br11 0.00191 0.00190 -0.00067
Br12 0.00067 0.00045 0.00044
Br13 -0.00257 -0.00138 -0.00044
Br14 0.00037 0.00082 -0.00025
Br15 -0.00314 0.00271 -0.00211
Br16 0.00246 -0.00037 -0.00048
Br17 -0.00129 0.00100 -0.00104
Br18 -0.00210 -0.00035 -0.00289
Br19 -0.00012 -0.00039 0.00024
Br20 0.00061 -0.00112 0.00000
Br21 -0.00008 0.00082 0.00016
Br22 0.00083 -0.00076 -0.00053
Br23 -0.00061 0.00023 -0.00058
Br24 0.00323 0.00186 -0.00598
Br25 -0.00826 0.00555 0.00312
Br26 -0.00082 0.00042 0.00014
Br27 -0.00085 0.00879 0.00254
Br28 -0.00048 -0.00033 0.00075
Br29 0.00100 -0.00012 -0.00040
Br30 -0.00067 0.00039 0.00009

Br4 moved by 0.00520 -0.01407 -0.00009
Li1 0.00017 0.00011 -0.00017
Li2 -0.00098 -0.00039 0.00013
Li3 0.00027 0.00001 -0.00053
Li4 0.00009 0.00154 0.00023
Li5 0.00039 -0.00045 -0.00114
Li6 0.00131 0.00147 -0.00003
Li7 0.00074 -0.00244 0.00158
Na1 0.00040 0.00048 0.00008
Na2 0.00020 -0.00079 0.00038
Na3 -0.00021 0.00043 -0.00021
Na4 0.00005 -0.00030 0.00024
Na5 -0.00078 0.00059 -0.00025
Na6 0.00157 -0.00207 -0.00050
Na7 -0.00003 -0.00045 0.00018
Na8 0.00017 0.00058 -0.00012
Cu1 0.00036 0.00053 0.00060
Cu2 -0.00745 -0.00615 -0.00042
Cu3 0.00106 -0.00140 0.00008
Cu4 0.00030 -0.00092 0.00069
Cu5 -0.00043 0.00078 0.00101
Cu6 -0.00056 -0.00121 -0.00145
Cu7 -0.00107 0.00133 0.00048
Cu8 0.00952 -0.04042 -0.00947
Ga1 -0.00029 -0.00029 -0.00202
Ga2 0.00001 -0.00020 0.00000
Ga3 -0.00004 0.00207 0.00118
Ga4 0.00013 -0.00111 0.00343
Ga5 -0.00035 0.00038 -0.00119
Ga6 0.00018 0.00120 -0.00075
Ga7 -0.00141 0.00113 0.00113
Br1 0.00080 -0.00125 -0.00405
Br2 -0.00067 -0.00039 0.00062
Br3 -0.00257 -0.00158 -0.00044
Br4 -0.01104 0.07620 0.01332
Br5 -0.00007 -0.00806 0.00084
Br6 0.00036 0.00083 -0.00070
Br7 0.00096 0.00004 -0.00156
Br8 0.00040 -0.00191 0.00077
Br9 0.00159 0.00126 -0.00107
Br10 -0.00012 -0.00109 0.00043
Br11 0.00208 0.00176 0.00039
Br12 0.00082 0.00075 0.00076
Br13 -0.00020 -0.00100 -0.00081
Br14 0.00093 -0.00024 0.00031
Br15 0.00073 0.00033 0.00015
Br16 -0.00139 -0.00035 -0.00025
Br17 0.00136 0.00028 0.00120
Br18 -0.00188 -0.00114 -0.00297
Br19 -0.00044 -0.00052 -0.00008
Br20 0.00022 -0.00148 0.00056
Br21 0.00012 0.00110 0.00022
Br22 -0.00002 0.00045 -0.00117
Br23 -0.00093 -0.00018 -0.00075
Br24 -0.00264 -0.00139 0.00633
Br25 0.00822 -0.00599 -0.00452
Br26 -0.00113 -0.00180 -0.00035
Br27 0.00111 -0.00768 -0.00128
Br28 -0.00028 -0.00016 0.00018
Br29 0.00162 -0.00068 0.00100
Br30 -0.00084 0.00010 -0.00026

Br4 moved by -0.00155 -0.00655 0.01341
Li1 -0.00039 -0.00040 -0.00035
Li2 -0.00107 -0.00024 0.00014
Li3 0.00021 0.00009 -0.00089
Li4 -0.00003 0.00151 -0.00049
Li5 0.00032 -0.00034 -0.00178
Li6 0.00119 0.00108 0.00014
Li7 -0.00005 -0.00128 0.00195
Na1 0.00050 0.00045 -0.00005
Na2 0.00087 -0.00067 0.00007
Na3 -0.00031 0.00055 -0.00053
Na4 -0.00015 -0.00040 0.00009
Na5 -0.00038 -0.00002 -0.00044
Na6 0.00049 -0.00001 0.00010
Na7 -0.00018 -0.00034 -0.00055
Na8 -0.00007 0.00094 0.00021
Cu1 0.00040 0.00047 0.00061
Cu2 -0.00532 -0.00454 -0.00199
Cu3 0.00155 -0.00099 0.00053
Cu4 -0.00006 -0.00063 0.00076
Cu5 -0.00008 0.00047 0.00146
Cu6 -0.00294 -0.00046 -0.00042
Cu7 -0.00048 0.00096 0.00078
Cu8 0.00410 -0.00713 -0.00103
Ga1 -0.00034 -0.00045 -0.00243
Ga2 -0.00010 -0.00069 -0.00068
Ga3 -0.01021 -0.00064 0.00566
Ga4 0.00024 -0.00084 0.00405
Ga5 0.00001 0.00075 -0.00198
Ga6 0.00050 0.00055 0.00009
Ga7 -0.00016 0.00118 0.00046
Br1 -0.00033 0.00215 0.00120
Br2 -0.00059 -0.00018 0.00093
Br3 -0.00267 -0.00170 -0.00067
Br4 0.01699 0.02839 -0.01861
Br5 0.00183 -0.00516 0.00044
Br6 0.00017 0.00074 -0.00081
Br7 0.00185 0.00092 0.00396
Br8 0.00056 -0.00232 0.00109
Br9 0.00157 0.00140 -0.00113
Br10 -0.00020 -0.00092 0.00082
Br11 0.00209 0.00166 0.00049
Br12 0.00110 0.00048 0.00124
Br13 -0.00160 -0.00086 -0.00090
Br14 0.00066 0.00011 -0.00010
Br15 0.00057 0.00050 -0.00058
Br16 -0.00143 -0.00075 -0.00099
Br17 0.00007 0.00000 0.00098
Br18 -0.00216 -0.00105 -0.00297
Br19 -0.00019 -0.00028 0.00026
Br20 0.00008 -0.00182 0.00093
Br21 -0.00018 0.00122 0.00065
Br22 0.00324 0.00190 -0.00132
Br23 -0.00084 -0.00006 -0.00071
Br24 -0.00511 -0.00708 0.01262
Br25 -0.00105 0.00013 -0.00137
Br26 -0.00201 -0.00217 -0.00021
Br27 -0.00075 -0.00334 -0.00067
Br28 -0.00029 -0.00001 0.00064
Br29 0.00167 -0.00073 0.00135
Br30 -0.00074 0.00014 -0.00005

Br4 moved by 0.00155 0.00655 -0.01341
Li1 -0.00016 -0.00003 -0.00078
Li2 -0.00079 -0.00056 0.00125
Li3 0.00018 0.00021 -0.00066
Li4 0.00020 0.00132 0.00047
Li5 0.00096 -0.00079 0.00102
Li6 0.00127 0.00116 -0.00038
Li7 0.00005 0.00080 -0.00161
Na1 0.00015 0.00001 0.00067
Na2 -0.00037 0.00061 0.00037
Na3 -0.00028 -0.00016 0.00018
Na4 -0.00013 -0.00005 -0.00049
Na5 -0.00070 0.00039 -0.00022
Na6 -0.00015 0.00124 -0.00018
Na7 -0.00004 -0.00013 -0.00001
Na8 0.00053 -0.00086 0.00029
Cu1 0.00028 0.00023 0.00070
Cu2 0.00601 0.00445 0.00111
Cu3 0.00101 -0.00065 0.00065
Cu4 0.00055 0.00003 0.00054
Cu5 0.00008 -0.00027 0.00162
Cu6 -0.00003 0.00103 -0.00084
Cu7 -0.00066 -0.00089 0.00022
Cu8 -0.00528 0.00837 0.00054
Ga1 -0.00019 -0.00002 -0.00148
Ga2 -0.00030 -0.00030 -0.00043
Ga3 0.00273 0.00659 -0.00167
Ga4 0.00149 0.00049 0.00292
Ga5 -0.00034 0.00091 0.00034
Ga6 0.00059 -0.00047 -0.00123
Ga7 0.00021 0.00005 0.00066
Br1 0.00067 -0.00158 -0.00215
Br2 -0.00076 -0.00021 0.00035
Br3 -0.00235 -0.00182 0.00000
Br4 -0.01492 -0.02890 0.02076
Br5 0.00247 -0.00249 0.00098
Br6 0.00103 0.00048 -0.00045
Br7 0.00038 -0.00130 -0.00302
Br8 0.00076 -0.00137 -0.00027
Br9 0.00166 0.00177 -0.00128
Br10 -0.00013 -0.00117 0.00051
Br11 0.00190 0.00199 -0.00077
Br12 0.00038 0.00072 -0.00005
Br13 -0.00120 -0.00152 -0.00035
Br14 0.00063 0.00047 0.00015
Br15 -0.00296 0.00253 -0.00135
Br16 0.00250 0.00003 0.00027
Br17 -0.00004 0.00128 -0.00084
Br18 -0.00182 -0.00043 -0.00289
Br19 -0.00037 -0.00064 -0.00010
Br20 0.00076 -0.00077 -0.00037
Br21 0.00022 0.00069 -0.00027
Br22 -0.00243 -0.00222 -0.00041
Br23 -0.00069 0.00011 -0.00063
Br24 0.00586 0.00778 -0.01258
Br25 0.00124 -0.00072 -0.00013
Br26 0.00005 0.00078 0.00000
Br27 0.00100 0.00426 0.00190
Br28 -0.00047 -0.00047 0.00030
Br29 0.00096 -0.00007 -0.00075
Br30 -0.00078 0.00035 -0.00012

Br5 moved by 0.01500 0.00002 0.00002
Li1 0.00081 -0.00062 -0.00051
Li2 -0.00080 -0.00052 0.00115
Li3 0.00011 0.00011 -0.00120
Li4 0.00012 0.00157 -0.00020
Li5 0.00067 -0.00077 -0.00041
Li6 0.00067 0.00094 -0.00016
Li7 0.00046 -0.00022 0.00027
Na1 0.00005 -0.00018 0.00002
Na2 -0.00011 -0.00017 0.00014
Na3 -0.00016 -0.00003 -0.00003
Na4 -0.00019 -0.00003 -0.00022
Na5 -0.00071 0.00041 0.00016
Na6 0.01446 0.00646 -0.00047
Na7 0.00005 -0.00014 -0.00002
Na8 -0.00005 0.00002 0.00058
Cu1 0.00054 0.00007 0.00061
Cu2 -0.00012 -0.00009 -0.00054
Cu3 0.00152 -0.00078 0.00071
Cu4 0.00033 -0.00042 0.00069
Cu5 0.00214 -0.00956 0.01108
Cu6 -0.00318 0.00379 0.00156
Cu7 -0.00161 -0.00022 0.00047
Cu8 -0.00042 0.00054 -0.00052
Ga1 -0.00027 -0.00007 -0.00145
Ga2 -0.00020 0.00060 -0.00141
Ga3 0.00012 -0.00085 0.00088
Ga4 0.00111 0.00129 0.00317
Ga5 0.00142 -0.00045 -0.00009
Ga6 0.00280 -0.00061 -0.00005
Ga7 -0.00083 -0.00092 0.00045
Br1 0.00057 0.00180 -0.00289
Br2 -0.00081 -0.00031 0.00010
Br3 -0.00225 -0.00197 0.00030
Br4 0.00019 0.00183 0.00130
Br5 -0.03425 0.00770 -0.01171
Br6 -0.00027 -0.00004 -0.00121
Br7 0.00065 -0.00056 0.00051
Br8 0.00005 -0.00084 0.00098
Br9 0.00252 0.00192 -0.00164
Br10 0.00010 -0.00112 0.00085
Br11 0.00189 0.00209 -0.00130
Br12 0.00059 0.00067 0.00046
Br13 -0.00101 -0.00092 -0.00042
Br14 0.00176 -0.00021 -0.00044
Br15 -0.00097 -0.00040 -0.00214
Br16 0.00105 -0.00074 -0.00048
Br17 0.00196 0.00108 -0.00003
Br18 0.00318 -0.00344 0.00086
Br19 -0.00034 -0.00063 0.00010
Br20 0.00037 -0.00114 0.00029
Br21 0.00006 0.00109 0.00024
Br22 0.00198 -0.00329 0.00066
Br23 0.00162 0.00124 0.00156
Br24 0.00035 0.00028 0.00011
Br25 0.00044 -0.00233 -0.00019
Br26 0.00140 -0.00064 -0.00073
Br27 0.00027 0.00034 0.00068
Br28 -0.00039 -0.00081 0.00013
Br29 0.00130 0.00024 -0.00084
Br30 -0.00037 0.00024 0.00024

Br5 moved by -0.01500 -0.00002 -0.00002
Li1 -0.00137 0.00021 -0.00062
Li2 -0.00106 -0.00028 0.00024
Li3 0.00028 0.00019 -0.00035
Li4 0.00004 0.00126 0.00018
Li5 0.00060 -0.00036 -0.00035
Li6 0.00179 0.00130 -0.00008
Li7 -0.00038 -0.00029 0.00047
Na1 0.00060 0.00063 0.00060
Na2 0.00062 0.00011 0.00031
Na3 -0.00044 0.00042 -0.00032
Na4 -0.00009 -0.00042 -0.00019
Na5 -0.00037 -0.00004 -0.00082
Na6 -0.01317 -0.00477 0.00037
Na7 -0.00027 -0.00034 -0.00053
Na8 0.00050 0.00006 -0.00008
Cu1 0.00014 0.00063 0.00070
Cu2 0.00054 -0.00026 -0.00044
Cu3 0.00104 -0.00087 0.00046
Cu4 0.00016 -0.00018 0.00059
Cu5 -0.00228 0.00951 -0.00773
Cu6 0.00024 -0.00323 -0.00284
Cu7 0.00046 0.00029 0.00054
Cu8 -0.00075 0.00089 0.00000
Ga1 -0.00026 -0.00040 -0.00248
Ga2 -0.00020 -0.00159 0.00029
Ga3 -0.00757 0.00703 0.00316
Ga4 0.00062 -0.00165 0.00381
Ga5 -0.00176 0.00213 -0.00156
Ga6 -0.00169 0.00065 -0.00109
Ga7 0.00088 0.00214 0.00066
Br1 -0.00025 -0.00122 0.00195
Br2 -0.00054 -0.00008 0.00119
Br3 -0.00277 -0.00154 -0.00097
Br4 0.00218 -0.00212 0.00031
Br5 0.03794 -0.01571 0.01298
Br6 0.00145 0.00126 -0.00006
Br7 0.00158 0.00014 0.00037
Br8 0.00128 -0.00285 -0.00020
Br9 0.00075 0.00128 -0.00082
Br10 -0.00044 -0.00097 0.00048
Br11 0.00210 0.00156 0.00101
Br12 0.00090 0.00053 0.00073
Br13 -0.00178 -0.00146 -0.00083
Br14 -0.00045 0.00078 0.00049
Br15 -0.00140 0.00341 0.00021
Br16 0.00004 0.00003 -0.00024
Br17 -0.00195 0.00022 0.00017
Br18 -0.00709 0.00194 -0.00668
Br19 -0.00022 -0.00028 0.00006
Br20 0.00046 -0.00145 0.00027
Br21 -0.00002 0.00083 0.00014
Br22 -0.00122 0.00305 -0.00244
Br23 -0.00320 -0.00122 -0.00295
Br24 0.00022 0.00020 0.00024
Br25 -0.00030 0.00178 -0.00130
Br26 -0.00349 -0.00074 0.00058
Br27 -0.00004 0.00057 0.00055
Br28 -0.00037 0.00033 0.00081
Br29 0.00132 -0.00104 0.00144
Br30 -0.00115 0.00025 -0.00040

Br5 moved by -0.00520 0.01407 0.00009
Li1 -0.00113 0.00169 -0.00113
Li2 -0.00115 -0.00021 -0.00026
Li3 0.00028 0.00023 -0.00006
Li4 -0.00008 0.00134 -0.00044
Li5 0.00054 -0.00031 -0.00037
Li6 0.00148 0.00188 -0.00002
Li7 -0.00005 -0.00086 0.00080
Na1 0.00069 0.00082 0.00057
Na2 0.00038 -0.00008 0.00047
Na3 -0.00087 0.00106 0.00026
Na4 -0.00076 -0.00098 -0.00030
Na5 -0.00043 0.00025 -0.00081
Na6 0.00242 0.00259 0.00002
Na7 0.00015 -0.00050 0.00058
Na8 0.00032 -0.00019 -0.00008
Cu1 0.00030 0.00026 0.00023
Cu2 0.00007 -0.00079 -0.00018
Cu3 0.00048 -0.00100 0.00022
Cu4 0.00005 -0.00026 0.00042
Cu5 -0.00886 0.01735 -0.01510
Cu6 0.00132 -0.00579 -0.00418
Cu7 0.00021 -0.00003 0.00048
Cu8 0.00003 -0.00010 -0.00038
Ga1 -0.00030 -0.00059 -0.00317
Ga2 -0.00018 -0.00188 0.00052
Ga3 -0.00774 0.01541 0.00431
Ga4 0.00047 -0.00351 0.00408
Ga5 -0.00269 0.00284 -0.00225
Ga6 -0.00327 0.00086 -0.00123
Ga7 0.00075 0.00462 0.00120
Br1 0.00101 0.00023 -0.00152
Br2 -0.00052 -0.00004 0.00197
Br3 -0.00292 -0.00127 -0.00145
Br4 0.00123 0.00329 0.00118
Br5 0.02551 -0.05705 0.02589
Br6 0.00174 0.00202 0.00035
Br7 0.00192 0.00032 0.00053
Br8 0.00118 -0.00323 0.00101
Br9 0.00323 0.00589 -0.00723
Br10 -0.00026 -0.00118 0.00045
Br11 0.00222 0.00149 0.00198
Br12 0.00082 0.00054 0.00073
Br13 -0.00134 -0.00136 -0.00093
Br14 -0.00014 0.00035 0.00041
Br15 -0.00208 0.00590 0.00176
Br16 -0.00020 0.00051 -0.00003
Br17 -0.00239 -0.00011 0.00039
Br18 -0.00606 0.00247 -0.00725
Br19 -0.00026 -0.00010 -0.00004
Br20 0.00047 -0.00124 0.00054
Br21 0.00001 0.00088 -0.00011
Br22 -0.00293 0.00459 -0.00348
Br23 -0.00038 -0.00004 -0.00014
Br24 0.00029 0.00050 -0.00001
Br25 -0.00082 0.00383 -0.00220
Br26 -0.00125 -0.00178 -0.00037
Br27 -0.00005 0.00133 0.00065
Br28 -0.00053 0.00080 0.00086
Br29 0.00141 -0.00165 0.00239
Br30 -0.00094 0.00021 -0.00056

Br5 moved by 0.00520 -0.01407 -0.00009
Li1 0.00054 -0.00209 -0.00009
Li2 -0.00070 -0.00059 0.00165
Li3 0.00011 0.00008 -0.00148
Li4 0.00024 0.00149 0.00041
Li5 0.00073 -0.00082 -0.00039
Li6 0.00098 0.00038 -0.00022
Li7 0.00012 0.00036 -0.00006
Na1 -0.00003 -0.00037 0.00006
Na2 0.00013 0.00002 -0.00002
Na3 0.00026 -0.00067 -0.00060
Na4 0.00048 0.00052 -0.00011
Na5 -0.00064 0.00012 0.00014
Na6 -0.00207 -0.00138 -0.00009
Na7 -0.00037 0.00002 -0.00114
Na8 0.00012 0.00025 0.00059
Cu1 0.00038 0.00042 0.00108
Cu2 0.00034 0.00044 -0.00078
Cu3 0.00209 -0.00065 0.00095
Cu4 0.00044 -0.00033 0.00086
Cu5 0.00968 -0.01861 0.02009
Cu6 -0.00420 0.00627 0.00283
Cu7 -0.00135 0.00008 0.00052
Cu8 -0.00120 0.00152 -0.00015
Ga1 -0.00023 0.00011 -0.00077
Ga2 -0.00021 0.00086 -0.00164
Ga3 -0.00016 -0.00842 -0.00003
Ga4 0.00127 0.00316 0.00291
Ga5 0.00233 -0.00113 0.00057
Ga6 0.00447 -0.00096 0.00003
Ga7 -0.00069 -0.00332 -0.00008
Br1 -0.00068 0.00031 0.00062
Br2 -0.00083 -0.00034 -0.00068
Br3 -0.00210 -0.00224 0.00076
Br4 0.00115 -0.00345 0.00044
Br5 -0.02149 0.04995 -0.02646
Br6 -0.00055 -0.00079 -0.00162
Br7 0.00031 -0.00074 0.00035
Br8 0.00017 -0.00049 -0.00022
Br9 -0.00004 -0.00274 0.00488
Br10 -0.00008 -0.00091 0.00088
Br11 0.00177 0.00215 -0.00224
Br12 0.00067 0.00065 0.00046
Br13 -0.00146 -0.00103 -0.00032
Br14 0.00143 0.00024 -0.00035
Br15 -0.00026 -0.00293 -0.00373
Br16 0.00128 -0.00122 -0.00068
Br17 0.00236 0.00138 -0.00026
Br18 0.00212 -0.00395 0.00142
Br19 -0.00030 -0.00081 0.00021
Br20 0.00036 -0.00135 0.00002
Br21 0.00003 0.00104 0.00049
Br22 0.00360 -0.00477 0.00162
Br23 -0.00113 0.00012 -0.00116
Br24 0.00028 -0.00002 0.00036
Br25 0.00097 -0.00439 0.00072
Br26 -0.00071 0.00036 0.00015
Br27 0.00028 -0.00040 0.00058
Br28 -0.00023 -0.00127 0.00008
Br29 0.00121 0.00083 -0.00177
Br30 -0.00057 0.00028 0.00039

Br5 moved by -0.00155 -0.00655 0.01341
Li1 -0.00084 -0.00077 0.00016
Li2 -0.00071 -0.00052 0.00085
Li3 0.00005 0.00025 -0.00164
Li4 0.00003 0.00136 -0.00038
Li5 0.00047 -0.00041 -0.00101
Li6 0.00086 0.00106 0.00003
Li7 -0.00006 0.00083 0.00030
Na1 0.00023 -0.00002 -0.00002
Na2 0.00072 0.00039 0.00010
Na3 0.00038 -0.00020 -0.00072
Na4 0.00051 0.00030 -0.00025
Na5 -0.00012 -0.00030 -0.00068
Na6 -0.00424 -0.00173 0.00084
Na7 -0.00050 0.00001 -0.00183
Na8 -0.00002 -0.00021 0.00037
Cu1 0.00033 -0.00022 0.00059
Cu2 0.00038 0.00012 -0.00042
Cu3 0.00158 -0.00067 0.00079
Cu4 0.00016 -0.00039 0.00058
Cu5 0.01346 -0.02213 0.02593
Cu6 -0.00158 0.00108 -0.00034
Cu7 -0.00076 0.00014 0.00107
Cu8 -0.00103 0.00122 -0.00014
Ga1 -0.00019 0.00002 -0.00258
Ga2 -0.00015 0.00036 -0.00158
Ga3 -0.00536 0.00326 0.00739
Ga4 0.00078 0.00132 0.00384
Ga5 0.00094 -0.00100 -0.00089
Ga6 0.00219 -0.00081 0.00032
Ga7 -0.00001 -0.00029 0.00037
Br1 -0.00255 -0.00281 0.00418
Br2 -0.00064 0.00020 0.00155
Br3 -0.00226 -0.00222 -0.00014
Br4 0.00156 -0.00229 0.00022
Br5 -0.01091 0.04017 -0.05292
Br6 0.00001 0.00040 -0.00092
Br7 0.00113 -0.00018 0.00046
Br8 -0.00017 0.00142 0.00506
Br9 -0.00119 -0.00516 0.00625
Br10 -0.00013 -0.00107 0.00113
Br11 0.00184 0.00221 0.00013
Br12 0.00074 0.00028 0.00102
Br13 -0.00160 -0.00136 -0.00089
Br14 0.00037 0.00060 -0.00031
Br15 -0.00064 -0.00002 -0.00212
Br16 0.00064 -0.00063 -0.00050
Br17 0.00012 0.00081 0.00006
Br18 0.00221 -0.00416 0.00057
Br19 -0.00027 -0.00064 0.00093
Br20 0.00056 -0.00107 0.00056
Br21 -0.00011 0.00078 0.00078
Br22 0.00454 -0.00620 0.00155
Br23 0.00094 0.00119 0.00049
Br24 0.00029 -0.00006 0.00015
Br25 0.00025 -0.00124 -0.00032
Br26 -0.00217 -0.00024 0.00016
Br27 0.00018 0.00004 0.00037
Br28 -0.00046 -0.00059 0.00081
Br29 0.00123 -0.00013 0.00025
Br30 -0.00063 0.00014 0.00037

Br5 moved by 0.00155 0.00655 -0.01341
Li1 0.00022 0.00037 -0.00159
Li2 -0.00114 -0.00029 0.00054
Li3 0.00034 0.00005 0.00010
Li4 0.00013 0.00147 0.00037
Li5 0.00080 -0.00072 0.00025
Li6 0.00161 0.00119 -0.00027
Li7 0.00014 -0.00136 0.00044
Na1 0.00041 0.00047 0.00065
Na2 -0.00023 -0.00046 0.00034
Na3 -0.00098 0.00059 0.00037
Na4 -0.00079 -0.00074 -0.00015
Na5 -0.00096 0.00068 0.00001
Na6 0.00462 0.00294 -0.00088
Na7 0.00028 -0.00049 0.00128
Na8 0.00048 0.00029 0.00014
Cu1 0.00035 0.00092 0.00072
Cu2 0.00003 -0.00046 -0.00056
Cu3 0.00098 -0.00097 0.00039
Cu4 0.00033 -0.00021 0.00071
Cu5 -0.01214 0.02027 -0.02101
Cu6 -0.00140 -0.00047 -0.00089
Cu7 -0.00038 -0.00008 -0.00007
Cu8 -0.00013 0.00020 -0.00039
Ga1 -0.00034 -0.00048 -0.00132
Ga2 -0.00024 -0.00136 0.00047
Ga3 -0.00199 0.00269 -0.00343
Ga4 0.00095 -0.00169 0.00312
Ga5 -0.00123 0.00264 -0.00075
Ga6 -0.00108 0.00084 -0.00151
Ga7 0.00006 0.00148 0.00074
Br1 0.00299 0.00349 -0.00527
Br2 -0.00071 -0.00059 -0.00028
Br3 -0.00276 -0.00128 -0.00052
Br4 0.00081 0.00205 0.00141
Br5 0.01399 -0.04582 0.05278
Br6 0.00121 0.00082 -0.00034
Br7 0.00108 -0.00025 0.00042
Br8 0.00149 -0.00502 -0.00415
Br9 0.00432 0.00816 -0.00850
Br10 -0.00021 -0.00102 0.00020
Br11 0.00214 0.00145 -0.00043
Br12 0.00075 0.00092 0.00017
Br13 -0.00119 -0.00102 -0.00035
Br14 0.00092 -0.00002 0.00037
Br15 -0.00174 0.00302 0.00020
Br16 0.00045 -0.00010 -0.00023
Br17 -0.00009 0.00048 0.00007
Br18 -0.00612 0.00265 -0.00640
Br19 -0.00029 -0.00028 -0.00078
Br20 0.00027 -0.00153 -0.00001
Br21 0.00016 0.00115 -0.00041
Br22 -0.00389 0.00606 -0.00339
Br23 -0.00249 -0.00116 -0.00183
Br24 0.00028 0.00055 0.00020
Br25 -0.00011 0.00068 -0.00118
Br26 0.00018 -0.00115 -0.00036
Br27 0.00004 0.00087 0.00086
Br28 -0.00030 0.00010 0.00011
Br29 0.00138 -0.00066 0.00033
Br30 -0.00089 0.00036 -0.00054

Br6 moved by 0.01500 0.00002 0.00002
Li1 0.00030 0.00090 -0.00024
Li2 -0.00068 -0.00056 0.00110
Li3 0.00021 0.00019 -0.00076
Li4 -0.00037 0.00196 -0.00099
Li5 0.00004 -0.00099 -0.00109
Li6 -0.00011 0.00193 0.00056
Li7 -0.00103 -0.00068 0.00060
Na1 0.00046 -0.00052 -0.00062
Na2 0.00048 -0.00074 0.00011
Na3 -0.00023 0.00008 -0.00034
Na4 -0.00017 0.00009 -0.00001
Na5 -0.00034 0.00024 -0.00003
Na6 0.00030 0.00004 0.00008
Na7 -0.00007 -0.00016 -0.00045
Na8 -0.00200 0.00019 0.00044
Cu1 0.00056 0.00042 0.00505
Cu2 -0.00043 -0.00114 0.00035
Cu3 0.00304 -0.00181 -0.00059
Cu4 -0.00018 -0.00088 0.00095
Cu5 0.00110 -0.00156 -0.00027
Cu6 -0.00125 0.00058 -0.00096
Cu7 -0.00159 0.00040 0.00070
Cu8 -0.00118 0.00072 -0.00045
Ga1 0.00029 0.00035 -0.00261
Ga2 -0.00040 0.00033 -0.00183
Ga3 -0.00417 0.00274 0.00188
Ga4 0.01259 -0.01232 0.00519
Ga5 -0.00072 0.00078 -0.00135
Ga6 0.02244 0.01099 0.00867
Ga7 0.00021 0.00114 -0.00009
Br1 0.00019 0.00052 -0.00065
Br2 0.00042 0.00122 -0.00040
Br3 -0.00304 -0.00246 -0.00127
Br4 0.00171 0.00031 0.00061
Br5 0.00129 -0.00289 0.00038
Br6 -0.05049 0.00732 -0.01713
Br7 0.00166 -0.00014 0.00061
Br8 0.00098 -0.00198 0.00069
Br9 0.00091 0.00147 -0.00086
Br10 0.00041 -0.00160 0.00111
Br11 0.00234 0.00178 0.00054
Br12 0.00110 0.00064 0.00083
Br13 -0.00267 -0.00228 -0.00076
Br14 0.00245 0.00107 -0.00094
Br15 0.00267 -0.00003 -0.00137
Br16 0.00056 0.00211 -0.00419
Br17 -0.00041 0.00104 0.00044
Br18 0.00151 0.00112 0.00131
Br19 -0.00038 -0.00091 0.00031
Br20 0.00113 -0.00154 0.00409
Br21 -0.00023 0.00135 0.00082
Br22 0.00099 -0.00169 -0.00166
Br23 0.00405 -0.00795 0.00045
Br24 0.00608 0.00390 0.00292
Br25 -0.00001 -0.00120 -0.00044
Br26 -0.00090 -0.00077 -0.00015
Br27 0.00109 0.00002 0.00003
Br28 -0.00092 -0.00059 0.00066
Br29 0.00121 -0.00041 0.00078
Br30 -0.00041 0.00009 0.00022

Br6 moved by -0.01500 -0.00002 -0.00002
Li1 -0.00086 -0.00132 -0.00088
Li2 -0.00116 -0.00025 0.00029
Li3 0.00019 0.00010 -0.00080
Li4 0.00053 0.00088 0.00097
Li5 0.00124 -0.00015 0.00033
Li6 0.00258 0.00031 -0.00080
Li7 0.00113 0.00017 0.00014
Na1 0.00018 0.00096 0.00123
Na2 0.00000 0.00068 0.00033
Na3 -0.00037 0.00030 -0.00001
Na4 -0.00011 -0.00054 -0.00040
Na5 -0.00072 0.00014 -0.00063
Na6 0.00005 0.00118 -0.00015
Na7 -0.00015 -0.00032 -0.00011
Na8 0.00247 -0.00012 0.00008
Cu1 0.00023 0.00037 -0.00373
Cu2 0.00086 0.00082 -0.00134
Cu3 -0.00052 0.00018 0.00176
Cu4 0.00067 0.00029 0.00033
Cu5 -0.00107 0.00172 0.00331
Cu6 -0.00171 -0.00001 -0.00030
Cu7 0.00044 -0.00035 0.00030
Cu8 0.00002 0.00071 -0.00008
Ga1 -0.00083 -0.00081 -0.00134
Ga2 0.00000 -0.00131 0.00071
Ga3 -0.00319 0.00327 0.00212
Ga4 -0.01056 0.01138 0.00179
Ga5 0.00039 0.00088 -0.00031
Ga6 -0.02033 -0.01034 -0.00917
Ga7 -0.00017 0.00008 0.00121
Br1 0.00015 0.00006 -0.00029
Br2 -0.00183 -0.00167 0.00174
Br3 -0.00200 -0.00102 0.00062
Br4 0.00064 -0.00059 0.00100
Br5 0.00301 -0.00470 0.00104
Br6 0.05029 -0.00604 0.01533
Br7 0.00056 -0.00029 0.00027
Br8 0.00035 -0.00169 0.00011
Br9 0.00231 0.00169 -0.00153
Br10 -0.00074 -0.00049 0.00022
Br11 0.00165 0.00187 -0.00083
Br12 0.00037 0.00056 0.00036
Br13 -0.00013 -0.00011 -0.00049
Br14 -0.00116 -0.00048 0.00098
Br15 -0.00484 0.00299 -0.00059
Br16 0.00056 -0.00285 0.00350
Br17 0.00043 0.00025 -0.00031
Br18 -0.00546 -0.00259 -0.00713
Br19 -0.00018 -0.00001 -0.00015
Br20 -0.00030 -0.00109 -0.00356
Br21 0.00028 0.00058 -0.00044
Br22 -0.00021 0.00139 -0.00006
Br23 -0.00560 0.00807 -0.00181
Br24 -0.00567 -0.00354 -0.00270
Br25 0.00016 0.00063 -0.00105
Br26 -0.00106 -0.00061 -0.00006
Br27 -0.00090 0.00091 0.00123
Br28 0.00015 0.00010 0.00028
Br29 0.00141 -0.00039 -0.00018
Br30 -0.00111 0.00041 -0.00038

Br6 moved by -0.00520 0.01407 0.00009
Li1 -0.00040 -0.00189 -0.00077
Li2 -0.00086 0.00006 0.00060
Li3 0.00035 -0.00065 -0.00142
Li4 0.00027 0.00134 0.00104
Li5 0.00089 -0.00044 -0.00019
Li6 0.00198 -0.00050 -0.00086
Li7 0.00082 -0.00001 0.00018
Na1 0.00003 0.00026 0.00008
Na2 -0.00027 0.00003 -0.00007
Na3 -0.00017 -0.00006 -0.00030
Na4 0.00001 -0.00001 -0.00033
Na5 -0.00086 -0.00008 -0.00036
Na6 -0.00015 0.00011 0.00001
Na7 -0.00012 -0.00035 -0.00054
Na8 0.00161 0.00051 0.00042
Cu1 -0.00619 0.00724 -0.02285
Cu2 0.00104 0.00077 -0.00099
Cu3 -0.00312 0.00247 0.00168
Cu4 0.00032 -0.00044 0.00124
Cu5 0.00031 0.00039 0.00191
Cu6 -0.00115 0.00083 -0.00018
Cu7 -0.00081 -0.00019 0.00045
Cu8 -0.00042 0.00104 -0.00009
Ga1 0.00055 -0.00029 -0.00016
Ga2 -0.00032 -0.00025 -0.00060
Ga3 -0.00228 0.00176 0.00280
Ga4 -0.00738 0.01631 0.00016
Ga5 0.00034 0.00048 -0.00022
Ga6 -0.00273 0.00257 -0.00139
Ga7 0.00014 -0.00105 0.00147
Br1 -0.00001 0.00056 -0.00023
Br2 0.00235 0.00315 -0.00528
Br3 -0.00440 0.00207 0.00311
Br4 0.00079 -0.00058 0.00085
Br5 0.00185 -0.00294 0.00111
Br6 0.02395 -0.04783 0.02981
Br7 0.00073 -0.00042 0.00023
Br8 0.00048 -0.00138 0.00038
Br9 0.00141 0.00176 -0.00049
Br10 -0.00051 -0.00011 0.00037
Br11 0.00188 0.00175 -0.00092
Br12 0.00045 0.00057 0.00072
Br13 0.00054 0.00030 -0.00047
Br14 0.00055 0.00070 0.00007
Br15 -0.00345 -0.00031 -0.00160
Br16 0.00214 0.00146 -0.00391
Br17 0.00118 0.00113 -0.00051
Br18 -0.00118 -0.00004 -0.00188
Br19 -0.00029 -0.00009 0.00009
Br20 0.00110 -0.00066 -0.00077
Br21 0.00012 0.00092 0.00025
Br22 -0.00166 0.00370 0.00024
Br23 -0.00804 0.01037 -0.00270
Br24 0.00059 -0.00033 0.00046
Br25 -0.00062 -0.00426 -0.00076
Br26 -0.00091 0.00032 0.00011
Br27 -0.00036 0.00024 0.00094
Br28 -0.00013 0.00002 -0.00005
Br29 0.00121 -0.00029 -0.00024
Br30 -0.00080 0.00048 0.00036

Br6 moved by 0.00520 -0.01407 -0.00009
Li1 -0.00016 0.00147 -0.00036
Li2 -0.00099 -0.00087 0.00079
Li3 0.00004 0.00095 -0.00013
Li4 -0.00012 0.00150 -0.00106
Li5 0.00038 -0.00070 -0.00058
Li6 0.00050 0.00275 0.00062
Li7 -0.00074 -0.00052 0.00057
Na1 0.00062 0.00019 0.00055
Na2 0.00077 -0.00010 0.00051
Na3 -0.00043 0.00045 -0.00005
Na4 -0.00030 -0.00044 -0.00008
Na5 -0.00022 0.00046 -0.00031
Na6 0.00051 0.00112 -0.00009
Na7 -0.00010 -0.00014 -0.00001
Na8 -0.00116 -0.00044 0.00008
Cu1 0.00674 -0.00639 0.02310
Cu2 -0.00064 -0.00113 0.00003
Cu3 0.00576 -0.00419 -0.00052
Cu4 0.00017 -0.00015 0.00004
Cu5 -0.00032 -0.00017 0.00119
Cu6 -0.00181 -0.00027 -0.00110
Cu7 -0.00032 0.00025 0.00055
Cu8 -0.00075 0.00038 -0.00043
Ga1 -0.00109 -0.00018 -0.00378
Ga2 -0.00007 -0.00076 -0.00051
Ga3 -0.00511 0.00427 0.00119
Ga4 0.01000 -0.01790 0.00686
Ga5 -0.00067 0.00119 -0.00144
Ga6 0.00380 -0.00256 0.00023
Ga7 -0.00009 0.00229 -0.00036
Br1 0.00036 0.00002 -0.00071
Br2 -0.00368 -0.00357 0.00658
Br3 -0.00056 -0.00569 -0.00390
Br4 0.00157 0.00032 0.00076
Br5 0.00248 -0.00468 0.00031
Br6 -0.02346 0.05023 -0.02985
Br7 0.00149 0.00000 0.00066
Br8 0.00085 -0.00230 0.00042
Br9 0.00182 0.00140 -0.00192
Br10 0.00017 -0.00198 0.00095
Br11 0.00211 0.00190 0.00064
Br12 0.00104 0.00063 0.00048
Br13 -0.00336 -0.00270 -0.00079
Br14 0.00071 -0.00013 0.00000
Br15 0.00113 0.00333 -0.00034
Br16 -0.00110 -0.00218 0.00325
Br17 -0.00119 0.00015 0.00064
Br18 -0.00285 -0.00147 -0.00403
Br19 -0.00026 -0.00083 0.00006
Br20 -0.00025 -0.00195 0.00134
Br21 -0.00008 0.00101 0.00012
Br22 0.00249 -0.00408 -0.00197
Br23 0.00634 -0.01012 0.00129
Br24 0.00001 0.00083 -0.00010
Br25 0.00080 0.00374 -0.00071
Br26 -0.00105 -0.00173 -0.00032
Br27 0.00058 0.00068 0.00030
Br28 -0.00063 -0.00050 0.00099
Br29 0.00141 -0.00052 0.00085
Br30 -0.00072 0.00002 -0.00053

Br6 moved by -0.00155 -0.00655 0.01341
Li1 -0.00036 0.00054 -0.00023
Li2 -0.00063 -0.00057 0.00056
Li3 0.00051 -0.00014 -0.00065
Li4 0.00010 0.00142 -0.00040
Li5 0.00053 -0.00068 -0.00055
Li6 0.00069 0.00161 0.00040
Li7 -0.00033 -0.00047 0.00049
Na1 0.00032 0.00020 0.00004
Na2 0.00020 -0.00022 0.00040
Na3 -0.00026 0.00024 -0.00026
Na4 -0.00007 -0.00037 -0.00032
Na5 -0.00004 0.00038 -0.00003
Na6 0.00029 0.00060 -0.00002
Na7 -0.00014 -0.00012 -0.00031
Na8 -0.00040 0.00009 0.00035
Cu1 0.01279 -0.01670 0.04946
Cu2 -0.00040 -0.00039 -0.00010
Cu3 0.00292 -0.00355 0.00084
Cu4 0.00059 0.00031 -0.00057
Cu5 0.00016 0.00072 0.00212
Cu6 -0.00170 0.00014 -0.00100
Cu7 -0.00066 0.00012 0.00044
Cu8 -0.00053 0.00065 -0.00024
Ga1 -0.00162 -0.00039 -0.00405
Ga2 -0.00022 -0.00042 -0.00085
Ga3 -0.00412 0.00328 0.00171
Ga4 0.00462 -0.00783 0.00892
Ga5 -0.00035 0.00095 -0.00120
Ga6 0.00178 -0.00005 0.00106
Ga7 -0.00005 0.00124 0.00012
Br1 0.00023 0.00013 -0.00068
Br2 -0.00603 -0.00779 0.01014
Br3 -0.00443 0.00233 0.00085
Br4 0.00135 0.00007 0.00073
Br5 0.00202 -0.00370 0.00062
Br6 -0.01084 0.04427 -0.07729
Br7 0.00115 -0.00023 0.00074
Br8 0.00075 -0.00198 0.00047
Br9 0.00182 0.00155 -0.00120
Br10 0.00013 -0.00127 0.00084
Br11 0.00200 0.00184 0.00030
Br12 0.00073 0.00060 0.00059
Br13 -0.00209 -0.00155 -0.00076
Br14 0.00148 0.00072 -0.00040
Br15 -0.00290 0.00215 -0.00126
Br16 -0.00220 -0.00611 0.00769
Br17 -0.00045 0.00021 0.00043
Br18 -0.00199 -0.00091 -0.00281
Br19 -0.00024 -0.00058 0.00014
Br20 0.00160 -0.00325 0.00427
Br21 0.00002 0.00097 0.00031
Br22 0.00120 -0.00180 -0.00158
Br23 0.00396 -0.00657 0.00052
Br24 0.00041 0.00072 -0.00052
Br25 0.00001 0.00139 -0.00106
Br26 -0.00098 -0.00108 -0.00015
Br27 0.00008 0.00047 0.00063
Br28 -0.00067 -0.00069 0.00127
Br29 0.00138 -0.00054 0.00091
Br30 -0.00074 0.00026 0.00014

Br6 moved by 0.00155 0.00655 -0.01341
Li1 -0.00018 -0.00095 -0.00090
Li2 -0.00122 -0.00023 0.00084
Li3 -0.00012 0.00044 -0.00090
Li4 0.00005 0.00143 0.00036
Li5 0.00074 -0.00047 -0.00021
Li6 0.00177 0.00064 -0.00064
Li7 0.00042 -0.00005 0.00026
Na1 0.00033 0.00024 0.00058
Na2 0.00030 0.00016 0.00004
Na3 -0.00033 0.00014 -0.00009
Na4 -0.00021 -0.00009 -0.00009
Na5 -0.00104 -0.00001 -0.00064
Na6 0.00007 0.00063 -0.00005
Na7 -0.00008 -0.00036 -0.00026
Na8 0.00084 -0.00003 0.00017
Cu1 -0.01342 0.01942 -0.05253
Cu2 0.00081 0.00004 -0.00088
Cu3 -0.00036 0.00186 0.00036
Cu4 -0.00008 -0.00088 0.00182
Cu5 -0.00015 -0.00052 0.00097
Cu6 -0.00126 0.00044 -0.00027
Cu7 -0.00048 -0.00006 0.00056
Cu8 -0.00065 0.00077 -0.00028
Ga1 0.00111 -0.00007 0.00011
Ga2 -0.00018 -0.00059 -0.00026
Ga3 -0.00326 0.00274 0.00230
Ga4 -0.00289 0.00752 -0.00196
Ga5 0.00003 0.00072 -0.00045
Ga6 -0.00090 0.00002 -0.00231
Ga7 0.00010 -0.00001 0.00100
Br1 0.00011 0.00046 -0.00026
Br2 0.00485 0.00759 -0.00904
Br3 -0.00059 -0.00587 -0.00157
Br4 0.00100 -0.00034 0.00088
Br5 0.00230 -0.00391 0.00079
Br6 0.01360 -0.04501 0.08056
Br7 0.00106 -0.00020 0.00015
Br8 0.00058 -0.00170 0.00034
Br9 0.00140 0.00162 -0.00119
Br10 -0.00046 -0.00082 0.00049
Br11 0.00199 0.00181 -0.00058
Br12 0.00075 0.00059 0.00060
Br13 -0.00071 -0.00083 -0.00049
Br14 -0.00020 -0.00014 0.00046
Br15 0.00056 0.00085 -0.00067
Br16 0.00313 0.00514 -0.00807
Br17 0.00046 0.00107 -0.00030
Br18 -0.00201 -0.00058 -0.00307
Br19 -0.00032 -0.00033 0.00002
Br20 -0.00082 0.00067 -0.00383
Br21 0.00003 0.00097 0.00006
Br22 -0.00040 0.00147 -0.00014
Br23 -0.00556 0.00670 -0.00187
Br24 0.00018 -0.00023 0.00086
Br25 0.00016 -0.00195 -0.00042
Br26 -0.00098 -0.00031 -0.00007
Br27 0.00015 0.00045 0.00061
Br28 -0.00009 0.00021 -0.00034
Br29 0.00124 -0.00026 -0.00030
Br30 -0.00077 0.00023 -0.00031

Br7 moved by 0.01500 0.00002 0.00002
Li1 -0.00019 -0.00042 -0.00156
Li2 -0.00144 -0.00063 0.00094
Li3 0.00047 -0.00029 -0.00137
Li4 0.00196 0.00189 0.00048
Li5 0.00113 -0.00056 0.00014
Li6 0.00126 0.00091 -0.00016
Li7 0.00028 -0.00026 0.00032
Na1 0.00022 0.00038 0.00029
Na2 0.00013 0.00001 0.00026
Na3 -0.00069 -0.00044 -0.00010
Na4 0.00067 0.00008 -0.00018
Na5 -0.00116 0.00041 -0.00043
Na6 0.00032 0.00070 -0.00001
Na7 -0.00047 -0.00090 -0.00023
Na8 0.00053 0.00002 0.00058
Cu1 0.00049 0.00022 0.00042
Cu2 0.00090 -0.00016 -0.00002
Cu3 -0.00051 0.00063 0.00073
Cu4 0.02744 -0.00995 -0.00265
Cu5 -0.00012 -0.00019 0.00167
Cu6 -0.00128 0.00366 -0.00363
Cu7 -0.00049 -0.00024 0.00043
Cu8 -0.00042 0.00084 -0.00042
Ga1 0.00124 -0.00254 -0.00326
Ga2 0.00054 -0.00033 -0.00045
Ga3 -0.00183 0.00215 0.00028
Ga4 0.00061 0.00022 0.00330
Ga5 0.00745 -0.00022 0.00314
Ga6 0.00007 0.00016 -0.00110
Ga7 -0.00388 -0.00069 0.00165
Br1 0.00042 0.00057 -0.00010
Br2 0.00022 -0.00053 0.00324
Br3 -0.00239 -0.00184 -0.00012
Br4 0.00036 -0.00027 0.00147
Br5 0.00169 -0.00313 0.00101
Br6 0.00114 0.00041 -0.00061
Br7 -0.06153 0.00696 0.00473
Br8 -0.00049 -0.00048 0.00000
Br9 0.00193 0.00208 -0.00139
Br10 -0.00015 -0.00156 0.00011
Br11 0.00404 0.00342 -0.00162
Br12 0.00080 0.00099 0.00056
Br13 -0.00076 -0.00126 -0.00031
Br14 0.00062 0.00032 0.00005
Br15 -0.00105 0.00157 -0.00102
Br16 0.00803 -0.00041 -0.00666
Br17 0.00539 -0.00105 -0.00137
Br18 -0.00207 -0.00109 -0.00253
Br19 0.00274 0.00113 0.00301
Br20 0.00070 -0.00320 0.00189
Br21 0.00039 0.00035 -0.00037
Br22 0.00051 -0.00023 0.00133
Br23 -0.00103 0.00007 -0.00038
Br24 0.00011 0.00014 0.00020
Br25 0.00139 -0.00060 -0.00021
Br26 -0.00041 -0.00033 -0.00027
Br27 -0.00009 0.00080 0.00020
Br28 0.00347 0.00236 0.00057
Br29 0.00429 -0.00040 -0.00058
Br30 -0.00113 0.00100 0.00009

Br7 moved by -0.01500 -0.00002 -0.00002
Li1 -0.00036 0.00000 0.00043
Li2 -0.00041 -0.00017 0.00044
Li3 -0.00008 0.00059 -0.00018
Li4 -0.00182 0.00093 -0.00047
Li5 0.00014 -0.00058 -0.00091
Li6 0.00121 0.00133 -0.00008
Li7 -0.00020 -0.00026 0.00042
Na1 0.00044 0.00007 0.00034
Na2 0.00037 -0.00007 0.00018
Na3 0.00008 0.00084 -0.00026
Na4 -0.00086 -0.00038 -0.00027
Na5 0.00008 -0.00004 -0.00024
Na6 0.00004 0.00052 -0.00006
Na7 0.00026 0.00042 -0.00033
Na8 -0.00008 0.00006 -0.00008
Cu1 0.00019 0.00048 0.00090
Cu2 -0.00049 -0.00019 -0.00095
Cu3 0.00307 -0.00227 0.00044
Cu4 -0.02396 0.00817 0.00327
Cu5 0.00012 0.00039 0.00142
Cu6 -0.00170 -0.00316 0.00241
Cu7 -0.00065 0.00031 0.00057
Cu8 -0.00075 0.00059 -0.00012
Ga1 -0.00160 0.00206 -0.00056
Ga2 -0.00098 -0.00065 -0.00067
Ga3 -0.00558 0.00387 0.00376
Ga4 0.00111 -0.00058 0.00369
Ga5 -0.00835 0.00158 -0.00490
Ga6 0.00103 -0.00010 -0.00004
Ga7 0.00400 0.00194 -0.00054
Br1 -0.00008 0.00001 -0.00084
Br2 -0.00158 0.00015 -0.00194
Br3 -0.00263 -0.00167 -0.00057
Br4 0.00202 0.00002 0.00015
Br5 0.00263 -0.00450 0.00040
Br6 0.00005 0.00081 -0.00065
Br7 0.06102 -0.00595 -0.00309
Br8 0.00184 -0.00320 0.00080
Br9 0.00130 0.00109 -0.00101
Br10 -0.00017 -0.00054 0.00120
Br11 -0.00009 0.00019 0.00138
Br12 0.00068 0.00020 0.00063
Br13 -0.00204 -0.00113 -0.00095
Br14 0.00068 0.00026 0.00001
Br15 -0.00132 0.00144 -0.00091
Br16 -0.00684 -0.00028 0.00580
Br17 -0.00538 0.00228 0.00148
Br18 -0.00191 -0.00038 -0.00334
Br19 -0.00327 -0.00205 -0.00281
Br20 0.00012 0.00063 -0.00134
Br21 -0.00035 0.00158 0.00075
Br22 0.00028 -0.00010 -0.00308
Br23 -0.00051 -0.00002 -0.00096
Br24 0.00046 0.00034 0.00014
Br25 -0.00129 0.00006 -0.00130
Br26 -0.00155 -0.00107 0.00006
Br27 0.00032 0.00011 0.00104
Br28 -0.00420 -0.00280 0.00037
Br29 -0.00171 -0.00043 0.00119
Br30 -0.00037 -0.00052 -0.00026

Br7 moved by -0.00520 0.01407 0.00009
Li1 -0.00033 -0.00001 -0.00093
Li2 -0.00097 -0.00067 0.00091
Li3 0.00001 -0.00022 -0.00119
Li4 -0.00029 0.00286 -0.00108
Li5 0.00066 -0.00132 -0.00006
Li6 0.00110 0.00121 -0.00054
Li7 0.00008 -0.00030 0.00031
Na1 0.00040 -0.00057 0.00033
Na2 0.00030 -0.00026 -0.00006
Na3 -0.00076 -0.00037 -0.00007
Na4 0.00051 0.00191 -0.00043
Na5 -0.00026 0.00054 -0.00027
Na6 0.00011 0.00046 -0.00028
Na7 -0.00017 -0.00025 -0.00022
Na8 0.00022 0.00004 0.00070
Cu1 0.00045 0.00083 0.00109
Cu2 0.00014 0.00022 -0.00050
Cu3 0.00093 -0.00075 0.00058
Cu4 -0.01819 0.00861 0.00364
Cu5 0.00020 -0.00009 0.00166
Cu6 -0.00155 0.00102 -0.00164
Cu7 -0.00067 -0.00034 0.00051
Cu8 -0.00011 0.00066 0.00098
Ga1 -0.00194 0.00124 -0.00127
Ga2 0.00027 -0.00157 -0.00030
Ga3 -0.00338 0.00297 0.00138
Ga4 0.00096 -0.00009 0.00335
Ga5 -0.00243 0.00455 -0.00007
Ga6 0.00080 -0.00002 -0.00033
Ga7 0.00121 0.00074 0.00013
Br1 0.00019 0.00030 -0.00031
Br2 -0.00062 -0.00042 0.00029
Br3 -0.00251 -0.00153 -0.00022
Br4 0.00116 -0.00044 0.00156
Br5 0.00199 -0.00363 0.00080
Br6 0.00048 0.00049 -0.00074
Br7 0.02778 -0.02969 -0.00380
Br8 0.00292 0.00099 0.00058
Br9 0.00178 0.00190 -0.00132
Br10 -0.00073 -0.00019 0.00213
Br11 0.00290 0.00204 -0.00106
Br12 0.00072 0.00090 0.00049
Br13 -0.00129 -0.00113 -0.00014
Br14 0.00059 0.00032 -0.00007
Br15 -0.00135 0.00147 -0.00105
Br16 -0.00061 -0.00078 0.00020
Br17 -0.00460 0.00424 0.00216
Br18 -0.00211 0.00035 -0.00389
Br19 0.00160 0.00014 0.00169
Br20 -0.00118 0.00155 -0.00295
Br21 -0.00089 0.00267 0.00112
Br22 0.00044 -0.00010 -0.00027
Br23 -0.00063 -0.00027 -0.00068
Br24 0.00031 0.00030 0.00006
Br25 -0.00125 -0.00056 -0.00109
Br26 -0.00133 -0.00010 0.00017
Br27 0.00025 0.00113 -0.00040
Br28 -0.00146 -0.00182 0.00013
Br29 0.00137 0.00017 0.00024
Br30 -0.00083 0.00090 0.00004

Br7 moved by 0.00520 -0.01407 -0.00009
Li1 -0.00022 -0.00042 -0.00020
Li2 -0.00088 -0.00014 0.00049
Li3 0.00038 0.00052 -0.00037
Li4 0.00044 -0.00001 0.00100
Li5 0.00063 0.00017 -0.00070
Li6 0.00137 0.00103 0.00030
Li7 0.00002 -0.00022 0.00044
Na1 0.00024 0.00100 0.00029
Na2 0.00020 0.00020 0.00049
Na3 0.00016 0.00075 -0.00028
Na4 -0.00073 -0.00230 0.00000
Na5 -0.00081 -0.00017 -0.00039
Na6 0.00025 0.00075 0.00021
Na7 -0.00005 -0.00022 -0.00034
Na8 0.00023 0.00004 -0.00019
Cu1 0.00023 -0.00013 0.00023
Cu2 0.00027 -0.00055 -0.00048
Cu3 0.00161 -0.00089 0.00059
Cu4 0.02002 -0.00940 -0.00266
Cu5 -0.00019 0.00029 0.00143
Cu6 -0.00141 -0.00041 0.00036
Cu7 -0.00048 0.00040 0.00050
Cu8 -0.00104 0.00075 -0.00148
Ga1 0.00144 -0.00167 -0.00260
Ga2 -0.00068 0.00056 -0.00081
Ga3 -0.00398 0.00303 0.00262
Ga4 0.00076 -0.00026 0.00362
Ga5 0.00210 -0.00293 -0.00157
Ga6 0.00030 0.00009 -0.00080
Ga7 -0.00117 0.00045 0.00097
Br1 0.00015 0.00029 -0.00063
Br2 -0.00074 0.00003 0.00097
Br3 -0.00251 -0.00198 -0.00045
Br4 0.00119 0.00018 0.00006
Br5 0.00232 -0.00398 0.00061
Br6 0.00072 0.00072 -0.00053
Br7 -0.02695 0.02963 0.00502
Br8 -0.00165 -0.00479 0.00020
Br9 0.00144 0.00126 -0.00110
Br10 0.00039 -0.00189 -0.00076
Br11 0.00110 0.00163 0.00078
Br12 0.00077 0.00030 0.00071
Br13 -0.00150 -0.00125 -0.00110
Br14 0.00070 0.00026 0.00013
Br15 -0.00103 0.00153 -0.00087
Br16 0.00168 0.00006 -0.00090
Br17 0.00470 -0.00307 -0.00210
Br18 -0.00187 -0.00181 -0.00200
Br19 -0.00214 -0.00108 -0.00152
Br20 0.00205 -0.00420 0.00359
Br21 0.00092 -0.00070 -0.00072
Br22 0.00036 -0.00022 -0.00143
Br23 -0.00091 0.00032 -0.00066
Br24 0.00026 0.00019 0.00029
Br25 0.00136 0.00000 -0.00042
Br26 -0.00062 -0.00127 -0.00038
Br27 -0.00002 -0.00020 0.00161
Br28 0.00067 0.00132 0.00080
Br29 0.00126 -0.00095 0.00036
Br30 -0.00068 -0.00038 -0.00020

Br7 moved by -0.00155 -0.00655 0.01341
Li1 -0.00042 -0.00038 -0.00059
Li2 -0.00034 0.00026 0.00042
Li3 0.00009 -0.00006 -0.00052
Li4 0.00059 0.00093 0.00939
Li5 0.00071 0.00023 -0.00059
Li6 0.00136 0.00106 -0.00049
Li7 -0.00017 -0.00026 -0.00031
Na1 0.00010 0.00065 0.00071
Na2 0.00047 -0.00025 0.00005
Na3 -0.00001 0.00058 -0.00009
Na4 -0.00100 -0.00166 0.00079
Na5 -0.00015 -0.00015 -0.00061
Na6 0.00030 0.00031 -0.00011
Na7 -0.00017 -0.00027 -0.00018
Na8 0.00022 0.00031 -0.00074
Cu1 0.00002 0.00011 0.00006
Cu2 0.00014 -0.00009 -0.00099
Cu3 0.00237 -0.00184 0.00033
Cu4 -0.00229 -0.00053 0.00146
Cu5 -0.00007 0.00027 0.00147
Cu6 -0.00081 -0.00104 0.00078
Cu7 -0.00080 0.00061 0.00043
Cu8 -0.00181 0.00130 -0.00324
Ga1 0.00057 0.00016 -0.00083
Ga2 -0.00059 -0.00036 0.00023
Ga3 -0.00515 0.00261 0.00243
Ga4 0.00074 -0.00023 0.00304
Ga5 0.00053 0.00053 0.00161
Ga6 0.00041 0.00031 -0.00079
Ga7 0.00094 0.00085 0.00082
Br1 0.00011 0.00048 -0.00015
Br2 -0.00085 -0.00007 0.00051
Br3 -0.00233 -0.00177 0.00010
Br4 0.00190 0.00208 0.00480
Br5 0.00242 -0.00396 0.00066
Br6 0.00067 0.00056 -0.00035
Br7 0.00811 0.00913 -0.02689
Br8 -0.00009 -0.00333 0.00006
Br9 0.00144 0.00128 -0.00128
Br10 -0.00070 0.00024 0.00166
Br11 -0.00191 -0.00100 0.00179
Br12 0.00074 0.00033 0.00070
Br13 -0.00168 -0.00096 -0.00053
Br14 0.00069 0.00013 0.00049
Br15 -0.00116 0.00122 -0.00048
Br16 -0.00453 -0.00067 0.00399
Br17 -0.00085 0.00087 -0.00028
Br18 -0.00190 -0.00084 -0.00285
Br19 0.00070 0.00028 -0.00025
Br20 0.00269 -0.00522 0.00327
Br21 0.00028 0.00030 -0.00016
Br22 0.00055 0.00008 -0.00132
Br23 -0.00066 0.00009 0.00001
Br24 0.00023 0.00011 0.00072
Br25 0.00206 -0.00039 -0.00018
Br26 -0.00107 -0.00091 -0.00013
Br27 -0.00008 -0.00114 0.00220
Br28 -0.00018 0.00009 0.00037
Br29 0.00057 -0.00056 -0.00006
Br30 -0.00055 -0.00013 -0.00041

Br7 moved by 0.00155 0.00655 -0.01341
Li1 -0.00014 -0.00005 -0.00054
Li2 -0.00151 -0.00106 0.00098
Li3 0.00029 0.00036 -0.00103
Li4 -0.00031 0.00197 -0.00865
Li5 0.00057 -0.00136 -0.00017
Li6 0.00110 0.00118 0.00025
Li7 0.00027 -0.00026 0.00106
Na1 0.00055 -0.00020 -0.00009
Na2 0.00003 0.00019 0.00039
Na3 -0.00059 -0.00020 -0.00026
Na4 0.00080 0.00132 -0.00120
Na5 -0.00093 0.00052 -0.00005
Na6 0.00005 0.00091 0.00003
Na7 -0.00005 -0.00021 -0.00038
Na8 0.00023 -0.00023 0.00125
Cu1 0.00065 0.00059 0.00126
Cu2 0.00028 -0.00025 0.00000
Cu3 0.00017 0.00021 0.00085
Cu4 0.00269 -0.00001 -0.00013
Cu5 0.00008 -0.00007 0.00161
Cu6 -0.00214 0.00163 -0.00205
Cu7 -0.00034 -0.00056 0.00057
Cu8 0.00066 0.00012 0.00277
Ga1 -0.00112 -0.00062 -0.00308
Ga2 0.00020 -0.00063 -0.00135
Ga3 -0.00221 0.00340 0.00156
Ga4 0.00099 -0.00011 0.00394
Ga5 -0.00090 0.00111 -0.00322
Ga6 0.00069 -0.00024 -0.00035
Ga7 -0.00089 0.00037 0.00029
Br1 0.00023 0.00010 -0.00079
Br2 -0.00050 -0.00032 0.00075
Br3 -0.00268 -0.00175 -0.00077
Br4 0.00045 -0.00243 -0.00330
Br5 0.00190 -0.00366 0.00075
Br6 0.00054 0.00065 -0.00092
Br7 -0.00589 -0.00958 0.02696
Br8 0.00141 -0.00035 0.00072
Br9 0.00179 0.00189 -0.00113
Br10 0.00036 -0.00232 -0.00033
Br11 0.00580 0.00458 -0.00199
Br12 0.00074 0.00087 0.00048
Br13 -0.00111 -0.00143 -0.00072
Br14 0.00060 0.00046 -0.00044
Br15 -0.00121 0.00178 -0.00145
Br16 0.00569 -0.00005 -0.00476
Br17 0.00084 0.00044 0.00042
Br18 -0.00208 -0.00064 -0.00301
Br19 -0.00128 -0.00120 0.00039
Br20 -0.00180 0.00252 -0.00264
Br21 -0.00023 0.00163 0.00054
Br22 0.00024 -0.00041 -0.00039
Br23 -0.00088 -0.00004 -0.00135
Br24 0.00034 0.00038 -0.00038
Br25 -0.00196 -0.00016 -0.00133
Br26 -0.00089 -0.00047 -0.00007
Br27 0.00032 0.00212 -0.00102
Br28 -0.00061 -0.00059 0.00056
Br29 0.00206 -0.00022 0.00065
Br30 -0.00097 0.00063 0.00025

Br8 moved by 0.01500 0.00002 0.00002
Li1 -0.00023 -0.00041 -0.00040
Li2 -0.00101 -0.00047 0.00104
Li3 0.00003 0.00016 -0.00092
Li4 0.00030 0.00107 -0.00004
Li5 0.00189 -0.00032 -0.00155
Li6 0.00127 0.00098 -0.00028
Li7 0.00030 -0.00020 0.00053
Na1 -0.00110 0.00033 0.00019
Na2 0.00011 0.00007 -0.00022
Na3 0.00892 0.00496 -0.00081
Na4 -0.00019 -0.00020 -0.00018
Na5 -0.00062 0.00034 -0.00012
Na6 -0.00015 0.00055 0.00051
Na7 0.00019 0.00019 -0.00039
Na8 0.00049 -0.00002 0.00028
Cu1 -0.00019 -0.00021 -0.00021
Cu2 0.00022 -0.00014 -0.00064
Cu3 0.00103 -0.00053 0.00042
Cu4 -0.00004 -0.00100 0.00057
Cu5 -0.00006 0.00133 0.00263
Cu6 -0.00193 -0.00078 -0.00280
Cu7 -0.00102 -0.00015 0.00073
Cu8 -0.00021 0.00070 -0.00039
Ga1 -0.00113 -0.00046 -0.00155
Ga2 -0.00037 0.00045 -0.00013
Ga3 -0.00158 0.00174 0.00160
Ga4 0.00064 0.00014 0.00302
Ga5 0.02132 -0.02252 0.00001
Ga6 0.00008 0.00094 -0.00051
Ga7 -0.00354 -0.00021 0.00035
Br1 0.00008 0.00024 -0.00044
Br2 -0.00018 0.00008 0.00044
Br3 -0.00229 -0.00178 0.00002
Br4 0.00068 -0.00004 0.00068
Br5 0.00154 -0.00349 -0.00012
Br6 0.00091 0.00052 -0.00054
Br7 -0.00005 0.00180 0.00045
Br8 -0.03865 0.02006 0.00089
Br9 0.00098 0.00128 -0.00107
Br10 -0.00009 -0.00120 0.00075
Br11 0.00189 0.00049 -0.00208
Br12 0.00077 0.00155 -0.00083
Br13 -0.00104 -0.00110 -0.00026
Br14 0.00071 0.00029 -0.00006
Br15 -0.00115 0.00123 -0.00100
Br16 0.00070 -0.00051 -0.00038
Br17 0.00504 0.00181 -0.00067
Br18 -0.00067 -0.00160 -0.00350
Br19 -0.00012 -0.00047 0.00007
Br20 0.00309 0.00051 0.00393
Br21 0.00161 -0.00209 0.00163
Br22 0.00043 -0.00010 0.00007
Br23 -0.00099 0.00038 -0.00042
Br24 0.00023 0.00021 0.00038
Br25 0.00035 -0.00282 0.00077
Br26 -0.00042 -0.00033 0.00015
Br27 0.00014 0.00033 0.00058
Br28 0.00063 -0.00090 -0.00005
Br29 0.00326 -0.00091 -0.00007
Br30 -0.00057 0.00040 -0.00006

Br8 moved by -0.01500 -0.00002 -0.00002
Li1 -0.00033 -0.00002 -0.00073
Li2 -0.00085 -0.00033 0.00035
Li3 0.00036 0.00014 -0.00063
Li4 -0.00013 0.00176 0.00002
Li5 -0.00060 -0.00082 0.00075
Li6 0.00119 0.00127 0.00004
Li7 -0.00021 -0.00032 0.00022
Na1 0.00174 0.00013 0.00044
Na2 0.00038 -0.00013 0.00066
Na3 -0.01000 -0.00497 0.00049
Na4 -0.00009 -0.00025 -0.00023
Na5 -0.00046 0.00003 -0.00054
Na6 0.00050 0.00067 -0.00058
Na7 -0.00040 -0.00067 -0.00017
Na8 -0.00003 0.00010 0.00023
Cu1 0.00086 0.00090 0.00151
Cu2 0.00019 -0.00020 -0.00034
Cu3 0.00152 -0.00111 0.00076
Cu4 0.00054 0.00040 0.00071
Cu5 0.00008 -0.00111 0.00047
Cu6 -0.00105 0.00139 0.00150
Cu7 -0.00013 0.00021 0.00028
Cu8 -0.00096 0.00072 -0.00013
Ga1 0.00059 -0.00002 -0.00237
Ga2 -0.00003 -0.00144 -0.00099
Ga3 -0.00579 0.00428 0.00238
Ga4 0.00109 -0.00049 0.00396
Ga5 -0.02177 0.02496 -0.00159
Ga6 0.00101 -0.00086 -0.00062
Ga7 0.00354 0.00143 0.00077
Br1 0.00026 0.00034 -0.00050
Br2 -0.00117 -0.00047 0.00084
Br3 -0.00273 -0.00173 -0.00069
Br4 0.00168 -0.00023 0.00093
Br5 0.00277 -0.00412 0.00156
Br6 0.00029 0.00069 -0.00072
Br7 0.00228 -0.00222 0.00043
Br8 0.04038 -0.02421 -0.00021
Br9 0.00224 0.00190 -0.00133
Br10 -0.00024 -0.00090 0.00058
Br11 0.00213 0.00315 0.00179
Br12 0.00073 -0.00035 0.00201
Br13 -0.00175 -0.00128 -0.00099
Br14 0.00058 0.00029 0.00012
Br15 -0.00122 0.00177 -0.00094
Br16 0.00039 -0.00021 -0.00034
Br17 -0.00485 -0.00047 0.00076
Br18 -0.00328 0.00009 -0.00238
Br19 -0.00044 -0.00044 0.00009
Br20 -0.00222 -0.00307 -0.00330
Br21 -0.00156 0.00397 -0.00122
Br22 0.00036 -0.00022 -0.00179
Br23 -0.00056 -0.00032 -0.00091
Br24 0.00034 0.00028 -0.00004
Br25 -0.00020 0.00226 -0.00226
Br26 -0.00154 -0.00106 -0.00036
Br27 0.00009 0.00058 0.00065
Br28 -0.00138 0.00041 0.00098
Br29 -0.00070 0.00013 0.00069
Br30 -0.00094 0.00010 -0.00010

Br8 moved by -0.00520 0.01407 0.00009
Li1 -0.00050 -0.00004 -0.00111
Li2 -0.00117 0.00069 0.00070
Li3 0.00000 -0.00030 -0.00036
Li4 -0.00031 0.00154 -0.00055
Li5 0.00093 0.00077 0.00245
Li6 0.00117 0.00138 -0.00003
Li7 0.00011 -0.00061 0.00133
Na1 0.00192 0.00056 0.00054
Na2 0.00054 -0.00024 0.00110
Na3 -0.00215 0.00073 -0.00037
Na4 -0.00091 -0.00115 -0.00007
Na5 -0.00040 -0.00030 -0.00084
Na6 0.00073 0.00099 -0.00058
Na7 -0.00017 -0.00189 0.00019
Na8 -0.00008 0.00019 -0.00002
Cu1 0.00072 0.00065 0.00100
Cu2 0.00012 -0.00036 -0.00013
Cu3 0.00229 -0.00138 0.00097
Cu4 -0.00035 0.00017 0.00091
Cu5 0.00084 -0.00203 -0.00114
Cu6 -0.00026 0.00020 0.00603
Cu7 -0.00001 0.00003 -0.00007
Cu8 -0.00107 0.00055 0.00017
Ga1 0.00093 0.00025 -0.00264
Ga2 0.00007 -0.00298 -0.00132
Ga3 -0.00703 0.00629 0.00283
Ga4 0.00101 -0.00086 0.00476
Ga5 -0.03158 0.04906 -0.00365
Ga6 0.00128 -0.00213 -0.00110
Ga7 0.00381 0.00388 -0.00050
Br1 0.00012 0.00055 -0.00057
Br2 -0.00108 -0.00037 0.00105
Br3 -0.00267 -0.00180 -0.00138
Br4 0.00168 0.00003 0.00049
Br5 0.00331 -0.00495 0.00402
Br6 0.00035 0.00105 -0.00062
Br7 0.00279 0.00249 0.00066
Br8 0.03629 -0.07064 -0.00244
Br9 0.00308 0.00675 -0.00048
Br10 -0.00034 -0.00059 0.00052
Br11 0.00054 0.00384 0.00423
Br12 0.00248 0.00181 -0.00264
Br13 -0.00211 -0.00147 -0.00148
Br14 0.00054 0.00033 0.00048
Br15 -0.00109 0.00208 -0.00111
Br16 0.00031 0.00008 -0.00037
Br17 -0.00254 -0.00026 0.00036
Br18 -0.00423 0.00069 -0.00204
Br19 -0.00034 0.00003 0.00016
Br20 -0.00022 -0.00250 -0.00053
Br21 -0.00351 0.00597 -0.00224
Br22 0.00050 -0.00005 -0.00310
Br23 -0.00057 -0.00006 -0.00072
Br24 0.00022 0.00018 -0.00043
Br25 -0.00059 0.00395 -0.00357
Br26 -0.00085 -0.00203 -0.00001
Br27 0.00009 0.00091 0.00066
Br28 -0.00230 0.00161 0.00151
Br29 0.00042 -0.00159 0.00125
Br30 -0.00039 0.00051 -0.00018

Br8 moved by 0.00520 -0.01407 -0.00009
Li1 -0.00006 -0.00038 -0.00002
Li2 -0.00070 -0.00149 0.00071
Li3 0.00039 0.00060 -0.00119
Li4 0.00048 0.00131 0.00053
Li5 0.00038 -0.00194 -0.00314
Li6 0.00129 0.00087 -0.00021
Li7 -0.00002 0.00009 -0.00058
Na1 -0.00128 -0.00012 0.00008
Na2 -0.00005 0.00017 -0.00067
Na3 0.00151 -0.00038 0.00001
Na4 0.00064 0.00071 -0.00034
Na5 -0.00068 0.00067 0.00018
Na6 -0.00036 0.00023 0.00050
Na7 -0.00004 0.00141 -0.00076
Na8 0.00053 -0.00011 0.00054
Cu1 -0.00003 0.00006 0.00033
Cu2 0.00030 0.00002 -0.00084
Cu3 0.00025 -0.00026 0.00020
Cu4 0.00084 -0.00076 0.00037
Cu5 -0.00083 0.00227 0.00427
Cu6 -0.00270 0.00042 -0.00722
Cu7 -0.00114 0.00002 0.00108
Cu8 -0.00010 0.00087 -0.00069
Ga1 -0.00145 -0.00070 -0.00129
Ga2 -0.00047 0.00199 0.00021
Ga3 -0.00039 -0.00024 0.00112
Ga4 0.00071 0.00050 0.00222
Ga5 0.02924 -0.04388 0.00223
Ga6 -0.00017 0.00220 -0.00001
Ga7 -0.00372 -0.00262 0.00160
Br1 0.00021 0.00003 -0.00037
Br2 -0.00028 -0.00002 0.00023
Br3 -0.00234 -0.00172 0.00071
Br4 0.00068 -0.00030 0.00112
Br5 0.00100 -0.00265 -0.00260
Br6 0.00084 0.00017 -0.00064
Br7 -0.00055 -0.00282 0.00023
Br8 -0.03290 0.06347 0.00279
Br9 0.00009 -0.00370 -0.00195
Br10 0.00001 -0.00150 0.00081
Br11 0.00342 -0.00017 -0.00443
Br12 -0.00100 -0.00058 0.00381
Br13 -0.00069 -0.00092 0.00022
Br14 0.00076 0.00026 -0.00043
Br15 -0.00128 0.00092 -0.00082
Br16 0.00077 -0.00080 -0.00035
Br17 0.00251 0.00153 -0.00022
Br18 0.00033 -0.00222 -0.00386
Br19 -0.00022 -0.00094 0.00000
Br20 0.00102 -0.00011 0.00105
Br21 0.00363 -0.00414 0.00271
Br22 0.00029 -0.00027 0.00136
Br23 -0.00096 0.00011 -0.00062
Br24 0.00035 0.00030 0.00077
Br25 0.00073 -0.00449 0.00206
Br26 -0.00110 0.00064 -0.00019
Br27 0.00013 0.00000 0.00057
Br28 0.00152 -0.00209 -0.00056
Br29 0.00220 0.00077 -0.00064
Br30 -0.00111 -0.00001 0.00002

Br8 moved by -0.00155 -0.00655 0.01341
Li1 -0.00026 -0.00030 -0.00104
Li2 -0.00010 -0.00090 0.00034
Li3 0.00050 0.00062 -0.00109
Li4 -0.00002 0.00099 0.00035
Li5 0.00138 -0.00281 0.00936
Li6 0.00121 0.00093 -0.00033
Li7 -0.00015 0.00015 -0.00095
Na1 -0.00029 0.00012 0.00061
Na2 0.00011 0.00014 -0.00033
Na3 -0.00255 -0.00183 0.00110
Na4 0.00010 0.00019 -0.00015
Na5 -0.00025 -0.00022 -0.00029
Na6 0.00047 0.00041 -0.00033
Na7 -0.00020 0.00084 -0.00022
Na8 0.00022 0.00002 -0.00019
Cu1 0.00008 0.00002 0.00000
Cu2 0.00041 0.00005 -0.00097
Cu3 0.00125 -0.00079 0.00053
Cu4 0.00070 -0.00028 0.00076
Cu5 -0.00004 -0.00021 0.00218
Cu6 -0.00023 -0.00070 -0.00234
Cu7 -0.00080 -0.00001 0.00047
Cu8 -0.00048 0.00099 -0.00037
Ga1 -0.00066 -0.00056 -0.00140
Ga2 -0.00037 0.00061 0.00028
Ga3 -0.00371 0.00260 -0.00015
Ga4 0.00079 0.00032 0.00258
Ga5 0.00745 -0.01329 0.00602
Ga6 0.00036 0.00028 -0.00080
Ga7 -0.00060 -0.00071 0.00154
Br1 0.00012 -0.00001 -0.00012
Br2 -0.00054 0.00012 0.00043
Br3 -0.00249 -0.00179 0.00047
Br4 0.00084 -0.00066 0.00141
Br5 0.00230 -0.00263 0.00440
Br6 0.00089 0.00050 -0.00053
Br7 0.00028 -0.00192 -0.00001
Br8 -0.00447 0.02149 -0.02954
Br9 0.00147 0.00031 -0.00192
Br10 0.00002 -0.00108 0.00075
Br11 -0.00039 0.00691 0.00218
Br12 -0.00179 -0.00254 0.00541
Br13 -0.00120 -0.00108 -0.00019
Br14 0.00065 0.00039 0.00033
Br15 -0.00156 0.00139 -0.00037
Br16 0.00062 -0.00062 -0.00039
Br17 -0.00086 0.00062 0.00004
Br18 -0.00192 -0.00066 -0.00309
Br19 -0.00030 -0.00075 0.00004
Br20 0.00242 0.00007 0.00240
Br21 0.00253 -0.00251 0.00143
Br22 0.00043 -0.00042 0.00136
Br23 -0.00070 0.00035 -0.00033
Br24 0.00037 0.00015 0.00104
Br25 0.00032 -0.00194 0.00008
Br26 -0.00104 -0.00009 -0.00007
Br27 0.00010 0.00030 0.00068
Br28 0.00027 -0.00095 -0.00007
Br29 0.00076 0.00060 -0.00079
Br30 -0.00102 0.00006 -0.00023

Br8 moved by 0.00155 0.00655 -0.01341
Li1 -0.00030 -0.00012 -0.00009
Li2 -0.00175 0.00009 0.00105
Li3 -0.00011 -0.00031 -0.00046
Li4 0.00019 0.00185 -0.00037
Li5 0.00011 0.00152 -0.00920
Li6 0.00126 0.00131 0.00009
Li7 0.00024 -0.00067 0.00169
Na1 0.00093 0.00033 0.00002
Na2 0.00038 -0.00020 0.00076
Na3 0.00189 0.00217 -0.00149
Na4 -0.00038 -0.00064 -0.00026
Na5 -0.00083 0.00059 -0.00037
Na6 -0.00011 0.00081 0.00026
Na7 -0.00002 -0.00131 -0.00033
Na8 0.00023 0.00005 0.00069
Cu1 0.00060 0.00068 0.00132
Cu2 0.00000 -0.00039 -0.00001
Cu3 0.00129 -0.00084 0.00064
Cu4 -0.00021 -0.00032 0.00052
Cu5 0.00005 0.00041 0.00090
Cu6 -0.00277 0.00130 0.00103
Cu7 -0.00035 0.00007 0.00053
Cu8 -0.00068 0.00042 -0.00016
Ga1 0.00012 0.00009 -0.00252
Ga2 -0.00003 -0.00159 -0.00139
Ga3 -0.00366 0.00341 0.00414
Ga4 0.00093 -0.00067 0.00439
Ga5 -0.00779 0.01501 -0.00749
Ga6 0.00074 -0.00020 -0.00034
Ga7 0.00062 0.00193 -0.00042
Br1 0.00022 0.00059 -0.00082
Br2 -0.00081 -0.00051 0.00085
Br3 -0.00253 -0.00172 -0.00114
Br4 0.00152 0.00041 0.00018
Br5 0.00201 -0.00502 -0.00306
Br6 0.00031 0.00072 -0.00074
Br7 0.00194 0.00151 0.00089
Br8 0.00573 -0.02492 0.02925
Br9 0.00175 0.00285 -0.00050
Br10 -0.00036 -0.00101 0.00058
Br11 0.00438 -0.00322 -0.00243
Br12 0.00321 0.00366 -0.00411
Br13 -0.00159 -0.00131 -0.00105
Br14 0.00064 0.00020 -0.00028
Br15 -0.00082 0.00162 -0.00155
Br16 0.00046 -0.00010 -0.00032
Br17 0.00090 0.00067 0.00009
Br18 -0.00206 -0.00083 -0.00277
Br19 -0.00026 -0.00017 0.00011
Br20 -0.00157 -0.00266 -0.00184
Br21 -0.00245 0.00437 -0.00103
Br22 0.00036 0.00009 -0.00310
Br23 -0.00084 -0.00030 -0.00101
Br24 0.00020 0.00034 -0.00069
Br25 -0.00017 0.00136 -0.00155
Br26 -0.00091 -0.00129 -0.00014
Br27 0.00013 0.00062 0.00056
Br28 -0.00102 0.00046 0.00100
Br29 0.00187 -0.00140 0.00139
Br30 -0.00050 0.00043 0.00006

Br9 moved by 0.01500 0.00002 0.00002
Li1 0.00004 -0.00029 0.00019
Li2 -0.00100 -0.00020 0.00106
Li3 -0.00001 0.00017 -0.00004
Li4 -0.00022 0.00112 0.00006
Li5 0.00097 -0.00062 -0.00058
Li6 0.00105 0.00097 -0.00015
Li7 0.00005 -0.00024 0.00067
Na1 -0.00026 0.00031 0.00011
Na2 0.00016 0.00006 0.00000
Na3 0.00532 -0.00609 -0.00346
Na4 0.00616 0.00308 -0.00167
Na5 -0.00055 0.00012 -0.00024
Na6 0.00001 0.00023 0.00005
Na7 0.00222 -0.00048 0.00298
Na8 0.00004 0.00011 0.00013
Cu1 0.00041 0.00028 0.00070
Cu2 -0.00010 -0.00026 -0.00074
Cu3 0.00169 -0.00106 0.00035
Cu4 0.00021 -0.00054 0.00087
Cu5 0.02327 0.01899 -0.02048
Cu6 -0.00133 0.00041 -0.00061
Cu7 -0.00172 0.00046 0.00115
Cu8 -0.00096 0.00039 -0.00025
Ga1 0.00055 -0.00079 -0.00181
Ga2 -0.00244 -0.00028 -0.00159
Ga3 -0.00330 0.00263 0.00199
Ga4 0.00126 0.00038 0.00358
Ga5 -0.00010 0.00030 -0.00089
Ga6 0.00184 0.00192 -0.00069
Ga7 -0.00008 0.00117 0.00070
Br1 0.00009 0.00040 -0.00069
Br2 -0.00091 -0.00009 0.00031
Br3 -0.00245 -0.00186 -0.00063
Br4 0.00134 -0.00005 0.00082
Br5 0.00305 -0.00174 -0.00125
Br6 -0.00010 0.00014 -0.00070
Br7 0.00142 0.00008 0.00042
Br8 0.00003 -0.00048 0.00083
Br9 -0.05314 -0.02011 0.02616
Br10 0.00015 -0.00097 0.00063
Br11 0.00200 0.00179 -0.00015
Br12 0.00061 -0.00008 -0.00059
Br13 -0.00139 -0.00113 -0.00045
Br14 0.00130 0.00047 -0.00008
Br15 -0.00056 0.00000 -0.00202
Br16 0.00045 0.00131 0.00052
Br17 0.00010 0.00092 0.00013
Br18 0.00728 0.00131 -0.00438
Br19 -0.00001 0.00076 -0.00122
Br20 0.00045 -0.00114 0.00028
Br21 0.00156 0.00144 0.00160
Br22 0.00030 -0.00017 -0.00117
Br23 -0.00067 0.00018 -0.00083
Br24 0.00027 0.00023 0.00018
Br25 0.00036 -0.00043 -0.00076
Br26 0.00026 -0.00131 0.00015
Br27 0.00105 0.00069 0.00121
Br28 -0.00046 -0.00157 0.00125
Br29 0.00136 -0.00069 0.00042
Br30 0.00351 0.00011 -0.00139

Br9 moved by -0.01500 -0.00002 -0.00002
Li1 -0.00059 -0.00014 -0.00133
Li2 -0.00086 -0.00060 0.00034
Li3 0.00040 0.00013 -0.00152
Li4 0.00039 0.00172 -0.00008
Li5 0.00031 -0.00051 -0.00018
Li6 0.00141 0.00127 -0.00008
Li7 0.00004 -0.00028 0.00007
Na1 0.00091 0.00014 0.00051
Na2 0.00034 -0.00012 0.00044
Na3 -0.00603 0.00677 0.00323
Na4 -0.00689 -0.00388 0.00136
Na5 -0.00052 0.00025 -0.00043
Na6 0.00036 0.00099 -0.00012
Na7 -0.00247 0.00000 -0.00355
Na8 0.00041 -0.00004 0.00038
Cu1 0.00027 0.00042 0.00062
Cu2 0.00052 -0.00008 -0.00024
Cu3 0.00086 -0.00058 0.00083
Cu4 0.00028 -0.00005 0.00042
Cu5 -0.02223 -0.01750 0.02211
Cu6 -0.00162 0.00016 -0.00064
Cu7 0.00058 -0.00040 -0.00013
Cu8 -0.00021 0.00104 -0.00028
Ga1 -0.00109 0.00032 -0.00210
Ga2 0.00206 -0.00070 0.00048
Ga3 -0.00409 0.00340 0.00202
Ga4 0.00046 -0.00074 0.00339
Ga5 -0.00023 0.00138 -0.00076
Ga6 -0.00072 -0.00189 -0.00050
Ga7 0.00013 0.00005 0.00041
Br1 0.00025 0.00019 -0.00024
Br2 -0.00044 -0.00030 0.00097
Br3 -0.00257 -0.00165 -0.00003
Br4 0.00102 -0.00022 0.00080
Br5 0.00128 -0.00591 0.00268
Br6 0.00130 0.00108 -0.00055
Br7 0.00079 -0.00051 0.00046
Br8 0.00129 -0.00321 -0.00004
Br9 0.05576 0.02205 -0.02736
Br10 -0.00049 -0.00112 0.00070
Br11 0.00199 0.00186 -0.00015
Br12 0.00088 0.00127 0.00177
Br13 -0.00140 -0.00125 -0.00080
Br14 -0.00001 0.00012 0.00013
Br15 -0.00181 0.00299 0.00009
Br16 0.00065 -0.00203 -0.00125
Br17 -0.00009 0.00038 0.00000
Br18 -0.01106 -0.00274 -0.00150
Br19 -0.00055 -0.00169 0.00140
Br20 0.00038 -0.00145 0.00028
Br21 -0.00150 0.00050 -0.00118
Br22 0.00049 -0.00016 -0.00054
Br23 -0.00086 -0.00013 -0.00050
Br24 0.00030 0.00026 0.00017
Br25 -0.00022 -0.00013 -0.00074
Br26 -0.00222 -0.00005 -0.00036
Br27 -0.00085 0.00022 0.00000
Br28 -0.00031 0.00108 -0.00032
Br29 0.00126 -0.00011 0.00018
Br30 -0.00511 0.00039 0.00126

Br9 moved by -0.00520 0.01407 0.00009
Li1 -0.00013 -0.00014 0.00017
Li2 -0.00079 -0.00061 0.00044
Li3 0.00021 0.00040 -0.00081
Li4 -0.00008 0.00126 0.00003
Li5 0.00028 -0.00058 -0.00087
Li6 0.00135 0.00111 0.00009
Li7 -0.00006 -0.00028 0.00013
Na1 0.00042 0.00022 0.00027
Na2 0.00024 -0.00004 0.00023
Na3 -0.01022 0.01530 0.00582
Na4 0.00135 0.00106 -0.00057
Na5 -0.00038 0.00018 0.00003
Na6 -0.00012 0.00051 -0.00003
Na7 -0.00067 0.00088 -0.00183
Na8 0.00025 0.00010 0.00019
Cu1 0.00017 0.00041 0.00058
Cu2 -0.00022 -0.00003 -0.00076
Cu3 0.00172 -0.00116 0.00040
Cu4 -0.00004 -0.00059 0.00088
Cu5 0.01090 0.00705 -0.00474
Cu6 -0.00143 -0.00008 -0.00057
Cu7 -0.00031 0.00034 0.00072
Cu8 -0.00033 0.00068 -0.00032
Ga1 -0.00102 -0.00131 -0.00162
Ga2 0.00087 0.00001 -0.00027
Ga3 -0.00342 0.00201 0.00206
Ga4 0.00085 -0.00058 0.00327
Ga5 0.00085 -0.00113 -0.00122
Ga6 0.00016 0.00026 -0.00021
Ga7 0.00036 -0.00038 0.00029
Br1 0.00032 0.00031 -0.00080
Br2 -0.00059 -0.00008 0.00041
Br3 -0.00256 -0.00167 -0.00017
Br4 0.00138 0.00025 0.00084
Br5 0.00214 -0.00011 -0.00337
Br6 0.00074 0.00092 -0.00059
Br7 0.00146 0.00018 0.00042
Br8 0.00059 0.00284 0.00138
Br9 0.00126 -0.03553 0.00404
Br10 -0.00020 -0.00112 0.00061
Br11 0.00185 0.00214 0.00009
Br12 0.00064 0.00081 0.00189
Br13 -0.00149 -0.00089 -0.00062
Br14 0.00047 0.00014 -0.00003
Br15 -0.00153 0.00216 -0.00038
Br16 0.00144 0.00250 0.00106
Br17 -0.00012 0.00094 0.00014
Br18 -0.00219 -0.00118 -0.00369
Br19 0.00007 -0.00018 -0.00056
Br20 0.00058 -0.00118 0.00038
Br21 0.00001 0.00056 0.00005
Br22 0.00019 0.00003 -0.00111
Br23 -0.00074 -0.00002 -0.00082
Br24 0.00040 0.00028 0.00029
Br25 -0.00022 0.00003 -0.00070
Br26 -0.00182 0.00045 -0.00037
Br27 0.00013 0.00024 0.00064
Br28 -0.00160 0.00293 -0.00148
Br29 0.00102 -0.00005 0.00035
Br30 -0.00201 -0.00034 0.00033

Br9 moved by 0.00520 -0.01407 -0.00009
Li1 -0.00043 -0.00028 -0.00130
Li2 -0.00107 -0.00019 0.00095
Li3 0.00018 -0.00010 -0.00074
Li4 0.00024 0.00157 -0.00005
Li5 0.00099 -0.00054 0.00011
Li6 0.00112 0.00113 -0.00033
Li7 0.00016 -0.00025 0.00062
Na1 0.00023 0.00023 0.00035
Na2 0.00025 -0.00002 0.00021
Na3 0.00897 -0.01405 -0.00574
Na4 -0.00161 -0.00148 0.00017
Na5 -0.00070 0.00020 -0.00070
Na6 0.00048 0.00071 -0.00004
Na7 0.00043 -0.00134 0.00126
Na8 0.00021 -0.00002 0.00031
Cu1 0.00051 0.00029 0.00074
Cu2 0.00064 -0.00032 -0.00021
Cu3 0.00082 -0.00048 0.00078
Cu4 0.00053 0.00000 0.00040
Cu5 -0.01083 -0.00702 0.00785
Cu6 -0.00152 0.00065 -0.00068
Cu7 -0.00082 -0.00028 0.00028
Cu8 -0.00084 0.00074 -0.00020
Ga1 0.00049 0.00085 -0.00230
Ga2 -0.00128 -0.00102 -0.00084
Ga3 -0.00395 0.00400 0.00195
Ga4 0.00087 0.00022 0.00371
Ga5 -0.00116 0.00279 -0.00044
Ga6 0.00092 -0.00021 -0.00091
Ga7 -0.00031 0.00161 0.00082
Br1 0.00002 0.00028 -0.00014
Br2 -0.00076 -0.00031 0.00088
Br3 -0.00245 -0.00185 -0.00051
Br4 0.00097 -0.00052 0.00077
Br5 0.00217 -0.00749 0.00476
Br6 0.00046 0.00030 -0.00068
Br7 0.00076 -0.00060 0.00046
Br8 0.00075 -0.00644 -0.00057
Br9 0.00259 0.03806 -0.00693
Br10 -0.00013 -0.00097 0.00072
Br11 0.00214 0.00151 -0.00037
Br12 0.00084 0.00038 -0.00070
Br13 -0.00130 -0.00150 -0.00063
Br14 0.00081 0.00044 0.00009
Br15 -0.00084 0.00085 -0.00154
Br16 -0.00039 -0.00329 -0.00183
Br17 0.00013 0.00035 -0.00001
Br18 -0.00183 -0.00032 -0.00216
Br19 -0.00064 -0.00074 0.00073
Br20 0.00025 -0.00141 0.00018
Br21 0.00003 0.00136 0.00032
Br22 0.00060 -0.00036 -0.00061
Br23 -0.00080 0.00007 -0.00051
Br24 0.00017 0.00021 0.00006
Br25 0.00039 -0.00059 -0.00080
Br26 -0.00016 -0.00183 0.00015
Br27 0.00009 0.00068 0.00060
Br28 0.00088 -0.00349 0.00248
Br29 0.00159 -0.00075 0.00026
Br30 0.00050 0.00083 -0.00050

Br9 moved by -0.00155 -0.00655 0.01341
Li1 -0.00066 -0.00010 -0.00234
Li2 -0.00064 -0.00085 0.00026
Li3 0.00063 -0.00004 -0.00158
Li4 0.00054 0.00192 -0.00020
Li5 0.00042 -0.00121 -0.00023
Li6 0.00133 0.00135 -0.00048
Li7 0.00010 -0.00024 -0.00035
Na1 0.00040 -0.00021 0.00062
Na2 0.00020 -0.00002 -0.00021
Na3 -0.00005 -0.00177 0.00070
Na4 -0.00241 -0.00150 0.00142
Na5 -0.00068 0.00036 -0.00103
Na6 0.00076 0.00104 -0.00008
Na7 0.00055 -0.00165 0.00791
Na8 0.00039 -0.00008 0.00007
Cu1 0.00031 0.00050 0.00034
Cu2 0.00057 -0.00037 -0.00052
Cu3 0.00095 -0.00065 0.00079
Cu4 0.00031 -0.00015 0.00075
Cu5 -0.02885 -0.01886 0.02433
Cu6 -0.00165 0.00046 -0.00039
Cu7 -0.00046 -0.00038 0.00024
Cu8 -0.00059 0.00069 -0.00006
Ga1 0.00023 0.00175 -0.00243
Ga2 -0.00005 -0.00041 0.00062
Ga3 -0.00475 0.00466 0.00231
Ga4 0.00062 -0.00102 0.00315
Ga5 -0.00039 0.00179 -0.00050
Ga6 -0.00037 -0.00224 0.00004
Ga7 -0.00022 0.00115 0.00136
Br1 0.00007 -0.00007 0.00056
Br2 -0.00062 -0.00053 0.00134
Br3 -0.00241 -0.00153 0.00040
Br4 0.00101 -0.00047 0.00080
Br5 0.00156 -0.01194 0.00749
Br6 0.00102 0.00138 -0.00022
Br7 0.00069 -0.00064 0.00028
Br8 0.00098 -0.00361 -0.00050
Br9 0.03904 0.03797 -0.05007
Br10 -0.00033 -0.00117 0.00096
Br11 0.00211 0.00175 -0.00033
Br12 0.00030 0.00223 0.00275
Br13 -0.00132 -0.00137 -0.00061
Br14 0.00004 0.00000 0.00031
Br15 -0.00198 0.00339 0.00057
Br16 0.00050 -0.00123 -0.00136
Br17 0.00018 0.00034 -0.00025
Br18 -0.00587 -0.00183 -0.00159
Br19 -0.00114 -0.00235 0.00203
Br20 0.00036 -0.00127 0.00041
Br21 0.00149 0.00166 0.00095
Br22 0.00066 -0.00043 -0.00011
Br23 -0.00089 -0.00014 -0.00013
Br24 0.00028 0.00039 0.00058
Br25 0.00008 -0.00017 -0.00105
Br26 -0.00092 -0.00157 -0.00030
Br27 -0.00003 0.00076 0.00039
Br28 0.00086 -0.00373 0.00205
Br29 0.00133 -0.00026 -0.00025
Br30 -0.00322 0.00073 0.00039

Br9 moved by 0.00155 0.00655 -0.01341
Li1 0.00010 -0.00033 0.00120
Li2 -0.00121 0.00004 0.00113
Li3 -0.00024 0.00033 0.00002
Li4 -0.00037 0.00091 0.00018
Li5 0.00085 0.00008 -0.00053
Li6 0.00114 0.00090 0.00024
Li7 -0.00001 -0.00028 0.00109
Na1 0.00025 0.00066 0.00001
Na2 0.00030 -0.00004 0.00065
Na3 -0.00050 0.00207 -0.00107
Na4 0.00203 0.00098 -0.00182
Na5 -0.00040 0.00001 0.00036
Na6 -0.00040 0.00019 0.00000
Na7 -0.00063 0.00106 -0.00777
Na8 0.00006 0.00016 0.00044
Cu1 0.00037 0.00020 0.00097
Cu2 -0.00016 0.00002 -0.00046
Cu3 0.00160 -0.00100 0.00039
Cu4 0.00018 -0.00045 0.00054
Cu5 0.03131 0.02055 -0.02265
Cu6 -0.00130 0.00011 -0.00086
Cu7 -0.00068 0.00045 0.00075
Cu8 -0.00057 0.00073 -0.00047
Ga1 -0.00076 -0.00220 -0.00149
Ga2 -0.00035 -0.00060 -0.00172
Ga3 -0.00262 0.00135 0.00168
Ga4 0.00111 0.00066 0.00382
Ga5 0.00007 -0.00011 -0.00114
Ga6 0.00151 0.00227 -0.00126
Ga7 0.00027 0.00008 -0.00024
Br1 0.00028 0.00066 -0.00149
Br2 -0.00073 0.00014 -0.00006
Br3 -0.00261 -0.00198 -0.00107
Br4 0.00135 0.00021 0.00082
Br5 0.00275 0.00450 -0.00623
Br6 0.00019 -0.00016 -0.00104
Br7 0.00153 0.00021 0.00060
Br8 0.00034 -0.00007 0.00130
Br9 -0.03843 -0.03616 0.04855
Br10 -0.00001 -0.00092 0.00036
Br11 0.00188 0.00190 0.00004
Br12 0.00118 -0.00102 -0.00154
Br13 -0.00148 -0.00101 -0.00063
Br14 0.00125 0.00058 -0.00025
Br15 -0.00039 -0.00040 -0.00250
Br16 0.00059 0.00053 0.00064
Br17 -0.00016 0.00095 0.00038
Br18 0.00190 0.00036 -0.00428
Br19 0.00056 0.00140 -0.00183
Br20 0.00047 -0.00132 0.00014
Br21 -0.00144 0.00027 -0.00057
Br22 0.00012 0.00011 -0.00160
Br23 -0.00066 0.00019 -0.00120
Br24 0.00030 0.00009 -0.00024
Br25 0.00006 -0.00038 -0.00044
Br26 -0.00105 0.00018 0.00009
Br27 0.00026 0.00016 0.00085
Br28 -0.00157 0.00319 -0.00109
Br29 0.00129 -0.00054 0.00085
Br30 0.00169 -0.00023 -0.00056

Br10 moved by 0.01500 0.00002 0.00002
Li1 -0.00167 -0.00051 -0.00110
Li2 -0.00118 -0.00054 0.00073
Li3 0.00473 0.00275 -0.00104
Li4 0.00247 0.00113 0.00009
Li5 0.00052 -0.00026 -0.00025
Li6 0.00407 0.00082 0.00166
Li7 -0.00070 0.00005 0.00062
Na1 0.00075 0.00036 0.00039
Na2 0.00262 -0.00131 -0.00051
Na3 -0.00054 0.00006 -0.00013
Na4 -0.00015 -0.00023 0.00047
Na5 0.00806 0.00539 -0.00169
Na6 0.00001 0.00078 0.00040
Na7 -0.00135 -0.00058 -0.00057
Na8 0.00082 0.00014 0.00022
Cu1 -0.00029 0.00096 0.00104
Cu2 0.00024 -0.00020 -0.00042
Cu3 0.00157 -0.00046 0.00075
Cu4 0.00009 -0.00026 0.00061
Cu5 -0.00030 0.00011 0.00144
Cu6 -0.00143 0.00000 -0.00072
Cu7 -0.00007 -0.00002 0.00101
Cu8 -0.00049 0.00066 -0.00023
Ga1 -0.00205 0.00089 -0.00099
Ga2 0.00128 0.00023 -0.00077
Ga3 -0.00383 0.00320 0.00070
Ga4 0.00075 -0.00033 0.00300
Ga5 0.00014 0.00110 -0.00129
Ga6 0.00000 -0.00030 -0.00083
Ga7 0.00004 0.00055 0.00086
Br1 0.00365 -0.00034 -0.00147
Br2 -0.00012 -0.00019 0.00065
Br3 -0.00257 -0.00091 0.00018
Br4 0.00141 -0.00009 0.00082
Br5 0.00243 -0.00380 0.00078
Br6 0.00118 0.00046 -0.00031
Br7 0.00112 -0.00080 -0.00043
Br8 0.00073 -0.00200 0.00054
Br9 0.00193 0.00167 -0.00131
Br10 -0.04011 -0.00403 0.00228
Br11 0.00191 0.00284 0.00038
Br12 0.00114 0.00084 0.00059
Br13 -0.00221 -0.00199 -0.00224
Br14 0.00071 0.00162 -0.00209
Br15 -0.00110 0.00163 -0.00088
Br16 0.00055 -0.00041 -0.00049
Br17 -0.00006 0.00046 -0.00010
Br18 -0.00173 -0.00170 -0.00226
Br19 0.00873 -0.00225 -0.00288
Br20 0.00040 -0.00177 0.00003
Br21 0.00097 -0.00091 0.00131
Br22 0.00298 0.00082 0.00188
Br23 0.00228 -0.00481 0.00236
Br24 0.00034 0.00000 0.00005
Br25 0.00023 0.00013 -0.00036
Br26 -0.00107 -0.00065 -0.00024
Br27 -0.00005 0.00061 0.00052
Br28 0.00198 0.00056 0.00127
Br29 0.00142 -0.00040 0.00015
Br30 -0.00080 0.00148 -0.00220

Br10 moved by -0.01500 -0.00002 -0.00002
Li1 0.00113 0.00009 -0.00003
Li2 -0.00067 -0.00026 0.00066
Li3 -0.00399 -0.00210 -0.00058
Li4 -0.00220 0.00154 -0.00016
Li5 0.00076 -0.00087 -0.00051
Li6 -0.00163 0.00143 -0.00190
Li7 0.00079 -0.00058 0.00012
Na1 -0.00010 0.00009 0.00023
Na2 -0.00218 0.00137 0.00100
Na3 -0.00005 0.00032 -0.00022
Na4 -0.00012 -0.00022 -0.00088
Na5 -0.00970 -0.00546 0.00110
Na6 0.00034 0.00045 -0.00048
Na7 0.00114 0.00009 0.00002
Na8 -0.00037 -0.00007 0.00029
Cu1 0.00097 -0.00026 0.00027
Cu2 0.00018 -0.00014 -0.00056
Cu3 0.00099 -0.00118 0.00043
Cu4 0.00041 -0.00034 0.00067
Cu5 0.00030 0.00009 0.00165
Cu6 -0.00153 0.00057 -0.00054
Cu7 -0.00107 0.00008 0.00000
Cu8 -0.00067 0.00076 -0.00029
Ga1 0.00152 -0.00133 -0.00293
Ga2 -0.00168 -0.00123 -0.00034
Ga3 -0.00354 0.00281 0.00329
Ga4 0.00098 -0.00002 0.00399
Ga5 -0.00046 0.00057 -0.00037
Ga6 0.00110 0.00037 -0.00031
Ga7 0.00001 0.00068 0.00026
Br1 -0.00338 0.00094 0.00056
Br2 -0.00123 -0.00020 0.00063
Br3 -0.00246 -0.00263 -0.00086
Br4 0.00095 -0.00017 0.00080
Br5 0.00189 -0.00381 0.00063
Br6 0.00002 0.00076 -0.00095
Br7 0.00110 0.00037 0.00131
Br8 0.00059 -0.00168 0.00026
Br9 0.00129 0.00150 -0.00110
Br10 0.03975 0.00213 -0.00094
Br11 0.00208 0.00082 -0.00066
Br12 0.00034 0.00036 0.00060
Br13 -0.00058 -0.00040 0.00096
Br14 0.00059 -0.00105 0.00214
Br15 -0.00128 0.00137 -0.00105
Br16 0.00053 -0.00031 -0.00023
Br17 0.00008 0.00082 0.00023
Br18 -0.00226 0.00021 -0.00361
Br19 -0.00903 0.00129 0.00295
Br20 0.00043 -0.00083 0.00053
Br21 -0.00093 0.00287 -0.00095
Br22 -0.00216 -0.00113 -0.00355
Br23 -0.00380 0.00480 -0.00365
Br24 0.00023 0.00049 0.00030
Br25 -0.00008 -0.00068 -0.00113
Br26 -0.00089 -0.00074 0.00003
Br27 0.00028 0.00031 0.00071
Br28 -0.00277 -0.00107 -0.00036
Br29 0.00120 -0.00040 0.00045
Br30 -0.00072 -0.00098 0.00203

Br10 moved by -0.00520 0.01407 0.00009
Li1 0.00074 0.00072 -0.00034
Li2 -0.00179 -0.00130 0.00099
Li3 0.00016 0.00307 -0.00078
Li4 0.00002 0.00297 -0.00061
Li5 0.00108 -0.00175 -0.00063
Li6 0.00007 0.00426 -0.00231
Li7 0.00016 -0.00046 0.00024
Na1 0.00027 -0.00054 0.00059
Na2 -0.00186 0.00403 0.00160
Na3 -0.00054 -0.00010 -0.00008
Na4 -0.00023 0.00030 -0.00041
Na5 0.00122 0.00276 -0.00051
Na6 0.00031 0.00096 -0.00011
Na7 0.00067 0.00038 -0.00014
Na8 -0.00015 -0.00095 0.00074
Cu1 0.00116 -0.00084 0.00021
Cu2 0.00021 -0.00024 -0.00060
Cu3 0.00097 -0.00128 0.00026
Cu4 0.00069 -0.00043 0.00045
Cu5 0.00021 0.00002 0.00172
Cu6 -0.00156 0.00054 -0.00084
Cu7 -0.00053 -0.00003 0.00119
Cu8 -0.00076 0.00073 -0.00044
Ga1 0.00017 -0.00071 -0.00235
Ga2 -0.00010 0.00039 0.00051
Ga3 -0.00371 0.00315 0.00173
Ga4 0.00050 -0.00097 0.00180
Ga5 -0.00060 0.00026 -0.00224
Ga6 0.00067 -0.00015 -0.00034
Ga7 -0.00009 0.00079 0.00009
Br1 -0.00155 -0.00013 -0.00004
Br2 -0.00084 -0.00012 0.00084
Br3 -0.00099 0.00177 0.00114
Br4 0.00118 -0.00007 0.00098
Br5 0.00199 -0.00397 0.00057
Br6 -0.00012 0.00140 -0.00067
Br7 0.00062 0.00066 0.00236
Br8 0.00049 -0.00138 0.00049
Br9 0.00157 0.00151 -0.00131
Br10 0.01076 -0.03156 0.00485
Br11 0.00310 0.00460 0.00107
Br12 0.00077 0.00096 0.00061
Br13 -0.00132 -0.00037 0.00298
Br14 0.00160 0.00093 -0.00212
Br15 -0.00074 0.00187 -0.00089
Br16 0.00032 -0.00021 -0.00002
Br17 -0.00006 0.00078 0.00041
Br18 -0.00212 0.00019 -0.00404
Br19 -0.00407 -0.00098 0.00127
Br20 0.00011 -0.00031 0.00062
Br21 -0.00209 0.00357 -0.00174
Br22 0.00054 -0.00044 -0.00021
Br23 -0.00679 0.00565 -0.00515
Br24 0.00012 0.00067 0.00033
Br25 -0.00001 -0.00064 -0.00108
Br26 -0.00095 -0.00075 -0.00028
Br27 0.00013 0.00059 0.00044
Br28 -0.00061 -0.00054 0.00066
Br29 0.00148 -0.00015 0.00048
Br30 0.00049 0.00115 -0.00195

Br10 moved by 0.00520 -0.01407 -0.00009
Li1 -0.00129 -0.00116 -0.00078
Li2 -0.00006 0.00050 0.00040
Li3 0.00030 -0.00273 -0.00079
Li4 0.00044 -0.00054 0.00046
Li5 0.00020 0.00062 -0.00014
Li6 0.00240 -0.00200 0.00212
Li7 -0.00007 -0.00006 0.00050
Na1 0.00038 0.00099 0.00004
Na2 0.00209 -0.00368 -0.00096
Na3 -0.00006 0.00048 -0.00027
Na4 -0.00005 -0.00074 0.00000
Na5 -0.00231 -0.00237 -0.00016
Na6 0.00005 0.00027 0.00004
Na7 -0.00089 -0.00085 -0.00042
Na8 0.00060 0.00103 -0.00024
Cu1 -0.00049 0.00154 0.00111
Cu2 0.00021 -0.00011 -0.00037
Cu3 0.00158 -0.00036 0.00092
Cu4 -0.00020 -0.00017 0.00084
Cu5 -0.00020 0.00018 0.00136
Cu6 -0.00140 0.00004 -0.00042
Cu7 -0.00061 0.00010 -0.00019
Cu8 -0.00041 0.00069 -0.00008
Ga1 -0.00070 0.00023 -0.00157
Ga2 -0.00029 -0.00139 -0.00162
Ga3 -0.00366 0.00286 0.00229
Ga4 0.00122 0.00062 0.00516
Ga5 0.00028 0.00140 0.00059
Ga6 0.00043 0.00022 -0.00080
Ga7 0.00014 0.00043 0.00103
Br1 0.00189 0.00071 -0.00090
Br2 -0.00051 -0.00026 0.00044
Br3 -0.00400 -0.00521 -0.00180
Br4 0.00118 -0.00019 0.00063
Br5 0.00232 -0.00364 0.00084
Br6 0.00132 -0.00019 -0.00059
Br7 0.00160 -0.00109 -0.00150
Br8 0.00083 -0.00229 0.00030
Br9 0.00165 0.00166 -0.00110
Br10 -0.01129 0.02941 -0.00367
Br11 0.00086 -0.00100 -0.00138
Br12 0.00071 0.00023 0.00059
Br13 -0.00147 -0.00203 -0.00422
Br14 -0.00031 -0.00034 0.00218
Br15 -0.00163 0.00114 -0.00103
Br16 0.00077 -0.00051 -0.00070
Br17 0.00008 0.00050 -0.00028
Br18 -0.00187 -0.00167 -0.00182
Br19 0.00352 0.00009 -0.00111
Br20 0.00072 -0.00229 -0.00007
Br21 0.00207 -0.00157 0.00207
Br22 0.00023 0.00010 -0.00152
Br23 0.00538 -0.00571 0.00393
Br24 0.00046 -0.00019 0.00002
Br25 0.00015 0.00008 -0.00041
Br26 -0.00101 -0.00064 0.00007
Br27 0.00010 0.00033 0.00079
Br28 -0.00015 0.00006 0.00028
Br29 0.00114 -0.00065 0.00012
Br30 -0.00199 -0.00065 0.00177

Br10 moved by -0.00155 -0.00655 0.01341
Li1 -0.00070 -0.00052 -0.00014
Li2 -0.00068 0.00002 0.00069
Li3 -0.00141 -0.00222 0.00139
Li4 -0.00031 0.00043 0.00212
Li5 0.00037 0.00020 -0.00014
Li6 0.00219 -0.00189 0.01003
Li7 0.00000 -0.00069 0.00053
Na1 0.00023 0.00107 0.00040
Na2 0.00004 -0.00077 0.00156
Na3 0.00014 0.00070 -0.00038
Na4 0.00034 -0.00069 -0.00072
Na5 -0.00447 -0.00284 0.00115
Na6 0.00070 0.00067 -0.00077
Na7 -0.00027 -0.00036 0.00010
Na8 0.00034 0.00102 0.00008
Cu1 -0.00043 0.00150 0.00127
Cu2 0.00027 -0.00031 -0.00054
Cu3 0.00059 -0.00180 0.00000
Cu4 0.00053 -0.00025 0.00048
Cu5 -0.00049 0.00029 0.00102
Cu6 -0.00151 -0.00008 -0.00048
Cu7 -0.00061 0.00024 -0.00111
Cu8 -0.00034 0.00062 -0.00048
Ga1 -0.00024 -0.00111 -0.00158
Ga2 -0.00115 0.00092 -0.00100
Ga3 -0.00378 0.00295 0.00137
Ga4 0.00082 -0.00038 0.00435
Ga5 -0.00061 0.00056 -0.00009
Ga6 0.00052 0.00026 -0.00128
Ga7 0.00007 0.00069 -0.00027
Br1 -0.00095 0.00078 -0.00061
Br2 -0.00067 -0.00013 -0.00001
Br3 -0.00289 -0.00288 -0.00133
Br4 0.00118 0.00008 0.00100
Br5 0.00233 -0.00387 0.00116
Br6 0.00118 0.00015 -0.00054
Br7 0.00085 0.00072 0.00129
Br8 0.00080 -0.00211 0.00036
Br9 0.00152 0.00153 -0.00086
Br10 0.00661 0.01883 -0.03368
Br11 0.00169 0.00070 -0.00106
Br12 0.00065 0.00036 0.00027
Br13 -0.00152 0.00159 0.00398
Br14 -0.00113 -0.00246 0.00460
Br15 -0.00132 0.00157 -0.00089
Br16 0.00035 -0.00006 0.00007
Br17 -0.00024 0.00047 0.00034
Br18 -0.00141 -0.00411 0.00041
Br19 -0.00310 0.00063 0.00011
Br20 0.00051 -0.00181 -0.00019
Br21 0.00149 -0.00088 0.00037
Br22 0.00132 0.00055 -0.00026
Br23 0.00478 -0.00528 0.00163
Br24 0.00026 0.00022 0.00002
Br25 0.00069 0.00096 0.00058
Br26 -0.00099 -0.00076 0.00052
Br27 0.00014 0.00027 0.00117
Br28 -0.00019 0.00022 0.00033
Br29 0.00125 -0.00069 0.00057
Br30 -0.00292 -0.00255 0.00308

Br10 moved by 0.00155 0.00655 -0.01341
Li1 0.00015 0.00009 -0.00098
Li2 -0.00118 -0.00082 0.00070
Li3 0.00194 0.00263 -0.00294
Li4 0.00049 0.00239 -0.00216
Li5 0.00091 -0.00134 -0.00063
Li6 0.00048 0.00392 -0.00923
Li7 0.00010 0.00018 0.00021
Na1 0.00042 -0.00063 0.00022
Na2 0.00046 0.00071 -0.00113
Na3 -0.00075 -0.00032 0.00002
Na4 -0.00062 0.00025 0.00030
Na5 0.00326 0.00314 -0.00184
Na6 -0.00034 0.00054 0.00070
Na7 0.00006 -0.00012 -0.00067
Na8 0.00011 -0.00094 0.00044
Cu1 0.00110 -0.00081 0.00005
Cu2 0.00015 -0.00003 -0.00043
Cu3 0.00196 0.00016 0.00117
Cu4 -0.00004 -0.00035 0.00081
Cu5 0.00051 -0.00009 0.00207
Cu6 -0.00145 0.00066 -0.00079
Cu7 -0.00054 -0.00018 0.00212
Cu8 -0.00083 0.00080 -0.00005
Ga1 -0.00029 0.00062 -0.00234
Ga2 0.00072 -0.00191 -0.00024
Ga3 -0.00359 0.00306 0.00265
Ga4 0.00091 0.00003 0.00264
Ga5 0.00029 0.00110 -0.00157
Ga6 0.00059 -0.00018 0.00015
Ga7 -0.00002 0.00053 0.00139
Br1 0.00130 -0.00020 -0.00034
Br2 -0.00068 -0.00026 0.00129
Br3 -0.00214 -0.00065 0.00065
Br4 0.00117 -0.00035 0.00061
Br5 0.00199 -0.00374 0.00025
Br6 0.00001 0.00107 -0.00073
Br7 0.00138 -0.00116 -0.00042
Br8 0.00053 -0.00156 0.00044
Br9 0.00170 0.00164 -0.00154
Br10 -0.00718 -0.02077 0.03416
Br11 0.00230 0.00297 0.00077
Br12 0.00084 0.00084 0.00093
Br13 -0.00128 -0.00395 -0.00519
Br14 0.00238 0.00298 -0.00446
Br15 -0.00105 0.00143 -0.00104
Br16 0.00074 -0.00066 -0.00079
Br17 0.00026 0.00082 -0.00021
Br18 -0.00259 0.00269 -0.00632
Br19 0.00253 -0.00155 0.00007
Br20 0.00032 -0.00078 0.00075
Br21 -0.00147 0.00283 0.00002
Br22 -0.00054 -0.00088 -0.00148
Br23 -0.00624 0.00527 -0.00295
Br24 0.00031 0.00026 0.00032
Br25 -0.00056 -0.00154 -0.00209
Br26 -0.00097 -0.00062 -0.00073
Br27 0.00009 0.00065 0.00006
Br28 -0.00056 -0.00070 0.00061
Br29 0.00137 -0.00010 0.00004
Br30 0.00148 0.00314 -0.00335

Br11 moved by 0.01500 0.00002 0.00002
Li1 -0.00072 -0.00013 -0.00033
Li2 0.00139 0.00061 0.00049
Li3 -0.00006 0.00001 -0.00077
Li4 -0.00235 -0.00076 0.00018
Li5 0.00082 0.00131 0.00003
Li6 0.00142 0.00090 -0.00047
Li7 0.00026 -0.00020 0.00048
Na1 -0.00039 0.00049 0.00082
Na2 0.00027 0.00000 0.00011
Na3 0.00007 0.00004 -0.00038
Na4 -0.00040 -0.00051 -0.00021
Na5 0.00234 -0.00353 -0.00172
Na6 0.00014 0.00060 0.00000
Na7 -0.00007 -0.00011 -0.00026
Na8 0.00148 -0.00004 0.00130
Cu1 -0.00094 -0.00034 0.00013
Cu2 0.00027 -0.00016 -0.00074
Cu3 0.00106 -0.00068 0.00053
Cu4 -0.00035 -0.00021 0.00077
Cu5 -0.00001 0.00026 0.00168
Cu6 -0.00179 0.00038 -0.00058
Cu7 -0.00057 -0.00010 0.00057
Cu8 -0.00037 0.00066 0.00005
Ga1 -0.00168 -0.00027 -0.00270
Ga2 -0.00003 -0.00052 -0.00030
Ga3 -0.00319 0.00285 0.00183
Ga4 0.00034 -0.00026 0.00334
Ga5 0.00517 0.00049 0.00145
Ga6 0.00023 0.00025 -0.00035
Ga7 -0.00054 0.00107 -0.00098
Br1 0.00013 0.00013 -0.00054
Br2 0.00320 -0.00090 0.00024
Br3 -0.00220 -0.00165 -0.00019
Br4 0.00095 -0.00031 0.00080
Br5 0.00205 -0.00360 0.00063
Br6 0.00095 0.00061 -0.00058
Br7 0.00319 0.00155 -0.00282
Br8 0.00053 -0.00339 -0.00303
Br9 0.00161 0.00143 -0.00115
Br10 -0.00025 0.00012 0.00088
Br11 -0.02733 0.00541 0.00106
Br12 0.00017 0.00131 0.00062
Br13 -0.00124 -0.00111 -0.00039
Br14 0.00035 0.00028 -0.00026
Br15 -0.00052 0.00223 -0.00219
Br16 0.00089 -0.00043 -0.00053
Br17 0.00071 0.00057 0.00033
Br18 -0.00196 -0.00070 -0.00306
Br19 0.00014 -0.00045 0.00005
Br20 0.01038 -0.00387 -0.00059
Br21 -0.00001 0.00064 0.00009
Br22 0.00051 -0.00007 -0.00039
Br23 0.00062 0.00077 0.00017
Br24 0.00039 -0.00018 0.00060
Br25 0.00002 -0.00059 -0.00072
Br26 -0.00100 -0.00056 0.00013
Br27 0.00007 0.00052 0.00059
Br28 0.00113 -0.00129 0.00142
Br29 0.00583 0.00123 0.00498
Br30 -0.00069 0.00047 -0.00010

Br11 moved by -0.01500 -0.00002 -0.00002
Li1 0.00017 -0.00031 -0.00080
Li2 -0.00345 -0.00165 0.00098
Li3 0.00045 0.00029 -0.00079
Li4 0.00255 0.00360 -0.00019
Li5 0.00048 -0.00246 -0.00079
Li6 0.00104 0.00134 0.00022
Li7 -0.00016 -0.00032 0.00026
Na1 0.00104 -0.00003 -0.00019
Na2 0.00022 -0.00006 0.00033
Na3 -0.00068 0.00035 0.00002
Na4 0.00012 0.00006 -0.00019
Na5 -0.00343 0.00403 0.00111
Na6 0.00022 0.00062 -0.00008
Na7 -0.00015 -0.00037 -0.00029
Na8 -0.00105 0.00011 -0.00077
Cu1 0.00162 0.00105 0.00117
Cu2 0.00015 -0.00018 -0.00024
Cu3 0.00149 -0.00096 0.00064
Cu4 0.00084 -0.00038 0.00052
Cu5 0.00002 -0.00006 0.00141
Cu6 -0.00118 0.00021 -0.00071
Cu7 -0.00057 0.00016 0.00043
Cu8 -0.00080 0.00077 -0.00057
Ga1 0.00114 -0.00021 -0.00121
Ga2 -0.00037 -0.00047 -0.00081
Ga3 -0.00417 0.00316 0.00217
Ga4 0.00138 -0.00008 0.00363
Ga5 -0.00547 0.00117 -0.00306
Ga6 0.00086 -0.00018 -0.00079
Ga7 0.00057 0.00014 0.00212
Br1 0.00021 0.00045 -0.00040
Br2 -0.00464 0.00054 0.00107
Br3 -0.00282 -0.00187 -0.00047
Br4 0.00140 0.00004 0.00082
Br5 0.00226 -0.00400 0.00079
Br6 0.00026 0.00060 -0.00068
Br7 -0.00094 -0.00194 0.00364
Br8 0.00077 -0.00029 0.00383
Br9 0.00161 0.00174 -0.00126
Br10 -0.00009 -0.00221 0.00045
Br11 0.03142 -0.00156 -0.00139
Br12 0.00132 -0.00009 0.00057
Br13 -0.00155 -0.00127 -0.00085
Br14 0.00093 0.00030 0.00032
Br15 -0.00186 0.00077 0.00028
Br16 0.00020 -0.00029 -0.00020
Br17 -0.00069 0.00072 -0.00021
Br18 -0.00202 -0.00078 -0.00280
Br19 -0.00070 -0.00045 0.00011
Br20 -0.00924 0.00118 0.00113
Br21 0.00005 0.00128 0.00028
Br22 0.00029 -0.00025 -0.00130
Br23 -0.00214 -0.00070 -0.00149
Br24 0.00018 0.00066 -0.00025
Br25 0.00013 0.00002 -0.00076
Br26 -0.00096 -0.00083 -0.00034
Br27 0.00015 0.00039 0.00064
Br28 -0.00191 0.00084 -0.00051
Br29 -0.00332 -0.00209 -0.00450
Br30 -0.00082 0.00003 -0.00006

Br11 moved by -0.00520 0.01407 0.00009
Li1 -0.00028 -0.00036 -0.00071
Li2 -0.00174 0.00148 0.00081
Li3 -0.00073 -0.00067 -0.00057
Li4 -0.00193 0.00164 0.00005
Li5 0.00329 -0.00322 -0.00137
Li6 0.00103 0.00106 -0.00062
Li7 0.00009 -0.00087 0.00111
Na1 0.00045 -0.00010 0.00011
Na2 0.00059 -0.00066 0.00010
Na3 -0.00081 -0.00009 -0.00081
Na4 -0.00020 -0.00044 -0.00014
Na5 -0.00469 0.00849 0.00216
Na6 0.00033 0.00050 -0.00023
Na7 0.00034 -0.00125 -0.00058
Na8 -0.00015 0.00117 -0.00014
Cu1 0.00089 0.00113 0.00105
Cu2 0.00011 -0.00013 0.00006
Cu3 0.00137 -0.00096 0.00069
Cu4 0.00012 -0.00010 0.00079
Cu5 0.00008 -0.00003 0.00138
Cu6 -0.00089 -0.00032 0.00002
Cu7 -0.00071 0.00019 0.00008
Cu8 -0.00058 0.00068 -0.00002
Ga1 0.00102 0.00074 -0.00197
Ga2 -0.00027 -0.00138 -0.00021
Ga3 -0.00448 0.00335 0.00200
Ga4 0.00043 -0.00061 0.00381
Ga5 -0.00279 0.00688 -0.00198
Ga6 0.00059 0.00025 -0.00036
Ga7 0.00062 0.00126 -0.00036
Br1 -0.00013 0.00084 -0.00042
Br2 -0.00288 -0.00044 0.00104
Br3 -0.00236 -0.00141 -0.00068
Br4 0.00140 0.00005 0.00071
Br5 0.00243 -0.00410 0.00106
Br6 0.00044 0.00051 -0.00068
Br7 0.00191 -0.00005 -0.00081
Br8 -0.00055 0.00021 0.00747
Br9 0.00158 0.00194 -0.00117
Br10 0.00082 0.00173 0.00105
Br11 0.01568 -0.02517 -0.00603
Br12 0.00183 0.00589 0.00053
Br13 -0.00144 -0.00094 -0.00055
Br14 0.00068 0.00038 0.00151
Br15 0.00004 0.00204 -0.00225
Br16 0.00066 -0.00033 -0.00058
Br17 -0.00009 0.00045 0.00023
Br18 -0.00224 -0.00058 -0.00290
Br19 -0.00017 -0.00009 0.00004
Br20 -0.00568 -0.00138 0.00060
Br21 -0.00048 0.00170 0.00043
Br22 0.00051 0.00011 -0.00164
Br23 -0.00051 -0.00021 -0.00047
Br24 -0.00017 0.00083 -0.00077
Br25 0.00002 -0.00008 -0.00113
Br26 -0.00095 -0.00079 0.00010
Br27 0.00014 0.00037 0.00051
Br28 -0.00323 0.00136 -0.00115
Br29 0.00240 -0.00085 0.00183
Br30 -0.00038 0.00059 -0.00006

Br11 moved by 0.00520 -0.01407 -0.00009
Li1 -0.00027 -0.00007 -0.00042
Li2 -0.00017 -0.00231 0.00060
Li3 0.00112 0.00097 -0.00099
Li4 0.00209 0.00121 -0.00007
Li5 -0.00197 0.00201 0.00060
Li6 0.00143 0.00118 0.00038
Li7 0.00000 0.00035 -0.00038
Na1 0.00020 0.00055 0.00051
Na2 -0.00009 0.00059 0.00033
Na3 0.00021 0.00047 0.00046
Na4 -0.00008 -0.00001 -0.00026
Na5 0.00327 -0.00752 -0.00257
Na6 0.00003 0.00073 0.00015
Na7 -0.00056 0.00077 0.00002
Na8 0.00058 -0.00109 0.00064
Cu1 -0.00022 -0.00043 0.00025
Cu2 0.00031 -0.00021 -0.00104
Cu3 0.00117 -0.00069 0.00048
Cu4 0.00037 -0.00049 0.00050
Cu5 -0.00007 0.00023 0.00170
Cu6 -0.00209 0.00091 -0.00130
Cu7 -0.00043 -0.00013 0.00092
Cu8 -0.00059 0.00074 -0.00051
Ga1 -0.00154 -0.00120 -0.00195
Ga2 -0.00013 0.00039 -0.00090
Ga3 -0.00288 0.00266 0.00200
Ga4 0.00130 0.00026 0.00316
Ga5 0.00248 -0.00519 0.00036
Ga6 0.00051 -0.00018 -0.00078
Ga7 -0.00059 -0.00005 0.00148
Br1 0.00047 -0.00026 -0.00051
Br2 0.00152 0.00005 0.00025
Br3 -0.00266 -0.00210 0.00002
Br4 0.00095 -0.00032 0.00090
Br5 0.00187 -0.00350 0.00036
Br6 0.00076 0.00070 -0.00059
Br7 0.00032 -0.00038 0.00168
Br8 0.00190 -0.00392 -0.00678
Br9 0.00165 0.00123 -0.00125
Br10 -0.00113 -0.00377 0.00029
Br11 -0.01135 0.02831 0.00557
Br12 -0.00039 -0.00482 0.00067
Br13 -0.00135 -0.00144 -0.00069
Br14 0.00061 0.00020 -0.00145
Br15 -0.00243 0.00096 0.00033
Br16 0.00043 -0.00039 -0.00014
Br17 0.00011 0.00084 -0.00010
Br18 -0.00174 -0.00090 -0.00297
Br19 -0.00039 -0.00083 0.00012
Br20 0.00659 -0.00119 -0.00005
Br21 0.00053 0.00022 -0.00005
Br22 0.00029 -0.00044 -0.00005
Br23 -0.00103 0.00026 -0.00087
Br24 0.00075 -0.00036 0.00114
Br25 0.00013 -0.00049 -0.00035
Br26 -0.00101 -0.00060 -0.00030
Br27 0.00009 0.00055 0.00073
Br28 0.00240 -0.00178 0.00204
Br29 0.00024 0.00007 -0.00122
Br30 -0.00114 -0.00009 -0.00011

Br11 moved by -0.00155 -0.00655 0.01341
Li1 -0.00030 -0.00102 -0.00097
Li2 0.00119 0.00061 0.00260
Li3 0.00031 0.00049 -0.00131
Li4 0.00021 0.00073 0.00160
Li5 -0.00141 0.00160 0.00235
Li6 0.00083 0.00013 -0.00028
Li7 0.00040 0.00063 -0.00046
Na1 0.00021 0.00029 0.00061
Na2 -0.00002 0.00033 0.00026
Na3 -0.00048 -0.00014 0.00059
Na4 0.00001 0.00019 -0.00019
Na5 0.00057 -0.00261 0.00020
Na6 0.00067 0.00010 -0.00050
Na7 -0.00043 0.00033 0.00009
Na8 -0.00043 -0.00011 -0.00047
Cu1 0.00025 0.00083 0.00047
Cu2 0.00049 0.00012 -0.00143
Cu3 0.00005 -0.00034 -0.00028
Cu4 0.00071 -0.00036 0.00072
Cu5 0.00020 -0.00034 0.00157
Cu6 -0.00462 0.00358 -0.00473
Cu7 -0.00110 0.00012 -0.00067
Cu8 -0.00045 0.00111 -0.00096
Ga1 -0.00043 -0.00079 -0.00016
Ga2 -0.00012 0.00021 -0.00022
Ga3 -0.00103 0.00216 0.00038
Ga4 0.00250 0.00168 0.00263
Ga5 0.00403 -0.00289 0.01104
Ga6 0.00099 -0.00033 -0.00221
Ga7 -0.00241 -0.00192 0.00215
Br1 0.00001 0.00028 -0.00028
Br2 -0.00260 0.00062 -0.00019
Br3 -0.00253 -0.00213 0.00055
Br4 0.00041 -0.00095 0.00102
Br5 0.00102 -0.00210 0.00153
Br6 0.00119 0.00013 -0.00037
Br7 -0.00110 -0.00210 0.00289
Br8 -0.00048 0.00107 0.00180
Br9 0.00163 0.00168 -0.00131
Br10 -0.00014 -0.00130 0.00023
Br11 0.00463 0.00846 -0.02764
Br12 0.00020 -0.00321 0.00002
Br13 -0.00099 -0.00120 0.00013
Br14 0.00013 0.00213 0.00368
Br15 -0.00574 -0.00157 0.00367
Br16 0.00043 -0.00064 -0.00005
Br17 0.00058 0.00090 -0.00029
Br18 -0.00209 -0.00069 -0.00246
Br19 -0.00046 -0.00045 -0.00009
Br20 0.00124 -0.00100 -0.00097
Br21 0.00030 0.00060 -0.00018
Br22 0.00060 -0.00046 0.00318
Br23 0.00052 0.00103 -0.00027
Br24 0.00105 -0.00119 0.00155
Br25 0.00058 -0.00252 0.00137
Br26 -0.00049 0.00042 0.00006
Br27 0.00017 0.00010 0.00128
Br28 0.00083 -0.00117 0.00075
Br29 0.00213 0.00094 -0.00180
Br30 -0.00101 0.00015 -0.00025

Br11 moved by 0.00155 0.00655 -0.01341
Li1 -0.00025 0.00060 -0.00016
Li2 -0.00320 -0.00157 -0.00115
Li3 0.00009 -0.00019 -0.00023
Li4 0.00001 0.00214 -0.00164
Li5 0.00271 -0.00278 -0.00311
Li6 0.00163 0.00212 0.00005
Li7 -0.00031 -0.00115 0.00121
Na1 0.00044 0.00015 0.00001
Na2 0.00052 -0.00039 0.00019
Na3 -0.00012 0.00051 -0.00095
Na4 -0.00029 -0.00065 -0.00023
Na5 -0.00166 0.00299 -0.00086
Na6 -0.00032 0.00112 0.00042
Na7 0.00021 -0.00081 -0.00065
Na8 0.00100 0.00014 0.00127
Cu1 0.00043 -0.00014 0.00085
Cu2 -0.00007 -0.00047 0.00046
Cu3 0.00251 -0.00130 0.00145
Cu4 -0.00022 -0.00023 0.00056
Cu5 -0.00020 0.00054 0.00151
Cu6 0.00173 -0.00305 0.00350
Cu7 -0.00004 -0.00006 0.00168
Cu8 -0.00072 0.00031 0.00043
Ga1 -0.00011 0.00033 -0.00378
Ga2 -0.00028 -0.00120 -0.00091
Ga3 -0.00637 0.00387 0.00366
Ga4 -0.00074 -0.00203 0.00436
Ga5 -0.00445 0.00465 -0.01407
Ga6 0.00012 0.00039 0.00107
Ga7 0.00249 0.00319 -0.00107
Br1 0.00033 0.00030 -0.00067
Br2 0.00127 -0.00101 0.00147
Br3 -0.00249 -0.00139 -0.00124
Br4 0.00195 0.00068 0.00059
Br5 0.00330 -0.00553 -0.00011
Br6 0.00000 0.00109 -0.00090
Br7 0.00341 0.00174 -0.00211
Br8 0.00181 -0.00477 -0.00100
Br9 0.00160 0.00148 -0.00109
Br10 -0.00020 -0.00081 0.00110
Br11 -0.00061 -0.00470 0.02838
Br12 0.00129 0.00441 0.00116
Br13 -0.00181 -0.00119 -0.00139
Br14 0.00115 -0.00152 -0.00361
Br15 0.00330 0.00452 -0.00553
Br16 0.00066 -0.00008 -0.00067
Br17 -0.00057 0.00039 0.00043
Br18 -0.00190 -0.00079 -0.00340
Br19 -0.00010 -0.00047 0.00025
Br20 -0.00048 -0.00157 0.00154
Br21 -0.00026 0.00133 0.00056
Br22 0.00019 0.00013 -0.00494
Br23 -0.00207 -0.00098 -0.00109
Br24 -0.00047 0.00166 -0.00120
Br25 -0.00044 0.00198 -0.00287
Br26 -0.00147 -0.00182 -0.00027
Br27 0.00006 0.00083 -0.00005
Br28 -0.00161 0.00071 0.00018
Br29 0.00052 -0.00174 0.00247
Br30 -0.00051 0.00034 0.00008

Br12 moved by 0.01500 0.00002 0.00002
Li1 0.00018 -0.00018 -0.00051
Li2 0.00320 -0.00481 -0.00040
Li3 -0.00204 -0.00234 -0.00040
Li4 -0.00002 0.00124 -0.00001
Li5 0.00584 0.00125 -0.00150
Li6 0.00109 0.00099 -0.00018
Li7 0.00254 -0.00086 0.00159
Na1 -0.00077 -0.00006 0.00029
Na2 -0.00097 -0.00006 -0.00021
Na3 0.00106 -0.00014 0.00126
Na4 0.00003 -0.00043 -0.00047
Na5 -0.00065 0.00039 -0.00025
Na6 0.00003 0.00065 -0.00033
Na7 0.00317 -0.00415 -0.00174
Na8 0.00050 -0.00040 0.00008
Cu1 0.00016 0.00031 0.00054
Cu2 0.00061 -0.00005 -0.00180
Cu3 0.00097 -0.00078 0.00054
Cu4 0.00022 -0.00029 0.00065
Cu5 -0.00012 0.00019 0.00180
Cu6 -0.00148 0.00034 -0.00036
Cu7 -0.00069 -0.00007 0.00044
Cu8 -0.00045 0.00061 -0.00017
Ga1 -0.00007 0.00001 -0.00196
Ga2 -0.00174 0.00021 0.00037
Ga3 -0.00305 0.00308 0.00272
Ga4 0.00090 0.00024 0.00518
Ga5 0.00058 0.00002 -0.00084
Ga6 0.00020 0.00045 -0.00022
Ga7 -0.00018 0.00082 -0.00096
Br1 0.00086 -0.00158 0.00072
Br2 -0.00060 -0.00035 0.00058
Br3 0.00289 -0.00169 -0.00329
Br4 0.00077 -0.00037 0.00105
Br5 0.00200 -0.00379 0.00069
Br6 0.00097 0.00043 -0.00069
Br7 0.00117 -0.00022 0.00045
Br8 0.00068 0.00003 -0.00148
Br9 0.00147 0.00143 -0.00177
Br10 0.00023 -0.00087 0.00069
Br11 0.00141 0.00279 -0.00035
Br12 -0.03521 0.01067 0.00088
Br13 -0.00104 -0.00110 -0.00049
Br14 0.00075 0.00022 0.00008
Br15 -0.00071 -0.00001 -0.00342
Br16 0.00067 -0.00048 -0.00013
Br17 0.00032 0.00060 0.00023
Br18 -0.00188 -0.00074 -0.00315
Br19 -0.00053 0.00047 0.00018
Br20 0.00099 -0.00080 0.00041
Br21 0.00793 -0.00162 -0.00246
Br22 0.00059 0.00096 -0.00312
Br23 -0.00070 0.00018 -0.00061
Br24 0.00362 0.00142 0.00585
Br25 -0.00015 -0.00039 -0.00105
Br26 -0.00096 -0.00067 0.00007
Br27 0.00002 0.00067 0.00087
Br28 -0.00046 -0.00043 0.00033
Br29 0.00300 -0.00289 0.00351
Br30 0.00324 0.00217 0.00226

Br12 moved by -0.01500 -0.00002 -0.00002
Li1 -0.00074 -0.00025 -0.00061
Li2 -0.00514 0.00428 0.00186
Li3 0.00240 0.00265 -0.00116
Li4 0.00018 0.00159 -0.00001
Li5 -0.00408 -0.00204 0.00061
Li6 0.00138 0.00125 -0.00006
Li7 -0.00247 0.00033 -0.00081
Na1 0.00141 0.00050 0.00034
Na2 0.00147 0.00001 0.00065
Na3 -0.00164 0.00053 -0.00162
Na4 -0.00031 -0.00001 0.00006
Na5 -0.00042 -0.00002 -0.00041
Na6 0.00033 0.00057 0.00025
Na7 -0.00335 0.00351 0.00111
Na8 -0.00004 0.00048 0.00043
Cu1 0.00052 0.00039 0.00077
Cu2 -0.00019 -0.00029 0.00082
Cu3 0.00158 -0.00086 0.00064
Cu4 0.00027 -0.00031 0.00064
Cu5 0.00013 0.00001 0.00128
Cu6 -0.00147 0.00024 -0.00090
Cu7 -0.00045 0.00013 0.00056
Cu8 -0.00071 0.00082 -0.00036
Ga1 -0.00045 -0.00049 -0.00196
Ga2 0.00135 -0.00119 -0.00147
Ga3 -0.00432 0.00293 0.00129
Ga4 0.00081 -0.00060 0.00177
Ga5 -0.00091 0.00165 -0.00082
Ga6 0.00090 -0.00038 -0.00091
Ga7 0.00023 0.00041 0.00208
Br1 -0.00052 0.00215 -0.00165
Br2 -0.00075 -0.00003 0.00070
Br3 -0.00809 -0.00181 0.00270
Br4 0.00159 0.00010 0.00056
Br5 0.00231 -0.00383 0.00072
Br6 0.00023 0.00079 -0.00057
Br7 0.00105 -0.00021 0.00043
Br8 0.00064 -0.00371 0.00228
Br9 0.00175 0.00173 -0.00062
Br10 -0.00056 -0.00123 0.00064
Br11 0.00257 0.00083 0.00006
Br12 0.03628 -0.00988 0.00038
Br13 -0.00176 -0.00129 -0.00076
Br14 0.00054 0.00036 -0.00002
Br15 -0.00164 0.00301 0.00148
Br16 0.00041 -0.00024 -0.00058
Br17 -0.00030 0.00069 -0.00010
Br18 -0.00211 -0.00074 -0.00271
Br19 -0.00002 -0.00137 -0.00002
Br20 -0.00016 -0.00180 0.00015
Br21 -0.00769 0.00348 0.00276
Br22 0.00021 -0.00128 0.00141
Br23 -0.00084 -0.00013 -0.00072
Br24 -0.00299 -0.00091 -0.00540
Br25 0.00030 -0.00017 -0.00044
Br26 -0.00100 -0.00072 -0.00028
Br27 0.00020 0.00025 0.00036
Br28 -0.00030 -0.00005 0.00060
Br29 -0.00040 0.00213 -0.00294
Br30 -0.00482 -0.00172 -0.00249

Br12 moved by -0.00520 0.01407 0.00009
Li1 -0.00065 -0.00101 -0.00010
Li2 -0.00634 0.01011 0.00287
Li3 -0.00181 0.00021 -0.00040
Li4 -0.00091 0.00058 -0.00001
Li5 0.00013 0.00220 -0.00061
Li6 0.00106 0.00097 0.00000
Li7 -0.00120 0.00234 -0.00011
Na1 0.00093 0.00099 0.00030
Na2 0.00115 0.00040 0.00067
Na3 -0.00098 0.00187 -0.00132
Na4 -0.00041 -0.00053 -0.00067
Na5 0.00011 -0.00095 -0.00078
Na6 0.00036 0.00057 0.00065
Na7 -0.00440 0.00728 0.00216
Na8 -0.00023 -0.00013 -0.00034
Cu1 0.00038 0.00019 0.00055
Cu2 0.00025 -0.00023 -0.00041
Cu3 0.00164 -0.00087 0.00076
Cu4 0.00009 -0.00025 0.00066
Cu5 0.00039 0.00028 0.00114
Cu6 -0.00147 0.00028 -0.00060
Cu7 -0.00047 0.00008 0.00047
Cu8 -0.00075 0.00083 -0.00045
Ga1 0.00038 -0.00189 -0.00233
Ga2 0.00001 -0.00139 -0.00131
Ga3 -0.00367 0.00305 0.00336
Ga4 0.00132 0.00047 0.00303
Ga5 -0.00046 -0.00017 0.00085
Ga6 0.00119 -0.00092 -0.00136
Ga7 0.00026 0.00038 0.00274
Br1 -0.00185 0.00331 -0.00276
Br2 -0.00095 0.00044 0.00064
Br3 -0.00462 -0.00260 0.00057
Br4 0.00126 -0.00022 0.00051
Br5 0.00228 -0.00384 0.00037
Br6 0.00051 0.00066 -0.00061
Br7 0.00146 0.00023 0.00041
Br8 0.00154 -0.00098 -0.00133
Br9 0.00102 0.00161 0.00063
Br10 -0.00008 -0.00065 0.00065
Br11 0.00285 0.00715 -0.00127
Br12 0.02295 -0.03878 -0.00233
Br13 -0.00173 -0.00149 -0.00102
Br14 0.00044 0.00060 0.00005
Br15 -0.00357 0.00375 0.00411
Br16 0.00045 -0.00022 -0.00032
Br17 -0.00027 0.00085 -0.00015
Br18 -0.00184 -0.00076 -0.00246
Br19 0.00044 0.00334 0.00057
Br20 0.00068 -0.00129 0.00034
Br21 -0.00481 0.00132 0.00166
Br22 0.00135 0.00076 -0.00365
Br23 -0.00061 0.00040 -0.00072
Br24 0.00033 -0.00082 0.00000
Br25 0.00016 0.00000 -0.00042
Br26 -0.00100 -0.00091 -0.00033
Br27 0.00020 0.00050 0.00067
Br28 -0.00051 0.00045 0.00058
Br29 -0.00146 0.00279 -0.00413
Br30 -0.00016 -0.00010 0.00034

Br12 moved by 0.00520 -0.01407 -0.00009
Li1 0.00010 0.00058 -0.00103
Li2 0.00389 -0.01001 -0.00121
Li3 0.00220 0.00008 -0.00115
Li4 0.00108 0.00226 -0.00001
Li5 0.00117 -0.00332 -0.00016
Li6 0.00140 0.00127 -0.00024
Li7 0.00130 -0.00288 0.00095
Na1 -0.00028 -0.00053 0.00032
Na2 -0.00065 -0.00047 -0.00022
Na3 0.00038 -0.00150 0.00097
Na4 0.00013 0.00008 0.00027
Na5 -0.00118 0.00132 0.00011
Na6 -0.00001 0.00065 -0.00073
Na7 0.00457 -0.00843 -0.00301
Na8 0.00068 0.00022 0.00084
Cu1 0.00030 0.00051 0.00077
Cu2 0.00016 -0.00011 -0.00056
Cu3 0.00091 -0.00077 0.00042
Cu4 0.00040 -0.00034 0.00063
Cu5 -0.00038 -0.00008 0.00194
Cu6 -0.00148 0.00029 -0.00065
Cu7 -0.00067 -0.00002 0.00053
Cu8 -0.00042 0.00059 -0.00008
Ga1 -0.00091 0.00142 -0.00158
Ga2 -0.00041 0.00039 0.00020
Ga3 -0.00371 0.00296 0.00065
Ga4 0.00040 -0.00083 0.00396
Ga5 0.00013 0.00185 -0.00249
Ga6 -0.00009 0.00099 0.00022
Ga7 -0.00022 0.00085 -0.00160
Br1 0.00223 -0.00278 0.00187
Br2 -0.00041 -0.00083 0.00064
Br3 -0.00040 -0.00092 -0.00124
Br4 0.00110 -0.00004 0.00110
Br5 0.00204 -0.00378 0.00104
Br6 0.00069 0.00056 -0.00066
Br7 0.00076 -0.00065 0.00046
Br8 -0.00021 -0.00272 0.00212
Br9 0.00220 0.00156 -0.00304
Br10 -0.00025 -0.00143 0.00068
Br11 0.00116 -0.00339 0.00097
Br12 -0.02127 0.03969 0.00344
Br13 -0.00106 -0.00089 -0.00023
Br14 0.00085 -0.00002 0.00001
Br15 0.00118 -0.00074 -0.00599
Br16 0.00063 -0.00049 -0.00041
Br17 0.00028 0.00043 0.00028
Br18 -0.00215 -0.00072 -0.00340
Br19 -0.00102 -0.00432 -0.00042
Br20 0.00015 -0.00131 0.00022
Br21 0.00488 0.00063 -0.00129
Br22 -0.00056 -0.00108 0.00195
Br23 -0.00093 -0.00035 -0.00062
Br24 0.00022 0.00130 0.00031
Br25 -0.00002 -0.00055 -0.00106
Br26 -0.00096 -0.00049 0.00012
Br27 0.00003 0.00041 0.00056
Br28 -0.00025 -0.00093 0.00035
Br29 0.00403 -0.00354 0.00465
Br30 -0.00133 0.00061 -0.00049

Br12 moved by -0.00155 -0.00655 0.01341
Li1 -0.00014 0.00059 -0.00060
Li2 -0.00079 -0.00201 0.00237
Li3 0.00200 0.00106 0.00013
Li4 0.00050 0.00180 0.00013
Li5 -0.00053 -0.00231 0.00226
Li6 0.00156 0.00144 -0.00011
Li7 0.00158 -0.00272 0.00576
Na1 0.00020 0.00012 0.00050
Na2 -0.00015 0.00006 0.00063
Na3 0.00053 -0.00102 0.00577
Na4 -0.00022 -0.00050 -0.00022
Na5 -0.00097 0.00086 0.00015
Na6 0.00010 0.00075 -0.00069
Na7 -0.00020 -0.00075 0.00100
Na8 0.00030 -0.00036 0.00058
Cu1 0.00038 0.00041 0.00093
Cu2 0.00031 -0.00017 -0.00119
Cu3 0.00111 -0.00078 0.00024
Cu4 0.00045 -0.00023 0.00052
Cu5 0.00036 0.00015 0.00077
Cu6 -0.00134 0.00019 -0.00089
Cu7 -0.00058 -0.00012 0.00029
Cu8 -0.00057 0.00060 -0.00054
Ga1 -0.00075 0.00059 -0.00143
Ga2 -0.00042 -0.00093 -0.00085
Ga3 -0.00393 0.00324 -0.00047
Ga4 0.00167 -0.00026 0.00274
Ga5 -0.00094 0.00339 -0.00122
Ga6 0.00100 -0.00082 -0.00157
Ga7 0.00002 0.00116 -0.00138
Br1 0.00186 -0.00218 0.00059
Br2 -0.00066 -0.00045 0.00035
Br3 -0.00447 -0.00144 0.00015
Br4 0.00113 -0.00023 0.00142
Br5 0.00203 -0.00372 0.00132
Br6 0.00075 0.00083 -0.00052
Br7 0.00090 -0.00053 0.00050
Br8 -0.00099 -0.00626 0.00453
Br9 0.00086 0.00243 0.00053
Br10 -0.00031 -0.00126 0.00034
Br11 0.00178 -0.00093 -0.00015
Br12 0.00008 0.01370 -0.03346
Br13 -0.00131 -0.00123 -0.00017
Br14 0.00079 0.00015 0.00015
Br15 -0.00360 0.00495 0.00303
Br16 0.00055 -0.00038 0.00002
Br17 -0.00002 0.00040 0.00035
Br18 -0.00185 -0.00064 -0.00253
Br19 -0.00038 -0.00211 -0.00065
Br20 0.00006 -0.00155 -0.00015
Br21 -0.00183 0.00192 0.00000
Br22 -0.00145 -0.00296 0.00420
Br23 -0.00085 -0.00027 -0.00082
Br24 0.00301 0.00166 0.00267
Br25 0.00010 -0.00045 -0.00028
Br26 -0.00088 -0.00074 0.00029
Br27 0.00012 0.00065 0.00089
Br28 -0.00019 -0.00029 0.00030
Br29 0.00394 -0.00347 0.00346
Br30 0.00068 0.00122 0.00001

Br12 moved by 0.00155 0.00655 -0.01341
Li1 -0.00041 -0.00102 -0.00053
Li2 -0.00105 0.00118 -0.00097
Li3 -0.00161 -0.00077 -0.00167
Li4 -0.00034 0.00103 -0.00015
Li5 0.00197 0.00127 -0.00303
Li6 0.00091 0.00080 -0.00013
Li7 -0.00126 0.00198 -0.00434
Na1 0.00045 0.00033 0.00012
Na2 0.00065 -0.00013 -0.00019
Na3 -0.00130 0.00144 -0.00670
Na4 -0.00006 0.00005 -0.00019
Na5 -0.00011 -0.00049 -0.00081
Na6 0.00026 0.00047 0.00062
Na7 -0.00005 0.00032 -0.00153
Na8 0.00015 0.00044 -0.00007
Cu1 0.00029 0.00029 0.00038
Cu2 0.00011 -0.00018 0.00023
Cu3 0.00144 -0.00086 0.00094
Cu4 0.00004 -0.00037 0.00077
Cu5 -0.00035 0.00005 0.00231
Cu6 -0.00161 0.00038 -0.00037
Cu7 -0.00056 0.00019 0.00071
Cu8 -0.00060 0.00082 0.00002
Ga1 0.00021 -0.00106 -0.00249
Ga2 0.00002 -0.00007 -0.00028
Ga3 -0.00345 0.00276 0.00447
Ga4 0.00006 -0.00010 0.00424
Ga5 0.00062 -0.00174 -0.00045
Ga6 0.00010 0.00089 0.00043
Ga7 0.00003 0.00007 0.00250
Br1 -0.00149 0.00274 -0.00151
Br2 -0.00069 0.00006 0.00093
Br3 -0.00055 -0.00206 -0.00084
Br4 0.00123 -0.00003 0.00020
Br5 0.00229 -0.00390 0.00010
Br6 0.00044 0.00039 -0.00075
Br7 0.00132 0.00011 0.00038
Br8 0.00238 0.00268 -0.00384
Br9 0.00237 0.00072 -0.00294
Br10 -0.00002 -0.00083 0.00099
Br11 0.00221 0.00459 -0.00012
Br12 0.00121 -0.01249 0.03449
Br13 -0.00149 -0.00115 -0.00108
Br14 0.00050 0.00043 -0.00010
Br15 0.00120 -0.00189 -0.00493
Br16 0.00054 -0.00034 -0.00074
Br17 0.00004 0.00089 -0.00022
Br18 -0.00213 -0.00085 -0.00333
Br19 -0.00018 0.00119 0.00080
Br20 0.00077 -0.00105 0.00071
Br21 0.00185 0.00001 0.00039
Br22 0.00219 0.00256 -0.00581
Br23 -0.00069 0.00032 -0.00052
Br24 -0.00242 -0.00116 -0.00234
Br25 0.00004 -0.00011 -0.00121
Br26 -0.00108 -0.00065 -0.00050
Br27 0.00011 0.00027 0.00034
Br28 -0.00057 -0.00019 0.00063
Br29 -0.00136 0.00271 -0.00288
Br30 -0.00218 -0.00072 -0.00016

Br13 moved by 0.01500 0.00002 0.00002
Li1 -0.00117 -0.00040 -0.00032
Li2 -0.00106 -0.00041 0.00088
Li3 0.00016 0.00037 -0.00041
Li4 0.00005 0.00127 0.00006
Li5 0.00049 -0.00045 -0.00067
Li6 0.00754 -0.00677 -0.00422
Li7 -0.00124 0.00001 0.00032
Na1 0.00064 0.00009 0.00062
Na2 0.00189 -0.00178 0.00524
Na3 -0.00050 0.00035 -0.00030
Na4 -0.00024 -0.00008 -0.00007
Na5 -0.00035 -0.00035 -0.00087
Na6 0.01164 0.00734 -0.00365
Na7 -0.00024 -0.00007 -0.00083
Na8 0.00008 -0.00001 0.00011
Cu1 0.00031 0.00031 0.00085
Cu2 0.00024 0.00042 -0.00029
Cu3 0.01463 0.01177 0.01490
Cu4 0.00003 0.00007 0.00109
Cu5 -0.00003 -0.00006 0.00150
Cu6 -0.00137 0.00111 0.00066
Cu7 -0.00024 0.00023 0.00092
Cu8 -0.00106 0.00120 -0.00014
Ga1 0.00001 -0.00048 -0.00199
Ga2 -0.00010 -0.00077 -0.00070
Ga3 -0.00507 0.00287 0.00147
Ga4 0.00519 0.00312 0.00449
Ga5 -0.00055 0.00106 -0.00075
Ga6 0.00033 -0.00100 -0.00106
Ga7 0.00332 0.00203 0.00208
Br1 0.00426 0.00135 0.00233
Br2 -0.00068 0.00011 0.00056
Br3 -0.00298 -0.00204 -0.00105
Br4 0.00288 -0.00075 0.00049
Br5 0.00254 -0.00360 0.00062
Br6 -0.00068 0.00223 -0.00077
Br7 0.00175 0.00014 0.00036
Br8 0.00102 -0.00246 0.00035
Br9 0.00162 0.00148 -0.00117
Br10 -0.00099 -0.00125 0.00037
Br11 0.00215 0.00184 0.00034
Br12 0.00110 0.00037 0.00063
Br13 -0.05205 -0.02052 -0.01686
Br14 0.00035 0.00365 0.00043
Br15 0.00181 0.00411 -0.00199
Br16 0.00078 -0.00149 -0.00169
Br17 -0.00028 0.00095 -0.00361
Br18 -0.00186 -0.00056 -0.00293
Br19 -0.00002 -0.00037 0.00022
Br20 0.00039 -0.00141 0.00017
Br21 -0.00014 0.00091 0.00047
Br22 0.00433 0.00063 -0.00159
Br23 -0.00088 0.00003 -0.00078
Br24 0.00122 -0.00107 0.00070
Br25 0.00115 0.00013 -0.00008
Br26 0.00002 -0.00245 0.00248
Br27 0.00025 0.00034 0.00050
Br28 -0.00051 -0.00012 0.00069
Br29 0.00130 -0.00102 0.00197
Br30 -0.00079 0.00006 -0.00011

Br13 moved by -0.01500 -0.00002 -0.00002
Li1 0.00062 -0.00001 -0.00081
Li2 -0.00079 -0.00039 0.00052
Li3 0.00024 -0.00007 -0.00114
Li4 0.00012 0.00155 -0.00008
Li5 0.00079 -0.00068 -0.00009
Li6 -0.00505 0.00875 0.00385
Li7 0.00133 -0.00054 0.00042
Na1 0.00001 0.00036 0.00000
Na2 -0.00134 0.00172 -0.00482
Na3 -0.00010 0.00003 -0.00005
Na4 -0.00004 -0.00036 -0.00033
Na5 -0.00073 0.00073 0.00021
Na6 -0.01193 -0.00660 0.00384
Na7 0.00003 -0.00041 0.00028
Na8 0.00037 0.00009 0.00039
Cu1 0.00037 0.00038 0.00046
Cu2 0.00018 -0.00077 -0.00069
Cu3 -0.01186 -0.01274 -0.01307
Cu4 0.00046 -0.00067 0.00019
Cu5 0.00004 0.00026 0.00158
Cu6 -0.00156 -0.00054 -0.00189
Cu7 -0.00090 -0.00017 0.00008
Cu8 -0.00010 0.00021 -0.00039
Ga1 -0.00054 0.00001 -0.00193
Ga2 -0.00030 -0.00022 -0.00042
Ga3 -0.00228 0.00314 0.00253
Ga4 -0.00342 -0.00337 0.00246
Ga5 0.00023 0.00060 -0.00089
Ga6 0.00077 0.00106 -0.00009
Ga7 -0.00327 -0.00082 -0.00091
Br1 -0.00401 -0.00079 -0.00335
Br2 -0.00067 -0.00050 0.00072
Br3 -0.00204 -0.00148 0.00037
Br4 -0.00057 0.00050 0.00114
Br5 0.00177 -0.00401 0.00080
Br6 0.00187 -0.00099 -0.00050
Br7 0.00047 -0.00056 0.00051
Br8 0.00030 -0.00121 0.00044
Br9 0.00161 0.00168 -0.00124
Br10 0.00065 -0.00082 0.00100
Br11 0.00184 0.00182 -0.00063
Br12 0.00038 0.00083 0.00056
Br13 0.04948 0.01813 0.01484
Br14 0.00096 -0.00307 -0.00037
Br15 -0.00416 -0.00110 0.00006
Br16 0.00034 0.00074 0.00095
Br17 0.00031 0.00034 0.00375
Br18 -0.00212 -0.00092 -0.00293
Br19 -0.00055 -0.00054 -0.00007
Br20 0.00045 -0.00119 0.00039
Br21 0.00019 0.00101 -0.00010
Br22 -0.00341 -0.00093 -0.00016
Br23 -0.00066 0.00003 -0.00055
Br24 -0.00065 0.00158 -0.00037
Br25 -0.00103 -0.00071 -0.00141
Br26 -0.00198 0.00104 -0.00265
Br27 -0.00002 0.00057 0.00073
Br28 -0.00025 -0.00037 0.00024
Br29 0.00132 0.00022 -0.00136
Br30 -0.00072 0.00044 -0.00006

Br13 moved by -0.00520 0.01407 0.00009
Li1 -0.00009 -0.00029 -0.00064
Li2 -0.00101 -0.00064 0.00123
Li3 0.00040 0.00075 -0.00084
Li4 0.00034 0.00103 -0.00034
Li5 0.00067 -0.00065 0.00000
Li6 -0.00562 0.01328 0.00624
Li7 0.00053 0.00046 0.00058
Na1 0.00029 0.00021 0.00057
Na2 -0.00266 0.00407 -0.00961
Na3 0.00007 0.00009 0.00039
Na4 0.00021 -0.00065 -0.00065
Na5 -0.00103 0.00004 -0.00093
Na6 0.00229 0.00219 -0.00047
Na7 -0.00009 -0.00014 -0.00038
Na8 0.00039 -0.00110 0.00012
Cu1 0.00056 -0.00021 0.00063
Cu2 0.00029 -0.00045 -0.00060
Cu3 0.01086 0.00755 0.01176
Cu4 0.00064 0.00028 -0.00006
Cu5 -0.00013 -0.00007 0.00153
Cu6 -0.00194 0.00082 -0.00083
Cu7 -0.00073 -0.00089 0.00130
Cu8 -0.00073 0.00053 -0.00042
Ga1 -0.00041 -0.00041 -0.00226
Ga2 -0.00050 -0.00049 -0.00106
Ga3 -0.00276 0.00399 0.00258
Ga4 0.00409 0.00156 0.00424
Ga5 -0.00001 0.00095 -0.00101
Ga6 0.00001 -0.00127 -0.00098
Ga7 -0.00006 0.00338 0.00066
Br1 0.00030 -0.00033 -0.00042
Br2 -0.00058 -0.00010 0.00093
Br3 -0.00230 -0.00173 -0.00111
Br4 -0.00006 -0.00034 0.00099
Br5 0.00228 -0.00395 0.00055
Br6 0.00002 0.00117 -0.00053
Br7 0.00082 -0.00029 0.00072
Br8 0.00062 -0.00187 0.00043
Br9 0.00167 0.00195 -0.00124
Br10 -0.00064 -0.00041 0.00389
Br11 0.00201 0.00210 -0.00017
Br12 0.00071 0.00041 0.00042
Br13 -0.00240 -0.04989 -0.01083
Br14 0.00253 0.00762 0.00097
Br15 0.00131 0.00400 -0.00188
Br16 -0.00172 0.00533 0.00548
Br17 0.00018 -0.00036 -0.00038
Br18 -0.00174 -0.00064 -0.00291
Br19 -0.00049 -0.00037 0.00029
Br20 0.00044 -0.00106 0.00028
Br21 0.00004 0.00079 -0.00004
Br22 -0.00149 -0.00123 -0.00087
Br23 -0.00155 0.00080 -0.00031
Br24 -0.00084 0.00150 -0.00056
Br25 0.00077 0.00054 0.00001
Br26 -0.00383 0.00190 -0.00528
Br27 0.00004 0.00111 0.00055
Br28 -0.00023 -0.00012 0.00057
Br29 0.00132 -0.00052 -0.00009
Br30 -0.00065 0.00032 -0.00023

Br13 moved by 0.00520 -0.01407 -0.00009
Li1 -0.00047 -0.00015 -0.00049
Li2 -0.00084 -0.00017 0.00017
Li3 -0.00001 -0.00045 -0.00072
Li4 -0.00017 0.00179 0.00032
Li5 0.00060 -0.00048 -0.00076
Li6 0.00864 -0.01192 -0.00707
Li7 -0.00044 -0.00097 0.00017
Na1 0.00036 0.00023 0.00005
Na2 0.00315 -0.00418 0.00985
Na3 -0.00068 0.00029 -0.00075
Na4 -0.00048 0.00021 0.00024
Na5 -0.00004 0.00033 0.00027
Na6 -0.00190 -0.00092 0.00037
Na7 -0.00013 -0.00033 -0.00018
Na8 0.00006 0.00118 0.00039
Cu1 0.00012 0.00091 0.00068
Cu2 0.00012 0.00011 -0.00038
Cu3 -0.00791 -0.00906 -0.01025
Cu4 -0.00014 -0.00087 0.00134
Cu5 0.00014 0.00027 0.00155
Cu6 -0.00101 -0.00026 -0.00044
Cu7 -0.00040 0.00095 -0.00030
Cu8 -0.00043 0.00090 -0.00011
Ga1 -0.00012 -0.00006 -0.00166
Ga2 0.00011 -0.00050 -0.00005
Ga3 -0.00461 0.00202 0.00142
Ga4 -0.00234 -0.00191 0.00271
Ga5 -0.00031 0.00072 -0.00064
Ga6 0.00110 0.00134 -0.00016
Ga7 0.00010 -0.00219 0.00043
Br1 0.00006 0.00092 -0.00051
Br2 -0.00077 -0.00029 0.00035
Br3 -0.00271 -0.00178 0.00043
Br4 0.00240 0.00007 0.00063
Br5 0.00204 -0.00366 0.00086
Br6 0.00118 0.00003 -0.00073
Br7 0.00139 -0.00013 0.00015
Br8 0.00070 -0.00180 0.00037
Br9 0.00156 0.00122 -0.00117
Br10 0.00031 -0.00167 -0.00257
Br11 0.00197 0.00155 -0.00013
Br12 0.00078 0.00079 0.00076
Br13 -0.00137 0.04838 0.00998
Br14 -0.00130 -0.00721 -0.00095
Br15 -0.00368 -0.00099 -0.00005
Br16 0.00277 -0.00594 -0.00605
Br17 -0.00016 0.00166 0.00047
Br18 -0.00224 -0.00084 -0.00295
Br19 -0.00007 -0.00055 -0.00013
Br20 0.00040 -0.00154 0.00027
Br21 0.00001 0.00113 0.00042
Br22 0.00229 0.00091 -0.00085
Br23 0.00002 -0.00075 -0.00103
Br24 0.00137 -0.00098 0.00087
Br25 -0.00063 -0.00110 -0.00150
Br26 0.00196 -0.00339 0.00521
Br27 0.00018 -0.00019 0.00068
Br28 -0.00053 -0.00036 0.00036
Br29 0.00130 -0.00027 0.00066
Br30 -0.00087 0.00018 0.00007

Br13 moved by -0.00155 -0.00655 0.01341
Li1 -0.00043 -0.00065 -0.00047
Li2 -0.00083 0.00004 -0.00022
Li3 0.00087 0.00013 -0.00130
Li4 0.00048 0.00080 -0.00024
Li5 0.00059 -0.00029 -0.00075
Li6 0.00091 0.00127 0.00146
Li7 -0.00004 -0.00013 0.00048
Na1 0.00045 0.00090 -0.00043
Na2 0.00625 -0.00745 0.01941
Na3 -0.00057 0.00055 -0.00066
Na4 -0.00002 -0.00038 -0.00038
Na5 -0.00080 -0.00044 -0.00033
Na6 -0.00871 -0.00459 0.00329
Na7 -0.00021 -0.00029 -0.00062
Na8 0.00018 0.00048 0.00031
Cu1 0.00033 0.00041 0.00047
Cu2 0.00027 -0.00025 0.00009
Cu3 0.00551 0.00440 0.00443
Cu4 0.00038 -0.00098 0.00037
Cu5 0.00003 0.00021 0.00167
Cu6 -0.00167 0.00042 0.00032
Cu7 -0.00021 0.00056 0.00055
Cu8 -0.00044 0.00066 -0.00013
Ga1 -0.00037 -0.00089 -0.00267
Ga2 -0.00028 -0.00027 -0.00139
Ga3 -0.00407 0.00281 0.00332
Ga4 -0.00078 -0.00075 0.00478
Ga5 -0.00042 0.00085 -0.00112
Ga6 0.00075 0.00075 -0.00002
Ga7 0.00058 0.00058 0.00195
Br1 0.00188 0.00113 0.00018
Br2 -0.00061 -0.00011 0.00109
Br3 -0.00391 -0.00321 0.00042
Br4 0.00115 0.00025 0.00057
Br5 0.00219 -0.00402 0.00044
Br6 0.00109 0.00002 -0.00074
Br7 0.00136 0.00029 0.00072
Br8 0.00091 -0.00235 0.00053
Br9 0.00174 0.00151 -0.00114
Br10 -0.00117 0.00157 0.00504
Br11 0.00215 0.00183 0.00059
Br12 0.00079 0.00041 0.00097
Br13 -0.00148 0.01182 -0.05104
Br14 0.00019 -0.00178 -0.00132
Br15 -0.00282 -0.00018 -0.00056
Br16 0.00015 0.00162 0.00060
Br17 -0.00060 0.00035 0.00716
Br18 -0.00212 -0.00116 -0.00284
Br19 -0.00051 -0.00004 0.00052
Br20 0.00035 -0.00135 0.00072
Br21 0.00015 0.00082 0.00074
Br22 -0.00109 -0.00019 -0.00161
Br23 -0.00083 0.00019 -0.00076
Br24 0.00107 -0.00074 0.00017
Br25 0.00000 -0.00037 -0.00111
Br26 0.00182 -0.00354 0.00367
Br27 0.00004 0.00031 0.00046
Br28 -0.00006 0.00010 0.00068
Br29 0.00181 -0.00139 0.00335
Br30 -0.00098 -0.00001 0.00032

Br13 moved by 0.00155 0.00655 -0.01341
Li1 -0.00012 0.00022 -0.00066
Li2 -0.00103 -0.00085 0.00160
Li3 -0.00048 0.00017 -0.00026
Li4 -0.00032 0.00203 0.00022
Li5 0.00069 -0.00084 -0.00002
Li6 0.00150 0.00105 -0.00166
Li7 0.00013 -0.00039 0.00026
Na1 0.00020 -0.00044 0.00105
Na2 -0.00623 0.00781 -0.02014
Na3 -0.00003 -0.00016 0.00031
Na4 -0.00026 -0.00007 -0.00002
Na5 -0.00027 0.00081 -0.00034
Na6 0.00877 0.00568 -0.00338
Na7 -0.00002 -0.00018 0.00006
Na8 0.00027 -0.00040 0.00020
Cu1 0.00035 0.00029 0.00085
Cu2 0.00015 -0.00010 -0.00107
Cu3 -0.00296 -0.00592 -0.00338
Cu4 0.00011 0.00038 0.00091
Cu5 -0.00002 -0.00001 0.00141
Cu6 -0.00129 0.00014 -0.00158
Cu7 -0.00093 -0.00050 0.00046
Cu8 -0.00073 0.00076 -0.00040
Ga1 -0.00016 0.00042 -0.00126
Ga2 -0.00011 -0.00072 0.00028
Ga3 -0.00330 0.00320 0.00070
Ga4 0.00246 0.00037 0.00218
Ga5 0.00009 0.00081 -0.00053
Ga6 0.00035 -0.00067 -0.00111
Ga7 -0.00051 0.00063 -0.00077
Br1 -0.00155 -0.00055 -0.00112
Br2 -0.00074 -0.00028 0.00020
Br3 -0.00106 -0.00025 -0.00111
Br4 0.00121 -0.00052 0.00104
Br5 0.00213 -0.00360 0.00097
Br6 0.00012 0.00118 -0.00052
Br7 0.00087 -0.00071 0.00015
Br8 0.00041 -0.00133 0.00027
Br9 0.00148 0.00166 -0.00127
Br10 0.00085 -0.00370 -0.00378
Br11 0.00184 0.00182 -0.00087
Br12 0.00070 0.00079 0.00022
Br13 -0.00055 -0.01451 0.05073
Br14 0.00110 0.00239 0.00136
Br15 0.00044 0.00318 -0.00136
Br16 0.00095 -0.00235 -0.00134
Br17 0.00055 0.00093 -0.00676
Br18 -0.00186 -0.00032 -0.00303
Br19 -0.00005 -0.00087 -0.00036
Br20 0.00048 -0.00124 -0.00015
Br21 -0.00011 0.00110 -0.00036
Br22 0.00189 -0.00014 -0.00010
Br23 -0.00071 -0.00013 -0.00057
Br24 -0.00051 0.00124 0.00018
Br25 0.00014 -0.00019 -0.00038
Br26 -0.00368 0.00205 -0.00378
Br27 0.00019 0.00061 0.00077
Br28 -0.00070 -0.00058 0.00025
Br29 0.00081 0.00058 -0.00273
Br30 -0.00054 0.00050 -0.00048

Br14 moved by 0.01500 0.00002 0.00002
Li1 -0.00170 -0.00086 -0.00071
Li2 -0.00093 -0.00040 0.00046
Li3 -0.00003 -0.00005 -0.00077
Li4 0.00006 0.00140 0.00084
Li5 0.00071 -0.00044 -0.00031
Li6 0.00687 0.00368 -0.00126
Li7 -0.00019 0.00011 0.00062
Na1 0.00043 0.00035 0.00039
Na2 0.00065 0.00004 0.00029
Na3 -0.00065 0.00049 -0.00055
Na4 -0.00045 -0.00027 -0.00053
Na5 0.00062 -0.00072 0.00272
Na6 0.00226 -0.00128 -0.00088
Na7 -0.00020 -0.00025 -0.00053
Na8 0.00512 -0.00497 -0.00152
Cu1 -0.00068 0.00147 0.00106
Cu2 -0.00003 0.00025 -0.00030
Cu3 0.00109 -0.00091 0.00059
Cu4 0.00011 -0.00025 0.00049
Cu5 -0.00020 0.00029 0.00193
Cu6 -0.00170 0.00021 -0.00058
Cu7 0.00101 -0.00154 0.01150
Cu8 0.00000 0.00117 -0.00010
Ga1 -0.00044 -0.00012 -0.00240
Ga2 0.00021 -0.00083 -0.00004
Ga3 -0.00439 0.00335 0.00218
Ga4 0.00061 -0.00078 0.00350
Ga5 -0.00020 0.00089 -0.00064
Ga6 -0.00019 -0.00163 -0.00163
Ga7 0.00090 -0.00096 -0.00009
Br1 0.00167 -0.00200 0.00075
Br2 0.00096 -0.00003 0.00163
Br3 -0.00245 -0.00163 -0.00025
Br4 0.00120 -0.00042 0.00068
Br5 0.00325 -0.00423 0.00033
Br6 0.00239 0.00118 0.00079
Br7 0.00108 -0.00028 0.00045
Br8 0.00073 -0.00193 0.00037
Br9 0.00226 0.00164 -0.00177
Br10 -0.00012 0.00000 -0.00077
Br11 0.00170 0.00177 -0.00076
Br12 0.00085 0.00042 0.00069
Br13 -0.00171 0.00072 -0.00023
Br14 -0.03125 0.00723 -0.01349
Br15 -0.00090 0.00226 -0.00107
Br16 0.00082 -0.00048 -0.00015
Br17 -0.00014 0.00067 0.00009
Br18 -0.00093 -0.00048 -0.00427
Br19 0.00009 -0.00027 -0.00016
Br20 0.00059 -0.00161 0.00008
Br21 -0.00012 0.00091 0.00013
Br22 0.00078 0.00007 -0.00087
Br23 0.00650 -0.00043 -0.00335
Br24 0.00037 -0.00010 0.00005
Br25 -0.00043 0.00100 -0.00136
Br26 0.00276 0.00313 0.00436
Br27 0.00169 -0.00423 0.00320
Br28 -0.00029 -0.00013 0.00057
Br29 0.00125 -0.00023 0.00065
Br30 -0.00085 0.00027 -0.00009

Br14 moved by -0.01500 -0.00002 -0.00002
Li1 0.00114 0.00043 -0.00041
Li2 -0.00092 -0.00040 0.00093
Li3 0.00043 0.00035 -0.00078
Li4 0.00011 0.00143 -0.00086
Li5 0.00057 -0.00069 -0.00046
Li6 -0.00399 -0.00106 0.00092
Li7 0.00028 -0.00064 0.00012
Na1 0.00022 0.00010 0.00023
Na2 -0.00015 -0.00010 0.00014
Na3 0.00005 -0.00011 0.00020
Na4 0.00018 -0.00017 0.00013
Na5 -0.00168 0.00109 -0.00341
Na6 -0.00195 0.00261 0.00088
Na7 -0.00002 -0.00023 -0.00003
Na8 -0.00455 0.00477 0.00194
Cu1 0.00135 -0.00076 0.00026
Cu2 0.00045 -0.00060 -0.00068
Cu3 0.00147 -0.00073 0.00059
Cu4 0.00038 -0.00035 0.00079
Cu5 0.00019 -0.00010 0.00115
Cu6 -0.00126 0.00036 -0.00068
Cu7 -0.00228 0.00155 -0.01020
Cu8 -0.00117 0.00025 -0.00042
Ga1 -0.00009 -0.00036 -0.00151
Ga2 -0.00061 -0.00017 -0.00108
Ga3 -0.00298 0.00265 0.00182
Ga4 0.00111 0.00043 0.00348
Ga5 -0.00012 0.00077 -0.00102
Ga6 0.00129 0.00173 0.00052
Ga7 -0.00085 0.00219 0.00121
Br1 -0.00135 0.00262 -0.00171
Br2 -0.00233 -0.00036 -0.00039
Br3 -0.00256 -0.00188 -0.00043
Br4 0.00115 0.00016 0.00093
Br5 0.00104 -0.00338 0.00110
Br6 -0.00121 0.00003 -0.00207
Br7 0.00114 -0.00015 0.00042
Br8 0.00059 -0.00175 0.00043
Br9 0.00095 0.00152 -0.00063
Br10 -0.00023 -0.00210 0.00211
Br11 0.00228 0.00189 0.00050
Br12 0.00063 0.00077 0.00050
Br13 -0.00110 -0.00315 -0.00103
Br14 0.03203 -0.00679 0.01346
Br15 -0.00146 0.00075 -0.00086
Br16 0.00027 -0.00024 -0.00057
Br17 0.00016 0.00062 0.00004
Br18 -0.00300 -0.00100 -0.00165
Br19 -0.00065 -0.00064 0.00032
Br20 0.00024 -0.00099 0.00047
Br21 0.00016 0.00102 0.00025
Br22 0.00001 -0.00039 -0.00084
Br23 -0.00786 0.00048 0.00194
Br24 0.00020 0.00059 0.00030
Br25 0.00059 -0.00158 -0.00012
Br26 -0.00468 -0.00449 -0.00453
Br27 -0.00147 0.00512 -0.00196
Br28 -0.00046 -0.00035 0.00036
Br29 0.00137 -0.00058 -0.00005
Br30 -0.00067 0.00023 -0.00008

Br14 moved by -0.00520 0.01407 0.00009
Li1 0.00069 0.00044 -0.00053
Li2 -0.00111 -0.00060 0.00039
Li3 -0.00006 -0.00014 -0.00073
Li4 -0.00001 0.00189 -0.00031
Li5 0.00067 -0.00079 -0.00049
Li6 0.00135 0.00421 -0.00050
Li7 0.00036 -0.00115 0.00003
Na1 0.00034 0.00020 0.00028
Na2 0.00020 -0.00079 0.00063
Na3 -0.00034 0.00021 -0.00016
Na4 0.00015 -0.00029 0.00044
Na5 -0.00165 0.00147 -0.00389
Na6 -0.00272 0.00555 0.00207
Na7 0.00002 -0.00036 0.00029
Na8 -0.00618 0.00794 0.00283
Cu1 0.00068 0.00015 0.00043
Cu2 0.00061 -0.00112 -0.00073
Cu3 0.00048 -0.00196 -0.00049
Cu4 0.00030 -0.00047 0.00070
Cu5 -0.00023 0.00062 0.00162
Cu6 -0.00164 0.00025 -0.00069
Cu7 -0.00279 0.00022 -0.00698
Cu8 -0.00105 -0.00018 -0.00030
Ga1 -0.00018 -0.00008 -0.00194
Ga2 -0.00021 -0.00053 -0.00006
Ga3 -0.00371 0.00262 0.00171
Ga4 -0.00014 -0.00143 0.00379
Ga5 -0.00010 0.00094 -0.00163
Ga6 0.00013 0.00065 -0.00056
Ga7 -0.00048 0.00084 0.00009
Br1 -0.00227 0.00313 -0.00223
Br2 -0.00108 -0.00042 0.00055
Br3 -0.00233 -0.00147 -0.00033
Br4 0.00126 0.00053 0.00095
Br5 0.00130 -0.00378 0.00106
Br6 0.00070 0.00109 -0.00027
Br7 0.00115 -0.00015 0.00029
Br8 0.00064 -0.00177 0.00053
Br9 0.00155 0.00147 -0.00133
Br10 0.00106 -0.00032 -0.00099
Br11 0.00208 0.00194 0.00205
Br12 0.00064 0.00095 0.00055
Br13 0.00189 0.00679 0.00161
Br14 0.01801 -0.03466 0.01110
Br15 0.00140 0.00422 -0.00153
Br16 -0.00008 0.00035 -0.00022
Br17 0.00021 0.00072 0.00022
Br18 -0.00206 -0.00178 -0.00378
Br19 -0.00037 -0.00069 0.00003
Br20 0.00028 -0.00119 0.00043
Br21 0.00011 0.00115 0.00000
Br22 0.00033 -0.00009 -0.00054
Br23 -0.00395 -0.00083 0.00039
Br24 0.00010 0.00103 0.00038
Br25 0.00022 0.00002 -0.00078
Br26 -0.00070 -0.00106 -0.00049
Br27 -0.00341 0.00730 -0.00341
Br28 -0.00046 -0.00041 0.00029
Br29 0.00144 -0.00045 0.00046
Br30 -0.00063 0.00027 -0.00031

Br14 moved by 0.00520 -0.01407 -0.00009
Li1 -0.00125 -0.00086 -0.00061
Li2 -0.00075 -0.00020 0.00100
Li3 0.00045 0.00044 -0.00082
Li4 0.00017 0.00094 0.00028
Li5 0.00061 -0.00035 -0.00028
Li6 0.00118 -0.00194 0.00026
Li7 -0.00027 0.00062 0.00071
Na1 0.00031 0.00025 0.00035
Na2 0.00029 0.00073 -0.00019
Na3 -0.00025 0.00017 -0.00019
Na4 -0.00043 -0.00016 -0.00085
Na5 0.00057 -0.00113 0.00320
Na6 0.00282 -0.00395 -0.00188
Na7 -0.00023 -0.00013 -0.00085
Na8 0.00714 -0.00847 -0.00256
Cu1 0.00000 0.00054 0.00088
Cu2 -0.00019 0.00078 -0.00024
Cu3 0.00206 0.00031 0.00165
Cu4 0.00019 -0.00012 0.00059
Cu5 0.00023 -0.00042 0.00146
Cu6 -0.00131 0.00032 -0.00056
Cu7 0.00161 -0.00005 0.00802
Cu8 -0.00012 0.00161 -0.00023
Ga1 -0.00035 -0.00039 -0.00198
Ga2 -0.00019 -0.00047 -0.00105
Ga3 -0.00366 0.00339 0.00229
Ga4 0.00187 0.00107 0.00319
Ga5 -0.00022 0.00073 -0.00003
Ga6 0.00098 -0.00058 -0.00059
Ga7 0.00052 0.00040 0.00103
Br1 0.00255 -0.00249 0.00125
Br2 -0.00026 0.00003 0.00073
Br3 -0.00269 -0.00205 -0.00035
Br4 0.00109 -0.00080 0.00067
Br5 0.00301 -0.00384 0.00036
Br6 0.00050 0.00013 -0.00100
Br7 0.00107 -0.00028 0.00059
Br8 0.00069 -0.00191 0.00027
Br9 0.00168 0.00169 -0.00108
Br10 -0.00139 -0.00178 0.00232
Br11 0.00190 0.00172 -0.00234
Br12 0.00085 0.00025 0.00064
Br13 -0.00461 -0.00900 -0.00281
Br14 -0.01703 0.03527 -0.01103
Br15 -0.00381 -0.00128 -0.00040
Br16 0.00117 -0.00107 -0.00049
Br17 -0.00019 0.00057 -0.00009
Br18 -0.00191 0.00031 -0.00213
Br19 -0.00019 -0.00023 0.00013
Br20 0.00056 -0.00140 0.00013
Br21 -0.00007 0.00077 0.00037
Br22 0.00046 -0.00024 -0.00117
Br23 0.00241 0.00090 -0.00173
Br24 0.00047 -0.00055 -0.00003
Br25 -0.00007 -0.00057 -0.00071
Br26 -0.00129 -0.00036 0.00025
Br27 0.00370 -0.00647 0.00473
Br28 -0.00029 -0.00007 0.00064
Br29 0.00118 -0.00035 0.00014
Br30 -0.00089 0.00023 0.00014

Br14 moved by -0.00155 -0.00655 0.01341
Li1 -0.00042 -0.00006 -0.00027
Li2 -0.00116 -0.00085 0.00079
Li3 0.00087 0.00092 -0.00091
Li4 0.00069 0.00102 -0.00070
Li5 0.00088 -0.00103 -0.00046
Li6 0.00027 -0.00044 0.00263
Li7 -0.00016 0.00049 0.00074
Na1 0.00014 -0.00013 -0.00022
Na2 0.00013 0.00094 0.00010
Na3 -0.00039 0.00019 -0.00072
Na4 -0.00034 -0.00001 -0.00104
Na5 0.00204 -0.00245 0.00997
Na6 -0.00055 0.00130 0.00161
Na7 -0.00008 0.00008 -0.00093
Na8 0.00104 -0.00153 0.00103
Cu1 0.00034 -0.00060 0.00075
Cu2 -0.00026 0.00072 -0.00002
Cu3 0.00166 -0.00006 0.00127
Cu4 0.00020 -0.00035 0.00031
Cu5 0.00134 -0.00036 0.00173
Cu6 -0.00151 0.00060 -0.00087
Cu7 0.01046 -0.00259 0.02655
Cu8 -0.00011 0.00150 -0.00009
Ga1 -0.00040 -0.00036 -0.00287
Ga2 -0.00084 0.00116 -0.00274
Ga3 -0.00362 0.00274 0.00262
Ga4 0.00099 0.00054 0.00365
Ga5 -0.00007 0.00083 -0.00252
Ga6 0.00093 0.00064 0.00136
Ga7 0.00065 -0.00093 0.00016
Br1 0.00219 -0.00224 0.00022
Br2 0.00022 0.00015 0.00178
Br3 -0.00262 -0.00206 -0.00058
Br4 0.00116 -0.00062 0.00053
Br5 0.00185 -0.00350 0.00037
Br6 -0.00079 -0.00005 -0.00186
Br7 0.00112 -0.00032 0.00093
Br8 0.00057 -0.00145 0.00084
Br9 0.00137 0.00152 -0.00077
Br10 -0.00261 -0.00439 0.00473
Br11 0.00177 0.00307 0.00323
Br12 0.00081 0.00052 0.00074
Br13 -0.00247 -0.00433 -0.00254
Br14 -0.01167 0.02123 -0.06714
Br15 -0.00176 0.00067 -0.00132
Br16 0.00127 -0.00101 -0.00028
Br17 0.00011 0.00085 0.00017
Br18 -0.00686 -0.00284 0.00899
Br19 -0.00049 -0.00040 0.00053
Br20 0.00042 -0.00089 0.00051
Br21 -0.00026 0.00077 0.00135
Br22 0.00033 -0.00041 -0.00143
Br23 -0.00371 0.00062 -0.00034
Br24 0.00026 -0.00007 -0.00018
Br25 0.00021 -0.00105 -0.00036
Br26 0.00262 0.00228 0.00397
Br27 0.00437 -0.00728 0.00450
Br28 -0.00025 -0.00026 0.00097
Br29 0.00134 -0.00021 0.00099
Br30 -0.00081 0.00000 0.00049

Br14 moved by 0.00155 0.00655 -0.01341
Li1 -0.00013 -0.00036 -0.00086
Li2 -0.00068 0.00005 0.00060
Li3 -0.00049 -0.00063 -0.00064
Li4 -0.00054 0.00181 0.00068
Li5 0.00040 -0.00010 -0.00031
Li6 0.00236 0.00281 -0.00290
Li7 0.00026 -0.00102 0.00000
Na1 0.00050 0.00058 0.00084
Na2 0.00037 -0.00101 0.00033
Na3 -0.00021 0.00020 0.00037
Na4 0.00006 -0.00044 0.00064
Na5 -0.00339 0.00297 -0.01142
Na6 0.00092 -0.00009 -0.00172
Na7 -0.00014 -0.00056 0.00038
Na8 -0.00062 0.00166 -0.00053
Cu1 0.00034 0.00130 0.00056
Cu2 0.00068 -0.00106 -0.00096
Cu3 0.00090 -0.00158 -0.00009
Cu4 0.00029 -0.00025 0.00098
Cu5 -0.00133 0.00055 0.00135
Cu6 -0.00144 -0.00003 -0.00039
Cu7 -0.01047 0.00245 -0.02316
Cu8 -0.00106 -0.00008 -0.00043
Ga1 -0.00013 -0.00011 -0.00105
Ga2 0.00044 -0.00215 0.00163
Ga3 -0.00375 0.00328 0.00138
Ga4 0.00073 -0.00089 0.00332
Ga5 -0.00025 0.00083 0.00088
Ga6 0.00015 -0.00058 -0.00248
Ga7 -0.00061 0.00218 0.00097
Br1 -0.00189 0.00286 -0.00117
Br2 -0.00158 -0.00054 -0.00050
Br3 -0.00239 -0.00146 -0.00009
Br4 0.00120 0.00035 0.00109
Br5 0.00247 -0.00412 0.00105
Br6 0.00197 0.00126 0.00057
Br7 0.00110 -0.00011 -0.00005
Br8 0.00075 -0.00223 -0.00004
Br9 0.00185 0.00165 -0.00164
Br10 0.00235 0.00239 -0.00350
Br11 0.00223 0.00056 -0.00356
Br12 0.00068 0.00068 0.00045
Br13 -0.00033 0.00193 0.00130
Br14 0.01197 -0.02066 0.06538
Br15 -0.00062 0.00233 -0.00061
Br16 -0.00017 0.00029 -0.00044
Br17 -0.00009 0.00044 -0.00004
Br18 0.00274 0.00136 -0.01457
Br19 -0.00007 -0.00052 -0.00037
Br20 0.00042 -0.00170 0.00005
Br21 0.00030 0.00116 -0.00096
Br22 0.00046 0.00008 -0.00028
Br23 0.00217 -0.00057 -0.00098
Br24 0.00031 0.00056 0.00053
Br25 -0.00006 0.00048 -0.00113
Br26 -0.00453 -0.00366 -0.00417
Br27 -0.00404 0.00804 -0.00322
Br28 -0.00051 -0.00022 -0.00004
Br29 0.00127 -0.00059 -0.00040
Br30 -0.00070 0.00050 -0.00067

Br15 moved by 0.01500 0.00002 0.00002
Li1 -0.00037 -0.00013 -0.00076
Li2 0.00204 -0.00081 0.00674
Li3 0.00090 -0.00008 -0.00096
Li4 -0.00018 0.00118 -0.00003
Li5 -0.00010 -0.00059 0.00047
Li6 0.00124 0.00034 -0.00030
Li7 -0.00123 0.00329 0.00096
Na1 0.00024 0.00034 0.00025
Na2 -0.00089 0.00032 0.00013
Na3 -0.00019 0.00019 0.00047
Na4 -0.00064 -0.00007 -0.00050
Na5 -0.00032 -0.00027 -0.00008
Na6 -0.00011 0.00055 -0.00020
Na7 -0.00036 0.00020 0.00008
Na8 -0.00143 -0.00109 0.00023
Cu1 -0.00017 0.00069 0.00048
Cu2 -0.00034 0.00012 -0.00143
Cu3 -0.00086 -0.00216 0.00357
Cu4 0.00004 -0.00033 0.00090
Cu5 -0.00015 0.00116 0.00271
Cu6 -0.00134 0.00075 -0.00005
Cu7 -0.00042 -0.00068 -0.00031
Cu8 -0.00151 0.00136 -0.00350
Ga1 -0.00015 -0.00009 -0.00184
Ga2 -0.00010 -0.00082 -0.00044
Ga3 -0.00267 0.00382 0.00146
Ga4 0.01352 0.00653 -0.00232
Ga5 0.00022 0.00079 0.00115
Ga6 0.00730 -0.00381 -0.00432
Ga7 0.00054 -0.00113 0.00230
Br1 0.00032 -0.00010 -0.00037
Br2 -0.00055 -0.00086 0.00101
Br3 0.00229 0.00244 0.00267
Br4 0.00141 -0.00213 0.00185
Br5 0.00238 -0.00469 0.00091
Br6 0.00425 -0.00042 -0.00261
Br7 0.00124 -0.00033 0.00042
Br8 0.00070 -0.00172 0.00005
Br9 0.00224 0.00145 -0.00209
Br10 -0.00008 -0.00054 0.00077
Br11 0.00266 0.00342 -0.00436
Br12 0.00119 -0.00173 -0.00316
Br13 0.00158 0.00256 -0.00026
Br14 0.00092 0.00317 0.00083
Br15 -0.03702 -0.00474 0.00388
Br16 0.00172 -0.00048 -0.00138
Br17 0.00068 0.00081 -0.00038
Br18 -0.00326 -0.00120 -0.00407
Br19 -0.00025 -0.00069 -0.00002
Br20 0.00082 -0.00131 0.00011
Br21 0.00058 0.00088 0.00004
Br22 -0.00027 -0.00089 -0.00049
Br23 -0.00031 0.00012 -0.00069
Br24 0.00622 -0.00214 -0.00025
Br25 -0.00208 -0.00142 -0.00063
Br26 -0.00104 -0.00006 0.00006
Br27 0.00223 0.00137 0.00308
Br28 -0.00061 -0.00031 0.00047
Br29 0.00103 -0.00019 -0.00032
Br30 -0.00110 0.00038 0.00004

Br15 moved by -0.01500 -0.00002 -0.00002
Li1 -0.00019 -0.00030 -0.00037
Li2 -0.00383 0.00001 -0.00537
Li3 -0.00052 0.00038 -0.00060
Li4 0.00035 0.00165 0.00001
Li5 0.00138 -0.00054 -0.00123
Li6 0.00123 0.00190 0.00007
Li7 0.00134 -0.00379 -0.00021
Na1 0.00040 0.00011 0.00038
Na2 0.00138 -0.00037 0.00032
Na3 -0.00041 0.00020 -0.00082
Na4 0.00036 -0.00038 0.00008
Na5 -0.00075 0.00065 -0.00059
Na6 0.00047 0.00067 0.00013
Na7 0.00015 -0.00068 -0.00064
Na8 0.00203 0.00124 0.00027
Cu1 0.00084 0.00001 0.00084
Cu2 0.00077 -0.00046 0.00045
Cu3 0.00342 0.00053 -0.00244
Cu4 0.00045 -0.00026 0.00038
Cu5 0.00016 -0.00095 0.00038
Cu6 -0.00162 -0.00018 -0.00121
Cu7 -0.00072 0.00073 0.00131
Cu8 0.00033 0.00007 0.00294
Ga1 -0.00038 -0.00038 -0.00209
Ga2 -0.00029 -0.00017 -0.00067
Ga3 -0.00470 0.00220 0.00256
Ga4 -0.01270 -0.00754 0.00963
Ga5 -0.00055 0.00088 -0.00281
Ga6 -0.00630 0.00405 0.00336
Ga7 -0.00050 0.00236 -0.00119
Br1 0.00002 0.00068 -0.00057
Br2 -0.00079 0.00047 0.00027
Br3 -0.00741 -0.00606 -0.00344
Br4 0.00095 0.00184 -0.00022
Br5 0.00194 -0.00294 0.00050
Br6 -0.00326 0.00167 0.00141
Br7 0.00097 -0.00009 0.00046
Br8 0.00062 -0.00196 0.00075
Br9 0.00099 0.00171 -0.00033
Br10 -0.00025 -0.00155 0.00055
Br11 0.00131 0.00023 0.00405
Br12 0.00026 0.00293 0.00436
Br13 -0.00439 -0.00497 -0.00098
Br14 0.00036 -0.00259 -0.00077
Br15 0.03559 0.00826 -0.00617
Br16 -0.00063 -0.00024 0.00067
Br17 -0.00067 0.00048 0.00052
Br18 -0.00073 -0.00029 -0.00180
Br19 -0.00031 -0.00023 0.00018
Br20 0.00001 -0.00128 0.00045
Br21 -0.00054 0.00104 0.00033
Br22 0.00107 0.00058 -0.00123
Br23 -0.00122 -0.00006 -0.00065
Br24 -0.00547 0.00256 0.00056
Br25 0.00224 0.00088 -0.00090
Br26 -0.00092 -0.00133 -0.00027
Br27 -0.00196 -0.00043 -0.00180
Br28 -0.00015 -0.00017 0.00046
Br29 0.00160 -0.00062 0.00094
Br30 -0.00042 0.00011 -0.00020

Br15 moved by -0.00520 0.01407 0.00009
Li1 0.00003 -0.00088 -0.00037
Li2 -0.00189 0.00148 -0.00190
Li3 -0.00003 -0.00029 -0.00126
Li4 0.00010 0.00133 0.00010
Li5 0.00107 -0.00014 -0.00079
Li6 0.00099 0.00038 -0.00019
Li7 0.00232 -0.00306 -0.00045
Na1 0.00016 0.00004 -0.00028
Na2 0.00008 -0.00039 -0.00015
Na3 -0.00015 -0.00014 -0.00091
Na4 0.00028 0.00021 -0.00008
Na5 -0.00062 -0.00021 -0.00019
Na6 -0.00018 -0.00040 0.00017
Na7 0.00002 -0.00064 -0.00095
Na8 0.00036 0.00079 0.00023
Cu1 0.00089 0.00032 0.00073
Cu2 0.00023 0.00030 -0.00015
Cu3 0.00043 -0.00145 0.00205
Cu4 0.00039 -0.00044 0.00090
Cu5 0.00093 -0.00310 -0.00167
Cu6 -0.00121 -0.00012 -0.00041
Cu7 -0.00114 0.00024 0.00062
Cu8 -0.00007 0.00072 0.00139
Ga1 -0.00005 -0.00027 -0.00104
Ga2 -0.00035 0.00035 -0.00121
Ga3 -0.00304 0.00086 0.00249
Ga4 -0.00153 0.00454 0.00136
Ga5 -0.00005 0.00044 -0.00021
Ga6 -0.00325 0.00484 0.00254
Ga7 0.00008 -0.00032 0.00146
Br1 0.00009 0.00092 -0.00041
Br2 -0.00193 0.00109 -0.00088
Br3 -0.00057 -0.00150 0.00057
Br4 0.00032 0.00143 -0.00026
Br5 0.00027 0.00029 0.00067
Br6 -0.00213 -0.00138 -0.00056
Br7 0.00113 -0.00017 0.00016
Br8 0.00039 -0.00139 0.00062
Br9 -0.00003 0.00175 0.00102
Br10 -0.00007 -0.00081 0.00091
Br11 0.00244 0.00207 -0.00137
Br12 -0.00085 0.00312 0.00614
Br13 0.00001 0.00091 -0.00057
Br14 0.00126 0.00233 0.00043
Br15 0.00545 -0.01394 -0.00471
Br16 0.00117 -0.00050 -0.00117
Br17 0.00033 0.00097 -0.00022
Br18 0.00070 0.00029 -0.00015
Br19 -0.00043 -0.00020 0.00023
Br20 0.00032 -0.00146 0.00024
Br21 -0.00013 0.00111 0.00067
Br22 0.00085 0.00194 -0.00149
Br23 -0.00078 0.00020 -0.00069
Br24 -0.00258 0.00044 0.00043
Br25 0.00092 -0.00143 -0.00281
Br26 -0.00085 -0.00011 -0.00010
Br27 -0.00006 -0.00025 0.00042
Br28 -0.00036 -0.00027 0.00042
Br29 0.00130 -0.00045 0.00031
Br30 -0.00057 0.00026 0.00033

Br15 moved by 0.00520 -0.01407 -0.00009
Li1 -0.00059 0.00046 -0.00076
Li2 0.00005 -0.00232 0.00330
Li3 0.00043 0.00058 -0.00030
Li4 0.00007 0.00150 -0.00012
Li5 0.00021 -0.00100 0.00002
Li6 0.00148 0.00186 -0.00005
Li7 -0.00224 0.00253 0.00120
Na1 0.00049 0.00040 0.00089
Na2 0.00041 0.00032 0.00059
Na3 -0.00044 0.00052 0.00055
Na4 -0.00055 -0.00065 -0.00032
Na5 -0.00046 0.00059 -0.00048
Na6 0.00053 0.00162 -0.00024
Na7 -0.00024 0.00017 0.00039
Na8 0.00009 -0.00071 0.00029
Cu1 -0.00021 0.00038 0.00059
Cu2 0.00019 -0.00065 -0.00083
Cu3 0.00210 -0.00019 -0.00085
Cu4 0.00010 -0.00016 0.00038
Cu5 -0.00091 0.00325 0.00469
Cu6 -0.00174 0.00069 -0.00085
Cu7 -0.00001 -0.00018 0.00038
Cu8 -0.00110 0.00071 -0.00191
Ga1 -0.00048 -0.00019 -0.00288
Ga2 -0.00005 -0.00134 0.00009
Ga3 -0.00432 0.00514 0.00150
Ga4 0.00324 -0.00493 0.00564
Ga5 -0.00027 0.00122 -0.00146
Ga6 0.00412 -0.00453 -0.00340
Ga7 -0.00004 0.00153 -0.00034
Br1 0.00026 -0.00034 -0.00053
Br2 0.00055 -0.00144 0.00213
Br3 -0.00442 -0.00197 -0.00124
Br4 0.00207 -0.00174 0.00190
Br5 0.00402 -0.00787 0.00076
Br6 0.00330 0.00259 -0.00071
Br7 0.00109 -0.00025 0.00072
Br8 0.00093 -0.00228 0.00018
Br9 0.00323 0.00141 -0.00340
Br10 -0.00026 -0.00128 0.00042
Br11 0.00155 0.00157 0.00110
Br12 0.00235 -0.00194 -0.00504
Br13 -0.00279 -0.00327 -0.00068
Br14 0.00005 -0.00168 -0.00037
Br15 -0.00766 0.01678 0.00258
Br16 -0.00008 -0.00021 0.00044
Br17 -0.00031 0.00032 0.00035
Br18 -0.00465 -0.00177 -0.00568
Br19 -0.00013 -0.00071 -0.00008
Br20 0.00051 -0.00113 0.00032
Br21 0.00018 0.00081 -0.00029
Br22 -0.00008 -0.00234 -0.00022
Br23 -0.00076 -0.00016 -0.00065
Br24 0.00319 0.00005 -0.00009
Br25 -0.00077 0.00087 0.00129
Br26 -0.00111 -0.00128 -0.00010
Br27 0.00028 0.00117 0.00081
Br28 -0.00040 -0.00021 0.00052
Br29 0.00132 -0.00035 0.00031
Br30 -0.00094 0.00023 -0.00049

Br15 moved by -0.00155 -0.00655 0.01341
Li1 -0.00041 0.00020 -0.00005
Li2 -0.00010 -0.00186 0.01167
Li3 0.00007 -0.00035 -0.00074
Li4 0.00038 0.00172 -0.00014
Li5 0.00142 -0.00061 -0.00092
Li6 0.00125 0.00185 0.00019
Li7 0.00037 -0.00173 0.00143
Na1 0.00023 0.00023 -0.00018
Na2 0.00031 -0.00049 0.00078
Na3 -0.00040 0.00018 -0.00099
Na4 -0.00002 -0.00034 -0.00054
Na5 -0.00059 0.00099 -0.00049
Na6 0.00020 0.00103 0.00017
Na7 0.00022 -0.00083 -0.00059
Na8 0.00204 0.00095 0.00080
Cu1 -0.00014 0.00023 0.00081
Cu2 0.00033 -0.00050 0.00042
Cu3 0.00256 0.00035 -0.00169
Cu4 0.00018 -0.00023 0.00015
Cu5 0.00025 -0.00068 0.00089
Cu6 -0.00158 0.00115 -0.00145
Cu7 -0.00041 -0.00006 0.00107
Cu8 -0.00076 0.00051 -0.00129
Ga1 -0.00029 0.00009 -0.00358
Ga2 -0.00051 -0.00104 -0.00148
Ga3 -0.00371 0.00330 0.00232
Ga4 -0.00706 -0.00829 0.01369
Ga5 -0.00047 0.00122 -0.00358
Ga6 -0.00243 0.00228 0.00397
Ga7 -0.00019 0.00218 -0.00167
Br1 0.00005 0.00034 -0.00083
Br2 0.00100 -0.00178 0.00236
Br3 0.00089 0.00108 -0.00043
Br4 0.00223 -0.00118 0.00110
Br5 0.00192 -0.00325 0.00048
Br6 0.00053 0.00108 -0.00083
Br7 0.00102 -0.00030 0.00100
Br8 0.00075 -0.00223 0.00090
Br9 0.00127 0.00173 -0.00048
Br10 -0.00016 -0.00119 0.00065
Br11 0.00052 -0.00035 0.00516
Br12 -0.00084 0.00399 0.00465
Br13 -0.00376 -0.00438 -0.00105
Br14 0.00020 -0.00196 -0.00100
Br15 0.01021 0.00893 -0.04288
Br16 -0.00024 -0.00033 0.00067
Br17 -0.00048 0.00045 0.00067
Br18 -0.00146 -0.00062 -0.00243
Br19 -0.00014 -0.00044 0.00028
Br20 0.00029 -0.00129 0.00048
Br21 -0.00030 0.00136 0.00062
Br22 0.00039 -0.00030 -0.00145
Br23 -0.00093 -0.00018 -0.00087
Br24 -0.00145 0.00132 -0.00044
Br25 -0.00260 -0.00094 0.01054
Br26 -0.00102 -0.00119 -0.00011
Br27 0.00100 0.00135 0.00075
Br28 -0.00064 -0.00043 0.00101
Br29 0.00172 -0.00096 0.00217
Br30 -0.00034 0.00046 0.00026

Br15 moved by 0.00155 0.00655 -0.01341
Li1 -0.00014 -0.00063 -0.00108
Li2 -0.00190 0.00109 -0.01134
Li3 0.00032 0.00065 -0.00082
Li4 -0.00022 0.00111 0.00012
Li5 -0.00015 -0.00052 0.00015
Li6 0.00122 0.00039 -0.00043
Li7 -0.00027 0.00119 -0.00071
Na1 0.00042 0.00022 0.00081
Na2 0.00018 0.00043 -0.00033
Na3 -0.00020 0.00021 0.00064
Na4 -0.00026 -0.00012 0.00014
Na5 -0.00049 -0.00063 -0.00018
Na6 0.00016 0.00019 -0.00025
Na7 -0.00044 0.00035 0.00004
Na8 -0.00159 -0.00087 -0.00031
Cu1 0.00082 0.00048 0.00050
Cu2 0.00010 0.00015 -0.00140
Cu3 -0.00002 -0.00200 0.00285
Cu4 0.00031 -0.00036 0.00114
Cu5 -0.00024 0.00090 0.00221
Cu6 -0.00137 -0.00056 0.00019
Cu7 -0.00074 0.00013 -0.00008
Cu8 -0.00037 0.00090 0.00079
Ga1 -0.00024 -0.00057 -0.00033
Ga2 0.00011 0.00003 0.00036
Ga3 -0.00368 0.00272 0.00169
Ga4 0.00838 0.00766 -0.00663
Ga5 0.00015 0.00045 0.00196
Ga6 0.00348 -0.00212 -0.00509
Ga7 0.00024 -0.00096 0.00280
Br1 0.00028 0.00025 -0.00010
Br2 -0.00238 0.00142 -0.00110
Br3 -0.00588 -0.00458 -0.00021
Br4 0.00015 0.00089 0.00052
Br5 0.00241 -0.00439 0.00094
Br6 0.00069 0.00014 -0.00045
Br7 0.00120 -0.00012 -0.00013
Br8 0.00058 -0.00145 -0.00011
Br9 0.00197 0.00143 -0.00194
Br10 -0.00018 -0.00090 0.00068
Br11 0.00351 0.00405 -0.00556
Br12 0.00234 -0.00284 -0.00350
Br13 0.00096 0.00198 -0.00020
Br14 0.00109 0.00256 0.00107
Br15 -0.01199 -0.00571 0.04157
Br16 0.00132 -0.00039 -0.00139
Br17 0.00049 0.00084 -0.00054
Br18 -0.00254 -0.00087 -0.00345
Br19 -0.00042 -0.00047 -0.00012
Br20 0.00054 -0.00130 0.00008
Br21 0.00035 0.00057 -0.00024
Br22 0.00040 -0.00002 -0.00027
Br23 -0.00061 0.00023 -0.00047
Br24 0.00201 -0.00084 0.00080
Br25 0.00265 0.00033 -0.01158
Br26 -0.00094 -0.00021 -0.00010
Br27 -0.00078 -0.00043 0.00047
Br28 -0.00013 -0.00005 -0.00008
Br29 0.00090 0.00016 -0.00158
Br30 -0.00118 0.00004 -0.00043

Br16 moved by 0.01500 0.00002 0.00002
Li1 -0.00028 -0.00018 -0.00048
Li2 -0.00119 -0.00049 0.00066
Li3 0.00018 0.00035 -0.00054
Li4 0.00033 0.00140 0.00060
Li5 0.00065 -0.00062 -0.00026
Li6 0.00117 0.00143 0.00002
Li7 -0.00004 -0.00012 0.00001
Na1 0.00052 0.00022 0.00072
Na2 0.00041 0.00007 0.00031
Na3 -0.00035 0.00033 -0.00016
Na4 0.00217 -0.00351 -0.00291
Na5 -0.00068 0.00015 -0.00040
Na6 0.00033 0.00050 -0.00023
Na7 -0.00011 -0.00023 -0.00026
Na8 0.00018 -0.00015 -0.00021
Cu1 0.00059 0.00023 0.00075
Cu2 0.02713 -0.00189 0.03227
Cu3 0.01047 -0.00585 -0.00426
Cu4 0.00254 0.00253 -0.00510
Cu5 -0.00023 0.00010 0.00132
Cu6 0.00086 -0.00110 -0.00010
Cu7 -0.00104 0.00191 0.00050
Cu8 0.00157 0.00025 -0.00071
Ga1 0.00019 -0.00044 -0.00059
Ga2 -0.00047 -0.00036 -0.00023
Ga3 -0.00584 0.00216 0.00226
Ga4 0.00236 -0.00221 0.00333
Ga5 -0.00165 -0.00033 -0.00095
Ga6 0.00030 -0.00026 -0.00092
Ga7 0.00313 -0.00142 0.00044
Br1 0.00022 0.00031 -0.00039
Br2 -0.00045 -0.00011 0.00119
Br3 -0.00285 -0.00178 -0.00171
Br4 0.00925 0.00486 0.00200
Br5 0.00267 -0.00441 0.00058
Br6 0.00059 0.00235 -0.00277
Br7 0.00848 0.00134 -0.00362
Br8 0.00082 -0.00203 0.00041
Br9 0.00150 0.00252 -0.00081
Br10 -0.00016 -0.00127 0.00033
Br11 0.00234 0.00207 -0.00011
Br12 0.00088 0.00055 0.00060
Br13 -0.00118 -0.00348 -0.00216
Br14 0.00092 -0.00027 0.00059
Br15 0.00000 0.00262 -0.00116
Br16 -0.07191 0.01400 -0.01304
Br17 -0.00080 0.00436 -0.00081
Br18 -0.00143 -0.00085 -0.00300
Br19 -0.00054 -0.00017 -0.00004
Br20 0.00038 -0.00111 0.00009
Br21 0.00011 0.00075 -0.00007
Br22 0.00100 -0.00073 -0.00110
Br23 -0.00089 -0.00003 -0.00067
Br24 0.00144 -0.00012 -0.00052
Br25 0.00057 -0.00022 -0.00094
Br26 -0.00073 -0.00321 -0.00090
Br27 0.00617 -0.00718 0.00156
Br28 -0.00006 0.00001 0.00022
Br29 0.00152 -0.00101 0.00176
Br30 -0.00069 -0.00001 -0.00039

Br16 moved by -0.01500 -0.00002 -0.00002
Li1 -0.00027 -0.00024 -0.00065
Li2 -0.00067 -0.00032 0.00073
Li3 0.00021 -0.00005 -0.00101
Li4 -0.00017 0.00143 -0.00062
Li5 0.00062 -0.00051 -0.00051
Li6 0.00130 0.00080 -0.00026
Li7 0.00012 -0.00041 0.00074
Na1 0.00014 0.00022 -0.00009
Na2 0.00009 -0.00014 0.00013
Na3 -0.00025 0.00005 -0.00019
Na4 -0.00248 0.00318 0.00261
Na5 -0.00040 0.00022 -0.00026
Na6 0.00003 0.00072 0.00015
Na7 -0.00011 -0.00025 -0.00030
Na8 0.00026 0.00024 0.00072
Cu1 0.00009 0.00047 0.00057
Cu2 -0.02828 0.00180 -0.03539
Cu3 -0.00719 0.00350 0.00493
Cu4 -0.00205 -0.00332 0.00659
Cu5 0.00024 0.00011 0.00176
Cu6 -0.00378 0.00164 -0.00114
Cu7 -0.00009 -0.00186 0.00050
Cu8 -0.00280 0.00118 0.00020
Ga1 -0.00069 0.00001 -0.00336
Ga2 0.00008 -0.00064 -0.00089
Ga3 -0.00153 0.00386 0.00174
Ga4 -0.00059 0.00184 0.00362
Ga5 0.00132 0.00201 -0.00070
Ga6 0.00081 0.00033 -0.00022
Ga7 -0.00304 0.00260 0.00068
Br1 0.00013 0.00028 -0.00055
Br2 -0.00092 -0.00027 0.00006
Br3 -0.00218 -0.00174 0.00101
Br4 -0.00703 -0.00525 -0.00042
Br5 0.00165 -0.00321 0.00083
Br6 0.00059 -0.00113 0.00149
Br7 -0.00637 -0.00177 0.00457
Br8 0.00051 -0.00165 0.00038
Br9 0.00171 0.00064 -0.00159
Br10 -0.00018 -0.00081 0.00100
Br11 0.00165 0.00158 -0.00017
Br12 0.00062 0.00065 0.00060
Br13 -0.00163 0.00110 0.00091
Br14 0.00037 0.00086 -0.00054
Br15 -0.00235 0.00041 -0.00077
Br16 0.07409 -0.01419 0.01476
Br17 0.00082 -0.00303 0.00092
Br18 -0.00256 -0.00063 -0.00286
Br19 -0.00002 -0.00075 0.00020
Br20 0.00046 -0.00148 0.00047
Br21 -0.00007 0.00118 0.00045
Br22 -0.00020 0.00040 -0.00063
Br23 -0.00064 0.00008 -0.00067
Br24 -0.00084 0.00061 0.00088
Br25 -0.00039 -0.00033 -0.00056
Br26 -0.00124 0.00178 0.00068
Br27 -0.00604 0.00828 -0.00037
Br28 -0.00071 -0.00051 0.00072
Br29 0.00109 0.00020 -0.00112
Br30 -0.00083 0.00050 0.00023

Br16 moved by -0.00520 0.01407 0.00009
Li1 -0.00031 -0.00032 -0.00073
Li2 -0.00073 -0.00044 0.00099
Li3 0.00022 0.00012 -0.00109
Li4 0.00007 0.00144 -0.00027
Li5 0.00064 -0.00067 -0.00035
Li6 0.00158 0.00037 -0.00041
Li7 0.00020 -0.00012 0.00036
Na1 0.00021 -0.00015 0.00058
Na2 0.00002 0.00020 -0.00012
Na3 -0.00002 -0.00031 -0.00020
Na4 -0.00460 0.00567 0.00511
Na5 -0.00053 0.00019 -0.00035
Na6 -0.00013 0.00038 -0.00012
Na7 -0.00017 -0.00022 -0.00062
Na8 0.00032 0.00001 0.00093
Cu1 0.00046 0.00006 0.00107
Cu2 -0.01078 0.00038 -0.01436
Cu3 -0.00965 0.00597 0.00659
Cu4 0.00361 0.00391 -0.00793
Cu5 -0.00030 -0.00027 0.00216
Cu6 -0.00331 0.00180 -0.00101
Cu7 -0.00006 -0.00216 0.00046
Cu8 -0.00161 0.00163 -0.00003
Ga1 -0.00013 0.00051 -0.00397
Ga2 -0.00001 -0.00056 -0.00082
Ga3 -0.00281 0.00302 0.00174
Ga4 0.00015 0.00198 0.00301
Ga5 0.00086 0.00133 -0.00063
Ga6 0.00019 0.00000 -0.00048
Ga7 -0.00231 0.00397 0.00020
Br1 0.00018 0.00030 -0.00040
Br2 -0.00087 -0.00007 -0.00031
Br3 -0.00237 -0.00186 0.00010
Br4 0.00032 -0.00117 0.00055
Br5 0.00162 -0.00286 0.00079
Br6 0.00292 0.00268 -0.00420
Br7 -0.00154 -0.00120 0.00132
Br8 0.00047 -0.00138 0.00030
Br9 0.00324 0.00477 -0.00037
Br10 -0.00022 -0.00084 0.00115
Br11 0.00181 0.00175 -0.00045
Br12 0.00058 0.00071 0.00061
Br13 -0.00254 0.00478 0.00437
Br14 0.00043 0.00116 -0.00054
Br15 -0.00172 0.00092 -0.00096
Br16 0.03873 -0.05482 0.01382
Br17 -0.00017 0.00981 -0.00204
Br18 -0.00218 0.00013 -0.00267
Br19 -0.00015 -0.00078 0.00036
Br20 0.00062 -0.00116 0.00014
Br21 0.00005 0.00114 0.00037
Br22 0.00008 0.00016 -0.00039
Br23 -0.00076 0.00020 -0.00067
Br24 -0.00039 -0.00050 0.00045
Br25 -0.00011 -0.00046 -0.00067
Br26 -0.00124 0.00190 0.00065
Br27 -0.00714 0.00869 -0.00033
Br28 -0.00029 -0.00028 0.00071
Br29 0.00095 0.00023 -0.00162
Br30 -0.00095 0.00059 0.00024

Br16 moved by 0.00520 -0.01407 -0.00009
Li1 -0.00025 -0.00011 -0.00040
Li2 -0.00113 -0.00036 0.00039
Li3 0.00017 0.00018 -0.00047
Li4 0.00010 0.00139 0.00025
Li5 0.00064 -0.00047 -0.00042
Li6 0.00088 0.00187 0.00017
Li7 -0.00011 -0.00041 0.00038
Na1 0.00043 0.00060 0.00004
Na2 0.00048 -0.00027 0.00056
Na3 -0.00058 0.00069 -0.00015
Na4 0.00407 -0.00581 -0.00515
Na5 -0.00055 0.00018 -0.00031
Na6 0.00049 0.00084 0.00004
Na7 -0.00005 -0.00026 0.00006
Na8 0.00013 0.00007 -0.00041
Cu1 0.00022 0.00064 0.00025
Cu2 0.01105 -0.00091 0.01318
Cu3 0.01331 -0.00828 -0.00601
Cu4 -0.00327 -0.00455 0.00949
Cu5 0.00031 0.00047 0.00094
Cu6 0.00038 -0.00124 -0.00023
Cu7 -0.00107 0.00220 0.00054
Cu8 0.00045 -0.00019 -0.00049
Ga1 -0.00038 -0.00095 0.00007
Ga2 -0.00039 -0.00043 -0.00030
Ga3 -0.00456 0.00298 0.00226
Ga4 0.00157 -0.00230 0.00395
Ga5 -0.00119 0.00033 -0.00101
Ga6 0.00091 0.00008 -0.00065
Ga7 0.00246 -0.00289 0.00097
Br1 0.00016 0.00029 -0.00054
Br2 -0.00048 -0.00031 0.00159
Br3 -0.00264 -0.00166 -0.00075
Br4 0.00208 0.00092 0.00107
Br5 0.00270 -0.00475 0.00063
Br6 -0.00169 -0.00146 0.00288
Br7 0.00382 0.00078 -0.00047
Br8 0.00085 -0.00229 0.00050
Br9 0.00003 -0.00154 -0.00201
Br10 -0.00011 -0.00125 0.00018
Br11 0.00218 0.00190 0.00016
Br12 0.00090 0.00049 0.00058
Br13 -0.00025 -0.00731 -0.00577
Br14 0.00085 -0.00058 0.00058
Br15 -0.00067 0.00207 -0.00096
Br16 -0.03831 0.05503 -0.01430
Br17 0.00016 -0.00874 0.00223
Br18 -0.00181 -0.00162 -0.00320
Br19 -0.00041 -0.00014 -0.00020
Br20 0.00022 -0.00142 0.00042
Br21 0.00000 0.00078 0.00001
Br22 0.00071 -0.00048 -0.00132
Br23 -0.00077 -0.00015 -0.00067
Br24 0.00097 0.00096 -0.00012
Br25 0.00026 -0.00010 -0.00083
Br26 -0.00072 -0.00332 -0.00087
Br27 0.00719 -0.00760 0.00152
Br28 -0.00047 -0.00021 0.00022
Br29 0.00167 -0.00103 0.00227
Br30 -0.00057 -0.00009 -0.00040

Br16 moved by -0.00155 -0.00655 0.01341
Li1 -0.00004 -0.00067 -0.00101
Li2 -0.00102 0.00009 0.00018
Li3 0.00044 -0.00030 -0.00110
Li4 0.00024 0.00130 -0.00068
Li5 0.00082 -0.00023 -0.00091
Li6 0.00154 0.00070 -0.00038
Li7 -0.00010 -0.00061 0.00030
Na1 0.00029 0.00072 -0.00024
Na2 0.00020 -0.00031 -0.00024
Na3 -0.00038 0.00038 -0.00016
Na4 -0.00189 0.00239 0.00217
Na5 -0.00089 -0.00009 -0.00061
Na6 0.00004 0.00047 0.00036
Na7 -0.00017 -0.00058 -0.00037
Na8 0.00026 0.00044 -0.00007
Cu1 0.00028 0.00117 -0.00061
Cu2 0.02054 -0.00075 0.02512
Cu3 0.00120 -0.00069 0.00088
Cu4 -0.00560 -0.00860 0.01920
Cu5 -0.00002 0.00020 0.00176
Cu6 -0.00117 -0.00004 -0.00023
Cu7 -0.00090 0.00095 0.00063
Cu8 -0.00027 0.00037 0.00015
Ga1 -0.00181 -0.00424 0.00216
Ga2 -0.00027 -0.00091 -0.00046
Ga3 -0.00378 0.00258 0.00253
Ga4 -0.00012 0.00020 0.00363
Ga5 0.00074 0.00189 -0.00052
Ga6 0.00133 0.00079 0.00012
Ga7 -0.00005 -0.00215 0.00222
Br1 0.00027 0.00063 -0.00023
Br2 0.00089 -0.00094 0.00589
Br3 -0.00227 -0.00172 0.00136
Br4 0.00289 0.00019 0.00094
Br5 0.00217 -0.00381 0.00069
Br6 -0.00385 -0.00543 0.00663
Br7 -0.00527 -0.00173 0.00412
Br8 0.00069 -0.00202 0.00039
Br9 0.00168 0.00153 -0.00178
Br10 -0.00026 -0.00080 0.00108
Br11 0.00184 0.00153 0.00015
Br12 0.00098 0.00067 0.00105
Br13 -0.00212 0.00165 0.00073
Br14 0.00086 0.00023 0.00034
Br15 -0.00216 0.00037 -0.00053
Br16 -0.00931 0.03152 -0.07633
Br17 0.00054 -0.00959 0.00182
Br18 -0.00204 -0.00149 -0.00349
Br19 -0.00066 0.00060 0.00017
Br20 -0.00058 -0.00247 0.00107
Br21 -0.00001 0.00104 0.00037
Br22 0.00003 0.00045 -0.00082
Br23 -0.00091 -0.00002 -0.00037
Br24 0.00305 -0.00009 0.00388
Br25 0.00010 -0.00022 -0.00095
Br26 -0.00081 -0.00116 -0.00053
Br27 0.00377 -0.00317 0.00011
Br28 0.00042 0.00064 -0.00009
Br29 0.00180 -0.00104 0.00047
Br30 -0.00074 0.00042 -0.00003

Br16 moved by 0.00155 0.00655 -0.01341
Li1 -0.00051 0.00024 -0.00013
Li2 -0.00084 -0.00089 0.00122
Li3 -0.00005 0.00060 -0.00046
Li4 -0.00007 0.00153 0.00066
Li5 0.00046 -0.00090 0.00016
Li6 0.00093 0.00154 0.00014
Li7 0.00020 0.00010 0.00043
Na1 0.00036 -0.00027 0.00086
Na2 0.00030 0.00025 0.00068
Na3 -0.00022 0.00000 -0.00020
Na4 0.00161 -0.00282 -0.00261
Na5 -0.00020 0.00046 -0.00006
Na6 0.00033 0.00075 -0.00044
Na7 -0.00005 0.00010 -0.00019
Na8 0.00019 -0.00036 0.00057
Cu1 0.00042 -0.00048 0.00193
Cu2 -0.02158 0.00033 -0.02707
Cu3 0.00131 -0.00098 0.00033
Cu4 0.00524 0.00675 -0.01599
Cu5 0.00003 0.00000 0.00132
Cu6 -0.00179 0.00062 -0.00103
Cu7 -0.00025 -0.00089 0.00037
Cu8 -0.00089 0.00105 -0.00067
Ga1 0.00134 0.00373 -0.00588
Ga2 -0.00013 -0.00008 -0.00065
Ga3 -0.00361 0.00342 0.00148
Ga4 0.00186 -0.00054 0.00333
Ga5 -0.00106 -0.00022 -0.00112
Ga6 -0.00024 -0.00072 -0.00128
Ga7 0.00012 0.00336 -0.00113
Br1 0.00007 -0.00004 -0.00071
Br2 -0.00221 0.00055 -0.00452
Br3 -0.00275 -0.00180 -0.00205
Br4 -0.00049 -0.00042 0.00068
Br5 0.00215 -0.00379 0.00073
Br6 0.00519 0.00687 -0.00819
Br7 0.00735 0.00129 -0.00319
Br8 0.00064 -0.00166 0.00040
Br9 0.00154 0.00162 -0.00063
Br10 -0.00007 -0.00129 0.00025
Br11 0.00214 0.00212 -0.00045
Br12 0.00050 0.00052 0.00014
Br13 -0.00068 -0.00404 -0.00197
Br14 0.00043 0.00035 -0.00028
Br15 -0.00019 0.00264 -0.00140
Br16 0.01267 -0.03080 0.07482
Br17 -0.00055 0.01061 -0.00169
Br18 -0.00194 0.00000 -0.00238
Br19 0.00010 -0.00152 -0.00002
Br20 0.00140 -0.00013 -0.00051
Br21 0.00006 0.00088 0.00000
Br22 0.00077 -0.00077 -0.00089
Br23 -0.00064 0.00007 -0.00096
Br24 -0.00252 0.00058 -0.00368
Br25 0.00005 -0.00034 -0.00054
Br26 -0.00115 -0.00022 0.00032
Br27 -0.00356 0.00408 0.00113
Br28 -0.00119 -0.00112 0.00101
Br29 0.00082 0.00025 0.00011
Br30 -0.00077 0.00007 -0.00014

Br17 moved by 0.01500 0.00002 0.00002
Li1 -0.00033 -0.00012 -0.00031
Li2 -0.00110 -0.00027 -0.00002
Li3 0.00028 0.00037 -0.00041
Li4 0.00001 0.00156 0.00057
Li5 0.00016 -0.00071 -0.00012
Li6 0.00148 0.00111 0.00011
Li7 -0.00020 -0.00029 0.00019
Na1 0.00163 -0.00234 0.00380
Na2 0.00039 0.00008 0.00034
Na3 -0.00070 0.00046 -0.00034
Na4 -0.00006 0.00018 -0.00030
Na5 -0.00059 0.00007 -0.00037
Na6 -0.00004 0.00011 -0.00095
Na7 -0.00021 -0.00025 -0.00025
Na8 0.00005 -0.00002 0.00024
Cu1 0.00077 0.00064 0.00109
Cu2 -0.00017 -0.00007 -0.00063
Cu3 0.00624 0.00095 0.00020
Cu4 -0.00149 0.00336 0.00147
Cu5 -0.00074 -0.00003 0.00099
Cu6 -0.00655 -0.00274 -0.00016
Cu7 0.00016 0.00029 0.00040
Cu8 -0.00082 0.00109 -0.00028
Ga1 0.00186 0.00060 0.00077
Ga2 -0.00018 -0.00076 -0.00006
Ga3 -0.00468 0.00265 0.00356
Ga4 0.00067 -0.00102 0.00418
Ga5 -0.00236 0.00179 -0.00177
Ga6 0.00029 -0.00048 -0.00094
Ga7 0.04802 0.01205 -0.00607
Br1 0.00033 0.00031 -0.00046
Br2 -0.00083 -0.00014 0.00065
Br3 -0.00285 -0.00170 -0.00170
Br4 0.00508 -0.00007 0.00132
Br5 0.00412 -0.00562 0.00017
Br6 0.00018 0.00172 -0.00065
Br7 0.00648 -0.00314 -0.00131
Br8 0.00552 -0.00271 -0.00040
Br9 0.00171 0.00148 -0.00105
Br10 -0.00024 -0.00114 0.00032
Br11 0.00269 0.00198 0.00065
Br12 0.00105 0.00041 0.00051
Br13 -0.00171 -0.00112 -0.00126
Br14 0.00049 0.00045 0.00020
Br15 -0.00051 0.00210 -0.00113
Br16 -0.00027 -0.00085 -0.00007
Br17 -0.07271 -0.00956 0.00255
Br18 -0.00242 0.00386 -0.00240
Br19 -0.00026 -0.00075 -0.00032
Br20 0.00063 -0.00167 -0.00195
Br21 0.00022 0.00100 -0.00002
Br22 0.00028 -0.00021 -0.00227
Br23 -0.00080 -0.00018 -0.00101
Br24 0.00039 0.00035 -0.00014
Br25 0.00076 -0.00072 -0.00076
Br26 0.00389 -0.00231 -0.00220
Br27 0.00013 0.00058 0.00071
Br28 -0.00054 -0.00006 0.00059
Br29 0.00875 -0.00037 0.00675
Br30 -0.00098 0.00008 -0.00022

Br17 moved by -0.01500 -0.00002 -0.00002
Li1 -0.00022 -0.00030 -0.00081
Li2 -0.00075 -0.00054 0.00139
Li3 0.00011 -0.00007 -0.00114
Li4 0.00014 0.00127 -0.00059
Li5 0.00111 -0.00042 -0.00065
Li6 0.00099 0.00113 -0.00035
Li7 0.00029 -0.00023 0.00056
Na1 -0.00101 0.00279 -0.00318
Na2 0.00011 -0.00014 0.00010
Na3 0.00011 -0.00006 -0.00001
Na4 -0.00022 -0.00062 -0.00011
Na5 -0.00049 0.00030 -0.00029
Na6 0.00038 0.00110 0.00084
Na7 -0.00001 -0.00023 -0.00030
Na8 0.00039 0.00010 0.00027
Cu1 -0.00010 0.00006 0.00022
Cu2 0.00057 -0.00028 -0.00035
Cu3 -0.00364 -0.00257 0.00095
Cu4 0.00207 -0.00410 -0.00030
Cu5 0.00074 0.00023 0.00209
Cu6 0.00355 0.00326 -0.00110
Cu7 -0.00130 -0.00022 0.00060
Cu8 -0.00035 0.00033 -0.00025
Ga1 -0.00237 -0.00107 -0.00468
Ga2 -0.00021 -0.00024 -0.00105
Ga3 -0.00268 0.00337 0.00046
Ga4 0.00106 0.00067 0.00280
Ga5 0.00204 -0.00014 0.00011
Ga6 0.00081 0.00055 -0.00019
Ga7 -0.04425 -0.00993 0.00669
Br1 0.00001 0.00027 -0.00049
Br2 -0.00053 -0.00024 0.00061
Br3 -0.00217 -0.00181 0.00102
Br4 -0.00274 -0.00014 0.00026
Br5 0.00020 -0.00201 0.00124
Br6 0.00102 -0.00050 -0.00061
Br7 -0.00429 0.00275 0.00221
Br8 -0.00438 -0.00100 0.00126
Br9 0.00152 0.00168 -0.00136
Br10 -0.00010 -0.00095 0.00100
Br11 0.00130 0.00168 -0.00093
Br12 0.00043 0.00077 0.00069
Br13 -0.00110 -0.00126 0.00001
Br14 0.00080 0.00014 -0.00014
Br15 -0.00186 0.00091 -0.00079
Br16 0.00134 0.00007 -0.00062
Br17 0.06878 0.01028 -0.00192
Br18 -0.00153 -0.00529 -0.00345
Br19 -0.00029 -0.00019 0.00047
Br20 0.00022 -0.00093 0.00250
Br21 -0.00017 0.00092 0.00040
Br22 0.00051 -0.00011 0.00054
Br23 -0.00073 0.00023 -0.00033
Br24 0.00019 0.00014 0.00048
Br25 -0.00061 0.00017 -0.00073
Br26 -0.00570 0.00082 0.00192
Br27 0.00009 0.00034 0.00052
Br28 -0.00025 -0.00044 0.00034
Br29 -0.00590 -0.00047 -0.00589
Br30 -0.00053 0.00042 0.00005

Br17 moved by -0.00520 0.01407 0.00009
Li1 -0.00030 -0.00019 -0.00095
Li2 -0.00081 -0.00043 0.00142
Li3 0.00045 -0.00024 -0.00076
Li4 0.00025 0.00162 -0.00048
Li5 0.00073 -0.00049 -0.00030
Li6 0.00118 0.00127 -0.00056
Li7 0.00011 -0.00029 0.00055
Na1 -0.00125 0.00374 -0.00468
Na2 0.00020 -0.00007 0.00023
Na3 0.00015 -0.00015 0.00016
Na4 0.00011 -0.00077 -0.00025
Na5 -0.00069 0.00025 -0.00056
Na6 0.00009 0.00094 0.00044
Na7 -0.00024 -0.00058 -0.00028
Na8 0.00031 -0.00008 0.00025
Cu1 0.00046 0.00024 0.00064
Cu2 0.00082 -0.00047 0.00006
Cu3 0.00087 0.00018 0.00023
Cu4 -0.00408 0.03620 0.01942
Cu5 -0.00064 0.00009 0.00150
Cu6 -0.00094 0.00057 -0.00053
Cu7 -0.00095 -0.00034 0.00000
Cu8 -0.00051 0.00050 -0.00021
Ga1 -0.00104 0.00255 -0.00075
Ga2 -0.00007 -0.00154 0.00023
Ga3 -0.00307 0.00381 0.00165
Ga4 0.00082 -0.00003 0.00368
Ga5 0.00079 0.00149 -0.00091
Ga6 0.00004 -0.00043 -0.00094
Ga7 -0.00278 0.00391 0.00042
Br1 0.00023 0.00033 -0.00036
Br2 -0.00019 -0.00053 0.00166
Br3 -0.00250 -0.00175 -0.00050
Br4 -0.00015 0.00024 0.00014
Br5 0.00188 -0.00377 0.00082
Br6 0.00112 0.00085 -0.00073
Br7 -0.00240 0.00395 0.00262
Br8 0.00000 -0.00204 0.00054
Br9 0.00183 0.00200 -0.00136
Br10 -0.00031 -0.00093 0.00062
Br11 0.00168 0.00155 -0.00027
Br12 0.00060 0.00086 0.00046
Br13 -0.00103 -0.00213 -0.00106
Br14 0.00072 0.00032 0.00023
Br15 -0.00127 0.00168 -0.00090
Br16 0.00432 0.01053 -0.00556
Br17 0.01554 -0.07841 -0.01443
Br18 0.00181 0.01236 -0.00176
Br19 -0.00114 0.00144 0.00139
Br20 0.00045 -0.00154 0.00095
Br21 0.00007 0.00108 0.00021
Br22 0.00037 -0.00020 -0.00057
Br23 -0.00094 0.00009 -0.00040
Br24 0.00021 0.00022 0.00014
Br25 -0.00006 -0.00019 -0.00081
Br26 -0.00763 0.00186 0.00273
Br27 0.00001 0.00076 0.00060
Br28 0.00150 0.00063 0.00049
Br29 -0.00365 -0.00095 -0.00345
Br30 -0.00072 0.00067 -0.00016

Br17 moved by 0.00520 -0.01407 -0.00009
Li1 -0.00026 -0.00024 -0.00017
Li2 -0.00104 -0.00037 -0.00003
Li3 -0.00006 0.00054 -0.00079
Li4 -0.00009 0.00121 0.00047
Li5 0.00055 -0.00064 -0.00047
Li6 0.00128 0.00097 0.00033
Li7 -0.00002 -0.00023 0.00020
Na1 0.00192 -0.00339 0.00553
Na2 0.00030 0.00001 0.00021
Na3 -0.00075 0.00053 -0.00052
Na4 -0.00039 0.00034 -0.00016
Na5 -0.00038 0.00012 -0.00010
Na6 0.00027 0.00030 -0.00047
Na7 0.00002 0.00010 -0.00028
Na8 0.00014 0.00016 0.00026
Cu1 0.00021 0.00046 0.00068
Cu2 -0.00040 0.00013 -0.00103
Cu3 0.00166 -0.00183 0.00095
Cu4 0.00442 -0.03386 -0.01662
Cu5 0.00066 0.00010 0.00159
Cu6 -0.00199 0.00002 -0.00074
Cu7 -0.00018 0.00039 0.00099
Cu8 -0.00065 0.00092 -0.00032
Ga1 0.00059 -0.00299 -0.00306
Ga2 -0.00033 0.00056 -0.00136
Ga3 -0.00431 0.00219 0.00236
Ga4 0.00090 -0.00032 0.00330
Ga5 -0.00112 0.00015 -0.00073
Ga6 0.00106 0.00051 -0.00019
Ga7 0.00262 -0.00266 0.00073
Br1 0.00011 0.00026 -0.00059
Br2 -0.00116 0.00014 -0.00040
Br3 -0.00252 -0.00177 -0.00016
Br4 0.00247 -0.00049 0.00145
Br5 0.00243 -0.00384 0.00059
Br6 0.00008 0.00036 -0.00054
Br7 0.00450 -0.00425 -0.00168
Br8 0.00130 -0.00163 0.00027
Br9 0.00139 0.00116 -0.00104
Br10 -0.00002 -0.00116 0.00071
Br11 0.00231 0.00210 -0.00002
Br12 0.00089 0.00034 0.00073
Br13 -0.00178 -0.00027 -0.00017
Br14 0.00057 0.00026 -0.00018
Br15 -0.00111 0.00132 -0.00102
Br16 -0.00314 -0.01094 0.00469
Br17 -0.01521 0.07684 0.01284
Br18 -0.00596 -0.01424 -0.00415
Br19 0.00058 -0.00235 -0.00123
Br20 0.00039 -0.00105 -0.00040
Br21 -0.00003 0.00084 0.00017
Br22 0.00043 -0.00012 -0.00114
Br23 -0.00060 -0.00003 -0.00094
Br24 0.00036 0.00026 0.00021
Br25 0.00020 -0.00036 -0.00069
Br26 0.00586 -0.00336 -0.00304
Br27 0.00021 0.00016 0.00064
Br28 -0.00227 -0.00113 0.00043
Br29 0.00628 0.00019 0.00409
Br30 -0.00080 -0.00018 0.00000

Br17 moved by -0.00155 -0.00655 0.01341
Li1 -0.00025 -0.00051 -0.00092
Li2 -0.00106 -0.00010 -0.00040
Li3 0.00036 0.00001 -0.00118
Li4 0.00030 0.00106 -0.00009
Li5 0.00092 -0.00034 -0.00045
Li6 0.00150 0.00046 -0.00034
Li7 0.00011 -0.00021 0.00002
Na1 0.00234 -0.00520 0.00830
Na2 -0.00004 0.00011 -0.00036
Na3 -0.00058 0.00055 0.00022
Na4 -0.00030 -0.00018 0.00030
Na5 -0.00069 0.00002 -0.00058
Na6 0.00164 0.00149 0.00487
Na7 -0.00009 -0.00032 -0.00031
Na8 0.00042 0.00014 -0.00001
Cu1 0.00008 0.00027 0.00009
Cu2 -0.00002 0.00024 -0.00099
Cu3 -0.00082 -0.00318 0.00209
Cu4 0.00134 -0.00492 -0.00196
Cu5 0.00037 -0.00003 0.00181
Cu6 0.00055 0.00156 -0.00091
Cu7 -0.00078 0.00003 0.00073
Cu8 -0.00061 0.00088 -0.00007
Ga1 -0.00043 -0.00026 -0.00177
Ga2 -0.00026 -0.00037 -0.00057
Ga3 -0.00378 0.00267 0.00161
Ga4 0.00105 0.00071 0.00273
Ga5 -0.00013 0.00011 0.00016
Ga6 0.00073 0.00039 -0.00045
Ga7 -0.01488 -0.00541 0.00784
Br1 0.00024 0.00039 -0.00016
Br2 -0.00041 -0.00031 0.00197
Br3 -0.00241 -0.00200 0.00110
Br4 0.00129 -0.00118 0.00152
Br5 0.00167 -0.00306 0.00092
Br6 0.00080 -0.00023 -0.00039
Br7 0.00001 0.00022 0.00016
Br8 -0.00101 -0.00147 0.00047
Br9 0.00154 0.00151 -0.00144
Br10 -0.00023 -0.00080 0.00116
Br11 0.00219 0.00216 -0.00051
Br12 0.00088 0.00037 0.00091
Br13 -0.00474 -0.00243 0.00541
Br14 0.00067 0.00040 0.00007
Br15 -0.00173 0.00084 -0.00059
Br16 -0.00174 -0.00750 0.00248
Br17 0.01344 0.02773 -0.03640
Br18 -0.00330 -0.00571 -0.00500
Br19 -0.00074 0.00039 0.00065
Br20 -0.00046 -0.00059 0.00392
Br21 -0.00010 0.00080 0.00023
Br22 0.00037 -0.00001 -0.00021
Br23 -0.00089 0.00035 -0.00030
Br24 0.00030 0.00005 0.00061
Br25 -0.00004 -0.00007 -0.00089
Br26 -0.00185 -0.00028 -0.00058
Br27 0.00021 0.00020 0.00054
Br28 0.00118 0.00066 0.00037
Br29 0.00895 0.00001 0.00462
Br30 -0.00068 0.00011 -0.00010

Br17 moved by 0.00155 0.00655 -0.01341
Li1 -0.00031 0.00008 -0.00021
Li2 -0.00079 -0.00070 0.00179
Li3 0.00003 0.00030 -0.00038
Li4 -0.00014 0.00176 0.00007
Li5 0.00036 -0.00079 -0.00032
Li6 0.00097 0.00179 0.00009
Li7 -0.00002 -0.00031 0.00072
Na1 -0.00156 0.00521 -0.00713
Na2 0.00054 -0.00017 0.00080
Na3 -0.00001 -0.00016 -0.00057
Na4 0.00003 -0.00026 -0.00070
Na5 -0.00038 0.00035 -0.00008
Na6 -0.00138 -0.00037 -0.00510
Na7 -0.00013 -0.00015 -0.00025
Na8 0.00003 -0.00006 0.00051
Cu1 0.00058 0.00043 0.00122
Cu2 0.00045 -0.00058 0.00002
Cu3 0.00338 0.00158 -0.00094
Cu4 -0.00083 0.00405 0.00321
Cu5 -0.00035 0.00023 0.00129
Cu6 -0.00348 -0.00097 -0.00035
Cu7 -0.00037 0.00003 0.00027
Cu8 -0.00055 0.00054 -0.00046
Ga1 -0.00009 -0.00023 -0.00215
Ga2 -0.00014 -0.00061 -0.00055
Ga3 -0.00360 0.00333 0.00239
Ga4 0.00067 -0.00106 0.00424
Ga5 -0.00019 0.00153 -0.00180
Ga6 0.00037 -0.00031 -0.00068
Ga7 0.01510 0.00655 -0.00656
Br1 0.00010 0.00019 -0.00077
Br2 -0.00094 -0.00008 -0.00069
Br3 -0.00260 -0.00151 -0.00177
Br4 0.00104 0.00091 0.00009
Br5 0.00263 -0.00454 0.00050
Br6 0.00040 0.00144 -0.00088
Br7 0.00222 -0.00066 0.00070
Br8 0.00229 -0.00219 0.00032
Br9 0.00168 0.00166 -0.00097
Br10 -0.00010 -0.00129 0.00016
Br11 0.00179 0.00149 0.00022
Br12 0.00061 0.00082 0.00028
Br13 0.00205 0.00007 -0.00693
Br14 0.00062 0.00019 -0.00001
Br15 -0.00064 0.00216 -0.00134
Br16 0.00284 0.00691 -0.00320
Br17 -0.01378 -0.02570 0.03621
Br18 -0.00069 0.00419 -0.00089
Br19 0.00019 -0.00132 -0.00050
Br20 0.00126 -0.00198 -0.00325
Br21 0.00014 0.00112 0.00014
Br22 0.00043 -0.00032 -0.00150
Br23 -0.00065 -0.00029 -0.00104
Br24 0.00027 0.00043 -0.00026
Br25 0.00018 -0.00048 -0.00060
Br26 -0.00013 -0.00111 0.00038
Br27 0.00002 0.00071 0.00069
Br28 -0.00194 -0.00115 0.00056
Br29 -0.00623 -0.00081 -0.00399
Br30 -0.00083 0.00038 -0.00007

Br18 moved by 0.01500 0.00002 0.00002
Li1 -0.00030 -0.00011 -0.00128
Li2 -0.00102 -0.00031 0.00020
Li3 0.00006 0.00009 -0.00165
Li4 -0.00002 0.00162 -0.00012
Li5 0.00069 -0.00056 -0.00020
Li6 0.00094 0.00106 -0.00015
Li7 0.00027 -0.00052 0.00040
Na1 0.00093 -0.00012 -0.00022
Na2 0.00038 -0.00023 0.00028
Na3 -0.00121 0.00048 -0.00022
Na4 -0.00114 -0.00037 -0.00014
Na5 -0.00018 0.00026 -0.00019
Na6 0.00108 0.00090 -0.00025
Na7 -0.00003 -0.00048 0.00011
Na8 0.00023 0.00021 0.00058
Cu1 0.00021 0.00061 0.00030
Cu2 -0.00033 0.00083 -0.00006
Cu3 0.00111 -0.00080 0.00070
Cu4 0.00025 -0.00077 0.00048
Cu5 0.03793 0.00020 0.01204
Cu6 -0.00161 0.00035 -0.00068
Cu7 0.02770 0.00079 -0.02289
Cu8 -0.00039 0.00115 -0.00008
Ga1 -0.00028 0.00000 -0.00250
Ga2 0.00196 -0.00031 -0.00085
Ga3 -0.00464 0.00368 0.00263
Ga4 0.00066 -0.00153 0.00337
Ga5 -0.00039 0.00193 -0.00072
Ga6 0.00045 0.00139 0.00480
Ga7 -0.00028 -0.00104 0.00015
Br1 0.00005 0.00033 -0.00043
Br2 -0.00062 -0.00039 0.00127
Br3 -0.00247 -0.00155 -0.00002
Br4 0.00143 -0.00015 0.00063
Br5 0.00725 -0.00626 0.00469
Br6 0.00407 0.00278 0.00084
Br7 0.00102 -0.00037 0.00046
Br8 0.00195 -0.00375 -0.00031
Br9 0.01065 0.00473 -0.00288
Br10 0.00009 -0.00109 0.00133
Br11 0.00202 0.00158 -0.00037
Br12 0.00086 0.00081 0.00087
Br13 -0.00127 -0.00088 -0.00060
Br14 0.00169 0.00062 -0.00503
Br15 -0.00245 0.00387 0.00065
Br16 0.00111 -0.00034 -0.00035
Br17 -0.00046 0.00462 0.00049
Br18 -0.10484 -0.00728 0.00897
Br19 -0.00002 -0.00062 0.00022
Br20 0.00041 -0.00131 0.00048
Br21 -0.00006 0.00181 -0.00418
Br22 0.00058 -0.00035 -0.00067
Br23 -0.00033 -0.00009 -0.00055
Br24 0.00043 0.00014 -0.00023
Br25 -0.00028 -0.00003 -0.00113
Br26 0.00637 0.00370 -0.00138
Br27 0.00530 -0.00543 -0.00243
Br28 -0.00103 -0.00070 0.00058
Br29 0.00145 -0.00024 0.00039
Br30 0.00446 -0.00232 0.00482

Br18 moved by -0.01500 -0.00002 -0.00002
Li1 -0.00026 -0.00032 0.00015
Li2 -0.00083 -0.00049 0.00120
Li3 0.00033 0.00021 0.00008
Li4 0.00019 0.00121 0.00010
Li5 0.00059 -0.00057 -0.00057
Li6 0.00154 0.00120 -0.00009
Li7 -0.00019 0.00000 0.00034
Na1 -0.00027 0.00057 0.00086
Na2 0.00012 0.00017 0.00016
Na3 0.00061 -0.00011 -0.00013
Na4 0.00087 -0.00007 -0.00027
Na5 -0.00090 0.00012 -0.00048
Na6 -0.00073 0.00032 0.00019
Na7 -0.00020 0.00000 -0.00067
Na8 0.00023 -0.00015 -0.00008
Cu1 0.00046 0.00009 0.00101
Cu2 0.00074 -0.00116 -0.00090
Cu3 0.00144 -0.00085 0.00047
Cu4 0.00025 0.00018 0.00081
Cu5 -0.04159 -0.00022 -0.01034
Cu6 -0.00134 0.00022 -0.00058
Cu7 -0.02688 -0.00073 0.02185
Cu8 -0.00078 0.00027 -0.00045
Ga1 -0.00026 -0.00047 -0.00142
Ga2 -0.00237 -0.00063 -0.00034
Ga3 -0.00274 0.00232 0.00138
Ga4 0.00107 0.00117 0.00360
Ga5 0.00007 -0.00028 -0.00094
Ga6 0.00072 -0.00138 -0.00602
Ga7 0.00032 0.00226 0.00097
Br1 0.00029 0.00025 -0.00051
Br2 -0.00073 0.00001 0.00001
Br3 -0.00255 -0.00197 -0.00064
Br4 0.00093 -0.00011 0.00098
Br5 -0.00302 -0.00129 -0.00339
Br6 -0.00290 -0.00156 -0.00210
Br7 0.00119 -0.00005 0.00042
Br8 -0.00066 0.00013 0.00113
Br9 -0.00768 -0.00168 0.00055
Br10 -0.00043 -0.00101 0.00000
Br11 0.00197 0.00208 0.00008
Br12 0.00063 0.00039 0.00032
Br13 -0.00153 -0.00151 -0.00065
Br14 -0.00039 -0.00005 0.00512
Br15 0.00010 -0.00088 -0.00259
Br16 -0.00002 -0.00038 -0.00037
Br17 0.00043 -0.00338 -0.00037
Br18 0.10241 0.00613 -0.01135
Br19 -0.00054 -0.00030 -0.00005
Br20 0.00043 -0.00128 0.00008
Br21 0.00015 0.00013 0.00457
Br22 0.00021 0.00003 -0.00105
Br23 -0.00121 0.00014 -0.00079
Br24 0.00015 0.00034 0.00057
Br25 0.00043 -0.00052 -0.00036
Br26 -0.00812 -0.00496 0.00116
Br27 -0.00499 0.00622 0.00360
Br28 0.00028 0.00022 0.00035
Br29 0.00116 -0.00056 0.00021
Br30 -0.00581 0.00275 -0.00483

Br18 moved by -0.00520 0.01407 0.00009
Li1 -0.00020 -0.00023 0.00033
Li2 -0.00093 -0.00034 0.00060
Li3 0.00071 0.00043 -0.00030
Li4 0.00041 0.00090 0.00012
Li5 0.00049 -0.00034 -0.00069
Li6 0.00128 0.00079 0.00090
Li7 -0.00005 -0.00039 0.00044
Na1 0.00010 0.00092 0.00041
Na2 0.00002 0.00020 0.00049
Na3 0.00012 0.00046 -0.00051
Na4 0.00053 -0.00025 -0.00034
Na5 -0.00089 -0.00025 0.00021
Na6 -0.00008 -0.00085 0.00138
Na7 -0.00029 -0.00002 -0.00034
Na8 0.00004 0.00034 0.00009
Cu1 0.00031 0.00039 0.00057
Cu2 0.00052 -0.00111 -0.00058
Cu3 0.00147 -0.00084 0.00057
Cu4 0.00090 -0.00164 -0.00024
Cu5 -0.00865 -0.00153 -0.00002
Cu6 -0.00154 -0.00029 -0.00065
Cu7 -0.01170 -0.00107 0.00967
Cu8 -0.00035 0.00007 -0.00056
Ga1 -0.00127 -0.00107 -0.00175
Ga2 -0.00210 0.00849 -0.00490
Ga3 -0.00318 0.00160 0.00189
Ga4 0.00100 -0.00053 0.00365
Ga5 -0.00023 -0.00077 -0.00113
Ga6 0.00122 0.00153 0.00214
Ga7 -0.00143 0.00071 0.00058
Br1 0.00033 0.00040 -0.00079
Br2 -0.00059 -0.00015 0.00064
Br3 -0.00263 -0.00186 -0.00061
Br4 0.00130 0.00035 0.00080
Br5 -0.00214 -0.00067 -0.00344
Br6 0.00117 0.00123 -0.00044
Br7 0.00081 0.00079 0.00075
Br8 -0.00061 0.00002 0.00123
Br9 0.00034 0.00074 -0.00140
Br10 -0.00114 -0.00042 -0.00290
Br11 0.00202 0.00208 0.00008
Br12 0.00070 0.00051 0.00060
Br13 -0.00127 -0.00114 -0.00097
Br14 0.00052 -0.00078 -0.00072
Br15 -0.00119 0.00158 -0.00100
Br16 0.00025 0.00048 -0.00076
Br17 0.00452 0.01433 0.00250
Br18 0.02760 -0.02744 -0.00776
Br19 -0.00060 -0.00013 0.00013
Br20 0.00045 -0.00122 0.00032
Br21 0.00036 -0.00105 0.00165
Br22 0.00002 0.00023 -0.00143
Br23 -0.00106 0.00013 -0.00100
Br24 0.00031 0.00047 0.00036
Br25 0.00034 0.00060 -0.00051
Br26 -0.00087 -0.00050 0.00072
Br27 -0.00442 0.00562 0.00284
Br28 0.00167 0.00114 0.00029
Br29 0.00138 -0.00048 0.00062
Br30 -0.00343 0.00004 -0.00181

Br18 moved by 0.00520 -0.01407 -0.00009
Li1 -0.00035 -0.00019 -0.00146
Li2 -0.00093 -0.00046 0.00079
Li3 -0.00033 -0.00014 -0.00126
Li4 -0.00025 0.00193 -0.00015
Li5 0.00078 -0.00080 -0.00007
Li6 0.00119 0.00146 -0.00115
Li7 0.00014 -0.00014 0.00031
Na1 0.00056 -0.00047 0.00025
Na2 0.00048 -0.00027 -0.00005
Na3 -0.00072 -0.00007 0.00017
Na4 -0.00081 -0.00020 -0.00007
Na5 -0.00018 0.00063 -0.00089
Na6 0.00043 0.00208 -0.00146
Na7 0.00008 -0.00047 -0.00022
Na8 0.00042 -0.00027 0.00042
Cu1 0.00036 0.00030 0.00074
Cu2 -0.00010 0.00076 -0.00038
Cu3 0.00109 -0.00080 0.00061
Cu4 -0.00040 0.00103 0.00152
Cu5 0.00857 0.00151 0.00310
Cu6 -0.00141 0.00086 -0.00061
Cu7 0.01064 0.00132 -0.00875
Cu8 -0.00082 0.00135 0.00004
Ga1 0.00074 0.00061 -0.00218
Ga2 0.00177 -0.00989 0.00416
Ga3 -0.00418 0.00441 0.00211
Ga4 0.00072 0.00016 0.00333
Ga5 -0.00009 0.00244 -0.00053
Ga6 -0.00015 -0.00143 -0.00325
Ga7 0.00146 0.00055 0.00055
Br1 0.00001 0.00019 -0.00015
Br2 -0.00075 -0.00024 0.00065
Br3 -0.00239 -0.00165 -0.00006
Br4 0.00105 -0.00061 0.00082
Br5 0.00643 -0.00693 0.00483
Br6 0.00005 0.00000 -0.00082
Br7 0.00142 -0.00122 0.00012
Br8 0.00190 -0.00366 -0.00041
Br9 0.00291 0.00242 -0.00101
Br10 0.00082 -0.00168 0.00427
Br11 0.00197 0.00157 -0.00036
Br12 0.00079 0.00069 0.00059
Br13 -0.00152 -0.00125 -0.00027
Br14 0.00077 0.00135 0.00087
Br15 -0.00119 0.00145 -0.00091
Br16 0.00084 -0.00119 0.00003
Br17 -0.00434 -0.01265 -0.00230
Br18 -0.03187 0.02598 0.00138
Br19 0.00004 -0.00078 0.00003
Br20 0.00038 -0.00137 0.00025
Br21 -0.00031 0.00299 -0.00132
Br22 0.00077 -0.00055 -0.00028
Br23 -0.00048 -0.00008 -0.00034
Br24 0.00027 0.00002 -0.00001
Br25 -0.00020 -0.00121 -0.00099
Br26 -0.00113 -0.00091 -0.00092
Br27 0.00471 -0.00476 -0.00164
Br28 -0.00244 -0.00163 0.00064
Br29 0.00124 -0.00033 -0.00002
Br30 0.00196 0.00045 0.00168

Br18 moved by -0.00155 -0.00655 0.01341
Li1 -0.00028 -0.00004 -0.00143
Li2 -0.00093 -0.00058 0.00030
Li3 -0.00028 -0.00018 -0.00148
Li4 -0.00021 0.00204 -0.00037
Li5 0.00109 -0.00141 -0.00049
Li6 0.00173 0.00195 -0.00122
Li7 0.00022 -0.00044 0.00006
Na1 0.00033 -0.00001 0.00123
Na2 0.00019 -0.00026 -0.00079
Na3 -0.00045 -0.00037 0.00019
Na4 -0.00040 0.00013 0.00043
Na5 -0.00048 0.00100 -0.00169
Na6 -0.00007 0.00233 -0.00099
Na7 0.00046 -0.00010 -0.00051
Na8 0.00070 -0.00043 0.00008
Cu1 0.00024 0.00044 0.00026
Cu2 0.00032 -0.00043 -0.00062
Cu3 0.00119 -0.00080 0.00070
Cu4 -0.00044 0.00043 0.00140
Cu5 0.00853 0.00237 0.00324
Cu6 -0.00157 0.00063 -0.00034
Cu7 -0.02603 -0.00074 0.01992
Cu8 -0.00058 0.00062 0.00015
Ga1 0.00073 0.00091 -0.00273
Ga2 0.00082 -0.00852 0.00397
Ga3 -0.00410 0.00426 0.00228
Ga4 0.00065 -0.00116 0.00304
Ga5 0.00038 0.00146 -0.00089
Ga6 0.00038 0.00073 0.00215
Ga7 0.00067 0.00084 0.00098
Br1 -0.00004 -0.00016 0.00024
Br2 -0.00061 -0.00043 0.00123
Br3 -0.00226 -0.00143 0.00034
Br4 0.00099 -0.00033 0.00082
Br5 0.00617 -0.00751 0.00403
Br6 0.00320 0.00217 0.00064
Br7 0.00164 -0.00142 0.00003
Br8 0.00040 -0.00150 0.00032
Br9 -0.00149 -0.00008 -0.00005
Br10 0.00083 -0.00219 0.00521
Br11 0.00186 0.00176 0.00026
Br12 0.00053 0.00096 0.00108
Br13 -0.00149 -0.00128 -0.00036
Br14 -0.00074 -0.00060 0.01266
Br15 -0.00188 0.00310 0.00013
Br16 0.00047 -0.00052 -0.00063
Br17 -0.00146 -0.00536 -0.00251
Br18 0.01985 0.01331 -0.06517
Br19 0.00000 -0.00092 0.00030
Br20 0.00044 -0.00113 0.00062
Br21 -0.00400 0.00085 0.01178
Br22 0.00069 -0.00036 -0.00032
Br23 -0.00066 -0.00029 -0.00018
Br24 0.00027 0.00061 0.00083
Br25 -0.00028 -0.00011 -0.00161
Br26 -0.00436 -0.00170 0.00024
Br27 -0.00187 0.00190 0.00092
Br28 -0.00266 -0.00192 0.00074
Br29 0.00124 -0.00018 -0.00011
Br30 0.00280 0.00032 0.00169

Br18 moved by 0.00155 0.00655 -0.01341
Li1 -0.00027 -0.00039 0.00029
Li2 -0.00092 -0.00023 0.00109
Li3 0.00066 0.00047 -0.00008
Li4 0.00036 0.00080 0.00035
Li5 0.00019 0.00027 -0.00026
Li6 0.00073 0.00030 0.00095
Li7 -0.00013 -0.00009 0.00068
Na1 0.00034 0.00049 -0.00056
Na2 0.00031 0.00019 0.00122
Na3 -0.00015 0.00075 -0.00053
Na4 0.00012 -0.00058 -0.00082
Na5 -0.00059 -0.00062 0.00102
Na6 0.00043 -0.00110 0.00090
Na7 -0.00067 -0.00038 -0.00004
Na8 -0.00025 0.00051 0.00042
Cu1 0.00044 0.00026 0.00105
Cu2 0.00011 0.00008 -0.00036
Cu3 0.00137 -0.00084 0.00047
Cu4 0.00092 -0.00103 -0.00010
Cu5 -0.00852 -0.00229 -0.00005
Cu6 -0.00139 -0.00006 -0.00092
Cu7 0.02657 0.00054 -0.01979
Cu8 -0.00059 0.00079 -0.00067
Ga1 -0.00125 -0.00137 -0.00120
Ga2 -0.00112 0.00696 -0.00471
Ga3 -0.00327 0.00175 0.00172
Ga4 0.00107 0.00080 0.00393
Ga5 -0.00070 0.00023 -0.00075
Ga6 0.00071 -0.00069 -0.00327
Ga7 -0.00062 0.00041 0.00016
Br1 0.00038 0.00075 -0.00118
Br2 -0.00074 0.00004 0.00005
Br3 -0.00275 -0.00208 -0.00101
Br4 0.00137 0.00007 0.00080
Br5 -0.00187 -0.00009 -0.00261
Br6 -0.00200 -0.00094 -0.00190
Br7 0.00059 0.00098 0.00084
Br8 0.00093 -0.00219 0.00047
Br9 0.00474 0.00326 -0.00237
Br10 -0.00115 0.00009 -0.00382
Br11 0.00213 0.00189 -0.00056
Br12 0.00095 0.00024 0.00011
Br13 -0.00131 -0.00110 -0.00088
Br14 0.00206 0.00118 -0.01287
Br15 -0.00050 -0.00009 -0.00205
Br16 0.00062 -0.00020 -0.00009
Br17 0.00148 0.00665 0.00268
Br18 -0.02564 -0.01389 0.05936
Br19 -0.00056 0.00001 -0.00014
Br20 0.00039 -0.00147 -0.00006
Br21 0.00390 0.00108 -0.01098
Br22 0.00011 0.00003 -0.00139
Br23 -0.00087 0.00033 -0.00115
Br24 0.00029 -0.00011 -0.00047
Br25 0.00043 -0.00044 0.00012
Br26 0.00242 0.00030 -0.00044
Br27 0.00209 -0.00097 0.00032
Br28 0.00188 0.00143 0.00019
Br29 0.00138 -0.00062 0.00071
Br30 -0.00424 0.00018 -0.00183

Br19 moved by 0.01500 0.00002 0.00002
Li1 0.00222 -0.00051 0.00118
Li2 -0.00113 -0.00010 0.00062
Li3 0.00235 -0.00062 -0.00091
Li4 0.00108 0.00082 -0.00017
Li5 0.00055 -0.00057 -0.00033
Li6 0.00099 0.00116 0.00085
Li7 0.00050 -0.00051 0.00010
Na1 0.00016 0.00079 0.00029
Na2 -0.00051 0.00035 0.00060
Na3 0.00001 0.00040 -0.00012
Na4 0.00099 -0.00042 -0.00022
Na5 -0.00195 -0.00016 -0.00070
Na6 0.00010 0.00077 -0.00029
Na7 0.00958 0.00562 -0.00240
Na8 -0.00006 -0.00032 0.00022
Cu1 0.00127 0.00013 0.00027
Cu2 0.00042 -0.00025 -0.00048
Cu3 0.00122 -0.00076 0.00070
Cu4 0.00164 -0.00083 0.00107
Cu5 -0.00036 -0.00008 0.00162
Cu6 -0.00160 0.00059 -0.00057
Cu7 -0.00059 0.00006 0.00048
Cu8 -0.00075 0.00069 -0.00048
Ga1 0.00124 0.00056 -0.00308
Ga2 -0.00185 -0.00084 -0.00137
Ga3 -0.00342 0.00276 0.00289
Ga4 0.00090 0.00012 0.00386
Ga5 -0.00151 0.00032 -0.00051
Ga6 0.00049 0.00010 -0.00065
Ga7 -0.00065 0.00097 0.00161
Br1 0.00391 0.00162 0.00278
Br2 0.00129 -0.00432 0.00215
Br3 -0.00255 -0.00228 -0.00075
Br4 0.00106 -0.00001 0.00096
Br5 0.00210 -0.00381 0.00071
Br6 0.00050 0.00056 -0.00063
Br7 0.00409 0.00285 0.00337
Br8 0.00082 -0.00184 0.00039
Br9 0.00188 0.00206 -0.00189
Br10 0.00857 -0.00178 -0.00178
Br11 0.00241 0.00210 -0.00016
Br12 0.00049 0.00128 0.00078
Br13 -0.00113 -0.00131 -0.00090
Br14 0.00101 0.00033 -0.00014
Br15 -0.00115 0.00135 -0.00088
Br16 0.00029 -0.00031 -0.00079
Br17 0.00002 -0.00025 -0.00089
Br18 -0.00174 -0.00098 -0.00271
Br19 -0.04227 0.00144 0.00211
Br20 -0.00008 -0.00116 0.00062
Br21 0.00056 0.00097 0.00014
Br22 -0.00030 -0.00093 -0.00365
Br23 -0.00001 0.00226 -0.00337
Br24 0.00026 0.00040 0.00020
Br25 0.00027 -0.00018 -0.00074
Br26 -0.00094 -0.00101 -0.00022
Br27 0.00013 0.00061 0.00072
Br28 0.00536 -0.00242 -0.00168
Br29 0.00206 -0.00158 -0.00023
Br30 0.00214 -0.00362 0.00240

Br19 moved by -0.01500 -0.00002 -0.00002
Li1 -0.00279 0.00007 -0.00227
Li2 -0.00073 -0.00070 0.00078
Li3 -0.00208 0.00110 -0.00058
Li4 -0.00112 0.00181 0.00018
Li5 0.00073 -0.00056 -0.00044
Li6 0.00147 0.00108 -0.00110
Li7 -0.00040 -0.00001 0.00065
Na1 0.00049 -0.00034 0.00033
Na2 0.00101 -0.00042 -0.00016
Na3 -0.00062 -0.00001 -0.00024
Na4 -0.00126 -0.00003 -0.00019
Na5 0.00088 0.00054 0.00004
Na6 0.00026 0.00045 0.00022
Na7 -0.00928 -0.00567 0.00170
Na8 0.00051 0.00040 0.00029
Cu1 -0.00059 0.00057 0.00104
Cu2 -0.00001 -0.00009 -0.00049
Cu3 0.00133 -0.00088 0.00048
Cu4 -0.00115 0.00025 0.00025
Cu5 0.00037 0.00029 0.00146
Cu6 -0.00136 -0.00002 -0.00069
Cu7 -0.00055 0.00000 0.00052
Cu8 -0.00042 0.00073 -0.00004
Ga1 -0.00170 -0.00110 -0.00088
Ga2 0.00146 -0.00016 0.00026
Ga3 -0.00395 0.00325 0.00113
Ga4 0.00082 -0.00047 0.00312
Ga5 0.00119 0.00136 -0.00115
Ga6 0.00061 -0.00003 -0.00048
Ga7 0.00070 0.00026 -0.00050
Br1 -0.00350 -0.00100 -0.00364
Br2 -0.00262 0.00387 -0.00084
Br3 -0.00246 -0.00123 0.00008
Br4 0.00129 -0.00026 0.00065
Br5 0.00222 -0.00381 0.00070
Br6 0.00070 0.00066 -0.00064
Br7 -0.00192 -0.00333 -0.00255
Br8 0.00050 -0.00184 0.00040
Br9 0.00134 0.00110 -0.00052
Br10 -0.00918 -0.00028 0.00320
Br11 0.00158 0.00155 -0.00013
Br12 0.00099 -0.00011 0.00040
Br13 -0.00166 -0.00107 -0.00034
Br14 0.00028 0.00025 0.00020
Br15 -0.00122 0.00165 -0.00105
Br16 0.00080 -0.00040 0.00007
Br17 -0.00001 0.00154 0.00102
Br18 -0.00225 -0.00050 -0.00315
Br19 0.04151 -0.00257 -0.00192
Br20 0.00092 -0.00144 -0.00006
Br21 -0.00052 0.00096 0.00024
Br22 0.00111 0.00059 0.00189
Br23 -0.00152 -0.00221 0.00205
Br24 0.00031 0.00008 0.00014
Br25 -0.00013 -0.00038 -0.00075
Br26 -0.00102 -0.00038 0.00002
Br27 0.00010 0.00031 0.00051
Br28 -0.00595 0.00185 0.00252
Br29 0.00056 0.00078 0.00083
Br30 -0.00367 0.00417 -0.00259

Br19 moved by -0.00520 0.01407 0.00009
Li1 -0.00157 0.00222 -0.00311
Li2 0.00008 -0.00190 0.00083
Li3 -0.00084 0.00211 -0.00127
Li4 0.00079 0.00444 -0.00027
Li5 -0.00027 -0.00141 -0.00028
Li6 0.00120 0.00171 -0.00076
Li7 -0.00054 -0.00059 -0.00042
Na1 0.00061 -0.00127 0.00033
Na2 0.00041 -0.00043 -0.00011
Na3 -0.00033 -0.00105 0.00037
Na4 -0.00016 0.00104 0.00122
Na5 0.00047 0.00107 0.00010
Na6 -0.00002 0.00053 -0.00055
Na7 0.00006 0.00146 -0.00035
Na8 0.00000 -0.00015 0.00036
Cu1 -0.00024 -0.00015 0.00112
Cu2 -0.00021 -0.00011 -0.00073
Cu3 0.00134 -0.00100 0.00027
Cu4 -0.00194 0.00168 0.00202
Cu5 -0.00030 -0.00031 0.00190
Cu6 -0.00115 0.00009 -0.00086
Cu7 -0.00063 -0.00001 0.00068
Cu8 -0.00056 0.00076 -0.00036
Ga1 0.00052 0.00606 0.00204
Ga2 0.00179 0.00096 0.00026
Ga3 -0.00414 0.00326 -0.00017
Ga4 0.00117 -0.00084 0.00264
Ga5 0.00005 0.00031 -0.00096
Ga6 0.00079 0.00025 -0.00010
Ga7 0.00168 -0.00008 -0.00160
Br1 0.00058 -0.00042 0.00001
Br2 -0.00457 0.00530 -0.00194
Br3 -0.00266 -0.00095 0.00051
Br4 0.00132 -0.00008 0.00100
Br5 0.00202 -0.00351 0.00064
Br6 0.00021 0.00084 -0.00071
Br7 0.00158 -0.00011 0.00094
Br8 0.00059 -0.00135 0.00033
Br9 0.00266 0.00212 -0.00244
Br10 -0.00492 -0.00195 0.00192
Br11 0.00185 0.00211 0.00005
Br12 0.00170 0.00454 0.00092
Br13 -0.00141 -0.00103 -0.00002
Br14 0.00069 0.00011 0.00009
Br15 -0.00141 0.00173 -0.00092
Br16 0.00090 -0.00060 0.00081
Br17 -0.00027 0.00274 0.00213
Br18 -0.00224 -0.00039 -0.00338
Br19 0.01623 -0.03561 -0.00375
Br20 0.00093 -0.00094 0.00000
Br21 0.00010 0.00115 0.00011
Br22 0.00045 0.00114 0.00625
Br23 0.00079 0.00066 -0.00270
Br24 0.00054 0.00045 0.00049
Br25 -0.00005 -0.00048 -0.00074
Br26 -0.00115 -0.00010 0.00005
Br27 0.00014 0.00026 0.00039
Br28 -0.00491 -0.00238 0.00095
Br29 -0.00038 0.00240 0.00105
Br30 -0.00701 0.00593 -0.00431

Br19 moved by 0.00520 -0.01407 -0.00009
Li1 0.00103 -0.00263 0.00207
Li2 -0.00193 0.00110 0.00056
Li3 0.00083 -0.00135 -0.00013
Li4 -0.00072 -0.00167 0.00026
Li5 0.00154 0.00028 -0.00049
Li6 0.00126 0.00054 0.00053
Li7 0.00063 0.00008 0.00116
Na1 0.00005 0.00173 0.00029
Na2 0.00009 0.00038 0.00055
Na3 -0.00028 0.00144 -0.00072
Na4 -0.00012 -0.00149 -0.00166
Na5 -0.00155 -0.00071 -0.00076
Na6 0.00038 0.00068 0.00048
Na7 -0.00025 -0.00193 -0.00022
Na8 0.00044 0.00022 0.00015
Cu1 0.00093 0.00084 0.00019
Cu2 0.00063 -0.00023 -0.00025
Cu3 0.00122 -0.00064 0.00091
Cu4 0.00247 -0.00231 -0.00076
Cu5 0.00032 0.00051 0.00118
Cu6 -0.00181 0.00048 -0.00040
Cu7 -0.00051 0.00007 0.00033
Cu8 -0.00061 0.00067 -0.00017
Ga1 -0.00072 -0.00712 -0.00629
Ga2 -0.00218 -0.00194 -0.00138
Ga3 -0.00324 0.00275 0.00418
Ga4 0.00055 0.00049 0.00433
Ga5 -0.00039 0.00134 -0.00070
Ga6 0.00031 -0.00019 -0.00104
Ga7 -0.00165 0.00132 0.00275
Br1 -0.00028 0.00099 -0.00097
Br2 0.00336 -0.00587 0.00331
Br3 -0.00236 -0.00256 -0.00117
Br4 0.00104 -0.00019 0.00061
Br5 0.00230 -0.00411 0.00077
Br6 0.00099 0.00038 -0.00056
Br7 0.00065 -0.00029 -0.00005
Br8 0.00074 -0.00232 0.00047
Br9 0.00056 0.00104 0.00004
Br10 0.00459 -0.00017 -0.00059
Br11 0.00214 0.00155 -0.00034
Br12 -0.00018 -0.00328 0.00028
Br13 -0.00139 -0.00136 -0.00124
Br14 0.00060 0.00047 -0.00004
Br15 -0.00096 0.00127 -0.00101
Br16 0.00018 -0.00011 -0.00155
Br17 0.00028 -0.00147 -0.00203
Br18 -0.00175 -0.00110 -0.00248
Br19 -0.01675 0.03492 0.00408
Br20 -0.00010 -0.00165 0.00056
Br21 -0.00006 0.00077 0.00027
Br22 0.00035 -0.00148 -0.00794
Br23 -0.00233 -0.00059 0.00136
Br24 0.00003 0.00003 -0.00014
Br25 0.00019 -0.00008 -0.00075
Br26 -0.00081 -0.00129 -0.00026
Br27 0.00008 0.00066 0.00084
Br28 0.00416 0.00193 -0.00001
Br29 0.00302 -0.00323 -0.00047
Br30 0.00537 -0.00532 0.00404

Br19 moved by -0.00155 -0.00655 0.01341
Li1 0.00002 -0.00138 0.00289
Li2 -0.00138 0.00032 0.00101
Li3 -0.00012 -0.00076 0.00057
Li4 0.00015 0.00072 0.00193
Li5 0.00098 -0.00018 -0.00033
Li6 0.00197 0.00059 -0.00053
Li7 -0.00002 -0.00080 0.00073
Na1 -0.00007 0.00078 0.00063
Na2 0.00016 -0.00044 0.00037
Na3 -0.00021 0.00094 -0.00046
Na4 -0.00014 -0.00151 0.00202
Na5 -0.00063 0.00025 0.00010
Na6 0.00012 0.00064 -0.00042
Na7 -0.00443 -0.00355 0.00174
Na8 0.00085 0.00071 0.00018
Cu1 0.00012 0.00164 0.00093
Cu2 0.00014 -0.00022 -0.00064
Cu3 0.00129 -0.00104 0.00040
Cu4 0.00063 0.00069 0.00121
Cu5 0.00056 0.00095 0.00072
Cu6 -0.00136 0.00013 -0.00081
Cu7 -0.00056 0.00010 0.00010
Cu8 -0.00054 0.00062 -0.00035
Ga1 -0.00173 -0.00030 0.00192
Ga2 -0.00088 -0.00103 -0.00040
Ga3 -0.00396 0.00327 0.00048
Ga4 0.00103 -0.00049 0.00363
Ga5 -0.00062 0.00051 -0.00049
Ga6 0.00034 -0.00029 -0.00122
Ga7 0.00033 0.00065 0.00009
Br1 0.00202 0.00148 0.00019
Br2 0.00235 -0.00488 -0.00019
Br3 -0.00248 -0.00177 -0.00064
Br4 0.00127 0.00000 0.00097
Br5 0.00225 -0.00406 0.00154
Br6 0.00102 0.00060 -0.00047
Br7 0.00270 0.00142 0.00064
Br8 0.00064 -0.00198 0.00043
Br9 -0.00010 0.00016 0.00082
Br10 -0.00291 -0.00025 0.00054
Br11 0.00192 0.00158 -0.00043
Br12 0.00046 -0.00089 -0.00007
Br13 -0.00133 -0.00099 -0.00026
Br14 0.00031 0.00024 0.00041
Br15 -0.00118 0.00155 -0.00077
Br16 0.00034 -0.00004 -0.00060
Br17 -0.00022 0.00102 0.00043
Br18 -0.00183 -0.00075 -0.00250
Br19 0.00493 0.01255 -0.02846
Br20 0.00061 -0.00164 -0.00027
Br21 -0.00006 0.00081 -0.00011
Br22 0.00001 0.00275 0.00481
Br23 -0.00449 -0.00465 0.00458
Br24 0.00023 0.00024 0.00010
Br25 0.00010 -0.00020 -0.00057
Br26 -0.00105 -0.00072 0.00019
Br27 0.00016 0.00039 0.00105
Br28 -0.00214 0.00111 0.00062
Br29 0.00112 -0.00038 0.00037
Br30 0.00373 -0.00400 0.00164

Br19 moved by 0.00155 0.00655 -0.01341
Li1 -0.00040 0.00085 -0.00348
Li2 -0.00048 -0.00112 0.00039
Li3 0.00054 0.00102 -0.00214
Li4 -0.00007 0.00203 -0.00195
Li5 0.00029 -0.00095 -0.00043
Li6 0.00050 0.00164 0.00029
Li7 0.00012 0.00028 0.00001
Na1 0.00072 -0.00033 0.00000
Na2 0.00034 0.00038 0.00007
Na3 -0.00039 -0.00056 0.00010
Na4 -0.00022 0.00112 -0.00280
Na5 -0.00044 0.00011 -0.00076
Na6 0.00023 0.00058 0.00035
Na7 0.00438 0.00316 -0.00228
Na8 -0.00039 -0.00063 0.00033
Cu1 0.00056 -0.00094 0.00039
Cu2 0.00028 -0.00013 -0.00033
Cu3 0.00126 -0.00060 0.00078
Cu4 -0.00014 -0.00128 0.00009
Cu5 -0.00056 -0.00075 0.00237
Cu6 -0.00160 0.00044 -0.00044
Cu7 -0.00058 -0.00004 0.00090
Cu8 -0.00063 0.00080 -0.00018
Ga1 0.00118 -0.00012 -0.00579
Ga2 0.00048 0.00005 -0.00072
Ga3 -0.00341 0.00274 0.00353
Ga4 0.00070 0.00014 0.00335
Ga5 0.00029 0.00115 -0.00116
Ga6 0.00075 0.00036 0.00008
Ga7 -0.00028 0.00057 0.00101
Br1 -0.00169 -0.00089 -0.00115
Br2 -0.00365 0.00444 0.00148
Br3 -0.00254 -0.00175 -0.00003
Br4 0.00109 -0.00027 0.00065
Br5 0.00206 -0.00355 -0.00012
Br6 0.00018 0.00061 -0.00080
Br7 -0.00048 -0.00184 0.00026
Br8 0.00068 -0.00169 0.00037
Br9 0.00336 0.00303 -0.00327
Br10 0.00259 -0.00183 0.00077
Br11 0.00207 0.00207 0.00014
Br12 0.00102 0.00209 0.00126
Br13 -0.00146 -0.00139 -0.00099
Br14 0.00097 0.00035 -0.00035
Br15 -0.00119 0.00145 -0.00116
Br16 0.00075 -0.00069 -0.00011
Br17 0.00024 0.00028 -0.00029
Br18 -0.00215 -0.00074 -0.00336
Br19 -0.00557 -0.01345 0.02822
Br20 0.00022 -0.00096 0.00082
Br21 0.00011 0.00112 0.00049
Br22 0.00078 -0.00303 -0.00648
Br23 0.00284 0.00457 -0.00576
Br24 0.00035 0.00024 0.00025
Br25 0.00005 -0.00036 -0.00092
Br26 -0.00091 -0.00066 -0.00040
Br27 0.00007 0.00052 0.00018
Br28 0.00138 -0.00161 0.00033
Br29 0.00150 -0.00041 0.00024
Br30 -0.00533 0.00457 -0.00183

Br20 moved by 0.01500 0.00002 0.00002
Li1 0.00016 -0.00053 -0.00095
Li2 -0.00217 -0.00072 0.00084
Li3 0.00005 0.00031 -0.00068
Li4 0.00125 0.00286 0.00011
Li5 0.00823 0.00513 0.00016
Li6 0.00117 0.00118 -0.00004
Li7 -0.00019 -0.00058 0.00040
Na1 0.00419 -0.00390 -0.00231
Na2 0.00062 -0.00010 0.00022
Na3 -0.00074 0.00010 -0.00018
Na4 0.00013 -0.00028 -0.00009
Na5 -0.00157 0.00045 -0.00012
Na6 0.00028 0.00059 -0.00004
Na7 -0.00013 -0.00065 -0.00032
Na8 -0.00021 0.00041 0.00169
Cu1 0.01254 0.00392 0.02680
Cu2 0.00039 0.00003 0.00029
Cu3 0.00121 -0.00069 0.00064
Cu4 0.00078 0.00001 0.00031
Cu5 0.00005 -0.00004 0.00146
Cu6 -0.00163 0.00047 -0.00086
Cu7 -0.00059 0.00009 0.00049
Cu8 -0.00067 0.00080 -0.00041
Ga1 -0.00035 -0.00089 -0.00223
Ga2 -0.00021 -0.00071 -0.00071
Ga3 -0.00385 0.00296 0.00162
Ga4 0.00034 -0.00029 0.00249
Ga5 -0.00101 0.00180 -0.00246
Ga6 0.00005 -0.00004 -0.00082
Ga7 -0.00041 0.00064 0.00135
Br1 0.00022 0.00085 -0.00034
Br2 0.00890 0.00642 0.00134
Br3 -0.00122 -0.00340 0.00103
Br4 0.00149 0.00019 0.00062
Br5 0.00212 -0.00377 0.00088
Br6 0.00130 0.00158 0.00129
Br7 0.00141 -0.00183 0.00219
Br8 0.00330 -0.00154 0.00306
Br9 0.00165 0.00177 -0.00118
Br10 -0.00018 -0.00137 0.00061
Br11 0.01165 -0.00104 0.00052
Br12 0.00132 0.00109 0.00050
Br13 -0.00143 -0.00118 -0.00070
Br14 0.00082 0.00021 0.00001
Br15 -0.00078 0.00155 -0.00103
Br16 0.00051 -0.00015 -0.00138
Br17 0.00020 0.00076 -0.00081
Br18 -0.00200 -0.00071 -0.00288
Br19 -0.00078 -0.00009 0.00042
Br20 -0.04774 -0.01468 -0.02656
Br21 -0.00057 0.00209 0.00051
Br22 0.00055 -0.00028 -0.00039
Br23 -0.00198 -0.00049 -0.00112
Br24 0.00058 0.00206 -0.00299
Br25 0.00033 -0.00038 -0.00056
Br26 -0.00088 -0.00079 -0.00021
Br27 0.00010 0.00035 0.00055
Br28 0.00173 0.00078 0.00062
Br29 0.00275 -0.00025 -0.00052
Br30 -0.00066 0.00016 -0.00016

Br20 moved by -0.01500 -0.00002 -0.00002
Li1 -0.00070 0.00011 -0.00018
Li2 0.00033 -0.00007 0.00054
Li3 0.00034 -0.00001 -0.00087
Li4 -0.00111 0.00001 -0.00014
Li5 -0.00740 -0.00676 -0.00102
Li6 0.00129 0.00108 -0.00020
Li7 0.00028 0.00005 0.00035
Na1 -0.00348 0.00419 0.00283
Na2 -0.00012 0.00003 0.00022
Na3 0.00015 0.00029 -0.00017
Na4 -0.00040 -0.00018 -0.00032
Na5 0.00049 -0.00009 -0.00055
Na6 0.00008 0.00063 -0.00003
Na7 -0.00009 0.00016 -0.00024
Na8 0.00065 -0.00034 -0.00119
Cu1 -0.01178 -0.00292 -0.02456
Cu2 0.00002 -0.00038 -0.00127
Cu3 0.00134 -0.00095 0.00054
Cu4 -0.00029 -0.00059 0.00096
Cu5 -0.00004 0.00024 0.00163
Cu6 -0.00132 0.00010 -0.00040
Cu7 -0.00055 -0.00003 0.00051
Cu8 -0.00050 0.00062 -0.00012
Ga1 -0.00018 0.00041 -0.00172
Ga2 -0.00019 -0.00028 -0.00040
Ga3 -0.00353 0.00305 0.00239
Ga4 0.00139 -0.00008 0.00448
Ga5 0.00067 -0.00014 0.00082
Ga6 0.00106 0.00011 -0.00032
Ga7 0.00047 0.00060 -0.00022
Br1 0.00012 -0.00026 -0.00060
Br2 -0.01011 -0.00669 -0.00001
Br3 -0.00378 -0.00014 -0.00168
Br4 0.00087 -0.00046 0.00099
Br5 0.00220 -0.00385 0.00053
Br6 -0.00013 -0.00036 -0.00253
Br7 0.00083 0.00142 -0.00131
Br8 -0.00202 -0.00215 -0.00233
Br9 0.00158 0.00139 -0.00124
Br10 -0.00015 -0.00072 0.00072
Br11 -0.00797 0.00479 -0.00081
Br12 0.00017 0.00010 0.00069
Br13 -0.00137 -0.00120 -0.00055
Br14 0.00047 0.00037 0.00005
Br15 -0.00159 0.00145 -0.00089
Br16 0.00058 -0.00057 0.00065
Br17 -0.00020 0.00053 0.00095
Br18 -0.00198 -0.00078 -0.00298
Br19 0.00022 -0.00082 -0.00025
Br20 0.04902 0.01228 0.02641
Br21 0.00062 -0.00014 -0.00012
Br22 0.00024 -0.00005 -0.00133
Br23 0.00049 0.00047 -0.00026
Br24 0.00000 -0.00159 0.00336
Br25 -0.00019 -0.00017 -0.00094
Br26 -0.00108 -0.00060 0.00000
Br27 0.00012 0.00057 0.00068
Br28 -0.00246 -0.00125 0.00032
Br29 -0.00009 -0.00055 0.00109
Br30 -0.00086 0.00034 0.00000

Br20 moved by -0.00520 0.01407 0.00009
Li1 -0.00105 -0.00088 -0.00070
Li2 -0.00039 0.00053 0.00066
Li3 0.00040 -0.00069 -0.00088
Li4 0.00073 -0.00036 0.00034
Li5 0.00209 0.00298 0.00004
Li6 0.00217 0.00017 -0.00028
Li7 -0.00021 -0.00058 0.00049
Na1 -0.00339 0.00629 0.00361
Na2 0.00029 -0.00089 0.00084
Na3 -0.00036 0.00015 -0.00034
Na4 -0.00020 -0.00068 -0.00004
Na5 -0.00051 -0.00032 -0.00050
Na6 0.00013 0.00048 -0.00020
Na7 -0.00080 -0.00093 -0.00024
Na8 0.00093 0.00095 -0.00051
Cu1 0.00272 0.00049 0.00696
Cu2 0.00028 -0.00009 0.00014
Cu3 0.00105 -0.00083 0.00068
Cu4 0.00022 0.00003 0.00040
Cu5 -0.00014 0.00018 0.00136
Cu6 -0.00138 0.00015 -0.00044
Cu7 -0.00045 0.00009 0.00020
Cu8 -0.00040 0.00067 0.00006
Ga1 -0.00046 0.00043 -0.00235
Ga2 0.00052 -0.00189 -0.00118
Ga3 -0.00385 0.00289 0.00180
Ga4 0.00132 0.00011 0.00494
Ga5 0.00021 0.00213 0.00041
Ga6 0.00085 0.00023 -0.00058
Ga7 0.00048 0.00076 0.00028
Br1 0.00033 0.00071 -0.00058
Br2 0.00202 0.00054 0.00065
Br3 -0.00445 -0.00004 -0.00254
Br4 0.00143 0.00007 0.00052
Br5 0.00232 -0.00372 0.00096
Br6 0.00015 0.00085 -0.00308
Br7 -0.00080 0.00260 -0.00338
Br8 0.00145 -0.00252 0.00084
Br9 0.00174 0.00168 -0.00109
Br10 -0.00061 -0.00010 0.00049
Br11 -0.00382 0.00186 -0.00083
Br12 0.00102 0.00061 0.00051
Br13 -0.00149 -0.00099 -0.00056
Br14 0.00029 0.00031 0.00042
Br15 -0.00134 0.00131 -0.00102
Br16 0.00073 -0.00023 -0.00111
Br17 -0.00042 0.00023 0.00090
Br18 -0.00200 -0.00069 -0.00274
Br19 0.00003 -0.00018 -0.00019
Br20 0.00452 -0.02970 -0.00900
Br21 0.00079 0.00732 0.00172
Br22 0.00045 0.00047 -0.00095
Br23 -0.00327 0.00727 0.00626
Br24 0.00134 0.00097 -0.00251
Br25 -0.00009 -0.00025 -0.00079
Br26 -0.00102 -0.00054 0.00018
Br27 0.00010 0.00036 0.00056
Br28 0.00087 0.00080 0.00056
Br29 0.00037 -0.00091 0.00077
Br30 -0.00105 0.00060 0.00002

Br20 moved by 0.00520 -0.01407 -0.00009
Li1 0.00049 0.00045 -0.00043
Li2 -0.00146 -0.00133 0.00073
Li3 -0.00001 0.00099 -0.00067
Li4 -0.00064 0.00341 -0.00034
Li5 -0.00091 -0.00411 -0.00084
Li6 0.00030 0.00207 0.00004
Li7 0.00030 0.00005 0.00026
Na1 0.00436 -0.00624 -0.00334
Na2 0.00021 0.00083 -0.00041
Na3 -0.00024 0.00023 -0.00001
Na4 -0.00008 0.00023 -0.00037
Na5 -0.00056 0.00070 -0.00017
Na6 0.00022 0.00075 0.00012
Na7 0.00058 0.00044 -0.00032
Na8 -0.00048 -0.00087 0.00103
Cu1 -0.00217 0.00013 -0.00594
Cu2 0.00014 -0.00025 -0.00111
Cu3 0.00150 -0.00081 0.00050
Cu4 0.00028 -0.00063 0.00087
Cu5 0.00014 0.00002 0.00173
Cu6 -0.00158 0.00042 -0.00082
Cu7 -0.00069 -0.00002 0.00080
Cu8 -0.00076 0.00075 -0.00058
Ga1 -0.00008 -0.00089 -0.00158
Ga2 -0.00092 0.00089 0.00007
Ga3 -0.00352 0.00312 0.00221
Ga4 0.00041 -0.00048 0.00203
Ga5 -0.00053 -0.00045 -0.00207
Ga6 0.00026 -0.00016 -0.00055
Ga7 -0.00043 0.00047 0.00084
Br1 0.00001 -0.00012 -0.00036
Br2 -0.00340 -0.00096 0.00062
Br3 -0.00052 -0.00352 0.00191
Br4 0.00093 -0.00033 0.00109
Br5 0.00200 -0.00390 0.00046
Br6 0.00102 0.00036 0.00178
Br7 0.00298 -0.00296 0.00417
Br8 -0.00012 -0.00116 -0.00003
Br9 0.00148 0.00148 -0.00132
Br10 0.00027 -0.00198 0.00084
Br11 0.00773 0.00177 0.00054
Br12 0.00047 0.00059 0.00068
Br13 -0.00130 -0.00139 -0.00068
Br14 0.00100 0.00027 -0.00037
Br15 -0.00103 0.00169 -0.00091
Br16 0.00036 -0.00049 0.00039
Br17 0.00044 0.00106 -0.00076
Br18 -0.00198 -0.00080 -0.00313
Br19 -0.00058 -0.00073 0.00034
Br20 -0.00357 0.02745 0.01021
Br21 -0.00078 -0.00551 -0.00137
Br22 0.00035 -0.00079 -0.00076
Br23 0.00174 -0.00717 -0.00749
Br24 -0.00077 -0.00047 0.00285
Br25 0.00023 -0.00031 -0.00070
Br26 -0.00095 -0.00085 -0.00039
Br27 0.00013 0.00056 0.00067
Br28 -0.00161 -0.00128 0.00037
Br29 0.00225 0.00011 -0.00017
Br30 -0.00046 -0.00011 -0.00019

Br20 moved by -0.00155 -0.00655 0.01341
Li1 -0.00058 -0.00032 -0.00029
Li2 -0.00094 -0.00063 0.00100
Li3 0.00003 0.00057 -0.00050
Li4 -0.00030 0.00173 0.00142
Li5 -0.00292 -0.00406 0.00085
Li6 0.00175 0.00074 -0.00013
Li7 0.00057 0.00022 0.00046
Na1 -0.00069 0.00120 0.00162
Na2 0.00006 0.00062 0.00027
Na3 -0.00035 -0.00006 -0.00008
Na4 -0.00006 0.00020 -0.00042
Na5 -0.00049 0.00014 0.00000
Na6 0.00004 0.00053 -0.00037
Na7 -0.00005 0.00014 -0.00016
Na8 0.00126 -0.00047 -0.00048
Cu1 0.01846 0.00749 0.03305
Cu2 0.00011 -0.00028 -0.00174
Cu3 0.00140 -0.00096 0.00039
Cu4 0.00047 -0.00008 0.00062
Cu5 0.00002 0.00003 0.00137
Cu6 -0.00133 0.00032 -0.00082
Cu7 -0.00058 -0.00007 0.00037
Cu8 -0.00066 0.00080 -0.00062
Ga1 -0.00063 -0.00074 0.00031
Ga2 -0.00031 0.00026 -0.00040
Ga3 -0.00343 0.00306 0.00146
Ga4 0.00042 0.00050 0.00278
Ga5 -0.00110 0.00084 -0.00051
Ga6 -0.00051 -0.00051 -0.00106
Ga7 0.00125 0.00054 -0.00004
Br1 0.00014 0.00004 -0.00060
Br2 0.00009 0.00082 0.00066
Br3 -0.00134 -0.00300 0.00034
Br4 0.00062 -0.00072 0.00141
Br5 0.00210 -0.00361 0.00095
Br6 0.00406 0.00045 0.00462
Br7 0.00332 -0.00361 0.00354
Br8 0.00281 -0.00119 0.00218
Br9 0.00154 0.00158 -0.00108
Br10 -0.00019 -0.00115 0.00038
Br11 0.00134 0.00260 -0.00133
Br12 0.00058 0.00056 0.00029
Br13 -0.00144 -0.00132 -0.00023
Br14 0.00059 0.00038 0.00009
Br15 -0.00137 0.00148 -0.00078
Br16 0.00030 -0.00067 0.00093
Br17 -0.00182 0.00068 0.00316
Br18 -0.00181 -0.00068 -0.00262
Br19 0.00001 -0.00083 -0.00047
Br20 -0.01280 -0.00236 -0.05734
Br21 0.00006 -0.00067 -0.00084
Br22 0.00058 -0.00009 -0.00051
Br23 -0.00222 0.00568 0.00228
Br24 -0.00204 -0.00358 0.00555
Br25 0.00019 -0.00041 -0.00053
Br26 -0.00113 -0.00042 0.00018
Br27 0.00008 0.00049 0.00096
Br28 -0.00280 -0.00184 0.00015
Br29 0.00088 -0.00029 0.00047
Br30 -0.00086 0.00014 -0.00017

Br20 moved by 0.00155 0.00655 -0.01341
Li1 0.00003 -0.00010 -0.00084
Li2 -0.00091 -0.00017 0.00039
Li3 0.00036 -0.00027 -0.00106
Li4 0.00046 0.00112 -0.00144
Li5 0.00416 0.00292 -0.00167
Li6 0.00071 0.00152 -0.00010
Li7 -0.00048 -0.00074 0.00029
Na1 0.00133 -0.00074 -0.00097
Na2 0.00043 -0.00069 0.00017
Na3 -0.00024 0.00045 -0.00027
Na4 -0.00021 -0.00065 0.00001
Na5 -0.00058 0.00024 -0.00067
Na6 0.00032 0.00069 0.00030
Na7 -0.00017 -0.00063 -0.00040
Na8 -0.00081 0.00054 0.00100
Cu1 -0.01675 -0.00597 -0.03050
Cu2 0.00031 -0.00008 0.00077
Cu3 0.00115 -0.00068 0.00079
Cu4 0.00003 -0.00051 0.00065
Cu5 -0.00001 0.00017 0.00171
Cu6 -0.00163 0.00025 -0.00043
Cu7 -0.00057 0.00013 0.00063
Cu8 -0.00051 0.00062 0.00010
Ga1 0.00013 0.00030 -0.00428
Ga2 -0.00009 -0.00127 -0.00072
Ga3 -0.00394 0.00296 0.00256
Ga4 0.00131 -0.00086 0.00420
Ga5 0.00079 0.00084 -0.00116
Ga6 0.00161 0.00057 -0.00007
Ga7 -0.00122 0.00069 0.00115
Br1 0.00020 0.00054 -0.00034
Br2 -0.00149 -0.00124 0.00064
Br3 -0.00367 -0.00052 -0.00102
Br4 0.00173 0.00044 0.00021
Br5 0.00222 -0.00401 0.00046
Br6 -0.00282 0.00074 -0.00577
Br7 -0.00118 0.00331 -0.00276
Br8 -0.00153 -0.00251 -0.00140
Br9 0.00169 0.00158 -0.00133
Br10 -0.00015 -0.00094 0.00095
Br11 0.00269 0.00104 0.00104
Br12 0.00091 0.00064 0.00090
Br13 -0.00135 -0.00106 -0.00103
Br14 0.00070 0.00020 -0.00004
Br15 -0.00100 0.00152 -0.00115
Br16 0.00079 -0.00004 -0.00166
Br17 0.00189 0.00058 -0.00316
Br18 -0.00218 -0.00080 -0.00324
Br19 -0.00058 -0.00008 0.00064
Br20 0.01268 -0.00106 0.05669
Br21 -0.00002 0.00262 0.00122
Br22 0.00021 -0.00023 -0.00120
Br23 0.00069 -0.00561 -0.00363
Br24 0.00253 0.00395 -0.00505
Br25 -0.00005 -0.00014 -0.00096
Br26 -0.00083 -0.00098 -0.00039
Br27 0.00014 0.00043 0.00027
Br28 0.00209 0.00139 0.00079
Br29 0.00174 -0.00052 0.00014
Br30 -0.00066 0.00036 0.00001

Br21 moved by 0.01500 0.00002 0.00002
Li1 -0.00079 -0.00052 -0.00057
Li2 -0.00178 0.00047 0.00101
Li3 -0.00110 0.00004 -0.00121
Li4 -0.00024 0.00166 -0.00001
Li5 0.00390 -0.00229 -0.00104
Li6 0.00112 0.00114 -0.00051
Li7 -0.00030 -0.00028 0.00154
Na1 0.01086 0.00870 -0.00325
Na2 0.00307 -0.00177 0.00806
Na3 -0.00148 0.00014 -0.00077
Na4 -0.00105 -0.00006 0.00004
Na5 -0.00001 0.00003 -0.00035
Na6 0.00048 0.00044 0.00042
Na7 0.01232 0.00825 -0.00087
Na8 0.00016 0.00034 0.00043
Cu1 0.00028 0.00032 0.00069
Cu2 0.00006 -0.00012 0.00019
Cu3 0.00144 -0.00070 0.00054
Cu4 -0.00003 -0.00035 0.00074
Cu5 0.00097 0.00032 0.00123
Cu6 -0.00144 0.00061 -0.00098
Cu7 -0.00084 -0.00002 0.00070
Cu8 -0.00075 0.00090 -0.00004
Ga1 -0.00057 -0.00043 -0.00206
Ga2 0.00425 -0.00245 -0.00127
Ga3 -0.00396 0.00314 0.00195
Ga4 0.00063 -0.00046 0.00236
Ga5 -0.00038 0.00247 -0.00049
Ga6 0.00088 -0.00020 -0.00038
Ga7 -0.00016 0.00051 0.00042
Br1 0.00079 0.00207 -0.00264
Br2 -0.00062 -0.00011 0.00075
Br3 0.00045 -0.00079 0.00250
Br4 0.00137 -0.00017 0.00059
Br5 0.00220 -0.00380 0.00056
Br6 0.00035 0.00063 -0.00066
Br7 0.00148 -0.00104 0.00036
Br8 0.00225 -0.00505 0.00178
Br9 0.00313 0.00212 0.00086
Br10 0.00079 -0.00293 0.00152
Br11 0.00196 0.00128 -0.00010
Br12 0.00845 -0.00163 -0.00163
Br13 -0.00156 -0.00124 -0.00052
Br14 0.00050 0.00034 -0.00028
Br15 -0.00062 0.00155 -0.00124
Br16 0.00063 -0.00030 -0.00036
Br17 0.00020 0.00077 0.00002
Br18 -0.00211 -0.00040 -0.00718
Br19 0.00026 -0.00017 0.00019
Br20 -0.00018 -0.00069 0.00056
Br21 -0.04759 -0.00764 0.00312
Br22 0.00077 -0.00013 -0.00096
Br23 -0.00055 -0.00008 -0.00055
Br24 0.00017 -0.00039 -0.00175
Br25 -0.00059 -0.00146 -0.00199
Br26 -0.00091 -0.00066 -0.00015
Br27 0.00026 0.00027 0.00025
Br28 -0.00041 0.00055 0.00069
Br29 0.00169 -0.00033 0.00056
Br30 0.00229 -0.00019 -0.00084

Br21 moved by -0.01500 -0.00002 -0.00002
Li1 0.00024 0.00010 -0.00056
Li2 -0.00007 -0.00128 0.00038
Li3 0.00150 0.00027 -0.00035
Li4 0.00040 0.00118 -0.00001
Li5 -0.00272 0.00138 0.00033
Li6 0.00134 0.00111 0.00027
Li7 0.00038 -0.00024 -0.00080
Na1 -0.00978 -0.00776 0.00367
Na2 -0.00265 0.00169 -0.00759
Na3 0.00088 0.00023 0.00042
Na4 0.00078 -0.00038 -0.00045
Na5 -0.00106 0.00034 -0.00031
Na6 -0.00012 0.00078 -0.00049
Na7 -0.01330 -0.00939 0.00033
Na8 0.00029 -0.00026 0.00007
Cu1 0.00040 0.00038 0.00063
Cu2 0.00036 -0.00022 -0.00116
Cu3 0.00112 -0.00095 0.00063
Cu4 0.00052 -0.00024 0.00054
Cu5 -0.00096 -0.00012 0.00186
Cu6 -0.00152 -0.00003 -0.00028
Cu7 -0.00030 0.00009 0.00029
Cu8 -0.00042 0.00052 -0.00049
Ga1 0.00004 -0.00004 -0.00186
Ga2 -0.00458 0.00137 0.00008
Ga3 -0.00341 0.00287 0.00205
Ga4 0.00110 0.00010 0.00461
Ga5 0.00006 -0.00081 -0.00116
Ga6 0.00022 0.00026 -0.00076
Ga7 0.00021 0.00071 0.00070
Br1 -0.00044 -0.00149 0.00171
Br2 -0.00073 -0.00028 0.00053
Br3 -0.00542 -0.00271 -0.00311
Br4 0.00099 -0.00010 0.00102
Br5 0.00212 -0.00381 0.00085
Br6 0.00085 0.00059 -0.00061
Br7 0.00074 0.00061 0.00051
Br8 -0.00093 0.00140 -0.00100
Br9 0.00007 0.00104 -0.00331
Br10 -0.00111 0.00081 -0.00018
Br11 0.00203 0.00238 -0.00019
Br12 -0.00717 0.00289 0.00289
Br13 -0.00124 -0.00115 -0.00073
Br14 0.00079 0.00025 0.00034
Br15 -0.00175 0.00145 -0.00068
Br16 0.00045 -0.00042 -0.00036
Br17 -0.00019 0.00052 0.00011
Br18 -0.00190 -0.00108 0.00132
Br19 -0.00082 -0.00075 -0.00002
Br20 0.00101 -0.00195 -0.00001
Br21 0.04809 0.00958 -0.00260
Br22 0.00002 -0.00020 -0.00075
Br23 -0.00099 0.00013 -0.00078
Br24 0.00041 0.00087 0.00208
Br25 0.00073 0.00089 0.00049
Br26 -0.00105 -0.00073 -0.00006
Br27 -0.00003 0.00065 0.00098
Br28 -0.00035 -0.00103 0.00024
Br29 0.00092 -0.00046 0.00003
Br30 -0.00373 0.00065 0.00063

Br21 moved by -0.00520 0.01407 0.00009
Li1 -0.00049 -0.00045 -0.00046
Li2 -0.00055 -0.00105 0.00052
Li3 0.00116 0.00093 -0.00017
Li4 0.00087 -0.00024 0.00011
Li5 -0.00231 0.00506 0.00080
Li6 0.00149 0.00094 0.00059
Li7 0.00022 0.00052 -0.00030
Na1 0.00299 0.00389 -0.00026
Na2 -0.00243 0.00257 -0.00793
Na3 0.00071 0.00074 0.00027
Na4 0.00076 -0.00047 -0.00052
Na5 -0.00084 -0.00064 -0.00004
Na6 0.00015 0.00074 0.00014
Na7 0.00497 0.00427 -0.00031
Na8 0.00052 -0.00047 -0.00019
Cu1 -0.00022 -0.00023 -0.00018
Cu2 0.00041 -0.00017 -0.00171
Cu3 0.00141 -0.00083 0.00054
Cu4 0.00064 -0.00049 0.00037
Cu5 -0.00026 0.00027 0.00160
Cu6 -0.00158 -0.00035 -0.00021
Cu7 -0.00057 0.00009 0.00043
Cu8 -0.00035 0.00052 -0.00065
Ga1 -0.00140 -0.00145 -0.00133
Ga2 -0.00429 0.00660 0.00088
Ga3 -0.00346 0.00293 0.00238
Ga4 0.00070 -0.00002 0.00272
Ga5 0.00017 -0.00221 -0.00135
Ga6 0.00013 0.00020 -0.00116
Ga7 -0.00020 0.00062 0.00088
Br1 0.00135 0.00071 -0.00196
Br2 -0.00027 0.00030 0.00037
Br3 -0.00237 -0.00220 0.00057
Br4 0.00091 -0.00034 0.00103
Br5 0.00227 -0.00384 0.00057
Br6 0.00105 0.00069 -0.00053
Br7 0.00040 0.00154 0.00042
Br8 -0.00276 0.00333 -0.00209
Br9 0.00154 0.00116 -0.00125
Br10 -0.00223 0.00149 -0.00083
Br11 0.00170 0.00265 -0.00027
Br12 -0.00439 0.00083 0.00185
Br13 -0.00139 -0.00136 -0.00091
Br14 0.00064 0.00045 0.00002
Br15 -0.00146 0.00161 -0.00040
Br16 0.00031 -0.00027 -0.00025
Br17 -0.00002 0.00074 -0.00001
Br18 -0.00120 -0.00258 -0.00221
Br19 -0.00046 -0.00036 -0.00003
Br20 0.00168 0.00535 0.00190
Br21 0.00873 -0.03391 0.00367
Br22 0.00035 -0.00038 -0.00095
Br23 -0.00128 0.00095 -0.00039
Br24 -0.00010 0.00096 0.00380
Br25 0.00148 0.00186 0.00152
Br26 -0.00102 -0.00082 -0.00011
Br27 -0.00001 0.00071 0.00123
Br28 0.00071 0.00142 0.00066
Br29 0.00125 -0.00029 -0.00016
Br30 -0.00338 -0.00193 -0.00074

Br21 moved by 0.00520 -0.01407 -0.00009
Li1 -0.00007 0.00001 -0.00067
Li2 -0.00130 0.00026 0.00087
Li3 -0.00076 -0.00063 -0.00139
Li4 -0.00070 0.00307 -0.00013
Li5 0.00308 -0.00544 -0.00137
Li6 0.00098 0.00130 -0.00084
Li7 -0.00014 -0.00104 0.00105
Na1 -0.00224 -0.00342 0.00085
Na2 0.00292 -0.00257 0.00844
Na3 -0.00131 -0.00035 -0.00063
Na4 -0.00105 0.00002 0.00012
Na5 -0.00024 0.00100 -0.00063
Na6 0.00020 0.00048 -0.00021
Na7 -0.00526 -0.00473 -0.00026
Na8 -0.00006 0.00055 0.00070
Cu1 0.00088 0.00093 0.00148
Cu2 0.00001 -0.00018 0.00074
Cu3 0.00114 -0.00082 0.00064
Cu4 -0.00016 -0.00010 0.00093
Cu5 0.00027 -0.00006 0.00148
Cu6 -0.00138 0.00093 -0.00105
Cu7 -0.00057 -0.00003 0.00057
Cu8 -0.00082 0.00091 0.00013
Ga1 0.00087 0.00098 -0.00260
Ga2 0.00420 -0.00803 -0.00233
Ga3 -0.00391 0.00308 0.00164
Ga4 0.00103 -0.00033 0.00429
Ga5 -0.00048 0.00387 -0.00032
Ga6 0.00097 -0.00014 0.00003
Ga7 0.00024 0.00062 0.00024
Br1 -0.00101 -0.00010 0.00101
Br2 -0.00107 -0.00068 0.00091
Br3 -0.00267 -0.00132 -0.00128
Br4 0.00145 0.00007 0.00058
Br5 0.00205 -0.00377 0.00085
Br6 0.00015 0.00052 -0.00073
Br7 0.00183 -0.00198 0.00046
Br8 0.00402 -0.00692 0.00283
Br9 0.00170 0.00201 -0.00114
Br10 0.00196 -0.00364 0.00220
Br11 0.00229 0.00101 -0.00002
Br12 0.00585 0.00034 -0.00065
Br13 -0.00141 -0.00102 -0.00035
Br14 0.00065 0.00014 0.00004
Br15 -0.00092 0.00140 -0.00153
Br16 0.00078 -0.00044 -0.00047
Br17 0.00004 0.00055 0.00014
Br18 -0.00281 0.00110 -0.00358
Br19 -0.00009 -0.00054 0.00019
Br20 -0.00082 -0.00783 -0.00131
Br21 -0.00846 0.03530 -0.00327
Br22 0.00045 0.00006 -0.00077
Br23 -0.00026 -0.00089 -0.00094
Br24 0.00067 -0.00048 -0.00344
Br25 -0.00135 -0.00244 -0.00304
Br26 -0.00094 -0.00057 -0.00010
Br27 0.00024 0.00021 -0.00001
Br28 -0.00147 -0.00192 0.00027
Br29 0.00137 -0.00051 0.00077
Br30 0.00187 0.00245 0.00059

Br21 moved by -0.00155 -0.00655 0.01341
Li1 0.00047 0.00033 -0.00063
Li2 -0.00092 -0.00085 0.00076
Li3 0.00003 0.00006 -0.00041
Li4 -0.00020 0.00208 0.00027
Li5 0.00099 -0.00269 0.00070
Li6 0.00124 0.00140 -0.00054
Li7 0.00076 -0.00066 -0.00014
Na1 -0.00724 -0.00635 0.00287
Na2 0.00698 -0.00512 0.02348
Na3 -0.00039 0.00018 0.00012
Na4 -0.00002 -0.00043 -0.00015
Na5 -0.00071 0.00110 -0.00034
Na6 -0.00006 0.00103 -0.00090
Na7 -0.00563 -0.00432 0.00018
Na8 0.00035 -0.00033 0.00023
Cu1 0.00051 0.00050 0.00090
Cu2 0.00027 -0.00020 -0.00130
Cu3 0.00114 -0.00102 0.00038
Cu4 0.00040 -0.00013 0.00064
Cu5 -0.00074 0.00020 0.00094
Cu6 -0.00145 0.00016 -0.00073
Cu7 0.00060 -0.00008 -0.00022
Cu8 -0.00055 0.00054 -0.00039
Ga1 0.00007 0.00019 -0.00181
Ga2 -0.00126 -0.00076 0.00197
Ga3 -0.00353 0.00317 0.00130
Ga4 0.00081 -0.00040 0.00282
Ga5 -0.00055 0.00199 -0.00009
Ga6 0.00015 -0.00050 -0.00122
Ga7 0.00019 0.00089 0.00045
Br1 -0.00225 -0.00268 0.00299
Br2 -0.00084 -0.00047 0.00047
Br3 -0.00141 -0.00114 0.00040
Br4 0.00092 -0.00018 0.00111
Br5 0.00214 -0.00407 0.00128
Br6 0.00102 0.00083 -0.00035
Br7 0.00084 -0.00012 0.00040
Br8 0.00308 -0.00523 0.00162
Br9 0.00249 0.00196 -0.00067
Br10 0.00159 -0.00320 0.00073
Br11 0.00206 0.00179 -0.00038
Br12 -0.00128 0.00163 0.00041
Br13 -0.00110 -0.00123 0.00000
Br14 0.00063 0.00000 0.00116
Br15 -0.00134 0.00185 -0.00053
Br16 0.00040 -0.00033 -0.00021
Br17 -0.00022 0.00051 0.00011
Br18 -0.00619 -0.00009 0.00858
Br19 -0.00038 -0.00066 -0.00025
Br20 0.00027 -0.00295 -0.00077
Br21 0.01088 0.02394 -0.04806
Br22 0.00021 -0.00015 -0.00030
Br23 -0.00057 -0.00039 -0.00066
Br24 -0.00039 0.00182 0.00305
Br25 0.00030 -0.00015 -0.00036
Br26 -0.00108 -0.00083 0.00003
Br27 -0.00008 0.00090 0.00099
Br28 -0.00055 -0.00111 0.00007
Br29 0.00119 -0.00050 0.00012
Br30 -0.00166 0.00047 -0.00012

Br21 moved by 0.00155 0.00655 -0.01341
Li1 -0.00102 -0.00075 -0.00049
Li2 -0.00094 0.00005 0.00063
Li3 0.00036 0.00023 -0.00114
Li4 0.00036 0.00075 -0.00028
Li5 0.00032 0.00151 -0.00144
Li6 0.00123 0.00084 0.00030
Li7 -0.00067 0.00013 0.00089
Na1 0.00821 0.00702 -0.00225
Na2 -0.00600 0.00485 -0.02174
Na3 -0.00021 0.00021 -0.00047
Na4 -0.00026 -0.00002 -0.00026
Na5 -0.00037 -0.00073 -0.00032
Na6 0.00041 0.00018 0.00082
Na7 0.00532 0.00380 -0.00080
Na8 0.00010 0.00041 0.00028
Cu1 0.00017 0.00020 0.00042
Cu2 0.00015 -0.00014 0.00032
Cu3 0.00141 -0.00062 0.00080
Cu4 0.00010 -0.00046 0.00064
Cu5 0.00075 0.00000 0.00213
Cu6 -0.00151 0.00041 -0.00052
Cu7 -0.00176 0.00015 0.00122
Cu8 -0.00061 0.00088 -0.00014
Ga1 -0.00060 -0.00066 -0.00210
Ga2 0.00084 -0.00023 -0.00305
Ga3 -0.00385 0.00284 0.00271
Ga4 0.00092 0.00004 0.00417
Ga5 0.00022 -0.00033 -0.00157
Ga6 0.00096 0.00058 0.00009
Ga7 -0.00014 0.00034 0.00066
Br1 0.00253 0.00319 -0.00385
Br2 -0.00051 0.00008 0.00081
Br3 -0.00361 -0.00237 -0.00109
Br4 0.00143 -0.00008 0.00051
Br5 0.00217 -0.00355 0.00014
Br6 0.00018 0.00038 -0.00091
Br7 0.00137 -0.00030 0.00048
Br8 -0.00180 0.00162 -0.00085
Br9 0.00073 0.00120 -0.00174
Br10 -0.00189 0.00108 0.00060
Br11 0.00193 0.00186 0.00009
Br12 0.00277 -0.00043 0.00076
Br13 -0.00169 -0.00116 -0.00124
Br14 0.00066 0.00058 -0.00112
Br15 -0.00103 0.00115 -0.00139
Br16 0.00069 -0.00039 -0.00051
Br17 0.00023 0.00077 0.00002
Br18 0.00237 -0.00141 -0.01485
Br19 -0.00018 -0.00025 0.00041
Br20 0.00056 0.00034 0.00133
Br21 -0.01163 -0.02193 0.04747
Br22 0.00058 -0.00018 -0.00142
Br23 -0.00097 0.00044 -0.00068
Br24 0.00095 -0.00131 -0.00267
Br25 -0.00015 -0.00040 -0.00112
Br26 -0.00087 -0.00056 -0.00024
Br27 0.00031 0.00001 0.00024
Br28 -0.00021 0.00063 0.00086
Br29 0.00143 -0.00030 0.00049
Br30 0.00014 0.00001 -0.00005

Br22 moved by 0.01500 0.00002 0.00002
Li1 0.00350 -0.00301 -0.00141
Li2 -0.00050 -0.00045 0.00058
Li3 0.00127 0.00023 -0.00092
Li4 0.00021 0.00126 -0.00047
Li5 0.00031 -0.00075 -0.00042
Li6 -0.00141 -0.00124 0.00004
Li7 0.00396 0.00093 0.00006
Na1 0.00021 0.00023 -0.00005
Na2 -0.00101 -0.00035 0.00005
Na3 -0.00003 0.00023 0.00001
Na4 -0.00010 -0.00022 -0.00020
Na5 -0.00119 0.00068 0.00000
Na6 -0.00065 0.00062 -0.00037
Na7 -0.00003 -0.00021 0.00032
Na8 -0.00002 -0.00022 0.00030
Cu1 0.00065 0.00021 0.00029
Cu2 -0.00024 -0.00044 -0.00061
Cu3 0.00206 -0.00110 0.00029
Cu4 0.00015 -0.00034 0.00067
Cu5 -0.00041 0.00087 0.00088
Cu6 -0.00122 -0.00038 -0.00092
Cu7 -0.00060 -0.00003 0.00054
Cu8 -0.00030 0.00012 -0.00041
Ga1 -0.00005 -0.00024 -0.00203
Ga2 -0.00044 -0.00022 -0.00097
Ga3 0.00026 0.00378 0.00292
Ga4 0.00192 0.00160 0.00309
Ga5 -0.00024 0.00071 -0.00115
Ga6 0.00118 0.00060 -0.00014
Ga7 -0.00003 0.00089 0.00138
Br1 0.00930 -0.00189 -0.00323
Br2 -0.00084 -0.00050 0.00063
Br3 -0.00047 -0.00524 0.00132
Br4 0.00367 0.00123 0.00496
Br5 0.00376 -0.00674 0.00420
Br6 0.00119 -0.00136 -0.00064
Br7 0.00122 -0.00013 0.00066
Br8 0.00069 -0.00171 0.00050
Br9 0.00152 0.00133 -0.00103
Br10 0.00238 0.00005 0.00251
Br11 0.00210 0.00198 0.00017
Br12 0.00093 0.00170 -0.00088
Br13 0.00240 -0.00176 -0.00209
Br14 0.00103 0.00036 0.00004
Br15 -0.00186 0.00175 -0.00093
Br16 0.00114 -0.00046 -0.00075
Br17 -0.00010 0.00057 -0.00002
Br18 -0.00181 -0.00108 -0.00275
Br19 -0.00099 -0.00064 -0.00050
Br20 0.00057 -0.00119 0.00056
Br21 0.00040 0.00105 0.00007
Br22 -0.03146 0.00781 -0.00473
Br23 -0.00085 0.00205 -0.00012
Br24 0.00073 0.00071 0.00033
Br25 -0.00041 -0.00050 -0.00098
Br26 -0.00112 -0.00091 -0.00046
Br27 0.00013 0.00065 0.00064
Br28 -0.00047 -0.00033 0.00042
Br29 0.00119 -0.00056 0.00052
Br30 -0.00082 0.00024 0.00021

Br22 moved by -0.01500 -0.00002 -0.00002
Li1 -0.00401 0.00240 0.00022
Li2 -0.00136 -0.00036 0.00082
Li3 -0.00087 0.00006 -0.00065
Li4 -0.00005 0.00157 0.00045
Li5 0.00097 -0.00039 -0.00034
Li6 0.00387 0.00350 -0.00028
Li7 -0.00349 -0.00118 0.00061
Na1 0.00044 0.00022 0.00067
Na2 0.00150 0.00028 0.00040
Na3 -0.00057 0.00015 -0.00036
Na4 -0.00018 -0.00022 -0.00021
Na5 0.00012 -0.00029 -0.00066
Na6 0.00101 0.00061 0.00029
Na7 -0.00018 -0.00027 -0.00088
Na8 0.00047 0.00029 0.00021
Cu1 0.00003 0.00048 0.00102
Cu2 0.00065 0.00009 -0.00036
Cu3 0.00048 -0.00054 0.00089
Cu4 0.00035 -0.00025 0.00062
Cu5 0.00042 -0.00067 0.00220
Cu6 -0.00175 0.00097 -0.00033
Cu7 -0.00054 0.00009 0.00046
Cu8 -0.00086 0.00130 -0.00011
Ga1 -0.00048 -0.00023 -0.00188
Ga2 0.00004 -0.00077 -0.00014
Ga3 -0.00764 0.00222 0.00101
Ga4 -0.00021 -0.00197 0.00389
Ga5 -0.00007 0.00096 -0.00050
Ga6 -0.00009 -0.00054 -0.00100
Ga7 0.00007 0.00032 -0.00028
Br1 -0.00870 0.00241 0.00220
Br2 -0.00051 0.00012 0.00064
Br3 -0.00458 0.00181 -0.00203
Br4 -0.00125 -0.00144 -0.00326
Br5 0.00056 -0.00093 -0.00274
Br6 0.00000 0.00260 -0.00063
Br7 0.00099 -0.00030 0.00021
Br8 0.00062 -0.00195 0.00029
Br9 0.00171 0.00184 -0.00137
Br10 -0.00276 -0.00216 -0.00123
Br11 0.00188 0.00167 -0.00048
Br12 0.00055 -0.00050 0.00207
Br13 -0.00534 -0.00061 0.00090
Br14 0.00026 0.00021 0.00002
Br15 -0.00051 0.00125 -0.00101
Br16 -0.00006 -0.00025 0.00004
Br17 0.00013 0.00072 0.00015
Br18 -0.00217 -0.00041 -0.00312
Br19 0.00043 -0.00026 0.00069
Br20 0.00026 -0.00141 0.00000
Br21 -0.00035 0.00088 0.00031
Br22 0.03174 -0.00828 0.00319
Br23 -0.00067 -0.00198 -0.00122
Br24 -0.00016 -0.00022 0.00002
Br25 0.00056 -0.00006 -0.00051
Br26 -0.00084 -0.00048 0.00026
Br27 0.00009 0.00027 0.00059
Br28 -0.00029 -0.00016 0.00050
Br29 0.00143 -0.00024 0.00008
Br30 -0.00069 0.00026 -0.00037

Br22 moved by -0.00520 0.01407 0.00009
Li1 -0.00319 0.00490 0.00048
Li2 -0.00107 -0.00098 0.00110
Li3 -0.00017 0.00127 -0.00110
Li4 -0.00016 0.00124 -0.00052
Li5 0.00036 -0.00081 -0.00023
Li6 -0.00030 0.00117 -0.00004
Li7 -0.00073 0.00132 0.00036
Na1 0.00048 0.00015 0.00077
Na2 0.00094 0.00072 0.00031
Na3 -0.00029 0.00016 0.00019
Na4 -0.00024 -0.00023 -0.00059
Na5 -0.00038 -0.00017 -0.00046
Na6 0.00067 0.00095 0.00020
Na7 -0.00013 0.00026 -0.00048
Na8 -0.00022 -0.00056 0.00040
Cu1 0.00095 -0.00064 0.00072
Cu2 0.00035 -0.00020 -0.00053
Cu3 0.00056 0.00024 0.00125
Cu4 0.00031 -0.00011 0.00042
Cu5 0.00061 -0.00144 0.00256
Cu6 -0.00202 0.00131 0.00000
Cu7 -0.00050 -0.00010 0.00055
Cu8 -0.00077 0.00066 -0.00051
Ga1 -0.00010 -0.00083 -0.00219
Ga2 -0.00015 -0.00052 -0.00063
Ga3 -0.00421 0.00565 0.00266
Ga4 0.00141 -0.00282 0.00464
Ga5 0.00009 0.00077 -0.00076
Ga6 0.00003 -0.00147 -0.00172
Ga7 0.00001 0.00099 -0.00009
Br1 -0.00471 0.00011 0.00093
Br2 -0.00077 0.00033 0.00077
Br3 -0.00605 0.00227 -0.00289
Br4 0.00172 -0.00070 0.00165
Br5 -0.00131 0.00073 -0.00543
Br6 -0.00108 0.00470 -0.00089
Br7 0.00101 -0.00020 0.00063
Br8 0.00071 -0.00176 0.00017
Br9 0.00164 0.00186 -0.00144
Br10 -0.00012 -0.00135 0.00092
Br11 0.00204 0.00208 -0.00039
Br12 0.00172 0.00152 -0.00100
Br13 -0.00200 -0.00180 -0.00045
Br14 0.00073 0.00043 -0.00014
Br15 -0.00164 0.00332 -0.00029
Br16 -0.00021 -0.00020 0.00042
Br17 -0.00001 0.00061 0.00023
Br18 -0.00223 -0.00030 -0.00306
Br19 -0.00077 0.00068 0.00379
Br20 0.00025 -0.00075 0.00053
Br21 -0.00007 0.00072 0.00015
Br22 0.01878 -0.02808 -0.00149
Br23 0.00041 0.00554 0.00025
Br24 0.00035 0.00023 0.00021
Br25 0.00068 -0.00003 -0.00041
Br26 -0.00108 -0.00100 -0.00028
Br27 0.00011 0.00068 0.00062
Br28 -0.00036 -0.00022 0.00050
Br29 0.00131 -0.00012 -0.00003
Br30 -0.00077 0.00006 -0.00034

Br22 moved by 0.00520 -0.01407 -0.00009
Li1 0.00304 -0.00598 -0.00184
Li2 -0.00079 0.00018 0.00030
Li3 0.00057 -0.00098 -0.00046
Li4 0.00032 0.00159 0.00051
Li5 0.00092 -0.00032 -0.00053
Li6 0.00276 0.00106 -0.00020
Li7 0.00084 -0.00183 0.00038
Na1 0.00017 0.00030 -0.00014
Na2 -0.00044 -0.00077 0.00013
Na3 -0.00031 0.00022 -0.00054
Na4 -0.00003 -0.00022 0.00018
Na5 -0.00070 0.00054 -0.00020
Na6 -0.00032 0.00026 -0.00027
Na7 -0.00009 -0.00074 -0.00008
Na8 0.00067 0.00063 0.00011
Cu1 -0.00027 0.00133 0.00061
Cu2 0.00008 -0.00014 -0.00044
Cu3 0.00198 -0.00186 -0.00006
Cu4 0.00019 -0.00048 0.00086
Cu5 -0.00061 0.00165 0.00051
Cu6 -0.00094 -0.00072 -0.00125
Cu7 -0.00064 0.00016 0.00045
Cu8 -0.00040 0.00077 -0.00001
Ga1 -0.00043 0.00035 -0.00172
Ga2 -0.00025 -0.00047 -0.00049
Ga3 -0.00316 0.00034 0.00128
Ga4 0.00029 0.00248 0.00241
Ga5 -0.00040 0.00089 -0.00088
Ga6 0.00105 0.00153 0.00057
Ga7 0.00003 0.00024 0.00120
Br1 0.00507 0.00050 -0.00188
Br2 -0.00057 -0.00071 0.00050
Br3 0.00092 -0.00567 0.00212
Br4 0.00062 0.00041 -0.00005
Br5 0.00573 -0.00848 0.00699
Br6 0.00224 -0.00339 -0.00039
Br7 0.00119 -0.00023 0.00025
Br8 0.00061 -0.00191 0.00062
Br9 0.00158 0.00130 -0.00096
Br10 -0.00020 -0.00073 0.00042
Br11 0.00194 0.00158 0.00008
Br12 -0.00022 -0.00032 0.00218
Br13 -0.00078 -0.00060 -0.00081
Br14 0.00056 0.00016 0.00019
Br15 -0.00073 -0.00027 -0.00163
Br16 0.00127 -0.00052 -0.00113
Br17 0.00003 0.00068 -0.00010
Br18 -0.00175 -0.00118 -0.00280
Br19 0.00021 -0.00158 -0.00364
Br20 0.00058 -0.00184 0.00003
Br21 0.00012 0.00120 0.00022
Br22 -0.01828 0.02837 0.00003
Br23 -0.00199 -0.00559 -0.00161
Br24 0.00022 0.00025 0.00014
Br25 -0.00052 -0.00053 -0.00108
Br26 -0.00088 -0.00039 0.00008
Br27 0.00011 0.00024 0.00062
Br28 -0.00040 -0.00027 0.00043
Br29 0.00132 -0.00068 0.00062
Br30 -0.00075 0.00044 0.00018

Br22 moved by -0.00155 -0.00655 0.01341
Li1 0.00110 -0.00381 0.00035
Li2 -0.00077 0.00104 0.00033
Li3 -0.00110 0.00006 -0.00324
Li4 -0.00045 0.00039 -0.00032
Li5 0.00128 0.00055 -0.00115
Li6 0.00123 0.00067 0.00119
Li7 0.00194 0.00052 0.00245
Na1 0.00018 0.00068 -0.00049
Na2 -0.00007 0.00014 0.00054
Na3 -0.00012 0.00095 -0.00142
Na4 -0.00028 -0.00046 -0.00100
Na5 -0.00046 -0.00081 -0.00059
Na6 0.00000 0.00056 0.00074
Na7 0.00071 -0.00053 -0.00129
Na8 0.00012 0.00024 -0.00003
Cu1 0.00011 0.00043 0.00063
Cu2 -0.00001 -0.00046 -0.00003
Cu3 0.00065 -0.00050 0.00125
Cu4 -0.00012 -0.00012 0.00064
Cu5 -0.00033 0.00140 0.00094
Cu6 0.00055 -0.00371 -0.00274
Cu7 -0.00032 0.00030 0.00072
Cu8 -0.00061 0.00052 -0.00002
Ga1 0.00123 -0.00200 -0.00301
Ga2 -0.00066 -0.00082 -0.00166
Ga3 -0.00268 0.00256 0.02292
Ga4 -0.00117 0.00310 0.00727
Ga5 -0.00271 0.00173 -0.00230
Ga6 0.00065 0.00065 0.00045
Ga7 0.00161 0.00236 -0.00002
Br1 -0.00356 0.00173 -0.00048
Br2 -0.00072 0.00007 0.00095
Br3 0.00142 -0.00697 0.00050
Br4 0.00308 0.00111 -0.00017
Br5 0.00481 -0.00717 0.00443
Br6 0.00050 0.00004 -0.00094
Br7 0.00311 0.00105 0.00068
Br8 0.00147 -0.00374 0.00192
Br9 0.00134 0.00117 -0.00059
Br10 0.00157 0.00033 0.00170
Br11 0.00235 0.00103 0.00371
Br12 -0.00175 -0.00352 0.00479
Br13 -0.00278 -0.00101 -0.00127
Br14 0.00049 0.00051 -0.00033
Br15 -0.00046 0.00012 -0.00208
Br16 0.00052 -0.00004 -0.00043
Br17 -0.00122 0.00048 0.00042
Br18 -0.00175 -0.00135 -0.00260
Br19 -0.00236 0.00483 0.00670
Br20 0.00088 -0.00152 0.00052
Br21 -0.00013 0.00092 0.00073
Br22 -0.00354 0.00901 -0.04061
Br23 -0.00088 -0.00119 -0.00145
Br24 0.00009 -0.00012 -0.00058
Br25 -0.00025 -0.00005 -0.00089
Br26 -0.00123 -0.00121 -0.00037
Br27 0.00013 0.00057 0.00052
Br28 -0.00100 0.00060 0.00122
Br29 0.00106 -0.00123 0.00197
Br30 -0.00027 0.00012 0.00092

Br22 moved by 0.00155 0.00655 -0.01341
Li1 -0.00164 0.00336 -0.00151
Li2 -0.00108 -0.00185 0.00105
Li3 0.00137 0.00029 0.00139
Li4 0.00061 0.00244 0.00029
Li5 -0.00001 -0.00168 0.00038
Li6 0.00119 0.00154 -0.00142
Li7 -0.00171 -0.00094 -0.00173
Na1 0.00047 -0.00023 0.00111
Na2 0.00057 -0.00019 -0.00010
Na3 -0.00047 -0.00056 0.00107
Na4 0.00000 0.00001 0.00060
Na5 -0.00061 0.00117 -0.00008
Na6 0.00037 0.00065 -0.00080
Na7 -0.00093 0.00006 0.00072
Na8 0.00033 -0.00017 0.00053
Cu1 0.00057 0.00026 0.00068
Cu2 0.00044 0.00011 -0.00094
Cu3 0.00191 -0.00114 -0.00007
Cu4 0.00061 -0.00047 0.00065
Cu5 0.00034 -0.00120 0.00214
Cu6 -0.00346 0.00421 0.00145
Cu7 -0.00082 -0.00023 0.00029
Cu8 -0.00056 0.00091 -0.00050
Ga1 -0.00176 0.00154 -0.00093
Ga2 0.00026 -0.00017 0.00053
Ga3 -0.00449 0.00349 -0.01746
Ga4 0.00289 -0.00342 -0.00032
Ga5 0.00237 -0.00007 0.00062
Ga6 0.00046 -0.00058 -0.00158
Ga7 -0.00155 -0.00112 0.00115
Br1 0.00385 -0.00114 -0.00043
Br2 -0.00063 -0.00045 0.00034
Br3 -0.00652 0.00353 -0.00120
Br4 -0.00073 -0.00138 0.00174
Br5 -0.00040 -0.00056 -0.00290
Br6 0.00070 0.00117 -0.00033
Br7 -0.00087 -0.00146 0.00019
Br8 -0.00013 0.00005 -0.00111
Br9 0.00189 0.00199 -0.00182
Br10 -0.00189 -0.00241 -0.00034
Br11 0.00165 0.00262 -0.00395
Br12 0.00331 0.00481 -0.00369
Br13 -0.00002 -0.00138 0.00001
Br14 0.00080 0.00007 0.00038
Br15 -0.00191 0.00288 0.00016
Br16 0.00057 -0.00068 -0.00029
Br17 0.00122 0.00080 -0.00029
Br18 -0.00223 -0.00014 -0.00326
Br19 0.00182 -0.00583 -0.00659
Br20 -0.00004 -0.00107 0.00005
Br21 0.00017 0.00099 -0.00035
Br22 0.00401 -0.00944 0.03788
Br23 -0.00065 0.00127 0.00011
Br24 0.00048 0.00060 0.00093
Br25 0.00039 -0.00050 -0.00061
Br26 -0.00073 -0.00019 0.00017
Br27 0.00010 0.00034 0.00071
Br28 0.00024 -0.00107 -0.00028
Br29 0.00156 0.00043 -0.00138
Br30 -0.00125 0.00037 -0.00109

Br23 moved by 0.01500 0.00002 0.00002
Li1 0.00230 0.00104 -0.00122
Li2 -0.00151 -0.00022 0.00086
Li3 0.00114 0.00035 -0.00077
Li4 0.00322 0.00134 0.00095
Li5 0.00110 -0.00045 -0.00059
Li6 0.00860 -0.00449 -0.00151
Li7 -0.00016 -0.00038 0.00039
Na1 0.00015 0.00056 0.00051
Na2 -0.00004 0.00045 0.00040
Na3 -0.00014 0.00017 -0.00006
Na4 0.00022 -0.00036 0.00028
Na5 -0.00216 -0.00013 -0.00101
Na6 -0.00051 0.00113 0.00035
Na7 -0.00047 -0.00052 -0.00031
Na8 0.00604 0.00434 -0.00038
Cu1 0.00351 -0.00339 -0.00121
Cu2 0.00043 -0.00043 -0.00043
Cu3 0.00162 -0.00073 0.00069
Cu4 0.00054 -0.00027 0.00083
Cu5 -0.00042 0.00053 0.00121
Cu6 -0.00149 0.00022 -0.00081
Cu7 -0.00044 -0.00013 0.00164
Cu8 -0.00080 0.00041 -0.00033
Ga1 -0.00039 -0.00045 0.00002
Ga2 -0.00054 -0.00030 -0.00135
Ga3 -0.00324 0.00262 0.00156
Ga4 -0.00003 0.00060 0.00426
Ga5 0.00004 0.00083 -0.00183
Ga6 -0.00112 -0.00076 -0.00106
Ga7 -0.00033 0.00139 0.00109
Br1 0.00096 0.00057 -0.00038
Br2 0.00676 -0.00106 -0.00374
Br3 -0.00263 -0.00200 -0.00041
Br4 0.00124 0.00006 0.00083
Br5 0.00460 -0.00251 0.00357
Br6 0.00543 -0.00532 0.00238
Br7 0.00085 -0.00016 0.00056
Br8 0.00045 -0.00171 0.00052
Br9 0.00171 0.00165 -0.00129
Br10 0.00287 -0.00639 0.00452
Br11 0.00337 0.00260 0.00183
Br12 0.00081 0.00079 0.00061
Br13 -0.00150 -0.00206 -0.00112
Br14 0.00773 -0.00042 -0.00274
Br15 -0.00074 0.00166 -0.00102
Br16 0.00042 -0.00040 -0.00055
Br17 -0.00003 0.00045 -0.00016
Br18 -0.00155 -0.00089 -0.00283
Br19 0.00047 0.00151 -0.00298
Br20 -0.00082 -0.00437 -0.00296
Br21 0.00024 0.00050 0.00021
Br22 0.00029 0.00108 -0.00039
Br23 -0.04603 0.01357 0.00453
Br24 0.00018 0.00066 0.00022
Br25 0.00030 -0.00011 -0.00058
Br26 -0.00096 -0.00141 -0.00100
Br27 0.00019 0.00112 0.00003
Br28 0.00017 0.00015 0.00029
Br29 0.00153 -0.00057 0.00000
Br30 -0.00102 0.00025 -0.00011

Br23 moved by -0.01500 -0.00002 -0.00002
Li1 -0.00254 -0.00121 0.00004
Li2 -0.00034 -0.00058 0.00053
Li3 -0.00075 -0.00005 -0.00079
Li4 -0.00303 0.00149 -0.00099
Li5 0.00017 -0.00069 -0.00017
Li6 -0.00644 0.00718 0.00141
Li7 0.00025 -0.00014 0.00036
Na1 0.00051 -0.00012 0.00011
Na2 0.00054 -0.00051 0.00004
Na3 -0.00046 0.00021 -0.00029
Na4 -0.00050 -0.00009 -0.00069
Na5 0.00108 0.00049 0.00035
Na6 0.00087 0.00009 -0.00043
Na7 0.00025 0.00003 -0.00025
Na8 -0.00587 -0.00464 0.00095
Cu1 -0.00262 0.00360 0.00230
Cu2 -0.00001 0.00008 -0.00054
Cu3 0.00093 -0.00092 0.00048
Cu4 -0.00004 -0.00032 0.00046
Cu5 0.00043 -0.00032 0.00187
Cu6 -0.00146 0.00035 -0.00045
Cu7 -0.00071 0.00019 -0.00065
Cu8 -0.00036 0.00101 -0.00019
Ga1 -0.00012 -0.00003 -0.00392
Ga2 0.00014 -0.00069 0.00024
Ga3 -0.00412 0.00338 0.00245
Ga4 0.00175 -0.00095 0.00273
Ga5 -0.00037 0.00084 0.00019
Ga6 0.00223 0.00084 -0.00007
Ga7 0.00038 -0.00016 0.00002
Br1 -0.00062 0.00002 -0.00056
Br2 -0.00792 0.00065 0.00491
Br3 -0.00239 -0.00151 -0.00027
Br4 0.00111 -0.00033 0.00079
Br5 -0.00023 -0.00506 -0.00208
Br6 -0.00421 0.00646 -0.00361
Br7 0.00137 -0.00026 0.00032
Br8 0.00088 -0.00197 0.00028
Br9 0.00152 0.00151 -0.00112
Br10 -0.00321 0.00437 -0.00324
Br11 0.00061 0.00104 -0.00214
Br12 0.00067 0.00040 0.00058
Br13 -0.00129 -0.00032 -0.00012
Br14 -0.00663 0.00102 0.00287
Br15 -0.00164 0.00134 -0.00091
Br16 0.00067 -0.00032 -0.00017
Br17 0.00004 0.00083 0.00030
Br18 -0.00243 -0.00060 -0.00303
Br19 -0.00105 -0.00242 0.00313
Br20 0.00163 0.00181 0.00356
Br21 -0.00020 0.00143 0.00017
Br22 0.00048 -0.00143 -0.00133
Br23 0.04450 -0.01339 -0.00583
Br24 0.00039 -0.00018 0.00012
Br25 -0.00016 -0.00045 -0.00091
Br26 -0.00100 0.00001 0.00079
Br27 0.00003 -0.00021 0.00120
Br28 -0.00093 -0.00063 0.00064
Br29 0.00108 -0.00023 0.00060
Br30 -0.00050 0.00025 -0.00006

Br23 moved by -0.00520 0.01407 0.00009
Li1 -0.00118 0.00138 -0.00052
Li2 -0.00071 -0.00081 0.00060
Li3 -0.00022 -0.00087 -0.00040
Li4 -0.00097 0.00402 -0.00061
Li5 -0.00044 -0.00147 -0.00044
Li6 -0.00778 0.01067 0.00187
Li7 -0.00076 -0.00092 0.00047
Na1 0.00102 -0.00072 -0.00019
Na2 0.00063 -0.00104 -0.00006
Na3 -0.00050 0.00007 -0.00030
Na4 -0.00010 -0.00010 0.00022
Na5 0.00053 0.00112 -0.00003
Na6 0.00029 0.00040 -0.00032
Na7 -0.00036 -0.00042 -0.00013
Na8 0.00370 0.00443 0.00007
Cu1 -0.00489 0.00558 0.00291
Cu2 -0.00003 -0.00042 -0.00021
Cu3 0.00068 -0.00091 0.00044
Cu4 0.00011 -0.00027 0.00044
Cu5 0.00000 0.00032 0.00152
Cu6 -0.00142 0.00017 -0.00061
Cu7 -0.00059 0.00051 0.00012
Cu8 -0.00056 0.00055 -0.00028
Ga1 -0.00049 0.00132 -0.00300
Ga2 0.00029 -0.00089 0.00067
Ga3 -0.00408 0.00265 0.00030
Ga4 0.00270 -0.00277 0.00214
Ga5 -0.00024 0.00112 -0.00114
Ga6 0.00244 0.00145 0.00036
Ga7 0.00046 -0.00019 -0.00005
Br1 0.00023 0.00039 -0.00049
Br2 -0.00551 -0.00040 0.00343
Br3 -0.00259 -0.00121 -0.00033
Br4 0.00150 0.00013 0.00091
Br5 0.00248 -0.00391 0.00127
Br6 -0.00849 0.01002 -0.00577
Br7 0.00125 -0.00051 0.00034
Br8 0.00107 -0.00184 0.00075
Br9 0.00172 0.00157 -0.00132
Br10 -0.00578 0.00489 -0.00482
Br11 0.00221 0.00158 0.00032
Br12 0.00087 0.00096 0.00051
Br13 -0.00136 -0.00012 0.00010
Br14 -0.00228 -0.00048 0.00108
Br15 -0.00126 0.00166 -0.00105
Br16 0.00054 -0.00019 -0.00027
Br17 -0.00018 0.00070 0.00045
Br18 -0.00225 -0.00062 -0.00327
Br19 0.00154 0.00025 -0.00274
Br20 0.00036 0.00676 0.01065
Br21 -0.00015 0.00201 0.00017
Br22 0.00234 0.00572 0.00097
Br23 0.02760 -0.05125 -0.00629
Br24 0.00036 0.00079 0.00002
Br25 -0.00007 -0.00050 -0.00094
Br26 -0.00117 0.00009 0.00112
Br27 0.00027 0.00048 0.00029
Br28 -0.00080 -0.00084 0.00055
Br29 0.00123 -0.00032 0.00076
Br30 -0.00080 0.00047 -0.00023

Br23 moved by 0.00520 -0.01407 -0.00009
Li1 0.00065 -0.00178 -0.00060
Li2 -0.00114 0.00001 0.00079
Li3 0.00061 0.00118 -0.00115
Li4 0.00113 -0.00121 0.00059
Li5 0.00172 0.00033 -0.00032
Li6 0.00946 -0.00770 -0.00183
Li7 0.00084 0.00040 0.00028
Na1 -0.00037 0.00117 0.00081
Na2 -0.00013 0.00097 0.00050
Na3 -0.00011 0.00031 -0.00005
Na4 -0.00017 -0.00035 -0.00063
Na5 -0.00160 -0.00074 -0.00063
Na6 0.00007 0.00082 0.00024
Na7 0.00015 -0.00005 -0.00043
Na8 -0.00337 -0.00440 0.00046
Cu1 0.00649 -0.00594 -0.00212
Cu2 0.00045 0.00008 -0.00076
Cu3 0.00187 -0.00074 0.00073
Cu4 0.00038 -0.00032 0.00084
Cu5 0.00001 -0.00012 0.00157
Cu6 -0.00153 0.00040 -0.00064
Cu7 -0.00055 -0.00044 0.00088
Cu8 -0.00060 0.00087 -0.00024
Ga1 -0.00004 -0.00179 -0.00094
Ga2 -0.00069 -0.00011 -0.00178
Ga3 -0.00330 0.00337 0.00370
Ga4 -0.00098 0.00242 0.00486
Ga5 -0.00008 0.00054 -0.00052
Ga6 -0.00135 -0.00139 -0.00149
Ga7 -0.00041 0.00141 0.00115
Br1 0.00011 0.00019 -0.00045
Br2 0.00422 0.00002 -0.00216
Br3 -0.00243 -0.00230 -0.00035
Br4 0.00086 -0.00040 0.00070
Br5 0.00182 -0.00372 0.00013
Br6 0.00988 -0.00903 0.00465
Br7 0.00098 0.00009 0.00054
Br8 0.00026 -0.00183 0.00004
Br9 0.00150 0.00160 -0.00109
Br10 0.00532 -0.00688 0.00602
Br11 0.00178 0.00208 -0.00060
Br12 0.00062 0.00023 0.00068
Br13 -0.00143 -0.00227 -0.00134
Br14 0.00358 0.00106 -0.00103
Br15 -0.00112 0.00135 -0.00088
Br16 0.00055 -0.00053 -0.00045
Br17 0.00019 0.00059 -0.00032
Br18 -0.00173 -0.00086 -0.00260
Br19 -0.00210 -0.00119 0.00290
Br20 0.00046 -0.00945 -0.01029
Br21 0.00020 -0.00008 0.00021
Br22 -0.00149 -0.00593 -0.00267
Br23 -0.02935 0.05180 0.00535
Br24 0.00021 -0.00031 0.00032
Br25 0.00021 -0.00006 -0.00055
Br26 -0.00079 -0.00148 -0.00132
Br27 -0.00005 0.00043 0.00094
Br28 0.00003 0.00035 0.00039
Br29 0.00139 -0.00048 -0.00015
Br30 -0.00071 0.00002 0.00007

Br23 moved by -0.00155 -0.00655 0.01341
Li1 -0.00164 -0.00194 0.00128
Li2 -0.00096 -0.00054 0.00085
Li3 0.00015 0.00104 -0.00066
Li4 0.00148 -0.00074 0.00922
Li5 0.00036 -0.00067 -0.00023
Li6 0.00234 -0.00101 0.00033
Li7 0.00028 0.00003 0.00051
Na1 0.00054 0.00012 0.00006
Na2 0.00002 0.00049 0.00071
Na3 -0.00037 0.00029 -0.00054
Na4 -0.00037 -0.00006 -0.00123
Na5 -0.00066 -0.00011 0.00025
Na6 0.00022 0.00025 -0.00008
Na7 0.00041 0.00019 -0.00037
Na8 -0.00333 -0.00321 0.00132
Cu1 -0.00104 0.00194 -0.00038
Cu2 0.00009 0.00027 -0.00050
Cu3 0.00144 -0.00090 0.00055
Cu4 0.00037 -0.00024 0.00033
Cu5 0.00002 0.00026 0.00126
Cu6 -0.00151 0.00035 -0.00078
Cu7 -0.00027 0.00000 0.00001
Cu8 -0.00031 0.00115 -0.00031
Ga1 0.00055 -0.00131 -0.00272
Ga2 -0.00036 -0.00012 -0.00169
Ga3 -0.00357 0.00246 0.00244
Ga4 0.00022 0.00102 0.00429
Ga5 -0.00052 0.00061 -0.00109
Ga6 0.00014 -0.00006 -0.00083
Ga7 0.00047 -0.00036 -0.00016
Br1 -0.00006 0.00018 -0.00090
Br2 -0.00297 0.00030 0.00124
Br3 -0.00260 -0.00198 -0.00075
Br4 0.00109 -0.00020 0.00077
Br5 0.00339 -0.00287 0.00168
Br6 0.00463 -0.00382 0.00156
Br7 0.00137 -0.00001 0.00120
Br8 0.00075 -0.00184 0.00058
Br9 0.00139 0.00137 -0.00071
Br10 0.00427 -0.00568 0.00312
Br11 0.00228 0.00220 -0.00015
Br12 0.00072 0.00035 0.00047
Br13 -0.00149 -0.00116 -0.00079
Br14 -0.00227 0.00098 0.00039
Br15 -0.00129 0.00136 -0.00112
Br16 0.00058 -0.00043 -0.00006
Br17 -0.00021 0.00081 0.00035
Br18 -0.00188 -0.00104 -0.00244
Br19 -0.00371 -0.00411 0.00563
Br20 0.00036 0.00214 0.00233
Br21 0.00015 0.00090 0.00036
Br22 0.00002 -0.00214 -0.00203
Br23 0.00275 0.01669 -0.02637
Br24 0.00033 -0.00024 -0.00012
Br25 0.00006 -0.00032 -0.00049
Br26 -0.00125 0.00047 0.00121
Br27 -0.00023 -0.00041 0.00141
Br28 -0.00062 -0.00015 0.00060
Br29 0.00127 -0.00025 0.00088
Br30 -0.00063 -0.00009 0.00027

Br23 moved by 0.00155 0.00655 -0.01341
Li1 0.00119 0.00157 -0.00239
Li2 -0.00089 -0.00027 0.00054
Li3 0.00024 -0.00074 -0.00090
Li4 -0.00152 0.00360 -0.01008
Li5 0.00092 -0.00047 -0.00053
Li6 0.00020 0.00317 -0.00057
Li7 -0.00018 -0.00055 0.00023
Na1 0.00011 0.00033 0.00056
Na2 0.00048 -0.00055 -0.00027
Na3 -0.00023 0.00009 0.00018
Na4 0.00009 -0.00039 0.00082
Na5 -0.00042 0.00049 -0.00091
Na6 0.00014 0.00097 0.00000
Na7 -0.00063 -0.00067 -0.00019
Na8 0.00366 0.00317 -0.00084
Cu1 0.00162 -0.00113 0.00174
Cu2 0.00033 -0.00061 -0.00047
Cu3 0.00111 -0.00074 0.00062
Cu4 0.00012 -0.00035 0.00096
Cu5 -0.00001 -0.00006 0.00183
Cu6 -0.00144 0.00022 -0.00047
Cu7 -0.00087 0.00006 0.00099
Cu8 -0.00085 0.00028 -0.00021
Ga1 -0.00109 0.00085 -0.00121
Ga2 -0.00004 -0.00088 0.00058
Ga3 -0.00379 0.00355 0.00157
Ga4 0.00151 -0.00137 0.00269
Ga5 0.00020 0.00106 -0.00057
Ga6 0.00096 0.00013 -0.00030
Ga7 -0.00042 0.00158 0.00127
Br1 0.00040 0.00040 -0.00004
Br2 0.00162 -0.00069 0.00006
Br3 -0.00242 -0.00153 0.00008
Br4 0.00126 -0.00007 0.00084
Br5 0.00093 -0.00473 -0.00028
Br6 -0.00339 0.00499 -0.00283
Br7 0.00084 -0.00042 -0.00033
Br8 0.00057 -0.00183 0.00022
Br9 0.00184 0.00180 -0.00170
Br10 -0.00468 0.00365 -0.00182
Br11 0.00172 0.00146 -0.00013
Br12 0.00077 0.00085 0.00072
Br13 -0.00130 -0.00123 -0.00046
Br14 0.00355 -0.00039 -0.00034
Br15 -0.00108 0.00164 -0.00081
Br16 0.00051 -0.00029 -0.00066
Br17 0.00022 0.00048 -0.00022
Br18 -0.00210 -0.00045 -0.00343
Br19 0.00324 0.00332 -0.00563
Br20 0.00047 -0.00473 -0.00174
Br21 -0.00010 0.00103 0.00002
Br22 0.00077 0.00180 0.00032
Br23 -0.00408 -0.01678 0.02597
Br24 0.00024 0.00072 0.00046
Br25 0.00008 -0.00024 -0.00101
Br26 -0.00072 -0.00184 -0.00140
Br27 0.00044 0.00130 -0.00016
Br28 -0.00014 -0.00033 0.00033
Br29 0.00135 -0.00055 -0.00028
Br30 -0.00089 0.00058 -0.00044

Br24 moved by 0.01500 0.00002 0.00002
Li1 -0.00026 -0.00036 -0.00063
Li2 -0.00158 -0.00017 0.00043
Li3 -0.00022 0.00014 -0.00068
Li4 0.00020 0.00135 0.00001
Li5 0.00136 -0.00069 -0.00071
Li6 0.00108 0.00130 -0.00002
Li7 0.00711 0.00421 0.00061
Na1 0.00019 0.00026 0.00052
Na2 0.00430 -0.00513 -0.00147
Na3 -0.00041 0.00026 -0.00063
Na4 0.00004 -0.00047 -0.00028
Na5 -0.00057 0.00026 -0.00035
Na6 0.00052 0.00058 -0.00010
Na7 0.00020 -0.00052 -0.00044
Na8 0.00234 -0.00536 -0.00022
Cu1 0.00059 0.00044 0.00076
Cu2 0.00001 -0.00101 0.00245
Cu3 0.00076 -0.00087 0.00054
Cu4 0.00053 -0.00006 0.00042
Cu5 0.00003 0.00014 0.00164
Cu6 -0.00154 0.00031 -0.00061
Cu7 -0.00070 0.00024 0.00050
Cu8 0.00033 0.00081 -0.00066
Ga1 -0.00048 -0.00048 -0.00204
Ga2 -0.00041 -0.00040 -0.00037
Ga3 -0.00446 0.00267 0.00211
Ga4 -0.00147 -0.00076 0.00320
Ga5 -0.00010 0.00096 -0.00106
Ga6 -0.00105 0.00040 -0.00041
Ga7 -0.00024 0.00072 0.00032
Br1 -0.00031 0.00077 -0.00038
Br2 -0.00047 -0.00017 0.00084
Br3 -0.00094 -0.00168 -0.00051
Br4 0.00294 0.00366 -0.00327
Br5 0.00222 -0.00377 0.00074
Br6 0.00654 0.00312 0.00142
Br7 0.00094 -0.00025 0.00034
Br8 0.00061 -0.00192 0.00044
Br9 0.00159 0.00170 -0.00116
Br10 -0.00011 -0.00120 0.00056
Br11 0.00210 0.00137 0.00049
Br12 0.00402 0.00184 0.00459
Br13 -0.00046 -0.00204 -0.00004
Br14 0.00073 0.00012 -0.00007
Br15 0.00458 0.00062 -0.00264
Br16 0.00169 -0.00069 0.00273
Br17 0.00011 0.00060 0.00007
Br18 -0.00185 -0.00067 -0.00289
Br19 -0.00030 -0.00019 0.00014
Br20 0.00070 -0.00005 -0.00164
Br21 -0.00010 0.00052 -0.00079
Br22 0.00084 0.00007 -0.00092
Br23 -0.00088 0.00007 -0.00061
Br24 -0.03027 0.00176 -0.00014
Br25 0.00026 -0.00041 -0.00074
Br26 -0.00087 -0.00086 -0.00005
Br27 0.00003 -0.00057 -0.00018
Br28 -0.00014 -0.00011 0.00044
Br29 0.00149 -0.00055 0.00046
Br30 -0.00043 0.00035 -0.00008

Br24 moved by -0.01500 -0.00002 -0.00002
Li1 -0.00029 -0.00007 -0.00050
Li2 -0.00027 -0.00064 0.00096
Li3 0.00061 0.00016 -0.00087
Li4 -0.00004 0.00148 -0.00003
Li5 -0.00007 -0.00045 -0.00003
Li6 0.00138 0.00094 -0.00022
Li7 -0.00742 -0.00518 0.00012
Na1 0.00047 0.00019 0.00011
Na2 -0.00370 0.00483 0.00182
Na3 -0.00019 0.00012 0.00028
Na4 -0.00032 0.00002 -0.00013
Na5 -0.00051 0.00011 -0.00032
Na6 -0.00016 0.00063 0.00003
Na7 -0.00042 0.00004 -0.00012
Na8 -0.00185 0.00552 0.00074
Cu1 0.00009 0.00027 0.00055
Cu2 0.00024 0.00065 -0.00375
Cu3 0.00179 -0.00077 0.00064
Cu4 -0.00004 -0.00054 0.00087
Cu5 -0.00002 0.00005 0.00144
Cu6 -0.00142 0.00026 -0.00064
Cu7 -0.00044 -0.00017 0.00050
Cu8 -0.00149 0.00061 0.00013
Ga1 -0.00005 0.00002 -0.00188
Ga2 0.00002 -0.00059 -0.00074
Ga3 -0.00293 0.00333 0.00190
Ga4 0.00319 0.00042 0.00377
Ga5 -0.00022 0.00070 -0.00059
Ga6 0.00213 -0.00034 -0.00074
Ga7 0.00029 0.00051 0.00079
Br1 0.00065 -0.00016 -0.00056
Br2 -0.00088 -0.00022 0.00044
Br3 -0.00404 -0.00184 -0.00018
Br4 -0.00053 -0.00392 0.00490
Br5 0.00209 -0.00384 0.00068
Br6 -0.00521 -0.00181 -0.00261
Br7 0.00128 -0.00018 0.00054
Br8 0.00072 -0.00175 0.00035
Br9 0.00163 0.00146 -0.00125
Br10 -0.00022 -0.00089 0.00077
Br11 0.00189 0.00229 -0.00078
Br12 -0.00259 -0.00067 -0.00348
Br13 -0.00233 -0.00037 -0.00120
Br14 0.00056 0.00046 0.00013
Br15 -0.00711 0.00243 0.00076
Br16 -0.00058 -0.00003 -0.00344
Br17 -0.00009 0.00069 0.00006
Br18 -0.00213 -0.00081 -0.00297
Br19 -0.00026 -0.00072 0.00002
Br20 0.00012 -0.00254 0.00219
Br21 0.00014 0.00141 0.00117
Br22 -0.00005 -0.00040 -0.00080
Br23 -0.00066 -0.00002 -0.00072
Br24 0.03122 -0.00077 0.00088
Br25 -0.00012 -0.00015 -0.00074
Br26 -0.00109 -0.00053 -0.00016
Br27 0.00022 0.00146 0.00139
Br28 -0.00062 -0.00037 0.00049
Br29 0.00113 -0.00025 0.00014
Br30 -0.00108 0.00014 -0.00009

Br24 moved by -0.00520 0.01407 0.00009
Li1 -0.00126 -0.00087 -0.00044
Li2 -0.00049 -0.00007 0.00108
Li3 0.00027 0.00012 -0.00096
Li4 0.00008 0.00092 0.00023
Li5 0.00033 0.00047 0.00018
Li6 0.00147 0.00040 -0.00030
Li7 0.00064 0.00349 0.00061
Na1 0.00036 0.00053 0.00025
Na2 -0.00517 0.00810 0.00284
Na3 -0.00030 0.00015 -0.00023
Na4 -0.00043 0.00000 -0.00052
Na5 -0.00010 -0.00058 -0.00054
Na6 0.00024 0.00001 0.00047
Na7 -0.00044 -0.00025 -0.00088
Na8 -0.00559 0.01529 0.00229
Cu1 0.00024 0.00060 0.00068
Cu2 -0.00059 0.00120 -0.00264
Cu3 0.00183 -0.00042 0.00087
Cu4 0.00017 -0.00039 0.00085
Cu5 0.00013 -0.00008 0.00148
Cu6 -0.00132 0.00038 -0.00060
Cu7 -0.00027 -0.00079 0.00050
Cu8 -0.00116 0.00176 0.00009
Ga1 -0.00037 -0.00049 -0.00181
Ga2 0.00016 -0.00079 -0.00114
Ga3 -0.00451 0.00242 0.00209
Ga4 0.00217 0.00155 0.00391
Ga5 -0.00031 0.00084 0.00012
Ga6 0.00059 -0.00064 -0.00122
Ga7 0.00022 0.00039 0.00080
Br1 0.00145 0.00494 0.00022
Br2 -0.00061 0.00024 0.00050
Br3 -0.00350 -0.00211 -0.00037
Br4 0.00540 0.00198 -0.00328
Br5 0.00217 -0.00354 0.00052
Br6 0.00206 0.00045 -0.00008
Br7 0.00108 -0.00018 0.00033
Br8 0.00065 -0.00188 0.00025
Br9 0.00160 0.00157 -0.00105
Br10 -0.00041 -0.00065 0.00082
Br11 0.00156 0.00244 -0.00168
Br12 0.00073 -0.00049 0.00052
Br13 -0.00295 -0.00014 -0.00162
Br14 0.00029 0.00102 0.00002
Br15 -0.00545 0.00119 0.00020
Br16 -0.00019 -0.00110 -0.00222
Br17 0.00007 0.00068 -0.00012
Br18 -0.00214 -0.00058 -0.00249
Br19 -0.00012 -0.00028 0.00020
Br20 0.00201 -0.00038 -0.00213
Br21 -0.00054 0.00162 0.00237
Br22 0.00068 -0.00009 -0.00109
Br23 -0.00034 0.00071 -0.00081
Br24 0.01226 -0.04076 -0.00100
Br25 0.00002 -0.00041 -0.00072
Br26 -0.00097 -0.00021 -0.00015
Br27 -0.00109 0.00299 0.00388
Br28 -0.00030 0.00004 0.00059
Br29 0.00124 -0.00037 0.00012
Br30 -0.00087 0.00027 0.00017

Br24 moved by 0.00520 -0.01407 -0.00009
Li1 0.00071 0.00044 -0.00069
Li2 -0.00136 -0.00073 0.00031
Li3 0.00011 0.00017 -0.00060
Li4 0.00008 0.00191 -0.00025
Li5 0.00096 -0.00161 -0.00093
Li6 0.00100 0.00185 0.00006
Li7 -0.00064 -0.00405 0.00013
Na1 0.00029 -0.00008 0.00038
Na2 0.00615 -0.00873 -0.00267
Na3 -0.00030 0.00023 -0.00013
Na4 0.00015 -0.00045 0.00011
Na5 -0.00098 0.00096 -0.00012
Na6 0.00013 0.00121 -0.00055
Na7 0.00022 -0.00023 0.00033
Na8 0.00564 -0.01411 -0.00162
Cu1 0.00044 0.00010 0.00063
Cu2 0.00090 -0.00149 0.00134
Cu3 0.00072 -0.00122 0.00031
Cu4 0.00033 -0.00021 0.00044
Cu5 -0.00012 0.00028 0.00161
Cu6 -0.00163 0.00019 -0.00065
Cu7 -0.00087 0.00085 0.00050
Cu8 0.00001 -0.00033 -0.00062
Ga1 -0.00016 0.00002 -0.00211
Ga2 -0.00055 -0.00021 0.00003
Ga3 -0.00288 0.00358 0.00192
Ga4 -0.00044 -0.00190 0.00307
Ga5 -0.00001 0.00082 -0.00177
Ga6 0.00051 0.00071 0.00008
Ga7 -0.00018 0.00084 0.00031
Br1 -0.00114 -0.00446 -0.00118
Br2 -0.00074 -0.00063 0.00077
Br3 -0.00151 -0.00140 -0.00031
Br4 -0.00304 -0.00220 0.00488
Br5 0.00215 -0.00407 0.00090
Br6 -0.00088 0.00074 -0.00118
Br7 0.00114 -0.00024 0.00054
Br8 0.00068 -0.00179 0.00055
Br9 0.00162 0.00159 -0.00136
Br10 0.00008 -0.00144 0.00051
Br11 0.00242 0.00122 0.00138
Br12 0.00077 0.00169 0.00070
Br13 0.00018 -0.00228 0.00039
Br14 0.00100 -0.00044 0.00004
Br15 0.00302 0.00180 -0.00212
Br16 0.00129 0.00038 0.00149
Br17 -0.00006 0.00061 0.00025
Br18 -0.00184 -0.00090 -0.00338
Br19 -0.00044 -0.00063 -0.00004
Br20 -0.00117 -0.00221 0.00266
Br21 0.00058 0.00030 -0.00200
Br22 0.00011 -0.00023 -0.00062
Br23 -0.00120 -0.00065 -0.00053
Br24 -0.01158 0.04079 0.00179
Br25 0.00012 -0.00015 -0.00077
Br26 -0.00099 -0.00118 -0.00006
Br27 0.00132 -0.00208 -0.00262
Br28 -0.00046 -0.00052 0.00034
Br29 0.00138 -0.00044 0.00048
Br30 -0.00065 0.00022 -0.00034

Br24 moved by -0.00155 -0.00655 0.01341
Li1 -0.00005 0.00006 -0.00038
Li2 -0.00155 0.00001 0.00085
Li3 -0.00007 -0.00025 -0.00056
Li4 -0.00001 0.00206 -0.00017
Li5 0.00032 -0.00024 -0.00420
Li6 0.00106 0.00150 0.00028
Li7 -0.00366 -0.00439 0.00221
Na1 0.00082 0.00014 -0.00025
Na2 0.00086 -0.00105 0.00091
Na3 -0.00044 0.00032 -0.00092
Na4 -0.00016 -0.00033 -0.00068
Na5 -0.00072 0.00047 -0.00008
Na6 -0.00012 0.00126 0.00005
Na7 -0.00017 -0.00091 -0.00035
Na8 0.00154 -0.00300 0.00068
Cu1 0.00050 0.00031 0.00128
Cu2 0.01308 -0.00094 0.05088
Cu3 0.00078 -0.00093 0.00038
Cu4 0.00043 0.00002 0.00010
Cu5 0.00001 0.00023 0.00137
Cu6 -0.00163 0.00025 -0.00082
Cu7 -0.00010 -0.00048 0.00070
Cu8 -0.00207 0.00017 0.00126
Ga1 -0.00016 -0.00014 -0.00226
Ga2 0.00026 -0.00125 -0.00148
Ga3 -0.00109 0.00447 0.00261
Ga4 0.00080 -0.00050 0.00433
Ga5 -0.00018 0.00121 -0.00227
Ga6 0.00066 0.00010 -0.00042
Ga7 0.00018 0.00082 -0.00024
Br1 -0.00004 -0.00073 -0.00131
Br2 -0.00065 -0.00039 0.00092
Br3 -0.00293 -0.00169 -0.00104
Br4 -0.01004 -0.01139 0.01110
Br5 0.00208 -0.00414 0.00066
Br6 0.00087 0.00121 -0.00124
Br7 0.00120 -0.00032 0.00101
Br8 0.00087 -0.00230 0.00109
Br9 0.00162 0.00166 -0.00083
Br10 -0.00018 -0.00108 0.00051
Br11 0.00255 0.00090 0.00143
Br12 0.00489 0.00244 0.00349
Br13 -0.00043 -0.00197 -0.00050
Br14 0.00068 0.00015 -0.00023
Br15 -0.00112 0.00200 -0.00166
Br16 -0.00002 0.00010 0.00346
Br17 -0.00033 0.00050 0.00048
Br18 -0.00232 -0.00080 -0.00252
Br19 -0.00032 -0.00030 0.00009
Br20 -0.00318 -0.00561 0.00503
Br21 -0.00140 0.00353 0.00343
Br22 0.00029 -0.00017 -0.00143
Br23 -0.00090 -0.00042 -0.00097
Br24 0.00233 0.01785 -0.07888
Br25 -0.00022 -0.00015 -0.00060
Br26 -0.00119 -0.00075 0.00013
Br27 -0.00128 0.00372 0.00345
Br28 -0.00044 -0.00027 0.00054
Br29 0.00151 -0.00076 0.00122
Br30 -0.00063 0.00039 0.00034

Br24 moved by 0.00155 0.00655 -0.01341
Li1 -0.00051 -0.00049 -0.00075
Li2 -0.00029 -0.00082 0.00054
Li3 0.00047 0.00056 -0.00100
Li4 0.00018 0.00076 0.00015
Li5 0.00095 -0.00088 0.00343
Li6 0.00141 0.00074 -0.00052
Li7 0.00366 0.00382 -0.00153
Na1 -0.00018 0.00031 0.00088
Na2 -0.00039 0.00104 -0.00047
Na3 -0.00016 0.00006 0.00058
Na4 -0.00011 -0.00012 0.00029
Na5 -0.00035 -0.00010 -0.00059
Na6 0.00048 -0.00004 -0.00012
Na7 -0.00005 0.00044 -0.00021
Na8 -0.00109 0.00306 -0.00015
Cu1 0.00017 0.00039 0.00003
Cu2 -0.01205 0.00080 -0.04783
Cu3 0.00178 -0.00072 0.00079
Cu4 0.00006 -0.00062 0.00120
Cu5 0.00000 -0.00002 0.00171
Cu6 -0.00132 0.00031 -0.00043
Cu7 -0.00105 0.00055 0.00030
Cu8 0.00086 0.00125 -0.00176
Ga1 -0.00037 -0.00034 -0.00166
Ga2 -0.00067 0.00027 0.00038
Ga3 -0.00627 0.00154 0.00141
Ga4 0.00092 0.00014 0.00264
Ga5 -0.00015 0.00044 0.00063
Ga6 0.00044 -0.00002 -0.00071
Ga7 -0.00014 0.00041 0.00137
Br1 0.00038 0.00133 0.00037
Br2 -0.00070 0.00000 0.00036
Br3 -0.00209 -0.00182 0.00038
Br4 0.01214 0.01084 -0.00921
Br5 0.00224 -0.00348 0.00075
Br6 0.00031 -0.00001 -0.00003
Br7 0.00102 -0.00010 -0.00015
Br8 0.00045 -0.00137 -0.00030
Br9 0.00160 0.00150 -0.00159
Br10 -0.00016 -0.00101 0.00082
Br11 0.00143 0.00278 -0.00175
Br12 -0.00346 -0.00129 -0.00230
Br13 -0.00236 -0.00041 -0.00074
Br14 0.00061 0.00043 0.00029
Br15 -0.00124 0.00100 -0.00027
Br16 0.00116 -0.00079 -0.00409
Br17 0.00035 0.00079 -0.00036
Br18 -0.00166 -0.00069 -0.00335
Br19 -0.00024 -0.00062 0.00007
Br20 0.00414 0.00317 -0.00464
Br21 0.00147 -0.00167 -0.00312
Br22 0.00050 -0.00015 -0.00028
Br23 -0.00064 0.00048 -0.00037
Br24 -0.00208 -0.01742 0.07507
Br25 0.00036 -0.00040 -0.00090
Br26 -0.00077 -0.00064 -0.00034
Br27 0.00150 -0.00276 -0.00219
Br28 -0.00032 -0.00021 0.00040
Br29 0.00111 -0.00004 -0.00063
Br30 -0.00088 0.00011 -0.00051

Br25 moved by 0.01500 0.00002 0.00002
Li1 -0.00025 -0.00018 -0.00062
Li2 -0.00053 -0.00025 0.00099
Li3 0.00030 -0.00021 -0.00102
Li4 -0.00004 0.00141 -0.00044
Li5 0.00075 -0.00076 -0.00043
Li6 0.00138 0.00104 -0.00037
Li7 0.00033 -0.00030 0.00093
Na1 0.00001 0.00008 0.00005
Na2 -0.00017 -0.00013 -0.00005
Na3 -0.00024 0.00011 -0.00011
Na4 -0.00067 -0.00019 -0.00060
Na5 -0.00033 0.00023 -0.00029
Na6 -0.00031 0.00125 0.00005
Na7 -0.00001 -0.00003 -0.00018
Na8 0.00040 -0.00008 0.00076
Cu1 0.00012 0.00050 0.00061
Cu2 -0.00103 0.00001 -0.00008
Cu3 0.00268 -0.00014 0.00052
Cu4 -0.00024 -0.00027 0.00081
Cu5 0.00024 -0.00002 0.00159
Cu6 0.00321 0.00940 -0.00311
Cu7 -0.00045 -0.00092 0.00059
Cu8 0.04422 -0.00473 -0.01496
Ga1 -0.00088 -0.00042 -0.00222
Ga2 0.00012 -0.00058 0.00077
Ga3 -0.00255 0.00361 0.00217
Ga4 0.00215 0.00139 0.00465
Ga5 0.00037 0.00088 -0.00019
Ga6 0.00235 0.00056 0.00024
Ga7 -0.00036 0.00124 0.00069
Br1 0.00022 -0.00001 -0.00078
Br2 -0.00048 -0.00014 0.00070
Br3 -0.00205 -0.00181 0.00294
Br4 0.00730 -0.00668 -0.00299
Br5 0.00253 -0.00462 0.00056
Br6 0.00051 -0.00017 -0.00112
Br7 0.00247 -0.00113 0.00242
Br8 0.00094 -0.00243 0.00041
Br9 0.00189 0.00137 -0.00126
Br10 -0.00001 -0.00108 0.00137
Br11 0.00194 0.00174 0.00037
Br12 0.00052 0.00062 0.00062
Br13 -0.00031 -0.00004 -0.00002
Br14 0.00014 0.00026 0.00010
Br15 -0.00334 0.00162 -0.00407
Br16 0.00100 -0.00038 -0.00029
Br17 0.00068 0.00076 0.00008
Br18 -0.00235 -0.00057 -0.00329
Br19 -0.00008 -0.00051 0.00010
Br20 0.00067 -0.00138 0.00040
Br21 -0.00065 0.00223 0.00099
Br22 -0.00008 0.00030 -0.00105
Br23 -0.00054 -0.00004 -0.00068
Br24 0.00047 0.00026 -0.00011
Br25 -0.07231 -0.00782 0.02061
Br26 -0.00104 0.00062 0.00038
Br27 0.00943 0.00576 -0.00235
Br28 0.00118 0.00013 -0.00395
Br29 0.00120 0.00003 -0.00098
Br30 -0.00003 0.00088 0.00013

Br25 moved by -0.01500 -0.00002 -0.00002
Li1 -0.00031 -0.00025 -0.00051
Li2 -0.00133 -0.00055 0.00040
Li3 0.00009 0.00052 -0.00053
Li4 0.00020 0.00142 0.00042
Li5 0.00053 -0.00037 -0.00034
Li6 0.00109 0.00120 0.00013
Li7 -0.00024 -0.00023 -0.00020
Na1 0.00065 0.00037 0.00058
Na2 0.00067 0.00006 0.00048
Na3 -0.00036 0.00028 -0.00025
Na4 0.00040 -0.00026 0.00020
Na5 -0.00075 0.00014 -0.00038
Na6 0.00068 -0.00004 -0.00012
Na7 -0.00021 -0.00045 -0.00038
Na8 0.00006 0.00016 -0.00026
Cu1 0.00056 0.00020 0.00071
Cu2 0.00151 -0.00036 -0.00093
Cu3 -0.00010 -0.00150 0.00067
Cu4 0.00073 -0.00033 0.00047
Cu5 -0.00023 0.00022 0.00150
Cu6 -0.00605 -0.00892 0.00187
Cu7 -0.00069 0.00099 0.00041
Cu8 -0.04165 0.00568 0.01286
Ga1 0.00036 -0.00004 -0.00170
Ga2 -0.00054 -0.00042 -0.00190
Ga3 -0.00487 0.00239 0.00184
Ga4 -0.00043 -0.00175 0.00232
Ga5 -0.00070 0.00081 -0.00147
Ga6 -0.00126 -0.00053 -0.00136
Ga7 0.00038 -0.00002 0.00043
Br1 0.00012 0.00060 -0.00016
Br2 -0.00087 -0.00025 0.00059
Br3 -0.00297 -0.00170 -0.00365
Br4 -0.00482 0.00632 0.00453
Br5 0.00179 -0.00300 0.00086
Br6 0.00068 0.00141 -0.00017
Br7 -0.00020 0.00068 -0.00149
Br8 0.00038 -0.00123 0.00038
Br9 0.00131 0.00181 -0.00114
Br10 -0.00032 -0.00101 -0.00004
Br11 0.00205 0.00191 -0.00067
Br12 0.00097 0.00058 0.00058
Br13 -0.00249 -0.00234 -0.00124
Br14 0.00115 0.00032 -0.00004
Br15 0.00097 0.00138 0.00216
Br16 0.00004 -0.00034 -0.00044
Br17 -0.00069 0.00052 0.00005
Br18 -0.00164 -0.00090 -0.00257
Br19 -0.00048 -0.00040 0.00006
Br20 0.00016 -0.00122 0.00015
Br21 0.00069 -0.00030 -0.00060
Br22 0.00088 -0.00063 -0.00067
Br23 -0.00100 0.00009 -0.00065
Br24 0.00009 0.00022 0.00047
Br25 0.06834 0.00787 -0.02045
Br26 -0.00091 -0.00204 -0.00060
Br27 -0.00902 -0.00473 0.00352
Br28 -0.00194 -0.00062 0.00493
Br29 0.00143 -0.00083 0.00159
Br30 -0.00148 -0.00039 -0.00030

Br25 moved by -0.00520 0.01407 0.00009
Li1 -0.00022 -0.00044 -0.00037
Li2 -0.00087 -0.00058 0.00127
Li3 0.00005 -0.00003 -0.00113
Li4 0.00022 0.00174 0.00037
Li5 0.00094 -0.00107 0.00002
Li6 0.00099 0.00074 -0.00047
Li7 -0.00007 -0.00007 -0.00014
Na1 0.00001 -0.00030 0.00000
Na2 0.00017 -0.00013 -0.00010
Na3 -0.00043 -0.00072 -0.00014
Na4 0.00003 0.00024 -0.00019
Na5 -0.00057 0.00037 -0.00012
Na6 0.00031 -0.00052 -0.00006
Na7 -0.00002 -0.00017 -0.00057
Na8 0.00024 0.00020 0.00067
Cu1 0.00063 0.00038 0.00099
Cu2 0.00079 0.00055 -0.00060
Cu3 0.00312 -0.00121 0.00095
Cu4 0.00057 -0.00030 0.00061
Cu5 0.00034 0.00002 0.00094
Cu6 0.00604 0.03182 -0.00564
Cu7 -0.00126 -0.00056 0.00038
Cu8 -0.02137 0.00087 0.00512
Ga1 -0.00008 0.00015 -0.00145
Ga2 -0.00051 -0.00083 -0.00053
Ga3 -0.00276 0.00345 -0.00035
Ga4 0.00184 0.00177 0.00484
Ga5 0.00120 0.00458 -0.00280
Ga6 0.00206 0.00349 -0.00030
Ga7 -0.00332 0.00089 0.00019
Br1 0.00009 0.00060 -0.00014
Br2 -0.00083 -0.00028 0.00010
Br3 -0.00219 -0.00182 0.00117
Br4 -0.00439 0.00656 0.00431
Br5 0.00009 -0.00012 0.00119
Br6 -0.00024 -0.00346 -0.00093
Br7 0.00034 -0.00029 -0.00058
Br8 -0.00180 0.00168 0.00002
Br9 0.00136 0.00192 -0.00095
Br10 0.00016 -0.00126 0.00168
Br11 0.00174 0.00197 -0.00263
Br12 0.00071 0.00083 0.00052
Br13 -0.00137 -0.00061 -0.00040
Br14 0.00204 0.00105 -0.00030
Br15 -0.00151 -0.00011 -0.00132
Br16 0.00043 -0.00051 -0.00040
Br17 -0.00064 0.00054 0.00019
Br18 -0.00163 0.00022 -0.00212
Br19 -0.00026 -0.00060 0.00009
Br20 0.00023 -0.00128 0.00008
Br21 -0.00085 0.00226 0.00077
Br22 0.00035 -0.00014 -0.00049
Br23 -0.00069 -0.00011 -0.00076
Br24 0.00010 0.00006 0.00031
Br25 0.01737 -0.05463 -0.00199
Br26 0.00019 0.00083 0.00029
Br27 0.00107 0.00180 0.00105
Br28 -0.00074 -0.00110 0.00110
Br29 0.00250 0.00060 -0.00132
Br30 0.00073 0.00131 0.00008

Br25 moved by 0.00520 -0.01407 -0.00009
Li1 -0.00033 0.00001 -0.00075
Li2 -0.00098 -0.00022 0.00011
Li3 0.00034 0.00033 -0.00042
Li4 -0.00005 0.00108 -0.00039
Li5 0.00033 -0.00006 -0.00079
Li6 0.00148 0.00149 0.00023
Li7 0.00016 -0.00045 0.00088
Na1 0.00064 0.00075 0.00062
Na2 0.00032 0.00006 0.00054
Na3 -0.00016 0.00110 -0.00022
Na4 -0.00030 -0.00068 -0.00020
Na5 -0.00051 0.00000 -0.00054
Na6 0.00004 0.00172 -0.00001
Na7 -0.00020 -0.00031 0.00001
Na8 0.00021 -0.00011 -0.00018
Cu1 0.00005 0.00031 0.00033
Cu2 -0.00034 -0.00090 -0.00039
Cu3 -0.00056 -0.00042 0.00022
Cu4 -0.00008 -0.00030 0.00068
Cu5 -0.00033 0.00021 0.00211
Cu6 -0.00983 -0.03367 0.00486
Cu7 0.00011 0.00064 0.00063
Cu8 0.02083 0.00077 -0.00587
Ga1 -0.00045 -0.00063 -0.00245
Ga2 0.00011 -0.00014 -0.00060
Ga3 -0.00459 0.00242 0.00433
Ga4 -0.00013 -0.00207 0.00214
Ga5 -0.00149 -0.00300 0.00129
Ga6 -0.00097 -0.00322 -0.00090
Ga7 0.00331 0.00028 0.00096
Br1 0.00025 -0.00001 -0.00080
Br2 -0.00053 -0.00010 0.00117
Br3 -0.00282 -0.00169 -0.00181
Br4 0.00683 -0.00692 -0.00275
Br5 0.00421 -0.00746 0.00022
Br6 0.00140 0.00462 -0.00035
Br7 0.00188 -0.00014 0.00146
Br8 0.00315 -0.00539 0.00078
Br9 0.00184 0.00125 -0.00144
Br10 -0.00049 -0.00083 -0.00034
Br11 0.00226 0.00168 0.00238
Br12 0.00077 0.00036 0.00067
Br13 -0.00141 -0.00176 -0.00083
Br14 -0.00072 -0.00046 0.00035
Br15 -0.00086 0.00308 -0.00054
Br16 0.00065 -0.00021 -0.00032
Br17 0.00068 0.00076 -0.00006
Br18 -0.00232 -0.00164 -0.00372
Br19 -0.00031 -0.00031 0.00007
Br20 0.00060 -0.00132 0.00048
Br21 0.00091 -0.00036 -0.00040
Br22 0.00044 -0.00016 -0.00122
Br23 -0.00085 0.00016 -0.00058
Br24 0.00047 0.00043 0.00004
Br25 -0.01705 0.05642 0.00015
Br26 -0.00216 -0.00221 -0.00050
Br27 -0.00092 -0.00095 0.00019
Br28 0.00001 0.00061 -0.00020
Br29 0.00011 -0.00140 0.00192
Br30 -0.00225 -0.00082 -0.00024

Br25 moved by -0.00155 -0.00655 0.01341
Li1 -0.00030 -0.00012 -0.00094
Li2 -0.00096 -0.00012 -0.00091
Li3 0.00020 -0.00009 -0.00104
Li4 -0.00011 0.00136 -0.00035
Li5 0.00064 -0.00049 -0.00095
Li6 0.00140 0.00134 -0.00026
Li7 0.00025 -0.00055 0.00021
Na1 0.00039 0.00036 0.00029
Na2 0.00014 -0.00019 -0.00003
Na3 -0.00031 0.00071 -0.00012
Na4 -0.00029 -0.00047 0.00021
Na5 -0.00051 0.00021 -0.00091
Na6 0.00035 0.00088 0.00006
Na7 0.00012 -0.00046 -0.00022
Na8 0.00041 0.00014 -0.00034
Cu1 0.00009 0.00041 0.00032
Cu2 0.00032 -0.00050 -0.00063
Cu3 0.00146 0.00042 0.00047
Cu4 0.00001 -0.00031 0.00084
Cu5 -0.00030 0.00065 0.00252
Cu6 -0.00851 -0.02273 0.00437
Cu7 -0.00020 0.00068 0.00074
Cu8 -0.01658 0.00272 0.00807
Ga1 0.00047 0.00024 -0.00243
Ga2 0.00032 -0.00077 0.00204
Ga3 -0.00508 0.00370 0.00393
Ga4 0.00066 -0.00106 0.00404
Ga5 -0.00109 -0.00302 0.00119
Ga6 -0.00034 -0.00301 0.00179
Ga7 0.00225 -0.00011 0.00111
Br1 0.00009 0.00026 -0.00015
Br2 -0.00064 -0.00049 0.00151
Br3 -0.00219 -0.00155 0.00112
Br4 -0.00058 0.00110 0.00053
Br5 0.00350 -0.00648 0.00042
Br6 0.00127 0.00276 -0.00063
Br7 0.00160 -0.00008 0.00095
Br8 0.00312 -0.00554 0.00047
Br9 0.00164 0.00153 -0.00158
Br10 -0.00002 -0.00114 0.00128
Br11 0.00215 0.00141 0.00285
Br12 0.00054 0.00068 0.00115
Br13 -0.00110 -0.00082 -0.00072
Br14 -0.00041 -0.00029 0.00036
Br15 -0.00033 0.00025 0.00997
Br16 0.00030 -0.00027 -0.00058
Br17 0.00011 0.00060 -0.00018
Br18 -0.00240 -0.00110 -0.00406
Br19 -0.00035 -0.00037 0.00025
Br20 0.00060 -0.00127 0.00058
Br21 -0.00050 0.00177 0.00081
Br22 0.00033 -0.00005 -0.00102
Br23 -0.00072 -0.00002 -0.00041
Br24 0.00032 0.00034 0.00035
Br25 0.02912 0.03435 -0.04575
Br26 -0.00147 -0.00194 -0.00069
Br27 -0.00524 -0.00238 0.00080
Br28 -0.00392 -0.00057 0.00762
Br29 0.00032 -0.00115 0.00176
Br30 0.00034 0.00087 -0.00011

Br25 moved by 0.00155 0.00655 -0.01341
Li1 -0.00025 -0.00032 -0.00018
Li2 -0.00088 -0.00068 0.00232
Li3 0.00019 0.00040 -0.00051
Li4 0.00027 0.00147 0.00033
Li5 0.00063 -0.00064 0.00018
Li6 0.00107 0.00090 0.00002
Li7 -0.00016 0.00003 0.00052
Na1 0.00026 0.00010 0.00033
Na2 0.00036 0.00013 0.00047
Na3 -0.00028 -0.00033 -0.00024
Na4 0.00002 0.00002 -0.00062
Na5 -0.00057 0.00016 0.00025
Na6 0.00000 0.00033 -0.00013
Na7 -0.00034 -0.00002 -0.00033
Na8 0.00004 -0.00006 0.00084
Cu1 0.00058 0.00029 0.00099
Cu2 0.00013 0.00015 -0.00035
Cu3 0.00112 -0.00206 0.00070
Cu4 0.00049 -0.00029 0.00045
Cu5 0.00032 -0.00046 0.00054
Cu6 0.00514 0.02189 -0.00559
Cu7 -0.00095 -0.00062 0.00026
Cu8 0.01581 -0.00146 -0.00857
Ga1 -0.00100 -0.00070 -0.00147
Ga2 -0.00070 -0.00015 -0.00313
Ga3 -0.00228 0.00230 0.00005
Ga4 0.00106 0.00072 0.00292
Ga5 0.00080 0.00459 -0.00274
Ga6 0.00140 0.00330 -0.00303
Ga7 -0.00226 0.00129 0.00001
Br1 0.00025 0.00033 -0.00079
Br2 -0.00072 0.00010 -0.00024
Br3 -0.00284 -0.00196 -0.00179
Br4 0.00290 -0.00133 0.00113
Br5 0.00078 -0.00108 0.00100
Br6 -0.00009 -0.00158 -0.00065
Br7 0.00062 -0.00034 -0.00009
Br8 -0.00177 0.00181 0.00031
Br9 0.00158 0.00164 -0.00082
Br10 -0.00032 -0.00095 0.00003
Br11 0.00184 0.00225 -0.00310
Br12 0.00095 0.00051 0.00004
Br13 -0.00169 -0.00156 -0.00052
Br14 0.00171 0.00087 -0.00030
Br15 -0.00200 0.00279 -0.01233
Br16 0.00079 -0.00045 -0.00014
Br17 -0.00011 0.00069 0.00031
Br18 -0.00158 -0.00037 -0.00180
Br19 -0.00022 -0.00054 -0.00009
Br20 0.00023 -0.00133 -0.00002
Br21 0.00055 0.00014 -0.00044
Br22 0.00046 -0.00027 -0.00069
Br23 -0.00082 0.00007 -0.00093
Br24 0.00025 0.00014 0.00000
Br25 -0.02889 -0.03351 0.04434
Br26 -0.00048 0.00054 0.00048
Br27 0.00550 0.00331 0.00046
Br28 0.00302 0.00009 -0.00644
Br29 0.00230 0.00036 -0.00117
Br30 -0.00187 -0.00038 -0.00005

Br26 moved by 0.01500 0.00002 0.00002
Li1 -0.00035 -0.00014 -0.00032
Li2 -0.00091 -0.00047 0.00065
Li3 0.00030 0.00020 -0.00060
Li4 0.00010 0.00138 0.00009
Li5 0.00052 -0.00054 -0.00049
Li6 0.00190 0.00115 -0.00021
Li7 -0.00005 -0.00029 0.00051
Na1 0.00042 0.00010 0.00077
Na2 0.00017 0.00004 0.00006
Na3 0.00188 -0.00037 0.00313
Na4 -0.00008 0.00000 -0.00033
Na5 -0.00058 0.00033 -0.00070
Na6 -0.00055 0.00075 -0.00034
Na7 -0.00017 -0.00018 -0.00038
Na8 0.00041 -0.00016 0.00026
Cu1 0.00029 0.00039 0.00073
Cu2 -0.00007 -0.00042 -0.00046
Cu3 0.00154 -0.00132 0.00085
Cu4 0.00038 0.00044 0.00073
Cu5 -0.00127 0.00023 0.00115
Cu6 0.00007 0.00161 -0.00113
Cu7 0.01821 0.01335 0.00387
Cu8 -0.00092 0.00037 -0.00024
Ga1 0.00015 -0.00014 -0.00166
Ga2 -0.00003 -0.00089 -0.00029
Ga3 -0.00584 0.00299 0.00328
Ga4 0.00106 -0.00016 0.00360
Ga5 -0.00075 0.00034 -0.00135
Ga6 0.00030 -0.00030 -0.00056
Ga7 0.00860 -0.00516 -0.00121
Br1 0.00038 0.00023 -0.00057
Br2 -0.00065 -0.00013 0.00053
Br3 -0.00261 -0.00181 -0.00038
Br4 0.00341 0.00087 0.00038
Br5 0.00466 -0.00319 -0.00004
Br6 0.00068 0.00072 -0.00057
Br7 0.00168 -0.00037 0.00032
Br8 0.00122 -0.00149 0.00056
Br9 0.00286 0.00115 -0.00119
Br10 -0.00026 -0.00105 0.00065
Br11 0.00197 0.00184 0.00042
Br12 0.00076 0.00058 0.00070
Br13 -0.00040 -0.00390 0.00121
Br14 0.00435 0.00194 0.00524
Br15 -0.00124 0.00162 -0.00096
Br16 0.00080 -0.00055 -0.00023
Br17 0.00471 -0.00468 -0.00293
Br18 0.00517 0.00206 -0.00448
Br19 -0.00024 -0.00062 -0.00007
Br20 0.00051 -0.00130 0.00012
Br21 0.00010 0.00094 0.00007
Br22 0.00025 -0.00032 -0.00124
Br23 -0.00076 -0.00017 -0.00105
Br24 0.00040 0.00030 -0.00002
Br25 0.00000 0.00096 -0.00071
Br26 -0.05166 -0.00825 -0.00632
Br27 0.00104 0.00165 0.00088
Br28 -0.00060 -0.00037 0.00051
Br29 0.00025 -0.00009 0.00040
Br30 -0.00115 0.00052 -0.00067

Br26 moved by -0.01500 -0.00002 -0.00002
Li1 -0.00021 -0.00029 -0.00080
Li2 -0.00094 -0.00034 0.00074
Li3 0.00010 0.00010 -0.00095
Li4 0.00007 0.00145 -0.00011
Li5 0.00076 -0.00059 -0.00028
Li6 0.00058 0.00110 -0.00004
Li7 0.00014 -0.00023 0.00024
Na1 0.00022 0.00036 -0.00015
Na2 0.00033 -0.00010 0.00038
Na3 -0.00244 0.00073 -0.00337
Na4 -0.00019 -0.00044 -0.00007
Na5 -0.00049 0.00005 0.00003
Na6 0.00090 0.00048 0.00026
Na7 -0.00005 -0.00030 -0.00018
Na8 0.00004 0.00023 0.00024
Cu1 0.00039 0.00031 0.00059
Cu2 0.00048 0.00005 -0.00052
Cu3 0.00101 -0.00033 0.00031
Cu4 0.00011 -0.00106 0.00055
Cu5 0.00126 -0.00002 0.00194
Cu6 -0.00298 -0.00104 -0.00015
Cu7 -0.02075 -0.01477 -0.00334
Cu8 -0.00025 0.00104 -0.00029
Ga1 -0.00069 -0.00033 -0.00226
Ga2 -0.00038 -0.00010 -0.00082
Ga3 -0.00160 0.00299 0.00076
Ga4 0.00066 -0.00019 0.00338
Ga5 0.00042 0.00131 -0.00031
Ga6 0.00078 0.00037 -0.00057
Ga7 -0.00850 0.00641 0.00238
Br1 -0.00004 0.00035 -0.00038
Br2 -0.00070 -0.00026 0.00075
Br3 -0.00240 -0.00170 -0.00029
Br4 -0.00100 -0.00110 0.00122
Br5 -0.00023 -0.00442 0.00142
Br6 0.00052 0.00050 -0.00069
Br7 0.00054 -0.00005 0.00056
Br8 0.00011 -0.00217 0.00024
Br9 0.00038 0.00200 -0.00121
Br10 -0.00007 -0.00104 0.00069
Br11 0.00202 0.00181 -0.00070
Br12 0.00072 0.00062 0.00049
Br13 -0.00241 0.00155 -0.00251
Br14 -0.00310 -0.00138 -0.00527
Br15 -0.00113 0.00139 -0.00097
Br16 0.00030 -0.00018 -0.00049
Br17 -0.00489 0.00610 0.00315
Br18 -0.00932 -0.00360 -0.00132
Br19 -0.00032 -0.00030 0.00022
Br20 0.00032 -0.00130 0.00044
Br21 -0.00005 0.00098 0.00031
Br22 0.00054 0.00000 -0.00049
Br23 -0.00079 0.00022 -0.00029
Br24 0.00017 0.00019 0.00037
Br25 0.00013 -0.00150 -0.00078
Br26 0.05127 0.00825 0.00644
Br27 -0.00081 -0.00069 0.00035
Br28 -0.00017 -0.00011 0.00042
Br29 0.00237 -0.00073 0.00019
Br30 -0.00037 -0.00002 0.00050

Br26 moved by -0.00520 0.01407 0.00009
Li1 -0.00008 0.00002 -0.00083
Li2 -0.00111 -0.00020 0.00043
Li3 0.00041 0.00012 -0.00004
Li4 -0.00001 0.00134 -0.00067
Li5 0.00062 -0.00036 -0.00043
Li6 0.00080 0.00259 -0.00167
Li7 0.00000 -0.00030 0.00057
Na1 0.00019 0.00096 0.00055
Na2 0.00041 -0.00002 0.00065
Na3 -0.00088 0.00151 -0.00110
Na4 0.00008 -0.00153 0.00006
Na5 -0.00071 0.00023 -0.00093
Na6 0.00021 0.00149 0.00019
Na7 -0.00004 -0.00046 0.00005
Na8 0.00013 -0.00048 -0.00047
Cu1 0.00062 -0.00011 0.00037
Cu2 0.00115 -0.00171 -0.00058
Cu3 0.00262 0.00137 0.00263
Cu4 -0.00027 0.00004 0.00054
Cu5 0.00009 0.00019 0.00109
Cu6 -0.00511 0.00093 0.00052
Cu7 0.00177 0.00198 0.00023
Cu8 -0.00187 -0.00048 -0.00010
Ga1 -0.00059 -0.00099 -0.00309
Ga2 -0.00097 -0.00165 -0.00049
Ga3 -0.00388 0.00649 0.00339
Ga4 0.00033 -0.00152 0.00461
Ga5 -0.00098 0.00197 -0.00205
Ga6 0.00017 -0.00109 -0.00095
Ga7 -0.00564 0.03313 0.00856
Br1 0.00015 0.00008 -0.00042
Br2 -0.00052 -0.00005 0.00158
Br3 -0.00260 -0.00178 -0.00146
Br4 0.00240 0.00137 0.00053
Br5 0.00136 -0.00508 0.00093
Br6 0.00049 0.00157 -0.00058
Br7 0.00126 0.00056 0.00064
Br8 0.00081 -0.00316 0.00043
Br9 0.00061 0.00265 -0.00174
Br10 -0.00009 -0.00109 0.00059
Br11 0.00213 0.00176 0.00083
Br12 0.00076 0.00040 0.00042
Br13 -0.00341 0.00182 -0.00343
Br14 0.00297 0.00068 0.00226
Br15 -0.00057 0.00227 -0.00102
Br16 -0.00190 0.00145 -0.00032
Br17 -0.00320 0.00463 0.00242
Br18 -0.00043 0.00000 -0.00214
Br19 -0.00059 0.00009 0.00031
Br20 0.00029 -0.00118 0.00068
Br21 0.00003 0.00086 0.00004
Br22 0.00024 -0.00049 -0.00147
Br23 -0.00145 0.00063 0.00087
Br24 0.00009 0.00065 0.00037
Br25 0.00135 0.00129 -0.00095
Br26 0.00966 -0.06432 -0.01210
Br27 0.00121 0.00935 0.00154
Br28 0.00002 0.00028 0.00056
Br29 0.00138 -0.00018 0.00223
Br30 0.00050 0.00173 -0.00264

Br26 moved by 0.00520 -0.01407 -0.00009
Li1 -0.00048 -0.00045 -0.00031
Li2 -0.00074 -0.00060 0.00097
Li3 -0.00002 0.00018 -0.00152
Li4 0.00018 0.00149 0.00065
Li5 0.00066 -0.00077 -0.00033
Li6 0.00166 -0.00034 0.00138
Li7 0.00010 -0.00022 0.00018
Na1 0.00045 -0.00051 0.00008
Na2 0.00008 -0.00004 -0.00021
Na3 0.00031 -0.00112 0.00082
Na4 -0.00035 0.00108 -0.00047
Na5 -0.00037 0.00015 0.00026
Na6 0.00013 -0.00026 -0.00027
Na7 -0.00018 -0.00002 -0.00061
Na8 0.00033 0.00055 0.00098
Cu1 0.00005 0.00081 0.00094
Cu2 -0.00074 0.00138 -0.00038
Cu3 -0.00006 -0.00292 -0.00143
Cu4 0.00076 -0.00064 0.00074
Cu5 -0.00009 0.00000 0.00200
Cu6 0.00212 -0.00033 -0.00175
Cu7 -0.00322 -0.00205 0.00070
Cu8 0.00071 0.00192 -0.00042
Ga1 0.00006 0.00053 -0.00083
Ga2 0.00058 0.00065 -0.00062
Ga3 -0.00344 -0.00042 0.00063
Ga4 0.00139 0.00116 0.00237
Ga5 0.00066 -0.00029 0.00038
Ga6 0.00093 0.00115 -0.00019
Ga7 0.00521 -0.02951 -0.00632
Br1 0.00019 0.00050 -0.00052
Br2 -0.00082 -0.00034 -0.00029
Br3 -0.00241 -0.00174 0.00078
Br4 -0.00004 -0.00165 0.00108
Br5 0.00296 -0.00254 0.00049
Br6 0.00071 -0.00035 -0.00068
Br7 0.00096 -0.00098 0.00024
Br8 0.00051 -0.00052 0.00037
Br9 0.00265 0.00050 -0.00066
Br10 -0.00024 -0.00100 0.00075
Br11 0.00186 0.00189 -0.00111
Br12 0.00072 0.00079 0.00078
Br13 0.00053 -0.00412 0.00207
Br14 -0.00164 -0.00007 -0.00215
Br15 -0.00180 0.00074 -0.00091
Br16 0.00297 -0.00216 -0.00041
Br17 0.00310 -0.00326 -0.00223
Br18 -0.00351 -0.00146 -0.00374
Br19 0.00003 -0.00100 -0.00015
Br20 0.00054 -0.00142 -0.00012
Br21 0.00002 0.00107 0.00034
Br22 0.00055 0.00016 -0.00025
Br23 -0.00009 -0.00057 -0.00221
Br24 0.00048 -0.00016 -0.00003
Br25 -0.00119 -0.00183 -0.00055
Br26 -0.01074 0.06041 0.01078
Br27 -0.00100 -0.00858 -0.00034
Br28 -0.00078 -0.00076 0.00038
Br29 0.00124 -0.00063 -0.00162
Br30 -0.00203 -0.00124 0.00249

Br26 moved by -0.00155 -0.00655 0.01341
Li1 -0.00015 -0.00035 -0.00075
Li2 -0.00128 -0.00023 -0.00008
Li3 0.00008 0.00026 -0.00163
Li4 0.00011 0.00145 -0.00018
Li5 0.00060 -0.00068 -0.00052
Li6 0.00069 0.00078 -0.00221
Li7 0.00008 -0.00009 0.00009
Na1 0.00097 0.00015 -0.00018
Na2 0.00020 0.00009 -0.00041
Na3 0.00303 -0.00137 0.00654
Na4 -0.00022 0.00030 0.00001
Na5 -0.00061 0.00020 -0.00068
Na6 -0.00012 0.00045 0.00037
Na7 -0.00017 -0.00012 -0.00053
Na8 0.00032 -0.00013 0.00027
Cu1 0.00052 0.00015 0.00048
Cu2 0.00016 0.00033 -0.00046
Cu3 0.00157 -0.00212 0.00109
Cu4 0.00027 -0.00065 0.00068
Cu5 0.00032 -0.00005 0.00212
Cu6 -0.00135 -0.00003 -0.00086
Cu7 -0.00424 -0.00330 -0.00066
Cu8 -0.00036 0.00105 -0.00028
Ga1 -0.00004 -0.00072 -0.00199
Ga2 0.00048 0.00022 -0.00053
Ga3 -0.00248 0.00226 0.00216
Ga4 0.00090 0.00039 0.00300
Ga5 0.00002 0.00004 -0.00056
Ga6 0.00051 0.00033 -0.00021
Ga7 -0.00041 -0.00539 0.00492
Br1 0.00033 0.00032 -0.00023
Br2 -0.00081 0.00010 0.00098
Br3 -0.00254 -0.00185 0.00045
Br4 -0.00005 -0.00089 0.00103
Br5 0.00130 -0.00384 0.00076
Br6 0.00059 0.00032 -0.00062
Br7 0.00074 -0.00033 0.00043
Br8 0.00067 -0.00114 0.00049
Br9 0.00199 0.00103 -0.00121
Br10 -0.00030 -0.00124 0.00122
Br11 0.00215 0.00212 -0.00043
Br12 0.00089 0.00053 0.00098
Br13 0.00150 -0.00596 0.00208
Br14 0.00257 0.00076 0.00270
Br15 -0.00131 0.00117 -0.00090
Br16 0.00091 -0.00069 -0.00070
Br17 -0.00164 0.00230 0.00009
Br18 -0.00576 -0.00146 -0.00250
Br19 -0.00025 -0.00056 0.00035
Br20 0.00036 -0.00112 0.00052
Br21 -0.00004 0.00100 0.00041
Br22 0.00019 -0.00025 -0.00092
Br23 -0.00126 0.00064 0.00034
Br24 0.00039 0.00001 0.00036
Br25 -0.00007 -0.00079 -0.00093
Br26 0.00204 0.01765 -0.02343
Br27 -0.00018 -0.00160 -0.00007
Br28 -0.00039 -0.00036 0.00051
Br29 0.00112 0.00365 0.00585
Br30 -0.00214 -0.00249 0.00336

Br26 moved by 0.00155 0.00655 -0.01341
Li1 -0.00041 -0.00007 -0.00038
Li2 -0.00057 -0.00057 0.00148
Li3 0.00030 0.00004 0.00007
Li4 0.00006 0.00138 0.00017
Li5 0.00068 -0.00046 -0.00024
Li6 0.00178 0.00147 0.00198
Li7 0.00001 -0.00044 0.00065
Na1 -0.00032 0.00030 0.00080
Na2 0.00029 -0.00015 0.00085
Na3 -0.00335 0.00168 -0.00653
Na4 -0.00006 -0.00074 -0.00041
Na5 -0.00046 0.00018 0.00002
Na6 0.00048 0.00077 -0.00045
Na7 -0.00005 -0.00036 -0.00002
Na8 0.00013 0.00021 0.00024
Cu1 0.00015 0.00055 0.00084
Cu2 0.00025 -0.00068 -0.00052
Cu3 0.00096 0.00049 0.00007
Cu4 0.00022 0.00005 0.00060
Cu5 -0.00032 0.00026 0.00096
Cu6 -0.00157 0.00060 -0.00040
Cu7 0.00319 0.00342 0.00154
Cu8 -0.00081 0.00037 -0.00025
Ga1 -0.00049 0.00026 -0.00192
Ga2 -0.00087 -0.00121 -0.00058
Ga3 -0.00489 0.00375 0.00185
Ga4 0.00083 -0.00074 0.00397
Ga5 -0.00034 0.00162 -0.00108
Ga6 0.00059 -0.00026 -0.00093
Ga7 0.00049 0.00653 -0.00385
Br1 0.00001 0.00026 -0.00071
Br2 -0.00054 -0.00049 0.00029
Br3 -0.00248 -0.00166 -0.00112
Br4 0.00242 0.00063 0.00058
Br5 0.00302 -0.00376 0.00065
Br6 0.00061 0.00089 -0.00064
Br7 0.00148 -0.00010 0.00044
Br8 0.00065 -0.00253 0.00030
Br9 0.00124 0.00213 -0.00120
Br10 -0.00004 -0.00085 0.00011
Br11 0.00184 0.00154 0.00014
Br12 0.00060 0.00067 0.00020
Br13 -0.00441 0.00371 -0.00342
Br14 -0.00128 -0.00019 -0.00262
Br15 -0.00106 0.00183 -0.00103
Br16 0.00019 -0.00004 -0.00002
Br17 0.00167 -0.00103 0.00001
Br18 0.00179 -0.00001 -0.00336
Br19 -0.00031 -0.00036 -0.00019
Br20 0.00048 -0.00148 0.00003
Br21 0.00009 0.00093 -0.00004
Br22 0.00061 -0.00006 -0.00080
Br23 -0.00027 -0.00061 -0.00170
Br24 0.00018 0.00047 -0.00002
Br25 0.00020 0.00023 -0.00055
Br26 -0.00435 -0.01903 0.02298
Br27 0.00042 0.00251 0.00129
Br28 -0.00038 -0.00013 0.00042
Br29 0.00151 -0.00440 -0.00517
Br30 0.00059 0.00290 -0.00341

Br27 moved by 0.01500 0.00002 0.00002
Li1 -0.00038 -0.00025 -0.00063
Li2 -0.00091 -0.00038 0.00033
Li3 0.00025 0.00014 -0.00086
Li4 0.00020 0.00141 0.00006
Li5 0.00068 -0.00060 -0.00018
Li6 0.00156 0.00121 -0.00003
Li7 0.00027 -0.00024 0.00043
Na1 0.00047 0.00031 0.00042
Na2 0.00010 0.00011 0.00030
Na3 -0.00038 0.00003 -0.00035
Na4 0.00221 -0.00117 0.00419
Na5 -0.00064 0.00019 -0.00060
Na6 0.00008 0.00097 0.00006
Na7 -0.00019 -0.00022 -0.00038
Na8 0.00070 -0.00010 0.00103
Cu1 0.00022 0.00034 0.00080
Cu2 -0.00142 0.00131 -0.00101
Cu3 0.00058 -0.00039 0.00111
Cu4 0.00052 0.00001 0.00017
Cu5 -0.00083 -0.00013 0.00148
Cu6 -0.00120 -0.00079 -0.00050
Cu7 0.00399 -0.00997 -0.00019
Cu8 0.01232 0.02635 0.00181
Ga1 -0.00060 -0.00037 -0.00211
Ga2 0.00001 -0.00041 -0.00001
Ga3 -0.00386 0.00298 0.00188
Ga4 0.00004 -0.00043 0.00366
Ga5 0.00002 0.00090 -0.00081
Ga6 -0.00039 0.00025 -0.00081
Ga7 -0.00002 0.00028 0.00035
Br1 0.00031 0.00005 -0.00051
Br2 -0.00048 -0.00020 0.00086
Br3 -0.00231 -0.00164 -0.00014
Br4 0.00309 -0.00044 -0.00012
Br5 0.00231 -0.00393 0.00074
Br6 0.00161 0.00047 -0.00063
Br7 0.00090 -0.00014 0.00022
Br8 0.00069 -0.00185 0.00038
Br9 0.00257 0.00196 -0.00107
Br10 -0.00033 -0.00109 0.00065
Br11 0.00196 0.00184 -0.00008
Br12 0.00065 0.00065 0.00062
Br13 -0.00126 -0.00122 -0.00070
Br14 0.00223 -0.00292 0.00332
Br15 0.00090 0.00208 0.00054
Br16 0.00670 -0.00581 0.00183
Br17 0.00003 0.00054 0.00012
Br18 0.00311 -0.00365 -0.00595
Br19 -0.00026 -0.00042 0.00015
Br20 0.00040 -0.00132 0.00024
Br21 0.00017 0.00089 -0.00004
Br22 0.00042 -0.00015 -0.00083
Br23 -0.00069 0.00023 -0.00093
Br24 0.00019 -0.00106 -0.00202
Br25 0.00922 0.00418 -0.00348
Br26 -0.00006 0.00082 0.00041
Br27 -0.04508 -0.00873 -0.00406
Br28 -0.00011 -0.00017 0.00026
Br29 0.00138 -0.00039 0.00042
Br30 -0.00125 0.00034 0.00017

Br27 moved by -0.01500 -0.00002 -0.00002
Li1 -0.00018 -0.00018 -0.00050
Li2 -0.00094 -0.00043 0.00106
Li3 0.00014 0.00016 -0.00070
Li4 -0.00003 0.00142 -0.00007
Li5 0.00060 -0.00053 -0.00059
Li6 0.00090 0.00104 -0.00021
Li7 -0.00019 -0.00028 0.00031
Na1 0.00018 0.00014 0.00021
Na2 0.00039 -0.00018 0.00014
Na3 -0.00022 0.00035 0.00000
Na4 -0.00247 0.00069 -0.00447
Na5 -0.00044 0.00018 -0.00006
Na6 0.00028 0.00025 -0.00013
Na7 -0.00003 -0.00026 -0.00018
Na8 -0.00023 0.00017 -0.00046
Cu1 0.00045 0.00036 0.00051
Cu2 0.00176 -0.00164 0.00005
Cu3 0.00197 -0.00124 0.00008
Cu4 -0.00002 -0.00060 0.00111
Cu5 0.00084 0.00033 0.00161
Cu6 -0.00176 0.00137 -0.00075
Cu7 -0.00516 0.01047 0.00121
Cu8 -0.01385 -0.02629 -0.00234
Ga1 0.00007 -0.00010 -0.00182
Ga2 -0.00041 -0.00058 -0.00111
Ga3 -0.00353 0.00302 0.00212
Ga4 0.00169 0.00008 0.00331
Ga5 -0.00034 0.00076 -0.00084
Ga6 0.00148 -0.00019 -0.00033
Ga7 0.00006 0.00096 0.00077
Br1 0.00003 0.00054 -0.00043
Br2 -0.00087 -0.00018 0.00042
Br3 -0.00271 -0.00187 -0.00054
Br4 -0.00069 0.00021 0.00174
Br5 0.00201 -0.00368 0.00067
Br6 -0.00038 0.00074 -0.00065
Br7 0.00132 -0.00028 0.00065
Br8 0.00064 -0.00183 0.00042
Br9 0.00067 0.00121 -0.00133
Br10 0.00000 -0.00100 0.00068
Br11 0.00203 0.00181 -0.00021
Br12 0.00084 0.00054 0.00057
Br13 -0.00153 -0.00117 -0.00055
Br14 -0.00092 0.00353 -0.00328
Br15 -0.00330 0.00091 -0.00251
Br16 -0.00549 0.00496 -0.00250
Br17 -0.00001 0.00075 0.00001
Br18 -0.00717 0.00222 0.00015
Br19 -0.00030 -0.00049 0.00001
Br20 0.00043 -0.00128 0.00032
Br21 -0.00012 0.00104 0.00042
Br22 0.00038 -0.00017 -0.00088
Br23 -0.00085 -0.00018 -0.00041
Br24 0.00037 0.00154 0.00236
Br25 -0.00922 -0.00480 0.00204
Br26 -0.00191 -0.00224 -0.00063
Br27 0.04583 0.01071 0.00500
Br28 -0.00064 -0.00031 0.00067
Br29 0.00124 -0.00041 0.00018
Br30 -0.00027 0.00015 -0.00035

Br27 moved by -0.00520 0.01407 0.00009
Li1 -0.00042 -0.00045 -0.00053
Li2 -0.00094 -0.00032 0.00065
Li3 -0.00002 0.00014 -0.00117
Li4 0.00006 0.00156 0.00057
Li5 0.00054 -0.00047 -0.00103
Li6 0.00068 0.00029 0.00005
Li7 -0.00051 -0.00063 -0.00023
Na1 0.00028 -0.00013 -0.00007
Na2 0.00066 -0.00067 -0.00009
Na3 -0.00059 0.00002 -0.00058
Na4 -0.00231 0.00152 -0.00418
Na5 -0.00024 0.00012 0.00061
Na6 0.00092 -0.00072 -0.00034
Na7 -0.00009 -0.00021 -0.00041
Na8 -0.00007 0.00128 0.00056
Cu1 0.00025 0.00071 0.00078
Cu2 -0.00064 0.00127 0.00184
Cu3 0.00236 -0.00177 -0.00015
Cu4 0.00009 -0.00103 0.00146
Cu5 0.00114 0.00027 0.00218
Cu6 -0.00168 0.00047 -0.00052
Cu7 -0.00842 0.01657 0.00215
Cu8 0.01929 0.02761 -0.00349
Ga1 0.00011 -0.00002 -0.00147
Ga2 0.00011 0.00049 -0.00106
Ga3 -0.00601 0.00168 0.00233
Ga4 0.00096 0.00017 0.00310
Ga5 -0.00050 0.00025 -0.00053
Ga6 0.00140 0.00119 -0.00012
Ga7 0.00125 -0.00182 -0.00047
Br1 -0.00019 0.00104 -0.00039
Br2 -0.00093 -0.00021 0.00006
Br3 -0.00253 -0.00170 -0.00002
Br4 0.00387 0.00935 0.00213
Br5 0.00200 -0.00294 0.00065
Br6 -0.00016 0.00028 -0.00086
Br7 0.00150 0.00055 -0.00076
Br8 0.00054 -0.00142 0.00042
Br9 0.00150 0.00131 -0.00098
Br10 0.00003 -0.00085 0.00058
Br11 0.00207 0.00176 -0.00057
Br12 0.00097 0.00070 0.00087
Br13 -0.00155 -0.00057 -0.00047
Br14 -0.00433 0.00676 -0.00714
Br15 -0.00105 0.00090 -0.00065
Br16 -0.00869 0.00688 -0.00304
Br17 0.00011 0.00102 -0.00004
Br18 -0.00936 0.00349 0.00059
Br19 -0.00015 -0.00062 -0.00007
Br20 0.00031 -0.00143 0.00025
Br21 -0.00021 0.00117 0.00080
Br22 0.00057 0.00012 -0.00058
Br23 -0.00018 0.00021 -0.00128
Br24 -0.00064 0.00284 0.00525
Br25 0.00179 0.00137 -0.00066
Br26 -0.00019 0.00823 0.00227
Br27 0.00790 -0.08512 0.00190
Br28 -0.00070 -0.00054 0.00040
Br29 0.00123 -0.00003 0.00013
Br30 -0.00082 0.00030 0.00132

Br27 moved by 0.00520 -0.01407 -0.00009
Li1 -0.00013 0.00002 -0.00060
Li2 -0.00091 -0.00048 0.00073
Li3 0.00042 0.00016 -0.00039
Li4 0.00010 0.00127 -0.00059
Li5 0.00074 -0.00066 0.00026
Li6 0.00179 0.00196 -0.00030
Li7 0.00060 0.00010 0.00098
Na1 0.00036 0.00058 0.00069
Na2 -0.00017 0.00060 0.00052
Na3 -0.00001 0.00036 0.00022
Na4 0.00205 -0.00194 0.00385
Na5 -0.00084 0.00025 -0.00127
Na6 -0.00058 0.00195 0.00026
Na7 -0.00013 -0.00028 -0.00014
Na8 0.00053 -0.00121 -0.00001
Cu1 0.00043 0.00000 0.00053
Cu2 0.00133 -0.00218 -0.00313
Cu3 0.00018 0.00014 0.00134
Cu4 0.00041 0.00044 -0.00019
Cu5 -0.00112 -0.00006 0.00091
Cu6 -0.00128 0.00009 -0.00074
Cu7 0.00620 -0.01412 -0.00102
Cu8 -0.02181 -0.02734 0.00310
Ga1 -0.00065 -0.00045 -0.00246
Ga2 -0.00050 -0.00149 -0.00005
Ga3 -0.00136 0.00432 0.00168
Ga4 0.00076 -0.00054 0.00388
Ga5 0.00018 0.00141 -0.00113
Ga6 -0.00031 -0.00112 -0.00102
Ga7 -0.00118 0.00305 0.00158
Br1 0.00053 -0.00045 -0.00056
Br2 -0.00042 -0.00017 0.00122
Br3 -0.00249 -0.00181 -0.00066
Br4 -0.00153 -0.00986 -0.00056
Br5 0.00232 -0.00468 0.00076
Br6 0.00137 0.00094 -0.00041
Br7 0.00072 -0.00098 0.00165
Br8 0.00079 -0.00225 0.00038
Br9 0.00172 0.00185 -0.00143
Br10 -0.00036 -0.00124 0.00075
Br11 0.00192 0.00189 0.00028
Br12 0.00051 0.00050 0.00032
Br13 -0.00124 -0.00181 -0.00077
Br14 0.00551 -0.00604 0.00703
Br15 -0.00132 0.00211 -0.00127
Br16 0.01005 -0.00780 0.00242
Br17 -0.00009 0.00027 0.00017
Br18 0.00520 -0.00487 -0.00636
Br19 -0.00042 -0.00030 0.00023
Br20 0.00052 -0.00117 0.00031
Br21 0.00026 0.00075 -0.00043
Br22 0.00022 -0.00045 -0.00113
Br23 -0.00136 -0.00016 -0.00006
Br24 0.00123 -0.00241 -0.00501
Br25 -0.00161 -0.00191 -0.00085
Br26 -0.00172 -0.00943 -0.00243
Br27 -0.00563 0.08541 -0.00063
Br28 -0.00006 0.00006 0.00053
Br29 0.00139 -0.00077 0.00047
Br30 -0.00070 0.00019 -0.00148

Br27 moved by -0.00155 -0.00655 0.01341
Li1 -0.00012 0.00001 -0.00066
Li2 -0.00096 -0.00045 0.00042
Li3 0.00019 0.00029 -0.00115
Li4 0.00003 0.00144 -0.00083
Li5 0.00064 -0.00062 -0.00069
Li6 0.00161 0.00184 -0.00028
Li7 -0.00019 -0.00045 0.00058
Na1 0.00050 0.00004 0.00029
Na2 0.00047 -0.00013 0.00010
Na3 -0.00036 0.00000 -0.00003
Na4 0.00375 -0.00232 0.00768
Na5 -0.00068 0.00028 -0.00118
Na6 -0.00020 0.00117 0.00043
Na7 -0.00013 -0.00029 -0.00048
Na8 0.00076 -0.00117 0.00722
Cu1 0.00058 0.00007 0.00037
Cu2 -0.00002 -0.00014 -0.00147
Cu3 0.00078 -0.00021 0.00113
Cu4 -0.00009 0.00010 0.00039
Cu5 -0.00011 0.00007 0.00182
Cu6 -0.00154 0.00074 -0.00071
Cu7 0.00211 -0.00508 -0.00031
Cu8 -0.01139 -0.02050 0.00242
Ga1 -0.00036 -0.00011 -0.00251
Ga2 0.00072 -0.00102 -0.00120
Ga3 -0.00298 0.00350 0.00209
Ga4 0.00049 -0.00095 0.00387
Ga5 0.00047 0.00139 -0.00125
Ga6 0.00013 -0.00027 0.00013
Ga7 -0.00042 0.00165 0.00108
Br1 0.00048 0.00006 -0.00032
Br2 -0.00053 -0.00023 0.00117
Br3 -0.00246 -0.00157 -0.00022
Br4 -0.00080 -0.00277 -0.00005
Br5 0.00225 -0.00412 0.00052
Br6 0.00016 0.00091 -0.00053
Br7 0.00061 -0.00171 0.00211
Br8 0.00068 -0.00200 0.00046
Br9 0.00195 0.00183 -0.00141
Br10 -0.00030 -0.00132 0.00116
Br11 0.00195 0.00174 0.00064
Br12 0.00089 0.00067 0.00083
Br13 -0.00146 -0.00157 -0.00089
Br14 0.00480 -0.00484 0.00508
Br15 0.00038 0.00224 -0.00081
Br16 0.00417 -0.00291 -0.00036
Br17 0.00004 0.00051 0.00004
Br18 -0.00265 -0.00078 -0.00321
Br19 -0.00025 -0.00057 0.00049
Br20 0.00041 -0.00131 0.00061
Br21 -0.00023 0.00136 0.00053
Br22 0.00033 -0.00029 -0.00108
Br23 -0.00158 -0.00061 0.00015
Br24 0.00003 0.00217 0.00250
Br25 -0.00580 -0.00278 -0.00047
Br26 -0.00133 -0.00421 -0.00150
Br27 0.00509 0.04278 -0.02593
Br28 -0.00043 -0.00028 0.00069
Br29 0.00135 -0.00048 0.00041
Br30 -0.00099 0.00148 0.00211

Br27 moved by 0.00155 0.00655 -0.01341
Li1 -0.00043 -0.00044 -0.00048
Li2 -0.00089 -0.00035 0.00097
Li3 0.00020 0.00001 -0.00041
Li4 0.00014 0.00139 0.00082
Li5 0.00063 -0.00051 -0.00007
Li6 0.00086 0.00040 0.00004
Li7 0.00028 -0.00007 0.00016
Na1 0.00015 0.00041 0.00034
Na2 0.00003 0.00007 0.00034
Na3 -0.00023 0.00039 -0.00032
Na4 -0.00373 0.00178 -0.00765
Na5 -0.00039 0.00009 0.00052
Na6 0.00056 0.00005 -0.00051
Na7 -0.00009 -0.00019 -0.00008
Na8 -0.00036 0.00130 -0.00734
Cu1 0.00009 0.00063 0.00095
Cu2 0.00039 -0.00014 0.00052
Cu3 0.00177 -0.00143 0.00004
Cu4 0.00057 -0.00069 0.00090
Cu5 0.00011 0.00013 0.00126
Cu6 -0.00141 -0.00017 -0.00055
Cu7 -0.00333 0.00523 0.00142
Cu8 0.00984 0.02130 -0.00323
Ga1 -0.00017 -0.00036 -0.00141
Ga2 -0.00111 0.00002 0.00009
Ga3 -0.00440 0.00251 0.00191
Ga4 0.00124 0.00060 0.00311
Ga5 -0.00078 0.00028 -0.00039
Ga6 0.00096 0.00034 -0.00127
Ga7 0.00047 -0.00043 0.00003
Br1 -0.00014 0.00053 -0.00062
Br2 -0.00082 -0.00016 0.00011
Br3 -0.00256 -0.00194 -0.00044
Br4 0.00317 0.00250 0.00164
Br5 0.00207 -0.00349 0.00090
Br6 0.00105 0.00031 -0.00073
Br7 0.00161 0.00125 -0.00120
Br8 0.00065 -0.00168 0.00033
Br9 0.00127 0.00134 -0.00101
Br10 -0.00003 -0.00076 0.00017
Br11 0.00204 0.00191 -0.00093
Br12 0.00060 0.00053 0.00037
Br13 -0.00133 -0.00081 -0.00035
Br14 -0.00358 0.00551 -0.00507
Br15 -0.00276 0.00075 -0.00110
Br16 -0.00306 0.00219 -0.00037
Br17 -0.00003 0.00078 0.00009
Br18 -0.00129 -0.00072 -0.00268
Br19 -0.00031 -0.00034 -0.00033
Br20 0.00043 -0.00129 -0.00005
Br21 0.00028 0.00057 -0.00015
Br22 0.00047 -0.00003 -0.00063
Br23 0.00006 0.00068 -0.00151
Br24 0.00054 -0.00170 -0.00213
Br25 0.00592 0.00224 -0.00104
Br26 -0.00061 0.00284 0.00131
Br27 -0.00460 -0.04142 0.02753
Br28 -0.00033 -0.00020 0.00024
Br29 0.00127 -0.00032 0.00019
Br30 -0.00052 -0.00096 -0.00224

Br28 moved by 0.01500 0.00002 0.00002
Li1 -0.00004 0.00021 0.00038
Li2 -0.00033 -0.00053 0.00077
Li3 -0.00086 0.00083 -0.00087
Li4 -0.00193 0.00169 0.00076
Li5 -0.00005 -0.00106 -0.00072
Li6 0.00100 0.00131 -0.00061
Li7 0.00005 -0.00041 0.00026
Na1 0.00035 -0.00112 0.00031
Na2 0.00024 -0.00041 -0.00033
Na3 -0.00043 -0.00016 -0.00004
Na4 -0.00096 0.00114 -0.00070
Na5 0.00161 0.00003 0.00358
Na6 -0.00005 0.00031 -0.00044
Na7 0.00489 -0.00679 -0.00286
Na8 -0.00016 0.00008 0.00017
Cu1 0.00028 0.00061 0.00140
Cu2 -0.00043 -0.00004 -0.00059
Cu3 0.00168 -0.00110 0.00039
Cu4 -0.00306 0.00034 -0.00550
Cu5 0.00041 0.00019 0.00168
Cu6 -0.00124 0.00075 -0.00054
Cu7 -0.00089 0.00000 0.00066
Cu8 -0.00119 0.00093 -0.00044
Ga1 0.03745 0.01765 0.00050
Ga2 -0.00116 -0.00357 -0.00040
Ga3 -0.00396 0.00294 0.00232
Ga4 0.00130 -0.00026 0.00335
Ga5 -0.00201 0.00094 -0.00028
Ga6 0.00132 0.00000 0.00023
Ga7 0.00262 0.00013 -0.00068
Br1 -0.00060 0.00041 -0.00009
Br2 -0.00017 0.00218 -0.00317
Br3 -0.00248 -0.00146 -0.00016
Br4 0.00142 -0.00015 0.00093
Br5 0.00215 -0.00397 0.00054
Br6 0.00007 0.00068 -0.00099
Br7 0.00494 0.00006 0.00125
Br8 0.00167 -0.00350 0.00043
Br9 0.00155 0.00023 -0.00051
Br10 0.00222 -0.00041 0.00147
Br11 0.00352 -0.00063 0.00021
Br12 0.00066 0.00043 0.00072
Br13 -0.00153 -0.00108 -0.00023
Br14 0.00073 0.00023 0.00016
Br15 -0.00142 0.00144 -0.00131
Br16 0.00087 -0.00015 0.00067
Br17 -0.00014 0.00258 0.00274
Br18 -0.00266 0.00124 -0.00461
Br19 0.00529 -0.00317 -0.00253
Br20 0.00251 0.00081 -0.00119
Br21 -0.00002 0.00212 0.00056
Br22 0.00031 -0.00017 -0.00156
Br23 -0.00022 -0.00021 -0.00099
Br24 0.00053 0.00042 0.00022
Br25 0.00162 -0.00008 -0.00436
Br26 -0.00119 -0.00035 0.00004
Br27 0.00038 0.00021 0.00046
Br28 -0.05752 -0.01490 0.00823
Br29 0.00032 0.00047 0.00059
Br30 0.00313 0.00237 0.00071

Br28 moved by -0.01500 -0.00002 -0.00002
Li1 -0.00052 -0.00063 -0.00150
Li2 -0.00152 -0.00027 0.00062
Li3 0.00125 -0.00054 -0.00069
Li4 0.00209 0.00114 -0.00079
Li5 0.00133 -0.00007 -0.00005
Li6 0.00147 0.00094 0.00036
Li7 0.00003 -0.00010 0.00049
Na1 0.00031 0.00157 0.00031
Na2 0.00027 0.00035 0.00077
Na3 -0.00018 0.00055 -0.00031
Na4 0.00066 -0.00159 0.00030
Na5 -0.00267 0.00032 -0.00411
Na6 0.00041 0.00090 0.00037
Na7 -0.00512 0.00651 0.00237
Na8 0.00061 0.00000 0.00033
Cu1 0.00039 0.00009 -0.00008
Cu2 0.00084 -0.00031 -0.00039
Cu3 0.00088 -0.00054 0.00078
Cu4 0.00352 -0.00098 0.00681
Cu5 -0.00039 0.00002 0.00141
Cu6 -0.00170 -0.00020 -0.00073
Cu7 -0.00025 0.00006 0.00034
Cu8 0.00003 0.00049 -0.00008
Ga1 -0.04018 -0.01975 -0.00418
Ga2 0.00079 0.00253 -0.00073
Ga3 -0.00342 0.00307 0.00169
Ga4 0.00042 -0.00010 0.00362
Ga5 0.00167 0.00075 -0.00138
Ga6 -0.00021 0.00007 -0.00137
Ga7 -0.00258 0.00110 0.00180
Br1 0.00094 0.00016 -0.00089
Br2 -0.00115 -0.00257 0.00448
Br3 -0.00253 -0.00205 -0.00051
Br4 0.00094 -0.00012 0.00068
Br5 0.00217 -0.00365 0.00087
Br6 0.00113 0.00054 -0.00028
Br7 -0.00273 -0.00049 -0.00038
Br8 -0.00034 -0.00019 0.00037
Br9 0.00169 0.00293 -0.00189
Br10 -0.00253 -0.00167 -0.00011
Br11 0.00048 0.00425 -0.00048
Br12 0.00083 0.00076 0.00047
Br13 -0.00127 -0.00130 -0.00102
Br14 0.00056 0.00035 -0.00010
Br15 -0.00095 0.00157 -0.00062
Br16 0.00021 -0.00057 -0.00140
Br17 0.00016 -0.00130 -0.00262
Br18 -0.00134 -0.00269 -0.00129
Br19 -0.00601 0.00230 0.00277
Br20 -0.00168 -0.00341 0.00175
Br21 0.00004 -0.00019 -0.00017
Br22 0.00049 -0.00016 -0.00016
Br23 -0.00132 0.00026 -0.00035
Br24 0.00004 0.00007 0.00012
Br25 -0.00150 -0.00048 0.00283
Br26 -0.00076 -0.00104 -0.00024
Br27 -0.00015 0.00070 0.00076
Br28 0.05905 0.01594 -0.00779
Br29 0.00230 -0.00127 0.00001
Br30 -0.00457 -0.00184 -0.00086

Br28 moved by -0.00520 0.01407 0.00009
Li1 -0.00004 0.00038 -0.00091
Li2 -0.00093 -0.00103 0.00084
Li3 0.00017 -0.00021 -0.00126
Li4 0.00024 0.00233 0.00031
Li5 0.00087 -0.00155 -0.00035
Li6 0.00114 0.00121 -0.00035
Li7 0.00032 -0.00067 0.00010
Na1 0.00014 -0.00052 0.00038
Na2 -0.00009 -0.00034 -0.00022
Na3 -0.00026 -0.00064 -0.00023
Na4 0.00027 0.00052 0.00011
Na5 -0.00251 0.00194 -0.00573
Na6 0.00005 0.00059 -0.00049
Na7 -0.00599 0.01152 0.00410
Na8 0.00024 0.00003 0.00061
Cu1 -0.00007 0.00020 0.00098
Cu2 0.00010 -0.00009 -0.00053
Cu3 0.00118 -0.00089 0.00049
Cu4 -0.00123 -0.00067 -0.00146
Cu5 -0.00049 -0.00056 0.00213
Cu6 -0.00145 0.00070 -0.00080
Cu7 -0.00070 -0.00002 0.00065
Cu8 -0.00069 0.00077 -0.00032
Ga1 0.00613 0.01022 -0.00101
Ga2 -0.00101 -0.00114 -0.00013
Ga3 -0.00321 0.00292 0.00129
Ga4 0.00091 -0.00020 0.00323
Ga5 -0.00058 0.00124 -0.00034
Ga6 0.00065 0.00029 -0.00005
Ga7 0.00021 0.00048 0.00010
Br1 -0.00019 0.00093 0.00194
Br2 0.00246 0.00135 -0.00233
Br3 -0.00241 -0.00159 -0.00004
Br4 0.00100 -0.00024 0.00094
Br5 0.00162 -0.00292 0.00075
Br6 0.00046 0.00073 -0.00095
Br7 0.00222 -0.00098 0.00046
Br8 -0.00030 0.00035 0.00037
Br9 0.00038 0.00484 -0.00390
Br10 -0.00022 -0.00128 0.00096
Br11 0.00050 0.00384 -0.00076
Br12 0.00059 0.00128 0.00078
Br13 -0.00124 -0.00107 -0.00031
Br14 0.00072 0.00018 -0.00009
Br15 -0.00117 0.00147 -0.00107
Br16 0.00067 -0.00038 0.00026
Br17 0.00024 0.00092 0.00058
Br18 -0.00219 -0.00018 -0.00356
Br19 -0.00428 -0.00241 0.00079
Br20 0.00065 -0.00062 -0.00012
Br21 0.00078 0.00252 0.00019
Br22 0.00035 -0.00017 0.00025
Br23 -0.00059 -0.00035 -0.00064
Br24 0.00032 0.00050 0.00029
Br25 -0.00015 -0.00107 -0.00010
Br26 -0.00103 -0.00034 -0.00005
Br27 0.00009 0.00027 0.00050
Br28 0.00569 -0.03325 0.00302
Br29 0.00164 -0.00024 0.00052
Br30 0.00045 0.00131 0.00017

Br28 moved by 0.00520 -0.01407 -0.00009
Li1 -0.00052 -0.00080 -0.00021
Li2 -0.00092 0.00022 0.00055
Li3 0.00022 0.00051 -0.00030
Li4 -0.00008 0.00050 -0.00033
Li5 0.00040 0.00042 -0.00042
Li6 0.00133 0.00103 0.00011
Li7 -0.00023 0.00014 0.00064
Na1 0.00051 0.00096 0.00025
Na2 0.00059 0.00028 0.00066
Na3 -0.00033 0.00101 -0.00012
Na4 -0.00054 -0.00095 -0.00051
Na5 0.00143 -0.00151 0.00507
Na6 0.00031 0.00062 0.00041
Na7 0.00534 -0.01113 -0.00432
Na8 0.00021 0.00005 -0.00011
Cu1 0.00074 0.00050 0.00035
Cu2 0.00032 -0.00026 -0.00044
Cu3 0.00138 -0.00075 0.00069
Cu4 0.00169 0.00008 0.00269
Cu5 0.00049 0.00076 0.00096
Cu6 -0.00151 -0.00013 -0.00047
Cu7 -0.00044 0.00009 0.00035
Cu8 -0.00047 0.00066 -0.00021
Ga1 -0.00664 -0.01060 -0.00289
Ga2 0.00059 0.00012 -0.00099
Ga3 -0.00417 0.00309 0.00272
Ga4 0.00082 -0.00015 0.00375
Ga5 0.00030 0.00037 -0.00135
Ga6 0.00045 -0.00022 -0.00108
Ga7 -0.00014 0.00073 0.00101
Br1 0.00053 -0.00035 -0.00287
Br2 -0.00383 -0.00171 0.00363
Br3 -0.00260 -0.00192 -0.00063
Br4 0.00136 -0.00002 0.00068
Br5 0.00270 -0.00470 0.00066
Br6 0.00074 0.00049 -0.00032
Br7 0.00004 0.00057 0.00042
Br8 0.00164 -0.00406 0.00043
Br9 0.00281 -0.00160 0.00142
Br10 -0.00012 -0.00081 0.00037
Br11 0.00354 -0.00025 0.00051
Br12 0.00089 -0.00008 0.00041
Br13 -0.00156 -0.00132 -0.00094
Br14 0.00057 0.00040 0.00014
Br15 -0.00120 0.00153 -0.00086
Br16 0.00041 -0.00033 -0.00097
Br17 -0.00022 0.00039 -0.00042
Br18 -0.00179 -0.00130 -0.00231
Br19 0.00367 0.00149 -0.00060
Br20 0.00020 -0.00196 0.00067
Br21 -0.00072 -0.00056 0.00020
Br22 0.00044 -0.00016 -0.00198
Br23 -0.00095 0.00040 -0.00069
Br24 0.00025 -0.00002 0.00006
Br25 0.00028 0.00051 -0.00137
Br26 -0.00094 -0.00105 -0.00015
Br27 0.00014 0.00065 0.00073
Br28 -0.00604 0.03180 -0.00243
Br29 0.00097 -0.00059 0.00008
Br30 -0.00195 -0.00081 -0.00033

Br28 moved by -0.00155 -0.00655 0.01341
Li1 0.00010 -0.00075 -0.00107
Li2 -0.00115 0.00023 0.00064
Li3 0.00037 -0.00022 -0.00046
Li4 0.00044 0.00113 -0.00008
Li5 0.00068 0.00016 -0.00012
Li6 0.00132 0.00096 -0.00016
Li7 0.00029 -0.00056 0.00038
Na1 0.00032 0.00095 0.00042
Na2 0.00014 -0.00015 0.00051
Na3 -0.00037 0.00077 -0.00002
Na4 -0.00029 -0.00096 -0.00008
Na5 0.00536 -0.00274 0.01720
Na6 0.00025 0.00075 -0.00021
Na7 -0.00040 -0.00045 0.00031
Na8 0.00038 0.00014 -0.00009
Cu1 0.00158 0.00089 0.00011
Cu2 0.00049 -0.00020 -0.00068
Cu3 0.00118 -0.00092 0.00057
Cu4 0.00299 0.00034 0.00359
Cu5 0.00031 0.00056 0.00099
Cu6 -0.00120 -0.00035 -0.00106
Cu7 -0.00049 0.00012 0.00010
Cu8 0.00024 0.00043 -0.00015
Ga1 -0.01596 -0.01161 0.00220
Ga2 0.00025 0.00086 -0.00016
Ga3 -0.00357 0.00302 0.00165
Ga4 0.00047 0.00003 0.00338
Ga5 0.00015 0.00086 -0.00003
Ga6 -0.00007 0.00003 -0.00165
Ga7 -0.00086 0.00090 0.00138
Br1 -0.00013 0.00160 0.00095
Br2 -0.00796 -0.00685 0.00707
Br3 -0.00249 -0.00191 -0.00034
Br4 0.00097 0.00010 0.00095
Br5 0.00210 -0.00392 0.00117
Br6 0.00098 0.00009 0.00022
Br7 -0.00031 -0.00021 -0.00001
Br8 0.00038 -0.00160 0.00022
Br9 0.00288 -0.00116 0.00069
Br10 -0.00005 -0.00066 0.00048
Br11 0.00318 0.00031 -0.00013
Br12 0.00071 0.00039 0.00033
Br13 -0.00124 -0.00111 -0.00055
Br14 0.00068 0.00022 0.00049
Br15 -0.00113 0.00148 -0.00030
Br16 0.00017 -0.00025 -0.00143
Br17 0.00005 0.00008 -0.00092
Br18 -0.00162 -0.00164 -0.00198
Br19 -0.00181 0.00093 0.00026
Br20 -0.00010 -0.00202 0.00060
Br21 -0.00012 0.00021 -0.00014
Br22 0.00041 -0.00014 -0.00044
Br23 -0.00116 0.00028 -0.00047
Br24 0.00018 0.00019 0.00023
Br25 -0.00415 -0.00085 0.00594
Br26 -0.00086 -0.00085 -0.00006
Br27 -0.00012 0.00048 0.00084
Br28 0.01951 0.02470 -0.04032
Br29 0.00142 -0.00076 -0.00010
Br30 -0.00294 -0.00111 -0.00068

Br28 moved by 0.00155 0.00655 -0.01341
Li1 -0.00066 0.00032 -0.00005
Li2 -0.00071 -0.00104 0.00076
Li3 0.00002 0.00053 -0.00111
Li4 -0.00029 0.00170 0.00006
Li5 0.00060 -0.00129 -0.00065
Li6 0.00114 0.00128 -0.00008
Li7 -0.00020 0.00004 0.00037
Na1 0.00033 -0.00051 0.00021
Na2 0.00036 0.00009 -0.00007
Na3 -0.00023 -0.00039 -0.00034
Na4 0.00001 0.00053 -0.00033
Na5 -0.00601 0.00303 -0.01697
Na6 0.00010 0.00046 0.00014
Na7 0.00022 -0.00009 -0.00090
Na8 0.00007 -0.00007 0.00060
Cu1 -0.00088 -0.00018 0.00121
Cu2 -0.00008 -0.00015 -0.00029
Cu3 0.00138 -0.00072 0.00061
Cu4 -0.00251 -0.00093 -0.00234
Cu5 -0.00030 -0.00036 0.00210
Cu6 -0.00176 0.00093 -0.00019
Cu7 -0.00065 -0.00006 0.00091
Cu8 -0.00143 0.00100 -0.00038
Ga1 0.01503 0.01094 -0.00623
Ga2 -0.00066 -0.00189 -0.00097
Ga3 -0.00380 0.00299 0.00236
Ga4 0.00125 -0.00038 0.00360
Ga5 -0.00049 0.00080 -0.00163
Ga6 0.00117 0.00004 0.00051
Ga7 0.00093 0.00032 -0.00028
Br1 0.00047 -0.00100 -0.00188
Br2 0.00640 0.00625 -0.00552
Br3 -0.00253 -0.00160 -0.00033
Br4 0.00139 -0.00038 0.00066
Br5 0.00221 -0.00369 0.00024
Br6 0.00022 0.00111 -0.00148
Br7 0.00256 -0.00022 0.00089
Br8 0.00094 -0.00207 0.00058
Br9 0.00030 0.00439 -0.00313
Br10 -0.00030 -0.00144 0.00085
Br11 0.00083 0.00332 -0.00014
Br12 0.00078 0.00080 0.00086
Br13 -0.00156 -0.00128 -0.00070
Br14 0.00061 0.00036 -0.00044
Br15 -0.00125 0.00152 -0.00163
Br16 0.00091 -0.00047 0.00070
Br17 -0.00004 0.00122 0.00107
Br18 -0.00237 0.00017 -0.00389
Br19 0.00125 -0.00185 -0.00012
Br20 0.00095 -0.00056 -0.00006
Br21 0.00016 0.00172 0.00053
Br22 0.00039 -0.00019 -0.00128
Br23 -0.00038 -0.00023 -0.00087
Br24 0.00039 0.00030 0.00012
Br25 0.00446 0.00030 -0.00769
Br26 -0.00110 -0.00054 -0.00014
Br27 0.00035 0.00044 0.00039
Br28 -0.02028 -0.02471 0.04053
Br29 0.00120 -0.00004 0.00070
Br30 0.00147 0.00164 0.00053

Br29 moved by 0.01500 0.00002 0.00002
Li1 -0.00028 -0.00016 -0.00034
Li2 0.00057 -0.00125 0.00404
Li3 0.00024 0.00047 -0.00065
Li4 -0.00066 0.00123 -0.00003
Li5 -0.00026 -0.00055 -0.00072
Li6 0.00127 0.00097 -0.00015
Li7 -0.00010 -0.00011 -0.00025
Na1 0.00993 0.00562 0.00020
Na2 0.00018 -0.00001 0.00011
Na3 0.00379 -0.00416 -0.00212
Na4 -0.00027 -0.00013 -0.00030
Na5 -0.00025 -0.00014 -0.00043
Na6 -0.00008 0.00024 -0.00067
Na7 -0.00018 0.00019 -0.00020
Na8 0.00002 0.00013 -0.00013
Cu1 0.00031 0.00048 0.00095
Cu2 0.00008 -0.00006 -0.00066
Cu3 0.00124 -0.00037 0.00016
Cu4 0.00065 -0.00033 0.00120
Cu5 -0.00018 0.00013 0.00161
Cu6 -0.00064 0.00156 -0.00189
Cu7 -0.00045 0.00011 0.00039
Cu8 -0.00073 0.00075 -0.00015
Ga1 0.00197 0.00053 -0.00086
Ga2 -0.00030 -0.00067 -0.00055
Ga3 -0.00403 0.00296 0.00263
Ga4 0.00132 0.00020 0.00345
Ga5 -0.00118 -0.00036 -0.00040
Ga6 0.00079 -0.00008 -0.00040
Ga7 0.00310 0.00010 0.00021
Br1 0.00027 0.00010 -0.00038
Br2 -0.00086 -0.00069 -0.00023
Br3 -0.00271 -0.00157 -0.00098
Br4 0.00110 -0.00050 0.00102
Br5 0.00214 -0.00370 0.00067
Br6 0.00050 0.00046 -0.00063
Br7 0.00413 0.00097 0.00053
Br8 0.00267 -0.00205 -0.00011
Br9 0.00166 0.00130 -0.00132
Br10 -0.00006 -0.00082 0.00072
Br11 0.00662 0.00469 0.00271
Br12 0.00246 -0.00173 0.00265
Br13 -0.00140 -0.00119 -0.00006
Br14 0.00058 0.00041 0.00012
Br15 -0.00147 0.00139 -0.00059
Br16 0.00077 -0.00067 0.00006
Br17 0.00722 -0.00198 0.00801
Br18 -0.00185 -0.00061 -0.00293
Br19 0.00047 -0.00198 -0.00079
Br20 0.00182 -0.00177 -0.00027
Br21 0.00041 0.00104 0.00013
Br22 0.00027 -0.00021 -0.00117
Br23 -0.00054 0.00003 -0.00068
Br24 0.00046 0.00023 0.00041
Br25 -0.00005 0.00096 -0.00126
Br26 -0.00204 -0.00101 -0.00056
Br27 0.00018 0.00040 0.00064
Br28 -0.00137 -0.00025 0.00047
Br29 -0.03558 0.00030 -0.01025
Br30 -0.00129 0.00137 0.00002

Br29 moved by -0.01500 -0.00002 -0.00002
Li1 -0.00027 -0.00026 -0.00079
Li2 -0.00248 0.00043 -0.00261
Li3 0.00015 -0.00017 -0.00091
Li4 0.00082 0.00159 0.00000
Li5 0.00153 -0.00058 -0.00005
Li6 0.00120 0.00127 -0.00009
Li7 0.00019 -0.00041 0.00099
Na1 -0.00993 -0.00563 0.00046
Na2 0.00031 -0.00005 0.00032
Na3 -0.00429 0.00432 0.00167
Na4 -0.00001 -0.00032 -0.00010
Na5 -0.00083 0.00051 -0.00024
Na6 0.00044 0.00098 0.00061
Na7 -0.00004 -0.00067 -0.00035
Na8 0.00043 -0.00005 0.00063
Cu1 0.00037 0.00022 0.00036
Cu2 0.00033 -0.00029 -0.00032
Cu3 0.00130 -0.00125 0.00099
Cu4 -0.00018 -0.00024 0.00008
Cu5 0.00019 0.00007 0.00148
Cu6 -0.00231 -0.00100 0.00065
Cu7 -0.00070 -0.00005 0.00061
Cu8 -0.00044 0.00066 -0.00037
Ga1 -0.00253 -0.00097 -0.00307
Ga2 -0.00010 -0.00033 -0.00056
Ga3 -0.00334 0.00306 0.00138
Ga4 0.00042 -0.00055 0.00352
Ga5 0.00085 0.00200 -0.00126
Ga6 0.00031 0.00015 -0.00073
Ga7 -0.00306 0.00110 0.00097
Br1 0.00007 0.00048 -0.00056
Br2 -0.00048 0.00029 0.00150
Br3 -0.00230 -0.00194 0.00030
Br4 0.00124 0.00022 0.00059
Br5 0.00217 -0.00391 0.00074
Br6 0.00070 0.00076 -0.00063
Br7 -0.00187 -0.00137 0.00035
Br8 -0.00129 -0.00162 0.00089
Br9 0.00156 0.00187 -0.00110
Br10 -0.00028 -0.00126 0.00062
Br11 -0.00252 -0.00096 -0.00291
Br12 -0.00095 0.00289 -0.00142
Br13 -0.00138 -0.00119 -0.00117
Br14 0.00071 0.00018 -0.00006
Br15 -0.00090 0.00162 -0.00133
Br16 0.00033 -0.00005 -0.00079
Br17 -0.00744 0.00330 -0.00810
Br18 -0.00214 -0.00087 -0.00293
Br19 -0.00103 0.00107 0.00096
Br20 -0.00102 -0.00082 0.00084
Br21 -0.00036 0.00088 0.00024
Br22 0.00052 -0.00011 -0.00054
Br23 -0.00099 0.00002 -0.00065
Br24 0.00011 0.00026 -0.00007
Br25 0.00018 -0.00152 -0.00024
Br26 0.00008 -0.00037 0.00039
Br27 0.00005 0.00052 0.00059
Br28 0.00062 -0.00023 0.00046
Br29 0.03880 -0.00060 0.01090
Br30 -0.00021 -0.00085 -0.00019

Br29 moved by -0.00520 0.01407 0.00009
Li1 -0.00025 -0.00031 -0.00081
Li2 -0.00099 -0.00024 0.00109
Li3 0.00052 -0.00086 -0.00011
Li4 0.00056 0.00154 -0.00034
Li5 0.00134 -0.00016 -0.00025
Li6 0.00111 0.00140 -0.00036
Li7 0.00018 -0.00058 0.00140
Na1 0.00112 0.00136 0.00020
Na2 0.00012 -0.00029 0.00058
Na3 -0.00508 0.00685 0.00250
Na4 0.00036 -0.00121 -0.00030
Na5 -0.00079 0.00026 -0.00045
Na6 0.00022 0.00088 0.00011
Na7 -0.00006 -0.00115 -0.00040
Na8 0.00031 0.00005 0.00031
Cu1 0.00047 0.00042 0.00052
Cu2 0.00038 -0.00045 -0.00015
Cu3 0.00180 -0.00207 0.00218
Cu4 -0.00057 0.00119 0.00056
Cu5 -0.00006 0.00028 0.00121
Cu6 -0.00111 0.00114 -0.00311
Cu7 -0.00090 -0.00038 0.00027
Cu8 -0.00059 0.00057 -0.00014
Ga1 -0.00246 -0.00087 -0.00380
Ga2 -0.00151 -0.00154 -0.00094
Ga3 -0.00352 0.00318 0.00258
Ga4 0.00075 -0.00044 0.00517
Ga5 0.00090 0.00366 -0.00195
Ga6 0.00040 -0.00001 -0.00053
Ga7 -0.00247 0.00710 -0.00909
Br1 0.00008 0.00065 -0.00067
Br2 -0.00114 0.00118 0.00296
Br3 -0.00206 -0.00091 -0.00276
Br4 0.00152 0.00039 0.00062
Br5 0.00276 -0.00485 0.00058
Br6 0.00063 0.00077 -0.00072
Br7 0.00006 -0.00006 0.00050
Br8 -0.00051 -0.00312 0.00089
Br9 0.00133 0.00193 -0.00093
Br10 -0.00021 -0.00087 0.00046
Br11 0.00198 0.00096 0.00051
Br12 -0.00215 0.00366 -0.00245
Br13 -0.00196 -0.00152 -0.00206
Br14 0.00083 0.00026 0.00023
Br15 -0.00089 0.00157 -0.00163
Br16 -0.00009 0.00016 -0.00105
Br17 -0.00245 0.00098 -0.00254
Br18 -0.00189 -0.00080 -0.00270
Br19 -0.00167 0.00251 0.00147
Br20 0.00006 -0.00160 0.00039
Br21 -0.00005 0.00107 0.00017
Br22 0.00029 0.00008 -0.00150
Br23 -0.00101 0.00004 -0.00051
Br24 0.00008 0.00023 -0.00030
Br25 0.00050 0.00043 -0.00075
Br26 -0.00032 -0.00027 0.00452
Br27 0.00010 0.00085 0.00070
Br28 0.00079 0.00026 0.00042
Br29 0.01447 -0.02979 0.00987
Br30 0.00116 0.00673 0.00029

Br29 moved by 0.00520 -0.01407 -0.00009
Li1 -0.00030 -0.00011 -0.00033
Li2 -0.00088 -0.00055 0.00028
Li3 -0.00012 0.00114 -0.00145
Li4 -0.00038 0.00130 0.00031
Li5 -0.00006 -0.00098 -0.00052
Li6 0.00136 0.00084 0.00011
Li7 -0.00009 0.00006 -0.00066
Na1 -0.00047 -0.00088 0.00042
Na2 0.00037 0.00023 -0.00014
Na3 0.00494 -0.00702 -0.00314
Na4 -0.00063 0.00076 -0.00009
Na5 -0.00029 0.00012 -0.00021
Na6 0.00014 0.00034 -0.00019
Na7 -0.00017 0.00066 -0.00016
Na8 0.00014 0.00003 0.00020
Cu1 0.00021 0.00028 0.00079
Cu2 0.00004 0.00011 -0.00082
Cu3 0.00075 0.00042 -0.00101
Cu4 0.00102 -0.00173 0.00072
Cu5 0.00006 -0.00008 0.00188
Cu6 -0.00183 -0.00058 0.00186
Cu7 -0.00024 0.00044 0.00073
Cu8 -0.00057 0.00085 -0.00039
Ga1 0.00184 0.00049 -0.00017
Ga2 0.00112 0.00055 -0.00017
Ga3 -0.00385 0.00284 0.00142
Ga4 0.00098 0.00009 0.00180
Ga5 -0.00120 -0.00199 0.00029
Ga6 0.00070 0.00008 -0.00061
Ga7 0.00252 -0.00588 0.01002
Br1 0.00026 -0.00006 -0.00027
Br2 -0.00021 -0.00156 -0.00163
Br3 -0.00297 -0.00261 0.00210
Br4 0.00083 -0.00066 0.00099
Br5 0.00156 -0.00277 0.00084
Br6 0.00057 0.00045 -0.00055
Br7 0.00212 -0.00037 0.00037
Br8 0.00184 -0.00056 -0.00010
Br9 0.00190 0.00123 -0.00148
Br10 -0.00013 -0.00122 0.00087
Br11 0.00198 0.00267 -0.00081
Br12 0.00370 -0.00252 0.00370
Br13 -0.00083 -0.00086 0.00081
Br14 0.00046 0.00032 -0.00017
Br15 -0.00148 0.00143 -0.00030
Br16 0.00118 -0.00089 0.00032
Br17 0.00246 0.00028 0.00266
Br18 -0.00209 -0.00068 -0.00317
Br19 0.00108 -0.00336 -0.00127
Br20 0.00077 -0.00100 0.00017
Br21 0.00009 0.00086 0.00020
Br22 0.00051 -0.00041 -0.00020
Br23 -0.00053 0.00001 -0.00083
Br24 0.00049 0.00025 0.00065
Br25 -0.00037 -0.00099 -0.00074
Br26 -0.00164 -0.00111 -0.00471
Br27 0.00013 0.00007 0.00053
Br28 -0.00154 -0.00072 0.00052
Br29 -0.01213 0.02952 -0.00884
Br30 -0.00273 -0.00637 -0.00047

Br29 moved by -0.00155 -0.00655 0.01341
Li1 0.00013 -0.00096 -0.00134
Li2 -0.00006 -0.00124 0.00172
Li3 0.00018 0.00125 -0.00139
Li4 -0.00018 0.00086 0.00028
Li5 -0.00007 -0.00065 -0.00001
Li6 0.00150 0.00061 -0.00105
Li7 -0.00009 0.00014 -0.00128
Na1 -0.00081 -0.00084 0.00141
Na2 0.00060 0.00057 -0.00063
Na3 -0.00227 0.00230 0.00263
Na4 -0.00042 0.00044 0.00055
Na5 -0.00079 -0.00041 -0.00070
Na6 -0.00003 0.00023 -0.00041
Na7 -0.00040 0.00048 0.00011
Na8 0.00025 0.00000 -0.00047
Cu1 0.00104 0.00038 -0.00013
Cu2 0.00043 0.00024 -0.00127
Cu3 -0.00044 0.00269 -0.00358
Cu4 0.00074 -0.00061 0.00160
Cu5 0.00003 -0.00027 0.00190
Cu6 -0.00143 -0.00275 0.00547
Cu7 -0.00093 -0.00018 0.00041
Cu8 -0.00061 0.00076 -0.00045
Ga1 0.00208 -0.00394 -0.00017
Ga2 0.00077 0.00035 0.00050
Ga3 -0.00305 0.00325 -0.00071
Ga4 0.00105 0.00066 -0.00112
Ga5 -0.00162 -0.00206 0.00315
Ga6 0.00025 -0.00022 -0.00156
Ga7 0.00155 -0.00769 0.02377
Br1 0.00060 0.00027 0.00027
Br2 -0.00272 0.00352 0.00244
Br3 -0.00374 -0.00465 0.00610
Br4 0.00020 -0.00127 0.00131
Br5 0.00086 -0.00175 0.00140
Br6 0.00104 0.00021 -0.00012
Br7 0.00001 -0.00094 -0.00023
Br8 0.00034 -0.00041 -0.00045
Br9 0.00184 0.00158 -0.00180
Br10 -0.00031 -0.00107 0.00105
Br11 0.00500 0.00450 -0.00139
Br12 0.00457 -0.00339 0.00348
Br13 0.00034 -0.00087 0.00317
Br14 0.00089 0.00054 0.00078
Br15 -0.00181 0.00128 0.00096
Br16 0.00206 -0.00189 -0.00049
Br17 0.00484 -0.00037 0.00336
Br18 -0.00199 -0.00041 -0.00328
Br19 -0.00032 -0.00088 -0.00006
Br20 -0.00052 -0.00085 0.00055
Br21 0.00019 0.00054 -0.00012
Br22 0.00068 -0.00051 0.00112
Br23 -0.00099 0.00035 -0.00003
Br24 0.00047 0.00013 0.00121
Br25 -0.00124 -0.00289 -0.00023
Br26 -0.00093 0.00099 0.00428
Br27 0.00021 0.00017 0.00063
Br28 -0.00040 -0.00016 0.00027
Br29 -0.00434 0.01876 -0.05026
Br30 -0.00189 -0.00373 -0.00117

Br29 moved by 0.00155 0.00655 -0.01341
Li1 -0.00069 0.00053 0.00022
Li2 -0.00153 0.00036 0.00026
Li3 0.00020 -0.00094 -0.00015
Li4 0.00034 0.00198 -0.00030
Li5 0.00134 -0.00049 -0.00075
Li6 0.00096 0.00164 0.00081
Li7 0.00018 -0.00066 0.00202
Na1 0.00134 0.00124 -0.00080
Na2 -0.00009 -0.00063 0.00108
Na3 0.00166 -0.00192 -0.00296
Na4 0.00014 -0.00089 -0.00096
Na5 -0.00029 0.00079 0.00004
Na6 0.00039 0.00099 0.00032
Na7 0.00018 -0.00096 -0.00066
Na8 0.00020 0.00007 0.00098
Cu1 -0.00036 0.00032 0.00145
Cu2 -0.00001 -0.00058 0.00029
Cu3 0.00302 -0.00442 0.00482
Cu4 -0.00026 0.00002 -0.00032
Cu5 -0.00002 0.00048 0.00117
Cu6 -0.00148 0.00338 -0.00685
Cu7 -0.00021 0.00024 0.00058
Cu8 -0.00056 0.00066 -0.00008
Ga1 -0.00264 0.00354 -0.00371
Ga2 -0.00118 -0.00135 -0.00162
Ga3 -0.00434 0.00277 0.00473
Ga4 0.00066 -0.00103 0.00809
Ga5 0.00139 0.00379 -0.00484
Ga6 0.00084 0.00028 0.00042
Ga7 -0.00191 0.00966 -0.02502
Br1 -0.00026 0.00031 -0.00122
Br2 0.00137 -0.00388 -0.00116
Br3 -0.00132 0.00106 -0.00667
Br4 0.00216 0.00100 0.00030
Br5 0.00346 -0.00588 0.00002
Br6 0.00015 0.00102 -0.00115
Br7 0.00222 0.00052 0.00111
Br8 0.00097 -0.00328 0.00125
Br9 0.00138 0.00158 -0.00061
Br10 -0.00002 -0.00103 0.00027
Br11 -0.00106 -0.00087 0.00106
Br12 -0.00303 0.00454 -0.00227
Br13 -0.00317 -0.00152 -0.00447
Br14 0.00040 0.00004 -0.00072
Br15 -0.00056 0.00173 -0.00288
Br16 -0.00099 0.00119 -0.00022
Br17 -0.00489 0.00164 -0.00324
Br18 -0.00199 -0.00108 -0.00258
Br19 -0.00024 -0.00005 0.00020
Br20 0.00135 -0.00174 0.00001
Br21 -0.00015 0.00138 0.00049
Br22 0.00012 0.00018 -0.00282
Br23 -0.00055 -0.00030 -0.00131
Br24 0.00010 0.00036 -0.00086
Br25 0.00140 0.00238 -0.00125
Br26 -0.00104 -0.00245 -0.00456
Br27 0.00001 0.00075 0.00060
Br28 -0.00036 -0.00033 0.00066
Br29 0.00725 -0.02013 0.05272
Br30 0.00038 0.00423 0.00099

Br30 moved by 0.01500 0.00002 0.00002
Li1 -0.00050 -0.00013 -0.00137
Li2 -0.00057 -0.00103 0.00027
Li3 0.00256 0.00011 -0.00048
Li4 0.00076 0.00165 -0.00004
Li5 -0.00064 -0.00035 -0.00003
Li6 0.00148 0.00105 0.00048
Li7 -0.00017 0.00006 -0.00043
Na1 0.00447 -0.00323 -0.00068
Na2 0.00017 0.00004 0.00094
Na3 0.00538 0.00299 -0.00155
Na4 0.00355 -0.00435 -0.00271
Na5 -0.00077 -0.00011 0.00008
Na6 0.00015 0.00080 -0.00022
Na7 -0.00243 0.00016 -0.00039
Na8 0.00026 -0.00004 0.00034
Cu1 0.00038 0.00048 0.00072
Cu2 0.00029 -0.00007 -0.00051
Cu3 0.00115 -0.00086 0.00068
Cu4 0.00021 -0.00019 0.00016
Cu5 -0.00199 -0.00095 0.00192
Cu6 -0.00158 -0.00030 -0.00044
Cu7 0.00030 -0.00001 0.00056
Cu8 -0.00003 0.00085 -0.00052
Ga1 -0.00269 -0.00036 -0.00068
Ga2 0.00681 0.00316 -0.00120
Ga3 -0.00385 0.00284 0.00175
Ga4 0.00091 -0.00021 0.00344
Ga5 0.00005 0.00016 -0.00073
Ga6 0.00008 0.00030 -0.00096
Ga7 0.00050 -0.00036 0.00091
Br1 0.00064 0.00025 -0.00052
Br2 -0.00028 -0.00040 0.00056
Br3 -0.00314 -0.00222 -0.00141
Br4 0.00113 -0.00006 0.00086
Br5 0.00255 -0.00385 0.00087
Br6 0.00095 0.00069 -0.00053
Br7 0.00074 -0.00043 0.00052
Br8 0.00085 -0.00138 0.00035
Br9 0.00595 0.00185 -0.00334
Br10 -0.00020 0.00028 -0.00116
Br11 0.00206 0.00226 -0.00021
Br12 0.00480 0.00271 0.00372
Br13 -0.00143 -0.00109 -0.00082
Br14 0.00055 0.00039 0.00001
Br15 -0.00152 0.00157 -0.00050
Br16 0.00061 -0.00054 -0.00042
Br17 -0.00022 0.00060 0.00010
Br18 0.00308 -0.00173 0.00106
Br19 0.00263 -0.00602 0.00279
Br20 0.00052 -0.00157 0.00005
Br21 0.00299 -0.00071 -0.00128
Br22 0.00033 -0.00020 -0.00034
Br23 -0.00103 -0.00011 -0.00062
Br24 0.00061 0.00024 0.00035
Br25 0.00079 0.00155 0.00146
Br26 -0.00137 0.00051 -0.00108
Br27 -0.00037 0.00023 0.00020
Br28 0.00345 0.00245 -0.00023
Br29 0.00076 0.00147 -0.00012
Br30 -0.04024 0.00139 0.00033

Br30 moved by -0.01500 -0.00002 -0.00002
Li1 -0.00005 -0.00030 0.00024
Li2 -0.00127 0.00023 0.00113
Li3 -0.00218 0.00018 -0.00107
Li4 -0.00060 0.00117 0.00002
Li5 0.00192 -0.00079 -0.00074
Li6 0.00098 0.00119 -0.00071
Li7 0.00027 -0.00057 0.00117
Na1 -0.00396 0.00391 0.00135
Na2 0.00032 -0.00010 -0.00050
Na3 -0.00556 -0.00226 0.00105
Na4 -0.00374 0.00367 0.00217
Na5 -0.00031 0.00048 -0.00075
Na6 0.00021 0.00042 0.00015
Na7 0.00221 -0.00064 -0.00018
Na8 0.00019 0.00012 0.00016
Cu1 0.00030 0.00022 0.00059
Cu2 0.00013 -0.00028 -0.00047
Cu3 0.00140 -0.00078 0.00050
Cu4 0.00029 -0.00040 0.00113
Cu5 0.00200 0.00114 0.00116
Cu6 -0.00138 0.00088 -0.00082
Cu7 -0.00145 0.00007 0.00043
Cu8 -0.00114 0.00057 0.00000
Ga1 0.00219 -0.00010 -0.00325
Ga2 -0.00775 -0.00449 0.00001
Ga3 -0.00352 0.00317 0.00226
Ga4 0.00082 -0.00014 0.00356
Ga5 -0.00037 0.00151 -0.00092
Ga6 0.00102 -0.00023 -0.00017
Ga7 -0.00045 0.00160 0.00019
Br1 -0.00030 0.00033 -0.00042
Br2 -0.00108 0.00000 0.00072
Br3 -0.00187 -0.00131 0.00067
Br4 0.00122 -0.00021 0.00075
Br5 0.00177 -0.00375 0.00054
Br6 0.00025 0.00052 -0.00074
Br7 0.00149 0.00001 0.00035
Br8 0.00047 -0.00229 0.00045
Br9 -0.00267 0.00132 0.00089
Br10 -0.00012 -0.00236 0.00249
Br11 0.00193 0.00140 -0.00008
Br12 -0.00326 -0.00148 -0.00246
Br13 -0.00136 -0.00130 -0.00043
Br14 0.00074 0.00019 0.00005
Br15 -0.00085 0.00143 -0.00143
Br16 0.00047 -0.00018 -0.00030
Br17 0.00023 0.00068 0.00003
Br18 -0.00719 0.00027 -0.00703
Br19 -0.00319 0.00505 -0.00260
Br20 0.00031 -0.00102 0.00051
Br21 -0.00302 0.00265 0.00168
Br22 0.00046 -0.00012 -0.00139
Br23 -0.00051 0.00017 -0.00071
Br24 -0.00004 0.00024 0.00000
Br25 -0.00066 -0.00213 -0.00298
Br26 -0.00059 -0.00191 0.00089
Br27 0.00060 0.00070 0.00105
Br28 -0.00425 -0.00297 0.00117
Br29 0.00184 -0.00231 0.00072
Br30 0.03902 -0.00084 -0.00013

Br30 moved by -0.00520 0.01407 0.00009
Li1 -0.00011 -0.00026 0.00049
Li2 -0.00131 -0.00069 0.00021
Li3 -0.00118 0.00340 -0.00503
Li4 -0.00031 0.00061 0.00022
Li5 0.00058 -0.00070 -0.00045
Li6 0.00132 0.00114 0.00049
Li7 -0.00001 -0.00007 0.00026
Na1 -0.00322 0.00538 0.00133
Na2 0.00047 0.00039 0.00014
Na3 0.00106 0.00229 -0.00054
Na4 -0.00720 0.01040 0.00539
Na5 -0.00062 -0.00006 -0.00017
Na6 0.00024 0.00055 0.00016
Na7 0.00052 0.00043 -0.00005
Na8 0.00014 -0.00001 0.00005
Cu1 0.00031 0.00007 0.00065
Cu2 0.00022 -0.00033 -0.00062
Cu3 0.00176 -0.00088 0.00051
Cu4 0.00033 -0.00051 0.00040
Cu5 0.00120 0.00061 0.00135
Cu6 -0.00152 0.00020 -0.00079
Cu7 -0.00064 0.00049 0.00084
Cu8 -0.00073 0.00052 -0.00043
Ga1 0.00054 -0.00263 -0.00271
Ga2 0.00209 0.00437 -0.00041
Ga3 -0.00399 0.00276 0.00232
Ga4 0.00006 -0.00044 0.00189
Ga5 -0.00112 0.00002 -0.00081
Ga6 0.00067 0.00013 -0.00065
Ga7 0.00025 -0.00058 0.00182
Br1 0.00001 0.00004 -0.00067
Br2 -0.00103 0.00055 0.00043
Br3 -0.00237 -0.00084 0.00491
Br4 0.00134 0.00004 0.00079
Br5 0.00202 -0.00383 0.00052
Br6 0.00033 0.00075 -0.00058
Br7 0.00195 0.00076 0.00053
Br8 0.00074 -0.00169 0.00039
Br9 -0.00002 0.00086 -0.00029
Br10 0.00098 -0.00018 -0.00088
Br11 0.00218 0.00209 0.00000
Br12 0.00118 0.00018 0.00091
Br13 -0.00156 -0.00122 -0.00084
Br14 0.00070 0.00029 -0.00020
Br15 -0.00094 0.00154 -0.00086
Br16 0.00027 -0.00005 -0.00006
Br17 -0.00008 0.00103 0.00007
Br18 -0.00614 -0.00148 -0.00507
Br19 -0.00488 0.00567 -0.00362
Br20 0.00029 -0.00088 0.00039
Br21 -0.00142 -0.00080 -0.00024
Br22 0.00041 -0.00034 -0.00126
Br23 -0.00068 0.00030 -0.00092
Br24 0.00027 0.00030 0.00030
Br25 0.00042 0.00037 -0.00015
Br26 -0.00059 0.00046 -0.00178
Br27 0.00037 0.00063 0.00212
Br28 0.00027 0.00062 0.00036
Br29 0.00255 0.00597 -0.00023
Br30 0.01401 -0.03752 0.00003

Br30 moved by 0.00520 -0.01407 -0.00009
Li1 -0.00044 -0.00017 -0.00163
Li2 -0.00055 -0.00011 0.00118
Li3 0.00155 -0.00306 0.00353
Li4 0.00047 0.00221 -0.00024
Li5 0.00070 -0.00043 -0.00031
Li6 0.00115 0.00110 -0.00073
Li7 0.00010 -0.00045 0.00049
Na1 0.00349 -0.00448 -0.00060
Na2 0.00002 -0.00045 0.00030
Na3 -0.00166 -0.00192 0.00018
Na4 0.00740 -0.01151 -0.00627
Na5 -0.00046 0.00043 -0.00049
Na6 0.00012 0.00067 -0.00024
Na7 -0.00074 -0.00091 -0.00051
Na8 0.00031 0.00009 0.00046
Cu1 0.00037 0.00063 0.00067
Cu2 0.00020 -0.00001 -0.00035
Cu3 0.00080 -0.00076 0.00066
Cu4 0.00016 -0.00008 0.00089
Cu5 -0.00119 -0.00041 0.00173
Cu6 -0.00143 0.00037 -0.00046
Cu7 -0.00050 -0.00042 0.00016
Cu8 -0.00044 0.00090 -0.00010
Ga1 -0.00107 0.00215 -0.00120
Ga2 -0.00248 -0.00533 -0.00072
Ga3 -0.00338 0.00325 0.00169
Ga4 0.00166 0.00009 0.00508
Ga5 0.00080 0.00164 -0.00084
Ga6 0.00043 -0.00006 -0.00049
Ga7 -0.00020 0.00180 -0.00069
Br1 0.00033 0.00055 -0.00027
Br2 -0.00032 -0.00094 0.00086
Br3 -0.00265 -0.00268 -0.00554
Br4 0.00102 -0.00031 0.00082
Br5 0.00229 -0.00379 0.00090
Br6 0.00087 0.00046 -0.00068
Br7 0.00027 -0.00120 0.00034
Br8 0.00059 -0.00199 0.00041
Br9 0.00325 0.00231 -0.00212
Br10 -0.00132 -0.00191 0.00222
Br11 0.00181 0.00156 -0.00029
Br12 0.00029 0.00100 0.00027
Br13 -0.00123 -0.00116 -0.00041
Br14 0.00059 0.00030 0.00026
Br15 -0.00143 0.00146 -0.00107
Br16 0.00081 -0.00067 -0.00066
Br17 0.00009 0.00027 0.00006
Br18 0.00211 -0.00002 -0.00083
Br19 0.00443 -0.00671 0.00389
Br20 0.00054 -0.00172 0.00017
Br21 0.00145 0.00271 0.00062
Br22 0.00038 0.00002 -0.00046
Br23 -0.00086 -0.00025 -0.00042
Br24 0.00030 0.00018 0.00004
Br25 -0.00027 -0.00091 -0.00132
Br26 -0.00136 -0.00184 0.00155
Br27 -0.00014 0.00029 -0.00089
Br28 -0.00101 -0.00109 0.00056
Br29 0.00011 -0.00661 0.00083
Br30 -0.01571 0.03815 0.00000

Br30 moved by -0.00155 -0.00655 0.01341
Li1 -0.00037 -0.00008 -0.00127
Li2 -0.00100 -0.00062 0.00101
Li3 0.00171 -0.00436 0.01464
Li4 0.00003 0.00219 0.00005
Li5 0.00065 -0.00079 -0.00029
Li6 0.00102 0.00134 -0.00140
Li7 -0.00003 -0.00045 0.00022
Na1 0.00028 -0.00058 0.00098
Na2 0.00075 -0.00029 -0.00022
Na3 -0.00403 -0.00230 0.00170
Na4 -0.00076 -0.00007 0.00085
Na5 -0.00012 0.00061 -0.00052
Na6 0.00019 0.00079 -0.00030
Na7 -0.00010 -0.00052 0.00013
Na8 0.00026 0.00013 -0.00018
Cu1 0.00039 0.00041 0.00060
Cu2 0.00046 -0.00061 -0.00075
Cu3 0.00141 -0.00083 0.00037
Cu4 0.00026 -0.00024 0.00094
Cu5 -0.00070 0.00027 0.00098
Cu6 -0.00138 0.00036 -0.00063
Cu7 -0.00108 0.00004 0.00003
Cu8 -0.00100 0.00028 -0.00011
Ga1 -0.00071 0.00141 -0.00128
Ga2 -0.00244 -0.00306 0.00201
Ga3 -0.00346 0.00354 0.00137
Ga4 0.00025 -0.00045 0.00185
Ga5 0.00007 0.00139 -0.00064
Ga6 0.00030 -0.00074 -0.00105
Ga7 -0.00045 0.00260 0.00059
Br1 0.00015 0.00037 -0.00018
Br2 -0.00048 -0.00064 0.00070
Br3 -0.00267 0.00043 0.00491
Br4 0.00112 -0.00007 0.00092
Br5 0.00241 -0.00413 0.00107
Br6 0.00090 0.00104 -0.00017
Br7 0.00098 -0.00043 0.00015
Br8 0.00060 -0.00212 0.00023
Br9 0.00005 0.00180 -0.00075
Br10 -0.00262 -0.00434 0.00371
Br11 0.00187 0.00161 -0.00035
Br12 0.00160 0.00141 0.00053
Br13 -0.00133 -0.00136 -0.00015
Br14 0.00064 0.00005 0.00062
Br15 -0.00110 0.00190 -0.00057
Br16 0.00037 -0.00026 -0.00036
Br17 -0.00001 0.00036 -0.00004
Br18 0.00285 -0.00022 -0.00081
Br19 0.00339 -0.00507 0.00158
Br20 0.00037 -0.00135 0.00023
Br21 -0.00077 0.00134 0.00023
Br22 0.00067 -0.00022 0.00015
Br23 -0.00076 -0.00022 -0.00029
Br24 0.00021 0.00045 0.00061
Br25 -0.00009 -0.00083 -0.00150
Br26 -0.00156 -0.00415 0.00291
Br27 0.00035 0.00183 0.00291
Br28 -0.00098 -0.00085 0.00041
Br29 0.00098 -0.00342 -0.00021
Br30 0.00288 0.01796 -0.03620

Br30 moved by 0.00155 0.00655 -0.01341
Li1 -0.00018 -0.00035 0.00014
Li2 -0.00086 -0.00018 0.00038
Li3 -0.00109 0.00440 -0.01500
Li4 0.00013 0.00065 -0.00007
Li5 0.00063 -0.00033 -0.00048
Li6 0.00144 0.00090 0.00116
Li7 0.00012 -0.00008 0.00053
Na1 0.00038 0.00101 -0.00035
Na2 -0.00025 0.00023 0.00067
Na3 0.00361 0.00278 -0.00205
Na4 0.00045 -0.00034 -0.00121
Na5 -0.00095 -0.00024 -0.00013
Na6 0.00017 0.00043 0.00022
Na7 -0.00012 0.00004 -0.00069
Na8 0.00019 -0.00005 0.00068
Cu1 0.00028 0.00030 0.00072
Cu2 -0.00004 0.00027 -0.00022
Cu3 0.00114 -0.00081 0.00080
Cu4 0.00023 -0.00036 0.00034
Cu5 0.00071 -0.00007 0.00211
Cu6 -0.00157 0.00021 -0.00062
Cu7 -0.00006 0.00002 0.00096
Cu8 -0.00017 0.00114 -0.00042
Ga1 0.00016 -0.00189 -0.00264
Ga2 0.00204 0.00207 -0.00313
Ga3 -0.00392 0.00246 0.00264
Ga4 0.00147 0.00009 0.00512
Ga5 -0.00039 0.00027 -0.00101
Ga6 0.00080 0.00081 -0.00009
Ga7 0.00051 -0.00139 0.00051
Br1 0.00018 0.00022 -0.00076
Br2 -0.00086 0.00026 0.00058
Br3 -0.00235 -0.00390 -0.00552
Br4 0.00124 -0.00020 0.00070
Br5 0.00191 -0.00348 0.00034
Br6 0.00030 0.00018 -0.00109
Br7 0.00125 0.00001 0.00073
Br8 0.00073 -0.00156 0.00057
Br9 0.00318 0.00136 -0.00165
Br10 0.00222 0.00215 -0.00228
Br11 0.00211 0.00204 0.00006
Br12 -0.00012 -0.00022 0.00065
Br13 -0.00146 -0.00102 -0.00110
Br14 0.00065 0.00053 -0.00056
Br15 -0.00127 0.00111 -0.00136
Br16 0.00071 -0.00046 -0.00036
Br17 0.00003 0.00093 0.00017
Br18 -0.00692 -0.00126 -0.00508
Br19 -0.00389 0.00409 -0.00140
Br20 0.00046 -0.00125 0.00033
Br21 0.00081 0.00057 0.00013
Br22 0.00013 -0.00010 -0.00186
Br23 -0.00077 0.00027 -0.00105
Br24 0.00036 0.00003 -0.00027
Br25 0.00023 0.00029 0.00002
Br26 -0.00036 0.00288 -0.00324
Br27 -0.00013 -0.00095 -0.00172
Br28 0.00025 0.00039 0.00052
Br29 0.00164 0.00263 0.00083
Br30 -0.00475 -0.01730 0.03480
```

### The modes' shifts

Each relaxed mode's eigenvector was applied to the two cells' dynamical matrices, which gives its frequency in each to first order and keeps the modes paired. The bulk modulus from the two cells is 0.5383/0.02400 = 22.4 GPa. For the highest mode the slope is (353.74 − 339.70)/0.5383 = 26.08 cm⁻¹ per GPa, and its Grüneisen parameter, the modulus times the slope over the frequency, is 22.4 × 26.08/346.9 = 1.69. An error bar is half the difference between the slopes from squeezing and from stretching, so it holds both the noise and the curvature.

| cm⁻¹ | Symmetry | Squeezed | Stretched | Slope (cm⁻¹ per GPa) | Grüneisen parameter | Kinetic energy and motion |
| --- | --- | --- | --- | --- | --- | --- |
| 23.30 | A | 23.89 | 23.58 | 0.57 ± 1.63 | 0.55 | Cu 48%, Br 34% |
| 27.52 | A | 28.35 | 27.77 | 1.07 ± 1.95 | 0.87 | Br 39%, Ga 32%, Cu 26% |
| 29.49 | A | 28.75 | 30.46 | -3.18 ± 0.52 | -2.42 | Cu 35%, Br 35%, Ga 28% |
| 30.70 | A | 31.21 | 30.62 | 1.10 ± 0.75 | 0.80 | Br 45%, Cu 37% |
| 32.55 | A | 32.96 | 32.48 | 0.88 ± 0.61 | 0.61 | Br 55%, Cu 26%, Ga 15% |
| 34.52 | A | 35.34 | 34.29 | 1.95 ± 1.02 | 1.27 | Br 43%, Ga 30%, Cu 23% |
| 35.23 | A | 36.60 | 35.09 | 2.81 ± 2.18 | 1.79 | Br 58%, Cu 24% |
| 37.26 | A | 38.64 | 36.35 | 4.24 ± 0.73 | 2.55 | Br 64%, Cu 17% |
| 37.65 | A | 38.34 | 37.60 | 1.37 ± 1.15 | 0.82 | Br 62%, Ga 18%, Cu 16% |
| 38.53 | A | 39.57 | 38.01 | 2.89 ± 0.90 | 1.68 | Br 60%, Ga 22% |
| 39.89 | A | 41.56 | 39.57 | 3.69 ± 2.42 | 2.08 | Br 57%, Ga 23% |
| 40.24 | A | 40.70 | 40.06 | 1.19 ± 0.47 | 0.66 | Br 53%, Cu 24%, Ga 20% |
| 40.70 | A | 41.05 | 40.60 | 0.84 ± 0.46 | 0.47 | Br 63%, Cu 22% |
| 41.31 | A | 42.37 | 40.77 | 2.97 ± 0.89 | 1.61 | Br 48%, Cu 38% |
| 43.32 | A | 44.35 | 42.69 | 3.09 ± 0.64 | 1.60 | Br 49%, Ga 29%, Cu 16% |
| 44.18 | A | 45.34 | 43.48 | 3.46 ± 0.75 | 1.75 | Br 53%, Cu 30% |
| 44.80 | A | 45.35 | 44.82 | 0.99 ± 1.05 | 0.50 | Br 52%, Ga 27% |
| 45.94 | A | 46.52 | 45.70 | 1.52 ± 0.56 | 0.74 | Br 48%, Cu 27%, Ga 22% |
| 46.93 | A | 48.30 | 47.22 | 2.01 ± 3.03 | 0.96 | Br 59%, Cu 19%, Ga 15% |
| 47.32 | A | 47.93 | 46.89 | 1.92 ± 0.29 | 0.91 | Br 63%, Cu 20% |
| 48.40 | A | 49.24 | 47.89 | 2.51 ± 0.55 | 1.16 | Br 63%, Cu 18% |
| 48.95 | A | 49.57 | 48.55 | 1.89 ± 0.38 | 0.87 | Br 63% |
| 49.90 | A | 50.25 | 50.18 | 0.14 ± 1.19 | 0.06 | Br 55%, Cu 20%, Ga 20% |
| 50.18 | A | 50.79 | 49.91 | 1.64 ± 0.56 | 0.74 | Br 59%, Cu 21% |
| 51.33 | A | 52.48 | 50.54 | 3.59 ± 0.55 | 1.57 | Br 57%, Cu 18%, Ga 17% |
| 52.72 | A | 54.13 | 52.07 | 3.83 ± 1.29 | 1.63 | Br 55%, Cu 19%, Ga 19% |
| 53.62 | A | 54.72 | 53.16 | 2.91 ± 1.12 | 1.22 | Br 55%, Cu 20%, Ga 17% |
| 53.99 | A | 54.75 | 53.44 | 2.42 ± 0.33 | 1.01 | Br 53%, Ga 28% |
| 54.52 | A | 54.86 | 54.63 | 0.44 ± 0.85 | 0.18 | Br 62%, Cu 19% |
| 55.00 | A | 55.75 | 54.39 | 2.53 ± 0.20 | 1.03 | Br 63%, Cu 20% |
| 55.72 | A | 56.47 | 55.24 | 2.29 ± 0.44 | 0.92 | Br 63%, Cu 20% |
| 56.34 | A | 57.07 | 56.22 | 1.57 ± 1.09 | 0.62 | Br 52%, Cu 25%, Ga 16% |
| 56.63 | A | 57.35 | 56.23 | 2.08 ± 0.54 | 0.82 | Br 64%, Cu 18% |
| 57.61 | A | 58.52 | 56.95 | 2.92 ± 0.37 | 1.14 | Br 60%, Ga 21% |
| 57.88 | A | 59.21 | 56.73 | 4.60 ± 0.19 | 1.78 | Br 61%, Ga 16% |
| 58.52 | A | 59.41 | 57.83 | 2.93 ± 0.27 | 1.12 | Br 66% |
| 59.53 | A | 59.58 | 60.15 | -1.05 ± 1.26 | -0.40 | Br 61%, Cu 19% |
| 60.33 | A | 61.41 | 59.64 | 3.30 ± 0.62 | 1.23 | Br 66%, Cu 20% |
| 60.98 | A | 62.14 | 59.99 | 3.99 ± 0.20 | 1.47 | Br 57%, Ga 20% |
| 62.85 | A | 64.10 | 61.97 | 3.94 ± 0.57 | 1.41 | Br 63%, Ga 17% |
| 63.33 | A | 64.42 | 62.44 | 3.67 ± 0.24 | 1.30 | Br 66% |
| 64.21 | A | 64.99 | 63.57 | 2.63 ± 0.19 | 0.92 | Br 67%, Cu 15% |
| 65.22 | A | 66.28 | 64.42 | 3.45 ± 0.35 | 1.19 | Br 77% |
| 65.95 | A | 66.89 | 65.11 | 3.30 ± 0.06 | 1.12 | Br 74% |
| 66.29 | A | 67.18 | 65.61 | 2.92 ± 0.30 | 0.99 | Br 63%, Cu 16% |
| 66.74 | A | 67.55 | 66.21 | 2.49 ± 0.47 | 0.84 | Br 58%, Ga 23% |
| 67.00 | A | 68.36 | 66.30 | 3.84 ± 1.10 | 1.28 | Br 68% |
| 68.59 | A | 68.71 | 69.06 | -0.66 ± 1.13 | -0.21 | Br 60%, Ga 16%, Cu 16% |
| 69.17 | A | 70.64 | 68.05 | 4.81 ± 0.49 | 1.56 | Br 65%, Ga 18% |
| 69.92 | A | 70.72 | 69.81 | 1.69 ± 1.25 | 0.54 | Br 71% |
| 70.90 | A | 72.04 | 69.95 | 3.89 ± 0.24 | 1.23 | Br 72% |
| 71.06 | A | 71.24 | 71.56 | -0.59 ± 1.29 | -0.19 | Br 69% |
| 71.95 | A | 73.15 | 71.04 | 3.92 ± 0.41 | 1.22 | Br 75% |
| 72.19 | A | 73.65 | 70.91 | 5.07 ± 0.17 | 1.58 | Br 66% |
| 73.29 | A | 74.14 | 72.49 | 3.06 ± 0.01 | 0.94 | Br 56%, Ga 22%, Cu 16% |
| 74.05 | A | 74.56 | 74.03 | 0.99 ± 0.88 | 0.30 | Br 65%, Cu 19% |
| 74.61 | A | 75.45 | 73.89 | 2.90 ± 0.15 | 0.87 | Br 72% |
| 75.41 | A | 76.13 | 74.91 | 2.27 ± 0.37 | 0.67 | Br 67%, Ga 16% |
| 76.22 | A | 77.24 | 75.54 | 3.16 ± 0.53 | 0.93 | Br 75% |
| 76.40 | A | 77.41 | 76.54 | 1.63 ± 2.07 | 0.48 | Br 78% |
| 77.73 | A | 79.04 | 76.79 | 4.17 ± 0.57 | 1.20 | Br 73% |
| 77.95 | A | 78.90 | 77.07 | 3.40 ± 0.03 | 0.98 | Br 76% |
| 78.21 | A | 79.16 | 77.50 | 3.09 ± 0.36 | 0.89 | Br 68% |
| 79.40 | A | 80.21 | 78.80 | 2.61 ± 0.32 | 0.74 | Br 68%, Ga 16% |
| 80.52 | A | 81.57 | 79.76 | 3.37 ± 0.43 | 0.94 | Br 74% |
| 81.14 | A | 82.37 | 80.07 | 4.27 ± 0.15 | 1.18 | Br 69%, Ga 16% |
| 82.52 | A | 83.23 | 81.90 | 2.47 ± 0.08 | 0.67 | Br 66%, Cu 22% |
| 82.56 | A | 83.58 | 81.64 | 3.60 ± 0.08 | 0.98 | Br 72% |
| 83.03 | A | 84.46 | 81.95 | 4.65 ± 0.52 | 1.26 | Br 72%, Ga 17% |
| 83.59 | A | 84.62 | 82.66 | 3.63 ± 0.09 | 0.97 | Br 77% |
| 85.91 | A | 87.22 | 84.68 | 4.71 ± 0.01 | 1.23 | Br 72% |
| 87.12 | A | 88.16 | 86.68 | 2.74 ± 1.05 | 0.70 | Br 68% |
| 88.05 | A | 88.98 | 87.34 | 3.04 ± 0.33 | 0.78 | Br 71% |
| 88.43 | A | 89.71 | 87.26 | 4.55 ± 0.07 | 1.15 | Br 78% |
| 89.57 | A | 90.52 | 88.88 | 3.05 ± 0.38 | 0.76 | Br 69% |
| 91.06 | A | 92.50 | 89.80 | 5.00 ± 0.19 | 1.23 | Br 78% |
| 91.71 | A | 93.06 | 90.48 | 4.81 ± 0.06 | 1.18 | Br 74% |
| 92.94 | A | 94.34 | 91.64 | 5.01 ± 0.03 | 1.21 | Br 83% |
| 93.10 | A | 94.46 | 92.02 | 4.52 ± 0.38 | 1.09 | Br 78% |
| 93.48 | A | 94.73 | 92.36 | 4.40 ± 0.08 | 1.06 | Br 77% |
| 95.16 | A | 96.45 | 94.01 | 4.53 ± 0.09 | 1.07 | Br 69% |
| 95.89 | A | 97.16 | 95.00 | 4.00 ± 0.59 | 0.94 | Br 77% |
| 96.79 | A | 98.24 | 95.49 | 5.10 ± 0.13 | 1.18 | Br 72% |
| 98.06 | A | 100.02 | 96.56 | 6.43 ± 0.65 | 1.47 | Br 63%, Na 24% |
| 99.05 | A | 100.18 | 98.14 | 3.79 ± 0.31 | 0.86 | Br 76% |
| 100.81 | A | 102.27 | 99.56 | 5.04 ± 0.24 | 1.12 | Br 81% |
| 101.97 | A | 103.74 | 100.38 | 6.25 ± 0.13 | 1.38 | Br 76% |
| 103.03 | A | 104.37 | 101.95 | 4.51 ± 0.34 | 0.98 | Br 80% |
| 103.61 | A | 105.66 | 101.86 | 7.06 ± 0.36 | 1.53 | Br 67% |
| 104.55 | A | 106.01 | 103.35 | 4.94 ± 0.32 | 1.06 | Br 73% |
| 105.50 | A | 106.26 | 105.05 | 2.25 ± 0.51 | 0.48 | Br 70%, Ga 17% |
| 107.15 | A | 108.26 | 106.08 | 4.05 ± 0.07 | 0.85 | Br 76% |
| 108.38 | A | 110.04 | 107.03 | 5.59 ± 0.41 | 1.16 | Br 73% |
| 108.63 | A | 110.47 | 107.21 | 6.04 ± 0.58 | 1.25 | Br 68% |
| 110.27 | A | 111.65 | 109.06 | 4.80 ± 0.16 | 0.98 | Br 66% |
| 112.35 | A | 113.81 | 110.99 | 5.23 ± 0.03 | 1.04 | Br 71% |
| 113.89 | A | 116.34 | 111.62 | 8.78 ± 0.06 | 1.73 | Br 56%, Na 29% |
| 114.61 | A | 116.65 | 112.78 | 7.19 ± 0.16 | 1.41 | Br 55%, Na 24% |
| 116.25 | A | 117.87 | 115.36 | 4.65 ± 1.22 | 0.90 | Br 64% |
| 117.10 | A | 120.04 | 114.35 | 10.57 ± 0.02 | 2.02 | Br 53%, Na 30% |
| 117.83 | A | 120.24 | 115.55 | 8.72 ± 0.06 | 1.66 | Br 64%, Na 15% |
| 118.81 | A | 120.82 | 117.09 | 6.93 ± 0.32 | 1.31 | Br 57%, Cu 20% |
| 119.91 | A | 121.80 | 118.13 | 6.82 ± 0.02 | 1.28 | Br 46%, Na 30% |
| 122.03 | A | 124.93 | 119.33 | 10.39 ± 0.03 | 1.91 | Na 46%, Br 35% |
| 123.83 | A | 126.18 | 121.61 | 8.48 ± 0.04 | 1.54 | Br 42%, Na 34% |
| 125.41 | A | 127.78 | 123.10 | 8.70 ± 0.18 | 1.56 | Br 67%, Na 19% |
| 127.91 | A | 129.83 | 126.26 | 6.64 ± 0.29 | 1.16 | Br 39%, Na 28%, Ga 16% |
| 129.34 | A | 131.97 | 126.90 | 9.41 ± 0.05 | 1.63 | Br 58%, Cu 15% |
| 129.76 | A | 131.88 | 127.87 | 7.44 ± 0.18 | 1.29 | Na 43%, Br 40% |
| 130.94 | A | 133.30 | 128.65 | 8.65 ± 0.16 | 1.48 | Na 40%, Br 39% |
| 131.85 | A | 134.25 | 129.56 | 8.71 ± 0.09 | 1.48 | Br 59%, Na 17% |
| 132.99 | A | 134.34 | 131.69 | 4.93 ± 0.07 | 0.83 | Na 47%, Br 36% |
| 133.80 | A | 136.41 | 131.25 | 9.60 ± 0.20 | 1.61 | Br 50%, Na 31% |
| 135.81 | A | 137.24 | 134.44 | 5.20 ± 0.07 | 0.86 | Br 58%, Cu 16% |
| 136.67 | A | 138.70 | 134.66 | 7.52 ± 0.20 | 1.23 | Br 41%, Na 40% |
| 137.35 | A | 139.31 | 135.48 | 7.10 ± 0.07 | 1.16 | Br 43%, Na 35% |
| 139.58 | A | 141.49 | 137.74 | 6.97 ± 0.11 | 1.12 | Na 44%, Br 41% |
| 140.23 | A | 143.69 | 137.11 | 12.22 ± 0.23 | 1.95 | Na 51%, Br 30% |
| 141.43 | A | 142.50 | 140.40 | 3.89 ± 0.04 | 0.62 | Br 48%, Na 24% |
| 143.07 | A | 143.56 | 142.76 | 1.49 ± 0.30 | 0.23 | Br 42%, Li 25%, Na 15% |
| 145.04 | A | 146.52 | 143.84 | 4.98 ± 0.36 | 0.77 | Br 37%, Na 34% |
| 146.09 | A | 148.59 | 143.87 | 8.76 ± 0.26 | 1.34 | Na 52%, Br 30% |
| 146.61 | A | 146.81 | 146.52 | 0.56 ± 0.21 | 0.08 | Br 59% |
| 149.54 | A | 151.14 | 148.02 | 5.79 ± 0.04 | 0.87 | Br 44%, Na 28% |
| 150.13 | A | 151.78 | 148.75 | 5.64 ± 0.32 | 0.84 | Br 40%, Na 31% |
| 150.83 | A | 151.97 | 149.77 | 4.09 ± 0.01 | 0.61 | Br 40%, Na 32% |
| 152.73 | A | 153.41 | 152.15 | 2.33 ± 0.11 | 0.34 | Br 43%, Ga 22%, Na 19% |
| 154.46 | A | 156.93 | 152.01 | 9.12 ± 0.24 | 1.32 | Br 54%, Na 28% |
| 156.38 | A | 157.16 | 155.76 | 2.59 ± 0.22 | 0.37 | Br 35%, Ga 28%, Na 16% |
| 158.46 | A | 159.96 | 157.03 | 5.46 ± 0.04 | 0.77 | Br 44%, Na 20% |
| 160.19 | A | 161.06 | 159.56 | 2.78 ± 0.37 | 0.39 | Br 36%, Li 24%, Na 20% |
| 161.40 | A | 163.20 | 159.84 | 6.23 ± 0.26 | 0.87 | Br 35%, Na 19%, Ga 18% |
| 162.53 | A | 164.18 | 161.01 | 5.88 ± 0.06 | 0.81 | Br 44%, Na 26% |
| 164.55 | A | 165.06 | 164.23 | 1.54 ± 0.30 | 0.21 | Br 57%, Li 18% |
| 165.04 | A | 165.48 | 164.88 | 1.12 ± 0.50 | 0.15 | Br 48%, Li 21%, Na 20% |
| 166.36 | A | 168.46 | 164.42 | 7.52 ± 0.06 | 1.01 | Na 58%, Li 20%, Br 16% |
| 167.29 | A | 168.56 | 166.17 | 4.43 ± 0.15 | 0.59 | Ga 27%, Br 26%, Cu 18% |
| 168.59 | A | 169.37 | 168.02 | 2.52 ± 0.29 | 0.34 | Br 52%, Na 25%, Li 16% |
| 173.17 | A | 176.43 | 169.70 | 12.50 ± 0.79 | 1.62 | Br 38%, Cu 36%; stretches Cu–Br |
| 176.52 | A | 178.97 | 174.10 | 9.03 ± 0.23 | 1.15 | Ga 25%, Br 25%, Cu 22% |
| 177.86 | A | 179.80 | 175.94 | 7.16 ± 0.18 | 0.90 | Na 33%, Br 25%, Li 17% |
| 179.64 | A | 182.93 | 176.46 | 12.02 ± 0.20 | 1.50 | Na 35%, Li 25%, Br 18% |
| 182.00 | A | 185.00 | 179.10 | 10.95 ± 0.17 | 1.35 | Na 30%, Br 27%, Li 24% |
| 183.59 | A | 186.86 | 180.40 | 11.99 ± 0.25 | 1.47 | Na 39%, Br 27%, Cu 20% |
| 184.59 | A | 185.30 | 183.98 | 2.45 ± 0.09 | 0.30 | Li 37%, Br 28%, Na 17% |
| 185.82 | A | 188.01 | 183.71 | 7.98 ± 0.13 | 0.96 | Na 31%, Li 23%, Br 23% |
| 187.03 | A | 189.38 | 184.65 | 8.78 ± 0.35 | 1.05 | Na 34%, Br 24%, Cu 21% |
| 188.96 | A | 191.62 | 186.11 | 10.23 ± 0.70 | 1.21 | Br 42%, Cu 29%, Na 18%; stretches Cu–Br |
| 190.00 | A | 192.96 | 186.95 | 11.16 ± 0.53 | 1.32 | Na 36%, Br 32%, Cu 21%; stretches Cu–Br |
| 190.42 | A | 191.85 | 188.93 | 5.43 ± 0.28 | 0.64 | Br 27%, Cu 25%, Li 23%; stretches Cu–Br |
| 192.05 | A | 194.70 | 189.52 | 9.62 ± 0.12 | 1.12 | Li 63%, Na 17% |
| 193.51 | A | 196.26 | 190.89 | 9.96 ± 0.08 | 1.15 | Na 45%, Br 21% |
| 196.85 | A | 198.95 | 194.39 | 8.48 ± 0.95 | 0.97 | Cu 41%, Br 37%, Na 17%; stretches Cu–Br |
| 197.51 | A | 199.26 | 195.64 | 6.73 ± 0.44 | 0.76 | Na 31%, Cu 30%, Br 28%; stretches Cu–Br |
| 198.39 | A | 202.01 | 194.76 | 13.45 ± 0.48 | 1.52 | Na 65%, Br 21% |
| 202.86 | A | 205.06 | 200.68 | 8.14 ± 0.22 | 0.90 | Na 36%, Li 31%, Br 20% |
| 207.15 | A | 208.05 | 206.34 | 3.16 ± 0.07 | 0.34 | Li 46%, Na 27%, Br 15% |
| 209.82 | A | 210.80 | 208.86 | 3.61 ± 0.10 | 0.39 | Li 39%, Cu 30%, Br 19%; stretches Cu–Br |
| 212.30 | A | 214.36 | 210.26 | 7.63 ± 0.22 | 0.81 | Li 35%, Cu 30% |
| 216.88 | A | 218.73 | 214.98 | 6.97 ± 0.30 | 0.72 | Cu 33%, Li 22%, Br 22%; stretches Cu–Br |
| 218.11 | A | 220.34 | 215.92 | 8.22 ± 0.19 | 0.85 | Cu 33%, Li 26%, Br 26%; stretches Cu–Br |
| 220.50 | A | 222.81 | 218.30 | 8.37 ± 0.06 | 0.85 | Li 34%, Cu 26%, Ga 21% |
| 221.15 | A | 223.44 | 219.02 | 8.21 ± 0.05 | 0.83 | Li 37%, Cu 21%, Br 15% |
| 227.70 | A | 230.25 | 225.30 | 9.19 ± 0.03 | 0.91 | Li 68% |
| 232.10 | A | 233.91 | 230.40 | 6.51 ± 0.02 | 0.63 | Li 51%, Ga 24% |
| 233.37 | A | 236.19 | 230.58 | 10.42 ± 0.29 | 1.00 | Na 34%, Li 30%, Ga 17% |
| 236.54 | A | 238.03 | 235.15 | 5.36 ± 0.03 | 0.51 | Li 55%, Na 23% |
| 239.01 | A | 240.00 | 238.09 | 3.54 ± 0.04 | 0.33 | Ga 33%, Li 29%, Na 15% |
| 244.22 | A | 246.91 | 241.48 | 10.09 ± 0.42 | 0.93 | Cu 44%, Ga 40% |
| 245.98 | A | 246.57 | 245.48 | 2.02 ± 0.10 | 0.18 | Li 64%, Ga 17% |
| 250.90 | A | 252.74 | 249.10 | 6.78 ± 0.15 | 0.61 | Li 86% |
| 262.74 | A | 261.82 | 263.56 | -3.23 ± 0.09 | -0.28 | Li 88% |
| 278.74 | A | 281.56 | 275.47 | 11.31 ± 1.20 | 0.91 | Li 94% |
| 282.12 | A | 286.82 | 277.50 | 17.32 ± 0.41 | 1.38 | Li 92% |
| 288.96 | A | 290.53 | 287.33 | 5.96 ± 0.30 | 0.46 | Li 93% |
| 303.05 | A | 306.84 | 296.75 | 18.73 ± 5.27 | 1.39 | Li 94% |
| 346.91 | A | 353.74 | 339.70 | 26.08 ± 1.58 | 1.69 | Li 96% |

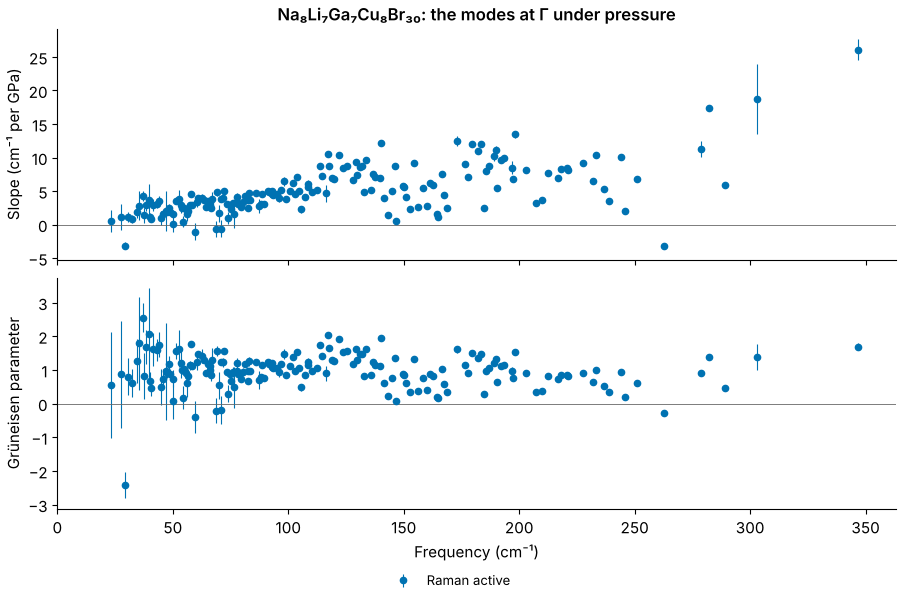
The slope with pressure (top) and the Grüneisen parameter (bottom) of each mode at Γ of polymorph S4 of Na8Li7Ga7Cu8Br30. An error bar is half the difference between the slopes from squeezing and from stretching.

The error bars are numerical, and rounded up. They leave out the functional's own error, which is usually the larger, and all effects of temperature.


```
Our DFT code, r²SCAN+rVV10, the forces in the squeezed cell: 60 atoms (P1 at rest), 3×3×3 k-points, 500 eV, 6 s (median of 361 runs) on one NVIDIA H100 GPU
Our DFT code, r²SCAN+rVV10, the forces in the stretched cell: 60 atoms (P1 at rest), 3×3×3 k-points, 500 eV, 6 s (median of 361 runs) on one NVIDIA H100 GPU
```

## Optical properties of Na8Li7Ga7Cu8Br30 in polymorph S4

It is one ordered structure, in space group P1.

#### Set-up

The cell has 60 atoms, and these vectors in Å, which fix the axes x, y and z and all fractional coordinates: a₁ = (10.6054, 0.0000, 0.0000); a₂ = (-4.3575, 11.6603, 0.0000); a₃ = (-1.3501, -5.7354, 11.7430). The ground state is that of r²SCAN+rVV10 in VASP, at 600 eV on a 2×2×2 mesh, with 466 valence electrons.

```
       N       E                     dE             d eps       ncg     rms          rms(c)
DAV:   1    -0.672593513619E+03   -0.67259E+03   -0.11877E+01  4992   0.116E+01    0.731E+00
DAV:   2    -0.672407792425E+03    0.18572E+00   -0.37072E+00  5376   0.169E+01    0.474E+00
DAV:   3    -0.672378619497E+03    0.29173E-01   -0.81041E-01  7152   0.606E+00    0.345E+00
DAV:   4    -0.672396705822E+03   -0.18086E-01   -0.28588E-01  8264   0.158E+00    0.459E+00
DAV:   5    -0.672399789516E+03   -0.30837E-02   -0.47830E-02  8072   0.860E-01    0.603E+00
DAV:   6    -0.672412719007E+03   -0.12929E-01   -0.91478E-02  7688   0.968E-01    0.419E+00
DAV:   7    -0.672412972833E+03   -0.25383E-03   -0.68014E-02  8472   0.114E+00    0.353E+00
DAV:   8    -0.672413700701E+03   -0.72787E-03   -0.10492E-02  7536   0.324E-01    0.466E+00
DAV:   9    -0.672413124425E+03    0.57628E-03   -0.37901E-03  7832   0.364E-01    0.443E+00
DAV:  10    -0.672411204113E+03    0.19203E-02   -0.16531E-02  8464   0.429E-01    0.306E+00
DAV:  11    -0.672411701707E+03   -0.49759E-03   -0.24479E-03  6000   0.128E-01    0.351E+00
DAV:  12    -0.672411505847E+03    0.19586E-03   -0.10402E-03  6936   0.227E-01    0.320E+00
DAV:  13    -0.672410227014E+03    0.12788E-02   -0.14061E-03  7912   0.111E-01    0.203E+00
DAV:  14    -0.672409946307E+03    0.28071E-03   -0.30984E-04  6912   0.763E-02    0.188E+00
DAV:  15    -0.672409694269E+03    0.25204E-03   -0.61509E-05  4552   0.393E-02    0.165E+00
DAV:  16    -0.672408727558E+03    0.96671E-03   -0.31480E-04  6744   0.928E-02    0.729E-01
DAV:  17    -0.672408253548E+03    0.47401E-03   -0.28054E-04  6992   0.586E-02    0.231E-01
DAV:  18    -0.672408256769E+03   -0.32211E-05   -0.33930E-05  4088   0.217E-02
   1 F= -.67240826E+03 E0= -.67240826E+03  d E =-.143534E-11
```

Its density was then held while many empty bands were found on other meshes. ε₂ is the sum of the squared dipoles of all the vertical transitions at each energy, broadened by Gaussians of 0.1 eV, since tetrahedra need too much memory in so large a cell. This treats electrons and holes as independent, so it has no excitons, no local fields and no transitions that need a phonon. These are the optical run's main settings.

```
ENCUT = 600
NBANDS = 631
ISMEAR = 0
SIGMA = 0.1
METAGGA = R2SCAN
LUSE_VDW = True
BPARAM = 11.95
CPARAM = 0.0093
ICHARG = 11
LOPTICS = True
OMEGAMAX = 120
NEDOS = 12001
CSHIFT = 1e-06
```

#### Convergence

On the 2×2×1 mesh VASP's real part begins with the static tensor:

```
  frequency dependent      REAL DIELECTRIC FUNCTION (independent particle, no local field effects) density-density
     E(ev)        X           Y           Z
    0.000000    4.730002    4.670056    4.683322
```

On the 3×3×2 mesh VASP's real part begins with the static tensor:

```
  frequency dependent      REAL DIELECTRIC FUNCTION (independent particle, no local field effects) density-density
     E(ev)        X           Y           Z
    0.000000    4.715532    4.673659    4.751917
```

| Mesh | Distinct points | Bands | Complete to (eV) | Least direct gap (eV) | ε₁(0) along x | Along y | Along z | Mean |
| --- | --- | --- | --- | --- | --- | --- | --- | --- |
| 2×2×1 | 4 | 640 | 22.51 | 1.643 | 4.729 | 4.669 | 4.683 | 4.694 |
| 3×3×2 | 10 | 640 | 22.52 | 1.643 | 4.715 | 4.673 | 4.751 | 4.713 |

A run is complete up to its top band's lowest level, measured from the valence top. VASP rounds the number of bands up to suit its processors, so two meshes can have unlike numbers. The finer mesh is the one used from here on. As a check, the static limit was also summed directly from the dipoles at the mesh's points, as ε = 1 + (8π e²/V) Σ w r²/ΔE, where r² is the squared dipole as a mean over x, y and z, with e² = 14.400 eV Å, V = 1452.15 Å³ and w each point's weight with its spins. That gives 4.713, against 4.714 from VASP. Up to 20 eV, where both runs are complete, this sum is 4.643 on the coarser mesh and 4.662 on the finer. The table shows how this sum and the oscillator strengths build up with the transitions' energy.

| Up to (eV) | ε₁(0) so far | Electrons' worth of strength |
| --- | --- | --- |
| 2 | 1.031 | 0.12 |
| 3 | 1.398 | 2.64 |
| 4 | 1.885 | 8.96 |
| 5 | 2.237 | 16.45 |
| 6 | 2.621 | 28.81 |
| 7 | 3.010 | 46.07 |
| 8 | 3.350 | 66.24 |
| 9 | 3.672 | 90.73 |
| 10 | 3.962 | 118.16 |
| 12 | 4.335 | 164.74 |
| 14 | 4.489 | 191.49 |
| 16 | 4.569 | 210.39 |
| 18 | 4.624 | 226.93 |
| 20 | 4.662 | 241.52 |
| 22 | 4.685 | 251.80 |
| 24 | 4.698 | 259.05 |
| 26 | 4.704 | 263.06 |
| 28 | 4.705 | 264.22 |
| 30 | 4.706 | 265.03 |
| all | 4.713 | 276.66 |

A complete set of bands would give about the cell's 466 electrons, so 189 are missing, all in transitions above 22.52 eV. One electron's strength at the energy ΔE adds (4π e² ħ²/mV)/ΔE² = 0.95 eV²/ΔE² to the static permittivity. So the permittivity here is too low, by at most 189 × 0.95/22.52² = 0.35, and by less as far as those transitions lie higher.

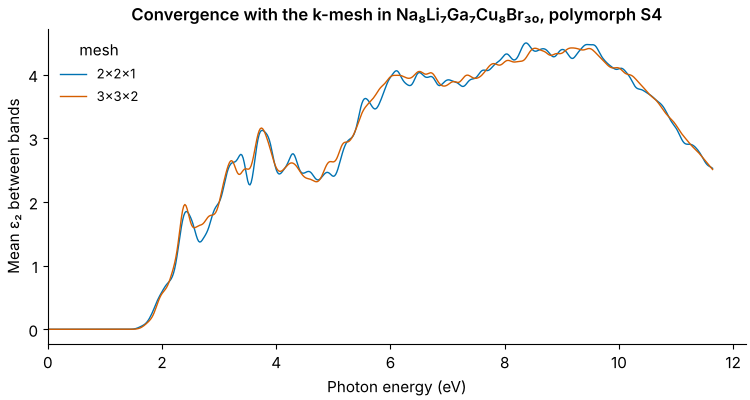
The mean ε₂ of transitions between bands on each k-mesh, as calculated, with no shift and no further smoothing.

#### The gap

The band edges were sought on the finer mesh and in a further run at the held density, at Γ and at the band edges' own points. These are VASP's levels in eV round the gap, where the edges and the least direct gap lie.

```
 k-point     2 :       0.0000    0.5000    0.5000
  band No.  band energies     occupation
    232       1.7510      2.00000
    233       1.9392      2.00000
    234       3.7364      0.00000
    235       3.8651      0.00000
 k-point     1 :       0.0000    0.0000    0.0000
  band No.  band energies     occupation
    232       1.7582      2.00000
    233       1.9059      2.00000
    234       3.5491      0.00000
    235       3.7924      0.00000
```

So r²SCAN+rVV10 has the valence top at (0, 0.5, 0.5) and the conduction bottom at Γ, and its gap is 3.5491 − 1.9392 = 1.610 eV. The least direct gap is 1.643 eV, at Γ.

A semilocal functional tends to make gaps too narrow, so the levels were calculated again in the hybrid HSE06. A gap needs fewer k-points than a spectrum does. It was run at 500 eV on a 2×2×1 mesh, with the band edges' own points added at no weight where the mesh lacks them. r²SCAN was run first with the same settings and no rVV10, to give the starting orbitals and a gap to compare with.

```
 k-point     5 :       0.0000    0.5000    0.5000
  band No.  band energies     occupation
    232       1.7777      2.00000
    233       1.9633      2.00000
    234       3.7629      0.00000
    235       3.8863      0.00000
 k-point     1 :       0.0000    0.0000    0.0000
  band No.  band energies     occupation
    232       1.7856      2.00000
    233       1.9315      2.00000
    234       3.5765      0.00000
    235       3.8187      0.00000
```

Its gap is 3.5765 − 1.9633 = 1.613 eV, and its least direct gap among these few points 1.645 eV. The hybrid then took these settings and cycles.

```
ENCUT = 500
NBANDS = 256
GGA = PE
LHFCALC = True
HFSCREEN = 0.20787
PRECFOCK = Fast
```

```
       N       E                     dE             d eps       ncg     rms          rms(c)
DAV:   1    -0.223537030820E+03   -0.22354E+03   -0.64870E+00  4496   0.234E+01    0.424E+00
DAV:   2    -0.223734445931E+03   -0.19742E+00   -0.28314E+00  2960   0.915E+00    0.503E+00
DAV:   3    -0.223711975455E+03    0.22470E-01   -0.29050E-01  4160   0.356E+00    0.520E+00
DAV:   4    -0.223713125274E+03   -0.11498E-02   -0.11151E-01  3536   0.113E+00    0.440E+00
DAV:   5    -0.223711183397E+03    0.19419E-02   -0.16509E-02  2928   0.822E-01    0.343E+00
DAV:   6    -0.223710825612E+03    0.35779E-03   -0.63336E-03  2768   0.308E-01    0.274E+00
DAV:   7    -0.223710819352E+03    0.62602E-05   -0.14129E-03  1840   0.141E-01
   1 F= -.22371082E+03 E0= -.22371082E+03  d E =-.620262E-16
```

These are its levels at every point that was run.

```
 k-point     1 :       0.0000    0.0000    0.0000
  band No.  band energies     occupation
    232       0.9638      2.00000
    233       1.0546      2.00000
    234       3.7806      0.00000
    235       4.0420      0.00000
 k-point     2 :       0.5000    0.0000    0.0000
  band No.  band energies     occupation
    232       0.9682      2.00000
    233       1.0638      2.00000
    234       3.8283      0.00000
    235       4.1108      0.00000
 k-point     3 :       0.0000    0.5000    0.0000
  band No.  band energies     occupation
    232       0.9441      2.00000
    233       1.1160      2.00000
    234       3.9692      0.00000
    235       4.1162      0.00000
 k-point     4 :       0.5000    0.5000    0.0000
  band No.  band energies     occupation
    232       0.9908      2.00000
    233       1.0166      2.00000
    234       3.9931      0.00000
    235       4.1257      0.00000
 k-point     5 :       0.0000    0.5000    0.5000
  band No.  band energies     occupation
    232       0.9418      2.00000
    233       1.1523      2.00000
    234       3.9752      0.00000
    235       4.1160      0.00000
```

The valence top lies at (0, 0.5, 0.5) and the conduction bottom at Γ, so the gap is 3.7806 − 1.1523 = 2.628 eV. Among these points the least direct gap is 2.726 eV, at Γ. At the same settings the hybrid thus changes the gap by +1.015 eV. Those settings, with no rVV10, a lower cutoff and fewer points, take the gap from r²SCAN+rVV10's 1.610 to 1.613 eV, which no error bar here covers. Against the gap of the spectrum's own bands, HSE06's lies 2.6283 − 1.6099 = 1.0184 eV higher. Moving all their empty levels up by that puts their least direct gap at 1.643 + 1.018 = 2.66 eV.

For an error bar both were run again on a 1×1×1 mesh. First r²SCAN, then HSE06:

```
 k-point     2 :       0.0000    0.5000    0.5000
  band No.  band energies     occupation
    232       1.7784      2.00000
    233       1.9654      2.00000
    234       3.7620      0.00000
    235       3.8861      0.00000
 k-point     1 :       0.0000    0.0000    0.0000
  band No.  band energies     occupation
    232       1.7877      2.00000
    233       1.9335      2.00000
    234       3.5761      0.00000
    235       3.8181      0.00000
```

```
 k-point     2 :       0.0000    0.5000    0.5000
  band No.  band energies     occupation
    232       0.9411      2.00000
    233       1.1524      1.99924
    234       3.9751      0.00000
    235       4.1212      0.00000
 k-point     1 :       0.0000    0.0000    0.0000
  band No.  band energies     occupation
    232       0.9594      2.00000
    233       1.0510      2.00000
    234       3.7906      0.00000
    235       4.0472      0.00000
```

Here the gaps are 3.5761 − 1.9654 = 1.611 eV and 3.7906 − 1.1524 = 2.638 eV, so the hybrid's change is +1.027 eV. HSE06's gaps on the two meshes differ by |2.6283 − 2.6382| = 0.0099 eV.

Heavy atoms' orbitals make up part of the band edges, so r²SCAN was also run with spinors and spin–orbit coupling, self-consistently on a 2×1×1 mesh with the band edges' own points added. These are the edges without the coupling, and then with it, where each level holds one electron.

```
 k-point     3 :       0.0000    0.5000    0.5000
  band No.  band energies     occupation
    232       1.7763      2.00000
    233       1.9637      2.00000
    234       3.7616      0.00000
    235       3.8867      0.00000
 k-point     1 :       0.0000    0.0000    0.0000
  band No.  band energies     occupation
    232       1.7862      2.00000
    233       1.9320      2.00000
    234       3.5778      0.00000
    235       3.8169      0.00000
```

```
 k-point     3 :       0.0000    0.5000    0.5000
  band No.  band energies     occupation
    463       1.7918      1.00000
    464       1.7918      1.00000
    465       1.9765      1.00000
    466       1.9765      1.00000
    467       3.7633      0.00000
    468       3.7633      0.00000
    469       3.8886      0.00000
    470       3.8886      0.00000
 k-point     1 :       0.0000    0.0000    0.0000
  band No.  band energies     occupation
    463       1.7998      1.00000
    464       1.7998      1.00000
    465       1.9466      1.00000
    466       1.9466      1.00000
    467       3.5793      0.00000
    468       3.5793      0.00000
    469       3.8185      0.00000
    470       3.8185      0.00000
```

The gap goes from 3.5778 − 1.9637 = 1.614 eV to 3.5793 − 1.9765 = 1.603 eV, a change of -0.011 eV. Added to HSE06's gap, that gives 2.62 eV. The spectrum below leaves the coupling out.

#### Which transitions are allowed

A transition's oscillator strength along an axis is f = ΔE |r|² / (ħ²/2m), with r the dipole between its two states, read from VASP's file WAVEDER. It is added up over degenerate levels, for one spin. ħ²/2m is 3.810 eV Å². Here and below, physical constants are CODATA's. V1 is the highest filled band and C1 the lowest empty one. Here a transition counts as allowed if f reaches 0.05 along some axis, as forbidden if it stays under 0.001, and as weak in between. These are the lowest at the points of the further run, among those from at most the 11 highest filled bands to at most the 7 lowest empty ones, with r²SCAN+rVV10's own energies.

At Γ:

| ΔE (eV) | From | To | r² along x, y, z (Å²) | f along x | f along y | f along z | Kind |
| --- | --- | --- | --- | --- | --- | --- | --- |
| 1.643 | V1 (Cu d 76% and Br p 17%) | C1 (Ga s 33%, Br p 20%, Cu s 13% and Ga p 11%) | 0.0111, 0.0029, 0.0514 | 0.0048 | 0.0012 | 0.0221 | weak |
| 1.791 | V2 (Cu d 78% and Br p 15%) | C1 (Ga s 33%, Br p 20%, Cu s 13% and Ga p 11%) | 0.0073, 0.0366, 0.0652 | 0.0034 | 0.0172 | 0.0307 | weak |
| 1.887 | V1 (Cu d 76% and Br p 17%) | C2 (Ga s 27%, Br p 22%, Ga p 15% and Cu s 13%) | 0.0025, 0.0048, 0.0000 | 0.0013 | 0.0024 | 0.0000 | weak |
| 1.903 | V3 (Cu d 81% and Br p 16%) | C1 (Ga s 33%, Br p 20%, Cu s 13% and Ga p 11%) | 0.0567, 0.1950, 0.0052 | 0.0283 | 0.0974 | 0.0026 | allowed |
| 2.014 | V4 (Cu d 87% and Br p 11%) | C1 (Ga s 33%, Br p 20%, Cu s 13% and Ga p 11%) | 0.0001, 0.0003, 0.0072 | 0.0001 | 0.0002 | 0.0038 | weak |
| 2.034 | V2 (Cu d 78% and Br p 15%) | C2 (Ga s 27%, Br p 22%, Ga p 15% and Cu s 13%) | 0.0968, 0.0507, 0.0138 | 0.0517 | 0.0271 | 0.0074 | allowed |
| 2.038 | V5 (Cu d 73% and Br p 16%) | C1 (Ga s 33%, Br p 20%, Cu s 13% and Ga p 11%) | 0.1330, 0.1371, 0.0079 | 0.0711 | 0.0733 | 0.0042 | allowed |
| 2.062 | V6 (Cu d 76% and Br p 17%) | C1 (Ga s 33%, Br p 20%, Cu s 13% and Ga p 11%) | 0.0671, 0.0822, 0.0163 | 0.0363 | 0.0445 | 0.0088 | weak |
| 2.133 | V7 (Cu d 69% and Br p 20%) | C1 (Ga s 33%, Br p 20%, Cu s 13% and Ga p 11%) | 0.0040, 0.0000, 0.0841 | 0.0023 | 0.0000 | 0.0471 | weak |
| 2.147 | V3 (Cu d 81% and Br p 16%) | C2 (Ga s 27%, Br p 22%, Ga p 15% and Cu s 13%) | 0.0221, 0.0012, 0.0301 | 0.0124 | 0.0007 | 0.0170 | weak |
| 2.153 | V8 (Cu d 73% and Br p 16%) | C1 (Ga s 33%, Br p 20%, Cu s 13% and Ga p 11%) | 0.2140, 0.0730, 0.0074 | 0.1209 | 0.0413 | 0.0042 | allowed |
| 2.162 | V9 (Cu d 79% and Br p 15%) | C1 (Ga s 33%, Br p 20%, Cu s 13% and Ga p 11%) | 0.1255, 0.0034, 0.0024 | 0.0712 | 0.0019 | 0.0014 | allowed |

At (0, 0.5, 0.5):

| ΔE (eV) | From | To | r² along x, y, z (Å²) | f along x | f along y | f along z | Kind |
| --- | --- | --- | --- | --- | --- | --- | --- |
| 1.797 | V1 (Cu d 74% and Br p 19%) | C1 (Ga s 29%, Br p 23%, Cu s 12% and Ga p 12%) | 0.0254, 0.0000, 0.0066 | 0.0120 | 0.0000 | 0.0031 | weak |
| 1.926 | V1 (Cu d 74% and Br p 19%) | C2 (Ga s 36%, Br p 24%, Cu s 12% and Ga p 10%) | 0.0185, 0.0065, 0.0028 | 0.0094 | 0.0033 | 0.0014 | weak |
| 1.985 | V2 (Cu d 79% and Br p 15%) | C1 (Ga s 29%, Br p 23%, Cu s 12% and Ga p 12%) | 0.0007, 0.0689, 0.0836 | 0.0004 | 0.0359 | 0.0436 | weak |
| 2.078 | V3 (Cu d 81% and Br p 16%) | C1 (Ga s 29%, Br p 23%, Cu s 12% and Ga p 12%) | 0.0008, 0.0000, 0.0062 | 0.0004 | 0.0000 | 0.0034 | weak |
| 2.114 | V2 (Cu d 79% and Br p 15%) | C2 (Ga s 36%, Br p 24%, Cu s 12% and Ga p 10%) | 0.0471, 0.0058, 0.0079 | 0.0261 | 0.0032 | 0.0044 | weak |
| 2.120 | V4 (Cu d 74% and Br p 18%) | C1 (Ga s 29%, Br p 23%, Cu s 12% and Ga p 12%) | 0.0444, 0.0190, 0.0670 | 0.0247 | 0.0106 | 0.0373 | weak |
| 2.207 | V3 (Cu d 81% and Br p 16%) | C2 (Ga s 36%, Br p 24%, Cu s 12% and Ga p 10%) | 0.0509, 0.0278, 0.0159 | 0.0295 | 0.0161 | 0.0092 | weak |
| 2.217 | V5 (Cu d 87% and Br p 11%) | C1 (Ga s 29%, Br p 23%, Cu s 12% and Ga p 12%) | 0.0014, 0.0047, 0.0011 | 0.0008 | 0.0027 | 0.0006 | weak |
| 2.221 | V6 (Cu d 76% and Br p 18%) | C1 (Ga s 29%, Br p 23%, Cu s 12% and Ga p 12%) | 0.0172, 0.0293, 0.0141 | 0.0100 | 0.0171 | 0.0082 | weak |
| 2.248 | V4 (Cu d 74% and Br p 18%) | C2 (Ga s 36%, Br p 24%, Cu s 12% and Ga p 10%) | 0.0002, 0.0002, 0.0555 | 0.0001 | 0.0001 | 0.0327 | weak |
| 2.295 | V1 (Cu d 74% and Br p 19%) | C3 (Br p 19%, Ga s 17%, Ga p 17% and Cu s 14%) | 0.0468, 0.4618, 0.0193 | 0.0282 | 0.2782 | 0.0116 | allowed |
| 2.325 | V7 (Cu d 70% and Br p 18%) | C1 (Ga s 29%, Br p 23%, Cu s 12% and Ga p 12%) | 0.0042, 0.0017, 0.0388 | 0.0025 | 0.0010 | 0.0237 | weak |

The lowest transition, at Γ, goes from Cu d 76% and Br p 17% to Ga s 33%, Br p 20%, Cu s 13% and Ga p 11%. It is weak, with f = 0.022 along z. The lowest allowed one at the points listed lies 0.260 eV higher, at Γ.

#### The spectrum

These are rows of VASP's imaginary part, every 0.1 eV and then every 0.5, on the 3×3×2 mesh, from just under the gap, before any shift.

```
  frequency dependent IMAGINARY DIELECTRIC FUNCTION (independent particle, no local field effects) density-density
     E(ev)      X         Y         Z
    1.400000    0.000013    0.000003    0.000036
    1.500000    0.001112    0.000333    0.001922
    1.600000    0.019782    0.008940    0.019835
    1.700000    0.093580    0.057580    0.067851
    1.800000    0.178125    0.178744    0.122813
    1.900000    0.253095    0.567828    0.230647
    2.000000    0.488772    0.809681    0.360163
    2.100000    0.950615    0.672296    0.469613
    2.200000    1.426963    0.711089    0.750073
    2.300000    1.587493    1.002365    1.803346
    2.400000    1.946036    1.336367    2.641761
    2.500000    1.887719    1.201781    1.957067
    2.600000    1.523409    1.323619    1.948239
    2.700000    1.432945    1.295121    2.228524
    2.800000    1.703675    1.503987    2.062096
    2.900000    1.831276    1.736146    1.838094
    3.000000    1.969347    1.900459    2.118816
    3.100000    2.242759    2.104010    2.801230
    3.200000    2.607344    2.485866    2.844408
    3.300000    2.679010    2.482885    2.335411
    3.400000    2.678036    2.545091    2.157993
    3.500000    2.738754    2.640716    2.151388
    3.600000    2.670285    2.676563    2.793862
    3.700000    2.765745    3.001971    3.585663
    3.800000    2.725725    3.206803    3.305774
    3.900000    2.652892    3.069364    2.748771
    4.000000    2.634920    2.590968    2.382396
    4.100000    2.699370    2.540446    2.220596
    4.200000    2.653326    2.846900    2.271297
    4.300000    2.580433    2.841336    2.379599
    4.400000    2.377364    2.678779    2.435984
    4.500000    2.190542    2.543606    2.437704
    4.600000    2.235047    2.464574    2.377570
    4.700000    2.276098    2.341668    2.328783
    4.800000    2.425981    2.369854    2.444171
    4.900000    2.662288    2.404352    2.746020
    5.000000    2.665298    2.453680    2.751009
    5.100000    2.542998    2.883496    2.892434
    5.200000    2.615499    3.092724    3.095790
    5.300000    2.753377    3.146755    3.072930
    5.400000    2.941138    3.281808    3.253619
    5.500000    3.209204    3.557400    3.370196
    5.600000    3.324367    3.783328    3.492674
    5.700000    3.461562    3.771471    3.673494
    5.800000    3.717271    3.721078    3.872630
    5.900000    3.899821    3.780853    3.910938
    6.000000    4.012265    3.848690    4.031364
    6.100000    3.976943    3.902547    4.092575
    6.200000    3.907560    3.937197    4.104187
    6.300000    3.904750    3.840720    4.089821
    6.400000    4.008438    3.830790    4.057398
    6.500000    4.074025    3.937404    4.130738
    6.600000    4.062797    3.920344    4.080272
    6.700000    4.110784    3.915139    4.046771
    6.800000    3.968713    3.912521    3.931443
    6.900000    3.803964    3.927389    3.764382
    7.000000    3.805303    3.993117    3.712467
    7.100000    3.931798    4.052794    3.669719
    7.200000    4.012833    3.919031    3.704237
    7.300000    4.104443    3.990891    3.831154
    7.400000    4.042962    4.066849    3.826842
    7.500000    3.929596    4.083425    3.826143
    7.600000    3.872009    4.253884    3.849915
    7.700000    4.055389    4.351528    3.899555
    7.800000    4.104442    4.406239    3.991383
    7.900000    4.085361    4.343987    4.021989
    8.000000    4.074308    4.401253    4.136360
    8.100000    4.184980    4.403603    4.045765
    8.200000    4.274215    4.354132    3.973573
    8.300000    4.311600    4.282665    4.039707
    8.400000    4.505026    4.298464    4.093668
    8.500000    4.688220    4.398117    4.147955
    8.600000    4.593998    4.344710    4.245315
    8.700000    4.470912    4.266945    4.339951
    8.800000    4.438689    4.160718    4.316207
    8.900000    4.394678    4.255421    4.324899
    9.000000    4.389776    4.309890    4.329013
    9.100000    4.499001    4.320226    4.399031
    9.200000    4.493461    4.211241    4.556402
    9.300000    4.456035    4.189928    4.536370
    9.400000    4.514991    4.223028    4.424772
    9.500000    4.597735    4.231449    4.394575
    9.600000    4.486946    4.191395    4.337022
    9.700000    4.336038    4.124574    4.252983
    9.800000    4.265144    4.004191    4.176888
    9.900000    4.175160    3.989816    4.151393
   10.000000    4.092074    4.050986    4.174425
   10.100000    3.993825    3.965197    4.144196
   10.200000    3.980900    3.948893    4.052948
   10.300000    3.900616    3.904649    3.972945
   10.400000    3.754690    3.847375    3.882073
   10.500000    3.671418    3.719695    3.758903
   10.600000    3.608957    3.686125    3.615701
   10.700000    3.529506    3.596686    3.510348
   10.800000    3.329964    3.431442    3.481467
   10.900000    3.194956    3.338710    3.393398
   11.000000    3.145867    3.233722    3.243382
   11.100000    3.056476    3.096470    3.069827
   11.200000    2.917435    3.011568    2.952173
   11.300000    2.804511    2.910081    2.868427
   11.400000    2.695050    2.812477    2.790427
   11.500000    2.595162    2.669463    2.719082
   11.600000    2.460727    2.578647    2.613386
   12.000000    2.130868    2.238852    2.179425
   12.500000    1.804897    1.771227    1.820784
   13.000000    1.508948    1.491354    1.538812
   13.500000    1.312995    1.273355    1.312112
   14.000000    1.147692    1.134462    1.136203
   14.500000    0.995667    0.995415    1.041142
   15.000000    0.924283    0.932990    0.940591
   15.500000    0.865108    0.860991    0.851226
   16.000000    0.789935    0.811541    0.795562
   16.500000    0.745213    0.773243    0.757892
   17.000000    0.718578    0.740550    0.702591
   17.500000    0.705008    0.699139    0.715046
   18.000000    0.664840    0.689408    0.670244
   18.500000    0.625158    0.631284    0.609635
   19.000000    0.608569    0.583931    0.558562
   19.500000    0.520887    0.510673    0.506608
   20.000000    0.454864    0.445365    0.455768
   20.500000    0.408042    0.406906    0.407070
   21.000000    0.359999    0.357713    0.366124
   21.500000    0.321739    0.326082    0.331197
   22.000000    0.294735    0.297265    0.299195
   22.500000    0.267910    0.267570    0.266718
```

Every transition under 30 eV was moved up by the 1.018 eV that brings the gap to HSE06's, with its dipole kept, and ε₁ was found again. That takes the mean static permittivity from 4.71 to 4.15, with principal values from 4.12 to 4.19.

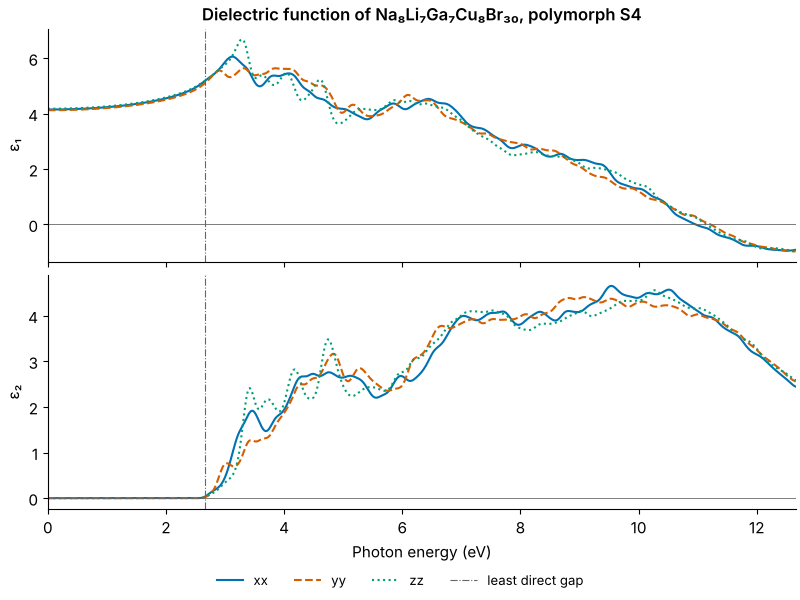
The real (top) and imaginary (bottom) diagonal parts of the dielectric tensor from independent transitions in r²SCAN+rVV10, moved up by 1.02 eV to HSE06's gap, smoothed by 0.05 eV.

The table gives the tensor that results, in the axes above, each value as a mean over 0.02 eV. The complex index is n + ik = √ε, the absorption coefficient is α = 4πk/λ, and the reflectance face on is |(√ε − 1)/(√ε + 1)|². In the table n, k and α are those of the mean of the tensor's diagonal, and R is the mean over its three principal polarisations.

| Energy (eV) | ε₁ xx | ε₁ yy | ε₁ zz | ε₁ xy | ε₁ xz | ε₁ yz | ε₂ xx | ε₂ yy | ε₂ zz | ε₂ xy | ε₂ xz | ε₂ yz | n | k | α (1/µm) | R (%) |
| --- | --- | --- | --- | --- | --- | --- | --- | --- | --- | --- | --- | --- | --- | --- | --- | --- |
| 0.0 | 4.15 | 4.12 | 4.18 | 0.00 | 0.02 | 0.00 | 0.00 | 0.00 | 0.00 | 0.00 | 0.00 | 0.00 | 2.037 | 0.000 | 0.00 | 11.7 |
| 0.5 | 4.17 | 4.14 | 4.20 | 0.00 | 0.03 | 0.00 | 0.00 | 0.00 | 0.00 | 0.00 | 0.00 | 0.00 | 2.042 | 0.000 | 0.00 | 11.7 |
| 1.0 | 4.23 | 4.20 | 4.26 | 0.00 | 0.03 | 0.00 | 0.00 | 0.00 | 0.00 | 0.00 | 0.00 | 0.00 | 2.057 | 0.000 | 0.00 | 12.0 |
| 1.5 | 4.35 | 4.31 | 4.38 | -0.01 | 0.03 | -0.01 | 0.00 | 0.00 | 0.00 | 0.00 | 0.00 | 0.00 | 2.085 | 0.000 | 0.00 | 12.4 |
| 1.7 | 4.42 | 4.38 | 4.45 | -0.02 | 0.04 | -0.01 | 0.00 | 0.00 | 0.00 | 0.00 | 0.00 | 0.00 | 2.101 | 0.000 | 0.00 | 12.6 |
| 1.8 | 4.46 | 4.42 | 4.49 | -0.02 | 0.04 | -0.01 | 0.00 | 0.00 | 0.00 | 0.00 | 0.00 | 0.00 | 2.111 | 0.000 | 0.00 | 12.7 |
| 1.9 | 4.50 | 4.46 | 4.53 | -0.02 | 0.04 | -0.01 | 0.00 | 0.00 | 0.00 | 0.00 | 0.00 | 0.00 | 2.121 | 0.000 | 0.00 | 12.9 |
| 2.0 | 4.55 | 4.50 | 4.58 | -0.03 | 0.04 | -0.01 | 0.00 | 0.00 | 0.00 | 0.00 | 0.00 | 0.00 | 2.132 | 0.000 | 0.00 | 13.1 |
| 2.1 | 4.61 | 4.56 | 4.64 | -0.03 | 0.04 | -0.02 | 0.00 | 0.00 | 0.00 | 0.00 | 0.00 | 0.00 | 2.145 | 0.000 | 0.00 | 13.3 |
| 2.2 | 4.67 | 4.62 | 4.70 | -0.04 | 0.05 | -0.02 | 0.00 | 0.00 | 0.00 | 0.00 | 0.00 | 0.00 | 2.160 | 0.000 | 0.00 | 13.5 |
| 2.3 | 4.75 | 4.68 | 4.78 | -0.05 | 0.05 | -0.02 | 0.00 | 0.00 | 0.00 | 0.00 | 0.00 | 0.00 | 2.176 | 0.000 | 0.00 | 13.7 |
| 2.4 | 4.83 | 4.77 | 4.86 | -0.06 | 0.06 | -0.03 | 0.00 | 0.00 | 0.00 | 0.00 | 0.00 | 0.00 | 2.195 | 0.000 | 0.00 | 14.0 |
| 2.5 | 4.94 | 4.86 | 4.97 | -0.08 | 0.06 | -0.04 | 0.00 | 0.00 | 0.00 | 0.00 | 0.00 | 0.00 | 2.219 | 0.000 | 0.00 | 14.3 |
| 2.6 | 5.08 | 4.99 | 5.10 | -0.10 | 0.07 | -0.06 | 0.00 | 0.00 | 0.00 | 0.00 | 0.00 | 0.00 | 2.249 | 0.000 | 0.00 | 14.8 |
| 2.7 | 5.25 | 5.17 | 5.25 | -0.14 | 0.09 | -0.09 | 0.07 | 0.04 | 0.05 | 0.00 | -0.01 | -0.03 | 2.285 | 0.012 | 0.33 | 15.3 |
| 2.8 | 5.40 | 5.40 | 5.40 | -0.23 | 0.13 | -0.10 | 0.16 | 0.14 | 0.11 | -0.04 | 0.00 | -0.08 | 2.324 | 0.030 | 0.84 | 15.9 |
| 2.9 | 5.59 | 5.62 | 5.60 | -0.28 | 0.17 | -0.09 | 0.23 | 0.48 | 0.21 | -0.18 | 0.04 | -0.17 | 2.368 | 0.065 | 1.90 | 16.5 |
| 3.0 | 5.88 | 5.41 | 5.76 | -0.21 | 0.15 | 0.07 | 0.43 | 0.82 | 0.35 | -0.30 | 0.13 | -0.24 | 2.386 | 0.112 | 3.40 | 16.9 |
| 3.1 | 6.09 | 5.28 | 5.98 | -0.19 | 0.07 | 0.19 | 0.84 | 0.70 | 0.44 | -0.36 | 0.14 | -0.09 | 2.408 | 0.137 | 4.31 | 17.2 |
| 3.2 | 6.00 | 5.46 | 6.41 | -0.06 | 0.12 | 0.10 | 1.36 | 0.70 | 0.67 | -0.54 | 0.06 | 0.04 | 2.448 | 0.185 | 6.01 | 18.0 |
| 3.3 | 5.76 | 5.69 | 6.85 | 0.18 | 0.19 | 0.04 | 1.58 | 0.93 | 1.56 | -0.48 | 0.21 | -0.01 | 2.485 | 0.273 | 9.12 | 18.7 |
| 3.4 | 5.59 | 5.51 | 5.97 | 0.23 | 0.05 | 0.04 | 1.87 | 1.32 | 2.62 | -0.38 | 0.30 | 0.02 | 2.419 | 0.401 | 13.81 | 18.4 |
| 3.5 | 5.10 | 5.35 | 5.16 | 0.25 | -0.05 | 0.01 | 1.93 | 1.21 | 2.07 | -0.35 | 0.30 | -0.06 | 2.312 | 0.376 | 13.34 | 16.9 |
| 3.6 | 4.94 | 5.44 | 5.43 | 0.33 | -0.18 | 0.07 | 1.59 | 1.29 | 1.91 | -0.38 | 0.25 | -0.02 | 2.322 | 0.344 | 12.56 | 16.8 |
| 3.7 | 5.18 | 5.44 | 5.29 | 0.44 | -0.28 | 0.05 | 1.41 | 1.30 | 2.21 | -0.30 | 0.08 | -0.10 | 2.330 | 0.352 | 13.19 | 17.0 |
| 3.8 | 5.41 | 5.65 | 5.00 | 0.45 | -0.13 | 0.25 | 1.65 | 1.45 | 2.10 | -0.27 | -0.17 | -0.04 | 2.343 | 0.370 | 14.26 | 17.2 |
| 3.9 | 5.33 | 5.62 | 5.09 | 0.68 | 0.19 | 0.22 | 1.82 | 1.71 | 1.85 | -0.25 | -0.10 | 0.22 | 2.344 | 0.383 | 15.12 | 17.3 |
| 4.0 | 5.42 | 5.62 | 5.48 | 0.79 | 0.29 | -0.02 | 1.91 | 1.86 | 2.02 | 0.08 | 0.24 | 0.34 | 2.382 | 0.405 | 16.43 | 17.8 |
| 4.1 | 5.47 | 5.62 | 5.43 | 0.70 | 0.02 | -0.23 | 2.20 | 2.07 | 2.68 | 0.32 | 0.51 | 0.21 | 2.396 | 0.483 | 20.08 | 18.5 |
| 4.2 | 5.34 | 5.55 | 4.75 | 0.52 | -0.30 | -0.31 | 2.56 | 2.41 | 2.89 | 0.60 | 0.45 | 0.07 | 2.350 | 0.557 | 23.73 | 18.6 |
| 4.3 | 4.97 | 5.19 | 4.40 | 0.09 | -0.49 | -0.33 | 2.69 | 2.51 | 2.43 | 0.63 | 0.25 | -0.15 | 2.273 | 0.559 | 24.37 | 17.6 |
| 4.4 | 4.85 | 5.20 | 4.64 | -0.12 | -0.51 | -0.15 | 2.66 | 2.51 | 2.17 | 0.31 | 0.01 | -0.31 | 2.277 | 0.538 | 23.98 | 17.4 |
| 4.5 | 4.65 | 5.02 | 4.90 | 0.04 | -0.42 | 0.02 | 2.76 | 2.65 | 2.15 | 0.07 | -0.16 | -0.21 | 2.272 | 0.554 | 25.29 | 17.5 |
| 4.6 | 4.54 | 5.03 | 5.35 | 0.25 | -0.31 | -0.08 | 2.65 | 2.65 | 2.61 | 0.20 | -0.24 | -0.13 | 2.302 | 0.572 | 26.68 | 18.0 |
| 4.7 | 4.50 | 4.97 | 4.91 | 0.08 | -0.23 | -0.16 | 2.75 | 2.95 | 3.50 | 0.36 | -0.27 | -0.32 | 2.289 | 0.670 | 31.90 | 18.7 |
| 4.8 | 4.29 | 4.66 | 3.90 | -0.04 | -0.19 | 0.08 | 2.76 | 3.17 | 3.44 | 0.21 | -0.35 | -0.53 | 2.189 | 0.713 | 34.71 | 18.1 |
| 4.9 | 4.19 | 4.14 | 3.61 | 0.05 | 0.01 | 0.43 | 2.66 | 3.14 | 2.81 | 0.16 | -0.44 | -0.42 | 2.108 | 0.681 | 33.84 | 16.9 |
| 5.0 | 4.18 | 3.98 | 3.68 | 0.04 | 0.21 | 0.51 | 2.63 | 2.66 | 2.44 | 0.18 | -0.32 | -0.09 | 2.081 | 0.619 | 31.36 | 15.8 |
| 5.1 | 4.11 | 4.27 | 3.89 | 0.10 | 0.28 | 0.36 | 2.70 | 2.52 | 2.23 | 0.17 | -0.12 | 0.06 | 2.107 | 0.589 | 30.45 | 15.7 |
| 5.2 | 3.97 | 4.35 | 4.10 | 0.10 | 0.16 | 0.30 | 2.65 | 2.79 | 2.24 | 0.27 | 0.04 | 0.05 | 2.122 | 0.604 | 31.81 | 16.0 |
| 5.3 | 3.88 | 4.07 | 4.19 | 0.01 | 0.05 | 0.29 | 2.60 | 2.87 | 2.36 | 0.35 | -0.02 | 0.11 | 2.104 | 0.621 | 33.34 | 16.0 |
| 5.4 | 3.77 | 3.91 | 4.16 | -0.13 | 0.11 | 0.23 | 2.43 | 2.72 | 2.43 | 0.30 | -0.02 | 0.13 | 2.077 | 0.608 | 33.29 | 15.6 |
| 5.5 | 3.88 | 3.91 | 4.13 | -0.15 | 0.06 | 0.23 | 2.21 | 2.56 | 2.44 | 0.22 | 0.07 | 0.15 | 2.076 | 0.578 | 32.24 | 15.2 |
| 5.6 | 4.11 | 3.94 | 4.13 | -0.21 | -0.05 | 0.19 | 2.21 | 2.48 | 2.40 | 0.20 | -0.01 | 0.19 | 2.092 | 0.564 | 32.02 | 15.3 |
| 5.7 | 4.20 | 4.03 | 4.23 | -0.24 | 0.02 | 0.17 | 2.27 | 2.36 | 2.34 | 0.07 | -0.09 | 0.19 | 2.111 | 0.550 | 31.76 | 15.4 |
| 5.8 | 4.37 | 4.20 | 4.44 | -0.20 | 0.07 | 0.16 | 2.38 | 2.36 | 2.40 | -0.02 | -0.09 | 0.26 | 2.154 | 0.552 | 32.46 | 16.0 |
| 5.9 | 4.36 | 4.31 | 4.51 | -0.12 | 0.13 | 0.05 | 2.63 | 2.41 | 2.70 | -0.08 | -0.05 | 0.28 | 2.178 | 0.592 | 35.42 | 16.6 |
| 6.0 | 4.16 | 4.52 | 4.36 | -0.04 | 0.10 | 0.01 | 2.70 | 2.43 | 2.76 | -0.06 | -0.03 | 0.24 | 2.171 | 0.606 | 36.83 | 16.7 |
| 6.1 | 4.17 | 4.74 | 4.50 | -0.04 | 0.17 | -0.05 | 2.55 | 2.80 | 2.84 | -0.06 | -0.02 | 0.26 | 2.203 | 0.620 | 38.31 | 17.2 |
| 6.2 | 4.34 | 4.52 | 4.37 | 0.04 | 0.17 | -0.13 | 2.60 | 3.09 | 3.09 | -0.11 | 0.08 | 0.16 | 2.202 | 0.665 | 41.77 | 17.7 |
| 6.3 | 4.43 | 4.45 | 4.32 | 0.15 | 0.13 | -0.08 | 2.72 | 3.11 | 3.05 | -0.06 | 0.12 | 0.07 | 2.203 | 0.672 | 42.88 | 17.7 |
| 6.4 | 4.53 | 4.49 | 4.39 | 0.18 | 0.11 | -0.01 | 2.89 | 3.24 | 3.21 | 0.08 | 0.16 | 0.08 | 2.226 | 0.699 | 45.35 | 18.3 |
| 6.5 | 4.52 | 4.47 | 4.30 | 0.08 | 0.04 | 0.00 | 3.17 | 3.52 | 3.37 | 0.14 | 0.23 | 0.13 | 2.234 | 0.751 | 49.45 | 18.9 |
| 6.6 | 4.38 | 4.23 | 4.25 | 0.06 | -0.10 | -0.06 | 3.31 | 3.76 | 3.46 | 0.10 | 0.22 | 0.21 | 2.216 | 0.792 | 53.01 | 19.2 |
| 6.7 | 4.38 | 3.94 | 4.21 | 0.09 | -0.19 | -0.19 | 3.42 | 3.78 | 3.63 | 0.11 | 0.09 | 0.12 | 2.202 | 0.820 | 55.68 | 19.4 |
| 6.8 | 4.32 | 3.84 | 4.08 | 0.10 | -0.10 | -0.13 | 3.67 | 3.71 | 3.84 | 0.17 | -0.04 | -0.01 | 2.192 | 0.853 | 58.80 | 19.7 |
| 6.9 | 4.13 | 3.79 | 3.88 | 0.09 | -0.01 | -0.04 | 3.86 | 3.76 | 3.91 | 0.23 | -0.01 | 0.05 | 2.172 | 0.885 | 61.88 | 19.9 |
| 7.0 | 3.89 | 3.70 | 3.77 | -0.04 | 0.02 | -0.13 | 4.01 | 3.84 | 4.01 | 0.37 | 0.04 | 0.10 | 2.152 | 0.918 | 65.15 | 20.1 |
| 7.1 | 3.63 | 3.58 | 3.56 | -0.23 | -0.02 | -0.19 | 3.98 | 3.89 | 4.09 | 0.22 | 0.10 | 0.01 | 2.117 | 0.942 | 67.81 | 20.2 |
| 7.2 | 3.51 | 3.43 | 3.38 | -0.19 | -0.10 | -0.17 | 3.91 | 3.94 | 4.10 | 0.12 | 0.07 | -0.12 | 2.086 | 0.955 | 69.70 | 20.1 |
| 7.3 | 3.49 | 3.27 | 3.24 | -0.22 | -0.09 | -0.03 | 3.89 | 3.87 | 4.09 | 0.06 | -0.01 | -0.17 | 2.061 | 0.958 | 70.87 | 19.9 |
| 7.4 | 3.43 | 3.30 | 3.13 | -0.16 | -0.05 | 0.02 | 4.00 | 3.82 | 4.07 | -0.03 | -0.02 | -0.15 | 2.054 | 0.965 | 72.36 | 19.9 |
| 7.5 | 3.26 | 3.23 | 3.02 | -0.09 | -0.04 | 0.15 | 4.07 | 3.94 | 4.12 | -0.04 | -0.02 | -0.14 | 2.038 | 0.992 | 75.42 | 20.2 |
| 7.6 | 3.13 | 3.10 | 2.81 | -0.06 | 0.01 | 0.19 | 4.05 | 3.91 | 4.09 | -0.01 | -0.01 | 0.02 | 2.005 | 1.002 | 77.20 | 20.1 |
| 7.7 | 3.00 | 3.05 | 2.72 | -0.06 | 0.00 | 0.14 | 4.12 | 3.91 | 4.05 | -0.04 | 0.07 | 0.06 | 1.987 | 1.013 | 79.04 | 20.1 |
| 7.8 | 2.76 | 2.98 | 2.52 | 0.00 | -0.12 | 0.15 | 4.01 | 3.92 | 3.97 | -0.03 | 0.08 | 0.09 | 1.947 | 1.018 | 80.51 | 19.9 |
| 7.9 | 2.75 | 2.95 | 2.49 | 0.00 | -0.17 | 0.12 | 3.82 | 3.92 | 3.78 | 0.00 | -0.04 | 0.17 | 1.929 | 0.995 | 79.67 | 19.4 |
| 8.0 | 2.86 | 2.92 | 2.53 | 0.00 | -0.09 | 0.04 | 3.79 | 3.98 | 3.72 | -0.02 | -0.15 | 0.21 | 1.937 | 0.989 | 80.18 | 19.3 |
| 8.1 | 2.89 | 2.79 | 2.55 | 0.07 | 0.04 | -0.03 | 3.92 | 4.06 | 3.68 | -0.01 | -0.15 | 0.22 | 1.936 | 1.004 | 82.39 | 19.6 |
| 8.2 | 2.80 | 2.68 | 2.62 | 0.10 | 0.09 | -0.10 | 4.00 | 3.94 | 3.69 | 0.06 | -0.06 | 0.16 | 1.927 | 1.006 | 83.63 | 19.5 |
| 8.3 | 2.69 | 2.76 | 2.61 | 0.09 | 0.07 | -0.10 | 4.10 | 3.96 | 3.81 | 0.12 | -0.02 | 0.10 | 1.932 | 1.024 | 86.11 | 19.9 |
| 8.4 | 2.49 | 2.69 | 2.50 | 0.07 | 0.08 | -0.08 | 4.06 | 4.06 | 3.83 | 0.17 | -0.01 | 0.08 | 1.910 | 1.043 | 88.77 | 20.0 |
| 8.5 | 2.44 | 2.67 | 2.48 | 0.01 | 0.11 | -0.06 | 3.94 | 4.07 | 3.81 | 0.22 | 0.02 | 0.08 | 1.899 | 1.038 | 89.43 | 19.9 |
| 8.6 | 2.49 | 2.67 | 2.45 | -0.05 | 0.10 | -0.08 | 3.87 | 4.22 | 3.85 | 0.22 | 0.10 | 0.12 | 1.905 | 1.044 | 91.00 | 20.0 |
| 8.7 | 2.58 | 2.49 | 2.45 | -0.08 | 0.02 | -0.13 | 4.01 | 4.35 | 3.88 | 0.24 | 0.13 | 0.05 | 1.910 | 1.068 | 94.21 | 20.5 |
| 8.8 | 2.41 | 2.33 | 2.40 | -0.19 | -0.01 | -0.03 | 4.12 | 4.40 | 3.99 | 0.23 | 0.10 | 0.04 | 1.895 | 1.100 | 98.12 | 21.0 |
| 8.9 | 2.33 | 2.16 | 2.30 | -0.21 | 0.01 | -0.04 | 4.08 | 4.36 | 4.02 | 0.17 | 0.12 | 0.15 | 1.870 | 1.110 | 100.17 | 21.0 |
| 9.0 | 2.32 | 2.12 | 2.23 | -0.27 | -0.04 | -0.15 | 4.07 | 4.38 | 4.11 | 0.14 | 0.17 | 0.15 | 1.866 | 1.122 | 102.34 | 21.3 |
| 9.1 | 2.34 | 1.94 | 2.02 | -0.29 | -0.14 | -0.19 | 4.16 | 4.42 | 4.08 | 0.03 | 0.17 | 0.10 | 1.845 | 1.143 | 105.46 | 21.6 |
| 9.2 | 2.25 | 1.81 | 2.03 | -0.24 | -0.22 | -0.21 | 4.26 | 4.37 | 3.96 | -0.04 | 0.07 | 0.08 | 1.829 | 1.147 | 106.99 | 21.6 |
| 9.3 | 2.18 | 1.72 | 2.04 | -0.18 | -0.18 | -0.29 | 4.30 | 4.30 | 4.03 | -0.05 | -0.03 | 0.04 | 1.821 | 1.156 | 108.93 | 21.7 |
| 9.4 | 2.17 | 1.72 | 2.01 | -0.19 | -0.11 | -0.32 | 4.46 | 4.29 | 4.08 | -0.05 | -0.07 | -0.11 | 1.827 | 1.171 | 111.52 | 22.0 |
| 9.5 | 1.92 | 1.62 | 1.95 | -0.18 | -0.07 | -0.21 | 4.67 | 4.38 | 4.14 | -0.10 | -0.04 | -0.25 | 1.816 | 1.211 | 116.63 | 22.7 |
| 9.6 | 1.60 | 1.44 | 1.90 | -0.14 | -0.08 | -0.04 | 4.63 | 4.35 | 4.23 | -0.12 | -0.01 | -0.24 | 1.781 | 1.236 | 120.26 | 23.1 |
| 9.7 | 1.47 | 1.32 | 1.76 | -0.09 | -0.09 | 0.02 | 4.48 | 4.29 | 4.33 | -0.14 | -0.03 | -0.13 | 1.753 | 1.246 | 122.52 | 23.2 |
| 9.8 | 1.41 | 1.28 | 1.61 | -0.03 | -0.10 | -0.01 | 4.43 | 4.17 | 4.32 | -0.10 | -0.04 | -0.09 | 1.728 | 1.247 | 123.82 | 23.2 |
| 9.9 | 1.32 | 1.32 | 1.52 | -0.05 | -0.10 | -0.01 | 4.41 | 4.23 | 4.33 | -0.06 | -0.07 | -0.10 | 1.722 | 1.256 | 126.00 | 23.4 |
| 10.0 | 1.30 | 1.20 | 1.44 | -0.05 | -0.10 | -0.01 | 4.37 | 4.30 | 4.32 | -0.08 | -0.08 | -0.09 | 1.708 | 1.268 | 128.49 | 23.6 |
| 10.1 | 1.24 | 1.05 | 1.40 | -0.01 | -0.06 | 0.01 | 4.48 | 4.32 | 4.37 | -0.08 | -0.14 | -0.11 | 1.702 | 1.290 | 132.06 | 24.1 |
| 10.2 | 1.05 | 0.91 | 1.29 | 0.01 | 0.02 | 0.06 | 4.50 | 4.23 | 4.53 | -0.04 | -0.12 | -0.07 | 1.678 | 1.317 | 136.15 | 24.6 |
| 10.3 | 0.95 | 0.89 | 0.98 | 0.02 | 0.03 | 0.03 | 4.46 | 4.19 | 4.57 | -0.01 | -0.06 | -0.04 | 1.650 | 1.335 | 139.35 | 25.0 |
| 10.4 | 0.87 | 0.81 | 0.82 | -0.02 | 0.02 | 0.05 | 4.50 | 4.22 | 4.44 | 0.07 | -0.03 | -0.05 | 1.628 | 1.348 | 142.07 | 25.3 |
| 10.5 | 0.68 | 0.68 | 0.70 | -0.12 | -0.01 | 0.06 | 4.59 | 4.23 | 4.41 | 0.04 | -0.03 | 0.00 | 1.605 | 1.374 | 146.20 | 26.0 |
| 10.6 | 0.39 | 0.55 | 0.57 | -0.14 | -0.01 | 0.03 | 4.52 | 4.20 | 4.34 | -0.04 | -0.04 | 0.01 | 1.563 | 1.392 | 149.57 | 26.5 |
| 10.7 | 0.28 | 0.42 | 0.44 | -0.11 | 0.00 | 0.00 | 4.36 | 4.15 | 4.28 | -0.11 | -0.03 | 0.04 | 1.526 | 1.396 | 151.44 | 26.7 |
| 10.8 | 0.16 | 0.32 | 0.37 | -0.03 | 0.00 | -0.05 | 4.29 | 4.03 | 4.19 | -0.12 | -0.02 | 0.00 | 1.494 | 1.395 | 152.71 | 26.8 |
| 10.9 | 0.06 | 0.35 | 0.31 | -0.01 | -0.03 | -0.04 | 4.19 | 3.98 | 4.16 | -0.07 | 0.01 | -0.04 | 1.475 | 1.392 | 153.79 | 26.8 |
| 11.0 | -0.03 | 0.24 | 0.23 | -0.02 | -0.08 | 0.01 | 4.10 | 4.05 | 4.17 | -0.06 | -0.02 | -0.07 | 1.459 | 1.408 | 156.99 | 27.3 |
| 11.1 | -0.10 | 0.10 | 0.05 | -0.02 | -0.07 | 0.04 | 4.00 | 3.97 | 4.15 | -0.04 | -0.09 | 0.00 | 1.424 | 1.419 | 159.62 | 27.8 |
| 11.2 | -0.16 | 0.02 | -0.07 | -0.04 | -0.03 | -0.01 | 3.98 | 3.95 | 4.07 | -0.04 | -0.11 | 0.01 | 1.402 | 1.427 | 161.95 | 28.2 |
| 11.3 | -0.33 | -0.09 | -0.21 | -0.04 | 0.00 | 0.00 | 3.92 | 3.91 | 3.99 | -0.07 | -0.14 | -0.01 | 1.367 | 1.442 | 165.16 | 28.8 |
| 11.4 | -0.42 | -0.23 | -0.32 | -0.01 | 0.09 | -0.01 | 3.77 | 3.86 | 3.89 | -0.07 | -0.12 | 0.00 | 1.329 | 1.446 | 167.03 | 29.2 |
| 11.5 | -0.47 | -0.35 | -0.44 | -0.01 | 0.12 | -0.01 | 3.69 | 3.75 | 3.79 | -0.07 | -0.03 | -0.01 | 1.294 | 1.446 | 168.60 | 29.6 |
| 11.6 | -0.54 | -0.40 | -0.53 | 0.03 | 0.07 | -0.01 | 3.62 | 3.69 | 3.64 | -0.08 | 0.03 | 0.00 | 1.263 | 1.445 | 169.87 | 29.9 |
| 11.7 | -0.67 | -0.56 | -0.55 | 0.04 | 0.01 | -0.03 | 3.55 | 3.62 | 3.52 | -0.02 | 0.04 | -0.01 | 1.229 | 1.450 | 171.94 | 30.5 |
| 11.8 | -0.77 | -0.65 | -0.59 | 0.00 | -0.04 | -0.01 | 3.36 | 3.46 | 3.49 | -0.02 | 0.02 | -0.02 | 1.189 | 1.444 | 172.75 | 30.9 |
| 11.9 | -0.76 | -0.69 | -0.71 | 0.01 | -0.07 | -0.03 | 3.22 | 3.35 | 3.42 | -0.04 | -0.06 | -0.01 | 1.159 | 1.437 | 173.28 | 31.1 |
| 12.0 | -0.77 | -0.77 | -0.83 | 0.03 | 0.00 | -0.04 | 3.15 | 3.26 | 3.28 | -0.01 | -0.11 | -0.06 | 1.126 | 1.435 | 174.52 | 31.5 |
| 12.1 | -0.84 | -0.81 | -0.87 | -0.01 | 0.04 | 0.03 | 3.08 | 3.11 | 3.09 | 0.02 | -0.07 | -0.06 | 1.087 | 1.423 | 174.50 | 31.8 |
| 12.2 | -0.90 | -0.84 | -0.86 | -0.02 | 0.03 | 0.03 | 2.94 | 3.03 | 2.97 | -0.02 | -0.07 | 0.01 | 1.058 | 1.409 | 174.19 | 32.0 |
| 12.3 | -0.92 | -0.88 | -0.85 | -0.01 | 0.05 | -0.03 | 2.83 | 2.92 | 2.88 | 0.00 | -0.07 | 0.00 | 1.031 | 1.395 | 173.92 | 32.1 |
| 12.4 | -0.93 | -0.92 | -0.87 | -0.04 | 0.10 | -0.02 | 2.71 | 2.84 | 2.81 | -0.02 | -0.06 | -0.06 | 1.005 | 1.385 | 174.10 | 32.3 |
| 12.5 | -0.94 | -0.96 | -0.91 | -0.02 | 0.09 | 0.03 | 2.61 | 2.69 | 2.74 | -0.04 | 0.01 | -0.07 | 0.975 | 1.375 | 174.17 | 32.6 |
| 12.6 | -0.94 | -0.96 | -0.96 | -0.01 | 0.07 | 0.06 | 2.48 | 2.60 | 2.63 | -0.04 | 0.01 | -0.02 | 0.946 | 1.360 | 173.63 | 32.9 |
| 13.0 | -0.94 | -0.96 | -0.99 | 0.00 | 0.01 | 0.01 | 2.14 | 2.25 | 2.20 | -0.05 | -0.02 | 0.02 | 0.849 | 1.296 | 170.81 | 33.4 |
| 13.5 | -0.82 | -0.87 | -0.83 | 0.03 | 0.01 | -0.03 | 1.81 | 1.78 | 1.83 | -0.01 | -0.01 | 0.00 | 0.759 | 1.191 | 163.03 | 32.7 |
| 14.0 | -0.69 | -0.73 | -0.73 | 0.00 | -0.01 | -0.03 | 1.51 | 1.50 | 1.54 | 0.01 | 0.00 | 0.00 | 0.693 | 1.095 | 155.36 | 31.8 |
| 14.5 | -0.62 | -0.56 | -0.59 | 0.01 | 0.03 | 0.00 | 1.33 | 1.28 | 1.32 | -0.01 | 0.00 | 0.00 | 0.650 | 1.006 | 147.87 | 30.4 |
| 15.0 | -0.45 | -0.45 | -0.45 | -0.02 | 0.03 | -0.02 | 1.15 | 1.14 | 1.14 | -0.01 | 0.01 | -0.03 | 0.624 | 0.916 | 139.27 | 28.2 |
| 15.5 | -0.40 | -0.36 | -0.37 | 0.01 | 0.01 | 0.00 | 1.01 | 1.01 | 1.05 | -0.01 | 0.02 | -0.04 | 0.596 | 0.857 | 134.56 | 27.4 |
| 16.0 | -0.24 | -0.24 | -0.27 | 0.01 | -0.01 | 0.02 | 0.92 | 0.94 | 0.95 | -0.01 | 0.00 | 0.00 | 0.599 | 0.781 | 126.61 | 24.3 |
| 16.5 | -0.18 | -0.14 | -0.19 | 0.01 | 0.01 | 0.02 | 0.87 | 0.86 | 0.85 | 0.00 | 0.01 | -0.01 | 0.594 | 0.724 | 121.16 | 22.5 |
| 17.0 | -0.13 | -0.08 | -0.12 | 0.00 | 0.00 | -0.01 | 0.80 | 0.81 | 0.80 | 0.01 | 0.01 | 0.00 | 0.591 | 0.679 | 117.05 | 21.0 |
| 17.5 | -0.03 | -0.03 | -0.05 | -0.01 | 0.00 | 0.01 | 0.75 | 0.78 | 0.76 | -0.01 | 0.01 | -0.01 | 0.603 | 0.631 | 111.90 | 18.7 |
| 18.0 | 0.02 | 0.01 | 0.00 | 0.01 | 0.00 | 0.01 | 0.72 | 0.74 | 0.70 | -0.01 | 0.00 | 0.00 | 0.604 | 0.596 | 108.64 | 17.5 |
| 18.5 | 0.02 | 0.03 | 0.05 | 0.00 | -0.01 | -0.01 | 0.71 | 0.70 | 0.72 | -0.01 | 0.00 | 0.00 | 0.609 | 0.581 | 108.98 | 16.8 |
| 19.0 | 0.07 | 0.06 | 0.05 | -0.01 | -0.01 | -0.01 | 0.66 | 0.69 | 0.67 | 0.01 | 0.00 | 0.00 | 0.606 | 0.556 | 107.02 | 16.0 |
| 19.5 | 0.06 | 0.02 | 0.04 | -0.01 | -0.01 | 0.00 | 0.63 | 0.64 | 0.61 | 0.00 | 0.00 | 0.00 | 0.577 | 0.540 | 106.77 | 16.9 |
| 20.0 | 0.07 | 0.05 | 0.05 | 0.00 | 0.00 | 0.01 | 0.61 | 0.58 | 0.56 | 0.00 | 0.00 | 0.00 | 0.568 | 0.515 | 104.40 | 16.6 |
| 20.5 | 0.06 | 0.06 | 0.07 | 0.00 | 0.01 | 0.01 | 0.52 | 0.51 | 0.51 | -0.01 | 0.01 | 0.00 | 0.538 | 0.477 | 99.13 | 17.0 |
| 21.0 | 0.08 | 0.08 | 0.09 | 0.00 | 0.00 | 0.00 | 0.46 | 0.45 | 0.46 | 0.00 | 0.00 | 0.00 | 0.523 | 0.435 | 92.67 | 16.6 |
| 21.5 | 0.12 | 0.12 | 0.13 | 0.00 | 0.00 | 0.00 | 0.41 | 0.41 | 0.41 | 0.00 | 0.00 | 0.00 | 0.524 | 0.390 | 84.93 | 15.3 |
| 22.0 | 0.15 | 0.15 | 0.16 | 0.01 | 0.00 | 0.01 | 0.36 | 0.36 | 0.37 | -0.01 | 0.00 | 0.01 | 0.522 | 0.348 | 77.55 | 14.3 |
| 22.5 | 0.18 | 0.19 | 0.19 | 0.00 | 0.00 | 0.00 | 0.32 | 0.33 | 0.33 | 0.00 | 0.00 | 0.01 | 0.530 | 0.309 | 70.56 | 13.0 |
| 23.0 | 0.21 | 0.22 | 0.20 | 0.00 | 0.00 | -0.01 | 0.30 | 0.30 | 0.30 | 0.00 | 0.00 | 0.00 | 0.537 | 0.278 | 64.85 | 12.0 |
| 23.5 | 0.23 | 0.23 | 0.23 | 0.00 | 0.00 | 0.00 | 0.27 | 0.27 | 0.27 | 0.00 | 0.00 | 0.00 | 0.542 | 0.248 | 59.04 | 11.1 |

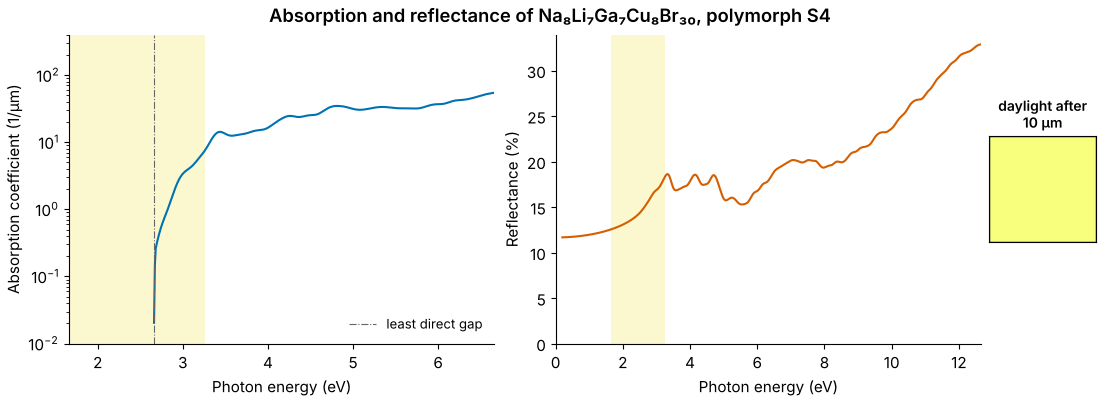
The absorption coefficient of the mean permittivity (left), and the reflectance face on as a mean over polarisations, smoothed by 0.05 eV (middle), moved up by 1.02 eV to HSE06's gap. Yellow marks the visible range. The square is the colour of daylight after 10 µm of the crystal, with no loss to reflection.

Daylight that has passed 10 µm of the crystal has the CIELAB coordinates L* 99, a* -24, b* 63, which is yellow-green. With no shift it has L* 0, a* 0, b* 0, which is black. Daylight and the eye are the CIE's standards, D65 and the observer of 1931.

These are the most prominent peaks of the mean ε₂ between bands below 13 eV, after smoothing by 0.1 eV. The shares are those of the transitions within 0.25 eV of each, by the shells on which they start and end.

| Energy (eV) | ε₂ | Largest shares |
| --- | --- | --- |
| 4.78 | 2.99 | Cu d → Ga p 19%, Cu d → Br p 18% and Cu d → Ga s 11% |
| 10.26 | 4.41 | Br p → Br p 16% and Br p → Br d 16% |


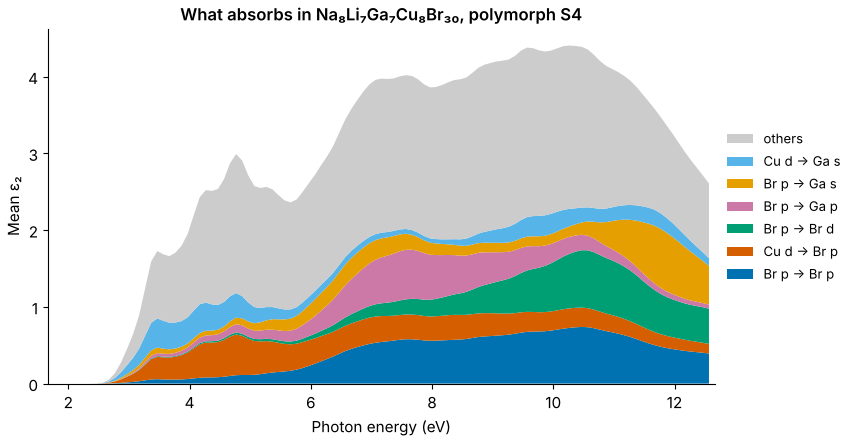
The mean ε₂, moved up by 1.02 eV to HSE06's gap, smoothed by 0.1 eV and split by the shells on which its transitions start and end. The shares are those at the coarser mesh's points, by the states' weights in the atoms' spheres.

#### Energy loss and films

A fast electron loses energy in proportion to −Im(1/ε), which peaks at a plasmon, where ε₁ passes through zero. A peak at which ε₁ stays far from zero comes from transitions between bands, and the main plasmon can lie above the range shown. Local fields, which are left out, move such peaks, and transitions above 30 eV count here only by their static part. The curve is highest near the end of its range, and isn't reliable there, since local fields can damp such a rise strongly and the calculated bands are running out.

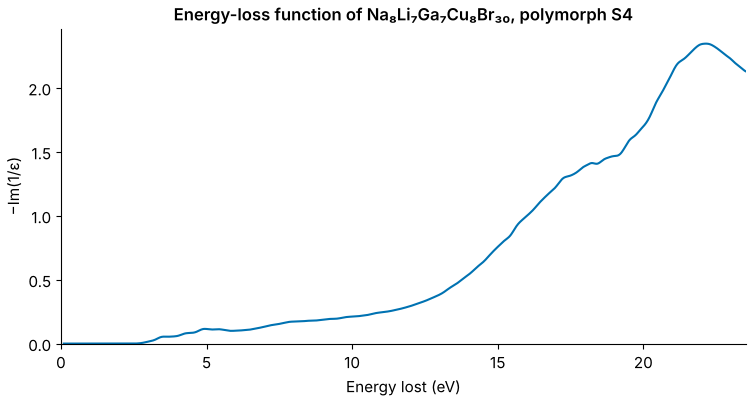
The loss function of the mean permittivity, as fast electrons would see it at small angles, moved up by 1.02 eV to HSE06's gap, smoothed by 0.1 eV.

A free-standing film of thickness d passes the share |(1 − r²) e^(iδ) / (1 − r² e^(2iδ))|² of the light, with r = (√ε − 1)/(√ε + 1) and δ = 2π √ε d/λ. The table gives it in %, for the mean permittivity.

| Wavelength (nm) | 50 nm | 200 nm | 1000 nm |
| --- | --- | --- | --- |
| 193 | 7.3 | 0.0 | 0.0 |
| 248 | 17.1 | 0.1 | 0.0 |
| 355 | 34.3 | 4.7 | 0.0 |
| 405 | 45.9 | 28.0 | 1.3 |
| 486 | 56.1 | 84.1 | 79.9 |
| 589 | 63.1 | 59.1 | 69.8 |
| 656 | 67.1 | 70.0 | 59.9 |
| 1064 | 83.0 | 79.3 | 92.4 |
| 1550 | 91.0 | 62.3 | 67.0 |
| 2500 | 96.3 | 69.4 | 66.6 |

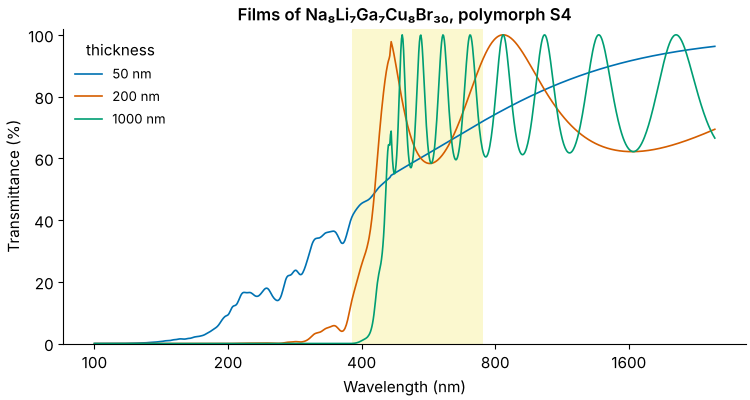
The transmittance of free-standing films of fine grains, with their interference fringes, moved up by 1.02 eV to HSE06's gap. Yellow marks the visible range.

#### Refractive index

Under the gap the principal indices are the roots of the tensor's eigenvalues, and the birefringence is the greatest less the least. The lattice's part, which lowers the index in the infrared, is left out.

| Wavelength (nm) | Least | Middle | Greatest | Mean | Birefringence |
| --- | --- | --- | --- | --- | --- |
| 486 | 2.207 | 2.228 | 2.264 | 2.233 | 0.058 |
| 589 | 2.131 | 2.142 | 2.164 | 2.146 | 0.033 |
| 656 | 2.108 | 2.116 | 2.135 | 2.120 | 0.028 |
| 1064 | 2.057 | 2.061 | 2.077 | 2.065 | 0.020 |
| 1550 | 2.043 | 2.046 | 2.061 | 2.050 | 0.018 |
| 2500 | 2.035 | 2.038 | 2.052 | 2.042 | 0.017 |
| 5000 | 2.032 | 2.034 | 2.049 | 2.038 | 0.017 |

The Abbe number is (n₅₈₉ − 1)/(n₄₈₆ − n₆₅₆) = 1.1458/0.11326 = 10. Infrared phonons and excitons, which are missing, would both lower it.

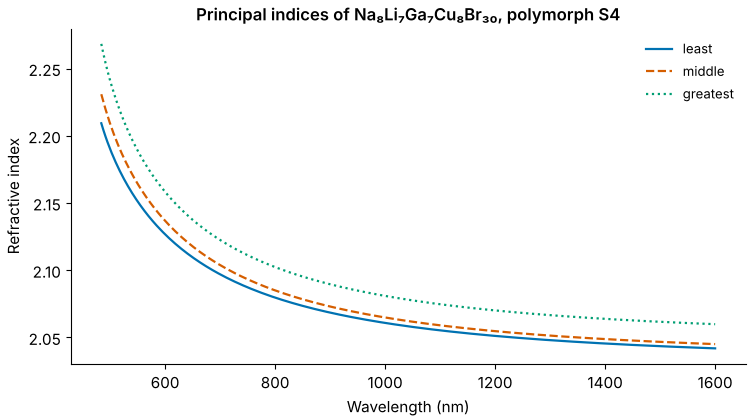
The three principal refractive indices where the crystal doesn't absorb by direct transitions, moved up by 1.02 eV to HSE06's gap. The lattice's part is left out.

Up to 2.00 eV the mean permittivity fits Sellmeier's form n² = 2.7070 + 1.4429 λ²/(λ² − 0.08277), with λ in µm, and misses by 2.2e-04 as a root mean square. From it come the group index, n − λ dn/dλ, and the dispersion of the group velocity, λ³/(2πc²) d²n/dλ². The lattice's part, which turns the dispersion negative in the infrared, is left out.

| Wavelength (nm) | Index | Group index | Dispersion (fs²/mm) |
| --- | --- | --- | --- |
| 656 | 2.120 | 2.320 | 899 |
| 1064 | 2.065 | 2.124 | 368 |
| 1550 | 2.050 | 2.076 | 223 |
| 2500 | 2.042 | 2.051 | 130 |

#### Excitons

The gap is indirect, so this is the exciton between the two band edges, and not the one that light makes directly. The band structure's run gave the edges' curvatures along x, y and z, as inverse masses in units of the free electron's: 0.168, 0.210, 0.073 for holes and 0.546, 1.785, 0.777 for electrons. Their means are 0.150 and 1.036, so the reduced mass is μ = 1/(0.150 + 1.036) = 0.843. With the electronic permittivity ε = 4.15, the hydrogen model binds an exciton by 13.606 eV × μ/ε² = 666 meV, at a radius of 0.529 Å × ε/μ = 2.6 Å. That radius is under 8 Å, the least at which the model is trusted here, so the number only says that the exciton is tightly bound.

#### As a solar absorber

A film of thickness d with a mirror behind it absorbs the share 1 − exp(−2αd) of each energy in the standard spectrum AM1.5G (ASTM G173, 1000 W/m²), which gives its short-circuit current J. Its dark current is taken as the emission of a perfect absorber with its gap of 2.6283 eV, without spin–orbit coupling, at 300 K: J₀ = 2πq (kT)³ (x² + 2x + 2) exp(−x)/(h³c²) = 2.03e-38 mA/cm², with q the electron's charge and x the gap over kT. So a weak edge lowers the current, and isn't allowed to raise the open-circuit voltage, V = kT ln(J/J₀ + 1)/q. The efficiency is the greatest power on the diode's curve, J × V × the fill factor, over the sunlight's. All the sunlight above the gap would give 4.7 mA/cm² and 10.1%, which is Shockley and Queisser's limit. Defects, reflection and transport are left out.

| Thickness (nm) | J (mA/cm²) | Share of the light above the gap (%) | V (V) | Fill factor | Efficiency (%) |
| --- | --- | --- | --- | --- | --- |
| 50 | 1.27 | 27 | 2.250 | 0.938 | 2.7 |
| 100 | 1.90 | 40 | 2.260 | 0.938 | 4.0 |
| 200 | 2.54 | 54 | 2.268 | 0.938 | 5.4 |
| 500 | 3.30 | 70 | 2.275 | 0.938 | 7.0 |
| 1000 | 3.76 | 80 | 2.278 | 0.938 | 8.0 |
| 2000 | 4.09 | 87 | 2.280 | 0.938 | 8.8 |
| 5000 | 4.31 | 91 | 2.282 | 0.938 | 9.2 |

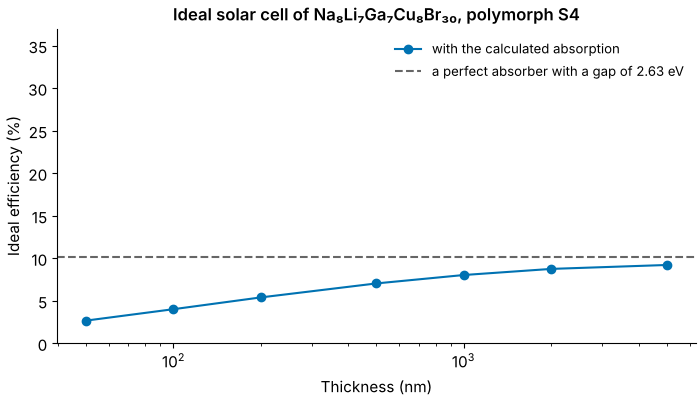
An ideal solar cell's efficiency against the film's thickness, with two passes of the light and a perfect absorber's dark current.

#### Error bars

Each value was found again from the coarser mesh's spectrum, and with the gap raised by its own error bar. Its error bar is the root of the sum of the two changes' squares. That covers the sampling of the Brillouin zone alone. The last column has each value with r²SCAN+rVV10's own gap, and so shows how much it hangs on the functional. Neither covers excitons, local fields or the lattice's motion.

|  | Finer mesh | Coarser mesh | Gap raised by its error bar | ± | With no shift |
| --- | --- | --- | --- | --- | --- |
| Mean electronic permittivity after the shift | 4.150 | 4.135 | 4.145 | 0.016 | 4.713 |
| Least principal permittivity | 4.123 | 4.096 | 4.118 | 0.027 | 4.669 |
| Greatest principal permittivity | 4.192 | 4.173 | 4.187 | 0.020 | 4.776 |
| Mean index at 589 nm | 2.1458 | 2.1415 | 2.1438 | 0.0046 | – |
| Birefringence at 589 nm without local fields | 0.0327 | 0.0304 | 0.0324 | 0.0023 | – |
| Abbe number | 10.1 | 9.9 | 10.3 | 0.3 | – |
| Energy at which absorption first reaches 1 per µm (eV) | 2.822 | 2.792 | 2.831 | 0.031 | 1.860 |
| Absorption 0.5 eV above the least direct gap (1/µm) | 5.24 | 5.14 | 5.26 | 0.10 | 3.48 |
| Absorption 1 eV above the least direct gap (1/µm) | 12.98 | 11.18 | 13.01 | 1.80 | 9.18 |
| Ideal solar efficiency of a 500 nm film (%) | 7.05 | 7.36 | 6.94 | 0.33 | 23.05 |
| Ideal solar efficiency of a 2 µm film (%) | 8.76 | 8.92 | 8.65 | 0.19 | 27.27 |
| Solar limit of a perfect absorber with the same gap (%) | 10.13 | 10.13 | 9.95 | 0.18 | 30.36 |
| Reflectance at 589 nm (%) | 13.27 | 13.20 | 13.24 | 0.07 | 18.11 |

The error bar of HSE06's gaps is the 0.0099 eV between its two meshes, and covers the mesh alone.

#### Limits

The shift rests on HSE06. Another hybrid can give another gap, which the error bars don't cover.

The exciton's radius is too small for the hydrogen model, so its binding is only a rough size.

Local fields differ between the axes, so they can change the birefringence by far more than its error bar here. A self-consistent response to a field includes them, and this spectrum doesn't.

Gaussians at a few k-points give the absorption just above the edge as separate bumps, and what they spill under the least direct gap is cut from ε₂ but kept in ε₁. So the onset and any thin film's efficiency are rough.





Further known sources of error: the limited number of empty bands.

## The gap against temperature of Na8Li7Ga7Cu8Br30 in polymorph S4

Structure: S4 (P1), 60 atoms

Atoms move even at 0 K, and that moves the band edges. The shift is found here by freezing the motion. In a supercell every phonon is given its root mean square amplitude at a temperature, with a random sign, and DFT gives the levels of that one arrangement. Each pattern of signs is calculated forward and reversed, which cancels every term that is odd in the displacements, and several patterns show how much is left of the cross terms between modes. The same signs serve at every temperature. Freezing the atoms is sound between levels that lie far more than a phonon's energy apart, and is rough for closer ones.

The levels are from VASP with r²SCAN+rVV10 at a cutoff of 500 eV. The density is summed at the one wave vector (¼, ¼, ¼) of the supercell, which can split degenerate levels a little, and the wave vectors of the band edges are added with no weight. The weighted point alone sets the Fermi level, so the occupations that VASP prints at the others mean nothing, and the edges are found by counting bands. Only differences from the same supercell at rest are used. A single edge's shift is measured from the cell's mean electrostatic potential, and only the gap's is free of that reference.

### The supercells and their phonons

A displaced supercell samples only the phonons whose waves fit it, so it should be wide in every direction. Among the multiples of the cell of its size, the roundest was taken. There is no smaller one to check it against.

| Supercell | Atoms | Rows, in the cell's vectors | Lengths (Å) | Volume (Å³) |
| --- | --- | --- | --- | --- |
| Main | 60 | 1 0 0; 0 1 0; 0 0 1 | 10.61, 12.45, 13.14 | 1452 |

The phonons come from PET-MAD, a potential learned from r²SCAN, which is the one meant here unless another is named, by displacements of 0.02 Å at DFT's lattice. Relaxed in it, the atoms moved by up to 0.94 Å, to another structure, so its curvatures were taken at DFT's own positions, where its forces reach 0.24 eV/Å. The main supercell has 177 modes besides the translations, of which 2 lie under 0.25 THz or are imaginary and are given no amplitude. Their frequencies in THz are:

```
0.50i 0.21 0.65 0.69 0.80 0.85 0.91 1.01 1.10 1.13 1.16 1.17 1.19 1.23 1.24 1.25
1.29 1.30 1.36 1.38 1.39 1.44 1.46 1.48 1.50 1.54 1.56 1.58 1.61 1.61 1.63 1.65
1.68 1.69 1.72 1.74 1.78 1.80 1.82 1.86 1.86 1.88 1.93 1.94 1.98 1.99 2.01 2.03
2.05 2.10 2.12 2.14 2.17 2.18 2.18 2.24 2.25 2.27 2.29 2.31 2.35 2.35 2.37 2.39
2.43 2.46 2.48 2.50 2.52 2.55 2.58 2.61 2.62 2.66 2.71 2.73 2.75 2.76 2.78 2.80
2.84 2.87 2.91 2.95 2.99 3.01 3.05 3.07 3.11 3.15 3.16 3.22 3.25 3.29 3.31 3.34
3.36 3.44 3.50 3.53 3.57 3.58 3.60 3.64 3.65 3.75 3.76 3.82 3.85 3.89 3.94 4.00
4.02 4.06 4.10 4.13 4.18 4.19 4.22 4.26 4.27 4.33 4.41 4.48 4.52 4.57 4.62 4.63
4.70 4.74 4.78 4.83 4.86 4.90 4.97 5.01 5.07 5.12 5.16 5.21 5.33 5.35 5.39 5.44
5.52 5.54 5.63 5.67 5.74 5.75 5.79 5.81 5.83 5.91 6.01 6.04 6.12 6.20 6.35 6.45
6.54 6.61 6.66 6.74 6.82 6.94 7.14 7.22 7.37 7.46 7.55 7.93 8.35 8.56 8.73 8.95
10.75
```

A mode of angular frequency ω has the mean square amplitude σ² = (ħ/2ω) coth(ħω/2kT), in coordinates weighted by the square root of the mass. Summed over the modes, that gives each element's root mean square displacement along one axis, in pm:

| T (K) | Li | Na | Cu | Ga | Br |
| --- | --- | --- | --- | --- | --- |
| 0 | 11.8 | 7.6 | 6.1 | 5.7 | 5.1 |
| 75 | 13.5 | 9.2 | 9.8 | 8.6 | 7.1 |
| 150 | 16.7 | 11.8 | 13.4 | 11.8 | 9.6 |
| 300 | 22.4 | 16.1 | 18.8 | 16.5 | 13.3 |
| 600 | 31.3 | 22.6 | 26.5 | 23.3 | 18.8 |

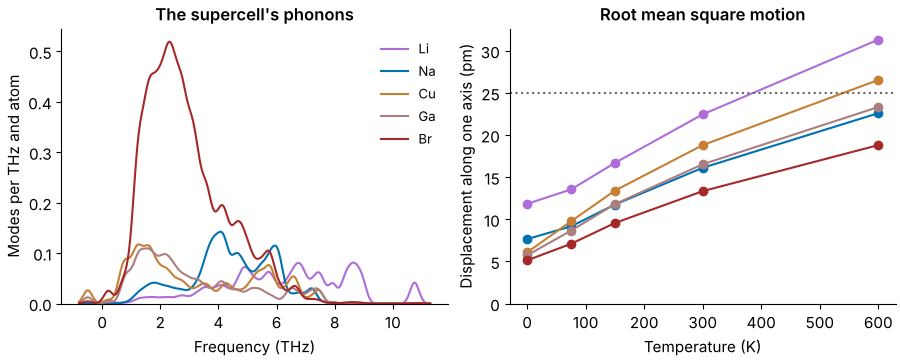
The phonons from which the supercell of 60 atoms is displaced, divided among the elements by their shares of each mode's kinetic energy (left), and each element's harmonic motion (right). Temperatures at which any element passes the dotted line aren't used.

Harmonic motion is taken as a guide only up to 25 pm, and the supercells are displaced as at 0, 150 and 300 K.

### The main supercell, of 60 atoms

At rest its 466 electrons fill 233 bands. VASP's settings, its cycles and its levels round the gap were:

```
ENCUT = 500
EDIFF = 1.8e-05
NBANDS = 287
ISMEAR = 0
SIGMA = 0.02
METAGGA = R2SCAN
LUSE_VDW = True
BPARAM = 11.95
CPARAM = 0.0093
ISYM = -1
```

```
       N       E                     dE             d eps       ncg     rms          rms(c)
DAV:   1    -0.672545224943E+03   -0.67255E+03   -0.11420E+01  1995   0.111E+01    0.716E+00
DAV:   2    -0.672351966820E+03    0.19326E+00   -0.37619E+00  2280   0.148E+01    0.444E+00
DAV:   3    -0.672317717098E+03    0.34250E-01   -0.83737E-01  2970   0.521E+00    0.395E+00
DAV:   4    -0.672334313334E+03   -0.16596E-01   -0.17572E-01  3000   0.796E-01    0.546E+00
DAV:   5    -0.672329843634E+03    0.44697E-02   -0.42358E-02  3120   0.120E+00    0.622E+00
DAV:   6    -0.672319727024E+03    0.10117E-01   -0.56463E-02  3135   0.178E+00    0.698E+00
DAV:   7    -0.672281067249E+03    0.38660E-01   -0.11385E-01  3270   0.109E+00    0.802E+00
DAV:   8    -0.672325688065E+03   -0.44621E-01   -0.11189E-01  3150   0.652E-01    0.665E+00
DAV:   9    -0.672335360417E+03   -0.96724E-02   -0.35203E-02  3360   0.929E-01    0.591E+00
DAV:  10    -0.672339504921E+03   -0.41445E-02   -0.15240E-02  3330   0.176E-01    0.560E+00
DAV:  11    -0.672328558748E+03    0.10946E-01   -0.33951E-02  3345   0.473E-01    0.667E+00
DAV:  12    -0.672352493975E+03   -0.23935E-01   -0.77106E-02  3420   0.572E-01    0.683E+00
DAV:  13    -0.672253568544E+03    0.98925E-01   -0.67121E-01  3180   0.106E+00    0.827E+00
DAV:  14    -0.672206542054E+03    0.47026E-01   -0.15825E-01  2865   0.484E-01    0.927E+00
DAV:  15    -0.672145724062E+03    0.60818E-01   -0.68333E-02  2520   0.351E-01    0.101E+01
DAV:  16    -0.672296622710E+03   -0.15090E+00   -0.42154E-01  2760   0.733E-01    0.597E+00
DAV:  17    -0.672354213455E+03   -0.57591E-01   -0.39327E-01  3375   0.140E+00    0.135E+01
DAV:  18    -0.672355940125E+03   -0.17267E-02   -0.19794E-02  2205   0.344E-01    0.153E+01
DAV:  19    -0.672348608650E+03    0.73315E-02   -0.90685E-02  3270   0.902E-01    0.545E+00
DAV:  20    -0.672334218175E+03    0.14390E-01   -0.84258E-02  3045   0.383E-01    0.643E+00
DAV:  21    -0.672337176266E+03   -0.29581E-02   -0.29882E-03  2895   0.112E-01    0.625E+00
DAV:  22    -0.672347183650E+03   -0.10007E-01   -0.13503E-02  3120   0.134E-01    0.579E+00
DAV:  23    -0.672349692920E+03   -0.25093E-02   -0.19965E-03  3120   0.599E-02    0.579E+00
DAV:  24    -0.672355150059E+03   -0.54571E-02   -0.20479E-02  2985   0.117E-01    0.526E+00
DAV:  25    -0.672355576446E+03   -0.42639E-03   -0.63945E-03  3330   0.878E-02    0.550E+00
DAV:  26    -0.672354762860E+03    0.81359E-03   -0.42553E-03  3210   0.168E-01    0.553E+00
DAV:  27    -0.672348462735E+03    0.63001E-02   -0.49807E-03  3120   0.326E-01    0.424E+00
DAV:  28    -0.672345969513E+03    0.24932E-02   -0.29135E-03  2775   0.269E-01    0.357E+00
DAV:  29    -0.672345506362E+03    0.46315E-03   -0.79615E-04  2565   0.740E-02    0.366E+00
DAV:  30    -0.672349232008E+03   -0.37256E-02   -0.17000E-02  2760   0.120E-01    0.667E+00
DAV:  31    -0.672350914572E+03   -0.16826E-02   -0.11690E-03  2880   0.583E-02    0.720E+00
DAV:  32    -0.672351958396E+03   -0.10438E-02   -0.19171E-03  2925   0.715E-02    0.761E+00
DAV:  33    -0.672350242215E+03    0.17162E-02   -0.60989E-04  2625   0.533E-02    0.707E+00
DAV:  34    -0.672352635521E+03   -0.23933E-02   -0.11319E-03  2790   0.376E-02    0.777E+00
DAV:  35    -0.672352951598E+03   -0.31608E-03   -0.76069E-05  1830   0.189E-02    0.778E+00
DAV:  36    -0.672353308331E+03   -0.35673E-03   -0.54158E-05  1740   0.218E-02    0.803E+00
DAV:  37    -0.672353378515E+03   -0.70185E-04   -0.17227E-05  1590   0.178E-02    0.795E+00
DAV:  38    -0.672353352661E+03    0.25854E-04   -0.36691E-06  1230   0.631E-03    0.796E+00
DAV:  39    -0.672353583843E+03   -0.23118E-03   -0.20473E-05  1500   0.226E-02    0.819E+00
DAV:  40    -0.672353159914E+03    0.42393E-03   -0.34812E-05  1485   0.207E-02    0.785E+00
DAV:  41    -0.672351093910E+03    0.20660E-02   -0.65796E-04  2730   0.457E-02    0.685E+00
DAV:  42    -0.672353583916E+03   -0.24900E-02   -0.15185E-03  3210   0.474E-02    0.775E+00
DAV:  43    -0.672354201716E+03   -0.61780E-03   -0.17942E-04  2295   0.285E-02    0.805E+00
DAV:  44    -0.672354538566E+03   -0.33685E-03   -0.47457E-05  1950   0.142E-02    0.812E+00
DAV:  45    -0.672354332573E+03    0.20599E-03   -0.76172E-06  1605   0.919E-03    0.810E+00
DAV:  46    -0.672349691175E+03    0.46414E-02   -0.17909E-03  2970   0.713E-02    0.706E+00
DAV:  47    -0.672347380342E+03    0.23108E-02   -0.75580E-04  3180   0.890E-02    0.651E+00
DAV:  48    -0.672344516121E+03    0.28642E-02   -0.34224E-03  2775   0.693E-02    0.447E+00
DAV:  49    -0.672342892090E+03    0.16240E-02   -0.14829E-03  3255   0.697E-02    0.283E+00
DAV:  50    -0.672342253141E+03    0.63895E-03   -0.43170E-04  2685   0.492E-02    0.202E+00
DAV:  51    -0.672342103738E+03    0.14940E-03   -0.60065E-04  2790   0.273E-02    0.124E+00
DAV:  52    -0.672342075033E+03    0.28705E-04   -0.81354E-04  2790   0.376E-02    0.527E-01
DAV:  53    -0.672341771330E+03    0.30370E-03   -0.11595E-04  2115   0.309E-02    0.389E-01
DAV:  54    -0.672341575979E+03    0.19535E-03   -0.14057E-04  2025   0.304E-02    0.949E-01
DAV:  55    -0.672341373742E+03    0.20224E-03   -0.34674E-05  1620   0.292E-02    0.914E-01
DAV:  56    -0.672341428059E+03   -0.54317E-04   -0.19366E-05  1365   0.220E-02    0.651E-01
DAV:  57    -0.672341561361E+03   -0.13330E-03   -0.28211E-05  1455   0.235E-02    0.370E-01
DAV:  58    -0.672341509539E+03    0.51822E-04   -0.36864E-05  1500   0.153E-02    0.148E-01
DAV:  59    -0.672341568424E+03   -0.58885E-04   -0.13938E-05  1350   0.106E-02    0.134E-01
DAV:  60    -0.672341591306E+03   -0.22882E-04   -0.39418E-06  1035   0.804E-03    0.709E-02
DAV:  61    -0.672341582562E+03    0.87435E-05   -0.23225E-06  1035   0.524E-03
   1 F= -.67234158E+03 E0= -.67234158E+03  d E =-.969806E-38
```

```
 k-point     2 :       0.0000   -0.5000   -0.5000
  band No.  band energies     occupation
    228       1.5292      2.00000
    229       1.5301      2.00000
    230       1.6241      2.00000
    231       1.6713      2.00000
    232       1.7599      2.00000
    233       1.9471      2.00000
    234       3.7352      0.00000
    235       3.8648      0.00000
    236       4.2339      0.00000
    237       4.3939      0.00000
    238       4.5334      0.00000
    239       4.7470      0.00000
 k-point     3 :       0.0000    0.0000    0.0000
  band No.  band energies     occupation
    228       1.4972      2.00000
    229       1.5194      2.00000
    230       1.5461      2.00000
    231       1.6589      2.00000
    232       1.7665      2.00000
    233       1.9143      2.00000
    234       3.5491      0.00000
    235       3.7912      0.00000
    236       4.3677      0.00000
    237       4.4474      0.00000
    238       4.7330      0.00000
    239       4.8442      0.00000
```

In the supercell's zone the valence edge lies at (0, −0.5, −0.5), and the conduction edge at Γ. The gap at rest is 3.5491 − 1.9471 = 1.6020 eV, the energy is −672.3416 eV, and the root mean square force 0.015 eV/Å.

Vibrations mix levels that are closer than a phonon's energy, which here reaches 44 meV. So each edge is followed as the mean of a group of levels, cut off at the widest spacing that starts within 44 meV of the edge and ends beyond 35 meV. That is one level for the valence edge, at 1.9471 eV, and one level for the conduction edge, at 3.5491 eV. Their separation at rest is 1.6020 eV, and its change is taken as the gap's shift.

#### Main supercell at 0 K

Pattern 1, forward: 49 cycles, energy −671.6860 eV, root mean square force 0.182 eV/Å.

```
 k-point     2 :       0.0000   -0.5000   -0.5000
  band No.  band energies     occupation
    228       1.4949      2.00000
    229       1.5693      2.00000
    230       1.6412      2.00000
    231       1.6915      2.00000
    232       1.7709      2.00000
    233       1.9665      2.00000
    234       3.8386      0.00000
    235       3.9871      0.00000
    236       4.2349      0.00000
    237       4.4138      0.00000
    238       4.5519      0.00000
    239       4.7282      0.00000
 k-point     3 :       0.0000    0.0000    0.0000
  band No.  band energies     occupation
    228       1.5034      2.00000
    229       1.5344      2.00000
    230       1.5707      2.00000
    231       1.7037      2.00000
    232       1.7486      2.00000
    233       1.9270      2.00000
    234       3.6289      0.00000
    235       3.9366      0.00000
    236       4.3482      0.00000
    237       4.5121      0.00000
    238       4.6945      0.00000
    239       4.8708      0.00000
```

Pattern 1, reversed: 21 cycles, energy −671.7082 eV, root mean square force 0.175 eV/Å.

```
 k-point     2 :       0.0000   -0.5000   -0.5000
  band No.  band energies     occupation
    228       1.4391      2.00000
    229       1.5119      2.00000
    230       1.6121      2.00000
    231       1.6248      2.00000
    232       1.7437      2.00000
    233       1.9013      2.00000
    234       3.6254      0.00000
    235       3.7370      0.00000
    236       4.1993      0.00000
    237       4.3188      0.00000
    238       4.5127      0.00000
    239       4.6617      0.00000
 k-point     3 :       0.0000    0.0000    0.0000
  band No.  band energies     occupation
    228       1.4699      2.00000
    229       1.4978      2.00000
    230       1.5234      2.00000
    231       1.6000      2.00000
    232       1.7622      2.00000
    233       1.8741      2.00000
    234       3.4631      0.00000
    235       3.6490      0.00000
    236       4.3086      0.00000
    237       4.3744      0.00000
    238       4.7346      0.00000
    239       4.7757      0.00000
```

Pattern 2, forward: 12 cycles, energy −671.6895 eV, root mean square force 0.186 eV/Å.

```
 k-point     2 :       0.0000   -0.5000   -0.5000
  band No.  band energies     occupation
    228       1.4541      2.00000
    229       1.5086      2.00000
    230       1.5800      2.00000
    231       1.6008      2.00000
    232       1.6842      2.00000
    233       1.8521      2.00000
    234       3.7165      0.00000
    235       3.7797      0.00000
    236       4.1712      0.00000
    237       4.4123      0.00000
    238       4.5070      0.00000
    239       4.7127      0.00000
 k-point     3 :       0.0000    0.0000    0.0000
  band No.  band energies     occupation
    228       1.4568      2.00000
    229       1.4745      2.00000
    230       1.5260      2.00000
    231       1.5733      2.00000
    232       1.7018      2.00000
    233       1.8294      2.00000
    234       3.4905      0.00000
    235       3.7435      0.00000
    236       4.3465      0.00000
    237       4.3740      0.00000
    238       4.7299      0.00000
    239       4.7630      0.00000
```

Pattern 2, reversed: 12 cycles, energy −671.6780 eV, root mean square force 0.184 eV/Å.

```
 k-point     2 :       0.0000   -0.5000   -0.5000
  band No.  band energies     occupation
    228       1.5070      2.00000
    229       1.5883      2.00000
    230       1.6682      2.00000
    231       1.7384      2.00000
    232       1.7986      2.00000
    233       2.0531      2.00000
    234       3.7179      0.00000
    235       3.9578      0.00000
    236       4.2620      0.00000
    237       4.3662      0.00000
    238       4.5666      0.00000
    239       4.7452      0.00000
 k-point     3 :       0.0000    0.0000    0.0000
  band No.  band energies     occupation
    228       1.5047      2.00000
    229       1.5563      2.00000
    230       1.5913      2.00000
    231       1.7256      2.00000
    232       1.8022      2.00000
    233       2.0100      2.00000
    234       3.5738      0.00000
    235       3.8656      0.00000
    236       4.3670      0.00000
    237       4.4887      0.00000
    238       4.7222      0.00000
    239       4.8785      0.00000
```

Pattern 3, forward: 12 cycles, energy −671.6830 eV, root mean square force 0.176 eV/Å.

```
 k-point     2 :       0.0000   -0.5000   -0.5000
  band No.  band energies     occupation
    228       1.4632      2.00000
    229       1.5158      2.00000
    230       1.5769      2.00000
    231       1.6267      2.00000
    232       1.6569      2.00000
    233       1.8631      2.00000
    234       3.8060      0.00000
    235       3.9056      0.00000
    236       4.2732      0.00000
    237       4.4163      0.00000
    238       4.5808      0.00000
    239       4.8041      0.00000
 k-point     3 :       0.0000    0.0000    0.0000
  band No.  band energies     occupation
    228       1.4680      2.00000
    229       1.5051      2.00000
    230       1.5239      2.00000
    231       1.6223      2.00000
    232       1.6446      2.00000
    233       1.8143      2.00000
    234       3.6019      0.00000
    235       3.8362      0.00000
    236       4.3425      0.00000
    237       4.5973      0.00000
    238       4.8017      0.00000
    239       4.8600      0.00000
```

Pattern 3, reversed: 28 cycles, energy −671.7003 eV, root mean square force 0.172 eV/Å.

```
 k-point     2 :       0.0000   -0.5000   -0.5000
  band No.  band energies     occupation
    228       1.4853      2.00000
    229       1.6900      2.00000
    230       1.7479      2.00000
    231       1.7587      2.00000
    232       1.8167      2.00000
    233       2.0800      2.00000
    234       3.6274      0.00000
    235       3.7857      0.00000
    236       4.1649      0.00000
    237       4.3526      0.00000
    238       4.5073      0.00000
    239       4.6617      0.00000
 k-point     3 :       0.0000    0.0000    0.0000
  band No.  band energies     occupation
    228       1.5272      2.00000
    229       1.6318      2.00000
    230       1.6836      2.00000
    231       1.7605      2.00000
    232       1.8520      2.00000
    233       2.0548      2.00000
    234       3.4816      0.00000
    235       3.7060      0.00000
    236       4.2899      0.00000
    237       4.3793      0.00000
    238       4.6445      0.00000
    239       4.7442      0.00000
```

| Pattern | Separation, forward (eV) | Reversed (eV) | Their mean (eV) | Less that at rest (meV) | Valence edge's shift (meV) | Conduction edge's shift (meV) |
| --- | --- | --- | --- | --- | --- | --- |
| 1 | 1.6624 | 1.5618 | 1.6121 | +10.1 | −13.2 | −3.1 |
| 2 | 1.6384 | 1.5207 | 1.5795 | −22.5 | +5.5 | −17.0 |
| 3 | 1.7388 | 1.4016 | 1.5702 | −31.8 | +24.5 | −7.4 |

The mean shift of the gap is −14.7 meV, with a standard error of 12.7 meV over the 3 patterns.

#### Main supercell at 150 K

Pattern 1, forward: 12 cycles, energy −670.9981 eV, root mean square force 0.236 eV/Å.

```
 k-point     2 :       0.0000   -0.5000   -0.5000
  band No.  band energies     occupation
    228       1.5609      2.00000
    229       1.5988      2.00000
    230       1.6495      2.00000
    231       1.6706      2.00000
    232       1.7594      2.00000
    233       1.9655      2.00000
    234       3.8487      0.00000
    235       4.0280      0.00000
    236       4.2320      0.00000
    237       4.4194      0.00000
    238       4.5417      0.00000
    239       4.6345      0.00000
 k-point     3 :       0.0000    0.0000    0.0000
  band No.  band energies     occupation
    228       1.5202      2.00000
    229       1.5811      2.00000
    230       1.6160      2.00000
    231       1.6802      2.00000
    232       1.7392      2.00000
    233       1.9250      2.00000
    234       3.6319      0.00000
    235       3.9768      0.00000
    236       4.3590      0.00000
    237       4.4829      0.00000
    238       4.6243      0.00000
    239       4.8520      0.00000
```

Pattern 1, reversed: 60 cycles, energy −671.0727 eV, root mean square force 0.217 eV/Å.

```
 k-point     2 :       0.0000   -0.5000   -0.5000
  band No.  band energies     occupation
    228       1.4396      2.00000
    229       1.4999      2.00000
    230       1.5932      2.00000
    231       1.6064      2.00000
    232       1.7482      2.00000
    233       1.8908      2.00000
    234       3.5576      0.00000
    235       3.6873      0.00000
    236       4.1687      0.00000
    237       4.2445      0.00000
    238       4.4907      0.00000
    239       4.5913      0.00000
 k-point     3 :       0.0000    0.0000    0.0000
  band No.  band energies     occupation
    228       1.4678      2.00000
    229       1.4948      2.00000
    230       1.5089      2.00000
    231       1.5842      2.00000
    232       1.7598      2.00000
    233       1.8601      2.00000
    234       3.4508      0.00000
    235       3.5706      0.00000
    236       4.2137      0.00000
    237       4.3370      0.00000
    238       4.6933      0.00000
    239       4.7713      0.00000
```

Pattern 2, forward: 27 cycles, energy −670.8913 eV, root mean square force 0.261 eV/Å.

```
 k-point     2 :       0.0000   -0.5000   -0.5000
  band No.  band energies     occupation
    228       1.4427      2.00000
    229       1.4898      2.00000
    230       1.5615      2.00000
    231       1.6098      2.00000
    232       1.6617      2.00000
    233       1.8301      2.00000
    234       3.7084      0.00000
    235       3.7455      0.00000
    236       4.1275      0.00000
    237       4.4245      0.00000
    238       4.4930      0.00000
    239       4.6854      0.00000
 k-point     3 :       0.0000    0.0000    0.0000
  band No.  band energies     occupation
    228       1.4484      2.00000
    229       1.4861      2.00000
    230       1.5150      2.00000
    231       1.5598      2.00000
    232       1.6916      2.00000
    233       1.8129      2.00000
    234       3.4452      0.00000
    235       3.7627      0.00000
    236       4.2914      0.00000
    237       4.3509      0.00000
    238       4.6522      0.00000
    239       4.7551      0.00000
```

Pattern 2, reversed: 12 cycles, energy −670.9492 eV, root mean square force 0.242 eV/Å.

```
 k-point     2 :       0.0000   -0.5000   -0.5000
  band No.  band energies     occupation
    228       1.4825      2.00000
    229       1.5913      2.00000
    230       1.6798      2.00000
    231       1.7150      2.00000
    232       1.8139      2.00000
    233       2.0660      2.00000
    234       3.6519      0.00000
    235       4.0093      0.00000
    236       4.2449      0.00000
    237       4.3677      0.00000
    238       4.6028      0.00000
    239       4.6997      0.00000
 k-point     3 :       0.0000    0.0000    0.0000
  band No.  band energies     occupation
    228       1.4911      2.00000
    229       1.5509      2.00000
    230       1.6246      2.00000
    231       1.6855      2.00000
    232       1.8095      2.00000
    233       2.0197      2.00000
    234       3.5628      0.00000
    235       3.8708      0.00000
    236       4.3598      0.00000
    237       4.5230      0.00000
    238       4.7145      0.00000
    239       4.8229      0.00000
```

Pattern 3, forward: 12 cycles, energy −671.0196 eV, root mean square force 0.230 eV/Å.

```
 k-point     2 :       0.0000   -0.5000   -0.5000
  band No.  band energies     occupation
    228       1.4737      2.00000
    229       1.4969      2.00000
    230       1.5683      2.00000
    231       1.6080      2.00000
    232       1.6559      2.00000
    233       1.8200      2.00000
    234       3.8167      0.00000
    235       3.8585      0.00000
    236       4.2949      0.00000
    237       4.4215      0.00000
    238       4.6253      0.00000
    239       4.8371      0.00000
 k-point     3 :       0.0000    0.0000    0.0000
  band No.  band energies     occupation
    228       1.4700      2.00000
    229       1.5075      2.00000
    230       1.5368      2.00000
    231       1.6041      2.00000
    232       1.6368      2.00000
    233       1.7618      2.00000
    234       3.5580      0.00000
    235       3.8384      0.00000
    236       4.3450      0.00000
    237       4.6638      0.00000
    238       4.8088      0.00000
    239       4.8302      0.00000
```

Pattern 3, reversed: 12 cycles, energy −671.0038 eV, root mean square force 0.236 eV/Å.

```
 k-point     2 :       0.0000   -0.5000   -0.5000
  band No.  band energies     occupation
    228       1.4761      2.00000
    229       1.6945      2.00000
    230       1.7337      2.00000
    231       1.7845      2.00000
    232       1.8269      2.00000
    233       2.1222      2.00000
    234       3.5747      0.00000
    235       3.7454      0.00000
    236       4.1120      0.00000
    237       4.3248      0.00000
    238       4.4921      0.00000
    239       4.6166      0.00000
 k-point     3 :       0.0000    0.0000    0.0000
  band No.  band energies     occupation
    228       1.5240      2.00000
    229       1.6057      2.00000
    230       1.6955      2.00000
    231       1.8008      2.00000
    232       1.8505      2.00000
    233       2.1026      2.00000
    234       3.4884      0.00000
    235       3.6562      0.00000
    236       4.1744      0.00000
    237       4.3701      0.00000
    238       4.5860      0.00000
    239       4.7297      0.00000
```

| Pattern | Separation, forward (eV) | Reversed (eV) | Their mean (eV) | Less that at rest (meV) | Valence edge's shift (meV) | Conduction edge's shift (meV) |
| --- | --- | --- | --- | --- | --- | --- |
| 1 | 1.6664 | 1.5600 | 1.6132 | +11.2 | −19.0 | −7.8 |
| 2 | 1.6151 | 1.4968 | 1.5560 | −46.0 | +0.9 | −45.1 |
| 3 | 1.7380 | 1.3662 | 1.5521 | −49.9 | +24.0 | −25.9 |

The mean shift of the gap is −28.3 meV, with a standard error of 19.8 meV over the 3 patterns.

#### Main supercell at 300 K

Pattern 1, forward: 21 cycles, energy −669.6781 eV, root mean square force 0.359 eV/Å.

```
 k-point     2 :       0.0000   -0.5000   -0.5000
  band No.  band energies     occupation
    228       1.5617      2.00000
    229       1.6028      2.00000
    230       1.6270      2.00000
    231       1.6992      2.00000
    232       1.7325      2.00000
    233       1.9689      2.00000
    234       3.8670      0.00000
    235       4.0515      0.00000
    236       4.2199      0.00000
    237       4.3968      0.00000
    238       4.5168      0.00000
    239       4.5772      0.00000
 k-point     3 :       0.0000    0.0000    0.0000
  band No.  band energies     occupation
    228       1.5346      2.00000
    229       1.5720      2.00000
    230       1.6282      2.00000
    231       1.6919      2.00000
    232       1.7183      2.00000
    233       1.9228      2.00000
    234       3.6472      0.00000
    235       4.0119      0.00000
    236       4.3337      0.00000
    237       4.4434      0.00000
    238       4.5598      0.00000
    239       4.8169      0.00000
```

Pattern 1, reversed: 25 cycles, energy −670.0154 eV, root mean square force 0.290 eV/Å.

```
 k-point     2 :       0.0000   -0.5000   -0.5000
  band No.  band energies     occupation
    228       1.4369      2.00000
    229       1.4622      2.00000
    230       1.5677      2.00000
    231       1.5866      2.00000
    232       1.7371      2.00000
    233       1.8582      2.00000
    234       3.4780      0.00000
    235       3.6393      0.00000
    236       4.0838      0.00000
    237       4.2136      0.00000
    238       4.4590      0.00000
    239       4.5363      0.00000
 k-point     3 :       0.0000    0.0000    0.0000
  band No.  band energies     occupation
    228       1.4433      2.00000
    229       1.4677      2.00000
    230       1.4990      2.00000
    231       1.5666      2.00000
    232       1.7415      2.00000
    233       1.8278      2.00000
    234       3.4085      0.00000
    235       3.5070      0.00000
    236       4.1118      0.00000
    237       4.2923      0.00000
    238       4.6258      0.00000
    239       4.7409      0.00000
```

Pattern 2, forward: 40 cycles, energy −669.1371 eV, root mean square force 0.520 eV/Å.

```
 k-point     2 :       0.0000   -0.5000   -0.5000
  band No.  band energies     occupation
    228       1.4393      2.00000
    229       1.4595      2.00000
    230       1.5303      2.00000
    231       1.6119      2.00000
    232       1.6357      2.00000
    233       1.7995      2.00000
    234       3.6453      0.00000
    235       3.7483      0.00000
    236       4.0789      0.00000
    237       4.4082      0.00000
    238       4.5001      0.00000
    239       4.6625      0.00000
 k-point     3 :       0.0000    0.0000    0.0000
  band No.  band energies     occupation
    228       1.4471      2.00000
    229       1.4803      2.00000
    230       1.4906      2.00000
    231       1.5261      2.00000
    232       1.6766      2.00000
    233       1.7858      2.00000
    234       3.4007      0.00000
    235       3.7575      0.00000
    236       4.2403      0.00000
    237       4.3337      0.00000
    238       4.5728      0.00000
    239       4.7276      0.00000
```

Pattern 2, reversed: 22 cycles, energy −669.6825 eV, root mean square force 0.352 eV/Å.

```
 k-point     2 :       0.0000   -0.5000   -0.5000
  band No.  band energies     occupation
    228       1.4665      2.00000
    229       1.5585      2.00000
    230       1.6930      2.00000
    231       1.7338      2.00000
    232       1.8143      2.00000
    233       2.0747      2.00000
    234       3.5808      0.00000
    235       4.0534      0.00000
    236       4.2191      0.00000
    237       4.3758      0.00000
    238       4.5609      0.00000
    239       4.6505      0.00000
 k-point     3 :       0.0000    0.0000    0.0000
  band No.  band energies     occupation
    228       1.4770      2.00000
    229       1.5330      2.00000
    230       1.6368      2.00000
    231       1.7024      2.00000
    232       1.8004      2.00000
    233       2.0273      2.00000
    234       3.5233      0.00000
    235       3.9048      0.00000
    236       4.3408      0.00000
    237       4.5239      0.00000
    238       4.6673      0.00000
    239       4.7550      0.00000
```

Pattern 3, forward: 27 cycles, energy −669.9196 eV, root mean square force 0.316 eV/Å.

```
 k-point     2 :       0.0000   -0.5000   -0.5000
  band No.  band energies     occupation
    228       1.4626      2.00000
    229       1.4937      2.00000
    230       1.5726      2.00000
    231       1.5799      2.00000
    232       1.6571      2.00000
    233       1.7868      2.00000
    234       3.8134      0.00000
    235       3.8281      0.00000
    236       4.2842      0.00000
    237       4.4414      0.00000
    238       4.6690      0.00000
    239       4.8769      0.00000
 k-point     3 :       0.0000    0.0000    0.0000
  band No.  band energies     occupation
    228       1.4519      2.00000
    229       1.5085      2.00000
    230       1.5476      2.00000
    231       1.5909      2.00000
    232       1.6570      2.00000
    233       1.7034      2.00000
    234       3.5399      0.00000
    235       3.8298      0.00000
    236       4.3268      0.00000
    237       4.6953      0.00000
    238       4.7918      0.00000
    239       4.8570      0.00000
```

Pattern 3, reversed: 13 cycles, energy −669.7856 eV, root mean square force 0.356 eV/Å.

```
 k-point     2 :       0.0000   -0.5000   -0.5000
  band No.  band energies     occupation
    228       1.5245      2.00000
    229       1.6290      2.00000
    230       1.6764      2.00000
    231       1.8357      2.00000
    232       1.8976      2.00000
    233       2.1887      2.00000
    234       3.5096      0.00000
    235       3.6772      0.00000
    236       4.0520      0.00000
    237       4.2867      0.00000
    238       4.4701      0.00000
    239       4.5609      0.00000
 k-point     3 :       0.0000    0.0000    0.0000
  band No.  band energies     occupation
    228       1.5401      2.00000
    229       1.5650      2.00000
    230       1.6851      2.00000
    231       1.8404      2.00000
    232       1.8993      2.00000
    233       2.1721      2.00000
    234       3.4580      0.00000
    235       3.5951      0.00000
    236       4.0742      0.00000
    237       4.3633      0.00000
    238       4.4669      0.00000
    239       4.7045      0.00000
```

| Pattern | Separation, forward (eV) | Reversed (eV) | Their mean (eV) | Less that at rest (meV) | Valence edge's shift (meV) | Conduction edge's shift (meV) |
| --- | --- | --- | --- | --- | --- | --- |
| 1 | 1.6783 | 1.5503 | 1.6143 | +12.3 | −33.5 | −21.3 |
| 2 | 1.6012 | 1.4486 | 1.5249 | −77.1 | −10.0 | −87.1 |
| 3 | 1.7531 | 1.2693 | 1.5112 | −90.8 | +40.6 | −50.2 |

The mean shift of the gap is −51.9 meV, with a standard error of 32.3 meV over the 3 patterns.

### Wider groups of levels

Displacements also make the edge's levels repel those a little further out. That narrows the gap in the real crystal too, but a supercell holds only a few of those levels, and one that happens to lie close can push far too hard. In a flat band the outermost level is also just that of the site which the displacements favour most. The mean of a wider group, cut off at the widest spacing between 0.15 and 0.35 eV from the edge, has none of these effects among its own levels, real or not, though it keeps those with deeper ones, and may take in other bands that move differently. Its difference from the edge's own shift is counted as an error. In the main supercell the wide groups have 1 and 2 of the valence and conduction levels, whose means lie 1.7230 eV apart at rest.

| Supercell | T (K) | Pattern | Separation, forward (eV) | Reversed (eV) | Their mean less that at rest (meV) |
| --- | --- | --- | --- | --- | --- |
| Main | 0 | 1 | 1.8163 | 1.6547 | +12.5 |
| Main | 0 | 2 | 1.7649 | 1.6666 | −7.3 |
| Main | 0 | 3 | 1.8560 | 1.5138 | −38.2 |
| Main | 150 | 1 | 1.8388 | 1.6199 | +6.3 |
| Main | 150 | 2 | 1.7739 | 1.6508 | −10.7 |
| Main | 150 | 3 | 1.8782 | 1.4501 | −58.9 |
| Main | 300 | 1 | 1.8607 | 1.5995 | +7.1 |
| Main | 300 | 2 | 1.7796 | 1.6393 | −13.6 |
| Main | 300 | 3 | 1.8981 | 1.3379 | −105.1 |

### The amplitudes against DFT's forces

The displaced supercells also test the amplitudes. DFT's forces F do the work W = −F·u against the displacements u, which for harmonic motion is twice the energy E above rest. So 2E − W/2 is the quadratic part of DFT's energy, which should equal the potential's harmonic energy, and W/2 − E is the quartic part.

| T (K) | Pattern | Potential's harmonic energy (eV) | E, mean of the pair (eV) | W, mean of the pair (eV) | Quadratic part (eV) | Quartic part (eV) |
| --- | --- | --- | --- | --- | --- | --- |
| 0 | 1 | 0.650 | 0.644 | 1.301 | 0.638 | 0.006 |
| 0 | 2 | 0.650 | 0.658 | 1.336 | 0.648 | 0.010 |
| 0 | 3 | 0.650 | 0.650 | 1.318 | 0.641 | 0.009 |
| 150 | 1 | 1.285 | 1.306 | 2.680 | 1.273 | 0.034 |
| 150 | 2 | 1.285 | 1.421 | 3.101 | 1.292 | 0.129 |
| 150 | 3 | 1.285 | 1.330 | 2.739 | 1.290 | 0.039 |
| 300 | 1 | 2.342 | 2.495 | 5.503 | 2.238 | 0.257 |
| 300 | 2 | 2.342 | 2.932 | 7.407 | 2.160 | 0.771 |
| 300 | 3 | 2.342 | 2.489 | 5.215 | 2.371 | 0.119 |

The mean work over twice the potential's mean harmonic energy is r = 1.015 at 0 K, r = 1.105 at 150 K and r = 1.290 at 300 K. A ratio above 1, from either part, means that DFT's own amplitudes would be smaller. Their squares, and with them the shift, go as 1/√r at 0 K and nearer to 1/r when warm.

### Polar waves longer than the supercell

A periodic supercell holds no wave longer than itself, and so misses the long-range field of those longitudinal optical phonons, which binds a free electron and a free hole. That part is added by Fröhlich's model, to lowest order, over a sphere of wave vectors with the volume of the supercell's zone. Its radius is q = (6π²/1452)^(1/3) = 0.3442 Å⁻¹. A phonon of energy ħω and strength s moves an edge of mass m into the gap by s (e²k/π) [(n + 1) arctan(q/k) + (n/2) ln|(q − k)/(q + k)|], where k = √(2mω/ħ), n is its Bose occupation and e² = 14.400 eV Å. The second term, for absorption, works against the first, so this part need not grow on warming. Its singularity at q = k is rounded off over a tenth of k.

The phonons and strengths are the poles of the inverse of the direction-averaged permittivity, from this structure's Born charges, modes at Γ and electronic permittivity, ε∞ = 4.354. Those three are taken from the calculation of the permittivity and Born charges, by perturbation theory and finite displacements. The strengths add up to 0.1639, which is 1/ε∞ less the inverse of the static permittivity. The bands' curvatures are second differences of VASP's r²SCAN levels in the relaxed structure, at each edge and 0.05 Å⁻¹ to either side of it:

| Inverse mass (1/mₑ) | Along x | Along y | Along z |
| --- | --- | --- | --- |
| Holes | 0.168 | 0.210 | 0.073 |
| Electrons | 0.546 | 1.785 | 0.777 |

The masses are the inverses of these, and are capped at 50 electron masses. An inverse mass under 0.1 means that the level moves by under 1 meV over that step, or the wrong way, so it shows little more than that the band is flat there. The formula is averaged over 400 directions d, along each of which the inverse mass is the sum of d²/m over x, y and z.

| Phonon (meV) | Strength s | Hole at 0 K (meV) | Electron at 0 K (meV) | Hole at 150 K (meV) | Electron at 150 K (meV) | Hole at 300 K (meV) | Electron at 300 K (meV) |
| --- | --- | --- | --- | --- | --- | --- | --- |
| 2.98 | 0.0032 | 1.5 | 0.6 | 6.2 | 2.9 | 11.5 | 5.4 |
| 3.45 | 0.0014 | 0.7 | 0.3 | 2.4 | 1.1 | 4.5 | 2.1 |
| 3.68 | 0.0008 | 0.4 | 0.2 | 1.4 | 0.7 | 2.6 | 1.3 |
| 3.82 | 0.0004 | 0.2 | 0.1 | 0.7 | 0.3 | 1.3 | 0.6 |
| 4.31 | 0.0007 | 0.4 | 0.2 | 1.2 | 0.6 | 2.1 | 1.1 |
| 4.68 | 0.0002 | 0.1 | 0.0 | 0.2 | 0.1 | 0.4 | 0.2 |
| 4.80 | 0.0006 | 0.3 | 0.1 | 0.8 | 0.4 | 1.5 | 0.7 |
| 4.97 | 0.0004 | 0.2 | 0.1 | 0.7 | 0.3 | 1.2 | 0.6 |
| 4.99 | 0.0002 | 0.1 | 0.0 | 0.3 | 0.1 | 0.4 | 0.2 |
| 5.06 | 0.0004 | 0.2 | 0.1 | 0.6 | 0.3 | 1.0 | 0.5 |
| 5.13 | 0.0002 | 0.1 | 0.1 | 0.3 | 0.2 | 0.5 | 0.3 |
| 5.49 | 0.0002 | 0.1 | 0.1 | 0.3 | 0.1 | 0.5 | 0.3 |
| 5.57 | 0.0002 | 0.1 | 0.1 | 0.3 | 0.2 | 0.6 | 0.3 |
| 5.85 | 0.0001 | 0.1 | 0.0 | 0.2 | 0.1 | 0.3 | 0.2 |
| 5.91 | 0.0010 | 0.6 | 0.3 | 1.4 | 0.7 | 2.4 | 1.2 |
| 6.02 | 0.0004 | 0.2 | 0.1 | 0.5 | 0.2 | 0.8 | 0.4 |
| 6.08 | 0.0003 | 0.2 | 0.1 | 0.4 | 0.2 | 0.7 | 0.4 |
| 6.21 | 0.0001 | 0.1 | 0.0 | 0.2 | 0.1 | 0.3 | 0.2 |
| 6.26 | 0.0011 | 0.7 | 0.3 | 1.5 | 0.7 | 2.5 | 1.3 |
| 6.37 | 0.0002 | 0.1 | 0.1 | 0.3 | 0.2 | 0.5 | 0.3 |
| 6.66 | 0.0001 | 0.1 | 0.0 | 0.2 | 0.1 | 0.3 | 0.1 |
| 6.80 | 0.0004 | 0.3 | 0.1 | 0.5 | 0.3 | 0.9 | 0.5 |
| 6.83 | 0.0003 | 0.2 | 0.1 | 0.4 | 0.2 | 0.6 | 0.3 |
| 6.92 | 0.0002 | 0.1 | 0.0 | 0.2 | 0.1 | 0.3 | 0.2 |
| 7.07 | 0.0008 | 0.5 | 0.2 | 1.0 | 0.5 | 1.7 | 0.9 |
| 7.16 | 0.0002 | 0.1 | 0.1 | 0.2 | 0.1 | 0.4 | 0.2 |
| 7.20 | 0.0007 | 0.5 | 0.2 | 0.9 | 0.5 | 1.6 | 0.8 |
| 7.27 | 0.0003 | 0.2 | 0.1 | 0.4 | 0.2 | 0.7 | 0.4 |
| 7.41 | 0.0005 | 0.4 | 0.2 | 0.7 | 0.3 | 1.1 | 0.6 |
| 7.50 | 0.0003 | 0.2 | 0.1 | 0.3 | 0.2 | 0.6 | 0.3 |
| 7.61 | 0.0011 | 0.8 | 0.3 | 1.4 | 0.7 | 2.3 | 1.2 |
| 7.81 | 0.0002 | 0.1 | 0.1 | 0.3 | 0.1 | 0.4 | 0.2 |
| 7.86 | 0.0002 | 0.1 | 0.1 | 0.3 | 0.1 | 0.4 | 0.2 |
| 7.99 | 0.0005 | 0.3 | 0.1 | 0.6 | 0.3 | 0.9 | 0.5 |
| 8.10 | 0.0001 | 0.1 | 0.0 | 0.1 | 0.1 | 0.2 | 0.1 |
| 8.19 | 0.0001 | 0.1 | 0.0 | 0.1 | 0.1 | 0.2 | 0.1 |
| 8.23 | 0.0001 | 0.1 | 0.0 | 0.2 | 0.1 | 0.3 | 0.1 |
| 8.38 | 0.0014 | 1.0 | 0.4 | 1.7 | 0.9 | 2.7 | 1.5 |
| 8.52 | 0.0002 | 0.1 | 0.1 | 0.3 | 0.1 | 0.4 | 0.2 |
| 8.60 | 0.0004 | 0.3 | 0.1 | 0.4 | 0.2 | 0.7 | 0.4 |
| 8.68 | 0.0003 | 0.2 | 0.1 | 0.3 | 0.2 | 0.5 | 0.3 |
| 8.85 | 0.0007 | 0.5 | 0.2 | 0.8 | 0.4 | 1.3 | 0.7 |
| 8.98 | 0.0005 | 0.4 | 0.2 | 0.6 | 0.3 | 1.0 | 0.6 |
| 9.12 | 0.0003 | 0.2 | 0.1 | 0.4 | 0.2 | 0.6 | 0.3 |
| 9.23 | 0.0004 | 0.3 | 0.1 | 0.5 | 0.3 | 0.8 | 0.4 |
| 9.28 | 0.0007 | 0.5 | 0.2 | 0.8 | 0.4 | 1.3 | 0.7 |
| 9.37 | 0.0004 | 0.3 | 0.1 | 0.5 | 0.3 | 0.8 | 0.4 |
| 9.50 | 0.0007 | 0.5 | 0.2 | 0.9 | 0.5 | 1.3 | 0.7 |
| 9.74 | 0.0014 | 1.0 | 0.5 | 1.6 | 0.8 | 2.4 | 1.4 |
| 9.85 | 0.0002 | 0.2 | 0.1 | 0.3 | 0.1 | 0.4 | 0.2 |
| 10.03 | 0.0005 | 0.4 | 0.2 | 0.6 | 0.3 | 0.9 | 0.5 |
| 10.08 | 0.0007 | 0.5 | 0.2 | 0.8 | 0.4 | 1.2 | 0.7 |
| 10.26 | 0.0003 | 0.2 | 0.1 | 0.3 | 0.2 | 0.5 | 0.3 |
| 10.34 | 0.0009 | 0.6 | 0.3 | 1.0 | 0.5 | 1.5 | 0.8 |
| 10.37 | 0.0005 | 0.4 | 0.2 | 0.6 | 0.3 | 0.9 | 0.5 |
| 10.82 | 0.0002 | 0.2 | 0.1 | 0.3 | 0.1 | 0.4 | 0.2 |
| 11.00 | 0.0005 | 0.4 | 0.2 | 0.5 | 0.3 | 0.8 | 0.4 |
| 11.18 | 0.0011 | 0.9 | 0.4 | 1.3 | 0.7 | 1.9 | 1.1 |
| 11.39 | 0.0003 | 0.2 | 0.1 | 0.3 | 0.2 | 0.4 | 0.2 |
| 11.65 | 0.0008 | 0.6 | 0.3 | 0.8 | 0.4 | 1.2 | 0.7 |
| 11.87 | 0.0005 | 0.4 | 0.2 | 0.5 | 0.3 | 0.8 | 0.5 |
| 11.91 | 0.0007 | 0.6 | 0.3 | 0.8 | 0.4 | 1.1 | 0.7 |
| 12.04 | 0.0009 | 0.7 | 0.3 | 1.0 | 0.5 | 1.4 | 0.8 |
| 12.17 | 0.0003 | 0.3 | 0.1 | 0.3 | 0.2 | 0.5 | 0.3 |
| 12.30 | 0.0003 | 0.3 | 0.1 | 0.4 | 0.2 | 0.5 | 0.3 |
| 12.51 | 0.0001 | 0.1 | 0.1 | 0.2 | 0.1 | 0.2 | 0.1 |
| 12.68 | 0.0003 | 0.2 | 0.1 | 0.3 | 0.2 | 0.5 | 0.3 |
| 12.93 | 0.0007 | 0.6 | 0.3 | 0.8 | 0.4 | 1.1 | 0.6 |
| 12.98 | 0.0004 | 0.4 | 0.2 | 0.5 | 0.3 | 0.7 | 0.4 |
| 13.11 | 0.0004 | 0.3 | 0.2 | 0.5 | 0.2 | 0.6 | 0.4 |
| 13.30 | 0.0001 | 0.1 | 0.0 | 0.1 | 0.1 | 0.2 | 0.1 |
| 13.56 | 0.0009 | 0.8 | 0.4 | 1.0 | 0.5 | 1.4 | 0.8 |
| 13.73 | 0.0009 | 0.8 | 0.4 | 1.0 | 0.5 | 1.3 | 0.8 |
| 13.96 | 0.0004 | 0.3 | 0.1 | 0.4 | 0.2 | 0.5 | 0.3 |
| 14.14 | 0.0001 | 0.1 | 0.0 | 0.1 | 0.1 | 0.2 | 0.1 |
| 14.28 | 0.0005 | 0.4 | 0.2 | 0.6 | 0.3 | 0.8 | 0.5 |
| 14.46 | 0.0002 | 0.2 | 0.1 | 0.2 | 0.1 | 0.3 | 0.2 |
| 14.57 | 0.0002 | 0.2 | 0.1 | 0.2 | 0.1 | 0.3 | 0.2 |
| 14.69 | 0.0005 | 0.4 | 0.2 | 0.5 | 0.3 | 0.7 | 0.4 |
| 14.79 | 0.0009 | 0.7 | 0.3 | 0.9 | 0.5 | 1.2 | 0.7 |
| 14.95 | 0.0015 | 1.3 | 0.6 | 1.6 | 0.9 | 2.2 | 1.3 |
| 15.17 | 0.0006 | 0.5 | 0.2 | 0.6 | 0.3 | 0.8 | 0.5 |
| 15.47 | 0.0008 | 0.7 | 0.3 | 0.8 | 0.5 | 1.1 | 0.7 |
| 15.66 | 0.0017 | 1.5 | 0.7 | 1.8 | 1.0 | 2.4 | 1.4 |
| 15.93 | 0.0008 | 0.7 | 0.3 | 0.9 | 0.5 | 1.1 | 0.7 |
| 16.15 | 0.0006 | 0.5 | 0.2 | 0.6 | 0.3 | 0.7 | 0.5 |
| 16.32 | 0.0006 | 0.5 | 0.2 | 0.6 | 0.3 | 0.8 | 0.5 |
| 16.39 | 0.0013 | 1.1 | 0.5 | 1.3 | 0.7 | 1.7 | 1.1 |
| 16.51 | 0.0004 | 0.3 | 0.2 | 0.4 | 0.2 | 0.5 | 0.3 |
| 16.65 | 0.0011 | 1.0 | 0.5 | 1.2 | 0.6 | 1.5 | 0.9 |
| 16.86 | 0.0003 | 0.2 | 0.1 | 0.3 | 0.1 | 0.3 | 0.2 |
| 16.98 | 0.0003 | 0.3 | 0.1 | 0.3 | 0.2 | 0.4 | 0.2 |
| 17.07 | 0.0007 | 0.6 | 0.3 | 0.7 | 0.4 | 0.9 | 0.6 |
| 17.36 | 0.0001 | 0.1 | 0.1 | 0.1 | 0.1 | 0.2 | 0.1 |
| 17.52 | 0.0007 | 0.7 | 0.3 | 0.8 | 0.4 | 1.0 | 0.6 |
| 17.56 | 0.0012 | 1.1 | 0.5 | 1.2 | 0.7 | 1.5 | 1.0 |
| 17.82 | 0.0011 | 1.0 | 0.5 | 1.1 | 0.6 | 1.4 | 0.9 |
| 18.02 | 0.0004 | 0.3 | 0.2 | 0.4 | 0.2 | 0.5 | 0.3 |
| 18.15 | 0.0002 | 0.1 | 0.1 | 0.2 | 0.1 | 0.2 | 0.1 |
| 18.29 | 0.0019 | 1.7 | 0.8 | 1.9 | 1.1 | 2.4 | 1.5 |
| 18.57 | 0.0002 | 0.2 | 0.1 | 0.2 | 0.1 | 0.2 | 0.1 |
| 18.63 | 0.0001 | 0.1 | 0.1 | 0.1 | 0.1 | 0.2 | 0.1 |
| 18.85 | 0.0012 | 1.1 | 0.5 | 1.2 | 0.7 | 1.5 | 1.0 |
| 19.04 | 0.0020 | 1.9 | 0.9 | 2.1 | 1.1 | 2.6 | 1.6 |
| 19.17 | 0.0005 | 0.5 | 0.2 | 0.5 | 0.3 | 0.7 | 0.4 |
| 19.46 | 0.0008 | 0.7 | 0.3 | 0.8 | 0.4 | 1.0 | 0.6 |
| 19.80 | 0.0013 | 1.2 | 0.6 | 1.3 | 0.7 | 1.6 | 1.0 |
| 19.89 | 0.0007 | 0.6 | 0.3 | 0.7 | 0.4 | 0.8 | 0.5 |
| 20.10 | 0.0010 | 1.0 | 0.5 | 1.1 | 0.6 | 1.3 | 0.8 |
| 20.19 | 0.0010 | 0.9 | 0.5 | 1.0 | 0.6 | 1.2 | 0.8 |
| 20.55 | 0.0008 | 0.8 | 0.4 | 0.8 | 0.5 | 1.0 | 0.6 |
| 20.65 | 0.0003 | 0.3 | 0.1 | 0.3 | 0.2 | 0.4 | 0.2 |
| 20.87 | 0.0007 | 0.6 | 0.3 | 0.7 | 0.4 | 0.8 | 0.5 |
| 21.03 | 0.0042 | 4.0 | 2.0 | 4.3 | 2.4 | 5.1 | 3.3 |
| 21.51 | 0.0007 | 0.7 | 0.3 | 0.7 | 0.4 | 0.9 | 0.6 |
| 22.19 | 0.0005 | 0.5 | 0.2 | 0.5 | 0.3 | 0.6 | 0.4 |
| 22.44 | 0.0015 | 1.4 | 0.7 | 1.5 | 0.8 | 1.7 | 1.1 |
| 22.63 | 0.0008 | 0.7 | 0.4 | 0.8 | 0.4 | 0.9 | 0.6 |
| 22.83 | 0.0004 | 0.4 | 0.2 | 0.4 | 0.2 | 0.5 | 0.3 |
| 22.96 | 0.0006 | 0.6 | 0.3 | 0.6 | 0.3 | 0.7 | 0.4 |
| 23.14 | 0.0006 | 0.6 | 0.3 | 0.7 | 0.4 | 0.8 | 0.5 |
| 23.29 | 0.0017 | 1.7 | 0.8 | 1.8 | 1.0 | 2.0 | 1.3 |
| 23.48 | 0.0006 | 0.6 | 0.3 | 0.6 | 0.3 | 0.7 | 0.5 |
| 23.58 | 0.0001 | 0.1 | 0.1 | 0.1 | 0.1 | 0.1 | 0.1 |
| 23.70 | 0.0011 | 1.0 | 0.5 | 1.1 | 0.6 | 1.2 | 0.8 |
| 23.91 | 0.0009 | 0.9 | 0.4 | 0.9 | 0.5 | 1.0 | 0.7 |
| 24.18 | 0.0034 | 3.4 | 1.7 | 3.5 | 2.0 | 3.9 | 2.6 |
| 24.55 | 0.0003 | 0.3 | 0.1 | 0.3 | 0.1 | 0.3 | 0.2 |
| 24.93 | 0.0060 | 6.0 | 3.0 | 6.2 | 3.5 | 6.9 | 4.6 |
| 25.24 | 0.0031 | 3.0 | 1.5 | 3.2 | 1.8 | 3.5 | 2.3 |
| 25.77 | 0.0012 | 1.2 | 0.6 | 1.2 | 0.7 | 1.3 | 0.9 |
| 26.21 | 0.0019 | 1.9 | 1.0 | 1.9 | 1.1 | 2.1 | 1.4 |
| 26.50 | 0.0049 | 5.0 | 2.5 | 5.1 | 2.9 | 5.5 | 3.7 |
| 26.91 | 0.0003 | 0.3 | 0.1 | 0.3 | 0.2 | 0.3 | 0.2 |
| 27.18 | 0.0019 | 1.9 | 1.0 | 1.9 | 1.1 | 2.1 | 1.4 |
| 27.36 | 0.0002 | 0.2 | 0.1 | 0.2 | 0.1 | 0.2 | 0.1 |
| 27.67 | 0.0067 | 6.8 | 3.5 | 7.0 | 3.9 | 7.4 | 5.0 |
| 28.32 | 0.0017 | 1.8 | 0.9 | 1.8 | 1.0 | 1.9 | 1.3 |
| 28.82 | 0.0004 | 0.4 | 0.2 | 0.4 | 0.2 | 0.4 | 0.3 |
| 29.08 | 0.0019 | 2.0 | 1.0 | 2.0 | 1.1 | 2.1 | 1.4 |
| 29.54 | 0.0021 | 2.1 | 1.1 | 2.2 | 1.2 | 2.2 | 1.5 |
| 29.83 | 0.0071 | 7.3 | 3.8 | 7.4 | 4.2 | 7.7 | 5.2 |
| 30.36 | 0.0017 | 1.8 | 1.0 | 1.8 | 1.0 | 1.9 | 1.3 |
| 30.57 | 0.0025 | 2.6 | 1.4 | 2.6 | 1.5 | 2.7 | 1.9 |
| 31.33 | 0.0062 | 6.5 | 3.4 | 6.5 | 3.7 | 6.6 | 4.5 |
| 32.82 | 0.0054 | 5.7 | 3.0 | 5.7 | 3.2 | 5.7 | 3.9 |
| 34.67 | 0.0011 | 1.2 | 0.7 | 1.2 | 0.7 | 1.2 | 0.8 |
| 35.22 | 0.0043 | 4.6 | 2.5 | 4.6 | 2.6 | 4.6 | 3.1 |
| 36.03 | 0.0046 | 5.0 | 2.7 | 5.0 | 2.8 | 4.9 | 3.4 |
| 38.06 | 0.0106 | 11.7 | 6.3 | 11.6 | 6.6 | 11.2 | 7.7 |
| 43.19 | 0.0029 | 3.2 | 1.8 | 3.2 | 1.8 | 3.0 | 2.1 |
| Sum | 0.1639 | 151.2 | 76.2 | 182.3 | 98.9 | 227.7 | 139.4 |

Both edges move into the gap, so its shift is minus their sum. A band isn't parabolic over the whole sphere, so the sum is repeated with every mass halved and doubled, and the larger change is its error bar.

| T (K) | Shift of the gap (meV) | With the masses halved | Doubled | Error bar |
| --- | --- | --- | --- | --- |
| 0 | −227.4 | −177.9 | −281.0 | 53.6 |
| 150 | −281.1 | −226.9 | −326.0 | 54.3 |
| 300 | −367.0 | −311.4 | −383.0 | 55.6 |

Fröhlich's coupling constant, the sum of s e²k/2ħω averaged over directions, is 12.14 for holes and 4.69 for electrons with these masses. Thermally averaged masses and one effective phonon would give other constants.

### Thermal expansion

The gap's change with volume hasn't been calculated, so the shifts are at a fixed lattice.

### Error bars and the sum

The sampling error is the standard error over the patterns. The error from the choice of levels is the difference from the wide groups' mean shifts, of −11.0 meV at 0 K, −21.1 meV at 150 K and −37.2 meV at 300 K. The error from the amplitudes is the shift times |1/√r − 1| at 0 K, and times |1/r − 1| above.

| T (K) | Sampling (meV) | Choice of levels (meV) | Supercell's size, by the wider groups (meV) | Amplitudes (meV) | In quadrature (meV) | DFT's restoring work over the harmonic one |
| --- | --- | --- | --- | --- | --- | --- |
| 0 | 12.7 | 3.7 | not tested | 0.1 | 13.2 | 1.01 |
| 150 | 19.8 | 7.2 | not tested | 2.7 | 21.2 | 1.11 |
| 300 | 32.3 | 14.7 | not tested | 11.7 | 37.4 | 1.29 |

The parts add up as follows, and their bars in quadrature.

| T (K) | In the supercell (meV) | By longer polar waves (meV) | In all (meV) |
| --- | --- | --- | --- |
| 0 | −15 ± 13 | −227 ± 54 | −242 ± 55 |
| 150 | −28 ± 21 | −281 ± 54 | −309 ± 58 |
| 300 | −52 ± 37 | −367 ± 56 | −419 ± 67 |

Between 150 and 300 K the slope is (−419 − (−309))/150 = −0.733 meV/K. The patterns' own slopes in the supercell are +0.007, −0.207 and −0.273 meV/K, with a standard error of 0.085. The errors from the levels, the size and the amplitudes change between those temperatures by 0.050, 0.000 and 0.060 meV/K, and all four in quadrature give ±0.115 meV/K.

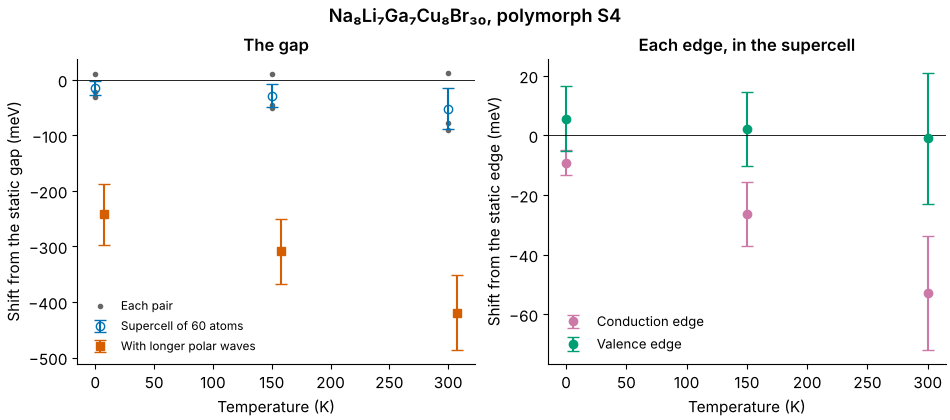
The gap's shift from its value with the atoms at rest, with its error bars (left), and each edge's shift in the main supercell, with its standard error (right). Points of one temperature are set a little apart.

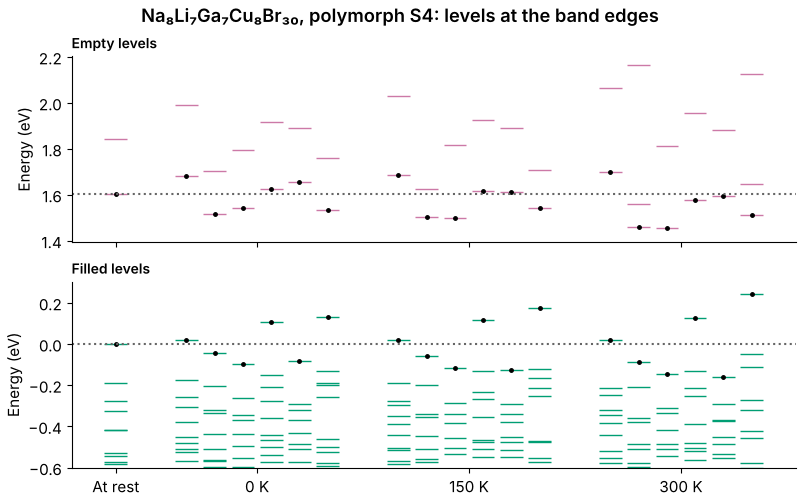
The levels at each band edge's wave vector in the main supercell, at rest and in each displaced arrangement that is used, measured from the highest filled level at rest. Black dots are the means that stand for the edges, and the dotted lines are those at rest.

### Limits

The Born charges, modes and permittivity behind the longer polar waves are of a cell that was relaxed again for the vibrations, whose output says that the structure changed. So they need not be of the supercell's structure, which no bar covers.

No bar covers the functional's error in the coupling. Self-trapping and spin–orbit coupling are left out. Each edge is followed at one wave vector, and another may pass it.

2 of the supercell's 177 modes are imaginary or under 0.25 THz in the potential. They are given no amplitude, so their part of the harmonic shift is missing and no bar covers it.

The potential has no minimum at this structure, as relaxing moved its atoms by up to 0.94 Å. Its curvatures were taken at DFT's positions, where its forces reach 0.24 eV/Å, and no dynamics was run in it.

At 300 K DFT's restoring work is over 1.25 times the harmonic one. The amplitudes' error is then one-sided, towards a smaller shift.

Fröhlich's coupling constant is 12.1 for holes and 4.7 for electrons, from the masses at the very edges and summed over all polar phonons (thermally averaged masses and one effective phonon, as used for mobility, give other values). The longer polar waves are taken only to lowest order, which no bar covers.

The longer polar waves' part is for a free electron and a free hole, and would be smaller for a bound pair. Its bar is from halving and doubling the masses.

Thermal expansion is left out.

Harmonic motion would pass 25 pm at 600 K, so no harmonic displacements were made above 300 K.

### Wall time and hardware

Phonons by finite displacements in PET-MAD, supercells of 60 atoms: 81 s of wall time on 16 virtual x86-64 CPUs (AMD EPYC), loading included
